# Simulated properties of K4TlSb6AuO18, polymorph F1 (part 2 of 6)

The nominal charges in K4TlSb6AuO18 are K +1, Tl +1, Sb +5, Au +1 and O -2. A structure search gave the polymorphs and their orderings their names. “The learned potential” is the interatomic potential of that search. PET-MAD and PET-OMat are open learned potentials, and are named wherever they're used. Our DFT code, like VASP, is a plane-wave DFT code. These logs supplement a report on the compound, whose other calculations supply the inputs that aren't derived here.

F1-14, an ordering of polymorph F1, as relaxed in r²SCAN+rVV10 with no U, in fractional coordinates:
P1; a 9.286, b 9.311, c 12.729, α 84.0, β 77.0, γ 60.2
K 0.038 0.319 0.462
K 0.674 0.331 0.536
K 0.007 0.660 0.539
K 0.181 0.311 0.029
K 0.361 0.665 0.461
K 0.347 0.993 0.536
K 0.664 0.110 0.005
K 0.702 0.995 0.462
Tl 0.566 0.522 0.018
Tl 0.871 0.677 0.960
Sb 0.430 0.326 0.264
Sb 0.945 0.001 0.739
Sb 0.767 0.327 0.254
Sb 0.608 0.002 0.745
Sb 0.765 0.659 0.258
Sb 0.278 0.329 0.742
Sb 0.100 0.654 0.252
Sb 0.947 0.328 0.747
Sb 0.096 0.997 0.253
Sb 0.615 0.658 0.736
Sb 0.440 0.991 0.253
Sb 0.281 0.658 0.746
Au 0.090 0.868 0.997
Au 0.413 0.890 0.995
O 0.124 0.870 0.834
O 0.838 0.202 0.832
O 0.791 0.920 0.830
O 0.870 0.127 0.347
O 0.806 0.458 0.349
O 0.539 0.394 0.353
O 0.047 0.128 0.651
O 0.108 0.794 0.655
O 0.773 0.063 0.649
O 0.716 0.531 0.167
O 0.000 0.197 0.165
O 0.660 0.252 0.170
O 0.454 0.203 0.836
O 0.174 0.535 0.834
O 0.121 0.259 0.836
O 0.199 0.464 0.352
O 0.137 0.794 0.339
O 0.871 0.731 0.347
O 0.374 0.462 0.651
O 0.441 0.127 0.651
O 0.107 0.395 0.651
O 0.051 0.863 0.159
O 0.333 0.524 0.169
O 0.999 0.575 0.167
O 0.790 0.542 0.828
O 0.505 0.868 0.834
O 0.461 0.584 0.829
O 0.534 0.794 0.347
O 0.468 0.125 0.353
O 0.210 0.054 0.341
O 0.702 0.801 0.653
O 0.780 0.457 0.648
O 0.439 0.729 0.648
O 0.387 0.197 0.168
O 0.670 0.863 0.166
O 0.334 0.916 0.158
K has 6 O at 2.56–3.06 Å; Tl has 5 O at 2.54–3.00 Å; Sb has 6 O at 1.97–2.08 Å; Au has 2 O at 2.02–2.04 Å.
By those neighbours, the K polyhedra share edges with one another and form isolated groups and sheets; the Tl polyhedra share corners with one another and form isolated groups; the Sb polyhedra share edges with one another and form sheets; no two Au share an anion. All the bonds between cations and anions together form a three-dimensional network.

F1-3, an ordering of polymorph F1, as relaxed in r²SCAN+rVV10 with no U, in fractional coordinates:
P1; a 9.283, b 9.316, c 12.717, α 83.1, β 77.2, γ 60.1
K 0.923 0.497 0.989
K 0.640 0.322 0.537
K 0.993 0.330 0.464
K 0.330 0.663 0.461
K 0.975 0.664 0.538
K 0.663 0.992 0.463
K 0.237 0.101 0.993
K 0.303 0.995 0.538
Tl 0.450 0.672 0.039
Tl 0.520 0.301 0.966
Sb 0.243 0.327 0.736
Sb 0.053 0.002 0.260
Sb 0.907 0.328 0.746
Sb 0.388 0.003 0.256
Sb 0.577 0.658 0.743
Sb 0.391 0.330 0.259
Sb 0.246 0.653 0.748
Sb 0.724 0.330 0.252
Sb 0.910 0.995 0.746
Sb 0.726 0.660 0.260
Sb 0.571 0.991 0.745
Sb 0.059 0.659 0.254
Au 0.042 0.869 0.003
Au 0.692 0.901 0.004
O 0.005 0.872 0.165
O 0.959 0.204 0.167
O 0.287 0.921 0.170
O 0.005 0.127 0.654
O 0.736 0.458 0.652
O 0.067 0.394 0.648
O 0.826 0.130 0.349
O 0.093 0.796 0.346
O 0.163 0.062 0.352
O 0.754 0.531 0.834
O 0.805 0.196 0.835
O 0.088 0.252 0.832
O 0.336 0.206 0.168
O 0.291 0.538 0.168
O 0.620 0.256 0.167
O 0.337 0.464 0.647
O 0.069 0.794 0.660
O 0.399 0.730 0.654
O 0.161 0.463 0.350
O 0.431 0.128 0.351
O 0.497 0.398 0.349
O 0.088 0.863 0.840
O 0.143 0.524 0.832
O 0.427 0.574 0.833
O 0.675 0.540 0.166
O 0.624 0.873 0.165
O 0.954 0.588 0.167
O 0.673 0.793 0.652
O 0.407 0.126 0.647
O 0.737 0.055 0.657
O 0.498 0.800 0.345
O 0.762 0.460 0.349
O 0.831 0.730 0.349
O 0.418 0.196 0.831
O 0.468 0.863 0.833
O 0.750 0.918 0.841
K has 5 or 6 O at 2.55–3.01 Å; Tl has 5 O at 2.57–3.05 Å; Sb has 6 O at 1.97–2.08 Å; Au has 2 O at 2.02–2.04 Å.
By those neighbours, the K polyhedra share corners and edges with one another and form isolated groups and sheets; the Tl polyhedra share corners with one another and form isolated groups; the Sb polyhedra share edges with one another and form sheets; no two Au share an anion. All the bonds between cations and anions together form a three-dimensional network.

A calculation below may use another cell or other axes, or relax the structure again.

## Vibrations at the zone centre, in DFT: polymorph F1 of K4TlSb6AuO18

Polymorph F1 of K4TlSb6AuO18 has several orderings, and each that is calculated stands for those nearest to it. At 300 K, ordering F1-14 (P1) stands for 64% and ordering F1-3 (P1) stands for 26% of the polymorph. Orderings that stand for the other 10% weren't taken further.

### Ordering F1-14 (P1)

#### The relaxed cell

Frequencies are curvatures of the energy at its minimum, and a low one moves a lot with a small error in the structure. So the cell and the atoms were relaxed again with the settings that give the forces: r²SCAN+rVV10 in our DFT code, with projector-augmented waves up to 500 eV and a mesh of 3×3×2 k-points through Γ. All the runs here are without spin polarisation or spin–orbit coupling. Our DFT code's steps follow, between which the energy can also shift slightly as the basis follows the cell. The aim was forces under 0.004 eV/Å and stresses under 0.01 GPa.

| Step | Energy above the lowest (meV/atom) | Largest force component (eV/Å) | Pressure (GPa) |
| --- | --- | --- | --- |
| 1 | 0.128 | 0.0852 | -0.480 |
| 2 | 0.010 | 0.0280 | -0.046 |
| 3 | 0.004 | 0.0237 | 0.029 |
| 4 | 0.000 | 0.0044 | 0.004 |
| 5 | 0.000 | 0.0025 | 0.001 |
| 6 | 0.014 | 0.0025 | 0.002 |

The volume went from 15.508 to 15.470 Å³ per atom. The total energy at rest is -2666.5358 eV per atom, which compares only with runs of the same build and settings. The space group is P1 and the point group 1. The gap on this mesh is 2.43 eV. The primitive cell that it returned, averaged over that symmetry, has these vectors, as rows in Å. They fix the Cartesian axes x, y and z of every tensor below:

```
 9.2744  -0.0001   0.0003
 4.6231   8.0697   0.0006
 2.8552  -0.1027  12.4021
```

| Atom | Fractional coordinates in the primitive cell |
| --- | --- |
| O1 | 0.12352 0.86978 0.83438 |
| O2 | 0.83821 0.20184 0.83162 |
| O3 | 0.79119 0.92036 0.83011 |
| O4 | 0.86991 0.12669 0.34661 |
| O5 | 0.80610 0.45831 0.34862 |
| O6 | 0.53887 0.39375 0.35223 |
| O7 | 0.04678 0.12782 0.65110 |
| O8 | 0.10848 0.79425 0.65508 |
| O9 | 0.77273 0.06301 0.64914 |
| O10 | 0.71562 0.53156 0.16753 |
| O11 | 0.99960 0.19727 0.16453 |
| O12 | 0.66034 0.25187 0.16969 |
| O13 | 0.45380 0.20235 0.83536 |
| O14 | 0.17366 0.53436 0.83425 |
| O15 | 0.12100 0.25844 0.83580 |
| O16 | 0.19939 0.46361 0.35223 |
| O17 | 0.13721 0.79463 0.33892 |
| O18 | 0.87103 0.73083 0.34643 |
| O19 | 0.37346 0.46206 0.65080 |
| O20 | 0.44104 0.12727 0.65120 |
| O21 | 0.10682 0.39441 0.65081 |
| O22 | 0.05091 0.86253 0.15935 |
| O23 | 0.33257 0.52460 0.16886 |
| O24 | 0.99943 0.57480 0.16701 |
| O25 | 0.78985 0.54173 0.82825 |
| O26 | 0.50497 0.86744 0.83362 |
| O27 | 0.46130 0.58354 0.82916 |
| O28 | 0.53410 0.79375 0.34670 |
| O29 | 0.46762 0.12503 0.35237 |
| O30 | 0.21024 0.05412 0.34093 |
| O31 | 0.70162 0.80105 0.65306 |
| O32 | 0.78026 0.45691 0.64858 |
| O33 | 0.43854 0.72854 0.64879 |
| O34 | 0.38721 0.19694 0.16818 |
| O35 | 0.67053 0.86363 0.16622 |
| O36 | 0.33457 0.91662 0.15802 |
| K1 | 0.03845 0.31886 0.46219 |
| K2 | 0.67426 0.33070 0.53540 |
| K3 | 0.00712 0.65992 0.53858 |
| K4 | 0.18091 0.31104 0.02876 |
| K5 | 0.36057 0.66483 0.46081 |
| K6 | 0.34754 0.99237 0.53545 |
| K7 | 0.66300 0.11139 0.00419 |
| K8 | 0.70246 0.99531 0.46248 |
| Sb1 | 0.43027 0.32602 0.26396 |
| Sb2 | 0.94496 0.00076 0.73917 |
| Sb3 | 0.76682 0.32677 0.25429 |
| Sb4 | 0.60846 0.00174 0.74492 |
| Sb5 | 0.76534 0.65890 0.25752 |
| Sb6 | 0.27824 0.32874 0.74237 |
| Sb7 | 0.09992 0.65395 0.25212 |
| Sb8 | 0.94675 0.32819 0.74718 |
| Sb9 | 0.09569 0.99664 0.25236 |
| Sb10 | 0.61497 0.65807 0.73665 |
| Sb11 | 0.43977 0.99154 0.25260 |
| Sb12 | 0.28135 0.65783 0.74569 |
| Au1 | 0.09021 0.86774 0.99670 |
| Au2 | 0.41343 0.89043 0.99503 |
| Tl1 | 0.56552 0.52251 0.01787 |
| Tl2 | 0.87079 0.67775 0.95989 |

#### Displaced cells and force constants

Each atom that symmetry doesn't relate to an earlier one was moved by 0.015 Å, in as many directions as its site's symmetry needs, and in both senses unless symmetry turns one into the other. That takes 360 cells, where there would be 360 without symmetry. Our DFT code returned these energies in eV (at zero smearing) and forces along x, y and z in eV/Å, with the shifts in Å:

```
at rest; energy -159992.147157
O1 -0.00216 -0.00118 0.00110
O2 -0.00019 -0.00043 0.00007
O3 -0.00051 0.00006 0.00044
O4 -0.00025 -0.00047 0.00018
O5 0.00004 -0.00060 0.00051
O6 0.00007 0.00004 0.00007
O7 0.00037 -0.00075 -0.00024
O8 0.00012 0.00034 -0.00048
O9 -0.00042 -0.00065 -0.00089
O10 0.00031 0.00020 -0.00047
O11 -0.00019 0.00061 -0.00039
O12 -0.00016 0.00037 0.00019
O13 0.00031 0.00029 0.00012
O14 -0.00014 -0.00033 0.00010
O15 0.00002 -0.00082 -0.00010
O16 0.00020 0.00090 0.00074
O17 -0.00001 -0.00030 -0.00025
O18 -0.00014 0.00036 0.00097
O19 0.00003 -0.00013 -0.00058
O20 -0.00002 -0.00019 -0.00073
O21 0.00022 0.00061 -0.00043
O22 0.00202 0.00039 -0.00182
O23 -0.00017 -0.00051 -0.00062
O24 0.00007 0.00030 -0.00002
O25 -0.00009 0.00047 -0.00054
O26 -0.00044 0.00003 0.00148
O27 0.00015 -0.00045 -0.00018
O28 -0.00149 -0.00038 -0.00012
O29 -0.00029 -0.00048 0.00042
O30 -0.00041 -0.00030 -0.00053
O31 -0.00017 0.00002 -0.00019
O32 -0.00031 -0.00104 -0.00020
O33 -0.00016 0.00110 0.00030
O34 0.00008 0.00030 0.00037
O35 0.00095 -0.00075 0.00049
O36 0.00051 0.00087 -0.00210
K1 0.00014 -0.00006 -0.00018
K2 0.00008 0.00016 0.00034
K3 -0.00021 0.00000 0.00042
K4 -0.00037 -0.00019 -0.00011
K5 -0.00028 0.00000 -0.00013
K6 0.00010 -0.00037 0.00055
K7 -0.00012 0.00052 -0.00112
K8 0.00021 0.00009 -0.00043
Sb1 0.00076 -0.00097 -0.00168
Sb2 0.00161 0.00012 -0.00048
Sb3 0.00047 -0.00025 0.00111
Sb4 0.00014 -0.00062 -0.00091
Sb5 -0.00024 0.00100 -0.00101
Sb6 -0.00033 0.00054 0.00003
Sb7 -0.00009 -0.00088 0.00253
Sb8 -0.00069 0.00125 0.00009
Sb9 -0.00129 -0.00023 -0.00078
Sb10 0.00081 -0.00045 0.00198
Sb11 0.00064 0.00018 0.00060
Sb12 0.00055 0.00053 0.00067
Au1 -0.00035 0.00040 0.00064
Au2 0.00029 0.00022 0.00016
Tl1 0.00012 0.00059 0.00083
Tl2 0.00029 0.00096 0.00017

O1 moved by 0.01500 0.00000 0.00000; energy -159992.146229
O1 -0.12110 0.05410 -0.06121
O2 -0.00294 -0.00989 0.00244
O3 0.02284 -0.00557 0.00538
O4 -0.00023 -0.00044 0.00073
O5 0.00003 -0.00076 0.00073
O6 0.00009 0.00016 0.00039
O7 -0.00336 -0.00104 -0.00077
O8 -0.00188 0.00866 0.02357
O9 0.00369 -0.00245 0.00316
O10 0.00081 0.00041 -0.00027
O11 -0.00021 0.00091 -0.00013
O12 -0.00028 0.00012 0.00046
O13 0.00239 -0.00122 0.00027
O14 -0.00252 0.00402 0.00093
O15 -0.00001 0.00041 -0.00052
O16 0.00010 0.00093 0.00128
O17 0.00032 -0.00018 0.00009
O18 -0.00021 0.00016 0.00150
O19 -0.00204 -0.00091 -0.00166
O20 0.00126 0.00008 -0.00047
O21 0.00024 0.00058 -0.00080
O22 -0.00741 0.00084 0.00133
O23 -0.00019 -0.00077 -0.00019
O24 -0.00049 0.00010 -0.00024
O25 0.00212 -0.00142 -0.00049
O26 0.00663 0.00265 0.00078
O27 0.01317 -0.01363 -0.00365
O28 -0.00156 -0.00034 -0.00008
O29 -0.00020 -0.00045 0.00059
O30 -0.00049 -0.00016 0.00000
O31 0.00311 0.00166 -0.00003
O32 0.00193 -0.00383 -0.00036
O33 0.00230 -0.00301 -0.00700
O34 0.00021 0.00034 0.00036
O35 0.00117 -0.00084 0.00040
O36 0.00076 0.00106 -0.00122
K1 0.00011 0.00005 -0.00056
K2 0.00010 0.00101 0.00016
K3 -0.00124 -0.00075 -0.00060
K4 -0.00038 -0.00039 0.00018
K5 0.00066 -0.00027 -0.00066
K6 0.00054 -0.00108 0.00129
K7 -0.00025 0.00102 0.00056
K8 -0.00017 0.00007 -0.00100
Sb1 0.00086 -0.00078 -0.00228
Sb2 0.05320 -0.02020 0.02509
Sb3 0.00067 -0.00032 0.00059
Sb4 -0.01342 0.00049 -0.00606
Sb5 -0.00023 0.00097 -0.00096
Sb6 -0.00166 0.00015 -0.00132
Sb7 -0.00032 0.00090 0.00075
Sb8 0.00394 0.00585 -0.00213
Sb9 -0.00213 -0.00066 -0.00258
Sb10 -0.01406 -0.00074 0.00593
Sb11 0.00006 -0.00022 -0.00003
Sb12 0.03307 -0.00618 0.01097
Au1 0.02332 -0.00979 0.00466
Au2 0.00080 0.00016 -0.00031
Tl1 -0.00115 0.00152 -0.00084
Tl2 -0.00038 -0.00108 0.00383

O1 moved by -0.01500 0.00000 0.00000; energy -159992.146280
O1 0.11965 -0.05956 0.06741
O2 0.00258 0.00922 -0.00231
O3 -0.02469 0.00584 -0.00461
O4 -0.00026 -0.00051 -0.00037
O5 0.00005 -0.00045 0.00029
O6 0.00006 -0.00008 -0.00025
O7 0.00418 -0.00042 0.00023
O8 0.00224 -0.00819 -0.02484
O9 -0.00446 0.00115 -0.00497
O10 -0.00019 -0.00001 -0.00065
O11 -0.00016 0.00030 -0.00065
O12 -0.00003 0.00062 -0.00007
O13 -0.00182 0.00188 -0.00003
O14 0.00230 -0.00459 -0.00068
O15 0.00007 -0.00203 0.00033
O16 0.00031 0.00088 0.00020
O17 -0.00035 -0.00041 -0.00060
O18 -0.00007 0.00056 0.00043
O19 0.00211 0.00070 0.00055
O20 -0.00131 -0.00045 -0.00101
O21 0.00021 0.00064 -0.00006
O22 0.01139 -0.00009 -0.00476
O23 -0.00014 -0.00024 -0.00106
O24 0.00063 0.00049 0.00019
O25 -0.00228 0.00237 -0.00058
O26 -0.00750 -0.00263 0.00220
O27 -0.01276 0.01243 0.00330
O28 -0.00143 -0.00042 -0.00015
O29 -0.00037 -0.00050 0.00026
O30 -0.00033 -0.00044 -0.00107
O31 -0.00348 -0.00164 -0.00038
O32 -0.00256 0.00175 -0.00006
O33 -0.00264 0.00518 0.00753
O34 -0.00004 0.00026 0.00038
O35 0.00074 -0.00066 0.00058
O36 0.00025 0.00069 -0.00298
K1 0.00017 -0.00016 0.00020
K2 0.00005 -0.00070 0.00052
K3 0.00079 0.00075 0.00145
K4 -0.00036 0.00001 -0.00039
K5 -0.00121 0.00026 0.00039
K6 -0.00034 0.00033 -0.00018
K7 0.00001 0.00000 -0.00284
K8 0.00059 0.00011 0.00015
Sb1 0.00066 -0.00116 -0.00109
Sb2 -0.05217 0.02313 -0.02877
Sb3 0.00026 -0.00017 0.00163
Sb4 0.01380 -0.00180 0.00438
Sb5 -0.00024 0.00103 -0.00106
Sb6 0.00101 0.00081 0.00134
Sb7 0.00014 -0.00269 0.00432
Sb8 -0.00537 -0.00336 0.00233
Sb9 -0.00044 0.00022 0.00105
Sb10 0.01572 -0.00009 -0.00193
Sb11 0.00122 0.00058 0.00123
Sb12 -0.03218 0.00764 -0.00941
Au1 -0.02408 0.01067 -0.00465
Au2 -0.00023 0.00028 0.00060
Tl1 0.00139 -0.00034 0.00250
Tl2 0.00094 0.00304 -0.00354

O1 moved by 0.00746 0.01302 0.00000; energy -159992.146115
O1 -0.01338 -0.14932 -0.06366
O2 -0.00555 0.01795 -0.00342
O3 0.00137 -0.00417 0.00135
O4 -0.00035 -0.00071 0.00019
O5 -0.00018 -0.00053 0.00047
O6 0.00009 0.00030 0.00050
O7 -0.00149 0.00388 -0.00778
O8 0.00562 -0.00609 0.02221
O9 -0.00247 -0.00199 -0.00211
O10 0.00019 0.00032 -0.00075
O11 -0.00011 0.00075 0.00011
O12 -0.00016 0.00069 0.00049
O13 -0.00023 0.00295 0.00030
O14 0.00631 0.02215 0.00586
O15 0.00692 0.00457 -0.00009
O16 0.00035 0.00102 0.00101
O17 0.00074 0.00024 0.00092
O18 -0.00042 0.00020 0.00139
O19 0.00027 0.00404 0.00416
O20 0.00072 0.00088 -0.00049
O21 0.00303 0.00260 -0.00029
O22 -0.00292 -0.01280 -0.00038
O23 -0.00003 -0.00092 -0.00059
O24 -0.00040 0.00001 -0.00021
O25 -0.00056 0.00310 -0.00048
O26 0.00086 -0.00061 0.00082
O27 -0.00899 0.00129 0.00225
O28 -0.00160 -0.00055 0.00005
O29 -0.00018 -0.00046 0.00046
O30 -0.00039 -0.00038 -0.00048
O31 -0.00016 -0.00001 -0.00067
O32 -0.00147 0.00229 -0.00054
O33 -0.00212 -0.00201 -0.00039
O34 0.00001 0.00038 0.00048
O35 0.00103 -0.00112 0.00036
O36 0.00079 0.00092 -0.00175
K1 0.00000 -0.00045 0.00029
K2 0.00084 -0.00030 0.00031
K3 -0.00135 -0.00047 -0.00045
K4 -0.00076 -0.00087 0.00062
K5 0.00012 -0.00011 -0.00126
K6 -0.00030 0.00035 0.00150
K7 0.00114 0.00056 -0.00196
K8 0.00007 0.00013 -0.00061
Sb1 0.00068 -0.00111 -0.00221
Sb2 0.01474 0.02981 0.01196
Sb3 0.00068 -0.00067 0.00061
Sb4 -0.00064 -0.00190 -0.00174
Sb5 0.00015 0.00106 -0.00090
Sb6 -0.00572 -0.01214 -0.00635
Sb7 0.00004 0.00103 0.00152
Sb8 -0.00972 -0.01202 0.00359
Sb9 -0.00092 -0.00041 -0.00172
Sb10 0.00650 0.00140 -0.00014
Sb11 0.00022 0.00032 0.00027
Sb12 0.00718 0.07563 0.03515
Au1 0.00284 0.02885 -0.00229
Au2 0.00028 0.00023 -0.00012
Tl1 0.00068 0.00016 0.00145
Tl2 -0.00189 0.00205 0.00314

O1 moved by -0.00746 -0.01302 0.00000; energy -159992.146159
O1 0.00767 0.15204 0.07070
O2 0.00497 -0.01858 0.00356
O3 -0.00229 0.00429 -0.00043
O4 -0.00015 -0.00024 0.00017
O5 0.00026 -0.00068 0.00055
O6 0.00006 -0.00023 -0.00037
O7 0.00221 -0.00537 0.00720
O8 -0.00549 0.00695 -0.02347
O9 0.00168 0.00067 0.00036
O10 0.00043 0.00009 -0.00018
O11 -0.00026 0.00046 -0.00089
O12 -0.00016 0.00004 -0.00011
O13 0.00089 -0.00245 -0.00006
O14 -0.00686 -0.02361 -0.00577
O15 -0.00692 -0.00621 -0.00011
O16 0.00005 0.00079 0.00046
O17 -0.00076 -0.00083 -0.00143
O18 0.00015 0.00053 0.00054
O19 -0.00018 -0.00424 -0.00535
O20 -0.00075 -0.00127 -0.00098
O21 -0.00263 -0.00139 -0.00062
O22 0.00693 0.01358 -0.00307
O23 -0.00031 -0.00010 -0.00066
O24 0.00055 0.00059 0.00017
O25 0.00039 -0.00213 -0.00058
O26 -0.00171 0.00066 0.00217
O27 0.00948 -0.00227 -0.00260
O28 -0.00139 -0.00021 -0.00029
O29 -0.00039 -0.00049 0.00039
O30 -0.00044 -0.00023 -0.00059
O31 -0.00017 0.00007 0.00031
O32 0.00085 -0.00438 0.00012
O33 0.00186 0.00424 0.00095
O34 0.00015 0.00022 0.00025
O35 0.00087 -0.00037 0.00062
O36 0.00022 0.00082 -0.00246
K1 0.00029 0.00034 -0.00065
K2 -0.00070 0.00062 0.00038
K3 0.00091 0.00047 0.00130
K4 0.00002 0.00049 -0.00086
K5 -0.00067 0.00009 0.00100
K6 0.00049 -0.00110 -0.00039
K7 -0.00138 0.00049 -0.00029
K8 0.00034 0.00005 -0.00025
Sb1 0.00084 -0.00083 -0.00115
Sb2 -0.01138 -0.02982 -0.01282
Sb3 0.00026 0.00019 0.00161
Sb4 0.00083 0.00075 -0.00011
Sb5 -0.00063 0.00094 -0.00112
Sb6 0.00503 0.01336 0.00656
Sb7 -0.00023 -0.00283 0.00356
Sb8 0.00844 0.01451 -0.00337
Sb9 -0.00166 -0.00003 0.00019
Sb10 -0.00491 -0.00234 0.00412
Sb11 0.00107 0.00004 0.00095
Sb12 -0.00460 -0.07900 -0.03716
Au1 -0.00354 -0.02816 0.00217
Au2 0.00029 0.00021 0.00044
Tl1 -0.00044 0.00102 0.00019
Tl2 0.00250 -0.00019 -0.00285

O1 moved by 0.00337 -0.00012 0.01462; energy -159992.144250
O1 -0.09034 -0.02588 -0.37919
O2 -0.00162 0.00072 -0.00603
O3 0.00447 -0.00132 -0.00453
O4 -0.00072 0.00088 0.00297
O5 -0.00003 -0.00054 0.00236
O6 0.00006 0.00083 0.00219
O7 0.00046 -0.01265 0.00069
O8 0.02879 0.02014 0.06058
O9 0.00781 -0.00360 0.00008
O10 -0.00021 0.00027 0.00025
O11 -0.00015 0.00323 0.00130
O12 -0.00065 0.00096 0.00127
O13 0.00105 0.00056 -0.00192
O14 -0.00176 -0.00161 -0.00618
O15 -0.00043 -0.00058 -0.00297
O16 -0.00010 0.00020 0.00322
O17 0.00237 -0.00243 0.00735
O18 -0.00110 -0.00004 0.00372
O19 0.00045 0.00660 -0.00101
O20 0.00045 0.00026 -0.00146
O21 -0.00061 0.00041 -0.00212
O22 0.00650 0.00131 0.01147
O23 0.00101 -0.00297 0.00046
O24 -0.00199 -0.00078 0.00120
O25 -0.00074 -0.00155 -0.00448
O26 0.00215 0.00017 -0.00424
O27 0.00559 -0.00608 -0.00751
O28 -0.00210 -0.00066 0.00226
O29 -0.00016 -0.00069 0.00220
O30 0.00044 0.00031 0.00215
O31 0.00043 -0.00052 -0.00252
O32 -0.00046 -0.00247 -0.00251
O33 -0.00914 0.00703 -0.00069
O34 0.00037 0.00049 0.00118
O35 0.00064 -0.00105 0.00178
O36 0.00338 0.00157 -0.00026
K1 0.00007 0.00032 -0.00277
K2 -0.00007 0.00013 -0.00161
K3 -0.00268 -0.00132 -0.00293
K4 -0.00067 -0.00036 0.00123
K5 0.00063 -0.00105 -0.00492
K6 0.00213 0.00048 -0.00246
K7 0.00109 -0.00048 0.00055
K8 0.00002 0.00020 -0.00283
Sb1 0.00078 -0.00005 -0.00521
Sb2 0.03149 -0.00731 0.06896
Sb3 0.00201 -0.00259 -0.00207
Sb4 -0.00777 -0.00174 0.00343
Sb5 0.00188 0.00117 -0.00403
Sb6 -0.00175 -0.00208 0.00435
Sb7 0.00200 0.01031 -0.00628
Sb8 0.00140 0.00997 0.00931
Sb9 -0.00943 -0.00766 -0.00976
Sb10 0.00419 -0.00161 0.01345
Sb11 -0.00097 -0.00070 -0.00368
Sb12 0.01458 0.02939 0.07209
Au1 0.00600 -0.00818 0.18309
Au2 0.00084 0.00003 0.00268
Tl1 -0.00068 0.00155 0.00251
Tl2 0.00080 0.00107 0.00586

O1 moved by -0.00337 0.00012 -0.01462; energy -159992.144273
O1 0.08992 0.02426 0.37223
O2 0.00126 -0.00156 0.00628
O3 -0.00550 0.00136 0.00556
O4 0.00022 -0.00179 -0.00259
O5 0.00011 -0.00067 -0.00134
O6 0.00009 -0.00076 -0.00206
O7 0.00033 0.01137 -0.00126
O8 -0.02973 -0.02042 -0.06403
O9 -0.00866 0.00231 -0.00181
O10 0.00081 0.00015 -0.00121
O11 -0.00022 -0.00197 -0.00208
O12 0.00033 -0.00022 -0.00091
O13 -0.00044 0.00004 0.00218
O14 0.00148 0.00111 0.00652
O15 0.00049 -0.00107 0.00280
O16 0.00050 0.00159 -0.00174
O17 -0.00236 0.00178 -0.00777
O18 0.00079 0.00074 -0.00177
O19 -0.00038 -0.00686 -0.00006
O20 -0.00050 -0.00064 0.00002
O21 0.00106 0.00080 0.00129
O22 -0.00242 -0.00053 -0.01425
O23 -0.00131 0.00191 -0.00173
O24 0.00209 0.00135 -0.00126
O25 0.00056 0.00250 0.00342
O26 -0.00303 -0.00013 0.00719
O27 -0.00534 0.00519 0.00723
O28 -0.00088 -0.00010 -0.00250
O29 -0.00042 -0.00027 -0.00136
O30 -0.00125 -0.00091 -0.00321
O31 -0.00078 0.00056 0.00217
O32 -0.00019 0.00040 0.00214
O33 0.00891 -0.00486 0.00132
O34 -0.00020 0.00012 -0.00046
O35 0.00126 -0.00045 -0.00082
O36 -0.00230 0.00018 -0.00395
K1 0.00021 -0.00043 0.00239
K2 0.00022 0.00018 0.00227
K3 0.00227 0.00134 0.00377
K4 -0.00007 -0.00002 -0.00141
K5 -0.00121 0.00105 0.00466
K6 -0.00196 -0.00123 0.00355
K7 -0.00134 0.00153 -0.00276
K8 0.00041 -0.00003 0.00195
Sb1 0.00073 -0.00187 0.00185
Sb2 -0.03234 0.01086 -0.07308
Sb3 -0.00105 0.00205 0.00431
Sb4 0.00805 0.00052 -0.00534
Sb5 -0.00231 0.00084 0.00204
Sb6 0.00108 0.00309 -0.00443
Sb7 -0.00216 -0.01189 0.01131
Sb8 -0.00274 -0.00748 -0.00925
Sb9 0.00671 0.00709 0.00818
Sb10 -0.00244 0.00074 -0.00959
Sb11 0.00223 0.00105 0.00490
Sb12 -0.01306 -0.03139 -0.07219
Au1 -0.00592 0.00859 -0.16674
Au2 -0.00030 0.00042 -0.00232
Tl1 0.00093 -0.00038 -0.00077
Tl2 -0.00024 0.00084 -0.00547

O2 moved by 0.01500 0.00000 0.00000; energy -159992.145923
O1 -0.00495 -0.00558 0.00023
O2 -0.16499 -0.07332 0.09031
O3 0.01485 0.01756 0.00135
O4 -0.00067 -0.00047 0.00039
O5 -0.00032 -0.00045 0.00014
O6 0.00021 -0.00016 -0.00024
O7 -0.00324 -0.01226 -0.03043
O8 -0.00230 0.00091 0.00054
O9 0.00581 0.00608 0.00932
O10 0.00011 0.00044 -0.00100
O11 -0.00041 0.00059 0.00003
O12 -0.00078 -0.00016 -0.00055
O13 0.01077 -0.00361 0.00088
O14 0.00235 0.00219 0.00013
O15 0.02640 0.00725 -0.00705
O16 0.00043 0.00098 0.00026
O17 -0.00011 -0.00030 -0.00031
O18 -0.00024 0.00056 0.00089
O19 0.00163 -0.00048 -0.00069
O20 0.00424 -0.00214 -0.00080
O21 0.00401 0.00327 -0.00614
O22 0.00203 0.00036 -0.00175
O23 -0.00015 -0.00068 -0.00062
O24 -0.00032 0.00043 -0.00022
O25 -0.00298 0.00929 -0.00153
O26 0.00162 0.00181 0.00142
O27 0.00028 -0.00216 0.00031
O28 -0.00122 -0.00050 -0.00066
O29 0.00002 -0.00045 -0.00012
O30 -0.00026 -0.00053 -0.00139
O31 0.00268 0.00338 0.00013
O32 -0.00533 0.00009 0.00040
O33 -0.00005 0.00096 0.00098
O34 0.00079 0.00001 -0.00076
O35 0.00107 -0.00004 -0.00010
O36 0.00074 0.00072 -0.00254
K1 0.00028 -0.00070 0.00130
K2 0.00057 0.00115 -0.00106
K3 -0.00018 -0.00121 0.00046
K4 -0.00162 -0.00035 -0.00136
K5 -0.00030 0.00028 0.00010
K6 -0.00126 0.00055 0.00163
K7 0.00376 0.00275 -0.00222
K8 -0.00032 -0.00002 -0.00108
Sb1 0.00037 -0.00028 -0.00060
Sb2 0.04409 0.00580 -0.00991
Sb3 0.00140 -0.00041 0.00129
Sb4 -0.01880 -0.00074 -0.00410
Sb5 -0.00016 0.00058 -0.00026
Sb6 -0.01771 -0.00034 0.00719
Sb7 0.00012 -0.00093 0.00275
Sb8 0.09475 0.04466 -0.05351
Sb9 -0.00105 0.00006 -0.00052
Sb10 0.00486 -0.00478 0.00337
Sb11 -0.00027 -0.00006 0.00195
Sb12 -0.00141 0.00113 0.00187
Au1 -0.00034 0.00054 -0.00002
Au2 0.00013 0.00028 0.00028
Tl1 0.00129 0.00128 0.00073
Tl2 0.00004 -0.00281 0.00089

O2 moved by -0.01500 0.00000 0.00000; energy -159992.145950
O1 0.00057 0.00337 0.00199
O2 0.16045 0.06743 -0.08634
O3 -0.01598 -0.01778 -0.00043
O4 0.00018 -0.00048 -0.00003
O5 0.00040 -0.00076 0.00088
O6 -0.00007 0.00024 0.00037
O7 0.00363 0.01056 0.02968
O8 0.00255 -0.00015 -0.00147
O9 -0.00669 -0.00747 -0.01129
O10 0.00051 -0.00003 0.00007
O11 0.00003 0.00062 -0.00080
O12 0.00047 0.00090 0.00094
O13 -0.01016 0.00416 -0.00065
O14 -0.00258 -0.00276 0.00008
O15 -0.02558 -0.00873 0.00679
O16 -0.00003 0.00083 0.00122
O17 0.00008 -0.00030 -0.00019
O18 -0.00004 0.00016 0.00105
O19 -0.00157 0.00023 -0.00047
O20 -0.00427 0.00174 -0.00071
O21 -0.00368 -0.00208 0.00525
O22 0.00200 0.00043 -0.00190
O23 -0.00019 -0.00033 -0.00063
O24 0.00046 0.00017 0.00018
O25 0.00281 -0.00813 0.00046
O26 -0.00250 -0.00175 0.00155
O27 0.00000 0.00127 -0.00066
O28 -0.00176 -0.00026 0.00043
O29 -0.00060 -0.00051 0.00097
O30 -0.00056 -0.00007 0.00034
O31 -0.00302 -0.00335 -0.00053
O32 0.00463 -0.00220 -0.00085
O33 -0.00028 0.00125 -0.00037
O34 -0.00062 0.00060 0.00150
O35 0.00083 -0.00146 0.00108
O36 0.00027 0.00103 -0.00165
K1 0.00001 0.00060 -0.00168
K2 -0.00044 -0.00083 0.00174
K3 -0.00025 0.00121 0.00038
K4 0.00087 -0.00004 0.00112
K5 -0.00026 -0.00030 -0.00036
K6 0.00147 -0.00130 -0.00053
K7 -0.00414 -0.00182 0.00023
K8 0.00073 0.00020 0.00022
Sb1 0.00114 -0.00166 -0.00278
Sb2 -0.04079 -0.00498 0.00947
Sb3 -0.00047 -0.00008 0.00092
Sb4 0.01906 -0.00039 0.00233
Sb5 -0.00032 0.00143 -0.00176
Sb6 0.01696 0.00134 -0.00697
Sb7 -0.00030 -0.00086 0.00231
Sb8 -0.09187 -0.03748 0.04944
Sb9 -0.00153 -0.00051 -0.00104
Sb10 -0.00319 0.00390 0.00064
Sb11 0.00156 0.00042 -0.00075
Sb12 0.00249 -0.00021 -0.00057
Au1 -0.00036 0.00026 0.00134
Au2 0.00045 0.00016 0.00004
Tl1 -0.00103 -0.00010 0.00094
Tl2 0.00053 0.00471 -0.00058

O2 moved by 0.00746 0.01302 0.00000; energy -159992.145119
O1 -0.01170 0.01951 0.00381
O2 -0.14544 -0.22954 0.00898
O3 0.02500 0.02018 0.00290
O4 -0.00044 -0.00094 0.00045
O5 -0.00012 -0.00071 0.00022
O6 0.00013 -0.00014 -0.00010
O7 -0.01091 -0.02132 -0.00131
O8 -0.00259 0.00510 0.00393
O9 0.00885 0.00191 0.00846
O10 0.00113 0.00045 -0.00033
O11 -0.00034 0.00004 -0.00001
O12 -0.00069 -0.00054 -0.00021
O13 0.00911 -0.00448 0.00016
O14 0.00258 0.00467 0.00043
O15 0.02449 0.00225 -0.00608
O16 0.00018 0.00090 0.00085
O17 -0.00022 0.00012 -0.00060
O18 0.00006 0.00075 0.00073
O19 0.00056 0.00069 -0.00047
O20 0.00399 -0.00212 -0.00152
O21 0.00557 0.00144 -0.00720
O22 0.00177 0.00043 -0.00371
O23 -0.00158 -0.00039 0.00062
O24 -0.00003 0.00062 -0.00025
O25 0.00281 0.02732 -0.00218
O26 0.00215 0.00442 0.00166
O27 -0.00674 0.00373 0.00048
O28 -0.00141 -0.00018 -0.00035
O29 -0.00015 -0.00065 0.00025
O30 -0.00041 -0.00045 -0.00064
O31 0.00407 0.00733 0.00001
O32 -0.00244 0.00895 -0.00950
O33 -0.00329 0.00335 0.00092
O34 0.00069 -0.00019 -0.00057
O35 0.00107 0.00005 0.00011
O36 0.00028 0.00097 -0.00183
K1 -0.00012 0.00060 0.00099
K2 0.00124 0.00199 0.00049
K3 -0.00114 -0.00171 0.00057
K4 -0.00144 -0.00046 -0.00132
K5 -0.00002 -0.00022 -0.00021
K6 0.00017 -0.00015 0.00068
K7 0.00330 0.00453 -0.00217
K8 -0.00040 -0.00006 -0.00116
Sb1 0.00066 0.00027 -0.00129
Sb2 0.03298 0.09694 0.04434
Sb3 0.00100 0.00063 0.00083
Sb4 -0.02458 0.00147 -0.00611
Sb5 -0.00066 -0.00004 -0.00053
Sb6 -0.01603 -0.00178 0.00625
Sb7 0.00006 -0.00293 0.00320
Sb8 0.08030 0.08198 -0.04517
Sb9 0.00000 0.00081 -0.00040
Sb10 0.01312 -0.02002 0.00542
Sb11 -0.00004 -0.00015 0.00127
Sb12 0.00535 -0.01208 -0.00424
Au1 -0.00012 0.00111 0.00434
Au2 0.00057 0.00066 -0.00008
Tl1 0.00246 0.00003 -0.00416
Tl2 -0.00266 -0.00494 0.00035

O2 moved by -0.00746 -0.01302 0.00000; energy -159992.145136
O1 0.00763 -0.02207 -0.00154
O2 0.13850 0.23169 0.00330
O3 -0.02666 -0.02073 -0.00199
O4 -0.00005 -0.00001 -0.00008
O5 0.00021 -0.00050 0.00081
O6 0.00002 0.00022 0.00024
O7 0.01135 0.01993 0.00141
O8 0.00284 -0.00430 -0.00487
O9 -0.00976 -0.00315 -0.01044
O10 -0.00052 -0.00004 -0.00060
O11 -0.00003 0.00118 -0.00077
O12 0.00038 0.00127 0.00059
O13 -0.00848 0.00510 0.00008
O14 -0.00285 -0.00532 -0.00023
O15 -0.02409 -0.00400 0.00591
O16 0.00022 0.00090 0.00064
O17 0.00020 -0.00072 0.00010
O18 -0.00033 -0.00003 0.00121
O19 -0.00051 -0.00095 -0.00069
O20 -0.00405 0.00174 0.00003
O21 -0.00523 -0.00028 0.00634
O22 0.00227 0.00035 0.00008
O23 0.00124 -0.00064 -0.00185
O24 0.00017 -0.00002 0.00022
O25 -0.00278 -0.02565 0.00112
O26 -0.00308 -0.00434 0.00132
O27 0.00701 -0.00465 -0.00083
O28 -0.00158 -0.00057 0.00012
O29 -0.00043 -0.00031 0.00061
O30 -0.00041 -0.00015 -0.00040
O31 -0.00442 -0.00727 -0.00044
O32 0.00172 -0.01098 0.00887
O33 0.00295 -0.00115 -0.00033
O34 -0.00053 0.00080 0.00132
O35 0.00083 -0.00154 0.00088
O36 0.00073 0.00079 -0.00235
K1 0.00040 -0.00068 -0.00139
K2 -0.00110 -0.00167 0.00018
K3 0.00071 0.00171 0.00028
K4 0.00070 0.00008 0.00110
K5 -0.00053 0.00020 -0.00005
K6 0.00006 -0.00062 0.00041
K7 -0.00367 -0.00354 0.00010
K8 0.00082 0.00024 0.00030
Sb1 0.00085 -0.00221 -0.00209
Sb2 -0.03042 -0.10497 -0.05177
Sb3 -0.00006 -0.00112 0.00139
Sb4 0.02494 -0.00281 0.00440
Sb5 0.00020 0.00204 -0.00151
Sb6 0.01536 0.00284 -0.00613
Sb7 -0.00024 0.00115 0.00185
Sb8 -0.07406 -0.07416 0.03913
Sb9 -0.00259 -0.00128 -0.00117
Sb10 -0.01138 0.01908 -0.00136
Sb11 0.00132 0.00050 -0.00009
Sb12 -0.00422 0.01312 0.00563
Au1 -0.00057 -0.00034 -0.00308
Au2 0.00001 -0.00022 0.00038
Tl1 -0.00218 0.00117 0.00578
Tl2 0.00320 0.00688 -0.00010

O2 moved by 0.00337 -0.00012 0.01462; energy -159992.145748
O1 -0.00038 -0.00760 -0.00586
O2 0.04912 -0.05818 -0.20414
O3 -0.00352 -0.00140 -0.00579
O4 -0.00027 -0.00062 0.00215
O5 0.00054 -0.00095 0.00235
O6 0.00037 0.00035 0.00184
O7 -0.02877 0.01261 0.03899
O8 -0.00154 0.00740 -0.00176
O9 0.00987 0.00708 0.00074
O10 0.00128 0.00031 0.00098
O11 0.00006 0.00043 0.00123
O12 -0.00015 0.00102 0.00229
O13 0.00203 -0.00077 -0.00267
O14 0.00034 0.00002 -0.00175
O15 0.01108 0.00129 -0.00811
O16 -0.00047 0.00062 0.00248
O17 0.00030 -0.00016 0.00128
O18 -0.00024 0.00053 0.00220
O19 0.00014 -0.00021 -0.00183
O20 0.00117 -0.00149 -0.00302
O21 -0.00477 -0.00129 -0.00272
O22 0.00218 -0.00008 -0.00027
O23 -0.00117 -0.00083 0.00125
O24 -0.00029 0.00035 0.00070
O25 0.00022 0.00848 -0.00660
O26 0.00005 0.00057 -0.00108
O27 0.00060 -0.00078 -0.00296
O28 -0.00180 -0.00017 0.00147
O29 -0.00038 -0.00101 0.00222
O30 -0.00037 0.00014 0.00174
O31 0.00088 0.00057 -0.00268
O32 -0.00242 -0.01168 -0.00038
O33 0.00079 0.00138 -0.00180
O34 -0.00043 0.00025 0.00222
O35 0.00080 -0.00146 0.00171
O36 0.00072 0.00129 -0.00057
K1 0.00063 0.00122 -0.00328
K2 -0.00155 0.00134 -0.00201
K3 0.00003 -0.00026 -0.00037
K4 -0.00079 -0.00055 -0.00032
K5 -0.00040 -0.00044 -0.00120
K6 0.00182 -0.00139 -0.00110
K7 -0.00195 -0.00094 0.00283
K8 -0.00009 -0.00005 -0.00201
Sb1 0.00145 -0.00078 -0.00519
Sb2 0.00690 0.06099 0.09593
Sb3 -0.00052 -0.00050 -0.00269
Sb4 -0.00741 -0.00299 0.00950
Sb5 -0.00043 0.00111 -0.00355
Sb6 -0.00169 0.00020 0.00748
Sb7 0.00074 -0.00054 -0.00049
Sb8 -0.03459 -0.01747 0.07786
Sb9 -0.00188 -0.00072 -0.00428
Sb10 0.00144 0.00332 0.01293
Sb11 0.00093 0.00038 -0.00284
Sb12 0.00122 0.00028 0.00756
Au1 -0.00040 0.00153 0.00071
Au2 -0.00002 0.00065 0.00060
Tl1 0.00089 -0.00124 -0.00106
Tl2 0.00007 0.00082 0.00115

O2 moved by -0.00337 0.00012 -0.01462; energy -159992.145734
O1 -0.00392 0.00534 0.00807
O2 -0.05110 0.06199 0.20737
O3 0.00249 0.00150 0.00669
O4 -0.00023 -0.00033 -0.00179
O5 -0.00046 -0.00026 -0.00133
O6 -0.00022 -0.00027 -0.00170
O7 0.03058 -0.01453 -0.04054
O8 0.00178 -0.00672 0.00081
O9 -0.01090 -0.00854 -0.00265
O10 -0.00066 0.00010 -0.00191
O11 -0.00043 0.00079 -0.00200
O12 -0.00017 -0.00028 -0.00190
O13 -0.00144 0.00137 0.00292
O14 -0.00063 -0.00069 0.00196
O15 -0.01114 -0.00301 0.00794
O16 0.00087 0.00119 -0.00100
O17 -0.00033 -0.00044 -0.00178
O18 -0.00003 0.00019 -0.00026
O19 -0.00009 -0.00006 0.00069
O20 -0.00122 0.00112 0.00157
O21 0.00516 0.00250 0.00190
O22 0.00186 0.00086 -0.00337
O23 0.00083 -0.00019 -0.00250
O24 0.00042 0.00024 -0.00075
O25 -0.00039 -0.00756 0.00550
O26 -0.00092 -0.00052 0.00404
O27 -0.00030 -0.00013 0.00261
O28 -0.00118 -0.00059 -0.00170
O29 -0.00019 0.00005 -0.00138
O30 -0.00045 -0.00075 -0.00280
O31 -0.00123 -0.00055 0.00231
O32 0.00185 0.00967 -0.00005
O33 -0.00110 0.00080 0.00242
O34 0.00059 0.00036 -0.00148
O35 0.00110 -0.00005 -0.00073
O36 0.00030 0.00046 -0.00363
K1 -0.00035 -0.00134 0.00292
K2 0.00171 -0.00104 0.00269
K3 -0.00046 0.00027 0.00121
K4 0.00005 0.00017 0.00013
K5 -0.00016 0.00043 0.00093
K6 -0.00163 0.00064 0.00221
K7 0.00146 0.00187 -0.00484
K8 0.00051 0.00023 0.00115
Sb1 0.00008 -0.00116 0.00181
Sb2 -0.00403 -0.06573 -0.09893
Sb3 0.00146 -0.00001 0.00489
Sb4 0.00770 0.00177 -0.01139
Sb5 -0.00005 0.00089 0.00154
Sb6 0.00111 0.00090 -0.00752
Sb7 -0.00092 -0.00123 0.00555
Sb8 0.03460 0.02085 -0.07767
Sb9 -0.00071 0.00027 0.00273
Sb10 0.00014 -0.00414 -0.00902
Sb11 0.00035 -0.00002 0.00405
Sb12 -0.00011 0.00076 -0.00628
Au1 -0.00031 -0.00070 0.00060
Au2 0.00059 -0.00022 -0.00025
Tl1 -0.00064 0.00238 0.00273
Tl2 0.00052 0.00110 -0.00079

O3 moved by 0.01500 0.00000 0.00000; energy -159992.145286
O1 0.02201 -0.01279 0.00068
O2 0.01526 0.02070 -0.00637
O3 -0.24878 0.00197 -0.00244
O4 -0.00039 -0.00032 0.00040
O5 0.00017 -0.00047 0.00058
O6 0.00001 -0.00023 0.00006
O7 0.00436 0.00311 -0.00623
O8 0.00915 -0.00758 -0.00969
O9 -0.02387 -0.00100 -0.00001
O10 0.00025 0.00004 -0.00004
O11 0.00026 0.00077 -0.00028
O12 -0.00036 0.00055 -0.00004
O13 0.01526 -0.01856 0.00677
O14 -0.00060 -0.00849 0.00181
O15 0.00699 -0.00089 -0.00001
O16 0.00008 0.00079 0.00072
O17 0.00020 -0.00039 0.00008
O18 -0.00049 0.00031 0.00123
O19 0.00010 -0.00471 0.00081
O20 0.00377 -0.00408 0.00585
O21 0.00153 0.00059 -0.00038
O22 0.00238 0.00041 0.00051
O23 -0.00017 -0.00107 -0.00051
O24 -0.00058 0.00011 -0.00083
O25 -0.00044 0.00826 -0.00207
O26 0.02211 0.01022 0.00205
O27 0.00461 -0.00043 -0.00033
O28 -0.00135 -0.00019 -0.00017
O29 -0.00025 -0.00055 0.00050
O30 -0.00017 -0.00049 -0.00125
O31 0.00836 0.00739 0.00823
O32 -0.00029 0.00330 -0.00163
O33 0.00743 0.00110 0.00019
O34 -0.00041 0.00007 0.00024
O35 0.00071 -0.00052 0.00064
O36 0.00121 0.00056 -0.00403
K1 0.00006 -0.00030 0.00010
K2 0.00042 0.00028 0.00031
K3 0.00190 -0.00008 0.00042
K4 -0.00111 0.00017 0.00093
K5 -0.00074 0.00043 0.00073
K6 -0.00172 -0.00039 0.00056
K7 0.00260 0.00131 -0.00045
K8 0.00060 0.00053 -0.00157
Sb1 0.00113 -0.00036 -0.00172
Sb2 0.08994 0.02154 -0.03563
Sb3 0.00047 -0.00022 0.00101
Sb4 0.09738 -0.02635 0.03500
Sb5 -0.00066 0.00067 -0.00110
Sb6 -0.01158 0.01189 -0.00719
Sb7 0.00103 0.00072 0.00165
Sb8 -0.01250 -0.00989 0.00679
Sb9 -0.00369 -0.00103 -0.00084
Sb10 -0.00860 -0.02037 -0.00104
Sb11 0.00140 0.00028 0.00138
Sb12 -0.00914 0.02125 0.00357
Au1 0.00043 0.00003 -0.00514
Au2 -0.00035 0.00111 0.00622
Tl1 0.00024 -0.00016 0.00090
Tl2 0.00442 0.00144 0.00004

O3 moved by -0.01500 0.00000 0.00000; energy -159992.145296
O1 -0.02551 0.01021 0.00158
O2 -0.01557 -0.02117 0.00655
O3 0.24889 -0.00865 0.01468
O4 -0.00012 -0.00063 -0.00002
O5 -0.00009 -0.00074 0.00044
O6 0.00014 0.00030 0.00007
O7 -0.00370 -0.00467 0.00577
O8 -0.00886 0.00813 0.00849
O9 0.02307 -0.00059 -0.00126
O10 0.00040 0.00039 -0.00093
O11 -0.00065 0.00047 -0.00049
O12 0.00003 0.00018 0.00042
O13 -0.01476 0.01955 -0.00649
O14 0.00029 0.00781 -0.00159
O15 -0.00695 -0.00075 -0.00017
O16 0.00032 0.00101 0.00076
O17 -0.00023 -0.00022 -0.00056
O18 0.00021 0.00040 0.00069
O19 -0.00004 0.00443 -0.00199
O20 -0.00373 0.00365 -0.00731
O21 -0.00110 0.00062 -0.00049
O22 0.00165 0.00036 -0.00410
O23 -0.00017 0.00005 -0.00073
O24 0.00067 0.00047 0.00073
O25 0.00031 -0.00734 0.00102
O26 -0.02378 -0.01038 0.00097
O27 -0.00431 -0.00054 -0.00001
O28 -0.00163 -0.00057 -0.00007
O29 -0.00032 -0.00041 0.00034
O30 -0.00065 -0.00010 0.00020
O31 -0.00875 -0.00748 -0.00885
O32 -0.00034 -0.00541 0.00120
O33 -0.00775 0.00108 0.00037
O34 0.00059 0.00054 0.00049
O35 0.00121 -0.00100 0.00033
O36 -0.00018 0.00120 -0.00012
K1 0.00022 0.00019 -0.00046
K2 -0.00027 0.00007 0.00036
K3 -0.00233 0.00006 0.00042
K4 0.00038 -0.00058 -0.00115
K5 0.00019 -0.00044 -0.00098
K6 0.00191 -0.00037 0.00056
K7 -0.00286 -0.00040 -0.00195
K8 -0.00021 -0.00036 0.00069
Sb1 0.00038 -0.00157 -0.00165
Sb2 -0.08001 -0.01812 0.02923
Sb3 0.00047 -0.00030 0.00121
Sb4 -0.10495 0.02889 -0.04273
Sb5 0.00018 0.00136 -0.00086
Sb6 0.01095 -0.01081 0.00729
Sb7 -0.00117 -0.00244 0.00340
Sb8 0.01109 0.01240 -0.00658
Sb9 0.00112 0.00054 -0.00075
Sb10 0.01021 0.01963 0.00510
Sb11 -0.00016 0.00006 -0.00019
Sb12 0.01025 -0.02004 -0.00212
Au1 -0.00109 0.00076 0.00631
Au2 0.00091 -0.00070 -0.00602
Tl1 -0.00002 0.00136 0.00072
Tl2 -0.00383 0.00062 0.00021

O3 moved by 0.00746 0.01302 0.00000; energy -159992.145959
O1 0.00478 -0.00834 0.00082
O2 0.02310 0.02200 -0.00789
O3 -0.12235 -0.11449 0.07645
O4 -0.00002 -0.00028 -0.00085
O5 0.00012 0.00011 -0.00063
O6 0.00011 0.00042 -0.00038
O7 0.00533 0.00119 -0.00590
O8 -0.00071 -0.00499 0.00062
O9 -0.01262 0.00215 -0.03154
O10 0.00203 0.00163 -0.00279
O11 0.00023 0.00109 -0.00079
O12 0.00060 0.00138 0.00075
O13 -0.00675 0.00101 -0.00106
O14 -0.00199 0.00047 0.00229
O15 0.00352 0.00103 0.00036
O16 -0.00023 0.00138 0.00021
O17 -0.00007 -0.00061 -0.00052
O18 -0.00029 -0.00049 -0.00017
O19 -0.00018 0.00020 0.00045
O20 -0.00106 -0.00203 -0.00022
O21 0.00087 0.00219 -0.00073
O22 0.00189 0.00004 -0.00113
O23 -0.00062 -0.00039 -0.00086
O24 -0.00257 0.00023 -0.00406
O25 0.00140 0.00924 -0.00021
O26 0.01583 0.00359 0.00177
O27 0.00251 0.00041 0.00014
O28 -0.00119 -0.00052 -0.00076
O29 -0.00050 -0.00067 -0.00004
O30 -0.00026 -0.00065 -0.00134
O31 0.00879 0.00183 0.00897
O32 -0.00010 0.00379 -0.00072
O33 0.00350 0.00170 0.00036
O34 -0.00072 0.00013 0.00093
O35 0.00142 -0.00253 -0.00036
O36 0.00086 0.00056 -0.00332
K1 -0.00014 -0.00059 0.00070
K2 0.00027 -0.00155 0.00181
K3 0.00084 0.00002 -0.00049
K4 0.00047 -0.00164 -0.00048
K5 -0.00045 0.00005 0.00048
K6 -0.00077 0.00027 0.00097
K7 0.00176 0.00742 0.00505
K8 0.00119 0.00108 0.00044
Sb1 0.00136 -0.00177 -0.00179
Sb2 0.06217 0.05263 -0.04319
Sb3 -0.00055 -0.00262 0.00246
Sb4 0.02857 0.02962 -0.00805
Sb5 -0.00120 0.00171 0.00257
Sb6 -0.00054 -0.00290 0.00104
Sb7 0.00256 0.00057 0.00342
Sb8 -0.01237 -0.01337 0.00803
Sb9 -0.00258 0.00000 0.00047
Sb10 -0.00640 -0.01420 -0.00005
Sb11 0.00067 0.00176 0.00155
Sb12 -0.00137 0.00682 0.00171
Au1 -0.00022 0.00040 -0.00194
Au2 0.00011 0.00095 0.00352
Tl1 -0.00097 -0.00041 0.00014
Tl2 0.00297 0.01400 -0.00623

O3 moved by -0.00746 -0.01302 0.00000; energy -159992.145982
O1 -0.00895 0.00589 0.00140
O2 -0.02289 -0.02216 0.00797
O3 0.11579 0.11387 -0.07273
O4 -0.00048 -0.00067 0.00122
O5 -0.00004 -0.00132 0.00165
O6 0.00004 -0.00035 0.00052
O7 -0.00465 -0.00277 0.00540
O8 0.00089 0.00563 -0.00161
O9 0.01147 -0.00370 0.02954
O10 -0.00141 -0.00122 0.00186
O11 -0.00060 0.00013 0.00003
O12 -0.00092 -0.00064 -0.00037
O13 0.00748 -0.00056 0.00138
O14 0.00172 -0.00117 -0.00209
O15 -0.00336 -0.00268 -0.00056
O16 0.00064 0.00043 0.00128
O17 0.00005 0.00001 0.00002
O18 0.00001 0.00122 0.00211
O19 0.00024 -0.00049 -0.00161
O20 0.00108 0.00163 -0.00118
O21 -0.00042 -0.00098 -0.00014
O22 0.00215 0.00074 -0.00249
O23 0.00029 -0.00064 -0.00038
O24 0.00271 0.00036 0.00403
O25 -0.00158 -0.00829 -0.00083
O26 -0.01702 -0.00350 0.00123
O27 -0.00223 -0.00132 -0.00049
O28 -0.00179 -0.00025 0.00053
O29 -0.00007 -0.00029 0.00089
O30 -0.00057 0.00005 0.00028
O31 -0.00922 -0.00177 -0.00954
O32 -0.00054 -0.00585 0.00028
O33 -0.00384 0.00050 0.00024
O34 0.00089 0.00048 -0.00019
O35 0.00048 0.00104 0.00134
O36 0.00016 0.00119 -0.00087
K1 0.00043 0.00048 -0.00107
K2 -0.00011 0.00188 -0.00113
K3 -0.00127 -0.00002 0.00134
K4 -0.00122 0.00126 0.00028
K5 -0.00010 -0.00006 -0.00075
K6 0.00096 -0.00102 0.00013
K7 -0.00201 -0.00626 -0.00698
K8 -0.00078 -0.00091 -0.00132
Sb1 0.00015 -0.00016 -0.00158
Sb2 -0.05387 -0.05117 0.03843
Sb3 0.00149 0.00212 -0.00025
Sb4 -0.02782 -0.03107 0.00661
Sb5 0.00074 0.00029 -0.00460
Sb6 -0.00029 0.00405 -0.00105
Sb7 -0.00274 -0.00233 0.00163
Sb8 0.01087 0.01584 -0.00770
Sb9 0.00000 -0.00046 -0.00203
Sb10 0.00808 0.01325 0.00405
Sb11 0.00061 -0.00141 -0.00035
Sb12 0.00253 -0.00573 -0.00031
Au1 -0.00047 0.00038 0.00320
Au2 0.00045 -0.00051 -0.00320
Tl1 0.00122 0.00158 0.00151
Tl2 -0.00235 -0.01257 0.00703

O3 moved by 0.00337 -0.00012 0.01462; energy -159992.145374
O1 0.00809 -0.00552 -0.00523
O2 0.00388 0.00632 -0.00773
O3 -0.06228 0.08842 -0.22833
O4 -0.00070 -0.00094 0.00308
O5 0.00020 -0.00134 0.00287
O6 0.00021 0.00012 0.00259
O7 -0.00453 -0.00431 -0.00216
O8 -0.00952 0.00453 -0.00241
O9 -0.00433 -0.03495 0.05048
O10 -0.00102 -0.00115 0.00301
O11 -0.00027 0.00000 0.00102
O12 0.00095 0.00127 0.00281
O13 0.00204 -0.00092 -0.00533
O14 0.00178 -0.00178 -0.00399
O15 0.00136 -0.00185 -0.00268
O16 0.00023 0.00088 0.00253
O17 0.00023 -0.00016 0.00171
O18 -0.00003 0.00150 0.00383
O19 0.00083 -0.00059 -0.00295
O20 0.00650 -0.00523 0.00000
O21 0.00046 0.00031 -0.00168
O22 0.00253 0.00060 -0.00009
O23 -0.00002 -0.00056 0.00050
O24 0.00214 0.00059 0.00406
O25 -0.00200 0.00255 -0.00525
O26 -0.00052 0.00037 -0.00495
O27 0.00089 -0.00057 -0.00259
O28 -0.00196 -0.00037 0.00196
O29 0.00034 -0.00081 0.00261
O30 -0.00077 -0.00017 0.00090
O31 0.01295 0.00728 0.00169
O32 -0.00118 0.00018 -0.00306
O33 0.00146 0.00190 -0.00190
O34 -0.00058 0.00046 0.00272
O35 0.00033 -0.00072 0.00246
O36 0.00031 0.00098 -0.00153
K1 0.00062 0.00016 -0.00163
K2 0.00013 0.00281 -0.00200
K3 0.00022 -0.00230 -0.00208
K4 -0.00111 0.00120 0.00038
K5 -0.00010 -0.00010 -0.00178
K6 -0.00037 -0.00017 -0.00072
K7 0.00124 0.01112 0.01242
K8 -0.00136 -0.00019 -0.00471
Sb1 0.00070 -0.00137 -0.00543
Sb2 -0.01229 -0.02372 0.07450
Sb3 -0.00013 0.00194 -0.00331
Sb4 0.06180 -0.03719 0.09085
Sb5 -0.00027 0.00059 -0.00696
Sb6 -0.00458 0.00644 0.00441
Sb7 -0.00146 -0.00159 -0.00131
Sb8 -0.00092 0.00265 0.00703
Sb9 -0.00114 -0.00082 -0.00443
Sb10 -0.00503 -0.00811 0.01242
Sb11 0.00191 0.00011 -0.00307
Sb12 0.00223 0.00170 0.01252
Au1 0.00035 0.00013 0.00015
Au2 -0.00012 0.00020 0.00217
Tl1 0.00110 0.00022 0.00188
Tl2 0.00060 -0.01000 0.00972

O3 moved by -0.00337 0.00012 -0.01462; energy -159992.145338
O1 -0.01240 0.00319 0.00734
O2 -0.00448 -0.00736 0.00792
O3 0.06616 -0.09322 0.23342
O4 0.00021 -0.00001 -0.00273
O5 -0.00011 0.00013 -0.00185
O6 -0.00007 -0.00004 -0.00244
O7 0.00527 0.00278 0.00174
O8 0.00975 -0.00381 0.00151
O9 0.00375 0.03498 -0.05403
O10 0.00162 0.00155 -0.00393
O11 -0.00009 0.00121 -0.00180
O12 -0.00125 -0.00051 -0.00241
O13 -0.00130 0.00147 0.00567
O14 -0.00205 0.00112 0.00419
O15 -0.00133 0.00019 0.00248
O16 0.00017 0.00093 -0.00104
O17 -0.00026 -0.00044 -0.00221
O18 -0.00024 -0.00078 -0.00189
O19 -0.00078 0.00034 0.00181
O20 -0.00653 0.00485 -0.00141
O21 -0.00002 0.00090 0.00083
O22 0.00151 0.00019 -0.00356
O23 -0.00031 -0.00045 -0.00175
O24 -0.00199 0.00001 -0.00411
O25 0.00182 -0.00163 0.00418
O26 -0.00035 -0.00032 0.00794
O27 -0.00060 -0.00034 0.00224
O28 -0.00103 -0.00039 -0.00218
O29 -0.00091 -0.00015 -0.00175
O30 -0.00006 -0.00043 -0.00196
O31 -0.01349 -0.00735 -0.00220
O32 0.00056 -0.00228 0.00268
O33 -0.00181 0.00030 0.00251
O34 0.00074 0.00015 -0.00197
O35 0.00158 -0.00079 -0.00148
O36 0.00070 0.00077 -0.00267
K1 -0.00035 -0.00028 0.00126
K2 0.00003 -0.00251 0.00267
K3 -0.00066 0.00232 0.00291
K4 0.00036 -0.00157 -0.00058
K5 -0.00045 0.00009 0.00151
K6 0.00057 -0.00058 0.00181
K7 -0.00145 -0.00934 -0.01382
K8 0.00179 0.00037 0.00386
Sb1 0.00083 -0.00059 0.00205
Sb2 0.01709 0.02464 -0.07583
Sb3 0.00106 -0.00243 0.00552
Sb4 -0.06808 0.03888 -0.09580
Sb5 -0.00021 0.00141 0.00493
Sb6 0.00386 -0.00534 -0.00444
Sb7 0.00128 -0.00018 0.00638
Sb8 -0.00036 -0.00006 -0.00697
Sb9 -0.00145 0.00038 0.00289
Sb10 0.00667 0.00722 -0.00854
Sb11 -0.00061 0.00026 0.00426
Sb12 -0.00104 -0.00073 -0.01118
Au1 -0.00104 0.00067 0.00118
Au2 0.00070 0.00023 -0.00182
Tl1 -0.00084 0.00095 -0.00018
Tl2 -0.00007 0.01145 -0.00916

O4 moved by 0.01500 0.00000 0.00000; energy -159992.145896
O1 -0.00214 -0.00130 0.00061
O2 -0.00062 -0.00042 0.00015
O3 -0.00064 0.00040 0.00001
O4 -0.16837 0.06866 0.10050
O5 -0.00382 0.00597 -0.00094
O6 0.01572 -0.01802 0.00291
O7 0.00021 -0.00067 0.00065
O8 0.00001 0.00004 -0.00047
O9 -0.00174 -0.00037 -0.00204
O10 -0.00223 -0.00086 0.00055
O11 -0.00453 0.01112 -0.02969
O12 0.00673 -0.00698 0.01136
O13 0.00038 0.00017 -0.00052
O14 0.00011 -0.00046 -0.00040
O15 0.00025 -0.00078 -0.00062
O16 0.00324 -0.00135 0.00065
O17 -0.00438 -0.01132 -0.00278
O18 -0.00025 0.00258 0.00234
O19 0.00039 -0.00066 -0.00140
O20 0.00070 -0.00066 -0.00221
O21 0.00075 0.00074 -0.00040
O22 -0.00179 0.00017 -0.00099
O23 0.00251 -0.00373 -0.00013
O24 0.00046 0.00075 0.00068
O25 -0.00032 0.00067 -0.00066
O26 -0.00018 -0.00013 0.00019
O27 0.00026 -0.00057 -0.00020
O28 0.00165 -0.00262 -0.00017
O29 0.00874 0.00289 0.00143
O30 0.02838 -0.00934 -0.00940
O31 0.00025 0.00090 -0.00180
O32 -0.00095 -0.00078 -0.00029
O33 -0.00003 0.00086 0.00018
O34 0.00431 0.00242 0.00030
O35 0.00246 -0.00029 0.00039
O36 0.00453 -0.00171 -0.00861
K1 -0.00242 -0.00307 -0.00283
K2 0.00295 0.00012 0.00141
K3 0.00025 -0.00041 0.00023
K4 -0.00163 -0.00083 0.00102
K5 -0.00062 0.00244 -0.00028
K6 -0.00179 -0.00014 -0.00034
K7 -0.00048 0.00008 -0.00205
K8 0.01536 0.00767 -0.01104
Sb1 -0.01860 -0.00094 -0.00569
Sb2 0.00330 -0.00001 -0.00041
Sb3 0.04375 -0.00758 -0.00551
Sb4 0.00001 -0.00096 0.00135
Sb5 -0.00262 0.00004 0.00049
Sb6 -0.00145 0.00120 0.00139
Sb7 0.00423 0.00319 0.00467
Sb8 -0.00041 0.00040 0.00001
Sb9 0.08511 -0.04154 -0.05646
Sb10 0.00037 -0.00064 0.00278
Sb11 -0.01586 0.00064 0.00743
Sb12 0.00022 0.00153 0.00153
Au1 -0.00064 0.00061 0.00092
Au2 0.00012 0.00023 0.00226
Tl1 0.00039 0.00179 -0.00063
Tl2 0.00040 0.00081 0.00056

O4 moved by -0.01500 0.00000 0.00000; energy -159992.145916
O1 -0.00217 -0.00105 0.00159
O2 0.00024 -0.00045 -0.00001
O3 -0.00037 -0.00029 0.00088
O4 0.16525 -0.06482 -0.09669
O5 0.00383 -0.00735 0.00202
O6 -0.01571 0.01846 -0.00274
O7 0.00053 -0.00083 -0.00112
O8 0.00024 0.00064 -0.00048
O9 0.00091 -0.00093 0.00027
O10 0.00286 0.00119 -0.00142
O11 0.00379 -0.00974 0.02871
O12 -0.00709 0.00782 -0.01118
O13 0.00024 0.00042 0.00077
O14 -0.00038 -0.00020 0.00061
O15 -0.00021 -0.00086 0.00043
O16 -0.00284 0.00317 0.00082
O17 0.00429 0.01053 0.00229
O18 -0.00005 -0.00189 -0.00041
O19 -0.00033 0.00039 0.00024
O20 -0.00075 0.00029 0.00076
O21 -0.00032 0.00047 -0.00046
O22 0.00579 0.00063 -0.00269
O23 -0.00285 0.00271 -0.00114
O24 -0.00034 -0.00017 -0.00072
O25 0.00015 0.00028 -0.00041
O26 -0.00070 0.00018 0.00277
O27 0.00004 -0.00035 -0.00014
O28 -0.00458 0.00175 -0.00007
O29 -0.00928 -0.00381 -0.00059
O30 -0.02835 0.00851 0.00822
O31 -0.00060 -0.00087 0.00144
O32 0.00032 -0.00131 -0.00012
O33 -0.00030 0.00132 0.00044
O34 -0.00412 -0.00179 0.00040
O35 -0.00056 -0.00123 0.00058
O36 -0.00360 0.00349 0.00440
K1 0.00272 0.00292 0.00245
K2 -0.00281 0.00018 -0.00072
K3 -0.00068 0.00042 0.00061
K4 0.00090 0.00045 -0.00125
K5 0.00006 -0.00243 0.00001
K6 0.00198 -0.00060 0.00143
K7 0.00024 0.00096 -0.00020
K8 -0.01550 -0.00798 0.01083
Sb1 0.02010 -0.00109 0.00236
Sb2 -0.00007 0.00025 -0.00056
Sb3 -0.04270 0.00681 0.00802
Sb4 0.00025 -0.00028 -0.00319
Sb5 0.00214 0.00213 -0.00255
Sb6 0.00078 -0.00013 -0.00134
Sb7 -0.00438 -0.00497 0.00044
Sb8 -0.00097 0.00209 0.00015
Sb9 -0.08467 0.03702 0.05085
Sb10 0.00125 -0.00025 0.00117
Sb11 0.01708 -0.00022 -0.00607
Sb12 0.00088 -0.00047 -0.00019
Au1 -0.00006 0.00018 0.00036
Au2 0.00045 0.00021 -0.00194
Tl1 -0.00015 -0.00061 0.00230
Tl2 0.00018 0.00111 -0.00023

O4 moved by 0.00746 0.01302 0.00000; energy -159992.145933
O1 -0.00212 -0.00149 0.00203
O2 -0.00040 -0.00090 -0.00002
O3 -0.00044 0.00035 -0.00022
O4 -0.02390 -0.17432 0.08684
O5 0.00734 0.03131 -0.00795
O6 -0.01167 0.00237 -0.00212
O7 0.00018 -0.00150 0.00007
O8 -0.00026 0.00070 -0.00083
O9 -0.00094 -0.00147 -0.00239
O10 -0.00059 0.00468 -0.00643
O11 0.00715 -0.00967 -0.02944
O12 -0.00275 -0.00423 0.00107
O13 0.00035 -0.00004 -0.00042
O14 -0.00005 -0.00003 0.00010
O15 0.00015 -0.00092 -0.00054
O16 -0.00019 0.00482 0.00049
O17 -0.00675 0.02444 0.00479
O18 0.00774 0.00706 0.00188
O19 -0.00066 0.00016 -0.00006
O20 0.00051 -0.00121 -0.00195
O21 0.00060 0.00078 -0.00040
O22 0.00027 0.00418 0.00822
O23 -0.00146 0.00333 0.00001
O24 0.00348 0.00260 -0.00042
O25 0.00006 0.00084 -0.00032
O26 -0.00022 0.00010 0.00095
O27 -0.00016 -0.00014 -0.00034
O28 -0.00190 0.00350 -0.00033
O29 0.00126 -0.00179 0.00169
O30 0.00161 -0.00616 -0.00191
O31 0.00046 0.00103 -0.00165
O32 0.00018 -0.00053 0.00087
O33 -0.00026 0.00156 0.00041
O34 0.00038 0.00029 0.00108
O35 0.00207 0.00044 0.00022
O36 -0.00081 -0.00033 -0.00115
K1 -0.00383 -0.00037 -0.00279
K2 0.00115 0.00338 0.00018
K3 -0.00055 -0.00192 0.00163
K4 -0.00152 -0.00066 0.00097
K5 0.00176 -0.00170 -0.00008
K6 -0.00079 -0.00024 0.00051
K7 -0.00023 0.00084 -0.00102
K8 0.01414 0.00969 -0.01094
Sb1 0.00675 0.00111 0.00066
Sb2 0.00216 0.00110 0.00005
Sb3 0.00859 0.08698 -0.04461
Sb4 -0.00014 -0.00033 0.00102
Sb5 -0.00789 -0.01502 0.00726
Sb6 -0.00056 0.00158 0.00040
Sb7 -0.01016 -0.01554 -0.00307
Sb8 -0.00095 0.00170 -0.00030
Sb9 0.01225 0.04141 -0.00670
Sb10 0.00013 -0.00205 0.00211
Sb11 -0.00106 -0.00156 0.00157
Sb12 0.00115 -0.00095 0.00051
Au1 -0.00020 0.00197 -0.00217
Au2 0.00017 0.00026 0.00048
Tl1 0.00133 0.00008 0.00173
Tl2 0.00001 0.00048 0.00076

O4 moved by -0.00746 -0.01302 0.00000; energy -159992.145963
O1 -0.00220 -0.00086 0.00016
O2 0.00002 0.00003 0.00016
O3 -0.00058 -0.00023 0.00110
O4 0.02613 0.16861 -0.08371
O5 -0.00699 -0.03161 0.00890
O6 0.01164 -0.00225 0.00225
O7 0.00056 0.00000 -0.00055
O8 0.00051 -0.00002 -0.00013
O9 0.00010 0.00017 0.00061
O10 0.00118 -0.00438 0.00547
O11 -0.00759 0.01053 0.02846
O12 0.00246 0.00489 -0.00070
O13 0.00026 0.00063 0.00067
O14 -0.00022 -0.00063 0.00011
O15 -0.00011 -0.00072 0.00036
O16 0.00060 -0.00303 0.00099
O17 0.00698 -0.02539 -0.00528
O18 -0.00797 -0.00634 0.00005
O19 0.00071 -0.00043 -0.00109
O20 -0.00055 0.00084 0.00050
O21 -0.00017 0.00043 -0.00046
O22 0.00380 -0.00346 -0.01204
O23 0.00114 -0.00437 -0.00128
O24 -0.00332 -0.00202 0.00034
O25 -0.00024 0.00011 -0.00074
O26 -0.00066 -0.00004 0.00203
O27 0.00046 -0.00077 0.00000
O28 -0.00115 -0.00416 0.00008
O29 -0.00186 0.00083 -0.00086
O30 -0.00261 0.00558 0.00091
O31 -0.00080 -0.00099 0.00129
O32 -0.00080 -0.00155 -0.00127
O33 -0.00007 0.00063 0.00021
O34 -0.00022 0.00031 -0.00035
O35 -0.00019 -0.00192 0.00075
O36 0.00176 0.00212 -0.00298
K1 0.00409 0.00030 0.00241
K2 -0.00103 -0.00301 0.00058
K3 0.00012 0.00193 -0.00080
K4 0.00079 0.00029 -0.00119
K5 -0.00230 0.00168 -0.00018
K6 0.00099 -0.00051 0.00061
K7 -0.00002 0.00019 -0.00123
K8 -0.01443 -0.00977 0.01073
Sb1 -0.00526 -0.00300 -0.00397
Sb2 0.00107 -0.00086 -0.00101
Sb3 -0.00947 -0.08289 0.04317
Sb4 0.00042 -0.00090 -0.00287
Sb5 0.00745 0.01694 -0.00911
Sb6 -0.00010 -0.00050 -0.00036
Sb7 0.00990 0.01383 0.00818
Sb8 -0.00043 0.00081 0.00046
Sb9 -0.01511 -0.04157 0.00553
Sb10 0.00149 0.00115 0.00183
Sb11 0.00247 0.00183 -0.00040
Sb12 -0.00005 0.00201 0.00082
Au1 -0.00050 -0.00118 0.00348
Au2 0.00041 0.00018 -0.00017
Tl1 -0.00108 0.00110 -0.00006
Tl2 0.00057 0.00144 -0.00042

O4 moved by 0.00337 -0.00012 0.01462; energy -159992.145644
O1 -0.00162 -0.00150 0.00364
O2 -0.00008 -0.00024 0.00201
O3 -0.00034 -0.00115 0.00320
O4 0.05683 0.05519 -0.21924
O5 0.00164 0.00678 -0.00765
O6 -0.00367 0.00204 -0.00710
O7 0.00123 -0.00056 0.00234
O8 0.00096 -0.00031 0.00122
O9 -0.00112 -0.00200 0.00418
O10 -0.00108 -0.00675 -0.00089
O11 -0.03004 -0.01259 0.04083
O12 0.01125 -0.00796 0.00247
O13 -0.00001 0.00058 0.00198
O14 -0.00048 0.00003 0.00188
O15 0.00012 -0.00084 0.00175
O16 0.00075 0.00046 -0.00113
O17 0.00053 -0.01015 -0.00781
O18 0.00014 -0.00044 -0.00194
O19 -0.00131 0.00077 0.00140
O20 -0.00081 0.00031 0.00114
O21 0.00050 0.00054 0.00082
O22 0.00097 0.00787 -0.00121
O23 0.00074 -0.00162 -0.00271
O24 0.00079 -0.00030 -0.00194
O25 0.00020 0.00087 0.00147
O26 -0.00095 0.00008 0.00371
O27 0.00031 -0.00034 0.00142
O28 -0.00107 -0.00103 -0.00189
O29 0.00071 0.00126 -0.00275
O30 0.01072 -0.00282 -0.01016
O31 -0.00096 -0.00071 0.00176
O32 0.00073 0.00002 0.00202
O33 -0.00033 0.00117 0.00146
O34 0.00115 0.00174 -0.00193
O35 0.00094 -0.00055 -0.00060
O36 -0.00483 0.00303 -0.00308
K1 -0.00432 -0.00287 -0.00034
K2 0.00102 -0.00056 0.00086
K3 -0.00034 0.00124 0.00014
K4 0.00159 0.00080 -0.00234
K5 -0.00035 0.00024 0.00057
K6 0.00001 -0.00008 0.00034
K7 -0.00078 0.00005 -0.00288
K8 -0.00647 -0.00408 0.00708
Sb1 -0.00606 0.00118 0.00818
Sb2 -0.00086 0.00216 -0.00625
Sb3 0.00897 -0.05516 0.09368
Sb4 0.00268 0.00072 -0.00598
Sb5 0.00082 0.00254 0.00529
Sb6 0.00052 0.00003 -0.00328
Sb7 0.00082 -0.00252 0.01185
Sb8 -0.00184 0.00046 -0.00372
Sb9 -0.03891 0.02275 0.09162
Sb10 0.00134 -0.00134 -0.00163
Sb11 -0.00038 0.00021 0.00810
Sb12 0.00026 -0.00047 -0.00288
Au1 -0.00054 0.00109 -0.00213
Au2 0.00043 -0.00010 -0.00157
Tl1 -0.00027 0.00161 -0.00168
Tl2 0.00015 0.00123 -0.00169

O4 moved by -0.00337 0.00012 -0.01462; energy -159992.145623
O1 -0.00270 -0.00085 -0.00143
O2 -0.00030 -0.00062 -0.00187
O3 -0.00068 0.00125 -0.00230
O4 -0.05937 -0.06004 0.22349
O5 -0.00156 -0.00814 0.00871
O6 0.00386 -0.00200 0.00725
O7 -0.00047 -0.00094 -0.00280
O8 -0.00071 0.00098 -0.00218
O9 0.00026 0.00069 -0.00592
O10 0.00170 0.00714 0.00000
O11 0.03078 0.01430 -0.04282
O12 -0.01176 0.00885 -0.00220
O13 0.00062 0.00001 -0.00173
O14 0.00021 -0.00068 -0.00166
O15 -0.00008 -0.00081 -0.00194
O16 -0.00033 0.00136 0.00261
O17 -0.00058 0.00966 0.00730
O18 -0.00041 0.00116 0.00388
O19 0.00135 -0.00103 -0.00255
O20 0.00076 -0.00069 -0.00260
O21 -0.00006 0.00068 -0.00169
O22 0.00310 -0.00718 -0.00245
O23 -0.00108 0.00061 0.00148
O24 -0.00066 0.00090 0.00192
O25 -0.00037 0.00009 -0.00253
O26 0.00007 -0.00002 -0.00073
O27 -0.00001 -0.00056 -0.00177
O28 -0.00193 0.00027 0.00167
O29 -0.00129 -0.00222 0.00360
O30 -0.01167 0.00228 0.00914
O31 0.00062 0.00075 -0.00213
O32 -0.00135 -0.00209 -0.00241
O33 0.00000 0.00103 -0.00086
O34 -0.00098 -0.00114 0.00268
O35 0.00095 -0.00095 0.00160
O36 0.00582 -0.00129 -0.00107
K1 0.00459 0.00275 0.00002
K2 -0.00092 0.00106 0.00007
K3 -0.00010 -0.00123 0.00072
K4 -0.00234 -0.00118 0.00212
K5 -0.00020 -0.00025 -0.00080
K6 0.00018 -0.00066 0.00079
K7 0.00054 0.00099 0.00063
K8 0.00667 0.00416 -0.00789
Sb1 0.00756 -0.00315 -0.01164
Sb2 0.00407 -0.00190 0.00526
Sb3 -0.00859 0.05945 -0.09357
Sb4 -0.00237 -0.00194 0.00414
Sb5 -0.00128 -0.00048 -0.00741
Sb6 -0.00119 0.00105 0.00334
Sb7 -0.00106 0.00069 -0.00689
Sb8 0.00046 0.00202 0.00388
Sb9 0.03842 -0.02468 -0.09386
Sb10 0.00028 0.00043 0.00558
Sb11 0.00173 0.00014 -0.00700
Sb12 0.00084 0.00152 0.00422
Au1 -0.00016 -0.00030 0.00341
Au2 0.00014 0.00054 0.00188
Tl1 0.00052 -0.00043 0.00334
Tl2 0.00043 0.00068 0.00201

O5 moved by 0.01500 0.00000 0.00000; energy -159992.145955
O1 -0.00217 -0.00143 0.00103
O2 -0.00055 -0.00041 0.00067
O3 -0.00038 0.00007 0.00057
O4 -0.00405 0.00989 0.00279
O5 -0.15991 -0.05912 -0.08134
O6 0.03182 0.00932 0.00771
O7 -0.00029 -0.00168 0.00108
O8 0.00040 0.00003 -0.00057
O9 -0.00057 0.00005 -0.00128
O10 -0.00318 -0.01116 0.02975
O11 -0.00539 0.00029 -0.00137
O12 0.00323 0.00255 0.00574
O13 0.00049 0.00030 0.00013
O14 0.00011 -0.00012 0.00001
O15 0.00012 -0.00097 0.00038
O16 0.01013 -0.00269 0.00006
O17 0.00326 0.00218 -0.00012
O18 0.01502 0.01672 -0.00288
O19 0.00086 -0.00026 -0.00149
O20 0.00031 -0.00001 -0.00077
O21 0.00139 0.00060 0.00113
O22 0.00415 0.00302 -0.00253
O23 0.00416 -0.00270 -0.00046
O24 0.00721 0.00698 -0.01127
O25 -0.00030 0.00059 -0.00001
O26 -0.00063 0.00004 0.00186
O27 0.00020 -0.00063 0.00051
O28 -0.00533 -0.00570 0.00138
O29 0.00295 0.00190 0.00062
O30 -0.00045 -0.00203 -0.00176
O31 -0.00028 0.00060 0.00057
O32 -0.00137 -0.00093 0.00138
O33 -0.00075 0.00078 0.00027
O34 0.00178 0.00011 0.00060
O35 -0.00151 0.00073 -0.00048
O36 0.00063 0.00075 -0.00276
K1 0.01446 -0.00779 0.00944
K2 0.00378 0.00096 0.00012
K3 -0.00207 -0.00070 -0.00107
K4 -0.00012 0.00061 0.00091
K5 -0.00273 0.00315 0.00210
K6 -0.00026 0.00047 0.00054
K7 -0.00031 0.00018 -0.00153
K8 -0.00017 -0.00249 -0.00049
Sb1 -0.01726 -0.00194 -0.00971
Sb2 0.00276 0.00064 -0.00079
Sb3 0.07828 0.03363 0.04547
Sb4 -0.00021 -0.00127 -0.00131
Sb5 0.04216 0.00654 0.00600
Sb6 -0.00225 0.00042 -0.00009
Sb7 -0.01991 -0.00095 0.00607
Sb8 -0.00045 0.00138 -0.00199
Sb9 0.00311 -0.00416 -0.00317
Sb10 0.00207 -0.00118 0.00070
Sb11 -0.00132 0.00054 -0.00085
Sb12 0.00020 0.00140 0.00117
Au1 -0.00028 0.00046 0.00112
Au2 0.00026 0.00020 0.00004
Tl1 -0.00206 0.00129 -0.00216
Tl2 0.00121 0.00096 0.00034

O5 moved by -0.01500 0.00000 0.00000; energy -159992.145940
O1 -0.00215 -0.00093 0.00117
O2 0.00017 -0.00045 -0.00053
O3 -0.00064 0.00004 0.00032
O4 0.00360 -0.01100 -0.00243
O5 0.16274 0.06253 0.08536
O6 -0.03264 -0.00948 -0.00762
O7 0.00103 0.00016 -0.00154
O8 -0.00015 0.00065 -0.00038
O9 -0.00028 -0.00135 -0.00049
O10 0.00414 0.01171 -0.03086
O11 0.00506 0.00099 0.00057
O12 -0.00343 -0.00179 -0.00538
O13 0.00012 0.00028 0.00012
O14 -0.00038 -0.00054 0.00021
O15 -0.00008 -0.00067 -0.00057
O16 -0.00975 0.00454 0.00140
O17 -0.00328 -0.00278 -0.00038
O18 -0.01515 -0.01566 0.00482
O19 -0.00080 0.00000 0.00034
O20 -0.00035 -0.00037 -0.00069
O21 -0.00096 0.00062 -0.00199
O22 -0.00010 -0.00222 -0.00112
O23 -0.00449 0.00170 -0.00084
O24 -0.00703 -0.00630 0.01102
O25 0.00012 0.00036 -0.00105
O26 -0.00025 0.00001 0.00111
O27 0.00011 -0.00029 -0.00084
O28 0.00240 0.00479 -0.00157
O29 -0.00357 -0.00297 0.00021
O30 -0.00035 0.00140 0.00069
O31 -0.00007 -0.00056 -0.00094
O32 0.00074 -0.00114 -0.00177
O33 0.00043 0.00141 0.00034
O34 -0.00162 0.00048 0.00012
O35 0.00340 -0.00229 0.00152
O36 0.00040 0.00100 -0.00144
K1 -0.01365 0.00720 -0.00924
K2 -0.00368 -0.00070 0.00065
K3 0.00163 0.00069 0.00190
K4 -0.00061 -0.00098 -0.00112
K5 0.00216 -0.00320 -0.00238
K6 0.00045 -0.00121 0.00057
K7 0.00007 0.00086 -0.00071
K8 0.00059 0.00269 -0.00038
Sb1 0.01884 0.00007 0.00651
Sb2 0.00047 -0.00039 -0.00018
Sb3 -0.08028 -0.03791 -0.04699
Sb4 0.00049 0.00005 -0.00052
Sb5 -0.04271 -0.00485 -0.00770
Sb6 0.00158 0.00067 0.00013
Sb7 0.01972 -0.00091 -0.00094
Sb8 -0.00092 0.00111 0.00215
Sb9 -0.00573 0.00365 0.00167
Sb10 -0.00045 0.00028 0.00324
Sb11 0.00261 -0.00003 0.00202
Sb12 0.00089 -0.00035 0.00016
Au1 -0.00042 0.00033 0.00017
Au2 0.00032 0.00024 0.00028
Tl1 0.00227 -0.00010 0.00380
Tl2 -0.00062 0.00095 -0.00001

O5 moved by 0.00746 0.01302 0.00000; energy -159992.145149
O1 -0.00230 -0.00115 0.00114
O2 -0.00024 -0.00060 0.00002
O3 -0.00032 0.00070 -0.00017
O4 0.00353 0.03240 0.00699
O5 -0.13034 -0.23343 0.01160
O6 0.02836 0.00256 0.00626
O7 -0.00013 -0.00076 -0.00052
O8 0.00011 0.00056 -0.00044
O9 -0.00018 0.00065 -0.00223
O10 -0.01187 -0.02089 -0.00133
O11 -0.00360 0.00905 0.00813
O12 0.00590 0.00102 0.00665
O13 0.00039 0.00037 -0.00006
O14 0.00013 -0.00056 -0.00050
O15 0.00000 -0.00096 0.00000
O16 0.00827 -0.00397 0.00150
O17 0.00394 0.00641 -0.00030
O18 0.02612 0.01873 -0.00525
O19 0.00086 -0.00104 -0.00183
O20 0.00034 0.00027 -0.00091
O21 0.00043 0.00024 -0.00041
O22 0.00538 0.00645 -0.00187
O23 0.00379 -0.00261 0.00065
O24 0.00935 0.00211 -0.01032
O25 -0.00027 0.00013 -0.00086
O26 -0.00046 0.00020 0.00174
O27 -0.00018 -0.00054 -0.00037
O28 -0.01210 0.02340 -0.00674
O29 0.00324 0.00557 0.00064
O30 -0.00874 0.00461 -0.00099
O31 0.00005 0.00076 0.00065
O32 -0.00092 -0.00243 0.00002
O33 -0.00078 0.00081 0.00087
O34 0.00064 0.00131 0.00052
O35 -0.00082 0.00510 -0.00618
O36 -0.00260 0.00275 -0.00277
K1 0.00063 0.00248 -0.00081
K2 0.00231 0.00353 0.00122
K3 -0.00204 0.00001 -0.00127
K4 0.00060 0.00125 -0.00014
K5 0.00118 0.00258 -0.00020
K6 0.00052 -0.00145 -0.00046
K7 -0.00053 0.00004 -0.00129
K8 -0.00217 -0.00406 -0.00049
Sb1 -0.01565 -0.00337 -0.00860
Sb2 0.00220 -0.00060 0.00046
Sb3 0.05985 0.07418 0.03760
Sb4 -0.00070 -0.00205 -0.00048
Sb5 0.03413 0.09905 -0.04255
Sb6 -0.00105 0.00046 0.00062
Sb7 -0.02549 0.00094 0.00826
Sb8 -0.00082 0.00213 0.00023
Sb9 0.01318 -0.02171 -0.00711
Sb10 0.00100 -0.00007 0.00110
Sb11 0.00594 -0.01478 0.00671
Sb12 0.00133 0.00142 0.00107
Au1 -0.00021 0.00060 0.00057
Au2 0.00025 0.00021 0.00000
Tl1 -0.00015 0.00112 0.00012
Tl2 0.00070 0.00086 0.00209

O5 moved by -0.00746 -0.01302 0.00000; energy -159992.145166
O1 -0.00202 -0.00120 0.00104
O2 -0.00014 -0.00026 0.00011
O3 -0.00069 -0.00060 0.00106
O4 -0.00423 -0.03429 -0.00669
O5 0.13567 0.22883 0.00160
O6 -0.02865 -0.00237 -0.00609
O7 0.00088 -0.00073 0.00003
O8 0.00014 0.00012 -0.00051
O9 -0.00066 -0.00195 0.00047
O10 0.01273 0.02112 0.00096
O11 0.00331 -0.00784 -0.00907
O12 -0.00614 -0.00024 -0.00626
O13 0.00023 0.00022 0.00031
O14 -0.00041 -0.00009 0.00071
O15 0.00004 -0.00069 -0.00020
O16 -0.00788 0.00574 -0.00002
O17 -0.00390 -0.00706 -0.00020
O18 -0.02572 -0.01741 0.00712
O19 -0.00080 0.00078 0.00068
O20 -0.00039 -0.00064 -0.00055
O21 -0.00001 0.00097 -0.00047
O22 -0.00134 -0.00567 -0.00185
O23 -0.00410 0.00158 -0.00194
O24 -0.00914 -0.00160 0.01007
O25 0.00009 0.00081 -0.00021
O26 -0.00042 -0.00015 0.00122
O27 0.00049 -0.00039 0.00005
O28 0.00881 -0.02384 0.00653
O29 -0.00381 -0.00653 0.00020
O30 0.00793 -0.00518 -0.00007
O31 -0.00039 -0.00072 -0.00101
O32 0.00029 0.00034 -0.00044
O33 0.00046 0.00137 -0.00025
O34 -0.00047 -0.00070 0.00020
O35 0.00271 -0.00668 0.00717
O36 0.00363 -0.00102 -0.00146
K1 -0.00053 -0.00246 0.00028
K2 -0.00225 -0.00329 -0.00040
K3 0.00160 0.00001 0.00208
K4 -0.00133 -0.00163 -0.00007
K5 -0.00178 -0.00256 -0.00005
K6 -0.00032 0.00069 0.00156
K7 0.00029 0.00099 -0.00095
K8 0.00260 0.00423 -0.00041
Sb1 0.01717 0.00144 0.00530
Sb2 0.00102 0.00083 -0.00143
Sb3 -0.06506 -0.07952 -0.04161
Sb4 0.00097 0.00081 -0.00135
Sb5 -0.03342 -0.08875 0.03425
Sb6 0.00039 0.00062 -0.00057
Sb7 0.02519 -0.00259 -0.00305
Sb8 -0.00054 0.00036 -0.00004
Sb9 -0.01591 0.02129 0.00571
Sb10 0.00063 -0.00080 0.00284
Sb11 -0.00466 0.01510 -0.00543
Sb12 -0.00025 -0.00035 0.00027
Au1 -0.00049 0.00019 0.00074
Au2 0.00032 0.00023 0.00034
Tl1 0.00034 0.00007 0.00150
Tl2 -0.00010 0.00106 -0.00177

O5 moved by 0.00337 -0.00012 0.01462; energy -159992.145137
O1 -0.00194 -0.00140 0.00289
O2 -0.00064 -0.00056 0.00213
O3 -0.00041 -0.00127 0.00281
O4 -0.00260 -0.00700 -0.00720
O5 -0.11452 0.04023 -0.24898
O6 0.00036 0.00134 -0.00597
O7 0.00002 -0.00214 0.00236
O8 0.00022 0.00035 0.00071
O9 -0.00055 -0.00235 0.00139
O10 0.02912 -0.01841 0.05631
O11 -0.00082 0.01124 -0.00157
O12 0.00633 0.00266 0.00045
O13 0.00043 0.00021 0.00148
O14 -0.00059 0.00058 0.00222
O15 0.00022 -0.00099 0.00166
O16 0.00323 0.00126 -0.00298
O17 0.00103 -0.00011 -0.00191
O18 0.00928 0.00890 -0.00746
O19 -0.00106 0.00068 0.00174
O20 0.00005 -0.00037 0.00035
O21 0.00166 0.00053 0.00212
O22 0.00229 0.00113 -0.00371
O23 0.00037 -0.00015 -0.00342
O24 -0.00755 -0.00483 -0.00193
O25 0.00043 0.00156 0.00295
O26 -0.00084 0.00009 0.00361
O27 0.00087 -0.00111 0.00360
O28 -0.00446 0.00350 -0.00699
O29 0.00058 -0.00020 -0.00145
O30 -0.00114 -0.00155 -0.00400
O31 -0.00012 0.00104 0.00165
O32 0.00092 -0.00048 0.00605
O33 -0.00112 0.00138 0.00335
O34 0.00066 0.00030 -0.00088
O35 0.00131 -0.00616 -0.00005
O36 -0.00036 0.00080 -0.00389
K1 0.01227 -0.00763 0.01077
K2 0.00108 0.00048 0.00106
K3 -0.00186 -0.00108 -0.00033
K4 0.00062 -0.00056 -0.00147
K5 0.00271 -0.00141 0.00076
K6 -0.00032 0.00004 0.00044
K7 -0.00028 0.00020 -0.00194
K8 0.00045 -0.00022 0.00019
Sb1 -0.00478 -0.00127 0.00303
Sb2 0.00196 0.00186 -0.00423
Sb3 0.06624 0.03567 0.10529
Sb4 0.00070 -0.00022 -0.00459
Sb5 0.00842 -0.05660 0.09352
Sb6 -0.00110 0.00083 -0.00357
Sb7 -0.00149 0.00136 0.01397
Sb8 -0.00228 0.00207 -0.00605
Sb9 -0.00072 -0.00455 0.00925
Sb10 0.00142 -0.00338 -0.00476
Sb11 -0.00077 0.00180 0.00613
Sb12 0.00090 0.00014 -0.00328
Au1 -0.00044 0.00030 -0.00032
Au2 0.00038 0.00021 -0.00110
Tl1 -0.00473 0.00157 -0.00624
Tl2 0.00099 0.00175 -0.00397

O5 moved by -0.00337 0.00012 -0.01462; energy -159992.145084
O1 -0.00237 -0.00095 -0.00068
O2 0.00025 -0.00032 -0.00199
O3 -0.00061 0.00138 -0.00193
O4 0.00211 0.00610 0.00757
O5 0.11933 -0.04046 0.25660
O6 -0.00005 -0.00119 0.00620
O7 0.00072 0.00061 -0.00283
O8 0.00003 0.00033 -0.00168
O9 -0.00029 0.00103 -0.00317
O10 -0.02972 0.01968 -0.05950
O11 0.00046 -0.01011 0.00078
O12 -0.00665 -0.00192 -0.00002
O13 0.00018 0.00038 -0.00123
O14 0.00031 -0.00124 -0.00201
O15 -0.00017 -0.00066 -0.00185
O16 -0.00283 0.00056 0.00445
O17 -0.00108 -0.00049 0.00143
O18 -0.00963 -0.00821 0.00936
O19 0.00110 -0.00094 -0.00289
O20 -0.00009 -0.00001 -0.00182
O21 -0.00122 0.00069 -0.00298
O22 0.00174 -0.00035 0.00010
O23 -0.00073 -0.00087 0.00220
O24 0.00768 0.00543 0.00195
O25 -0.00059 -0.00059 -0.00399
O26 -0.00003 -0.00003 -0.00063
O27 -0.00057 0.00021 -0.00395
O28 0.00153 -0.00452 0.00683
O29 -0.00114 -0.00077 0.00230
O30 0.00034 0.00093 0.00293
O31 -0.00021 -0.00098 -0.00203
O32 -0.00153 -0.00161 -0.00640
O33 0.00079 0.00082 -0.00274
O34 -0.00049 0.00031 0.00164
O35 0.00060 0.00465 0.00110
O36 0.00138 0.00095 -0.00028
K1 -0.01127 0.00703 -0.01071
K2 -0.00107 -0.00030 -0.00012
K3 0.00142 0.00107 0.00120
K4 -0.00136 0.00018 0.00123
K5 -0.00327 0.00141 -0.00097
K6 0.00051 -0.00077 0.00069
K7 0.00004 0.00084 -0.00032
K8 -0.00003 0.00041 -0.00102
Sb1 0.00625 -0.00069 -0.00649
Sb2 0.00128 -0.00159 0.00326
Sb3 -0.07051 -0.04083 -0.10680
Sb4 -0.00042 -0.00101 0.00277
Sb5 -0.00805 0.06233 -0.09704
Sb6 0.00043 0.00026 0.00362
Sb7 0.00145 -0.00313 -0.00897
Sb8 0.00088 0.00044 0.00620
Sb9 -0.00182 0.00405 -0.01089
Sb10 0.00019 0.00244 0.00868
Sb11 0.00201 -0.00135 -0.00505
Sb12 0.00022 0.00091 0.00462
Au1 -0.00026 0.00049 0.00158
Au2 0.00020 0.00023 0.00141
Tl1 0.00507 -0.00038 0.00798
Tl2 -0.00043 0.00015 0.00430

O6 moved by 0.01500 0.00000 0.00000; energy -159992.145144
O1 -0.00214 -0.00117 0.00108
O2 -0.00005 -0.00045 0.00034
O3 -0.00057 0.00014 0.00060
O4 0.01552 -0.02311 -0.00748
O5 0.03274 0.01393 -0.00661
O6 -0.26821 -0.00381 -0.01143
O7 0.00096 -0.00088 -0.00010
O8 0.00008 -0.00005 -0.00068
O9 -0.00079 -0.00182 0.00012
O10 0.00467 0.00686 -0.01056
O11 0.00374 -0.00382 -0.00678
O12 -0.02474 0.00118 0.00232
O13 0.00004 0.00035 0.00009
O14 0.00001 -0.00057 -0.00006
O15 0.00016 -0.00070 -0.00046
O16 0.02861 -0.01282 0.00757
O17 -0.00001 -0.00965 -0.00057
O18 0.00672 0.00017 0.00100
O19 -0.00138 -0.00025 -0.00116
O20 -0.00064 0.00016 -0.00145
O21 0.00096 0.00080 -0.00145
O22 0.00206 -0.00288 -0.00258
O23 0.00495 -0.00718 0.00910
O24 0.00833 0.00031 -0.00034
O25 0.00001 0.00056 0.00042
O26 -0.00048 0.00012 0.00154
O27 -0.00006 -0.00035 -0.00025
O28 -0.00163 0.00868 0.00043
O29 0.01457 0.02043 0.00717
O30 0.00646 -0.00033 -0.00050
O31 -0.00005 0.00012 -0.00027
O32 0.00112 -0.00055 0.00123
O33 -0.00055 0.00164 0.00047
O34 0.00384 0.00502 0.00718
O35 0.00110 0.00329 0.00125
O36 0.00182 0.00084 -0.00209
K1 -0.00473 -0.00003 -0.00011
K2 0.00566 -0.00067 0.00201
K3 -0.00122 0.00154 0.00215
K4 -0.00174 -0.00024 -0.00016
K5 0.00199 -0.00090 -0.00068
K6 -0.00057 -0.00123 0.00170
K7 -0.00004 0.00011 -0.00186
K8 0.00340 0.00009 -0.00032
Sb1 0.10740 0.01844 0.03890
Sb2 0.00073 0.00074 -0.00097
Sb3 0.08938 -0.01338 -0.03262
Sb4 0.00166 -0.00076 -0.00114
Sb5 -0.01060 -0.02186 0.00638
Sb6 0.00014 0.00069 0.00116
Sb7 -0.01102 0.02110 -0.00445
Sb8 -0.00234 0.00131 -0.00026
Sb9 -0.01149 0.01208 0.00620
Sb10 0.00058 -0.00146 0.00094
Sb11 -0.00926 -0.01240 -0.00635
Sb12 0.00106 0.00078 0.00069
Au1 -0.00033 0.00032 0.00064
Au2 0.00027 0.00018 0.00009
Tl1 0.00390 0.00064 0.00015
Tl2 0.00001 0.00073 0.00083

O6 moved by -0.01500 0.00000 0.00000; energy -159992.145133
O1 -0.00218 -0.00118 0.00111
O2 -0.00034 -0.00041 -0.00019
O3 -0.00044 -0.00002 0.00029
O4 -0.01591 0.02176 0.00785
O5 -0.03172 -0.01485 0.00757
O6 0.27020 0.00994 0.02362
O7 -0.00022 -0.00063 -0.00037
O8 0.00018 0.00072 -0.00029
O9 -0.00005 0.00051 -0.00190
O10 -0.00411 -0.00639 0.00947
O11 -0.00419 0.00509 0.00601
O12 0.02452 -0.00018 -0.00134
O13 0.00058 0.00024 0.00016
O14 -0.00027 -0.00009 0.00025
O15 -0.00012 -0.00095 0.00026
O16 -0.02907 0.01494 -0.00615
O17 0.00002 0.00905 0.00007
O18 -0.00700 0.00064 0.00094
O19 0.00145 -0.00001 -0.00002
O20 0.00060 -0.00054 -0.00001
O21 -0.00052 0.00041 0.00059
O22 0.00198 0.00368 -0.00109
O23 -0.00525 0.00626 -0.01056
O24 -0.00821 0.00030 0.00023
O25 -0.00019 0.00039 -0.00148
O26 -0.00040 -0.00007 0.00143
O27 0.00036 -0.00056 -0.00009
O28 -0.00139 -0.00945 -0.00066
O29 -0.01529 -0.02184 -0.00631
O30 -0.00729 -0.00028 -0.00058
O31 -0.00030 -0.00007 -0.00009
O32 -0.00175 -0.00153 -0.00162
O33 0.00022 0.00055 0.00014
O34 -0.00359 -0.00437 -0.00645
O35 0.00080 -0.00477 -0.00029
O36 -0.00080 0.00091 -0.00213
K1 0.00502 -0.00006 -0.00029
K2 -0.00538 0.00094 -0.00111
K3 0.00078 -0.00156 -0.00133
K4 0.00100 -0.00013 -0.00004
K5 -0.00253 0.00066 0.00026
K6 0.00077 0.00050 -0.00060
K7 -0.00022 0.00091 -0.00041
K8 -0.00298 0.00004 -0.00054
Sb1 -0.11456 -0.02370 -0.04900
Sb2 0.00250 -0.00048 0.00000
Sb3 -0.08186 0.01037 0.02907
Sb4 -0.00138 -0.00048 -0.00069
Sb5 0.01021 0.02375 -0.00826
Sb6 -0.00083 0.00038 -0.00110
Sb7 0.01080 -0.02303 0.00967
Sb8 0.00097 0.00119 0.00042
Sb9 0.00889 -0.01256 -0.00769
Sb10 0.00105 0.00055 0.00300
Sb11 0.01058 0.01276 0.00764
Sb12 0.00004 0.00028 0.00068
Au1 -0.00037 0.00046 0.00065
Au2 0.00031 0.00025 0.00024
Tl1 -0.00367 0.00058 0.00149
Tl2 0.00057 0.00118 -0.00048

O6 moved by 0.00746 0.01302 0.00000; energy -159992.145918
O1 -0.00205 -0.00096 0.00178
O2 -0.00030 -0.00052 0.00052
O3 -0.00077 0.00062 0.00065
O4 -0.00831 -0.00017 0.00194
O5 0.02443 0.00431 -0.00378
O6 -0.13681 -0.11152 -0.09310
O7 0.00060 -0.00065 -0.00008
O8 -0.00049 0.00108 0.00105
O9 -0.00103 -0.00104 -0.00090
O10 0.00755 0.00243 -0.01138
O11 -0.00038 -0.00224 -0.00131
O12 -0.01154 0.00039 0.03181
O13 0.00024 -0.00002 0.00025
O14 -0.00024 -0.00056 0.00046
O15 0.00011 -0.00092 -0.00007
O16 0.00658 -0.00753 0.00307
O17 -0.00154 0.00071 -0.00152
O18 0.00322 0.00189 0.00127
O19 -0.00088 -0.00121 0.00040
O20 -0.00013 -0.00028 -0.00168
O21 0.00045 0.00039 -0.00068
O22 0.00204 0.00070 -0.00230
O23 -0.00233 -0.00509 -0.00111
O24 0.00410 0.00107 -0.00054
O25 -0.00005 0.00059 0.00002
O26 -0.00041 0.00022 0.00193
O27 0.00030 -0.00050 0.00044
O28 0.00029 0.00964 -0.00094
O29 0.02088 0.01942 0.00844
O30 0.00277 0.00140 -0.00033
O31 0.00007 0.00061 -0.00028
O32 0.00036 -0.00111 0.00060
O33 0.00067 0.00151 0.00179
O34 0.00396 0.00224 0.00590
O35 0.00118 0.00373 0.00052
O36 0.00117 0.00197 -0.00201
K1 -0.00221 0.00092 -0.00007
K2 0.00197 0.00237 -0.00002
K3 0.00037 0.00026 0.00072
K4 -0.00103 0.00031 -0.00028
K5 -0.00012 0.01823 0.01048
K6 -0.00122 -0.00203 0.00166
K7 -0.00049 -0.00017 -0.00279
K8 0.00177 -0.00381 0.00216
Sb1 0.07828 0.05231 0.04492
Sb2 0.00183 -0.00090 -0.00132
Sb3 0.02637 0.03486 0.00943
Sb4 0.00103 -0.00105 -0.00076
Sb5 -0.00935 -0.01563 0.00354
Sb6 0.00024 0.00210 0.00017
Sb7 -0.00194 0.00467 -0.00010
Sb8 -0.00136 0.00157 -0.00060
Sb9 -0.00177 -0.00265 -0.00215
Sb10 -0.00041 -0.00106 0.00070
Sb11 -0.00826 -0.01458 -0.00730
Sb12 0.00068 0.00067 -0.00139
Au1 -0.00034 0.00039 0.00032
Au2 0.00030 0.00005 -0.00008
Tl1 0.00179 0.00207 0.00118
Tl2 0.00019 0.00054 0.00074

O6 moved by -0.00746 -0.01302 0.00000; energy -159992.145903
O1 -0.00227 -0.00139 0.00043
O2 -0.00009 -0.00034 -0.00038
O3 -0.00025 -0.00050 0.00023
O4 0.00771 -0.00062 -0.00151
O5 -0.02393 -0.00558 0.00481
O6 0.14268 0.11145 0.09649
O7 0.00014 -0.00085 -0.00040
O8 0.00073 -0.00039 -0.00199
O9 0.00019 -0.00025 -0.00088
O10 -0.00685 -0.00203 0.01026
O11 -0.00006 0.00349 0.00059
O12 0.01155 0.00060 -0.03160
O13 0.00038 0.00060 -0.00001
O14 -0.00003 -0.00010 -0.00025
O15 -0.00007 -0.00072 -0.00013
O16 -0.00630 0.00948 -0.00160
O17 0.00150 -0.00127 0.00101
O18 -0.00349 -0.00116 0.00066
O19 0.00094 0.00094 -0.00156
O20 0.00010 -0.00010 0.00022
O21 -0.00002 0.00083 -0.00018
O22 0.00201 0.00010 -0.00134
O23 0.00206 0.00409 -0.00017
O24 -0.00395 -0.00048 0.00048
O25 -0.00012 0.00036 -0.00109
O26 -0.00046 -0.00017 0.00104
O27 0.00001 -0.00041 -0.00077
O28 -0.00326 -0.01044 0.00070
O29 -0.02207 -0.02102 -0.00768
O30 -0.00370 -0.00200 -0.00075
O31 -0.00041 -0.00057 -0.00009
O32 -0.00099 -0.00098 -0.00100
O33 -0.00099 0.00067 -0.00116
O34 -0.00372 -0.00155 -0.00519
O35 0.00073 -0.00524 0.00043
O36 -0.00017 -0.00022 -0.00220
K1 0.00252 -0.00104 -0.00030
K2 -0.00184 -0.00204 0.00069
K3 -0.00080 -0.00026 0.00012
K4 0.00029 -0.00069 0.00007
K5 -0.00061 -0.01746 -0.01012
K6 0.00142 0.00128 -0.00058
K7 0.00024 0.00119 0.00053
K8 -0.00140 0.00400 -0.00304
Sb1 -0.08216 -0.05491 -0.05211
Sb2 0.00141 0.00113 0.00035
Sb3 -0.02561 -0.03530 -0.00697
Sb4 -0.00076 -0.00018 -0.00107
Sb5 0.00881 0.01769 -0.00551
Sb6 -0.00091 -0.00102 -0.00012
Sb7 0.00171 -0.00646 0.00522
Sb8 -0.00001 0.00092 0.00077
Sb9 -0.00068 0.00210 0.00055
Sb10 0.00202 0.00017 0.00324
Sb11 0.00965 0.01497 0.00869
Sb12 0.00043 0.00040 0.00271
Au1 -0.00036 0.00041 0.00096
Au2 0.00028 0.00039 0.00041
Tl1 -0.00154 -0.00088 0.00047
Tl2 0.00039 0.00137 -0.00041

O6 moved by 0.00337 -0.00012 0.01462; energy -159992.145269
O1 -0.00184 -0.00087 0.00315
O2 -0.00046 -0.00046 0.00196
O3 -0.00053 -0.00044 0.00299
O4 0.00608 -0.00955 -0.00941
O5 0.01464 0.00528 -0.00889
O6 -0.07488 -0.09509 -0.24095
O7 0.00054 -0.00076 0.00095
O8 -0.00022 0.00141 0.00167
O9 -0.00024 -0.00264 0.00177
O10 -0.00798 -0.00334 -0.00231
O11 -0.00457 0.00415 -0.00245
O12 -0.00382 0.03056 0.05397
O13 0.00070 -0.00026 0.00216
O14 -0.00111 0.00046 0.00288
O15 -0.00027 -0.00094 0.00117
O16 -0.00113 0.00075 -0.00543
O17 -0.00100 -0.00247 -0.00337
O18 0.00115 0.00043 -0.00084
O19 -0.00135 0.00104 0.00484
O20 -0.00036 -0.00116 0.00139
O21 -0.00063 0.00040 0.00068
O22 0.00171 -0.00058 -0.00336
O23 0.00979 -0.00658 0.00140
O24 0.00205 -0.00002 -0.00208
O25 -0.00014 0.00106 0.00220
O26 -0.00079 -0.00008 0.00372
O27 0.00124 -0.00051 0.00251
O28 -0.00032 0.00149 -0.00331
O29 -0.00095 -0.00061 -0.00588
O30 0.00089 0.00007 -0.00256
O31 -0.00030 -0.00007 0.00107
O32 0.00183 0.00008 0.00258
O33 0.00073 0.00163 0.00283
O34 0.00585 0.00541 0.00102
O35 0.00144 0.00007 -0.00118
O36 0.00071 0.00111 -0.00308
K1 -0.00127 0.00014 0.00071
K2 0.00318 -0.00099 0.00476
K3 0.00086 -0.00020 0.00061
K4 -0.00076 -0.00013 -0.00113
K5 -0.00043 0.01090 0.00873
K6 -0.00003 -0.00088 0.00085
K7 -0.00128 -0.00085 -0.00460
K8 0.00090 0.00449 0.00019
Sb1 0.07991 0.03213 0.10336
Sb2 0.00072 0.00005 -0.00464
Sb3 -0.02141 0.02205 0.08674
Sb4 0.00060 0.00123 -0.00504
Sb5 0.00107 -0.00210 0.01041
Sb6 0.00196 0.00183 -0.00493
Sb7 -0.00615 0.00558 0.01094
Sb8 -0.00074 0.00156 -0.00356
Sb9 -0.00260 -0.00002 0.00634
Sb10 -0.00028 -0.00155 -0.00236
Sb11 -0.00205 -0.00471 0.00542
Sb12 -0.00003 -0.00224 -0.00491
Au1 -0.00044 0.00026 -0.00073
Au2 0.00043 -0.00006 -0.00109
Tl1 0.00078 0.00374 -0.00605
Tl2 0.00062 0.00080 -0.00185

O6 moved by -0.00337 0.00012 -0.01462; energy -159992.145235
O1 -0.00247 -0.00148 -0.00094
O2 0.00008 -0.00041 -0.00183
O3 -0.00049 0.00054 -0.00210
O4 -0.00677 0.00877 0.00981
O5 -0.01461 -0.00652 0.00985
O6 0.07998 0.09930 0.24647
O7 0.00022 -0.00075 -0.00144
O8 0.00046 -0.00072 -0.00262
O9 -0.00060 0.00131 -0.00354
O10 0.00860 0.00372 0.00144
O11 0.00420 -0.00290 0.00173
O12 0.00377 -0.03113 -0.05540
O13 -0.00009 0.00084 -0.00191
O14 0.00082 -0.00112 -0.00266
O15 0.00031 -0.00071 -0.00136
O16 0.00155 0.00106 0.00694
O17 0.00097 0.00190 0.00288
O18 -0.00143 0.00027 0.00279
O19 0.00139 -0.00129 -0.00596
O20 0.00031 0.00077 -0.00285
O21 0.00105 0.00081 -0.00155
O22 0.00233 0.00138 -0.00025
O23 -0.01031 0.00565 -0.00275
O24 -0.00194 0.00061 0.00206
O25 -0.00002 -0.00011 -0.00326
O26 -0.00008 0.00014 -0.00075
O27 -0.00093 -0.00040 -0.00285
O28 -0.00266 -0.00226 0.00308
O29 0.00049 -0.00029 0.00681
O30 -0.00172 -0.00066 0.00151
O31 -0.00004 0.00012 -0.00145
O32 -0.00243 -0.00215 -0.00297
O33 -0.00105 0.00058 -0.00221
O34 -0.00567 -0.00480 -0.00024
O35 0.00045 -0.00158 0.00219
O36 0.00031 0.00064 -0.00108
K1 0.00155 -0.00026 -0.00105
K2 -0.00256 0.00113 -0.00342
K3 -0.00128 0.00020 0.00026
K4 0.00002 -0.00025 0.00090
K5 -0.00019 -0.01046 -0.00884
K6 0.00022 0.00013 0.00028
K7 0.00105 0.00189 0.00236
K8 -0.00049 -0.00431 -0.00100
Sb1 -0.08578 -0.03671 -0.11042
Sb2 0.00249 0.00020 0.00367
Sb3 0.02430 -0.02329 -0.08519
Sb4 -0.00032 -0.00244 0.00321
Sb5 -0.00146 0.00422 -0.01249
Sb6 -0.00260 -0.00074 0.00496
Sb7 0.00600 -0.00734 -0.00599
Sb8 -0.00065 0.00093 0.00373
Sb9 0.00008 -0.00053 -0.00804
Sb10 0.00188 0.00063 0.00630
Sb11 0.00330 0.00504 -0.00431
Sb12 0.00113 0.00327 0.00623
Au1 -0.00026 0.00054 0.00200
Au2 0.00014 0.00049 0.00140
Tl1 -0.00055 -0.00259 0.00772
Tl2 -0.00003 0.00111 0.00216

O7 moved by 0.01500 0.00000 0.00000; energy -159992.145827
O1 -0.00591 -0.00114 0.00205
O2 -0.00345 -0.01119 -0.02954
O3 0.00357 0.00352 -0.00547
O4 -0.00040 -0.00060 0.00108
O5 -0.00061 -0.00082 0.00030
O6 0.00067 -0.00004 0.00009
O7 -0.17710 -0.06852 0.10244
O8 -0.00412 0.01068 -0.00308
O9 0.02682 0.00748 -0.00892
O10 0.00009 0.00007 -0.00100
O11 -0.00061 0.00051 -0.00022
O12 0.00007 0.00029 -0.00024
O13 0.00443 -0.00176 0.00010
O14 0.00246 0.00312 0.00063
O15 0.00568 0.00571 0.00958
O16 0.00051 0.00151 -0.00016
O17 -0.00012 -0.00003 -0.00022
O18 0.00007 0.00053 0.00083
O19 0.00320 0.00225 -0.00078
O20 0.00969 -0.00357 -0.00002
O21 0.01656 0.02029 0.00296
O22 0.00207 0.00049 -0.00220
O23 0.00022 -0.00026 -0.00121
O24 -0.00003 0.00043 -0.00029
O25 -0.00263 0.00194 0.00036
O26 0.00083 -0.00017 0.00142
O27 0.00054 -0.00077 0.00054
O28 -0.00120 -0.00134 -0.00174
O29 0.00053 0.00010 -0.00116
O30 -0.00159 -0.00060 -0.00162
O31 0.00283 0.00188 -0.00031
O32 -0.00399 -0.00784 -0.00158
O33 -0.00024 -0.00113 0.00160
O34 0.00020 0.00031 -0.00033
O35 0.00119 -0.00067 -0.00016
O36 0.00031 0.00066 -0.00281
K1 0.00298 0.00009 0.00069
K2 -0.00229 0.00309 -0.00201
K3 -0.00049 -0.00249 0.00039
K4 -0.00076 -0.00028 -0.00083
K5 0.00027 0.00034 -0.00035
K6 0.01538 -0.00823 -0.01022
K7 -0.00099 0.00029 0.00044
K8 -0.00176 -0.00019 -0.00144
Sb1 -0.00037 -0.00184 -0.00031
Sb2 0.09717 0.04511 -0.05696
Sb3 0.00072 0.00041 0.00105
Sb4 -0.01697 -0.00126 0.00655
Sb5 -0.00081 0.00172 -0.00014
Sb6 -0.02001 0.00046 -0.00414
Sb7 -0.00039 -0.00178 0.00339
Sb8 0.04318 0.00483 -0.00883
Sb9 0.00013 -0.00003 -0.00064
Sb10 -0.00137 0.00072 0.00326
Sb11 0.00100 0.00029 0.00288
Sb12 0.00476 -0.00354 0.00306
Au1 -0.00063 0.00032 0.00079
Au2 0.00024 0.00019 0.00026
Tl1 0.00005 0.00105 0.00162
Tl2 0.00047 -0.00059 0.00057

O7 moved by -0.01500 0.00000 0.00000; energy -159992.145799
O1 0.00164 -0.00119 0.00018
O2 0.00342 0.01052 0.02994
O3 -0.00449 -0.00337 0.00637
O4 -0.00009 -0.00035 -0.00073
O5 0.00070 -0.00039 0.00072
O6 -0.00052 0.00012 0.00004
O7 0.18130 0.07246 -0.10689
O8 0.00442 -0.01022 0.00212
O9 -0.02852 -0.00898 0.00723
O10 0.00053 0.00034 0.00006
O11 0.00024 0.00072 -0.00056
O12 -0.00039 0.00045 0.00061
O13 -0.00383 0.00237 0.00018
O14 -0.00274 -0.00378 -0.00041
O15 -0.00561 -0.00728 -0.00961
O16 -0.00011 0.00029 0.00164
O17 0.00009 -0.00058 -0.00029
O18 -0.00034 0.00018 0.00110
O19 -0.00314 -0.00251 -0.00037
O20 -0.00976 0.00323 -0.00144
O21 -0.01599 -0.01870 -0.00386
O22 0.00197 0.00029 -0.00145
O23 -0.00055 -0.00076 -0.00004
O24 0.00016 0.00016 0.00024
O25 0.00245 -0.00107 -0.00149
O26 -0.00170 0.00021 0.00155
O27 -0.00022 -0.00015 -0.00089
O28 -0.00179 0.00057 0.00148
O29 -0.00111 -0.00105 0.00199
O30 0.00076 0.00001 0.00055
O31 -0.00322 -0.00194 -0.00005
O32 0.00346 0.00558 0.00113
O33 -0.00005 0.00329 -0.00098
O34 -0.00003 0.00030 0.00105
O35 0.00071 -0.00082 0.00113
O36 0.00071 0.00108 -0.00139
K1 -0.00270 -0.00022 -0.00106
K2 0.00243 -0.00281 0.00271
K3 0.00007 0.00251 0.00046
K4 0.00002 -0.00010 0.00062
K5 -0.00082 -0.00035 0.00009
K6 -0.01464 0.00700 0.01070
K7 0.00074 0.00074 -0.00267
K8 0.00218 0.00038 0.00060
Sb1 0.00189 -0.00011 -0.00304
Sb2 -0.09786 -0.04964 0.06052
Sb3 0.00022 -0.00091 0.00118
Sb4 0.01734 0.00010 -0.00854
Sb5 0.00034 0.00029 -0.00187
Sb6 0.01938 0.00053 0.00416
Sb7 0.00021 0.00002 0.00168
Sb8 -0.04461 -0.00258 0.00875
Sb9 -0.00271 -0.00042 -0.00090
Sb10 0.00298 -0.00146 0.00075
Sb11 0.00029 0.00006 -0.00165
Sb12 -0.00370 0.00459 -0.00177
Au1 -0.00006 0.00048 0.00050
Au2 0.00034 0.00025 0.00006
Tl1 0.00020 0.00013 0.00006
Tl2 0.00012 0.00251 -0.00024

O7 moved by 0.00746 0.01302 0.00000; energy -159992.145069
O1 -0.00427 0.00360 -0.00893
O2 -0.01166 -0.02080 -0.00074
O3 0.00492 0.00184 -0.00644
O4 -0.00025 -0.00133 0.00078
O5 -0.00108 -0.00027 -0.00063
O6 0.00026 0.00016 0.00009
O7 -0.14653 -0.23614 0.01582
O8 0.00272 0.03401 -0.00793
O9 0.02401 0.00161 -0.00772
O10 0.00016 0.00039 -0.00099
O11 -0.00041 0.00004 -0.00015
O12 -0.00001 0.00020 0.00020
O13 0.00406 -0.00173 -0.00066
O14 0.00378 0.00679 0.00014
O15 0.00847 0.00149 0.00880
O16 0.00116 0.00184 -0.00055
O17 0.00026 0.00034 0.00011
O18 0.00014 0.00095 0.00073
O19 0.00380 0.00622 -0.00070
O20 0.00786 -0.00485 -0.00140
O21 0.02876 0.02325 0.00550
O22 0.00191 0.00016 -0.00309
O23 -0.00012 0.00003 -0.00099
O24 0.00018 0.00065 -0.00022
O25 -0.00177 0.00686 0.00615
O26 -0.00006 0.00088 0.00181
O27 -0.00287 0.00148 0.00085
O28 -0.00184 -0.00032 -0.00006
O29 -0.00002 -0.00107 0.00019
O30 -0.00111 -0.00134 -0.00031
O31 0.00292 0.00557 -0.00003
O32 -0.01199 0.02382 0.00616
O33 -0.00786 0.00547 0.00071
O34 0.00013 0.00004 0.00034
O35 0.00090 -0.00070 0.00049
O36 0.00020 0.00077 -0.00216
K1 0.00202 0.00384 -0.00008
K2 0.00153 0.00251 0.00036
K3 -0.00248 -0.00418 0.00046
K4 -0.00088 -0.00034 -0.00107
K5 0.00054 -0.00166 -0.00176
K6 0.00096 0.00171 0.00073
K7 -0.00042 0.00076 -0.00073
K8 -0.00086 -0.00003 -0.00136
Sb1 -0.00023 -0.00071 -0.00077
Sb2 0.08195 0.08499 -0.04824
Sb3 0.00098 0.00092 0.00135
Sb4 -0.01471 -0.00258 0.00547
Sb5 -0.00017 0.00006 -0.00046
Sb6 -0.02621 0.00252 -0.00645
Sb7 -0.00087 -0.00334 0.00349
Sb8 0.03237 0.08544 0.03604
Sb9 -0.00028 0.00094 -0.00115
Sb10 0.00657 -0.01477 -0.00456
Sb11 0.00121 0.00072 0.00082
Sb12 0.01426 -0.01806 0.00881
Au1 -0.00018 0.00174 0.00376
Au2 0.00035 0.00028 -0.00003
Tl1 0.00057 0.00047 0.00020
Tl2 -0.00076 -0.00113 -0.00002

O7 moved by -0.00746 -0.01302 0.00000; energy -159992.145074
O1 0.00002 -0.00598 0.01133
O2 0.01156 0.01988 0.00035
O3 -0.00584 -0.00167 0.00731
O4 -0.00024 0.00038 -0.00042
O5 0.00116 -0.00094 0.00165
O6 -0.00011 -0.00009 0.00003
O7 0.15401 0.23283 -0.02873
O8 -0.00266 -0.03433 0.00703
O9 -0.02528 -0.00282 0.00591
O10 0.00045 0.00002 0.00005
O11 0.00004 0.00119 -0.00063
O12 -0.00031 0.00053 0.00017
O13 -0.00344 0.00231 0.00092
O14 -0.00405 -0.00747 0.00014
O15 -0.00839 -0.00319 -0.00885
O16 -0.00076 -0.00004 0.00201
O17 -0.00029 -0.00094 -0.00063
O18 -0.00042 -0.00023 0.00119
O19 -0.00367 -0.00654 -0.00046
O20 -0.00794 0.00444 -0.00008
O21 -0.02761 -0.02133 -0.00634
O22 0.00213 0.00063 -0.00054
O23 -0.00021 -0.00105 -0.00027
O24 -0.00005 -0.00006 0.00018
O25 0.00160 -0.00600 -0.00723
O26 -0.00081 -0.00083 0.00117
O27 0.00319 -0.00239 -0.00117
O28 -0.00115 -0.00043 -0.00017
O29 -0.00056 0.00010 0.00067
O30 0.00030 0.00074 -0.00073
O31 -0.00326 -0.00552 -0.00034
O32 0.01108 -0.02561 -0.00659
O33 0.00757 -0.00325 -0.00010
O34 0.00004 0.00056 0.00039
O35 0.00100 -0.00078 0.00050
O36 0.00083 0.00098 -0.00202
K1 -0.00172 -0.00384 -0.00044
K2 -0.00142 -0.00217 0.00031
K3 0.00207 0.00418 0.00041
K4 0.00014 -0.00004 0.00085
K5 -0.00111 0.00165 0.00153
K6 -0.00097 -0.00235 0.00054
K7 0.00015 0.00026 -0.00148
K8 0.00129 0.00020 0.00051
Sb1 0.00175 -0.00122 -0.00258
Sb2 -0.08639 -0.09036 0.05432
Sb3 -0.00004 -0.00141 0.00088
Sb4 0.01501 0.00137 -0.00736
Sb5 -0.00028 0.00194 -0.00155
Sb6 0.02547 -0.00132 0.00639
Sb7 0.00068 0.00158 0.00158
Sb8 -0.03277 -0.07579 -0.03007
Sb9 -0.00232 -0.00142 -0.00041
Sb10 -0.00499 0.01387 0.00846
Sb11 0.00008 -0.00037 0.00037
Sb12 -0.01333 0.01917 -0.00762
Au1 -0.00052 -0.00095 -0.00252
Au2 0.00023 0.00016 0.00035
Tl1 -0.00033 0.00072 0.00147
Tl2 0.00136 0.00303 0.00033

O7 moved by 0.00337 -0.00012 0.01462; energy -159992.145691
O1 -0.00351 -0.00940 0.00244
O2 -0.03071 0.01276 0.04044
O3 -0.00546 -0.00217 -0.00150
O4 0.00057 -0.00064 0.00274
O5 0.00117 -0.00169 0.00276
O6 0.00034 0.00012 0.00124
O7 0.06365 -0.05012 -0.21595
O8 0.00067 0.01068 -0.00822
O9 0.01205 0.00208 -0.01067
O10 0.00104 0.00006 0.00155
O11 -0.00019 0.00048 0.00151
O12 -0.00002 0.00040 0.00203
O13 0.00138 -0.00104 -0.00213
O14 0.00091 0.00101 -0.00191
O15 0.01076 0.00696 0.00141
O16 -0.00125 -0.00015 0.00279
O17 0.00075 0.00026 0.00149
O18 -0.00032 0.00031 0.00196
O19 0.00066 0.00058 -0.00243
O20 0.00162 -0.00219 -0.00405
O21 -0.00267 -0.00062 -0.00779
O22 0.00248 0.00064 0.00071
O23 -0.00087 -0.00085 0.00133
O24 -0.00005 0.00028 0.00137
O25 -0.00198 0.00765 -0.00083
O26 -0.00034 0.00013 0.00056
O27 0.00099 -0.00017 -0.00205
O28 -0.00216 0.00032 0.00173
O29 -0.00106 -0.00103 0.00237
O30 -0.00086 0.00106 0.00415
O31 0.00020 0.00065 -0.00210
O32 0.00124 -0.00814 -0.00817
O33 0.00010 0.00193 -0.00257
O34 -0.00016 0.00008 0.00231
O35 0.00058 -0.00085 0.00214
O36 0.00070 0.00172 0.00093
K1 0.00094 -0.00010 0.00152
K2 -0.00401 0.00287 0.00022
K3 -0.00025 -0.00023 0.00117
K4 -0.00082 -0.00032 -0.00179
K5 -0.00038 -0.00143 -0.00050
K6 -0.00612 0.00361 0.00769
K7 0.00139 0.00116 -0.00404
K8 0.00006 -0.00017 -0.00071
Sb1 0.00166 -0.00039 -0.00499
Sb2 -0.04173 -0.02621 0.08990
Sb3 -0.00070 0.00043 -0.00265
Sb4 -0.00176 -0.00085 0.00728
Sb5 0.00036 0.00141 -0.00433
Sb6 -0.00821 -0.00154 0.00979
Sb7 -0.00016 0.00010 -0.00098
Sb8 0.00651 0.05314 0.09151
Sb9 -0.00312 -0.00223 -0.00649
Sb10 0.00187 -0.00207 0.00832
Sb11 0.00213 -0.00073 -0.00431
Sb12 0.00175 0.00185 0.01036
Au1 -0.00057 -0.00035 -0.00215
Au2 0.00014 0.00038 -0.00119
Tl1 0.00047 -0.00009 -0.00212
Tl2 0.00029 0.00071 -0.00110

O7 moved by -0.00337 0.00012 -0.01462; energy -159992.145710
O1 -0.00085 0.00694 -0.00021
O2 0.02925 -0.01316 -0.03923
O3 0.00449 0.00228 0.00234
O4 -0.00108 -0.00031 -0.00240
O5 -0.00110 0.00049 -0.00175
O6 -0.00020 -0.00005 -0.00111
O7 -0.06103 0.04465 0.21210
O8 -0.00040 -0.00989 0.00727
O9 -0.01278 -0.00332 0.00887
O10 -0.00042 0.00035 -0.00249
O11 -0.00018 0.00074 -0.00230
O12 -0.00030 0.00034 -0.00166
O13 -0.00075 0.00162 0.00235
O14 -0.00117 -0.00166 0.00209
O15 -0.01055 -0.00846 -0.00149
O16 0.00167 0.00197 -0.00132
O17 -0.00078 -0.00087 -0.00199
O18 0.00005 0.00041 -0.00003
O19 -0.00062 -0.00083 0.00126
O20 -0.00165 0.00181 0.00257
O21 0.00306 0.00181 0.00689
O22 0.00155 0.00014 -0.00436
O23 0.00054 -0.00017 -0.00259
O24 0.00019 0.00031 -0.00142
O25 0.00181 -0.00671 -0.00027
O26 -0.00053 -0.00008 0.00238
O27 -0.00069 -0.00074 0.00168
O28 -0.00082 -0.00108 -0.00196
O29 0.00050 0.00007 -0.00153
O30 0.00005 -0.00168 -0.00525
O31 -0.00053 -0.00061 0.00171
O32 -0.00186 0.00590 0.00773
O33 -0.00042 0.00026 0.00317
O34 0.00033 0.00053 -0.00158
O35 0.00132 -0.00065 -0.00116
O36 0.00032 0.00002 -0.00515
K1 -0.00060 0.00024 -0.00222
K2 0.00418 -0.00257 0.00043
K3 -0.00019 0.00023 -0.00035
K4 0.00007 -0.00006 0.00158
K5 -0.00018 0.00144 0.00022
K6 0.00651 -0.00445 -0.00663
K7 -0.00163 -0.00012 0.00180
K8 0.00035 0.00035 -0.00017
Sb1 -0.00015 -0.00156 0.00163
Sb2 0.04309 0.02526 -0.09059
Sb3 0.00165 -0.00094 0.00489
Sb4 0.00195 -0.00039 -0.00899
Sb5 -0.00084 0.00059 0.00233
Sb6 0.00755 0.00258 -0.00962
Sb7 -0.00002 -0.00187 0.00605
Sb8 -0.00738 -0.04607 -0.08912
Sb9 0.00055 0.00180 0.00498
Sb10 -0.00026 0.00123 -0.00426
Sb11 -0.00087 0.00110 0.00554
Sb12 -0.00058 -0.00086 -0.00891
Au1 -0.00013 0.00114 0.00344
Au2 0.00044 0.00006 0.00153
Tl1 -0.00022 0.00126 0.00380
Tl2 0.00029 0.00120 0.00146

O8 moved by 0.01500 0.00000 0.00000; energy -159992.145943
O1 -0.00434 0.00648 0.03172
O2 -0.00261 -0.00220 -0.00112
O3 0.00846 -0.00598 -0.01146
O4 -0.00036 -0.00085 0.00106
O5 0.00031 -0.00078 0.00054
O6 0.00002 -0.00064 -0.00028
O7 -0.00393 0.00471 0.00130
O8 -0.16244 0.07697 -0.07583
O9 0.01481 -0.01651 -0.00460
O10 0.00072 0.00030 -0.00044
O11 -0.00028 0.00087 0.00001
O12 -0.00031 0.00017 0.00017
O13 0.00315 -0.00278 -0.00017
O14 -0.00510 0.00023 -0.00081
O15 0.00028 -0.00072 -0.00072
O16 -0.00047 0.00169 0.00206
O17 -0.00053 -0.00056 0.00162
O18 0.00075 0.00032 0.00251
O19 -0.00395 -0.01043 0.00193
O20 0.00318 -0.00218 -0.00041
O21 0.00013 0.00245 -0.00155
O22 0.00258 -0.00034 0.00072
O23 -0.00042 -0.00080 -0.00004
O24 -0.00025 0.00033 0.00020
O25 0.00148 0.00066 -0.00043
O26 0.00293 0.00198 0.00168
O27 0.00290 -0.00273 0.00528
O28 -0.00082 -0.00021 -0.00101
O29 0.00004 -0.00023 0.00036
O30 -0.00082 -0.00008 -0.00060
O31 0.00954 0.00421 -0.00057
O32 0.00304 -0.00372 0.00023
O33 0.03430 -0.00980 0.00790
O34 0.00014 0.00045 0.00034
O35 0.00129 -0.00076 0.00027
O36 0.00065 0.00093 -0.00191
K1 -0.00015 -0.00077 -0.00027
K2 -0.00026 0.00268 0.00025
K3 0.01184 0.00521 0.00804
K4 -0.00042 -0.00023 -0.00004
K5 0.00300 -0.00062 -0.00037
K6 -0.00222 -0.00357 0.00288
K7 0.00037 0.00082 -0.00017
K8 -0.00156 0.00068 -0.00197
Sb1 0.00175 -0.00123 -0.00207
Sb2 0.04171 -0.01053 0.00168
Sb3 0.00029 0.00020 0.00069
Sb4 -0.01922 -0.00111 0.00219
Sb5 -0.00179 0.00101 -0.00099
Sb6 0.00374 0.00471 -0.00270
Sb7 0.00065 0.00027 -0.00002
Sb8 -0.00297 0.00141 -0.00155
Sb9 -0.00134 -0.00058 -0.00241
Sb10 -0.01708 0.00093 -0.00701
Sb11 0.00028 -0.00060 0.00097
Sb12 0.08063 -0.04172 0.04599
Au1 -0.00177 0.00236 -0.00427
Au2 0.00018 0.00026 0.00017
Tl1 -0.00042 0.00090 -0.00004
Tl2 0.00064 -0.00093 0.00305

O8 moved by -0.01500 0.00000 0.00000; energy -159992.145954
O1 -0.00022 -0.00869 -0.02940
O2 0.00224 0.00128 0.00119
O3 -0.00955 0.00619 0.01256
O4 -0.00013 -0.00010 -0.00070
O5 -0.00023 -0.00043 0.00047
O6 0.00013 0.00071 0.00040
O7 0.00461 -0.00638 -0.00185
O8 0.15987 -0.07156 0.07203
O9 -0.01582 0.01557 0.00280
O10 -0.00010 0.00011 -0.00049
O11 -0.00009 0.00035 -0.00080
O12 -0.00001 0.00057 0.00020
O13 -0.00254 0.00338 0.00043
O14 0.00477 -0.00085 0.00104
O15 -0.00025 -0.00093 0.00052
O16 0.00088 0.00011 -0.00060
O17 0.00050 -0.00004 -0.00213
O18 -0.00103 0.00040 -0.00059
O19 0.00396 0.01000 -0.00310
O20 -0.00324 0.00181 -0.00106
O21 0.00028 -0.00127 0.00069
O22 0.00147 0.00113 -0.00437
O23 0.00008 -0.00022 -0.00121
O24 0.00039 0.00026 -0.00025
O25 -0.00165 0.00027 -0.00063
O26 -0.00380 -0.00190 0.00134
O27 -0.00271 0.00184 -0.00561
O28 -0.00216 -0.00055 0.00076
O29 -0.00062 -0.00073 0.00048
O30 -0.00001 -0.00053 -0.00046
O31 -0.00984 -0.00412 0.00021
O32 -0.00361 0.00153 -0.00062
O33 -0.03359 0.01173 -0.00728
O34 0.00003 0.00015 0.00039
O35 0.00061 -0.00073 0.00071
O36 0.00036 0.00081 -0.00228
K1 0.00043 0.00067 -0.00011
K2 0.00040 -0.00235 0.00044
K3 -0.01279 -0.00561 -0.00774
K4 -0.00032 -0.00015 -0.00016
K5 -0.00353 0.00057 0.00004
K6 0.00243 0.00278 -0.00175
K7 -0.00061 0.00022 -0.00207
K8 0.00198 -0.00051 0.00112
Sb1 -0.00023 -0.00071 -0.00129
Sb2 -0.03828 0.01041 -0.00292
Sb3 0.00065 -0.00069 0.00154
Sb4 0.01951 -0.00020 -0.00406
Sb5 0.00132 0.00099 -0.00101
Sb6 -0.00437 -0.00367 0.00271
Sb7 -0.00084 -0.00205 0.00511
Sb8 0.00158 0.00125 0.00179
Sb9 -0.00124 0.00012 0.00086
Sb10 0.01861 -0.00176 0.01081
Sb11 0.00101 0.00095 0.00025
Sb12 -0.07669 0.03884 -0.04108
Au1 0.00102 -0.00157 0.00560
Au2 0.00041 0.00018 0.00015
Tl1 0.00066 0.00028 0.00170
Tl2 -0.00007 0.00285 -0.00273

O8 moved by 0.00746 0.01302 0.00000; energy -159992.145868
O1 0.00413 -0.00826 0.03264
O2 -0.00095 0.00310 0.00572
O3 -0.00285 -0.00441 -0.00024
O4 -0.00057 -0.00015 0.00010
O5 -0.00010 -0.00031 0.00060
O6 -0.00028 0.00063 0.00093
O7 0.00746 0.03145 0.00787
O8 -0.01411 -0.19105 -0.08468
O9 -0.01114 0.00091 0.00139
O10 0.00033 0.00030 -0.00034
O11 -0.00015 0.00105 -0.00032
O12 -0.00026 0.00067 0.00066
O13 -0.00113 0.00433 -0.00023
O14 -0.00077 0.00925 -0.01094
O15 0.00419 0.00172 0.00037
O16 0.00017 0.00170 0.00224
O17 -0.00005 -0.00161 0.00130
O18 0.00050 0.00005 0.00240
O19 -0.00697 0.02268 -0.00442
O20 -0.00037 0.00359 -0.00035
O21 0.00841 0.00740 -0.00093
O22 0.00222 0.00046 0.00092
O23 -0.00030 -0.00092 -0.00002
O24 -0.00004 0.00023 0.00041
O25 0.00071 0.00167 -0.00048
O26 -0.00013 0.00015 0.00064
O27 -0.00302 -0.00166 -0.00137
O28 -0.00156 -0.00102 -0.00001
O29 0.00003 -0.00002 0.00022
O30 -0.00029 -0.00045 -0.00125
O31 0.00109 -0.00099 -0.00131
O32 -0.00082 0.00298 -0.00005
O33 0.00290 -0.00593 0.00179
O34 0.00012 0.00061 0.00043
O35 0.00114 -0.00109 0.00052
O36 0.00085 0.00082 -0.00201
K1 -0.00055 -0.00187 0.00099
K2 0.00213 -0.00136 0.00030
K3 0.01038 0.00751 0.00803
K4 -0.00069 -0.00072 0.00060
K5 0.00102 0.00241 -0.00131
K6 -0.00381 -0.00071 0.00306
K7 0.00051 0.00033 -0.00163
K8 0.00021 0.00067 -0.00026
Sb1 0.00099 -0.00197 -0.00286
Sb2 0.00309 0.10735 0.04928
Sb3 0.00117 -0.00113 0.00044
Sb4 0.00593 0.00052 -0.00351
Sb5 -0.00087 0.00078 -0.00148
Sb6 -0.01085 -0.01642 0.00340
Sb7 0.00041 0.00084 -0.00003
Sb8 -0.00845 -0.01512 -0.00895
Sb9 -0.00162 -0.00013 -0.00147
Sb10 0.00008 -0.00228 0.00055
Sb11 -0.00034 0.00043 0.00070
Sb12 0.01351 0.04073 0.00301
Au1 0.00022 -0.00090 -0.00455
Au2 0.00015 0.00017 0.00019
Tl1 0.00019 0.00058 0.00066
Tl2 -0.00119 0.00244 0.00263

O8 moved by -0.00746 -0.01302 0.00000; energy -159992.145875
O1 -0.00844 0.00561 -0.03030
O2 0.00054 -0.00405 -0.00556
O3 0.00183 0.00444 0.00116
O4 0.00007 -0.00080 0.00025
O5 0.00017 -0.00089 0.00041
O6 0.00043 -0.00055 -0.00080
O7 -0.00643 -0.03201 -0.00831
O8 0.01721 0.18611 0.08019
O9 0.01009 -0.00215 -0.00318
O10 0.00029 0.00011 -0.00060
O11 -0.00022 0.00016 -0.00046
O12 -0.00006 0.00007 -0.00028
O13 0.00175 -0.00375 0.00049
O14 0.00054 -0.01000 0.01135
O15 -0.00411 -0.00337 -0.00052
O16 0.00025 0.00011 -0.00077
O17 0.00003 0.00100 -0.00181
O18 -0.00078 0.00067 -0.00048
O19 0.00727 -0.02330 0.00323
O20 0.00033 -0.00399 -0.00112
O21 -0.00793 -0.00617 0.00006
O22 0.00182 0.00034 -0.00456
O23 -0.00003 -0.00010 -0.00123
O24 0.00018 0.00037 -0.00046
O25 -0.00089 -0.00071 -0.00058
O26 -0.00075 -0.00011 0.00233
O27 0.00327 0.00079 0.00096
O28 -0.00143 0.00026 -0.00023
O29 -0.00060 -0.00094 0.00062
O30 -0.00054 -0.00016 0.00017
O31 -0.00148 0.00102 0.00094
O32 0.00013 -0.00496 -0.00035
O33 -0.00344 0.00815 -0.00126
O34 0.00005 0.00000 0.00030
O35 0.00076 -0.00041 0.00046
O36 0.00017 0.00092 -0.00219
K1 0.00083 0.00176 -0.00133
K2 -0.00197 0.00166 0.00039
K3 -0.01141 -0.00773 -0.00771
K4 -0.00005 0.00034 -0.00081
K5 -0.00158 -0.00242 0.00105
K6 0.00398 -0.00001 -0.00193
K7 -0.00076 0.00071 -0.00061
K8 0.00021 -0.00049 -0.00060
Sb1 0.00051 0.00003 -0.00050
Sb2 -0.00212 -0.10153 -0.04623
Sb3 -0.00022 0.00064 0.00179
Sb4 -0.00565 -0.00169 0.00163
Sb5 0.00041 0.00122 -0.00052
Sb6 0.01009 0.01753 -0.00338
Sb7 -0.00060 -0.00262 0.00512
Sb8 0.00709 0.01748 0.00898
Sb9 -0.00096 -0.00031 -0.00006
Sb10 0.00168 0.00129 0.00347
Sb11 0.00162 -0.00007 0.00052
Sb12 -0.01246 -0.03946 -0.00183
Au1 -0.00094 0.00163 0.00586
Au2 0.00043 0.00027 0.00014
Tl1 0.00006 0.00060 0.00101
Tl2 0.00177 -0.00054 -0.00230

O8 moved by 0.00337 -0.00012 0.01462; energy -159992.145207
O1 0.02143 0.01315 0.06594
O2 0.00024 0.00350 -0.00176
O3 -0.00726 0.00504 -0.00221
O4 -0.00027 -0.00095 0.00209
O5 0.00001 -0.00056 0.00174
O6 -0.00012 0.00168 0.00218
O7 -0.00323 -0.00686 -0.00721
O8 -0.11090 -0.03134 -0.24226
O9 0.01021 -0.01005 -0.00911
O10 0.00033 0.00007 0.00111
O11 -0.00037 0.00123 0.00126
O12 -0.00026 0.00062 0.00200
O13 0.00073 -0.00043 -0.00239
O14 -0.00052 -0.01055 -0.00043
O15 -0.00100 -0.00094 -0.00258
O16 0.00001 0.00179 0.00349
O17 0.00162 -0.00124 0.00594
O18 0.00070 0.00041 0.00374
O19 -0.00236 0.00623 -0.00754
O20 0.00107 -0.00063 -0.00250
O21 -0.00042 0.00202 -0.00383
O22 0.00267 -0.00107 0.00583
O23 -0.00026 -0.00114 0.00140
O24 -0.00021 0.00023 0.00192
O25 -0.00002 0.00024 -0.00208
O26 0.00027 -0.00018 -0.00085
O27 0.00600 -0.00245 -0.00025
O28 -0.00275 -0.00095 0.00206
O29 -0.00018 -0.00048 0.00156
O30 -0.00084 -0.00057 0.00193
O31 0.00256 0.00002 -0.00337
O32 0.00059 -0.00164 -0.00204
O33 0.00030 -0.00018 -0.00515
O34 0.00019 0.00051 0.00169
O35 0.00067 -0.00082 0.00250
O36 0.00112 0.00133 0.00044
K1 -0.00019 -0.00027 -0.00056
K2 0.00032 0.00059 0.00065
K3 0.00948 0.00503 0.00940
K4 -0.00044 0.00010 -0.00107
K5 0.00080 -0.00073 -0.00016
K6 0.00326 0.00102 0.00093
K7 0.00050 -0.00021 -0.00199
K8 -0.00125 0.00097 -0.00145
Sb1 0.00094 -0.00169 -0.00521
Sb2 0.00321 0.06782 0.08937
Sb3 0.00142 -0.00044 -0.00229
Sb4 -0.00222 -0.00343 0.01068
Sb5 -0.00003 0.00041 -0.00469
Sb6 0.00027 0.00506 0.01001
Sb7 -0.00095 0.00136 -0.00464
Sb8 -0.00206 0.00105 0.00601
Sb9 -0.00312 -0.00043 -0.00789
Sb10 -0.00431 -0.00032 0.00600
Sb11 0.00065 0.00001 -0.00327
Sb12 0.07038 -0.04703 0.10136
Au1 0.00166 0.00328 -0.01171
Au2 -0.00025 -0.00002 -0.00071
Tl1 -0.00020 0.00123 -0.00073
Tl2 0.00236 0.00159 -0.00134

O8 moved by -0.00337 0.00012 -0.01462; energy -159992.145252
O1 -0.02469 -0.01473 -0.06142
O2 -0.00063 -0.00439 0.00181
O3 0.00627 -0.00491 0.00301
O4 -0.00023 0.00002 -0.00172
O5 0.00007 -0.00066 -0.00071
O6 0.00027 -0.00162 -0.00205
O7 0.00392 0.00508 0.00667
O8 0.10670 0.03364 0.23578
O9 -0.01100 0.00874 0.00737
O10 0.00028 0.00034 -0.00205
O11 0.00000 0.00000 -0.00203
O12 -0.00007 0.00012 -0.00163
O13 -0.00010 0.00101 0.00262
O14 0.00023 0.00976 0.00065
O15 0.00103 -0.00071 0.00236
O16 0.00039 -0.00001 -0.00203
O17 -0.00165 0.00064 -0.00646
O18 -0.00100 0.00031 -0.00181
O19 0.00241 -0.00647 0.00637
O20 -0.00109 0.00026 0.00102
O21 0.00083 -0.00083 0.00297
O22 0.00137 0.00184 -0.00936
O23 -0.00006 0.00010 -0.00266
O24 0.00033 0.00035 -0.00197
O25 -0.00015 0.00070 0.00098
O26 -0.00112 0.00023 0.00377
O27 -0.00572 0.00155 -0.00017
O28 -0.00023 0.00019 -0.00229
O29 -0.00040 -0.00048 -0.00071
O30 0.00003 -0.00002 -0.00300
O31 -0.00290 0.00003 0.00300
O32 -0.00122 -0.00046 0.00163
O33 -0.00078 0.00245 0.00567
O34 -0.00002 0.00010 -0.00096
O35 0.00123 -0.00068 -0.00152
O36 -0.00008 0.00042 -0.00464
K1 0.00048 0.00017 0.00016
K2 -0.00017 -0.00027 0.00000
K3 -0.01057 -0.00544 -0.00897
K4 -0.00030 -0.00048 0.00087
K5 -0.00123 0.00061 -0.00036
K6 -0.00306 -0.00177 0.00012
K7 -0.00074 0.00124 -0.00023
K8 0.00168 -0.00081 0.00056
Sb1 0.00058 -0.00023 0.00185
Sb2 -0.00084 -0.06443 -0.08955
Sb3 -0.00047 -0.00007 0.00451
Sb4 0.00235 0.00218 -0.01244
Sb5 -0.00042 0.00160 0.00269
Sb6 -0.00097 -0.00399 -0.00988
Sb7 0.00080 -0.00307 0.00971
Sb8 0.00072 0.00156 -0.00569
Sb9 0.00050 -0.00009 0.00633
Sb10 0.00598 -0.00058 -0.00193
Sb11 0.00061 0.00033 0.00448
Sb12 -0.06433 0.04332 -0.09677
Au1 -0.00231 -0.00242 0.01280
Au2 0.00081 0.00046 0.00107
Tl1 0.00044 -0.00005 0.00243
Tl2 -0.00176 0.00032 0.00172

O9 moved by 0.01500 0.00000 0.00000; energy -159992.145034
O1 0.00189 -0.00589 0.00858
O2 0.00604 0.00676 0.00944
O3 -0.02400 -0.00023 0.00140
O4 -0.00157 -0.00031 -0.00022
O5 -0.00011 -0.00024 0.00041
O6 -0.00029 -0.00045 0.00033
O7 0.02846 0.01194 0.00627
O8 0.01551 -0.02088 0.00670
O9 -0.28282 0.00529 -0.01852
O10 0.00036 0.00028 -0.00040
O11 0.00001 0.00075 -0.00038
O12 -0.00046 0.00044 0.00032
O13 0.00566 -0.00566 -0.00879
O14 0.00011 -0.00465 0.00091
O15 0.00854 -0.00085 -0.00011
O16 0.00039 0.00074 0.00064
O17 -0.00039 -0.00064 -0.00065
O18 -0.00056 0.00151 0.00207
O19 -0.00004 -0.00914 -0.00014
O20 0.03156 -0.01357 -0.00749
O21 0.00724 0.00078 -0.00046
O22 0.00206 0.00036 -0.00097
O23 -0.00022 -0.00090 -0.00056
O24 -0.00001 0.00035 0.00043
O25 0.00004 0.00481 -0.00134
O26 0.00361 0.00473 -0.00576
O27 0.00110 -0.00046 -0.00023
O28 -0.00099 -0.00019 0.00000
O29 0.00090 -0.00095 0.00159
O30 0.00035 -0.00052 -0.00156
O31 0.01629 0.02286 -0.00726
O32 -0.00058 0.00778 -0.00088
O33 0.00696 0.00115 0.00014
O34 0.00018 0.00021 0.00057
O35 0.00092 -0.00060 0.00067
O36 0.00093 0.00071 -0.00309
K1 -0.00089 -0.00158 0.00163
K2 0.00257 0.00002 0.00056
K3 0.00265 -0.00007 0.00054
K4 -0.00101 0.00016 0.00065
K5 -0.00094 0.00086 0.00091
K6 -0.00468 -0.00043 0.00068
K7 0.00141 0.00052 -0.00159
K8 0.00491 0.00047 -0.00011
Sb1 0.00088 0.00031 -0.00248
Sb2 0.11640 -0.01907 0.04839
Sb3 0.00098 -0.00057 0.00099
Sb4 0.09451 0.01093 -0.03813
Sb5 -0.00078 0.00023 -0.00147
Sb6 -0.01171 0.02397 0.00665
Sb7 0.00118 -0.00033 0.00194
Sb8 -0.01236 -0.02177 -0.00564
Sb9 -0.00176 -0.00051 0.00008
Sb10 -0.00871 -0.01289 0.00796
Sb11 -0.00063 -0.00014 0.00052
Sb12 -0.00925 0.01260 -0.00504
Au1 -0.00052 0.00045 -0.00140
Au2 -0.00021 0.00039 0.00218
Tl1 0.00026 0.00017 0.00049
Tl2 0.00063 0.00099 0.00001

O9 moved by -0.01500 0.00000 0.00000; energy -159992.145052
O1 -0.00626 0.00357 -0.00638
O2 -0.00645 -0.00752 -0.00911
O3 0.02294 0.00064 -0.00111
O4 0.00107 -0.00063 0.00059
O5 0.00018 -0.00097 0.00061
O6 0.00045 0.00053 -0.00020
O7 -0.02688 -0.01317 -0.00668
O8 -0.01512 0.02114 -0.00767
O9 0.28105 -0.00054 0.00383
O10 0.00027 0.00013 -0.00054
O11 -0.00039 0.00047 -0.00039
O12 0.00014 0.00030 0.00006
O13 -0.00501 0.00632 0.00919
O14 -0.00040 0.00400 -0.00067
O15 -0.00849 -0.00078 -0.00002
O16 0.00002 0.00107 0.00083
O17 0.00035 0.00004 0.00015
O18 0.00029 -0.00079 -0.00014
O19 0.00013 0.00887 -0.00102
O20 -0.03255 0.01347 0.00608
O21 -0.00681 0.00052 -0.00041
O22 0.00198 0.00043 -0.00266
O23 -0.00012 -0.00012 -0.00069
O24 0.00013 0.00024 -0.00049
O25 -0.00019 -0.00384 0.00030
O26 -0.00442 -0.00463 0.00871
O27 -0.00080 -0.00045 -0.00011
O28 -0.00199 -0.00058 -0.00025
O29 -0.00147 -0.00001 -0.00076
O30 -0.00118 -0.00009 0.00048
O31 -0.01677 -0.02324 0.00687
O32 -0.00008 -0.00986 0.00048
O33 -0.00728 0.00103 0.00047
O34 -0.00001 0.00040 0.00016
O35 0.00099 -0.00090 0.00030
O36 0.00009 0.00104 -0.00110
K1 0.00118 0.00145 -0.00197
K2 -0.00241 0.00008 0.00027
K3 -0.00307 0.00003 0.00029
K4 0.00027 -0.00055 -0.00087
K5 0.00038 -0.00086 -0.00116
K6 0.00487 -0.00030 0.00046
K7 -0.00165 0.00054 -0.00063
K8 -0.00460 -0.00033 -0.00092
Sb1 0.00062 -0.00225 -0.00088
Sb2 -0.10464 0.01622 -0.04252
Sb3 -0.00005 0.00007 0.00122
Sb4 -0.10156 -0.01484 0.04272
Sb5 0.00030 0.00179 -0.00052
Sb6 0.01099 -0.02303 -0.00672
Sb7 -0.00135 -0.00143 0.00313
Sb8 0.01101 0.02410 0.00568
Sb9 -0.00080 0.00004 -0.00163
Sb10 0.01034 0.01198 -0.00407
Sb11 0.00190 0.00050 0.00071
Sb12 0.01033 -0.01153 0.00631
Au1 -0.00018 0.00035 0.00268
Au2 0.00079 0.00005 -0.00186
Tl1 -0.00002 0.00101 0.00117
Tl2 -0.00005 0.00086 0.00035

O9 moved by 0.00746 0.01302 0.00000; energy -159992.145964
O1 -0.00172 -0.00394 0.00251
O2 0.00884 0.00227 0.01037
O3 -0.01221 0.00298 -0.02991
O4 -0.00066 -0.00136 -0.00128
O5 0.00058 0.00053 -0.00119
O6 -0.00113 -0.00002 -0.00134
O7 0.02145 0.00359 0.00372
O8 -0.00623 -0.00054 -0.00202
O9 -0.13551 -0.10436 0.07588
O10 0.00046 0.00067 -0.00129
O11 0.00012 0.00053 -0.00082
O12 -0.00049 0.00025 -0.00042
O13 -0.00228 -0.00389 0.00098
O14 -0.00036 -0.00001 0.00101
O15 0.00431 0.00016 0.00028
O16 0.00006 0.00137 0.00076
O17 -0.00037 -0.00069 -0.00012
O18 0.00006 0.00104 0.00176
O19 -0.00176 0.00072 0.00075
O20 0.00760 -0.00895 -0.00347
O21 0.00371 0.00228 -0.00075
O22 0.00199 0.00024 -0.00189
O23 -0.00042 -0.00046 -0.00074
O24 -0.00005 0.00059 -0.00031
O25 0.00031 0.00518 -0.00050
O26 0.00317 0.00181 -0.00447
O27 0.00061 0.00094 -0.00026
O28 -0.00117 -0.00015 -0.00025
O29 0.00028 -0.00104 0.00080
O30 0.00007 -0.00074 -0.00142
O31 0.02325 0.02211 -0.00883
O32 0.00127 0.00859 0.00049
O33 0.00348 0.00277 0.00014
O34 0.00011 0.00014 0.00031
O35 0.00106 -0.00076 0.00023
O36 0.00073 0.00063 -0.00313
K1 -0.00141 -0.00128 0.00138
K2 0.00129 0.01616 -0.00895
K3 0.00119 -0.00382 -0.00182
K4 -0.00052 -0.00030 -0.00005
K5 0.00025 -0.00067 -0.00005
K6 -0.00232 0.00055 0.00070
K7 0.00076 0.00151 -0.00130
K8 0.00314 0.00281 0.00068
Sb1 0.00194 -0.00029 -0.00132
Sb2 0.03244 0.03337 -0.00342
Sb3 0.00069 -0.00052 0.00317
Sb4 0.06643 0.04677 -0.04342
Sb5 -0.00121 -0.00061 -0.00028
Sb6 -0.00195 0.00642 0.00248
Sb7 0.00074 -0.00120 0.00217
Sb8 -0.01060 -0.01587 -0.00329
Sb9 -0.00195 0.00115 0.00042
Sb10 -0.00806 -0.01489 0.00915
Sb11 0.00002 0.00044 0.00129
Sb12 -0.00009 -0.00144 0.00201
Au1 -0.00041 0.00033 0.00031
Au2 -0.00005 0.00035 0.00187
Tl1 0.00008 0.00004 0.00065
Tl2 0.00048 -0.00147 0.00202

O9 moved by -0.00746 -0.01302 0.00000; energy -159992.145975
O1 -0.00265 0.00162 -0.00038
O2 -0.00913 -0.00314 -0.01004
O3 0.01147 -0.00265 0.03095
O4 0.00017 0.00041 0.00164
O5 -0.00049 -0.00173 0.00219
O6 0.00127 0.00009 0.00145
O7 -0.02034 -0.00514 -0.00420
O8 0.00638 0.00134 0.00100
O9 0.13966 0.10297 -0.08047
O10 0.00016 -0.00026 0.00035
O11 -0.00049 0.00069 0.00004
O12 0.00017 0.00049 0.00079
O13 0.00295 0.00449 -0.00072
O14 0.00009 -0.00064 -0.00080
O15 -0.00424 -0.00181 -0.00046
O16 0.00035 0.00043 0.00071
O17 0.00034 0.00009 -0.00038
O18 -0.00033 -0.00032 0.00016
O19 0.00180 -0.00096 -0.00189
O20 -0.00776 0.00870 0.00200
O21 -0.00326 -0.00107 -0.00011
O22 0.00205 0.00054 -0.00176
O23 0.00009 -0.00056 -0.00052
O24 0.00018 0.00000 0.00024
O25 -0.00045 -0.00425 -0.00052
O26 -0.00398 -0.00167 0.00745
O27 -0.00033 -0.00184 -0.00007
O28 -0.00182 -0.00060 0.00000
O29 -0.00086 0.00008 0.00003
O30 -0.00089 0.00014 0.00035
O31 -0.02426 -0.02275 0.00855
O32 -0.00188 -0.01071 -0.00088
O33 -0.00392 -0.00057 0.00048
O34 0.00006 0.00046 0.00041
O35 0.00084 -0.00074 0.00074
O36 0.00029 0.00111 -0.00106
K1 0.00168 0.00117 -0.00174
K2 -0.00125 -0.01513 0.00905
K3 -0.00165 0.00383 0.00269
K4 -0.00023 -0.00009 -0.00015
K5 -0.00080 0.00066 -0.00021
K6 0.00253 -0.00130 0.00041
K7 -0.00099 -0.00046 -0.00092
K8 -0.00279 -0.00263 -0.00165
Sb1 -0.00042 -0.00165 -0.00203
Sb2 -0.02955 -0.03316 0.00217
Sb3 0.00025 0.00002 -0.00092
Sb4 -0.07052 -0.04841 0.04510
Sb5 0.00073 0.00261 -0.00170
Sb6 0.00123 -0.00533 -0.00248
Sb7 -0.00092 -0.00058 0.00291
Sb8 0.00914 0.01840 0.00341
Sb9 -0.00063 -0.00160 -0.00196
Sb10 0.00976 0.01401 -0.00536
Sb11 0.00126 -0.00009 -0.00007
Sb12 0.00133 0.00244 -0.00064
Au1 -0.00029 0.00046 0.00099
Au2 0.00063 0.00010 -0.00154
Tl1 0.00016 0.00113 0.00102
Tl2 0.00009 0.00336 -0.00167

O9 moved by 0.00337 -0.00012 0.01462; energy -159992.145219
O1 0.00272 -0.00589 0.00277
O2 0.01130 0.00610 0.00157
O3 -0.00530 -0.03542 0.05371
O4 -0.00167 -0.00146 0.00539
O5 -0.00038 -0.00183 0.00286
O6 0.00098 -0.00064 0.00256
O7 -0.00136 -0.00106 -0.00680
O8 0.00003 0.00019 -0.00624
O9 -0.07725 0.09697 -0.24669
O10 0.00018 -0.00069 0.00216
O11 -0.00108 0.00029 0.00213
O12 0.00037 0.00034 0.00257
O13 -0.00763 0.00323 -0.00269
O14 0.00088 -0.00042 -0.00236
O15 0.00191 -0.00075 -0.00268
O16 0.00027 0.00079 0.00199
O17 -0.00024 0.00045 0.00212
O18 -0.00007 0.00243 0.00389
O19 0.00136 -0.00230 -0.00402
O20 0.01554 -0.00637 -0.01032
O21 0.00164 0.00050 -0.00252
O22 0.00237 0.00063 0.00103
O23 -0.00034 -0.00071 0.00099
O24 0.00083 0.00063 0.00312
O25 -0.00122 0.00225 -0.00307
O26 -0.00384 -0.00286 -0.00023
O27 0.00049 -0.00062 -0.00136
O28 -0.00133 -0.00039 0.00126
O29 0.00174 -0.00135 0.00300
O30 -0.00112 0.00008 0.00085
O31 0.00702 0.00989 -0.00912
O32 -0.00171 0.00063 -0.00394
O33 0.00146 0.00098 -0.00145
O34 0.00032 0.00035 0.00246
O35 0.00074 -0.00049 0.00254
O36 0.00037 0.00135 -0.00012
K1 0.00128 0.00022 -0.00012
K2 0.00067 -0.00941 0.00866
K3 0.00045 -0.00435 0.00090
K4 -0.00045 0.00019 -0.00136
K5 -0.00034 0.00046 -0.00001
K6 -0.00133 -0.00056 0.00124
K7 0.00003 -0.00070 -0.00482
K8 0.00166 0.00048 0.00141
Sb1 -0.00030 -0.00008 -0.00544
Sb2 0.09170 -0.03383 0.10971
Sb3 0.00028 0.00279 -0.00444
Sb4 -0.03296 -0.02481 0.08748
Sb5 -0.00090 0.00115 -0.00582
Sb6 0.00018 0.00439 0.01237
Sb7 -0.00020 -0.00169 -0.00163
Sb8 -0.00671 -0.00537 0.00990
Sb9 0.00110 -0.00230 -0.00639
Sb10 -0.00034 -0.00177 0.00937
Sb11 0.00000 -0.00090 -0.00329
Sb12 -0.00257 0.00446 0.00559
Au1 -0.00035 0.00027 -0.00158
Au2 0.00029 -0.00003 -0.00111
Tl1 0.00060 0.00062 -0.00111
Tl2 0.00023 0.00593 -0.00490

O9 moved by -0.00337 0.00012 -0.01462; energy -159992.145281
O1 -0.00706 0.00354 -0.00062
O2 -0.01148 -0.00684 -0.00132
O3 0.00401 0.03416 -0.05109
O4 0.00118 0.00053 -0.00506
O5 0.00047 0.00062 -0.00185
O6 -0.00084 0.00073 -0.00243
O7 0.00210 -0.00044 0.00628
O8 0.00010 0.00053 0.00519
O9 0.07113 -0.09436 0.23941
O10 0.00043 0.00110 -0.00309
O11 0.00072 0.00093 -0.00293
O12 -0.00069 0.00040 -0.00220
O13 0.00825 -0.00267 0.00287
O14 -0.00114 -0.00026 0.00254
O15 -0.00183 -0.00091 0.00246
O16 0.00014 0.00102 -0.00050
O17 0.00022 -0.00107 -0.00263
O18 -0.00020 -0.00173 -0.00197
O19 -0.00131 0.00202 0.00287
O20 -0.01554 0.00596 0.00892
O21 -0.00120 0.00069 0.00164
O22 0.00167 0.00016 -0.00468
O23 0.00001 -0.00031 -0.00225
O24 -0.00068 -0.00004 -0.00317
O25 0.00105 -0.00128 0.00197
O26 0.00298 0.00294 0.00313
O27 -0.00019 -0.00029 0.00099
O28 -0.00167 -0.00038 -0.00149
O29 -0.00234 0.00041 -0.00217
O30 0.00030 -0.00068 -0.00191
O31 -0.00716 -0.00967 0.00871
O32 0.00109 -0.00270 0.00353
O33 -0.00177 0.00123 0.00205
O34 -0.00015 0.00025 -0.00174
O35 0.00116 -0.00100 -0.00156
O36 0.00066 0.00039 -0.00409
K1 -0.00101 -0.00034 -0.00027
K2 -0.00047 0.01021 -0.00818
K3 -0.00088 0.00435 -0.00010
K4 -0.00030 -0.00057 0.00116
K5 -0.00022 -0.00048 -0.00027
K6 0.00152 -0.00019 -0.00017
K7 -0.00026 0.00173 0.00258
K8 -0.00163 -0.00044 -0.00283
Sb1 0.00183 -0.00188 0.00209
Sb2 -0.08077 0.03150 -0.10669
Sb3 0.00066 -0.00331 0.00669
Sb4 0.03120 0.02287 -0.08877
Sb5 0.00044 0.00085 0.00381
Sb6 -0.00093 -0.00318 -0.01225
Sb7 0.00000 -0.00007 0.00670
Sb8 0.00529 0.00788 -0.00961
Sb9 -0.00372 0.00186 0.00487
Sb10 0.00189 0.00078 -0.00529
Sb11 0.00130 0.00126 0.00451
Sb12 0.00370 -0.00342 -0.00416
Au1 -0.00035 0.00052 0.00289
Au2 0.00029 0.00047 0.00146
Tl1 -0.00035 0.00055 0.00280
Tl2 0.00034 -0.00393 0.00519

O10 moved by 0.01500 0.00000 0.00000; energy -159992.145967
O1 -0.00166 -0.00160 0.00045
O2 -0.00039 0.00063 0.00112
O3 -0.00059 0.00209 -0.00089
O4 -0.00279 0.00000 -0.00069
O5 -0.00382 -0.01277 0.03153
O6 0.00446 0.00579 -0.00933
O7 0.00015 -0.00080 0.00055
O8 0.00053 0.00013 -0.00055
O9 -0.00038 -0.00050 -0.00103
O10 -0.15963 -0.07151 -0.09214
O11 -0.00315 -0.00556 0.00097
O12 0.01362 0.01355 -0.00198
O13 0.00047 0.00035 0.00040
O14 0.00148 -0.00074 -0.00086
O15 -0.00029 -0.00089 -0.00028
O16 0.00442 -0.00097 0.00078
O17 0.00157 -0.00074 -0.00027
O18 0.00411 0.00309 0.00635
O19 0.00065 0.00025 -0.00061
O20 -0.00002 -0.00010 -0.00048
O21 0.00032 0.00063 -0.00004
O22 0.00413 0.00221 -0.00235
O23 0.00897 -0.00415 -0.00159
O24 0.03051 0.00879 0.00611
O25 -0.00234 0.00022 0.00075
O26 -0.00122 -0.00068 0.00202
O27 0.00329 -0.00251 0.00576
O28 -0.00669 0.00055 -0.00044
O29 0.00230 0.00279 0.00025
O30 -0.00025 -0.00036 -0.00116
O31 -0.00063 -0.00005 0.00043
O32 -0.00058 -0.00073 0.00102
O33 -0.00053 0.00010 0.00253
O34 0.00289 0.00266 0.00038
O35 -0.00209 0.00952 0.00166
O36 0.00057 -0.00053 -0.00328
K1 -0.00119 0.00093 -0.00150
K2 0.00140 0.00035 -0.00034
K3 -0.00074 0.00004 -0.00021
K4 -0.00227 0.00196 0.00217
K5 0.00014 0.00095 0.00091
K6 0.00005 -0.00042 0.00007
K7 -0.00077 -0.00141 -0.00151
K8 0.00032 -0.00099 -0.00069
Sb1 -0.01642 -0.00051 0.00180
Sb2 0.00063 -0.00065 -0.00091
Sb3 0.04264 0.01104 0.00664
Sb4 0.00171 -0.00073 -0.00138
Sb5 0.08406 0.03816 0.05181
Sb6 -0.00094 0.00077 0.00035
Sb7 -0.01780 -0.00259 -0.00458
Sb8 0.00016 0.00076 -0.00125
Sb9 -0.00330 0.00115 -0.00205
Sb10 0.00341 0.00026 -0.00098
Sb11 0.00537 -0.00533 -0.00127
Sb12 -0.00297 0.00158 -0.00003
Au1 -0.00021 0.00031 0.00193
Au2 0.00036 0.00047 0.00042
Tl1 0.00732 0.00505 0.00118
Tl2 0.00163 0.00069 0.00431

O10 moved by -0.01500 0.00000 0.00000; energy -159992.145975
O1 -0.00266 -0.00075 0.00174
O2 0.00001 -0.00150 -0.00099
O3 -0.00043 -0.00196 0.00175
O4 0.00230 -0.00087 0.00099
O5 0.00351 0.01139 -0.03032
O6 -0.00432 -0.00579 0.00961
O7 0.00059 -0.00071 -0.00104
O8 -0.00028 0.00055 -0.00041
O9 -0.00046 -0.00079 -0.00076
O10 0.15665 0.06730 0.08765
O11 0.00270 0.00696 -0.00180
O12 -0.01405 -0.01314 0.00235
O13 0.00014 0.00023 -0.00016
O14 -0.00175 0.00007 0.00106
O15 0.00033 -0.00076 0.00008
O16 -0.00400 0.00275 0.00074
O17 -0.00160 0.00016 -0.00022
O18 -0.00450 -0.00240 -0.00439
O19 -0.00060 -0.00052 -0.00056
O20 -0.00003 -0.00028 -0.00099
O21 0.00010 0.00058 -0.00083
O22 -0.00004 -0.00134 -0.00128
O23 -0.00927 0.00308 0.00032
O24 -0.02946 -0.00804 -0.00610
O25 0.00217 0.00072 -0.00183
O26 0.00034 0.00074 0.00094
O27 -0.00300 0.00161 -0.00613
O28 0.00363 -0.00136 0.00024
O29 -0.00288 -0.00376 0.00061
O30 -0.00059 -0.00023 0.00009
O31 0.00029 0.00009 -0.00081
O32 -0.00004 -0.00136 -0.00144
O33 0.00022 0.00210 -0.00194
O34 -0.00273 -0.00206 0.00035
O35 0.00397 -0.01082 -0.00068
O36 0.00042 0.00231 -0.00090
K1 0.00149 -0.00104 0.00115
K2 -0.00127 -0.00005 0.00105
K3 0.00031 -0.00003 0.00105
K4 0.00154 -0.00231 -0.00238
K5 -0.00071 -0.00095 -0.00117
K6 0.00014 -0.00033 0.00105
K7 0.00052 0.00244 -0.00074
K8 0.00010 0.00117 -0.00017
Sb1 0.01790 -0.00135 -0.00521
Sb2 0.00260 0.00089 -0.00003
Sb3 -0.04164 -0.01104 -0.00485
Sb4 -0.00143 -0.00051 -0.00043
Sb5 -0.08078 -0.03189 -0.04966
Sb6 0.00029 0.00033 -0.00028
Sb7 0.01754 0.00073 0.00949
Sb8 -0.00153 0.00174 0.00144
Sb9 0.00070 -0.00178 0.00055
Sb10 -0.00180 -0.00116 0.00496
Sb11 -0.00404 0.00572 0.00241
Sb12 0.00406 -0.00052 0.00139
Au1 -0.00049 0.00048 -0.00064
Au2 0.00022 -0.00004 -0.00011
Tl1 -0.00741 -0.00390 0.00014
Tl2 -0.00102 0.00123 -0.00396

O10 moved by 0.00746 0.01302 0.00000; energy -159992.145104
O1 -0.00173 -0.00138 0.00078
O2 -0.00008 0.00023 0.00064
O3 -0.00070 0.00258 -0.00137
O4 -0.00240 0.00483 -0.00618
O5 -0.01183 -0.02183 0.00081
O6 0.00797 0.00188 -0.00902
O7 0.00014 -0.00052 0.00005
O8 0.00041 0.00028 -0.00066
O9 -0.00034 -0.00014 -0.00177
O10 -0.14144 -0.23478 -0.00918
O11 -0.00997 0.02180 -0.00606
O12 0.02435 0.01518 -0.00308
O13 0.00026 0.00038 0.00035
O14 0.00199 -0.00152 -0.00165
O15 -0.00034 -0.00098 0.00006
O16 0.00410 -0.00094 0.00130
O17 0.00056 0.00060 -0.00032
O18 0.00593 0.00115 0.00705
O19 0.00074 -0.00013 -0.00135
O20 0.00008 0.00002 -0.00064
O21 0.00011 0.00054 -0.00038
O22 0.00481 0.00513 -0.00165
O23 0.00750 -0.00453 -0.00072
O24 0.02547 0.00235 0.00455
O25 -0.00215 0.00006 -0.00024
O26 -0.00107 -0.00057 0.00191
O27 0.00248 -0.00166 0.00411
O28 -0.00418 0.01014 0.01040
O29 0.00366 0.00686 0.00043
O30 -0.00460 0.00238 -0.00186
O31 -0.00045 -0.00007 0.00005
O32 -0.00071 -0.00105 -0.00031
O33 -0.00039 0.00015 0.00191
O34 0.00331 0.00593 0.00044
O35 0.00396 0.02866 0.00301
O36 -0.00634 0.00475 -0.00336
K1 0.00038 0.00015 -0.00019
K2 0.00069 0.00017 0.00138
K3 -0.00047 0.00019 0.00023
K4 0.00065 0.00157 -0.00020
K5 0.00079 0.00187 -0.00032
K6 0.00026 -0.00099 -0.00042
K7 -0.00138 -0.00199 -0.00171
K8 -0.00073 -0.00155 -0.00047
Sb1 -0.02268 0.00065 0.00385
Sb2 0.00051 -0.00084 -0.00018
Sb3 0.03210 0.10556 -0.04221
Sb4 0.00150 -0.00108 -0.00053
Sb5 0.07164 0.07893 0.04613
Sb6 -0.00029 0.00120 0.00073
Sb7 -0.01569 -0.00354 -0.00298
Sb8 -0.00022 0.00108 -0.00031
Sb9 0.00346 -0.01449 0.00472
Sb10 0.00264 0.00054 0.00052
Sb11 0.01478 -0.02159 -0.00369
Sb12 -0.00221 0.00110 0.00057
Au1 -0.00016 0.00024 0.00075
Au2 0.00033 0.00037 0.00064
Tl1 0.00426 0.00490 -0.00070
Tl2 0.00068 0.00178 0.00629

O10 moved by -0.00746 -0.01302 0.00000; energy -159992.145090
O1 -0.00259 -0.00097 0.00140
O2 -0.00030 -0.00108 -0.00050
O3 -0.00032 -0.00246 0.00225
O4 0.00190 -0.00568 0.00653
O5 0.01166 0.02082 -0.00035
O6 -0.00789 -0.00175 0.00935
O7 0.00060 -0.00098 -0.00054
O8 -0.00016 0.00040 -0.00031
O9 -0.00050 -0.00115 -0.00002
O10 0.13629 0.23930 -0.00391
O11 0.00986 -0.02082 0.00525
O12 -0.02533 -0.01504 0.00351
O13 0.00035 0.00021 -0.00011
O14 -0.00224 0.00085 0.00183
O15 0.00038 -0.00067 -0.00026
O16 -0.00371 0.00276 0.00019
O17 -0.00060 -0.00121 -0.00017
O18 -0.00629 -0.00048 -0.00513
O19 -0.00068 -0.00013 0.00019
O20 -0.00012 -0.00040 -0.00083
O21 0.00031 0.00067 -0.00049
O22 -0.00078 -0.00435 -0.00199
O23 -0.00781 0.00353 -0.00057
O24 -0.02499 -0.00189 -0.00463
O25 0.00196 0.00087 -0.00084
O26 0.00020 0.00062 0.00103
O27 -0.00217 0.00072 -0.00443
O28 0.00110 -0.01086 -0.01041
O29 -0.00425 -0.00781 0.00047
O30 0.00376 -0.00298 0.00082
O31 0.00011 0.00010 -0.00043
O32 0.00008 -0.00104 -0.00012
O33 0.00007 0.00203 -0.00129
O34 -0.00320 -0.00528 0.00029
O35 -0.00185 -0.02936 -0.00202
O36 0.00733 -0.00301 -0.00083
K1 -0.00006 -0.00028 -0.00016
K2 -0.00056 0.00013 -0.00067
K3 0.00005 -0.00018 0.00062
K4 -0.00137 -0.00197 -0.00002
K5 -0.00136 -0.00187 0.00007
K6 -0.00006 0.00024 0.00152
K7 0.00113 0.00301 -0.00050
K8 0.00114 0.00173 -0.00041
Sb1 0.02431 -0.00272 -0.00733
Sb2 0.00272 0.00107 -0.00077
Sb3 -0.03201 -0.11509 0.05079
Sb4 -0.00123 -0.00016 -0.00127
Sb5 -0.06532 -0.07208 -0.04195
Sb6 -0.00037 -0.00012 -0.00066
Sb7 0.01551 0.00177 0.00801
Sb8 -0.00114 0.00141 0.00050
Sb9 -0.00601 0.01404 -0.00633
Sb10 -0.00101 -0.00140 0.00345
Sb11 -0.01337 0.02190 0.00477
Sb12 0.00329 -0.00004 0.00078
Au1 -0.00055 0.00055 0.00055
Au2 0.00025 0.00006 -0.00029
Tl1 -0.00408 -0.00365 0.00231
Tl2 -0.00009 0.00016 -0.00592

O10 moved by 0.00337 -0.00012 0.01462; energy -159992.145166
O1 -0.00186 -0.00169 0.00164
O2 -0.00076 0.00026 0.00187
O3 -0.00009 -0.00235 0.00349
O4 0.00014 -0.00766 -0.00072
O5 0.02942 -0.02186 0.05966
O6 -0.00874 -0.00521 -0.00174
O7 -0.00019 -0.00106 0.00207
O8 0.00024 0.00042 0.00108
O9 -0.00034 -0.00158 0.00168
O10 -0.12475 0.03366 -0.24434
O11 -0.00237 0.00213 -0.00637
O12 0.00701 0.00703 -0.00723
O13 0.00076 0.00036 0.00124
O14 -0.00048 0.00115 0.00210
O15 -0.00015 -0.00069 0.00106
O16 0.00124 0.00170 -0.00190
O17 0.00054 -0.00080 -0.00177
O18 0.00770 0.00364 0.00169
O19 -0.00012 0.00062 0.00218
O20 0.00025 -0.00008 0.00099
O21 0.00068 0.00055 0.00163
O22 0.00254 0.00071 -0.00479
O23 0.00274 -0.00076 -0.00596
O24 0.00437 0.00243 -0.00491
O25 -0.00085 0.00097 0.00140
O26 -0.00095 -0.00064 0.00272
O27 0.00287 -0.00284 0.00732
O28 -0.00176 0.01205 0.00007
O29 -0.00015 0.00062 -0.00163
O30 -0.00163 -0.00041 -0.00303
O31 -0.00036 0.00027 0.00176
O32 -0.00008 -0.00037 0.00342
O33 -0.00057 -0.00005 0.00445
O34 0.00092 0.00092 -0.00174
O35 -0.00087 -0.00408 -0.00552
O36 -0.00010 -0.00005 -0.00598
K1 -0.00243 0.00152 -0.00292
K2 0.00150 0.00135 -0.00398
K3 -0.00078 -0.00034 -0.00135
K4 0.00083 -0.00081 0.00116
K5 0.00171 -0.00093 -0.00253
K6 0.00008 -0.00056 -0.00150
K7 -0.00041 -0.00030 -0.00006
K8 0.00007 0.00005 -0.00184
Sb1 0.00212 0.00039 0.00988
Sb2 0.00244 0.00056 -0.00410
Sb3 0.01343 -0.05639 0.09135
Sb4 -0.00041 -0.00008 -0.00457
Sb5 0.06845 0.03322 0.09855
Sb6 -0.00103 -0.00022 -0.00327
Sb7 -0.00843 -0.00154 0.00672
Sb8 -0.00042 0.00076 -0.00459
Sb9 -0.00339 0.00392 0.00500
Sb10 0.00296 -0.00027 -0.00398
Sb11 0.00286 -0.00607 0.01073
Sb12 -0.00153 0.00160 -0.00349
Au1 -0.00057 0.00025 0.00212
Au2 0.00035 0.00068 0.00167
Tl1 0.00776 0.00441 0.00604
Tl2 0.00056 0.00153 -0.00096

O10 moved by -0.00337 0.00012 -0.01462; energy -159992.145214
O1 -0.00245 -0.00065 0.00056
O2 0.00038 -0.00113 -0.00174
O3 -0.00093 0.00249 -0.00263
O4 -0.00066 0.00671 0.00100
O5 -0.02820 0.01970 -0.05641
O6 0.00891 0.00529 0.00179
O7 0.00094 -0.00045 -0.00256
O8 0.00001 0.00025 -0.00205
O9 -0.00050 0.00028 -0.00348
O10 0.12029 -0.03336 0.23707
O11 0.00193 -0.00062 0.00550
O12 -0.00724 -0.00627 0.00766
O13 -0.00015 0.00022 -0.00099
O14 0.00020 -0.00182 -0.00190
O15 0.00019 -0.00096 -0.00125
O16 -0.00082 0.00010 0.00336
O17 -0.00056 0.00019 0.00126
O18 -0.00798 -0.00292 0.00019
O19 0.00017 -0.00089 -0.00335
O20 -0.00029 -0.00030 -0.00246
O21 -0.00025 0.00067 -0.00250
O22 0.00151 0.00009 0.00117
O23 -0.00306 -0.00027 0.00472
O24 -0.00437 -0.00193 0.00475
O25 0.00068 -0.00001 -0.00245
O26 0.00007 0.00070 0.00025
O27 -0.00257 0.00195 -0.00770
O28 -0.00125 -0.01269 -0.00028
O29 -0.00041 -0.00156 0.00246
O30 0.00079 -0.00019 0.00194
O31 0.00002 -0.00022 -0.00214
O32 -0.00054 -0.00171 -0.00381
O33 0.00024 0.00226 -0.00386
O34 -0.00073 -0.00031 0.00248
O35 0.00278 0.00257 0.00651
O36 0.00109 0.00182 0.00180
K1 0.00269 -0.00162 0.00256
K2 -0.00132 -0.00102 0.00466
K3 0.00034 0.00034 0.00221
K4 -0.00156 0.00043 -0.00142
K5 -0.00225 0.00092 0.00230
K6 0.00011 -0.00019 0.00262
K7 0.00016 0.00134 -0.00222
K8 0.00034 0.00013 0.00100
Sb1 -0.00077 -0.00233 -0.01319
Sb2 0.00079 -0.00031 0.00315
Sb3 -0.01315 0.05218 -0.08781
Sb4 0.00070 -0.00115 0.00276
Sb5 -0.06351 -0.02677 -0.09717
Sb6 0.00037 0.00132 0.00334
Sb7 0.00829 -0.00019 -0.00157
Sb8 -0.00097 0.00174 0.00477
Sb9 0.00082 -0.00450 -0.00643
Sb10 -0.00136 -0.00065 0.00794
Sb11 -0.00162 0.00645 -0.00946
Sb12 0.00264 -0.00055 0.00485
Au1 -0.00013 0.00054 -0.00086
Au2 0.00022 -0.00025 -0.00139
Tl1 -0.00812 -0.00329 -0.00483
Tl2 0.00005 0.00038 0.00127

O11 moved by 0.01500 0.00000 0.00000; energy -159992.145994
O1 -0.00218 -0.00107 0.00115
O2 -0.00041 -0.00049 0.00037
O3 -0.00005 0.00028 0.00024
O4 -0.00422 0.01033 -0.02987
O5 -0.00515 -0.00161 0.00107
O6 0.00409 -0.00242 -0.00535
O7 -0.00005 -0.00077 -0.00015
O8 0.00003 0.00044 -0.00065
O9 -0.00022 -0.00042 -0.00186
O10 -0.00261 -0.00945 -0.00208
O11 -0.15432 0.05928 0.08640
O12 0.02609 -0.00792 -0.00608
O13 0.00082 -0.00003 -0.00089
O14 0.00018 0.00037 -0.00071
O15 -0.00078 -0.00073 -0.00102
O16 0.00183 0.00122 0.00063
O17 -0.00213 -0.00057 0.00061
O18 -0.00004 0.00059 0.00182
O19 0.00043 -0.00020 -0.00125
O20 0.00022 -0.00017 -0.00138
O21 0.00020 0.00084 -0.00080
O22 -0.00056 0.00538 -0.00237
O23 0.00249 -0.00236 -0.00057
O24 0.00009 0.00258 0.00099
O25 -0.00038 0.00033 -0.00044
O26 -0.00038 -0.00042 -0.00023
O27 0.00034 -0.00066 0.00024
O28 0.00110 -0.00371 -0.00010
O29 0.00381 0.00148 0.00053
O30 0.00660 -0.00820 0.00958
O31 0.00021 0.00002 -0.00095
O32 -0.00064 -0.00117 -0.00049
O33 -0.00034 0.00077 0.00028
O34 0.00982 0.00365 0.00137
O35 0.00312 -0.00257 0.00072
O36 0.01432 -0.01421 -0.00285
K1 0.00075 -0.00097 -0.00162
K2 0.00015 0.00082 0.00186
K3 -0.00024 -0.00026 0.00069
K4 0.00902 0.00342 -0.00685
K5 -0.00024 0.00114 -0.00002
K6 -0.00040 -0.00028 -0.00003
K7 -0.00186 -0.00016 -0.00264
K8 -0.00120 -0.00087 0.00072
Sb1 -0.01568 -0.00034 0.00456
Sb2 0.00200 -0.00020 -0.00018
Sb3 0.08152 -0.03381 -0.04560
Sb4 -0.00134 -0.00078 0.00060
Sb5 0.00457 0.00576 0.00065
Sb6 -0.00060 0.00018 0.00173
Sb7 -0.00249 -0.00184 0.00340
Sb8 0.00043 0.00107 0.00035
Sb9 0.03998 -0.00814 -0.00793
Sb10 0.00104 0.00090 0.00281
Sb11 -0.01681 0.00105 -0.00203
Sb12 0.00018 0.00031 0.00110
Au1 -0.00025 0.00047 -0.00020
Au2 0.00046 0.00040 0.00506
Tl1 -0.00088 0.00292 -0.00238
Tl2 0.00055 0.00081 0.00004

O11 moved by -0.01500 0.00000 0.00000; energy -159992.145983
O1 -0.00214 -0.00128 0.00106
O2 0.00003 -0.00038 -0.00024
O3 -0.00096 -0.00016 0.00063
O4 0.00410 -0.01143 0.03043
O5 0.00529 0.00037 -0.00001
O6 -0.00384 0.00248 0.00551
O7 0.00080 -0.00074 -0.00034
O8 0.00022 0.00025 -0.00031
O9 -0.00062 -0.00088 0.00007
O10 0.00324 0.01005 0.00115
O11 0.15725 -0.06309 -0.09041
O12 -0.02719 0.00884 0.00654
O13 -0.00021 0.00062 0.00112
O14 -0.00045 -0.00102 0.00091
O15 0.00082 -0.00092 0.00082
O16 -0.00142 0.00061 0.00085
O17 0.00209 0.00004 -0.00116
O18 -0.00023 0.00014 0.00011
O19 -0.00037 -0.00007 0.00008
O20 -0.00027 -0.00021 -0.00010
O21 0.00023 0.00038 -0.00007
O22 0.00466 -0.00447 -0.00130
O23 -0.00287 0.00143 -0.00067
O24 0.00006 -0.00196 -0.00103
O25 0.00020 0.00062 -0.00064
O26 -0.00049 0.00048 0.00319
O27 -0.00004 -0.00025 -0.00059
O28 -0.00408 0.00293 -0.00011
O29 -0.00440 -0.00247 0.00036
O30 -0.00738 0.00749 -0.01044
O31 -0.00054 0.00003 0.00057
O32 0.00001 -0.00092 0.00008
O33 0.00002 0.00142 0.00032
O34 -0.00966 -0.00307 -0.00063
O35 -0.00121 0.00106 0.00027
O36 -0.01317 0.01564 -0.00140
K1 -0.00045 0.00085 0.00125
K2 -0.00001 -0.00049 -0.00116
K3 -0.00019 0.00026 0.00015
K4 -0.00941 -0.00354 0.00618
K5 -0.00032 -0.00115 -0.00024
K6 0.00059 -0.00047 0.00114
K7 0.00162 0.00121 0.00042
K8 0.00160 0.00105 -0.00157
Sb1 0.01726 -0.00168 -0.00808
Sb2 0.00122 0.00045 -0.00077
Sb3 -0.08413 0.03747 0.05178
Sb4 0.00161 -0.00044 -0.00240
Sb5 -0.00508 -0.00373 -0.00272
Sb6 -0.00007 0.00091 -0.00166
Sb7 0.00233 -0.00007 0.00170
Sb8 -0.00180 0.00143 -0.00016
Sb9 -0.04271 0.00840 0.00578
Sb10 0.00057 -0.00180 0.00116
Sb11 0.01809 -0.00060 0.00319
Sb12 0.00093 0.00073 0.00025
Au1 -0.00044 0.00033 0.00145
Au2 0.00012 0.00004 -0.00470
Tl1 0.00113 -0.00176 0.00408
Tl2 0.00003 0.00110 0.00030

O11 moved by 0.00746 0.01302 0.00000; energy -159992.145888
O1 -0.00191 -0.00113 0.00336
O2 -0.00031 -0.00102 0.00005
O3 -0.00015 0.00057 -0.00023
O4 0.00675 -0.01013 -0.02889
O5 -0.00289 0.00756 0.01051
O6 -0.00179 -0.00185 0.00136
O7 0.00007 -0.00128 -0.00029
O8 0.00030 0.00071 -0.00007
O9 -0.00020 -0.00068 -0.00169
O10 -0.00668 0.01989 0.00140
O11 -0.02591 -0.17996 0.09923
O12 0.00229 -0.00492 -0.00108
O13 0.00070 -0.00044 -0.00076
O14 0.00039 0.00060 -0.00049
O15 -0.00041 -0.00103 -0.00123
O16 0.00118 0.00205 0.00063
O17 0.00006 0.00381 -0.00390
O18 0.00307 0.00283 0.00116
O19 0.00020 -0.00006 -0.00086
O20 0.00011 -0.00052 -0.00118
O21 0.00027 0.00078 -0.00069
O22 0.00825 0.02542 -0.00606
O23 -0.00031 0.00216 -0.00083
O24 0.00724 0.00697 -0.00005
O25 -0.00023 0.00078 -0.00051
O26 -0.00056 0.00004 0.00230
O27 -0.00031 0.00006 -0.00045
O28 -0.00275 0.00356 0.00025
O29 -0.00006 -0.00058 0.00119
O30 -0.00399 -0.00419 0.00043
O31 -0.00012 0.00028 -0.00013
O32 -0.00044 -0.00114 0.00007
O33 -0.00037 0.00136 0.00047
O34 0.00193 -0.00078 0.00128
O35 0.00067 0.00221 -0.00004
O36 -0.00813 0.00276 -0.00360
K1 -0.00038 0.00093 -0.00183
K2 0.00043 0.00140 0.00050
K3 -0.00048 -0.00049 0.00055
K4 0.00734 0.00512 -0.00612
K5 0.00064 -0.00050 -0.00034
K6 0.00018 -0.00041 0.00052
K7 -0.00104 0.00094 -0.00133
K8 -0.00123 -0.00058 0.00041
Sb1 -0.00110 -0.00207 -0.00089
Sb2 0.00064 0.00118 -0.00084
Sb3 0.01714 0.03856 -0.00830
Sb4 0.00010 0.00030 -0.00055
Sb5 -0.00898 -0.01479 -0.00360
Sb6 -0.00077 0.00043 0.00135
Sb7 -0.00701 -0.01494 0.00920
Sb8 0.00019 0.00164 0.00062
Sb9 0.00811 0.10899 -0.06340
Sb10 0.00093 -0.00132 0.00180
Sb11 0.00587 0.00164 0.00241
Sb12 0.00068 -0.00152 -0.00002
Au1 -0.00002 0.00115 -0.00378
Au2 0.00032 0.00040 -0.00156
Tl1 0.00280 -0.00010 0.00288
Tl2 -0.00032 -0.00065 0.00164

O11 moved by -0.00746 -0.01302 0.00000; energy -159992.145854
O1 -0.00242 -0.00122 -0.00119
O2 -0.00007 0.00016 0.00008
O3 -0.00087 -0.00045 0.00110
O4 -0.00720 0.00962 0.02944
O5 0.00291 -0.00870 -0.00932
O6 0.00200 0.00189 -0.00129
O7 0.00067 -0.00022 -0.00020
O8 -0.00006 -0.00003 -0.00090
O9 -0.00065 -0.00061 -0.00011
O10 0.00710 -0.01925 -0.00235
O11 0.02278 0.18757 -0.10432
O12 -0.00243 0.00563 0.00142
O13 -0.00009 0.00102 0.00099
O14 -0.00066 -0.00127 0.00069
O15 0.00045 -0.00062 0.00103
O16 -0.00075 -0.00026 0.00086
O17 -0.00007 -0.00430 0.00340
O18 -0.00337 -0.00210 0.00082
O19 -0.00015 -0.00021 -0.00031
O20 -0.00016 0.00013 -0.00029
O21 0.00016 0.00044 -0.00018
O22 -0.00451 -0.02545 0.00240
O23 0.00003 -0.00326 -0.00041
O24 -0.00713 -0.00636 0.00002
O25 0.00005 0.00017 -0.00057
O26 -0.00031 0.00002 0.00066
O27 0.00062 -0.00098 0.00010
O28 -0.00024 -0.00431 -0.00047
O29 -0.00050 -0.00037 -0.00035
O30 0.00319 0.00366 -0.00145
O31 -0.00022 -0.00024 -0.00025
O32 -0.00018 -0.00095 -0.00048
O33 0.00005 0.00083 0.00013
O34 -0.00172 0.00140 -0.00055
O35 0.00123 -0.00370 0.00103
O36 0.00936 -0.00111 -0.00063
K1 0.00067 -0.00103 0.00146
K2 -0.00028 -0.00108 0.00021
K3 0.00005 0.00050 0.00029
K4 -0.00771 -0.00540 0.00550
K5 -0.00120 0.00050 0.00009
K6 0.00001 -0.00034 0.00059
K7 0.00080 0.00008 -0.00093
K8 0.00163 0.00075 -0.00126
Sb1 0.00248 0.00021 -0.00243
Sb2 0.00261 -0.00095 -0.00009
Sb3 -0.01590 -0.03931 0.01018
Sb4 0.00017 -0.00154 -0.00125
Sb5 0.00861 0.01678 0.00154
Sb6 0.00010 0.00067 -0.00127
Sb7 0.00680 0.01330 -0.00430
Sb8 -0.00156 0.00086 -0.00044
Sb9 -0.00858 -0.11571 0.06671
Sb10 0.00069 0.00043 0.00217
Sb11 -0.00459 -0.00134 -0.00127
Sb12 0.00041 0.00259 0.00139
Au1 -0.00069 -0.00039 0.00515
Au2 0.00026 0.00004 0.00192
Tl1 -0.00256 0.00130 -0.00123
Tl2 0.00091 0.00255 -0.00129

O11 moved by 0.00337 -0.00012 0.01462; energy -159992.145647
O1 -0.00191 -0.00074 0.00272
O2 0.00016 -0.00024 0.00166
O3 -0.00030 -0.00042 0.00178
O4 -0.03027 -0.01433 0.04240
O5 -0.00210 0.00934 -0.00033
O6 -0.00522 0.00200 -0.00185
O7 0.00044 -0.00058 0.00165
O8 0.00050 0.00021 0.00103
O9 -0.00037 -0.00108 0.00142
O10 0.00105 -0.00934 -0.00715
O11 0.05140 0.08359 -0.21786
O12 0.01041 -0.00162 -0.00801
O13 -0.00009 0.00084 0.00156
O14 -0.00039 -0.00045 0.00152
O15 -0.00021 -0.00113 0.00249
O16 0.00035 0.00109 -0.00058
O17 -0.00145 -0.00697 -0.00160
O18 0.00081 0.00001 -0.00114
O19 -0.00056 0.00014 0.00087
O20 -0.00022 0.00034 0.00093
O21 0.00050 0.00020 0.00136
O22 0.00423 0.00770 -0.00852
O23 0.00030 -0.00082 -0.00273
O24 0.00077 0.00008 -0.00275
O25 0.00041 0.00030 0.00052
O26 -0.00067 0.00018 0.00237
O27 -0.00011 -0.00044 0.00089
O28 -0.00040 -0.00118 -0.00236
O29 0.00073 0.00081 -0.00170
O30 0.00991 -0.00827 0.00051
O31 -0.00045 -0.00019 0.00122
O32 0.00014 -0.00078 0.00145
O33 -0.00032 0.00091 0.00158
O34 0.00163 0.00172 -0.00239
O35 0.00100 -0.00132 -0.00133
O36 -0.00388 0.00326 -0.00758
K1 -0.00153 -0.00119 -0.00249
K2 0.00056 -0.00113 -0.00258
K3 -0.00036 0.00040 -0.00053
K4 -0.00477 -0.00290 0.00588
K5 -0.00004 0.00027 -0.00086
K6 -0.00013 -0.00027 -0.00093
K7 -0.00126 0.00020 -0.00131
K8 0.00200 0.00111 -0.00200
Sb1 -0.00026 -0.00095 0.00562
Sb2 0.00053 0.00057 -0.00382
Sb3 -0.03360 0.01902 0.08100
Sb4 0.00072 -0.00070 -0.00386
Sb5 0.00062 -0.00144 0.00971
Sb6 0.00083 0.00044 -0.00342
Sb7 0.00028 -0.00076 0.00962
Sb8 -0.00198 0.00177 -0.00367
Sb9 0.00676 -0.08067 0.10273
Sb10 0.00089 -0.00055 -0.00057
Sb11 -0.00538 0.00227 0.01082
Sb12 0.00113 0.00002 -0.00241
Au1 -0.00062 -0.00099 0.00043
Au2 0.00090 -0.00024 0.00025
Tl1 -0.00097 0.00123 0.00082
Tl2 -0.00009 0.00169 -0.00048

O11 moved by -0.00337 0.00012 -0.01462; energy -159992.145674
O1 -0.00240 -0.00162 -0.00052
O2 -0.00055 -0.00062 -0.00153
O3 -0.00071 0.00053 -0.00090
O4 0.02868 0.01294 -0.04082
O5 0.00213 -0.01046 0.00136
O6 0.00539 -0.00192 0.00193
O7 0.00031 -0.00093 -0.00213
O8 -0.00025 0.00047 -0.00199
O9 -0.00047 -0.00022 -0.00320
O10 -0.00044 0.00973 0.00623
O11 -0.04997 -0.07776 0.21375
O12 -0.01063 0.00230 0.00836
O13 0.00071 -0.00026 -0.00132
O14 0.00012 -0.00021 -0.00132
O15 0.00026 -0.00052 -0.00270
O16 0.00005 0.00072 0.00205
O17 0.00143 0.00638 0.00108
O18 -0.00110 0.00070 0.00307
O19 0.00062 -0.00040 -0.00203
O20 0.00017 -0.00072 -0.00239
O21 -0.00007 0.00102 -0.00224
O22 -0.00022 -0.00686 0.00486
O23 -0.00063 -0.00021 0.00147
O24 -0.00064 0.00050 0.00271
O25 -0.00058 0.00065 -0.00159
O26 -0.00020 -0.00013 0.00060
O27 0.00042 -0.00047 -0.00124
O28 -0.00258 0.00039 0.00212
O29 -0.00129 -0.00175 0.00253
O30 -0.01054 0.00751 -0.00145
O31 0.00011 0.00023 -0.00159
O32 -0.00076 -0.00130 -0.00185
O33 0.00000 0.00128 -0.00096
O34 -0.00144 -0.00111 0.00312
O35 0.00090 -0.00019 0.00231
O36 0.00493 -0.00153 0.00336
K1 0.00180 0.00106 0.00212
K2 -0.00041 0.00144 0.00326
K3 -0.00007 -0.00039 0.00137
K4 0.00427 0.00264 -0.00621
K5 -0.00051 -0.00027 0.00060
K6 0.00032 -0.00048 0.00204
K7 0.00103 0.00083 -0.00095
K8 -0.00157 -0.00093 0.00114
Sb1 0.00171 -0.00098 -0.00889
Sb2 0.00270 -0.00032 0.00286
Sb3 0.03296 -0.01847 -0.07856
Sb4 -0.00044 -0.00052 0.00203
Sb5 -0.00105 0.00351 -0.01167
Sb6 -0.00151 0.00064 0.00349
Sb7 -0.00046 -0.00102 -0.00449
Sb8 0.00061 0.00071 0.00386
Sb9 -0.00899 0.07491 -0.10243
Sb10 0.00073 -0.00035 0.00452
Sb11 0.00664 -0.00190 -0.00953
Sb12 -0.00003 0.00104 0.00376
Au1 -0.00007 0.00183 0.00084
Au2 -0.00033 0.00069 0.00008
Tl1 0.00121 -0.00005 0.00082
Tl2 0.00067 0.00022 0.00080

O12 moved by 0.01500 0.00000 0.00000; energy -159992.145042
O1 -0.00228 -0.00111 0.00062
O2 -0.00082 -0.00069 0.00022
O3 -0.00071 0.00105 0.00162
O4 0.00667 -0.00750 0.01045
O5 0.00332 0.00441 0.00644
O6 -0.02460 0.00069 0.00156
O7 0.00060 -0.00071 -0.00015
O8 -0.00002 0.00030 -0.00055
O9 -0.00072 -0.00085 -0.00028
O10 0.01421 0.02113 0.00381
O11 0.02686 -0.01207 0.00418
O12 -0.28215 -0.01766 -0.02825
O13 0.00078 0.00006 0.00077
O14 -0.00015 -0.00068 0.00008
O15 0.00035 -0.00076 -0.00050
O16 0.00334 -0.00406 -0.00459
O17 0.00028 -0.00508 -0.00126
O18 0.00077 0.00029 0.00090
O19 -0.00021 -0.00028 -0.00045
O20 -0.00013 -0.00015 -0.00077
O21 0.00029 0.00064 -0.00074
O22 0.00196 -0.00742 -0.00235
O23 0.01442 -0.02237 -0.00443
O24 0.00608 0.00027 -0.00025
O25 -0.00035 0.00055 0.00030
O26 -0.00034 0.00023 0.00146
O27 0.00005 -0.00031 -0.00096
O28 -0.00106 0.00387 0.00063
O29 0.00527 0.00612 -0.00874
O30 0.00867 -0.00037 -0.00061
O31 -0.00011 0.00009 -0.00008
O32 -0.00003 -0.00100 0.00012
O33 -0.00007 0.00142 0.00005
O34 0.03046 0.01454 -0.00346
O35 0.00103 0.00877 0.00039
O36 0.00662 0.00086 -0.00229
K1 -0.00181 -0.00008 -0.00026
K2 0.00044 -0.00033 -0.00090
K3 -0.00025 0.00031 0.00057
K4 -0.00416 -0.00024 -0.00012
K5 0.00001 -0.00002 -0.00013
K6 -0.00038 -0.00084 0.00135
K7 0.00774 0.00512 0.00615
K8 0.00246 0.00018 -0.00061
Sb1 0.09175 -0.01643 -0.03803
Sb2 0.00232 0.00007 -0.00104
Sb3 0.12158 0.02739 0.05250
Sb4 0.00020 -0.00094 -0.00170
Sb5 -0.01047 -0.01087 -0.00639
Sb6 -0.00074 0.00123 0.00009
Sb7 -0.01002 0.01094 0.00804
Sb8 -0.00075 0.00095 0.00024
Sb9 -0.01324 0.02307 -0.00547
Sb10 0.00022 -0.00073 0.00175
Sb11 -0.01020 -0.02325 0.00652
Sb12 0.00071 0.00079 0.00097
Au1 -0.00047 0.00079 0.00142
Au2 0.00029 0.00010 0.00028
Tl1 0.00633 0.00040 0.00073
Tl2 0.00014 0.00016 0.00108

O12 moved by -0.01500 0.00000 0.00000; energy -159992.145057
O1 -0.00203 -0.00125 0.00156
O2 0.00043 -0.00018 -0.00009
O3 -0.00031 -0.00093 -0.00075
O4 -0.00715 0.00643 -0.00986
O5 -0.00333 -0.00566 -0.00543
O6 0.02466 -0.00091 -0.00200
O7 0.00015 -0.00079 -0.00033
O8 0.00028 0.00037 -0.00042
O9 -0.00012 -0.00044 -0.00150
O10 -0.01346 -0.02027 -0.00478
O11 -0.02642 0.01302 -0.00493
O12 0.27998 0.01174 0.01650
O13 -0.00017 0.00052 -0.00053
O14 -0.00011 0.00002 0.00011
O15 -0.00031 -0.00089 0.00029
O16 -0.00285 0.00581 0.00606
O17 -0.00031 0.00446 0.00078
O18 -0.00105 0.00043 0.00104
O19 0.00028 0.00001 -0.00073
O20 0.00009 -0.00022 -0.00070
O21 0.00014 0.00058 -0.00013
O22 0.00205 0.00820 -0.00131
O23 -0.01487 0.02176 0.00316
O24 -0.00594 0.00032 0.00020
O25 0.00015 0.00041 -0.00136
O26 -0.00054 -0.00019 0.00151
O27 0.00028 -0.00060 0.00064
O28 -0.00193 -0.00464 -0.00084
O29 -0.00583 -0.00716 0.00977
O30 -0.00948 -0.00025 -0.00040
O31 -0.00023 -0.00005 -0.00029
O32 -0.00060 -0.00108 -0.00052
O33 -0.00025 0.00076 0.00057
O34 -0.03121 -0.01422 0.00418
O35 0.00090 -0.01026 0.00059
O36 -0.00559 0.00081 -0.00196
K1 0.00210 -0.00004 -0.00013
K2 -0.00026 0.00063 0.00160
K3 -0.00019 -0.00031 0.00027
K4 0.00341 -0.00015 -0.00005
K5 -0.00057 0.00006 -0.00012
K6 0.00057 0.00010 -0.00025
K7 -0.00796 -0.00418 -0.00858
K8 -0.00204 -0.00002 -0.00025
Sb1 -0.09723 0.01752 0.04066
Sb2 0.00091 0.00018 0.00008
Sb3 -0.11166 -0.02405 -0.04359
Sb4 0.00009 -0.00029 -0.00012
Sb5 0.00997 0.01287 0.00431
Sb6 0.00006 -0.00015 -0.00001
Sb7 0.00985 -0.01269 -0.00303
Sb8 -0.00062 0.00153 -0.00005
Sb9 0.01065 -0.02335 0.00381
Sb10 0.00140 -0.00016 0.00219
Sb11 0.01145 0.02374 -0.00541
Sb12 0.00037 0.00029 0.00039
Au1 -0.00023 0.00001 -0.00011
Au2 0.00029 0.00033 0.00009
Tl1 -0.00609 0.00077 0.00093
Tl2 0.00045 0.00174 -0.00072

O12 moved by 0.00746 0.01302 0.00000; energy -159992.145874
O1 -0.00244 -0.00069 0.00144
O2 -0.00096 -0.00120 0.00082
O3 -0.00044 0.00146 0.00178
O4 -0.00326 -0.00484 -0.00077
O5 0.00354 0.00141 0.00507
O6 -0.01175 -0.00013 0.02834
O7 0.00042 -0.00086 -0.00015
O8 -0.00012 0.00073 -0.00025
O9 -0.00051 -0.00090 -0.00063
O10 0.01906 0.01931 0.00502
O11 0.00586 -0.00680 0.00180
O12 -0.15566 -0.10898 -0.10058
O13 0.00105 -0.00003 0.00088
O14 -0.00043 -0.00065 0.00031
O15 0.00020 -0.00100 -0.00012
O16 -0.00015 -0.00185 -0.00047
O17 -0.00001 -0.00018 -0.00078
O18 0.00023 0.00190 0.00110
O19 -0.00042 -0.00037 -0.00010
O20 -0.00005 -0.00029 -0.00082
O21 0.00027 0.00036 -0.00062
O22 0.00080 0.00107 -0.00201
O23 -0.00517 -0.00233 0.00058
O24 0.00286 0.00132 0.00038
O25 0.00087 0.00005 -0.00140
O26 0.00005 0.00067 0.00097
O27 -0.00149 0.00009 -0.00248
O28 -0.00096 0.00409 -0.00009
O29 0.00809 0.00197 -0.00975
O30 0.00408 0.00083 -0.00057
O31 0.00015 0.00039 -0.00047
O32 -0.00001 -0.00131 -0.00019
O33 -0.00001 0.00185 -0.00035
O34 0.02385 0.00634 -0.00168
O35 0.00284 0.01007 0.00005
O36 0.00361 0.00237 -0.00066
K1 -0.00086 0.00058 0.00014
K2 -0.00036 0.00068 -0.00062
K3 -0.00005 -0.00016 0.00053
K4 -0.00231 0.00035 -0.00064
K5 -0.00010 -0.00150 -0.00075
K6 -0.00028 -0.00089 0.00154
K7 0.00758 0.00627 0.00751
K8 0.00132 -0.00012 0.00140
Sb1 0.02208 0.03439 0.00957
Sb2 0.00222 -0.00025 -0.00142
Sb3 0.09580 0.05802 0.05940
Sb4 -0.00088 -0.00136 -0.00143
Sb5 -0.00934 -0.01237 -0.00772
Sb6 -0.00039 0.00174 -0.00050
Sb7 -0.00097 -0.00210 0.00134
Sb8 -0.00060 0.00281 0.00014
Sb9 -0.00199 0.00491 -0.00340
Sb10 -0.00004 -0.00124 0.00314
Sb11 -0.01014 -0.01803 0.00378
Sb12 0.00187 -0.00059 0.00057
Au1 -0.00019 0.00036 -0.00010
Au2 0.00045 0.00066 -0.00033
Tl1 0.00354 0.00428 0.00352
Tl2 -0.00036 -0.00030 0.00069

O12 moved by -0.00746 -0.01302 0.00000; energy -159992.145886
O1 -0.00188 -0.00166 0.00075
O2 0.00059 0.00033 -0.00069
O3 -0.00057 -0.00135 -0.00092
O4 0.00271 0.00385 0.00117
O5 -0.00354 -0.00269 -0.00403
O6 0.01156 -0.00005 -0.02806
O7 0.00033 -0.00065 -0.00033
O8 0.00037 -0.00005 -0.00072
O9 -0.00033 -0.00039 -0.00116
O10 -0.01786 -0.01822 -0.00590
O11 -0.00608 0.00788 -0.00257
O12 0.14922 0.10889 0.09762
O13 -0.00044 0.00061 -0.00064
O14 0.00016 -0.00002 -0.00012
O15 -0.00016 -0.00065 -0.00008
O16 0.00062 0.00362 0.00190
O17 -0.00001 -0.00044 0.00028
O18 -0.00048 -0.00119 0.00084
O19 0.00048 0.00010 -0.00107
O20 0.00000 -0.00008 -0.00066
O21 0.00016 0.00085 -0.00025
O22 0.00325 -0.00032 -0.00163
O23 0.00494 0.00116 -0.00187
O24 -0.00262 -0.00073 -0.00042
O25 -0.00105 0.00090 0.00033
O26 -0.00092 -0.00061 0.00198
O27 0.00179 -0.00100 0.00211
O28 -0.00204 -0.00483 -0.00010
O29 -0.00877 -0.00292 0.01077
O30 -0.00492 -0.00143 -0.00048
O31 -0.00049 -0.00035 0.00009
O32 -0.00062 -0.00077 -0.00022
O33 -0.00032 0.00034 0.00095
O34 -0.02406 -0.00567 0.00237
O35 -0.00097 -0.01156 0.00094
O36 -0.00259 -0.00063 -0.00354
K1 0.00114 -0.00070 -0.00051
K2 0.00052 -0.00037 0.00132
K3 -0.00039 0.00017 0.00033
K4 0.00156 -0.00072 0.00043
K5 -0.00045 0.00151 0.00050
K6 0.00047 0.00014 -0.00043
K7 -0.00805 -0.00538 -0.01031
K8 -0.00091 0.00029 -0.00227
Sb1 -0.02026 -0.03651 -0.01330
Sb2 0.00100 0.00049 0.00048
Sb3 -0.08874 -0.05752 -0.05301
Sb4 0.00116 0.00012 -0.00037
Sb5 0.00875 0.01435 0.00554
Sb6 -0.00028 -0.00066 0.00058
Sb7 0.00064 0.00041 0.00377
Sb8 -0.00078 -0.00032 0.00004
Sb9 -0.00055 -0.00534 0.00179
Sb10 0.00166 0.00034 0.00083
Sb11 0.01150 0.01832 -0.00262
Sb12 -0.00076 0.00165 0.00079
Au1 -0.00052 0.00043 0.00138
Au2 0.00013 -0.00024 0.00066
Tl1 -0.00324 -0.00296 -0.00194
Tl2 0.00094 0.00221 -0.00033

O12 moved by 0.00337 -0.00012 0.01462; energy -159992.145244
O1 -0.00192 -0.00097 0.00202
O2 -0.00105 -0.00051 0.00235
O3 -0.00078 0.00102 0.00335
O4 0.01244 -0.00738 0.00233
O5 0.00618 0.00468 0.00083
O6 -0.00382 0.03548 0.05567
O7 0.00001 -0.00048 0.00172
O8 0.00008 0.00087 0.00132
O9 -0.00036 -0.00145 0.00159
O10 0.00114 0.00225 -0.00656
O11 -0.00030 -0.00006 -0.00613
O12 -0.08718 -0.10274 -0.24363
O13 0.00119 -0.00052 0.00233
O14 -0.00015 -0.00006 0.00140
O15 -0.00023 -0.00100 0.00085
O16 -0.00487 0.00447 -0.00139
O17 -0.00042 -0.00211 -0.00297
O18 0.00003 0.00062 -0.00020
O19 -0.00023 0.00030 0.00248
O20 0.00017 -0.00042 0.00157
O21 -0.00022 0.00045 0.00118
O22 0.00171 -0.00102 -0.00536
O23 0.00456 -0.00733 -0.00806
O24 0.00132 0.00060 -0.00216
O25 -0.00127 0.00133 0.00225
O26 -0.00119 -0.00039 0.00420
O27 0.00226 -0.00062 0.00358
O28 -0.00090 0.00009 -0.00225
O29 -0.00913 -0.00424 -0.00197
O30 0.00160 -0.00106 -0.00383
O31 -0.00057 0.00001 0.00184
O32 0.00036 -0.00050 0.00205
O33 0.00030 0.00066 0.00293
O34 0.01316 0.00531 -0.00773
O35 0.00119 0.00170 -0.00274
O36 0.00181 0.00015 -0.00666
K1 -0.00036 -0.00018 -0.00135
K2 -0.00158 0.00041 -0.00403
K3 0.00029 -0.00013 -0.00098
K4 -0.00138 0.00046 0.00079
K5 -0.00014 -0.00284 -0.00227
K6 0.00022 -0.00033 -0.00099
K7 0.01046 0.00945 0.01484
K8 0.00072 0.00240 -0.00297
Sb1 -0.01945 0.02363 0.08034
Sb2 0.00203 -0.00043 -0.00480
Sb3 0.08289 0.03773 0.10399
Sb4 0.00053 0.00049 -0.00568
Sb5 -0.00342 -0.00437 0.00380
Sb6 -0.00019 0.00148 -0.00347
Sb7 -0.00113 -0.00170 0.00970
Sb8 0.00026 0.00085 -0.00358
Sb9 -0.00939 0.00820 0.01032
Sb10 0.00070 -0.00084 -0.00289
Sb11 0.00364 -0.00199 0.01374
Sb12 -0.00101 0.00003 -0.00319
Au1 -0.00040 0.00003 0.00162
Au2 0.00024 -0.00112 0.00092
Tl1 0.00068 0.00150 -0.00089
Tl2 0.00089 0.00017 0.00085

O12 moved by -0.00337 0.00012 -0.01462; energy -159992.145266
O1 -0.00239 -0.00138 0.00018
O2 0.00067 -0.00034 -0.00223
O3 -0.00023 -0.00092 -0.00250
O4 -0.01275 0.00633 -0.00186
O5 -0.00611 -0.00589 0.00015
O6 0.00369 -0.03408 -0.05374
O7 0.00074 -0.00102 -0.00221
O8 0.00017 -0.00018 -0.00229
O9 -0.00049 0.00015 -0.00338
O10 -0.00064 -0.00190 0.00555
O11 -0.00009 0.00130 0.00533
O12 0.08232 0.09955 0.23960
O13 -0.00059 0.00112 -0.00210
O14 -0.00012 -0.00061 -0.00118
O15 0.00028 -0.00064 -0.00104
O16 0.00527 -0.00270 0.00282
O17 0.00039 0.00148 0.00245
O18 -0.00031 0.00010 0.00212
O19 0.00029 -0.00057 -0.00364
O20 -0.00022 0.00004 -0.00306
O21 0.00065 0.00076 -0.00206
O22 0.00233 0.00178 0.00173
O23 -0.00470 0.00613 0.00679
O24 -0.00117 -0.00002 0.00211
O25 0.00110 -0.00039 -0.00332
O26 0.00032 0.00045 -0.00126
O27 -0.00196 -0.00030 -0.00392
O28 -0.00208 -0.00084 0.00200
O29 0.00857 0.00333 0.00275
O30 -0.00239 0.00047 0.00277
O31 0.00023 0.00003 -0.00223
O32 -0.00099 -0.00158 -0.00246
O33 -0.00061 0.00154 -0.00233
O34 -0.01293 -0.00466 0.00854
O35 0.00071 -0.00318 0.00374
O36 -0.00078 0.00163 0.00252
K1 0.00064 0.00007 0.00100
K2 0.00172 -0.00009 0.00471
K3 -0.00071 0.00013 0.00184
K4 0.00064 -0.00085 -0.00104
K5 -0.00042 0.00282 0.00202
K6 -0.00003 -0.00042 0.00212
K7 -0.01139 -0.00917 -0.01817
K8 -0.00029 -0.00221 0.00213
Sb1 0.01913 -0.02480 -0.08323
Sb2 0.00118 0.00068 0.00386
Sb3 -0.07480 -0.03538 -0.09857
Sb4 -0.00025 -0.00172 0.00389
Sb5 0.00298 0.00639 -0.00573
Sb6 -0.00046 -0.00040 0.00354
Sb7 0.00087 0.00003 -0.00452
Sb8 -0.00164 0.00164 0.00377
Sb9 0.00680 -0.00869 -0.01180
Sb10 0.00091 -0.00004 0.00687
Sb11 -0.00248 0.00219 -0.01252
Sb12 0.00211 0.00102 0.00453
Au1 -0.00030 0.00077 -0.00036
Au2 0.00034 0.00154 -0.00061
Tl1 -0.00042 -0.00025 0.00247
Tl2 -0.00031 0.00176 -0.00054

O13 moved by 0.01500 0.00000 0.00000; energy -159992.146110
O1 -0.00005 -0.00303 0.00137
O2 0.01028 0.00370 -0.00053
O3 0.01456 -0.01690 -0.00142
O4 -0.00018 -0.00046 -0.00015
O5 0.00023 -0.00062 0.00060
O6 -0.00020 0.00011 0.00053
O7 0.00450 0.00119 -0.00010
O8 0.00297 -0.00295 -0.00074
O9 0.00493 -0.00676 -0.01041
O10 0.00047 0.00006 -0.00004
O11 0.00033 0.00077 -0.00091
O12 0.00032 0.00096 0.00100
O13 -0.13937 0.05865 -0.06375
O14 -0.00269 -0.01051 0.00173
O15 0.02871 -0.00968 0.00775
O16 0.00016 0.00078 0.00113
O17 0.00002 -0.00040 -0.00021
O18 -0.00012 0.00040 0.00111
O19 -0.00476 -0.00093 -0.00113
O20 -0.00580 0.01059 0.02618
O21 0.00415 -0.00194 0.00523
O22 0.00207 0.00043 -0.00158
O23 -0.00030 -0.00047 -0.00049
O24 0.00036 -0.00010 0.00006
O25 0.00256 -0.00218 -0.00049
O26 -0.00346 0.00442 0.00248
O27 0.00029 0.00117 -0.00067
O28 -0.00163 -0.00022 0.00032
O29 -0.00025 -0.00051 0.00129
O30 -0.00030 -0.00025 -0.00032
O31 -0.00264 -0.00082 -0.00138
O32 0.00129 -0.00076 -0.00010
O33 -0.00011 0.00118 -0.00034
O34 -0.00054 0.00046 0.00127
O35 0.00081 -0.00126 0.00092
O36 0.00046 0.00094 -0.00215
K1 -0.00039 -0.00007 -0.00056
K2 0.00054 -0.00079 0.00172
K3 -0.00017 0.00114 0.00044
K4 0.00214 -0.00035 0.00085
K5 -0.00032 0.00009 -0.00028
K6 -0.00106 -0.00130 -0.00041
K7 -0.00025 0.00010 -0.00445
K8 0.00143 -0.00015 -0.00061
Sb1 0.00115 -0.00108 -0.00293
Sb2 -0.01709 -0.00016 0.00285
Sb3 -0.00021 -0.00013 0.00098
Sb4 0.04191 -0.00896 0.00614
Sb5 -0.00047 0.00110 -0.00151
Sb6 0.07173 -0.02504 0.03755
Sb7 0.00015 -0.00062 0.00223
Sb8 -0.01842 0.00225 -0.00750
Sb9 -0.00168 -0.00062 -0.00063
Sb10 -0.00107 -0.00089 0.00071
Sb11 0.00099 0.00027 -0.00037
Sb12 0.00491 0.00481 -0.00134
Au1 -0.00037 0.00022 0.00045
Au2 0.00041 0.00034 0.00080
Tl1 -0.00063 -0.00011 0.00057
Tl2 -0.00029 0.00491 -0.00076

O13 moved by -0.01500 0.00000 0.00000; energy -159992.146084
O1 -0.00426 0.00067 0.00083
O2 -0.01065 -0.00459 0.00065
O3 -0.01545 0.01669 0.00233
O4 -0.00032 -0.00049 0.00052
O5 -0.00014 -0.00059 0.00042
O6 0.00034 -0.00004 -0.00040
O7 -0.00376 -0.00272 -0.00042
O8 -0.00272 0.00362 -0.00024
O9 -0.00574 0.00538 0.00845
O10 0.00015 0.00035 -0.00089
O11 -0.00070 0.00045 0.00014
O12 -0.00063 -0.00021 -0.00062
O13 0.14333 -0.06217 0.06705
O14 0.00244 0.01003 -0.00151
O15 -0.02954 0.00822 -0.00801
O16 0.00025 0.00102 0.00035
O17 -0.00005 -0.00021 -0.00029
O18 -0.00015 0.00032 0.00083
O19 0.00487 0.00063 -0.00007
O20 0.00611 -0.01110 -0.02780
O21 -0.00362 0.00314 -0.00613
O22 0.00197 0.00035 -0.00206
O23 -0.00004 -0.00055 -0.00076
O24 -0.00022 0.00070 -0.00009
O25 -0.00278 0.00322 -0.00058
O26 0.00264 -0.00424 0.00051
O27 0.00002 -0.00206 0.00032
O28 -0.00136 -0.00054 -0.00054
O29 -0.00032 -0.00045 -0.00043
O30 -0.00052 -0.00035 -0.00075
O31 0.00230 0.00094 0.00105
O32 -0.00192 -0.00130 -0.00032
O33 -0.00020 0.00102 0.00095
O34 0.00071 0.00014 -0.00053
O35 0.00109 -0.00024 0.00006
O36 0.00057 0.00080 -0.00206
K1 0.00067 -0.00004 0.00020
K2 -0.00037 0.00110 -0.00103
K3 -0.00026 -0.00114 0.00041
K4 -0.00293 0.00001 -0.00099
K5 -0.00024 -0.00009 0.00002
K6 0.00123 0.00055 0.00152
K7 0.00012 0.00088 0.00229
K8 -0.00100 0.00033 -0.00027
Sb1 0.00037 -0.00085 -0.00045
Sb2 0.02031 0.00051 -0.00376
Sb3 0.00116 -0.00036 0.00123
Sb4 -0.04177 0.00831 -0.00744
Sb5 0.00000 0.00090 -0.00051
Sb6 -0.07556 0.02970 -0.04102
Sb7 -0.00034 -0.00115 0.00282
Sb8 0.01712 0.00016 0.00784
Sb9 -0.00092 0.00016 -0.00093
Sb10 0.00271 -0.00014 0.00320
Sb11 0.00030 0.00009 0.00157
Sb12 -0.00386 -0.00372 0.00274
Au1 -0.00033 0.00057 0.00083
Au2 0.00016 0.00011 -0.00044
Tl1 0.00088 0.00128 0.00109
Tl2 0.00089 -0.00300 0.00107

O13 moved by 0.00746 0.01302 0.00000; energy -159992.146000
O1 -0.00246 0.00138 0.00180
O2 0.00166 -0.00123 -0.00043
O3 -0.00947 0.00192 0.00233
O4 -0.00032 -0.00074 0.00029
O5 0.00014 -0.00054 0.00048
O6 -0.00001 -0.00026 -0.00020
O7 0.00064 -0.00077 -0.00094
O8 -0.00114 0.00428 -0.00059
O9 -0.00296 -0.00485 -0.00179
O10 0.00044 0.00019 -0.00020
O11 -0.00021 0.00012 -0.00010
O12 -0.00012 0.00045 -0.00009
O13 -0.01867 -0.16688 -0.08816
O14 -0.00770 0.02060 -0.00118
O15 0.00221 -0.00621 0.00106
O16 0.00012 0.00085 0.00076
O17 0.00003 -0.00004 -0.00045
O18 -0.00016 0.00067 0.00129
O19 -0.00224 0.00845 -0.00983
O20 0.00513 -0.00926 0.02454
O21 -0.00175 -0.00091 -0.00156
O22 0.00228 0.00053 -0.00190
O23 0.00002 -0.00046 -0.00041
O24 -0.00007 0.00064 0.00022
O25 -0.00033 0.00286 -0.00026
O26 0.00587 0.02453 0.00614
O27 0.00759 0.00549 -0.00017
O28 -0.00152 -0.00004 -0.00005
O29 -0.00015 -0.00067 0.00121
O30 -0.00031 -0.00057 -0.00089
O31 0.00008 0.00379 0.00360
O32 0.00058 0.00010 -0.00005
O33 0.00289 0.00344 0.00022
O34 0.00004 -0.00034 0.00106
O35 0.00057 -0.00046 0.00080
O36 0.00074 0.00042 -0.00395
K1 -0.00007 0.00010 -0.00015
K2 -0.00054 0.00094 0.00197
K3 0.00070 -0.00051 0.00062
K4 0.00114 0.00165 -0.00150
K5 -0.00046 -0.00057 0.00073
K6 -0.00120 -0.00105 -0.00017
K7 -0.00020 0.00241 -0.00166
K8 0.00081 -0.00007 -0.00144
Sb1 0.00074 -0.00032 -0.00217
Sb2 0.00644 0.00233 -0.00278
Sb3 0.00046 0.00010 0.00122
Sb4 0.00698 0.10287 0.05803
Sb5 -0.00014 0.00045 -0.00138
Sb6 0.01926 0.03501 0.01104
Sb7 -0.00005 -0.00146 0.00215
Sb8 -0.00182 -0.00034 -0.00089
Sb9 -0.00260 0.00025 -0.00025
Sb10 -0.00539 -0.01331 -0.00438
Sb11 0.00177 0.00063 0.00079
Sb12 -0.00822 -0.01548 0.00319
Au1 -0.00051 0.00032 0.00026
Au2 -0.00037 0.00153 0.00456
Tl1 -0.00110 -0.00056 0.00026
Tl2 0.00295 -0.00142 -0.00064

O13 moved by -0.00746 -0.01302 0.00000; energy -159992.145969
O1 -0.00186 -0.00372 0.00039
O2 -0.00201 0.00037 0.00056
O3 0.00868 -0.00190 -0.00145
O4 -0.00018 -0.00021 0.00007
O5 -0.00006 -0.00067 0.00055
O6 0.00016 0.00034 0.00034
O7 0.00012 -0.00073 0.00047
O8 0.00138 -0.00359 -0.00039
O9 0.00213 0.00361 -0.00004
O10 0.00018 0.00022 -0.00072
O11 -0.00016 0.00110 -0.00067
O12 -0.00020 0.00028 0.00048
O13 0.01702 0.17315 0.09283
O14 0.00723 -0.02102 0.00143
O15 -0.00201 0.00454 -0.00119
O16 0.00029 0.00095 0.00072
O17 -0.00006 -0.00057 -0.00005
O18 -0.00011 0.00005 0.00065
O19 0.00224 -0.00863 0.00850
O20 -0.00514 0.00928 -0.02618
O21 0.00225 0.00209 0.00076
O22 0.00176 0.00025 -0.00173
O23 -0.00036 -0.00056 -0.00083
O24 0.00020 -0.00005 -0.00026
O25 0.00021 -0.00200 -0.00082
O26 -0.00704 -0.02530 -0.00321
O27 -0.00732 -0.00639 -0.00019
O28 -0.00146 -0.00071 -0.00018
O29 -0.00042 -0.00029 -0.00035
O30 -0.00051 -0.00003 -0.00016
O31 -0.00039 -0.00364 -0.00398
O32 -0.00119 -0.00220 -0.00036
O33 -0.00323 -0.00125 0.00035
O34 0.00013 0.00095 -0.00033
O35 0.00133 -0.00103 0.00018
O36 0.00028 0.00134 -0.00022
K1 0.00035 -0.00021 -0.00022
K2 0.00070 -0.00061 -0.00128
K3 -0.00113 0.00052 0.00023
K4 -0.00187 -0.00202 0.00131
K5 -0.00010 0.00056 -0.00099
K6 0.00138 0.00029 0.00127
K7 -0.00004 -0.00139 -0.00058
K8 -0.00039 0.00024 0.00056
Sb1 0.00078 -0.00160 -0.00121
Sb2 -0.00322 -0.00215 0.00189
Sb3 0.00048 -0.00059 0.00099
Sb4 -0.00461 -0.10958 -0.06431
Sb5 -0.00034 0.00155 -0.00065
Sb6 -0.01968 -0.03406 -0.01071
Sb7 -0.00013 -0.00030 0.00290
Sb8 0.00031 0.00292 0.00101
Sb9 0.00002 -0.00072 -0.00132
Sb10 0.00697 0.01253 0.00849
Sb11 -0.00050 -0.00029 0.00040
Sb12 0.00942 0.01651 -0.00180
Au1 -0.00019 0.00047 0.00103
Au2 0.00096 -0.00113 -0.00430
Tl1 0.00134 0.00175 0.00138
Tl2 -0.00238 0.00335 0.00095

O13 moved by 0.00337 -0.00012 0.01462; energy -159992.145286
O1 -0.00153 -0.00150 -0.00093
O2 0.00293 0.00014 -0.00304
O3 0.00945 -0.00886 -0.00706
O4 -0.00085 -0.00073 0.00210
O5 0.00008 -0.00082 0.00188
O6 -0.00002 0.00023 0.00222
O7 0.00127 -0.00116 -0.00242
O8 0.00048 -0.00068 -0.00297
O9 -0.00794 0.00397 -0.00372
O10 0.00062 0.00027 0.00068
O11 -0.00105 0.00023 0.00115
O12 0.00059 0.00100 0.00245
O13 -0.09322 -0.04907 -0.23391
O14 -0.00210 0.00388 -0.00586
O15 0.00189 -0.00296 -0.00490
O16 0.00012 0.00078 0.00243
O17 -0.00004 -0.00038 0.00101
O18 -0.00009 0.00104 0.00266
O19 -0.00037 -0.01071 -0.00141
O20 0.02440 0.01891 0.05199
O21 0.00752 -0.00246 0.00009
O22 0.00189 0.00028 -0.00098
O23 -0.00015 -0.00013 0.00064
O24 -0.00001 0.00120 0.00140
O25 0.00079 -0.00042 -0.00262
O26 -0.00335 -0.00470 -0.00615
O27 -0.00039 0.00010 -0.00290
O28 -0.00174 -0.00020 0.00175
O29 0.00052 -0.00097 0.00396
O30 -0.00022 -0.00013 0.00147
O31 0.00045 0.00684 -0.00193
O32 0.00027 -0.00107 -0.00141
O33 -0.00114 0.00131 -0.00205
O34 0.00074 -0.00011 0.00425
O35 0.00098 -0.00171 0.00185
O36 0.00012 0.00094 0.00010
K1 -0.00031 0.00023 -0.00151
K2 0.00189 0.00097 -0.00141
K3 -0.00036 0.00014 -0.00041
K4 0.00146 -0.00082 -0.00057
K5 -0.00033 0.00024 -0.00161
K6 -0.00226 -0.00190 -0.00167
K7 -0.00250 0.00107 -0.00292
K8 0.00149 -0.00106 -0.00389
Sb1 -0.00017 -0.00133 -0.00667
Sb2 0.00060 -0.00232 0.01119
Sb3 0.00046 -0.00047 -0.00216
Sb4 0.01005 0.06467 0.10452
Sb5 -0.00008 0.00092 -0.00381
Sb6 0.05605 -0.02275 0.09345
Sb7 0.00016 -0.00125 -0.00032
Sb8 -0.00772 0.00172 0.00382
Sb9 -0.00021 -0.00041 -0.00395
Sb10 -0.00056 -0.00071 0.00851
Sb11 -0.00025 0.00123 -0.00428
Sb12 0.00200 0.00574 0.01048
Au1 -0.00010 0.00030 0.00116
Au2 0.00051 0.00066 0.00066
Tl1 -0.00103 0.00054 0.00058
Tl2 0.00035 0.00227 0.00096

O13 moved by -0.00337 0.00012 -0.01462; energy -159992.145243
O1 -0.00280 -0.00085 0.00312
O2 -0.00331 -0.00100 0.00317
O3 -0.01051 0.00900 0.00789
O4 0.00036 -0.00022 -0.00173
O5 0.00000 -0.00039 -0.00086
O6 0.00017 -0.00015 -0.00208
O7 -0.00054 -0.00034 0.00196
O8 -0.00025 0.00137 0.00202
O9 0.00710 -0.00527 0.00200
O10 0.00000 0.00014 -0.00162
O11 0.00067 0.00099 -0.00192
O12 -0.00089 -0.00025 -0.00206
O13 0.09863 0.05025 0.24069
O14 0.00182 -0.00457 0.00607
O15 -0.00171 0.00124 0.00481
O16 0.00028 0.00103 -0.00095
O17 0.00001 -0.00022 -0.00151
O18 -0.00019 -0.00033 -0.00072
O19 0.00044 0.01055 0.00023
O20 -0.02551 -0.02013 -0.05560
O21 -0.00710 0.00368 -0.00091
O22 0.00215 0.00050 -0.00267
O23 -0.00018 -0.00088 -0.00189
O24 0.00014 -0.00060 -0.00145
O25 -0.00096 0.00137 0.00156
O26 0.00252 0.00497 0.00913
O27 0.00071 -0.00100 0.00255
O28 -0.00124 -0.00057 -0.00198
O29 -0.00109 0.00001 -0.00312
O30 -0.00061 -0.00047 -0.00254
O31 -0.00077 -0.00682 0.00159
O32 -0.00090 -0.00102 0.00102
O33 0.00082 0.00087 0.00268
O34 -0.00057 0.00071 -0.00349
O35 0.00092 0.00019 -0.00088
O36 0.00089 0.00080 -0.00429
K1 0.00060 -0.00035 0.00114
K2 -0.00175 -0.00065 0.00207
K3 -0.00007 -0.00014 0.00124
K4 -0.00229 0.00051 0.00053
K5 -0.00022 -0.00025 0.00134
K6 0.00247 0.00116 0.00278
K7 0.00241 -0.00009 0.00084
K8 -0.00110 0.00126 0.00304
Sb1 0.00168 -0.00064 0.00329
Sb2 0.00275 0.00256 -0.01219
Sb3 0.00047 -0.00004 0.00438
Sb4 -0.00896 -0.06992 -0.10783
Sb5 -0.00039 0.00109 0.00180
Sb6 -0.06155 0.02779 -0.09671
Sb7 -0.00034 -0.00053 0.00538
Sb8 0.00631 0.00080 -0.00374
Sb9 -0.00237 -0.00004 0.00240
Sb10 0.00217 -0.00023 -0.00467
Sb11 0.00155 -0.00085 0.00549
Sb12 -0.00086 -0.00466 -0.00919
Au1 -0.00059 0.00049 0.00015
Au2 0.00009 -0.00018 -0.00029
Tl1 0.00126 0.00063 0.00111
Tl2 0.00023 -0.00036 -0.00058

O14 moved by 0.01500 0.00000 0.00000; energy -159992.145917
O1 -0.00458 0.00789 0.00007
O2 0.00227 0.00128 0.00001
O3 -0.00097 -0.00181 0.00249
O4 0.00000 -0.00051 -0.00023
O5 0.00028 -0.00043 0.00000
O6 0.00022 -0.00016 -0.00095
O7 0.00297 0.00227 0.00025
O8 -0.00485 0.00240 0.00026
O9 -0.00018 -0.00105 0.00008
O10 0.00193 0.00172 -0.00117
O11 0.00013 0.00104 -0.00071
O12 -0.00018 0.00004 0.00018
O13 -0.00229 -0.00676 -0.00133
O14 -0.16580 -0.06999 0.09274
O15 0.01465 0.01480 0.00334
O16 -0.00031 0.00083 0.00076
O17 -0.00019 -0.00028 -0.00032
O18 -0.00044 0.00024 0.00048
O19 -0.00353 -0.01055 -0.03043
O20 -0.00254 0.00024 0.00020
O21 0.00482 0.00599 0.00868
O22 0.00210 0.00033 -0.00112
O23 -0.00048 -0.00069 -0.00038
O24 -0.00113 0.00050 -0.00099
O25 0.00832 -0.00288 -0.00032
O26 0.00169 0.00190 0.00279
O27 0.02917 0.00780 -0.00778
O28 -0.00078 0.00023 -0.00158
O29 -0.00053 -0.00101 -0.00010
O30 -0.00025 -0.00019 -0.00069
O31 0.00128 0.00002 0.00001
O32 0.00383 -0.00310 -0.00047
O33 0.00373 0.00412 -0.00529
O34 -0.00019 -0.00025 0.00019
O35 0.00198 -0.00262 -0.00350
O36 0.00109 0.00090 -0.00205
K1 -0.00038 -0.00013 -0.00059
K2 -0.00135 0.00114 0.00161
K3 0.00037 0.00084 -0.00066
K4 0.00168 -0.00010 0.00096
K5 -0.00023 -0.00074 0.00152
K6 0.00009 -0.00144 0.00079
K7 0.00005 0.00179 -0.00146
K8 0.00027 0.00041 -0.00005
Sb1 0.00180 -0.00010 -0.00143
Sb2 0.00575 -0.00506 0.00092
Sb3 -0.00038 -0.00090 0.00215
Sb4 -0.00192 0.00120 0.00002
Sb5 -0.00021 -0.00067 0.00191
Sb6 0.04313 0.01166 -0.00618
Sb7 0.00144 -0.00018 0.00232
Sb8 -0.01826 0.00265 -0.00375
Sb9 -0.00221 -0.00079 -0.00048
Sb10 -0.01611 -0.00316 0.00886
Sb11 -0.00107 0.00128 0.00180
Sb12 0.09118 0.04010 -0.05464
Au1 -0.00065 0.00037 -0.00167
Au2 0.00066 -0.00013 -0.00114
Tl1 -0.00274 0.00081 -0.00207
Tl2 0.00785 -0.00110 -0.00187

O14 moved by -0.01500 0.00000 0.00000; energy -159992.145941
O1 0.00025 -0.01004 0.00214
O2 -0.00266 -0.00216 0.00012
O3 -0.00008 0.00196 -0.00162
O4 -0.00049 -0.00043 0.00059
O5 -0.00020 -0.00078 0.00103
O6 -0.00007 0.00024 0.00110
O7 -0.00223 -0.00378 -0.00075
O8 0.00502 -0.00174 -0.00128
O9 -0.00068 -0.00024 -0.00186
O10 -0.00130 -0.00131 0.00024
O11 -0.00050 0.00018 -0.00006
O12 -0.00014 0.00070 0.00021
O13 0.00283 0.00751 0.00163
O14 0.16169 0.06443 -0.08842
O15 -0.01471 -0.01680 -0.00351
O16 0.00071 0.00098 0.00072
O17 0.00017 -0.00032 -0.00017
O18 0.00017 0.00048 0.00146
O19 0.00320 0.01012 0.02908
O20 0.00249 -0.00055 -0.00161
O21 -0.00440 -0.00486 -0.00970
O22 0.00195 0.00046 -0.00250
O23 0.00014 -0.00034 -0.00086
O24 0.00127 0.00008 0.00095
O25 -0.00848 0.00380 -0.00073
O26 -0.00251 -0.00176 0.00018
O27 -0.02803 -0.00857 0.00736
O28 -0.00221 -0.00099 0.00136
O29 -0.00004 0.00005 0.00095
O30 -0.00058 -0.00041 -0.00037
O31 -0.00161 0.00005 -0.00039
O32 -0.00443 0.00098 0.00003
O33 -0.00415 -0.00196 0.00588
O34 0.00035 0.00086 0.00054
O35 -0.00008 0.00113 0.00451
O36 -0.00007 0.00085 -0.00214
K1 0.00066 0.00002 0.00022
K2 0.00152 -0.00082 -0.00094
K3 -0.00081 -0.00084 0.00151
K4 -0.00243 -0.00029 -0.00115
K5 -0.00032 0.00074 -0.00180
K6 0.00010 0.00069 0.00032
K7 -0.00028 -0.00076 -0.00078
K8 0.00014 -0.00023 -0.00082
Sb1 -0.00029 -0.00183 -0.00195
Sb2 -0.00246 0.00532 -0.00182
Sb3 0.00132 0.00040 0.00005
Sb4 0.00219 -0.00259 -0.00189
Sb5 -0.00027 0.00268 -0.00394
Sb6 -0.04373 -0.01029 0.00651
Sb7 -0.00162 -0.00157 0.00274
Sb8 0.01683 -0.00006 0.00396
Sb9 -0.00038 0.00032 -0.00109
Sb10 0.01765 0.00218 -0.00476
Sb11 0.00235 -0.00093 -0.00060
Sb12 -0.08603 -0.03453 0.05156
Au1 -0.00005 0.00042 0.00294
Au2 -0.00007 0.00056 0.00146
Tl1 0.00297 0.00038 0.00369
Tl2 -0.00756 0.00323 0.00248

O14 moved by 0.00746 0.01302 0.00000; energy -159992.145190
O1 0.00049 0.02444 -0.00130
O2 0.00315 0.00421 -0.00011
O3 -0.00783 0.00398 0.00185
O4 -0.00024 -0.00012 0.00032
O5 0.00034 -0.00086 0.00102
O6 -0.00006 -0.00017 0.00032
O7 0.00466 0.00618 0.00052
O8 -0.00191 0.01077 -0.00929
O9 -0.00406 0.00162 0.00040
O10 0.00076 -0.00001 0.00057
O11 0.00057 0.00142 -0.00078
O12 -0.00047 0.00007 0.00050
O13 -0.00976 0.02254 0.00543
O14 -0.14295 -0.22020 0.02013
O15 0.02714 0.01762 0.00602
O16 -0.00003 0.00037 0.00142
O17 0.00019 -0.00055 0.00045
O18 -0.00040 0.00025 0.00119
O19 -0.01168 -0.02042 0.00071
O20 -0.00262 0.00550 0.00581
O21 0.00879 0.00213 0.00907
O22 0.00251 0.00021 0.00079
O23 -0.00041 -0.00128 -0.00009
O24 -0.00017 -0.00036 -0.00018
O25 0.00700 -0.00470 -0.00204
O26 0.00251 0.00503 0.00107
O27 0.02373 0.00197 -0.00703
O28 -0.00137 -0.00007 -0.00018
O29 -0.00038 -0.00037 0.00059
O30 -0.00012 0.00011 -0.00037
O31 0.00044 0.00128 -0.00019
O32 0.00358 -0.00320 -0.00127
O33 0.00473 0.00217 -0.00590
O34 -0.00047 0.00050 -0.00031
O35 0.00108 -0.00056 0.00011
O36 0.00112 0.00114 -0.00201
K1 -0.00051 -0.00019 -0.00126
K2 0.00027 0.00048 0.00005
K3 0.00076 0.00187 0.00013
K4 0.00037 0.00052 0.00380
K5 -0.00051 0.00061 0.00056
K6 -0.00081 -0.00201 0.00024
K7 0.00125 0.00022 -0.00020
K8 0.00053 -0.00016 -0.00097
Sb1 0.00170 0.00002 -0.00218
Sb2 0.01379 -0.01938 0.00329
Sb3 0.00019 0.00017 0.00078
Sb4 0.00494 -0.01538 -0.00682
Sb5 -0.00054 0.00065 -0.00132
Sb6 0.03048 0.08224 0.02957
Sb7 0.00087 0.00131 0.00102
Sb8 -0.02688 0.00502 -0.00652
Sb9 -0.00288 -0.00215 -0.00182
Sb10 -0.01348 -0.00375 0.00801
Sb11 0.00012 -0.00081 0.00053
Sb12 0.08249 0.08319 -0.04993
Au1 -0.00093 0.00111 -0.00481
Au2 -0.00012 -0.00003 0.00064
Tl1 -0.00112 0.00123 -0.00087
Tl2 0.00221 0.00462 0.00081

O14 moved by -0.00746 -0.01302 0.00000; energy -159992.145204
O1 -0.00459 -0.02595 0.00352
O2 -0.00359 -0.00504 0.00024
O3 0.00676 -0.00389 -0.00095
O4 -0.00026 -0.00082 0.00004
O5 -0.00027 -0.00035 0.00000
O6 0.00021 0.00025 -0.00017
O7 -0.00392 -0.00767 -0.00106
O8 0.00206 -0.01000 0.00809
O9 0.00320 -0.00291 -0.00220
O10 -0.00013 0.00045 -0.00152
O11 -0.00095 -0.00019 0.00002
O12 0.00015 0.00068 -0.00011
O13 0.01062 -0.02220 -0.00516
O14 0.13653 0.22224 -0.00820
O15 -0.02777 -0.01994 -0.00625
O16 0.00043 0.00143 0.00006
O17 -0.00021 -0.00006 -0.00094
O18 0.00012 0.00047 0.00074
O19 0.01147 0.02024 -0.00137
O20 0.00257 -0.00579 -0.00727
O21 -0.00842 -0.00087 -0.01012
O22 0.00154 0.00057 -0.00439
O23 0.00007 0.00025 -0.00116
O24 0.00029 0.00096 0.00013
O25 -0.00717 0.00570 0.00098
O26 -0.00339 -0.00497 0.00192
O27 -0.02303 -0.00300 0.00672
O28 -0.00161 -0.00069 -0.00007
O29 -0.00018 -0.00059 0.00026
O30 -0.00069 -0.00071 -0.00069
O31 -0.00078 -0.00123 -0.00019
O32 -0.00421 0.00112 0.00085
O33 -0.00513 -0.00003 0.00653
O34 0.00065 0.00010 0.00105
O35 0.00084 -0.00097 0.00082
O36 -0.00008 0.00060 -0.00218
K1 0.00079 0.00007 0.00090
K2 -0.00009 -0.00019 0.00062
K3 -0.00120 -0.00186 0.00071
K4 -0.00115 -0.00097 -0.00398
K5 -0.00005 -0.00059 -0.00083
K6 0.00100 0.00126 0.00088
K7 -0.00148 0.00082 -0.00206
K8 -0.00011 0.00033 0.00011
Sb1 -0.00019 -0.00196 -0.00120
Sb2 -0.01040 0.01954 -0.00413
Sb3 0.00077 -0.00069 0.00142
Sb4 -0.00463 0.01416 0.00505
Sb5 0.00008 0.00134 -0.00066
Sb6 -0.03198 -0.08866 -0.03512
Sb7 -0.00103 -0.00304 0.00403
Sb8 0.02560 -0.00263 0.00681
Sb9 0.00028 0.00169 0.00024
Sb10 0.01508 0.00281 -0.00400
Sb11 0.00112 0.00119 0.00068
Sb12 -0.07425 -0.07721 0.04490
Au1 0.00023 -0.00029 0.00598
Au2 0.00070 0.00047 -0.00033
Tl1 0.00134 -0.00005 0.00250
Tl2 -0.00158 -0.00273 -0.00051

O14 moved by 0.00337 -0.00012 0.01462; energy -159992.145825
O1 -0.00195 0.00671 -0.00562
O2 0.00037 0.00028 -0.00180
O3 0.00112 0.00110 -0.00356
O4 -0.00069 -0.00021 0.00197
O5 0.00000 -0.00118 0.00252
O6 -0.00005 0.00048 0.00264
O7 0.00143 -0.00042 -0.00225
O8 -0.00187 -0.01124 -0.00067
O9 0.00044 -0.00019 -0.00329
O10 -0.00026 -0.00087 0.00156
O11 -0.00091 0.00049 0.00115
O12 -0.00017 0.00055 0.00147
O13 0.00140 -0.00385 -0.00659
O14 0.05085 -0.04653 -0.19395
O15 -0.00204 -0.00193 -0.00644
O16 0.00028 0.00064 0.00293
O17 0.00047 -0.00066 0.00163
O18 0.00021 0.00062 0.00282
O19 -0.02911 0.01267 0.04191
O20 -0.00193 0.00715 -0.00125
O21 0.01049 0.00804 0.00134
O22 0.00244 0.00054 -0.00014
O23 0.00024 -0.00081 0.00116
O24 -0.00011 0.00075 0.00174
O25 0.00176 -0.00225 -0.00418
O26 -0.00008 0.00038 -0.00146
O27 0.00903 0.00080 -0.00822
O28 -0.00229 -0.00081 0.00193
O29 0.00009 -0.00005 0.00221
O30 -0.00045 -0.00006 0.00096
O31 -0.00004 0.00012 -0.00172
O32 0.00085 -0.00257 -0.00262
O33 -0.00591 -0.00106 -0.00154
O34 0.00066 0.00025 0.00181
O35 0.00034 0.00038 0.00381
O36 0.00039 0.00105 -0.00096
K1 -0.00019 -0.00019 -0.00199
K2 0.00202 -0.00086 -0.00155
K3 -0.00200 0.00134 -0.00215
K4 0.00097 0.00137 -0.00101
K5 0.00022 0.00136 -0.00342
K6 0.00035 -0.00072 -0.00052
K7 -0.00044 0.00013 -0.00071
K8 0.00010 -0.00039 -0.00169
Sb1 -0.00023 -0.00125 -0.00531
Sb2 0.00167 0.00332 0.01070
Sb3 0.00157 0.00000 -0.00239
Sb4 0.00110 -0.00415 0.00545
Sb5 0.00021 0.00176 -0.00530
Sb6 0.00492 0.04455 0.08089
Sb7 -0.00099 -0.00063 -0.00149
Sb8 -0.00934 0.00014 0.00943
Sb9 -0.00133 -0.00042 -0.00423
Sb10 0.00083 0.00004 0.00939
Sb11 0.00130 -0.00047 -0.00266
Sb12 -0.03347 -0.01723 0.08216
Au1 -0.00035 0.00043 0.00083
Au2 -0.00035 0.00036 0.00107
Tl1 -0.00041 0.00104 0.00064
Tl2 -0.00113 0.00217 0.00455

O14 moved by -0.00337 0.00012 -0.01462; energy -159992.145809
O1 -0.00237 -0.00910 0.00777
O2 -0.00074 -0.00115 0.00194
O3 -0.00212 -0.00098 0.00443
O4 0.00019 -0.00074 -0.00161
O5 0.00008 -0.00003 -0.00150
O6 0.00019 -0.00040 -0.00251
O7 -0.00069 -0.00110 0.00178
O8 0.00216 0.01201 -0.00032
O9 -0.00128 -0.00112 0.00153
O10 0.00087 0.00127 -0.00250
O11 0.00054 0.00073 -0.00192
O12 -0.00015 0.00019 -0.00110
O13 -0.00078 0.00458 0.00689
O14 -0.05325 0.04945 0.19752
O15 0.00211 0.00030 0.00626
O16 0.00012 0.00116 -0.00145
O17 -0.00050 0.00006 -0.00213
O18 -0.00049 0.00010 -0.00088
O19 0.03021 -0.01339 -0.04430
O20 0.00188 -0.00751 -0.00018
O21 -0.01022 -0.00698 -0.00231
O22 0.00161 0.00025 -0.00350
O23 -0.00056 -0.00021 -0.00240
O24 0.00023 -0.00015 -0.00178
O25 -0.00195 0.00319 0.00311
O26 -0.00080 -0.00032 0.00441
O27 -0.00889 -0.00179 0.00792
O28 -0.00069 0.00005 -0.00216
O29 -0.00066 -0.00091 -0.00136
O30 -0.00038 -0.00054 -0.00202
O31 -0.00030 -0.00008 0.00135
O32 -0.00148 0.00050 0.00223
O33 0.00556 0.00326 0.00220
O34 -0.00048 0.00035 -0.00108
O35 0.00157 -0.00187 -0.00282
O36 0.00062 0.00069 -0.00324
K1 0.00047 0.00007 0.00161
K2 -0.00187 0.00118 0.00222
K3 0.00158 -0.00135 0.00299
K4 -0.00173 -0.00183 0.00092
K5 -0.00077 -0.00138 0.00316
K6 -0.00016 -0.00003 0.00162
K7 0.00019 0.00090 -0.00152
K8 0.00032 0.00057 0.00082
Sb1 0.00175 -0.00068 0.00194
Sb2 0.00153 -0.00301 -0.01171
Sb3 -0.00062 -0.00049 0.00461
Sb4 -0.00083 0.00284 -0.00734
Sb5 -0.00067 0.00024 0.00327
Sb6 -0.00596 -0.04763 -0.08258
Sb7 0.00081 -0.00115 0.00654
Sb8 0.00795 0.00239 -0.00935
Sb9 -0.00125 -0.00003 0.00267
Sb10 0.00088 -0.00091 -0.00553
Sb11 -0.00002 0.00082 0.00386
Sb12 0.03633 0.01942 -0.08112
Au1 -0.00034 0.00034 0.00049
Au2 0.00094 0.00008 -0.00072
Tl1 0.00066 0.00014 0.00106
Tl2 0.00167 -0.00025 -0.00422

O15 moved by 0.01500 0.00000 0.00000; energy -159992.145032
O1 -0.00219 0.00682 0.00070
O2 0.02542 0.01254 0.00557
O3 0.00646 -0.00002 0.00022
O4 -0.00002 -0.00045 0.00023
O5 0.00014 -0.00068 0.00069
O6 0.00021 0.00006 -0.00026
O7 0.00603 0.00568 0.00934
O8 0.00039 0.00496 -0.00156
O9 0.00809 -0.00061 -0.00096
O10 0.00000 -0.00003 -0.00057
O11 -0.00099 0.00057 -0.00045
O12 0.00017 0.00039 -0.00014
O13 0.02985 -0.01409 -0.00486
O14 0.01458 0.02308 -0.00520
O15 -0.28331 -0.00218 -0.00536
O16 0.00011 0.00103 0.00076
O17 -0.00010 -0.00028 -0.00037
O18 -0.00005 0.00023 0.00112
O19 0.00307 0.00446 -0.00635
O20 0.00548 -0.00677 -0.01032
O21 -0.02345 -0.00037 0.00128
O22 0.00194 0.00043 -0.00226
O23 0.00059 -0.00023 -0.00112
O24 -0.00002 0.00103 0.00031
O25 0.01389 -0.02009 0.00433
O26 -0.00054 -0.00801 0.00153
O27 0.00628 -0.00040 -0.00033
O28 -0.00151 -0.00051 -0.00008
O29 -0.00037 -0.00050 0.00047
O30 -0.00072 -0.00015 -0.00002
O31 0.00014 -0.00468 0.00064
O32 0.00300 -0.00583 0.00581
O33 0.00088 0.00112 0.00023
O34 0.00086 0.00002 0.00120
O35 0.00107 -0.00088 0.00060
O36 0.00022 0.00085 -0.00159
K1 0.00049 0.00039 -0.00140
K2 -0.00176 0.00015 0.00033
K3 0.00012 0.00016 0.00034
K4 0.00444 0.00040 0.00136
K5 -0.00029 -0.00031 0.00005
K6 0.00218 -0.00041 0.00047
K7 -0.00282 0.00049 -0.00067
K8 -0.00027 0.00052 0.00036
Sb1 0.00017 -0.00185 -0.00169
Sb2 -0.00956 -0.02253 -0.00610
Sb3 0.00037 -0.00028 0.00152
Sb4 -0.01099 0.02228 0.00579
Sb5 0.00017 0.00143 -0.00128
Sb6 0.10860 0.02332 -0.04967
Sb7 -0.00070 -0.00119 0.00253
Sb8 0.11050 -0.02187 0.04786
Sb9 -0.00074 -0.00020 -0.00102
Sb10 -0.00923 0.01060 -0.00295
Sb11 0.00096 0.00076 0.00001
Sb12 -0.00973 -0.01107 0.00674
Au1 -0.00051 -0.00007 0.00124
Au2 0.00039 0.00042 -0.00050
Tl1 -0.00166 0.00151 0.00316
Tl2 0.00426 0.00087 0.00027

O15 moved by -0.01500 0.00000 0.00000; energy -159992.145027
O1 -0.00210 -0.00918 0.00150
O2 -0.02656 -0.01367 -0.00549
O3 -0.00748 0.00004 0.00068
O4 -0.00048 -0.00049 0.00013
O5 -0.00005 -0.00053 0.00033
O6 -0.00007 0.00002 0.00040
O7 -0.00526 -0.00728 -0.01003
O8 -0.00014 -0.00430 0.00057
O9 -0.00894 -0.00071 -0.00088
O10 0.00062 0.00044 -0.00036
O11 0.00062 0.00065 -0.00033
O12 -0.00049 0.00035 0.00053
O13 -0.02840 0.01442 0.00508
O14 -0.01479 -0.02336 0.00544
O15 0.28423 -0.00628 0.01810
O16 0.00029 0.00077 0.00074
O17 0.00007 -0.00033 -0.00012
O18 -0.00022 0.00049 0.00082
O19 -0.00310 -0.00479 0.00521
O20 -0.00555 0.00633 0.00868
O21 0.02396 0.00129 -0.00157
O22 0.00210 0.00036 -0.00137
O23 -0.00093 -0.00080 -0.00011
O24 0.00016 -0.00043 -0.00035
O25 -0.01414 0.02144 -0.00537
O26 -0.00037 0.00806 0.00145
O27 -0.00598 -0.00051 -0.00003
O28 -0.00148 -0.00025 -0.00015
O29 -0.00021 -0.00045 0.00038
O30 -0.00010 -0.00044 -0.00104
O31 -0.00048 0.00471 -0.00103
O32 -0.00353 0.00370 -0.00620
O33 -0.00120 0.00107 0.00038
O34 -0.00070 0.00059 -0.00045
O35 0.00083 -0.00062 0.00038
O36 0.00080 0.00090 -0.00259
K1 -0.00023 -0.00052 0.00101
K2 0.00191 0.00016 0.00037
K3 -0.00055 -0.00011 0.00048
K4 -0.00511 -0.00076 -0.00141
K5 -0.00026 0.00031 -0.00031
K6 -0.00199 -0.00036 0.00062
K7 0.00259 0.00056 -0.00161
K8 0.00069 -0.00033 -0.00122
Sb1 0.00136 -0.00010 -0.00171
Sb2 0.01276 0.02293 0.00527
Sb3 0.00056 -0.00021 0.00069
Sb4 0.01132 -0.02339 -0.00749
Sb5 -0.00065 0.00058 -0.00074
Sb6 -0.10166 -0.01900 0.04319
Sb7 0.00052 -0.00057 0.00251
Sb8 -0.12059 0.02798 -0.05463
Sb9 -0.00185 -0.00027 -0.00054
Sb10 0.01086 -0.01148 0.00696
Sb11 0.00032 -0.00041 0.00119
Sb12 0.01084 0.01217 -0.00535
Au1 -0.00019 0.00086 0.00003
Au2 0.00020 0.00002 0.00082
Tl1 0.00191 -0.00034 -0.00153
Tl2 -0.00369 0.00109 0.00005

O15 moved by 0.00746 0.01302 0.00000; energy -159992.146025
O1 -0.00113 0.00760 0.00091
O2 0.01950 0.00525 0.00314
O3 0.00289 0.00193 -0.00055
O4 -0.00010 -0.00058 0.00018
O5 -0.00004 -0.00070 0.00049
O6 0.00025 -0.00012 -0.00023
O7 0.00876 0.00158 0.01004
O8 0.00034 0.00515 -0.00114
O9 0.00377 0.00038 -0.00083
O10 0.00010 -0.00004 -0.00039
O11 -0.00050 0.00034 -0.00071
O12 0.00006 0.00017 -0.00015
O13 0.00709 -0.00778 -0.00244
O14 0.02119 0.02251 -0.00663
O15 -0.14209 -0.09241 0.07638
O16 0.00026 0.00098 0.00022
O17 0.00004 0.00004 -0.00056
O18 -0.00017 0.00054 0.00097
O19 0.00348 0.00169 -0.00525
O20 -0.00301 -0.00419 0.00000
O21 -0.01234 -0.00099 -0.02555
O22 0.00207 0.00066 -0.00239
O23 0.00013 -0.00027 -0.00086
O24 0.00018 0.00066 0.00028
O25 -0.00531 -0.00090 -0.00189
O26 -0.00166 0.00071 0.00187
O27 0.00359 0.00059 -0.00061
O28 -0.00165 -0.00030 0.00008
O29 -0.00031 -0.00069 0.00055
O30 -0.00060 -0.00039 -0.00037
O31 -0.00014 0.00016 0.00026
O32 -0.00059 -0.00390 0.00111
O33 0.00039 0.00256 0.00001
O34 0.00048 -0.00002 0.00066
O35 0.00067 -0.00038 0.00096
O36 0.00025 0.00081 -0.00235
K1 0.00092 0.00088 -0.00029
K2 -0.00082 0.00076 0.00018
K3 0.00000 -0.00139 0.00120
K4 0.00264 0.00175 0.00197
K5 -0.00049 -0.00046 0.00010
K6 0.00113 -0.00059 -0.00104
K7 -0.00155 0.00023 -0.00024
K8 0.00010 0.00008 -0.00046
Sb1 0.00015 -0.00082 -0.00124
Sb2 -0.00809 -0.01718 -0.00332
Sb3 0.00029 0.00043 0.00156
Sb4 -0.00088 0.00480 0.00220
Sb5 0.00016 0.00105 -0.00142
Sb6 0.08077 0.05510 -0.05495
Sb7 -0.00059 -0.00191 0.00301
Sb8 0.02709 0.03265 -0.00520
Sb9 -0.00120 -0.00034 -0.00043
Sb10 -0.00019 -0.00171 0.00338
Sb11 0.00148 0.00041 0.00048
Sb12 -0.00900 -0.01240 0.00819
Au1 -0.00056 -0.00028 0.00178
Au2 0.00066 -0.00001 0.00088
Tl1 -0.00027 0.00104 0.00109
Tl2 0.00239 -0.00267 -0.00264

O15 moved by -0.00746 -0.01302 0.00000; energy -159992.146064
O1 -0.00321 -0.00992 0.00128
O2 -0.02020 -0.00608 -0.00298
O3 -0.00392 -0.00182 0.00143
O4 -0.00040 -0.00036 0.00018
O5 0.00013 -0.00051 0.00054
O6 -0.00011 0.00019 0.00036
O7 -0.00812 -0.00309 -0.01072
O8 -0.00011 -0.00444 0.00013
O9 -0.00463 -0.00167 -0.00096
O10 0.00052 0.00044 -0.00054
O11 0.00013 0.00088 -0.00006
O12 -0.00038 0.00057 0.00054
O13 -0.00633 0.00824 0.00268
O14 -0.02084 -0.02243 0.00677
O15 0.13643 0.08997 -0.07288
O16 0.00014 0.00082 0.00127
O17 -0.00007 -0.00065 0.00007
O18 -0.00010 0.00018 0.00098
O19 -0.00350 -0.00204 0.00407
O20 0.00291 0.00378 -0.00151
O21 0.01249 0.00195 0.02459
O22 0.00197 0.00013 -0.00124
O23 -0.00046 -0.00075 -0.00038
O24 -0.00005 -0.00007 -0.00032
O25 0.00522 0.00174 0.00086
O26 0.00080 -0.00068 0.00109
O27 -0.00318 -0.00150 0.00025
O28 -0.00134 -0.00046 -0.00031
O29 -0.00026 -0.00027 0.00031
O30 -0.00022 -0.00021 -0.00069
O31 -0.00020 -0.00013 -0.00063
O32 0.00003 0.00178 -0.00147
O33 -0.00070 -0.00037 0.00059
O34 -0.00031 0.00063 0.00008
O35 0.00123 -0.00112 0.00003
O36 0.00077 0.00094 -0.00185
K1 -0.00065 -0.00100 -0.00010
K2 0.00097 -0.00044 0.00050
K3 -0.00043 0.00142 -0.00036
K4 -0.00333 -0.00214 -0.00210
K5 -0.00006 0.00046 -0.00036
K6 -0.00095 -0.00016 0.00215
K7 0.00131 0.00081 -0.00201
K8 0.00032 0.00011 -0.00040
Sb1 0.00138 -0.00112 -0.00213
Sb2 0.01140 0.01738 0.00240
Sb3 0.00065 -0.00093 0.00066
Sb4 0.00120 -0.00601 -0.00396
Sb5 -0.00063 0.00096 -0.00060
Sb6 -0.07635 -0.05326 0.05100
Sb7 0.00041 0.00016 0.00203
Sb8 -0.02799 -0.03024 0.00581
Sb9 -0.00139 -0.00012 -0.00113
Sb10 0.00167 0.00087 0.00055
Sb11 -0.00019 -0.00006 0.00072
Sb12 0.00999 0.01343 -0.00668
Au1 -0.00014 0.00109 -0.00053
Au2 -0.00009 0.00045 -0.00055
Tl1 0.00050 0.00014 0.00058
Tl2 -0.00175 0.00457 0.00295

O15 moved by 0.00337 -0.00012 0.01462; energy -159992.145272
O1 -0.00259 0.00081 -0.00178
O2 -0.00118 -0.00037 -0.00518
O3 0.00113 0.00051 -0.00220
O4 -0.00071 -0.00068 0.00216
O5 0.00052 -0.00077 0.00220
O6 -0.00025 0.00028 0.00134
O7 0.01085 0.00521 0.00116
O8 -0.00042 0.00219 -0.00303
O9 0.00143 -0.00020 -0.00345
O10 0.00006 0.00044 0.00070
O11 -0.00127 -0.00015 0.00241
O12 -0.00047 0.00057 0.00115
O13 0.01458 -0.00602 -0.00767
O14 0.00627 0.00967 -0.00812
O15 -0.07249 0.08849 -0.23930
O16 -0.00020 0.00064 0.00338
O17 -0.00006 -0.00078 0.00114
O18 0.00027 0.00056 0.00289
O19 -0.00467 -0.00359 -0.00289
O20 -0.00786 0.00290 -0.00381
O21 -0.00354 -0.03027 0.04861
O22 0.00201 -0.00006 -0.00099
O23 -0.00011 -0.00052 0.00070
O24 0.00009 0.00152 0.00187
O25 0.00014 -0.00018 -0.00635
O26 0.00003 -0.00181 -0.00148
O27 0.00151 -0.00074 -0.00208
O28 -0.00168 -0.00035 0.00118
O29 -0.00011 -0.00037 0.00253
O30 -0.00020 0.00010 0.00142
O31 0.00049 -0.00014 -0.00231
O32 0.00579 -0.00631 0.00030
O33 0.00006 0.00088 -0.00092
O34 0.00156 -0.00031 0.00273
O35 0.00089 -0.00069 0.00173
O36 0.00064 0.00082 -0.00067
K1 -0.00133 -0.00038 -0.00389
K2 -0.00039 0.00027 -0.00048
K3 -0.00022 0.00268 -0.00138
K4 0.00290 0.00098 0.00459
K5 0.00017 0.00010 -0.00115
K6 0.00060 -0.00235 -0.00136
K7 -0.00070 0.00055 -0.00087
K8 0.00032 0.00012 -0.00157
Sb1 0.00086 -0.00189 -0.00521
Sb2 -0.00466 -0.00710 0.00848
Sb3 0.00180 -0.00113 -0.00247
Sb4 0.00112 0.00239 0.01087
Sb5 -0.00015 0.00075 -0.00397
Sb6 -0.02993 -0.02627 0.08966
Sb7 -0.00082 -0.00030 -0.00101
Sb8 0.08245 -0.03618 0.11011
Sb9 -0.00125 0.00123 -0.00435
Sb10 -0.00208 0.00464 0.00699
Sb11 0.00025 0.00040 -0.00264
Sb12 -0.00108 0.00035 0.00809
Au1 -0.00003 0.00090 0.00112
Au2 -0.00024 0.00081 0.00028
Tl1 0.00063 0.00067 0.00140
Tl2 0.00126 -0.00249 0.00136

O15 moved by -0.00337 0.00012 -0.01462; energy -159992.145243
O1 -0.00173 -0.00318 0.00397
O2 0.00077 -0.00051 0.00535
O3 -0.00216 -0.00038 0.00308
O4 0.00021 -0.00027 -0.00179
O5 -0.00044 -0.00043 -0.00118
O6 0.00040 -0.00020 -0.00121
O7 -0.01028 -0.00682 -0.00175
O8 0.00067 -0.00153 0.00209
O9 -0.00231 -0.00109 0.00168
O10 0.00055 -0.00003 -0.00164
O11 0.00089 0.00136 -0.00317
O12 0.00015 0.00017 -0.00077
O13 -0.01398 0.00663 0.00786
O14 -0.00673 -0.01050 0.00835
O15 0.07778 -0.09487 0.24441
O16 0.00061 0.00117 -0.00191
O17 0.00003 0.00018 -0.00165
O18 -0.00055 0.00017 -0.00095
O19 0.00474 0.00330 0.00179
O20 0.00780 -0.00324 0.00241
O21 0.00426 0.03273 -0.05121
O22 0.00203 0.00085 -0.00266
O23 -0.00022 -0.00050 -0.00196
O24 0.00004 -0.00091 -0.00191
O25 -0.00021 0.00110 0.00535
O26 -0.00090 0.00187 0.00442
O27 -0.00122 -0.00018 0.00173
O28 -0.00131 -0.00041 -0.00141
O29 -0.00046 -0.00059 -0.00167
O30 -0.00062 -0.00071 -0.00248
O31 -0.00084 0.00020 0.00195
O32 -0.00641 0.00423 -0.00067
O33 -0.00038 0.00131 0.00154
O34 -0.00138 0.00091 -0.00198
O35 0.00101 -0.00081 -0.00075
O36 0.00038 0.00093 -0.00353
K1 0.00163 0.00027 0.00353
K2 0.00055 0.00004 0.00115
K3 -0.00020 -0.00269 0.00221
K4 -0.00320 -0.00123 -0.00410
K5 -0.00073 -0.00011 0.00089
K6 -0.00042 0.00161 0.00246
K7 0.00046 0.00049 -0.00135
K8 0.00010 0.00005 0.00069
Sb1 0.00064 -0.00005 0.00184
Sb2 0.00793 0.00735 -0.00953
Sb3 -0.00084 0.00063 0.00468
Sb4 -0.00076 -0.00375 -0.01272
Sb5 -0.00031 0.00125 0.00195
Sb6 0.03118 0.02808 -0.08999
Sb7 0.00063 -0.00148 0.00608
Sb8 -0.09155 0.04161 -0.11380
Sb9 -0.00133 -0.00167 0.00279
Sb10 0.00367 -0.00553 -0.00311
Sb11 0.00103 -0.00003 0.00385
Sb12 0.00226 0.00079 -0.00687
Au1 -0.00067 -0.00010 0.00019
Au2 0.00080 -0.00035 0.00007
Tl1 -0.00038 0.00050 0.00030
Tl2 -0.00068 0.00439 -0.00096

O16 moved by 0.01500 0.00000 0.00000; energy -159992.145927
O1 -0.00226 -0.00095 0.00082
O2 0.00004 -0.00059 -0.00067
O3 -0.00063 -0.00038 0.00050
O4 0.00282 -0.00273 0.00001
O5 0.00999 0.00303 0.00136
O6 0.02935 -0.00917 -0.00806
O7 0.00068 0.00017 -0.00179
O8 -0.00056 0.00068 -0.00052
O9 -0.00023 -0.00093 -0.00086
O10 0.00452 0.00231 -0.00039
O11 0.00144 0.00078 -0.00061
O12 0.00289 -0.00184 -0.00576
O13 0.00026 0.00022 0.00005
O14 -0.00065 -0.00030 0.00031
O15 -0.00007 -0.00070 -0.00049
O16 -0.16465 0.07195 0.08893
O17 -0.00398 0.00550 -0.00201
O18 0.01572 -0.01753 0.00522
O19 -0.00023 -0.00009 0.00054
O20 -0.00008 -0.00047 -0.00051
O21 -0.00108 0.00090 -0.00150
O22 -0.00005 -0.00115 -0.00069
O23 -0.00427 0.00993 -0.03213
O24 0.00612 -0.00542 0.00994
O25 0.00048 0.00055 -0.00164
O26 -0.00017 0.00001 0.00096
O27 0.00022 -0.00042 -0.00053
O28 0.00148 -0.00244 -0.00046
O29 -0.00431 -0.01039 -0.00185
O30 -0.00067 0.00136 0.00070
O31 0.00025 -0.00047 -0.00099
O32 0.00048 -0.00155 -0.00164
O33 0.00044 0.00122 0.00043
O34 -0.00490 -0.00005 0.00084
O35 0.00371 -0.00392 0.00099
O36 0.00066 0.00098 -0.00157
K1 0.01404 0.00740 -0.00893
K2 -0.00197 0.00052 -0.00089
K3 0.00263 -0.00038 0.00114
K4 0.00005 -0.00089 -0.00093
K5 -0.00272 -0.00346 -0.00280
K6 0.00061 -0.00079 0.00024
K7 -0.00004 0.00119 -0.00046
K8 -0.00018 0.00265 -0.00050
Sb1 0.08687 -0.04478 -0.04939
Sb2 0.00122 -0.00044 0.00023
Sb3 -0.01699 0.00091 0.00932
Sb4 -0.00036 0.00009 -0.00035
Sb5 -0.01986 0.00051 -0.00494
Sb6 0.00126 0.00058 -0.00027
Sb7 0.04422 -0.00815 -0.00279
Sb8 -0.00066 0.00144 0.00219
Sb9 -0.00334 -0.00057 0.00053
Sb10 -0.00026 0.00018 0.00339
Sb11 0.00457 0.00451 0.00332
Sb12 0.00093 -0.00026 0.00036
Au1 -0.00044 0.00026 0.00064
Au2 0.00027 0.00026 0.00041
Tl1 -0.00245 0.00000 0.00443
Tl2 -0.00016 0.00113 -0.00089

O16 moved by -0.01500 0.00000 0.00000; energy -159992.145935
O1 -0.00205 -0.00140 0.00139
O2 -0.00042 -0.00028 0.00081
O3 -0.00039 0.00049 0.00039
O4 -0.00326 0.00168 0.00034
O5 -0.00989 -0.00420 -0.00035
O6 -0.02833 0.00903 0.00812
O7 0.00006 -0.00168 0.00133
O8 0.00080 0.00000 -0.00044
O9 -0.00061 -0.00038 -0.00091
O10 -0.00390 -0.00188 -0.00060
O11 -0.00181 0.00042 -0.00017
O12 -0.00330 0.00260 0.00611
O13 0.00035 0.00037 0.00020
O14 0.00038 -0.00036 -0.00010
O15 0.00011 -0.00094 0.00030
O16 0.16224 -0.06528 -0.08424
O17 0.00389 -0.00626 0.00158
O18 -0.01615 0.01863 -0.00328
O19 0.00028 -0.00017 -0.00169
O20 0.00004 0.00009 -0.00095
O21 0.00151 0.00033 0.00064
O22 0.00409 0.00186 -0.00289
O23 0.00359 -0.01082 0.03070
O24 -0.00604 0.00609 -0.01018
O25 -0.00066 0.00041 0.00060
O26 -0.00071 0.00004 0.00201
O27 0.00009 -0.00049 0.00020
O28 -0.00447 0.00169 0.00022
O29 0.00369 0.00925 0.00269
O30 -0.00018 -0.00199 -0.00177
O31 -0.00058 0.00051 0.00061
O32 -0.00110 -0.00052 0.00125
O33 -0.00076 0.00098 0.00019
O34 0.00502 0.00069 -0.00014
O35 -0.00181 0.00244 -0.00002
O36 0.00035 0.00077 -0.00263
K1 -0.01429 -0.00801 0.00912
K2 0.00212 -0.00020 0.00155
K3 -0.00306 0.00037 -0.00030
K4 -0.00080 0.00051 0.00072
K5 0.00219 0.00341 0.00252
K6 -0.00042 0.00004 0.00087
K7 -0.00020 -0.00016 -0.00178
K8 0.00059 -0.00246 -0.00037
Sb1 -0.08215 0.03861 0.04229
Sb2 0.00201 0.00070 -0.00120
Sb3 0.01784 -0.00133 -0.00693
Sb4 0.00064 -0.00131 -0.00148
Sb5 0.01939 0.00141 0.00298
Sb6 -0.00192 0.00050 0.00031
Sb7 -0.04431 0.00620 0.00809
Sb8 -0.00072 0.00104 -0.00204
Sb9 0.00075 0.00027 -0.00211
Sb10 0.00186 -0.00108 0.00055
Sb11 -0.00325 -0.00419 -0.00206
Sb12 0.00018 0.00131 0.00097
Au1 -0.00026 0.00053 0.00063
Au2 0.00031 0.00018 -0.00009
Tl1 0.00272 0.00118 -0.00279
Tl2 0.00075 0.00078 0.00123

O16 moved by 0.00746 0.01302 0.00000; energy -159992.146029
O1 -0.00219 -0.00096 0.00033
O2 -0.00002 -0.00054 -0.00056
O3 -0.00066 0.00037 0.00047
O4 -0.00073 0.00353 0.00019
O5 0.00182 -0.00186 0.00194
O6 0.00229 -0.00608 -0.00131
O7 0.00106 0.00034 -0.00207
O8 0.00047 0.00091 0.00015
O9 -0.00047 -0.00023 -0.00094
O10 0.00078 0.00032 0.00066
O11 0.00088 0.00171 -0.00039
O12 -0.00293 -0.00100 0.00144
O13 0.00018 0.00027 0.00000
O14 -0.00045 -0.00081 -0.00001
O15 0.00009 -0.00075 -0.00056
O16 -0.02023 -0.16317 0.08209
O17 0.00678 0.03026 -0.01063
O18 -0.01199 0.00285 -0.00185
O19 -0.00017 -0.00087 -0.00041
O20 -0.00055 0.00010 -0.00148
O21 -0.00024 -0.00032 -0.00208
O22 0.00169 0.00420 -0.00780
O23 0.00663 -0.01183 -0.02878
O24 -0.00180 -0.00469 0.00125
O25 0.00030 0.00008 -0.00200
O26 -0.00039 0.00025 0.00135
O27 0.00014 -0.00053 -0.00059
O28 -0.00174 0.00355 -0.00033
O29 -0.00679 0.02113 0.00447
O30 0.00747 0.00583 0.00052
O31 -0.00079 0.00046 0.00013
O32 0.00014 -0.00220 -0.00167
O33 0.00030 0.00131 0.00014
O34 -0.00208 0.00849 0.00966
O35 -0.00049 0.00351 0.00081
O36 0.00369 0.00281 -0.00203
K1 0.01341 0.00996 -0.00928
K2 -0.00081 0.00036 0.00045
K3 0.00057 0.00383 0.00155
K4 -0.00095 0.00037 -0.00121
K5 -0.00440 -0.00069 -0.00253
K6 -0.00025 -0.00240 0.00211
K7 0.00058 0.00055 -0.00191
K8 0.00223 -0.00154 -0.00032
Sb1 0.01431 0.04121 -0.00545
Sb2 0.00120 -0.00180 0.00016
Sb3 -0.00063 -0.00193 0.00219
Sb4 0.00053 -0.00173 -0.00053
Sb5 0.00547 0.00279 0.00165
Sb6 0.00073 0.00130 0.00094
Sb7 0.00744 0.07859 -0.04185
Sb8 -0.00116 0.00206 0.00239
Sb9 -0.00857 -0.01479 0.00620
Sb10 0.00081 0.00040 0.00280
Sb11 -0.00905 -0.01648 -0.00368
Sb12 0.00023 0.00129 0.00070
Au1 -0.00053 0.00029 0.00233
Au2 0.00032 0.00032 0.00009
Tl1 -0.00183 0.00074 0.00295
Tl2 0.00033 0.00089 0.00012

O16 moved by -0.00746 -0.01302 0.00000; energy -159992.146012
O1 -0.00213 -0.00140 0.00186
O2 -0.00037 -0.00032 0.00071
O3 -0.00035 -0.00026 0.00042
O4 0.00017 -0.00438 0.00016
O5 -0.00178 0.00066 -0.00093
O6 -0.00230 0.00618 0.00149
O7 -0.00031 -0.00185 0.00161
O8 -0.00022 -0.00023 -0.00110
O9 -0.00037 -0.00107 -0.00083
O10 -0.00018 0.00008 -0.00160
O11 -0.00126 -0.00048 -0.00039
O12 0.00256 0.00178 -0.00101
O13 0.00043 0.00032 0.00024
O14 0.00018 0.00015 0.00022
O15 -0.00005 -0.00090 0.00036
O16 0.02320 0.16126 -0.07805
O17 -0.00656 -0.02997 0.00998
O18 0.01154 -0.00209 0.00378
O19 0.00022 0.00060 -0.00074
O20 0.00051 -0.00048 0.00002
O21 0.00068 0.00154 0.00122
O22 0.00232 -0.00352 0.00413
O23 -0.00705 0.01045 0.02743
O24 0.00196 0.00522 -0.00131
O25 -0.00048 0.00087 0.00096
O26 -0.00048 -0.00020 0.00161
O27 0.00017 -0.00038 0.00025
O28 -0.00124 -0.00433 0.00009
O29 0.00644 -0.02241 -0.00361
O30 -0.00824 -0.00642 -0.00160
O31 0.00045 -0.00042 -0.00050
O32 -0.00077 0.00013 0.00129
O33 -0.00062 0.00088 0.00048
O34 0.00230 -0.00796 -0.00911
O35 0.00240 -0.00503 0.00016
O36 -0.00265 -0.00107 -0.00221
K1 -0.01389 -0.01042 0.00955
K2 0.00098 -0.00005 0.00023
K3 -0.00103 -0.00377 -0.00060
K4 0.00020 -0.00076 0.00100
K5 0.00382 0.00072 0.00225
K6 0.00043 0.00166 -0.00101
K7 -0.00082 0.00048 -0.00034
K8 -0.00180 0.00172 -0.00054
Sb1 -0.01296 -0.04287 0.00237
Sb2 0.00204 0.00204 -0.00114
Sb3 0.00170 0.00135 -0.00001
Sb4 -0.00025 0.00050 -0.00130
Sb5 -0.00597 -0.00073 -0.00361
Sb6 -0.00140 -0.00022 -0.00088
Sb7 -0.00932 -0.07675 0.04357
Sb8 -0.00022 0.00042 -0.00225
Sb9 0.00602 0.01426 -0.00760
Sb10 0.00080 -0.00129 0.00113
Sb11 0.01027 0.01689 0.00494
Sb12 0.00086 -0.00022 0.00064
Au1 -0.00018 0.00050 -0.00104
Au2 0.00026 0.00012 0.00025
Tl1 0.00210 0.00044 -0.00133
Tl2 0.00026 0.00103 0.00021

O16 moved by 0.00337 -0.00012 0.01462; energy -159992.145638
O1 -0.00166 -0.00111 0.00341
O2 -0.00061 -0.00008 0.00175
O3 -0.00055 -0.00063 0.00224
O4 0.00036 -0.00125 -0.00171
O5 0.00164 0.00146 -0.00286
O6 0.01326 -0.00316 -0.00950
O7 -0.00044 -0.00149 0.00167
O8 0.00126 0.00137 0.00198
O9 -0.00047 -0.00064 0.00038
O10 0.00128 0.00129 -0.00307
O11 0.00007 0.00057 -0.00172
O12 -0.00463 0.00151 -0.00205
O13 0.00068 0.00008 0.00171
O14 -0.00023 0.00044 0.00235
O15 0.00001 -0.00140 0.00246
O16 0.04671 0.05727 -0.21815
O17 0.00103 0.00471 -0.00778
O18 -0.00275 0.00141 -0.00589
O19 0.00109 0.00029 0.00232
O20 0.00074 -0.00102 0.00074
O21 -0.00074 -0.00079 0.00498
O22 0.00037 -0.00627 -0.00108
O23 -0.03079 -0.01276 0.04469
O24 0.01028 -0.00671 0.00166
O25 -0.00100 0.00126 0.00359
O26 -0.00092 -0.00011 0.00376
O27 0.00101 -0.00063 0.00178
O28 -0.00079 -0.00122 -0.00210
O29 0.00019 -0.01141 -0.00782
O30 -0.00008 -0.00088 -0.00340
O31 -0.00170 0.00068 0.00214
O32 -0.00099 -0.00027 0.00221
O33 0.00014 0.00090 0.00184
O34 -0.00177 0.01011 -0.00046
O35 0.00168 -0.00118 -0.00152
O36 0.00115 0.00076 -0.00366
K1 -0.00497 -0.00377 0.00594
K2 -0.00020 0.00042 -0.00004
K3 0.00056 0.00040 0.00237
K4 -0.00144 -0.00100 -0.00203
K5 -0.00478 -0.00313 -0.00024
K6 0.00001 0.00096 0.00018
K7 0.00014 -0.00006 -0.00219
K8 0.00013 0.00032 0.00025
Sb1 -0.03255 0.02451 0.08227
Sb2 0.00204 -0.00011 -0.00428
Sb3 -0.00213 0.00016 0.00949
Sb4 -0.00009 -0.00017 -0.00439
Sb5 -0.00773 0.00316 0.00818
Sb6 -0.00249 0.00176 -0.00548
Sb7 0.01172 -0.05670 0.10031
Sb8 0.00233 0.00091 -0.00538
Sb9 -0.00060 0.00179 0.00499
Sb10 0.00107 -0.00049 -0.00237
Sb11 0.00221 -0.00225 0.01135
Sb12 -0.00092 -0.00054 -0.00362
Au1 -0.00060 0.00046 -0.00120
Au2 0.00050 0.00020 -0.00103
Tl1 0.00468 0.00088 -0.00556
Tl2 0.00028 0.00120 -0.00242

O16 moved by -0.00337 0.00012 -0.01462; energy -159992.145596
O1 -0.00266 -0.00123 -0.00120
O2 0.00022 -0.00079 -0.00161
O3 -0.00046 0.00075 -0.00135
O4 -0.00087 0.00030 0.00208
O5 -0.00158 -0.00268 0.00389
O6 -0.01326 0.00330 0.00964
O7 0.00119 -0.00002 -0.00215
O8 -0.00100 -0.00068 -0.00293
O9 -0.00038 -0.00066 -0.00217
O10 -0.00068 -0.00089 0.00216
O11 -0.00044 0.00065 0.00096
O12 0.00428 -0.00078 0.00249
O13 -0.00007 0.00050 -0.00146
O14 -0.00004 -0.00109 -0.00213
O15 0.00004 -0.00026 -0.00264
O16 -0.04756 -0.06041 0.22401
O17 -0.00105 -0.00546 0.00735
O18 0.00249 -0.00070 0.00785
O19 -0.00102 -0.00055 -0.00346
O20 -0.00078 0.00063 -0.00221
O21 0.00116 0.00199 -0.00581
O22 0.00368 0.00705 -0.00253
O23 0.03163 0.01214 -0.04728
O24 -0.01033 0.00745 -0.00183
O25 0.00083 -0.00031 -0.00466
O26 0.00005 0.00017 -0.00078
O27 -0.00071 -0.00028 -0.00212
O28 -0.00219 0.00048 0.00187
O29 -0.00078 0.01055 0.00865
O30 -0.00074 0.00028 0.00234
O31 0.00134 -0.00062 -0.00250
O32 0.00035 -0.00182 -0.00261
O33 -0.00045 0.00129 -0.00123
O34 0.00199 -0.00957 0.00119
O35 0.00021 -0.00029 0.00252
O36 -0.00013 0.00100 -0.00051
K1 0.00509 0.00358 -0.00628
K2 0.00036 -0.00011 0.00074
K3 -0.00106 -0.00014 -0.00120
K4 0.00070 0.00062 0.00180
K5 0.00421 0.00311 0.00002
K6 0.00018 -0.00170 0.00095
K7 -0.00038 0.00110 -0.00007
K8 0.00030 -0.00015 -0.00108
Sb1 0.03565 -0.02759 -0.08590
Sb2 0.00119 0.00035 0.00332
Sb3 0.00316 -0.00067 -0.00739
Sb4 0.00036 -0.00107 0.00256
Sb5 0.00727 -0.00119 -0.01030
Sb6 0.00180 -0.00066 0.00551
Sb7 -0.01280 0.06041 -0.09828
Sb8 -0.00368 0.00160 0.00554
Sb9 -0.00198 -0.00221 -0.00664
Sb10 0.00055 -0.00041 0.00632
Sb11 -0.00098 0.00251 -0.01024
Sb12 0.00201 0.00158 0.00496
Au1 -0.00009 0.00033 0.00247
Au2 0.00008 0.00024 0.00134
Tl1 -0.00450 0.00031 0.00728
Tl2 0.00030 0.00070 0.00275

O17 moved by 0.01500 0.00000 0.00000; energy -159992.145923
O1 -0.00183 -0.00050 0.00346
O2 -0.00028 -0.00063 0.00041
O3 -0.00029 -0.00013 0.00065
O4 -0.00454 -0.00600 0.00173
O5 0.00328 0.00198 0.00086
O6 0.00007 -0.00172 -0.00096
O7 0.00027 -0.00037 0.00057
O8 -0.00039 0.00059 0.00132
O9 -0.00079 -0.00085 -0.00104
O10 0.00189 -0.00005 -0.00028
O11 -0.00230 0.00186 -0.00134
O12 0.00015 0.00020 -0.00030
O13 0.00034 0.00032 0.00009
O14 -0.00031 0.00000 0.00064
O15 -0.00006 -0.00072 -0.00012
O16 -0.00371 0.01075 0.00280
O17 -0.16396 -0.07565 -0.08029
O18 0.03380 0.01100 0.00849
O19 -0.00053 -0.00083 0.00058
O20 0.00027 -0.00032 -0.00085
O21 0.00011 0.00123 -0.00075
O22 -0.00066 -0.00772 0.02911
O23 -0.00522 -0.00100 -0.00193
O24 0.00270 0.00272 0.00553
O25 0.00017 0.00052 -0.00027
O26 -0.00039 -0.00046 0.00016
O27 -0.00009 -0.00059 0.00037
O28 0.00817 -0.00411 -0.00069
O29 0.00309 0.00162 0.00079
O30 0.01827 0.01813 -0.00464
O31 0.00063 -0.00016 -0.00127
O32 -0.00004 -0.00091 -0.00018
O33 0.00067 0.00103 0.00181
O34 0.00274 0.00311 -0.00010
O35 0.00477 -0.00298 0.00106
O36 0.00540 0.00457 -0.01383
K1 -0.00011 -0.00254 -0.00036
K2 -0.00027 0.00087 0.00032
K3 0.00227 -0.00007 0.00167
K4 -0.00026 -0.00100 -0.00009
K5 0.01264 -0.00622 0.00931
K6 -0.00158 -0.00091 -0.00083
K7 -0.00059 0.00077 -0.00112
K8 -0.00201 0.00325 0.00202
Sb1 0.00483 -0.00519 -0.00399
Sb2 0.00161 0.00033 -0.00200
Sb3 -0.00201 -0.00031 -0.00054
Sb4 -0.00067 -0.00036 -0.00016
Sb5 -0.01835 -0.00043 -0.01003
Sb6 0.00060 0.00062 -0.00032
Sb7 0.08280 0.04330 0.04639
Sb8 -0.00081 0.00071 -0.00029
Sb9 0.03649 0.00932 0.00250
Sb10 -0.00054 0.00042 0.00214
Sb11 -0.01727 0.00198 0.00577
Sb12 0.00118 -0.00044 -0.00186
Au1 -0.00077 -0.00117 -0.00454
Au2 0.00143 0.00123 0.00394
Tl1 0.00024 0.00094 0.00103
Tl2 -0.00025 0.00099 -0.00057

O17 moved by -0.01500 0.00000 0.00000; energy -159992.145908
O1 -0.00250 -0.00184 -0.00125
O2 -0.00010 -0.00024 -0.00027
O3 -0.00072 0.00025 0.00024
O4 0.00412 0.00486 -0.00131
O5 -0.00326 -0.00330 0.00015
O6 0.00010 0.00177 0.00109
O7 0.00048 -0.00113 -0.00105
O8 0.00064 0.00010 -0.00227
O9 -0.00005 -0.00045 -0.00074
O10 -0.00128 0.00043 -0.00067
O11 0.00192 -0.00070 0.00062
O12 -0.00045 0.00054 0.00068
O13 0.00027 0.00026 0.00016
O14 0.00005 -0.00066 -0.00043
O15 0.00010 -0.00093 -0.00007
O16 0.00416 -0.00912 -0.00131
O17 0.16701 0.08020 0.08265
O18 -0.03514 -0.01053 -0.00656
O19 0.00058 0.00056 -0.00173
O20 -0.00031 -0.00006 -0.00061
O21 0.00032 -0.00002 -0.00011
O22 0.00494 0.00864 -0.03287
O23 0.00495 0.00003 0.00065
O24 -0.00246 -0.00211 -0.00559
O25 -0.00034 0.00043 -0.00079
O26 -0.00048 0.00051 0.00281
O27 0.00038 -0.00032 -0.00071
O28 -0.01118 0.00339 0.00045
O29 -0.00365 -0.00257 0.00006
O30 -0.01888 -0.01831 0.00361
O31 -0.00097 0.00021 0.00090
O32 -0.00058 -0.00118 -0.00022
O33 -0.00099 0.00116 -0.00118
O34 -0.00257 -0.00249 0.00082
O35 -0.00288 0.00151 -0.00012
O36 -0.00432 -0.00276 0.00944
K1 0.00040 0.00245 -0.00001
K2 0.00042 -0.00054 0.00036
K3 -0.00273 0.00005 -0.00079
K4 -0.00048 0.00062 -0.00012
K5 -0.01272 0.00581 -0.00901
K6 0.00177 0.00016 0.00193
K7 0.00034 0.00026 -0.00113
K8 0.00240 -0.00310 -0.00290
Sb1 -0.00335 0.00320 0.00069
Sb2 0.00161 -0.00008 0.00103
Sb3 0.00296 -0.00002 0.00270
Sb4 0.00093 -0.00087 -0.00166
Sb5 0.01797 0.00251 0.00817
Sb6 -0.00127 0.00046 0.00037
Sb7 -0.08610 -0.04938 -0.04502
Sb8 -0.00056 0.00179 0.00046
Sb9 -0.03927 -0.01020 -0.00373
Sb10 0.00215 -0.00131 0.00180
Sb11 0.01855 -0.00172 -0.00451
Sb12 -0.00007 0.00147 0.00318
Au1 0.00014 0.00197 0.00579
Au2 -0.00084 -0.00078 -0.00359
Tl1 0.00001 0.00024 0.00064
Tl2 0.00083 0.00092 0.00091

O17 moved by 0.00746 0.01302 0.00000; energy -159992.144834
O1 -0.00190 -0.00036 0.00041
O2 -0.00024 -0.00012 0.00037
O3 -0.00047 -0.00031 0.00068
O4 -0.01205 0.02736 -0.00542
O5 0.00382 0.00621 0.00041
O6 -0.00804 0.00483 -0.00046
O7 0.00056 -0.00007 0.00063
O8 -0.00035 -0.00071 -0.00038
O9 -0.00090 -0.00097 -0.00022
O10 0.00070 0.00121 -0.00072
O11 -0.00150 0.00541 -0.00672
O12 -0.00414 0.00278 -0.00069
O13 0.00024 0.00062 0.00005
O14 -0.00020 -0.00042 0.00004
O15 0.00000 -0.00044 -0.00054
O16 0.00325 0.03256 0.00535
O17 -0.14690 -0.27254 0.00910
O18 0.03044 0.00393 0.00696
O19 -0.00048 -0.00008 -0.00076
O20 -0.00004 0.00012 -0.00070
O21 0.00037 0.00181 -0.00156
O22 -0.00617 -0.01408 -0.00201
O23 -0.00421 0.01148 0.00964
O24 0.00570 0.00146 0.00659
O25 -0.00021 0.00041 0.00011
O26 -0.00045 -0.00061 -0.00039
O27 0.00026 -0.00072 -0.00002
O28 0.00655 -0.00533 0.00042
O29 0.00351 0.00535 0.00051
O30 0.03034 0.01972 -0.00696
O31 0.00065 -0.00085 -0.00146
O32 0.00014 -0.00063 -0.00022
O33 -0.00012 0.00071 0.00032
O34 0.00425 0.00742 0.00012
O35 0.00439 -0.00282 0.00178
O36 0.00695 0.00123 -0.01311
K1 -0.00213 -0.00410 -0.00046
K2 0.00046 -0.00088 -0.00079
K3 0.00064 0.00195 0.00339
K4 -0.00115 -0.00143 -0.00009
K5 0.00070 0.00225 -0.00041
K6 -0.00150 -0.00031 -0.00095
K7 -0.00011 0.00022 -0.00121
K8 0.00183 0.00294 -0.00050
Sb1 0.01517 -0.02265 -0.00638
Sb2 0.00197 0.00044 -0.00124
Sb3 0.00601 -0.01696 0.00843
Sb4 0.00001 -0.00028 -0.00023
Sb5 -0.01714 -0.00229 -0.00831
Sb6 0.00046 -0.00027 0.00078
Sb7 0.06989 0.08361 0.04388
Sb8 -0.00142 -0.00032 0.00018
Sb9 0.03334 0.11873 -0.05207
Sb10 0.00002 0.00063 0.00262
Sb11 -0.02298 0.00367 0.00841
Sb12 0.00071 0.00129 0.00084
Au1 -0.00226 -0.00304 0.00080
Au2 0.00143 0.00095 0.00407
Tl1 0.00220 0.00099 -0.00162
Tl2 0.00012 0.00135 -0.00030

O17 moved by -0.00746 -0.01302 0.00000; energy -159992.144843
O1 -0.00243 -0.00198 0.00185
O2 -0.00015 -0.00076 -0.00023
O3 -0.00053 0.00042 0.00020
O4 0.01122 -0.02794 0.00585
O5 -0.00374 -0.00742 0.00061
O6 0.00820 -0.00471 0.00061
O7 0.00018 -0.00145 -0.00109
O8 0.00061 0.00139 -0.00058
O9 0.00006 -0.00034 -0.00156
O10 -0.00009 -0.00080 -0.00023
O11 0.00112 -0.00428 0.00596
O12 0.00384 -0.00205 0.00105
O13 0.00037 -0.00003 0.00019
O14 -0.00006 -0.00023 0.00016
O15 0.00004 -0.00121 0.00034
O16 -0.00305 -0.03170 -0.00385
O17 0.15296 0.26832 0.00379
O18 -0.03120 -0.00309 -0.00495
O19 0.00055 -0.00017 -0.00040
O20 0.00001 -0.00050 -0.00076
O21 0.00006 -0.00059 0.00070
O22 0.01034 0.01473 -0.00108
O23 0.00402 -0.01256 -0.01113
O24 -0.00549 -0.00083 -0.00662
O25 0.00004 0.00054 -0.00117
O26 -0.00043 0.00067 0.00334
O27 0.00003 -0.00018 -0.00032
O28 -0.00956 0.00453 -0.00065
O29 -0.00401 -0.00634 0.00035
O30 -0.03033 -0.01965 0.00589
O31 -0.00099 0.00090 0.00109
O32 -0.00077 -0.00145 -0.00017
O33 -0.00022 0.00148 0.00029
O34 -0.00406 -0.00681 0.00054
O35 -0.00248 0.00132 -0.00082
O36 -0.00583 0.00046 0.00869
K1 0.00243 0.00397 0.00006
K2 -0.00030 0.00119 0.00145
K3 -0.00113 -0.00202 -0.00249
K4 0.00041 0.00104 -0.00010
K5 -0.00142 -0.00216 -0.00001
K6 0.00169 -0.00042 0.00203
K7 -0.00015 0.00083 -0.00102
K8 -0.00146 -0.00273 -0.00036
Sb1 -0.01379 0.02074 0.00314
Sb2 0.00123 -0.00014 0.00026
Sb3 -0.00507 0.01643 -0.00617
Sb4 0.00025 -0.00095 -0.00159
Sb5 0.01668 0.00432 0.00635
Sb6 -0.00114 0.00133 -0.00073
Sb7 -0.07735 -0.09143 -0.04560
Sb8 0.00005 0.00282 -0.00002
Sb9 -0.03462 -0.10953 0.04345
Sb10 0.00162 -0.00153 0.00133
Sb11 0.02415 -0.00321 -0.00707
Sb12 0.00041 -0.00028 0.00049
Au1 0.00162 0.00381 0.00040
Au2 -0.00083 -0.00051 -0.00369
Tl1 -0.00196 0.00018 0.00333
Tl2 0.00045 0.00055 0.00065

O17 moved by 0.00337 -0.00012 0.01462; energy -159992.145195
O1 -0.00175 0.00009 0.00908
O2 -0.00027 -0.00083 0.00169
O3 -0.00016 -0.00046 0.00237
O4 -0.00358 0.00496 -0.00632
O5 0.00089 -0.00020 -0.00110
O6 -0.00016 -0.00166 -0.00323
O7 0.00038 -0.00026 0.00167
O8 0.00184 0.00110 0.00572
O9 -0.00090 -0.00032 0.00154
O10 0.00065 0.00007 -0.00192
O11 0.00021 -0.00375 -0.00209
O12 -0.00104 0.00028 -0.00238
O13 0.00035 0.00005 0.00137
O14 -0.00025 0.00055 0.00214
O15 -0.00012 -0.00109 0.00133
O16 -0.00248 -0.00768 -0.00609
O17 -0.11387 0.03332 -0.24061
O18 -0.00053 0.00156 -0.00466
O19 -0.00020 -0.00098 0.00208
O20 0.00004 -0.00020 0.00040
O21 0.00008 -0.00071 0.00158
O22 0.02398 -0.01445 0.06175
O23 -0.00053 0.01076 -0.00185
O24 0.00536 0.00210 -0.00029
O25 0.00000 0.00091 0.00140
O26 -0.00084 0.00027 0.00399
O27 -0.00006 -0.00031 0.00172
O28 0.00148 -0.00034 -0.00317
O29 0.00061 -0.00038 -0.00121
O30 0.01008 0.00925 -0.00827
O31 -0.00129 0.00042 0.00202
O32 -0.00031 -0.00101 0.00120
O33 0.00086 0.00108 0.00328
O34 0.00071 0.00128 -0.00228
O35 0.00165 -0.00036 -0.00179
O36 -0.00421 -0.00261 -0.00428
K1 0.00038 -0.00047 -0.00004
K2 -0.00036 0.00049 -0.00008
K3 0.00189 0.00164 -0.00170
K4 -0.00041 -0.00027 -0.00046
K5 0.01144 -0.00671 0.01096
K6 -0.00124 -0.00125 -0.00046
K7 -0.00088 0.00093 -0.00167
K8 0.00340 -0.00139 -0.00020
Sb1 0.00057 -0.00436 0.00898
Sb2 -0.00073 0.00017 -0.00749
Sb3 -0.00114 0.00066 0.00669
Sb4 0.00115 0.00006 -0.00474
Sb5 -0.00527 0.00135 0.00296
Sb6 -0.00018 0.00099 -0.00330
Sb7 0.06875 0.04532 0.10073
Sb8 0.00030 0.00104 -0.00323
Sb9 0.00197 -0.06775 0.09131
Sb10 0.00065 -0.00026 -0.00192
Sb11 -0.00134 0.00197 0.01084
Sb12 -0.00042 -0.00172 -0.00666
Au1 0.00352 -0.00137 -0.01196
Au2 0.00033 -0.00003 -0.00126
Tl1 0.00145 0.00002 -0.00056
Tl2 -0.00043 0.00048 -0.00154

O17 moved by -0.00337 0.00012 -0.01462; energy -159992.145171
O1 -0.00257 -0.00245 -0.00700
O2 -0.00012 -0.00002 -0.00155
O3 -0.00088 0.00058 -0.00148
O4 0.00313 -0.00618 0.00673
O5 -0.00080 -0.00102 0.00213
O6 0.00033 0.00171 0.00335
O7 0.00037 -0.00122 -0.00216
O8 -0.00159 -0.00043 -0.00667
O9 0.00005 -0.00097 -0.00332
O10 -0.00003 0.00034 0.00101
O11 -0.00057 0.00495 0.00139
O12 0.00073 0.00046 0.00278
O13 0.00026 0.00053 -0.00112
O14 -0.00003 -0.00123 -0.00192
O15 0.00016 -0.00056 -0.00152
O16 0.00288 0.00950 0.00755
O17 0.11790 -0.03291 0.24564
O18 0.00044 -0.00075 0.00668
O19 0.00025 0.00070 -0.00323
O20 -0.00009 -0.00018 -0.00188
O21 0.00035 0.00192 -0.00245
O22 -0.02102 0.01600 -0.06781
O23 0.00022 -0.01188 0.00059
O24 -0.00520 -0.00150 0.00032
O25 -0.00018 0.00004 -0.00247
O26 -0.00003 -0.00021 -0.00101
O27 0.00038 -0.00061 -0.00206
O28 -0.00445 -0.00041 0.00292
O29 -0.00120 -0.00058 0.00207
O30 -0.01098 -0.00989 0.00717
O31 0.00094 -0.00037 -0.00239
O32 -0.00031 -0.00108 -0.00161
O33 -0.00115 0.00111 -0.00266
O34 -0.00055 -0.00068 0.00302
O35 0.00024 -0.00113 0.00280
O36 0.00524 0.00439 0.00016
K1 -0.00010 0.00036 -0.00029
K2 0.00050 -0.00016 0.00079
K3 -0.00238 -0.00170 0.00270
K4 -0.00033 -0.00011 0.00022
K5 -0.01126 0.00623 -0.01072
K6 0.00141 0.00048 0.00160
K7 0.00065 0.00010 -0.00059
K8 -0.00299 0.00157 -0.00061
Sb1 0.00099 0.00238 -0.01240
Sb2 0.00399 0.00001 0.00653
Sb3 0.00205 -0.00105 -0.00460
Sb4 -0.00085 -0.00129 0.00292
Sb5 0.00474 0.00064 -0.00508
Sb6 -0.00049 0.00012 0.00336
Sb7 -0.07369 -0.05175 -0.09844
Sb8 -0.00167 0.00144 0.00340
Sb9 -0.00362 0.07096 -0.09401
Sb10 0.00094 -0.00064 0.00586
Sb11 0.00273 -0.00164 -0.00971
Sb12 0.00150 0.00284 0.00800
Au1 -0.00428 0.00221 0.01344
Au2 0.00023 0.00046 0.00155
Tl1 -0.00121 0.00117 0.00219
Tl2 0.00103 0.00144 0.00186

O18 moved by 0.01500 0.00000 0.00000; energy -159992.145101
O1 -0.00223 -0.00146 0.00014
O2 -0.00029 -0.00015 -0.00001
O3 -0.00086 0.00008 0.00064
O4 -0.00037 0.00863 0.00057
O5 0.01506 0.02041 0.00693
O6 0.00694 -0.00003 -0.00019
O7 0.00057 -0.00055 -0.00047
O8 0.00101 0.00057 0.00020
O9 -0.00086 -0.00019 -0.00072
O10 0.00466 0.00480 0.00662
O11 -0.00009 0.00427 0.00059
O12 0.00075 0.00026 0.00015
O13 0.00032 0.00026 0.00017
O14 -0.00044 -0.00046 0.00054
O15 0.00010 -0.00091 0.00031
O16 0.01619 -0.02199 -0.00579
O17 0.03498 0.01565 -0.00859
O18 -0.27391 0.00646 0.00312
O19 0.00056 -0.00030 -0.00038
O20 -0.00012 -0.00052 -0.00089
O21 -0.00006 -0.00050 0.00055
O22 0.00447 0.00449 -0.01189
O23 0.00358 -0.00460 -0.00707
O24 -0.02328 0.00142 0.00248
O25 -0.00012 0.00052 -0.00080
O26 -0.00049 -0.00003 0.00136
O27 0.00047 -0.00049 -0.00035
O28 0.02631 -0.01334 0.00571
O29 -0.00028 -0.00955 -0.00035
O30 0.00770 -0.00027 -0.00048
O31 -0.00133 -0.00008 -0.00066
O32 -0.00092 -0.00066 -0.00097
O33 0.00067 0.00119 -0.00071
O34 0.00032 -0.00400 -0.00071
O35 0.00792 -0.00819 0.01079
O36 0.00697 0.00091 -0.00227
K1 0.00289 -0.00013 0.00005
K2 -0.00059 -0.00064 0.00144
K3 0.00350 -0.00013 -0.00036
K4 -0.00030 -0.00022 -0.00026
K5 -0.00494 0.00003 -0.00008
K6 -0.00086 0.00113 0.00233
K7 0.00038 0.00109 -0.00194
K8 0.00241 -0.00022 -0.00046
Sb1 -0.00912 0.01132 0.00517
Sb2 0.00223 -0.00123 -0.00075
Sb3 -0.00939 -0.01192 -0.00508
Sb4 0.00063 -0.00046 -0.00091
Sb5 0.09797 0.01829 0.03601
Sb6 -0.00111 0.00112 -0.00043
Sb7 0.10231 -0.02478 -0.04239
Sb8 0.00038 0.00100 -0.00003
Sb9 -0.00978 -0.02259 0.00783
Sb10 0.00122 -0.00043 0.00312
Sb11 -0.01065 0.02279 -0.00450
Sb12 -0.00107 0.00165 0.00097
Au1 0.00028 0.00105 0.00371
Au2 0.00055 0.00026 -0.00003
Tl1 -0.00161 0.00076 0.00073
Tl2 0.00077 0.00063 -0.00176

O18 moved by -0.01500 0.00000 0.00000; energy -159992.145102
O1 -0.00209 -0.00089 0.00205
O2 -0.00009 -0.00072 0.00015
O3 -0.00016 0.00002 0.00025
O4 -0.00017 -0.00958 -0.00020
O5 -0.01511 -0.02204 -0.00588
O6 -0.00679 0.00010 0.00032
O7 0.00017 -0.00095 -0.00001
O8 -0.00077 0.00011 -0.00115
O9 0.00000 -0.00112 -0.00106
O10 -0.00396 -0.00435 -0.00755
O11 -0.00028 -0.00304 -0.00139
O12 -0.00107 0.00048 0.00022
O13 0.00029 0.00033 0.00007
O14 0.00017 -0.00021 -0.00032
O15 -0.00006 -0.00074 -0.00050
O16 -0.01567 0.02338 0.00731
O17 -0.03396 -0.01591 0.00801
O18 0.27433 0.00099 0.01112
O19 -0.00051 0.00002 -0.00077
O20 0.00009 0.00014 -0.00058
O21 0.00049 0.00171 -0.00142
O22 -0.00047 -0.00365 0.00809
O23 -0.00401 0.00364 0.00584
O24 0.02346 -0.00053 -0.00199
O25 -0.00004 0.00044 -0.00026
O26 -0.00038 0.00008 0.00159
O27 -0.00017 -0.00042 0.00000
O28 -0.03015 0.01286 -0.00600
O29 -0.00025 0.00859 0.00120
O30 -0.00852 -0.00024 -0.00058
O31 0.00100 0.00012 0.00026
O32 0.00030 -0.00142 0.00057
O33 -0.00098 0.00100 0.00133
O34 -0.00016 0.00463 0.00142
O35 -0.00599 0.00679 -0.01002
O36 -0.00595 0.00084 -0.00200
K1 -0.00261 -0.00003 -0.00041
K2 0.00074 0.00097 -0.00077
K3 -0.00384 0.00010 0.00133
K4 -0.00044 -0.00020 0.00002
K5 0.00439 -0.00002 -0.00022
K6 0.00105 -0.00189 -0.00125
K7 -0.00062 -0.00005 -0.00030
K8 -0.00199 0.00016 -0.00057
Sb1 0.01062 -0.01328 -0.00849
Sb2 0.00102 0.00147 -0.00022
Sb3 0.01035 0.01142 0.00736
Sb4 -0.00036 -0.00077 -0.00089
Sb5 -0.10656 -0.01958 -0.04438
Sb6 0.00045 -0.00003 0.00048
Sb7 -0.09538 0.01972 0.04117
Sb8 -0.00176 0.00149 0.00020
Sb9 0.00726 0.02200 -0.00924
Sb10 0.00037 -0.00047 0.00084
Sb11 0.01190 -0.02259 0.00585
Sb12 0.00219 -0.00058 0.00036
Au1 -0.00098 -0.00025 -0.00240
Au2 0.00003 0.00019 0.00039
Tl1 0.00185 0.00042 0.00095
Tl2 -0.00020 0.00131 0.00206

O18 moved by 0.00746 0.01302 0.00000; energy -159992.145926
O1 -0.00237 -0.00138 0.00031
O2 -0.00007 0.00000 0.00014
O3 -0.00072 -0.00076 0.00156
O4 0.00165 0.00963 -0.00074
O5 0.02130 0.01965 0.00812
O6 0.00322 0.00165 0.00007
O7 0.00063 -0.00015 -0.00043
O8 0.00053 0.00016 -0.00009
O9 0.00037 -0.00031 0.00082
O10 0.00487 0.00196 0.00541
O11 0.00006 0.00478 -0.00024
O12 0.00022 0.00189 0.00043
O13 0.00035 0.00057 0.00075
O14 -0.00039 -0.00044 0.00057
O15 -0.00005 -0.00062 0.00030
O16 -0.00762 0.00116 0.00216
O17 0.02668 0.00567 -0.00551
O18 -0.13109 -0.11375 -0.09270
O19 0.00023 -0.00008 -0.00040
O20 -0.00070 0.00055 0.00075
O21 -0.00030 0.00025 -0.00030
O22 0.00654 0.00129 -0.01277
O23 -0.00109 -0.00260 -0.00146
O24 -0.01071 0.00394 0.03128
O25 0.00003 0.00049 -0.00024
O26 -0.00055 -0.00015 0.00176
O27 0.00051 -0.00072 0.00002
O28 0.00486 -0.00845 0.00202
O29 -0.00206 0.00062 -0.00091
O30 0.00363 0.00126 -0.00039
O31 -0.00097 -0.00097 0.00079
O32 -0.00040 -0.00102 -0.00101
O33 0.00013 0.00079 0.00010
O34 0.00001 0.00080 -0.00034
O35 -0.00175 -0.00501 -0.00050
O36 0.00346 0.00145 -0.00281
K1 0.00144 -0.00357 0.00217
K2 -0.00111 -0.00139 0.00139
K3 0.00114 0.00254 -0.00047
K4 -0.00036 -0.00142 -0.00122
K5 -0.00250 0.00102 -0.00008
K6 0.00068 -0.00010 0.00085
K7 0.00017 0.00040 -0.00121
K8 0.00118 0.01725 0.01062
Sb1 0.00069 -0.00396 -0.00302
Sb2 0.00126 -0.00061 -0.00130
Sb3 -0.00875 -0.01428 -0.00630
Sb4 0.00013 -0.00042 -0.00302
Sb5 0.07207 0.05350 0.04451
Sb6 -0.00006 -0.00051 -0.00085
Sb7 0.02406 0.03313 0.01297
Sb8 -0.00017 0.00045 0.00021
Sb9 -0.00914 -0.01638 0.00543
Sb10 0.00118 0.00106 0.00200
Sb11 -0.00059 0.00573 -0.00113
Sb12 -0.00016 0.00165 0.00038
Au1 0.00060 0.00089 0.00355
Au2 0.00048 0.00027 0.00034
Tl1 -0.00069 0.00090 -0.00016
Tl2 -0.00001 0.00178 -0.00222

O18 moved by -0.00746 -0.01302 0.00000; energy -159992.145905
O1 -0.00195 -0.00097 0.00188
O2 -0.00032 -0.00086 0.00000
O3 -0.00029 0.00087 -0.00067
O4 -0.00213 -0.01061 0.00110
O5 -0.02181 -0.02150 -0.00718
O6 -0.00319 -0.00157 0.00006
O7 0.00012 -0.00135 -0.00005
O8 -0.00029 0.00051 -0.00087
O9 -0.00120 -0.00099 -0.00259
O10 -0.00418 -0.00148 -0.00637
O11 -0.00041 -0.00358 -0.00057
O12 -0.00056 -0.00115 -0.00006
O13 0.00027 0.00002 -0.00050
O14 0.00012 -0.00022 -0.00036
O15 0.00009 -0.00103 -0.00050
O16 0.00791 0.00081 -0.00062
O17 -0.02626 -0.00634 0.00502
O18 0.13663 0.11442 0.09774
O19 -0.00018 -0.00018 -0.00075
O20 0.00064 -0.00092 -0.00220
O21 0.00073 0.00097 -0.00057
O22 -0.00244 -0.00050 0.00896
O23 0.00068 0.00161 0.00028
O24 0.01115 -0.00316 -0.03162
O25 -0.00020 0.00046 -0.00082
O26 -0.00032 0.00021 0.00120
O27 -0.00021 -0.00019 -0.00037
O28 -0.00798 0.00782 -0.00226
O29 0.00147 -0.00153 0.00174
O30 -0.00444 -0.00186 -0.00068
O31 0.00064 0.00101 -0.00116
O32 -0.00022 -0.00106 0.00062
O33 -0.00045 0.00140 0.00052
O34 0.00015 -0.00018 0.00108
O35 0.00373 0.00353 0.00145
O36 -0.00243 0.00030 -0.00140
K1 -0.00120 0.00347 -0.00255
K2 0.00126 0.00170 -0.00073
K3 -0.00158 -0.00252 0.00132
K4 -0.00039 0.00103 0.00100
K5 0.00196 -0.00103 -0.00018
K6 -0.00048 -0.00065 0.00026
K7 -0.00041 0.00064 -0.00104
K8 -0.00091 -0.01635 -0.01085
Sb1 0.00097 0.00195 -0.00040
Sb2 0.00197 0.00086 0.00033
Sb3 0.00979 0.01381 0.00868
Sb4 0.00015 -0.00081 0.00118
Sb5 -0.07785 -0.05228 -0.05036
Sb6 -0.00060 0.00158 0.00090
Sb7 -0.02470 -0.03468 -0.00746
Sb8 -0.00122 0.00204 -0.00004
Sb9 0.00647 0.01598 -0.00694
Sb10 0.00043 -0.00196 0.00194
Sb11 0.00182 -0.00539 0.00239
Sb12 0.00127 -0.00059 0.00096
Au1 -0.00129 -0.00010 -0.00225
Au2 0.00010 0.00017 -0.00001
Tl1 0.00095 0.00028 0.00182
Tl2 0.00059 0.00014 0.00254

O18 moved by 0.00337 -0.00012 0.01462; energy -159992.145367
O1 -0.00165 -0.00106 0.00352
O2 -0.00029 -0.00060 0.00129
O3 -0.00032 -0.00135 0.00327
O4 0.00105 0.00178 -0.00294
O5 -0.00039 -0.00070 -0.00564
O6 0.00164 0.00034 -0.00181
O7 0.00029 -0.00090 0.00073
O8 0.00185 0.00115 0.00211
O9 0.00056 -0.00026 0.00182
O10 0.00650 0.00508 0.00070
O11 0.00066 0.00112 -0.00245
O12 -0.00002 0.00052 -0.00096
O13 0.00045 0.00056 0.00179
O14 -0.00068 0.00017 0.00216
O15 0.00018 -0.00093 0.00188
O16 0.00798 -0.00976 -0.00863
O17 0.01492 0.00572 -0.00947
O18 -0.06318 -0.10058 -0.23109
O19 0.00025 0.00003 0.00078
O20 -0.00045 0.00078 0.00136
O21 0.00033 -0.00118 0.00207
O22 -0.00450 -0.00228 -0.00273
O23 -0.00509 0.00251 -0.00301
O24 -0.00390 0.03348 0.04676
O25 0.00080 0.00106 0.00202
O26 -0.00119 0.00029 0.00467
O27 0.00008 -0.00057 0.00127
O28 -0.00272 -0.00047 -0.00641
O29 -0.00163 -0.00247 -0.00316
O30 0.00124 0.00006 -0.00210
O31 -0.00159 0.00095 0.00488
O32 -0.00060 -0.00175 0.00222
O33 -0.00094 0.00081 0.00154
O34 -0.00060 -0.00143 -0.00222
O35 0.01323 -0.00781 0.00330
O36 0.00236 0.00066 -0.00374
K1 0.00082 0.00390 0.00024
K2 -0.00008 -0.00044 0.00050
K3 0.00014 0.00014 0.00071
K4 -0.00040 -0.00233 -0.00241
K5 -0.00167 0.00010 0.00057
K6 0.00126 -0.00057 0.00063
K7 0.00012 0.00119 -0.00237
K8 0.00068 0.01154 0.00921
Sb1 -0.00051 0.00011 0.00623
Sb2 0.00070 0.00024 -0.00439
Sb3 -0.00269 -0.00478 0.00590
Sb4 -0.00018 -0.00203 -0.00654
Sb5 0.07127 0.03387 0.09934
Sb6 -0.00126 -0.00032 -0.00388
Sb7 -0.02776 0.02781 0.09167
Sb8 -0.00032 0.00185 -0.00350
Sb9 -0.00115 -0.00397 0.01003
Sb10 0.00281 0.00046 -0.00335
Sb11 -0.00537 0.00689 0.01007
Sb12 0.00055 0.00074 -0.00307
Au1 -0.00095 0.00032 -0.00145
Au2 0.00053 0.00031 -0.00121
Tl1 -0.00021 0.00053 -0.00077
Tl2 -0.00093 0.00152 -0.00594

O18 moved by -0.00337 0.00012 -0.01462; energy -159992.145310
O1 -0.00266 -0.00129 -0.00131
O2 -0.00009 -0.00027 -0.00115
O3 -0.00068 0.00147 -0.00238
O4 -0.00154 -0.00273 0.00330
O5 0.00060 -0.00044 0.00674
O6 -0.00150 -0.00025 0.00195
O7 0.00046 -0.00061 -0.00121
O8 -0.00158 -0.00046 -0.00306
O9 -0.00139 -0.00103 -0.00360
O10 -0.00586 -0.00466 -0.00159
O11 -0.00104 0.00010 0.00170
O12 -0.00029 0.00022 0.00136
O13 0.00017 0.00003 -0.00154
O14 0.00041 -0.00083 -0.00195
O15 -0.00014 -0.00072 -0.00207
O16 -0.00775 0.01170 0.01013
O17 -0.01504 -0.00637 0.00891
O18 0.06770 0.10541 0.23807
O19 -0.00019 -0.00029 -0.00195
O20 0.00040 -0.00115 -0.00282
O21 0.00010 0.00237 -0.00292
O22 0.00857 0.00306 -0.00086
O23 0.00475 -0.00351 0.00182
O24 0.00427 -0.03420 -0.04835
O25 -0.00098 -0.00011 -0.00308
O26 0.00030 -0.00024 -0.00168
O27 0.00022 -0.00034 -0.00161
O28 -0.00026 -0.00030 0.00622
O29 0.00105 0.00154 0.00401
O30 -0.00207 -0.00068 0.00106
O31 0.00124 -0.00089 -0.00522
O32 -0.00003 -0.00035 -0.00261
O33 0.00061 0.00138 -0.00093
O34 0.00077 0.00205 0.00297
O35 -0.01154 0.00644 -0.00245
O36 -0.00136 0.00109 -0.00043
K1 -0.00053 -0.00400 -0.00057
K2 0.00023 0.00075 0.00021
K3 -0.00028 -0.00025 0.00057
K4 -0.00034 0.00196 0.00220
K5 0.00112 -0.00012 -0.00080
K6 -0.00105 -0.00018 0.00050
K7 -0.00036 -0.00015 0.00012
K8 -0.00032 -0.01084 -0.00986
Sb1 0.00208 -0.00214 -0.00972
Sb2 0.00251 0.00000 0.00341
Sb3 0.00360 0.00426 -0.00378
Sb4 0.00046 0.00079 0.00470
Sb5 -0.07871 -0.03455 -0.10493
Sb6 0.00059 0.00140 0.00393
Sb7 0.02948 -0.03042 -0.08708
Sb8 -0.00105 0.00066 0.00367
Sb9 -0.00137 0.00362 -0.01167
Sb10 -0.00117 -0.00135 0.00727
Sb11 0.00668 -0.00653 -0.00898
Sb12 0.00055 0.00032 0.00441
Au1 0.00024 0.00047 0.00270
Au2 0.00005 0.00012 0.00152
Tl1 0.00045 0.00066 0.00241
Tl2 0.00153 0.00038 0.00630

O19 moved by 0.01500 0.00000 0.00000; energy -159992.145936
O1 -0.00423 0.00024 0.00198
O2 0.00141 -0.00075 -0.00018
O3 -0.00043 -0.00023 0.00125
O4 0.00011 -0.00147 -0.00128
O5 0.00087 -0.00012 -0.00080
O6 -0.00134 -0.00020 -0.00102
O7 0.00352 0.00168 -0.00029
O8 -0.00379 -0.00569 -0.00210
O9 -0.00050 -0.00267 0.00049
O10 0.00093 0.00067 -0.00076
O11 0.00021 0.00058 -0.00109
O12 -0.00041 -0.00001 -0.00003
O13 -0.00449 0.00049 0.00084
O14 -0.00334 -0.01168 -0.02956
O15 0.00316 0.00144 -0.00561
O16 -0.00005 0.00083 0.00187
O17 -0.00057 -0.00058 -0.00036
O18 0.00040 0.00029 0.00107
O19 -0.16239 -0.06767 0.08086
O20 -0.00405 0.00989 -0.00274
O21 0.03090 0.01011 -0.00846
O22 0.00195 0.00022 -0.00221
O23 -0.00078 -0.00047 -0.00046
O24 0.00034 0.00026 -0.00048
O25 0.00412 -0.00164 -0.00079
O26 0.00184 0.00278 0.00221
O27 0.00780 0.00645 0.01041
O28 -0.00117 0.00028 -0.00090
O29 -0.00043 -0.00027 0.00063
O30 -0.00024 -0.00010 -0.00058
O31 0.00302 0.00261 -0.00023
O32 0.00957 -0.00482 0.00076
O33 0.01583 0.01919 0.00404
O34 -0.00008 0.00038 0.00022
O35 0.00126 -0.00083 -0.00035
O36 0.00048 0.00088 -0.00221
K1 -0.00184 -0.00035 -0.00139
K2 0.01585 -0.00767 -0.01083
K3 -0.00274 0.00325 -0.00220
K4 -0.00034 -0.00071 0.00119
K5 0.00252 -0.00014 0.00096
K6 -0.00025 -0.00288 0.00039
K7 0.00006 0.00079 -0.00090
K8 0.00074 0.00056 -0.00074
Sb1 0.00269 -0.00091 -0.00198
Sb2 -0.00065 0.00074 0.00090
Sb3 0.00038 -0.00006 0.00302
Sb4 0.00441 -0.00449 0.00095
Sb5 -0.00147 -0.00009 0.00033
Sb6 0.07860 0.03696 -0.04397
Sb7 0.00024 -0.00023 0.00229
Sb8 -0.01830 0.00023 0.00811
Sb9 -0.00186 0.00045 0.00002
Sb10 -0.01935 -0.00028 -0.00164
Sb11 0.00024 -0.00050 0.00121
Sb12 0.04417 0.01134 -0.00194
Au1 -0.00045 0.00041 0.00069
Au2 0.00055 0.00022 -0.00016
Tl1 -0.00080 0.00075 -0.00077
Tl2 -0.00186 0.00255 0.00232

O19 moved by -0.01500 0.00000 0.00000; energy -159992.145922
O1 -0.00008 -0.00266 0.00015
O2 -0.00180 -0.00014 0.00033
O3 -0.00057 0.00033 -0.00037
O4 -0.00060 0.00051 0.00162
O5 -0.00079 -0.00108 0.00180
O6 0.00148 0.00028 0.00115
O7 -0.00283 -0.00329 -0.00019
O8 0.00411 0.00620 0.00108
O9 -0.00033 0.00134 -0.00226
O10 -0.00032 -0.00025 -0.00019
O11 -0.00058 0.00064 0.00031
O12 0.00009 0.00075 0.00040
O13 0.00515 0.00014 -0.00056
O14 0.00339 0.01115 0.02994
O15 -0.00301 -0.00307 0.00543
O16 0.00046 0.00098 -0.00041
O17 0.00054 -0.00003 -0.00015
O18 -0.00068 0.00044 0.00086
O19 0.16513 0.07213 -0.08500
O20 0.00406 -0.01044 0.00127
O21 -0.03141 -0.00912 0.00765
O22 0.00209 0.00057 -0.00144
O23 0.00045 -0.00055 -0.00080
O24 -0.00020 0.00033 0.00042
O25 -0.00429 0.00262 -0.00023
O26 -0.00271 -0.00271 0.00078
O27 -0.00744 -0.00727 -0.01053
O28 -0.00182 -0.00104 0.00067
O29 -0.00015 -0.00069 0.00021
O30 -0.00058 -0.00051 -0.00049
O31 -0.00335 -0.00256 -0.00014
O32 -0.01023 0.00278 -0.00115
O33 -0.01598 -0.01661 -0.00345
O34 0.00024 0.00023 0.00051
O35 0.00064 -0.00067 0.00132
O36 0.00054 0.00087 -0.00199
K1 0.00212 0.00025 0.00105
K2 -0.01512 0.00750 0.01086
K3 0.00230 -0.00329 0.00307
K4 -0.00041 0.00033 -0.00139
K5 -0.00307 0.00012 -0.00122
K6 0.00045 0.00215 0.00072
K7 -0.00029 0.00025 -0.00134
K8 -0.00033 -0.00037 -0.00012
Sb1 -0.00117 -0.00102 -0.00137
Sb2 0.00389 -0.00033 -0.00182
Sb3 0.00057 -0.00044 -0.00077
Sb4 -0.00417 0.00323 -0.00283
Sb5 0.00100 0.00207 -0.00232
Sb6 -0.08221 -0.03984 0.04773
Sb7 -0.00043 -0.00154 0.00278
Sb8 0.01700 0.00233 -0.00809
Sb9 -0.00074 -0.00090 -0.00156
Sb10 0.02096 -0.00071 0.00554
Sb11 0.00103 0.00086 0.00001
Sb12 -0.04326 -0.01060 0.00295
Au1 -0.00025 0.00038 0.00061
Au2 0.00003 0.00022 0.00049
Tl1 0.00104 0.00043 0.00242
Tl2 0.00242 -0.00063 -0.00196

O19 moved by 0.00746 0.01302 0.00000; energy -159992.145029
O1 -0.00389 0.00405 0.00774
O2 0.00030 0.00041 -0.00004
O3 -0.00443 0.00252 0.00138
O4 -0.00053 -0.00040 0.00037
O5 0.00034 -0.00122 0.00060
O6 -0.00073 -0.00110 0.00059
O7 0.00402 0.00568 -0.00007
O8 -0.01085 0.02563 0.00665
O9 -0.00826 0.00369 -0.00029
O10 0.00096 0.00024 -0.00002
O11 -0.00005 0.00070 -0.00048
O12 -0.00040 0.00002 0.00050
O13 -0.00272 0.00928 -0.00867
O14 -0.01064 -0.02126 -0.00142
O15 0.00561 -0.00011 -0.00684
O16 0.00012 0.00011 0.00166
O17 -0.00089 -0.00005 -0.00091
O18 -0.00001 0.00045 0.00119
O19 -0.13939 -0.24710 -0.01445
O20 0.00254 0.03191 -0.00640
O21 0.02829 0.00377 -0.00690
O22 0.00204 0.00040 -0.00142
O23 -0.00055 -0.00088 -0.00026
O24 0.00011 0.00010 -0.00010
O25 0.00375 -0.00172 -0.00160
O26 0.00309 0.00620 0.00142
O27 0.00989 0.00152 0.00892
O28 -0.00057 0.00054 -0.00122
O29 0.00011 0.00006 0.00139
O30 -0.00019 0.00027 -0.00062
O31 0.00359 0.00698 -0.00004
O32 0.00787 -0.00593 -0.00056
O33 0.02762 0.02149 0.00664
O34 0.00011 0.00033 0.00034
O35 0.00114 -0.00041 0.00001
O36 0.00064 0.00096 -0.00237
K1 -0.00096 -0.00025 -0.00144
K2 0.00111 0.00211 0.00012
K3 0.00120 0.00267 0.00009
K4 -0.00069 0.00023 0.00113
K5 0.00138 0.00287 0.00128
K6 -0.00226 -0.00454 0.00028
K7 0.00076 0.00033 -0.00030
K8 0.00109 -0.00139 -0.00221
Sb1 0.00153 -0.00015 -0.00295
Sb2 0.00704 -0.01446 -0.00643
Sb3 0.00072 0.00029 0.00088
Sb4 0.01440 -0.02187 0.00475
Sb5 -0.00126 0.00108 -0.00037
Sb6 0.06201 0.07687 -0.03787
Sb7 0.00064 0.00049 0.00222
Sb8 -0.01701 -0.00152 0.00677
Sb9 -0.00158 -0.00137 -0.00061
Sb10 -0.02495 0.00193 -0.00397
Sb11 -0.00002 -0.00155 0.00084
Sb12 0.03959 0.10815 0.05373
Au1 -0.00051 0.00038 -0.00098
Au2 0.00029 0.00036 0.00050
Tl1 -0.00080 0.00091 -0.00094
Tl2 0.00025 0.00136 0.00073

O19 moved by -0.00746 -0.01302 0.00000; energy -159992.145033
O1 -0.00043 -0.00648 -0.00555
O2 -0.00068 -0.00128 0.00018
O3 0.00342 -0.00243 -0.00046
O4 0.00003 -0.00053 -0.00001
O5 -0.00027 0.00000 0.00042
O6 0.00088 0.00118 -0.00044
O7 -0.00327 -0.00718 -0.00041
O8 0.01081 -0.02461 -0.00762
O9 0.00744 -0.00495 -0.00150
O10 -0.00034 0.00017 -0.00092
O11 -0.00033 0.00052 -0.00029
O12 0.00009 0.00072 -0.00012
O13 0.00342 -0.00874 0.00911
O14 0.01064 0.02048 0.00108
O15 -0.00549 -0.00149 0.00663
O16 0.00029 0.00170 -0.00019
O17 0.00086 -0.00055 0.00041
O18 -0.00027 0.00027 0.00074
O19 0.14479 0.24365 0.00023
O20 -0.00276 -0.03321 0.00497
O21 -0.02833 -0.00245 0.00600
O22 0.00200 0.00038 -0.00222
O23 0.00021 -0.00014 -0.00099
O24 0.00002 0.00049 0.00004
O25 -0.00391 0.00268 0.00056
O26 -0.00397 -0.00615 0.00163
O27 -0.00952 -0.00251 -0.00907
O28 -0.00241 -0.00130 0.00096
O29 -0.00068 -0.00101 -0.00056
O30 -0.00064 -0.00087 -0.00046
O31 -0.00386 -0.00698 -0.00033
O32 -0.00852 0.00382 0.00015
O33 -0.02720 -0.01862 -0.00599
O34 0.00006 0.00028 0.00039
O35 0.00077 -0.00110 0.00094
O36 0.00038 0.00079 -0.00182
K1 0.00126 0.00013 0.00109
K2 -0.00116 -0.00168 0.00073
K3 -0.00168 -0.00264 0.00075
K4 -0.00005 -0.00063 -0.00133
K5 -0.00191 -0.00276 -0.00165
K6 0.00247 0.00379 0.00086
K7 -0.00101 0.00071 -0.00195
K8 -0.00069 0.00157 0.00138
Sb1 -0.00003 -0.00181 -0.00041
Sb2 -0.00382 0.01470 0.00540
Sb3 0.00022 -0.00079 0.00133
Sb4 -0.01427 0.02070 -0.00671
Sb5 0.00079 0.00094 -0.00162
Sb6 -0.06923 -0.08114 0.04441
Sb7 -0.00082 -0.00224 0.00285
Sb8 0.01565 0.00402 -0.00665
Sb9 -0.00099 0.00090 -0.00094
Sb10 0.02646 -0.00271 0.00778
Sb11 0.00129 0.00191 0.00039
Sb12 -0.03714 -0.09885 -0.04547
Au1 -0.00019 0.00041 0.00226
Au2 0.00029 0.00008 -0.00020
Tl1 0.00104 0.00028 0.00258
Tl2 0.00027 0.00060 -0.00037

O19 moved by 0.00337 -0.00012 0.01462; energy -159992.145595
O1 -0.00369 0.00506 0.00105
O2 0.00007 -0.00033 -0.00123
O3 0.00091 0.00035 -0.00209
O4 -0.00096 0.00033 0.00201
O5 -0.00066 -0.00139 0.00273
O6 -0.00079 0.00141 0.00534
O7 0.00087 -0.00026 -0.00206
O8 0.00177 -0.00702 -0.00850
O9 0.00005 0.00009 -0.00411
O10 0.00043 -0.00054 0.00222
O11 -0.00074 0.00066 0.00105
O12 -0.00007 0.00075 0.00316
O13 -0.00130 -0.00979 -0.00041
O14 -0.03036 0.01527 0.04385
O15 -0.00494 -0.00232 -0.00238
O16 0.00122 0.00046 0.00362
O17 0.00099 -0.00121 0.00211
O18 0.00017 0.00043 0.00231
O19 0.04541 -0.07072 -0.22477
O20 0.00037 0.01002 -0.00857
O21 0.01334 0.00390 -0.00986
O22 0.00241 0.00027 0.00054
O23 -0.00041 -0.00090 0.00166
O24 0.00038 0.00033 0.00184
O25 0.00092 -0.00111 -0.00274
O26 0.00017 0.00036 -0.00051
O27 0.01169 0.00735 0.00149
O28 -0.00296 -0.00124 0.00214
O29 0.00045 0.00046 0.00200
O30 -0.00047 -0.00025 0.00074
O31 0.00010 0.00064 -0.00206
O32 0.00097 -0.00290 -0.00346
O33 -0.00464 -0.00130 -0.00674
O34 0.00054 0.00056 0.00194
O35 0.00044 -0.00015 0.00326
O36 0.00041 0.00118 -0.00016
K1 0.00002 -0.00034 -0.00055
K2 -0.00608 0.00387 0.00732
K3 -0.00462 0.00287 0.00014
K4 0.00010 0.00081 -0.00245
K5 0.00076 0.00128 -0.00063
K6 0.00008 -0.00053 0.00110
K7 -0.00056 0.00035 -0.00222
K8 0.00013 -0.00122 -0.00082
Sb1 -0.00129 -0.00236 -0.00733
Sb2 0.00181 -0.00114 0.00613
Sb3 0.00288 -0.00057 -0.00403
Sb4 0.00127 0.00193 0.01016
Sb5 0.00036 0.00161 -0.00506
Sb6 -0.03546 -0.02661 0.08405
Sb7 -0.00128 0.00024 -0.00161
Sb8 -0.00270 0.00088 0.00815
Sb9 -0.00058 -0.00050 -0.00460
Sb10 -0.00555 -0.00222 0.01231
Sb11 0.00023 -0.00024 -0.00298
Sb12 0.01499 0.07339 0.10576
Au1 -0.00053 0.00033 -0.00100
Au2 0.00011 0.00014 -0.00094
Tl1 -0.00038 0.00126 -0.00249
Tl2 0.00423 -0.00166 -0.00381

O19 moved by -0.00337 0.00012 -0.01462; energy -159992.145630
O1 -0.00062 -0.00742 0.00111
O2 -0.00044 -0.00054 0.00135
O3 -0.00192 -0.00023 0.00294
O4 0.00047 -0.00129 -0.00165
O5 0.00075 0.00018 -0.00171
O6 0.00096 -0.00135 -0.00524
O7 -0.00011 -0.00124 0.00157
O8 -0.00152 0.00756 0.00749
O9 -0.00090 -0.00139 0.00233
O10 0.00019 0.00095 -0.00316
O11 0.00037 0.00055 -0.00183
O12 -0.00025 -0.00002 -0.00280
O13 0.00188 0.01029 0.00067
O14 0.02899 -0.01544 -0.04241
O15 0.00502 0.00067 0.00214
O16 -0.00083 0.00135 -0.00216
O17 -0.00103 0.00062 -0.00262
O18 -0.00045 0.00029 -0.00037
O19 -0.04384 0.06580 0.21950
O20 -0.00040 -0.01030 0.00712
O21 -0.01275 -0.00262 0.00899
O22 0.00162 0.00051 -0.00420
O23 0.00008 -0.00012 -0.00292
O24 -0.00024 0.00026 -0.00188
O25 -0.00108 0.00204 0.00165
O26 -0.00104 -0.00029 0.00345
O27 -0.01119 -0.00813 -0.00171
O28 -0.00001 0.00049 -0.00238
O29 -0.00103 -0.00142 -0.00115
O30 -0.00036 -0.00035 -0.00181
O31 -0.00045 -0.00057 0.00167
O32 -0.00157 0.00081 0.00305
O33 0.00429 0.00347 0.00732
O34 -0.00038 0.00004 -0.00121
O35 0.00146 -0.00134 -0.00227
O36 0.00061 0.00057 -0.00404
K1 0.00027 0.00023 0.00016
K2 0.00643 -0.00364 -0.00668
K3 0.00421 -0.00288 0.00067
K4 -0.00084 -0.00118 0.00224
K5 -0.00128 -0.00110 0.00013
K6 0.00010 -0.00022 -0.00002
K7 0.00032 0.00069 -0.00001
K8 0.00029 0.00140 -0.00006
Sb1 0.00283 0.00044 0.00400
Sb2 0.00141 0.00142 -0.00700
Sb3 -0.00197 0.00008 0.00627
Sb4 -0.00094 -0.00325 -0.01189
Sb5 -0.00084 0.00039 0.00304
Sb6 0.03295 0.02634 -0.08349
Sb7 0.00110 -0.00202 0.00669
Sb8 0.00122 0.00161 -0.00786
Sb9 -0.00201 0.00004 0.00305
Sb10 0.00717 0.00130 -0.00825
Sb11 0.00106 0.00058 0.00419
Sb12 -0.01310 -0.06685 -0.10189
Au1 -0.00017 0.00046 0.00231
Au2 0.00047 0.00030 0.00129
Tl1 0.00062 -0.00007 0.00417
Tl2 -0.00360 0.00353 0.00412

O20 moved by 0.01500 0.00000 0.00000; energy -159992.145856
O1 -0.00087 -0.00108 0.00130
O2 0.00407 0.00177 0.00035
O3 0.00319 -0.00331 0.00624
O4 0.00048 -0.00028 -0.00080
O5 0.00037 -0.00038 0.00050
O6 -0.00054 0.00026 -0.00014
O7 0.01011 0.00280 -0.00077
O8 0.00337 -0.00196 -0.00012
O9 0.03212 -0.01028 0.00763
O10 0.00031 0.00032 -0.00019
O11 0.00006 0.00063 -0.00065
O12 -0.00027 0.00041 0.00041
O13 -0.00582 0.00969 0.02725
O14 -0.00265 -0.00192 -0.00131
O15 0.00552 -0.00735 -0.00937
O16 0.00014 0.00032 0.00153
O17 0.00028 -0.00050 -0.00026
O18 -0.00024 -0.00035 0.00055
O19 -0.00406 0.00516 0.00077
O20 -0.17397 0.07523 -0.09602
O21 0.01594 -0.01651 -0.00400
O22 0.00205 0.00034 -0.00175
O23 -0.00026 -0.00058 -0.00032
O24 0.00020 0.00024 0.00007
O25 0.00267 -0.00307 -0.00105
O26 -0.00458 0.00025 0.00044
O27 0.00047 -0.00017 -0.00086
O28 -0.00212 0.00053 0.00121
O29 -0.00128 -0.00061 0.00208
O30 0.00062 -0.00022 0.00101
O31 -0.00474 -0.01201 0.00241
O32 0.00308 -0.00327 0.00007
O33 -0.00035 0.00314 -0.00092
O34 0.00014 0.00019 0.00125
O35 0.00071 -0.00078 0.00103
O36 0.00063 0.00106 -0.00128
K1 -0.00172 0.00057 -0.00165
K2 -0.00222 -0.00300 0.00272
K3 -0.00063 0.00265 0.00034
K4 0.00088 -0.00027 -0.00015
K5 -0.00064 -0.00082 -0.00019
K6 0.01549 0.00729 0.01117
K7 -0.00093 0.00066 -0.00227
K8 0.00369 -0.00062 -0.00044
Sb1 0.00168 -0.00038 -0.00289
Sb2 -0.01648 0.00099 -0.00895
Sb3 0.00035 -0.00084 0.00160
Sb4 0.09115 -0.04453 0.05765
Sb5 0.00075 0.00043 -0.00144
Sb6 0.04303 -0.00794 0.00488
Sb7 -0.00050 -0.00015 0.00211
Sb8 -0.02031 0.00111 0.00377
Sb9 -0.00273 -0.00027 -0.00102
Sb10 0.00527 0.00355 -0.00067
Sb11 0.00062 0.00007 -0.00167
Sb12 -0.00162 0.00010 -0.00057
Au1 -0.00037 0.00032 0.00070
Au2 0.00025 0.00030 -0.00002
Tl1 -0.00020 0.00057 0.00084
Tl2 0.00040 0.00249 -0.00015

O20 moved by -0.01500 0.00000 0.00000; energy -159992.145872
O1 -0.00345 -0.00129 0.00091
O2 -0.00444 -0.00261 -0.00018
O3 -0.00432 0.00345 -0.00534
O4 -0.00097 -0.00067 0.00114
O5 -0.00029 -0.00083 0.00051
O6 0.00069 -0.00018 0.00027
O7 -0.00934 -0.00427 0.00030
O8 -0.00306 0.00253 -0.00082
O9 -0.03199 0.00874 -0.00935
O10 0.00030 0.00009 -0.00075
O11 -0.00043 0.00060 -0.00014
O12 -0.00005 0.00033 -0.00004
O13 0.00609 -0.00896 -0.02685
O14 0.00238 0.00118 0.00146
O15 -0.00551 0.00579 0.00935
O16 0.00026 0.00148 -0.00006
O17 -0.00030 -0.00011 -0.00025
O18 -0.00003 0.00107 0.00138
O19 0.00405 -0.00559 -0.00198
O20 0.17086 -0.07059 0.09111
O21 -0.01567 0.01808 0.00311
O22 0.00199 0.00045 -0.00189
O23 -0.00008 -0.00045 -0.00093
O24 -0.00006 0.00035 -0.00012
O25 -0.00285 0.00404 0.00000
O26 0.00367 -0.00016 0.00255
O27 -0.00019 -0.00074 0.00051
O28 -0.00086 -0.00130 -0.00146
O29 0.00071 -0.00034 -0.00124
O30 -0.00144 -0.00039 -0.00209
O31 0.00433 0.01187 -0.00279
O32 -0.00372 0.00119 -0.00047
O33 0.00000 -0.00098 0.00154
O34 0.00003 0.00042 -0.00052
O35 0.00119 -0.00071 -0.00005
O36 0.00039 0.00069 -0.00293
K1 0.00200 -0.00069 0.00129
K2 0.00239 0.00328 -0.00203
K3 0.00020 -0.00263 0.00050
K4 -0.00163 -0.00011 -0.00004
K5 0.00009 0.00083 -0.00008
K6 -0.01587 -0.00853 -0.01071
K7 0.00070 0.00037 0.00003
K8 -0.00323 0.00075 -0.00051
Sb1 -0.00016 -0.00156 -0.00047
Sb2 0.01963 -0.00067 0.00782
Sb3 0.00060 0.00033 0.00063
Sb4 -0.08758 0.03910 -0.05520
Sb5 -0.00123 0.00158 -0.00056
Sb6 -0.04354 0.00875 -0.00510
Sb7 0.00032 -0.00161 0.00296
Sb8 0.01892 0.00129 -0.00364
Sb9 0.00014 -0.00018 -0.00051
Sb10 -0.00363 -0.00448 0.00458
Sb11 0.00066 0.00028 0.00291
Sb12 0.00272 0.00111 0.00196
Au1 -0.00033 0.00047 0.00059
Au2 0.00032 0.00014 0.00036
Tl1 0.00045 0.00060 0.00084
Tl2 0.00017 -0.00057 0.00048

O20 moved by 0.00746 0.01302 0.00000; energy -159992.145926
O1 -0.00130 -0.00018 0.00155
O2 0.00023 -0.00031 -0.00059
O3 -0.00203 -0.00150 -0.00042
O4 -0.00030 -0.00117 0.00023
O5 0.00036 -0.00012 0.00031
O6 0.00007 -0.00011 -0.00097
O7 0.00224 -0.00195 -0.00163
O8 -0.00004 0.00405 -0.00026
O9 0.00369 -0.00748 0.00049
O10 0.00039 0.00042 -0.00025
O11 -0.00004 0.00028 -0.00006
O12 -0.00018 0.00026 0.00008
O13 0.00674 -0.00990 0.02875
O14 -0.00106 0.00429 0.00592
O15 -0.00291 -0.00486 -0.00070
O16 -0.00007 0.00105 0.00046
O17 0.00001 -0.00002 -0.00024
O18 -0.00048 0.00091 0.00169
O19 0.00696 0.03049 0.00738
O20 -0.02098 -0.17741 -0.09207
O21 -0.01079 0.00250 0.00168
O22 0.00210 0.00042 -0.00159
O23 -0.00011 -0.00043 -0.00066
O24 0.00004 0.00065 0.00044
O25 -0.00151 0.00428 -0.00114
O26 -0.00196 0.00470 -0.00946
O27 0.00370 0.00175 0.00018
O28 -0.00167 0.00052 0.00132
O29 -0.00074 -0.00188 0.00158
O30 0.00041 -0.00064 0.00055
O31 -0.00798 0.02622 -0.00462
O32 -0.00096 0.00271 -0.00018
O33 0.00749 0.00755 -0.00067
O34 0.00009 -0.00009 0.00122
O35 0.00061 -0.00074 0.00118
O36 0.00078 0.00063 -0.00235
K1 0.00006 0.00066 0.00018
K2 -0.00385 -0.00047 0.00300
K3 0.00176 -0.00160 0.00062
K4 0.00025 -0.00016 -0.00146
K5 -0.00101 -0.00185 0.00098
K6 0.01445 0.00934 0.01154
K7 -0.00088 0.00085 -0.00217
K8 0.00163 0.00256 -0.00131
Sb1 0.00144 0.00018 -0.00159
Sb2 -0.00082 -0.00138 -0.00184
Sb3 -0.00020 0.00016 0.00151
Sb4 0.01243 0.04020 0.00485
Sb5 0.00009 -0.00026 -0.00212
Sb6 0.00522 0.09226 0.04925
Sb7 0.00033 -0.00157 0.00196
Sb8 0.00526 0.00289 -0.00197
Sb9 -0.00267 -0.00018 -0.00118
Sb10 -0.00900 -0.01536 0.00769
Sb11 0.00131 0.00083 -0.00123
Sb12 -0.00722 -0.01471 -0.00726
Au1 -0.00031 0.00036 0.00035
Au2 -0.00039 0.00160 0.00278
Tl1 -0.00017 0.00043 0.00074
Tl2 0.00150 0.00033 -0.00048

O20 moved by -0.00746 -0.01302 0.00000; energy -159992.145945
O1 -0.00304 -0.00216 0.00065
O2 -0.00063 -0.00056 0.00072
O3 0.00095 0.00168 0.00125
O4 -0.00020 0.00021 0.00013
O5 -0.00028 -0.00109 0.00070
O6 0.00008 0.00018 0.00109
O7 -0.00153 0.00045 0.00116
O8 0.00023 -0.00328 -0.00069
O9 -0.00472 0.00619 -0.00233
O10 0.00023 -0.00001 -0.00069
O11 -0.00033 0.00094 -0.00072
O12 -0.00014 0.00047 0.00029
O13 -0.00616 0.01014 -0.02832
O14 0.00075 -0.00506 -0.00569
O15 0.00297 0.00314 0.00054
O16 0.00048 0.00076 0.00101
O17 -0.00005 -0.00058 -0.00027
O18 0.00020 -0.00018 0.00024
O19 -0.00665 -0.02987 -0.00847
O20 0.02391 0.17229 0.08772
O21 0.01105 -0.00124 -0.00255
O22 0.00194 0.00036 -0.00205
O23 -0.00022 -0.00059 -0.00059
O24 0.00009 -0.00006 -0.00048
O25 0.00134 -0.00335 0.00009
O26 0.00112 -0.00472 0.01261
O27 -0.00337 -0.00267 -0.00049
O28 -0.00131 -0.00128 -0.00156
O29 0.00018 0.00093 -0.00073
O30 -0.00125 0.00004 -0.00163
O31 0.00793 -0.02656 0.00422
O32 0.00033 -0.00481 -0.00022
O33 -0.00777 -0.00536 0.00128
O34 0.00008 0.00070 -0.00049
O35 0.00129 -0.00075 -0.00021
O36 0.00023 0.00112 -0.00184
K1 0.00023 -0.00078 -0.00055
K2 0.00397 0.00082 -0.00230
K3 -0.00218 0.00159 0.00023
K4 -0.00100 -0.00022 0.00127
K5 0.00046 0.00184 -0.00122
K6 -0.01498 -0.01035 -0.01109
K7 0.00065 0.00018 -0.00005
K8 -0.00123 -0.00238 0.00044
Sb1 0.00008 -0.00211 -0.00176
Sb2 0.00419 0.00153 0.00094
Sb3 0.00114 -0.00064 0.00072
Sb4 -0.01249 -0.04106 -0.00712
Sb5 -0.00057 0.00227 0.00012
Sb6 -0.00789 -0.08655 -0.04545
Sb7 -0.00050 -0.00020 0.00311
Sb8 -0.00665 -0.00034 0.00209
Sb9 0.00010 -0.00028 -0.00037
Sb10 0.01053 0.01450 -0.00378
Sb11 -0.00004 -0.00049 0.00246
Sb12 0.00835 0.01567 0.00845
Au1 -0.00039 0.00043 0.00094
Au2 0.00098 -0.00117 -0.00247
Tl1 0.00041 0.00075 0.00092
Tl2 -0.00092 0.00157 0.00082

O20 moved by 0.00337 -0.00012 0.01462; energy -159992.144972
O1 -0.00161 -0.00104 0.00033
O2 0.00075 -0.00078 -0.00217
O3 0.00678 -0.00383 0.00095
O4 -0.00152 -0.00096 0.00215
O5 0.00008 -0.00074 0.00161
O6 -0.00076 -0.00057 0.00231
O7 0.00328 -0.00106 -0.00382
O8 0.00118 0.00003 -0.00224
O9 0.00020 -0.00201 -0.00711
O10 0.00056 0.00019 0.00126
O11 -0.00076 0.00047 0.00135
O12 -0.00022 0.00031 0.00256
O13 0.02573 0.01635 0.05499
O14 0.00017 0.00611 -0.00099
O15 -0.00794 0.00385 -0.00320
O16 0.00040 -0.00018 0.00235
O17 -0.00006 -0.00025 0.00092
O18 -0.00031 0.00193 0.00300
O19 -0.00295 -0.00458 -0.00781
O20 -0.13319 -0.02964 -0.26925
O21 0.01012 -0.00858 -0.00904
O22 0.00199 0.00027 -0.00009
O23 -0.00049 -0.00073 0.00108
O24 0.00016 0.00082 0.00186
O25 0.00007 0.00017 -0.00274
O26 -0.00109 -0.00834 0.00192
O27 -0.00010 -0.00004 -0.00226
O28 -0.00170 0.00085 0.00246
O29 0.00101 -0.00093 0.00630
O30 0.00093 0.00003 0.00220
O31 -0.00289 0.00610 -0.00686
O32 0.00059 -0.00150 -0.00198
O33 -0.00051 0.00286 -0.00310
O34 0.00102 -0.00016 0.00396
O35 0.00080 -0.00064 0.00268
O36 0.00052 0.00160 0.00087
K1 -0.00139 0.00092 -0.00076
K2 0.00323 0.00165 0.00125
K3 -0.00002 0.00037 0.00116
K4 0.00108 -0.00095 -0.00352
K5 -0.00075 -0.00040 -0.00017
K6 0.01337 0.00718 0.01275
K7 -0.00211 0.00126 -0.00419
K8 0.00141 -0.00058 -0.00011
Sb1 0.00059 0.00168 -0.00762
Sb2 -0.00468 0.00016 0.00386
Sb3 0.00142 0.00017 -0.00236
Sb4 0.08392 -0.04682 0.12046
Sb5 0.00001 -0.00015 -0.00449
Sb6 0.00699 0.06096 0.09798
Sb7 0.00054 -0.00041 -0.00089
Sb8 -0.00153 -0.00103 0.01159
Sb9 -0.00087 -0.00142 -0.00477
Sb10 0.00148 0.00272 0.01064
Sb11 -0.00203 -0.00116 -0.00591
Sb12 -0.00164 -0.00164 0.00660
Au1 -0.00025 0.00044 -0.00038
Au2 0.00079 -0.00046 -0.00293
Tl1 -0.00023 0.00085 -0.00124
Tl2 0.00043 0.00131 -0.00137

O20 moved by -0.00337 0.00012 -0.01462; energy -159992.145034
O1 -0.00271 -0.00131 0.00184
O2 -0.00111 -0.00008 0.00228
O3 -0.00778 0.00395 -0.00012
O4 0.00103 0.00002 -0.00180
O5 0.00001 -0.00047 -0.00058
O6 0.00092 0.00066 -0.00218
O7 -0.00253 -0.00043 0.00335
O8 -0.00093 0.00063 0.00127
O9 -0.00118 0.00078 0.00522
O10 0.00006 0.00021 -0.00220
O11 0.00038 0.00075 -0.00213
O12 -0.00009 0.00043 -0.00219
O13 -0.02404 -0.01495 -0.05258
O14 -0.00045 -0.00677 0.00112
O15 0.00799 -0.00551 0.00294
O16 0.00000 0.00200 -0.00086
O17 0.00003 -0.00035 -0.00142
O18 0.00004 -0.00122 -0.00107
O19 0.00295 0.00404 0.00658
O20 0.12772 0.03105 0.26078
O21 -0.00961 0.00976 0.00821
O22 0.00205 0.00052 -0.00356
O23 0.00016 -0.00029 -0.00233
O24 -0.00002 -0.00023 -0.00191
O25 -0.00022 0.00076 0.00165
O26 0.00021 0.00829 0.00107
O27 0.00039 -0.00087 0.00189
O28 -0.00128 -0.00163 -0.00270
O29 -0.00159 -0.00003 -0.00549
O30 -0.00177 -0.00063 -0.00328
O31 0.00253 -0.00600 0.00647
O32 -0.00119 -0.00059 0.00157
O33 0.00017 -0.00069 0.00371
O34 -0.00086 0.00077 -0.00324
O35 0.00111 -0.00087 -0.00171
O36 0.00050 0.00015 -0.00508
K1 0.00169 -0.00106 0.00037
K2 -0.00307 -0.00133 -0.00062
K3 -0.00041 -0.00036 -0.00035
K4 -0.00180 0.00057 0.00330
K5 0.00020 0.00040 -0.00011
K6 -0.01398 -0.00844 -0.01212
K7 0.00184 -0.00021 0.00194
K8 -0.00086 0.00065 -0.00098
Sb1 0.00092 -0.00366 0.00428
Sb2 0.00794 0.00006 -0.00471
Sb3 -0.00049 -0.00067 0.00458
Sb4 -0.07763 0.04041 -0.11797
Sb5 -0.00049 0.00217 0.00248
Sb6 -0.00847 -0.05638 -0.09651
Sb7 -0.00072 -0.00136 0.00596
Sb8 0.00001 0.00352 -0.01135
Sb9 -0.00171 0.00097 0.00323
Sb10 0.00009 -0.00364 -0.00660
Sb11 0.00334 0.00154 0.00715
Sb12 0.00278 0.00280 -0.00511
Au1 -0.00045 0.00035 0.00169
Au2 -0.00021 0.00090 0.00326
Tl1 0.00046 0.00033 0.00292
Tl2 0.00016 0.00062 0.00173

O21 moved by 0.01500 0.00000 0.00000; energy -159992.145090
O1 -0.00214 0.00209 0.00028
O2 0.00370 0.00362 -0.00589
O3 0.00080 0.00005 0.00039
O4 0.00029 -0.00034 0.00034
O5 0.00122 -0.00103 0.00171
O6 0.00081 -0.00012 -0.00097
O7 0.01659 0.02220 -0.00675
O8 0.00003 0.00979 -0.00103
O9 0.00660 -0.00066 -0.00105
O10 0.00042 0.00002 -0.00002
O11 -0.00020 0.00068 -0.00010
O12 -0.00008 0.00038 -0.00028
O13 0.00415 -0.00422 0.00669
O14 0.00446 0.00699 0.00982
O15 -0.02372 -0.00143 0.00109
O16 -0.00110 0.00112 0.00007
O17 -0.00012 -0.00007 -0.00036
O18 -0.00041 -0.00008 0.00115
O19 0.03165 0.01481 0.00578
O20 0.01585 -0.02205 0.00556
O21 -0.27597 0.00660 -0.01465
O22 0.00200 0.00032 -0.00177
O23 0.00036 -0.00047 -0.00116
O24 -0.00011 0.00035 0.00004
O25 0.00531 -0.00733 -0.01099
O26 -0.00046 -0.00339 0.00236
O27 0.00840 -0.00045 -0.00025
O28 -0.00134 -0.00053 -0.00023
O29 -0.00085 -0.00078 -0.00030
O30 -0.00075 0.00069 0.00046
O31 -0.00023 -0.00926 0.00007
O32 0.03285 -0.01580 -0.00627
O33 0.00667 0.00140 0.00019
O34 -0.00005 0.00033 0.00034
O35 0.00098 -0.00082 0.00063
O36 0.00042 0.00101 -0.00166
K1 0.00397 0.00019 -0.00103
K2 -0.00468 0.00018 0.00056
K3 0.00205 -0.00033 0.00083
K4 -0.00004 0.00015 -0.00115
K5 -0.00109 -0.00153 0.00154
K6 0.00309 -0.00028 0.00074
K7 -0.00069 0.00047 -0.00112
K8 -0.00049 0.00091 0.00067
Sb1 0.00118 -0.00135 -0.00041
Sb2 -0.00889 -0.01181 0.00596
Sb3 -0.00095 -0.00045 0.00095
Sb4 -0.01009 0.01147 -0.00711
Sb5 -0.00031 0.00207 -0.00182
Sb6 0.10766 -0.02089 0.04737
Sb7 0.00015 -0.00092 0.00249
Sb8 0.09077 0.01676 -0.03653
Sb9 -0.00180 -0.00073 -0.00136
Sb10 -0.00998 0.02189 0.00902
Sb11 0.00181 0.00030 0.00041
Sb12 -0.01022 -0.02183 -0.00618
Au1 -0.00044 0.00051 0.00056
Au2 0.00030 0.00013 -0.00007
Tl1 -0.00087 0.00076 0.00241
Tl2 0.00355 0.00074 0.00002

O21 moved by -0.01500 0.00000 0.00000; energy -159992.145088
O1 -0.00217 -0.00442 0.00194
O2 -0.00399 -0.00443 0.00601
O3 -0.00182 0.00006 0.00050
O4 -0.00078 -0.00061 0.00001
O5 -0.00113 -0.00018 -0.00070
O6 -0.00067 0.00019 0.00109
O7 -0.01596 -0.02412 0.00624
O8 0.00018 -0.00911 0.00006
O9 -0.00744 -0.00064 -0.00073
O10 0.00020 0.00038 -0.00092
O11 -0.00017 0.00054 -0.00069
O12 -0.00024 0.00035 0.00065
O13 -0.00362 0.00485 -0.00645
O14 -0.00476 -0.00756 -0.00943
O15 0.02369 0.00002 -0.00182
O16 0.00149 0.00069 0.00143
O17 0.00008 -0.00054 -0.00013
O18 0.00015 0.00079 0.00079
O19 -0.03066 -0.01475 -0.00689
O20 -0.01575 0.02124 -0.00705
O21 0.27560 0.00078 0.00133
O22 0.00205 0.00046 -0.00186
O23 -0.00070 -0.00055 -0.00008
O24 0.00025 0.00024 -0.00008
O25 -0.00543 0.00836 0.01010
O26 -0.00041 0.00345 0.00063
O27 -0.00809 -0.00044 -0.00003
O28 -0.00164 -0.00022 -0.00001
O29 0.00027 -0.00017 0.00114
O30 -0.00008 -0.00130 -0.00153
O31 -0.00006 0.00930 -0.00045
O32 -0.03448 0.01403 0.00589
O33 -0.00699 0.00088 0.00042
O34 0.00022 0.00028 0.00039
O35 0.00092 -0.00067 0.00035
O36 0.00060 0.00074 -0.00253
K1 -0.00380 -0.00034 0.00052
K2 0.00482 0.00015 0.00015
K3 -0.00247 0.00011 0.00017
K4 -0.00068 -0.00052 0.00097
K5 0.00054 0.00151 -0.00177
K6 -0.00290 -0.00052 0.00037
K7 0.00045 0.00057 -0.00112
K8 0.00090 -0.00072 -0.00152
Sb1 0.00036 -0.00059 -0.00296
Sb2 0.01213 0.01204 -0.00698
Sb3 0.00189 -0.00003 0.00129
Sb4 0.01034 -0.01270 0.00523
Sb5 -0.00018 -0.00007 -0.00019
Sb6 -0.10028 0.01884 -0.04069
Sb7 -0.00033 -0.00084 0.00255
Sb8 -0.09916 -0.01709 0.04291
Sb9 -0.00079 0.00028 -0.00019
Sb10 0.01152 -0.02293 -0.00521
Sb11 -0.00053 0.00004 0.00080
Sb12 0.01137 0.02273 0.00739
Au1 -0.00026 0.00028 0.00072
Au2 0.00029 0.00030 0.00039
Tl1 0.00111 0.00043 -0.00077
Tl2 -0.00297 0.00118 0.00031

O21 moved by 0.00746 0.01302 0.00000; energy -159992.145972
O1 -0.00217 0.00245 0.00055
O2 0.00408 0.00114 -0.00510
O3 0.00012 0.00165 0.00017
O4 0.00013 -0.00030 0.00017
O5 0.00061 -0.00117 0.00103
O6 0.00061 -0.00036 -0.00067
O7 0.02503 0.02298 -0.00831
O8 0.00171 0.01087 0.00020
O9 0.00312 0.00096 -0.00106
O10 0.00038 0.00003 -0.00031
O11 0.00001 0.00070 -0.00066
O12 -0.00010 0.00012 -0.00019
O13 0.00000 -0.00218 0.00113
O14 0.00691 0.00209 0.01058
O15 -0.01235 -0.00212 -0.02720
O16 -0.00019 -0.00007 -0.00091
O17 0.00047 0.00071 -0.00160
O18 -0.00124 0.00033 -0.00031
O19 0.02406 0.00552 0.00353
O20 -0.00723 -0.00041 -0.00225
O21 -0.13173 -0.10696 0.08145
O22 0.00199 0.00062 -0.00240
O23 0.00014 -0.00053 -0.00121
O24 -0.00013 0.00000 -0.00048
O25 -0.00328 -0.00402 0.00084
O26 -0.00046 0.00035 0.00202
O27 0.00429 0.00034 0.00014
O28 -0.00162 0.00002 0.00003
O29 -0.00077 -0.00090 0.00072
O30 -0.00025 0.00040 0.00034
O31 -0.00174 0.00098 0.00100
O32 0.00787 -0.01055 -0.00260
O33 0.00330 0.00283 -0.00002
O34 -0.00012 0.00010 0.00015
O35 0.00070 -0.00045 0.00055
O36 0.00055 0.00106 -0.00204
K1 0.00254 0.00274 -0.00015
K2 -0.00235 0.00111 0.00034
K3 0.00090 0.01760 -0.01027
K4 0.00046 0.00055 0.00049
K5 -0.00177 -0.00131 0.00120
K6 0.00166 -0.00410 -0.00196
K7 -0.00042 0.00036 -0.00063
K8 0.00077 -0.00068 -0.00050
Sb1 0.00059 0.00044 -0.00062
Sb2 -0.00847 -0.01469 0.00767
Sb3 -0.00054 0.00010 0.00159
Sb4 -0.00046 -0.00309 0.00066
Sb5 0.00085 0.00162 -0.00091
Sb6 0.02844 0.03370 -0.00580
Sb7 0.00001 -0.00111 0.00448
Sb8 0.06353 0.05153 -0.04474
Sb9 -0.00216 -0.00177 -0.00052
Sb10 -0.00059 0.00531 0.00488
Sb11 0.00140 -0.00027 0.00014
Sb12 -0.00860 -0.01595 -0.00349
Au1 -0.00044 0.00041 0.00104
Au2 0.00033 0.00016 0.00037
Tl1 -0.00032 0.00083 0.00112
Tl2 0.00193 0.00030 -0.00167

O21 moved by -0.00746 -0.01302 0.00000; energy -159992.145940
O1 -0.00214 -0.00481 0.00169
O2 -0.00439 -0.00192 0.00526
O3 -0.00115 -0.00153 0.00072
O4 -0.00063 -0.00065 0.00018
O5 -0.00054 -0.00003 -0.00002
O6 -0.00046 0.00043 0.00080
O7 -0.02499 -0.02524 0.00790
O8 -0.00144 -0.01024 -0.00115
O9 -0.00409 -0.00225 -0.00071
O10 0.00023 0.00037 -0.00063
O11 -0.00038 0.00052 -0.00013
O12 -0.00022 0.00062 0.00056
O13 0.00054 0.00280 -0.00094
O14 -0.00709 -0.00275 -0.01018
O15 0.01265 0.00072 0.02711
O16 0.00060 0.00186 0.00238
O17 -0.00050 -0.00131 0.00109
O18 0.00095 0.00039 0.00223
O19 -0.02359 -0.00584 -0.00470
O20 0.00708 0.00017 0.00073
O21 0.13735 0.10816 -0.08510
O22 0.00206 0.00016 -0.00124
O23 -0.00047 -0.00050 -0.00004
O24 0.00027 0.00059 0.00043
O25 0.00318 0.00497 -0.00190
O26 -0.00041 -0.00028 0.00094
O27 -0.00397 -0.00125 -0.00047
O28 -0.00136 -0.00078 -0.00027
O29 0.00020 -0.00005 0.00013
O30 -0.00057 -0.00100 -0.00142
O31 0.00138 -0.00090 -0.00137
O32 -0.00860 0.00860 0.00219
O33 -0.00360 -0.00064 0.00063
O34 0.00029 0.00051 0.00058
O35 0.00120 -0.00104 0.00043
O36 0.00047 0.00069 -0.00217
K1 -0.00233 -0.00286 -0.00031
K2 0.00251 -0.00080 0.00034
K3 -0.00147 -0.01683 0.01048
K4 -0.00119 -0.00092 -0.00067
K5 0.00121 0.00131 -0.00145
K6 -0.00151 0.00335 0.00309
K7 0.00018 0.00067 -0.00161
K8 -0.00034 0.00085 -0.00037
Sb1 0.00093 -0.00237 -0.00274
Sb2 0.01180 0.01495 -0.00880
Sb3 0.00148 -0.00059 0.00064
Sb4 0.00088 0.00178 -0.00244
Sb5 -0.00131 0.00039 -0.00109
Sb6 -0.02946 -0.03255 0.00552
Sb7 -0.00020 -0.00064 0.00061
Sb8 -0.06946 -0.04963 0.04860
Sb9 -0.00043 0.00130 -0.00102
Sb10 0.00215 -0.00621 -0.00097
Sb11 -0.00012 0.00062 0.00108
Sb12 0.00962 0.01705 0.00479
Au1 -0.00027 0.00037 0.00024
Au2 0.00024 0.00028 -0.00003
Tl1 0.00056 0.00035 0.00055
Tl2 -0.00133 0.00162 0.00201

O21 moved by 0.00337 -0.00012 0.01462; energy -159992.145216
O1 -0.00252 -0.00006 -0.00072
O2 -0.00490 -0.00395 -0.00234
O3 -0.00016 -0.00032 -0.00085
O4 -0.00011 -0.00042 0.00147
O5 0.00181 -0.00152 0.00297
O6 -0.00075 0.00030 0.00118
O7 0.00730 0.00916 -0.00973
O8 -0.00100 0.00249 -0.00376
O9 0.00113 -0.00101 -0.00301
O10 0.00072 0.00001 0.00160
O11 -0.00055 0.00054 0.00157
O12 -0.00044 0.00034 0.00177
O13 0.00673 -0.00520 0.00079
O14 0.00990 0.00701 0.00207
O15 -0.00404 -0.03056 0.05072
O16 -0.00112 -0.00029 0.00620
O17 -0.00035 -0.00134 0.00181
O18 0.00077 -0.00014 0.00329
O19 -0.00093 0.00045 -0.00683
O20 0.00013 -0.00075 -0.00712
O21 -0.07206 0.10232 -0.24904
O22 0.00220 -0.00004 0.00026
O23 -0.00134 -0.00090 0.00238
O24 0.00045 0.00058 0.00224
O25 -0.00903 0.00469 -0.00246
O26 -0.00011 -0.00037 0.00013
O27 0.00228 -0.00037 -0.00232
O28 -0.00155 -0.00036 0.00096
O29 -0.00065 0.00053 0.00263
O30 -0.00021 0.00133 0.00198
O31 0.00097 -0.00209 -0.00328
O32 0.01615 -0.00746 -0.00928
O33 0.00136 0.00094 -0.00148
O34 0.00059 0.00050 0.00242
O35 0.00089 -0.00048 0.00227
O36 0.00057 0.00130 0.00033
K1 0.00030 -0.00006 0.00009
K2 -0.00130 -0.00003 0.00115
K3 0.00031 -0.01071 0.00971
K4 -0.00193 -0.00053 -0.00420
K5 0.00084 0.00023 -0.00001
K6 0.00083 -0.00460 0.00106
K7 -0.00018 0.00048 -0.00216
K8 0.00007 0.00068 -0.00014
Sb1 0.00325 -0.00218 -0.00686
Sb2 0.00014 -0.00005 0.00687
Sb3 0.00038 -0.00097 -0.00250
Sb4 -0.00310 0.00474 0.00381
Sb5 -0.00113 0.00163 -0.00477
Sb6 0.08197 -0.03661 0.11191
Sb7 -0.00034 0.00182 -0.00309
Sb8 -0.02861 -0.02574 0.09169
Sb9 -0.00185 -0.00008 -0.00488
Sb10 0.00162 0.00379 0.01389
Sb11 0.00030 -0.00123 -0.00317
Sb12 -0.00546 -0.00599 0.00941
Au1 -0.00021 0.00077 -0.00069
Au2 0.00008 0.00036 -0.00147
Tl1 0.00079 0.00085 -0.00164
Tl2 0.00109 -0.00142 -0.00284

O21 moved by -0.00337 0.00012 -0.01462; energy -159992.145262
O1 -0.00181 -0.00227 0.00288
O2 0.00451 0.00310 0.00242
O3 -0.00086 0.00044 0.00171
O4 -0.00040 -0.00053 -0.00111
O5 -0.00176 0.00033 -0.00196
O6 0.00091 -0.00022 -0.00105
O7 -0.00634 -0.01048 0.00922
O8 0.00125 -0.00178 0.00279
O9 -0.00197 -0.00028 0.00122
O10 -0.00011 0.00041 -0.00255
O11 0.00017 0.00068 -0.00234
O12 0.00012 0.00040 -0.00140
O13 -0.00612 0.00578 -0.00058
O14 -0.01000 -0.00756 -0.00176
O15 0.00381 0.02767 -0.04915
O16 0.00154 0.00211 -0.00477
O17 0.00033 0.00074 -0.00232
O18 -0.00105 0.00087 -0.00136
O19 0.00095 -0.00072 0.00563
O20 -0.00030 0.00044 0.00556
O21 0.06735 -0.09700 0.24223
O22 0.00184 0.00082 -0.00391
O23 0.00102 -0.00012 -0.00366
O24 -0.00032 0.00002 -0.00229
O25 0.00887 -0.00379 0.00130
O26 -0.00076 0.00041 0.00280
O27 -0.00195 -0.00054 0.00195
O28 -0.00144 -0.00041 -0.00119
O29 0.00008 -0.00150 -0.00179
O30 -0.00061 -0.00196 -0.00305
O31 -0.00131 0.00213 0.00291
O32 -0.01672 0.00534 0.00895
O33 -0.00168 0.00124 0.00208
O34 -0.00042 0.00010 -0.00169
O35 0.00102 -0.00102 -0.00130
O36 0.00046 0.00044 -0.00454
K1 -0.00033 -0.00017 -0.00091
K2 0.00145 0.00034 -0.00050
K3 -0.00069 0.01123 -0.00907
K4 0.00117 0.00015 0.00398
K5 -0.00140 -0.00024 -0.00027
K6 -0.00064 0.00385 -0.00001
K7 -0.00006 0.00056 -0.00007
K8 0.00035 -0.00051 -0.00075
Sb1 -0.00176 0.00024 0.00352
Sb2 0.00301 0.00020 -0.00768
Sb3 0.00058 0.00047 0.00473
Sb4 0.00339 -0.00599 -0.00554
Sb5 0.00067 0.00036 0.00277
Sb6 -0.07508 0.03492 -0.10769
Sb7 0.00016 -0.00361 0.00818
Sb8 0.02520 0.02744 -0.09086
Sb9 -0.00073 -0.00037 0.00334
Sb10 -0.00009 -0.00456 -0.00987
Sb11 0.00098 0.00160 0.00440
Sb12 0.00654 0.00706 -0.00796
Au1 -0.00048 0.00002 0.00199
Au2 0.00049 0.00008 0.00181
Tl1 -0.00055 0.00033 0.00334
Tl2 -0.00049 0.00332 0.00320

O22 moved by 0.01500 0.00000 0.00000; energy -159992.146225
O1 -0.01157 -0.00147 0.00774
O2 -0.00018 -0.00073 0.00022
O3 -0.00013 -0.00030 0.00088
O4 -0.00407 -0.00032 -0.00001
O5 0.00217 0.00205 0.00033
O6 0.00011 0.00003 -0.00027
O7 0.00042 -0.00091 0.00023
O8 0.00068 0.00025 0.00006
O9 -0.00038 -0.00071 -0.00054
O10 0.00239 0.00223 -0.00040
O11 -0.00282 0.00956 0.00257
O12 -0.00021 -0.00101 -0.00013
O13 0.00035 0.00056 -0.00002
O14 -0.00006 0.00019 0.00052
O15 -0.00006 -0.00072 -0.00009
O16 -0.00187 0.00176 -0.00050
O17 -0.00287 -0.00831 0.02356
O18 0.00234 0.00410 -0.00623
O19 -0.00004 -0.00007 -0.00016
O20 0.00001 -0.00011 -0.00077
O21 0.00019 0.00058 -0.00024
O22 -0.12682 -0.06391 -0.07273
O23 -0.00271 -0.00438 0.00026
O24 0.01194 0.01290 -0.00310
O25 0.00034 0.00057 -0.00014
O26 -0.00046 -0.00037 0.00007
O27 -0.00042 -0.00032 -0.00012
O28 0.00119 -0.00152 -0.00020
O29 0.00083 -0.00066 0.00078
O30 0.00314 0.00065 0.00271
O31 -0.00007 -0.00013 -0.00060
O32 -0.00031 -0.00099 -0.00002
O33 -0.00049 0.00124 0.00079
O34 0.00194 0.00161 0.00082
O35 0.00863 -0.00359 0.00055
O36 0.02388 0.00694 0.00137
K1 0.00015 -0.00081 -0.00032
K2 0.00002 0.00006 0.00010
K3 0.00063 0.00026 0.00006
K4 -0.00066 -0.00171 -0.00001
K5 -0.00126 0.00069 -0.00107
K6 -0.00020 -0.00035 0.00015
K7 -0.00109 0.00128 -0.00170
K8 0.00067 0.00073 0.00039
Sb1 -0.00048 -0.00083 -0.00279
Sb2 0.00001 0.00075 -0.00215
Sb3 0.00504 -0.00456 -0.00164
Sb4 -0.00080 -0.00087 -0.00053
Sb5 -0.01466 0.00164 0.00222
Sb6 -0.00018 -0.00004 -0.00033
Sb7 0.03199 0.00394 0.01391
Sb8 -0.00035 0.00125 -0.00011
Sb9 0.06139 0.03204 0.03483
Sb10 0.00113 0.00068 0.00242
Sb11 -0.01145 -0.00041 -0.00522
Sb12 0.00045 -0.00175 -0.00130
Au1 0.02407 0.01001 0.00087
Au2 0.00152 0.00078 0.00483
Tl1 -0.00017 0.00133 0.00159
Tl2 -0.00077 0.00119 -0.00138

O22 moved by -0.01500 0.00000 0.00000; energy -159992.146180
O1 0.00723 -0.00089 -0.00573
O2 -0.00021 -0.00014 -0.00009
O3 -0.00087 0.00042 0.00000
O4 0.00351 -0.00059 0.00043
O5 -0.00208 -0.00325 0.00070
O6 0.00002 0.00005 0.00039
O7 0.00032 -0.00060 -0.00070
O8 -0.00044 0.00043 -0.00101
O9 -0.00046 -0.00059 -0.00124
O10 -0.00178 -0.00183 -0.00054
O11 0.00241 -0.00814 -0.00335
O12 -0.00013 0.00177 0.00051
O13 0.00026 0.00002 0.00026
O14 -0.00021 -0.00084 -0.00031
O15 0.00010 -0.00092 -0.00011
O16 0.00227 0.00011 0.00193
O17 0.00273 0.00751 -0.02376
O18 -0.00260 -0.00341 0.00826
O19 0.00009 -0.00019 -0.00100
O20 -0.00005 -0.00027 -0.00070
O21 0.00024 0.00063 -0.00063
O22 0.12775 0.06124 0.06465
O23 0.00233 0.00345 -0.00156
O24 -0.01191 -0.01258 0.00307
O25 -0.00051 0.00038 -0.00092
O26 -0.00041 0.00042 0.00288
O27 0.00071 -0.00058 -0.00023
O28 -0.00416 0.00074 0.00000
O29 -0.00140 -0.00028 0.00008
O30 -0.00404 -0.00127 -0.00377
O31 -0.00027 0.00017 0.00022
O32 -0.00032 -0.00110 -0.00038
O33 0.00016 0.00095 -0.00018
O34 -0.00173 -0.00093 -0.00008
O35 -0.00675 0.00207 0.00045
O36 -0.02207 -0.00503 -0.00555
K1 0.00013 0.00070 -0.00005
K2 0.00013 0.00025 0.00058
K3 -0.00107 -0.00026 0.00079
K4 -0.00008 0.00131 -0.00020
K5 0.00072 -0.00070 0.00081
K6 0.00039 -0.00040 0.00095
K7 0.00084 -0.00025 -0.00052
K8 -0.00026 -0.00054 -0.00125
Sb1 0.00198 -0.00122 -0.00054
Sb2 0.00320 -0.00049 0.00116
Sb3 -0.00405 0.00404 0.00383
Sb4 0.00106 -0.00037 -0.00128
Sb5 0.01414 0.00043 -0.00427
Sb6 -0.00048 0.00112 0.00039
Sb7 -0.03202 -0.00540 -0.00899
Sb8 -0.00101 0.00124 0.00029
Sb9 -0.06155 -0.02937 -0.03329
Sb10 0.00049 -0.00156 0.00154
Sb11 0.01264 0.00069 0.00629
Sb12 0.00066 0.00277 0.00263
Au1 -0.02451 -0.00916 0.00178
Au2 -0.00092 -0.00033 -0.00443
Tl1 0.00043 -0.00014 0.00008
Tl2 0.00135 0.00073 0.00172

O22 moved by 0.00746 0.01302 0.00000; energy -159992.145428
O1 -0.00644 -0.01473 0.00503
O2 -0.00021 -0.00053 -0.00026
O3 -0.00029 -0.00048 0.00083
O4 -0.00235 0.00354 0.00691
O5 0.00336 0.00548 0.00062
O6 -0.00275 0.00197 -0.00029
O7 0.00048 -0.00112 0.00020
O8 -0.00023 0.00072 -0.00134
O9 -0.00043 -0.00081 -0.00049
O10 0.00285 0.00510 -0.00050
O11 0.00290 0.02842 0.00682
O12 -0.00697 0.00425 0.00037
O13 0.00037 0.00054 -0.00006
O14 -0.00015 -0.00021 0.00045
O15 0.00001 -0.00053 -0.00051
O16 -0.00213 0.00594 -0.00545
O17 -0.00850 -0.01457 -0.00059
O18 0.00460 0.00111 -0.00577
O19 -0.00016 0.00000 -0.00043
O20 -0.00005 -0.00009 -0.00084
O21 0.00014 0.00086 -0.00070
O22 -0.11793 -0.19990 -0.01110
O23 -0.00874 0.01803 -0.00687
O24 0.02065 0.01496 -0.00518
O25 0.00012 0.00063 0.00034
O26 -0.00038 -0.00041 -0.00013
O27 0.00015 -0.00065 0.00003
O28 0.00120 -0.00160 0.00036
O29 0.00017 0.00042 0.00058
O30 0.00529 -0.00074 0.00419
O31 0.00008 -0.00032 -0.00081
O32 -0.00008 -0.00093 -0.00001
O33 -0.00016 0.00104 0.00033
O34 0.00246 0.00445 0.00072
O35 0.00724 -0.00431 0.00111
O36 0.02111 0.00274 0.00081
K1 -0.00066 -0.00129 -0.00030
K2 0.00019 -0.00032 -0.00033
K3 0.00026 0.00015 0.00119
K4 -0.00206 -0.00265 0.00007
K5 -0.00011 0.00024 -0.00010
K6 -0.00009 -0.00031 0.00037
K7 0.00017 0.00055 -0.00099
K8 0.00102 0.00148 -0.00042
Sb1 0.00526 -0.01304 0.00309
Sb2 0.00003 0.00040 -0.00125
Sb3 0.01422 -0.01765 -0.00599
Sb4 -0.00066 -0.00076 -0.00035
Sb5 -0.02073 0.00329 0.00413
Sb6 -0.00020 -0.00009 0.00023
Sb7 0.02374 0.06368 -0.01188
Sb8 -0.00044 0.00071 0.00036
Sb9 0.05270 0.06580 0.02612
Sb10 0.00063 0.00086 0.00237
Sb11 -0.01076 -0.00173 -0.00425
Sb12 0.00025 0.00048 -0.00020
Au1 0.01921 0.03900 -0.00151
Au2 0.00135 0.00049 0.00402
Tl1 0.00218 0.00091 -0.00099
Tl2 -0.00075 0.00159 -0.00180

O22 moved by -0.00746 -0.01302 0.00000; energy -159992.145390
O1 0.00209 0.01241 -0.00290
O2 -0.00017 -0.00036 0.00041
O3 -0.00070 0.00060 0.00005
O4 0.00182 -0.00447 -0.00642
O5 -0.00330 -0.00667 0.00046
O6 0.00289 -0.00189 0.00044
O7 0.00026 -0.00039 -0.00067
O8 0.00049 -0.00003 0.00042
O9 -0.00040 -0.00049 -0.00127
O10 -0.00230 -0.00464 -0.00047
O11 -0.00306 -0.02635 -0.00750
O12 0.00662 -0.00352 -0.00001
O13 0.00025 0.00004 0.00030
O14 -0.00011 -0.00043 -0.00024
O15 0.00003 -0.00112 0.00031
O16 0.00254 -0.00410 0.00694
O17 0.00847 0.01398 -0.00012
O18 -0.00491 -0.00036 0.00783
O19 0.00021 -0.00026 -0.00071
O20 0.00001 -0.00029 -0.00061
O21 0.00029 0.00035 -0.00016
O22 0.11723 0.20280 -0.00248
O23 0.00866 -0.01933 0.00562
O24 -0.02110 -0.01493 0.00523
O25 -0.00028 0.00032 -0.00141
O26 -0.00051 0.00046 0.00310
O27 0.00012 -0.00025 -0.00037
O28 -0.00420 0.00085 -0.00058
O29 -0.00074 -0.00138 0.00028
O30 -0.00614 0.00010 -0.00526
O31 -0.00042 0.00037 0.00045
O32 -0.00054 -0.00116 -0.00037
O33 -0.00018 0.00116 0.00030
O34 -0.00229 -0.00386 0.00000
O35 -0.00534 0.00285 -0.00015
O36 -0.01973 -0.00107 -0.00511
K1 0.00093 0.00118 -0.00010
K2 -0.00004 0.00063 0.00098
K3 -0.00071 -0.00016 -0.00036
K4 0.00130 0.00228 -0.00023
K5 -0.00042 -0.00026 -0.00017
K6 0.00029 -0.00043 0.00072
K7 -0.00043 0.00051 -0.00123
K8 -0.00061 -0.00130 -0.00046
Sb1 -0.00372 0.01114 -0.00651
Sb2 0.00312 -0.00008 0.00021
Sb3 -0.01311 0.01708 0.00809
Sb4 0.00093 -0.00045 -0.00150
Sb5 0.02039 -0.00140 -0.00624
Sb6 -0.00047 0.00116 -0.00018
Sb7 -0.02449 -0.07102 0.02120
Sb8 -0.00092 0.00180 -0.00020
Sb9 -0.05046 -0.06260 -0.02288
Sb10 0.00100 -0.00176 0.00156
Sb11 0.01203 0.00208 0.00544
Sb12 0.00087 0.00046 0.00148
Au1 -0.01966 -0.03830 0.00375
Au2 -0.00078 -0.00004 -0.00362
Tl1 -0.00193 0.00025 0.00273
Tl2 0.00132 0.00031 0.00217

O22 moved by 0.00337 -0.00012 0.01462; energy -159992.144216
O1 -0.00134 -0.00130 0.01434
O2 -0.00012 -0.00265 0.00163
O3 0.00180 -0.00055 0.00176
O4 -0.00028 0.01053 0.00063
O5 -0.00018 0.00034 -0.00129
O6 -0.00062 -0.00011 -0.00141
O7 0.00002 -0.00199 0.00247
O8 0.00272 0.00195 0.00665
O9 0.00040 -0.00120 0.00185
O10 0.00025 0.00112 -0.00331
O11 -0.00135 -0.00204 -0.00644
O12 -0.00062 0.00009 -0.00332
O13 0.00055 0.00012 0.00089
O14 0.00054 0.00229 0.00175
O15 -0.00043 -0.00120 0.00085
O16 0.00081 -0.00627 0.00089
O17 0.03022 -0.02030 0.06414
O18 -0.00939 -0.00543 0.00061
O19 -0.00036 0.00054 0.00198
O20 0.00006 0.00004 0.00098
O21 0.00025 -0.00008 0.00168
O22 -0.09538 0.02123 -0.37779
O23 -0.00140 -0.00107 -0.00645
O24 0.00488 0.00526 -0.00741
O25 0.00068 0.00086 0.00063
O26 -0.00145 -0.00018 0.00299
O27 -0.00228 0.00082 0.00103
O28 -0.00131 0.00042 -0.00194
O29 0.00007 -0.00092 -0.00019
O30 0.00776 0.00214 -0.00085
O31 -0.00078 0.00023 0.00226
O32 -0.00032 -0.00099 0.00200
O33 -0.00111 0.00152 0.00322
O34 0.00046 -0.00031 -0.00174
O35 0.00216 -0.00062 -0.00319
O36 0.00200 0.00158 -0.01014
K1 -0.00002 0.00003 -0.00221
K2 -0.00001 -0.00017 -0.00224
K3 0.00064 0.00105 -0.00429
K4 -0.00031 -0.00043 0.00182
K5 -0.00274 0.00129 -0.00370
K6 -0.00002 -0.00053 -0.00186
K7 -0.00158 0.00194 0.00029
K8 0.00218 -0.00089 -0.00348
Sb1 -0.00104 0.00282 0.00246
Sb2 -0.00683 0.00722 -0.00978
Sb3 0.00269 -0.00713 0.00987
Sb4 -0.00061 0.00057 -0.00510
Sb5 0.00320 0.00258 0.00965
Sb6 -0.00028 -0.00085 -0.00347
Sb7 0.01375 -0.02565 0.07247
Sb8 0.00069 0.00301 -0.00297
Sb9 0.04122 0.01953 0.08154
Sb10 0.00258 -0.00043 -0.00123
Sb11 -0.00309 0.00090 0.00567
Sb12 0.00244 -0.01034 -0.00852
Au1 0.01134 0.00128 0.16505
Au2 -0.00077 0.00102 0.00462
Tl1 0.00048 -0.00080 0.00506
Tl2 -0.00084 0.00009 0.00058

O22 moved by -0.00337 0.00012 -0.01462; energy -159992.144220
O1 -0.00304 -0.00103 -0.01302
O2 -0.00027 0.00183 -0.00148
O3 -0.00286 0.00066 -0.00086
O4 -0.00024 -0.01126 -0.00019
O5 0.00028 -0.00152 0.00228
O6 0.00076 0.00018 0.00151
O7 0.00073 0.00052 -0.00296
O8 -0.00251 -0.00130 -0.00769
O9 -0.00126 -0.00010 -0.00362
O10 0.00039 -0.00071 0.00237
O11 0.00095 0.00332 0.00555
O12 0.00028 0.00064 0.00368
O13 0.00006 0.00046 -0.00063
O14 -0.00084 -0.00299 -0.00153
O15 0.00047 -0.00045 -0.00103
O16 -0.00043 0.00807 0.00050
O17 -0.02906 0.01871 -0.06204
O18 0.00903 0.00612 0.00130
O19 0.00041 -0.00082 -0.00313
O20 -0.00010 -0.00042 -0.00245
O21 0.00018 0.00129 -0.00254
O22 0.09457 -0.02088 0.38258
O23 0.00106 0.00021 0.00505
O24 -0.00470 -0.00463 0.00730
O25 -0.00085 0.00010 -0.00168
O26 0.00059 0.00024 -0.00003
O27 0.00263 -0.00175 -0.00137
O28 -0.00164 -0.00118 0.00168
O29 -0.00064 -0.00004 0.00101
O30 -0.00856 -0.00272 -0.00026
O31 0.00043 -0.00018 -0.00264
O32 -0.00030 -0.00109 -0.00240
O33 0.00083 0.00066 -0.00263
O34 -0.00029 0.00094 0.00246
O35 -0.00022 -0.00088 0.00416
O36 -0.00096 0.00010 0.00582
K1 0.00030 -0.00015 0.00186
K2 0.00016 0.00048 0.00294
K3 -0.00105 -0.00103 0.00513
K4 -0.00043 0.00004 -0.00207
K5 0.00216 -0.00128 0.00345
K6 0.00020 -0.00023 0.00298
K7 0.00133 -0.00090 -0.00257
K8 -0.00174 0.00107 0.00264
Sb1 0.00257 -0.00483 -0.00569
Sb2 0.01019 -0.00709 0.00886
Sb3 -0.00179 0.00661 -0.00753
Sb4 0.00091 -0.00181 0.00327
Sb5 -0.00383 -0.00055 -0.01156
Sb6 -0.00039 0.00195 0.00352
Sb7 -0.01432 0.02078 -0.06568
Sb8 -0.00208 -0.00056 0.00313
Sb9 -0.03938 -0.01627 -0.07983
Sb10 -0.00101 -0.00047 0.00516
Sb11 0.00434 -0.00052 -0.00435
Sb12 -0.00136 0.01157 0.00990
Au1 -0.01219 -0.00010 -0.17855
Au2 0.00131 -0.00059 -0.00432
Tl1 -0.00023 0.00198 -0.00346
Tl2 0.00142 0.00182 -0.00031

O23 moved by 0.01500 0.00000 0.00000; energy -159992.145844
O1 -0.00218 -0.00100 0.00229
O2 -0.00017 -0.00207 -0.00097
O3 -0.00051 -0.00046 0.00058
O4 0.00243 -0.00352 0.00048
O5 0.00435 0.00145 0.00012
O6 0.00519 -0.00545 0.00924
O7 0.00076 -0.00092 -0.00106
O8 -0.00013 0.00033 -0.00053
O9 -0.00047 -0.00092 -0.00107
O10 0.00941 0.00378 0.00043
O11 0.00250 -0.00112 -0.00054
O12 0.01456 -0.01403 0.00144
O13 0.00018 0.00059 0.00017
O14 -0.00045 -0.00043 0.00058
O15 0.00079 -0.00092 -0.00022
O16 -0.00352 0.01094 -0.03019
O17 -0.00505 -0.00214 0.00055
O18 0.00371 -0.00284 -0.00497
O19 -0.00059 -0.00022 -0.00069
O20 -0.00011 -0.00008 -0.00105
O21 0.00075 0.00065 -0.00177
O22 -0.00049 -0.00808 -0.00259
O23 -0.17422 0.07978 0.10000
O24 0.02975 -0.00894 -0.00749
O25 0.00342 0.00082 -0.00609
O26 0.00000 0.00083 0.00073
O27 -0.00259 0.00036 -0.00185
O28 0.00007 0.00001 -0.00040
O29 -0.00279 -0.00107 0.00107
O30 -0.00027 -0.00022 0.00007
O31 0.00032 0.00036 -0.00118
O32 -0.00037 -0.00142 -0.00151
O33 -0.00018 0.00164 -0.00059
O34 -0.00309 0.00767 -0.00117
O35 0.00334 -0.00255 0.00066
O36 0.00064 0.00221 -0.00065
K1 -0.00130 -0.00108 0.00128
K2 -0.00038 0.00028 0.00012
K3 -0.00025 0.00067 0.00235
K4 -0.00243 -0.00272 -0.00282
K5 0.00046 -0.00092 -0.00110
K6 0.00011 -0.00066 0.00109
K7 0.00082 0.00184 -0.00063
K8 0.00023 0.00123 -0.00007
Sb1 0.04339 -0.01240 -0.00580
Sb2 0.00124 0.00161 -0.00001
Sb3 -0.01695 -0.00136 -0.00200
Sb4 -0.00049 -0.00115 -0.00033
Sb5 -0.01820 0.00337 0.00691
Sb6 -0.00012 0.00018 0.00012
Sb7 0.09614 -0.04594 -0.05257
Sb8 -0.00228 0.00370 0.00271
Sb9 0.00241 0.00504 0.00048
Sb10 0.00170 -0.00216 0.00518
Sb11 -0.00172 -0.00118 0.00210
Sb12 0.00254 -0.00052 0.00059
Au1 -0.00013 0.00055 -0.00186
Au2 0.00043 -0.00007 -0.00015
Tl1 0.01176 -0.00216 -0.00505
Tl2 -0.00192 0.00083 -0.00239

O23 moved by -0.01500 0.00000 0.00000; energy -159992.145828
O1 -0.00214 -0.00135 -0.00011
O2 -0.00021 0.00120 0.00111
O3 -0.00050 0.00059 0.00029
O4 -0.00293 0.00256 -0.00010
O5 -0.00429 -0.00269 0.00094
O6 -0.00501 0.00545 -0.00895
O7 -0.00001 -0.00058 0.00057
O8 0.00037 0.00035 -0.00044
O9 -0.00037 -0.00038 -0.00072
O10 -0.00883 -0.00342 -0.00139
O11 -0.00286 0.00234 -0.00023
O12 -0.01473 0.01441 -0.00108
O13 0.00044 0.00000 0.00007
O14 0.00018 -0.00024 -0.00038
O15 -0.00074 -0.00072 0.00002
O16 0.00434 -0.00932 0.03187
O17 0.00512 0.00151 -0.00100
O18 -0.00388 0.00354 0.00693
O19 0.00064 -0.00005 -0.00047
O20 0.00007 -0.00030 -0.00042
O21 -0.00032 0.00056 0.00089
O22 0.00455 0.00907 -0.00108
O23 0.17811 -0.08612 -0.10530
O24 -0.03055 0.00971 0.00750
O25 -0.00358 0.00012 0.00500
O26 -0.00088 -0.00077 0.00222
O27 0.00288 -0.00127 0.00150
O28 -0.00306 -0.00075 0.00017
O29 0.00222 0.00018 -0.00029
O30 -0.00053 -0.00037 -0.00113
O31 -0.00065 -0.00031 0.00080
O32 -0.00025 -0.00067 0.00110
O33 -0.00014 0.00055 0.00120
O34 0.00335 -0.00685 0.00185
O35 -0.00149 0.00116 0.00032
O36 0.00041 -0.00043 -0.00353
K1 0.00157 0.00097 -0.00164
K2 0.00053 0.00004 0.00057
K3 -0.00018 -0.00065 -0.00149
K4 0.00167 0.00237 0.00262
K5 -0.00101 0.00092 0.00084
K6 0.00009 -0.00010 0.00003
K7 -0.00105 -0.00082 -0.00162
K8 0.00019 -0.00105 -0.00079
Sb1 -0.04192 0.01070 0.00216
Sb2 0.00199 -0.00138 -0.00093
Sb3 0.01793 0.00094 0.00420
Sb4 0.00077 -0.00009 -0.00148
Sb5 0.01784 -0.00146 -0.00907
Sb6 -0.00054 0.00091 -0.00005
Sb7 -0.10092 0.04937 0.06230
Sb8 0.00090 -0.00121 -0.00252
Sb9 -0.00505 -0.00547 -0.00210
Sb10 -0.00009 0.00126 -0.00121
Sb11 0.00301 0.00135 -0.00083
Sb12 -0.00144 0.00158 0.00077
Au1 -0.00057 0.00024 0.00318
Au2 0.00015 0.00049 0.00046
Tl1 -0.01111 0.00335 0.00616
Tl2 0.00251 0.00107 0.00276

O23 moved by 0.00746 0.01302 0.00000; energy -159992.146125
O1 -0.00240 -0.00137 -0.00044
O2 -0.00033 -0.00103 -0.00070
O3 -0.00099 0.00020 0.00058
O4 -0.00172 0.00347 0.00003
O5 0.00029 -0.00057 0.00106
O6 -0.00323 -0.00389 0.00049
O7 0.00078 -0.00042 -0.00100
O8 -0.00025 0.00007 -0.00100
O9 -0.00078 -0.00054 -0.00108
O10 0.00173 -0.00024 0.00047
O11 -0.00050 0.00341 -0.00032
O12 -0.01193 0.00249 -0.00068
O13 0.00027 0.00047 0.00046
O14 -0.00044 -0.00105 0.00010
O15 0.00064 -0.00077 -0.00023
O16 0.00729 -0.01016 -0.02791
O17 -0.00302 0.01112 0.01054
O18 -0.00180 -0.00131 0.00149
O19 -0.00024 -0.00057 -0.00099
O20 -0.00012 -0.00002 -0.00107
O21 0.00051 0.00060 -0.00146
O22 -0.00273 0.01689 -0.00183
O23 -0.01679 -0.14768 0.07478
O24 0.00380 -0.00577 -0.00124
O25 0.00116 0.00089 -0.00306
O26 -0.00029 0.00038 0.00128
O27 -0.00042 -0.00017 -0.00080
O28 -0.00037 0.00099 -0.00048
O29 -0.00046 0.00414 -0.00478
O30 0.00412 0.00235 -0.00134
O31 0.00005 0.00026 -0.00074
O32 -0.00030 -0.00131 -0.00114
O33 0.00011 0.00127 -0.00035
O34 0.00761 0.03159 -0.00619
O35 0.00008 0.00334 0.00036
O36 0.00726 0.00592 -0.00210
K1 -0.00138 -0.00076 0.00116
K2 0.00021 0.00012 0.00081
K3 0.00009 0.00122 0.00112
K4 -0.00341 -0.00066 -0.00265
K5 -0.00085 0.00095 -0.00139
K6 -0.00023 -0.00089 0.00128
K7 0.00143 -0.00063 -0.00356
K8 0.00123 -0.00040 -0.00015
Sb1 0.01261 0.07551 -0.04400
Sb2 0.00267 -0.00032 0.00068
Sb3 0.00691 0.00147 0.00321
Sb4 0.00039 -0.00142 -0.00051
Sb5 -0.00213 -0.00084 0.00062
Sb6 -0.00038 0.00093 0.00054
Sb7 0.00857 0.03939 -0.00186
Sb8 -0.00196 0.00191 0.00185
Sb9 -0.00984 -0.01581 -0.00206
Sb10 0.00088 -0.00122 0.00349
Sb11 -0.00636 -0.01554 0.00804
Sb12 0.00101 0.00197 0.00186
Au1 -0.00045 0.00058 0.00438
Au2 0.00024 -0.00018 0.00035
Tl1 0.00410 0.00073 -0.00342
Tl2 0.00006 0.00095 -0.00052

O23 moved by -0.00746 -0.01302 0.00000; energy -159992.146124
O1 -0.00192 -0.00098 0.00262
O2 -0.00005 0.00017 0.00083
O3 -0.00002 -0.00009 0.00030
O4 0.00121 -0.00441 0.00035
O5 -0.00019 -0.00063 -0.00004
O6 0.00337 0.00402 -0.00033
O7 -0.00004 -0.00108 0.00051
O8 0.00050 0.00061 0.00003
O9 -0.00006 -0.00076 -0.00070
O10 -0.00107 0.00065 -0.00140
O11 0.00012 -0.00217 -0.00045
O12 0.01180 -0.00183 0.00108
O13 0.00034 0.00012 -0.00023
O14 0.00017 0.00039 0.00010
O15 -0.00061 -0.00087 0.00002
O16 -0.00680 0.01235 0.02951
O17 0.00293 -0.01161 -0.01080
O18 0.00158 0.00198 0.00039
O19 0.00030 0.00030 -0.00017
O20 0.00008 -0.00035 -0.00040
O21 -0.00009 0.00062 0.00058
O22 0.00658 -0.01584 -0.00185
O23 0.01441 0.15172 -0.07937
O24 -0.00352 0.00634 0.00115
O25 -0.00135 0.00006 0.00202
O26 -0.00058 -0.00034 0.00167
O27 0.00074 -0.00074 0.00046
O28 -0.00260 -0.00177 0.00025
O29 -0.00007 -0.00499 0.00566
O30 -0.00498 -0.00296 0.00032
O31 -0.00039 -0.00022 0.00036
O32 -0.00032 -0.00077 0.00074
O33 -0.00043 0.00092 0.00096
O34 -0.00773 -0.03190 0.00698
O35 0.00189 -0.00493 0.00063
O36 -0.00627 -0.00415 -0.00211
K1 0.00166 0.00064 -0.00152
K2 -0.00006 0.00020 -0.00012
K3 -0.00052 -0.00120 -0.00026
K4 0.00270 0.00025 0.00246
K5 0.00030 -0.00094 0.00112
K6 0.00042 0.00014 -0.00018
K7 -0.00169 0.00168 0.00134
K8 -0.00081 0.00058 -0.00071
Sb1 -0.00944 -0.08180 0.04428
Sb2 0.00056 0.00056 -0.00163
Sb3 -0.00597 -0.00202 -0.00105
Sb4 -0.00012 0.00019 -0.00129
Sb5 0.00153 0.00295 -0.00259
Sb6 -0.00028 0.00014 -0.00047
Sb7 -0.00821 -0.04170 0.00635
Sb8 0.00059 0.00056 -0.00167
Sb9 0.00733 0.01529 0.00045
Sb10 0.00072 0.00035 0.00047
Sb11 0.00760 0.01600 -0.00699
Sb12 0.00009 -0.00090 -0.00050
Au1 -0.00025 0.00021 -0.00307
Au2 0.00034 0.00064 0.00001
Tl1 -0.00392 0.00036 0.00506
Tl2 0.00052 0.00097 0.00085

O23 moved by 0.00337 -0.00012 0.01462; energy -159992.145738
O1 -0.00174 -0.00133 0.00239
O2 -0.00018 0.00058 0.00172
O3 -0.00040 -0.00039 0.00157
O4 0.00088 -0.00077 -0.00196
O5 0.00122 0.00123 -0.00244
O6 0.01093 -0.00726 0.00202
O7 -0.00011 -0.00088 0.00167
O8 0.00064 0.00069 0.00142
O9 -0.00036 -0.00087 0.00068
O10 0.00146 0.00149 -0.00539
O11 0.00048 -0.00008 -0.00254
O12 -0.00040 0.00059 -0.00607
O13 0.00041 0.00051 0.00136
O14 0.00002 0.00012 0.00194
O15 -0.00030 -0.00084 0.00132
O16 -0.03194 -0.01093 0.04749
O17 -0.00243 0.01160 -0.00100
O18 -0.00553 0.00227 -0.00137
O19 0.00006 0.00016 0.00165
O20 0.00026 -0.00038 0.00083
O21 -0.00019 0.00026 0.00241
O22 0.00238 -0.00925 -0.00799
O23 0.06040 0.05128 -0.20756
O24 0.01194 -0.00204 -0.00878
O25 -0.00212 0.00053 0.00550
O26 -0.00088 -0.00055 0.00287
O27 0.00085 -0.00083 0.00101
O28 -0.00121 -0.00074 -0.00145
O29 -0.00215 -0.00812 -0.00002
O30 0.00058 -0.00053 -0.00278
O31 -0.00080 -0.00019 0.00162
O32 0.00003 -0.00032 0.00239
O33 0.00007 0.00073 0.00214
O34 0.00090 0.00439 -0.00660
O35 0.00138 -0.00182 -0.00156
O36 0.00064 0.00035 -0.00537
K1 0.00217 0.00113 -0.00212
K2 -0.00036 0.00027 -0.00152
K3 0.00037 -0.00147 -0.00308
K4 -0.00292 -0.00220 -0.00038
K5 -0.00210 -0.00149 -0.00283
K6 0.00003 0.00008 -0.00074
K7 0.00009 -0.00068 -0.00049
K8 0.00039 0.00046 -0.00151
Sb1 0.00706 -0.05231 0.08461
Sb2 0.00130 -0.00020 -0.00373
Sb3 -0.00907 0.00036 0.01120
Sb4 0.00049 -0.00008 -0.00369
Sb5 -0.00138 0.00250 0.00695
Sb6 -0.00067 0.00048 -0.00354
Sb7 -0.03658 0.01969 0.08273
Sb8 0.00065 -0.00068 -0.00456
Sb9 -0.00048 -0.00274 0.01104
Sb10 -0.00020 0.00077 -0.00267
Sb11 0.00234 0.00359 0.00644
Sb12 -0.00013 0.00049 -0.00318
Au1 -0.00050 0.00064 0.00011
Au2 0.00049 0.00046 0.00102
Tl1 -0.00645 0.00059 0.00891
Tl2 0.00069 0.00165 -0.00009

O23 moved by -0.00337 0.00012 -0.01462; energy -159992.145773
O1 -0.00258 -0.00101 -0.00018
O2 -0.00020 -0.00145 -0.00158
O3 -0.00062 0.00051 -0.00069
O4 -0.00136 -0.00019 0.00231
O5 -0.00113 -0.00243 0.00344
O6 -0.01062 0.00719 -0.00178
O7 0.00086 -0.00063 -0.00215
O8 -0.00039 -0.00001 -0.00238
O9 -0.00048 -0.00043 -0.00246
O10 -0.00082 -0.00107 0.00445
O11 -0.00086 0.00129 0.00176
O12 0.00007 0.00015 0.00644
O13 0.00021 0.00007 -0.00113
O14 -0.00030 -0.00078 -0.00174
O15 0.00034 -0.00081 -0.00152
O16 0.03123 0.01230 -0.04466
O17 0.00236 -0.01212 0.00051
O18 0.00529 -0.00155 0.00325
O19 0.00000 -0.00043 -0.00281
O20 -0.00030 -0.00001 -0.00230
O21 0.00063 0.00095 -0.00327
O22 0.00167 0.01003 0.00439
O23 -0.05922 -0.04806 0.20278
O24 -0.01169 0.00255 0.00871
O25 0.00195 0.00043 -0.00657
O26 0.00001 0.00061 0.00010
O27 -0.00053 -0.00008 -0.00134
O28 -0.00177 -0.00001 0.00120
O29 0.00158 0.00717 0.00084
O30 -0.00141 -0.00008 0.00171
O31 0.00046 0.00023 -0.00200
O32 -0.00066 -0.00177 -0.00279
O33 -0.00039 0.00146 -0.00154
O34 -0.00073 -0.00363 0.00728
O35 0.00052 0.00033 0.00253
O36 0.00038 0.00140 0.00119
K1 -0.00188 -0.00124 0.00176
K2 0.00051 0.00005 0.00220
K3 -0.00080 0.00146 0.00392
K4 0.00219 0.00183 0.00014
K5 0.00154 0.00146 0.00257
K6 0.00016 -0.00083 0.00185
K7 -0.00033 0.00173 -0.00176
K8 0.00003 -0.00028 0.00065
Sb1 -0.00504 0.04559 -0.08570
Sb2 0.00194 0.00044 0.00277
Sb3 0.01000 -0.00083 -0.00889
Sb4 -0.00021 -0.00115 0.00187
Sb5 0.00082 -0.00048 -0.00885
Sb6 0.00000 0.00061 0.00360
Sb7 0.03498 -0.02057 -0.07775
Sb8 -0.00203 0.00317 0.00474
Sb9 -0.00208 0.00236 -0.01256
Sb10 0.00181 -0.00168 0.00663
Sb11 -0.00106 -0.00329 -0.00515
Sb12 0.00123 0.00056 0.00453
Au1 -0.00020 0.00013 0.00115
Au2 0.00010 -0.00002 -0.00072
Tl1 0.00697 0.00060 -0.00739
Tl2 -0.00011 0.00025 0.00040

O24 moved by 0.01500 0.00000 0.00000; energy -159992.145055
O1 -0.00272 -0.00140 -0.00088
O2 -0.00058 -0.00033 -0.00021
O3 -0.00113 -0.00263 0.00267
O4 0.00015 0.00321 0.00087
O5 0.00716 0.00592 -0.00878
O6 0.00835 -0.00007 0.00023
O7 0.00028 -0.00057 -0.00034
O8 -0.00020 0.00040 -0.00069
O9 -0.00049 -0.00075 -0.00010
O10 0.02984 0.01201 -0.00280
O11 -0.00015 0.00888 0.00040
O12 0.00585 0.00005 0.00008
O13 0.00060 -0.00003 -0.00003
O14 -0.00134 0.00008 0.00021
O15 -0.00007 -0.00064 -0.00005
O16 0.00628 -0.00480 0.00998
O17 0.00252 0.00464 0.00461
O18 -0.02354 0.00100 0.00190
O19 0.00030 -0.00024 -0.00032
O20 0.00011 -0.00030 -0.00068
O21 0.00003 0.00049 0.00000
O22 0.01399 0.01779 0.00045
O23 0.03044 -0.01370 0.00444
O24 -0.28067 -0.01176 -0.02396
O25 0.00156 0.00153 -0.00065
O26 -0.00005 0.00001 0.00136
O27 0.00081 -0.00080 0.00012
O28 0.00177 -0.00497 -0.00573
O29 0.00000 -0.00447 -0.00013
O30 0.00056 -0.00039 -0.00039
O31 -0.00016 0.00011 0.00008
O32 -0.00052 -0.00093 -0.00017
O33 0.00014 0.00093 0.00012
O34 0.00031 -0.00890 -0.00022
O35 0.01330 -0.01858 -0.00350
O36 0.00495 0.00087 -0.00202
K1 0.00226 0.00002 -0.00031
K2 -0.00041 -0.00023 0.00104
K3 0.00016 -0.00053 -0.00086
K4 0.00227 0.00010 0.00012
K5 -0.00211 -0.00007 -0.00032
K6 0.00005 -0.00008 0.00066
K7 0.00033 0.00157 -0.00125
K8 0.00040 -0.00006 -0.00060
Sb1 -0.00988 0.02119 -0.00770
Sb2 0.00415 -0.00054 -0.00036
Sb3 -0.01062 -0.02125 0.00528
Sb4 -0.00126 -0.00026 -0.00148
Sb5 0.09077 -0.01880 -0.03847
Sb6 -0.00074 0.00065 -0.00022
Sb7 0.12727 0.03112 0.06129
Sb8 -0.00008 0.00060 -0.00016
Sb9 -0.00919 -0.01057 -0.00577
Sb10 0.00044 -0.00014 0.00212
Sb11 -0.00797 0.01121 0.00562
Sb12 0.00014 0.00182 0.00158
Au1 -0.00012 0.00067 0.00474
Au2 -0.00012 0.00032 0.00025
Tl1 -0.00637 0.00078 0.00206
Tl2 0.00292 0.00081 -0.00316

O24 moved by -0.01500 0.00000 0.00000; energy -159992.145063
O1 -0.00160 -0.00095 0.00306
O2 0.00020 -0.00054 0.00034
O3 0.00011 0.00275 -0.00180
O4 -0.00065 -0.00417 -0.00049
O5 -0.00708 -0.00723 0.01001
O6 -0.00819 0.00013 -0.00005
O7 0.00047 -0.00094 -0.00014
O8 0.00044 0.00028 -0.00028
O9 -0.00036 -0.00055 -0.00168
O10 -0.03013 -0.01181 0.00184
O11 -0.00019 -0.00766 -0.00117
O12 -0.00616 0.00062 0.00029
O13 0.00001 0.00062 0.00027
O14 0.00107 -0.00076 -0.00001
O15 0.00012 -0.00101 -0.00014
O16 -0.00588 0.00651 -0.00828
O17 -0.00265 -0.00530 -0.00512
O18 0.02320 -0.00059 -0.00050
O19 -0.00024 -0.00003 -0.00083
O20 -0.00015 -0.00009 -0.00079
O21 0.00040 0.00073 -0.00087
O22 -0.00986 -0.01664 -0.00416
O23 -0.02986 0.01241 -0.00572
O24 0.27890 0.00475 0.01131
O25 -0.00172 -0.00057 -0.00042
O26 -0.00082 0.00005 0.00159
O27 -0.00051 -0.00011 -0.00048
O28 -0.00467 0.00416 0.00548
O29 -0.00057 0.00349 0.00099
O30 -0.00139 -0.00022 -0.00066
O31 -0.00017 -0.00007 -0.00048
O32 -0.00010 -0.00115 -0.00024
O33 -0.00046 0.00127 0.00048
O34 -0.00018 0.00949 0.00094
O35 -0.01145 0.01740 0.00444
O36 -0.00393 0.00088 -0.00218
K1 -0.00197 -0.00015 -0.00005
K2 0.00056 0.00055 -0.00037
K3 -0.00056 0.00052 0.00173
K4 -0.00302 -0.00038 -0.00025
K5 0.00155 0.00006 0.00005
K6 0.00013 -0.00067 0.00045
K7 -0.00057 -0.00053 -0.00098
K8 0.00002 0.00028 -0.00025
Sb1 0.01142 -0.02298 0.00422
Sb2 -0.00091 0.00078 -0.00058
Sb3 0.01151 0.02086 -0.00317
Sb4 0.00154 -0.00097 -0.00032
Sb5 -0.09833 0.02430 0.04229
Sb6 0.00008 0.00044 0.00027
Sb7 -0.11841 -0.02864 -0.04916
Sb8 -0.00130 0.00188 0.00034
Sb9 0.00658 0.01011 0.00417
Sb10 0.00115 -0.00076 0.00186
Sb11 0.00926 -0.01083 -0.00445
Sb12 0.00096 -0.00076 -0.00023
Au1 -0.00058 0.00012 -0.00341
Au2 0.00070 0.00012 0.00009
Tl1 0.00660 0.00039 -0.00026
Tl2 -0.00237 0.00112 0.00345

O24 moved by 0.00746 0.01302 0.00000; energy -159992.145861
O1 -0.00261 -0.00148 -0.00081
O2 -0.00027 -0.00012 -0.00005
O3 -0.00097 -0.00126 0.00185
O4 0.00035 0.00345 -0.00007
O5 0.00930 0.00123 -0.00998
O6 0.00419 0.00076 -0.00013
O7 0.00045 -0.00037 -0.00033
O8 -0.00001 0.00028 -0.00065
O9 -0.00041 -0.00044 -0.00021
O10 0.02235 0.00410 -0.00139
O11 0.00178 0.01027 -0.00058
O12 0.00280 0.00126 0.00043
O13 0.00011 0.00068 0.00093
O14 -0.00055 -0.00088 0.00051
O15 0.00061 -0.00073 0.00085
O16 -0.00180 -0.00403 0.00013
O17 0.00332 0.00207 0.00329
O18 -0.01110 0.00372 0.03167
O19 0.00013 -0.00036 -0.00042
O20 0.00000 0.00014 -0.00023
O21 0.00017 0.00023 0.00002
O22 0.01926 0.01787 0.00125
O23 0.00682 -0.00849 0.00170
O24 -0.14965 -0.11455 -0.10260
O25 0.00005 0.00044 -0.00085
O26 -0.00026 0.00013 0.00149
O27 0.00059 -0.00092 0.00023
O28 -0.00241 -0.00267 -0.00098
O29 -0.00045 -0.00012 -0.00024
O30 -0.00001 0.00120 -0.00049
O31 -0.00028 0.00018 0.00058
O32 -0.00046 -0.00127 -0.00037
O33 -0.00010 0.00080 0.00039
O34 -0.00177 0.00165 -0.00052
O35 -0.00571 0.00010 0.00166
O36 0.00235 0.00186 -0.00215
K1 0.00119 -0.00018 0.00138
K2 -0.00028 -0.00024 0.00106
K3 -0.00074 0.00054 -0.00094
K4 0.00046 0.00576 0.00290
K5 -0.00118 0.00059 -0.00010
K6 0.00033 -0.00058 0.00042
K7 0.00043 0.00013 -0.00084
K8 0.00026 -0.00163 -0.00144
Sb1 -0.00055 0.00491 -0.00388
Sb2 0.00319 -0.00092 -0.00016
Sb3 -0.00933 -0.01526 0.00365
Sb4 -0.00046 -0.00160 -0.00182
Sb5 0.02222 0.03629 0.00999
Sb6 -0.00044 0.00069 -0.00122
Sb7 0.09876 0.06273 0.06888
Sb8 -0.00117 0.00125 -0.00028
Sb9 -0.00909 -0.01293 -0.00652
Sb10 0.00101 0.00010 0.00156
Sb11 0.00113 -0.00229 -0.00054
Sb12 0.00046 0.00244 0.00114
Au1 0.00016 0.00096 0.00491
Au2 0.00002 0.00026 0.00064
Tl1 -0.00291 0.00111 -0.00022
Tl2 0.00071 0.00312 -0.00248

O24 moved by -0.00746 -0.01302 0.00000; energy -159992.145873
O1 -0.00171 -0.00087 0.00297
O2 -0.00011 -0.00074 0.00018
O3 -0.00005 0.00137 -0.00096
O4 -0.00086 -0.00438 0.00047
O5 -0.00930 -0.00242 0.01118
O6 -0.00404 -0.00068 0.00028
O7 0.00030 -0.00113 -0.00015
O8 0.00025 0.00040 -0.00032
O9 -0.00044 -0.00087 -0.00157
O10 -0.02206 -0.00361 0.00043
O11 -0.00218 -0.00904 -0.00018
O12 -0.00313 -0.00053 -0.00004
O13 0.00051 -0.00010 -0.00069
O14 0.00027 0.00022 -0.00031
O15 -0.00057 -0.00091 -0.00106
O16 0.00214 0.00579 0.00139
O17 -0.00344 -0.00276 -0.00379
O18 0.01046 -0.00321 -0.02943
O19 -0.00008 0.00009 -0.00074
O20 -0.00004 -0.00052 -0.00125
O21 0.00026 0.00099 -0.00089
O22 -0.01471 -0.01647 -0.00490
O23 -0.00696 0.00733 -0.00296
O24 0.14279 0.11435 0.09820
O25 -0.00020 0.00052 -0.00020
O26 -0.00061 -0.00008 0.00146
O27 -0.00028 0.00000 -0.00058
O28 -0.00051 0.00187 0.00070
O29 -0.00012 -0.00085 0.00108
O30 -0.00079 -0.00181 -0.00057
O31 -0.00006 -0.00014 -0.00096
O32 -0.00017 -0.00081 -0.00004
O33 -0.00022 0.00140 0.00021
O34 0.00196 -0.00108 0.00126
O35 0.00769 -0.00172 -0.00070
O36 -0.00125 -0.00012 -0.00204
K1 -0.00091 0.00006 -0.00175
K2 0.00043 0.00055 -0.00037
K3 0.00032 -0.00053 0.00180
K4 -0.00114 -0.00644 -0.00341
K5 0.00063 -0.00060 -0.00017
K6 -0.00014 -0.00017 0.00069
K7 -0.00067 0.00091 -0.00141
K8 0.00016 0.00182 0.00058
Sb1 0.00211 -0.00682 0.00046
Sb2 0.00006 0.00116 -0.00079
Sb3 0.01034 0.01468 -0.00148
Sb4 0.00073 0.00037 0.00002
Sb5 -0.02223 -0.03454 -0.01244
Sb6 -0.00023 0.00039 0.00130
Sb7 -0.09237 -0.06322 -0.05908
Sb8 -0.00020 0.00122 0.00047
Sb9 0.00639 0.01244 0.00481
Sb10 0.00060 -0.00099 0.00241
Sb11 0.00001 0.00270 0.00179
Sb12 0.00064 -0.00136 0.00023
Au1 -0.00084 -0.00015 -0.00355
Au2 0.00056 0.00018 -0.00030
Tl1 0.00314 0.00007 0.00190
Tl2 -0.00011 -0.00124 0.00282

O24 moved by 0.00337 -0.00012 0.01462; energy -159992.145346
O1 -0.00249 -0.00132 0.00195
O2 -0.00047 -0.00056 0.00077
O3 -0.00139 -0.00463 0.00515
O4 0.00052 -0.00047 -0.00177
O5 -0.00927 -0.00432 -0.00106
O6 0.00168 -0.00040 -0.00192
O7 0.00009 -0.00079 0.00119
O8 0.00028 0.00071 0.00137
O9 0.00001 -0.00124 0.00231
O10 0.01293 0.00466 -0.00714
O11 0.00078 0.00182 -0.00317
O12 0.00098 0.00087 -0.00192
O13 0.00045 0.00045 0.00149
O14 -0.00135 0.00015 0.00211
O15 0.00032 -0.00063 0.00172
O16 0.01152 -0.00458 0.00235
O17 0.00597 0.00512 -0.00070
O18 -0.00337 0.03524 0.04906
O19 -0.00035 0.00002 0.00144
O20 0.00010 0.00025 0.00115
O21 0.00023 0.00004 0.00191
O22 0.00154 0.00004 -0.00805
O23 -0.00061 -0.00059 -0.00655
O24 -0.08280 -0.10578 -0.23064
O25 0.00320 0.00296 0.00270
O26 -0.00014 0.00007 0.00272
O27 0.00011 -0.00064 0.00065
O28 -0.00618 0.00295 -0.00195
O29 -0.00092 -0.00197 -0.00162
O30 -0.00034 -0.00009 -0.00182
O31 -0.00041 0.00027 0.00261
O32 0.00010 -0.00094 0.00266
O33 -0.00032 0.00087 0.00172
O34 -0.00071 -0.00179 -0.00270
O35 0.00503 -0.00728 -0.00659
O36 0.00119 0.00073 -0.00479
K1 0.00060 0.00197 -0.00261
K2 0.00016 0.00020 -0.00130
K3 -0.00156 0.00022 -0.00370
K4 -0.00024 0.00461 0.00540
K5 -0.00073 -0.00028 -0.00131
K6 0.00058 -0.00048 -0.00085
K7 0.00010 0.00122 -0.00016
K8 0.00023 -0.00235 -0.00272
Sb1 -0.00505 0.00589 0.00740
Sb2 0.00344 0.00072 -0.00407
Sb3 0.00162 -0.00209 0.01240
Sb4 -0.00188 -0.00054 -0.00524
Sb5 -0.02224 0.02750 0.07584
Sb6 -0.00054 -0.00029 -0.00416
Sb7 0.09123 0.04380 0.11321
Sb8 -0.00055 0.00028 -0.00362
Sb9 -0.00372 -0.00335 0.00519
Sb10 -0.00002 0.00041 -0.00183
Sb11 0.00107 0.00024 0.00743
Sb12 0.00177 0.00102 -0.00264
Au1 -0.00030 0.00049 0.00265
Au2 0.00050 0.00040 0.00112
Tl1 -0.00143 0.00014 0.00268
Tl2 0.00104 0.00108 -0.00373

O24 moved by -0.00337 0.00012 -0.01462; energy -159992.145377
O1 -0.00182 -0.00103 0.00025
O2 0.00009 -0.00030 -0.00063
O3 0.00040 0.00479 -0.00430
O4 -0.00101 -0.00045 0.00211
O5 0.00936 0.00315 0.00201
O6 -0.00149 0.00048 0.00204
O7 0.00066 -0.00072 -0.00168
O8 -0.00002 -0.00004 -0.00233
O9 -0.00085 -0.00005 -0.00411
O10 -0.01228 -0.00421 0.00627
O11 -0.00115 -0.00058 0.00240
O12 -0.00128 -0.00013 0.00230
O13 0.00017 0.00014 -0.00125
O14 0.00108 -0.00080 -0.00189
O15 -0.00028 -0.00102 -0.00192
O16 -0.01090 0.00627 -0.00074
O17 -0.00600 -0.00573 0.00017
O18 0.00279 -0.03321 -0.04560
O19 0.00041 -0.00028 -0.00260
O20 -0.00015 -0.00062 -0.00261
O21 0.00020 0.00118 -0.00278
O22 0.00241 0.00072 0.00435
O23 0.00032 -0.00045 0.00524
O24 0.07701 0.10166 0.22561
O25 -0.00341 -0.00204 -0.00378
O26 -0.00075 -0.00002 0.00025
O27 0.00019 -0.00027 -0.00099
O28 0.00319 -0.00374 0.00166
O29 0.00034 0.00099 0.00244
O30 -0.00048 -0.00051 0.00075
O31 0.00006 -0.00023 -0.00298
O32 -0.00073 -0.00115 -0.00307
O33 0.00000 0.00132 -0.00111
O34 0.00088 0.00237 0.00342
O35 -0.00295 0.00563 0.00754
O36 -0.00016 0.00102 0.00061
K1 -0.00030 -0.00207 0.00225
K2 -0.00002 0.00010 0.00200
K3 0.00112 -0.00022 0.00454
K4 -0.00045 -0.00536 -0.00583
K5 0.00016 0.00027 0.00107
K6 -0.00038 -0.00027 0.00197
K7 -0.00035 -0.00018 -0.00211
K8 0.00019 0.00252 0.00187
Sb1 0.00653 -0.00782 -0.01066
Sb2 -0.00024 -0.00048 0.00312
Sb3 -0.00077 0.00147 -0.01015
Sb4 0.00217 -0.00070 0.00342
Sb5 0.02022 -0.02478 -0.07762
Sb6 -0.00013 0.00137 0.00422
Sb7 -0.08380 -0.04229 -0.10462
Sb8 -0.00082 0.00222 0.00380
Sb9 0.00116 0.00287 -0.00667
Sb10 0.00166 -0.00130 0.00578
Sb11 0.00013 0.00019 -0.00610
Sb12 -0.00068 0.00004 0.00399
Au1 -0.00040 0.00030 -0.00140
Au2 0.00008 0.00004 -0.00082
Tl1 0.00167 0.00105 -0.00106
Tl2 -0.00056 0.00088 0.00395

O25 moved by 0.01500 0.00000 0.00000; energy -159992.145953
O1 0.00002 -0.00294 -0.00010
O2 -0.00306 0.00452 0.00111
O3 -0.00087 0.00201 -0.00142
O4 -0.00048 -0.00017 0.00053
O5 -0.00017 -0.00069 0.00109
O6 0.00018 0.00002 -0.00001
O7 -0.00217 -0.00120 -0.00157
O8 0.00169 0.00037 -0.00078
O9 -0.00030 -0.00028 -0.00208
O10 -0.00194 -0.00087 -0.00073
O11 -0.00048 0.00061 0.00019
O12 -0.00041 0.00161 -0.00096
O13 0.00298 -0.00155 0.00039
O14 0.00826 0.00301 0.00011
O15 0.01408 -0.01508 -0.00325
O16 0.00077 0.00102 -0.00033
O17 0.00024 -0.00060 -0.00022
O18 -0.00018 0.00052 0.00189
O19 0.00422 0.00186 -0.00053
O20 0.00274 -0.00342 -0.00126
O21 0.00560 -0.00623 -0.01100
O22 0.00245 0.00038 -0.00113
O23 0.00333 -0.00107 -0.00353
O24 0.00171 -0.00050 0.00298
O25 -0.15978 0.05848 -0.08292
O26 -0.00252 -0.00944 0.00182
O27 0.02690 -0.00817 0.00515
O28 -0.00197 -0.00106 0.00098
O29 -0.00014 0.00002 0.00053
O30 -0.00052 -0.00024 -0.00055
O31 -0.00522 -0.00193 -0.00135
O32 -0.00417 0.01154 0.02960
O33 0.00435 -0.00180 0.00508
O34 0.00039 0.00102 0.00050
O35 -0.00069 0.00083 0.00364
O36 0.00046 0.00080 -0.00276
K1 0.00145 -0.00037 -0.00048
K2 -0.00132 -0.00079 -0.00062
K3 0.00035 -0.00094 0.00207
K4 -0.00156 0.00034 -0.00146
K5 -0.00075 0.00007 -0.00035
K6 0.00018 0.00068 0.00065
K7 -0.00024 -0.00109 -0.00126
K8 0.00012 0.00011 -0.00058
Sb1 -0.00026 -0.00245 -0.00051
Sb2 -0.00020 -0.00134 -0.00108
Sb3 0.00153 -0.00047 0.00087
Sb4 0.00433 0.00431 -0.00190
Sb5 0.00123 0.00295 -0.00385
Sb6 -0.01851 -0.00026 0.00329
Sb7 -0.00282 0.00009 0.00223
Sb8 0.04131 -0.00799 0.00908
Sb9 -0.00185 -0.00033 -0.00141
Sb10 0.08475 -0.03021 0.05388
Sb11 0.00256 -0.00080 -0.00001
Sb12 -0.01671 0.00307 -0.00578
Au1 0.00044 0.00065 0.00144
Au2 -0.00013 -0.00005 0.00214
Tl1 0.00419 0.00017 0.00261
Tl2 0.00660 0.00330 0.00189

O25 moved by -0.01500 0.00000 0.00000; energy -159992.145935
O1 -0.00438 0.00068 0.00228
O2 0.00273 -0.00524 -0.00093
O3 -0.00012 -0.00185 0.00229
O4 -0.00002 -0.00078 -0.00016
O5 0.00025 -0.00052 -0.00005
O6 -0.00003 0.00005 0.00015
O7 0.00291 -0.00023 0.00115
O8 -0.00144 0.00033 -0.00019
O9 -0.00053 -0.00101 0.00030
O10 0.00257 0.00127 -0.00019
O11 0.00010 0.00061 -0.00096
O12 0.00009 -0.00088 0.00135
O13 -0.00236 0.00213 -0.00015
O14 -0.00854 -0.00370 0.00011
O15 -0.01395 0.01312 0.00308
O16 -0.00037 0.00078 0.00181
O17 -0.00027 -0.00001 -0.00028
O18 -0.00010 0.00020 0.00005
O19 -0.00418 -0.00215 -0.00067
O20 -0.00278 0.00303 -0.00023
O21 -0.00515 0.00736 0.00995
O22 0.00160 0.00041 -0.00250
O23 -0.00367 0.00005 0.00227
O24 -0.00157 0.00109 -0.00303
O25 0.16371 -0.06217 0.08578
O26 0.00165 0.00969 0.00118
O27 -0.02749 0.00742 -0.00554
O28 -0.00102 0.00030 -0.00121
O29 -0.00044 -0.00097 0.00032
O30 -0.00031 -0.00036 -0.00051
O31 0.00495 0.00195 0.00093
O32 0.00395 -0.01379 -0.03017
O33 -0.00457 0.00397 -0.00449
O34 -0.00022 -0.00041 0.00023
O35 0.00259 -0.00232 -0.00264
O36 0.00056 0.00095 -0.00142
K1 -0.00115 0.00025 0.00009
K2 0.00145 0.00110 0.00129
K3 -0.00077 0.00094 -0.00123
K4 0.00082 -0.00072 0.00125
K5 0.00019 -0.00008 0.00008
K6 0.00002 -0.00144 0.00045
K7 -0.00001 0.00212 -0.00097
K8 0.00030 0.00007 -0.00029
Sb1 0.00178 0.00051 -0.00286
Sb2 0.00344 0.00142 0.00008
Sb3 -0.00060 -0.00003 0.00133
Sb4 -0.00410 -0.00552 0.00014
Sb5 -0.00171 -0.00093 0.00182
Sb6 0.01788 0.00144 -0.00319
Sb7 0.00264 -0.00185 0.00282
Sb8 -0.04276 0.01090 -0.00857
Sb9 -0.00073 -0.00013 -0.00015
Sb10 -0.08728 0.03346 -0.05438
Sb11 -0.00127 0.00115 0.00121
Sb12 0.01790 -0.00210 0.00729
Au1 -0.00116 0.00013 -0.00017
Au2 0.00071 0.00050 -0.00183
Tl1 -0.00401 0.00102 -0.00086
Tl2 -0.00576 -0.00120 -0.00128

O25 moved by 0.00746 0.01302 0.00000; energy -159992.145979
O1 -0.00268 0.00145 -0.00089
O2 0.00581 0.02379 0.00612
O3 0.00606 0.00591 -0.00013
O4 -0.00019 -0.00005 0.00067
O5 0.00003 -0.00105 0.00173
O6 0.00020 0.00010 0.00053
O7 0.00043 0.00474 0.00520
O8 0.00108 0.00144 -0.00087
O9 0.00337 0.00210 -0.00077
O10 -0.00103 -0.00061 -0.00012
O11 -0.00046 0.00099 -0.00022
O12 -0.00022 0.00054 0.00036
O13 -0.00071 0.00316 0.00003
O14 0.00116 -0.00220 -0.00169
O15 -0.01094 0.00113 0.00198
O16 0.00055 0.00054 0.00089
O17 0.00015 -0.00054 0.00015
O18 -0.00012 0.00043 0.00194
O19 0.00028 -0.00028 -0.00153
O20 -0.00174 0.00379 -0.00050
O21 -0.00392 -0.00333 -0.00033
O22 0.00231 0.00050 -0.00115
O23 0.00189 -0.00056 -0.00210
O24 0.00180 -0.00067 0.00350
O25 -0.02946 -0.16379 -0.08489
O26 -0.00688 0.01819 0.00282
O27 0.00443 -0.00592 0.00048
O28 -0.00190 -0.00090 0.00095
O29 -0.00034 0.00008 0.00087
O30 -0.00052 0.00026 0.00035
O31 -0.00335 0.01017 -0.01055
O32 0.00908 -0.00869 0.03284
O33 -0.00074 -0.00087 -0.00016
O34 0.00034 0.00104 0.00044
O35 -0.00021 0.00058 0.00291
O36 0.00020 0.00093 -0.00067
K1 0.00085 -0.00039 -0.00216
K2 -0.00160 -0.00057 -0.00104
K3 -0.00067 0.00119 0.00161
K4 -0.00003 0.00043 0.00075
K5 -0.00049 0.00020 -0.00059
K6 0.00109 -0.00100 0.00017
K7 -0.00102 -0.00087 0.00019
K8 -0.00004 -0.00051 -0.00016
Sb1 0.00043 -0.00199 -0.00183
Sb2 -0.00479 -0.01564 -0.00637
Sb3 0.00059 -0.00032 0.00027
Sb4 -0.00709 -0.01535 0.00079
Sb5 0.00137 0.00280 -0.00408
Sb6 0.00779 0.00264 -0.00202
Sb7 -0.00256 -0.00005 0.00152
Sb8 0.00937 0.09275 0.04384
Sb9 -0.00092 -0.00125 -0.00224
Sb10 0.01645 0.03779 0.01227
Sb11 0.00134 -0.00129 -0.00098
Sb12 -0.00223 0.00032 0.00017
Au1 0.00039 0.00050 0.00203
Au2 0.00084 0.00039 -0.00378
Tl1 0.00176 0.00110 0.00063
Tl2 0.00540 0.00675 0.00283

O25 moved by -0.00746 -0.01302 0.00000; energy -159992.145949
O1 -0.00158 -0.00387 0.00308
O2 -0.00643 -0.02536 -0.00606
O3 -0.00710 -0.00578 0.00103
O4 -0.00030 -0.00089 -0.00030
O5 0.00005 -0.00016 -0.00070
O6 -0.00005 -0.00003 -0.00040
O7 0.00034 -0.00614 -0.00572
O8 -0.00082 -0.00077 -0.00010
O9 -0.00424 -0.00340 -0.00105
O10 0.00164 0.00102 -0.00081
O11 0.00008 0.00023 -0.00055
O12 -0.00010 0.00022 0.00001
O13 0.00132 -0.00256 0.00021
O14 -0.00139 0.00155 0.00188
O15 0.01116 -0.00286 -0.00218
O16 -0.00014 0.00127 0.00059
O17 -0.00018 -0.00007 -0.00065
O18 -0.00015 0.00029 0.00000
O19 -0.00021 0.00001 0.00037
O20 0.00169 -0.00416 -0.00098
O21 0.00435 0.00463 -0.00058
O22 0.00173 0.00029 -0.00248
O23 -0.00219 -0.00048 0.00083
O24 -0.00165 0.00125 -0.00352
O25 0.02667 0.17075 0.08738
O26 0.00579 -0.01788 0.00018
O27 -0.00398 0.00500 -0.00079
O28 -0.00109 0.00014 -0.00119
O29 -0.00023 -0.00103 -0.00002
O30 -0.00030 -0.00086 -0.00140
O31 0.00295 -0.01004 0.00997
O32 -0.00967 0.00703 -0.03354
O33 0.00048 0.00302 0.00082
O34 -0.00016 -0.00043 0.00030
O35 0.00211 -0.00208 -0.00193
O36 0.00082 0.00082 -0.00351
K1 -0.00056 0.00027 0.00178
K2 0.00174 0.00088 0.00172
K3 0.00024 -0.00117 -0.00076
K4 -0.00072 -0.00081 -0.00097
K5 -0.00006 -0.00020 0.00033
K6 -0.00090 0.00025 0.00094
K7 0.00079 0.00190 -0.00246
K8 0.00046 0.00069 -0.00071
Sb1 0.00108 0.00004 -0.00154
Sb2 0.00798 0.01600 0.00557
Sb3 0.00036 -0.00018 0.00194
Sb4 0.00745 0.01408 -0.00256
Sb5 -0.00183 -0.00079 0.00205
Sb6 -0.00846 -0.00161 0.00214
Sb7 0.00235 -0.00170 0.00354
Sb8 -0.00885 -0.09637 -0.04762
Sb9 -0.00167 0.00079 0.00068
Sb10 -0.01434 -0.03894 -0.00781
Sb11 -0.00007 0.00164 0.00218
Sb12 0.00320 0.00083 0.00112
Au1 -0.00111 0.00028 -0.00075
Au2 -0.00027 0.00006 0.00410
Tl1 -0.00149 0.00010 0.00109
Tl2 -0.00452 -0.00467 -0.00221

O25 moved by 0.00337 -0.00012 0.01462; energy -159992.145259
O1 -0.00161 -0.00157 -0.00314
O2 -0.00186 -0.00071 -0.00555
O3 -0.00216 0.00167 -0.00434
O4 -0.00042 -0.00010 0.00229
O5 0.00049 -0.00128 0.00397
O6 0.00102 0.00013 0.00256
O7 0.00070 0.00609 -0.00099
O8 0.00057 0.00033 -0.00210
O9 -0.00122 -0.00012 -0.00349
O10 0.00105 -0.00041 0.00109
O11 -0.00015 0.00058 0.00077
O12 0.00060 -0.00078 0.00251
O13 0.00096 0.00014 -0.00191
O14 0.00197 -0.00137 -0.00359
O15 0.00802 -0.00832 -0.00784
O16 -0.00076 -0.00011 0.00487
O17 0.00030 0.00021 0.00164
O18 -0.00041 0.00088 0.00379
O19 0.00070 -0.00073 -0.00268
O20 0.00010 -0.00135 -0.00293
O21 -0.00880 0.00652 -0.00224
O22 0.00250 0.00116 -0.00059
O23 -0.00480 -0.00040 0.00603
O24 0.00031 -0.00018 0.00391
O25 -0.11601 -0.03428 -0.23151
O26 -0.00159 0.00277 -0.00494
O27 0.00615 -0.00329 -0.00501
O28 -0.00195 -0.00098 0.00236
O29 -0.00018 -0.00055 0.00235
O30 -0.00043 0.00045 0.00134
O31 -0.00019 -0.01359 -0.00016
O32 0.02834 0.02138 0.05774
O33 0.00783 -0.00250 0.00099
O34 -0.00016 -0.00019 0.00123
O35 -0.00056 0.00060 0.00388
O36 0.00059 0.00149 -0.00104
K1 0.00160 -0.00128 -0.00453
K2 -0.00262 -0.00119 -0.00247
K3 0.00199 0.00101 -0.00233
K4 -0.00076 0.00053 0.00022
K5 -0.00080 0.00028 -0.00195
K6 -0.00005 -0.00033 -0.00092
K7 -0.00005 -0.00016 0.00002
K8 0.00018 0.00032 -0.00257
Sb1 0.00036 0.00139 -0.00627
Sb2 -0.00002 -0.00453 0.00541
Sb3 -0.00119 0.00003 -0.00336
Sb4 0.00200 0.00545 0.00980
Sb5 0.00086 0.00219 -0.00714
Sb6 0.00100 -0.00166 0.01138
Sb7 0.00073 -0.00307 -0.00216
Sb8 0.01367 0.04433 0.07836
Sb9 -0.00159 -0.00162 -0.00392
Sb10 0.06431 -0.02204 0.09785
Sb11 0.00174 -0.00052 -0.00290
Sb12 -0.00768 0.00277 0.00466
Au1 0.00085 0.00072 0.00270
Au2 -0.00014 0.00020 0.00194
Tl1 -0.00127 -0.00012 0.00134
Tl2 0.00793 0.00572 0.00754

O25 moved by -0.00337 0.00012 -0.01462; energy -159992.145238
O1 -0.00271 -0.00077 0.00529
O2 0.00153 0.00010 0.00577
O3 0.00115 -0.00153 0.00521
O4 -0.00008 -0.00085 -0.00193
O5 -0.00042 0.00007 -0.00297
O6 -0.00087 -0.00005 -0.00243
O7 0.00007 -0.00758 0.00059
O8 -0.00033 0.00034 0.00114
O9 0.00039 -0.00118 0.00173
O10 -0.00045 0.00082 -0.00205
O11 -0.00022 0.00064 -0.00155
O12 -0.00091 0.00152 -0.00213
O13 -0.00037 0.00046 0.00216
O14 -0.00225 0.00068 0.00379
O15 -0.00806 0.00668 0.00760
O16 0.00117 0.00190 -0.00336
O17 -0.00033 -0.00080 -0.00213
O18 0.00014 -0.00015 -0.00184
O19 -0.00067 0.00046 0.00154
O20 -0.00017 0.00099 0.00147
O21 0.00921 -0.00529 0.00146
O22 0.00155 -0.00036 -0.00304
O23 0.00444 -0.00062 -0.00723
O24 -0.00019 0.00076 -0.00394
O25 0.12194 0.03417 0.23663
O26 0.00071 -0.00274 0.00789
O27 -0.00572 0.00230 0.00477
O28 -0.00104 0.00022 -0.00258
O29 -0.00039 -0.00040 -0.00149
O30 -0.00039 -0.00105 -0.00241
O31 -0.00013 0.01376 -0.00026
O32 -0.03009 -0.02448 -0.06037
O33 -0.00815 0.00468 -0.00033
O34 0.00032 0.00079 -0.00050
O35 0.00244 -0.00209 -0.00289
O36 0.00044 0.00027 -0.00317
K1 -0.00134 0.00118 0.00416
K2 0.00279 0.00151 0.00314
K3 -0.00244 -0.00100 0.00315
K4 0.00002 -0.00090 -0.00041
K5 0.00025 -0.00029 0.00168
K6 0.00024 -0.00042 0.00201
K7 -0.00020 0.00119 -0.00223
K8 0.00024 -0.00014 0.00170
Sb1 0.00116 -0.00330 0.00288
Sb2 0.00324 0.00466 -0.00648
Sb3 0.00213 -0.00052 0.00559
Sb4 -0.00170 -0.00667 -0.01167
Sb5 -0.00132 -0.00020 0.00511
Sb6 -0.00148 0.00274 -0.01136
Sb7 -0.00091 0.00129 0.00720
Sb8 -0.01456 -0.04467 -0.07894
Sb9 -0.00102 0.00115 0.00237
Sb10 -0.06859 0.02547 -0.09765
Sb11 -0.00046 0.00086 0.00410
Sb12 0.00875 -0.00165 -0.00339
Au1 -0.00156 0.00005 -0.00138
Au2 0.00071 0.00023 -0.00157
Tl1 0.00138 0.00127 0.00045
Tl2 -0.00689 -0.00350 -0.00692

O26 moved by 0.01500 0.00000 0.00000; energy -159992.146142
O1 0.00490 -0.00376 0.00212
O2 0.00189 0.00144 0.00010
O3 0.02284 0.00592 -0.00494
O4 0.00001 -0.00037 -0.00040
O5 -0.00015 -0.00052 0.00014
O6 0.00003 0.00009 -0.00029
O7 0.00164 -0.00104 -0.00044
O8 0.00351 -0.00125 -0.00058
O9 0.00356 0.00117 -0.00531
O10 -0.00047 -0.00008 -0.00081
O11 -0.00013 0.00043 -0.00064
O12 -0.00006 0.00087 -0.00061
O13 -0.00276 0.00958 -0.00211
O14 0.00196 0.00187 0.00001
O15 -0.00007 -0.00219 0.00039
O16 0.00047 0.00080 0.00018
O17 0.00003 -0.00034 -0.00068
O18 -0.00019 0.00026 0.00021
O19 0.00231 0.00263 -0.00046
O20 -0.00418 0.00041 -0.00047
O21 0.00019 0.00059 -0.00010
O22 0.00199 0.00049 -0.00286
O23 0.00028 -0.00059 -0.00118
O24 0.00045 0.00027 0.00021
O25 -0.00220 -0.00559 -0.00127
O26 -0.13548 -0.06441 0.08900
O27 0.01252 0.01372 0.00268
O28 -0.00201 -0.00027 -0.00041
O29 -0.00055 -0.00045 -0.00004
O30 0.00030 -0.00066 -0.00137
O31 -0.00147 -0.00847 -0.02512
O32 -0.00242 -0.00017 0.00070
O33 0.00248 0.00506 0.00762
O34 -0.00020 0.00005 0.00036
O35 0.00038 -0.00047 0.00064
O36 -0.01139 -0.00069 -0.00213
K1 0.00016 0.00018 0.00021
K2 0.00005 -0.00074 0.00059
K3 -0.00127 0.00084 0.00149
K4 -0.00016 0.00005 -0.00064
K5 -0.00071 -0.00010 -0.00032
K6 0.00072 0.00030 -0.00012
K7 -0.00066 -0.00018 -0.00282
K8 0.00027 -0.00043 0.00101
Sb1 0.00032 -0.00110 -0.00073
Sb2 -0.01242 -0.00129 0.00493
Sb3 0.00082 -0.00030 0.00197
Sb4 0.06581 0.03351 -0.03632
Sb5 0.00077 0.00091 -0.00075
Sb6 0.00444 -0.00418 0.00239
Sb7 -0.00102 -0.00129 0.00374
Sb8 -0.00194 0.00190 0.00138
Sb9 -0.00209 -0.00012 0.00039
Sb10 0.03393 0.00375 -0.01076
Sb11 0.00305 0.00112 0.00168
Sb12 -0.01469 0.00055 -0.00325
Au1 0.00106 0.00051 0.00103
Au2 0.02511 0.00789 -0.01628
Tl1 0.00128 0.00073 0.00285
Tl2 -0.00081 0.00321 -0.00381

O26 moved by -0.01500 0.00000 0.00000; energy -159992.146173
O1 -0.00923 0.00137 0.00010
O2 -0.00223 -0.00222 0.00003
O3 -0.02305 -0.00566 0.00571
O4 -0.00051 -0.00058 0.00076
O5 0.00023 -0.00069 0.00088
O6 0.00011 -0.00001 0.00042
O7 -0.00089 -0.00045 -0.00005
O8 -0.00323 0.00190 -0.00042
O9 -0.00447 -0.00248 0.00351
O10 0.00109 0.00049 -0.00012
O11 -0.00024 0.00078 -0.00013
O12 -0.00026 -0.00013 0.00098
O13 0.00333 -0.00879 0.00236
O14 -0.00224 -0.00253 0.00020
O15 0.00009 0.00056 -0.00058
O16 -0.00007 0.00101 0.00130
O17 -0.00006 -0.00026 0.00017
O18 -0.00008 0.00046 0.00172
O19 -0.00224 -0.00289 -0.00071
O20 0.00407 -0.00077 -0.00104
O21 0.00023 0.00063 -0.00077
O22 0.00205 0.00030 -0.00078
O23 -0.00060 -0.00043 -0.00007
O24 -0.00031 0.00032 -0.00025
O25 0.00197 0.00661 0.00023
O26 0.13106 0.06106 -0.08180
O27 -0.01232 -0.01492 -0.00304
O28 -0.00097 -0.00050 0.00018
O29 -0.00003 -0.00051 0.00089
O30 -0.00114 0.00006 0.00032
O31 0.00100 0.00830 0.02436
O32 0.00178 -0.00185 -0.00106
O33 -0.00277 -0.00289 -0.00709
O34 0.00037 0.00056 0.00037
O35 0.00151 -0.00102 0.00034
O36 0.01250 0.00248 -0.00184
K1 0.00013 -0.00029 -0.00057
K2 0.00010 0.00105 0.00009
K3 0.00085 -0.00083 -0.00064
K4 -0.00058 -0.00043 0.00043
K5 0.00016 0.00009 0.00006
K6 -0.00053 -0.00104 0.00123
K7 0.00042 0.00120 0.00055
K8 0.00015 0.00061 -0.00188
Sb1 0.00120 -0.00084 -0.00263
Sb2 0.01554 0.00146 -0.00574
Sb3 0.00012 -0.00019 0.00025
Sb4 -0.06273 -0.03138 0.03136
Sb5 -0.00124 0.00109 -0.00127
Sb6 -0.00506 0.00526 -0.00230
Sb7 0.00084 -0.00048 0.00132
Sb8 0.00055 0.00049 -0.00123
Sb9 -0.00051 -0.00033 -0.00193
Sb10 -0.03213 -0.00446 0.01483
Sb11 -0.00177 -0.00076 -0.00046
Sb12 0.01574 0.00058 0.00464
Au1 -0.00173 0.00029 0.00023
Au2 -0.02431 -0.00760 0.01564
Tl1 -0.00104 0.00048 -0.00117
Tl2 0.00140 -0.00124 0.00410

O26 moved by 0.00746 0.01302 0.00000; energy -159992.145389
O1 0.00365 -0.00439 0.00122
O2 0.00238 0.00397 0.00025
O3 0.02003 0.00132 -0.00397
O4 -0.00025 -0.00028 -0.00004
O5 -0.00004 -0.00039 0.00038
O6 0.00014 0.00021 -0.00023
O7 0.00083 0.00005 -0.00020
O8 0.00348 -0.00127 -0.00110
O9 0.00563 -0.00034 -0.00661
O10 -0.00069 -0.00018 -0.00109
O11 -0.00054 0.00075 -0.00029
O12 0.00007 0.00116 -0.00063
O13 0.00265 0.02806 -0.00601
O14 0.00245 0.00488 0.00005
O15 -0.00701 0.00317 0.00016
O16 0.00033 0.00109 0.00033
O17 -0.00041 -0.00072 -0.00016
O18 -0.00021 0.00016 0.00083
O19 0.00353 0.00606 -0.00076
O20 -0.00192 0.00473 -0.00807
O21 -0.00277 0.00262 0.00008
O22 0.00167 0.00020 -0.00246
O23 0.00074 -0.00059 -0.00158
O24 0.00024 0.00040 0.00014
O25 -0.00930 0.02010 0.00366
O26 -0.12372 -0.20092 0.01721
O27 0.02206 0.01655 0.00448
O28 -0.00149 -0.00071 0.00011
O29 -0.00029 -0.00046 0.00015
O30 -0.00002 -0.00013 -0.00106
O31 -0.00805 -0.01456 -0.00086
O32 -0.00276 0.00436 0.00501
O33 0.00503 0.00217 0.00719
O34 0.00030 0.00054 0.00097
O35 0.00108 -0.00118 0.00073
O36 -0.00812 -0.00857 0.00275
K1 0.00037 -0.00025 -0.00028
K2 -0.00074 -0.00120 0.00048
K3 -0.00011 0.00035 0.00052
K4 0.00046 -0.00106 -0.00156
K5 -0.00078 -0.00008 -0.00069
K6 0.00105 0.00110 0.00069
K7 -0.00175 -0.00012 -0.00313
K8 0.00002 0.00053 0.00059
Sb1 -0.00006 -0.00197 -0.00110
Sb2 -0.01122 -0.00235 0.00385
Sb3 0.00093 -0.00087 0.00163
Sb4 0.05787 0.06850 -0.02764
Sb5 0.00028 0.00168 -0.00103
Sb6 0.01363 -0.01745 0.00637
Sb7 -0.00053 -0.00055 0.00324
Sb8 0.00359 -0.01102 -0.00419
Sb9 -0.00001 -0.00129 -0.00119
Sb10 0.02460 0.05412 0.01262
Sb11 0.00074 0.00024 -0.00022
Sb12 -0.02099 0.00233 -0.00501
Au1 0.00038 0.00041 0.00105
Au2 0.02092 0.03568 -0.00077
Tl1 0.00075 0.00149 0.00556
Tl2 0.00192 0.00393 -0.00038

O26 moved by -0.00746 -0.01302 0.00000; energy -159992.145403
O1 -0.00795 0.00206 0.00104
O2 -0.00276 -0.00483 -0.00010
O3 -0.02065 -0.00128 0.00485
O4 -0.00024 -0.00067 0.00038
O5 0.00012 -0.00082 0.00063
O6 0.00001 -0.00014 0.00035
O7 -0.00009 -0.00156 -0.00028
O8 -0.00323 0.00196 0.00013
O9 -0.00649 -0.00098 0.00482
O10 0.00132 0.00059 0.00017
O11 0.00018 0.00045 -0.00049
O12 -0.00039 -0.00042 0.00099
O13 -0.00184 -0.02660 0.00618
O14 -0.00281 -0.00548 0.00019
O15 0.00702 -0.00483 -0.00034
O16 0.00008 0.00072 0.00114
O17 0.00039 0.00012 -0.00035
O18 -0.00007 0.00057 0.00109
O19 -0.00349 -0.00630 -0.00045
O20 0.00183 -0.00508 0.00645
O21 0.00319 -0.00140 -0.00096
O22 0.00238 0.00059 -0.00120
O23 -0.00108 -0.00043 0.00033
O24 -0.00010 0.00019 -0.00018
O25 0.00938 -0.01941 -0.00471
O26 0.11767 0.20215 -0.00477
O27 -0.02239 -0.01811 -0.00489
O28 -0.00150 -0.00005 -0.00036
O29 -0.00029 -0.00050 0.00068
O30 -0.00081 -0.00049 -0.00004
O31 0.00768 0.01458 0.00064
O32 0.00214 -0.00641 -0.00541
O33 -0.00539 0.00004 -0.00670
O34 -0.00014 0.00005 -0.00025
O35 0.00080 -0.00030 0.00023
O36 0.00918 0.01034 -0.00685
K1 -0.00008 0.00014 -0.00007
K2 0.00088 0.00152 0.00023
K3 -0.00030 -0.00036 0.00033
K4 -0.00119 0.00069 0.00131
K5 0.00022 0.00006 0.00045
K6 -0.00086 -0.00184 0.00043
K7 0.00150 0.00116 0.00084
K8 0.00040 -0.00033 -0.00144
Sb1 0.00158 0.00005 -0.00224
Sb2 0.01439 0.00258 -0.00478
Sb3 0.00000 0.00039 0.00062
Sb4 -0.05233 -0.06583 0.02101
Sb5 -0.00075 0.00029 -0.00097
Sb6 -0.01412 0.01845 -0.00621
Sb7 0.00035 -0.00124 0.00184
Sb8 -0.00495 0.01354 0.00439
Sb9 -0.00266 0.00087 -0.00030
Sb10 -0.02339 -0.05978 -0.01255
Sb11 0.00063 0.00015 0.00150
Sb12 0.02222 -0.00141 0.00644
Au1 -0.00104 0.00038 0.00020
Au2 -0.02033 -0.03546 0.00029
Tl1 -0.00052 -0.00029 -0.00395
Tl2 -0.00132 -0.00202 0.00064

O26 moved by 0.00337 -0.00012 0.01462; energy -159992.144869
O1 -0.00130 -0.00209 -0.00425
O2 0.00019 0.00018 -0.00246
O3 0.00501 0.00134 -0.00728
O4 -0.00145 -0.00033 0.00256
O5 0.00037 -0.00051 0.00246
O6 0.00011 0.00052 0.00222
O7 0.00059 -0.00043 -0.00116
O8 0.00102 -0.00104 -0.00284
O9 -0.00663 -0.00288 -0.00189
O10 0.00066 0.00034 0.00056
O11 -0.00186 0.00247 0.00084
O12 -0.00016 -0.00007 0.00274
O13 0.00054 0.00681 -0.00813
O14 0.00160 -0.00110 -0.00315
O15 0.00011 -0.00076 -0.00294
O16 -0.00025 0.00102 0.00300
O17 -0.00131 -0.00168 0.00245
O18 -0.00026 0.00071 0.00400
O19 0.00121 -0.00009 -0.00268
O20 -0.00196 -0.01182 -0.00007
O21 0.00108 0.00070 -0.00188
O22 0.00063 -0.00063 -0.00023
O23 -0.00079 -0.00033 0.00080
O24 0.00004 0.00036 0.00128
O25 -0.00016 0.00028 -0.00717
O26 0.05376 -0.04721 -0.32883
O27 0.00114 0.00084 -0.00640
O28 -0.00075 -0.00119 0.00278
O29 0.00078 -0.00063 0.00314
O30 0.00061 0.00171 0.00473
O31 -0.03023 0.01374 0.05202
O32 -0.00212 0.00660 -0.00004
O33 0.01036 0.00836 0.00257
O34 0.00158 0.00179 0.00203
O35 0.00272 -0.00208 0.00246
O36 -0.00942 0.00334 0.00663
K1 0.00006 -0.00076 -0.00236
K2 0.00032 -0.00012 -0.00155
K3 0.00196 -0.00131 -0.00231
K4 -0.00031 -0.00153 0.00082
K5 -0.00066 0.00013 -0.00283
K6 -0.00197 0.00093 -0.00320
K7 -0.00080 0.00015 0.00004
K8 0.00081 0.00145 -0.00480
Sb1 0.00066 -0.00166 -0.00595
Sb2 0.00345 -0.00099 0.00641
Sb3 0.00068 -0.00139 -0.00301
Sb4 -0.01351 -0.00382 0.06115
Sb5 -0.00161 0.00231 -0.00482
Sb6 0.00000 0.00638 0.01054
Sb7 0.00180 0.00075 -0.00115
Sb8 -0.00005 -0.00254 0.00473
Sb9 0.00856 -0.00337 -0.00816
Sb10 -0.00146 0.01354 0.05987
Sb11 -0.00822 -0.00197 -0.00724
Sb12 -0.00965 0.00017 0.01010
Au1 -0.00205 0.00021 0.00324
Au2 -0.00327 0.01680 0.16612
Tl1 0.00027 -0.00178 0.00264
Tl2 -0.00044 0.00218 0.00386

O26 moved by -0.00337 0.00012 -0.01462; energy -159992.144872
O1 -0.00305 -0.00025 0.00642
O2 -0.00058 -0.00104 0.00261
O3 -0.00617 -0.00130 0.00821
O4 0.00094 -0.00061 -0.00219
O5 -0.00029 -0.00070 -0.00144
O6 0.00003 -0.00045 -0.00208
O7 0.00015 -0.00107 0.00071
O8 -0.00079 0.00173 0.00190
O9 0.00575 0.00159 0.00018
O10 -0.00005 0.00007 -0.00152
O11 0.00145 -0.00120 -0.00161
O12 -0.00016 0.00082 -0.00237
O13 0.00006 -0.00629 0.00842
O14 -0.00186 0.00041 0.00337
O15 -0.00006 -0.00089 0.00276
O16 0.00065 0.00078 -0.00153
O17 0.00125 0.00104 -0.00293
O18 -0.00001 0.00000 -0.00207
O19 -0.00116 -0.00021 0.00156
O20 0.00195 0.01161 -0.00146
O21 -0.00065 0.00051 0.00104
O22 0.00337 0.00139 -0.00341
O23 0.00047 -0.00069 -0.00207
O24 0.00009 0.00022 -0.00134
O25 0.00001 0.00083 0.00620
O26 -0.05398 0.04850 0.32261
O27 -0.00083 -0.00174 0.00614
O28 -0.00222 0.00042 -0.00300
O29 -0.00134 -0.00032 -0.00229
O30 -0.00141 -0.00226 -0.00569
O31 0.03106 -0.01412 -0.05382
O32 0.00149 -0.00867 -0.00031
O33 -0.01090 -0.00634 -0.00212
O34 -0.00138 -0.00115 -0.00130
O35 -0.00078 0.00056 -0.00148
O36 0.01020 -0.00146 -0.01003
K1 0.00022 0.00064 0.00197
K2 -0.00017 0.00044 0.00221
K3 -0.00239 0.00132 0.00314
K4 -0.00044 0.00114 -0.00099
K5 0.00011 -0.00012 0.00255
K6 0.00217 -0.00169 0.00430
K7 0.00057 0.00088 -0.00224
K8 -0.00039 -0.00128 0.00393
Sb1 0.00084 -0.00030 0.00258
Sb2 -0.00011 0.00124 -0.00749
Sb3 0.00029 0.00087 0.00522
Sb4 0.01524 0.00362 -0.06359
Sb5 0.00113 -0.00027 0.00283
Sb6 -0.00075 -0.00522 -0.01060
Sb7 -0.00196 -0.00247 0.00623
Sb8 -0.00133 0.00497 -0.00466
Sb9 -0.01095 0.00286 0.00653
Sb10 0.00270 -0.01782 -0.05783
Sb11 0.00932 0.00226 0.00838
Sb12 0.01077 0.00096 -0.00887
Au1 0.00137 0.00058 -0.00192
Au2 0.00150 -0.01498 -0.15335
Tl1 -0.00003 0.00294 -0.00091
Tl2 0.00104 -0.00027 -0.00347

O27 moved by 0.01500 0.00000 0.00000; energy -159992.144964
O1 0.01076 -0.01906 0.00361
O2 -0.00007 -0.00843 0.00043
O3 0.00395 0.00023 0.00017
O4 -0.00014 -0.00089 0.00031
O5 0.00009 -0.00101 0.00123
O6 -0.00014 0.00033 0.00123
O7 0.00075 -0.00447 0.00049
O8 0.00297 -0.00492 0.00485
O9 0.00053 -0.00066 -0.00076
O10 0.00344 0.00107 0.00159
O11 0.00001 -0.00003 -0.00071
O12 -0.00027 -0.00146 0.00237
O13 0.00046 0.00880 -0.00040
O14 0.02804 0.01013 0.00282
O15 0.00615 -0.00047 -0.00011
O16 0.00027 0.00085 0.00161
O17 -0.00025 -0.00004 -0.00041
O18 0.00018 0.00059 0.00083
O19 0.00764 0.00663 0.00934
O20 0.00031 0.00368 -0.00104
O21 0.00846 0.00064 -0.00019
O22 0.00146 0.00074 -0.00420
O23 -0.00291 0.00039 0.00074
O24 0.00072 0.00042 -0.00021
O25 0.02755 -0.01035 -0.00077
O26 0.01201 0.01868 -0.00017
O27 -0.29227 0.00391 -0.00874
O28 -0.00162 -0.00012 0.00041
O29 -0.00038 -0.00063 0.00078
O30 -0.00047 -0.00031 -0.00002
O31 0.00199 0.00474 -0.00424
O32 0.00639 -0.00764 -0.00903
O33 -0.02450 -0.00042 0.00362
O34 -0.00011 0.00030 0.00021
O35 0.00118 -0.00066 0.00016
O36 -0.00027 0.00104 -0.00058
K1 -0.00032 0.00038 0.00023
K2 0.00234 -0.00001 -0.00024
K3 -0.00207 -0.00002 0.00006
K4 -0.00116 -0.00138 0.00155
K5 0.00002 0.00046 -0.00178
K6 0.00029 -0.00018 0.00007
K7 -0.00013 0.00082 -0.00043
K8 0.00017 -0.00015 -0.00067
Sb1 0.00166 -0.00075 -0.00311
Sb2 -0.00667 0.01066 -0.00575
Sb3 -0.00032 0.00117 -0.00055
Sb4 -0.00725 -0.01078 0.00358
Sb5 -0.00138 -0.00034 -0.00149
Sb6 -0.01159 -0.02127 -0.00449
Sb7 -0.00010 -0.00309 0.00313
Sb8 -0.01111 0.02203 0.00378
Sb9 0.00084 0.00068 -0.00048
Sb10 0.11305 0.02571 -0.05561
Sb11 -0.00014 0.00003 -0.00005
Sb12 0.11950 -0.02709 0.05209
Au1 0.00073 0.00030 0.00540
Au2 0.00193 0.00078 -0.00297
Tl1 0.00597 -0.00067 0.00146
Tl2 -0.00617 0.00114 0.00102

O27 moved by -0.01500 0.00000 0.00000; energy -159992.144951
O1 -0.01517 0.01708 -0.00134
O2 -0.00034 0.00757 -0.00030
O3 -0.00497 -0.00012 0.00070
O4 -0.00036 -0.00006 0.00005
O5 -0.00001 -0.00018 -0.00022
O6 0.00029 -0.00025 -0.00110
O7 0.00000 0.00295 -0.00099
O8 -0.00263 0.00554 -0.00580
O9 -0.00137 -0.00064 -0.00103
O10 -0.00286 -0.00067 -0.00256
O11 -0.00038 0.00126 -0.00006
O12 -0.00004 0.00219 -0.00198
O13 0.00019 -0.00823 0.00065
O14 -0.02916 -0.01100 -0.00258
O15 -0.00611 -0.00124 -0.00009
O16 0.00014 0.00095 -0.00013
O17 0.00022 -0.00056 -0.00008
O18 -0.00047 0.00013 0.00111
O19 -0.00760 -0.00701 -0.01074
O20 -0.00036 -0.00408 -0.00044
O21 -0.00803 0.00057 -0.00074
O22 0.00259 0.00005 0.00058
O23 0.00256 -0.00141 -0.00196
O24 -0.00060 0.00017 0.00018
O25 -0.02684 0.01111 -0.00025
O26 -0.01283 -0.01831 0.00322
O27 0.29438 -0.01226 0.02148
O28 -0.00137 -0.00065 -0.00062
O29 -0.00020 -0.00034 0.00008
O30 -0.00034 -0.00029 -0.00103
O31 -0.00242 -0.00475 0.00388
O32 -0.00702 0.00546 0.00843
O33 0.02423 0.00230 -0.00242
O34 0.00028 0.00030 0.00053
O35 0.00071 -0.00084 0.00084
O36 0.00129 0.00070 -0.00361
K1 0.00060 -0.00048 -0.00059
K2 -0.00219 0.00030 0.00091
K3 0.00164 0.00002 0.00080
K4 0.00043 0.00101 -0.00178
K5 -0.00060 -0.00048 0.00149
K6 -0.00010 -0.00053 0.00102
K7 -0.00011 0.00020 -0.00182
K8 0.00025 0.00034 -0.00019
Sb1 -0.00016 -0.00117 -0.00027
Sb2 0.00991 -0.01042 0.00484
Sb3 0.00126 -0.00169 0.00277
Sb4 0.00753 0.00957 -0.00536
Sb5 0.00094 0.00235 -0.00054
Sb6 0.01091 0.02249 0.00466
Sb7 -0.00008 0.00132 0.00191
Sb8 0.00978 -0.01941 -0.00350
Sb9 -0.00344 -0.00114 -0.00109
Sb10 -0.10382 -0.02312 0.05300
Sb11 0.00142 0.00034 0.00124
Sb12 -0.12790 0.03236 -0.05786
Au1 -0.00143 0.00049 -0.00415
Au2 -0.00135 -0.00032 0.00328
Tl1 -0.00566 0.00182 0.00036
Tl2 0.00677 0.00072 -0.00078

O27 moved by 0.00746 0.01302 0.00000; energy -159992.146026
O1 -0.00699 -0.00195 -0.00001
O2 -0.00160 0.00062 0.00034
O3 0.00180 0.00098 0.00020
O4 -0.00029 -0.00032 0.00037
O5 -0.00008 -0.00080 0.00032
O6 0.00006 0.00008 0.00058
O7 0.00029 -0.00051 0.00046
O8 -0.00043 -0.00237 0.00086
O9 0.00006 0.00073 -0.00096
O10 0.00008 0.00047 -0.00116
O11 -0.00027 0.00091 -0.00049
O12 -0.00009 -0.00006 0.00111
O13 0.00176 0.00967 0.00006
O14 0.02102 0.00337 0.00097
O15 0.00311 0.00038 -0.00035
O16 0.00026 0.00078 0.00101
O17 -0.00025 -0.00038 -0.00018
O18 -0.00001 0.00022 0.00080
O19 0.00971 0.00187 0.00982
O20 0.00038 0.00382 -0.00057
O21 0.00430 0.00143 -0.00022
O22 0.00185 0.00030 -0.00190
O23 -0.00082 -0.00018 -0.00044
O24 0.00010 0.00007 -0.00021
O25 0.00676 -0.00650 -0.00160
O26 0.01845 0.01978 -0.00098
O27 -0.14159 -0.09310 0.08205
O28 -0.00133 -0.00043 -0.00062
O29 -0.00016 -0.00023 0.00036
O30 -0.00051 0.00000 -0.00027
O31 0.00276 0.00238 -0.00324
O32 -0.00275 -0.00554 0.00084
O33 -0.01325 0.00178 -0.02846
O34 0.00018 0.00068 0.00020
O35 0.00134 -0.00107 0.00006
O36 0.00008 0.00088 -0.00080
K1 0.00007 -0.00012 -0.00034
K2 0.00117 0.00002 -0.00154
K3 -0.00109 0.00063 0.00011
K4 -0.00107 -0.00121 0.00112
K5 0.00055 0.00098 -0.00019
K6 0.00014 -0.00190 0.00119
K7 0.00009 -0.00040 -0.00023
K8 -0.00003 -0.00034 -0.00042
Sb1 0.00096 -0.00147 -0.00205
Sb2 0.00138 -0.00159 0.00058
Sb3 0.00023 -0.00069 0.00075
Sb4 -0.00748 -0.01271 0.00505
Sb5 -0.00047 0.00165 -0.00039
Sb6 -0.00964 -0.01521 -0.00199
Sb7 0.00002 -0.00040 0.00282
Sb8 -0.00217 0.00683 0.00230
Sb9 -0.00015 -0.00070 -0.00119
Sb10 0.08356 0.05554 -0.05964
Sb11 -0.00038 -0.00041 0.00032
Sb12 0.02898 0.03030 -0.00472
Au1 -0.00051 0.00083 0.00064
Au2 0.00183 0.00072 -0.00392
Tl1 0.00282 -0.00051 0.00255
Tl2 -0.00274 0.00240 0.00127

O27 moved by -0.00746 -0.01302 0.00000; energy -159992.146054
O1 0.00273 -0.00050 0.00222
O2 0.00123 -0.00151 -0.00021
O3 -0.00273 -0.00087 0.00068
O4 -0.00021 -0.00063 -0.00001
O5 0.00016 -0.00040 0.00070
O6 0.00009 -0.00001 -0.00044
O7 0.00046 -0.00100 -0.00095
O8 0.00074 0.00301 -0.00178
O9 -0.00088 -0.00204 -0.00083
O10 0.00052 -0.00007 0.00022
O11 -0.00011 0.00031 -0.00028
O12 -0.00022 0.00080 -0.00072
O13 -0.00117 -0.00907 0.00016
O14 -0.02161 -0.00397 -0.00073
O15 -0.00308 -0.00203 0.00015
O16 0.00014 0.00102 0.00047
O17 0.00021 -0.00022 -0.00032
O18 -0.00027 0.00050 0.00114
O19 -0.00977 -0.00212 -0.01118
O20 -0.00044 -0.00418 -0.00093
O21 -0.00389 -0.00021 -0.00066
O22 0.00219 0.00049 -0.00175
O23 0.00048 -0.00084 -0.00079
O24 0.00004 0.00052 0.00017
O25 -0.00674 0.00733 0.00054
O26 -0.01876 -0.01903 0.00397
O27 0.13595 0.09125 -0.07833
O28 -0.00166 -0.00034 0.00040
O29 -0.00041 -0.00073 0.00049
O30 -0.00031 -0.00060 -0.00078
O31 -0.00319 -0.00242 0.00286
O32 0.00208 0.00342 -0.00128
O33 0.01259 0.00016 0.02889
O34 -0.00001 -0.00008 0.00054
O35 0.00056 -0.00043 0.00093
O36 0.00093 0.00087 -0.00336
K1 0.00022 0.00001 -0.00003
K2 -0.00103 0.00028 0.00223
K3 0.00066 -0.00063 0.00074
K4 0.00034 0.00082 -0.00135
K5 -0.00112 -0.00099 -0.00009
K6 0.00006 0.00117 -0.00009
K7 -0.00034 0.00145 -0.00202
K8 0.00045 0.00052 -0.00044
Sb1 0.00055 -0.00047 -0.00133
Sb2 0.00173 0.00188 -0.00157
Sb3 0.00070 0.00018 0.00147
Sb4 0.00764 0.01146 -0.00671
Sb5 0.00001 0.00036 -0.00164
Sb6 0.00905 0.01624 0.00209
Sb7 -0.00020 -0.00138 0.00223
Sb8 0.00083 -0.00430 -0.00207
Sb9 -0.00242 0.00024 -0.00038
Sb10 -0.07658 -0.05552 0.05932
Sb11 0.00165 0.00077 0.00086
Sb12 -0.02716 -0.02939 0.00661
Au1 -0.00018 -0.00005 0.00068
Au2 -0.00121 -0.00025 0.00419
Tl1 -0.00264 0.00169 -0.00099
Tl2 0.00331 -0.00050 -0.00096

O27 moved by 0.00337 -0.00012 0.01462; energy -159992.145278
O1 -0.00249 -0.00063 -0.00483
O2 0.00032 -0.00180 -0.00274
O3 0.00033 0.00054 -0.00199
O4 -0.00025 -0.00075 0.00181
O5 0.00071 -0.00131 0.00430
O6 -0.00005 0.00083 0.00303
O7 0.00115 -0.00085 -0.00209
O8 0.00608 -0.00518 -0.00056
O9 -0.00027 -0.00073 -0.00201
O10 0.00684 0.00189 0.00622
O11 0.00027 -0.00009 0.00051
O12 -0.00097 -0.00219 0.00460
O13 -0.00016 0.00244 -0.00260
O14 -0.00119 -0.00146 -0.00566
O15 0.00124 -0.00115 -0.00197
O16 -0.00014 0.00063 0.00296
O17 0.00046 -0.00037 0.00148
O18 -0.00023 0.00073 0.00242
O19 0.01177 0.00560 0.00084
O20 -0.00061 0.00141 -0.00271
O21 0.00193 0.00101 -0.00248
O22 0.00195 0.00067 -0.00118
O23 -0.00241 -0.00008 0.00121
O24 0.00051 0.00062 0.00069
O25 0.01127 -0.00418 -0.00672
O26 0.00494 0.00767 -0.00579
O27 -0.07786 0.09834 -0.23716
O28 -0.00209 0.00001 0.00289
O29 -0.00067 -0.00120 0.00244
O30 0.00000 -0.00014 0.00152
O31 -0.00514 -0.00381 -0.00249
O32 -0.00903 0.00233 -0.00229
O33 -0.00245 -0.03319 0.05147
O34 -0.00019 -0.00007 0.00126
O35 0.00081 -0.00039 0.00145
O36 0.00064 0.00146 -0.00033
K1 0.00020 -0.00003 -0.00194
K2 0.00052 -0.00202 -0.00247
K3 -0.00065 0.00023 -0.00080
K4 -0.00028 -0.00034 0.00061
K5 -0.00174 -0.00030 -0.00440
K6 0.00030 0.00224 -0.00180
K7 0.00027 0.00140 -0.00029
K8 0.00066 0.00021 -0.00193
Sb1 0.00266 -0.00024 -0.00628
Sb2 -0.00060 0.00341 0.00487
Sb3 -0.00078 0.00180 -0.00448
Sb4 -0.00086 -0.00178 0.00617
Sb5 -0.00167 -0.00179 -0.00523
Sb6 -0.00633 -0.00612 0.00933
Sb7 0.00049 -0.00184 -0.00078
Sb8 0.00064 0.00337 0.01122
Sb9 -0.00120 -0.00002 -0.00376
Sb10 -0.02361 -0.02619 0.08403
Sb11 0.00006 0.00044 -0.00299
Sb12 0.08226 -0.03830 0.10361
Au1 -0.00014 0.00029 0.00284
Au2 0.00037 0.00055 0.00109
Tl1 0.00568 -0.00236 0.00547
Tl2 -0.00127 0.00079 0.00237

O27 moved by -0.00337 0.00012 -0.01462; energy -159992.145252
O1 -0.00174 -0.00171 0.00711
O2 -0.00071 0.00095 0.00287
O3 -0.00136 -0.00042 0.00288
O4 -0.00024 -0.00020 -0.00145
O5 -0.00062 0.00009 -0.00327
O6 0.00020 -0.00075 -0.00290
O7 -0.00042 -0.00062 0.00163
O8 -0.00583 0.00586 -0.00038
O9 -0.00057 -0.00056 0.00025
O10 -0.00619 -0.00146 -0.00712
O11 -0.00063 0.00130 -0.00128
O12 0.00064 0.00290 -0.00420
O13 0.00078 -0.00188 0.00286
O14 0.00086 0.00076 0.00592
O15 -0.00122 -0.00050 0.00178
O16 0.00054 0.00118 -0.00149
O17 -0.00049 -0.00023 -0.00198
O18 -0.00004 -0.00001 -0.00048
O19 -0.01194 -0.00600 -0.00213
O20 0.00058 -0.00180 0.00126
O21 -0.00155 0.00020 0.00162
O22 0.00209 0.00012 -0.00246
O23 0.00210 -0.00094 -0.00251
O24 -0.00037 -0.00003 -0.00074
O25 -0.01147 0.00516 0.00560
O26 -0.00598 -0.00776 0.00871
O27 0.08335 -0.10405 0.24180
O28 -0.00090 -0.00077 -0.00314
O29 0.00009 0.00024 -0.00160
O30 -0.00083 -0.00045 -0.00259
O31 0.00483 0.00383 0.00214
O32 0.00838 -0.00438 0.00197
O33 0.00248 0.03678 -0.05264
O34 0.00035 0.00068 -0.00053
O35 0.00110 -0.00110 -0.00048
O36 0.00038 0.00030 -0.00387
K1 0.00009 -0.00009 0.00155
K2 -0.00039 0.00235 0.00314
K3 0.00023 -0.00023 0.00164
K4 -0.00045 -0.00004 -0.00082
K5 0.00120 0.00029 0.00415
K6 -0.00011 -0.00300 0.00290
K7 -0.00052 -0.00037 -0.00194
K8 -0.00025 -0.00003 0.00106
Sb1 -0.00112 -0.00172 0.00291
Sb2 0.00381 -0.00319 -0.00591
Sb3 0.00171 -0.00229 0.00667
Sb4 0.00118 0.00060 -0.00810
Sb5 0.00119 0.00380 0.00323
Sb6 0.00570 0.00722 -0.00937
Sb7 -0.00069 0.00008 0.00586
Sb8 -0.00192 -0.00100 -0.01107
Sb9 -0.00138 -0.00043 0.00221
Sb10 0.02718 0.02612 -0.08049
Sb11 0.00123 -0.00010 0.00421
Sb12 -0.08882 0.04242 -0.10563
Au1 -0.00056 0.00050 -0.00153
Au2 0.00021 -0.00009 -0.00067
Tl1 -0.00505 0.00333 -0.00318
Tl2 0.00187 0.00113 -0.00199

O28 moved by 0.01500 0.00000 0.00000; energy -159992.145898
O1 -0.00222 -0.00126 0.00048
O2 0.00008 -0.00049 -0.00031
O3 -0.00037 0.00032 -0.00006
O4 0.00287 -0.00269 -0.00012
O5 -0.00385 -0.01053 -0.00176
O6 -0.00006 0.00213 0.00131
O7 0.00067 -0.00132 -0.00100
O8 0.00080 -0.00012 -0.00193
O9 0.00008 -0.00056 -0.00083
O10 -0.00488 0.00015 0.00044
O11 0.00240 -0.00232 0.00010
O12 0.00027 0.00074 0.00070
O13 0.00017 0.00033 -0.00010
O14 0.00058 -0.00060 -0.00088
O15 0.00001 -0.00099 -0.00028
O16 0.00320 -0.00114 0.00075
O17 0.00967 0.00346 0.00059
O18 0.02852 -0.00851 -0.00691
O19 0.00035 0.00073 -0.00215
O20 -0.00066 -0.00003 -0.00080
O21 0.00037 0.00037 -0.00053
O22 0.00470 0.00198 -0.00227
O23 0.00140 -0.00013 -0.00070
O24 0.00324 -0.00263 -0.00561
O25 -0.00056 0.00028 -0.00089
O26 -0.00095 0.00033 0.00236
O27 0.00003 -0.00019 -0.00075
O28 -0.16691 0.06445 0.09647
O29 -0.00422 0.00592 -0.00100
O30 0.01866 -0.02071 0.00470
O31 -0.00051 0.00016 0.00091
O32 -0.00041 -0.00133 -0.00011
O33 -0.00138 0.00147 -0.00078
O34 -0.00208 -0.00010 0.00125
O35 -0.00288 0.01090 -0.03083
O36 0.00300 -0.00238 0.00822
K1 -0.00015 0.00234 -0.00020
K2 0.00061 -0.00023 0.00007
K3 -0.00210 0.00029 -0.00062
K4 -0.00027 0.00059 0.00001
K5 0.01428 0.00650 -0.00972
K6 0.00292 -0.00046 0.00133
K7 -0.00036 -0.00028 -0.00015
K8 -0.00222 -0.00298 -0.00297
Sb1 -0.00193 -0.00200 -0.00043
Sb2 0.00053 0.00071 0.00071
Sb3 0.00463 0.00396 0.00346
Sb4 0.00085 -0.00102 -0.00130
Sb5 0.08500 -0.04060 -0.05046
Sb6 -0.00089 0.00033 0.00083
Sb7 -0.01675 0.00055 0.01020
Sb8 -0.00091 0.00216 0.00071
Sb9 -0.01856 -0.00164 -0.00701
Sb10 0.00223 -0.00111 0.00171
Sb11 0.04189 -0.00455 -0.00885
Sb12 0.00047 0.00027 0.00282
Au1 -0.00012 0.00044 0.00115
Au2 0.00117 -0.00058 -0.00261
Tl1 0.00030 0.00015 0.00092
Tl2 0.00027 0.00148 0.00269

O28 moved by -0.01500 0.00000 0.00000; energy -159992.145956
O1 -0.00210 -0.00109 0.00171
O2 -0.00046 -0.00038 0.00045
O3 -0.00065 -0.00021 0.00095
O4 -0.00337 0.00175 0.00048
O5 0.00389 0.00914 0.00277
O6 0.00018 -0.00209 -0.00118
O7 0.00008 -0.00019 0.00052
O8 -0.00055 0.00080 0.00098
O9 -0.00092 -0.00074 -0.00095
O10 0.00544 0.00031 -0.00141
O11 -0.00278 0.00355 -0.00089
O12 -0.00060 -0.00001 -0.00032
O13 0.00044 0.00025 0.00035
O14 -0.00086 -0.00006 0.00110
O15 0.00003 -0.00065 0.00009
O16 -0.00275 0.00284 0.00072
O17 -0.00967 -0.00402 -0.00110
O18 -0.02794 0.00903 0.00876
O19 -0.00030 -0.00101 0.00102
O20 0.00061 -0.00035 -0.00066
O21 0.00006 0.00084 -0.00034
O22 -0.00065 -0.00117 -0.00141
O23 -0.00173 -0.00091 -0.00056
O24 -0.00321 0.00325 0.00554
O25 0.00039 0.00067 -0.00017
O26 0.00008 -0.00028 0.00061
O27 0.00027 -0.00072 0.00041
O28 0.16118 -0.06019 -0.09362
O29 0.00356 -0.00706 0.00191
O30 -0.01967 0.02055 -0.00575
O31 0.00017 -0.00011 -0.00127
O32 -0.00022 -0.00076 -0.00028
O33 0.00106 0.00073 0.00139
O34 0.00226 0.00063 -0.00047
O35 0.00446 -0.01223 0.03155
O36 -0.00201 0.00418 -0.01258
K1 0.00042 -0.00244 -0.00017
K2 -0.00046 0.00055 0.00061
K3 0.00167 -0.00029 0.00145
K4 -0.00047 -0.00096 -0.00023
K5 -0.01543 -0.00698 0.01008
K6 -0.00273 -0.00030 -0.00022
K7 0.00012 0.00133 -0.00211
K8 0.00265 0.00312 0.00208
Sb1 0.00345 0.00023 -0.00298
Sb2 0.00270 -0.00048 -0.00168
Sb3 -0.00365 -0.00449 -0.00118
Sb4 -0.00058 -0.00022 -0.00053
Sb5 -0.08221 0.03841 0.04465
Sb6 0.00023 0.00077 -0.00078
Sb7 0.01650 -0.00224 -0.00498
Sb8 -0.00047 0.00034 -0.00055
Sb9 0.01596 0.00109 0.00551
Sb10 -0.00061 0.00021 0.00223
Sb11 -0.04056 0.00442 0.01048
Sb12 0.00063 0.00079 -0.00149
Au1 -0.00057 0.00035 0.00015
Au2 -0.00059 0.00103 0.00295
Tl1 -0.00006 0.00103 0.00074
Tl2 0.00031 0.00043 -0.00237

O28 moved by 0.00746 0.01302 0.00000; energy -159992.145869
O1 -0.00216 -0.00140 0.00054
O2 -0.00016 -0.00021 0.00009
O3 -0.00028 -0.00004 0.00016
O4 -0.00059 0.00333 -0.00007
O5 -0.00632 0.02059 0.00423
O6 0.00791 0.00662 0.00058
O7 -0.00031 -0.00050 0.00020
O8 0.00061 -0.00061 -0.00174
O9 -0.00001 -0.00048 -0.00090
O10 -0.00141 0.01015 0.01080
O11 -0.00177 0.00473 -0.00014
O12 0.00376 0.00290 0.00000
O13 0.00038 0.00057 0.00014
O14 0.00074 -0.00046 -0.00089
O15 -0.00010 -0.00076 -0.00014
O16 -0.00014 0.00493 0.00043
O17 0.00152 -0.00151 0.00092
O18 0.00244 -0.00561 -0.00037
O19 0.00076 0.00089 -0.00226
O20 0.00046 0.00033 0.00017
O21 0.00016 0.00097 -0.00042
O22 0.00237 0.00051 -0.00110
O23 0.00093 0.00088 -0.00106
O24 -0.00232 -0.00114 0.00113
O25 -0.00091 0.00020 -0.00111
O26 -0.00060 -0.00021 0.00118
O27 0.00032 -0.00050 -0.00017
O28 -0.02767 -0.18155 0.08957
O29 0.00747 0.03167 -0.00731
O30 -0.01329 0.00189 -0.00352
O31 -0.00035 -0.00062 -0.00008
O32 -0.00094 -0.00077 -0.00109
O33 -0.00073 0.00021 -0.00107
O34 -0.00037 0.00491 -0.00495
O35 0.00842 -0.01038 -0.02869
O36 -0.00164 -0.00242 -0.00142
K1 0.00217 -0.00169 -0.00017
K2 -0.00031 -0.00176 0.00176
K3 -0.00105 0.00012 0.00050
K4 0.00034 -0.00047 -0.00009
K5 0.01280 0.00854 -0.00937
K6 0.00117 0.00334 0.00102
K7 -0.00064 -0.00026 0.00003
K8 -0.00370 -0.00037 -0.00274
Sb1 -0.00762 -0.01744 0.00638
Sb2 0.00141 0.00108 -0.00004
Sb3 -0.00915 -0.01685 -0.00246
Sb4 -0.00037 -0.00031 -0.00110
Sb5 0.01456 0.04193 -0.00727
Sb6 -0.00099 -0.00085 0.00044
Sb7 -0.00162 -0.00240 0.00392
Sb8 -0.00014 0.00065 0.00048
Sb9 0.00463 0.00164 0.00207
Sb10 0.00234 0.00017 0.00302
Sb11 0.01123 0.09428 -0.05209
Sb12 -0.00018 0.00062 0.00273
Au1 -0.00039 0.00034 0.00075
Au2 0.00037 -0.00003 0.00037
Tl1 -0.00142 0.00066 -0.00120
Tl2 0.00039 0.00197 0.00137

O28 moved by -0.00746 -0.01302 0.00000; energy -159992.145917
O1 -0.00216 -0.00095 0.00167
O2 -0.00023 -0.00066 0.00005
O3 -0.00074 0.00015 0.00072
O4 0.00010 -0.00429 0.00043
O5 0.00663 -0.02209 -0.00319
O6 -0.00771 -0.00654 -0.00046
O7 0.00105 -0.00100 -0.00068
O8 -0.00036 0.00130 0.00080
O9 -0.00084 -0.00083 -0.00087
O10 0.00207 -0.00982 -0.01194
O11 0.00141 -0.00352 -0.00065
O12 -0.00405 -0.00216 0.00033
O13 0.00023 0.00002 0.00011
O14 -0.00102 -0.00020 0.00111
O15 0.00014 -0.00088 -0.00005
O16 0.00048 -0.00303 0.00103
O17 -0.00159 0.00090 -0.00143
O18 -0.00289 0.00636 0.00236
O19 -0.00071 -0.00116 0.00112
O20 -0.00050 -0.00071 -0.00162
O21 0.00027 0.00025 -0.00044
O22 0.00166 0.00027 -0.00254
O23 -0.00128 -0.00189 -0.00021
O24 0.00240 0.00178 -0.00112
O25 0.00074 0.00076 0.00005
O26 -0.00028 0.00027 0.00179
O27 -0.00001 -0.00041 -0.00018
O28 0.02727 0.17560 -0.08635
O29 -0.00777 -0.03168 0.00811
O30 0.01228 -0.00246 0.00246
O31 0.00001 0.00067 -0.00029
O32 0.00032 -0.00131 0.00069
O33 0.00042 0.00198 0.00168
O34 0.00051 -0.00442 0.00566
O35 -0.00655 0.00850 0.02946
O36 0.00266 0.00412 -0.00279
K1 -0.00188 0.00157 -0.00020
K2 0.00045 0.00209 -0.00109
K3 0.00064 -0.00012 0.00035
K4 -0.00108 0.00009 -0.00012
K5 -0.01403 -0.00878 0.00970
K6 -0.00100 -0.00402 0.00018
K7 0.00040 0.00131 -0.00229
K8 0.00410 0.00059 0.00187
Sb1 0.00916 0.01539 -0.00958
Sb2 0.00182 -0.00084 -0.00093
Sb3 0.01001 0.01639 0.00473
Sb4 0.00064 -0.00091 -0.00073
Sb5 -0.01523 -0.03966 0.00555
Sb6 0.00033 0.00193 -0.00040
Sb7 0.00158 0.00054 0.00110
Sb8 -0.00123 0.00184 -0.00031
Sb9 -0.00722 -0.00206 -0.00359
Sb10 -0.00074 -0.00107 0.00093
Sb11 -0.01170 -0.08895 0.04913
Sb12 0.00128 0.00043 -0.00141
Au1 -0.00031 0.00045 0.00053
Au2 0.00021 0.00046 -0.00005
Tl1 0.00166 0.00051 0.00288
Tl2 0.00019 -0.00006 -0.00106

O28 moved by 0.00337 -0.00012 0.01462; energy -159992.145688
O1 -0.00214 -0.00102 0.00334
O2 -0.00066 -0.00041 0.00169
O3 -0.00053 -0.00058 0.00240
O4 0.00043 -0.00121 -0.00165
O5 0.00065 -0.01129 -0.00736
O6 0.00051 -0.00077 -0.00298
O7 -0.00113 0.00008 0.00180
O8 -0.00059 0.00086 0.00158
O9 -0.00019 -0.00084 0.00046
O10 -0.00117 0.01192 -0.00002
O11 0.00042 0.00032 -0.00250
O12 0.00062 0.00003 -0.00197
O13 0.00070 0.00013 0.00184
O14 -0.00141 0.00037 0.00227
O15 0.00005 -0.00066 0.00115
O16 0.00055 0.00036 -0.00116
O17 0.00162 0.00148 -0.00297
O18 0.01193 -0.00242 -0.00844
O19 -0.00067 -0.00073 0.00150
O20 0.00114 0.00072 0.00153
O21 0.00014 0.00078 0.00064
O22 0.00253 0.00133 -0.00369
O23 -0.00010 -0.00068 -0.00189
O24 -0.00465 0.00182 -0.00181
O25 0.00088 0.00102 0.00162
O26 -0.00084 0.00052 0.00465
O27 0.00063 -0.00126 0.00260
O28 0.05291 0.05903 -0.21176
O29 0.00134 0.00718 -0.00772
O30 -0.00187 0.00032 -0.00665
O31 0.00056 0.00034 0.00276
O32 0.00045 -0.00155 0.00157
O33 -0.00081 -0.00036 0.00553
O34 -0.00107 -0.00657 -0.00065
O35 -0.02767 -0.01413 0.04134
O36 0.00716 -0.00382 0.00088
K1 0.00015 0.00010 0.00049
K2 0.00003 0.00148 -0.00008
K3 -0.00034 0.00027 -0.00001
K4 -0.00029 -0.00002 -0.00074
K5 -0.00614 -0.00337 0.00650
K6 0.00083 -0.00030 0.00193
K7 0.00036 0.00202 -0.00339
K8 -0.00403 -0.00267 -0.00069
Sb1 0.00148 0.00055 0.00501
Sb2 0.00256 0.00035 -0.00404
Sb3 0.00196 -0.00279 0.01214
Sb4 -0.00061 -0.00030 -0.00527
Sb5 -0.03345 0.02250 0.08228
Sb6 -0.00006 -0.00038 -0.00337
Sb7 -0.00167 -0.00032 0.01013
Sb8 -0.00092 0.00030 -0.00317
Sb9 -0.00729 0.00078 0.00646
Sb10 -0.00161 0.00034 -0.00407
Sb11 0.00590 -0.06026 0.09620
Sb12 0.00295 0.00133 -0.00445
Au1 -0.00029 0.00053 -0.00042
Au2 0.00099 -0.00036 -0.00335
Tl1 -0.00106 0.00025 -0.00127
Tl2 0.00084 -0.00033 -0.00479

O28 moved by -0.00337 0.00012 -0.01462; energy -159992.145686
O1 -0.00218 -0.00133 -0.00113
O2 0.00028 -0.00046 -0.00155
O3 -0.00049 0.00069 -0.00152
O4 -0.00091 0.00028 0.00202
O5 -0.00057 0.01016 0.00837
O6 -0.00036 0.00084 0.00311
O7 0.00186 -0.00158 -0.00227
O8 0.00083 -0.00018 -0.00254
O9 -0.00065 -0.00046 -0.00225
O10 0.00183 -0.01161 -0.00093
O11 -0.00080 0.00092 0.00174
O12 -0.00094 0.00071 0.00237
O13 -0.00008 0.00046 -0.00159
O14 0.00114 -0.00103 -0.00206
O15 -0.00001 -0.00098 -0.00135
O16 -0.00015 0.00144 0.00265
O17 -0.00167 -0.00209 0.00248
O18 -0.01235 0.00321 0.01039
O19 0.00072 0.00046 -0.00266
O20 -0.00117 -0.00109 -0.00299
O21 0.00029 0.00044 -0.00152
O22 0.00151 -0.00056 0.00008
O23 -0.00024 -0.00034 0.00066
O24 0.00475 -0.00123 0.00182
O25 -0.00105 -0.00007 -0.00269
O26 -0.00003 -0.00047 -0.00168
O27 -0.00032 0.00034 -0.00292
O28 -0.05769 -0.06431 0.21508
O29 -0.00191 -0.00827 0.00861
O30 0.00107 -0.00095 0.00563
O31 -0.00089 -0.00029 -0.00312
O32 -0.00107 -0.00054 -0.00198
O33 0.00047 0.00254 -0.00488
O34 0.00123 0.00716 0.00141
O35 0.03067 0.01305 -0.04148
O36 -0.00628 0.00569 -0.00521
K1 0.00014 -0.00022 -0.00083
K2 0.00011 -0.00115 0.00078
K3 -0.00009 -0.00026 0.00088
K4 -0.00045 -0.00036 0.00051
K5 0.00540 0.00328 -0.00672
K6 -0.00070 -0.00021 -0.00051
K7 -0.00060 -0.00100 0.00115
K8 0.00443 0.00284 -0.00014
Sb1 0.00005 -0.00244 -0.00847
Sb2 0.00068 -0.00011 0.00307
Sb3 -0.00108 0.00221 -0.01001
Sb4 0.00087 -0.00094 0.00344
Sb5 0.03460 -0.02162 -0.08459
Sb6 -0.00060 0.00145 0.00342
Sb7 0.00158 -0.00145 -0.00518
Sb8 -0.00046 0.00218 0.00334
Sb9 0.00469 -0.00128 -0.00812
Sb10 0.00320 -0.00122 0.00799
Sb11 -0.00502 0.06575 -0.09735
Sb12 -0.00182 -0.00026 0.00577
Au1 -0.00041 0.00026 0.00169
Au2 -0.00042 0.00080 0.00369
Tl1 0.00131 0.00094 0.00291
Tl2 -0.00026 0.00227 0.00513

O29 moved by 0.01500 0.00000 0.00000; energy -159992.145994
O1 -0.00207 -0.00111 0.00121
O2 0.00012 -0.00045 -0.00010
O3 -0.00047 -0.00021 0.00108
O4 0.00875 -0.00382 -0.00090
O5 0.00331 0.00160 0.00066
O6 0.01509 0.01641 -0.00397
O7 0.00120 -0.00091 -0.00123
O8 0.00046 0.00051 -0.00044
O9 0.00077 -0.00067 0.00094
O10 0.00290 0.00329 -0.00091
O11 0.00391 -0.00148 -0.00034
O12 0.00541 0.00695 -0.01021
O13 0.00034 0.00043 0.00095
O14 -0.00038 -0.00031 0.00055
O15 -0.00006 -0.00080 0.00011
O16 -0.00377 -0.00450 0.00214
O17 0.00333 0.00204 -0.00008
O18 -0.00015 -0.00167 -0.00043
O19 -0.00011 0.00040 0.00022
O20 -0.00101 -0.00015 0.00083
O21 -0.00034 0.00037 -0.00068
O22 0.00313 0.00027 -0.00172
O23 -0.00267 0.00066 -0.00193
O24 0.00035 -0.00006 -0.00073
O25 0.00006 0.00033 -0.00045
O26 -0.00070 0.00017 0.00263
O27 0.00006 -0.00026 -0.00054
O28 -0.00536 0.01055 0.00254
O29 -0.15450 -0.06311 -0.08004
O30 0.03038 0.00916 0.00975
O31 -0.00092 -0.00084 0.00115
O32 0.00007 -0.00127 -0.00025
O33 -0.00019 0.00201 -0.00026
O34 -0.00582 -0.00920 0.02791
O35 -0.00420 -0.00096 -0.00066
O36 0.00386 0.00317 0.00431
K1 -0.00259 0.00310 0.00235
K2 -0.00183 -0.00056 -0.00119
K3 -0.00053 0.00092 0.00039
K4 -0.00134 0.00035 -0.00112
K5 -0.00065 -0.00258 -0.00015
K6 0.00398 0.00096 -0.00067
K7 0.00120 0.00067 -0.00080
K8 0.01692 -0.00828 0.01056
Sb1 0.04382 0.00996 0.00220
Sb2 -0.00021 0.00014 -0.00081
Sb3 -0.01817 0.00007 0.00557
Sb4 0.00069 -0.00021 -0.00330
Sb5 0.00415 -0.00322 -0.00341
Sb6 0.00057 0.00000 -0.00114
Sb7 -0.00233 -0.00038 0.00125
Sb8 -0.00084 0.00191 0.00061
Sb9 -0.01789 -0.00058 -0.00818
Sb10 0.00157 -0.00038 0.00163
Sb11 0.07173 0.03084 0.04368
Sb12 0.00028 -0.00025 0.00031
Au1 -0.00033 0.00040 0.00065
Au2 0.00024 0.00024 -0.00184
Tl1 0.00056 -0.00057 0.00237
Tl2 0.00023 0.00092 -0.00007

O29 moved by -0.01500 0.00000 0.00000; energy -159992.145993
O1 -0.00225 -0.00124 0.00098
O2 -0.00050 -0.00041 0.00024
O3 -0.00054 0.00032 -0.00019
O4 -0.00927 0.00291 0.00125
O5 -0.00321 -0.00279 0.00036
O6 -0.01478 -0.01598 0.00411
O7 -0.00045 -0.00059 0.00076
O8 -0.00021 0.00017 -0.00052
O9 -0.00161 -0.00062 -0.00270
O10 -0.00228 -0.00286 -0.00004
O11 -0.00429 0.00272 -0.00048
O12 -0.00569 -0.00612 0.01040
O13 0.00027 0.00016 -0.00070
O14 0.00010 -0.00035 -0.00033
O15 0.00010 -0.00084 -0.00030
O16 0.00423 0.00616 -0.00061
O17 -0.00341 -0.00275 -0.00042
O18 -0.00011 0.00236 0.00235
O19 0.00017 -0.00067 -0.00137
O20 0.00097 -0.00022 -0.00229
O21 0.00078 0.00085 -0.00019
O22 0.00091 0.00050 -0.00193
O23 0.00233 -0.00176 0.00074
O24 -0.00021 0.00064 0.00069
O25 -0.00023 0.00062 -0.00061
O26 -0.00018 -0.00012 0.00033
O27 0.00024 -0.00065 0.00020
O28 0.00243 -0.01147 -0.00277
O29 0.15586 0.06635 0.08340
O30 -0.03213 -0.01001 -0.01096
O31 0.00057 0.00088 -0.00151
O32 -0.00069 -0.00081 -0.00014
O33 -0.00013 0.00018 0.00087
O34 0.00633 0.00991 -0.02728
O35 0.00614 -0.00048 0.00162
O36 -0.00273 -0.00140 -0.00852
K1 0.00285 -0.00325 -0.00273
K2 0.00198 0.00087 0.00186
K3 0.00009 -0.00090 0.00046
K4 0.00058 -0.00072 0.00089
K5 0.00010 0.00258 -0.00011
K6 -0.00383 -0.00178 0.00189
K7 -0.00142 0.00037 -0.00146
K8 -0.01585 0.00794 -0.01076
Sb1 -0.04249 -0.01219 -0.00526
Sb2 0.00344 0.00011 -0.00017
Sb3 0.01911 -0.00066 -0.00330
Sb4 -0.00041 -0.00102 0.00145
Sb5 -0.00465 0.00517 0.00146
Sb6 -0.00124 0.00108 0.00119
Sb7 0.00216 -0.00124 0.00378
Sb8 -0.00054 0.00058 -0.00044
Sb9 0.01535 0.00019 0.00678
Sb10 0.00005 -0.00051 0.00231
Sb11 -0.07264 -0.03381 -0.04584
Sb12 0.00083 0.00132 0.00103
Au1 -0.00037 0.00039 0.00064
Au2 0.00035 0.00020 0.00217
Tl1 -0.00030 0.00174 -0.00071
Tl2 0.00035 0.00099 0.00039

O29 moved by 0.00746 0.01302 0.00000; energy -159992.145063
O1 -0.00210 -0.00114 0.00097
O2 -0.00001 -0.00063 -0.00050
O3 -0.00056 -0.00022 0.00047
O4 0.00713 -0.00514 0.00051
O5 0.00381 0.00531 0.00039
O6 0.02618 0.01809 -0.00626
O7 0.00128 -0.00170 -0.00134
O8 0.00050 0.00076 -0.00051
O9 -0.00025 -0.00099 -0.00069
O10 0.00444 0.00744 -0.00035
O11 0.00358 -0.00152 0.00037
O12 0.00839 0.00274 -0.00974
O13 0.00030 0.00019 0.00010
O14 -0.00072 0.00006 0.00082
O15 -0.00004 -0.00101 0.00011
O16 -0.01046 0.02508 -0.00617
O17 0.00348 0.00570 -0.00046
O18 -0.00801 0.00496 0.00035
O19 0.00014 0.00056 0.00062
O20 -0.00063 -0.00151 -0.00036
O21 -0.00033 0.00021 0.00041
O22 0.00241 0.00133 -0.00212
O23 -0.00195 0.00492 -0.00793
O24 -0.00325 0.00247 -0.00089
O25 0.00042 0.00071 -0.00066
O26 -0.00054 0.00010 0.00191
O27 -0.00002 -0.00003 -0.00097
O28 0.00210 0.03308 0.00698
O29 -0.13145 -0.24617 0.01323
O30 0.02720 0.00257 0.00815
O31 -0.00080 0.00003 -0.00027
O32 -0.00028 -0.00077 0.00005
O33 0.00015 0.00262 -0.00105
O34 -0.01185 -0.01945 -0.00178
O35 -0.00199 0.00656 0.00918
O36 0.00605 0.00190 0.00543
K1 0.00156 0.00272 -0.00036
K2 -0.00180 0.00014 -0.00159
K3 0.00022 -0.00106 -0.00078
K4 -0.00018 -0.00010 0.00003
K5 -0.00269 -0.00428 -0.00031
K6 0.00293 0.00374 -0.00010
K7 0.00058 0.00179 -0.00046
K8 0.00133 0.00198 -0.00049
Sb1 0.03891 0.10865 -0.04830
Sb2 0.00084 0.00005 -0.00006
Sb3 -0.02422 0.00177 0.00802
Sb4 0.00035 0.00018 -0.00107
Sb5 0.01412 -0.01991 -0.00743
Sb6 -0.00021 0.00096 -0.00123
Sb7 0.00567 -0.01591 0.00982
Sb8 -0.00013 0.00227 0.00027
Sb9 -0.01612 -0.00203 -0.00710
Sb10 0.00143 -0.00151 0.00275
Sb11 0.05549 0.07416 0.03782
Sb12 -0.00014 -0.00075 0.00082
Au1 -0.00031 0.00039 0.00088
Au2 0.00031 0.00027 -0.00163
Tl1 -0.00074 -0.00099 0.00355
Tl2 0.00044 0.00041 -0.00107

O29 moved by -0.00746 -0.01302 0.00000; energy -159992.145088
O1 -0.00222 -0.00121 0.00123
O2 -0.00038 -0.00024 0.00063
O3 -0.00046 0.00035 0.00041
O4 -0.00764 0.00416 -0.00014
O5 -0.00366 -0.00655 0.00063
O6 -0.02535 -0.01743 0.00633
O7 -0.00053 0.00020 0.00087
O8 -0.00026 -0.00007 -0.00044
O9 -0.00061 -0.00031 -0.00111
O10 -0.00382 -0.00703 -0.00065
O11 -0.00393 0.00274 -0.00117
O12 -0.00865 -0.00205 0.00992
O13 0.00032 0.00040 0.00015
O14 0.00044 -0.00072 -0.00060
O15 0.00009 -0.00064 -0.00030
O16 0.01056 -0.02293 0.00766
O17 -0.00351 -0.00630 -0.00005
O18 0.00774 -0.00420 0.00159
O19 -0.00009 -0.00083 -0.00176
O20 0.00059 0.00113 -0.00113
O21 0.00076 0.00099 -0.00128
O22 0.00163 -0.00055 -0.00153
O23 0.00162 -0.00603 0.00668
O24 0.00339 -0.00188 0.00082
O25 -0.00059 0.00024 -0.00041
O26 -0.00033 -0.00004 0.00106
O27 0.00032 -0.00088 0.00062
O28 -0.00530 -0.03477 -0.00729
O29 0.13524 0.24094 0.00031
O30 -0.02845 -0.00309 -0.00922
O31 0.00047 0.00003 -0.00011
O32 -0.00034 -0.00131 -0.00045
O33 -0.00047 -0.00042 0.00167
O34 0.01221 0.01987 0.00308
O35 0.00396 -0.00802 -0.00835
O36 -0.00496 -0.00012 -0.00962
K1 -0.00132 -0.00281 0.00000
K2 0.00193 0.00019 0.00224
K3 -0.00064 0.00105 0.00161
K4 -0.00060 -0.00026 -0.00026
K5 0.00214 0.00426 0.00002
K6 -0.00284 -0.00458 0.00141
K7 -0.00079 -0.00077 -0.00180
K8 -0.00112 -0.00167 -0.00053
Sb1 -0.03587 -0.10147 0.03825
Sb2 0.00241 0.00019 -0.00091
Sb3 0.02505 -0.00217 -0.00566
Sb4 -0.00007 -0.00143 -0.00073
Sb5 -0.01473 0.02192 0.00555
Sb6 -0.00045 0.00016 0.00128
Sb7 -0.00586 0.01412 -0.00468
Sb8 -0.00125 0.00023 -0.00009
Sb9 0.01352 0.00160 0.00561
Sb10 0.00017 0.00061 0.00119
Sb11 -0.05973 -0.07859 -0.04298
Sb12 0.00125 0.00181 0.00051
Au1 -0.00039 0.00040 0.00041
Au2 0.00027 0.00016 0.00195
Tl1 0.00099 0.00216 -0.00185
Tl2 0.00014 0.00151 0.00142

O29 moved by 0.00337 -0.00012 0.01462; energy -159992.145050
O1 -0.00198 -0.00121 0.00287
O2 -0.00065 -0.00033 0.00196
O3 -0.00042 -0.00057 0.00275
O4 0.00273 -0.00032 -0.00347
O5 0.00094 -0.00002 -0.00137
O6 0.00978 0.00885 -0.00863
O7 -0.00098 -0.00017 0.00185
O8 0.00014 0.00018 0.00067
O9 0.00101 -0.00088 0.00185
O10 0.00068 0.00091 -0.00256
O11 0.00079 0.00096 -0.00249
O12 -0.00799 -0.00451 -0.00238
O13 0.00115 0.00072 0.00367
O14 -0.00070 0.00016 0.00210
O15 0.00004 -0.00071 0.00204
O16 -0.00280 0.00513 -0.00652
O17 0.00108 0.00007 -0.00193
O18 -0.00081 -0.00122 -0.00277
O19 0.00020 0.00097 0.00113
O20 0.00138 0.00020 0.00517
O21 -0.00062 0.00130 0.00188
O22 0.00261 0.00033 -0.00246
O23 -0.00005 -0.00653 -0.00146
O24 -0.00038 -0.00023 -0.00208
O25 0.00004 0.00088 0.00139
O26 -0.00095 0.00002 0.00457
O27 0.00048 -0.00069 0.00170
O28 -0.00383 -0.00600 -0.00748
O29 -0.11189 0.04060 -0.26120
O30 0.00251 0.00178 -0.00586
O31 -0.00050 -0.00130 0.00251
O32 -0.00026 -0.00081 0.00096
O33 -0.00026 -0.00067 0.00249
O34 0.02425 -0.01630 0.05651
O35 -0.00002 0.01041 -0.00041
O36 0.00765 0.00386 -0.00001
K1 0.00339 -0.00153 0.00108
K2 -0.00151 -0.00090 -0.00017
K3 -0.00059 0.00035 0.00044
K4 -0.00268 0.00081 -0.00288
K5 -0.00002 -0.00036 0.00075
K6 -0.00008 -0.00079 0.00304
K7 0.00179 -0.00023 -0.00481
K8 0.01407 -0.00763 0.01141
Sb1 0.00743 -0.06137 0.09551
Sb2 0.00137 0.00129 -0.00438
Sb3 -0.00053 0.00206 0.01229
Sb4 -0.00140 0.00131 -0.00744
Sb5 0.00064 -0.00396 0.00855
Sb6 -0.00065 -0.00227 -0.00596
Sb7 -0.00203 0.00109 0.00828
Sb8 0.00042 0.00043 -0.00343
Sb9 -0.00806 -0.00042 0.00302
Sb10 0.00071 0.00012 -0.00192
Sb11 0.06304 0.03485 0.11126
Sb12 0.00119 0.00018 -0.00286
Au1 -0.00046 0.00042 -0.00051
Au2 0.00048 -0.00009 -0.00271
Tl1 0.00072 0.00113 -0.00123
Tl2 0.00036 0.00066 -0.00234

O29 moved by -0.00337 0.00012 -0.01462; energy -159992.144999
O1 -0.00234 -0.00114 -0.00067
O2 0.00027 -0.00053 -0.00182
O3 -0.00059 0.00068 -0.00186
O4 -0.00323 -0.00061 0.00382
O5 -0.00088 -0.00118 0.00240
O6 -0.00971 -0.00881 0.00873
O7 0.00172 -0.00133 -0.00233
O8 0.00011 0.00050 -0.00164
O9 -0.00183 -0.00042 -0.00362
O10 -0.00008 -0.00052 0.00165
O11 -0.00119 0.00026 0.00174
O12 0.00767 0.00525 0.00283
O13 -0.00053 -0.00013 -0.00341
O14 0.00042 -0.00081 -0.00190
O15 -0.00001 -0.00094 -0.00223
O16 0.00326 -0.00358 0.00807
O17 -0.00111 -0.00069 0.00144
O18 0.00056 0.00191 0.00470
O19 -0.00014 -0.00122 -0.00229
O20 -0.00141 -0.00058 -0.00659
O21 0.00104 -0.00007 -0.00275
O22 0.00143 0.00045 -0.00116
O23 -0.00027 0.00550 0.00028
O24 0.00052 0.00083 0.00206
O25 -0.00022 0.00007 -0.00245
O26 0.00007 0.00003 -0.00159
O27 -0.00017 -0.00022 -0.00203
O28 0.00085 0.00528 0.00725
O29 0.11598 -0.03995 0.26924
O30 -0.00322 -0.00233 0.00492
O31 0.00016 0.00132 -0.00288
O32 -0.00037 -0.00127 -0.00136
O33 -0.00006 0.00284 -0.00187
O34 -0.02516 0.01776 -0.05807
O35 0.00194 -0.01201 0.00138
O36 -0.00666 -0.00211 -0.00414
K1 -0.00312 0.00141 -0.00139
K2 0.00164 0.00120 0.00087
K3 0.00015 -0.00033 0.00043
K4 0.00196 -0.00120 0.00267
K5 -0.00054 0.00037 -0.00098
K6 0.00008 -0.00013 -0.00163
K7 -0.00206 0.00128 0.00257
K8 -0.01288 0.00733 -0.01185
Sb1 -0.00503 0.06296 -0.10020
Sb2 0.00185 -0.00103 0.00341
Sb3 0.00161 -0.00257 -0.01015
Sb4 0.00165 -0.00251 0.00559
Sb5 -0.00107 0.00595 -0.01064
Sb6 -0.00001 0.00331 0.00600
Sb7 0.00182 -0.00277 -0.00336
Sb8 -0.00178 0.00204 0.00360
Sb9 0.00546 -0.00005 -0.00467
Sb10 0.00091 -0.00100 0.00586
Sb11 -0.06698 -0.03954 -0.11451
Sb12 -0.00009 0.00088 0.00420
Au1 -0.00024 0.00037 0.00177
Au2 0.00010 0.00053 0.00302
Tl1 -0.00048 0.00006 0.00286
Tl2 0.00022 0.00126 0.00266

O30 moved by 0.01500 0.00000 0.00000; energy -159992.144757
O1 -0.00224 -0.00110 0.00198
O2 -0.00004 -0.00052 0.00007
O3 -0.00027 0.00010 0.00002
O4 0.02768 -0.01414 0.00502
O5 0.00001 -0.01019 -0.00031
O6 0.00695 -0.00014 -0.00018
O7 -0.00080 -0.00089 -0.00044
O8 -0.00028 0.00072 -0.00083
O9 0.00035 -0.00054 -0.00178
O10 0.00047 -0.00471 -0.00181
O11 0.00681 -0.00747 0.00833
O12 0.00891 0.00037 0.00011
O13 0.00042 0.00034 0.00030
O14 0.00003 -0.00010 0.00003
O15 -0.00029 -0.00087 0.00019
O16 -0.00006 0.01008 0.00122
O17 0.01847 0.02377 0.00650
O18 0.00797 0.00036 0.00080
O19 0.00020 0.00003 -0.00067
O20 0.00101 0.00017 0.00043
O21 -0.00013 0.00099 -0.00015
O22 0.00564 0.00494 0.00576
O23 -0.00003 0.00466 0.00039
O24 0.00104 0.00018 -0.00018
O25 -0.00019 0.00041 -0.00053
O26 0.00028 0.00006 0.00238
O27 0.00009 -0.00053 0.00026
O28 0.01774 -0.02634 -0.00621
O29 0.03145 0.01385 -0.00370
O30 -0.31967 0.00413 -0.00379
O31 0.00027 -0.00011 0.00004
O32 -0.00042 -0.00134 -0.00027
O33 -0.00054 0.00013 0.00144
O34 0.00764 0.00848 -0.00958
O35 0.00475 -0.00541 -0.00624
O36 -0.01554 0.00093 -0.00116
K1 0.00271 -0.00025 -0.00023
K2 -0.00077 0.00157 0.00181
K3 -0.00083 -0.00079 0.00139
K4 0.00179 -0.00011 -0.00014
K5 0.00302 -0.00016 -0.00006
K6 0.00331 -0.00042 -0.00138
K7 -0.00122 0.00067 0.00013
K8 -0.00460 0.00009 -0.00028
Sb1 -0.01112 -0.02497 0.00356
Sb2 0.00152 0.00051 0.00022
Sb3 -0.01153 0.02347 -0.00303
Sb4 -0.00115 -0.00018 -0.00117
Sb5 -0.01197 0.01480 0.00663
Sb6 -0.00008 -0.00043 -0.00075
Sb7 -0.01078 -0.01393 -0.00395
Sb8 -0.00034 0.00156 -0.00014
Sb9 0.11683 0.01698 0.04969
Sb10 0.00028 -0.00007 0.00132
Sb11 0.11885 -0.02093 -0.05049
Sb12 0.00167 -0.00018 0.00004
Au1 -0.00039 0.00033 -0.00151
Au2 -0.00291 0.00037 -0.00064
Tl1 -0.00002 0.00050 0.00083
Tl2 0.00007 0.00122 0.00070

O30 moved by -0.01500 0.00000 0.00000; energy -159992.144767
O1 -0.00208 -0.00125 0.00021
O2 -0.00034 -0.00035 0.00006
O3 -0.00075 0.00002 0.00086
O4 -0.02905 0.01350 -0.00468
O5 0.00011 0.00897 0.00134
O6 -0.00680 0.00029 0.00031
O7 0.00155 -0.00061 -0.00006
O8 0.00053 -0.00003 -0.00013
O9 -0.00118 -0.00077 0.00002
O10 0.00013 0.00513 0.00084
O11 -0.00717 0.00883 -0.00931
O12 -0.00924 0.00039 0.00019
O13 0.00019 0.00024 -0.00005
O14 -0.00030 -0.00056 0.00018
O15 0.00033 -0.00078 -0.00039
O16 0.00043 -0.00829 0.00027
O17 -0.01868 -0.02486 -0.00697
O18 -0.00825 0.00036 0.00114
O19 -0.00014 -0.00029 -0.00048
O20 -0.00106 -0.00056 -0.00188
O21 0.00054 0.00023 -0.00072
O22 -0.00155 -0.00412 -0.00941
O23 -0.00029 -0.00568 -0.00168
O24 -0.00091 0.00041 0.00012
O25 0.00002 0.00054 -0.00054
O26 -0.00116 -0.00001 0.00064
O27 0.00022 -0.00037 -0.00061
O28 -0.02058 0.02509 0.00605
O29 -0.03107 -0.01448 0.00458
O30 0.31927 0.00176 0.01686
O31 -0.00063 0.00016 -0.00039
O32 -0.00020 -0.00075 -0.00013
O33 0.00022 0.00206 -0.00082
O34 -0.00748 -0.00774 0.01011
O35 -0.00291 0.00395 0.00724
O36 0.01657 0.00100 -0.00248
K1 -0.00242 -0.00005 -0.00028
K2 0.00091 -0.00127 -0.00116
K3 0.00041 0.00081 -0.00056
K4 -0.00253 -0.00026 -0.00007
K5 -0.00357 0.00010 -0.00020
K6 -0.00303 -0.00035 0.00258
K7 0.00098 0.00037 -0.00235
K8 0.00502 0.00011 -0.00061
Sb1 0.01268 0.02290 -0.00680
Sb2 0.00169 -0.00027 -0.00118
Sb3 0.01245 -0.02412 0.00538
Sb4 0.00145 -0.00103 -0.00068
Sb5 0.01148 -0.01280 -0.00860
Sb6 -0.00058 0.00151 0.00079
Sb7 0.01063 0.01217 0.00907
Sb8 -0.00103 0.00094 0.00033
Sb9 -0.12884 -0.02053 -0.05879
Sb10 0.00133 -0.00085 0.00261
Sb11 -0.10872 0.01810 0.04471
Sb12 -0.00057 0.00123 0.00130
Au1 -0.00030 0.00047 0.00281
Au2 0.00349 0.00010 0.00088
Tl1 0.00027 0.00067 0.00087
Tl2 0.00052 0.00068 -0.00036

O30 moved by 0.00746 0.01302 0.00000; energy -159992.145919
O1 -0.00208 -0.00128 0.00205
O2 -0.00032 -0.00051 0.00051
O3 -0.00056 -0.00018 0.00039
O4 0.00604 -0.00871 0.00209
O5 -0.00148 0.00040 -0.00062
O6 0.00348 0.00164 0.00029
O7 -0.00048 -0.00171 0.00094
O8 0.00012 0.00027 -0.00094
O9 -0.00023 -0.00093 -0.00096
O10 0.00034 0.00048 -0.00118
O11 -0.00349 -0.00345 -0.00148
O12 0.00431 0.00152 -0.00051
O13 0.00041 0.00002 0.00035
O14 0.00005 0.00014 0.00027
O15 -0.00001 -0.00101 0.00038
O16 0.00154 0.01074 0.00017
O17 0.02467 0.02204 0.00804
O18 0.00382 0.00193 0.00123
O19 0.00029 0.00042 -0.00062
O20 0.00056 -0.00039 0.00011
O21 0.00091 0.00100 0.00098
O22 0.00467 0.00179 0.00390
O23 -0.00002 0.00466 -0.00033
O24 0.00047 0.00179 0.00011
O25 -0.00008 0.00098 0.00013
O26 -0.00039 0.00040 0.00375
O27 0.00011 -0.00019 0.00019
O28 -0.00993 -0.00065 0.00167
O29 0.02379 0.00462 -0.00171
O30 -0.15538 -0.10018 -0.07930
O31 -0.00026 0.00010 0.00049
O32 -0.00097 -0.00017 0.00133
O33 -0.00057 0.00081 0.00063
O34 0.01100 0.00419 -0.01060
O35 0.00156 -0.00436 -0.00059
O36 -0.00766 0.00206 0.02700
K1 0.00123 0.01383 0.00873
K2 0.00059 0.00032 0.00042
K3 -0.00123 -0.00145 0.00125
K4 0.00066 -0.00029 0.00125
K5 0.00117 -0.00367 0.00236
K6 0.00133 0.00210 -0.00093
K7 -0.00068 0.00102 -0.00007
K8 -0.00208 0.00112 -0.00048
Sb1 -0.00965 -0.01905 0.00097
Sb2 0.00188 0.00182 -0.00088
Sb3 -0.00122 0.00506 -0.00105
Sb4 0.00037 0.00072 -0.00213
Sb5 -0.00137 -0.00086 -0.00297
Sb6 -0.00137 0.00012 -0.00096
Sb7 -0.00919 -0.01554 -0.00539
Sb8 -0.00039 0.00115 -0.00192
Sb9 0.08361 0.04781 0.04768
Sb10 0.00096 -0.00246 0.00056
Sb11 0.03127 0.02983 -0.00057
Sb12 0.00087 -0.00042 0.00044
Au1 -0.00019 0.00029 -0.00083
Au2 -0.00113 -0.00028 -0.00484
Tl1 0.00004 -0.00017 0.00114
Tl2 0.00032 0.00073 0.00007

O30 moved by -0.00746 -0.01302 0.00000; energy -159992.145920
O1 -0.00224 -0.00107 0.00015
O2 -0.00007 -0.00035 -0.00038
O3 -0.00046 0.00029 0.00050
O4 -0.00667 0.00789 -0.00173
O5 0.00155 -0.00157 0.00163
O6 -0.00332 -0.00156 -0.00016
O7 0.00122 0.00020 -0.00142
O8 0.00013 0.00041 -0.00001
O9 -0.00062 -0.00037 -0.00082
O10 0.00028 -0.00006 0.00026
O11 0.00318 0.00470 0.00067
O12 -0.00461 -0.00079 0.00086
O13 0.00021 0.00057 -0.00010
O14 -0.00032 -0.00080 -0.00006
O15 0.00005 -0.00064 -0.00057
O16 -0.00112 -0.00898 0.00131
O17 -0.02542 -0.02337 -0.00860
O18 -0.00422 -0.00121 0.00071
O19 -0.00023 -0.00069 -0.00053
O20 -0.00061 0.00001 -0.00158
O21 -0.00048 0.00021 -0.00184
O22 -0.00056 -0.00092 -0.00757
O23 -0.00029 -0.00571 -0.00096
O24 -0.00035 -0.00119 -0.00016
O25 -0.00009 -0.00002 -0.00119
O26 -0.00049 -0.00036 -0.00079
O27 0.00019 -0.00072 -0.00053
O28 0.00683 0.00005 -0.00183
O29 -0.02392 -0.00560 0.00260
O30 0.16008 0.09942 0.08135
O31 -0.00008 -0.00005 -0.00086
O32 0.00034 -0.00191 -0.00172
O33 0.00025 0.00139 -0.00002
O34 -0.01070 -0.00357 0.01112
O35 0.00029 0.00289 0.00162
O36 0.00891 -0.00017 -0.03126
K1 -0.00106 -0.01334 -0.00855
K2 -0.00044 0.00000 0.00026
K3 0.00081 0.00146 -0.00042
K4 -0.00139 -0.00008 -0.00146
K5 -0.00176 0.00366 -0.00264
K6 -0.00114 -0.00283 0.00205
K7 0.00044 0.00001 -0.00218
K8 0.00252 -0.00094 -0.00038
Sb1 0.01109 0.01716 -0.00429
Sb2 0.00135 -0.00158 -0.00009
Sb3 0.00211 -0.00558 0.00333
Sb4 -0.00008 -0.00195 0.00030
Sb5 0.00105 0.00278 0.00090
Sb6 0.00070 0.00097 0.00101
Sb7 0.00911 0.01381 0.01060
Sb8 -0.00098 0.00135 0.00208
Sb9 -0.09125 -0.04846 -0.05292
Sb10 0.00066 0.00154 0.00338
Sb11 -0.03029 -0.02959 0.00198
Sb12 0.00022 0.00148 0.00090
Au1 -0.00051 0.00051 0.00213
Au2 0.00173 0.00075 0.00513
Tl1 0.00019 0.00135 0.00053
Tl2 0.00027 0.00118 0.00026

O30 moved by 0.00337 -0.00012 0.01462; energy -159992.145326
O1 -0.00166 -0.00140 0.00386
O2 -0.00100 -0.00010 0.00254
O3 -0.00115 -0.00044 0.00193
O4 -0.00239 -0.00022 -0.00636
O5 -0.00115 -0.00262 -0.00286
O6 0.00165 0.00018 -0.00203
O7 -0.00095 0.00007 0.00467
O8 -0.00004 -0.00034 0.00192
O9 -0.00125 -0.00104 0.00051
O10 -0.00026 -0.00207 -0.00310
O11 0.01109 -0.00568 0.00029
O12 0.00176 0.00036 -0.00308
O13 0.00054 -0.00022 0.00211
O14 -0.00026 -0.00001 0.00161
O15 0.00045 -0.00094 0.00180
O16 0.00134 0.00341 -0.00230
O17 0.00005 0.00017 -0.00557
O18 0.00173 0.00049 -0.00066
O19 0.00002 -0.00017 0.00068
O20 0.00173 0.00026 0.00192
O21 0.00111 0.00113 0.00191
O22 0.00599 0.00491 -0.00110
O23 0.00044 -0.00065 -0.00277
O24 0.00042 0.00023 -0.00136
O25 -0.00013 0.00145 0.00135
O26 -0.00109 -0.00006 0.00701
O27 0.00062 -0.00048 0.00187
O28 0.00796 -0.01246 -0.00891
O29 0.01674 0.00669 -0.00823
O30 -0.07901 -0.08188 -0.23131
O31 -0.00045 0.00026 0.00213
O32 -0.00080 0.00027 0.00213
O33 0.00024 -0.00042 0.00308
O34 -0.00828 -0.00214 -0.00281
O35 -0.00156 0.00189 -0.00258
O36 -0.00379 0.02518 0.05435
K1 0.00065 0.00920 0.00822
K2 0.00105 0.00000 0.00017
K3 -0.00026 -0.00060 0.00030
K4 0.00009 0.00123 -0.00160
K5 0.00056 0.00446 -0.00028
K6 -0.00038 -0.00012 -0.00074
K7 0.00015 0.00042 -0.00181
K8 -0.00115 0.00032 -0.00014
Sb1 0.00079 -0.00539 0.01108
Sb2 0.00369 0.00200 -0.00584
Sb3 -0.00529 0.00681 0.01151
Sb4 0.00171 0.00193 -0.00568
Sb5 -0.00282 0.00304 0.00668
Sb6 -0.00158 0.00024 -0.00356
Sb7 -0.00307 -0.00529 0.00697
Sb8 -0.00074 -0.00126 -0.00518
Sb9 0.09386 0.02818 0.10597
Sb10 -0.00037 -0.00336 -0.00308
Sb11 -0.03633 0.02001 0.08080
Sb12 0.00041 0.00086 -0.00330
Au1 -0.00028 0.00044 -0.00089
Au2 -0.00010 0.00272 -0.01144
Tl1 0.00011 -0.00007 0.00029
Tl2 0.00063 0.00061 -0.00112

O30 moved by -0.00337 0.00012 -0.01462; energy -159992.145312
O1 -0.00266 -0.00096 -0.00165
O2 0.00061 -0.00076 -0.00239
O3 0.00014 0.00056 -0.00105
O4 0.00190 -0.00072 0.00675
O5 0.00123 0.00145 0.00388
O6 -0.00151 -0.00012 0.00217
O7 0.00169 -0.00157 -0.00512
O8 0.00028 0.00101 -0.00288
O9 0.00040 -0.00026 -0.00229
O10 0.00088 0.00250 0.00220
O11 -0.01168 0.00704 -0.00117
O12 -0.00211 0.00037 0.00348
O13 0.00008 0.00081 -0.00186
O14 -0.00001 -0.00065 -0.00140
O15 -0.00041 -0.00070 -0.00199
O16 -0.00093 -0.00162 0.00376
O17 0.00005 -0.00073 0.00517
O18 -0.00201 0.00025 0.00260
O19 0.00003 -0.00010 -0.00184
O20 -0.00176 -0.00063 -0.00338
O21 -0.00067 0.00009 -0.00278
O22 -0.00192 -0.00412 -0.00248
O23 -0.00079 -0.00039 0.00154
O24 -0.00028 0.00036 0.00134
O25 -0.00004 -0.00050 -0.00241
O26 0.00023 0.00012 -0.00415
O27 -0.00033 -0.00044 -0.00221
O28 -0.01116 0.01186 0.00866
O29 -0.01731 -0.00765 0.00899
O30 0.08453 0.08458 0.23536
O31 0.00013 -0.00022 -0.00252
O32 0.00017 -0.00235 -0.00253
O33 -0.00057 0.00259 -0.00247
O34 0.00843 0.00270 0.00362
O35 0.00344 -0.00334 0.00364
O36 0.00508 -0.02452 -0.06037
K1 -0.00042 -0.00883 -0.00835
K2 -0.00089 0.00032 0.00054
K3 -0.00017 0.00060 0.00057
K4 -0.00085 -0.00162 0.00137
K5 -0.00112 -0.00447 0.00007
K6 0.00082 -0.00071 0.00222
K7 -0.00039 0.00061 -0.00045
K8 0.00157 -0.00015 -0.00069
Sb1 0.00083 0.00358 -0.01448
Sb2 -0.00044 -0.00174 0.00486
Sb3 0.00626 -0.00732 -0.00940
Sb4 -0.00147 -0.00318 0.00387
Sb5 0.00244 -0.00115 -0.00884
Sb6 0.00091 0.00082 0.00361
Sb7 0.00286 0.00352 -0.00199
Sb8 -0.00064 0.00373 0.00535
Sb9 -0.10464 -0.03105 -0.11145
Sb10 0.00198 0.00250 0.00705
Sb11 0.03915 -0.02016 -0.07956
Sb12 0.00071 0.00021 0.00464
Au1 -0.00041 0.00035 0.00215
Au2 0.00069 -0.00236 0.01191
Tl1 0.00014 0.00128 0.00135
Tl2 -0.00006 0.00130 0.00144

O31 moved by 0.01500 0.00000 0.00000; energy -159992.145908
O1 0.00113 -0.00304 0.00097
O2 0.00266 0.00283 0.00053
O3 0.00808 0.00558 0.01219
O4 0.00017 0.00001 -0.00073
O5 -0.00007 -0.00029 0.00058
O6 0.00020 0.00024 -0.00010
O7 0.00340 0.00108 -0.00055
O8 0.00980 -0.00371 0.00006
O9 0.01620 0.01745 0.00271
O10 -0.00015 0.00014 -0.00056
O11 0.00019 0.00045 -0.00077
O12 -0.00010 0.00070 -0.00023
O13 -0.00216 0.00195 0.00130
O14 0.00130 -0.00046 -0.00009
O15 0.00034 -0.00097 0.00051
O16 0.00062 -0.00005 -0.00094
O17 0.00079 0.00019 -0.00158
O18 -0.00130 0.00010 -0.00022
O19 0.00319 0.00228 -0.00100
O20 -0.00451 -0.00686 -0.00257
O21 0.00015 -0.00116 0.00075
O22 0.00212 0.00062 -0.00247
O23 0.00032 -0.00054 -0.00138
O24 0.00007 0.00017 -0.00027
O25 -0.00514 -0.00022 0.00062
O26 -0.00155 -0.00826 -0.02968
O27 0.00241 0.00171 -0.00577
O28 -0.00183 -0.00039 0.00070
O29 -0.00103 -0.00078 0.00026
O30 0.00004 -0.00066 -0.00094
O31 -0.16594 -0.07846 0.08044
O32 -0.00442 0.00743 -0.00235
O33 0.03000 0.01141 -0.00754
O34 -0.00022 -0.00010 0.00014
O35 0.00032 -0.00062 0.00055
O36 0.00142 0.00078 -0.00439
K1 0.00055 0.00038 -0.00028
K2 -0.00020 -0.00232 0.00036
K3 0.01336 -0.00655 -0.00875
K4 -0.00043 0.00020 -0.00007
K5 -0.00218 -0.00033 -0.00112
K6 -0.00217 0.00292 -0.00198
K7 0.00004 0.00012 -0.00208
K8 0.00295 0.00012 0.00081
Sb1 0.00012 -0.00035 -0.00077
Sb2 -0.01797 0.00066 -0.00399
Sb3 0.00033 -0.00090 0.00193
Sb4 0.03961 0.00743 -0.00352
Sb5 0.00152 0.00079 -0.00115
Sb6 -0.00264 0.00052 0.00162
Sb7 -0.00044 -0.00115 0.00455
Sb8 0.00278 -0.00279 0.00254
Sb9 -0.00342 -0.00022 0.00091
Sb10 0.08747 0.05007 -0.04364
Sb11 0.00202 0.00130 0.00105
Sb12 -0.01659 -0.00093 0.00966
Au1 -0.00023 0.00031 0.00081
Au2 -0.00201 -0.00067 0.00520
Tl1 0.00045 0.00003 0.00222
Tl2 0.00058 0.00285 -0.00253

O31 moved by -0.01500 0.00000 0.00000; energy -159992.145899
O1 -0.00546 0.00071 0.00127
O2 -0.00304 -0.00368 -0.00038
O3 -0.00902 -0.00538 -0.01110
O4 -0.00068 -0.00096 0.00108
O5 0.00015 -0.00092 0.00043
O6 -0.00005 -0.00017 0.00022
O7 -0.00264 -0.00258 0.00007
O8 -0.00959 0.00443 -0.00101
O9 -0.01685 -0.01836 -0.00452
O10 0.00077 0.00026 -0.00038
O11 -0.00056 0.00076 -0.00001
O12 -0.00022 0.00004 0.00061
O13 0.00277 -0.00142 -0.00111
O14 -0.00158 -0.00022 0.00031
O15 -0.00028 -0.00068 -0.00071
O16 -0.00021 0.00185 0.00239
O17 -0.00082 -0.00078 0.00106
O18 0.00102 0.00063 0.00216
O19 -0.00319 -0.00266 -0.00015
O20 0.00455 0.00628 0.00102
O21 0.00032 0.00234 -0.00161
O22 0.00192 0.00017 -0.00118
O23 -0.00065 -0.00049 0.00012
O24 0.00006 0.00042 0.00022
O25 0.00503 0.00122 -0.00165
O26 0.00092 0.00845 0.03277
O27 -0.00201 -0.00261 0.00544
O28 -0.00115 -0.00036 -0.00095
O29 0.00046 -0.00018 0.00059
O30 -0.00086 0.00006 -0.00013
O31 0.16845 0.08378 -0.08390
O32 0.00385 -0.00970 0.00195
O33 -0.03127 -0.00946 0.00818
O34 0.00039 0.00071 0.00059
O35 0.00158 -0.00087 0.00042
O36 -0.00041 0.00097 0.00020
K1 -0.00027 -0.00049 -0.00008
K2 0.00035 0.00265 0.00032
K3 -0.01328 0.00611 0.00904
K4 -0.00031 -0.00057 -0.00014
K5 0.00162 0.00032 0.00088
K6 0.00234 -0.00370 0.00311
K7 -0.00027 0.00091 -0.00016
K8 -0.00253 0.00005 -0.00168
Sb1 0.00140 -0.00158 -0.00259
Sb2 0.02120 -0.00050 0.00298
Sb3 0.00062 0.00041 0.00030
Sb4 -0.03949 -0.00892 0.00147
Sb5 -0.00200 0.00121 -0.00085
Sb6 0.00198 0.00074 -0.00150
Sb7 0.00026 -0.00062 0.00053
Sb8 -0.00420 0.00525 -0.00243
Sb9 0.00083 -0.00025 -0.00245
Sb10 -0.08898 -0.05557 0.05127
Sb11 -0.00074 -0.00095 0.00017
Sb12 0.01780 0.00206 -0.00847
Au1 -0.00047 0.00048 0.00047
Au2 0.00263 0.00112 -0.00483
Tl1 -0.00022 0.00115 -0.00055
Tl2 0.00001 -0.00094 0.00286

O31 moved by 0.00746 0.01302 0.00000; energy -159992.144866
O1 0.00091 -0.00297 0.00023
O2 0.00415 0.00680 0.00020
O3 0.01024 0.00084 0.01134
O4 0.00073 0.00034 -0.00110
O5 0.00049 0.00001 0.00132
O6 0.00021 0.00068 -0.00012
O7 0.00357 0.00473 -0.00018
O8 0.00854 -0.00477 -0.00108
O9 0.02817 0.01955 0.00511
O10 0.00002 0.00012 -0.00028
O11 0.00000 0.00079 -0.00077
O12 -0.00007 0.00087 -0.00004
O13 -0.00168 0.00524 0.00701
O14 0.00056 0.00088 0.00012
O15 -0.00389 0.00157 0.00102
O16 -0.00002 0.00113 0.00060
O17 0.00022 -0.00085 -0.00052
O18 -0.00080 -0.00071 0.00122
O19 0.00385 0.00678 -0.00072
O20 -0.01281 0.02905 0.00639
O21 -0.00787 0.00531 0.00016
O22 0.00194 0.00024 -0.00193
O23 0.00037 -0.00045 -0.00125
O24 0.00015 0.00035 0.00006
O25 -0.00423 0.01116 -0.01155
O26 -0.00823 -0.01456 -0.00033
O27 0.00540 0.00068 -0.00731
O28 -0.00154 -0.00110 0.00054
O29 -0.00141 -0.00020 -0.00066
O30 -0.00030 -0.00035 -0.00050
O31 -0.15043 -0.26558 0.00333
O32 0.00067 0.02731 -0.00651
O33 0.02845 0.00521 -0.00628
O34 -0.00012 0.00041 0.00020
O35 0.00085 -0.00118 0.00058
O36 0.00108 0.00132 -0.00272
K1 0.00096 -0.00150 -0.00160
K2 -0.00229 -0.00393 0.00031
K3 0.00057 0.00233 0.00078
K4 -0.00015 -0.00025 -0.00045
K5 -0.00133 -0.00017 -0.00123
K6 0.00186 0.00269 0.00057
K7 -0.00048 0.00009 -0.00239
K8 0.00188 0.00343 0.00080
Sb1 0.00092 -0.00241 -0.00105
Sb2 -0.02379 0.00242 -0.00687
Sb3 -0.00011 -0.00187 0.00149
Sb4 0.03562 0.10214 0.04410
Sb5 0.00023 0.00151 -0.00199
Sb6 0.00555 -0.01633 -0.00779
Sb7 -0.00007 -0.00042 0.00270
Sb8 0.01292 -0.01928 0.00567
Sb9 -0.00229 0.00048 0.00015
Sb10 0.07772 0.09225 -0.04287
Sb11 0.00141 0.00155 0.00092
Sb12 -0.01623 -0.00307 0.00840
Au1 -0.00038 0.00027 0.00071
Au2 -0.00139 -0.00282 0.00062
Tl1 -0.00038 0.00011 0.00362
Tl2 0.00206 0.00412 -0.00016

O31 moved by -0.00746 -0.01302 0.00000; energy -159992.144859
O1 -0.00522 0.00062 0.00201
O2 -0.00453 -0.00768 0.00000
O3 -0.01116 -0.00082 -0.01027
O4 -0.00123 -0.00129 0.00145
O5 -0.00041 -0.00121 -0.00032
O6 -0.00007 -0.00061 0.00023
O7 -0.00275 -0.00628 -0.00030
O8 -0.00832 0.00543 0.00011
O9 -0.02827 -0.02019 -0.00688
O10 0.00060 0.00029 -0.00066
O11 -0.00036 0.00042 -0.00002
O12 -0.00025 -0.00013 0.00041
O13 0.00230 -0.00474 -0.00677
O14 -0.00084 -0.00153 0.00011
O15 0.00395 -0.00323 -0.00119
O16 0.00042 0.00069 0.00088
O17 -0.00025 0.00024 0.00002
O18 0.00053 0.00144 0.00073
O19 -0.00380 -0.00706 -0.00044
O20 0.01242 -0.02907 -0.00791
O21 0.00832 -0.00405 -0.00104
O22 0.00210 0.00055 -0.00171
O23 -0.00070 -0.00057 0.00000
O24 -0.00001 0.00025 -0.00010
O25 0.00420 -0.01027 0.01073
O26 0.00756 0.01455 0.00272
O27 -0.00503 -0.00156 0.00696
O28 -0.00144 0.00034 -0.00078
O29 0.00083 -0.00076 0.00149
O30 -0.00052 -0.00027 -0.00059
O31 0.15668 0.26383 -0.01715
O32 -0.00142 -0.03025 0.00615
O33 -0.02929 -0.00292 0.00684
O34 0.00029 0.00019 0.00052
O35 0.00104 -0.00031 0.00040
O36 -0.00006 0.00042 -0.00153
K1 -0.00070 0.00139 0.00127
K2 0.00246 0.00424 0.00041
K3 -0.00117 -0.00223 0.00022
K4 -0.00059 -0.00012 0.00023
K5 0.00079 0.00016 0.00099
K6 -0.00171 -0.00342 0.00054
K7 0.00024 0.00095 0.00013
K8 -0.00143 -0.00314 -0.00178
Sb1 0.00061 0.00047 -0.00230
Sb2 0.02693 -0.00206 0.00577
Sb3 0.00106 0.00138 0.00075
Sb4 -0.03402 -0.09497 -0.03930
Sb5 -0.00071 0.00047 -0.00002
Sb6 -0.00623 0.01740 0.00781
Sb7 -0.00011 -0.00136 0.00235
Sb8 -0.01444 0.02182 -0.00563
Sb9 -0.00033 -0.00091 -0.00167
Sb10 -0.08400 -0.10008 0.05403
Sb11 -0.00010 -0.00119 0.00032
Sb12 0.01738 0.00414 -0.00711
Au1 -0.00032 0.00052 0.00056
Au2 0.00197 0.00326 -0.00020
Tl1 0.00063 0.00106 -0.00197
Tl2 -0.00147 -0.00222 0.00046

O31 moved by 0.00337 -0.00012 0.01462; energy -159992.145708
O1 -0.00126 -0.00224 -0.00134
O2 0.00075 0.00033 -0.00241
O3 0.00978 0.00700 0.00315
O4 -0.00173 -0.00111 0.00229
O5 0.00075 -0.00003 0.00219
O6 0.00001 0.00002 0.00131
O7 0.00091 -0.00013 -0.00219
O8 0.00190 -0.00159 -0.00346
O9 -0.00379 -0.00256 -0.00751
O10 0.00081 0.00012 0.00132
O11 -0.00084 0.00107 0.00110
O12 -0.00005 0.00008 0.00210
O13 -0.00142 0.00555 -0.00114
O14 0.00039 -0.00048 -0.00154
O15 0.00094 -0.00084 -0.00230
O16 -0.00048 0.00148 0.00287
O17 -0.00089 -0.00101 0.00189
O18 -0.00084 0.00166 0.00584
O19 0.00068 0.00056 -0.00253
O20 0.00159 -0.00846 -0.00854
O21 0.00053 0.00134 -0.00331
O22 0.00165 -0.00004 0.00057
O23 -0.00102 -0.00058 0.00123
O24 0.00034 0.00097 0.00265
O25 -0.00234 -0.01074 0.00005
O26 -0.02525 0.01140 0.05360
O27 -0.00333 -0.00113 -0.00283
O28 -0.00051 -0.00087 0.00275
O29 0.00085 -0.00138 0.00278
O30 -0.00010 0.00025 0.00167
O31 0.04364 -0.05255 -0.20895
O32 -0.00009 0.00943 -0.00807
O33 0.01419 0.00489 -0.00855
O34 0.00071 0.00073 0.00218
O35 0.00139 -0.00120 0.00277
O36 0.00081 0.00146 0.00313
K1 0.00009 -0.00123 -0.00077
K2 -0.00004 -0.00007 0.00067
K3 -0.00516 0.00311 0.00643
K4 -0.00043 -0.00069 -0.00087
K5 -0.00046 -0.00020 -0.00080
K6 -0.00435 0.00263 -0.00022
K7 -0.00038 -0.00001 -0.00231
K8 0.00112 0.00071 -0.00018
Sb1 0.00123 -0.00051 -0.00536
Sb2 -0.00490 -0.00212 0.00930
Sb3 0.00001 0.00000 -0.00232
Sb4 0.01604 0.06656 0.08954
Sb5 -0.00221 0.00011 -0.00654
Sb6 0.00024 -0.00029 0.00641
Sb7 0.00238 -0.00101 -0.00241
Sb8 0.00076 0.00380 0.01127
Sb9 0.00148 -0.00124 -0.00535
Sb10 -0.03690 -0.03569 0.08117
Sb11 -0.00269 -0.00003 -0.00460
Sb12 -0.00272 -0.00010 0.00895
Au1 -0.00033 0.00032 -0.00012
Au2 -0.00087 0.00056 -0.01039
Tl1 0.00083 0.00147 -0.00158
Tl2 -0.00139 0.00253 -0.00272

O31 moved by -0.00337 0.00012 -0.01462; energy -159992.145729
O1 -0.00305 -0.00012 0.00350
O2 -0.00112 -0.00117 0.00252
O3 -0.01058 -0.00675 -0.00213
O4 0.00125 0.00018 -0.00193
O5 -0.00067 -0.00118 -0.00117
O6 0.00014 0.00006 -0.00117
O7 -0.00017 -0.00136 0.00171
O8 -0.00163 0.00226 0.00249
O9 0.00293 0.00125 0.00571
O10 -0.00019 0.00029 -0.00226
O11 0.00047 0.00016 -0.00188
O12 -0.00027 0.00067 -0.00173
O13 0.00204 -0.00500 0.00133
O14 -0.00065 -0.00019 0.00172
O15 -0.00090 -0.00080 0.00208
O16 0.00089 0.00032 -0.00139
O17 0.00087 0.00040 -0.00239
O18 0.00058 -0.00095 -0.00393
O19 -0.00062 -0.00083 0.00136
O20 -0.00164 0.00793 0.00702
O21 -0.00010 -0.00013 0.00244
O22 0.00239 0.00082 -0.00421
O23 0.00070 -0.00044 -0.00249
O24 -0.00020 -0.00039 -0.00271
O25 0.00213 0.01157 -0.00110
O26 0.02340 -0.01097 -0.04929
O27 0.00367 0.00022 0.00242
O28 -0.00248 0.00010 -0.00300
O29 -0.00143 0.00043 -0.00194
O30 -0.00073 -0.00085 -0.00271
O31 -0.04275 0.04844 0.20543
O32 -0.00052 -0.01146 0.00768
O33 -0.01437 -0.00262 0.00916
O34 -0.00054 -0.00012 -0.00146
O35 0.00052 -0.00030 -0.00180
O36 0.00022 0.00029 -0.00725
K1 0.00020 0.00112 0.00038
K2 0.00018 0.00038 -0.00002
K3 0.00491 -0.00319 -0.00563
K4 -0.00032 0.00031 0.00067
K5 -0.00010 0.00019 0.00052
K6 0.00455 -0.00338 0.00129
K7 0.00014 0.00104 0.00008
K8 -0.00065 -0.00033 -0.00095
Sb1 0.00028 -0.00144 0.00200
Sb2 0.00813 0.00234 -0.01016
Sb3 0.00093 -0.00050 0.00454
Sb4 -0.01504 -0.06292 -0.08938
Sb5 0.00176 0.00192 0.00456
Sb6 -0.00092 0.00143 -0.00625
Sb7 -0.00258 -0.00074 0.00749
Sb8 -0.00210 -0.00138 -0.01101
Sb9 -0.00405 0.00077 0.00379
Sb10 0.03701 0.03363 -0.07722
Sb11 0.00396 0.00037 0.00581
Sb12 0.00373 0.00116 -0.00748
Au1 -0.00037 0.00047 0.00142
Au2 0.00139 -0.00012 0.01061
Tl1 -0.00058 -0.00028 0.00327
Tl2 0.00196 -0.00060 0.00306

O32 moved by 0.01500 0.00000 0.00000; energy -159992.145979
O1 0.00008 -0.00379 0.00043
O2 -0.00519 0.00005 -0.00097
O3 -0.00049 0.00029 -0.00045
O4 -0.00088 0.00046 0.00139
O5 -0.00101 -0.00069 0.00201
O6 0.00151 -0.00001 0.00191
O7 -0.00338 -0.01199 0.00211
O8 0.00344 -0.00210 -0.00033
O9 -0.00067 0.00129 -0.00225
O10 0.00004 -0.00010 -0.00017
O11 -0.00051 0.00065 0.00015
O12 0.00013 0.00055 0.00081
O13 0.00191 0.00038 0.00036
O14 0.00399 0.00181 0.00039
O15 0.00323 -0.00304 0.00540
O16 0.00099 0.00098 -0.00014
O17 0.00026 0.00007 -0.00031
O18 -0.00075 0.00061 0.00082
O19 0.00994 0.00367 -0.00152
O20 0.00341 -0.00293 -0.00062
O21 0.03438 -0.00930 0.00864
O22 0.00202 0.00066 -0.00183
O23 -0.00022 -0.00046 -0.00026
O24 -0.00014 0.00025 0.00044
O25 -0.00431 0.01366 0.03055
O26 -0.00253 -0.00163 0.00007
O27 0.00683 -0.00704 -0.01060
O28 -0.00158 -0.00105 0.00067
O29 0.00009 -0.00067 0.00039
O30 -0.00052 -0.00100 -0.00101
O31 -0.00433 0.00351 0.00099
O32 -0.15721 0.06128 -0.07349
O33 0.01460 -0.01410 -0.00398
O34 0.00021 0.00017 0.00040
O35 0.00064 -0.00072 0.00104
O36 0.00055 0.00084 -0.00221
K1 0.00384 -0.00104 -0.00064
K2 0.01613 0.00770 0.01106
K3 -0.00259 -0.00349 0.00295
K4 -0.00070 -0.00015 -0.00057
K5 -0.00211 0.00066 -0.00144
K6 -0.00028 0.00226 0.00052
K7 -0.00008 0.00036 -0.00121
K8 -0.00015 -0.00080 -0.00049
Sb1 -0.00141 -0.00074 -0.00196
Sb2 0.00643 0.00393 -0.00265
Sb3 0.00065 -0.00058 -0.00099
Sb4 -0.00193 -0.00041 -0.00181
Sb5 0.00101 0.00190 -0.00226
Sb6 -0.01846 0.00175 -0.00832
Sb7 -0.00016 -0.00190 0.00304
Sb8 0.06867 -0.02741 0.03840
Sb9 -0.00031 -0.00081 -0.00103
Sb10 0.04495 -0.01334 0.00326
Sb11 0.00044 0.00094 0.00025
Sb12 -0.01921 0.00012 0.00429
Au1 -0.00006 0.00039 0.00116
Au2 0.00019 0.00017 0.00034
Tl1 0.00211 0.00030 0.00102
Tl2 -0.00148 -0.00038 -0.00176

O32 moved by -0.01500 0.00000 0.00000; energy -159992.146000
O1 -0.00441 0.00146 0.00179
O2 0.00477 -0.00086 0.00112
O3 -0.00053 -0.00018 0.00134
O4 0.00039 -0.00141 -0.00105
O5 0.00110 -0.00051 -0.00100
O6 -0.00137 0.00009 -0.00180
O7 0.00408 0.01033 -0.00259
O8 -0.00321 0.00280 -0.00063
O9 -0.00018 -0.00262 0.00048
O10 0.00058 0.00051 -0.00077
O11 0.00014 0.00057 -0.00093
O12 -0.00045 0.00019 -0.00044
O13 -0.00130 0.00019 -0.00010
O14 -0.00426 -0.00244 -0.00014
O15 -0.00330 0.00141 -0.00558
O16 -0.00059 0.00083 0.00160
O17 -0.00029 -0.00067 -0.00020
O18 0.00047 0.00011 0.00112
O19 -0.00985 -0.00389 0.00037
O20 -0.00340 0.00245 -0.00084
O21 -0.03294 0.01028 -0.00944
O22 0.00202 0.00013 -0.00181
O23 -0.00011 -0.00056 -0.00100
O24 0.00028 0.00034 -0.00050
O25 0.00381 -0.01260 -0.03148
O26 0.00166 0.00162 0.00283
O27 -0.00658 0.00622 0.01046
O28 -0.00140 0.00029 -0.00091
O29 -0.00067 -0.00030 0.00045
O30 -0.00030 0.00039 -0.00006
O31 0.00395 -0.00362 -0.00142
O32 0.15420 -0.05932 0.07063
O33 -0.01508 0.01664 0.00458
O34 -0.00004 0.00043 0.00032
O35 0.00126 -0.00078 -0.00007
O36 0.00047 0.00091 -0.00200
K1 -0.00351 0.00087 0.00017
K2 -0.01663 -0.00789 -0.01106
K3 0.00218 0.00346 -0.00209
K4 -0.00004 -0.00023 0.00036
K5 0.00156 -0.00068 0.00119
K6 0.00046 -0.00299 0.00059
K7 -0.00016 0.00068 -0.00102
K8 0.00057 0.00100 -0.00038
Sb1 0.00293 -0.00120 -0.00139
Sb2 -0.00317 -0.00374 0.00163
Sb3 0.00028 0.00008 0.00324
Sb4 0.00219 -0.00068 0.00002
Sb5 -0.00148 0.00010 0.00026
Sb6 0.01773 -0.00060 0.00822
Sb7 -0.00001 0.00012 0.00204
Sb8 -0.06754 0.02669 -0.03492
Sb9 -0.00228 0.00036 -0.00050
Sb10 -0.04311 0.01216 0.00040
Sb11 0.00084 -0.00058 0.00097
Sb12 0.02033 0.00084 -0.00301
Au1 -0.00064 0.00040 0.00012
Au2 0.00039 0.00027 0.00000
Tl1 -0.00188 0.00088 0.00067
Tl2 0.00210 0.00230 0.00212

O32 moved by 0.00746 0.01302 0.00000; energy -159992.145882
O1 -0.00346 0.00224 0.00009
O2 -0.00165 0.00915 -0.01001
O3 0.00330 0.00283 0.00026
O4 -0.00033 0.00037 0.00167
O5 -0.00039 -0.00208 0.00172
O6 0.00121 -0.00030 0.00187
O7 -0.00718 0.02159 -0.00376
O8 -0.00050 0.00439 -0.00036
O9 0.00713 0.00559 -0.00180
O10 0.00044 -0.00011 0.00021
O11 -0.00046 0.00060 0.00013
O12 0.00002 0.00017 0.00096
O13 0.00133 0.00136 0.00017
O14 0.00014 -0.00043 -0.00074
O15 -0.00252 -0.00239 -0.00114
O16 0.00015 0.00003 0.00109
O17 0.00024 0.00023 -0.00027
O18 -0.00011 0.00031 0.00018
O19 0.00163 -0.00125 -0.00196
O20 -0.00030 0.00339 -0.00059
O21 0.00391 -0.00641 0.00129
O22 0.00207 0.00061 -0.00180
O23 -0.00052 -0.00057 0.00027
O24 0.00006 -0.00001 0.00027
O25 0.00887 -0.00734 0.03278
O26 -0.00076 0.00414 0.00748
O27 -0.00219 -0.00501 -0.00110
O28 -0.00178 -0.00031 -0.00012
O29 -0.00030 -0.00018 0.00066
O30 -0.00072 0.00038 0.00047
O31 0.00531 0.02671 0.00826
O32 -0.02383 -0.18153 -0.10054
O33 -0.01028 0.00248 0.00265
O34 0.00019 0.00034 0.00048
O35 0.00080 -0.00043 0.00085
O36 0.00030 0.00121 -0.00090
K1 0.00138 0.00256 -0.00122
K2 0.01460 0.00945 0.01058
K3 -0.00426 -0.00068 0.00287
K4 -0.00041 -0.00011 -0.00021
K5 -0.00035 0.00060 0.00003
K6 0.00200 -0.00193 0.00051
K7 -0.00082 0.00014 -0.00019
K8 -0.00056 -0.00173 0.00036
Sb1 -0.00035 -0.00083 -0.00264
Sb2 -0.00807 -0.01774 0.00314
Sb3 0.00062 0.00032 -0.00116
Sb4 -0.00741 -0.01472 -0.00765
Sb5 0.00056 0.00225 -0.00137
Sb6 -0.00170 -0.00092 -0.00113
Sb7 -0.00075 -0.00083 0.00261
Sb8 0.01803 0.03981 0.00776
Sb9 -0.00054 -0.00161 -0.00214
Sb10 0.00176 0.10295 0.05569
Sb11 0.00086 -0.00072 -0.00036
Sb12 0.00607 0.00233 -0.00135
Au1 -0.00022 0.00057 0.00128
Au2 0.00057 0.00003 -0.00155
Tl1 0.00104 0.00128 -0.00102
Tl2 -0.00187 -0.00020 -0.00161

O32 moved by -0.00746 -0.01302 0.00000; energy -159992.145927
O1 -0.00085 -0.00460 0.00213
O2 0.00131 -0.01009 0.01034
O3 -0.00428 -0.00272 0.00066
O4 -0.00015 -0.00132 -0.00133
O5 0.00048 0.00088 -0.00071
O6 -0.00107 0.00038 -0.00176
O7 0.00817 -0.02342 0.00326
O8 0.00075 -0.00372 -0.00060
O9 -0.00793 -0.00688 0.00003
O10 0.00017 0.00052 -0.00115
O11 0.00009 0.00062 -0.00091
O12 -0.00034 0.00057 -0.00060
O13 -0.00073 -0.00076 0.00008
O14 -0.00042 -0.00024 0.00094
O15 0.00250 0.00078 0.00089
O16 0.00025 0.00177 0.00038
O17 -0.00026 -0.00083 -0.00024
O18 -0.00017 0.00041 0.00174
O19 -0.00162 0.00097 0.00082
O20 0.00019 -0.00367 -0.00087
O21 -0.00367 0.00764 -0.00222
O22 0.00197 0.00017 -0.00185
O23 0.00019 -0.00045 -0.00153
O24 0.00008 0.00061 -0.00033
O25 -0.00907 0.00791 -0.03359
O26 -0.00014 -0.00417 -0.00449
O27 0.00251 0.00402 0.00079
O28 -0.00120 -0.00045 -0.00013
O29 -0.00028 -0.00077 0.00018
O30 -0.00010 -0.00097 -0.00153
O31 -0.00545 -0.02588 -0.00852
O32 0.02631 0.17464 0.09668
O33 0.00977 -0.00023 -0.00203
O34 -0.00002 0.00027 0.00024
O35 0.00110 -0.00107 0.00012
O36 0.00072 0.00054 -0.00329
K1 -0.00111 -0.00267 0.00085
K2 -0.01515 -0.00935 -0.01052
K3 0.00380 0.00072 -0.00201
K4 -0.00033 -0.00027 0.00000
K5 -0.00020 -0.00061 -0.00029
K6 -0.00180 0.00117 0.00060
K7 0.00058 0.00090 -0.00205
K8 0.00098 0.00191 -0.00120
Sb1 0.00188 -0.00111 -0.00071
Sb2 0.01122 0.01802 -0.00416
Sb3 0.00031 -0.00083 0.00340
Sb4 0.00771 0.01339 0.00567
Sb5 -0.00103 -0.00024 -0.00062
Sb6 0.00117 0.00192 0.00123
Sb7 0.00056 -0.00092 0.00247
Sb8 -0.01953 -0.03721 -0.00780
Sb9 -0.00205 0.00116 0.00060
Sb10 -0.00245 -0.09887 -0.04785
Sb11 0.00042 0.00107 0.00157
Sb12 -0.00497 -0.00122 0.00263
Au1 -0.00048 0.00022 0.00000
Au2 0.00001 0.00040 0.00187
Tl1 -0.00080 -0.00011 0.00271
Tl2 0.00247 0.00213 0.00196

O32 moved by 0.00337 -0.00012 0.01462; energy -159992.145126
O1 -0.00177 -0.00210 -0.00136
O2 -0.00071 -0.01114 -0.00045
O3 -0.00192 0.00032 -0.00233
O4 -0.00047 0.00097 0.00268
O5 0.00133 -0.00124 0.00668
O6 0.00177 0.00013 0.00293
O7 -0.00173 0.00442 -0.00725
O8 0.00132 -0.00033 -0.00239
O9 -0.00122 0.00087 -0.00477
O10 0.00144 -0.00065 0.00291
O11 -0.00053 0.00108 0.00144
O12 0.00022 0.00025 0.00251
O13 0.00077 0.00043 -0.00108
O14 0.00057 -0.00090 -0.00222
O15 0.00664 -0.00322 0.00027
O16 -0.00102 0.00007 0.00327
O17 0.00007 -0.00026 0.00114
O18 -0.00102 -0.00006 0.00352
O19 0.00321 -0.00018 -0.00426
O20 0.00101 -0.00097 -0.00255
O21 0.00188 -0.00083 -0.00617
O22 0.00220 0.00055 0.00033
O23 -0.00145 -0.00082 0.00233
O24 0.00006 0.00008 0.00294
O25 0.02863 0.02466 0.05990
O26 -0.00006 0.00497 0.00106
O27 -0.00679 0.00413 -0.00274
O28 -0.00143 -0.00158 0.00181
O29 -0.00025 -0.00022 0.00159
O30 -0.00050 0.00128 0.00171
O31 -0.00329 -0.00544 -0.00747
O32 -0.10806 -0.05564 -0.25439
O33 0.01046 -0.00790 -0.00855
O34 0.00010 0.00041 0.00168
O35 0.00037 -0.00048 0.00297
O36 0.00045 0.00145 0.00038
K1 0.00116 -0.00061 0.00061
K2 0.01338 0.00710 0.01193
K3 0.00326 0.00150 0.00135
K4 -0.00064 0.00006 -0.00122
K5 -0.00177 0.00100 -0.00082
K6 0.00025 0.00012 0.00116
K7 0.00037 0.00033 -0.00240
K8 -0.00020 -0.00029 -0.00062
Sb1 0.00013 -0.00112 -0.00560
Sb2 0.00266 0.00463 0.00988
Sb3 -0.00165 -0.00134 -0.00508
Sb4 -0.00083 -0.00157 0.00551
Sb5 0.00016 0.00404 -0.00760
Sb6 -0.00637 0.00089 0.00419
Sb7 0.00095 -0.00054 -0.00158
Sb8 0.05896 -0.03238 0.09873
Sb9 -0.00082 -0.00237 -0.00474
Sb10 0.00319 0.07010 0.10307
Sb11 0.00093 -0.00012 -0.00313
Sb12 -0.00176 -0.00152 0.01248
Au1 0.00009 0.00053 -0.00018
Au2 0.00046 0.00010 -0.00151
Tl1 0.00216 0.00105 -0.00554
Tl2 -0.00435 -0.00171 -0.00499

O32 moved by -0.00337 0.00012 -0.01462; energy -159992.145170
O1 -0.00253 -0.00027 0.00352
O2 0.00032 0.01016 0.00062
O3 0.00089 -0.00020 0.00318
O4 -0.00002 -0.00194 -0.00234
O5 -0.00126 0.00003 -0.00571
O6 -0.00164 -0.00005 -0.00281
O7 0.00247 -0.00588 0.00676
O8 -0.00105 0.00101 0.00141
O9 0.00036 -0.00219 0.00299
O10 -0.00084 0.00107 -0.00388
O11 0.00017 0.00013 -0.00223
O12 -0.00054 0.00048 -0.00214
O13 -0.00016 0.00016 0.00130
O14 -0.00083 0.00023 0.00240
O15 -0.00661 0.00158 -0.00051
O16 0.00143 0.00174 -0.00179
O17 -0.00009 -0.00034 -0.00163
O18 0.00076 0.00080 -0.00159
O19 -0.00316 -0.00008 0.00311
O20 -0.00107 0.00057 0.00108
O21 -0.00160 0.00211 0.00520
O22 0.00184 0.00023 -0.00398
O23 0.00111 -0.00019 -0.00358
O24 0.00008 0.00051 -0.00298
O25 -0.02761 -0.02268 -0.05873
O26 -0.00082 -0.00493 0.00183
O27 0.00711 -0.00504 0.00232
O28 -0.00156 0.00083 -0.00204
O29 -0.00032 -0.00075 -0.00074
O30 -0.00032 -0.00190 -0.00278
O31 0.00290 0.00524 0.00701
O32 0.10324 0.05435 0.24765
O33 -0.01070 0.01006 0.00919
O34 0.00006 0.00020 -0.00096
O35 0.00153 -0.00101 -0.00198
O36 0.00057 0.00030 -0.00459
K1 -0.00073 0.00036 -0.00123
K2 -0.01403 -0.00726 -0.01170
K3 -0.00367 -0.00149 -0.00057
K4 -0.00011 -0.00043 0.00103
K5 0.00123 -0.00102 0.00053
K6 -0.00006 -0.00086 -0.00008
K7 -0.00060 0.00070 0.00017
K8 0.00062 0.00048 -0.00027
Sb1 0.00139 -0.00081 0.00225
Sb2 0.00054 -0.00442 -0.01075
Sb3 0.00261 0.00086 0.00733
Sb4 0.00114 0.00042 -0.00720
Sb5 -0.00063 -0.00207 0.00561
Sb6 0.00575 0.00018 -0.00403
Sb7 -0.00115 -0.00124 0.00665
Sb8 -0.05544 0.03045 -0.09469
Sb9 -0.00177 0.00193 0.00319
Sb10 -0.00256 -0.06745 -0.09794
Sb11 0.00036 0.00047 0.00434
Sb12 0.00271 0.00259 -0.01107
Au1 -0.00078 0.00026 0.00149
Au2 0.00012 0.00034 0.00187
Tl1 -0.00187 0.00012 0.00720
Tl2 0.00484 0.00357 0.00527

O33 moved by 0.01500 0.00000 0.00000; energy -159992.145140
O1 0.00032 -0.00485 -0.00868
O2 -0.00007 -0.00409 0.00099
O3 0.00709 -0.00006 0.00041
O4 -0.00011 -0.00066 -0.00003
O5 -0.00056 -0.00098 -0.00035
O6 -0.00031 0.00121 0.00107
O7 0.00030 -0.00959 -0.00003
O8 0.03356 -0.01528 -0.00784
O9 0.00670 -0.00042 -0.00087
O10 -0.00008 0.00015 -0.00081
O11 -0.00037 0.00047 -0.00051
O12 -0.00007 0.00050 0.00063
O13 0.00035 0.00380 -0.00086
O14 0.00385 0.00312 -0.00667
O15 0.00106 -0.00079 -0.00011
O16 0.00081 0.00109 0.00089
O17 0.00082 -0.00073 0.00058
O18 0.00068 0.00022 -0.00003
O19 0.01587 0.02213 -0.00865
O20 -0.00022 0.00871 -0.00097
O21 0.00705 0.00067 -0.00045
O22 0.00169 0.00059 -0.00274
O23 -0.00018 -0.00019 -0.00039
O24 0.00037 0.00019 -0.00025
O25 0.00433 -0.00276 0.00661
O26 0.00217 0.00456 0.01193
O27 -0.02426 -0.00125 0.00263
O28 -0.00271 -0.00035 -0.00049
O29 -0.00032 -0.00011 0.00033
O30 -0.00079 -0.00056 -0.00003
O31 0.03094 0.01593 0.00758
O32 0.01460 -0.02131 0.00707
O33 -0.26914 0.01001 -0.01930
O34 0.00022 0.00056 0.00045
O35 0.00114 -0.00084 0.00049
O36 -0.00034 0.00091 -0.00059
K1 -0.00050 0.00073 0.00086
K2 0.00320 0.00014 0.00050
K3 -0.00490 0.00007 0.00060
K4 -0.00039 -0.00050 0.00001
K5 0.00377 0.00017 -0.00074
K6 0.00218 -0.00011 0.00037
K7 -0.00042 0.00061 -0.00119
K8 -0.00072 -0.00138 0.00124
Sb1 -0.00008 -0.00183 -0.00220
Sb2 -0.00701 0.02191 0.00764
Sb3 0.00167 -0.00011 0.00095
Sb4 -0.00821 -0.02165 -0.00949
Sb5 0.00009 0.00114 0.00010
Sb6 -0.01015 -0.01119 0.00675
Sb7 -0.00175 -0.00170 0.00285
Sb8 -0.01064 0.01257 -0.00657
Sb9 0.00013 0.00087 -0.00143
Sb10 0.11299 -0.02707 0.04786
Sb11 0.00038 -0.00022 0.00013
Sb12 0.08460 0.01547 -0.02915
Au1 0.00089 -0.00049 0.00360
Au2 0.00202 0.00063 -0.00324
Tl1 0.00033 0.00090 -0.00057
Tl2 -0.00186 0.00102 0.00003

O33 moved by -0.01500 0.00000 0.00000; energy -159992.145153
O1 -0.00461 0.00256 0.01105
O2 -0.00031 0.00323 -0.00083
O3 -0.00809 0.00018 0.00055
O4 -0.00038 -0.00028 0.00038
O5 0.00063 -0.00022 0.00135
O6 0.00046 -0.00114 -0.00095
O7 0.00049 0.00808 -0.00046
O8 -0.03433 0.01630 0.00694
O9 -0.00754 -0.00079 -0.00091
O10 0.00067 0.00025 -0.00015
O11 -0.00001 0.00075 -0.00026
O12 -0.00025 0.00025 -0.00027
O13 0.00026 -0.00321 0.00112
O14 -0.00403 -0.00373 0.00686
O15 -0.00102 -0.00086 -0.00008
O16 -0.00039 0.00071 0.00056
O17 -0.00085 0.00012 -0.00109
O18 -0.00097 0.00049 0.00194
O19 -0.01594 -0.02282 0.00747
O20 0.00013 -0.00908 -0.00051
O21 -0.00661 0.00055 -0.00042
O22 0.00235 0.00019 -0.00090
O23 -0.00014 -0.00084 -0.00087
O24 -0.00023 0.00040 0.00021
O25 -0.00460 0.00376 -0.00768
O26 -0.00308 -0.00444 -0.00875
O27 0.02447 0.00062 -0.00352
O28 -0.00028 -0.00042 0.00027
O29 -0.00027 -0.00086 0.00052
O30 -0.00002 -0.00004 -0.00103
O31 -0.03033 -0.01552 -0.00789
O32 -0.01507 0.01880 -0.00748
O33 0.26722 -0.00133 0.00787
O34 -0.00005 0.00005 0.00028
O35 0.00076 -0.00066 0.00050
O36 0.00136 0.00084 -0.00359
K1 0.00077 -0.00083 -0.00122
K2 -0.00305 0.00013 0.00018
K3 0.00446 -0.00005 0.00028
K4 -0.00035 0.00012 -0.00023
K5 -0.00445 -0.00021 0.00032
K6 -0.00199 -0.00087 0.00091
K7 0.00018 0.00041 -0.00107
K8 0.00114 0.00154 -0.00207
Sb1 0.00158 -0.00010 -0.00115
Sb2 0.01017 -0.02180 -0.00874
Sb3 -0.00072 -0.00041 0.00130
Sb4 0.00853 0.02026 0.00751
Sb5 -0.00052 0.00087 -0.00211
Sb6 0.00949 0.01225 -0.00675
Sb7 0.00156 -0.00005 0.00224
Sb8 0.00924 -0.01007 0.00667
Sb9 -0.00273 -0.00134 -0.00011
Sb10 -0.10292 0.02264 -0.03732
Sb11 0.00089 0.00058 0.00106
Sb12 -0.09006 -0.01723 0.03630
Au1 -0.00159 0.00129 -0.00234
Au2 -0.00143 -0.00019 0.00353
Tl1 -0.00005 0.00028 0.00231
Tl2 0.00244 0.00091 0.00027

O33 moved by 0.00746 0.01302 0.00000; energy -159992.145984
O1 -0.00447 -0.00409 0.00231
O2 -0.00026 0.00008 0.00083
O3 0.00328 0.00059 0.00113
O4 -0.00038 0.00001 0.00019
O5 -0.00052 -0.00091 0.00040
O6 0.00036 0.00077 0.00092
O7 -0.00160 0.00034 0.00110
O8 0.00760 -0.00913 -0.00319
O9 0.00318 0.00108 -0.00099
O10 -0.00075 -0.00026 -0.00147
O11 -0.00056 0.00097 -0.00055
O12 0.00017 0.00103 -0.00005
O13 0.00041 0.00433 -0.00015
O14 0.00450 0.00100 -0.00578
O15 0.00055 0.00065 -0.00029
O16 0.00060 0.00115 0.00062
O17 0.00034 -0.00087 0.00016
O18 0.00035 -0.00006 0.00020
O19 0.02313 0.02183 -0.01014
O20 0.00168 0.00964 0.00037
O21 0.00378 0.00225 -0.00061
O22 0.00198 0.00036 -0.00193
O23 0.00030 -0.00045 -0.00095
O24 0.00007 0.00003 -0.00031
O25 -0.00041 -0.00165 0.00036
O26 0.00435 0.00136 0.01246
O27 -0.01299 0.00068 -0.02940
O28 -0.00177 -0.00144 -0.00168
O29 0.00050 0.00077 -0.00137
O30 -0.00145 -0.00024 -0.00144
O31 0.02433 0.00670 0.00490
O32 -0.00633 -0.00195 -0.00147
O33 -0.12594 -0.10871 0.08581
O34 0.00016 0.00079 -0.00014
O35 0.00133 -0.00108 -0.00005
O36 -0.00019 0.00076 -0.00152
K1 0.00075 -0.00088 -0.00015
K2 0.00162 -0.00354 -0.00210
K3 -0.00257 0.00106 0.00048
K4 -0.00047 -0.00059 0.00020
K5 0.00221 0.00262 0.00023
K6 0.00125 0.01784 -0.01075
K7 -0.00031 0.00020 -0.00109
K8 -0.00131 -0.00117 0.00097
Sb1 -0.00063 -0.00295 -0.00122
Sb2 0.00099 0.00586 0.00179
Sb3 0.00125 -0.00105 0.00095
Sb4 -0.00742 -0.01621 -0.00698
Sb5 -0.00017 0.00285 0.00021
Sb6 -0.00970 -0.01386 0.00792
Sb7 -0.00100 -0.00053 0.00320
Sb8 -0.00140 -0.00128 0.00125
Sb9 0.00047 0.00001 -0.00067
Sb10 0.02685 0.03132 -0.00592
Sb11 0.00036 0.00005 0.00230
Sb12 0.06190 0.05071 -0.04053
Au1 -0.00055 0.00031 0.00069
Au2 0.00198 0.00046 -0.00280
Tl1 0.00131 0.00055 0.00329
Tl2 -0.00073 0.00189 0.00046

O33 moved by -0.00746 -0.01302 0.00000; energy -159992.145945
O1 0.00019 0.00176 -0.00009
O2 -0.00012 -0.00093 -0.00070
O3 -0.00428 -0.00048 -0.00023
O4 -0.00011 -0.00096 0.00016
O5 0.00061 -0.00029 0.00062
O6 -0.00020 -0.00070 -0.00080
O7 0.00233 -0.00180 -0.00157
O8 -0.00746 0.00995 0.00223
O9 -0.00400 -0.00238 -0.00079
O10 0.00136 0.00067 0.00052
O11 0.00018 0.00025 -0.00023
O12 -0.00049 -0.00028 0.00041
O13 0.00022 -0.00377 0.00044
O14 -0.00469 -0.00158 0.00601
O15 -0.00052 -0.00229 0.00010
O16 -0.00020 0.00066 0.00085
O17 -0.00038 0.00027 -0.00067
O18 -0.00063 0.00078 0.00173
O19 -0.02375 -0.02282 0.00908
O20 -0.00171 -0.01007 -0.00183
O21 -0.00347 -0.00103 -0.00025
O22 0.00205 0.00043 -0.00172
O23 -0.00063 -0.00057 -0.00032
O24 0.00007 0.00056 0.00026
O25 0.00016 0.00262 -0.00149
O26 -0.00516 -0.00130 -0.00931
O27 0.01359 -0.00136 0.02925
O28 -0.00121 0.00067 0.00144
O29 -0.00107 -0.00173 0.00219
O30 0.00061 -0.00036 0.00036
O31 -0.02423 -0.00669 -0.00529
O32 0.00559 0.00000 0.00101
O33 0.13080 0.11087 -0.08796
O34 0.00001 -0.00019 0.00086
O35 0.00057 -0.00042 0.00103
O36 0.00120 0.00098 -0.00267
K1 -0.00046 0.00075 -0.00022
K2 -0.00152 0.00385 0.00280
K3 0.00216 -0.00105 0.00036
K4 -0.00027 0.00021 -0.00041
K5 -0.00283 -0.00263 -0.00057
K6 -0.00117 -0.01778 0.01118
K7 0.00007 0.00083 -0.00115
K8 0.00172 0.00136 -0.00182
Sb1 0.00214 0.00100 -0.00212
Sb2 0.00220 -0.00563 -0.00279
Sb3 -0.00032 0.00055 0.00129
Sb4 0.00762 0.01502 0.00512
Sb5 -0.00029 -0.00084 -0.00222
Sb6 0.00913 0.01497 -0.00803
Sb7 0.00082 -0.00124 0.00188
Sb8 0.00017 0.00371 -0.00103
Sb9 -0.00305 -0.00047 -0.00086
Sb10 -0.02569 -0.03208 0.00948
Sb11 0.00092 0.00031 -0.00106
Sb12 -0.06530 -0.05039 0.04553
Au1 -0.00014 0.00048 0.00061
Au2 -0.00139 -0.00002 0.00311
Tl1 -0.00106 0.00063 -0.00158
Tl2 0.00132 0.00003 -0.00012

O33 moved by 0.00337 -0.00012 0.01462; energy -159992.145263
O1 -0.00867 0.00130 -0.00055
O2 0.00050 -0.00096 -0.00200
O3 0.00112 0.00014 -0.00178
O4 -0.00034 -0.00034 0.00133
O5 -0.00012 -0.00004 0.00337
O6 0.00014 0.00186 0.00278
O7 0.00162 -0.00305 -0.00336
O8 0.01526 -0.00573 -0.00925
O9 0.00102 -0.00073 -0.00260
O10 0.00241 0.00074 0.00312
O11 -0.00024 0.00078 0.00086
O12 -0.00039 -0.00019 0.00297
O13 -0.00032 0.00136 -0.00233
O14 -0.00472 -0.00341 -0.00206
O15 0.00018 -0.00111 -0.00132
O16 0.00044 0.00068 0.00229
O17 0.00162 -0.00120 0.00256
O18 -0.00094 0.00066 0.00222
O19 0.00719 0.00989 -0.01018
O20 -0.00127 0.00136 -0.00393
O21 0.00164 0.00031 -0.00220
O22 0.00241 0.00019 0.00077
O23 -0.00105 -0.00067 0.00147
O24 -0.00004 0.00047 0.00138
O25 0.00559 -0.00347 0.00063
O26 0.00736 0.00477 0.00453
O27 -0.00247 -0.03527 0.05279
O28 -0.00282 -0.00130 0.00524
O29 -0.00085 -0.00161 0.00271
O30 0.00061 -0.00063 0.00211
O31 -0.00105 0.00058 -0.00560
O32 -0.00109 -0.00059 -0.00643
O33 -0.07613 0.11072 -0.24203
O34 0.00032 0.00009 0.00191
O35 0.00028 -0.00088 0.00316
O36 0.00047 0.00134 0.00134
K1 -0.00002 0.00052 -0.00017
K2 0.00077 -0.00427 0.00060
K3 -0.00150 -0.00013 0.00106
K4 -0.00017 -0.00023 -0.00089
K5 0.00020 -0.00002 0.00017
K6 0.00047 -0.01159 0.00988
K7 -0.00003 0.00088 -0.00194
K8 0.00131 0.00025 -0.00045
Sb1 0.00038 -0.00011 -0.00586
Sb2 0.00184 0.00400 0.01023
Sb3 0.00054 -0.00066 -0.00323
Sb4 -0.00403 -0.00602 0.00616
Sb5 0.00160 -0.00092 -0.00642
Sb6 -0.00159 0.00007 0.00751
Sb7 0.00002 -0.00106 -0.00137
Sb8 -0.00346 0.00553 0.00485
Sb9 -0.00163 -0.00053 -0.00514
Sb10 0.08586 -0.04074 0.11038
Sb11 -0.00069 0.00196 -0.00525
Sb12 -0.02529 -0.02640 0.08866
Au1 -0.00081 0.00044 -0.00126
Au2 0.00141 0.00025 -0.00334
Tl1 -0.00266 0.00197 -0.00736
Tl2 -0.00024 0.00076 -0.00074

O33 moved by -0.00337 0.00012 -0.01462; energy -159992.145288
O1 0.00432 -0.00366 0.00268
O2 -0.00088 0.00008 0.00211
O3 -0.00211 -0.00003 0.00264
O4 -0.00016 -0.00061 -0.00096
O5 0.00021 -0.00118 -0.00235
O6 0.00001 -0.00181 -0.00266
O7 -0.00088 0.00154 0.00289
O8 -0.01493 0.00637 0.00835
O9 -0.00185 -0.00058 0.00081
O10 -0.00179 -0.00034 -0.00406
O11 -0.00013 0.00044 -0.00164
O12 0.00008 0.00093 -0.00261
O13 0.00093 -0.00076 0.00255
O14 0.00445 0.00276 0.00221
O15 -0.00014 -0.00054 0.00111
O16 -0.00005 0.00112 -0.00081
O17 -0.00167 0.00061 -0.00308
O18 0.00068 0.00006 -0.00028
O19 -0.00694 -0.00999 0.00898
O20 0.00123 -0.00171 0.00246
O21 -0.00120 0.00092 0.00132
O22 0.00162 0.00060 -0.00444
O23 0.00071 -0.00035 -0.00272
O24 0.00018 0.00012 -0.00143
O25 -0.00578 0.00443 -0.00175
O26 -0.00809 -0.00464 -0.00144
O27 0.00256 0.03297 -0.05135
O28 -0.00015 0.00055 -0.00551
O29 0.00028 0.00066 -0.00187
O30 -0.00144 0.00003 -0.00318
O31 0.00069 -0.00053 0.00518
O32 0.00035 -0.00145 0.00594
O33 0.07080 -0.10423 0.23718
O34 -0.00016 0.00052 -0.00118
O35 0.00163 -0.00062 -0.00220
O36 0.00054 0.00041 -0.00554
K1 0.00031 -0.00064 -0.00022
K2 -0.00063 0.00458 0.00003
K3 0.00107 0.00013 -0.00025
K4 -0.00057 -0.00015 0.00069
K5 -0.00108 -0.00009 -0.00090
K6 -0.00021 0.01136 -0.00898
K7 -0.00022 0.00016 -0.00029
K8 -0.00090 -0.00007 -0.00044
Sb1 0.00115 -0.00183 0.00250
Sb2 0.00134 -0.00365 -0.01111
Sb3 0.00039 0.00018 0.00546
Sb4 0.00428 0.00480 -0.00788
Sb5 -0.00211 0.00293 0.00443
Sb6 0.00086 0.00093 -0.00732
Sb7 -0.00019 -0.00071 0.00645
Sb8 0.00210 -0.00305 -0.00458
Sb9 -0.00093 0.00007 0.00360
Sb10 -0.07692 0.03699 -0.10274
Sb11 0.00197 -0.00163 0.00649
Sb12 0.02441 0.02667 -0.08665
Au1 0.00012 0.00034 0.00258
Au2 -0.00082 0.00020 0.00366
Tl1 0.00285 -0.00078 0.00896
Tl2 0.00081 0.00115 0.00110

O34 moved by 0.01500 0.00000 0.00000; energy -159992.146010
O1 -0.00203 -0.00133 0.00136
O2 0.00052 -0.00013 -0.00062
O3 -0.00101 -0.00058 -0.00013
O4 0.00397 -0.00256 0.00031
O5 0.00174 -0.00092 0.00071
O6 0.00373 0.00233 0.00515
O7 0.00049 -0.00077 -0.00052
O8 0.00018 0.00034 -0.00039
O9 -0.00033 -0.00068 -0.00067
O10 0.00315 0.00239 -0.00025
O11 0.00956 -0.00288 -0.00108
O12 0.03114 0.01042 0.00659
O13 -0.00032 0.00060 0.00093
O14 -0.00041 -0.00082 0.00074
O15 0.00080 -0.00081 0.00122
O16 -0.00478 0.00121 -0.00003
O17 0.00264 0.00296 -0.00018
O18 0.00010 0.00015 0.00021
O19 -0.00013 -0.00002 -0.00007
O20 0.00004 -0.00022 0.00021
O21 0.00008 0.00045 0.00011
O22 0.00385 0.00207 -0.00184
O23 -0.00341 0.01026 0.00104
O24 0.00030 -0.00198 -0.00091
O25 0.00022 0.00059 -0.00085
O26 -0.00072 0.00045 0.00306
O27 -0.00004 -0.00023 -0.00041
O28 -0.00365 0.00039 -0.00082
O29 -0.00654 -0.01092 0.02713
O30 0.00712 0.00782 -0.01067
O31 -0.00047 -0.00004 0.00051
O32 -0.00018 -0.00100 -0.00021
O33 -0.00003 0.00111 0.00052
O34 -0.15350 -0.05345 -0.07270
O35 -0.00244 -0.00648 0.00167
O36 0.01321 0.01519 -0.00135
K1 0.00053 0.00088 0.00140
K2 -0.00043 0.00016 -0.00010
K3 -0.00023 -0.00007 0.00024
K4 0.00799 -0.00361 0.00588
K5 -0.00018 -0.00112 -0.00019
K6 0.00123 -0.00011 0.00026
K7 0.00689 -0.00069 -0.00435
K8 -0.00102 0.00100 -0.00144
Sb1 0.07427 0.02853 0.04145
Sb2 0.00104 0.00059 -0.00003
Sb3 -0.01684 -0.00129 -0.00599
Sb4 0.00126 -0.00028 -0.00194
Sb5 -0.00279 0.00159 -0.00237
Sb6 0.00012 0.00050 -0.00179
Sb7 0.00489 -0.00466 0.00052
Sb8 -0.00177 0.00140 -0.00014
Sb9 -0.01922 -0.00101 0.00113
Sb10 0.00060 -0.00152 0.00126
Sb11 0.04028 0.00627 0.00770
Sb12 0.00103 0.00050 0.00014
Au1 -0.00036 0.00039 0.00060
Au2 0.00058 0.00005 -0.00443
Tl1 -0.00076 -0.00198 0.00425
Tl2 0.00005 0.00157 0.00013

O34 moved by -0.01500 0.00000 0.00000; energy -159992.146023
O1 -0.00228 -0.00102 0.00083
O2 -0.00090 -0.00073 0.00075
O3 -0.00001 0.00070 0.00100
O4 -0.00446 0.00158 0.00010
O5 -0.00166 -0.00026 0.00032
O6 -0.00369 -0.00227 -0.00500
O7 0.00026 -0.00074 0.00003
O8 0.00007 0.00033 -0.00058
O9 -0.00052 -0.00062 -0.00111
O10 -0.00248 -0.00189 -0.00068
O11 -0.00992 0.00407 0.00031
O12 -0.03053 -0.00947 -0.00616
O13 0.00093 -0.00002 -0.00070
O14 0.00013 0.00016 -0.00054
O15 -0.00076 -0.00084 -0.00143
O16 0.00513 0.00057 0.00154
O17 -0.00267 -0.00358 -0.00030
O18 -0.00039 0.00058 0.00172
O19 0.00019 -0.00025 -0.00109
O20 -0.00008 -0.00016 -0.00169
O21 0.00035 0.00076 -0.00099
O22 0.00018 -0.00130 -0.00180
O23 0.00304 -0.01111 -0.00229
O24 -0.00018 0.00260 0.00087
O25 -0.00039 0.00036 -0.00022
O26 -0.00015 -0.00039 -0.00011
O27 0.00034 -0.00068 0.00005
O28 0.00068 -0.00107 0.00053
O29 0.00561 0.00985 -0.02618
O30 -0.00799 -0.00853 0.00982
O31 0.00014 0.00008 -0.00090
O32 -0.00044 -0.00109 -0.00019
O33 -0.00029 0.00108 0.00009
O34 0.15071 0.04981 0.07098
O35 0.00429 0.00513 -0.00075
O36 -0.01233 -0.01375 -0.00290
K1 -0.00026 -0.00100 -0.00177
K2 0.00058 0.00015 0.00078
K3 -0.00020 0.00007 0.00061
K4 -0.00906 0.00348 -0.00654
K5 -0.00037 0.00111 -0.00008
K6 -0.00106 -0.00065 0.00087
K7 -0.00693 0.00165 0.00181
K8 0.00145 -0.00082 0.00059
Sb1 -0.06990 -0.02702 -0.04129
Sb2 0.00219 -0.00034 -0.00092
Sb3 0.01772 0.00071 0.00805
Sb4 -0.00098 -0.00095 0.00014
Sb5 0.00229 0.00025 0.00041
Sb6 -0.00079 0.00059 0.00187
Sb7 -0.00503 0.00293 0.00449
Sb8 0.00039 0.00109 0.00034
Sb9 0.01664 0.00065 -0.00274
Sb10 0.00101 0.00062 0.00271
Sb11 -0.03891 -0.00526 -0.00698
Sb12 0.00007 0.00056 0.00121
Au1 -0.00034 0.00041 0.00069
Au2 -0.00001 0.00039 0.00478
Tl1 0.00100 0.00314 -0.00255
Tl2 0.00053 0.00033 0.00019

O34 moved by 0.00746 0.01302 0.00000; energy -159992.145169
O1 -0.00206 -0.00119 0.00138
O2 -0.00010 -0.00064 -0.00026
O3 -0.00096 -0.00031 0.00035
O4 0.00366 -0.00256 0.00110
O5 0.00072 0.00033 0.00065
O6 0.00595 0.00072 0.00618
O7 0.00044 -0.00102 -0.00058
O8 0.00028 0.00057 -0.00028
O9 -0.00046 -0.00077 -0.00072
O10 0.00375 0.00570 -0.00024
O11 0.00758 -0.00386 -0.00017
O12 0.02783 0.00411 0.00490
O13 0.00014 -0.00028 0.00013
O14 -0.00075 -0.00010 0.00049
O15 0.00016 -0.00100 0.00008
O16 -0.00262 0.00948 0.00934
O17 0.00373 0.00705 0.00017
O18 -0.00377 0.00289 -0.00006
O19 0.00001 -0.00009 -0.00011
O20 -0.00010 -0.00054 -0.00066
O21 0.00017 0.00031 0.00001
O22 0.00401 0.00476 -0.00262
O23 0.00465 0.03338 0.00255
O24 -0.00780 0.00508 -0.00043
O25 0.00068 0.00091 -0.00127
O26 -0.00079 0.00061 0.00362
O27 0.00005 0.00003 -0.00063
O28 -0.00289 0.00489 -0.00646
O29 -0.01171 -0.02044 0.00003
O30 0.01032 0.00363 -0.00928
O31 -0.00067 0.00031 0.00062
O32 -0.00036 -0.00092 -0.00009
O33 0.00013 0.00147 0.00017
O34 -0.12279 -0.23512 0.01381
O35 -0.00846 0.02223 -0.00621
O36 0.02121 0.01656 -0.00265
K1 0.00115 0.00181 -0.00025
K2 -0.00022 0.00028 -0.00007
K3 0.00000 -0.00064 -0.00057
K4 0.00123 0.00165 0.00044
K5 -0.00124 -0.00169 -0.00038
K6 0.00063 -0.00027 0.00143
K7 0.00225 0.00320 -0.00096
K8 0.00040 0.00041 -0.00062
Sb1 0.05622 0.06540 0.03265
Sb2 0.00156 0.00046 -0.00045
Sb3 -0.01515 -0.00289 -0.00481
Sb4 0.00123 0.00042 -0.00196
Sb5 0.00405 -0.01473 0.00533
Sb6 -0.00054 0.00098 -0.00047
Sb7 0.01512 -0.02151 -0.00259
Sb8 -0.00073 0.00168 0.00009
Sb9 -0.02382 0.00060 0.00267
Sb10 0.00067 -0.00242 0.00147
Sb11 0.03042 0.11282 -0.04489
Sb12 0.00056 0.00003 0.00055
Au1 -0.00032 0.00036 0.00103
Au2 0.00058 0.00030 -0.00597
Tl1 -0.00391 -0.00241 0.00677
Tl2 0.00069 -0.00001 -0.00130

O34 moved by -0.00746 -0.01302 0.00000; energy -159992.145149
O1 -0.00226 -0.00116 0.00080
O2 -0.00029 -0.00024 0.00040
O3 -0.00005 0.00044 0.00054
O4 -0.00418 0.00162 -0.00072
O5 -0.00064 -0.00154 0.00037
O6 -0.00589 -0.00069 -0.00607
O7 0.00031 -0.00048 0.00010
O8 -0.00003 0.00011 -0.00068
O9 -0.00039 -0.00052 -0.00107
O10 -0.00314 -0.00529 -0.00069
O11 -0.00794 0.00512 -0.00061
O12 -0.02778 -0.00349 -0.00455
O13 0.00048 0.00087 0.00012
O14 0.00048 -0.00058 -0.00029
O15 -0.00011 -0.00065 -0.00027
O16 0.00295 -0.00765 -0.00770
O17 -0.00377 -0.00765 -0.00062
O18 0.00348 -0.00216 0.00202
O19 0.00004 -0.00019 -0.00105
O20 0.00005 0.00016 -0.00082
O21 0.00027 0.00089 -0.00088
O22 -0.00002 -0.00395 -0.00103
O23 -0.00475 -0.03352 -0.00381
O24 0.00792 -0.00452 0.00038
O25 -0.00085 0.00003 0.00019
O26 -0.00007 -0.00055 -0.00069
O27 0.00024 -0.00095 0.00027
O28 -0.00010 -0.00554 0.00621
O29 0.01092 0.01970 0.00026
O30 -0.01128 -0.00420 0.00846
O31 0.00034 -0.00026 -0.00101
O32 -0.00026 -0.00117 -0.00032
O33 -0.00045 0.00073 0.00043
O34 0.11809 0.24102 -0.02529
O35 0.01067 -0.02402 0.00715
O36 -0.02081 -0.01541 -0.00163
K1 -0.00089 -0.00192 -0.00010
K2 0.00038 0.00004 0.00075
K3 -0.00043 0.00065 0.00141
K4 -0.00186 -0.00210 -0.00054
K5 0.00068 0.00169 0.00011
K6 -0.00046 -0.00050 -0.00030
K7 -0.00256 -0.00215 -0.00122
K8 0.00006 -0.00025 -0.00023
Sb1 -0.04899 -0.06300 -0.03034
Sb2 0.00169 -0.00023 -0.00050
Sb3 0.01612 0.00237 0.00699
Sb4 -0.00097 -0.00169 0.00016
Sb5 -0.00450 0.01676 -0.00740
Sb6 -0.00013 0.00013 0.00053
Sb7 -0.01518 0.01974 0.00755
Sb8 -0.00065 0.00083 0.00009
Sb9 0.02135 -0.00115 -0.00433
Sb10 0.00095 0.00153 0.00251
Sb11 -0.02993 -0.12221 0.05281
Sb12 0.00055 0.00104 0.00081
Au1 -0.00037 0.00043 0.00028
Au2 -0.00003 0.00012 0.00641
Tl1 0.00411 0.00360 -0.00505
Tl2 -0.00011 0.00194 0.00165

O34 moved by 0.00337 -0.00012 0.01462; energy -159992.145124
O1 -0.00214 -0.00108 0.00199
O2 -0.00113 -0.00079 0.00201
O3 -0.00074 0.00061 0.00269
O4 0.00064 -0.00009 -0.00210
O5 0.00066 -0.00064 -0.00077
O6 0.00752 0.00298 0.00027
O7 -0.00028 -0.00039 0.00180
O8 0.00011 0.00043 0.00087
O9 -0.00019 -0.00083 0.00121
O10 0.00094 0.00072 -0.00253
O11 0.00295 0.00032 -0.00352
O12 0.00285 0.00243 -0.00572
O13 0.00104 0.00064 0.00397
O14 -0.00036 -0.00110 0.00172
O15 0.00099 -0.00095 0.00236
O16 -0.00044 0.01122 -0.00036
O17 0.00012 0.00041 -0.00279
O18 -0.00109 0.00008 -0.00157
O19 -0.00015 -0.00005 0.00114
O20 0.00086 0.00027 0.00289
O21 0.00016 0.00035 0.00174
O22 0.00286 0.00089 -0.00401
O23 -0.00242 -0.00495 -0.00693
O24 -0.00038 -0.00094 -0.00316
O25 0.00010 0.00051 0.00024
O26 -0.00051 0.00080 0.00350
O27 -0.00005 -0.00051 0.00071
O28 -0.00114 -0.00670 -0.00152
O29 0.02586 -0.02126 0.05863
O30 -0.00836 -0.00516 -0.00389
O31 -0.00045 -0.00005 0.00184
O32 -0.00024 -0.00092 0.00111
O33 -0.00005 0.00049 0.00188
O34 -0.10599 0.05266 -0.25498
O35 -0.00228 0.00367 -0.00653
O36 0.01018 0.00957 -0.00815
K1 0.00211 -0.00083 -0.00189
K2 -0.00043 -0.00011 -0.00096
K3 -0.00023 -0.00027 -0.00106
K4 0.00727 -0.00439 0.00866
K5 -0.00037 -0.00015 -0.00098
K6 0.00148 0.00090 -0.00306
K7 -0.00248 0.00200 0.00365
K8 -0.00235 0.00152 -0.00256
Sb1 0.06194 0.02796 0.09832
Sb2 0.00250 0.00008 -0.00394
Sb3 -0.00633 -0.00042 0.00525
Sb4 -0.00028 -0.00128 -0.00602
Sb5 -0.00223 0.00260 0.00490
Sb6 -0.00123 0.00094 -0.00525
Sb7 0.00138 -0.00572 0.01259
Sb8 -0.00077 0.00184 -0.00318
Sb9 -0.00309 0.00199 0.01132
Sb10 0.00063 -0.00121 -0.00103
Sb11 0.01106 -0.07036 0.10105
Sb12 0.00120 0.00084 -0.00212
Au1 -0.00066 0.00044 0.00111
Au2 0.00034 0.00003 -0.00158
Tl1 0.00102 0.00021 0.00262
Tl2 0.00006 0.00078 0.00006

O34 moved by -0.00337 0.00012 -0.01462; energy -159992.145148
O1 -0.00218 -0.00127 0.00022
O2 0.00075 -0.00007 -0.00188
O3 -0.00027 -0.00051 -0.00182
O4 -0.00112 -0.00085 0.00244
O5 -0.00057 -0.00056 0.00177
O6 -0.00735 -0.00290 -0.00018
O7 0.00102 -0.00111 -0.00229
O8 0.00014 0.00025 -0.00183
O9 -0.00064 -0.00047 -0.00299
O10 -0.00032 -0.00030 0.00160
O11 -0.00332 0.00090 0.00276
O12 -0.00330 -0.00176 0.00600
O13 -0.00043 -0.00006 -0.00375
O14 0.00009 0.00046 -0.00152
O15 -0.00097 -0.00069 -0.00258
O16 0.00083 -0.00931 0.00186
O17 -0.00013 -0.00100 0.00228
O18 0.00080 0.00064 0.00348
O19 0.00021 -0.00021 -0.00230
O20 -0.00090 -0.00065 -0.00435
O21 0.00027 0.00087 -0.00262
O22 0.00119 -0.00011 0.00038
O23 0.00208 0.00389 0.00567
O24 0.00049 0.00155 0.00312
O25 -0.00028 0.00045 -0.00130
O26 -0.00038 -0.00076 -0.00053
O27 0.00035 -0.00040 -0.00105
O28 -0.00185 0.00594 0.00122
O29 -0.02536 0.01941 -0.05548
O30 0.00757 0.00457 0.00276
O31 0.00011 0.00009 -0.00221
O32 -0.00038 -0.00116 -0.00151
O33 -0.00027 0.00170 -0.00127
O34 0.10145 -0.05217 0.24960
O35 0.00414 -0.00490 0.00743
O36 -0.00915 -0.00784 0.00403
K1 -0.00181 0.00072 0.00154
K2 0.00057 0.00042 0.00165
K3 -0.00020 0.00028 0.00192
K4 -0.00867 0.00439 -0.00941
K5 -0.00019 0.00014 0.00073
K6 -0.00127 -0.00163 0.00415
K7 0.00253 -0.00107 -0.00617
K8 0.00275 -0.00133 0.00170
Sb1 -0.05552 -0.02575 -0.09809
Sb2 0.00072 0.00017 0.00299
Sb3 0.00730 -0.00005 -0.00294
Sb4 0.00055 0.00008 0.00420
Sb5 0.00177 -0.00070 -0.00678
Sb6 0.00057 0.00012 0.00532
Sb7 -0.00159 0.00398 -0.00747
Sb8 -0.00059 0.00064 0.00337
Sb9 0.00039 -0.00246 -0.01287
Sb10 0.00099 0.00032 0.00498
Sb11 -0.01048 0.06702 -0.09872
Sb12 -0.00010 0.00021 0.00347
Au1 -0.00004 0.00035 0.00015
Au2 0.00026 0.00043 0.00187
Tl1 -0.00078 0.00098 -0.00099
Tl2 0.00053 0.00112 0.00024

O35 moved by 0.01500 0.00000 0.00000; energy -159992.145962
O1 -0.00195 -0.00121 0.00072
O2 -0.00007 -0.00037 -0.00012
O3 -0.00075 0.00074 -0.00014
O4 0.00126 -0.00003 -0.00017
O5 -0.00242 -0.00120 0.00141
O6 0.00022 0.00022 0.00054
O7 0.00061 -0.00095 -0.00068
O8 0.00047 0.00036 -0.00085
O9 -0.00046 -0.00050 -0.00110
O10 -0.00269 0.00535 -0.00162
O11 0.00196 -0.00092 -0.00085
O12 -0.00008 0.00254 0.00044
O13 0.00017 -0.00006 0.00018
O14 0.00089 -0.00078 -0.00077
O15 0.00014 -0.00121 -0.00020
O16 0.00296 -0.00234 0.00084
O17 0.00381 0.00145 -0.00038
O18 0.00684 -0.00683 0.01211
O19 0.00034 -0.00009 -0.00117
O20 -0.00027 -0.00044 -0.00084
O21 0.00024 0.00030 -0.00051
O22 0.00972 0.00323 -0.00234
O23 0.00225 -0.00294 -0.00076
O24 0.01249 -0.01465 0.00109
O25 -0.00172 0.00008 -0.00170
O26 -0.00100 0.00050 0.00340
O27 0.00039 -0.00015 -0.00038
O28 -0.00498 0.01026 -0.02898
O29 -0.00543 -0.00095 0.00063
O30 0.00347 -0.00178 -0.00399
O31 -0.00080 0.00027 0.00040
O32 -0.00062 -0.00104 -0.00073
O33 0.00003 0.00143 -0.00043
O34 -0.00327 -0.00867 -0.00223
O35 -0.15963 0.06892 0.09214
O36 0.02354 -0.00524 -0.00487
K1 0.00015 0.00099 -0.00014
K2 0.00009 -0.00013 0.00052
K3 -0.00071 0.00011 -0.00025
K4 -0.00071 0.00161 -0.00019
K5 -0.00172 -0.00090 0.00084
K6 0.00018 0.00035 0.00189
K7 0.00159 -0.00017 -0.00084
K8 0.00072 -0.00089 -0.00202
Sb1 0.00516 0.00353 0.00110
Sb2 0.00117 -0.00007 0.00022
Sb3 -0.00115 -0.00116 0.00265
Sb4 0.00184 -0.00015 -0.00133
Sb5 0.04111 0.00050 -0.01253
Sb6 -0.00070 0.00146 0.00058
Sb7 -0.01844 0.00027 0.00033
Sb8 -0.00073 0.00199 0.00065
Sb9 -0.01566 0.00021 0.00516
Sb10 0.00175 -0.00243 0.00193
Sb11 0.09905 -0.04946 -0.06050
Sb12 -0.00065 0.00026 0.00176
Au1 -0.00054 0.00027 0.00175
Au2 0.00122 -0.00020 -0.00412
Tl1 -0.00025 -0.00034 0.00032
Tl2 0.00156 0.00106 0.00407

O35 moved by -0.01500 0.00000 0.00000; energy -159992.145912
O1 -0.00238 -0.00114 0.00146
O2 -0.00032 -0.00050 0.00025
O3 -0.00026 -0.00063 0.00102
O4 -0.00176 -0.00090 0.00053
O5 0.00250 0.00006 -0.00044
O6 -0.00007 -0.00013 -0.00041
O7 0.00014 -0.00056 0.00019
O8 -0.00022 0.00032 -0.00012
O9 -0.00039 -0.00079 -0.00069
O10 0.00337 -0.00481 0.00065
O11 -0.00237 0.00222 0.00008
O12 -0.00021 -0.00178 -0.00006
O13 0.00045 0.00066 0.00006
O14 -0.00117 0.00013 0.00098
O15 -0.00010 -0.00043 -0.00001
O16 -0.00256 0.00414 0.00066
O17 -0.00385 -0.00208 -0.00009
O18 -0.00707 0.00746 -0.00999
O19 -0.00028 -0.00017 0.00001
O20 0.00022 0.00006 -0.00063
O21 0.00019 0.00091 -0.00036
O22 -0.00566 -0.00247 -0.00129
O23 -0.00258 0.00191 -0.00049
O24 -0.01226 0.01496 -0.00115
O25 0.00155 0.00087 0.00063
O26 0.00013 -0.00046 -0.00046
O27 -0.00009 -0.00077 0.00003
O28 0.00236 -0.01121 0.02900
O29 0.00492 -0.00003 0.00026
O30 -0.00418 0.00114 0.00293
O31 0.00046 -0.00023 -0.00079
O32 0.00000 -0.00105 0.00032
O33 -0.00035 0.00076 0.00103
O34 0.00347 0.00952 0.00297
O35 0.16576 -0.07572 -0.09580
O36 -0.02332 0.00714 0.00066
K1 0.00013 -0.00110 -0.00023
K2 0.00006 0.00045 0.00016
K3 0.00028 -0.00010 0.00110
K4 -0.00003 -0.00201 -0.00002
K5 0.00115 0.00089 -0.00109
K6 0.00001 -0.00109 -0.00077
K7 -0.00185 0.00121 -0.00141
K8 -0.00029 0.00107 0.00115
Sb1 -0.00369 -0.00545 -0.00452
Sb2 0.00206 0.00030 -0.00116
Sb3 0.00211 0.00051 -0.00039
Sb4 -0.00158 -0.00110 -0.00047
Sb5 -0.04156 0.00189 0.01014
Sb6 0.00003 -0.00039 -0.00051
Sb7 0.01827 -0.00194 0.00469
Sb8 -0.00065 0.00050 -0.00046
Sb9 0.01316 -0.00075 -0.00688
Sb10 -0.00013 0.00156 0.00204
Sb11 -0.10197 0.05477 0.06636
Sb12 0.00175 0.00082 -0.00040
Au1 -0.00016 0.00052 -0.00043
Au2 -0.00067 0.00065 0.00451
Tl1 0.00047 0.00154 0.00133
Tl2 -0.00097 0.00088 -0.00372

O35 moved by 0.00746 0.01302 0.00000; energy -159992.146065
O1 -0.00213 -0.00153 0.00067
O2 0.00049 0.00004 -0.00079
O3 -0.00043 -0.00150 0.00011
O4 0.00092 0.00068 0.00010
O5 0.00014 0.00427 -0.00409
O6 0.00363 0.00261 0.00028
O7 0.00056 -0.00085 -0.00057
O8 0.00029 0.00001 -0.00073
O9 -0.00031 -0.00067 -0.00080
O10 0.00749 0.02630 -0.00580
O11 -0.00066 0.00365 -0.00072
O12 0.00811 0.00754 0.00064
O13 -0.00021 0.00065 -0.00059
O14 -0.00124 0.00058 0.00105
O15 -0.00004 -0.00058 -0.00006
O16 -0.00119 0.00515 0.00108
O17 -0.00005 -0.00038 0.00046
O18 -0.00318 -0.00370 0.00162
O19 0.00011 0.00028 -0.00032
O20 -0.00018 -0.00029 -0.00068
O21 0.00016 0.00079 -0.00022
O22 0.00340 -0.00037 -0.00141
O23 -0.00057 0.00334 -0.00123
O24 -0.00929 0.00274 -0.00154
O25 0.00047 0.00083 -0.00023
O26 -0.00048 -0.00031 0.00121
O27 0.00035 -0.00066 0.00002
O28 0.00674 -0.01003 -0.02896
O29 -0.00310 0.00673 0.01069
O30 -0.00254 -0.00235 0.00098
O31 -0.00038 -0.00035 -0.00032
O32 -0.00044 -0.00073 -0.00023
O33 -0.00014 0.00098 -0.00017
O34 -0.00674 0.02193 0.00426
O35 -0.01815 -0.15649 0.07082
O36 0.00204 -0.00368 -0.00288
K1 0.00116 -0.00058 -0.00046
K2 -0.00020 -0.00034 0.00051
K3 -0.00015 -0.00007 0.00038
K4 0.00134 -0.00133 0.00047
K5 -0.00166 -0.00063 0.00060
K6 0.00051 0.00092 0.00058
K7 -0.00071 0.00179 0.00154
K8 -0.00049 0.00101 -0.00213
Sb1 -0.00925 -0.01812 -0.00624
Sb2 0.00135 0.00065 0.00032
Sb3 -0.00694 -0.01462 0.00709
Sb4 0.00028 0.00003 -0.00039
Sb5 0.01374 0.08085 -0.04451
Sb6 -0.00024 -0.00085 -0.00008
Sb7 0.00634 0.00039 0.00439
Sb8 -0.00086 0.00031 0.00021
Sb9 -0.00240 -0.00135 0.00013
Sb10 0.00115 0.00000 0.00223
Sb11 0.01507 0.04191 -0.00813
Sb12 0.00045 0.00122 0.00093
Au1 -0.00048 0.00037 0.00131
Au2 0.00071 0.00005 0.00028
Tl1 -0.00250 -0.00009 -0.00075
Tl2 0.00034 0.00388 0.00005

O35 moved by -0.00746 -0.01302 0.00000; energy -159992.146052
O1 -0.00219 -0.00082 0.00153
O2 -0.00087 -0.00090 0.00092
O3 -0.00059 0.00162 0.00075
O4 -0.00140 -0.00164 0.00026
O5 -0.00003 -0.00538 0.00513
O6 -0.00351 -0.00253 -0.00010
O7 0.00019 -0.00066 0.00008
O8 -0.00003 0.00066 -0.00024
O9 -0.00054 -0.00063 -0.00099
O10 -0.00716 -0.02667 0.00492
O11 0.00034 -0.00251 -0.00005
O12 -0.00846 -0.00677 -0.00026
O13 0.00082 -0.00007 0.00083
O14 0.00098 -0.00124 -0.00085
O15 0.00008 -0.00107 -0.00014
O16 0.00159 -0.00333 0.00041
O17 0.00004 -0.00022 -0.00096
O18 0.00290 0.00450 0.00034
O19 -0.00005 -0.00054 -0.00084
O20 0.00013 -0.00009 -0.00079
O21 0.00027 0.00043 -0.00066
O22 0.00067 0.00115 -0.00223
O23 0.00024 -0.00435 -0.00001
O24 0.00961 -0.00224 0.00149
O25 -0.00064 0.00013 -0.00085
O26 -0.00040 0.00036 0.00176
O27 -0.00005 -0.00024 -0.00038
O28 -0.00969 0.00968 0.02894
O29 0.00246 -0.00763 -0.00968
O30 0.00178 0.00171 -0.00208
O31 0.00004 0.00039 -0.00006
O32 -0.00019 -0.00135 -0.00018
O33 -0.00018 0.00122 0.00076
O34 0.00668 -0.02105 -0.00354
O35 0.01812 0.16030 -0.07327
O36 -0.00088 0.00542 -0.00133
K1 -0.00087 0.00047 0.00009
K2 0.00035 0.00066 0.00017
K3 -0.00028 0.00007 0.00047
K4 -0.00208 0.00096 -0.00068
K5 0.00110 0.00061 -0.00085
K6 -0.00032 -0.00166 0.00055
K7 0.00051 -0.00057 -0.00395
K8 0.00091 -0.00082 0.00126
Sb1 0.01085 0.01615 0.00282
Sb2 0.00187 -0.00040 -0.00126
Sb3 0.00784 0.01423 -0.00502
Sb4 0.00001 -0.00125 -0.00142
Sb5 -0.01269 -0.08390 0.04637
Sb6 -0.00043 0.00193 0.00015
Sb7 -0.00653 -0.00221 0.00061
Sb8 -0.00052 0.00219 -0.00002
Sb9 -0.00029 0.00097 -0.00164
Sb10 0.00046 -0.00092 0.00173
Sb11 -0.01331 -0.04203 0.00880
Sb12 0.00065 -0.00017 0.00043
Au1 -0.00023 0.00042 -0.00003
Au2 -0.00012 0.00039 0.00001
Tl1 0.00278 0.00126 0.00246
Tl2 0.00025 -0.00197 0.00029

O35 moved by 0.00337 -0.00012 0.01462; energy -159992.145803
O1 -0.00220 -0.00128 0.00234
O2 -0.00074 -0.00053 0.00138
O3 -0.00042 -0.00082 0.00224
O4 -0.00001 -0.00063 -0.00099
O5 -0.00149 -0.00772 0.00033
O6 0.00082 -0.00033 -0.00170
O7 -0.00020 -0.00044 0.00146
O8 -0.00002 0.00051 0.00150
O9 -0.00025 -0.00100 0.00106
O10 0.00069 0.00337 -0.00696
O11 0.00053 -0.00049 -0.00237
O12 -0.00032 0.00035 -0.00298
O13 0.00070 0.00031 0.00141
O14 -0.00378 0.00139 0.00411
O15 0.00016 -0.00046 0.00109
O16 0.00134 0.00019 -0.00138
O17 0.00144 0.00124 -0.00271
O18 0.01171 -0.00822 0.00404
O19 -0.00071 -0.00019 0.00223
O20 0.00045 0.00024 0.00131
O21 0.00036 0.00052 0.00130
O22 0.00382 0.00174 -0.00562
O23 0.00055 -0.00136 -0.00274
O24 -0.00089 0.00042 -0.00590
O25 0.00259 0.00135 0.00189
O26 -0.00042 0.00033 0.00385
O27 -0.00012 -0.00068 0.00082
O28 -0.03334 -0.01330 0.04234
O29 -0.00258 0.00987 -0.00018
O30 -0.00607 0.00192 -0.00292
O31 -0.00025 0.00015 0.00222
O32 0.00016 -0.00095 0.00203
O33 -0.00012 0.00056 0.00282
O34 0.00056 -0.01017 -0.00757
O35 0.05649 0.04751 -0.19903
O36 0.01155 -0.00150 -0.01007
K1 0.00037 0.00023 -0.00137
K2 0.00000 0.00057 -0.00112
K3 -0.00055 0.00019 -0.00164
K4 -0.00042 0.00001 0.00111
K5 0.00163 0.00108 -0.00217
K6 0.00060 -0.00171 -0.00296
K7 0.00083 0.00056 -0.00023
K8 -0.00150 -0.00122 -0.00329
Sb1 0.00199 -0.00386 0.00952
Sb2 0.00250 0.00053 -0.00392
Sb3 0.00165 0.00259 0.00668
Sb4 -0.00037 -0.00001 -0.00511
Sb5 0.00277 -0.04730 0.08006
Sb6 -0.00070 -0.00113 -0.00372
Sb7 -0.00913 0.00067 0.01255
Sb8 -0.00079 0.00032 -0.00318
Sb9 -0.00355 0.00119 0.00794
Sb10 -0.00060 -0.00035 -0.00223
Sb11 -0.03780 0.02176 0.08439
Sb12 0.00251 0.00185 -0.00337
Au1 -0.00054 0.00044 0.00173
Au2 0.00084 0.00045 0.00045
Tl1 -0.00038 -0.00038 0.00293
Tl2 0.00067 0.00163 -0.00170

O35 moved by -0.00337 0.00012 -0.01462; energy -159992.145794
O1 -0.00212 -0.00107 -0.00015
O2 0.00036 -0.00033 -0.00125
O3 -0.00060 0.00092 -0.00135
O4 -0.00049 -0.00031 0.00134
O5 0.00158 0.00653 0.00065
O6 -0.00068 0.00040 0.00181
O7 0.00095 -0.00106 -0.00195
O8 0.00026 0.00017 -0.00246
O9 -0.00059 -0.00030 -0.00285
O10 -0.00007 -0.00281 0.00598
O11 -0.00091 0.00173 0.00159
O12 0.00000 0.00039 0.00336
O13 -0.00009 0.00027 -0.00117
O14 0.00354 -0.00206 -0.00393
O15 -0.00012 -0.00119 -0.00129
O16 -0.00093 0.00159 0.00285
O17 -0.00146 -0.00184 0.00220
O18 -0.01181 0.00878 -0.00198
O19 0.00077 -0.00008 -0.00340
O20 -0.00049 -0.00061 -0.00279
O21 0.00007 0.00069 -0.00217
O22 0.00023 -0.00095 0.00199
O23 -0.00090 0.00032 0.00148
O24 0.00100 0.00016 0.00585
O25 -0.00277 -0.00039 -0.00295
O26 -0.00045 -0.00028 -0.00091
O27 0.00043 -0.00023 -0.00116
O28 0.02929 0.01209 -0.04149
O29 0.00196 -0.01074 0.00104
O30 0.00528 -0.00250 0.00184
O31 -0.00009 -0.00010 -0.00260
O32 -0.00078 -0.00114 -0.00244
O33 -0.00020 0.00163 -0.00220
O34 -0.00038 0.01075 0.00832
O35 -0.05244 -0.04548 0.19707
O36 -0.01048 0.00321 0.00594
K1 -0.00008 -0.00034 0.00102
K2 0.00015 -0.00025 0.00182
K3 0.00012 -0.00018 0.00249
K4 -0.00032 -0.00039 -0.00135
K5 -0.00219 -0.00108 0.00192
K6 -0.00041 0.00095 0.00407
K7 -0.00102 0.00063 -0.00216
K8 0.00191 0.00139 0.00243
Sb1 -0.00042 0.00200 -0.01282
Sb2 0.00073 -0.00030 0.00297
Sb3 -0.00071 -0.00316 -0.00438
Sb4 0.00064 -0.00123 0.00331
Sb5 -0.00294 0.04501 -0.08030
Sb6 0.00004 0.00222 0.00380
Sb7 0.00896 -0.00238 -0.00741
Sb8 -0.00058 0.00217 0.00336
Sb9 0.00092 -0.00166 -0.00943
Sb10 0.00221 -0.00054 0.00619
Sb11 0.03738 -0.02031 -0.08312
Sb12 -0.00142 -0.00079 0.00473
Au1 -0.00016 0.00035 -0.00047
Au2 -0.00025 -0.00001 -0.00017
Tl1 0.00061 0.00157 -0.00131
Tl2 -0.00006 0.00021 0.00195

O36 moved by 0.01500 0.00000 0.00000; energy -159992.145484
O1 -0.00190 -0.00099 0.00395
O2 0.00004 -0.00082 0.00022
O3 0.00017 0.00007 0.00008
O4 0.00383 -0.00429 -0.00625
O5 0.00015 -0.00426 -0.00043
O6 0.00139 0.00005 -0.00003
O7 0.00017 -0.00100 0.00000
O8 0.00027 0.00065 0.00011
O9 0.00000 -0.00064 -0.00113
O10 0.00036 -0.00772 -0.00117
O11 0.01349 -0.01715 -0.00821
O12 0.00594 0.00045 0.00009
O13 0.00025 0.00058 -0.00025
O14 0.00044 0.00003 -0.00014
O15 -0.00027 -0.00096 0.00010
O16 0.00036 0.00447 0.00140
O17 0.00483 0.00424 -0.00611
O18 0.00632 0.00004 0.00141
O19 0.00000 0.00004 -0.00067
O20 0.00010 0.00006 -0.00074
O21 0.00013 0.00070 -0.00035
O22 0.02460 0.01065 -0.00552
O23 -0.00003 0.00721 -0.00047
O24 0.00451 -0.00020 -0.00036
O25 -0.00014 0.00015 -0.00045
O26 -0.01239 -0.00310 -0.00592
O27 -0.00062 -0.00049 0.00014
O28 0.00100 -0.00431 0.00622
O29 0.00300 0.00398 0.00705
O30 -0.01644 -0.00066 -0.00146
O31 0.00074 0.00015 -0.00008
O32 -0.00027 -0.00130 -0.00026
O33 -0.00101 0.00078 0.00047
O34 0.01292 0.01738 0.00750
O35 0.02477 -0.01261 0.00635
O36 -0.22359 0.00245 0.00322
K1 0.00058 -0.00007 -0.00019
K2 -0.00005 0.00042 0.00057
K3 -0.00059 -0.00036 0.00098
K4 0.00186 -0.00017 -0.00020
K5 0.00131 -0.00005 -0.00006
K6 0.00056 -0.00074 -0.00027
K7 -0.00197 0.00011 0.00061
K8 -0.00135 0.00007 -0.00048
Sb1 -0.00856 -0.01116 -0.00729
Sb2 0.00002 0.00128 -0.00137
Sb3 -0.01000 0.00993 0.00751
Sb4 -0.00165 -0.00080 -0.00001
Sb5 -0.00713 0.02127 -0.00668
Sb6 0.00028 -0.00006 -0.00013
Sb7 -0.00827 -0.01865 0.00740
Sb8 -0.00060 0.00187 -0.00007
Sb9 0.06201 -0.01263 -0.01289
Sb10 0.00058 0.00223 0.00274
Sb11 0.07533 0.01307 0.01937
Sb12 0.00158 -0.00152 -0.00071
Au1 0.00143 0.00069 -0.00466
Au2 0.04177 -0.00048 -0.00501
Tl1 0.00064 0.00041 0.00056
Tl2 -0.00088 0.00172 0.00194

O36 moved by -0.01500 0.00000 0.00000; energy -159992.145470
O1 -0.00241 -0.00136 -0.00177
O2 -0.00042 -0.00003 -0.00009
O3 -0.00121 0.00005 0.00080
O4 -0.00430 0.00333 0.00661
O5 -0.00008 0.00305 0.00147
O6 -0.00124 0.00002 0.00016
O7 0.00057 -0.00050 -0.00048
O8 -0.00002 0.00003 -0.00106
O9 -0.00085 -0.00066 -0.00064
O10 0.00021 0.00812 0.00021
O11 -0.01400 0.01875 0.00745
O12 -0.00627 0.00031 0.00024
O13 0.00036 -0.00002 0.00051
O14 -0.00071 -0.00070 0.00035
O15 0.00031 -0.00069 -0.00029
O16 0.00005 -0.00267 0.00009
O17 -0.00490 -0.00492 0.00575
O18 -0.00660 0.00066 0.00057
O19 0.00006 -0.00031 -0.00048
O20 -0.00014 -0.00044 -0.00071
O21 0.00030 0.00051 -0.00051
O22 -0.02136 -0.01010 0.00184
O23 -0.00026 -0.00825 -0.00081
O24 -0.00437 0.00073 0.00030
O25 -0.00004 0.00081 -0.00062
O26 0.01150 0.00315 0.00876
O27 0.00094 -0.00041 -0.00048
O28 -0.00401 0.00352 -0.00635
O29 -0.00359 -0.00495 -0.00619
O30 0.01568 0.00004 0.00024
O31 -0.00109 -0.00010 -0.00026
O32 -0.00035 -0.00078 -0.00013
O33 0.00069 0.00141 0.00015
O34 -0.01262 -0.01642 -0.00675
O35 -0.02209 0.01088 -0.00528
O36 0.22437 -0.00552 -0.01655
K1 -0.00030 -0.00002 -0.00018
K2 0.00020 -0.00010 0.00009
K3 0.00017 0.00036 -0.00016
K4 -0.00261 -0.00019 0.00001
K5 -0.00187 0.00004 -0.00022
K6 -0.00036 -0.00002 0.00137
K7 0.00173 0.00091 -0.00281
K8 0.00177 0.00010 -0.00041
Sb1 0.01002 0.00923 0.00389
Sb2 0.00322 -0.00104 0.00040
Sb3 0.01101 -0.01045 -0.00533
Sb4 0.00200 -0.00038 -0.00187
Sb5 0.00669 -0.01912 0.00457
Sb6 -0.00096 0.00117 0.00017
Sb7 0.00808 0.01705 -0.00243
Sb8 -0.00078 0.00062 0.00022
Sb9 -0.06932 0.01438 0.01549
Sb10 0.00101 -0.00321 0.00115
Sb11 -0.06898 -0.01056 -0.01387
Sb12 -0.00050 0.00259 0.00205
Au1 -0.00216 0.00008 0.00606
Au2 -0.04131 0.00103 0.00609
Tl1 -0.00040 0.00080 0.00118
Tl2 0.00148 0.00019 -0.00156

O36 moved by 0.00746 0.01302 0.00000; energy -159992.146270
O1 -0.00187 -0.00113 0.00310
O2 -0.00021 -0.00046 0.00054
O3 -0.00044 -0.00009 0.00042
O4 -0.00045 -0.00231 -0.00060
O5 -0.00001 -0.00048 0.00001
O6 0.00070 0.00116 0.00025
O7 0.00009 -0.00087 0.00067
O8 0.00025 0.00042 0.00020
O9 -0.00035 -0.00080 -0.00055
O10 -0.00088 0.00083 -0.00132
O11 -0.00627 0.00100 0.00088
O12 0.00295 0.00190 -0.00051
O13 0.00034 -0.00005 -0.00003
O14 0.00017 0.00011 0.00014
O15 -0.00015 -0.00094 -0.00005
O16 0.00036 0.00458 0.00097
O17 0.00557 0.00055 -0.00700
O18 0.00310 0.00077 0.00099
O19 0.00002 0.00003 -0.00035
O20 0.00020 -0.00040 -0.00013
O21 0.00029 0.00077 -0.00004
O22 0.01847 0.00450 -0.00421
O23 0.00103 0.00771 -0.00124
O24 0.00226 0.00105 -0.00031
O25 -0.00018 0.00041 0.00006
O26 -0.00773 -0.01019 0.00011
O27 -0.00009 -0.00056 0.00046
O28 -0.00311 -0.00399 -0.00056
O29 0.00331 0.00158 0.00593
O30 -0.00851 0.00065 0.02131
O31 0.00020 0.00058 0.00040
O32 -0.00033 -0.00082 0.00029
O33 -0.00055 0.00081 0.00079
O34 0.01927 0.01780 0.00893
O35 0.00729 -0.00811 0.00251
O36 -0.10940 -0.07540 -0.06741
K1 0.00035 -0.00124 -0.00130
K2 0.00018 0.00007 -0.00005
K3 -0.00044 -0.00035 0.00057
K4 0.00068 -0.00209 0.00242
K5 0.00050 0.00007 0.00051
K6 -0.00020 -0.00005 -0.00083
K7 -0.00135 0.00073 0.00053
K8 -0.00056 0.00055 -0.00077
Sb1 -0.00826 -0.01273 -0.00846
Sb2 0.00095 0.00122 -0.00194
Sb3 -0.00010 -0.00206 0.00027
Sb4 0.00097 0.00069 -0.00183
Sb5 -0.00133 0.00722 -0.00297
Sb6 -0.00043 0.00034 -0.00032
Sb7 -0.00650 -0.01365 0.00587
Sb8 -0.00036 0.00104 -0.00080
Sb9 0.01803 0.02488 0.01083
Sb10 0.00065 -0.00005 0.00121
Sb11 0.05070 0.03766 0.02798
Sb12 0.00075 -0.00075 -0.00066
Au1 0.00103 0.00064 -0.00246
Au2 0.01893 0.01533 0.00643
Tl1 0.00049 0.00098 0.00027
Tl2 -0.00002 0.00096 0.00085

O36 moved by -0.00746 -0.01302 0.00000; energy -159992.146254
O1 -0.00245 -0.00122 -0.00090
O2 -0.00017 -0.00041 -0.00041
O3 -0.00057 0.00021 0.00046
O4 0.00001 0.00133 0.00091
O5 0.00009 -0.00074 0.00101
O6 -0.00054 -0.00109 -0.00011
O7 0.00066 -0.00063 -0.00116
O8 0.00000 0.00027 -0.00116
O9 -0.00049 -0.00050 -0.00123
O10 0.00151 -0.00046 0.00039
O11 0.00596 0.00013 -0.00172
O12 -0.00317 -0.00115 0.00087
O13 0.00027 0.00063 0.00027
O14 -0.00044 -0.00077 0.00007
O15 0.00019 -0.00071 -0.00015
O16 0.00003 -0.00274 0.00054
O17 -0.00562 -0.00113 0.00661
O18 -0.00338 -0.00004 0.00096
O19 0.00004 -0.00030 -0.00081
O20 -0.00024 0.00003 -0.00133
O21 0.00014 0.00044 -0.00083
O22 -0.01475 -0.00368 0.00054
O23 -0.00138 -0.00872 -0.00001
O24 -0.00214 -0.00046 0.00026
O25 0.00000 0.00055 -0.00114
O26 0.00690 0.01026 0.00265
O27 0.00039 -0.00035 -0.00081
O28 0.00010 0.00317 0.00037
O29 -0.00392 -0.00260 -0.00505
O30 0.00751 -0.00127 -0.02212
O31 -0.00054 -0.00054 -0.00078
O32 -0.00030 -0.00126 -0.00069
O33 0.00023 0.00138 -0.00018
O34 -0.01854 -0.01658 -0.00802
O35 -0.00526 0.00650 -0.00152
O36 0.10634 0.07617 0.05923
K1 -0.00006 0.00114 0.00093
K2 -0.00003 0.00025 0.00073
K3 0.00001 0.00035 0.00027
K4 -0.00139 0.00169 -0.00261
K5 -0.00106 -0.00008 -0.00078
K6 0.00040 -0.00070 0.00194
K7 0.00109 0.00031 -0.00275
K8 0.00098 -0.00037 -0.00010
Sb1 0.00964 0.01075 0.00495
Sb2 0.00228 -0.00098 0.00098
Sb3 0.00093 0.00161 0.00200
Sb4 -0.00068 -0.00192 0.00001
Sb5 0.00089 -0.00518 0.00093
Sb6 -0.00024 0.00074 0.00038
Sb7 0.00637 0.01182 -0.00086
Sb8 -0.00102 0.00146 0.00098
Sb9 -0.02028 -0.02538 -0.01253
Sb10 0.00096 -0.00086 0.00274
Sb11 -0.04586 -0.03672 -0.02404
Sb12 0.00035 0.00180 0.00201
Au1 -0.00172 0.00015 0.00376
Au2 -0.01839 -0.01474 -0.00490
Tl1 -0.00026 0.00023 0.00145
Tl2 0.00061 0.00095 -0.00051

O36 moved by 0.00337 -0.00012 0.01462; energy -159992.144619
O1 -0.00125 -0.00123 0.00340
O2 -0.00057 0.00001 0.00174
O3 -0.00223 -0.00023 0.00137
O4 -0.00565 0.00332 -0.00084
O5 -0.00058 -0.00183 -0.00138
O6 0.00039 0.00013 -0.00097
O7 -0.00036 -0.00049 0.00301
O8 0.00034 0.00041 0.00215
O9 -0.00129 -0.00125 0.00125
O10 -0.00083 -0.00239 -0.00426
O11 0.00242 -0.00484 -0.00757
O12 0.00106 0.00207 -0.00436
O13 0.00026 -0.00168 0.00222
O14 0.00004 -0.00018 0.00118
O15 0.00044 -0.00141 0.00126
O16 0.00076 0.00150 -0.00082
O17 -0.01030 -0.00501 -0.00122
O18 0.00120 -0.00043 -0.00058
O19 -0.00009 -0.00034 0.00136
O20 0.00081 -0.00086 0.00203
O21 0.00062 0.00046 0.00192
O22 0.01051 0.00413 -0.01138
O23 0.00126 0.00040 -0.00420
O24 0.00115 0.00007 -0.00281
O25 -0.00074 0.00235 0.00073
O26 -0.00310 0.00482 0.00784
O27 0.00144 0.00012 0.00134
O28 0.00935 -0.00635 0.00208
O29 0.00668 0.00540 0.00253
O30 -0.00356 0.03260 0.05752
O31 -0.00217 0.00065 0.00548
O32 -0.00041 0.00029 0.00230
O33 0.00109 0.00083 0.00344
O34 0.00354 0.00302 -0.00442
O35 0.00358 -0.00270 -0.00563
O36 -0.04270 -0.07522 -0.33506
K1 0.00027 -0.00280 -0.00332
K2 0.00052 0.00004 -0.00177
K3 0.00017 -0.00014 -0.00203
K4 0.00001 0.00169 0.00187
K5 0.00014 0.00227 -0.00338
K6 -0.00154 -0.00002 -0.00448
K7 -0.00004 0.00069 0.00103
K8 -0.00018 0.00001 -0.00265
Sb1 -0.00496 -0.00667 0.00186
Sb2 0.00254 0.00148 -0.00522
Sb3 0.00206 -0.00129 0.00705
Sb4 0.00699 0.00603 -0.00839
Sb5 -0.00677 0.01002 0.00746
Sb6 -0.00163 0.00207 -0.00345
Sb7 0.00249 -0.00197 0.01417
Sb8 -0.00051 -0.00045 -0.00444
Sb9 0.00072 0.01516 0.06284
Sb10 -0.00177 -0.00979 -0.00591
Sb11 0.03429 0.02055 0.07092
Sb12 -0.00088 -0.00002 -0.00329
Au1 0.00313 0.00051 0.00254
Au2 -0.00706 0.00401 0.14986
Tl1 0.00020 0.00210 0.00627
Tl2 0.00070 0.00040 0.00186

O36 moved by -0.00337 0.00012 -0.01462; energy -159992.144645
O1 -0.00308 -0.00112 -0.00117
O2 0.00019 -0.00089 -0.00159
O3 0.00126 0.00034 -0.00048
O4 0.00516 -0.00429 0.00111
O5 0.00066 0.00059 0.00236
O6 -0.00024 -0.00005 0.00108
O7 0.00111 -0.00102 -0.00349
O8 -0.00009 0.00027 -0.00310
O9 0.00046 -0.00004 -0.00304
O10 0.00144 0.00275 0.00330
O11 -0.00258 0.00591 0.00668
O12 -0.00136 -0.00135 0.00474
O13 0.00036 0.00232 -0.00198
O14 -0.00031 -0.00047 -0.00096
O15 -0.00040 -0.00023 -0.00145
O16 -0.00034 0.00032 0.00227
O17 0.01024 0.00440 0.00069
O18 -0.00143 0.00116 0.00248
O19 0.00014 0.00008 -0.00252
O20 -0.00085 0.00052 -0.00352
O21 -0.00019 0.00076 -0.00279
O22 -0.00645 -0.00333 0.00776
O23 -0.00159 -0.00139 0.00294
O24 -0.00100 0.00052 0.00276
O25 0.00058 -0.00144 -0.00176
O26 0.00252 -0.00487 -0.00564
O27 -0.00116 -0.00105 -0.00167
O28 -0.01209 0.00544 -0.00214
O29 -0.00726 -0.00634 -0.00174
O30 0.00236 -0.03192 -0.05664
O31 0.00189 -0.00063 -0.00597
O32 -0.00022 -0.00239 -0.00270
O33 -0.00145 0.00135 -0.00284
O34 -0.00346 -0.00239 0.00501
O35 -0.00164 0.00118 0.00650
O36 0.03858 0.07482 0.33858
K1 0.00001 0.00268 0.00297
K2 -0.00036 0.00027 0.00247
K3 -0.00061 0.00014 0.00290
K4 -0.00074 -0.00203 -0.00214
K5 -0.00067 -0.00226 0.00314
K6 0.00173 -0.00073 0.00559
K7 -0.00021 0.00035 -0.00330
K8 0.00058 0.00016 0.00181
Sb1 0.00650 0.00472 -0.00513
Sb2 0.00066 -0.00122 0.00425
Sb3 -0.00123 0.00090 -0.00466
Sb4 -0.00688 -0.00739 0.00665
Sb5 0.00623 -0.00798 -0.00934
Sb6 0.00098 -0.00104 0.00351
Sb7 -0.00275 0.00008 -0.00903
Sb8 -0.00086 0.00296 0.00462
Sb9 -0.00478 -0.01494 -0.06358
Sb10 0.00344 0.00908 0.00993
Sb11 -0.02773 -0.01818 -0.06645
Sb12 0.00203 0.00105 0.00462
Au1 -0.00377 0.00029 -0.00130
Au2 0.00874 -0.00500 -0.16235
Tl1 0.00005 -0.00092 -0.00468
Tl2 -0.00012 0.00151 -0.00157

K1 moved by 0.01500 0.00000 0.00000; energy -159992.146770
O1 -0.00219 -0.00133 0.00104
O2 -0.00006 -0.00081 0.00054
O3 -0.00059 -0.00022 0.00095
O4 -0.00283 -0.00355 -0.00381
O5 0.01379 -0.00773 0.00898
O6 -0.00480 0.00010 -0.00025
O7 0.00320 -0.00023 -0.00008
O8 -0.00017 -0.00030 -0.00077
O9 -0.00146 -0.00184 0.00050
O10 -0.00103 0.00122 -0.00278
O11 0.00040 -0.00033 -0.00223
O12 -0.00212 0.00033 0.00014
O13 -0.00022 0.00035 -0.00023
O14 -0.00065 -0.00079 -0.00012
O15 0.00039 -0.00013 -0.00169
O16 0.01467 0.00879 -0.00792
O17 -0.00028 -0.00279 0.00004
O18 0.00262 0.00030 0.00102
O19 -0.00194 -0.00029 -0.00027
O20 -0.00188 0.00079 -0.00189
O21 0.00417 0.00121 -0.00091
O22 0.00203 -0.00053 -0.00199
O23 -0.00160 -0.00145 0.00178
O24 0.00219 0.00029 -0.00005
O25 0.00122 0.00055 0.00068
O26 -0.00042 0.00028 0.00140
O27 -0.00031 -0.00028 -0.00001
O28 -0.00177 0.00212 -0.00002
O29 -0.00299 0.00276 0.00444
O30 0.00216 -0.00040 -0.00055
O31 0.00025 0.00075 -0.00033
O32 0.00334 -0.00167 -0.00003
O33 -0.00080 0.00216 0.00029
O34 0.00049 0.00126 0.00230
O35 0.00096 0.00042 0.00073
O36 0.00095 0.00086 -0.00208
K1 -0.05166 0.00024 0.00053
K2 0.01185 -0.00032 -0.00413
K3 0.00006 0.00603 0.00265
K4 -0.00075 -0.00019 0.00000
K5 0.00098 -0.00020 -0.00013
K6 0.00095 -0.00758 0.00317
K7 0.00008 0.00046 -0.00135
K8 0.00173 0.00038 -0.00043
Sb1 0.01106 -0.00017 -0.00954
Sb2 0.00117 0.00176 -0.00172
Sb3 0.00943 -0.00090 0.00818
Sb4 0.00227 -0.00131 -0.00097
Sb5 -0.00175 -0.00627 0.00334
Sb6 0.00320 0.00076 0.00309
Sb7 -0.00170 0.00605 -0.00197
Sb8 -0.00854 0.00122 -0.00003
Sb9 -0.00412 0.00595 0.00240
Sb10 0.00100 -0.00317 -0.00010
Sb11 -0.00226 -0.00569 -0.00232
Sb12 0.00155 0.00093 0.00070
Au1 -0.00035 0.00036 0.00073
Au2 0.00024 0.00023 0.00018
Tl1 0.00071 0.00056 0.00067
Tl2 0.00016 0.00100 0.00025

K1 moved by -0.01500 0.00000 0.00000; energy -159992.146765
O1 -0.00213 -0.00103 0.00117
O2 -0.00034 -0.00005 -0.00039
O3 -0.00043 0.00034 -0.00008
O4 0.00231 0.00264 0.00420
O5 -0.01431 0.00704 -0.00859
O6 0.00495 -0.00003 0.00041
O7 -0.00247 -0.00129 -0.00036
O8 0.00041 0.00096 -0.00020
O9 0.00060 0.00055 -0.00230
O10 0.00164 -0.00082 0.00184
O11 -0.00080 0.00156 0.00147
O12 0.00180 0.00041 0.00026
O13 0.00084 0.00024 0.00047
O14 0.00039 0.00012 0.00032
O15 -0.00033 -0.00152 0.00150
O16 -0.01366 -0.00645 0.00880
O17 0.00024 0.00217 -0.00053
O18 -0.00289 0.00042 0.00090
O19 0.00201 0.00001 -0.00092
O20 0.00184 -0.00115 0.00040
O21 -0.00360 0.00005 0.00022
O22 0.00201 0.00131 -0.00164
O23 0.00127 0.00041 -0.00303
O24 -0.00205 0.00030 0.00001
O25 -0.00138 0.00041 -0.00174
O26 -0.00045 -0.00022 0.00157
O27 0.00061 -0.00063 -0.00034
O28 -0.00120 -0.00288 -0.00021
O29 0.00244 -0.00368 -0.00355
O30 -0.00297 -0.00010 -0.00046
O31 -0.00058 -0.00069 -0.00004
O32 -0.00402 -0.00033 -0.00026
O33 0.00047 0.00003 0.00032
O34 -0.00030 -0.00064 -0.00155
O35 0.00094 -0.00191 0.00026
O36 0.00007 0.00088 -0.00214
K1 0.05222 -0.00173 0.00007
K2 -0.01200 0.00065 0.00495
K3 -0.00053 -0.00599 -0.00178
K4 0.00001 -0.00019 -0.00021
K5 -0.00154 0.00021 -0.00013
K6 -0.00081 0.00677 -0.00204
K7 -0.00032 0.00057 -0.00090
K8 -0.00131 -0.00022 -0.00043
Sb1 -0.00948 -0.00175 0.00603
Sb2 0.00212 -0.00148 0.00075
Sb3 -0.00852 0.00042 -0.00608
Sb4 -0.00199 0.00006 -0.00083
Sb5 0.00127 0.00829 -0.00537
Sb6 -0.00390 0.00034 -0.00300
Sb7 0.00151 -0.00778 0.00701
Sb8 0.00715 0.00124 0.00009
Sb9 0.00162 -0.00642 -0.00396
Sb10 0.00062 0.00224 0.00406
Sb11 0.00344 0.00602 0.00353
Sb12 -0.00044 0.00015 0.00066
Au1 -0.00035 0.00043 0.00055
Au2 0.00034 0.00021 0.00015
Tl1 -0.00046 0.00062 0.00099
Tl2 0.00042 0.00091 0.00008

K1 moved by 0.00746 0.01302 0.00000; energy -159992.146768
O1 -0.00208 -0.00170 0.00137
O2 -0.00069 0.00034 0.00158
O3 -0.00076 -0.00050 0.00093
O4 -0.00411 -0.00087 -0.00369
O5 0.00056 0.00188 -0.00008
O6 -0.00234 0.00104 0.00009
O7 0.00190 0.00320 -0.00022
O8 -0.00065 -0.00143 -0.00070
O9 -0.00224 -0.00172 0.00034
O10 0.00049 0.00044 -0.00043
O11 -0.00068 0.00156 -0.00211
O12 -0.00115 0.00100 0.00006
O13 0.00003 0.00049 0.00021
O14 -0.00046 -0.00064 -0.00011
O15 0.00060 0.00024 -0.00126
O16 0.01434 0.01125 -0.00853
O17 -0.00231 -0.00433 0.00001
O18 0.00120 -0.00317 0.00452
O19 -0.00122 -0.00024 -0.00062
O20 -0.00040 0.00069 -0.00054
O21 0.00243 0.00357 -0.00064
O22 0.00137 -0.00092 -0.00167
O23 -0.00177 -0.00116 0.00183
O24 0.00121 0.00014 0.00175
O25 0.00029 0.00034 -0.00095
O26 -0.00023 -0.00016 0.00076
O27 0.00029 -0.00064 -0.00015
O28 0.00044 -0.00195 -0.00042
O29 0.00112 0.00230 0.00047
O30 0.00083 0.01293 0.00732
O31 0.00042 -0.00127 -0.00141
O32 0.00068 0.00173 -0.00033
O33 0.00019 0.00043 0.00065
O34 0.00110 0.00217 0.00046
O35 0.00187 -0.00122 0.00065
O36 0.00070 -0.00031 -0.00453
K1 -0.02551 -0.04535 0.00234
K2 0.00576 -0.00269 -0.00178
K3 0.00523 0.01001 0.00518
K4 -0.00056 -0.00052 -0.00007
K5 0.00064 0.00120 -0.00010
K6 -0.00539 0.00356 -0.00181
K7 -0.00003 0.00054 -0.00123
K8 0.00075 0.00135 -0.00040
Sb1 0.00697 -0.00612 -0.00676
Sb2 0.00338 0.00331 -0.00381
Sb3 0.00384 -0.00572 0.00337
Sb4 0.00155 0.00058 -0.00096
Sb5 -0.00652 0.00196 -0.00350
Sb6 0.00213 -0.00068 0.00206
Sb7 0.00425 0.00681 -0.00449
Sb8 -0.00461 -0.00558 0.00026
Sb9 0.00268 0.00777 0.00676
Sb10 -0.00083 0.00029 0.00310
Sb11 -0.00601 0.00193 0.00475
Sb12 0.00080 0.00162 0.00061
Au1 -0.00040 0.00032 0.00047
Au2 0.00026 0.00017 0.00083
Tl1 0.00041 0.00056 0.00054
Tl2 0.00026 0.00119 0.00005

K1 moved by -0.00746 -0.01302 0.00000; energy -159992.146769
O1 -0.00224 -0.00065 0.00082
O2 0.00030 -0.00121 -0.00144
O3 -0.00026 0.00062 -0.00006
O4 0.00364 -0.00011 0.00408
O5 -0.00040 -0.00317 0.00115
O6 0.00247 -0.00097 0.00005
O7 -0.00119 -0.00485 -0.00006
O8 0.00089 0.00211 -0.00029
O9 0.00141 0.00041 -0.00215
O10 0.00011 -0.00002 -0.00053
O11 0.00031 -0.00036 0.00135
O12 0.00083 -0.00027 0.00033
O13 0.00059 0.00010 0.00003
O14 0.00019 -0.00001 0.00032
O15 -0.00055 -0.00189 0.00107
O16 -0.01311 -0.00904 0.00931
O17 0.00228 0.00373 -0.00049
O18 -0.00144 0.00387 -0.00254
O19 0.00127 -0.00002 -0.00055
O20 0.00036 -0.00108 -0.00093
O21 -0.00190 -0.00234 -0.00011
O22 0.00267 0.00171 -0.00195
O23 0.00143 0.00015 -0.00308
O24 -0.00105 0.00047 -0.00178
O25 -0.00045 0.00062 -0.00009
O26 -0.00064 0.00021 0.00220
O27 0.00000 -0.00026 -0.00019
O28 -0.00342 0.00120 0.00020
O29 -0.00169 -0.00327 0.00037
O30 -0.00154 -0.01419 -0.00896
O31 -0.00074 0.00133 0.00102
O32 -0.00131 -0.00379 -0.00002
O33 -0.00053 0.00178 -0.00004
O34 -0.00093 -0.00156 0.00028
O35 0.00004 -0.00028 0.00034
O36 0.00031 0.00206 0.00033
K1 0.02442 0.04548 -0.00175
K2 -0.00561 0.00307 0.00248
K3 -0.00553 -0.00978 -0.00421
K4 -0.00018 0.00014 -0.00014
K5 -0.00117 -0.00122 -0.00016
K6 0.00565 -0.00431 0.00295
K7 -0.00021 0.00050 -0.00102
K8 -0.00035 -0.00116 -0.00046
Sb1 -0.00543 0.00417 0.00337
Sb2 -0.00012 -0.00304 0.00290
Sb3 -0.00285 0.00531 -0.00114
Sb4 -0.00129 -0.00181 -0.00084
Sb5 0.00600 -0.00004 0.00149
Sb6 -0.00283 0.00177 -0.00200
Sb7 -0.00439 -0.00856 0.00944
Sb8 0.00321 0.00810 -0.00020
Sb9 -0.00528 -0.00828 -0.00845
Sb10 0.00244 -0.00126 0.00084
Sb11 0.00732 -0.00158 -0.00356
Sb12 0.00032 -0.00058 0.00075
Au1 -0.00030 0.00047 0.00081
Au2 0.00032 0.00027 -0.00050
Tl1 -0.00016 0.00062 0.00112
Tl2 0.00032 0.00072 0.00028

K1 moved by 0.00337 -0.00012 0.01462; energy -159992.146702
O1 -0.00254 -0.00046 -0.00141
O2 0.00130 -0.00001 -0.00328
O3 -0.00025 0.00084 -0.00095
O4 -0.00337 -0.00261 -0.00032
O5 0.01196 -0.00789 0.01089
O6 -0.00092 0.00012 0.00085
O7 0.00183 -0.00107 0.00163
O8 -0.00001 0.00157 -0.00087
O9 0.00112 -0.00016 -0.00090
O10 -0.00129 0.00116 -0.00345
O11 -0.00142 -0.00065 -0.00278
O12 -0.00065 0.00075 -0.00099
O13 -0.00018 0.00055 -0.00120
O14 -0.00064 -0.00143 -0.00167
O15 -0.00109 -0.00011 -0.00390
O16 -0.00537 -0.00292 0.00697
O17 -0.00023 -0.00102 -0.00003
O18 0.00070 0.00290 0.00130
O19 -0.00161 -0.00091 -0.00059
O20 -0.00188 0.00126 -0.00122
O21 0.00047 0.00128 0.00033
O22 0.00190 0.00016 -0.00388
O23 0.00095 -0.00002 -0.00238
O24 0.00041 0.00211 -0.00243
O25 -0.00006 -0.00157 -0.00456
O26 -0.00005 -0.00025 -0.00079
O27 0.00044 -0.00082 -0.00198
O28 -0.00159 0.00024 0.00057
O29 0.00156 -0.00140 0.00197
O30 0.00020 0.00896 0.00760
O31 -0.00018 -0.00136 -0.00077
O32 0.00007 -0.00210 0.00094
O33 0.00071 0.00080 0.00009
O34 0.00170 -0.00046 -0.00128
O35 0.00099 -0.00082 -0.00067
O36 0.00060 -0.00037 -0.00524
K1 -0.01106 0.00273 -0.05961
K2 -0.00175 0.00027 -0.00404
K3 0.00187 0.00518 -0.00226
K4 -0.00032 -0.00022 0.00255
K5 0.00001 -0.00012 -0.00248
K6 0.00289 -0.00636 -0.00215
K7 -0.00030 0.00062 0.00072
K8 0.00054 0.00015 -0.00281
Sb1 -0.00452 -0.00098 0.00067
Sb2 -0.00228 -0.00504 0.00427
Sb3 0.00963 -0.00061 0.00689
Sb4 0.00021 -0.00164 0.00180
Sb5 0.00248 -0.00665 0.00427
Sb6 0.00674 -0.00008 0.00520
Sb7 -0.00367 -0.00574 0.00598
Sb8 -0.00272 0.00236 0.02289
Sb9 0.00180 0.00825 0.00506
Sb10 -0.00119 0.00506 0.00657
Sb11 -0.00323 0.00516 0.00430
Sb12 0.00092 0.00113 0.00237
Au1 -0.00030 0.00039 0.00325
Au2 0.00014 0.00037 0.00296
Tl1 0.00004 0.00024 0.00453
Tl2 0.00049 0.00123 0.00348

K1 moved by -0.00337 0.00012 -0.01462; energy -159992.146709
O1 -0.00178 -0.00188 0.00360
O2 -0.00167 -0.00084 0.00340
O3 -0.00076 -0.00072 0.00183
O4 0.00288 0.00168 0.00064
O5 -0.01267 0.00720 -0.01034
O6 0.00108 -0.00005 -0.00072
O7 -0.00113 -0.00066 -0.00178
O8 0.00026 -0.00088 -0.00008
O9 -0.00195 -0.00114 -0.00087
O10 0.00191 -0.00075 0.00248
O11 0.00108 0.00189 0.00202
O12 0.00035 -0.00002 0.00136
O13 0.00079 0.00003 0.00144
O14 0.00037 0.00076 0.00187
O15 0.00111 -0.00154 0.00368
O16 0.00598 0.00484 -0.00554
O17 0.00019 0.00042 -0.00048
O18 -0.00099 -0.00218 0.00060
O19 0.00165 0.00064 -0.00057
O20 0.00182 -0.00162 -0.00024
O21 0.00024 0.00003 -0.00078
O22 0.00214 0.00063 0.00022
O23 -0.00127 -0.00099 0.00108
O24 -0.00029 -0.00155 0.00239
O25 -0.00010 0.00250 0.00347
O26 -0.00082 0.00030 0.00375
O27 -0.00014 -0.00009 0.00163
O28 -0.00139 -0.00100 -0.00080
O29 -0.00212 0.00042 -0.00116
O30 -0.00099 -0.01010 -0.00894
O31 -0.00016 0.00140 0.00040
O32 -0.00081 0.00012 -0.00112
O33 -0.00102 0.00139 0.00053
O34 -0.00156 0.00108 0.00200
O35 0.00091 -0.00068 0.00164
O36 0.00041 0.00212 0.00101
K1 0.01182 -0.00291 0.05869
K2 0.00197 0.00004 0.00467
K3 -0.00230 -0.00517 0.00304
K4 -0.00042 -0.00016 -0.00276
K5 -0.00057 0.00011 0.00221
K6 -0.00270 0.00560 0.00318
K7 0.00006 0.00042 -0.00296
K8 -0.00012 0.00003 0.00194
Sb1 0.00603 -0.00093 -0.00395
Sb2 0.00548 0.00524 -0.00519
Sb3 -0.00881 0.00016 -0.00467
Sb4 0.00007 0.00039 -0.00361
Sb5 -0.00301 0.00871 -0.00626
Sb6 -0.00734 0.00118 -0.00509
Sb7 0.00355 0.00396 -0.00085
Sb8 0.00129 0.00015 -0.02222
Sb9 -0.00437 -0.00881 -0.00658
Sb10 0.00278 -0.00592 -0.00259
Sb11 0.00452 -0.00484 -0.00303
Sb12 0.00019 -0.00007 -0.00102
Au1 -0.00040 0.00040 -0.00196
Au2 0.00043 0.00007 -0.00262
Tl1 0.00020 0.00094 -0.00284
Tl2 0.00009 0.00068 -0.00314

K2 moved by 0.01500 0.00000 0.00000; energy -159992.146728
O1 -0.00213 -0.00030 0.00095
O2 0.00032 0.00063 -0.00172
O3 -0.00016 0.00007 0.00042
O4 0.00264 -0.00088 0.00048
O5 0.00380 -0.00008 0.00070
O6 0.00551 -0.00090 0.00159
O7 -0.00198 0.00232 -0.00389
O8 -0.00020 0.00289 -0.00014
O9 0.00207 -0.00056 -0.00090
O10 0.00164 0.00016 0.00067
O11 -0.00010 0.00098 0.00008
O12 0.00019 -0.00034 -0.00159
O13 0.00075 -0.00068 0.00187
O14 -0.00157 0.00069 0.00244
O15 -0.00181 -0.00080 -0.00017
O16 -0.00185 0.00104 0.00094
O17 -0.00036 0.00032 -0.00061
O18 -0.00080 -0.00063 0.00096
O19 0.01518 -0.00744 -0.01029
O20 -0.00234 -0.00335 0.00299
O21 -0.00453 0.00053 -0.00077
O22 0.00196 0.00056 -0.00190
O23 -0.00063 -0.00010 -0.00096
O24 -0.00042 0.00017 0.00018
O25 -0.00147 -0.00066 -0.00299
O26 -0.00046 -0.00089 0.00173
O27 0.00241 -0.00048 -0.00024
O28 -0.00096 -0.00112 -0.00029
O29 -0.00219 -0.00153 -0.00075
O30 -0.00124 0.00077 0.00067
O31 -0.00045 -0.00256 -0.00026
O32 0.01644 0.00698 0.01053
O33 0.00296 0.00112 0.00031
O34 -0.00042 0.00024 -0.00002
O35 0.00097 -0.00107 0.00041
O36 0.00038 0.00107 -0.00161
K1 0.01221 -0.00034 -0.00491
K2 -0.05739 -0.00041 -0.00297
K3 0.00123 0.00030 0.00040
K4 -0.00016 -0.00018 -0.00036
K5 0.00039 -0.00623 0.00211
K6 0.00145 -0.00059 0.00052
K7 -0.00035 0.00056 -0.00095
K8 0.00073 0.00689 0.00197
Sb1 0.00458 -0.00118 0.00180
Sb2 -0.00101 -0.00606 0.00226
Sb3 -0.00788 -0.00020 0.00112
Sb4 -0.00266 0.00502 -0.00337
Sb5 -0.00004 0.00375 -0.00308
Sb6 0.00912 0.00039 -0.00719
Sb7 0.00093 -0.00129 0.00261
Sb8 0.00803 0.00136 0.00700
Sb9 -0.00152 -0.00178 -0.00179
Sb10 -0.00077 0.00739 0.00711
Sb11 0.00256 0.00097 0.00074
Sb12 -0.00121 -0.00663 -0.00397
Au1 -0.00035 0.00043 0.00072
Au2 0.00034 0.00019 -0.00002
Tl1 -0.00017 0.00055 0.00130
Tl2 0.00077 0.00095 0.00015

K2 moved by -0.01500 0.00000 0.00000; energy -159992.146727
O1 -0.00218 -0.00205 0.00124
O2 -0.00069 -0.00149 0.00184
O3 -0.00085 0.00003 0.00048
O4 -0.00312 -0.00009 -0.00018
O5 -0.00366 -0.00105 0.00020
O6 -0.00553 0.00103 -0.00173
O7 0.00274 -0.00378 0.00337
O8 0.00046 -0.00222 -0.00083
O9 -0.00292 -0.00064 -0.00093
O10 -0.00103 0.00025 -0.00161
O11 -0.00026 0.00025 -0.00088
O12 -0.00052 0.00108 0.00196
O13 -0.00016 0.00127 -0.00164
O14 0.00130 -0.00136 -0.00223
O15 0.00185 -0.00085 -0.00005
O16 0.00224 0.00076 0.00057
O17 0.00033 -0.00094 0.00011
O18 0.00053 0.00135 0.00099
O19 -0.01578 0.00769 0.00982
O20 0.00228 0.00302 -0.00449
O21 0.00497 0.00068 -0.00013
O22 0.00208 0.00022 -0.00175
O23 0.00028 -0.00092 -0.00029
O24 0.00056 0.00042 -0.00023
O25 0.00130 0.00161 0.00193
O26 -0.00041 0.00095 0.00123
O27 -0.00212 -0.00043 -0.00012
O28 -0.00203 0.00037 0.00006
O29 0.00162 0.00059 0.00162
O30 0.00043 -0.00137 -0.00172
O31 0.00010 0.00260 -0.00012
O32 -0.01632 -0.00853 -0.01019
O33 -0.00328 0.00108 0.00031
O34 0.00059 0.00036 0.00077
O35 0.00093 -0.00042 0.00058
O36 0.00064 0.00068 -0.00258
K1 -0.01164 0.00021 0.00440
K2 0.05720 -0.00068 0.00259
K3 -0.00166 -0.00027 0.00045
K4 -0.00058 -0.00020 0.00015
K5 -0.00091 0.00628 -0.00239
K6 -0.00125 -0.00017 0.00059
K7 0.00011 0.00047 -0.00129
K8 -0.00025 -0.00675 -0.00285
Sb1 -0.00302 -0.00074 -0.00521
Sb2 0.00414 0.00630 -0.00322
Sb3 0.00883 -0.00034 0.00123
Sb4 0.00304 -0.00626 0.00155
Sb5 -0.00044 -0.00177 0.00107
Sb6 -0.00983 0.00071 0.00739
Sb7 -0.00111 -0.00046 0.00244
Sb8 -0.00937 0.00116 -0.00671
Sb9 -0.00112 0.00136 0.00025
Sb10 0.00238 -0.00826 -0.00313
Sb11 -0.00128 -0.00063 0.00045
Sb12 0.00232 0.00772 0.00535
Au1 -0.00035 0.00036 0.00057
Au2 0.00023 0.00025 0.00035
Tl1 0.00041 0.00063 0.00037
Tl2 -0.00019 0.00096 0.00019

K2 moved by 0.00746 0.01302 0.00000; energy -159992.146759
O1 -0.00141 -0.00163 0.00082
O2 0.00092 0.00143 0.00005
O3 -0.00025 -0.00170 0.00277
O4 0.00117 0.00250 -0.00040
O5 0.00267 0.00269 0.00074
O6 0.00211 0.00216 0.00011
O7 0.00176 0.00164 -0.00020
O8 0.00215 -0.00114 -0.00045
O9 0.00085 0.01463 -0.00916
O10 0.00115 0.00011 0.00111
O11 0.00043 0.00171 -0.00142
O12 -0.00040 0.00077 -0.00038
O13 -0.00029 0.00105 0.00191
O14 0.00000 0.00003 0.00017
O15 -0.00090 -0.00021 -0.00002
O16 -0.00051 0.00100 0.00099
O17 0.00043 -0.00137 -0.00029
O18 -0.00117 -0.00127 0.00059
O19 0.00120 0.00175 -0.00070
O20 -0.00388 -0.00087 0.00307
O21 -0.00214 0.00151 -0.00076
O22 0.00191 0.00004 -0.00213
O23 -0.00030 -0.00040 -0.00072
O24 -0.00051 0.00003 0.00020
O25 -0.00159 -0.00034 -0.00277
O26 -0.00123 -0.00134 0.00152
O27 0.00115 -0.00051 -0.00213
O28 -0.00156 -0.00249 0.00104
O29 -0.00185 -0.00069 -0.00094
O30 0.00041 -0.00032 -0.00037
O31 -0.00247 -0.00411 0.00003
O32 0.01499 0.00847 0.01017
O33 0.00142 -0.00259 -0.00369
O34 -0.00016 0.00039 -0.00006
O35 0.00071 -0.00126 0.00087
O36 0.00067 0.00075 -0.00201
K1 0.00565 -0.00286 -0.00233
K2 -0.02883 -0.04476 -0.00237
K3 0.00030 0.00129 0.00043
K4 -0.00029 -0.00030 -0.00027
K5 -0.00544 0.00357 -0.00239
K6 0.00105 0.00077 0.00055
K7 -0.00024 0.00053 -0.00130
K8 0.00607 0.01092 0.00444
Sb1 0.00201 -0.00239 -0.00040
Sb2 -0.00542 0.00245 -0.00508
Sb3 -0.00359 -0.00721 0.00106
Sb4 0.00409 0.00721 -0.00791
Sb5 0.00166 0.00403 -0.00411
Sb6 0.00362 -0.00468 -0.00271
Sb7 0.00062 -0.00025 0.00261
Sb8 0.00451 -0.00350 0.00456
Sb9 -0.00337 0.00134 0.00121
Sb10 0.00629 0.00797 0.01011
Sb11 0.00116 0.00238 0.00066
Sb12 -0.00590 0.00072 0.00337
Au1 -0.00031 0.00035 0.00086
Au2 0.00029 0.00019 0.00014
Tl1 0.00002 0.00046 0.00134
Tl2 0.00054 0.00139 -0.00001

K2 moved by -0.00746 -0.01302 0.00000; energy -159992.146753
O1 -0.00291 -0.00072 0.00136
O2 -0.00130 -0.00230 0.00007
O3 -0.00077 0.00181 -0.00188
O4 -0.00164 -0.00353 0.00066
O5 -0.00247 -0.00380 0.00008
O6 -0.00197 -0.00209 -0.00002
O7 -0.00101 -0.00314 -0.00027
O8 -0.00190 0.00184 -0.00051
O9 -0.00158 -0.01673 0.00802
O10 -0.00053 0.00031 -0.00205
O11 -0.00079 -0.00048 0.00064
O12 0.00008 -0.00004 0.00074
O13 0.00090 -0.00048 -0.00168
O14 -0.00028 -0.00069 0.00006
O15 0.00094 -0.00144 -0.00018
O16 0.00089 0.00081 0.00049
O17 -0.00046 0.00077 -0.00020
O18 0.00089 0.00201 0.00137
O19 -0.00103 -0.00206 -0.00052
O20 0.00387 0.00046 -0.00458
O21 0.00256 -0.00031 -0.00012
O22 0.00213 0.00074 -0.00151
O23 -0.00005 -0.00062 -0.00053
O24 0.00065 0.00057 -0.00024
O25 0.00142 0.00130 0.00171
O26 0.00036 0.00140 0.00142
O27 -0.00083 -0.00038 0.00176
O28 -0.00142 0.00172 -0.00125
O29 0.00128 -0.00029 0.00181
O30 -0.00122 -0.00029 -0.00069
O31 0.00212 0.00415 -0.00044
O32 -0.01482 -0.01030 -0.00990
O33 -0.00169 0.00478 0.00426
O34 0.00033 0.00021 0.00080
O35 0.00119 -0.00023 0.00012
O36 0.00035 0.00100 -0.00218
K1 -0.00535 0.00269 0.00194
K2 0.02790 0.04606 0.00202
K3 -0.00071 -0.00130 0.00042
K4 -0.00046 -0.00008 0.00006
K5 0.00482 -0.00361 0.00212
K6 -0.00087 -0.00151 0.00055
K7 0.00000 0.00051 -0.00094
K8 -0.00581 -0.01103 -0.00545
Sb1 -0.00043 0.00048 -0.00295
Sb2 0.00866 -0.00222 0.00415
Sb3 0.00449 0.00673 0.00129
Sb4 -0.00381 -0.00849 0.00621
Sb5 -0.00214 -0.00207 0.00206
Sb6 -0.00425 0.00586 0.00277
Sb7 -0.00078 -0.00153 0.00243
Sb8 -0.00586 0.00599 -0.00436
Sb9 0.00076 -0.00177 -0.00276
Sb10 -0.00464 -0.00883 -0.00600
Sb11 0.00011 -0.00201 0.00054
Sb12 0.00694 0.00025 -0.00202
Au1 -0.00039 0.00044 0.00043
Au2 0.00029 0.00025 0.00020
Tl1 0.00023 0.00071 0.00034
Tl2 0.00005 0.00052 0.00035

K2 moved by 0.00337 -0.00012 0.01462; energy -159992.146666
O1 -0.00233 -0.00091 -0.00083
O2 -0.00146 0.00076 -0.00238
O3 -0.00045 0.00174 -0.00189
O4 0.00145 -0.00149 0.00029
O5 0.00067 0.00058 0.00111
O6 0.00261 -0.00140 0.00386
O7 -0.00248 0.00127 -0.00062
O8 -0.00006 0.00095 -0.00005
O9 0.00026 -0.01124 0.00761
O10 -0.00008 0.00173 -0.00436
O11 0.00130 0.00001 -0.00352
O12 -0.00128 -0.00019 -0.00429
O13 0.00177 0.00112 -0.00153
O14 0.00078 -0.00113 -0.00152
O15 -0.00041 -0.00099 -0.00092
O16 -0.00144 0.00174 0.00067
O17 -0.00012 -0.00139 -0.00078
O18 0.00080 0.00072 0.00086
O19 -0.00713 0.00389 0.00664
O20 0.00179 0.00073 0.00052
O21 -0.00066 0.00046 0.00027
O22 0.00177 -0.00017 -0.00437
O23 -0.00049 0.00023 -0.00250
O24 0.00065 0.00068 -0.00178
O25 -0.00132 -0.00079 -0.00366
O26 -0.00019 -0.00018 -0.00039
O27 0.00010 -0.00227 -0.00286
O28 -0.00163 0.00121 -0.00052
O29 -0.00219 -0.00201 -0.00002
O30 0.00083 -0.00079 -0.00079
O31 -0.00019 -0.00060 0.00014
O32 0.01452 0.00658 0.01171
O33 0.00070 -0.00170 0.00058
O34 -0.00045 0.00007 -0.00093
O35 0.00113 -0.00073 -0.00104
O36 0.00071 0.00035 -0.00416
K1 -0.00164 0.00005 -0.00454
K2 -0.01567 -0.00040 -0.06388
K3 0.00010 0.00008 -0.00191
K4 -0.00055 -0.00022 0.00175
K5 0.00219 -0.00537 -0.00272
K6 0.00044 -0.00046 -0.00184
K7 -0.00008 0.00061 0.00106
K8 0.00253 0.00573 -0.00319
Sb1 0.00791 -0.00026 0.00389
Sb2 0.00511 -0.00806 0.00467
Sb3 -0.00173 -0.00047 0.02506
Sb4 -0.00442 -0.00606 0.00301
Sb5 -0.00233 -0.00396 0.00343
Sb6 -0.00516 0.00050 0.00253
Sb7 0.00004 -0.00158 0.00427
Sb8 0.00773 0.00156 0.00564
Sb9 -0.00528 0.00483 0.00408
Sb10 0.00437 0.00855 0.00808
Sb11 0.00166 0.00073 0.00335
Sb12 -0.00324 0.00576 0.00429
Au1 -0.00030 0.00031 0.00324
Au2 0.00011 0.00040 0.00268
Tl1 0.00039 -0.00003 0.00524
Tl2 0.00036 0.00094 0.00324

K2 moved by -0.00337 0.00012 -0.01462; energy -159992.146652
O1 -0.00198 -0.00144 0.00304
O2 0.00105 -0.00160 0.00250
O3 -0.00056 -0.00163 0.00281
O4 -0.00192 0.00038 -0.00017
O5 -0.00048 -0.00169 -0.00031
O6 -0.00292 0.00162 -0.00436
O7 0.00322 -0.00276 0.00017
O8 0.00031 -0.00026 -0.00090
O9 -0.00113 0.00940 -0.00916
O10 0.00068 -0.00134 0.00345
O11 -0.00168 0.00122 0.00276
O12 0.00098 0.00092 0.00470
O13 -0.00113 -0.00053 0.00178
O14 -0.00106 0.00048 0.00177
O15 0.00045 -0.00066 0.00074
O16 0.00186 0.00006 0.00080
O17 0.00009 0.00079 0.00027
O18 -0.00108 -0.00001 0.00106
O19 0.00694 -0.00403 -0.00772
O20 -0.00185 -0.00113 -0.00195
O21 0.00107 0.00074 -0.00114
O22 0.00227 0.00095 0.00074
O23 0.00016 -0.00125 0.00126
O24 -0.00051 -0.00009 0.00174
O25 0.00115 0.00174 0.00262
O26 -0.00069 0.00023 0.00337
O27 0.00021 0.00133 0.00251
O28 -0.00136 -0.00199 0.00028
O29 0.00163 0.00107 0.00087
O30 -0.00167 0.00019 -0.00028
O31 -0.00015 0.00064 -0.00050
O32 -0.01426 -0.00816 -0.01161
O33 -0.00101 0.00390 0.00007
O34 0.00063 0.00054 0.00166
O35 0.00077 -0.00076 0.00203
O36 0.00030 0.00140 -0.00003
K1 0.00185 -0.00016 0.00422
K2 0.01546 0.00052 0.06528
K3 -0.00053 -0.00007 0.00277
K4 -0.00019 -0.00016 -0.00198
K5 -0.00274 0.00537 0.00253
K6 -0.00024 -0.00029 0.00296
K7 -0.00016 0.00043 -0.00331
K8 -0.00210 -0.00556 0.00240
Sb1 -0.00646 -0.00166 -0.00732
Sb2 -0.00190 0.00821 -0.00566
Sb3 0.00274 -0.00003 -0.02338
Sb4 0.00470 0.00480 -0.00489
Sb5 0.00189 0.00600 -0.00547
Sb6 0.00450 0.00062 -0.00254
Sb7 -0.00022 -0.00018 0.00079
Sb8 -0.00900 0.00098 -0.00547
Sb9 0.00271 -0.00533 -0.00566
Sb10 -0.00269 -0.00937 -0.00415
Sb11 -0.00038 -0.00038 -0.00216
Sb12 0.00428 -0.00471 -0.00301
Au1 -0.00040 0.00048 -0.00196
Au2 0.00047 0.00004 -0.00237
Tl1 -0.00014 0.00121 -0.00359
Tl2 0.00023 0.00097 -0.00293

K3 moved by 0.01500 0.00000 0.00000; energy -159992.146793
O1 -0.00317 -0.00190 -0.00121
O2 -0.00016 -0.00152 0.00030
O3 0.00161 0.00006 0.00040
O4 0.00021 -0.00112 -0.00005
O5 -0.00181 -0.00163 -0.00075
O6 -0.00092 0.00129 0.00141
O7 0.00009 -0.00322 -0.00023
O8 0.01272 0.00606 0.00731
O9 0.00244 -0.00065 -0.00087
O10 -0.00022 0.00020 -0.00091
O11 -0.00021 0.00031 -0.00053
O12 -0.00019 0.00058 0.00071
O13 0.00035 0.00133 -0.00004
O14 0.00047 0.00046 -0.00187
O15 0.00035 -0.00077 -0.00017
O16 0.00306 0.00018 0.00089
O17 0.00250 -0.00069 0.00133
O18 0.00347 -0.00016 0.00024
O19 -0.00249 0.00299 -0.00452
O20 -0.00043 0.00231 -0.00042
O21 0.00247 0.00074 -0.00047
O22 0.00287 0.00047 -0.00115
O23 -0.00019 -0.00014 -0.00002
O24 0.00043 -0.00052 -0.00149
O25 0.00046 -0.00037 0.00159
O26 -0.00150 0.00074 0.00396
O27 -0.00171 -0.00040 -0.00021
O28 -0.00338 -0.00028 0.00020
O29 -0.00059 0.00019 0.00012
O30 -0.00103 -0.00113 -0.00044
O31 0.01286 -0.00637 -0.00817
O32 -0.00271 -0.00430 0.00386
O33 -0.00484 0.00105 0.00005
O34 0.00007 0.00055 0.00035
O35 0.00045 -0.00039 0.00026
O36 0.00013 0.00083 -0.00161
K1 0.00047 0.00596 0.00193
K2 0.00152 -0.00010 0.00033
K3 -0.04840 0.00188 0.00052
K4 -0.00045 -0.00021 0.00006
K5 0.01192 0.00032 -0.00527
K6 0.00146 -0.00017 0.00053
K7 -0.00014 0.00050 -0.00111
K8 0.00067 -0.00608 0.00180
Sb1 0.00031 -0.00262 -0.00291
Sb2 0.00014 0.00728 0.00394
Sb3 0.00252 0.00042 0.00112
Sb4 -0.00130 -0.00726 -0.00523
Sb5 0.00313 0.00083 0.00204
Sb6 -0.00277 -0.00549 0.00291
Sb7 -0.00735 -0.00068 0.00270
Sb8 -0.00372 0.00671 -0.00241
Sb9 -0.00095 0.00208 -0.00236
Sb10 0.01070 -0.00096 -0.00592
Sb11 0.00141 -0.00021 0.00053
Sb12 0.00926 0.00090 0.00755
Au1 -0.00026 0.00037 0.00108
Au2 0.00032 0.00018 -0.00049
Tl1 0.00045 0.00062 0.00043
Tl2 -0.00044 0.00096 0.00035

K3 moved by -0.01500 0.00000 0.00000; energy -159992.146801
O1 -0.00114 -0.00046 0.00341
O2 -0.00023 0.00066 -0.00017
O3 -0.00263 0.00006 0.00047
O4 -0.00072 0.00018 0.00042
O5 0.00189 0.00043 0.00179
O6 0.00108 -0.00120 -0.00126
O7 0.00064 0.00170 -0.00025
O8 -0.01190 -0.00495 -0.00769
O9 -0.00328 -0.00064 -0.00091
O10 0.00084 0.00020 -0.00001
O11 -0.00016 0.00091 -0.00024
O12 -0.00013 0.00016 -0.00033
O13 0.00027 -0.00074 0.00027
O14 -0.00072 -0.00111 0.00206
O15 -0.00031 -0.00089 0.00000
O16 -0.00264 0.00161 0.00054
O17 -0.00249 0.00013 -0.00190
O18 -0.00387 0.00092 0.00152
O19 0.00256 -0.00322 0.00333
O20 0.00040 -0.00270 -0.00105
O21 -0.00205 0.00060 -0.00046
O22 0.00117 0.00032 -0.00250
O23 -0.00012 -0.00088 -0.00125
O24 -0.00030 0.00111 0.00144
O25 -0.00066 0.00133 -0.00268
O26 0.00062 -0.00069 -0.00099
O27 0.00200 -0.00050 -0.00016
O28 0.00039 -0.00049 -0.00041
O29 0.00003 -0.00116 0.00073
O30 0.00021 0.00052 -0.00062
O31 -0.01377 0.00689 0.00840
O32 0.00206 0.00226 -0.00430
O33 0.00452 0.00114 0.00053
O34 0.00010 0.00004 0.00037
O35 0.00144 -0.00111 0.00072
O36 0.00089 0.00092 -0.00259
K1 -0.00013 -0.00610 -0.00231
K2 -0.00137 0.00040 0.00035
K3 0.04767 -0.00314 -0.00063
K4 -0.00029 -0.00017 -0.00027
K5 -0.01216 -0.00032 0.00486
K6 -0.00127 -0.00056 0.00058
K7 -0.00010 0.00053 -0.00113
K8 -0.00022 0.00630 -0.00269
Sb1 0.00115 0.00072 -0.00044
Sb2 0.00309 -0.00701 -0.00488
Sb3 -0.00158 -0.00093 0.00109
Sb4 0.00158 0.00605 0.00343
Sb5 -0.00356 0.00118 -0.00409
Sb6 0.00200 0.00656 -0.00286
Sb7 0.00717 -0.00112 0.00248
Sb8 0.00244 -0.00422 0.00259
Sb9 -0.00164 -0.00257 0.00081
Sb10 -0.00914 0.00007 0.01003
Sb11 -0.00013 0.00059 0.00066
Sb12 -0.00812 0.00018 -0.00609
Au1 -0.00043 0.00042 0.00021
Au2 0.00026 0.00026 0.00082
Tl1 -0.00020 0.00056 0.00124
Tl2 0.00102 0.00096 -0.00002

K3 moved by 0.00746 0.01302 0.00000; energy -159992.146786
O1 -0.00332 -0.00163 -0.00109
O2 -0.00122 -0.00208 0.00017
O3 0.00049 0.00012 -0.00163
O4 -0.00037 -0.00252 0.00124
O5 -0.00148 -0.00079 -0.00092
O6 0.00093 0.00015 0.00024
O7 -0.00194 -0.00492 0.00002
O8 0.01125 0.00813 0.00714
O9 0.00098 -0.00445 -0.00479
O10 0.00008 0.00037 -0.00100
O11 -0.00042 0.00010 -0.00006
O12 0.00010 0.00016 0.00027
O13 0.00132 -0.00028 -0.00007
O14 0.00089 0.00151 0.00016
O15 0.00030 -0.00227 0.00222
O16 0.00131 0.00449 0.00111
O17 0.00121 0.00155 0.00201
O18 0.00158 0.00268 0.00084
O19 0.00162 0.00244 -0.00061
O20 0.00207 -0.00185 -0.00080
O21 0.00122 0.01753 -0.00968
O22 0.00267 0.00046 -0.00061
O23 0.00039 0.00056 -0.00175
O24 -0.00021 0.00068 -0.00045
O25 -0.00062 0.00169 0.00161
O26 -0.00025 0.00033 0.00139
O27 -0.00079 0.00021 0.00002
O28 -0.00219 -0.00035 0.00021
O29 0.00034 -0.00165 0.00039
O30 -0.00142 -0.00176 -0.00085
O31 0.00101 0.00213 -0.00022
O32 -0.00450 -0.00166 0.00384
O33 -0.00244 0.00210 0.00006
O34 0.00002 -0.00019 0.00012
O35 0.00079 -0.00069 0.00052
O36 0.00001 0.00068 -0.00190
K1 0.00544 0.00973 0.00427
K2 0.00103 0.00119 0.00035
K3 -0.02238 -0.04406 -0.00009
K4 -0.00042 -0.00015 -0.00014
K5 0.00581 -0.00262 -0.00270
K6 0.00048 0.00094 0.00055
K7 -0.00015 0.00065 -0.00094
K8 -0.00523 0.00438 -0.00304
Sb1 -0.00152 0.00069 0.00041
Sb2 0.00681 0.00828 0.00676
Sb3 0.00094 0.00186 0.00121
Sb4 -0.00596 0.00023 0.00187
Sb5 0.00069 -0.00040 0.00005
Sb6 -0.00769 0.00299 -0.00453
Sb7 -0.00338 -0.00755 0.00299
Sb8 0.00356 0.00897 -0.00706
Sb9 0.00041 0.00256 -0.00335
Sb10 0.00503 -0.00634 -0.00115
Sb11 0.00133 0.00092 0.00065
Sb12 0.00563 -0.00446 0.00488
Au1 -0.00028 0.00031 0.00086
Au2 0.00027 0.00018 0.00007
Tl1 0.00023 0.00054 0.00063
Tl2 -0.00009 0.00023 0.00027

K3 moved by -0.00746 -0.01302 0.00000; energy -159992.146787
O1 -0.00101 -0.00072 0.00328
O2 0.00084 0.00121 -0.00006
O3 -0.00149 0.00001 0.00249
O4 -0.00012 0.00157 -0.00086
O5 0.00157 -0.00044 0.00197
O6 -0.00077 -0.00008 -0.00011
O7 0.00268 0.00341 -0.00053
O8 -0.01037 -0.00720 -0.00755
O9 -0.00178 0.00314 0.00297
O10 0.00054 0.00004 0.00007
O11 0.00005 0.00112 -0.00071
O12 -0.00041 0.00058 0.00011
O13 -0.00070 0.00086 0.00031
O14 -0.00116 -0.00217 0.00004
O15 -0.00026 0.00062 -0.00240
O16 -0.00086 -0.00277 0.00025
O17 -0.00117 -0.00207 -0.00262
O18 -0.00187 -0.00196 0.00104
O19 -0.00155 -0.00271 -0.00054
O20 -0.00211 0.00148 -0.00067
O21 -0.00065 -0.01718 0.00950
O22 0.00137 0.00034 -0.00304
O23 -0.00071 -0.00158 0.00049
O24 0.00034 -0.00010 0.00038
O25 0.00045 -0.00076 -0.00270
O26 -0.00064 -0.00027 0.00160
O27 0.00109 -0.00112 -0.00038
O28 -0.00082 -0.00040 -0.00044
O29 -0.00092 0.00069 0.00047
O30 0.00059 0.00117 -0.00018
O31 -0.00125 -0.00213 -0.00021
O32 0.00390 -0.00046 -0.00428
O33 0.00211 0.00009 0.00054
O34 0.00015 0.00079 0.00061
O35 0.00110 -0.00080 0.00046
O36 0.00101 0.00107 -0.00229
K1 -0.00528 -0.01007 -0.00477
K2 -0.00089 -0.00087 0.00033
K3 0.02102 0.04508 -0.00011
K4 -0.00032 -0.00023 -0.00007
K5 -0.00633 0.00256 0.00240
K6 -0.00027 -0.00170 0.00056
K7 -0.00010 0.00038 -0.00130
K8 0.00557 -0.00421 0.00216
Sb1 0.00301 -0.00260 -0.00377
Sb2 -0.00354 -0.00799 -0.00758
Sb3 -0.00001 -0.00234 0.00099
Sb4 0.00618 -0.00154 -0.00368
Sb5 -0.00109 0.00244 -0.00205
Sb6 0.00704 -0.00191 0.00461
Sb7 0.00315 0.00579 0.00220
Sb8 -0.00494 -0.00651 0.00735
Sb9 -0.00300 -0.00305 0.00176
Sb10 -0.00338 0.00553 0.00510
Sb11 -0.00003 -0.00058 0.00054
Sb12 -0.00451 0.00550 -0.00351
Au1 -0.00042 0.00048 0.00043
Au2 0.00031 0.00026 0.00026
Tl1 0.00001 0.00064 0.00104
Tl2 0.00067 0.00169 0.00008

K3 moved by 0.00337 -0.00012 0.01462; energy -159992.146745
O1 -0.00338 -0.00175 -0.00251
O2 -0.00014 -0.00053 -0.00067
O3 -0.00003 -0.00099 -0.00205
O4 -0.00033 0.00086 -0.00012
O5 -0.00181 -0.00188 -0.00021
O6 0.00153 -0.00031 0.00015
O7 0.00029 -0.00123 0.00053
O8 0.01089 0.00618 0.00884
O9 0.00035 -0.00321 -0.00038
O10 -0.00042 0.00034 -0.00220
O11 0.00007 0.00054 -0.00143
O12 -0.00002 0.00045 -0.00113
O13 0.00033 0.00074 -0.00074
O14 -0.00108 0.00013 -0.00268
O15 0.00003 0.00012 -0.00189
O16 0.00157 0.00140 0.00224
O17 0.00176 0.00222 -0.00242
O18 -0.00027 -0.00028 0.00087
O19 -0.00314 0.00166 -0.00113
O20 -0.00021 0.00067 0.00012
O21 0.00103 -0.01166 0.00899
O22 0.00185 0.00148 -0.00628
O23 0.00169 -0.00073 -0.00440
O24 -0.00110 -0.00071 -0.00417
O25 0.00167 0.00069 -0.00316
O26 0.00035 -0.00030 -0.00090
O27 -0.00063 -0.00060 -0.00131
O28 -0.00292 0.00030 -0.00026
O29 -0.00040 -0.00163 0.00036
O30 0.00041 -0.00009 -0.00086
O31 -0.00590 0.00382 0.00602
O32 0.00163 -0.00047 0.00112
O33 -0.00106 0.00105 0.00087
O34 -0.00010 -0.00064 -0.00109
O35 0.00018 -0.00034 -0.00147
O36 0.00098 0.00072 -0.00458
K1 0.00232 0.00526 -0.00282
K2 0.00037 0.00011 -0.00199
K3 -0.01063 0.00075 -0.05427
K4 -0.00024 -0.00016 0.00179
K5 -0.00245 -0.00005 -0.00415
K6 0.00045 -0.00038 -0.00176
K7 -0.00014 0.00069 0.00061
K8 0.00262 -0.00549 -0.00289
Sb1 -0.00322 0.00315 0.00264
Sb2 0.00481 0.00721 0.00466
Sb3 0.00100 -0.00023 0.00360
Sb4 -0.00360 0.00302 0.00210
Sb5 0.00649 0.00186 0.00461
Sb6 0.00312 -0.00667 0.00468
Sb7 -0.00228 -0.00163 0.02471
Sb8 -0.00528 -0.00308 0.00359
Sb9 -0.00313 -0.00385 0.00367
Sb10 -0.00447 -0.00022 0.00472
Sb11 0.00152 0.00054 0.00230
Sb12 0.00939 0.00109 0.00644
Au1 -0.00037 0.00034 0.00389
Au2 0.00020 0.00042 0.00278
Tl1 -0.00039 0.00023 0.00439
Tl2 0.00023 0.00105 0.00464

K3 moved by -0.00337 0.00012 -0.01462; energy -159992.146732
O1 -0.00094 -0.00060 0.00475
O2 -0.00025 -0.00034 0.00082
O3 -0.00098 0.00107 0.00293
O4 -0.00017 -0.00182 0.00047
O5 0.00191 0.00069 0.00123
O6 -0.00139 0.00038 -0.00002
O7 0.00045 -0.00028 -0.00101
O8 -0.00993 -0.00507 -0.00936
O9 -0.00118 0.00192 -0.00136
O10 0.00105 0.00007 0.00127
O11 -0.00045 0.00068 0.00066
O12 -0.00030 0.00029 0.00151
O13 0.00029 -0.00015 0.00099
O14 0.00078 -0.00077 0.00287
O15 0.00002 -0.00176 0.00173
O16 -0.00111 0.00018 -0.00109
O17 -0.00175 -0.00279 0.00179
O18 -0.00027 0.00108 0.00065
O19 0.00319 -0.00192 0.00000
O20 0.00017 -0.00104 -0.00158
O21 -0.00063 0.01229 -0.00962
O22 0.00219 -0.00070 0.00267
O23 -0.00203 -0.00028 0.00317
O24 0.00125 0.00130 0.00416
O25 -0.00181 0.00028 0.00210
O26 -0.00123 0.00036 0.00391
O27 0.00092 -0.00031 0.00098
O28 -0.00005 -0.00107 0.00002
O29 -0.00017 0.00068 0.00048
O30 -0.00124 -0.00052 -0.00021
O31 0.00535 -0.00366 -0.00632
O32 -0.00227 -0.00164 -0.00148
O33 0.00073 0.00113 -0.00025
O34 0.00027 0.00125 0.00182
O35 0.00172 -0.00116 0.00246
O36 0.00004 0.00103 0.00039
K1 -0.00203 -0.00539 0.00252
K2 -0.00022 0.00021 0.00269
K3 0.00985 -0.00061 0.05558
K4 -0.00050 -0.00022 -0.00201
K5 0.00182 0.00004 0.00394
K6 -0.00025 -0.00037 0.00288
K7 -0.00010 0.00035 -0.00286
K8 -0.00220 0.00569 0.00209
Sb1 0.00476 -0.00513 -0.00603
Sb2 -0.00152 -0.00690 -0.00564
Sb3 -0.00007 -0.00027 -0.00139
Sb4 0.00383 -0.00425 -0.00399
Sb5 -0.00703 0.00016 -0.00668
Sb6 -0.00381 0.00765 -0.00466
Sb7 0.00215 -0.00014 -0.02012
Sb8 0.00391 0.00554 -0.00347
Sb9 0.00057 0.00342 -0.00524
Sb10 0.00609 -0.00065 -0.00085
Sb11 -0.00024 -0.00018 -0.00109
Sb12 -0.00818 0.00001 -0.00510
Au1 -0.00033 0.00045 -0.00263
Au2 0.00038 0.00002 -0.00247
Tl1 0.00063 0.00095 -0.00274
Tl2 0.00034 0.00087 -0.00429

K4 moved by 0.01500 0.00000 0.00000; energy -159992.146912
O1 -0.00217 -0.00162 0.00079
O2 -0.00144 -0.00095 -0.00008
O3 -0.00125 0.00147 -0.00013
O4 -0.00152 -0.00108 0.00249
O5 0.00028 0.00036 0.00147
O6 -0.00130 0.00006 -0.00002
O7 -0.00002 -0.00112 -0.00061
O8 0.00007 0.00001 -0.00055
O9 -0.00106 -0.00045 -0.00082
O10 -0.00160 0.00244 0.00120
O11 0.00883 0.00386 -0.00687
O12 -0.00394 0.00030 0.00002
O13 0.00288 0.00054 0.00141
O14 0.00192 -0.00062 0.00100
O15 0.00475 -0.00014 0.00183
O16 0.00063 0.00000 -0.00047
O17 0.00010 -0.00126 -0.00032
O18 -0.00007 0.00034 0.00093
O19 0.00007 -0.00052 -0.00011
O20 0.00123 -0.00019 0.00045
O21 0.00054 0.00138 -0.00210
O22 0.00173 -0.00137 -0.00171
O23 -0.00221 -0.00287 -0.00281
O24 0.00271 -0.00031 -0.00054
O25 -0.00128 0.00155 -0.00064
O26 -0.00023 0.00086 0.00151
O27 -0.00064 -0.00082 0.00010
O28 -0.00139 0.00038 -0.00005
O29 -0.00124 0.00031 -0.00173
O30 0.00175 -0.00035 -0.00055
O31 -0.00023 0.00031 -0.00023
O32 -0.00064 -0.00090 -0.00039
O33 -0.00018 0.00099 0.00052
O34 0.00880 -0.00294 0.00680
O35 0.00061 0.00142 0.00054
O36 0.00274 0.00078 -0.00222
K1 -0.00024 -0.00006 -0.00005
K2 0.00028 0.00013 0.00011
K3 -0.00029 -0.00001 0.00058
K4 -0.03230 0.00770 -0.00417
K5 -0.00014 0.00003 -0.00012
K6 -0.00004 -0.00038 0.00075
K7 0.00437 -0.00207 -0.00182
K8 0.00046 0.00006 -0.00046
Sb1 0.00730 -0.00021 0.00388
Sb2 0.00251 0.00080 -0.00024
Sb3 0.00784 -0.00152 -0.00429
Sb4 0.00098 -0.00345 -0.00284
Sb5 -0.00206 -0.00270 -0.00215
Sb6 -0.00796 0.00074 -0.00106
Sb7 -0.00206 0.00376 0.00444
Sb8 0.00231 0.00070 0.00331
Sb9 -0.00301 0.00612 -0.00465
Sb10 0.00208 -0.00126 0.00185
Sb11 -0.00110 -0.00613 0.00440
Sb12 0.00066 0.00218 0.00000
Au1 -0.00025 0.00063 0.00084
Au2 -0.00044 0.00011 0.00022
Tl1 0.00329 0.00064 0.00067
Tl2 0.00060 -0.00566 0.00268

K4 moved by -0.01500 0.00000 0.00000; energy -159992.146923
O1 -0.00215 -0.00073 0.00141
O2 0.00105 0.00009 0.00023
O3 0.00024 -0.00134 0.00101
O4 0.00102 0.00013 -0.00212
O5 -0.00021 -0.00157 -0.00046
O6 0.00145 0.00001 0.00014
O7 0.00076 -0.00039 0.00013
O8 0.00018 0.00068 -0.00042
O9 0.00022 -0.00085 -0.00097
O10 0.00221 -0.00207 -0.00217
O11 -0.00961 -0.00293 0.00660
O12 0.00362 0.00044 0.00035
O13 -0.00220 -0.00002 -0.00128
O14 -0.00218 -0.00002 -0.00083
O15 -0.00481 -0.00154 -0.00224
O16 -0.00021 0.00181 0.00193
O17 -0.00012 0.00066 -0.00018
O18 -0.00021 0.00039 0.00102
O19 0.00000 0.00025 -0.00106
O20 -0.00128 -0.00019 -0.00192
O21 -0.00011 -0.00016 0.00122
O22 0.00231 0.00217 -0.00193
O23 0.00188 0.00182 0.00153
O24 -0.00257 0.00087 0.00047
O25 0.00110 -0.00061 -0.00042
O26 -0.00065 -0.00081 0.00146
O27 0.00095 -0.00010 -0.00044
O28 -0.00160 -0.00114 -0.00019
O29 0.00067 -0.00127 0.00259
O30 -0.00257 -0.00025 -0.00052
O31 -0.00011 -0.00027 -0.00015
O32 0.00002 -0.00118 -0.00001
O33 -0.00014 0.00120 0.00010
O34 -0.00826 0.00328 -0.00558
O35 0.00128 -0.00290 0.00045
O36 -0.00173 0.00096 -0.00197
K1 0.00052 -0.00005 -0.00032
K2 -0.00013 0.00018 0.00057
K3 -0.00014 0.00001 0.00027
K4 0.03155 -0.00739 0.00317
K5 -0.00042 -0.00004 -0.00014
K6 0.00023 -0.00037 0.00036
K7 -0.00456 0.00306 -0.00043
K8 -0.00004 0.00011 -0.00040
Sb1 -0.00577 -0.00175 -0.00717
Sb2 0.00072 -0.00057 -0.00073
Sb3 -0.00692 0.00101 0.00660
Sb4 -0.00071 0.00224 0.00102
Sb5 0.00166 0.00471 0.00013
Sb6 0.00727 0.00035 0.00122
Sb7 0.00181 -0.00552 0.00063
Sb8 -0.00365 0.00179 -0.00317
Sb9 0.00043 -0.00659 0.00311
Sb10 -0.00046 0.00037 0.00210
Sb11 0.00238 0.00648 -0.00318
Sb12 0.00041 -0.00114 0.00135
Au1 -0.00045 0.00015 0.00044
Au2 0.00101 0.00037 0.00012
Tl1 -0.00304 0.00056 0.00098
Tl2 0.00003 0.00761 -0.00235

K4 moved by 0.00746 0.01302 0.00000; energy -159992.146934
O1 -0.00233 -0.00198 0.00083
O2 -0.00095 -0.00089 -0.00030
O3 -0.00055 -0.00089 0.00129
O4 -0.00143 -0.00093 0.00234
O5 0.00085 0.00092 0.00051
O6 -0.00065 0.00058 0.00010
O7 0.00009 -0.00104 -0.00052
O8 0.00006 -0.00033 -0.00025
O9 -0.00043 -0.00083 -0.00059
O10 0.00121 0.00204 -0.00060
O11 0.00721 0.00576 -0.00665
O12 -0.00208 0.00090 0.00070
O13 0.00142 0.00235 0.00023
O14 0.00098 0.00027 0.00193
O15 0.00287 0.00119 0.00174
O16 -0.00019 0.00138 -0.00044
O17 -0.00067 -0.00161 -0.00021
O18 -0.00011 -0.00087 -0.00097
O19 -0.00040 0.00037 0.00065
O20 0.00053 -0.00013 -0.00081
O21 0.00067 0.00156 -0.00163
O22 0.00057 -0.00220 -0.00170
O23 -0.00341 -0.00085 -0.00300
O24 0.00157 0.00615 0.00433
O25 -0.00022 0.00137 -0.00006
O26 -0.00013 -0.00056 0.00025
O27 -0.00129 -0.00105 0.00006
O28 -0.00077 -0.00067 -0.00009
O29 -0.00029 -0.00028 0.00015
O30 0.00072 -0.00048 0.00071
O31 0.00013 -0.00009 -0.00073
O32 -0.00044 -0.00091 -0.00008
O33 -0.00044 0.00080 0.00044
O34 0.00122 0.00241 0.00025
O35 0.00235 -0.00172 0.00032
O36 0.00162 -0.00106 -0.00052
K1 -0.00004 -0.00039 -0.00014
K2 0.00018 0.00003 0.00020
K3 -0.00027 0.00005 0.00053
K4 -0.00934 -0.02855 0.00206
K5 -0.00018 0.00018 -0.00021
K6 0.00004 -0.00031 0.00057
K7 0.00045 -0.00023 -0.00112
K8 0.00030 0.00023 -0.00042
Sb1 0.00377 -0.00434 0.00028
Sb2 0.00232 0.00131 -0.00041
Sb3 0.00456 -0.00465 -0.00257
Sb4 -0.00161 -0.00111 -0.00034
Sb5 -0.00546 0.00233 0.00198
Sb6 -0.00429 -0.00476 -0.00137
Sb7 0.00325 0.00523 0.00766
Sb8 0.00127 0.00004 0.00209
Sb9 0.00194 0.00607 -0.00647
Sb10 0.00175 0.00091 0.00243
Sb11 -0.00440 0.00003 -0.00128
Sb12 0.00253 0.00303 -0.00125
Au1 -0.00025 0.00057 0.00076
Au2 -0.00021 0.00629 0.00221
Tl1 0.00203 0.00135 0.00013
Tl2 -0.00564 0.00801 -0.00301

K4 moved by -0.00746 -0.01302 0.00000; energy -159992.146943
O1 -0.00198 -0.00037 0.00138
O2 0.00056 0.00001 0.00044
O3 -0.00046 0.00100 -0.00042
O4 0.00094 -0.00002 -0.00196
O5 -0.00077 -0.00213 0.00050
O6 0.00080 -0.00050 0.00003
O7 0.00065 -0.00047 0.00004
O8 0.00019 0.00101 -0.00071
O9 -0.00040 -0.00047 -0.00119
O10 -0.00060 -0.00162 -0.00033
O11 -0.00800 -0.00468 0.00631
O12 0.00177 -0.00015 -0.00032
O13 -0.00080 -0.00178 -0.00002
O14 -0.00122 -0.00083 -0.00181
O15 -0.00289 -0.00282 -0.00204
O16 0.00060 0.00045 0.00190
O17 0.00063 0.00101 -0.00030
O18 -0.00016 0.00159 0.00291
O19 0.00046 -0.00063 -0.00181
O20 -0.00058 -0.00026 -0.00067
O21 -0.00024 -0.00033 0.00075
O22 0.00347 0.00298 -0.00196
O23 0.00305 -0.00014 0.00172
O24 -0.00148 -0.00522 -0.00405
O25 0.00004 -0.00041 -0.00100
O26 -0.00076 0.00060 0.00272
O27 0.00158 0.00014 -0.00040
O28 -0.00222 -0.00009 -0.00014
O29 -0.00027 -0.00069 0.00072
O30 -0.00156 -0.00013 -0.00178
O31 -0.00048 0.00013 0.00036
O32 -0.00018 -0.00117 -0.00032
O33 0.00012 0.00139 0.00018
O34 -0.00111 -0.00177 0.00043
O35 -0.00045 0.00021 0.00067
O36 -0.00062 0.00282 -0.00367
K1 0.00033 0.00028 -0.00023
K2 -0.00003 0.00028 0.00048
K3 -0.00016 -0.00004 0.00031
K4 0.00931 0.02799 -0.00291
K5 -0.00038 -0.00018 -0.00005
K6 0.00015 -0.00044 0.00054
K7 -0.00073 0.00128 -0.00112
K8 0.00011 -0.00005 -0.00045
Sb1 -0.00228 0.00233 -0.00366
Sb2 0.00088 -0.00106 -0.00056
Sb3 -0.00362 0.00415 0.00480
Sb4 0.00188 -0.00006 -0.00147
Sb5 0.00497 -0.00032 -0.00398
Sb6 0.00363 0.00580 0.00154
Sb7 -0.00344 -0.00698 -0.00251
Sb8 -0.00261 0.00244 -0.00191
Sb9 -0.00455 -0.00653 0.00501
Sb10 -0.00013 -0.00181 0.00152
Sb11 0.00572 0.00039 0.00248
Sb12 -0.00144 -0.00200 0.00257
Au1 -0.00045 0.00021 0.00053
Au2 0.00083 -0.00611 -0.00194
Tl1 -0.00177 -0.00018 0.00153
Tl2 0.00611 -0.00603 0.00330

K4 moved by 0.00337 -0.00012 0.01462; energy -159992.146752
O1 -0.00188 -0.00060 0.00229
O2 -0.00167 -0.00121 0.00008
O3 0.00034 -0.00061 0.00053
O4 0.00058 -0.00003 -0.00178
O5 0.00109 -0.00100 -0.00085
O6 -0.00030 -0.00012 -0.00095
O7 -0.00042 -0.00150 -0.00185
O8 0.00017 0.00102 -0.00148
O9 0.00017 -0.00097 -0.00231
O10 0.00208 -0.00066 0.00070
O11 -0.00462 -0.00161 0.00569
O12 -0.00105 -0.00023 0.00107
O13 0.00180 -0.00178 -0.00042
O14 0.00135 0.00340 -0.00094
O15 0.00223 0.00078 0.00406
O16 -0.00051 -0.00010 -0.00126
O17 0.00003 -0.00052 -0.00061
O18 -0.00026 -0.00080 -0.00129
O19 0.00129 0.00044 -0.00311
O20 0.00020 -0.00169 -0.00386
O21 -0.00074 0.00202 -0.00463
O22 0.00206 0.00012 0.00013
O23 -0.00326 -0.00241 -0.00075
O24 0.00082 0.00372 0.00554
O25 -0.00167 0.00242 0.00007
O26 -0.00091 -0.00109 0.00251
O27 0.00160 -0.00007 0.00023
O28 -0.00136 -0.00025 -0.00075
O29 -0.00148 0.00043 -0.00260
O30 0.00004 0.00124 -0.00201
O31 -0.00015 -0.00032 -0.00098
O32 -0.00084 -0.00087 -0.00127
O33 -0.00005 0.00135 -0.00046
O34 0.00842 -0.00353 0.00970
O35 0.00077 0.00046 0.00176
O36 0.00092 0.00376 -0.00008
K1 0.00016 -0.00007 0.00248
K2 -0.00013 0.00011 0.00221
K3 -0.00007 -0.00014 0.00232
K4 -0.01125 0.00675 -0.05253
K5 -0.00030 -0.00004 0.00158
K6 0.00016 -0.00020 0.00253
K7 0.00040 -0.00001 -0.00430
K8 0.00022 0.00016 0.00137
Sb1 0.00819 0.00059 0.00399
Sb2 0.00143 0.00110 0.00005
Sb3 -0.00393 0.00114 0.00383
Sb4 -0.00144 0.00486 0.00218
Sb5 -0.00427 0.00436 0.00168
Sb6 -0.00387 -0.00144 0.02065
Sb7 0.00323 0.00550 0.00649
Sb8 0.00670 -0.00062 0.00541
Sb9 -0.00396 -0.00601 0.00186
Sb10 0.00135 -0.00082 0.00341
Sb11 0.00218 -0.00821 0.00532
Sb12 -0.00302 -0.00326 0.00331
Au1 -0.00032 0.00053 -0.00220
Au2 0.00017 0.00046 -0.00428
Tl1 0.00099 0.00125 -0.00358
Tl2 0.00255 -0.00512 -0.00391

K4 moved by -0.00337 0.00012 -0.01462; energy -159992.146757
O1 -0.00244 -0.00175 -0.00011
O2 0.00130 0.00035 0.00005
O3 -0.00135 0.00074 0.00033
O4 -0.00108 -0.00092 0.00217
O5 -0.00099 -0.00021 0.00188
O6 0.00044 0.00020 0.00109
O7 0.00117 0.00000 0.00137
O8 0.00008 -0.00035 0.00051
O9 -0.00102 -0.00033 0.00053
O10 -0.00146 0.00108 -0.00161
O11 0.00400 0.00271 -0.00631
O12 0.00072 0.00097 -0.00068
O13 -0.00113 0.00232 0.00051
O14 -0.00163 -0.00402 0.00103
O15 -0.00262 -0.00254 -0.00493
O16 0.00090 0.00189 0.00274
O17 -0.00006 -0.00009 0.00011
O18 -0.00002 0.00153 0.00325
O19 -0.00124 -0.00071 0.00195
O20 -0.00026 0.00132 0.00241
O21 0.00119 -0.00081 0.00379
O22 0.00198 0.00066 -0.00377
O23 0.00291 0.00137 -0.00048
O24 -0.00072 -0.00279 -0.00535
O25 0.00151 -0.00150 -0.00114
O26 0.00004 0.00115 0.00044
O27 -0.00131 -0.00084 -0.00058
O28 -0.00163 -0.00051 0.00052
O29 0.00091 -0.00138 0.00347
O30 -0.00085 -0.00182 0.00095
O31 -0.00019 0.00036 0.00060
O32 0.00022 -0.00122 0.00086
O33 -0.00028 0.00084 0.00107
O34 -0.00757 0.00376 -0.00838
O35 0.00112 -0.00195 -0.00078
O36 0.00011 -0.00200 -0.00409
K1 0.00012 -0.00004 -0.00284
K2 0.00028 0.00021 -0.00153
K3 -0.00036 0.00015 -0.00148
K4 0.01036 -0.00692 0.05256
K5 -0.00026 0.00003 -0.00185
K6 0.00003 -0.00055 -0.00143
K7 -0.00066 0.00106 0.00206
K8 0.00019 0.00002 -0.00224
Sb1 -0.00657 -0.00255 -0.00734
Sb2 0.00178 -0.00086 -0.00100
Sb3 0.00486 -0.00166 -0.00165
Sb4 0.00174 -0.00613 -0.00400
Sb5 0.00379 -0.00233 -0.00371
Sb6 0.00329 0.00256 -0.02102
Sb7 -0.00341 -0.00718 -0.00144
Sb8 -0.00815 0.00311 -0.00529
Sb9 0.00132 0.00555 -0.00344
Sb10 0.00025 -0.00007 0.00055
Sb11 -0.00084 0.00849 -0.00409
Sb12 0.00414 0.00434 -0.00197
Au1 -0.00038 0.00026 0.00350
Au2 0.00041 0.00001 0.00462
Tl1 -0.00075 -0.00007 0.00525
Tl2 -0.00196 0.00704 0.00433

K5 moved by 0.01500 0.00000 0.00000; energy -159992.146767
O1 -0.00122 -0.00125 0.00183
O2 -0.00021 -0.00013 -0.00005
O3 -0.00098 0.00012 0.00072
O4 -0.00058 0.00205 0.00021
O5 -0.00240 0.00252 0.00419
O6 0.00233 -0.00091 -0.00055
O7 0.00092 -0.00011 -0.00047
O8 0.00337 0.00000 -0.00015
O9 -0.00109 0.00033 -0.00080
O10 0.00075 0.00120 0.00148
O11 -0.00014 0.00165 -0.00015
O12 0.00013 0.00040 0.00025
O13 0.00027 0.00010 0.00008
O14 -0.00010 -0.00062 0.00061
O15 0.00000 -0.00106 0.00036
O16 -0.00226 -0.00241 -0.00332
O17 0.01240 -0.00614 0.00812
O18 -0.00481 0.00047 0.00062
O19 0.00282 0.00015 -0.00015
O20 -0.00039 -0.00083 -0.00114
O21 -0.00061 -0.00063 0.00088
O22 0.00103 0.00113 -0.00411
O23 0.00056 -0.00159 -0.00266
O24 -0.00176 0.00030 -0.00005
O25 -0.00056 0.00050 -0.00097
O26 -0.00087 -0.00030 0.00118
O27 0.00046 0.00033 -0.00174
O28 0.01369 0.00683 -0.00974
O29 -0.00067 -0.00305 0.00076
O30 0.00289 -0.00050 -0.00043
O31 -0.00206 -0.00011 0.00005
O32 -0.00214 -0.00007 -0.00132
O33 0.00402 0.00167 0.00012
O34 0.00018 -0.00085 0.00024
O35 -0.00048 -0.00152 0.00277
O36 0.00210 0.00086 -0.00204
K1 0.00140 0.00026 -0.00017
K2 0.00070 -0.00615 0.00268
K3 0.01167 0.00010 -0.00446
K4 -0.00023 -0.00016 -0.00016
K5 -0.05166 -0.00125 0.00078
K6 0.00108 0.00639 0.00313
K7 -0.00008 0.00058 -0.00122
K8 0.00162 -0.00025 -0.00041
Sb1 -0.00216 0.00547 0.00122
Sb2 0.00188 -0.00239 -0.00228
Sb3 -0.00196 -0.00580 -0.00135
Sb4 0.00110 -0.00035 -0.00084
Sb5 0.00944 0.00098 -0.00812
Sb6 -0.00091 0.00204 -0.00092
Sb7 0.00846 -0.00116 0.00958
Sb8 0.00125 0.00065 0.00012
Sb9 -0.00294 -0.00719 0.00338
Sb10 0.00450 -0.00044 0.00513
Sb11 -0.00068 0.00739 -0.00390
Sb12 -0.00707 0.00055 0.00105
Au1 -0.00039 0.00041 0.00106
Au2 0.00033 0.00022 0.00026
Tl1 -0.00049 0.00060 0.00110
Tl2 0.00055 0.00095 -0.00030

K5 moved by -0.01500 0.00000 0.00000; energy -159992.146775
O1 -0.00309 -0.00109 0.00038
O2 -0.00017 -0.00074 0.00018
O3 -0.00005 0.00000 0.00016
O4 0.00010 -0.00301 0.00016
O5 0.00249 -0.00368 -0.00312
O6 -0.00219 0.00111 0.00075
O7 -0.00017 -0.00138 -0.00002
O8 -0.00316 0.00074 -0.00072
O9 0.00024 -0.00164 -0.00099
O10 -0.00011 -0.00079 -0.00240
O11 -0.00023 -0.00042 -0.00062
O12 -0.00045 0.00032 0.00010
O13 0.00035 0.00047 0.00017
O14 -0.00018 -0.00004 -0.00038
O15 0.00004 -0.00059 -0.00057
O16 0.00264 0.00425 0.00483
O17 -0.01296 0.00596 -0.00924
O18 0.00453 0.00025 0.00134
O19 -0.00278 -0.00044 -0.00096
O20 0.00034 0.00044 -0.00033
O21 0.00102 0.00186 -0.00177
O22 0.00301 -0.00035 0.00046
O23 -0.00091 0.00057 0.00143
O24 0.00190 0.00029 0.00002
O25 0.00039 0.00045 -0.00011
O26 0.00000 0.00036 0.00178
O27 -0.00015 -0.00124 0.00140
O28 -0.01602 -0.00708 0.00884
O29 0.00008 0.00209 0.00009
O30 -0.00370 -0.00010 -0.00064
O31 0.00174 0.00015 -0.00045
O32 0.00152 -0.00200 0.00090
O33 -0.00419 0.00056 0.00069
O34 -0.00001 0.00146 0.00049
O35 0.00239 0.00002 -0.00180
O36 -0.00108 0.00089 -0.00214
K1 -0.00112 -0.00039 -0.00020
K2 -0.00060 0.00642 -0.00198
K3 -0.01241 -0.00010 0.00546
K4 -0.00051 -0.00022 -0.00006
K5 0.05129 -0.00005 -0.00008
K6 -0.00092 -0.00707 -0.00199
K7 -0.00016 0.00046 -0.00102
K8 -0.00121 0.00045 -0.00045
Sb1 0.00378 -0.00741 -0.00458
Sb2 0.00136 0.00260 0.00132
Sb3 0.00280 0.00530 0.00357
Sb4 -0.00083 -0.00086 -0.00096
Sb5 -0.00986 0.00103 0.00597
Sb6 0.00030 -0.00093 0.00096
Sb7 -0.00868 -0.00059 -0.00463
Sb8 -0.00263 0.00183 0.00007
Sb9 0.00036 0.00674 -0.00495
Sb10 -0.00292 -0.00045 -0.00113
Sb11 0.00196 -0.00701 0.00508
Sb12 0.00816 0.00047 0.00018
Au1 -0.00031 0.00038 0.00022
Au2 0.00025 0.00021 0.00007
Tl1 0.00073 0.00058 0.00056
Tl2 0.00003 0.00096 0.00063

K5 moved by 0.00746 0.01302 0.00000; energy -159992.146754
O1 -0.00192 -0.00118 0.00059
O2 0.00005 -0.00064 -0.00044
O3 -0.00037 -0.00007 0.00041
O4 0.00170 -0.00211 -0.00010
O5 0.00159 0.00192 0.00044
O6 0.00061 0.01734 0.00924
O7 0.00095 -0.00226 -0.00172
O8 0.00123 0.00288 -0.00076
O9 -0.00001 -0.00125 -0.00061
O10 0.00134 0.00209 -0.00050
O11 0.00083 0.00005 -0.00026
O12 -0.00005 -0.00110 -0.00230
O13 0.00036 -0.00041 0.00029
O14 -0.00076 0.00048 0.00173
O15 -0.00025 -0.00125 0.00028
O16 -0.00399 0.00023 -0.00335
O17 0.00111 0.00186 -0.00043
O18 -0.00244 0.00142 0.00089
O19 0.00129 0.00283 0.00081
O20 -0.00093 -0.00194 -0.00115
O21 -0.00151 -0.00057 0.00073
O22 0.00213 0.00067 -0.00196
O23 -0.00060 0.00034 -0.00275
O24 -0.00090 0.00093 -0.00026
O25 -0.00025 0.00065 -0.00051
O26 -0.00074 -0.00016 0.00146
O27 0.00072 0.00068 -0.00130
O28 0.01211 0.00853 -0.00932
O29 -0.00271 -0.00474 0.00077
O30 0.00114 -0.00400 0.00351
O31 -0.00139 -0.00004 -0.00018
O32 -0.00064 -0.00030 0.00001
O33 0.00209 0.00391 0.00023
O34 -0.00083 -0.00141 0.00040
O35 -0.00054 -0.00131 0.00276
O36 0.00126 0.00097 -0.00004
K1 0.00058 0.00142 -0.00023
K2 -0.00500 0.00374 -0.00197
K3 0.00604 -0.00266 -0.00216
K4 -0.00027 -0.00001 -0.00017
K5 -0.02707 -0.04639 -0.00150
K6 0.00674 0.01026 0.00554
K7 -0.00006 0.00072 -0.00105
K8 0.00108 0.00110 -0.00045
Sb1 0.00547 0.00833 0.00633
Sb2 -0.00005 0.00046 0.00076
Sb3 -0.00652 0.00200 0.00570
Sb4 0.00044 0.00043 -0.00090
Sb5 0.00540 -0.00429 -0.00539
Sb6 0.00128 0.00366 -0.00291
Sb7 0.00350 -0.00640 0.00550
Sb8 0.00087 0.00282 0.00013
Sb9 -0.00750 0.00053 -0.00373
Sb10 0.00318 -0.00180 0.00388
Sb11 0.00521 0.00768 -0.00630
Sb12 -0.00332 -0.00612 0.00034
Au1 -0.00030 0.00032 0.00086
Au2 0.00033 0.00016 -0.00040
Tl1 -0.00019 0.00031 0.00163
Tl2 0.00047 0.00068 -0.00012

K5 moved by -0.00746 -0.01302 0.00000; energy -159992.146759
O1 -0.00239 -0.00116 0.00163
O2 -0.00043 -0.00023 0.00057
O3 -0.00066 0.00019 0.00048
O4 -0.00220 0.00118 0.00046
O5 -0.00150 -0.00314 0.00057
O6 -0.00028 -0.01812 -0.00976
O7 -0.00019 0.00076 0.00122
O8 -0.00099 -0.00217 -0.00014
O9 -0.00084 -0.00004 -0.00118
O10 -0.00073 -0.00169 -0.00043
O11 -0.00120 0.00117 -0.00051
O12 -0.00027 0.00184 0.00267
O13 0.00025 0.00099 -0.00006
O14 0.00048 -0.00115 -0.00152
O15 0.00029 -0.00040 -0.00049
O16 0.00442 0.00153 0.00487
O17 -0.00106 -0.00252 -0.00002
O18 0.00215 -0.00071 0.00105
O19 -0.00127 -0.00323 -0.00181
O20 0.00086 0.00156 -0.00034
O21 0.00195 0.00178 -0.00162
O22 0.00191 0.00012 -0.00170
O23 0.00026 -0.00139 0.00152
O24 0.00104 -0.00034 0.00022
O25 0.00008 0.00030 -0.00056
O26 -0.00014 0.00021 0.00150
O27 -0.00041 -0.00160 0.00096
O28 -0.01435 -0.00900 0.00844
O29 0.00214 0.00379 0.00011
O30 -0.00192 0.00340 -0.00454
O31 0.00106 0.00009 -0.00021
O32 0.00002 -0.00180 -0.00041
O33 -0.00232 -0.00171 0.00049
O34 0.00100 0.00202 0.00035
O35 0.00244 -0.00018 -0.00179
O36 -0.00023 0.00079 -0.00414
K1 -0.00031 -0.00152 -0.00014
K2 0.00521 -0.00342 0.00267
K3 -0.00648 0.00274 0.00302
K4 -0.00047 -0.00037 -0.00004
K5 0.02515 0.04687 0.00228
K6 -0.00638 -0.01074 -0.00428
K7 -0.00018 0.00032 -0.00120
K8 -0.00065 -0.00094 -0.00041
Sb1 -0.00398 -0.01033 -0.00984
Sb2 0.00327 -0.00029 -0.00173
Sb3 0.00749 -0.00251 -0.00350
Sb4 -0.00014 -0.00168 -0.00090
Sb5 -0.00586 0.00628 0.00336
Sb6 -0.00192 -0.00255 0.00300
Sb7 -0.00364 0.00473 -0.00044
Sb8 -0.00226 -0.00032 0.00006
Sb9 0.00486 -0.00106 0.00218
Sb10 -0.00160 0.00091 0.00007
Sb11 -0.00389 -0.00731 0.00739
Sb12 0.00440 0.00721 0.00088
Au1 -0.00040 0.00047 0.00042
Au2 0.00025 0.00028 0.00072
Tl1 0.00043 0.00088 0.00003
Tl2 0.00012 0.00123 0.00045

K5 moved by 0.00337 -0.00012 0.01462; energy -159992.146710
O1 -0.00246 -0.00217 -0.00343
O2 0.00003 -0.00058 -0.00108
O3 0.00022 0.00029 -0.00133
O4 -0.00048 0.00025 0.00090
O5 0.00166 -0.00126 0.00168
O6 0.00016 0.01121 0.00873
O7 0.00028 -0.00232 -0.00060
O8 0.00062 -0.00094 -0.00017
O9 0.00044 -0.00091 -0.00097
O10 0.00140 -0.00038 -0.00268
O11 -0.00008 0.00055 -0.00110
O12 -0.00010 -0.00031 -0.00194
O13 0.00015 0.00131 -0.00132
O14 0.00150 -0.00055 -0.00347
O15 0.00020 -0.00071 -0.00106
O16 -0.00291 -0.00105 0.00028
O17 0.01141 -0.00680 0.01020
O18 -0.00111 0.00039 0.00155
O19 0.00171 0.00087 -0.00100
O20 -0.00015 0.00095 -0.00083
O21 0.00166 0.00090 -0.00037
O22 0.00088 0.00112 -0.00572
O23 -0.00093 -0.00162 -0.00356
O24 -0.00052 0.00043 -0.00118
O25 -0.00041 0.00008 -0.00241
O26 -0.00072 -0.00058 -0.00124
O27 -0.00139 0.00057 -0.00444
O28 -0.00775 -0.00399 0.00660
O29 -0.00038 -0.00119 0.00136
O30 0.00039 0.00246 -0.00073
O31 -0.00157 -0.00070 -0.00057
O32 -0.00202 0.00009 -0.00083
O33 0.00040 0.00199 0.00112
O34 0.00006 -0.00019 -0.00051
O35 0.00158 -0.00064 -0.00129
O36 0.00094 0.00154 -0.00538
K1 0.00042 0.00004 -0.00253
K2 0.00246 -0.00511 -0.00231
K3 -0.00241 0.00001 -0.00363
K4 -0.00033 -0.00028 0.00160
K5 -0.01121 -0.00213 -0.05841
K6 0.00287 0.00518 -0.00208
K7 -0.00013 0.00068 0.00057
K8 0.00050 0.00002 -0.00275
Sb1 0.00384 0.00682 0.00302
Sb2 -0.00008 0.00435 0.00400
Sb3 -0.00356 0.00382 0.00440
Sb4 -0.00005 -0.00130 0.00079
Sb5 -0.00498 0.00149 0.00175
Sb6 -0.00395 -0.00346 0.00417
Sb7 0.00880 -0.00115 0.00869
Sb8 -0.00054 0.00165 0.00259
Sb9 0.00132 -0.00705 0.00527
Sb10 0.00775 -0.00093 0.00775
Sb11 -0.00226 -0.00365 0.00411
Sb12 -0.00092 0.00075 0.02389
Au1 -0.00031 0.00028 0.00397
Au2 0.00010 0.00054 0.00336
Tl1 0.00006 0.00023 0.00531
Tl2 -0.00008 0.00108 0.00321

K5 moved by -0.00337 0.00012 -0.01462; energy -159992.146718
O1 -0.00185 -0.00019 0.00559
O2 -0.00041 -0.00028 0.00121
O3 -0.00123 -0.00017 0.00221
O4 -0.00001 -0.00121 -0.00055
O5 -0.00156 0.00004 -0.00070
O6 0.00005 -0.01165 -0.00878
O7 0.00047 0.00081 0.00012
O8 -0.00047 0.00171 -0.00057
O9 -0.00127 -0.00040 -0.00080
O10 -0.00081 0.00080 0.00174
O11 -0.00029 0.00067 0.00031
O12 -0.00022 0.00105 0.00228
O13 0.00046 -0.00072 0.00156
O14 -0.00176 -0.00011 0.00366
O15 -0.00015 -0.00093 0.00086
O16 0.00331 0.00287 0.00116
O17 -0.01224 0.00670 -0.01126
O18 0.00085 0.00032 0.00038
O19 -0.00167 -0.00128 0.00007
O20 0.00011 -0.00132 -0.00063
O21 -0.00122 0.00032 -0.00049
O22 0.00316 -0.00034 0.00204
O23 0.00062 0.00063 0.00232
O24 0.00067 0.00016 0.00112
O25 0.00023 0.00087 0.00133
O26 -0.00016 0.00063 0.00420
O27 0.00167 -0.00148 0.00406
O28 0.00499 0.00334 -0.00690
O29 -0.00020 0.00025 -0.00052
O30 -0.00123 -0.00306 -0.00037
O31 0.00122 0.00074 0.00020
O32 0.00138 -0.00216 0.00043
O33 -0.00041 0.00029 -0.00008
O34 0.00011 0.00080 0.00123
O35 0.00033 -0.00085 0.00223
O36 0.00007 0.00019 0.00118
K1 -0.00014 -0.00015 0.00215
K2 -0.00232 0.00541 0.00291
K3 0.00205 -0.00001 0.00442
K4 -0.00041 -0.00010 -0.00180
K5 0.01105 0.00199 0.05771
K6 -0.00268 -0.00592 0.00312
K7 -0.00011 0.00035 -0.00280
K8 -0.00008 0.00016 0.00187
Sb1 -0.00230 -0.00886 -0.00634
Sb2 0.00328 -0.00408 -0.00494
Sb3 0.00449 -0.00434 -0.00212
Sb4 0.00033 0.00007 -0.00261
Sb5 0.00450 0.00055 -0.00369
Sb6 0.00326 0.00450 -0.00409
Sb7 -0.00910 -0.00058 -0.00363
Sb8 -0.00083 0.00084 -0.00240
Sb9 -0.00397 0.00666 -0.00680
Sb10 -0.00607 0.00004 -0.00375
Sb11 0.00360 0.00399 -0.00284
Sb12 0.00198 0.00029 -0.02204
Au1 -0.00039 0.00051 -0.00267
Au2 0.00048 -0.00011 -0.00302
Tl1 0.00019 0.00095 -0.00364
Tl2 0.00066 0.00084 -0.00286

K6 moved by 0.01500 0.00000 0.00000; energy -159992.146747
O1 -0.00173 -0.00188 0.00308
O2 -0.00156 0.00040 0.00217
O3 -0.00232 0.00010 0.00037
O4 -0.00214 -0.00043 0.00054
O5 -0.00031 0.00007 0.00017
O6 -0.00059 -0.00110 0.00008
O7 0.01508 -0.00798 -0.00990
O8 -0.00220 -0.00280 0.00325
O9 -0.00520 -0.00071 -0.00127
O10 0.00027 0.00041 -0.00047
O11 -0.00069 0.00099 -0.00050
O12 -0.00063 0.00021 0.00043
O13 -0.00083 -0.00054 -0.00204
O14 -0.00014 -0.00137 0.00035
O15 0.00210 -0.00082 -0.00006
O16 0.00072 0.00022 0.00053
O17 -0.00169 -0.00118 -0.00122
O18 -0.00109 0.00158 0.00240
O19 -0.00033 -0.00266 -0.00053
O20 0.01598 0.00806 0.01011
O21 0.00321 0.00072 -0.00037
O22 0.00172 0.00034 -0.00186
O23 -0.00016 -0.00088 -0.00070
O24 0.00003 0.00059 0.00049
O25 -0.00001 0.00158 -0.00070
O26 0.00019 0.00077 -0.00079
O27 0.00035 -0.00053 0.00000
O28 0.00134 -0.00076 -0.00001
O29 0.00365 0.00065 -0.00061
O30 0.00270 -0.00068 -0.00196
O31 -0.00241 0.00340 -0.00423
O32 -0.00068 0.00135 0.00006
O33 0.00192 0.00137 0.00014
O34 0.00123 0.00028 0.00151
O35 0.00105 -0.00032 0.00098
O36 0.00097 0.00026 -0.00389
K1 0.00104 -0.00689 0.00241
K2 0.00142 0.00051 0.00038
K3 0.00115 -0.00035 0.00046
K4 -0.00051 -0.00017 0.00000
K5 0.00075 0.00695 0.00254
K6 -0.05488 -0.00276 0.00186
K7 0.00014 0.00050 -0.00128
K8 0.01261 0.00033 -0.00524
Sb1 0.00112 0.00190 -0.00379
Sb2 0.01124 0.00004 -0.00768
Sb3 0.00147 -0.00054 0.00105
Sb4 0.00872 -0.00065 0.00638
Sb5 -0.00081 -0.00064 -0.00209
Sb6 -0.00214 0.00791 0.00444
Sb7 0.00189 -0.00019 0.00229
Sb8 -0.00229 -0.00578 -0.00432
Sb9 0.00158 -0.00038 0.00194
Sb10 -0.00209 -0.00630 0.00478
Sb11 -0.00677 -0.00009 0.00018
Sb12 -0.00171 0.00575 -0.00183
Au1 -0.00045 0.00034 0.00002
Au2 0.00012 0.00029 0.00114
Tl1 0.00008 0.00059 0.00075
Tl2 0.00051 0.00094 0.00005

K6 moved by -0.01500 0.00000 0.00000; energy -159992.146746
O1 -0.00261 -0.00046 -0.00090
O2 0.00117 -0.00128 -0.00202
O3 0.00131 0.00002 0.00049
O4 0.00164 -0.00054 -0.00016
O5 0.00040 -0.00130 0.00085
O6 0.00075 0.00117 0.00006
O7 -0.01495 0.00699 0.01010
O8 0.00244 0.00353 -0.00426
O9 0.00436 -0.00059 -0.00054
O10 0.00035 -0.00001 -0.00047
O11 0.00031 0.00023 -0.00027
O12 0.00032 0.00053 -0.00005
O13 0.00146 0.00112 0.00230
O14 -0.00013 0.00071 -0.00015
O15 -0.00206 -0.00083 -0.00014
O16 -0.00032 0.00160 0.00095
O17 0.00166 0.00058 0.00074
O18 0.00082 -0.00085 -0.00044
O19 0.00037 0.00238 -0.00063
O20 -0.01538 -0.00790 -0.01087
O21 -0.00278 0.00050 -0.00049
O22 0.00232 0.00044 -0.00178
O23 -0.00018 -0.00013 -0.00055
O24 0.00011 0.00000 -0.00052
O25 -0.00016 -0.00062 -0.00038
O26 -0.00105 -0.00071 0.00374
O27 -0.00005 -0.00039 -0.00033
O28 -0.00431 -0.00002 -0.00027
O29 -0.00417 -0.00152 0.00133
O30 -0.00364 0.00010 0.00075
O31 0.00210 -0.00331 0.00382
O32 0.00006 -0.00345 -0.00046
O33 -0.00225 0.00096 0.00039
O34 -0.00106 0.00033 -0.00078
O35 0.00087 -0.00117 -0.00002
O36 0.00004 0.00149 -0.00031
K1 -0.00073 0.00684 -0.00281
K2 -0.00127 -0.00017 0.00030
K3 -0.00158 0.00034 0.00038
K4 -0.00024 -0.00021 -0.00021
K5 -0.00125 -0.00702 -0.00282
K6 0.05473 0.00058 -0.00184
K7 -0.00038 0.00053 -0.00096
K8 -0.01188 -0.00015 0.00423
Sb1 0.00038 -0.00387 0.00042
Sb2 -0.00806 0.00022 0.00686
Sb3 -0.00053 0.00007 0.00115
Sb4 -0.00842 -0.00056 -0.00808
Sb5 0.00027 0.00268 0.00009
Sb6 0.00147 -0.00681 -0.00436
Sb7 -0.00208 -0.00159 0.00276
Sb8 0.00092 0.00831 0.00452
Sb9 -0.00413 -0.00007 -0.00353
Sb10 0.00361 0.00540 -0.00082
Sb11 0.00806 0.00041 0.00115
Sb12 0.00291 -0.00471 0.00318
Au1 -0.00025 0.00045 0.00127
Au2 0.00046 0.00015 -0.00080
Tl1 0.00016 0.00059 0.00092
Tl2 0.00007 0.00098 0.00030

K6 moved by 0.00746 0.01302 0.00000; energy -159992.146724
O1 -0.00255 -0.00046 0.00299
O2 -0.00007 -0.00024 0.00003
O3 -0.00142 0.00072 0.00060
O4 -0.00100 -0.00042 0.00057
O5 0.00059 -0.00176 0.00053
O6 -0.00101 -0.00174 -0.00020
O7 0.00129 0.00132 -0.00008
O8 -0.00377 -0.00002 0.00325
O9 -0.00286 0.00028 -0.00122
O10 0.00025 -0.00029 -0.00063
O11 -0.00036 0.00072 -0.00037
O12 -0.00080 0.00002 0.00045
O13 -0.00107 -0.00033 -0.00213
O14 -0.00106 -0.00196 0.00011
O15 0.00104 -0.00101 -0.00184
O16 0.00011 -0.00127 0.00189
O17 -0.00131 -0.00043 -0.00139
O18 0.00071 0.00048 0.00119
O19 -0.00233 -0.00430 -0.00023
O20 0.01503 0.00985 0.01026
O21 0.00183 -0.00313 -0.00424
O22 0.00189 0.00041 -0.00198
O23 -0.00041 -0.00107 -0.00020
O24 0.00030 0.00009 0.00008
O25 0.00087 -0.00013 -0.00080
O26 0.00046 0.00154 0.00139
O27 0.00040 -0.00211 0.00220
O28 -0.00014 0.00312 -0.00011
O29 0.00291 0.00360 -0.00072
O30 0.00112 0.00198 -0.00094
O31 0.00158 0.00310 -0.00016
O32 0.00178 -0.00269 -0.00018
O33 0.00125 0.01838 -0.00955
O34 0.00089 0.00028 0.00200
O35 0.00162 0.00040 -0.00059
O36 0.00043 0.00107 -0.00261
K1 -0.00568 0.00402 -0.00273
K2 0.00057 0.00157 0.00034
K3 0.00062 0.00105 0.00041
K4 -0.00044 -0.00011 0.00011
K5 0.00598 0.01049 0.00478
K6 -0.02913 -0.04947 0.00148
K7 0.00005 0.00038 -0.00114
K8 0.00639 -0.00257 -0.00287
Sb1 0.00286 0.00243 -0.00503
Sb2 0.00546 -0.00505 -0.00316
Sb3 0.00126 0.00050 0.00105
Sb4 0.00560 -0.00592 0.00364
Sb5 -0.00245 0.00253 0.00099
Sb6 0.00450 0.00890 0.00735
Sb7 0.00033 0.00131 0.00225
Sb8 -0.00691 0.00165 0.00237
Sb9 -0.00034 -0.00150 0.00011
Sb10 -0.00678 0.00219 -0.00278
Sb11 -0.00338 -0.00704 0.00019
Sb12 0.00510 0.00795 -0.00606
Au1 -0.00051 0.00046 0.00010
Au2 0.00029 0.00032 0.00036
Tl1 0.00003 0.00077 0.00052
Tl2 0.00040 0.00118 0.00030

K6 moved by -0.00746 -0.01302 0.00000; energy -159992.146731
O1 -0.00177 -0.00191 -0.00081
O2 -0.00033 -0.00062 0.00013
O3 0.00040 -0.00061 0.00028
O4 0.00048 -0.00052 -0.00021
O5 -0.00052 0.00055 0.00050
O6 0.00116 0.00183 0.00036
O7 -0.00043 -0.00287 -0.00046
O8 0.00405 0.00067 -0.00426
O9 0.00200 -0.00158 -0.00057
O10 0.00037 0.00069 -0.00030
O11 -0.00003 0.00050 -0.00041
O12 0.00049 0.00073 -0.00006
O13 0.00168 0.00092 0.00238
O14 0.00079 0.00129 0.00007
O15 -0.00098 -0.00062 0.00163
O16 0.00031 0.00307 -0.00039
O17 0.00129 -0.00019 0.00091
O18 -0.00097 0.00024 0.00075
O19 0.00239 0.00403 -0.00096
O20 -0.01429 -0.00991 -0.01102
O21 -0.00135 0.00433 0.00333
O22 0.00215 0.00037 -0.00166
O23 0.00007 0.00005 -0.00104
O24 -0.00016 0.00050 -0.00012
O25 -0.00104 0.00107 -0.00028
O26 -0.00133 -0.00148 0.00156
O27 -0.00010 0.00120 -0.00254
O28 -0.00281 -0.00396 -0.00025
O29 -0.00335 -0.00444 0.00131
O30 -0.00197 -0.00259 -0.00018
O31 -0.00192 -0.00305 -0.00021
O32 -0.00241 0.00063 -0.00022
O33 -0.00148 -0.01708 0.01088
O34 -0.00072 0.00034 -0.00128
O35 0.00029 -0.00189 0.00156
O36 0.00059 0.00067 -0.00162
K1 0.00589 -0.00416 0.00234
K2 -0.00040 -0.00126 0.00034
K3 -0.00107 -0.00104 0.00044
K4 -0.00030 -0.00027 -0.00031
K5 -0.00670 -0.01077 -0.00519
K6 0.02825 0.04973 -0.00142
K7 -0.00029 0.00066 -0.00110
K8 -0.00594 0.00269 0.00198
Sb1 -0.00135 -0.00441 0.00162
Sb2 -0.00218 0.00538 0.00219
Sb3 -0.00030 -0.00101 0.00115
Sb4 -0.00531 0.00467 -0.00543
Sb5 0.00195 -0.00050 -0.00300
Sb6 -0.00513 -0.00778 -0.00716
Sb7 -0.00052 -0.00307 0.00280
Sb8 0.00548 0.00076 -0.00220
Sb9 -0.00219 0.00107 -0.00165
Sb10 0.00841 -0.00310 0.00676
Sb11 0.00463 0.00739 0.00114
Sb12 -0.00400 -0.00693 0.00752
Au1 -0.00019 0.00032 0.00119
Au2 0.00029 0.00012 -0.00002
Tl1 0.00022 0.00041 0.00115
Tl2 0.00018 0.00074 0.00005

K6 moved by 0.00337 -0.00012 0.01462; energy -159992.146689
O1 -0.00133 -0.00069 -0.00162
O2 0.00055 -0.00069 -0.00134
O3 -0.00092 0.00053 -0.00083
O4 -0.00153 -0.00002 0.00023
O5 -0.00006 -0.00156 0.00030
O6 0.00105 0.00040 0.00010
O7 -0.00651 0.00352 0.00706
O8 0.00188 0.00112 0.00026
O9 -0.00139 -0.00058 -0.00029
O10 -0.00018 -0.00056 -0.00242
O11 -0.00086 0.00098 -0.00176
O12 0.00052 0.00099 -0.00149
O13 -0.00089 -0.00016 -0.00235
O14 0.00010 -0.00104 -0.00096
O15 0.00042 -0.00258 -0.00198
O16 0.00001 0.00269 0.00037
O17 -0.00172 -0.00140 -0.00119
O18 0.00138 -0.00003 0.00094
O19 -0.00020 -0.00091 0.00003
O20 0.01453 0.00842 0.01187
O21 0.00107 -0.00227 0.00010
O22 0.00157 0.00041 -0.00416
O23 0.00035 -0.00007 -0.00205
O24 0.00016 0.00015 -0.00134
O25 0.00002 0.00025 -0.00206
O26 -0.00097 0.00071 -0.00263
O27 -0.00026 0.00052 -0.00237
O28 -0.00008 -0.00056 0.00081
O29 -0.00059 -0.00033 0.00269
O30 -0.00173 -0.00095 -0.00204
O31 -0.00318 0.00220 -0.00127
O32 -0.00045 -0.00051 0.00049
O33 0.00001 -0.01148 0.00989
O34 0.00003 0.00143 -0.00290
O35 0.00225 -0.00137 -0.00320
O36 -0.00017 -0.00037 -0.00735
K1 0.00294 -0.00579 -0.00281
K2 0.00035 0.00024 -0.00203
K3 0.00006 -0.00008 -0.00188
K4 -0.00021 -0.00028 0.00185
K5 0.00239 0.00557 -0.00267
K6 -0.01070 0.00025 -0.06216
K7 -0.00024 0.00057 0.00082
K8 -0.00191 0.00008 -0.00470
Sb1 -0.00150 -0.00643 0.00242
Sb2 -0.00312 -0.00082 0.00258
Sb3 0.00063 -0.00044 0.00236
Sb4 0.00876 -0.00165 0.00557
Sb5 -0.00417 0.00548 0.00351
Sb6 0.00273 0.00884 0.00522
Sb7 0.00013 -0.00139 0.00531
Sb8 -0.00440 0.00616 0.00311
Sb9 0.00457 0.00152 0.00495
Sb10 0.00411 -0.00742 0.00750
Sb11 -0.00007 0.00051 0.02406
Sb12 -0.00336 -0.00331 0.00455
Au1 -0.00017 0.00039 0.00347
Au2 -0.00011 0.00050 0.00420
Tl1 0.00018 0.00018 0.00416
Tl2 0.00025 0.00111 0.00308

K6 moved by -0.00337 0.00012 -0.01462; energy -159992.146670
O1 -0.00297 -0.00165 0.00383
O2 -0.00094 -0.00017 0.00151
O3 -0.00010 -0.00042 0.00173
O4 0.00105 -0.00093 0.00012
O5 0.00014 0.00036 0.00071
O6 -0.00091 -0.00034 0.00003
O7 0.00701 -0.00490 -0.00747
O8 -0.00164 -0.00045 -0.00118
O9 0.00053 -0.00073 -0.00149
O10 0.00080 0.00097 0.00149
O11 0.00050 0.00023 0.00099
O12 -0.00084 -0.00026 0.00187
O13 0.00150 0.00074 0.00263
O14 -0.00038 0.00038 0.00118
O15 -0.00037 0.00091 0.00178
O16 0.00039 -0.00090 0.00110
O17 0.00171 0.00081 0.00069
O18 -0.00166 0.00075 0.00098
O19 0.00025 0.00064 -0.00118
O20 -0.01370 -0.00825 -0.01280
O21 -0.00063 0.00349 -0.00094
O22 0.00248 0.00038 0.00052
O23 -0.00069 -0.00095 0.00081
O24 -0.00002 0.00044 0.00130
O25 -0.00019 0.00071 0.00100
O26 0.00007 -0.00064 0.00559
O27 0.00057 -0.00143 0.00207
O28 -0.00286 -0.00040 -0.00135
O29 0.00017 -0.00048 -0.00212
O30 0.00070 0.00041 0.00065
O31 0.00283 -0.00214 0.00092
O32 -0.00017 -0.00157 -0.00089
O33 -0.00038 0.01307 -0.00903
O34 0.00012 -0.00084 0.00365
O35 -0.00036 -0.00011 0.00420
O36 0.00121 0.00212 0.00319
K1 -0.00265 0.00569 0.00252
K2 -0.00019 0.00008 0.00273
K3 -0.00049 0.00008 0.00273
K4 -0.00053 -0.00010 -0.00207
K5 -0.00294 -0.00559 0.00248
K6 0.01026 -0.00110 0.06369
K7 0.00000 0.00047 -0.00308
K8 0.00225 0.00010 0.00390
Sb1 0.00305 0.00453 -0.00581
Sb2 0.00635 0.00110 -0.00361
Sb3 0.00031 -0.00005 -0.00013
Sb4 -0.00837 0.00047 -0.00739
Sb5 0.00372 -0.00353 -0.00555
Sb6 -0.00333 -0.00769 -0.00518
Sb7 -0.00032 -0.00038 -0.00025
Sb8 0.00297 -0.00368 -0.00299
Sb9 -0.00722 -0.00197 -0.00655
Sb10 -0.00252 0.00642 -0.00358
Sb11 0.00141 -0.00015 -0.02337
Sb12 0.00447 0.00433 -0.00326
Au1 -0.00052 0.00040 -0.00219
Au2 0.00069 -0.00007 -0.00388
Tl1 0.00007 0.00100 -0.00251
Tl2 0.00033 0.00080 -0.00276

K7 moved by 0.01500 0.00000 0.00000; energy -159992.146942
O1 -0.00229 0.00035 0.00239
O2 0.00385 0.00138 -0.00271
O3 0.00223 0.00069 0.00123
O4 -0.00060 -0.00039 -0.00042
O5 -0.00015 -0.00097 0.00038
O6 0.00017 -0.00043 -0.00115
O7 -0.00049 -0.00059 0.00151
O8 0.00062 0.00079 0.00005
O9 0.00111 -0.00052 -0.00110
O10 -0.00034 -0.00088 -0.00062
O11 -0.00193 0.00054 -0.00118
O12 0.00769 0.00495 0.00976
O13 0.00006 0.00034 -0.00241
O14 0.00004 0.00114 -0.00025
O15 -0.00268 -0.00093 -0.00007
O16 0.00029 0.00166 0.00099
O17 -0.00048 -0.00001 -0.00093
O18 0.00036 0.00041 0.00110
O19 0.00020 0.00079 -0.00106
O20 -0.00084 -0.00061 -0.00258
O21 -0.00035 0.00059 -0.00036
O22 0.00106 0.00130 -0.00308
O23 0.00076 0.00076 -0.00062
O24 0.00052 0.00067 0.00011
O25 -0.00020 -0.00050 -0.00044
O26 -0.00098 -0.00153 0.00090
O27 0.00014 -0.00020 0.00024
O28 -0.00174 -0.00084 0.00043
O29 0.00102 -0.00044 0.00210
O30 -0.00152 -0.00032 0.00000
O31 -0.00002 -0.00048 -0.00049
O32 -0.00028 -0.00187 0.00028
O33 -0.00046 0.00105 0.00047
O34 0.00688 -0.00083 -0.00361
O35 0.00266 -0.00244 0.00104
O36 -0.00135 0.00053 -0.00159
K1 0.00034 -0.00007 -0.00041
K2 -0.00015 0.00015 0.00043
K3 -0.00024 -0.00001 0.00041
K4 0.00407 -0.00205 -0.00060
K5 -0.00024 0.00004 -0.00015
K6 0.00035 -0.00033 0.00037
K7 -0.02855 -0.00679 0.00369
K8 -0.00003 0.00007 -0.00022
Sb1 -0.00598 -0.00355 -0.00358
Sb2 -0.00142 -0.00375 -0.00741
Sb3 0.00243 0.00198 0.00390
Sb4 -0.00046 0.00367 0.00594
Sb5 -0.00033 0.00310 -0.00166
Sb6 0.00347 -0.00203 0.00201
Sb7 -0.00059 -0.00339 0.00385
Sb8 0.00298 0.00386 -0.00218
Sb9 0.00249 -0.00065 0.00030
Sb10 0.00097 0.00182 0.00254
Sb11 0.00326 0.00376 -0.00656
Sb12 0.00024 -0.00246 -0.00062
Au1 0.00428 -0.00340 0.00024
Au2 0.00193 0.00022 0.00034
Tl1 -0.00071 0.00496 0.00067
Tl2 -0.00109 0.00172 0.00038

K7 moved by -0.01500 0.00000 0.00000; energy -159992.146945
O1 -0.00202 -0.00270 -0.00019
O2 -0.00406 -0.00213 0.00258
O3 -0.00323 -0.00052 -0.00028
O4 0.00012 -0.00056 0.00077
O5 0.00024 -0.00024 0.00063
O6 -0.00002 0.00052 0.00130
O7 0.00124 -0.00093 -0.00200
O8 -0.00036 -0.00011 -0.00101
O9 -0.00195 -0.00077 -0.00069
O10 0.00096 0.00128 -0.00031
O11 0.00155 0.00067 0.00037
O12 -0.00801 -0.00407 -0.00912
O13 0.00043 0.00031 0.00255
O14 -0.00030 -0.00181 0.00045
O15 0.00273 -0.00072 -0.00011
O16 0.00012 0.00015 0.00049
O17 0.00045 -0.00059 0.00042
O18 -0.00063 0.00031 0.00084
O19 -0.00015 -0.00105 -0.00010
O20 0.00079 0.00023 0.00111
O21 0.00079 0.00062 -0.00050
O22 0.00298 -0.00050 -0.00056
O23 -0.00111 -0.00177 -0.00064
O24 -0.00038 -0.00008 -0.00015
O25 0.00003 0.00145 -0.00063
O26 0.00010 0.00160 0.00208
O27 0.00016 -0.00070 -0.00058
O28 -0.00125 0.00007 -0.00066
O29 -0.00160 -0.00052 -0.00125
O30 0.00069 -0.00029 -0.00107
O31 -0.00033 0.00052 0.00012
O32 -0.00035 -0.00021 -0.00069
O33 0.00014 0.00114 0.00014
O34 -0.00694 0.00155 0.00473
O35 -0.00077 0.00093 -0.00004
O36 0.00236 0.00122 -0.00262
K1 -0.00006 -0.00004 0.00005
K2 0.00030 0.00017 0.00025
K3 -0.00019 0.00002 0.00044
K4 -0.00486 0.00171 0.00040
K5 -0.00032 -0.00005 -0.00012
K6 -0.00016 -0.00042 0.00073
K7 0.02846 0.00751 -0.00627
K8 0.00045 0.00011 -0.00064
Sb1 0.00752 0.00157 0.00017
Sb2 0.00457 0.00400 0.00646
Sb3 -0.00152 -0.00244 -0.00165
Sb4 0.00080 -0.00491 -0.00779
Sb5 -0.00015 -0.00107 -0.00036
Sb6 -0.00413 0.00312 -0.00197
Sb7 0.00041 0.00161 0.00123
Sb8 -0.00438 -0.00136 0.00234
Sb9 -0.00508 0.00018 -0.00182
Sb10 0.00065 -0.00273 0.00141
Sb11 -0.00193 -0.00341 0.00782
Sb12 0.00087 0.00352 0.00196
Au1 -0.00480 0.00402 0.00103
Au2 -0.00142 0.00018 -0.00002
Tl1 0.00091 -0.00379 0.00100
Tl2 0.00168 0.00025 -0.00004

K7 moved by 0.00746 0.01302 0.00000; energy -159992.146844
O1 -0.00178 -0.00064 0.00074
O2 0.00384 0.00337 -0.00304
O3 0.00160 0.00670 0.00961
O4 -0.00081 0.00011 -0.00044
O5 -0.00035 -0.00109 0.00023
O6 -0.00023 -0.00067 -0.00168
O7 -0.00025 -0.00031 0.00124
O8 0.00063 0.00023 -0.00093
O9 0.00034 0.00040 -0.00207
O10 -0.00168 -0.00187 -0.00091
O11 -0.00165 0.00135 -0.00091
O12 0.00791 0.00621 0.01255
O13 -0.00013 0.00240 -0.00051
O14 0.00105 -0.00053 -0.00067
O15 -0.00136 -0.00114 -0.00005
O16 0.00083 0.00098 0.00020
O17 -0.00002 -0.00059 -0.00027
O18 0.00061 -0.00002 0.00151
O19 0.00035 0.00001 -0.00102
O20 -0.00030 -0.00014 -0.00103
O21 -0.00011 0.00047 -0.00042
O22 0.00221 0.00048 -0.00134
O23 0.00146 -0.00170 -0.00199
O24 0.00120 -0.00043 0.00045
O25 -0.00154 -0.00059 -0.00076
O26 -0.00130 -0.00105 0.00101
O27 0.00042 -0.00141 0.00076
O28 -0.00231 -0.00099 0.00166
O29 0.00050 0.00074 0.00057
O30 -0.00084 0.00012 -0.00038
O31 -0.00044 -0.00046 -0.00073
O32 -0.00043 -0.00175 -0.00009
O33 -0.00022 0.00071 0.00069
O34 0.00252 0.00297 -0.00009
O35 0.00118 -0.00017 0.00096
O36 -0.00076 0.00111 -0.00162
K1 0.00020 -0.00002 -0.00020
K2 0.00000 0.00014 0.00046
K3 -0.00024 0.00014 0.00057
K4 -0.00036 -0.00061 -0.00032
K5 -0.00021 0.00019 0.00000
K6 0.00021 -0.00048 0.00051
K7 -0.02071 -0.03677 -0.02456
K8 0.00009 -0.00013 -0.00028
Sb1 -0.00450 -0.00127 0.00467
Sb2 -0.00240 -0.00535 -0.00007
Sb3 0.00418 0.00177 0.00427
Sb4 0.00292 -0.00135 0.00533
Sb5 0.00006 0.00575 -0.00293
Sb6 0.00089 0.00041 0.00059
Sb7 -0.00264 0.00060 0.00323
Sb8 0.00197 0.00344 -0.00181
Sb9 0.00024 -0.00202 -0.00128
Sb10 0.00184 0.00178 0.00188
Sb11 0.00470 -0.00247 -0.00601
Sb12 -0.00100 0.00082 0.00037
Au1 -0.00092 0.00021 0.00059
Au2 0.00146 -0.00028 0.00028
Tl1 0.00377 0.01258 0.00082
Tl2 0.00033 0.01015 0.00265

K7 moved by -0.00746 -0.01302 0.00000; energy -159992.146833
O1 -0.00253 -0.00172 0.00145
O2 -0.00406 -0.00417 0.00295
O3 -0.00259 -0.00674 -0.00913
O4 0.00032 -0.00106 0.00080
O5 0.00043 -0.00012 0.00079
O6 0.00037 0.00076 0.00182
O7 0.00100 -0.00120 -0.00174
O8 -0.00037 0.00045 -0.00004
O9 -0.00118 -0.00170 0.00028
O10 0.00230 0.00229 -0.00004
O11 0.00127 -0.00013 0.00013
O12 -0.00797 -0.00530 -0.01161
O13 0.00072 -0.00181 0.00073
O14 -0.00133 -0.00012 0.00089
O15 0.00139 -0.00050 -0.00014
O16 -0.00043 0.00083 0.00127
O17 -0.00001 -0.00001 -0.00023
O18 -0.00088 0.00074 0.00042
O19 -0.00029 -0.00026 -0.00013
O20 0.00025 -0.00025 -0.00045
O21 0.00054 0.00075 -0.00044
O22 0.00184 0.00030 -0.00230
O23 -0.00178 0.00068 0.00072
O24 -0.00107 0.00102 -0.00050
O25 0.00137 0.00155 -0.00029
O26 0.00043 0.00110 0.00198
O27 -0.00011 0.00049 -0.00109
O28 -0.00068 0.00023 -0.00189
O29 -0.00106 -0.00171 0.00029
O30 0.00000 -0.00073 -0.00069
O31 0.00009 0.00050 0.00036
O32 -0.00019 -0.00032 -0.00030
O33 -0.00010 0.00148 -0.00007
O34 -0.00232 -0.00236 0.00081
O35 0.00067 -0.00153 0.00020
O36 0.00178 0.00063 -0.00259
K1 0.00009 -0.00009 -0.00017
K2 0.00015 0.00018 0.00022
K3 -0.00019 -0.00013 0.00027
K4 -0.00035 0.00022 0.00011
K5 -0.00035 -0.00019 -0.00026
K6 -0.00002 -0.00026 0.00060
K7 0.02004 0.03779 0.02218
K8 0.00032 0.00032 -0.00059
Sb1 0.00599 -0.00074 -0.00805
Sb2 0.00559 0.00562 -0.00082
Sb3 -0.00326 -0.00228 -0.00202
Sb4 -0.00261 0.00018 -0.00717
Sb5 -0.00054 -0.00374 0.00094
Sb6 -0.00153 0.00064 -0.00052
Sb7 0.00245 -0.00236 0.00183
Sb8 -0.00335 -0.00098 0.00197
Sb9 -0.00284 0.00157 -0.00026
Sb10 -0.00022 -0.00268 0.00205
Sb11 -0.00339 0.00288 0.00725
Sb12 0.00209 0.00025 0.00097
Au1 0.00019 0.00060 0.00070
Au2 -0.00094 0.00069 0.00004
Tl1 -0.00343 -0.01102 0.00089
Tl2 0.00027 -0.00846 -0.00239

K7 moved by 0.00337 -0.00012 0.01462; energy -159992.146623
O1 -0.00054 -0.00272 0.00265
O2 -0.00041 -0.00061 0.00347
O3 0.00080 0.00616 0.01311
O4 -0.00123 0.00017 -0.00149
O5 -0.00040 -0.00065 -0.00023
O6 -0.00062 -0.00153 -0.00352
O7 0.00169 -0.00117 -0.00313
O8 0.00115 -0.00066 -0.00147
O9 -0.00055 -0.00057 -0.00451
O10 -0.00020 -0.00049 0.00067
O11 -0.00207 0.00122 -0.00039
O12 0.00910 0.00760 0.01769
O13 -0.00307 0.00158 -0.00163
O14 -0.00044 0.00124 0.00051
O15 -0.00012 -0.00012 0.00004
O16 0.00086 -0.00018 -0.00042
O17 -0.00012 -0.00035 -0.00095
O18 -0.00083 0.00074 -0.00006
O19 0.00028 0.00087 -0.00183
O20 -0.00132 -0.00084 -0.00397
O21 0.00009 0.00115 -0.00146
O22 0.00121 0.00107 -0.00054
O23 0.00052 -0.00324 -0.00010
O24 0.00003 0.00079 0.00102
O25 -0.00025 0.00183 0.00065
O26 -0.00219 -0.00160 0.00285
O27 0.00082 0.00022 0.00058
O28 -0.00059 0.00028 -0.00249
O29 0.00034 0.00009 -0.00296
O30 0.00055 0.00019 -0.00136
O31 -0.00107 -0.00096 -0.00124
O32 -0.00040 -0.00013 -0.00135
O33 -0.00029 0.00116 -0.00047
O34 -0.00147 0.00192 0.00517
O35 0.00161 0.00172 0.00161
O36 0.00176 0.00169 -0.00019
K1 -0.00003 -0.00005 0.00165
K2 0.00019 -0.00014 0.00250
K3 -0.00021 0.00020 0.00215
K4 -0.00001 -0.00024 -0.00324
K5 -0.00037 0.00014 0.00157
K6 -0.00001 -0.00029 0.00250
K7 -0.00177 -0.02988 -0.07181
K8 0.00050 -0.00007 0.00195
Sb1 -0.00379 0.00914 0.01184
Sb2 -0.00725 0.00612 0.01209
Sb3 0.00728 0.00305 0.00620
Sb4 0.00898 0.00570 0.01144
Sb5 0.00097 -0.00306 0.00145
Sb6 0.00329 -0.00348 0.00395
Sb7 -0.00069 -0.00019 0.00355
Sb8 -0.00398 -0.00293 0.00354
Sb9 -0.00012 -0.00190 -0.00021
Sb10 0.00146 -0.00025 0.00243
Sb11 -0.00866 -0.00451 0.00866
Sb12 -0.00045 0.00021 0.00121
Au1 0.00073 -0.00045 -0.00330
Au2 0.00086 -0.00002 -0.00316
Tl1 0.00023 0.00317 -0.00593
Tl2 0.00014 0.00386 -0.00531

K7 moved by -0.00337 0.00012 -0.01462; energy -159992.146658
O1 -0.00379 0.00037 -0.00047
O2 0.00024 -0.00016 -0.00359
O3 -0.00187 -0.00667 -0.01307
O4 0.00073 -0.00112 0.00185
O5 0.00048 -0.00056 0.00125
O6 0.00075 0.00160 0.00367
O7 -0.00095 -0.00035 0.00264
O8 -0.00091 0.00134 0.00050
O9 -0.00030 -0.00072 0.00275
O10 0.00082 0.00089 -0.00159
O11 0.00168 0.00000 -0.00038
O12 -0.00871 -0.00615 -0.01620
O13 0.00357 -0.00094 0.00172
O14 0.00017 -0.00191 -0.00032
O15 0.00017 -0.00153 -0.00025
O16 -0.00045 0.00198 0.00190
O17 0.00009 -0.00026 0.00045
O18 0.00056 -0.00001 0.00200
O19 -0.00022 -0.00115 0.00067
O20 0.00129 0.00046 0.00250
O21 0.00034 0.00006 0.00059
O22 0.00281 -0.00027 -0.00308
O23 -0.00084 0.00220 -0.00113
O24 0.00011 -0.00019 -0.00105
O25 0.00007 -0.00089 -0.00174
O26 0.00133 0.00167 0.00010
O27 -0.00052 -0.00114 -0.00094
O28 -0.00240 -0.00104 0.00227
O29 -0.00089 -0.00105 0.00380
O30 -0.00137 -0.00079 0.00031
O31 0.00073 0.00101 0.00086
O32 -0.00023 -0.00196 0.00094
O33 -0.00004 0.00104 0.00108
O34 0.00142 -0.00122 -0.00416
O35 0.00027 -0.00334 -0.00048
O36 -0.00074 0.00007 -0.00399
K1 0.00031 -0.00006 -0.00202
K2 -0.00004 0.00046 -0.00182
K3 -0.00022 -0.00019 -0.00131
K4 -0.00070 -0.00016 0.00303
K5 -0.00019 -0.00015 -0.00184
K6 0.00019 -0.00046 -0.00139
K7 0.00120 0.03077 0.06937
K8 -0.00008 0.00024 -0.00281
Sb1 0.00520 -0.01091 -0.01503
Sb2 0.01062 -0.00597 -0.01320
Sb3 -0.00629 -0.00349 -0.00394
Sb4 -0.00885 -0.00706 -0.01345
Sb5 -0.00145 0.00505 -0.00347
Sb6 -0.00400 0.00459 -0.00390
Sb7 0.00051 -0.00158 0.00150
Sb8 0.00261 0.00543 -0.00337
Sb9 -0.00244 0.00143 -0.00136
Sb10 0.00015 -0.00066 0.00154
Sb11 0.00982 0.00482 -0.00742
Sb12 0.00155 0.00086 0.00015
Au1 -0.00144 0.00124 0.00457
Au2 -0.00029 0.00046 0.00350
Tl1 -0.00001 -0.00204 0.00756
Tl2 0.00044 -0.00190 0.00569

K8 moved by 0.01500 0.00000 0.00000; energy -159992.146740
O1 -0.00254 -0.00112 0.00098
O2 -0.00071 -0.00083 -0.00013
O3 -0.00010 0.00096 -0.00126
O4 0.01550 0.00741 -0.01040
O5 -0.00034 -0.00314 0.00082
O6 0.00326 0.00004 0.00004
O7 -0.00159 -0.00087 0.00005
O8 -0.00164 0.00136 -0.00158
O9 0.00441 0.00007 -0.00018
O10 0.00042 -0.00093 -0.00064
O11 -0.00158 -0.00024 0.00175
O12 0.00209 0.00037 0.00020
O13 0.00153 0.00029 0.00117
O14 -0.00007 0.00000 -0.00002
O15 -0.00046 -0.00068 0.00013
O16 -0.00018 0.00344 0.00077
O17 -0.00221 0.00288 0.00358
O18 0.00207 0.00037 0.00100
O19 0.00057 0.00059 -0.00078
O20 0.00340 -0.00048 -0.00031
O21 -0.00048 0.00164 -0.00041
O22 0.00249 0.00107 0.00010
O23 -0.00015 0.00065 -0.00043
O24 0.00026 0.00024 -0.00006
O25 -0.00017 0.00024 -0.00055
O26 -0.00039 -0.00022 0.00210
O27 0.00011 -0.00071 0.00029
O28 -0.00393 -0.00346 -0.00390
O29 0.01573 -0.00818 0.01005
O30 -0.00522 -0.00020 -0.00080
O31 0.00256 0.00035 0.00012
O32 -0.00067 -0.00173 -0.00055
O33 -0.00110 -0.00011 0.00163
O34 -0.00115 0.00121 -0.00196
O35 0.00144 -0.00184 -0.00138
O36 -0.00105 0.00088 -0.00211
K1 0.00166 -0.00028 -0.00019
K2 0.00055 0.00675 0.00267
K3 0.00020 -0.00649 0.00274
K4 -0.00012 -0.00022 -0.00015
K5 0.00114 0.00018 -0.00016
K6 0.01218 -0.00029 -0.00433
K7 -0.00036 0.00052 -0.00077
K8 -0.05582 -0.00079 -0.00119
Sb1 -0.00091 -0.00888 0.00315
Sb2 0.00503 0.00031 0.00275
Sb3 -0.00140 0.00709 -0.00330
Sb4 -0.00786 -0.00058 -0.00105
Sb5 -0.00285 0.00713 0.00161
Sb6 -0.00001 -0.00218 -0.00196
Sb7 -0.00274 -0.00612 0.00026
Sb8 0.00035 0.00165 0.00011
Sb9 0.00805 -0.00033 -0.00829
Sb10 0.00045 0.00125 0.00086
Sb11 0.00956 0.00021 0.00791
Sb12 0.00251 -0.00029 0.00055
Au1 -0.00033 0.00048 0.00008
Au2 0.00031 0.00016 0.00000
Tl1 0.00018 0.00060 0.00076
Tl2 0.00016 0.00085 0.00055

K8 moved by -0.01500 0.00000 0.00000; energy -159992.146731
O1 -0.00178 -0.00123 0.00121
O2 0.00034 -0.00003 0.00025
O3 -0.00091 -0.00085 0.00215
O4 -0.01536 -0.00783 0.01007
O5 0.00041 0.00192 0.00020
O6 -0.00312 0.00004 0.00008
O7 0.00235 -0.00065 -0.00056
O8 0.00189 -0.00067 0.00060
O9 -0.00510 -0.00132 -0.00137
O10 0.00020 0.00134 -0.00029
O11 0.00121 0.00145 -0.00254
O12 -0.00241 0.00037 0.00019
O13 -0.00091 0.00030 -0.00092
O14 -0.00020 -0.00065 0.00022
O15 0.00050 -0.00097 -0.00032
O16 0.00060 -0.00165 0.00071
O17 0.00220 -0.00343 -0.00404
O18 -0.00233 0.00047 0.00100
O19 -0.00050 -0.00084 -0.00038
O20 -0.00351 0.00017 -0.00104
O21 0.00091 -0.00043 -0.00047
O22 0.00156 -0.00028 -0.00373
O23 -0.00018 -0.00167 -0.00081
O24 -0.00012 0.00034 -0.00001
O25 0.00000 0.00070 -0.00052
O26 -0.00050 0.00028 0.00090
O27 0.00019 -0.00020 -0.00065
O28 0.00094 0.00274 0.00371
O29 -0.01704 0.00778 -0.00992
O30 0.00440 -0.00041 -0.00023
O31 -0.00292 -0.00032 -0.00044
O32 0.00004 -0.00037 0.00014
O33 0.00076 0.00232 -0.00104
O34 0.00132 -0.00061 0.00268
O35 0.00044 0.00035 0.00237
O36 0.00207 0.00087 -0.00206
K1 -0.00138 0.00020 -0.00017
K2 -0.00043 -0.00638 -0.00197
K3 -0.00069 0.00646 -0.00189
K4 -0.00062 -0.00016 -0.00007
K5 -0.00169 -0.00020 -0.00010
K6 -0.01231 -0.00046 0.00558
K7 0.00012 0.00051 -0.00147
K8 0.05665 -0.00049 0.00139
Sb1 0.00243 0.00696 -0.00653
Sb2 -0.00184 -0.00005 -0.00367
Sb3 0.00234 -0.00756 0.00550
Sb4 0.00813 -0.00068 -0.00090
Sb5 0.00248 -0.00513 -0.00362
Sb6 -0.00065 0.00324 0.00201
Sb7 0.00246 0.00435 0.00481
Sb8 -0.00173 0.00087 0.00009
Sb9 -0.01059 -0.00012 0.00661
Sb10 0.00122 -0.00211 0.00308
Sb11 -0.00832 0.00016 -0.00683
Sb12 -0.00141 0.00133 0.00081
Au1 -0.00037 0.00031 0.00120
Au2 0.00027 0.00028 0.00031
Tl1 0.00007 0.00058 0.00090
Tl2 0.00042 0.00107 -0.00022

K8 moved by 0.00746 0.01302 0.00000; energy -159992.146747
O1 -0.00236 -0.00110 0.00115
O2 -0.00054 -0.00072 -0.00013
O3 0.00008 0.00127 -0.00073
O4 0.01461 0.00931 -0.01044
O5 -0.00239 -0.00472 0.00089
O6 0.00170 -0.00388 0.00396
O7 -0.00085 -0.00077 -0.00027
O8 -0.00024 0.00113 -0.00035
O9 0.00234 0.00222 -0.00018
O10 -0.00058 -0.00146 -0.00037
O11 -0.00172 0.00001 0.00177
O12 0.00106 0.00012 0.00223
O13 0.00071 0.00025 -0.00033
O14 0.00018 -0.00057 -0.00046
O15 0.00015 -0.00097 -0.00004
O16 0.00223 -0.00072 0.00043
O17 0.00164 0.00252 -0.00030
O18 0.00086 0.01683 0.01077
O19 0.00071 -0.00148 -0.00196
O20 0.00110 0.00247 -0.00091
O21 0.00057 -0.00004 -0.00007
O22 0.00280 0.00180 -0.00185
O23 0.00083 -0.00099 -0.00043
O24 0.00001 -0.00137 -0.00218
O25 -0.00012 -0.00025 -0.00035
O26 -0.00087 0.00059 0.00311
O27 -0.00008 -0.00089 0.00021
O28 -0.00533 -0.00090 -0.00382
O29 0.00088 0.00138 0.00043
O30 -0.00282 0.00078 -0.00045
O31 0.00120 0.00339 0.00053
O32 -0.00128 -0.00275 -0.00056
O33 -0.00189 -0.00005 0.00139
O34 0.00025 0.00064 0.00028
O35 0.00035 0.00010 -0.00139
O36 -0.00028 0.00134 -0.00217
K1 0.00117 0.00093 -0.00019
K2 0.00631 0.01115 0.00530
K3 -0.00533 0.00415 -0.00209
K4 -0.00027 -0.00005 -0.00006
K5 0.00012 0.00129 -0.00013
K6 0.00638 -0.00304 -0.00198
K7 -0.00025 0.00030 -0.00109
K8 -0.02858 -0.04692 -0.00075
Sb1 -0.00631 -0.00024 -0.00458
Sb2 0.00399 -0.00108 0.00167
Sb3 0.00500 0.00742 -0.00596
Sb4 -0.00377 -0.00726 -0.00085
Sb5 0.00446 0.00943 0.00604
Sb6 -0.00194 0.00086 0.00104
Sb7 -0.00695 0.00146 0.00695
Sb8 -0.00040 0.00227 0.00010
Sb9 0.00441 -0.00546 -0.00538
Sb10 0.00248 0.00268 -0.00096
Sb11 0.00421 -0.00492 0.00322
Sb12 0.00200 0.00195 0.00073
Au1 -0.00029 0.00053 0.00064
Au2 0.00029 0.00021 -0.00009
Tl1 0.00014 0.00089 0.00041
Tl2 0.00021 0.00096 0.00059

K8 moved by -0.00746 -0.01302 0.00000; energy -159992.146743
O1 -0.00195 -0.00126 0.00105
O2 0.00017 -0.00014 0.00026
O3 -0.00110 -0.00117 0.00162
O4 -0.01432 -0.00994 0.01010
O5 0.00247 0.00351 0.00016
O6 -0.00151 0.00395 -0.00379
O7 0.00160 -0.00072 -0.00022
O8 0.00049 -0.00046 -0.00062
O9 -0.00309 -0.00351 -0.00147
O10 0.00120 0.00187 -0.00054
O11 0.00134 0.00122 -0.00256
O12 -0.00136 0.00064 -0.00183
O13 -0.00008 0.00034 0.00060
O14 -0.00044 -0.00008 0.00065
O15 -0.00012 -0.00067 -0.00015
O16 -0.00182 0.00255 0.00106
O17 -0.00167 -0.00313 -0.00021
O18 -0.00099 -0.01691 -0.00952
O19 -0.00063 0.00122 0.00078
O20 -0.00115 -0.00282 -0.00050
O21 -0.00015 0.00127 -0.00081
O22 0.00124 -0.00102 -0.00178
O23 -0.00117 -0.00003 -0.00081
O24 0.00012 0.00196 0.00213
O25 -0.00006 0.00119 -0.00072
O26 -0.00002 -0.00054 -0.00014
O27 0.00038 -0.00002 -0.00056
O28 0.00238 0.00011 0.00363
O29 -0.00134 -0.00241 0.00048
O30 0.00198 -0.00139 -0.00061
O31 -0.00158 -0.00348 -0.00072
O32 0.00064 0.00067 0.00013
O33 0.00158 0.00223 -0.00080
O34 -0.00010 -0.00002 0.00043
O35 0.00155 -0.00161 0.00239
O36 0.00130 0.00041 -0.00202
K1 -0.00086 -0.00105 -0.00018
K2 -0.00601 -0.01055 -0.00447
K3 0.00497 -0.00415 0.00297
K4 -0.00047 -0.00033 -0.00015
K5 -0.00068 -0.00129 -0.00013
K6 -0.00620 0.00237 0.00311
K7 0.00001 0.00073 -0.00116
K8 0.02760 0.04750 0.00096
Sb1 0.00777 -0.00179 0.00121
Sb2 -0.00080 0.00133 -0.00263
Sb3 -0.00403 -0.00790 0.00807
Sb4 0.00402 0.00606 -0.00110
Sb5 -0.00495 -0.00748 -0.00820
Sb6 0.00127 0.00015 -0.00099
Sb7 0.00679 -0.00324 -0.00191
Sb8 -0.00095 0.00021 0.00010
Sb9 -0.00698 0.00499 0.00381
Sb10 -0.00084 -0.00355 0.00495
Sb11 -0.00289 0.00536 -0.00201
Sb12 -0.00091 -0.00089 0.00063
Au1 -0.00041 0.00026 0.00064
Au2 0.00029 0.00022 0.00041
Tl1 0.00010 0.00029 0.00125
Tl2 0.00038 0.00095 -0.00026

K8 moved by 0.00337 -0.00012 0.01462; energy -159992.146664
O1 -0.00281 -0.00105 -0.00119
O2 -0.00094 -0.00098 -0.00141
O3 -0.00153 0.00188 -0.00397
O4 -0.00737 -0.00481 0.00778
O5 -0.00008 -0.00115 0.00120
O6 0.00089 0.00294 0.00060
O7 -0.00107 -0.00126 -0.00022
O8 -0.00179 0.00162 -0.00138
O9 0.00122 0.00062 0.00155
O10 0.00009 0.00007 -0.00188
O11 0.00063 0.00072 -0.00176
O12 0.00016 0.00251 -0.00232
O13 0.00042 -0.00074 -0.00308
O14 0.00025 -0.00108 -0.00127
O15 0.00069 -0.00127 -0.00136
O16 0.00003 0.00166 0.00143
O17 0.00187 -0.00106 0.00024
O18 0.00044 0.01191 0.01037
O19 -0.00016 -0.00181 -0.00094
O20 0.00074 -0.00124 -0.00013
O21 0.00113 0.00016 -0.00037
O22 0.00291 0.00010 -0.00464
O23 0.00018 -0.00013 -0.00175
O24 -0.00006 -0.00074 -0.00229
O25 -0.00025 0.00082 -0.00264
O26 0.00099 0.00031 -0.00309
O27 -0.00009 -0.00036 -0.00151
O28 -0.00447 -0.00226 -0.00069
O29 0.01342 -0.00800 0.01166
O30 -0.00132 -0.00044 -0.00037
O31 0.00164 0.00073 0.00012
O32 -0.00044 -0.00027 -0.00042
O33 0.00126 0.00147 0.00023
O34 -0.00119 0.00085 -0.00208
O35 -0.00046 -0.00201 -0.00243
O36 0.00013 0.00051 -0.00434
K1 0.00048 -0.00009 -0.00257
K2 0.00247 0.00577 -0.00251
K3 0.00212 -0.00570 -0.00209
K4 -0.00034 -0.00016 0.00171
K5 0.00006 0.00000 -0.00246
K6 -0.00174 -0.00041 -0.00382
K7 0.00003 0.00058 0.00129
K8 -0.01347 0.00020 -0.06402
Sb1 0.00397 -0.00944 0.00356
Sb2 0.00877 -0.00139 0.00544
Sb3 -0.00306 -0.00510 0.00432
Sb4 -0.00239 -0.00164 0.02326
Sb5 0.00296 0.00831 0.00404
Sb6 -0.00232 0.00584 0.00387
Sb7 -0.00426 0.00301 0.00655
Sb8 -0.00073 0.00186 0.00129
Sb9 -0.00660 0.00094 0.00294
Sb10 -0.00278 -0.00409 0.00659
Sb11 0.01033 0.00077 0.00695
Sb12 0.00114 0.00097 0.00343
Au1 -0.00020 0.00026 0.00348
Au2 0.00004 0.00047 0.00332
Tl1 0.00004 0.00005 0.00420
Tl2 0.00042 0.00074 0.00358

K8 moved by -0.00337 0.00012 -0.01462; energy -159992.146678
O1 -0.00152 -0.00130 0.00338
O2 0.00056 0.00011 0.00155
O3 0.00050 -0.00176 0.00482
O4 0.00714 0.00400 -0.00750
O5 0.00016 -0.00004 -0.00018
O6 -0.00075 -0.00286 -0.00050
O7 0.00180 -0.00025 -0.00026
O8 0.00202 -0.00093 0.00042
O9 -0.00170 -0.00181 -0.00280
O10 0.00052 0.00034 0.00093
O11 -0.00099 0.00050 0.00095
O12 -0.00049 -0.00181 0.00270
O13 0.00020 0.00131 0.00330
O14 -0.00052 0.00041 0.00147
O15 -0.00064 -0.00038 0.00116
O16 0.00038 0.00014 0.00005
O17 -0.00189 0.00045 -0.00078
O18 -0.00067 -0.01178 -0.00869
O19 0.00021 0.00153 -0.00021
O20 -0.00088 0.00095 -0.00114
O21 -0.00069 0.00105 -0.00049
O22 0.00111 0.00069 0.00098
O23 -0.00051 -0.00090 0.00049
O24 0.00019 0.00132 0.00221
O25 0.00007 0.00013 0.00157
O26 -0.00186 -0.00024 0.00603
O27 0.00039 -0.00055 0.00116
O28 0.00149 0.00151 0.00042
O29 -0.01485 0.00755 -0.01128
O30 0.00051 -0.00017 -0.00071
O31 -0.00202 -0.00085 -0.00023
O32 -0.00018 -0.00181 0.00003
O33 -0.00157 0.00072 0.00039
O34 0.00136 -0.00025 0.00278
O35 0.00239 0.00054 0.00342
O36 0.00090 0.00123 0.00013
K1 -0.00020 -0.00003 0.00218
K2 -0.00233 -0.00545 0.00312
K3 -0.00255 0.00569 0.00286
K4 -0.00040 -0.00021 -0.00191
K5 -0.00062 0.00000 0.00218
K6 0.00200 -0.00034 0.00487
K7 -0.00027 0.00046 -0.00353
K8 0.01427 -0.00014 0.06258
Sb1 -0.00252 0.00757 -0.00690
Sb2 -0.00547 0.00164 -0.00634
Sb3 0.00406 0.00459 -0.00203
Sb4 0.00260 0.00041 -0.02455
Sb5 -0.00341 -0.00640 -0.00602
Sb6 0.00162 -0.00472 -0.00379
Sb7 0.00407 -0.00481 -0.00143
Sb8 -0.00064 0.00064 -0.00111
Sb9 0.00400 -0.00136 -0.00441
Sb10 0.00437 0.00316 -0.00260
Sb11 -0.00916 -0.00037 -0.00574
Sb12 -0.00003 0.00009 -0.00208
Au1 -0.00050 0.00054 -0.00219
Au2 0.00054 -0.00003 -0.00297
Tl1 0.00020 0.00113 -0.00252
Tl2 0.00016 0.00116 -0.00323

Sb1 moved by 0.01500 0.00000 0.00000; energy -159992.142823
O1 -0.00206 -0.00132 0.00109
O2 -0.00057 -0.00032 0.00086
O3 -0.00014 0.00054 0.00029
O4 -0.01967 0.01757 -0.00219
O5 -0.01798 -0.00920 -0.00108
O6 0.11530 0.03058 0.06314
O7 -0.00076 -0.00124 0.00094
O8 0.00111 0.00005 -0.00052
O9 -0.00029 0.00064 -0.00200
O10 -0.01690 -0.01707 0.00482
O11 -0.01663 0.00800 0.00248
O12 0.09775 -0.03082 -0.04458
O13 0.00070 0.00005 -0.00092
O14 0.00091 0.00016 -0.00115
O15 -0.00057 -0.00119 0.00015
O16 0.08293 -0.02983 -0.05198
O17 0.00409 0.01410 -0.00126
O18 -0.01005 0.00587 0.00194
O19 0.00196 -0.00034 -0.00314
O20 0.00090 0.00006 -0.00111
O21 0.00062 0.00018 0.00204
O22 0.00077 0.00631 -0.00334
O23 0.04266 -0.01255 -0.00413
O24 -0.01060 0.00480 -0.00349
O25 -0.00111 0.00069 -0.00071
O26 -0.00087 -0.00067 0.00148
O27 0.00107 -0.00074 0.00156
O28 -0.00420 -0.00855 0.00116
O29 0.04309 0.01817 -0.00315
O30 -0.01233 -0.00537 0.00217
O31 -0.00081 0.00057 0.00045
O32 -0.00248 -0.00109 -0.00035
O33 -0.00099 -0.00003 0.00009
O34 0.07052 0.01798 0.04231
O35 0.00539 -0.01491 0.00057
O36 -0.00882 -0.00413 -0.00587
K1 0.01038 0.00121 -0.00789
K2 0.00388 -0.00061 0.00685
K3 -0.00063 -0.00236 -0.00359
K4 0.00615 -0.00046 0.00593
K5 -0.00326 0.00714 0.00376
K6 0.00047 0.00184 -0.00184
K7 -0.00688 -0.00165 -0.00417
K8 -0.00148 -0.00708 0.00324
Sb1 -0.58071 -0.00081 0.00343
Sb2 0.00268 -0.00005 -0.00075
Sb3 0.15290 0.00048 -0.00822
Sb4 -0.00100 -0.00103 -0.00045
Sb5 0.02364 0.02090 -0.00191
Sb6 -0.00336 -0.00023 0.00103
Sb7 0.01654 -0.08057 0.03059
Sb8 0.00183 0.00122 -0.00141
Sb9 0.02211 -0.01932 -0.00062
Sb10 0.00307 0.00045 0.00163
Sb11 0.01704 0.08094 -0.01771
Sb12 -0.00108 0.00178 0.00195
Au1 -0.00023 0.00003 0.00083
Au2 0.00042 0.00002 0.00293
Tl1 -0.00550 0.01017 -0.01124
Tl2 0.00109 0.00105 0.00106

Sb1 moved by -0.01500 0.00000 0.00000; energy -159992.142862
O1 -0.00226 -0.00103 0.00110
O2 0.00019 -0.00054 -0.00073
O3 -0.00088 -0.00043 0.00059
O4 0.01902 -0.01845 0.00259
O5 0.01812 0.00795 0.00207
O6 -0.10666 -0.02724 -0.05634
O7 0.00151 -0.00026 -0.00143
O8 -0.00087 0.00063 -0.00044
O9 -0.00055 -0.00194 0.00022
O10 0.01741 0.01743 -0.00575
O11 0.01631 -0.00674 -0.00320
O12 -0.09124 0.02865 0.03912
O13 -0.00009 0.00054 0.00116
O14 -0.00118 -0.00082 0.00136
O15 0.00061 -0.00045 -0.00034
O16 -0.08609 0.03564 0.05751
O17 -0.00409 -0.01460 0.00082
O18 0.00970 -0.00512 -0.00003
O19 -0.00190 0.00007 0.00198
O20 -0.00094 -0.00044 -0.00035
O21 -0.00020 0.00104 -0.00291
O22 0.00324 -0.00545 -0.00029
O23 -0.04265 0.01086 0.00329
O24 0.01070 -0.00434 0.00342
O25 0.00094 0.00026 -0.00036
O26 0.00000 0.00072 0.00147
O27 -0.00075 -0.00018 -0.00189
O28 0.00118 0.00770 -0.00140
O29 -0.04322 -0.01855 0.00360
O30 0.01147 0.00489 -0.00318
O31 0.00047 -0.00053 -0.00083
O32 0.00186 -0.00100 -0.00006
O33 0.00067 0.00222 0.00052
O34 -0.07364 -0.02062 -0.04534
O35 -0.00345 0.01332 0.00037
O36 0.00977 0.00585 0.00170
K1 -0.01015 -0.00131 0.00764
K2 -0.00372 0.00093 -0.00613
K3 0.00020 0.00237 0.00444
K4 -0.00691 0.00006 -0.00621
K5 0.00268 -0.00715 -0.00402
K6 -0.00027 -0.00259 0.00295
K7 0.00662 0.00272 0.00198
K8 0.00186 0.00723 -0.00407
Sb1 0.56986 -0.00229 -0.00794
Sb2 0.00055 0.00029 -0.00020
Sb3 -0.14898 -0.00096 0.01024
Sb4 0.00127 -0.00020 -0.00136
Sb5 -0.02408 -0.01869 -0.00002
Sb6 0.00269 0.00131 -0.00098
Sb7 -0.01644 0.07944 -0.02555
Sb8 -0.00320 0.00127 0.00160
Sb9 -0.02465 0.01865 -0.00105
Sb10 -0.00145 -0.00133 0.00234
Sb11 -0.01543 -0.08111 0.01888
Sb12 0.00218 -0.00071 -0.00060
Au1 -0.00047 0.00076 0.00046
Au2 0.00016 0.00040 -0.00259
Tl1 0.00565 -0.00900 0.01293
Tl2 -0.00051 0.00087 -0.00074

Sb1 moved by 0.00746 0.01302 0.00000; energy -159992.142860
O1 -0.00194 -0.00149 0.00187
O2 0.00022 0.00052 0.00050
O3 0.00020 -0.00081 -0.00011
O4 -0.00977 0.01046 0.00095
O5 -0.00978 -0.00674 -0.00035
O6 0.07617 0.05810 0.05862
O7 -0.00094 -0.00031 0.00104
O8 0.00039 -0.00068 -0.00111
O9 0.00075 0.00004 -0.00089
O10 -0.00789 -0.00685 0.00329
O11 -0.00775 0.00280 0.00089
O12 0.03169 0.02951 0.00499
O13 0.00040 0.00087 -0.00068
O14 0.00113 0.00048 -0.00094
O15 -0.00103 -0.00042 -0.00061
O16 0.00620 0.04708 0.00538
O17 -0.00156 -0.01280 -0.00307
O18 0.00560 -0.00594 -0.00007
O19 0.00104 0.00057 -0.00310
O20 0.00095 0.00079 0.00135
O21 0.00009 0.00199 -0.00019
O22 0.00158 -0.00884 0.00070
O23 0.01035 0.08037 -0.04500
O24 0.01390 -0.00254 -0.00011
O25 -0.00188 0.00030 0.00177
O26 -0.00077 -0.00126 0.00090
O27 0.00079 -0.00120 0.00130
O28 -0.00383 -0.02030 0.00193
O29 0.03004 0.10373 -0.05474
O30 -0.02703 -0.00901 0.00157
O31 0.00004 -0.00145 0.00041
O32 -0.00119 -0.00104 -0.00046
O33 -0.00132 -0.00101 0.00112
O34 0.05730 0.05821 0.03825
O35 0.00706 -0.02707 -0.00314
O36 -0.01296 -0.00831 -0.00704
K1 0.00592 -0.00495 -0.00426
K2 0.00177 -0.00155 0.00422
K3 -0.00188 0.00130 0.00247
K4 0.00354 -0.00403 0.00412
K5 0.00385 0.00970 0.00761
K6 0.00278 0.00271 -0.00606
K7 -0.00569 0.00046 0.00680
K8 -0.00749 0.00126 -0.00456
Sb1 -0.28212 -0.49587 0.00025
Sb2 0.00076 0.00158 -0.00085
Sb3 0.07538 -0.02602 -0.02622
Sb4 -0.00158 0.00076 -0.00129
Sb5 -0.00519 0.03259 -0.00160
Sb6 -0.00091 -0.00368 0.00092
Sb7 -0.06072 0.05058 0.02012
Sb8 0.00087 -0.00140 -0.00069
Sb9 0.02614 0.00998 -0.00067
Sb10 0.00165 0.00282 0.00083
Sb11 0.07637 0.13715 0.00921
Sb12 0.00026 0.00129 0.00099
Au1 -0.00029 0.00060 -0.00179
Au2 0.00058 0.00053 0.00367
Tl1 0.00950 0.00406 -0.01938
Tl2 0.00022 0.00244 0.00099

Sb1 moved by -0.00746 -0.01302 0.00000; energy -159992.142815
O1 -0.00238 -0.00086 0.00032
O2 -0.00060 -0.00138 -0.00037
O3 -0.00121 0.00092 0.00099
O4 0.00934 -0.01148 -0.00054
O5 0.00992 0.00558 0.00136
O6 -0.07066 -0.05691 -0.05433
O7 0.00169 -0.00120 -0.00153
O8 -0.00014 0.00135 0.00014
O9 -0.00160 -0.00134 -0.00088
O10 0.00844 0.00735 -0.00424
O11 0.00746 -0.00159 -0.00166
O12 -0.03279 -0.02871 -0.00412
O13 0.00021 -0.00028 0.00092
O14 -0.00141 -0.00113 0.00115
O15 0.00107 -0.00123 0.00042
O16 -0.00552 -0.04592 -0.00430
O17 0.00165 0.01215 0.00261
O18 -0.00594 0.00674 0.00200
O19 -0.00098 -0.00083 0.00195
O20 -0.00100 -0.00117 -0.00281
O21 0.00034 -0.00077 -0.00067
O22 0.00247 0.00968 -0.00432
O23 -0.01196 -0.07678 0.03984
O24 -0.01384 0.00314 0.00002
O25 0.00170 0.00065 -0.00282
O26 -0.00011 0.00132 0.00207
O27 -0.00048 0.00029 -0.00164
O28 0.00078 0.01950 -0.00220
O29 -0.03210 -0.11363 0.06223
O30 0.02633 0.00850 -0.00257
O31 -0.00038 0.00149 -0.00078
O32 0.00057 -0.00104 0.00006
O33 0.00100 0.00321 -0.00051
O34 -0.06261 -0.06178 -0.04292
O35 -0.00513 0.02570 0.00409
O36 0.01397 0.01000 0.00290
K1 -0.00565 0.00488 0.00392
K2 -0.00162 0.00186 -0.00354
K3 0.00144 -0.00131 -0.00163
K4 -0.00429 0.00367 -0.00434
K5 -0.00437 -0.00966 -0.00775
K6 -0.00259 -0.00347 0.00720
K7 0.00547 0.00062 -0.00904
K8 0.00792 -0.00106 0.00370
Sb1 0.28854 0.50476 -0.00505
Sb2 0.00246 -0.00133 -0.00010
Sb3 -0.07409 0.02498 0.02841
Sb4 0.00186 -0.00198 -0.00053
Sb5 0.00487 -0.03072 -0.00032
Sb6 0.00023 0.00477 -0.00087
Sb7 0.05991 -0.05235 -0.01510
Sb8 -0.00224 0.00389 0.00086
Sb9 -0.02890 -0.01036 -0.00100
Sb10 -0.00003 -0.00371 0.00312
Sb11 -0.07656 -0.13946 -0.00822
Sb12 0.00083 -0.00023 0.00037
Au1 -0.00041 0.00018 0.00309
Au2 0.00000 -0.00009 -0.00335
Tl1 -0.00928 -0.00289 0.02096
Tl2 0.00037 -0.00053 -0.00067

Sb1 moved by 0.00337 -0.00012 0.01462; energy -159992.143694
O1 -0.00272 -0.00147 -0.00232
O2 0.00077 -0.00058 -0.00349
O3 -0.00046 0.00009 -0.00332
O4 -0.00852 0.00837 0.01052
O5 -0.01187 -0.00578 0.00671
O6 0.07126 0.03741 0.11263
O7 0.00146 -0.00061 -0.00359
O8 -0.00003 -0.00083 -0.00394
O9 -0.00119 0.00049 -0.00472
O10 -0.00012 0.00068 0.01145
O11 0.00230 -0.00039 0.00606
O12 -0.01643 0.02778 0.08126
O13 -0.00081 0.00039 -0.00481
O14 0.00035 -0.00094 -0.00387
O15 -0.00009 -0.00042 -0.00357
O16 -0.02579 0.01466 0.08294
O17 -0.00132 -0.00091 0.01074
O18 0.00418 -0.00358 0.00760
O19 0.00015 -0.00146 -0.00677
O20 -0.00100 0.00064 -0.00653
O21 0.00157 0.00097 -0.00536
O22 0.00064 0.00787 0.00217
O23 0.00535 -0.04898 0.08328
O24 -0.00832 0.00224 0.00952
O25 0.00084 -0.00030 -0.00543
O26 0.00039 -0.00001 -0.00300
O27 -0.00103 -0.00013 -0.00407
O28 -0.00086 0.00616 0.00668
O29 0.01252 -0.04952 0.09754
O30 0.00212 -0.00133 0.01170
O31 0.00057 0.00036 -0.00393
O32 -0.00108 -0.00198 -0.00410
O33 -0.00085 0.00165 -0.00381
O34 0.05394 0.01440 0.09707
O35 0.00467 -0.01041 0.01099
O36 -0.00696 -0.00461 0.00177
K1 -0.00517 -0.00106 0.00210
K2 0.00438 -0.00052 0.00661
K3 -0.00151 0.00250 0.00411
K4 0.00642 -0.00109 0.00565
K5 0.00185 0.00905 0.00477
K6 -0.00190 -0.00247 0.00462
K7 -0.00341 0.00812 0.01194
K8 0.00464 -0.00757 0.00454
Sb1 -0.12356 0.00354 -0.44381
Sb2 0.00189 -0.00004 0.00660
Sb3 0.03315 -0.02509 -0.07009
Sb4 0.00050 -0.00239 0.00760
Sb5 0.00513 0.00554 -0.02332
Sb6 -0.00023 -0.00003 0.00990
Sb7 0.02758 -0.00954 -0.06102
Sb8 -0.00262 0.00134 0.00750
Sb9 0.00512 -0.00442 -0.02111
Sb10 0.00142 0.00023 0.00974
Sb11 -0.01706 0.03420 -0.07502
Sb12 0.00130 0.00284 0.00880
Au1 0.00000 0.00033 0.00310
Au2 -0.00004 0.00089 0.00356
Tl1 -0.01173 -0.00561 0.01718
Tl2 0.00020 0.00134 0.00204

Sb1 moved by -0.00337 0.00012 -0.01462; energy -159992.143734
O1 -0.00160 -0.00088 0.00450
O2 -0.00116 -0.00029 0.00364
O3 -0.00056 0.00005 0.00421
O4 0.00800 -0.00936 -0.01007
O5 0.01202 0.00459 -0.00569
O6 -0.06380 -0.03470 -0.10824
O7 -0.00071 -0.00088 0.00312
O8 0.00028 0.00150 0.00297
O9 0.00033 -0.00178 0.00295
O10 0.00075 -0.00019 -0.01247
O11 -0.00262 0.00161 -0.00684
O12 0.01748 -0.02760 -0.08130
O13 0.00143 0.00020 0.00506
O14 -0.00061 0.00025 0.00406
O15 0.00014 -0.00123 0.00336
O16 0.02491 -0.01187 -0.08100
O17 0.00134 0.00037 -0.01120
O18 -0.00451 0.00435 -0.00566
O19 -0.00011 0.00116 0.00556
O20 0.00095 -0.00099 0.00503
O21 -0.00111 0.00024 0.00446
O22 0.00339 -0.00704 -0.00584
O23 -0.00622 0.05256 -0.08713
O24 0.00843 -0.00169 -0.00965
O25 -0.00102 0.00124 0.00438
O26 -0.00127 0.00007 0.00595
O27 0.00133 -0.00079 0.00372
O28 -0.00215 -0.00699 -0.00691
O29 -0.01391 0.04532 -0.09522
O30 -0.00303 0.00074 -0.01273
O31 -0.00091 -0.00030 0.00355
O32 0.00046 -0.00011 0.00370
O33 0.00052 0.00054 0.00442
O34 -0.05860 -0.01782 -0.10031
O35 -0.00272 0.00888 -0.01010
O36 0.00795 0.00632 -0.00601
K1 0.00541 0.00095 -0.00252
K2 -0.00416 0.00084 -0.00592
K3 0.00106 -0.00247 -0.00328
K4 -0.00726 0.00070 -0.00589
K5 -0.00236 -0.00896 -0.00505
K6 0.00207 0.00169 -0.00353
K7 0.00323 -0.00726 -0.01435
K8 -0.00418 0.00764 -0.00540
Sb1 0.12359 -0.00567 0.44144
Sb2 0.00136 0.00027 -0.00756
Sb3 -0.03228 0.02458 0.07209
Sb4 -0.00021 0.00111 -0.00942
Sb5 -0.00561 -0.00354 0.02136
Sb6 -0.00046 0.00113 -0.00980
Sb7 -0.02764 0.00762 0.06631
Sb8 0.00121 0.00114 -0.00733
Sb9 -0.00771 0.00395 0.01956
Sb10 0.00020 -0.00112 -0.00580
Sb11 0.01844 -0.03382 0.07643
Sb12 -0.00020 -0.00172 -0.00743
Au1 -0.00070 0.00046 -0.00177
Au2 0.00062 -0.00046 -0.00318
Tl1 0.01208 0.00688 -0.01557
Tl2 0.00038 0.00058 -0.00167

Sb2 moved by 0.01500 0.00000 0.00000; energy -159992.143037
O1 0.05188 -0.01755 0.02304
O2 0.04207 0.01134 -0.00431
O3 0.08118 0.01671 -0.03145
O4 0.00143 -0.00081 -0.00274
O5 0.00118 -0.00057 0.00060
O6 -0.00081 0.00079 -0.00063
O7 0.10004 0.04260 -0.06833
O8 0.03988 -0.01919 -0.00754
O9 0.10591 -0.02671 0.05858
O10 -0.00068 -0.00051 0.00060
O11 0.00021 -0.00075 -0.00160
O12 0.00054 0.00067 0.00046
O13 -0.01832 0.01655 0.00347
O14 0.00396 0.01120 -0.00065
O15 -0.01112 -0.00572 -0.00402
O16 -0.00019 0.00064 0.00126
O17 -0.00001 0.00013 -0.00267
O18 0.00046 -0.00039 -0.00010
O19 -0.00222 0.00738 0.00021
O20 -0.01811 0.00725 -0.00297
O21 -0.01026 -0.00505 0.00048
O22 0.00041 -0.00047 -0.01016
O23 -0.00055 0.00092 -0.00085
O24 0.00260 0.00065 0.00129
O25 -0.00189 -0.00582 -0.00185
O26 -0.01444 -0.00670 0.00644
O27 -0.00811 0.00408 -0.00051
O28 -0.00258 0.00000 0.00111
O29 -0.00211 -0.00034 0.00061
O30 -0.00049 0.00005 0.00161
O31 -0.01968 -0.01795 -0.00254
O32 0.00448 -0.01486 -0.00037
O33 -0.00874 0.00538 0.00256
O34 -0.00049 0.00056 0.00141
O35 0.00050 -0.00079 0.00150
O36 -0.00109 0.00103 -0.00076
K1 -0.00034 0.00223 -0.00404
K2 -0.00249 -0.00648 0.00447
K3 -0.00168 0.00680 0.00405
K4 0.00052 0.00013 -0.00048
K5 -0.00003 -0.00206 -0.00193
K6 0.00977 -0.00150 -0.00660
K7 -0.00309 -0.00237 -0.00962
K8 0.00364 0.00088 0.00607
Sb1 0.00182 -0.00255 -0.00167
Sb2 -0.54906 -0.03530 0.02833
Sb3 -0.00082 0.00018 0.00240
Sb4 0.14910 0.00024 -0.00750
Sb5 0.00034 0.00105 -0.00267
Sb6 0.02463 -0.01795 0.00103
Sb7 -0.00305 -0.00485 0.00540
Sb8 0.01580 0.08503 0.02674
Sb9 0.00007 0.00304 0.00183
Sb10 0.02176 0.01710 0.00128
Sb11 0.00326 0.00060 -0.00112
Sb12 0.01174 -0.06668 -0.01842
Au1 0.00287 0.00414 0.02412
Au2 0.00189 -0.00019 -0.00293
Tl1 0.00153 0.00039 0.00243
Tl2 -0.00306 0.01438 -0.01236

Sb2 moved by -0.01500 0.00000 0.00000; energy -159992.142929
O1 -0.05349 0.01276 -0.01794
O2 -0.04281 -0.01312 0.00382
O3 -0.08878 -0.01971 0.03764
O4 -0.00194 -0.00013 0.00310
O5 -0.00110 -0.00063 0.00042
O6 0.00096 -0.00071 0.00077
O7 -0.09499 -0.03960 0.06300
O8 -0.04011 0.02055 0.00702
O9 -0.11514 0.02847 -0.06712
O10 0.00130 0.00091 -0.00153
O11 -0.00057 0.00197 0.00083
O12 -0.00086 0.00007 -0.00008
O13 0.01908 -0.01601 -0.00320
O14 -0.00425 -0.01197 0.00090
O15 0.01120 0.00395 0.00385
O16 0.00059 0.00116 0.00022
O17 -0.00001 -0.00073 0.00217
O18 -0.00075 0.00112 0.00205
O19 0.00231 -0.00774 -0.00137
O20 0.01800 -0.00766 0.00154
O21 0.01076 0.00628 -0.00132
O22 0.00361 0.00127 0.00659
O23 0.00021 -0.00195 -0.00039
O24 -0.00247 -0.00006 -0.00133
O25 0.00175 0.00682 0.00077
O26 0.01352 0.00679 -0.00354
O27 0.00847 -0.00501 0.00013
O28 -0.00041 -0.00076 -0.00133
O29 0.00154 -0.00062 0.00025
O30 -0.00032 -0.00065 -0.00267
O31 0.01948 0.01806 0.00212
O32 -0.00512 0.01287 -0.00010
O33 0.00844 -0.00306 -0.00198
O34 0.00066 0.00005 -0.00068
O35 0.00140 -0.00070 -0.00052
O36 0.00212 0.00072 -0.00343
K1 0.00062 -0.00234 0.00367
K2 0.00266 0.00679 -0.00379
K3 0.00127 -0.00682 -0.00323
K4 -0.00127 -0.00050 0.00029
K5 -0.00054 0.00206 0.00167
K6 -0.00953 0.00076 0.00759
K7 0.00290 0.00340 0.00738
K8 -0.00323 -0.00070 -0.00697
Sb1 -0.00030 0.00063 -0.00170
Sb2 0.56413 0.03367 -0.02569
Sb3 0.00176 -0.00068 -0.00019
Sb4 -0.15178 -0.00152 0.00579
Sb5 -0.00080 0.00095 0.00065
Sb6 -0.02533 0.01925 -0.00107
Sb7 0.00287 0.00310 -0.00035
Sb8 -0.01749 -0.08185 -0.02654
Sb9 -0.00268 -0.00351 -0.00339
Sb10 -0.02017 -0.01820 0.00278
Sb11 -0.00199 -0.00025 0.00232
Sb12 -0.01092 0.06727 0.01977
Au1 -0.00347 -0.00345 -0.02284
Au2 -0.00133 0.00063 0.00328
Tl1 -0.00128 0.00077 -0.00077
Tl2 0.00365 -0.01245 0.01269

Sb2 moved by 0.00746 0.01302 0.00000; energy -159992.142580
O1 0.00512 0.03209 0.00774
O2 0.02589 0.10797 0.05743
O3 0.05636 0.05032 -0.03983
O4 0.00048 0.00041 0.00057
O5 0.00105 -0.00156 0.00198
O6 0.00016 -0.00091 -0.00048
O7 0.09377 0.08655 -0.06829
O8 0.01183 0.09723 0.05568
O9 0.03955 0.02772 0.00531
O10 -0.00084 -0.00072 0.00060
O11 -0.00027 0.00117 -0.00052
O12 0.00014 0.00018 -0.00016
O13 -0.00931 0.01082 -0.00028
O14 -0.00265 -0.01145 0.00344
O15 -0.02531 -0.00926 -0.00398
O16 -0.00049 -0.00086 0.00090
O17 0.00016 0.00010 -0.00141
O18 -0.00101 -0.00008 0.00081
O19 -0.00064 -0.01126 -0.00155
O20 -0.00833 0.00166 -0.00199
O21 -0.01536 -0.01107 0.00223
O22 0.00177 -0.00011 0.00030
O23 0.00094 -0.00099 -0.00133
O24 0.00075 -0.00024 0.00128
O25 -0.00216 -0.01780 -0.00515
O26 -0.00860 -0.00512 0.00321
O27 0.00520 -0.00520 0.00043
O28 -0.00151 0.00048 0.00058
O29 -0.00118 -0.00049 0.00154
O30 -0.00011 0.00138 0.00214
O31 -0.00936 -0.00702 -0.00345
O32 0.00540 -0.02781 0.00281
O33 0.01457 -0.00193 0.00040
O34 0.00020 0.00054 0.00076
O35 0.00057 -0.00016 0.00140
O36 0.00072 0.00147 -0.00046
K1 0.00131 0.00346 -0.00700
K2 -0.00659 0.00226 -0.00358
K3 0.00525 0.00795 0.00707
K4 0.00067 0.00081 0.00046
K5 -0.00231 0.00059 0.00324
K6 0.00481 -0.00611 -0.00385
K7 -0.00496 -0.00450 0.00075
K8 0.00207 -0.00080 0.00141
Sb1 0.00114 -0.00022 -0.00177
Sb2 -0.30849 -0.52991 -0.00858
Sb3 -0.00029 0.00022 0.00110
Sb4 0.07419 -0.02769 0.01943
Sb5 0.00121 0.00250 -0.00290
Sb6 0.02942 0.01132 0.00029
Sb7 -0.00062 0.00186 0.00253
Sb8 0.08072 0.14284 0.00660
Sb9 -0.00315 -0.00388 -0.00234
Sb10 -0.00448 0.02870 0.00295
Sb11 0.00154 -0.00174 -0.00188
Sb12 -0.05377 0.04814 -0.02309
Au1 0.00081 0.00143 -0.00484
Au2 0.00050 -0.00057 -0.00185
Tl1 -0.00097 0.00355 0.00508
Tl2 0.00449 0.01375 -0.01188

Sb2 moved by -0.00746 -0.01302 0.00000; energy -159992.142612
O1 -0.00971 -0.03401 -0.00582
O2 -0.02564 -0.10076 -0.05095
O3 -0.06250 -0.05188 0.04479
O4 -0.00097 -0.00134 -0.00021
O5 -0.00097 0.00035 -0.00095
O6 -0.00002 0.00098 0.00062
O7 -0.08546 -0.08257 0.06080
O8 -0.00970 -0.10229 -0.06090
O9 -0.03971 -0.02891 -0.00669
O10 0.00147 0.00113 -0.00153
O11 -0.00010 0.00006 -0.00025
O12 -0.00046 0.00056 0.00054
O13 0.00986 -0.01017 0.00057
O14 0.00227 0.01080 -0.00322
O15 0.02524 0.00752 0.00382
O16 0.00089 0.00267 0.00059
O17 -0.00019 -0.00071 0.00093
O18 0.00073 0.00080 0.00113
O19 0.00068 0.01092 0.00041
O20 0.00819 -0.00202 0.00053
O21 0.01578 0.01235 -0.00306
O22 0.00228 0.00090 -0.00386
O23 -0.00128 -0.00005 0.00009
O24 -0.00062 0.00083 -0.00133
O25 0.00205 0.01876 0.00403
O26 0.00768 0.00514 -0.00028
O27 -0.00485 0.00423 -0.00080
O28 -0.00147 -0.00124 -0.00082
O29 0.00060 -0.00047 -0.00069
O30 -0.00071 -0.00197 -0.00319
O31 0.00911 0.00698 0.00303
O32 -0.00604 0.02556 -0.00326
O33 -0.01482 0.00411 0.00015
O34 -0.00004 0.00006 -0.00002
O35 0.00134 -0.00135 -0.00043
O36 0.00030 0.00028 -0.00373
K1 -0.00102 -0.00357 0.00659
K2 0.00670 -0.00196 0.00424
K3 -0.00569 -0.00799 -0.00634
K4 -0.00141 -0.00119 -0.00065
K5 0.00176 -0.00060 -0.00351
K6 -0.00462 0.00535 0.00495
K7 0.00474 0.00550 -0.00306
K8 -0.00165 0.00100 -0.00228
Sb1 0.00039 -0.00172 -0.00161
Sb2 0.30470 0.52068 0.00841
Sb3 0.00123 -0.00074 0.00112
Sb4 -0.07427 0.02698 -0.02122
Sb5 -0.00169 -0.00050 0.00089
Sb6 -0.02989 -0.01030 -0.00033
Sb7 0.00046 -0.00359 0.00250
Sb8 -0.08048 -0.13755 -0.00625
Sb9 0.00054 0.00340 0.00077
Sb10 0.00594 -0.02946 0.00113
Sb11 -0.00027 0.00209 0.00307
Sb12 0.05548 -0.04717 0.02449
Au1 -0.00152 -0.00066 0.00596
Au2 0.00007 0.00100 0.00218
Tl1 0.00121 -0.00238 -0.00342
Tl2 -0.00395 -0.01183 0.01232

Sb2 moved by 0.00337 -0.00012 0.01462; energy -159992.143860
O1 0.03799 -0.00759 0.07231
O2 -0.00001 0.06309 0.09993
O3 -0.01370 -0.02423 0.07527
O4 0.00021 -0.00002 -0.00624
O5 -0.00001 0.00064 -0.00315
O6 -0.00060 -0.00046 -0.00414
O7 -0.03456 -0.01634 0.08831
O8 0.01176 0.04580 0.08621
O9 0.06496 -0.03442 0.10892
O10 -0.00033 0.00062 -0.00374
O11 0.00018 -0.00029 -0.00407
O12 -0.00054 -0.00032 -0.00395
O13 -0.00068 -0.00051 0.01183
O14 0.00213 0.00580 0.01086
O15 -0.00783 -0.00191 0.00936
O16 0.00081 0.00120 -0.00310
O17 -0.00149 -0.00019 -0.00745
O18 -0.00024 -0.00057 -0.00313
O19 0.00085 -0.00573 0.00581
O20 -0.01229 0.00463 0.00495
O21 0.00428 0.00508 0.00562
O22 0.00003 0.00032 -0.01269
O23 0.00018 0.00087 -0.00401
O24 0.00075 0.00068 -0.00335
O25 -0.00103 -0.00715 0.00524
O26 0.00162 0.00040 0.00839
O27 -0.00694 0.00478 0.00637
O28 -0.00057 -0.00047 -0.00367
O29 -0.00101 0.00021 -0.00337
O30 0.00024 -0.00107 -0.00557
O31 -0.00796 -0.00921 0.00974
O32 -0.00138 0.00135 0.01055
O33 0.00576 0.00009 0.00962
O34 0.00039 0.00014 -0.00297
O35 0.00152 -0.00025 -0.00288
O36 -0.00073 -0.00024 -0.00634
K1 -0.00117 -0.00263 0.00399
K2 0.00220 -0.00805 0.00582
K3 0.00367 0.00703 0.00541
K4 0.00006 -0.00018 0.00026
K5 -0.00194 0.00190 0.00433
K6 -0.00480 0.00047 0.00373
K7 -0.00759 0.00424 0.01123
K8 0.00408 0.00090 0.00622
Sb1 0.00073 -0.00161 0.00547
Sb2 -0.09541 -0.02843 -0.42914
Sb3 0.00070 -0.00136 0.00915
Sb4 0.03523 0.02698 -0.07207
Sb5 -0.00070 0.00062 0.00573
Sb6 0.00493 -0.00429 -0.02124
Sb7 -0.00052 -0.00466 0.01266
Sb8 0.02681 0.00637 -0.06326
Sb9 0.00086 0.00390 0.01136
Sb10 0.00452 0.00404 -0.01966
Sb11 0.00075 0.00143 0.00856
Sb12 -0.01818 -0.02743 -0.07078
Au1 0.00452 0.00048 0.02627
Au2 0.00169 0.00053 0.00139
Tl1 0.00041 0.00086 0.00468
Tl2 -0.00262 -0.00585 0.00445

Sb2 moved by -0.00337 0.00012 -0.01462; energy -159992.143861
O1 -0.03850 0.00224 -0.06689
O2 -0.00008 -0.05923 -0.09741
O3 0.01160 0.02386 -0.07413
O4 -0.00069 -0.00095 0.00664
O5 0.00009 -0.00186 0.00417
O6 0.00075 0.00052 0.00427
O7 0.03688 0.01590 -0.08927
O8 -0.01083 -0.04787 -0.08814
O9 -0.07346 0.03571 -0.11530
O10 0.00096 -0.00022 0.00282
O11 -0.00057 0.00150 0.00330
O12 0.00023 0.00104 0.00433
O13 0.00126 0.00117 -0.01153
O14 -0.00245 -0.00651 -0.01058
O15 0.00790 0.00023 -0.00948
O16 -0.00041 0.00062 0.00458
O17 0.00147 -0.00039 0.00697
O18 -0.00002 0.00129 0.00506
O19 -0.00077 0.00541 -0.00697
O20 0.01217 -0.00499 -0.00643
O21 -0.00381 -0.00381 -0.00649
O22 0.00398 0.00050 0.00907
O23 -0.00052 -0.00188 0.00277
O24 -0.00061 -0.00008 0.00331
O25 0.00089 0.00816 -0.00628
O26 -0.00253 -0.00035 -0.00540
O27 0.00727 -0.00571 -0.00670
O28 -0.00241 -0.00029 0.00343
O29 0.00044 -0.00117 0.00421
O30 -0.00109 0.00047 0.00453
O31 0.00763 0.00921 -0.01019
O32 0.00070 -0.00338 -0.01101
O33 -0.00600 0.00211 -0.00905
O34 -0.00021 0.00047 0.00369
O35 0.00038 -0.00123 0.00386
O36 0.00173 0.00200 0.00217
K1 0.00148 0.00254 -0.00434
K2 -0.00210 0.00846 -0.00513
K3 -0.00414 -0.00713 -0.00455
K4 -0.00080 -0.00020 -0.00050
K5 0.00141 -0.00194 -0.00457
K6 0.00503 -0.00122 -0.00257
K7 0.00721 -0.00312 -0.01331
K8 -0.00372 -0.00072 -0.00708
Sb1 0.00078 -0.00033 -0.00882
Sb2 0.10122 0.02680 0.42818
Sb3 0.00024 0.00091 -0.00694
Sb4 -0.03489 -0.02819 0.07049
Sb5 0.00022 0.00138 -0.00775
Sb6 -0.00559 0.00537 0.02127
Sb7 0.00030 0.00283 -0.00759
Sb8 -0.02832 -0.00405 0.06324
Sb9 -0.00341 -0.00434 -0.01295
Sb10 -0.00292 -0.00497 0.02360
Sb11 0.00055 -0.00110 -0.00736
Sb12 0.01923 0.02844 0.07191
Au1 -0.00504 0.00013 -0.02483
Au2 -0.00111 -0.00010 -0.00111
Tl1 -0.00015 0.00031 -0.00307
Tl2 0.00315 0.00774 -0.00419

Sb3 moved by 0.01500 0.00000 0.00000; energy -159992.142883
O1 -0.00196 -0.00105 0.00261
O2 0.00074 -0.00036 -0.00117
O3 -0.00051 -0.00112 -0.00018
O4 0.04279 -0.01448 -0.00112
O5 0.08097 0.02768 0.05463
O6 0.08251 -0.01786 -0.04053
O7 0.00062 -0.00030 -0.00150
O8 -0.00005 0.00124 0.00054
O9 0.00009 -0.00069 -0.00120
O10 0.04227 0.01256 0.00385
O11 0.08463 -0.02980 -0.05599
O12 0.11207 0.03804 0.05130
O13 -0.00038 0.00067 0.00027
O14 -0.00099 -0.00018 0.00142
O15 -0.00007 -0.00097 0.00127
O16 -0.01724 0.00952 0.00209
O17 -0.00249 0.00746 -0.00125
O18 -0.00997 -0.00466 -0.00005
O19 -0.00007 0.00021 0.00193
O20 -0.00015 -0.00089 0.00027
O21 -0.00121 0.00025 -0.00022
O22 0.00654 0.01350 -0.00048
O23 -0.01755 0.01687 -0.00625
O24 -0.01099 -0.00478 0.00370
O25 0.00098 -0.00001 -0.00248
O26 -0.00008 0.00036 0.00160
O27 -0.00063 -0.00028 -0.00126
O28 0.00264 -0.01374 0.00041
O29 -0.01887 -0.01816 0.00348
O30 -0.01238 0.00470 -0.00363
O31 -0.00031 -0.00057 -0.00063
O32 -0.00012 -0.00098 -0.00243
O33 0.00103 0.00132 0.00011
O34 -0.01723 -0.00779 -0.00269
O35 -0.00066 -0.00829 0.00202
O36 -0.00995 0.00629 0.00206
K1 0.00914 -0.00134 0.00726
K2 -0.00827 0.00029 -0.00008
K3 0.00184 -0.00063 0.00050
K4 0.00702 0.00029 -0.00635
K5 -0.00265 -0.00671 -0.00376
K6 0.00110 -0.00006 0.00050
K7 0.00185 0.00366 0.00539
K8 -0.00164 0.00635 -0.00359
Sb1 0.15021 -0.00129 -0.00277
Sb2 0.00032 -0.00002 0.00005
Sb3 -0.56842 -0.00513 -0.01442
Sb4 -0.00034 0.00044 -0.00061
Sb5 0.01322 0.08075 -0.02560
Sb6 0.00223 0.00060 -0.00257
Sb7 0.02393 -0.01978 0.00358
Sb8 -0.00086 0.00180 0.00121
Sb9 0.01604 -0.08445 0.01962
Sb10 -0.00010 0.00003 0.00412
Sb11 0.02358 0.01964 0.00020
Sb12 0.00109 -0.00174 -0.00120
Au1 -0.00056 0.00015 -0.00180
Au2 0.00053 0.00047 -0.00285
Tl1 -0.00309 -0.00935 0.01509
Tl2 -0.00019 0.00231 -0.00242

Sb3 moved by -0.01500 0.00000 0.00000; energy -159992.142810
O1 -0.00236 -0.00130 -0.00043
O2 -0.00113 -0.00051 0.00130
O3 -0.00051 0.00124 0.00106
O4 -0.04367 0.01419 0.00100
O5 -0.07759 -0.02537 -0.04962
O6 -0.08874 0.02033 0.04621
O7 0.00013 -0.00120 0.00101
O8 0.00030 -0.00056 -0.00150
O9 -0.00094 -0.00061 -0.00058
O10 -0.04202 -0.01304 -0.00426
O11 -0.08102 0.02709 0.05099
O12 -0.12118 -0.04108 -0.05756
O13 0.00099 -0.00008 -0.00003
O14 0.00072 -0.00048 -0.00122
O15 0.00012 -0.00067 -0.00147
O16 0.01759 -0.00775 -0.00065
O17 0.00249 -0.00817 0.00075
O18 0.00976 0.00540 0.00195
O19 0.00012 -0.00048 -0.00309
O20 0.00010 0.00051 -0.00174
O21 0.00163 0.00096 -0.00066
O22 -0.00254 -0.01280 -0.00321
O23 0.01733 -0.01795 0.00500
O24 0.01114 0.00521 -0.00377
O25 -0.00115 0.00096 0.00142
O26 -0.00079 -0.00030 0.00136
O27 0.00095 -0.00064 0.00093
O28 -0.00565 0.01308 -0.00059
O29 0.01841 0.01726 -0.00261
O30 0.01160 -0.00519 0.00261
O31 -0.00002 0.00061 0.00026
O32 -0.00050 -0.00111 0.00203
O33 -0.00136 0.00087 0.00050
O34 0.01734 0.00845 0.00346
O35 0.00260 0.00688 -0.00103
O36 0.01105 -0.00457 -0.00624
K1 -0.00882 0.00124 -0.00752
K2 0.00843 0.00003 0.00066
K3 -0.00227 0.00064 0.00035
K4 -0.00774 -0.00069 0.00606
K5 0.00211 0.00671 0.00351
K6 -0.00091 -0.00070 0.00063
K7 -0.00211 -0.00265 -0.00767
K8 0.00209 -0.00619 0.00276
Sb1 -0.15167 -0.00063 -0.00042
Sb2 0.00290 0.00026 -0.00101
Sb3 0.58114 0.00677 0.01772
Sb4 0.00062 -0.00168 -0.00121
Sb5 -0.01401 -0.07815 0.02363
Sb6 -0.00289 0.00049 0.00263
Sb7 -0.02413 0.01823 0.00159
Sb8 -0.00052 0.00069 -0.00103
Sb9 -0.01892 0.08337 -0.02119
Sb10 0.00171 -0.00092 -0.00017
Sb11 -0.02234 -0.01950 0.00092
Sb12 0.00000 0.00281 0.00254
Au1 -0.00013 0.00065 0.00309
Au2 0.00004 -0.00005 0.00319
Tl1 0.00343 0.01053 -0.01344
Tl2 0.00076 -0.00040 0.00276

Sb3 moved by 0.00746 0.01302 0.00000; energy -159992.142726
O1 -0.00212 -0.00150 -0.00020
O2 0.00013 0.00056 -0.00072
O3 -0.00047 -0.00292 0.00205
O4 0.01567 0.07853 -0.04723
O5 0.07352 0.07402 0.05687
O6 0.03265 0.03153 0.00122
O7 0.00107 0.00030 -0.00038
O8 0.00042 -0.00032 -0.00023
O9 -0.00045 -0.00078 0.00173
O10 0.03124 0.11581 -0.05132
O11 0.00985 0.04348 -0.00244
O12 0.07706 0.06429 0.05279
O13 0.00007 0.00077 -0.00002
O14 -0.00113 0.00050 0.00112
O15 -0.00006 -0.00020 -0.00019
O16 -0.00753 0.00301 0.00154
O17 -0.00139 -0.01308 -0.00010
O18 -0.01518 -0.01036 -0.00131
O19 0.00014 0.00048 0.00035
O20 -0.00059 0.00015 0.00026
O21 -0.00067 0.00088 -0.00093
O22 0.00049 -0.00829 -0.00654
O23 -0.00987 0.01049 -0.00267
O24 -0.02378 -0.00675 0.00441
O25 0.00025 0.00028 -0.00121
O26 -0.00031 -0.00041 0.00053
O27 0.00100 -0.00151 0.00082
O28 0.00423 -0.02584 -0.00308
O29 -0.00920 -0.00754 0.00396
O30 0.01433 -0.00437 -0.00057
O31 -0.00081 -0.00157 -0.00007
O32 -0.00050 -0.00027 -0.00222
O33 0.00056 0.00033 -0.00020
O34 -0.00940 -0.00589 -0.00114
O35 -0.00055 -0.01852 0.00388
O36 0.00416 -0.00336 -0.00310
K1 0.00403 -0.00589 0.00324
K2 -0.00401 -0.00679 -0.00015
K3 0.00139 0.00145 0.00036
K4 0.00220 -0.00373 -0.00173
K5 -0.00630 0.00167 0.00286
K6 0.00032 0.00069 0.00042
K7 0.00276 0.00302 0.00458
K8 0.00563 0.00721 -0.00770
Sb1 0.07620 -0.02672 -0.02473
Sb2 0.00134 0.00032 -0.00131
Sb3 -0.29235 -0.51568 -0.00122
Sb4 0.00013 0.00068 -0.00205
Sb5 0.07510 0.13332 -0.00351
Sb6 0.00046 -0.00143 -0.00051
Sb7 0.02831 0.00915 0.00340
Sb8 -0.00003 -0.00121 0.00111
Sb9 -0.06364 0.05811 0.02420
Sb10 0.00156 0.00193 0.00335
Sb11 -0.00410 0.03035 0.00011
Sb12 -0.00097 0.00181 0.00074
Au1 -0.00062 0.00010 0.00405
Au2 0.00016 0.00085 0.00084
Tl1 -0.01253 -0.00482 -0.00476
Tl2 0.00212 0.00368 -0.00723

Sb3 moved by -0.00746 -0.01302 0.00000; energy -159992.142781
O1 -0.00219 -0.00085 0.00240
O2 -0.00051 -0.00143 0.00085
O3 -0.00054 0.00304 -0.00117
O4 -0.01478 -0.08424 0.05153
O5 -0.06744 -0.07049 -0.04980
O6 -0.03186 -0.03145 -0.00153
O7 -0.00032 -0.00181 -0.00010
O8 -0.00017 0.00100 -0.00073
O9 -0.00040 -0.00052 -0.00351
O10 -0.02982 -0.10659 0.04412
O11 -0.01070 -0.04155 0.00215
O12 -0.08346 -0.06501 -0.05688
O13 0.00055 -0.00019 0.00026
O14 0.00085 -0.00116 -0.00091
O15 0.00010 -0.00145 -0.00001
O16 0.00784 -0.00119 -0.00007
O17 0.00134 0.01239 -0.00042
O18 0.01488 0.01114 0.00321
O19 -0.00009 -0.00075 -0.00150
O20 0.00055 -0.00054 -0.00174
O21 0.00110 0.00034 0.00005
O22 0.00344 0.00909 0.00288
O23 0.00947 -0.01145 0.00137
O24 0.02376 0.00723 -0.00447
O25 -0.00042 0.00068 0.00015
O26 -0.00056 0.00046 0.00242
O27 -0.00069 0.00060 -0.00115
O28 -0.00722 0.02493 0.00287
O29 0.00870 0.00649 -0.00308
O30 -0.01505 0.00373 -0.00043
O31 0.00047 0.00161 -0.00031
O32 -0.00012 -0.00181 0.00182
O33 -0.00088 0.00186 0.00081
O34 0.00952 0.00645 0.00189
O35 0.00252 0.01704 -0.00285
O36 -0.00309 0.00505 -0.00108
K1 -0.00375 0.00576 -0.00360
K2 0.00416 0.00710 0.00074
K3 -0.00181 -0.00145 0.00049
K4 -0.00294 0.00332 0.00150
K5 0.00570 -0.00169 -0.00309
K6 -0.00014 -0.00144 0.00070
K7 -0.00303 -0.00198 -0.00687
K8 -0.00522 -0.00707 0.00695
Sb1 -0.07509 0.02533 0.02139
Sb2 0.00188 -0.00007 0.00035
Sb3 0.28941 0.50449 0.00396
Sb4 0.00015 -0.00191 0.00024
Sb5 -0.07404 -0.12861 0.00155
Sb6 -0.00112 0.00252 0.00058
Sb7 -0.02828 -0.01096 0.00176
Sb8 -0.00135 0.00370 -0.00092
Sb9 0.06178 -0.05865 -0.02575
Sb10 0.00006 -0.00283 0.00062
Sb11 0.00521 -0.02987 0.00099
Sb12 0.00206 -0.00077 0.00060
Au1 -0.00009 0.00069 -0.00279
Au2 0.00042 -0.00041 -0.00051
Tl1 0.01281 0.00593 0.00651
Tl2 -0.00156 -0.00177 0.00756

Sb3 moved by 0.00337 -0.00012 0.01462; energy -159992.143635
O1 -0.00262 -0.00142 -0.00164
O2 0.00020 -0.00083 -0.00404
O3 -0.00061 0.00140 -0.00411
O4 0.00322 -0.05231 0.09644
O5 0.06516 0.02567 0.10986
O6 -0.01138 0.02203 0.08358
O7 0.00035 -0.00035 -0.00428
O8 -0.00034 0.00004 -0.00355
O9 -0.00042 0.00173 -0.00652
O10 0.01559 -0.05156 0.08808
O11 -0.02808 0.01006 0.07801
O12 0.06906 0.04372 0.10114
O13 0.00004 0.00057 -0.00309
O14 0.00071 -0.00125 -0.00336
O15 0.00039 -0.00059 -0.00344
O16 0.00417 -0.00043 0.00763
O17 -0.00215 0.01068 0.00561
O18 -0.00830 -0.00561 0.00696
O19 0.00187 -0.00138 -0.00562
O20 0.00044 -0.00018 -0.00409
O21 -0.00028 0.00115 -0.00394
O22 0.00038 -0.00293 0.00775
O23 -0.00707 0.00752 0.00882
O24 0.00191 -0.00027 0.01110
O25 -0.00009 -0.00045 -0.00541
O26 0.00048 0.00019 -0.00279
O27 -0.00163 0.00011 -0.00561
O28 0.00164 -0.00853 0.01058
O29 -0.00017 0.00070 0.01138
O30 -0.00737 0.00077 0.01019
O31 0.00059 -0.00014 -0.00390
O32 -0.00235 -0.00242 -0.00645
O33 -0.00006 0.00105 -0.00404
O34 -0.01066 -0.00422 0.00531
O35 0.00208 0.00366 0.00604
O36 0.00435 -0.00243 0.00321
K1 0.00917 -0.00174 0.00565
K2 -0.00188 0.00015 0.02474
K3 0.00026 -0.00004 0.00291
K4 -0.00399 -0.00115 0.00246
K5 -0.00318 0.00501 0.00286
K6 0.00028 -0.00034 0.00178
K7 0.00298 0.00319 0.00479
K8 -0.00457 -0.00399 0.00301
Sb1 0.02567 -0.02633 -0.07086
Sb2 0.00259 -0.00067 0.00741
Sb3 -0.14358 0.00901 -0.45036
Sb4 -0.00167 -0.00216 0.00707
Sb5 -0.01813 0.03544 -0.07466
Sb6 -0.00129 -0.00018 0.00691
Sb7 0.00592 -0.00398 -0.01953
Sb8 0.00028 0.00107 0.00884
Sb9 0.02626 -0.00732 -0.06658
Sb10 0.00058 0.00159 0.01116
Sb11 0.00436 0.00503 -0.02059
Sb12 0.00147 0.00165 0.00803
Au1 -0.00004 0.00162 0.00124
Au2 0.00026 0.00079 0.00225
Tl1 0.01052 -0.01037 0.02114
Tl2 -0.00133 -0.00002 0.00448

Sb3 moved by -0.00337 0.00012 -0.01462; energy -159992.143609
O1 -0.00170 -0.00093 0.00380
O2 -0.00058 -0.00001 0.00418
O3 -0.00041 -0.00127 0.00497
O4 -0.00311 0.04681 -0.09354
O5 -0.05996 -0.02241 -0.10469
O6 0.01004 -0.02142 -0.08275
O7 0.00038 -0.00114 0.00380
O8 0.00059 0.00064 0.00260
O9 -0.00042 -0.00298 0.00471
O10 -0.01432 0.05538 -0.09034
O11 0.02902 -0.00971 -0.07923
O12 -0.07642 -0.04582 -0.10439
O13 0.00058 0.00002 0.00333
O14 -0.00097 0.00058 0.00354
O15 -0.00037 -0.00106 0.00325
O16 -0.00382 0.00225 -0.00616
O17 0.00213 -0.01135 -0.00610
O18 0.00806 0.00637 -0.00501
O19 -0.00178 0.00110 0.00443
O20 -0.00047 -0.00019 0.00263
O21 0.00070 0.00006 0.00308
O22 0.00360 0.00365 -0.01149
O23 0.00677 -0.00849 -0.01019
O24 -0.00170 0.00084 -0.01120
O25 -0.00011 0.00139 0.00434
O26 -0.00135 -0.00015 0.00575
O27 0.00197 -0.00104 0.00531
O28 -0.00467 0.00780 -0.01073
O29 -0.00045 -0.00174 -0.01048
O30 0.00659 -0.00135 -0.01118
O31 -0.00094 0.00018 0.00353
O32 0.00169 0.00032 0.00601
O33 -0.00026 0.00112 0.00466
O34 0.01076 0.00481 -0.00460
O35 -0.00016 -0.00510 -0.00507
O36 -0.00329 0.00413 -0.00746
K1 -0.00876 0.00163 -0.00600
K2 0.00198 0.00016 -0.02356
K3 -0.00068 0.00005 -0.00210
K4 0.00329 0.00077 -0.00263
K5 0.00259 -0.00497 -0.00315
K6 -0.00008 -0.00042 -0.00070
K7 -0.00328 -0.00218 -0.00703
K8 0.00496 0.00412 -0.00391
Sb1 -0.02405 0.02437 0.06771
Sb2 0.00065 0.00087 -0.00835
Sb3 0.14563 -0.00988 0.45040
Sb4 0.00193 0.00091 -0.00887
Sb5 0.01758 -0.03349 0.07247
Sb6 0.00062 0.00125 -0.00684
Sb7 -0.00613 0.00224 0.02462
Sb8 -0.00162 0.00142 -0.00867
Sb9 -0.02901 0.00711 0.06488
Sb10 0.00105 -0.00243 -0.00721
Sb11 -0.00304 -0.00466 0.02179
Sb12 -0.00041 -0.00055 -0.00667
Au1 -0.00066 -0.00083 0.00010
Au2 0.00031 -0.00037 -0.00187
Tl1 -0.01043 0.01171 -0.01963
Tl2 0.00192 0.00194 -0.00409

Sb4 moved by 0.01500 0.00000 0.00000; energy -159992.142938
O1 -0.01574 0.00580 -0.00386
O2 -0.01921 -0.01816 -0.00345
O3 0.10453 -0.02728 0.04655
O4 -0.00037 -0.00073 0.00280
O5 -0.00031 -0.00137 0.00116
O6 0.00159 0.00020 0.00019
O7 -0.01675 -0.00807 0.00177
O8 -0.01930 0.01813 0.00176
O9 0.10121 0.02343 -0.05936
O10 0.00187 0.00088 -0.00138
O11 -0.00167 0.00142 0.00055
O12 -0.00011 -0.00084 0.00057
O13 0.04237 -0.01740 -0.00019
O14 -0.00221 0.00639 0.00162
O15 -0.01115 0.00430 0.00350
O16 -0.00030 0.00164 0.00063
O17 -0.00082 0.00002 0.00096
O18 0.00036 0.00006 0.00052
O19 0.00433 0.01398 -0.00035
O20 0.08753 -0.03511 0.05899
O21 -0.01003 0.00569 -0.00136
O22 0.00109 0.00001 -0.00240
O23 -0.00080 0.00015 -0.00011
O24 -0.00133 0.00041 -0.00178
O25 0.00414 -0.01036 0.00032
O26 0.06220 0.02512 -0.02619
O27 -0.00727 -0.00495 0.00042
O28 -0.00078 -0.00137 -0.00104
O29 0.00026 -0.00056 -0.00127
O30 -0.00171 0.00070 0.00142
O31 0.03959 0.01778 0.00701
O32 -0.00239 -0.00862 -0.00079
O33 -0.00855 -0.00272 -0.00208
O34 0.00120 0.00093 -0.00031
O35 0.00267 -0.00158 -0.00043
O36 -0.00131 0.00289 0.00549
K1 0.00227 0.00037 -0.00061
K2 -0.00278 0.00635 -0.00364
K3 -0.00167 -0.00618 -0.00312
K4 0.00048 -0.00268 -0.00195
K5 0.00069 -0.00022 -0.00056
K6 0.00865 0.00101 0.00732
K7 -0.00077 0.00407 0.00822
K8 -0.00778 0.00018 -0.00110
Sb1 -0.00038 -0.00230 -0.00107
Sb2 0.15353 -0.00054 0.00080
Sb3 -0.00001 0.00001 -0.00063
Sb4 -0.56474 0.03837 -0.02391
Sb5 -0.00162 0.00289 0.00068
Sb6 0.01781 -0.08194 -0.02288
Sb7 0.00103 -0.00165 0.00276
Sb8 0.02420 0.01913 -0.00095
Sb9 0.00529 -0.00140 -0.00437
Sb10 0.01166 0.06547 0.02343
Sb11 -0.00312 -0.00036 -0.00037
Sb12 0.02156 -0.01718 0.00170
Au1 -0.00016 0.00066 0.00346
Au2 0.00584 -0.00481 -0.02427
Tl1 -0.00075 0.00287 -0.00180
Tl2 -0.00211 -0.01292 0.01295

Sb4 moved by -0.01500 0.00000 0.00000; energy -159992.142994
O1 0.01147 -0.00810 0.00600
O2 0.01866 0.01722 0.00363
O3 -0.09781 0.02367 -0.03980
O4 -0.00013 -0.00022 -0.00244
O5 0.00039 0.00016 -0.00013
O6 -0.00145 -0.00012 -0.00005
O7 0.01756 0.00653 -0.00220
O8 0.01943 -0.01740 -0.00276
O9 -0.09487 -0.02214 0.05136
O10 -0.00126 -0.00047 0.00046
O11 0.00129 -0.00020 -0.00133
O12 -0.00021 0.00157 -0.00019
O13 -0.04131 0.01710 -0.00017
O14 0.00191 -0.00700 -0.00142
O15 0.01116 -0.00608 -0.00366
O16 0.00071 0.00017 0.00085
O17 0.00079 -0.00062 -0.00146
O18 -0.00063 0.00065 0.00141
O19 -0.00426 -0.01415 -0.00087
O20 -0.09121 0.03865 -0.06501
O21 0.01040 -0.00447 0.00052
O22 0.00294 0.00078 -0.00125
O23 0.00046 -0.00117 -0.00113
O24 0.00147 0.00018 0.00173
O25 -0.00429 0.01121 -0.00136
O26 -0.06634 -0.02820 0.03251
O27 0.00751 0.00402 -0.00081
O28 -0.00221 0.00061 0.00082
O29 -0.00084 -0.00040 0.00212
O30 0.00089 -0.00130 -0.00246
O31 -0.03951 -0.01714 -0.00695
O32 0.00174 0.00645 0.00040
O33 0.00819 0.00503 0.00266
O34 -0.00103 -0.00032 0.00104
O35 -0.00076 0.00008 0.00141
O36 0.00235 -0.00111 -0.00962
K1 -0.00199 -0.00047 0.00023
K2 0.00292 -0.00603 0.00431
K3 0.00121 0.00616 0.00394
K4 -0.00121 0.00231 0.00175
K5 -0.00125 0.00021 0.00028
K6 -0.00849 -0.00174 -0.00633
K7 0.00050 -0.00303 -0.01042
K8 0.00820 0.00000 0.00033
Sb1 0.00189 0.00036 -0.00230
Sb2 -0.14735 0.00072 -0.00187
Sb3 0.00095 -0.00051 0.00284
Sb4 0.55307 -0.03900 0.02396
Sb5 0.00115 -0.00089 -0.00270
Sb6 -0.01816 0.08369 0.02290
Sb7 -0.00121 -0.00012 0.00230
Sb8 -0.02555 -0.01641 0.00102
Sb9 -0.00787 0.00095 0.00281
Sb10 -0.00977 -0.06684 -0.01952
Sb11 0.00439 0.00072 0.00156
Sb12 -0.02043 0.01806 -0.00026
Au1 -0.00053 0.00013 -0.00216
Au2 -0.00535 0.00512 0.02461
Tl1 0.00099 -0.00168 0.00347
Tl2 0.00267 0.01485 -0.01262

Sb4 moved by 0.00746 0.01302 0.00000; energy -159992.143111
O1 -0.00790 0.00039 -0.00261
O2 -0.00981 -0.00696 -0.00374
O3 0.02535 0.03155 -0.00638
O4 -0.00060 -0.00014 0.00274
O5 -0.00071 -0.00209 0.00131
O6 0.00071 -0.00024 0.00179
O7 -0.00871 -0.00599 0.00068
O8 -0.00985 0.01045 -0.00178
O9 0.06166 0.05229 -0.05374
O10 0.00099 0.00014 -0.00043
O11 -0.00107 0.00201 0.00004
O12 -0.00042 -0.00081 0.00143
O13 0.01272 0.10510 0.06513
O14 0.00049 -0.01269 -0.00277
O15 0.01424 -0.00418 -0.00017
O16 0.00056 -0.00020 0.00093
O17 -0.00019 0.00007 0.00090
O18 0.00024 0.00033 -0.00054
O19 -0.00113 -0.01253 0.00245
O20 0.00840 0.04250 0.00045
O21 0.00560 -0.00527 0.00139
O22 0.00134 0.00017 -0.00099
O23 -0.00094 -0.00072 0.00020
O24 -0.00032 -0.00081 -0.00090
O25 0.00628 -0.02197 0.00415
O26 0.05699 0.06225 -0.02014
O27 -0.01236 -0.00975 0.00101
O28 -0.00149 -0.00037 -0.00020
O29 0.00034 0.00009 0.00120
O30 -0.00069 0.00132 0.00264
O31 0.02591 0.09910 0.05695
O32 -0.00125 -0.01893 -0.00151
O33 -0.02245 -0.00599 -0.00156
O34 0.00093 0.00151 -0.00063
O35 0.00222 -0.00076 0.00048
O36 -0.00057 0.00330 0.00773
K1 0.00061 0.00169 -0.00115
K2 0.00357 0.00829 -0.00761
K3 -0.00670 0.00113 0.00326
K4 -0.00242 -0.00054 0.00444
K5 0.00042 0.00082 -0.00100
K6 0.00431 -0.00495 0.00295
K7 0.00328 -0.00063 0.00833
K8 -0.00372 -0.00655 -0.00172
Sb1 -0.00017 -0.00006 -0.00284
Sb2 0.07730 -0.02824 0.02432
Sb3 0.00116 0.00065 -0.00133
Sb4 -0.24110 -0.48103 -0.02970
Sb5 -0.00018 0.00310 0.00000
Sb6 -0.06402 0.05828 -0.02176
Sb7 -0.00020 0.00051 0.00273
Sb8 -0.00552 0.02950 -0.00111
Sb9 0.00454 -0.00374 -0.00550
Sb10 0.06381 0.11105 0.00181
Sb11 -0.00455 -0.00364 -0.00265
Sb12 0.02648 0.01291 0.00221
Au1 -0.00021 0.00054 0.00173
Au2 0.00455 -0.00545 -0.02898
Tl1 0.00105 0.00342 -0.00241
Tl2 -0.00683 0.00080 0.00045

Sb4 moved by -0.00746 -0.01302 0.00000; energy -159992.143072
O1 0.00365 -0.00274 0.00480
O2 0.00931 0.00618 0.00391
O3 -0.02731 -0.03128 0.00671
O4 0.00010 -0.00079 -0.00238
O5 0.00079 0.00088 -0.00028
O6 -0.00056 0.00032 -0.00165
O7 0.00952 0.00454 -0.00113
O8 0.01018 -0.00987 0.00076
O9 -0.05811 -0.05274 0.04819
O10 -0.00038 0.00027 -0.00050
O11 0.00069 -0.00079 -0.00082
O12 0.00010 0.00155 -0.00104
O13 -0.01382 -0.09878 -0.06005
O14 -0.00075 0.01209 0.00296
O15 -0.01430 0.00255 0.00002
O16 -0.00016 0.00200 0.00055
O17 0.00016 -0.00068 -0.00140
O18 -0.00052 0.00039 0.00248
O19 0.00130 0.01223 -0.00364
O20 -0.00794 -0.04366 -0.00130
O21 -0.00522 0.00656 -0.00226
O22 0.00269 0.00061 -0.00264
O23 0.00061 -0.00030 -0.00146
O24 0.00046 0.00140 0.00086
O25 -0.00644 0.02308 -0.00523
O26 -0.06325 -0.06633 0.02786
O27 0.01265 0.00877 -0.00142
O28 -0.00150 -0.00039 -0.00002
O29 -0.00091 -0.00104 -0.00036
O30 -0.00014 -0.00192 -0.00369
O31 -0.02761 -0.10724 -0.06368
O32 0.00057 0.01681 0.00115
O33 0.02223 0.00826 0.00215
O34 -0.00076 -0.00090 0.00137
O35 -0.00031 -0.00074 0.00050
O36 0.00162 -0.00151 -0.01184
K1 -0.00032 -0.00181 0.00077
K2 -0.00339 -0.00795 0.00818
K3 0.00628 -0.00112 -0.00243
K4 0.00167 0.00017 -0.00465
K5 -0.00099 -0.00082 0.00072
K6 -0.00413 0.00424 -0.00187
K7 -0.00353 0.00163 -0.01054
K8 0.00414 0.00673 0.00095
Sb1 0.00168 -0.00189 -0.00053
Sb2 -0.07378 0.02793 -0.02533
Sb3 -0.00021 -0.00115 0.00354
Sb4 0.24744 0.48856 0.02843
Sb5 -0.00029 -0.00109 -0.00202
Sb6 0.06263 -0.05717 0.02180
Sb7 0.00002 -0.00226 0.00233
Sb8 0.00430 -0.02712 0.00119
Sb9 -0.00712 0.00328 0.00394
Sb10 -0.06339 -0.11415 0.00198
Sb11 0.00582 0.00400 0.00385
Sb12 -0.02555 -0.01176 -0.00077
Au1 -0.00047 0.00026 -0.00045
Au2 -0.00412 0.00577 0.02940
Tl1 -0.00081 -0.00223 0.00412
Tl2 0.00745 0.00119 -0.00013

Sb4 moved by 0.00337 -0.00012 0.01462; energy -159992.143484
O1 -0.01027 0.00239 0.00560
O2 -0.00759 -0.00852 0.01047
O3 0.06348 -0.03741 0.09652
O4 0.00192 0.00037 -0.00479
O5 -0.00042 -0.00005 -0.00294
O6 0.00019 0.00037 -0.00399
O7 0.00391 0.00062 0.00667
O8 -0.00114 -0.00037 0.01085
O9 -0.01707 -0.02283 0.08356
O10 0.00020 0.00104 -0.00422
O11 0.00094 0.00034 -0.00346
O12 -0.00092 -0.00006 -0.00435
O13 0.01599 0.06215 0.10553
O14 0.00030 -0.00585 0.00661
O15 0.00376 0.00015 0.01105
O16 0.00064 0.00119 -0.00289
O17 0.00053 0.00011 -0.00398
O18 -0.00004 -0.00204 -0.00474
O19 0.00289 0.00859 0.01005
O20 0.07237 -0.03130 0.11747
O21 -0.00820 0.00703 0.00543
O22 0.00218 0.00074 -0.00621
O23 0.00025 -0.00025 -0.00342
O24 -0.00082 -0.00037 -0.00462
O25 -0.00014 0.00064 0.01063
O26 -0.01979 -0.00324 0.06509
O27 0.00291 0.00269 0.00612
O28 -0.00170 -0.00059 -0.00459
O29 -0.00246 0.00062 -0.00592
O30 -0.00094 -0.00131 -0.00484
O31 0.00585 0.04896 0.09007
O32 -0.00167 -0.00960 0.00617
O33 -0.01017 -0.00176 0.00865
O34 -0.00067 -0.00018 -0.00466
O35 0.00091 -0.00010 -0.00382
O36 0.00102 -0.00024 -0.00819
K1 0.00055 -0.00001 0.00247
K2 -0.00298 -0.00503 0.00397
K3 -0.00469 0.00409 0.00367
K4 -0.00204 0.00096 0.00296
K5 -0.00001 -0.00009 0.00148
K6 0.00900 0.00105 0.00695
K7 0.00647 0.00457 0.01196
K8 -0.00163 0.00035 0.02310
Sb1 0.00095 -0.00194 0.00687
Sb2 0.02883 0.02679 -0.07010
Sb3 0.00066 -0.00164 0.00862
Sb4 -0.14876 -0.00705 -0.46718
Sb5 0.00097 0.00114 0.00755
Sb6 -0.01714 -0.03469 -0.07592
Sb7 -0.00133 -0.00156 0.01034
Sb8 0.00493 0.00488 -0.02115
Sb9 -0.00423 0.00235 0.00796
Sb10 0.02701 0.00772 -0.06024
Sb11 0.00382 0.00156 0.01074
Sb12 0.00655 -0.00275 -0.02099
Au1 -0.00082 0.00059 0.00309
Au2 -0.00471 -0.00045 0.01571
Tl1 0.00041 -0.00091 0.00296
Tl2 0.00197 -0.01187 0.01029

Sb4 moved by -0.00337 0.00012 -0.01462; energy -159992.143497
O1 0.00602 -0.00475 -0.00336
O2 0.00717 0.00768 -0.01024
O3 -0.05805 0.03466 -0.09210
O4 -0.00245 -0.00134 0.00518
O5 0.00050 -0.00116 0.00395
O6 -0.00005 -0.00031 0.00412
O7 -0.00310 -0.00212 -0.00715
O8 0.00144 0.00096 -0.01185
O9 0.01784 0.02204 -0.08599
O10 0.00042 -0.00063 0.00330
O11 -0.00132 0.00088 0.00270
O12 0.00059 0.00078 0.00472
O13 -0.01613 -0.05781 -0.10369
O14 -0.00060 0.00524 -0.00638
O15 -0.00380 -0.00180 -0.01120
O16 -0.00023 0.00060 0.00437
O17 -0.00057 -0.00071 0.00348
O18 -0.00024 0.00280 0.00671
O19 -0.00279 -0.00882 -0.01130
O20 -0.07840 0.03601 -0.12363
O21 0.00860 -0.00577 -0.00631
O22 0.00186 0.00004 0.00259
O23 -0.00059 -0.00078 0.00218
O24 0.00095 0.00097 0.00458
O25 0.00003 0.00026 -0.01163
O26 0.01782 0.00252 -0.06171
O27 -0.00265 -0.00364 -0.00647
O28 -0.00127 -0.00016 0.00436
O29 0.00192 -0.00160 0.00680
O30 0.00012 0.00071 0.00378
O31 -0.00690 -0.05346 -0.09285
O32 0.00103 0.00745 -0.00659
O33 0.00981 0.00399 -0.00812
O34 0.00085 0.00078 0.00539
O35 0.00099 -0.00137 0.00481
O36 0.00002 0.00200 0.00402
K1 -0.00027 -0.00010 -0.00280
K2 0.00318 0.00539 -0.00325
K3 0.00429 -0.00413 -0.00278
K4 0.00129 -0.00132 -0.00319
K5 -0.00055 0.00008 -0.00172
K6 -0.00894 -0.00179 -0.00586
K7 -0.00656 -0.00346 -0.01400
K8 0.00210 -0.00018 -0.02444
Sb1 0.00057 0.00005 -0.01024
Sb2 -0.02570 -0.02653 0.06889
Sb3 0.00030 0.00117 -0.00641
Sb4 0.14939 0.00463 0.46769
Sb5 -0.00146 0.00083 -0.00958
Sb6 0.01652 0.03573 0.07616
Sb7 0.00118 -0.00021 -0.00529
Sb8 -0.00629 -0.00237 0.02130
Sb9 0.00165 -0.00282 -0.00953
Sb10 -0.02531 -0.00850 0.06435
Sb11 -0.00258 -0.00123 -0.00954
Sb12 -0.00545 0.00380 0.02235
Au1 0.00012 0.00020 -0.00185
Au2 0.00519 0.00083 -0.01542
Tl1 -0.00016 0.00209 -0.00135
Tl2 -0.00134 0.01370 -0.00999

Sb5 moved by 0.01500 0.00000 0.00000; energy -159992.142740
O1 -0.00215 -0.00073 0.00325
O2 -0.00011 -0.00097 -0.00015
O3 -0.00093 -0.00082 0.00049
O4 -0.00265 -0.00799 0.00174
O5 0.04266 0.01434 -0.00093
O6 -0.01034 -0.00441 0.00374
O7 -0.00020 -0.00036 0.00051
O8 -0.00143 0.00049 0.00007
O9 -0.00096 -0.00146 -0.00146
O10 0.08067 0.02989 0.04632
O11 0.00465 -0.01232 -0.00077
O12 -0.01041 -0.00421 -0.00076
O13 0.00007 0.00054 0.00034
O14 -0.00010 -0.00070 0.00054
O15 0.00043 -0.00060 -0.00011
O16 -0.01949 0.01877 -0.00227
O17 -0.01814 -0.00940 -0.00129
O18 0.10608 0.02981 0.05777
O19 -0.00120 -0.00061 0.00031
O20 0.00097 -0.00038 -0.00070
O21 0.00015 0.00189 -0.00134
O22 -0.01244 -0.01507 0.00497
O23 -0.01816 0.00772 0.00248
O24 0.09802 -0.02994 -0.04669
O25 0.00138 0.00148 0.00025
O26 0.00057 0.00004 -0.00015
O27 -0.00101 -0.00007 -0.00138
O28 0.08028 -0.02919 -0.05251
O29 0.00413 0.01367 0.00043
O30 -0.01217 0.00504 -0.00049
O31 0.00159 -0.00044 -0.00264
O32 0.00093 -0.00084 -0.00008
O33 0.00014 0.00099 0.00213
O34 -0.00247 0.00673 -0.00105
O35 0.04242 -0.00956 -0.00592
O36 -0.00642 0.00350 -0.00716
K1 -0.00138 -0.00642 0.00294
K2 0.00028 0.00223 -0.00185
K3 0.00314 -0.00089 0.00660
K4 -0.00223 -0.00514 -0.00387
K5 0.00935 0.00097 -0.00716
K6 -0.00044 -0.00260 -0.00339
K7 -0.00021 0.00091 0.00015
K8 -0.00247 0.00704 0.00351
Sb1 0.02462 -0.02054 -0.00188
Sb2 0.00218 0.00147 -0.00107
Sb3 0.01423 0.07756 -0.01971
Sb4 -0.00125 0.00024 0.00067
Sb5 -0.59059 0.00072 -0.00279
Sb6 0.00126 0.00031 -0.00065
Sb7 0.16099 -0.00191 -0.00351
Sb8 -0.00177 0.00033 0.00035
Sb9 0.01958 0.01883 -0.00064
Sb10 -0.00306 -0.00020 0.00282
Sb11 0.01494 -0.07976 0.02673
Sb12 0.00387 -0.00095 -0.00152
Au1 -0.00066 0.00057 -0.00474
Au2 0.00033 0.00045 0.00361
Tl1 0.01141 -0.00017 0.01093
Tl2 -0.00647 0.00213 -0.00306

Sb5 moved by -0.01500 0.00000 0.00000; energy -159992.142802
O1 -0.00216 -0.00162 -0.00105
O2 -0.00027 0.00011 0.00028
O3 -0.00009 0.00094 0.00039
O4 0.00212 0.00696 -0.00139
O5 -0.04222 -0.01487 0.00144
O6 0.01047 0.00461 -0.00357
O7 0.00095 -0.00115 -0.00099
O8 0.00168 0.00019 -0.00104
O9 0.00012 0.00016 -0.00032
O10 -0.08417 -0.03346 -0.05168
O11 -0.00500 0.01348 -0.00006
O12 0.01004 0.00493 0.00117
O13 0.00054 0.00004 -0.00010
O14 -0.00016 0.00004 -0.00035
O15 -0.00039 -0.00105 -0.00010
O16 0.01976 -0.01690 0.00379
O17 0.01818 0.00876 0.00077
O18 -0.09845 -0.02586 -0.04957
O19 0.00126 0.00034 -0.00148
O20 -0.00101 0.00000 -0.00076
O21 0.00028 -0.00067 0.00046
O22 0.01636 0.01582 -0.00861
O23 0.01788 -0.00871 -0.00369
O24 -0.09109 0.02718 0.04100
O25 -0.00156 -0.00053 -0.00132
O26 -0.00144 0.00002 0.00312
O27 0.00131 -0.00084 0.00103
O28 -0.08692 0.03233 0.05638
O29 -0.00468 -0.01453 0.00048
O30 0.01128 -0.00561 -0.00058
O31 -0.00193 0.00049 0.00226
O32 -0.00156 -0.00125 -0.00032
O33 -0.00047 0.00120 -0.00153
O34 0.00261 -0.00603 0.00179
O35 -0.04024 0.00728 0.00740
O36 0.00740 -0.00185 0.00295
K1 0.00164 0.00628 -0.00329
K2 -0.00012 -0.00192 0.00254
K3 -0.00356 0.00090 -0.00572
K4 0.00149 0.00475 0.00364
K5 -0.00995 -0.00096 0.00701
K6 0.00064 0.00186 0.00450
K7 -0.00004 0.00012 -0.00239
K8 0.00287 -0.00686 -0.00437
Sb1 -0.02309 0.01839 -0.00159
Sb2 0.00104 -0.00121 0.00011
Sb3 -0.01301 -0.07870 0.02192
Sb4 0.00153 -0.00147 -0.00248
Sb5 0.57908 0.00169 0.00037
Sb6 -0.00193 0.00077 0.00072
Sb7 -0.15794 0.00009 0.00845
Sb8 0.00039 0.00216 -0.00017
Sb9 -0.02213 -0.01912 -0.00084
Sb10 0.00467 -0.00070 0.00112
Sb11 -0.01334 0.08070 -0.02554
Sb12 -0.00276 0.00199 0.00287
Au1 -0.00005 0.00022 0.00599
Au2 0.00025 -0.00002 -0.00331
Tl1 -0.01114 0.00132 -0.00928
Tl2 0.00705 -0.00023 0.00352

Sb5 moved by 0.00746 0.01302 0.00000; energy -159992.142885
O1 -0.00218 -0.00088 0.00232
O2 -0.00052 -0.00153 0.00014
O3 -0.00101 0.00051 0.00017
O4 -0.00237 -0.01966 0.00236
O5 0.02551 0.09370 -0.05041
O6 -0.02481 -0.00748 0.00359
O7 0.00071 -0.00186 0.00034
O8 -0.00064 0.00019 -0.00074
O9 -0.00137 -0.00228 -0.00090
O10 0.06839 0.07169 0.04107
O11 0.00633 -0.02385 -0.00388
O12 -0.01552 -0.00940 -0.00275
O13 0.00027 -0.00018 0.00013
O14 -0.00157 -0.00003 0.00133
O15 0.00059 -0.00088 -0.00041
O16 -0.00991 0.01171 0.00130
O17 -0.01029 -0.00736 -0.00018
O18 0.06972 0.05831 0.05673
O19 -0.00152 0.00023 0.00062
O20 -0.00003 -0.00126 -0.00165
O21 0.00111 0.00133 -0.00053
O22 -0.00465 -0.00520 0.00285
O23 -0.00698 0.00047 0.00174
O24 0.02790 0.03232 0.00647
O25 0.00233 0.00180 0.00053
O26 -0.00002 0.00078 0.00184
O27 -0.00159 0.00105 -0.00298
O28 0.00601 0.04441 0.00061
O29 -0.00168 -0.01231 -0.00330
O30 0.00570 -0.00629 -0.00147
O31 0.00052 0.00042 -0.00217
O32 0.00108 -0.00015 0.00240
O33 0.00010 0.00282 -0.00051
O34 -0.00059 -0.01257 0.00088
O35 0.02033 0.08043 -0.04515
O36 0.01456 -0.00162 -0.00068
K1 -0.00692 0.00141 -0.00397
K2 0.00257 0.00286 -0.00570
K3 0.00130 -0.00177 0.00427
K4 -0.00449 0.00052 0.00176
K5 0.00449 -0.00478 -0.00326
K6 -0.00162 0.00085 0.00296
K7 0.00164 0.00443 -0.00450
K8 0.00422 0.00896 0.00696
Sb1 0.02969 0.01121 -0.00154
Sb2 0.00194 0.00226 -0.00111
Sb3 0.07541 0.12871 0.00631
Sb4 0.00108 0.00096 -0.00034
Sb5 -0.28845 -0.48999 -0.01501
Sb6 -0.00019 0.00155 -0.00032
Sb7 0.07809 -0.03019 -0.02435
Sb8 -0.00234 0.00182 -0.00069
Sb9 -0.00727 0.02956 -0.00153
Sb10 -0.00167 -0.00454 0.00239
Sb11 -0.06363 0.05674 0.02132
Sb12 0.00300 -0.00151 0.00023
Au1 -0.00048 0.00045 -0.00246
Au2 0.00008 0.00008 -0.00186
Tl1 0.01194 -0.00201 0.01503
Tl2 -0.00232 -0.00495 -0.00431

Sb5 moved by -0.00746 -0.01302 0.00000; energy -159992.142807
O1 -0.00214 -0.00147 -0.00012
O2 0.00014 0.00066 0.00000
O3 0.00000 -0.00038 0.00070
O4 0.00181 0.01869 -0.00205
O5 -0.02658 -0.10297 0.05755
O6 0.02510 0.00765 -0.00343
O7 0.00004 0.00035 -0.00083
O8 0.00089 0.00050 -0.00023
O9 0.00052 0.00098 -0.00090
O10 -0.07439 -0.07599 -0.04808
O11 -0.00670 0.02526 0.00307
O12 0.01523 0.01007 0.00319
O13 0.00034 0.00077 0.00011
O14 0.00130 -0.00063 -0.00113
O15 -0.00055 -0.00077 0.00021
O16 0.01038 -0.00998 0.00024
O17 0.01032 0.00681 -0.00033
O18 -0.06476 -0.05631 -0.05068
O19 0.00158 -0.00051 -0.00179
O20 -0.00001 0.00088 0.00017
O21 -0.00068 -0.00012 -0.00034
O22 0.00862 0.00607 -0.00649
O23 0.00674 -0.00151 -0.00297
O24 -0.02871 -0.03154 -0.00593
O25 -0.00250 -0.00085 -0.00161
O26 -0.00086 -0.00072 0.00112
O27 0.00189 -0.00196 0.00263
O28 -0.00861 -0.04587 -0.00134
O29 0.00123 0.01132 0.00418
O30 -0.00659 0.00577 0.00041
O31 -0.00086 -0.00037 0.00178
O32 -0.00171 -0.00195 -0.00281
O33 -0.00043 -0.00063 0.00112
O34 0.00077 0.01324 -0.00011
O35 -0.01951 -0.07664 0.04203
O36 -0.01361 0.00339 -0.00355
K1 0.00722 -0.00151 0.00362
K2 -0.00242 -0.00256 0.00643
K3 -0.00172 0.00178 -0.00342
K4 0.00378 -0.00089 -0.00200
K5 -0.00506 0.00481 0.00302
K6 0.00180 -0.00161 -0.00184
K7 -0.00190 -0.00338 0.00223
K8 -0.00377 -0.00876 -0.00770
Sb1 -0.02838 -0.01307 -0.00194
Sb2 0.00129 -0.00202 0.00016
Sb3 -0.07603 -0.13191 -0.00414
Sb4 -0.00081 -0.00220 -0.00145
Sb5 0.29385 0.50151 0.01268
Sb6 -0.00048 -0.00046 0.00039
Sb7 -0.07791 0.02784 0.02939
Sb8 0.00097 0.00068 0.00088
Sb9 0.00484 -0.03018 0.00008
Sb10 0.00328 0.00365 0.00157
Sb11 0.06418 -0.05625 -0.02015
Sb12 -0.00189 0.00256 0.00112
Au1 -0.00023 0.00034 0.00371
Au2 0.00051 0.00035 0.00220
Tl1 -0.01169 0.00320 -0.01337
Tl2 0.00288 0.00685 0.00476

Sb5 moved by 0.00337 -0.00012 0.01462; energy -159992.143835
O1 -0.00212 -0.00098 -0.00148
O2 0.00056 -0.00041 -0.00270
O3 -0.00072 0.00390 -0.00540
O4 0.00070 0.00631 0.00660
O5 0.01581 -0.04673 0.09494
O6 0.00502 0.00008 0.01072
O7 0.00108 -0.00052 -0.00360
O8 -0.00021 -0.00017 -0.00405
O9 -0.00100 0.00024 -0.00571
O10 0.06531 0.02572 0.09520
O11 0.00252 -0.00596 0.00980
O12 -0.00759 -0.00506 0.00591
O13 -0.00023 0.00022 -0.00253
O14 0.00270 -0.00240 -0.00474
O15 -0.00016 -0.00107 -0.00300
O16 -0.00808 0.01004 0.01026
O17 -0.01291 -0.00545 0.00555
O18 0.06524 0.03838 0.10820
O19 0.00105 -0.00028 -0.00472
O20 -0.00022 -0.00124 -0.00411
O21 -0.00060 0.00145 -0.00422
O22 0.00196 0.00097 0.00956
O23 0.00359 -0.00130 0.00614
O24 -0.01727 0.02830 0.07588
O25 -0.00251 -0.00115 -0.00586
O26 0.00005 -0.00016 -0.00280
O27 -0.00057 0.00059 -0.00455
O28 -0.02938 0.01196 0.08192
O29 -0.00161 -0.00304 0.01058
O30 0.00424 -0.00542 0.00549
O31 0.00008 -0.00112 -0.00627
O32 -0.00127 -0.00071 -0.00653
O33 0.00100 0.00181 -0.00495
O34 -0.00185 0.00984 0.00625
O35 -0.00096 -0.04605 0.08070
O36 -0.00671 0.00244 0.00634
K1 0.00412 -0.00681 0.00480
K2 -0.00194 -0.00171 0.00478
K3 0.00356 -0.00071 0.00675
K4 -0.00185 0.00264 0.00202
K5 -0.00500 -0.00071 0.00255
K6 -0.00108 0.00196 0.00441
K7 -0.00079 -0.00122 0.00181
K8 0.00213 0.00817 0.00489
Sb1 0.00503 -0.00574 -0.02386
Sb2 0.00015 -0.00079 0.00648
Sb3 -0.02107 0.02736 -0.07160
Sb4 0.00144 -0.00023 0.00763
Sb5 -0.13332 -0.00887 -0.42287
Sb6 0.00051 0.00212 0.00686
Sb7 0.03616 -0.02698 -0.06707
Sb8 0.00005 0.00178 0.00797
Sb9 0.00409 0.00252 -0.02367
Sb10 0.00105 -0.00060 0.01252
Sb11 0.02631 -0.00458 -0.06204
Sb12 -0.00130 -0.00098 0.00812
Au1 -0.00066 -0.00007 0.00002
Au2 0.00081 -0.00030 0.00191
Tl1 0.00858 0.00045 0.01075
Tl2 -0.00192 0.00033 0.02397

Sb5 moved by -0.00337 0.00012 -0.01462; energy -159992.143869
O1 -0.00221 -0.00137 0.00365
O2 -0.00094 -0.00045 0.00283
O3 -0.00030 -0.00388 0.00635
O4 -0.00121 -0.00731 -0.00623
O5 -0.01646 0.04218 -0.09224
O6 -0.00494 0.00001 -0.01052
O7 -0.00034 -0.00098 0.00312
O8 0.00045 0.00085 0.00309
O9 0.00016 -0.00155 0.00396
O10 -0.07000 -0.02963 -0.09973
O11 -0.00285 0.00714 -0.01066
O12 0.00724 0.00577 -0.00555
O13 0.00085 0.00036 0.00276
O14 -0.00304 0.00178 0.00500
O15 0.00020 -0.00056 0.00280
O16 0.00845 -0.00826 -0.00869
O17 0.01295 0.00487 -0.00604
O18 -0.05863 -0.03500 -0.10214
O19 -0.00100 0.00002 0.00359
O20 0.00018 0.00085 0.00265
O21 0.00103 -0.00023 0.00336
O22 0.00211 -0.00010 -0.01329
O23 -0.00386 0.00027 -0.00740
O24 0.01856 -0.02823 -0.07609
O25 0.00239 0.00213 0.00481
O26 -0.00091 0.00021 0.00572
O27 0.00086 -0.00150 0.00417
O28 0.02510 -0.01179 -0.08167
O29 0.00109 0.00214 -0.00967
O30 -0.00511 0.00487 -0.00655
O31 -0.00042 0.00114 0.00586
O32 0.00064 -0.00135 0.00610
O33 -0.00129 0.00038 0.00553
O34 0.00201 -0.00917 -0.00552
O35 0.00258 0.04867 -0.08177
O36 0.00768 -0.00073 -0.01065
K1 -0.00380 0.00659 -0.00518
K2 0.00206 0.00200 -0.00412
K3 -0.00392 0.00072 -0.00591
K4 0.00114 -0.00305 -0.00219
K5 0.00440 0.00071 -0.00286
K6 0.00125 -0.00268 -0.00333
K7 0.00055 0.00229 -0.00401
K8 -0.00167 -0.00791 -0.00577
Sb1 -0.00351 0.00377 0.02046
Sb2 0.00313 0.00104 -0.00746
Sb3 0.02206 -0.02780 0.07393
Sb4 -0.00121 -0.00096 -0.00945
Sb5 0.13224 0.01150 0.42060
Sb6 -0.00118 -0.00108 -0.00682
Sb7 -0.03646 0.02517 0.07184
Sb8 -0.00141 0.00066 -0.00780
Sb9 -0.00669 -0.00297 0.02216
Sb10 0.00053 -0.00027 -0.00852
Sb11 -0.02483 0.00474 0.06340
Sb12 0.00242 0.00207 -0.00678
Au1 -0.00005 0.00087 0.00133
Au2 -0.00024 0.00074 -0.00153
Tl1 -0.00839 0.00069 -0.00901
Tl2 0.00255 0.00161 -0.02395

Sb6 moved by 0.01500 0.00000 0.00000; energy -159992.142810
O1 -0.00348 -0.00657 -0.00010
O2 -0.01755 -0.00857 0.00253
O3 -0.01174 0.00635 -0.00126
O4 -0.00137 -0.00010 0.00132
O5 -0.00188 -0.00033 0.00017
O6 0.00056 0.00042 0.00229
O7 -0.01924 -0.01922 -0.00396
O8 0.00417 -0.01400 -0.00093
O9 -0.01175 0.00408 0.00231
O10 -0.00031 0.00060 -0.00104
O11 -0.00045 0.00026 0.00087
O12 -0.00056 0.00054 0.00042
O13 0.07574 -0.02119 0.04525
O14 0.04312 0.01045 -0.00443
O15 0.10147 0.02794 -0.05228
O16 0.00179 0.00123 -0.00182
O17 0.00092 0.00008 -0.00030
O18 -0.00092 0.00111 0.00021
O19 0.08208 0.03124 -0.05595
O20 0.04305 -0.01709 -0.00268
O21 0.10027 -0.02405 0.05275
O22 0.00217 0.00046 -0.00179
O23 0.00005 -0.00069 -0.00102
O24 -0.00035 0.00041 -0.00014
O25 -0.01821 0.02023 0.00510
O26 0.00429 0.01325 0.00090
O27 -0.01109 -0.00484 -0.00378
O28 -0.00205 -0.00082 0.00029
O29 0.00062 -0.00086 -0.00012
O30 -0.00016 -0.00163 -0.00188
O31 -0.00246 0.00808 0.00100
O32 -0.01844 0.00765 -0.00217
O33 -0.00994 -0.00412 0.00128
O34 0.00054 -0.00019 -0.00067
O35 0.00059 -0.00043 0.00020
O36 0.00113 0.00041 -0.00358
K1 0.00369 0.00077 0.00621
K2 0.00957 -0.00073 -0.00686
K3 -0.00259 -0.00712 0.00447
K4 -0.00798 -0.00039 -0.00207
K5 -0.00089 0.00219 -0.00368
K6 -0.00169 0.00620 0.00412
K7 0.00368 -0.00028 0.00174
K8 0.00052 -0.00194 -0.00255
Sb1 -0.00227 0.00010 -0.00086
Sb2 0.02658 0.01987 -0.00062
Sb3 0.00303 -0.00081 -0.00047
Sb4 0.01798 -0.08424 -0.02300
Sb5 0.00136 0.00026 -0.00052
Sb6 -0.57733 -0.00148 0.01732
Sb7 -0.00058 -0.00223 0.00399
Sb8 0.15833 -0.00003 -0.00418
Sb9 -0.00119 0.00058 -0.00070
Sb10 0.02471 -0.01948 0.00115
Sb11 0.00005 0.00091 0.00174
Sb12 0.01592 0.08094 0.02612
Au1 0.00002 0.00108 0.00057
Au2 -0.00096 0.00068 0.00203
Tl1 0.00315 -0.00003 0.00049
Tl2 -0.00372 -0.00492 -0.00151

Sb6 moved by -0.01500 0.00000 0.00000; energy -159992.142757
O1 -0.00081 0.00429 0.00228
O2 0.01712 0.00775 -0.00244
O3 0.01079 -0.00626 0.00212
O4 0.00087 -0.00085 -0.00095
O5 0.00196 -0.00088 0.00086
O6 -0.00041 -0.00035 -0.00216
O7 0.02014 0.01778 0.00345
O8 -0.00394 0.01478 -0.00009
O9 0.01094 -0.00526 -0.00413
O10 0.00092 -0.00019 0.00010
O11 0.00008 0.00096 -0.00164
O12 0.00024 0.00020 -0.00004
O13 -0.07155 0.01839 -0.04118
O14 -0.04374 -0.01177 0.00422
O15 -0.10880 -0.03274 0.05845
O16 -0.00139 0.00058 0.00330
O17 -0.00095 -0.00069 -0.00020
O18 0.00064 -0.00040 0.00173
O19 -0.07873 -0.02781 0.05084
O20 -0.04352 0.01732 0.00164
O21 -0.10767 0.02835 -0.06015
O22 0.00187 0.00032 -0.00184
O23 -0.00037 -0.00034 -0.00023
O24 0.00048 0.00018 0.00009
O25 0.01818 -0.01935 -0.00615
O26 -0.00520 -0.01328 0.00210
O27 0.01141 0.00380 0.00346
O28 -0.00093 0.00006 -0.00052
O29 -0.00119 -0.00010 0.00096
O30 -0.00066 0.00104 0.00082
O31 0.00216 -0.00814 -0.00138
O32 0.01776 -0.00978 0.00180
O33 0.00969 0.00634 -0.00065
O34 -0.00037 0.00080 0.00140
O35 0.00132 -0.00107 0.00079
O36 -0.00011 0.00134 -0.00060
K1 -0.00341 -0.00088 -0.00662
K2 -0.00938 0.00106 0.00743
K3 0.00218 0.00713 -0.00363
K4 0.00725 0.00001 0.00178
K5 0.00033 -0.00219 0.00341
K6 0.00192 -0.00697 -0.00304
K7 -0.00392 0.00130 -0.00397
K8 -0.00012 0.00212 0.00168
Sb1 0.00378 -0.00205 -0.00250
Sb2 -0.02339 -0.01985 -0.00024
Sb3 -0.00209 0.00030 0.00268
Sb4 -0.01799 0.08233 0.02120
Sb5 -0.00183 0.00176 -0.00150
Sb6 0.58914 0.00244 -0.01684
Sb7 0.00040 0.00047 0.00107
Sb8 -0.16296 0.00251 0.00447
Sb9 -0.00139 -0.00104 -0.00087
Sb10 -0.02313 0.01878 0.00270
Sb11 0.00124 -0.00056 -0.00054
Sb12 -0.01512 -0.07924 -0.02478
Au1 -0.00072 -0.00028 0.00071
Au2 0.00154 -0.00022 -0.00171
Tl1 -0.00290 0.00121 0.00121
Tl2 0.00437 0.00682 0.00183

Sb6 moved by 0.00746 0.01302 0.00000; energy -159992.142846
O1 -0.00308 -0.01645 -0.00187
O2 -0.00956 -0.00641 0.00113
O3 0.00377 -0.00595 0.00250
O4 -0.00022 0.00042 0.00016
O5 -0.00102 -0.00049 0.00062
O6 0.00045 0.00171 0.00230
O7 -0.00939 -0.00805 -0.00391
O8 0.00577 -0.02595 0.00232
O9 0.01438 -0.00415 -0.00069
O10 0.00019 0.00095 -0.00148
O11 -0.00063 0.00049 0.00022
O12 0.00024 0.00131 0.00101
O13 0.01299 0.03889 0.00478
O14 0.03139 0.08886 0.04024
O15 0.06807 0.05731 -0.05352
O16 0.00103 0.00181 0.00054
O17 0.00052 -0.00095 0.00008
O18 -0.00003 -0.00059 -0.00031
O19 0.07653 0.07706 -0.06107
O20 0.01502 0.08238 0.05088
O21 0.03506 0.03060 0.00032
O22 0.00159 0.00009 -0.00295
O23 -0.00038 -0.00002 -0.00080
O24 -0.00004 0.00045 -0.00084
O25 -0.00990 0.01289 0.00051
O26 -0.00223 -0.00897 0.00717
O27 -0.02450 -0.00750 -0.00356
O28 -0.00197 -0.00188 -0.00069
O29 -0.00030 -0.00001 -0.00222
O30 -0.00113 -0.00091 -0.00126
O31 -0.00142 -0.01280 -0.00047
O32 -0.00834 0.00129 -0.00112
O33 -0.01521 -0.01006 0.00269
O34 0.00027 0.00050 0.00023
O35 0.00157 -0.00244 -0.00135
O36 0.00028 0.00075 -0.00133
K1 0.00209 -0.00096 0.00239
K2 0.00464 -0.00549 -0.00328
K3 -0.00665 0.00190 -0.00270
K4 -0.00398 -0.00566 -0.00296
K5 0.00071 0.00345 -0.00573
K6 0.00558 0.00756 0.00821
K7 -0.00047 0.00129 -0.00278
K8 -0.00198 0.00078 0.00378
Sb1 -0.00142 -0.00428 -0.00167
Sb2 -0.00219 0.03010 -0.00094
Sb3 0.00179 -0.00253 -0.00034
Sb4 -0.06244 0.05687 -0.02589
Sb5 0.00036 0.00175 0.00071
Sb6 -0.29483 -0.49625 0.01073
Sb7 -0.00079 -0.00131 0.00386
Sb8 0.08010 -0.02595 0.02085
Sb9 0.00078 0.00174 -0.00047
Sb10 0.02924 0.00923 0.00055
Sb11 -0.00012 0.00259 0.00197
Sb12 0.07849 0.13390 0.00538
Au1 0.00039 0.00118 0.00302
Au2 0.00087 0.00019 -0.00397
Tl1 0.00234 -0.00018 0.00186
Tl2 -0.01230 0.00593 0.00914

Sb6 moved by -0.00746 -0.01302 0.00000; energy -159992.142894
O1 -0.00118 0.01412 0.00400
O2 0.00913 0.00549 -0.00102
O3 -0.00473 0.00601 -0.00163
O4 -0.00027 -0.00137 0.00020
O5 0.00110 -0.00072 0.00040
O6 -0.00030 -0.00163 -0.00216
O7 0.01025 0.00646 0.00339
O8 -0.00553 0.02647 -0.00333
O9 -0.01513 0.00282 -0.00115
O10 0.00042 -0.00054 0.00054
O11 0.00026 0.00072 -0.00099
O12 -0.00056 -0.00057 -0.00063
O13 -0.01279 -0.03772 -0.00495
O14 -0.03084 -0.08218 -0.03458
O15 -0.07312 -0.06016 0.05762
O16 -0.00062 0.00000 0.00093
O17 -0.00055 0.00035 -0.00059
O18 -0.00025 0.00131 0.00224
O19 -0.07011 -0.07213 0.05361
O20 -0.01348 -0.08761 -0.05639
O21 -0.03383 -0.02935 -0.00070
O22 0.00245 0.00069 -0.00070
O23 0.00004 -0.00100 -0.00045
O24 0.00018 0.00015 0.00080
O25 0.00966 -0.01187 -0.00154
O26 0.00124 0.00905 -0.00420
O27 0.02466 0.00649 0.00325
O28 -0.00103 0.00112 0.00047
O29 -0.00027 -0.00096 0.00307
O30 0.00031 0.00030 0.00020
O31 0.00106 0.01276 0.00010
O32 0.00761 -0.00336 0.00072
O33 0.01488 0.01232 -0.00204
O34 -0.00010 0.00010 0.00051
O35 0.00033 0.00094 0.00233
O36 0.00074 0.00100 -0.00287
K1 -0.00180 0.00086 -0.00276
K2 -0.00450 0.00578 0.00395
K3 0.00618 -0.00190 0.00352
K4 0.00325 0.00529 0.00268
K5 -0.00126 -0.00346 0.00543
K6 -0.00539 -0.00835 -0.00721
K7 0.00022 -0.00026 0.00052
K8 0.00240 -0.00060 -0.00464
Sb1 0.00293 0.00234 -0.00170
Sb2 0.00524 -0.02975 0.00009
Sb3 -0.00085 0.00203 0.00255
Sb4 0.06340 -0.05812 0.02408
Sb5 -0.00082 0.00025 -0.00274
Sb6 0.28842 0.48733 -0.00997
Sb7 0.00060 -0.00047 0.00121
Sb8 -0.08188 0.02904 -0.02064
Sb9 -0.00337 -0.00219 -0.00108
Sb10 -0.02742 -0.01017 0.00331
Sb11 0.00141 -0.00222 -0.00077
Sb12 -0.07581 -0.13012 -0.00397
Au1 -0.00109 -0.00039 -0.00171
Au2 -0.00029 0.00025 0.00433
Tl1 -0.00208 0.00135 -0.00017
Tl2 0.01288 -0.00403 -0.00882

Sb6 moved by 0.00337 -0.00012 0.01462; energy -159992.143777
O1 -0.00374 -0.00876 0.00550
O2 0.00280 0.00075 0.00656
O3 -0.01016 0.00675 0.00614
O4 0.00082 -0.00073 -0.00319
O5 -0.00050 0.00019 -0.00313
O6 0.00127 -0.00036 -0.00463
O7 -0.00807 -0.00983 0.00949
O8 -0.00166 0.00263 0.00997
O9 0.00340 -0.00049 0.01062
O10 0.00048 0.00089 -0.00395
O11 0.00142 0.00106 -0.00395
O12 -0.00021 -0.00023 -0.00328
O13 0.05773 -0.01625 0.09802
O14 0.00351 0.04320 0.08332
O15 -0.02250 -0.02829 0.08792
O16 0.00028 0.00214 -0.00524
O17 -0.00014 0.00083 -0.00351
O18 -0.00076 -0.00019 -0.00301
O19 -0.02615 -0.01404 0.08126
O20 0.01498 0.04388 0.09405
O21 0.06285 -0.03521 0.10981
O22 0.00171 0.00084 -0.00521
O23 -0.00004 -0.00005 -0.00429
O24 -0.00026 -0.00097 -0.00419
O25 -0.00102 0.00079 0.01138
O26 0.00292 0.00888 0.01143
O27 -0.00664 -0.00114 0.00945
O28 -0.00084 -0.00044 -0.00359
O29 -0.00121 -0.00131 -0.00539
O30 -0.00109 -0.00128 -0.00425
O31 0.00085 -0.00767 0.00598
O32 -0.01247 0.00423 0.00534
O33 0.00433 0.00521 0.00645
O34 -0.00160 0.00065 -0.00475
O35 0.00139 -0.00109 -0.00344
O36 0.00051 0.00046 -0.00588
K1 0.00387 0.00072 0.00572
K2 -0.00488 0.00100 0.00294
K3 0.00208 -0.00834 0.00535
K4 -0.00323 -0.00120 0.02077
K5 -0.00133 -0.00232 0.00344
K6 0.00390 0.00669 0.00556
K7 0.00270 -0.00016 0.00301
K8 -0.00162 0.00185 0.00335
Sb1 0.00108 -0.00024 0.00811
Sb2 0.00838 0.00414 -0.02200
Sb3 -0.00148 0.00048 0.00823
Sb4 -0.01750 -0.03186 -0.07682
Sb5 -0.00056 0.00081 0.00609
Sb6 -0.11364 0.00671 -0.43611
Sb7 0.00075 -0.00305 0.01065
Sb8 0.03465 0.02626 -0.07172
Sb9 -0.00162 -0.00008 0.00624
Sb10 0.00520 -0.00607 -0.02041
Sb11 0.00214 0.00099 0.00876
Sb12 0.02510 0.00342 -0.06343
Au1 -0.00034 0.00036 0.00298
Au2 0.00042 -0.00075 0.00211
Tl1 0.00084 0.00005 0.00266
Tl2 -0.00712 0.00552 0.00671

Sb6 moved by -0.00337 0.00012 -0.01462; energy -159992.143774
O1 -0.00056 0.00646 -0.00328
O2 -0.00323 -0.00162 -0.00643
O3 0.00918 -0.00668 -0.00523
O4 -0.00132 -0.00021 0.00353
O5 0.00058 -0.00140 0.00415
O6 -0.00115 0.00043 0.00479
O7 0.00885 0.00830 -0.01007
O8 0.00186 -0.00189 -0.01098
O9 -0.00416 -0.00080 -0.01246
O10 0.00014 -0.00049 0.00303
O11 -0.00177 0.00018 0.00315
O12 -0.00011 0.00097 0.00367
O13 -0.05234 0.01300 -0.09406
O14 -0.00343 -0.03994 -0.08099
O15 0.02106 0.02609 -0.08770
O16 0.00014 -0.00036 0.00677
O17 0.00011 -0.00145 0.00302
O18 0.00049 0.00090 0.00493
O19 0.02771 0.01493 -0.08313
O20 -0.01427 -0.04741 -0.09705
O21 -0.06989 0.03916 -0.11538
O22 0.00233 -0.00006 0.00159
O23 -0.00031 -0.00099 0.00306
O24 0.00041 0.00153 0.00414
O25 0.00081 0.00025 -0.01240
O26 -0.00385 -0.00887 -0.00837
O27 0.00697 0.00019 -0.00972
O28 -0.00215 -0.00031 0.00336
O29 0.00064 0.00038 0.00626
O30 0.00028 0.00068 0.00319
O31 -0.00117 0.00765 -0.00637
O32 0.01178 -0.00630 -0.00576
O33 -0.00461 -0.00297 -0.00584
O34 0.00175 -0.00003 0.00547
O35 0.00051 -0.00040 0.00443
O36 0.00052 0.00130 0.00171
K1 -0.00365 -0.00083 -0.00610
K2 0.00508 -0.00068 -0.00222
K3 -0.00256 0.00844 -0.00450
K4 0.00242 0.00079 -0.02056
K5 0.00080 0.00233 -0.00368
K6 -0.00375 -0.00756 -0.00445
K7 -0.00292 0.00118 -0.00528
K8 0.00206 -0.00170 -0.00420
Sb1 0.00047 -0.00169 -0.01152
Sb2 -0.00517 -0.00391 0.02106
Sb3 0.00244 -0.00098 -0.00601
Sb4 0.01770 0.03070 0.07483
Sb5 0.00007 0.00120 -0.00810
Sb6 0.11482 -0.00577 0.43654
Sb7 -0.00093 0.00134 -0.00560
Sb8 -0.03600 -0.02378 0.07219
Sb9 -0.00098 -0.00041 -0.00780
Sb10 -0.00357 0.00516 0.02433
Sb11 -0.00089 -0.00069 -0.00756
Sb12 -0.02413 -0.00255 0.06462
Au1 -0.00037 0.00043 -0.00174
Au2 0.00017 0.00119 -0.00183
Tl1 -0.00058 0.00113 -0.00103
Tl2 0.00769 -0.00357 -0.00644

Sb7 moved by 0.01500 0.00000 0.00000; energy -159992.142521
O1 -0.00239 -0.00089 0.00325
O2 0.00002 -0.00038 0.00087
O3 0.00059 0.00249 -0.00120
O4 0.00404 -0.01445 0.00007
O5 -0.01971 -0.01843 0.00343
O6 -0.01082 0.00425 -0.00361
O7 0.00008 -0.00147 -0.00025
O8 0.00087 0.00049 -0.00156
O9 0.00084 -0.00041 -0.00128
O10 -0.01739 -0.00763 -0.00502
O11 -0.00259 -0.00592 0.00050
O12 -0.01006 0.00512 0.00151
O13 0.00055 0.00020 0.00032
O14 0.00139 -0.00012 -0.00117
O15 -0.00058 -0.00105 -0.00071
O16 0.04430 -0.01454 0.00278
O17 0.08617 0.03814 0.05564
O18 0.09526 -0.02657 -0.04840
O19 0.00037 0.00051 -0.00188
O20 -0.00043 0.00052 0.00001
O21 0.00046 0.00059 -0.00075
O22 0.03390 0.00958 0.00547
O23 0.10085 -0.04982 -0.06296
O24 0.11847 0.03799 0.05834
O25 -0.00282 -0.00079 0.00092
O26 -0.00137 0.00005 0.00362
O27 0.00015 -0.00033 0.00044
O28 -0.01814 0.00728 0.00209
O29 -0.00252 0.00741 -0.00098
O30 -0.01108 -0.00470 -0.00115
O31 -0.00052 0.00025 0.00244
O32 -0.00039 -0.00175 0.00088
O33 -0.00182 0.00099 0.00079
O34 0.00504 0.01490 0.00084
O35 -0.01732 0.01715 -0.00442
O36 -0.00765 -0.00191 0.00245
K1 -0.00145 0.00583 -0.00346
K2 0.00109 0.00038 0.00025
K3 -0.00747 0.00040 -0.00021
K4 -0.00230 0.00478 0.00378
K5 0.00831 -0.00079 0.00713
K6 0.00208 -0.00102 0.00033
K7 -0.00062 -0.00212 -0.00165
K8 -0.00238 -0.00633 -0.00415
Sb1 0.01713 -0.08028 0.02223
Sb2 -0.00134 0.00118 -0.00020
Sb3 0.02449 0.01849 0.00186
Sb4 0.00126 -0.00139 -0.00246
Sb5 0.15761 -0.00042 -0.00042
Sb6 -0.00083 0.00003 0.00100
Sb7 -0.61623 0.01449 -0.00247
Sb8 -0.00050 0.00226 -0.00042
Sb9 0.01117 0.06993 -0.02339
Sb10 0.00299 -0.00053 -0.00102
Sb11 0.02250 -0.01981 -0.00003
Sb12 0.00019 -0.00114 0.00092
Au1 0.00164 0.00016 -0.00536
Au2 0.00016 -0.00014 -0.00307
Tl1 0.01317 0.00022 -0.01186
Tl2 0.00361 -0.00091 0.01135

Sb7 moved by -0.01500 0.00000 0.00000; energy -159992.142468
O1 -0.00193 -0.00147 -0.00112
O2 -0.00040 -0.00048 -0.00074
O3 -0.00161 -0.00237 0.00208
O4 -0.00456 0.01359 0.00034
O5 0.01993 0.01728 -0.00237
O6 0.01100 -0.00405 0.00377
O7 0.00067 -0.00003 -0.00023
O8 -0.00062 0.00018 0.00058
O9 -0.00169 -0.00088 -0.00050
O10 0.01796 0.00808 0.00413
O11 0.00224 0.00724 -0.00126
O12 0.00981 -0.00440 -0.00110
O13 0.00006 0.00039 -0.00007
O14 -0.00167 -0.00055 0.00138
O15 0.00063 -0.00060 0.00051
O16 -0.04423 0.01681 -0.00173
O17 -0.08273 -0.03469 -0.05225
O18 -0.10245 0.03049 0.05645
O19 -0.00030 -0.00078 0.00071
O20 0.00039 -0.00090 -0.00148
O21 -0.00003 0.00062 -0.00012
O22 -0.03010 -0.00933 -0.00879
O23 -0.09621 0.04381 0.05669
O24 -0.12721 -0.04160 -0.06544
O25 0.00264 0.00174 -0.00199
O26 0.00049 0.00000 -0.00066
O27 0.00017 -0.00059 -0.00078
O28 0.01511 -0.00809 -0.00236
O29 0.00198 -0.00845 0.00181
O30 0.01033 0.00412 0.00008
O31 0.00018 -0.00020 -0.00281
O32 -0.00024 -0.00033 -0.00129
O33 0.00150 0.00120 -0.00019
O34 -0.00488 -0.01435 -0.00016
O35 0.01939 -0.01871 0.00538
O36 0.00871 0.00356 -0.00664
K1 0.00176 -0.00597 0.00312
K2 -0.00094 -0.00007 0.00045
K3 0.00705 -0.00040 0.00098
K4 0.00157 -0.00516 -0.00401
K5 -0.00883 0.00080 -0.00728
K6 -0.00189 0.00028 0.00079
K7 0.00038 0.00317 -0.00060
K8 0.00281 0.00652 0.00330
Sb1 -0.01586 0.07764 -0.02553
Sb2 0.00458 -0.00096 -0.00074
Sb3 -0.02357 -0.01919 0.00025
Sb4 -0.00098 0.00015 0.00065
Sb5 -0.16133 0.00249 -0.00149
Sb6 0.00015 0.00106 -0.00094
Sb7 0.62725 -0.01409 0.00939
Sb8 -0.00087 0.00022 0.00060
Sb9 -0.01400 -0.06989 0.02181
Sb10 -0.00137 -0.00037 0.00498
Sb11 -0.02128 0.02035 0.00134
Sb12 0.00090 0.00223 0.00046
Au1 -0.00232 0.00063 0.00681
Au2 0.00042 0.00057 0.00336
Tl1 -0.01294 0.00094 0.01349
Tl2 -0.00302 0.00281 -0.01101

Sb7 moved by 0.00746 0.01302 0.00000; energy -159992.143036
O1 -0.00072 -0.00001 0.01168
O2 -0.00012 -0.00243 0.00076
O3 0.00141 0.00193 -0.00132
O4 0.00543 -0.02422 -0.00226
O5 -0.00978 -0.00775 0.00399
O6 0.01385 -0.00332 -0.00044
O7 -0.00056 -0.00312 0.00079
O8 0.00150 0.00157 0.00073
O9 0.00068 -0.00111 -0.00193
O10 -0.00994 -0.00555 -0.00301
O11 -0.00213 -0.01632 0.00025
O12 0.00518 -0.00443 -0.00235
O13 0.00066 -0.00046 -0.00015
O14 0.00123 0.00160 -0.00042
O15 -0.00055 -0.00182 0.00018
O16 0.01662 0.07244 -0.04634
O17 0.08576 0.08527 0.06439
O18 0.03016 0.03106 0.00535
O19 0.00076 0.00123 -0.00033
O20 0.00041 -0.00088 -0.00009
O21 0.00030 0.00038 0.00183
O22 0.02232 0.07299 -0.02145
O23 0.00718 0.04092 -0.00209
O24 0.08371 0.06731 0.06095
O25 -0.00060 0.00018 -0.00195
O26 -0.00125 0.00059 0.00407
O27 -0.00176 0.00119 -0.00027
O28 -0.00859 0.00128 0.00119
O29 -0.00104 -0.01180 0.00123
O30 -0.01706 -0.01064 -0.00223
O31 -0.00058 0.00074 0.00106
O32 -0.00123 -0.00085 0.00085
O33 -0.00170 0.00181 0.00056
O34 -0.00081 -0.01114 -0.00312
O35 -0.00724 0.00896 -0.00083
O36 -0.01909 -0.00438 0.00279
K1 0.00534 0.00711 -0.00743
K2 0.00022 0.00111 -0.00023
K3 -0.00363 -0.00658 -0.00067
K4 0.00268 0.00607 0.00653
K5 0.00373 -0.00583 0.00321
K6 0.00169 0.00114 -0.00013
K7 -0.00253 0.00193 -0.00025
K8 -0.00564 0.00185 0.00230
Sb1 -0.06015 0.05102 0.01932
Sb2 -0.00331 0.00535 -0.00284
Sb3 -0.00416 0.02868 0.00265
Sb4 0.00003 0.00076 -0.00212
Sb5 0.07797 -0.02794 -0.02398
Sb6 -0.00175 0.00054 -0.00118
Sb7 -0.29881 -0.46320 -0.04344
Sb8 0.00098 0.00461 -0.00121
Sb9 0.06397 0.11778 -0.00290
Sb10 0.00341 -0.00355 0.00119
Sb11 0.02653 0.01105 0.00013
Sb12 0.00161 -0.00773 -0.00203
Au1 -0.00160 -0.00071 -0.02921
Au2 0.00060 -0.00014 -0.00401
Tl1 -0.00055 -0.00203 0.00635
Tl2 0.00094 -0.00249 0.00789

Sb7 moved by -0.00746 -0.01302 0.00000; energy -159992.143112
O1 -0.00361 -0.00237 -0.00956
O2 -0.00027 0.00156 -0.00063
O3 -0.00243 -0.00181 0.00219
O4 -0.00593 0.02315 0.00264
O5 0.00996 0.00645 -0.00294
O6 -0.01359 0.00336 0.00062
O7 0.00130 0.00162 -0.00128
O8 -0.00125 -0.00089 -0.00171
O9 -0.00153 -0.00018 0.00014
O10 0.01051 0.00591 0.00210
O11 0.00181 0.01758 -0.00098
O12 -0.00545 0.00509 0.00273
O13 -0.00004 0.00105 0.00040
O14 -0.00150 -0.00227 0.00063
O15 0.00060 0.00017 -0.00037
O16 -0.01490 -0.07446 0.05145
O17 -0.07870 -0.07991 -0.05832
O18 -0.02950 -0.03051 -0.00409
O19 -0.00070 -0.00149 -0.00082
O20 -0.00045 0.00050 -0.00137
O21 0.00013 0.00083 -0.00270
O22 -0.01760 -0.06648 0.01367
O23 -0.00815 -0.04100 0.00141
O24 -0.09022 -0.06850 -0.06609
O25 0.00043 0.00076 0.00087
O26 0.00037 -0.00052 -0.00110
O27 0.00207 -0.00210 -0.00007
O28 0.00552 -0.00203 -0.00143
O29 0.00045 0.01077 -0.00041
O30 0.01623 0.01012 0.00115
O31 0.00024 -0.00069 -0.00143
O32 0.00060 -0.00124 -0.00127
O33 0.00138 0.00038 0.00005
O34 0.00085 0.01180 0.00381
O35 0.00909 -0.01037 0.00176
O36 0.02002 0.00606 -0.00697
K1 -0.00506 -0.00726 0.00717
K2 -0.00008 -0.00080 0.00093
K3 0.00320 0.00658 0.00144
K4 -0.00344 -0.00647 -0.00684
K5 -0.00429 0.00581 -0.00346
K6 -0.00150 -0.00189 0.00124
K7 0.00230 -0.00089 -0.00200
K8 0.00602 -0.00168 -0.00313
Sb1 0.06229 -0.05294 -0.02260
Sb2 0.00653 -0.00511 0.00189
Sb3 0.00493 -0.02906 -0.00052
Sb4 0.00025 -0.00200 0.00030
Sb5 -0.07882 0.03054 0.02200
Sb6 0.00108 0.00056 0.00123
Sb7 0.29458 0.45193 0.04761
Sb8 -0.00235 -0.00210 0.00139
Sb9 -0.06528 -0.11599 0.00138
Sb10 -0.00179 0.00265 0.00276
Sb11 -0.02510 -0.01079 0.00117
Sb12 -0.00051 0.00878 0.00338
Au1 0.00095 0.00165 0.03040
Au2 -0.00004 0.00056 0.00429
Tl1 0.00074 0.00321 -0.00462
Tl2 -0.00034 0.00440 -0.00750

Sb7 moved by 0.00337 -0.00012 0.01462; energy -159992.143678
O1 -0.00397 -0.00129 -0.00691
O2 0.00007 0.00023 -0.00282
O3 -0.00112 0.00209 -0.00356
O4 0.00272 -0.01095 0.00904
O5 -0.00101 -0.00027 0.01189
O6 -0.00941 0.00199 0.00933
O7 0.00115 -0.00030 -0.00395
O8 -0.00223 -0.00110 -0.00736
O9 -0.00072 -0.00069 -0.00500
O10 -0.01054 -0.00379 0.00420
O11 0.00011 0.00639 0.00673
O12 0.00293 -0.00297 0.00634
O13 0.00007 0.00003 -0.00262
O14 0.00000 -0.00187 -0.00416
O15 -0.00010 -0.00032 -0.00379
O16 0.00534 -0.05097 0.10363
O17 0.06541 0.03413 0.10268
O18 -0.01920 0.02861 0.08822
O19 -0.00015 -0.00021 -0.00497
O20 -0.00053 -0.00043 -0.00389
O21 0.00024 0.00281 -0.00615
O22 0.02049 -0.02171 0.06555
O23 -0.03306 0.01549 0.07905
O24 0.07742 0.04817 0.10846
O25 -0.00098 -0.00078 -0.00481
O26 0.00054 0.00014 -0.00203
O27 0.00075 -0.00045 -0.00350
O28 0.00213 -0.00129 0.00631
O29 -0.00202 0.01026 0.00628
O30 -0.00903 -0.00654 0.00525
O31 0.00173 -0.00087 -0.00502
O32 0.00017 -0.00141 -0.00419
O33 -0.00023 0.00164 -0.00356
O34 -0.00074 -0.00086 0.01092
O35 -0.00529 0.00662 0.00983
O36 0.00366 0.00132 0.00936
K1 -0.00466 -0.00411 0.00349
K2 0.00039 0.00026 0.00203
K3 -0.00176 0.00053 0.02291
K4 0.00100 0.00550 0.00430
K5 0.00863 -0.00076 0.00606
K6 0.00031 -0.00071 0.00333
K7 0.00106 -0.00004 -0.00050
K8 -0.00257 0.00487 0.00323
Sb1 0.03241 -0.01537 -0.06645
Sb2 0.00377 -0.00125 0.00906
Sb3 0.00700 0.00416 -0.02103
Sb4 0.00061 -0.00071 0.00652
Sb5 0.02976 -0.02590 -0.06888
Sb6 0.00100 0.00108 0.00807
Sb7 -0.14453 -0.04035 -0.44590
Sb8 -0.00260 0.00091 0.00764
Sb9 -0.01868 0.02748 -0.07385
Sb10 -0.00046 -0.00107 0.00936
Sb11 0.00375 -0.00492 -0.02137
Sb12 0.00076 0.00302 0.01092
Au1 0.00126 -0.00434 0.02080
Au2 -0.00130 -0.00048 -0.00019
Tl1 -0.00442 0.00139 0.00634
Tl2 0.00465 -0.00006 0.00933

Sb7 moved by -0.00337 0.00012 -0.01462; energy -159992.143613
O1 -0.00036 -0.00110 0.00909
O2 -0.00045 -0.00110 0.00295
O3 0.00011 -0.00198 0.00443
O4 -0.00326 0.01002 -0.00861
O5 0.00105 -0.00102 -0.01082
O6 0.00960 -0.00188 -0.00911
O7 -0.00040 -0.00121 0.00348
O8 0.00245 0.00176 0.00637
O9 -0.00012 -0.00063 0.00322
O10 0.01108 0.00419 -0.00517
O11 -0.00047 -0.00512 -0.00751
O12 -0.00321 0.00367 -0.00597
O13 0.00054 0.00057 0.00286
O14 -0.00027 0.00122 0.00437
O15 0.00015 -0.00132 0.00358
O16 -0.00404 0.04749 -0.09861
O17 -0.06082 -0.03037 -0.09997
O18 0.01741 -0.02727 -0.08577
O19 0.00019 -0.00004 0.00381
O20 0.00049 0.00005 0.00244
O21 0.00019 -0.00156 0.00526
O22 -0.01608 0.02510 -0.07066
O23 0.03384 -0.01719 -0.08030
O24 -0.08478 -0.05086 -0.11243
O25 0.00083 0.00173 0.00374
O26 -0.00140 -0.00009 0.00496
O27 -0.00047 -0.00046 0.00314
O28 -0.00517 0.00053 -0.00654
O29 0.00146 -0.01127 -0.00542
O30 0.00825 0.00597 -0.00629
O31 -0.00203 0.00089 0.00462
O32 -0.00078 -0.00068 0.00379
O33 -0.00010 0.00055 0.00417
O34 0.00085 0.00141 -0.01025
O35 0.00722 -0.00809 -0.00895
O36 -0.00254 0.00041 -0.01364
K1 0.00492 0.00395 -0.00389
K2 -0.00024 0.00006 -0.00138
K3 0.00129 -0.00053 -0.02162
K4 -0.00177 -0.00595 -0.00451
K5 -0.00906 0.00076 -0.00630
K6 -0.00011 -0.00004 -0.00225
K7 -0.00131 0.00109 -0.00171
K8 0.00294 -0.00464 -0.00412
Sb1 -0.03099 0.01354 0.06287
Sb2 -0.00057 0.00154 -0.01003
Sb3 -0.00604 -0.00466 0.02322
Sb4 -0.00035 -0.00051 -0.00832
Sb5 -0.03015 0.02789 0.06712
Sb6 -0.00165 -0.00003 -0.00800
Sb7 0.14634 0.04009 0.44881
Sb8 0.00120 0.00158 -0.00745
Sb9 0.01607 -0.02792 0.07221
Sb10 0.00206 0.00018 -0.00538
Sb11 -0.00248 0.00530 0.02260
Sb12 0.00039 -0.00199 -0.00958
Au1 -0.00187 0.00531 -0.01956
Au2 0.00189 0.00092 0.00058
Tl1 0.00467 -0.00023 -0.00456
Tl2 -0.00411 0.00197 -0.00899

Sb8 moved by 0.01500 0.00000 0.00000; energy -159992.142693
O1 0.00252 -0.01434 0.00207
O2 0.09076 0.03279 -0.05438
O3 -0.01234 -0.00659 0.00281
O4 0.00003 -0.00094 -0.00107
O5 0.00027 -0.00090 -0.00117
O6 -0.00158 0.00021 0.00041
O7 0.04442 0.01195 -0.00288
O8 -0.00216 -0.00736 -0.00145
O9 -0.01213 -0.00527 -0.00441
O10 0.00115 0.00025 -0.00038
O11 0.00093 0.00098 -0.00197
O12 -0.00022 0.00051 0.00118
O13 -0.01743 0.00926 -0.00293
O14 -0.01775 -0.02056 -0.00488
O15 0.11980 -0.03706 0.06576
O16 0.00024 0.00034 0.00380
O17 -0.00014 -0.00108 0.00078
O18 0.00093 0.00035 0.00109
O19 -0.01759 -0.00886 0.00142
O20 -0.01970 0.01794 0.00313
O21 0.09859 0.02424 -0.05279
O22 0.00235 0.00048 -0.00047
O23 -0.00176 -0.00107 0.00111
O24 0.00067 -0.00061 -0.00003
O25 0.04214 -0.01346 0.00396
O26 -0.00170 0.00570 0.00248
O27 -0.01031 0.00373 0.00360
O28 -0.00171 0.00038 -0.00029
O29 -0.00043 0.00025 0.00159
O30 -0.00007 -0.00016 -0.00067
O31 0.00333 0.01385 0.00056
O32 0.06638 -0.01698 0.04092
O33 -0.01013 0.00590 -0.00020
O34 -0.00099 0.00088 0.00053
O35 0.00091 -0.00092 0.00039
O36 0.00060 0.00120 -0.00194
K1 -0.00770 -0.00007 -0.00039
K2 0.00876 0.00116 0.00688
K3 -0.00330 0.00666 -0.00353
K4 0.00261 0.00034 0.00685
K5 0.00166 0.00069 -0.00042
K6 -0.00153 -0.00660 -0.00292
K7 0.00356 0.00147 -0.00533
K8 0.00125 -0.00019 -0.00073
Sb1 0.00327 -0.00062 -0.00423
Sb2 0.01840 0.08312 0.02465
Sb3 0.00030 0.00061 0.00213
Sb4 0.02503 -0.02064 -0.00100
Sb5 -0.00132 -0.00028 -0.00001
Sb6 0.16194 0.00186 -0.00074
Sb7 0.00009 0.00094 0.00056
Sb8 -0.59656 -0.00977 -0.00199
Sb9 -0.00227 -0.00068 -0.00056
Sb10 0.01618 -0.07821 -0.02106
Sb11 0.00004 -0.00120 0.00020
Sb12 0.02476 0.02018 0.00063
Au1 -0.00075 0.00011 -0.00107
Au2 0.00069 -0.00002 0.00074
Tl1 0.00100 -0.00163 -0.00634
Tl2 -0.00399 0.00778 0.00200

Sb8 moved by -0.01500 0.00000 0.00000; energy -159992.142773
O1 -0.00680 0.01192 0.00018
O2 -0.09586 -0.03814 0.05907
O3 0.01125 0.00667 -0.00193
O4 -0.00053 -0.00001 0.00143
O5 -0.00020 -0.00031 0.00219
O6 0.00173 -0.00014 -0.00027
O7 -0.04336 -0.01283 0.00287
O8 0.00238 0.00794 0.00049
O9 0.01124 0.00408 0.00260
O10 -0.00054 0.00016 -0.00056
O11 -0.00130 0.00024 0.00120
O12 -0.00009 0.00023 -0.00080
O13 0.01810 -0.00864 0.00314
O14 0.01734 0.01982 0.00512
O15 -0.11129 0.03185 -0.05908
O16 0.00017 0.00147 -0.00233
O17 0.00011 0.00047 -0.00128
O18 -0.00121 0.00037 0.00084
O19 0.01770 0.00855 -0.00254
O20 0.01953 -0.01826 -0.00462
O21 -0.09134 -0.02028 0.04589
O22 0.00169 0.00031 -0.00316
O23 0.00143 0.00005 -0.00236
O24 -0.00054 0.00120 -0.00001
O25 -0.04193 0.01363 -0.00546
O26 0.00079 -0.00557 0.00049
O27 0.01058 -0.00478 -0.00392
O28 -0.00127 -0.00114 0.00006
O29 -0.00014 -0.00121 -0.00074
O30 -0.00075 -0.00045 -0.00040
O31 -0.00365 -0.01369 -0.00099
O32 -0.06984 0.01782 -0.04481
O33 0.00975 -0.00369 0.00085
O34 0.00116 -0.00027 0.00020
O35 0.00099 -0.00058 0.00059
O36 0.00042 0.00054 -0.00226
K1 0.00798 -0.00004 0.00011
K2 -0.00864 -0.00083 -0.00630
K3 0.00285 -0.00665 0.00437
K4 -0.00334 -0.00072 -0.00702
K5 -0.00222 -0.00069 0.00016
K6 0.00169 0.00583 0.00400
K7 -0.00380 -0.00045 0.00311
K8 -0.00083 0.00036 -0.00015
Sb1 -0.00176 -0.00132 0.00086
Sb2 -0.01489 -0.08356 -0.02563
Sb3 0.00064 -0.00111 0.00009
Sb4 -0.02472 0.01919 -0.00073
Sb5 0.00085 0.00229 -0.00199
Sb6 -0.15935 -0.00077 0.00070
Sb7 -0.00027 -0.00270 0.00450
Sb8 0.58335 0.01494 0.00043
Sb9 -0.00031 0.00021 -0.00100
Sb10 -0.01429 0.07792 0.02494
Sb11 0.00123 0.00156 0.00101
Sb12 -0.02362 -0.01891 0.00060
Au1 0.00005 0.00069 0.00235
Au2 -0.00012 0.00047 -0.00042
Tl1 -0.00071 0.00281 0.00801
Tl2 0.00451 -0.00586 -0.00168

Sb8 moved by 0.00746 0.01302 0.00000; energy -159992.142851
O1 0.00417 -0.02319 0.00829
O2 0.07816 0.07230 -0.04990
O3 -0.01604 -0.01234 0.00497
O4 -0.00084 0.00016 -0.00096
O5 0.00027 0.00007 0.00037
O6 -0.00070 0.00042 0.00050
O7 0.02492 0.08072 0.03967
O8 -0.00097 -0.01983 -0.00133
O9 -0.02608 -0.00867 -0.00401
O10 0.00030 0.00031 -0.00077
O11 0.00021 0.00127 -0.00066
O12 -0.00044 0.00215 0.00041
O13 -0.00757 0.00259 -0.00120
O14 -0.00773 -0.00718 -0.00361
O15 0.03537 0.02587 0.00136
O16 0.00039 0.00135 0.00192
O17 -0.00055 -0.00199 0.00019
O18 0.00019 -0.00031 0.00161
O19 -0.00963 -0.00669 0.00028
O20 -0.00981 0.01043 -0.00083
O21 0.06431 0.05436 -0.05362
O22 0.00219 -0.00012 0.00043
O23 0.00117 -0.00133 -0.00197
O24 -0.00019 0.00018 -0.00076
O25 0.01182 0.09620 0.04632
O26 -0.00045 -0.00977 -0.00162
O27 0.01291 -0.00307 -0.00052
O28 -0.00081 -0.00105 -0.00123
O29 0.00022 0.00057 0.00016
O30 0.00003 -0.00049 -0.00288
O31 -0.00187 -0.01169 0.00314
O32 0.01026 0.04201 -0.00078
O33 0.00469 -0.00461 0.00154
O34 -0.00032 0.00094 0.00096
O35 0.00158 -0.00215 -0.00055
O36 0.00109 0.00052 -0.00367
K1 -0.00376 -0.00690 0.00066
K2 0.00448 -0.00413 0.00380
K3 0.00301 0.00835 -0.00648
K4 0.00064 -0.00086 0.00178
K5 0.00018 0.00220 0.00022
K6 -0.00681 0.00048 0.00466
K7 0.00396 0.00191 -0.00744
K8 0.00106 0.00079 -0.00011
Sb1 0.00199 -0.00343 -0.00287
Sb2 0.08148 0.13888 0.00073
Sb3 0.00087 -0.00255 0.00132
Sb4 0.02783 0.00899 -0.00109
Sb5 -0.00157 0.00138 0.00018
Sb6 0.07860 -0.02596 0.02196
Sb7 0.00088 0.00286 0.00108
Sb8 -0.30078 -0.48815 0.00352
Sb9 -0.00207 0.00040 0.00047
Sb10 -0.05899 0.04828 -0.02103
Sb11 -0.00072 0.00095 0.00211
Sb12 -0.00362 0.02885 -0.00040
Au1 -0.00115 0.00024 -0.00533
Au2 -0.00030 0.00032 0.00268
Tl1 -0.00393 -0.00257 0.00713
Tl2 0.00849 0.01173 0.01118

Sb8 moved by -0.00746 -0.01302 0.00000; energy -159992.142775
O1 -0.00846 0.02098 -0.00608
O2 -0.08593 -0.07827 0.05615
O3 0.01503 0.01239 -0.00411
O4 0.00034 -0.00111 0.00132
O5 -0.00019 -0.00128 0.00064
O6 0.00085 -0.00034 -0.00037
O7 -0.02515 -0.08915 -0.04572
O8 0.00115 0.02046 0.00039
O9 0.02534 0.00745 0.00220
O10 0.00032 0.00010 -0.00017
O11 -0.00059 -0.00006 -0.00011
O12 0.00013 -0.00141 -0.00002
O13 0.00828 -0.00202 0.00144
O14 0.00737 0.00660 0.00385
O15 -0.03625 -0.02754 -0.00207
O16 0.00001 0.00047 -0.00044
O17 0.00052 0.00139 -0.00069
O18 -0.00046 0.00104 0.00033
O19 0.00973 0.00647 -0.00142
O20 0.00984 -0.01088 -0.00069
O21 -0.05943 -0.05209 0.04882
O22 0.00185 0.00090 -0.00408
O23 -0.00151 0.00032 0.00072
O24 0.00032 0.00042 0.00071
O25 -0.01351 -0.08885 -0.04310
O26 -0.00043 0.00989 0.00457
O27 -0.01267 0.00217 0.00022
O28 -0.00217 0.00029 0.00100
O29 -0.00079 -0.00154 0.00068
O30 -0.00085 -0.00012 0.00182
O31 0.00164 0.01172 -0.00355
O32 -0.01056 -0.04460 0.00083
O33 -0.00506 0.00687 -0.00092
O34 0.00049 -0.00033 -0.00022
O35 0.00033 0.00064 0.00151
O36 -0.00008 0.00123 -0.00053
K1 0.00405 0.00679 -0.00095
K2 -0.00434 0.00447 -0.00314
K3 -0.00341 -0.00832 0.00722
K4 -0.00138 0.00047 -0.00200
K5 -0.00073 -0.00221 -0.00048
K6 0.00701 -0.00122 -0.00355
K7 -0.00423 -0.00088 0.00522
K8 -0.00065 -0.00061 -0.00077
Sb1 -0.00047 0.00148 -0.00049
Sb2 -0.07989 -0.14141 -0.00184
Sb3 0.00007 0.00206 0.00089
Sb4 -0.02774 -0.01016 -0.00064
Sb5 0.00109 0.00061 -0.00218
Sb6 -0.07888 0.02645 -0.02194
Sb7 -0.00106 -0.00465 0.00399
Sb8 0.30718 0.49872 -0.00393
Sb9 -0.00050 -0.00084 -0.00202
Sb10 0.05997 -0.04911 0.02494
Sb11 0.00199 -0.00059 -0.00090
Sb12 0.00487 -0.02790 0.00164
Au1 0.00044 0.00056 0.00665
Au2 0.00088 0.00012 -0.00236
Tl1 0.00421 0.00372 -0.00553
Tl2 -0.00792 -0.00977 -0.01075

Sb8 moved by 0.00337 -0.00012 0.01462; energy -159992.143754
O1 -0.00330 0.00114 0.01111
O2 -0.03028 -0.01191 0.07682
O3 0.00342 0.00373 0.00650
O4 -0.00024 -0.00097 -0.00388
O5 -0.00191 0.00062 -0.00551
O6 -0.00063 -0.00050 -0.00343
O7 0.00137 0.04112 0.09003
O8 -0.00202 -0.01039 0.00545
O9 -0.00839 -0.00223 0.00931
O10 -0.00081 0.00050 -0.00482
O11 0.00031 0.00115 -0.00458
O12 -0.00003 0.00036 -0.00329
O13 -0.01113 0.00552 0.00497
O14 -0.00785 -0.01020 0.00925
O15 0.07990 -0.04519 0.11656
O16 0.00225 0.00218 -0.00448
O17 -0.00040 -0.00014 -0.00325
O18 0.00000 0.00056 -0.00257
O19 0.00400 0.00096 0.00608
O20 -0.00079 -0.00053 0.01073
O21 -0.01648 -0.02477 0.08837
O22 0.00190 0.00084 -0.00452
O23 0.00201 -0.00012 -0.00545
O24 -0.00003 -0.00020 -0.00367
O25 0.01780 0.04413 0.07757
O26 0.00053 -0.00412 0.00612
O27 0.00116 0.00095 0.01105
O28 -0.00094 -0.00011 -0.00355
O29 0.00018 -0.00041 -0.00294
O30 -0.00057 -0.00237 -0.00576
O31 0.00309 0.00826 0.01054
O32 0.04853 -0.01510 0.09586
O33 -0.00895 0.00724 0.00641
O34 -0.00040 0.00057 -0.00282
O35 0.00148 -0.00095 -0.00292
O36 0.00038 0.00003 -0.00654
K1 -0.00166 0.00029 0.02209
K2 0.00865 0.00161 0.00584
K3 -0.00336 -0.00521 0.00363
K4 0.00349 0.00037 0.00610
K5 0.00019 0.00015 0.00230
K6 -0.00450 0.00320 0.00382
K7 -0.00153 -0.00014 0.00191
K8 0.00045 0.00002 0.00071
Sb1 -0.00014 -0.00091 0.00549
Sb2 0.03071 0.01035 -0.06393
Sb3 0.00150 0.00049 0.00985
Sb4 0.00461 -0.00599 -0.02194
Sb5 -0.00022 -0.00030 0.00702
Sb6 0.03148 0.02680 -0.07124
Sb7 -0.00056 -0.00166 0.00974
Sb8 -0.13550 0.00821 -0.43395
Sb9 -0.00098 0.00049 0.00701
Sb10 -0.01273 -0.04113 -0.07019
Sb11 0.00037 0.00089 0.00797
Sb12 0.00725 0.00407 -0.02160
Au1 -0.00098 -0.00106 0.00112
Au2 0.00054 -0.00043 0.00271
Tl1 -0.00544 0.00222 0.00964
Tl2 0.00518 0.00802 0.00710

Sb8 moved by -0.00337 0.00012 -0.01462; energy -159992.143748
O1 -0.00096 -0.00356 -0.00883
O2 0.02878 0.01035 -0.07651
O3 -0.00449 -0.00368 -0.00559
O4 -0.00024 0.00003 0.00424
O5 0.00202 -0.00185 0.00656
O6 0.00078 0.00058 0.00356
O7 -0.00113 -0.04694 -0.09313
O8 0.00226 0.01101 -0.00642
O9 0.00751 0.00096 -0.01118
O10 0.00143 -0.00010 0.00389
O11 -0.00069 0.00009 0.00379
O12 -0.00028 0.00038 0.00368
O13 0.01181 -0.00497 -0.00471
O14 0.00756 0.00959 -0.00895
O15 -0.07217 0.04061 -0.11235
O16 -0.00188 -0.00040 0.00598
O17 0.00037 -0.00047 0.00274
O18 -0.00027 0.00014 0.00450
O19 -0.00388 -0.00121 -0.00724
O20 0.00079 0.00007 -0.01225
O21 0.01849 0.02655 -0.08987
O22 0.00214 -0.00005 0.00091
O23 -0.00233 -0.00090 0.00420
O24 0.00017 0.00078 0.00364
O25 -0.01839 -0.04073 -0.07787
O26 -0.00143 0.00421 -0.00311
O27 -0.00092 -0.00188 -0.01134
O28 -0.00205 -0.00065 0.00331
O29 -0.00076 -0.00054 0.00378
O30 -0.00026 0.00180 0.00472
O31 -0.00338 -0.00817 -0.01099
O32 -0.05395 0.01720 -0.10057
O33 0.00860 -0.00502 -0.00581
O34 0.00056 0.00005 0.00356
O35 0.00042 -0.00055 0.00390
O36 0.00063 0.00172 0.00237
K1 0.00198 -0.00042 -0.02292
K2 -0.00861 -0.00129 -0.00517
K3 0.00298 0.00528 -0.00276
K4 -0.00417 -0.00076 -0.00630
K5 -0.00075 -0.00016 -0.00254
K6 0.00472 -0.00400 -0.00268
K7 0.00127 0.00117 -0.00418
K8 -0.00003 0.00016 -0.00155
Sb1 0.00167 -0.00105 -0.00887
Sb2 -0.02734 -0.00989 0.06317
Sb3 -0.00060 -0.00099 -0.00763
Sb4 -0.00434 0.00478 0.02014
Sb5 -0.00025 0.00235 -0.00905
Sb6 -0.03218 -0.02572 0.07105
Sb7 0.00037 -0.00007 -0.00469
Sb8 0.13151 -0.00516 0.43656
Sb9 -0.00162 -0.00100 -0.00858
Sb10 0.01440 0.04021 0.07436
Sb11 0.00093 -0.00055 -0.00678
Sb12 -0.00614 -0.00300 0.02292
Au1 0.00027 0.00185 0.00011
Au2 0.00004 0.00086 -0.00244
Tl1 0.00564 -0.00102 -0.00799
Tl2 -0.00458 -0.00603 -0.00681

Sb9 moved by 0.01500 0.00000 0.00000; energy -159992.143155
O1 -0.00300 -0.00025 -0.00703
O2 0.00005 0.00092 -0.00058
O3 -0.00291 -0.00005 0.00115
O4 0.08293 -0.03146 -0.05715
O5 0.00447 0.01368 0.00020
O6 -0.01015 0.00526 0.00107
O7 0.00180 -0.00039 -0.00245
O8 0.00008 -0.00002 -0.00233
O9 -0.00090 -0.00114 0.00169
O10 -0.00171 0.00685 -0.00211
O11 0.04138 -0.01396 -0.00161
O12 -0.01212 0.00631 -0.00533
O13 -0.00007 -0.00100 0.00131
O14 -0.00105 -0.00163 0.00026
O15 0.00058 -0.00103 -0.00019
O16 -0.00186 -0.00638 0.00186
O17 0.03810 0.01753 -0.00619
O18 -0.00867 -0.00369 0.00302
O19 -0.00053 -0.00015 0.00028
O20 -0.00145 -0.00096 0.00001
O21 -0.00029 -0.00010 -0.00090
O22 0.06202 0.02317 0.02393
O23 0.00358 -0.01260 -0.00078
O24 -0.00784 -0.00412 -0.00073
O25 -0.00065 0.00123 -0.00069
O26 -0.00122 0.00201 0.01162
O27 0.00229 -0.00038 -0.00057
O28 -0.01881 0.01637 -0.00214
O29 -0.01688 -0.00805 -0.00277
O30 0.12707 0.03165 0.07702
O31 -0.00229 0.00011 0.00313
O32 0.00067 -0.00073 0.00006
O33 0.00127 0.00230 -0.00038
O34 -0.01792 -0.01548 0.00257
O35 -0.01343 0.00632 0.00160
O36 0.06866 -0.01576 -0.01657
K1 -0.00274 0.00617 0.00370
K2 -0.00013 -0.00210 -0.00373
K3 0.00014 0.00177 -0.00154
K4 -0.00211 0.00455 -0.00239
K5 -0.00194 -0.00619 0.00293
K6 0.00295 -0.00094 0.00596
K7 0.00366 0.00013 -0.00083
K8 0.00951 0.00132 -0.00795
Sb1 0.02415 0.01746 -0.00028
Sb2 0.00300 -0.00279 0.00137
Sb3 0.01813 -0.08224 0.02478
Sb4 0.00671 0.00232 -0.00541
Sb5 0.02063 -0.01803 -0.00048
Sb6 -0.00024 0.00288 -0.00030
Sb7 0.01264 0.06614 -0.01764
Sb8 -0.00167 0.00090 0.00065
Sb9 -0.53428 0.00869 -0.01960
Sb10 -0.00007 -0.00621 -0.00122
Sb11 0.13279 -0.00370 -0.00097
Sb12 -0.00218 0.00420 0.00344
Au1 0.00022 -0.00434 0.02592
Au2 -0.00247 -0.00238 -0.03021
Tl1 -0.00106 -0.00237 0.00298
Tl2 0.00316 0.00041 0.00052

Sb9 moved by -0.01500 0.00000 0.00000; energy -159992.143253
O1 -0.00132 -0.00207 0.00913
O2 -0.00043 -0.00178 0.00071
O3 0.00190 0.00017 -0.00027
O4 -0.08685 0.03433 0.06189
O5 -0.00437 -0.01478 0.00088
O6 0.01022 -0.00516 -0.00096
O7 -0.00104 -0.00111 0.00196
O8 0.00017 0.00069 0.00136
O9 0.00005 -0.00016 -0.00347
O10 0.00229 -0.00637 0.00118
O11 -0.04131 0.01411 0.00151
O12 0.01177 -0.00572 0.00568
O13 0.00069 0.00158 -0.00106
O14 0.00077 0.00097 -0.00005
O15 -0.00053 -0.00061 -0.00002
O16 0.00223 0.00809 -0.00039
O17 -0.03767 -0.01737 0.00519
O18 0.00837 0.00454 -0.00106
O19 0.00059 -0.00012 -0.00144
O20 0.00141 0.00058 -0.00150
O21 0.00072 0.00131 0.00002
O22 -0.06091 -0.02526 -0.03086
O23 -0.00388 0.01146 -0.00051
O24 0.00793 0.00469 0.00072
O25 0.00048 -0.00028 -0.00038
O26 0.00035 -0.00195 -0.00880
O27 -0.00199 -0.00054 0.00022
O28 0.01570 -0.01707 0.00193
O29 0.01636 0.00706 0.00357
O30 -0.11860 -0.02922 -0.07069
O31 0.00196 -0.00007 -0.00353
O32 -0.00130 -0.00135 -0.00046
O33 -0.00159 -0.00011 0.00098
O34 0.01794 0.01603 -0.00186
O35 0.01539 -0.00776 -0.00056
O36 -0.06268 0.01533 0.00836
K1 0.00300 -0.00628 -0.00406
K2 0.00028 0.00242 0.00442
K3 -0.00055 -0.00177 0.00239
K4 0.00134 -0.00490 0.00215
K5 0.00136 0.00616 -0.00316
K6 -0.00276 0.00020 -0.00481
K7 -0.00391 0.00091 -0.00146
K8 -0.00913 -0.00113 0.00720
Sb1 -0.02261 -0.01918 -0.00298
Sb2 0.00025 0.00302 -0.00233
Sb3 -0.01683 0.08234 -0.02253
Sb4 -0.00645 -0.00357 0.00360
Sb5 -0.02108 0.01982 -0.00162
Sb6 -0.00043 -0.00179 0.00037
Sb7 -0.01253 -0.06838 0.02271
Sb8 0.00029 0.00159 -0.00046
Sb9 0.51995 -0.01059 0.01343
Sb10 0.00168 0.00533 0.00518
Sb11 -0.12893 0.00400 0.00224
Sb12 0.00327 -0.00313 -0.00208
Au1 -0.00093 0.00504 -0.02460
Au2 0.00315 0.00273 0.03048
Tl1 0.00130 0.00358 -0.00133
Tl2 -0.00257 0.00150 -0.00020

Sb9 moved by 0.00746 0.01302 0.00000; energy -159992.142843
O1 -0.00295 -0.00068 -0.00946
O2 0.00018 0.00114 -0.00075
O3 -0.00238 0.00062 0.00042
O4 0.00809 0.04385 -0.00019
O5 -0.00109 -0.01311 -0.00285
O6 0.00568 -0.00583 -0.00173
O7 0.00125 0.00052 -0.00317
O8 -0.00021 0.00042 -0.00149
O9 -0.00090 0.00062 -0.00140
O10 0.00059 -0.01147 0.00206
O11 0.01231 0.11335 -0.07043
O12 0.01399 -0.00305 0.00026
O13 -0.00022 0.00034 0.00063
O14 -0.00107 -0.00263 0.00011
O15 0.00033 -0.00105 0.00114
O16 -0.00121 -0.01703 0.00303
O17 0.02664 0.11293 -0.06251
O18 -0.02366 -0.00674 0.00303
O19 0.00033 -0.00161 -0.00054
O20 -0.00077 -0.00050 -0.00141
O21 -0.00048 -0.00103 -0.00045
O22 0.05676 0.05945 0.01969
O23 0.00625 -0.02459 -0.00417
O24 -0.01282 -0.00948 -0.00112
O25 -0.00045 -0.00012 -0.00183
O26 -0.00073 -0.00013 0.00371
O27 0.00200 -0.00134 -0.00038
O28 -0.01122 0.01042 0.00011
O29 -0.00885 -0.00583 -0.00126
O30 0.07942 0.05394 0.06108
O31 -0.00121 0.00075 0.00056
O32 -0.00033 -0.00199 -0.00189
O33 0.00151 0.00138 -0.00052
O34 -0.00960 -0.00619 0.00361
O35 -0.00575 0.00135 0.00220
O36 0.02114 0.02505 0.00826
K1 0.00410 0.00800 0.00821
K2 -0.00139 0.00136 0.00317
K3 0.00197 0.00253 -0.00422
K4 0.00429 0.00531 -0.00768
K5 -0.00713 0.00119 -0.00329
K6 0.00138 -0.00187 0.00481
K7 0.00141 -0.00127 -0.00238
K8 0.00474 -0.00445 -0.00318
Sb1 -0.00401 0.02769 -0.00074
Sb2 0.00514 -0.00660 0.00342
Sb3 -0.06402 0.05898 0.02403
Sb4 0.00238 -0.00209 -0.00062
Sb5 0.02651 0.01207 -0.00196
Sb6 0.00042 0.00326 -0.00013
Sb7 0.06621 0.11356 0.00388
Sb8 -0.00156 0.00191 0.00113
Sb9 -0.25260 -0.51536 0.02411
Sb10 -0.00013 -0.00073 0.00214
Sb11 0.06706 -0.02525 -0.02150
Sb12 -0.00173 0.00696 0.00370
Au1 -0.00142 -0.00401 0.03086
Au2 0.00009 0.00172 -0.00730
Tl1 -0.00493 0.00297 0.00099
Tl2 0.00268 0.00238 0.00020

Sb9 moved by -0.00746 -0.01302 0.00000; energy -159992.142817
O1 -0.00136 -0.00164 0.01154
O2 -0.00056 -0.00200 0.00088
O3 0.00137 -0.00051 0.00046
O4 -0.00819 -0.04548 0.00003
O5 0.00130 0.01186 0.00391
O6 -0.00558 0.00599 0.00186
O7 -0.00050 -0.00201 0.00268
O8 0.00045 0.00025 0.00051
O9 0.00005 -0.00192 -0.00038
O10 0.00004 0.01194 -0.00297
O11 -0.01438 -0.10562 0.06445
O12 -0.01441 0.00380 0.00008
O13 0.00083 0.00026 -0.00038
O14 0.00079 0.00196 0.00010
O15 -0.00028 -0.00059 -0.00134
O16 0.00155 0.01880 -0.00158
O17 -0.02797 -0.12297 0.06889
O18 0.02351 0.00754 -0.00107
O19 -0.00028 0.00135 -0.00062
O20 0.00073 0.00013 -0.00006
O21 0.00091 0.00225 -0.00043
O22 -0.05769 -0.06250 -0.02802
O23 -0.00658 0.02371 0.00290
O24 0.01296 0.00999 0.00113
O25 0.00028 0.00107 0.00076
O26 -0.00013 0.00017 -0.00083
O27 -0.00170 0.00042 0.00003
O28 0.00830 -0.01126 -0.00029
O29 0.00834 0.00493 0.00209
O30 -0.07517 -0.05393 -0.05820
O31 0.00088 -0.00072 -0.00096
O32 -0.00029 -0.00010 0.00147
O33 -0.00183 0.00080 0.00113
O34 0.00966 0.00690 -0.00291
O35 0.00774 -0.00286 -0.00119
O36 -0.02070 -0.02319 -0.01213
K1 -0.00378 -0.00809 -0.00845
K2 0.00153 -0.00106 -0.00249
K3 -0.00240 -0.00253 0.00510
K4 -0.00503 -0.00567 0.00737
K5 0.00659 -0.00119 0.00304
K6 -0.00119 0.00112 -0.00369
K7 -0.00164 0.00230 0.00013
K8 -0.00434 0.00467 0.00235
Sb1 0.00569 -0.02975 -0.00253
Sb2 -0.00191 0.00683 -0.00437
Sb3 0.06421 -0.05940 -0.02181
Sb4 -0.00212 0.00084 -0.00118
Sb5 -0.02717 -0.00998 -0.00017
Sb6 -0.00108 -0.00219 0.00020
Sb7 -0.06763 -0.11758 0.00119
Sb8 0.00018 0.00057 -0.00094
Sb9 0.25470 0.52400 -0.02639
Sb10 0.00174 -0.00013 0.00184
Sb11 -0.06551 0.02513 0.02270
Sb12 0.00284 -0.00589 -0.00234
Au1 0.00064 0.00470 -0.02966
Au2 0.00048 -0.00126 0.00779
Tl1 0.00520 -0.00178 0.00064
Tl2 -0.00210 -0.00045 0.00012

Sb9 moved by 0.00337 -0.00012 0.01462; energy -159992.143689
O1 -0.00411 -0.00101 -0.00923
O2 0.00012 0.00015 -0.00364
O3 -0.00108 0.00146 -0.00304
O4 -0.03407 0.01533 0.09199
O5 -0.00127 -0.00305 0.01106
O6 0.00444 -0.00408 0.00591
O7 0.00081 -0.00118 -0.00651
O8 -0.00148 0.00039 -0.00765
O9 0.00032 0.00008 -0.00612
O10 -0.00143 0.00878 0.00519
O11 0.00230 -0.07031 0.10233
O12 -0.00757 0.00144 0.01098
O13 0.00037 0.00051 -0.00282
O14 -0.00003 -0.00193 -0.00339
O15 -0.00010 -0.00035 -0.00364
O16 0.00102 0.00639 0.00656
O17 0.01105 -0.05435 0.09123
O18 0.00641 0.00167 0.01040
O19 0.00066 -0.00037 -0.00439
O20 -0.00059 -0.00068 -0.00450
O21 -0.00047 0.00106 -0.00451
O22 0.04667 0.01212 0.07574
O23 0.00192 -0.00520 0.01084
O24 -0.00648 -0.00423 0.00683
O25 -0.00082 -0.00064 -0.00358
O26 0.00051 -0.00067 -0.00384
O27 0.00091 -0.00105 -0.00332
O28 -0.01147 0.01000 0.00821
O29 -0.01127 -0.00511 0.00522
O30 0.08383 0.03360 0.11485
O31 0.00099 0.00012 -0.00438
O32 -0.00034 -0.00236 -0.00404
O33 -0.00050 0.00185 -0.00406
O34 -0.00202 -0.00036 0.01250
O35 0.00361 -0.00153 0.00804
O36 0.00201 0.01791 0.06132
K1 0.00257 0.00810 0.00579
K2 -0.00097 0.00244 0.00449
K3 -0.00171 -0.00161 0.00480
K4 -0.00457 -0.00342 0.00294
K5 0.00349 -0.00713 0.00565
K6 0.00343 -0.00103 0.00688
K7 0.00176 -0.00072 -0.00070
K8 -0.00498 -0.00059 0.00318
Sb1 0.00635 0.00303 -0.02176
Sb2 0.00442 -0.00367 0.01147
Sb3 0.02503 -0.00307 -0.06378
Sb4 -0.00189 -0.00323 0.00759
Sb5 0.00440 -0.00440 -0.02382
Sb6 -0.00023 0.00134 0.00696
Sb7 -0.01983 0.02366 -0.06991
Sb8 -0.00069 0.00247 0.00797
Sb9 -0.13680 0.04363 -0.44175
Sb10 0.00065 0.00156 0.00953
Sb11 0.03311 -0.02411 -0.06820
Sb12 0.00052 0.00420 0.01116
Au1 0.00464 0.00079 0.02801
Au2 -0.00369 0.00268 0.01310
Tl1 0.00037 0.00287 0.00067
Tl2 0.00173 0.00178 0.00316

Sb9 moved by -0.00337 0.00012 -0.01462; energy -159992.143726
O1 -0.00020 -0.00130 0.01140
O2 -0.00049 -0.00103 0.00376
O3 0.00008 -0.00134 0.00391
O4 0.03174 -0.01491 -0.09070
O5 0.00140 0.00191 -0.00998
O6 -0.00433 0.00420 -0.00577
O7 -0.00007 -0.00035 0.00598
O8 0.00172 0.00031 0.00666
O9 -0.00113 -0.00139 0.00432
O10 0.00202 -0.00832 -0.00615
O11 -0.00301 0.07662 -0.10530
O12 0.00721 -0.00073 -0.01069
O13 0.00024 0.00008 0.00306
O14 -0.00023 0.00128 0.00359
O15 0.00013 -0.00131 0.00344
O16 -0.00064 -0.00464 -0.00507
O17 -0.01183 0.05045 -0.09041
O18 -0.00676 -0.00094 -0.00841
O19 -0.00061 0.00012 0.00323
O20 0.00055 0.00030 0.00303
O21 0.00089 0.00015 0.00364
O22 -0.04682 -0.01480 -0.08261
O23 -0.00219 0.00412 -0.01216
O24 0.00658 0.00478 -0.00689
O25 0.00065 0.00158 0.00250
O26 -0.00140 0.00072 0.00675
O27 -0.00063 0.00015 0.00297
O28 0.00845 -0.01080 -0.00836
O29 0.01076 0.00417 -0.00435
O30 -0.07663 -0.03181 -0.11139
O31 -0.00133 -0.00008 0.00400
O32 -0.00028 0.00026 0.00364
O33 0.00016 0.00035 0.00467
O34 0.00223 0.00105 -0.01181
O35 -0.00165 0.00002 -0.00706
O36 -0.00008 -0.01656 -0.06594
K1 -0.00224 -0.00812 -0.00616
K2 0.00109 -0.00210 -0.00383
K3 0.00126 0.00159 -0.00397
K4 0.00386 0.00308 -0.00313
K5 -0.00400 0.00701 -0.00591
K6 -0.00319 0.00028 -0.00577
K7 -0.00202 0.00177 -0.00152
K8 0.00535 0.00077 -0.00408
Sb1 -0.00485 -0.00497 0.01841
Sb2 -0.00123 0.00393 -0.01240
Sb3 -0.02394 0.00239 0.06615
Sb4 0.00213 0.00199 -0.00940
Sb5 -0.00485 0.00638 0.02179
Sb6 -0.00043 -0.00027 -0.00691
Sb7 0.01969 -0.02542 0.07511
Sb8 -0.00068 0.00008 -0.00778
Sb9 0.13209 -0.04548 0.43949
Sb10 0.00097 -0.00245 -0.00557
Sb11 -0.03177 0.02447 0.06917
Sb12 0.00062 -0.00320 -0.00983
Au1 -0.00549 -0.00019 -0.02693
Au2 0.00441 -0.00227 -0.01276
Tl1 -0.00012 -0.00170 0.00106
Tl2 -0.00117 0.00012 -0.00279

Sb10 moved by 0.01500 0.00000 0.00000; energy -159992.142680
O1 -0.01700 0.01392 0.00805
O2 0.00382 0.01135 -0.00007
O3 -0.00989 -0.00295 -0.00342
O4 -0.00069 -0.00100 0.00082
O5 0.00130 -0.00111 0.00085
O6 -0.00016 -0.00122 -0.00099
O7 -0.00178 0.00712 0.00142
O8 -0.01775 0.00962 -0.00157
O9 -0.00991 -0.00545 0.00012
O10 0.00291 0.00082 0.00115
O11 0.00005 0.00062 -0.00036
O12 -0.00075 -0.00027 0.00022
O13 -0.00157 -0.00570 -0.00090
O14 -0.01703 -0.00710 0.00388
O15 -0.01000 0.00386 -0.00072
O16 -0.00086 0.00152 0.00126
O17 -0.00136 -0.00046 -0.00009
O18 0.00029 0.00055 0.00292
O19 -0.02005 -0.01818 -0.00264
O20 0.00441 -0.01394 -0.00118
O21 -0.01053 0.00526 0.00294
O22 0.00233 0.00000 -0.00005
O23 0.00073 -0.00093 -0.00186
O24 -0.00029 0.00073 -0.00080
O25 0.08820 -0.03304 0.04995
O26 0.03249 0.00851 -0.00834
O27 0.10493 0.02804 -0.04780
O28 -0.00007 0.00058 -0.00290
O29 0.00047 -0.00019 0.00015
O30 -0.00094 0.00017 -0.00160
O31 0.08978 0.04482 -0.06005
O32 0.04348 -0.02354 -0.00735
O33 0.10366 -0.02874 0.05547
O34 -0.00012 0.00026 0.00023
O35 0.00190 -0.00090 -0.00117
O36 0.00028 0.00082 -0.00468
K1 0.00032 -0.00205 -0.00229
K2 -0.00149 0.00734 0.00437
K3 0.00973 -0.00083 -0.00736
K4 0.00090 0.00016 0.00017
K5 0.00343 0.00063 0.00609
K6 -0.00274 -0.00750 0.00455
K7 0.00004 0.00162 -0.00047
K8 -0.00018 0.00222 -0.00400
Sb1 0.00302 -0.00130 -0.00159
Sb2 0.02257 -0.01781 -0.00167
Sb3 -0.00043 0.00113 0.00108
Sb4 0.01073 0.06677 0.02405
Sb5 -0.00410 0.00037 0.00015
Sb6 0.02358 0.01938 -0.00075
Sb7 0.00209 0.00087 0.00075
Sb8 0.01442 -0.07636 -0.01796
Sb9 -0.00215 -0.00081 -0.00075
Sb10 -0.59594 0.00728 0.01468
Sb11 0.00077 -0.00087 0.00273
Sb12 0.15597 0.00053 -0.00941
Au1 -0.00138 0.00008 -0.00517
Au2 0.00057 -0.00096 0.00528
Tl1 -0.01244 0.00273 -0.00541
Tl2 0.01244 0.00355 0.01201

Sb10 moved by -0.01500 0.00000 0.00000; energy -159992.142598
O1 0.01279 -0.01630 -0.00587
O2 -0.00422 -0.01228 0.00025
O3 0.00891 0.00297 0.00430
O4 0.00019 0.00006 -0.00046
O5 -0.00122 -0.00010 0.00017
O6 0.00031 0.00130 0.00113
O7 0.00257 -0.00869 -0.00190
O8 0.01793 -0.00898 0.00062
O9 0.00914 0.00417 -0.00190
O10 -0.00230 -0.00041 -0.00210
O11 -0.00042 0.00061 -0.00042
O12 0.00043 0.00101 0.00017
O13 0.00221 0.00637 0.00112
O14 0.01673 0.00647 -0.00373
O15 0.01009 -0.00552 0.00048
O16 0.00126 0.00029 0.00023
O17 0.00133 -0.00015 -0.00040
O18 -0.00056 0.00017 -0.00098
O19 0.02025 0.01798 0.00143
O20 -0.00449 0.01365 -0.00034
O21 0.01098 -0.00391 -0.00385
O22 0.00170 0.00079 -0.00359
O23 -0.00106 -0.00009 0.00062
O24 0.00042 -0.00014 0.00075
O25 -0.08384 0.03010 -0.04630
O26 -0.03357 -0.00896 0.01100
O27 -0.11195 -0.03233 0.05386
O28 -0.00291 -0.00134 0.00267
O29 -0.00104 -0.00077 0.00070
O30 0.00011 -0.00077 0.00055
O31 -0.08666 -0.04038 0.05576
O32 -0.04458 0.02198 0.00737
O33 -0.11226 0.03441 -0.06141
O34 0.00029 0.00035 0.00051
O35 0.00001 -0.00061 0.00215
O36 0.00072 0.00093 0.00057
K1 -0.00005 0.00193 0.00191
K2 0.00167 -0.00706 -0.00372
K3 -0.01011 0.00085 0.00807
K4 -0.00164 -0.00055 -0.00038
K5 -0.00399 -0.00063 -0.00639
K6 0.00295 0.00675 -0.00345
K7 -0.00028 -0.00058 -0.00177
K8 0.00059 -0.00204 0.00313
Sb1 -0.00150 -0.00065 -0.00180
Sb2 -0.01937 0.01822 0.00064
Sb3 0.00138 -0.00163 0.00113
Sb4 -0.01070 -0.06753 -0.02582
Sb5 0.00362 0.00164 -0.00216
Sb6 -0.02426 -0.01851 0.00095
Sb7 -0.00227 -0.00263 0.00431
Sb8 -0.01605 0.07820 0.01818
Sb9 -0.00040 0.00035 -0.00082
Sb10 0.60909 -0.00868 -0.01140
Sb11 0.00048 0.00122 -0.00154
Sb12 -0.15806 0.00054 0.01096
Au1 0.00069 0.00069 0.00650
Au2 0.00006 0.00139 -0.00510
Tl1 0.01269 -0.00151 0.00694
Tl2 -0.01184 -0.00166 -0.01157

Sb10 moved by 0.00746 0.01302 0.00000; energy -159992.143015
O1 -0.00987 0.00841 0.00361
O2 -0.00202 -0.01193 0.00405
O3 -0.02259 -0.00522 -0.00434
O4 -0.00064 -0.00224 -0.00026
O5 0.00003 -0.00013 -0.00176
O6 -0.00092 -0.00070 -0.00123
O7 0.00023 -0.01173 -0.00122
O8 -0.00763 0.00252 -0.00120
O9 -0.01595 -0.01127 0.00091
O10 0.00222 0.00112 0.00037
O11 0.00110 -0.00094 -0.00075
O12 -0.00070 -0.00060 -0.00010
O13 -0.00093 -0.01543 -0.00065
O14 -0.01087 -0.00568 0.00292
O15 0.00463 -0.00531 0.00186
O16 0.00022 0.00174 0.00084
O17 0.00006 0.00027 -0.00017
O18 0.00009 0.00196 0.00275
O19 -0.00975 -0.00695 -0.00320
O20 0.00567 -0.02404 0.00093
O21 0.01437 -0.00251 0.00042
O22 0.00315 0.00095 -0.00113
O23 -0.00121 -0.00066 0.00020
O24 0.00016 0.00090 0.00030
O25 0.01474 0.03933 0.00875
O26 0.01982 0.06172 0.01213
O27 0.07251 0.05723 -0.05095
O28 -0.00136 0.00105 -0.00067
O29 0.00015 -0.00143 0.00077
O30 -0.00033 -0.00226 -0.00377
O31 0.09345 0.09455 -0.07342
O32 0.01144 0.09228 0.05872
O33 0.03238 0.02943 0.00034
O34 -0.00094 -0.00116 -0.00018
O35 -0.00031 0.00063 0.00016
O36 0.00276 -0.00010 -0.01229
K1 -0.00211 0.00107 0.00422
K2 0.00608 0.00822 0.00874
K3 0.00426 -0.00610 -0.00316
K4 -0.00045 0.00175 -0.00012
K5 0.00157 -0.00104 0.00253
K6 -0.00642 0.00163 -0.00242
K7 0.00194 0.00216 -0.00105
K8 0.00148 0.00343 -0.00576
Sb1 0.00265 0.00169 -0.00119
Sb2 0.02744 0.01144 -0.00045
Sb3 0.00043 0.00258 0.00281
Sb4 0.06350 0.11358 0.00618
Sb5 -0.00194 -0.00353 -0.00066
Sb6 -0.00513 0.02923 -0.00136
Sb7 0.00093 -0.00307 0.00108
Sb8 -0.06053 0.05033 -0.02879
Sb9 -0.00673 0.00204 0.00220
Sb10 -0.29495 -0.46965 0.04002
Sb11 0.00457 0.00133 0.00434
Sb12 0.07921 -0.02543 0.01754
Au1 -0.00070 -0.00004 -0.00213
Au2 -0.00715 -0.00015 0.02838
Tl1 -0.00451 0.00010 -0.01483
Tl2 0.00339 -0.00534 0.00113

Sb10 moved by -0.00746 -0.01302 0.00000; energy -159992.143066
O1 0.00550 -0.01069 -0.00138
O2 0.00151 0.01110 -0.00388
O3 0.02147 0.00527 0.00522
O4 0.00014 0.00130 0.00063
O5 0.00004 -0.00108 0.00278
O6 0.00107 0.00078 0.00137
O7 0.00050 0.01014 0.00076
O8 0.00778 -0.00182 0.00023
O9 0.01511 0.01005 -0.00266
O10 -0.00161 -0.00072 -0.00131
O11 -0.00148 0.00216 -0.00002
O12 0.00038 0.00134 0.00049
O13 0.00160 0.01604 0.00084
O14 0.01055 0.00497 -0.00274
O15 -0.00454 0.00359 -0.00207
O16 0.00019 0.00007 0.00064
O17 -0.00010 -0.00087 -0.00032
O18 -0.00036 -0.00124 -0.00081
O19 0.00991 0.00659 0.00200
O20 -0.00572 0.02352 -0.00243
O21 -0.01383 0.00370 -0.00135
O22 0.00089 -0.00016 -0.00250
O23 0.00088 -0.00037 -0.00144
O24 -0.00003 -0.00031 -0.00034
O25 -0.01560 -0.03766 -0.01044
O26 -0.02013 -0.05679 -0.00551
O27 -0.07762 -0.05956 0.05518
O28 -0.00162 -0.00181 0.00043
O29 -0.00072 0.00047 0.00009
O30 -0.00049 0.00166 0.00271
O31 -0.08602 -0.08763 0.06595
O32 -0.01015 -0.09959 -0.06337
O33 -0.03182 -0.02729 0.00084
O34 0.00111 0.00177 0.00091
O35 0.00221 -0.00213 0.00082
O36 -0.00175 0.00184 0.00822
K1 0.00240 -0.00119 -0.00459
K2 -0.00593 -0.00796 -0.00819
K3 -0.00470 0.00608 0.00400
K4 -0.00030 -0.00213 -0.00008
K5 -0.00212 0.00105 -0.00279
K6 0.00656 -0.00239 0.00350
K7 -0.00218 -0.00112 -0.00116
K8 -0.00105 -0.00324 0.00486
Sb1 -0.00115 -0.00363 -0.00219
Sb2 -0.02403 -0.01127 -0.00060
Sb3 0.00051 -0.00308 -0.00060
Sb4 -0.06198 -0.11261 -0.00793
Sb5 0.00147 0.00554 -0.00135
Sb6 0.00429 -0.02803 0.00152
Sb7 -0.00110 0.00131 0.00398
Sb8 0.05979 -0.04783 0.02897
Sb9 0.00416 -0.00252 -0.00376
Sb10 0.29024 0.46042 -0.03292
Sb11 -0.00331 -0.00099 -0.00314
Sb12 -0.07849 0.02707 -0.01616
Au1 0.00002 0.00082 0.00341
Au2 0.00771 0.00070 -0.02797
Tl1 0.00477 0.00116 0.01643
Tl2 -0.00284 0.00720 -0.00080

Sb10 moved by 0.00337 -0.00012 0.01462; energy -159992.143822
O1 -0.00169 -0.00235 0.01331
O2 0.00206 0.00541 0.01073
O3 -0.00542 -0.00118 0.01081
O4 0.00044 -0.00086 -0.00346
O5 -0.00091 -0.00098 -0.00582
O6 -0.00097 -0.00109 -0.00428
O7 0.00111 -0.00689 0.00609
O8 -0.01261 0.00580 0.00526
O9 0.00342 0.00317 0.00534
O10 -0.00203 0.00034 -0.00540
O11 0.00066 -0.00003 -0.00311
O12 -0.00050 0.00167 -0.00464
O13 -0.00132 -0.00745 0.00672
O14 0.00271 0.00111 0.00691
O15 -0.00714 0.00463 0.00595
O16 0.00135 0.00118 -0.00383
O17 -0.00016 0.00028 -0.00414
O18 0.00106 -0.00022 -0.00416
O19 -0.00798 -0.00882 0.00998
O20 -0.00164 0.00481 0.00840
O21 0.00460 0.00100 0.01059
O22 0.00251 0.00050 -0.00470
O23 0.00320 -0.00070 -0.00632
O24 0.00011 -0.00016 -0.00404
O25 0.07512 -0.02816 0.09782
O26 -0.00541 0.02421 0.06209
O27 -0.02936 -0.03088 0.08297
O28 -0.00141 0.00113 -0.00669
O29 -0.00045 0.00066 -0.00345
O30 -0.00116 -0.00140 -0.00568
O31 -0.02644 -0.01845 0.07671
O32 0.01150 0.04854 0.09752
O33 0.06209 -0.03738 0.10830
O34 -0.00066 0.00014 -0.00250
O35 0.00112 -0.00049 -0.00407
O36 0.00121 -0.00044 -0.01068
K1 -0.00181 0.00189 0.00437
K2 0.00462 0.00786 0.00621
K3 -0.00573 0.00081 0.00330
K4 -0.00020 0.00045 0.00140
K5 0.00357 0.00055 0.00633
K6 0.00221 -0.00890 0.00636
K7 0.00045 0.00034 -0.00068
K8 -0.00096 -0.00214 0.00364
Sb1 0.00090 -0.00217 0.00619
Sb2 0.00544 -0.00266 -0.02222
Sb3 0.00236 0.00035 0.00980
Sb4 0.02289 0.00156 -0.06257
Sb5 -0.00026 0.00090 0.00956
Sb6 0.00443 0.00348 -0.02235
Sb7 -0.00252 0.00035 0.01019
Sb8 -0.01907 -0.02987 -0.07110
Sb9 -0.00457 0.00157 0.00749
Sb10 -0.12138 0.04001 -0.43034
Sb11 0.00408 -0.00036 0.01052
Sb12 0.03614 0.02555 -0.07038
Au1 -0.00194 0.00097 -0.00021
Au2 -0.00294 0.00425 0.02128
Tl1 -0.00382 -0.00592 0.02583
Tl2 0.01111 0.00450 0.00884

Sb10 moved by -0.00337 0.00012 -0.01462; energy -159992.143761
O1 -0.00267 0.00009 -0.01103
O2 -0.00248 -0.00630 -0.01050
O3 0.00446 0.00126 -0.00984
O4 -0.00094 -0.00007 0.00381
O5 0.00099 -0.00020 0.00686
O6 0.00113 0.00117 0.00440
O7 -0.00034 0.00532 -0.00658
O8 0.01278 -0.00510 -0.00624
O9 -0.00422 -0.00441 -0.00713
O10 0.00261 0.00006 0.00445
O11 -0.00104 0.00127 0.00234
O12 0.00019 -0.00089 0.00498
O13 0.00195 0.00808 -0.00646
O14 -0.00304 -0.00177 -0.00669
O15 0.00721 -0.00631 -0.00613
O16 -0.00094 0.00063 0.00527
O17 0.00013 -0.00090 0.00363
O18 -0.00136 0.00093 0.00612
O19 0.00806 0.00852 -0.01123
O20 0.00154 -0.00513 -0.00992
O21 -0.00409 0.00023 -0.01151
O22 0.00153 0.00027 0.00109
O23 -0.00346 -0.00034 0.00500
O24 0.00002 0.00075 0.00400
O25 -0.06950 0.02494 -0.09495
O26 0.00478 -0.02118 -0.05712
O27 0.02812 0.02937 -0.08303
O28 -0.00156 -0.00192 0.00650
O29 -0.00012 -0.00162 0.00429
O30 0.00035 0.00079 0.00461
O31 0.02728 0.01943 -0.07730
O32 -0.01123 -0.05388 -0.09930
O33 -0.06970 0.04241 -0.11195
O34 0.00083 0.00048 0.00324
O35 0.00078 -0.00102 0.00507
O36 -0.00020 0.00217 0.00654
K1 0.00212 -0.00204 -0.00471
K2 -0.00452 -0.00767 -0.00553
K3 0.00535 -0.00080 -0.00240
K4 -0.00054 -0.00083 -0.00165
K5 -0.00419 -0.00054 -0.00658
K6 -0.00206 0.00824 -0.00524
K7 -0.00069 0.00069 -0.00160
K8 0.00140 0.00235 -0.00447
Sb1 0.00059 0.00021 -0.00952
Sb2 -0.00221 0.00290 0.02122
Sb3 -0.00141 -0.00090 -0.00757
Sb4 -0.02270 -0.00292 0.06056
Sb5 -0.00018 0.00113 -0.01161
Sb6 -0.00511 -0.00243 0.02242
Sb7 0.00234 -0.00207 -0.00512
Sb8 0.01765 0.03237 0.07109
Sb9 0.00197 -0.00204 -0.00904
Sb10 0.12377 -0.03963 0.43364
Sb11 -0.00282 0.00074 -0.00932
Sb12 -0.03494 -0.02451 0.07196
Au1 0.00124 -0.00017 0.00143
Au2 0.00353 -0.00359 -0.02088
Tl1 0.00399 0.00700 -0.02385
Tl2 -0.01042 -0.00259 -0.00852

Sb11 moved by 0.01500 0.00000 0.00000; energy -159992.143124
O1 -0.00274 -0.00133 -0.00041
O2 -0.00110 -0.00070 0.00058
O3 0.00028 -0.00035 0.00155
O4 -0.01675 0.00691 0.00293
O5 -0.00191 0.00659 -0.00041
O6 -0.00981 -0.00459 -0.00045
O7 0.00073 -0.00031 0.00122
O8 -0.00024 -0.00058 -0.00039
O9 -0.00169 -0.00064 -0.00128
O10 0.00500 0.01368 0.00083
O11 -0.01757 0.01661 -0.00242
O12 -0.01097 -0.00598 0.00575
O13 0.00065 0.00140 -0.00087
O14 -0.00184 0.00007 0.00117
O15 0.00034 -0.00005 -0.00057
O16 0.00409 -0.01241 0.00139
O17 -0.01786 -0.01717 0.00166
O18 -0.01140 0.00550 -0.00257
O19 -0.00037 -0.00066 -0.00092
O20 -0.00004 0.00059 -0.00348
O21 0.00138 0.00082 -0.00105
O22 -0.01005 -0.00582 -0.00288
O23 -0.00252 -0.00716 0.00161
O24 -0.00852 0.00587 0.00251
O25 0.00182 0.00019 0.00015
O26 0.00200 -0.00128 -0.00812
O27 -0.00063 -0.00117 -0.00060
O28 0.03957 -0.01033 -0.00442
O29 0.07318 0.02608 0.05254
O30 0.10903 -0.02847 -0.06240
O31 0.00121 0.00010 -0.00392
O32 -0.00051 -0.00067 0.00014
O33 -0.00042 0.00092 -0.00100
O34 0.03947 0.01190 0.00273
O35 0.10379 -0.04440 -0.06412
O36 0.07004 0.01415 0.01119
K1 -0.00270 -0.00610 -0.00355
K2 0.00200 -0.00033 0.00095
K3 0.00056 0.00034 0.00116
K4 -0.00210 -0.00501 0.00179
K5 -0.00159 0.00598 -0.00276
K6 -0.00731 -0.00074 0.00145
K7 0.00246 0.00370 -0.01122
K8 0.00916 -0.00093 0.00756
Sb1 0.01680 0.07809 -0.02295
Sb2 0.00424 -0.00034 -0.00098
Sb3 0.02342 -0.01867 -0.00048
Sb4 -0.00363 -0.00444 0.00321
Sb5 0.01375 -0.08106 0.02131
Sb6 -0.00093 0.00000 0.00172
Sb7 0.02179 0.01623 0.00079
Sb8 -0.00128 0.00003 -0.00007
Sb9 0.12828 0.00122 0.00242
Sb10 0.00095 0.00401 0.00552
Sb11 -0.53665 0.03100 0.04603
Sb12 0.00160 0.00313 0.00168
Au1 -0.00045 0.00041 0.00201
Au2 -0.00384 0.00302 0.02904
Tl1 -0.00062 0.00424 -0.00212
Tl2 0.00040 -0.00106 -0.00821

Sb11 moved by -0.01500 0.00000 0.00000; energy -159992.143053
O1 -0.00158 -0.00102 0.00261
O2 0.00072 -0.00017 -0.00044
O3 -0.00129 0.00047 -0.00067
O4 0.01620 -0.00789 -0.00262
O5 0.00202 -0.00787 0.00142
O6 0.01004 0.00469 0.00055
O7 0.00001 -0.00120 -0.00170
O8 0.00049 0.00126 -0.00058
O9 0.00084 -0.00066 -0.00052
O10 -0.00442 -0.01336 -0.00182
O11 0.01733 -0.01544 0.00161
O12 0.01068 0.00656 -0.00541
O13 -0.00003 -0.00082 0.00111
O14 0.00158 -0.00073 -0.00098
O15 -0.00030 -0.00160 0.00037
O16 -0.00372 0.01433 0.00013
O17 0.01795 0.01663 -0.00213
O18 0.01115 -0.00465 0.00453
O19 0.00042 0.00040 -0.00024
O20 0.00000 -0.00098 0.00201
O21 -0.00096 0.00040 0.00018
O22 0.01404 0.00664 -0.00069
O23 0.00222 0.00622 -0.00286
O24 0.00871 -0.00530 -0.00252
O25 -0.00200 0.00075 -0.00122
O26 -0.00282 0.00135 0.01100
O27 0.00093 0.00026 0.00025
O28 -0.04287 0.01042 0.00353
O29 -0.07118 -0.02394 -0.04804
O30 -0.11854 0.03092 0.06807
O31 -0.00155 -0.00006 0.00353
O32 -0.00011 -0.00141 -0.00055
O33 0.00009 0.00127 0.00162
O34 -0.03972 -0.01229 -0.00137
O35 -0.09724 0.03814 0.06006
O36 -0.07429 -0.01450 -0.01949
K1 0.00300 0.00599 0.00320
K2 -0.00185 0.00066 -0.00026
K3 -0.00098 -0.00035 -0.00030
K4 0.00138 0.00466 -0.00203
K5 0.00106 -0.00602 0.00253
K6 0.00752 0.00000 -0.00043
K7 -0.00273 -0.00265 0.00890
K8 -0.00871 0.00113 -0.00830
Sb1 -0.01566 -0.07954 0.01966
Sb2 -0.00101 0.00058 0.00003
Sb3 -0.02250 0.01837 0.00281
Sb4 0.00389 0.00321 -0.00502
Sb5 -0.01453 0.08244 -0.02330
Sb6 0.00026 0.00109 -0.00166
Sb7 -0.02198 -0.01819 0.00418
Sb8 -0.00009 0.00247 0.00025
Sb9 -0.13344 -0.00164 -0.00394
Sb10 0.00066 -0.00490 -0.00156
Sb11 0.54835 -0.02969 -0.04599
Sb12 -0.00049 -0.00208 -0.00033
Au1 -0.00024 0.00038 -0.00076
Au2 0.00429 -0.00266 -0.02882
Tl1 0.00086 -0.00303 0.00378
Tl2 0.00017 0.00299 0.00859

Sb11 moved by 0.00746 0.01302 0.00000; energy -159992.142890
O1 -0.00279 -0.00092 -0.00035
O2 -0.00085 -0.00077 0.00055
O3 -0.00002 0.00139 0.00092
O4 -0.00811 0.00131 0.00148
O5 -0.00069 -0.01213 0.00126
O6 -0.01577 -0.01076 -0.00210
O7 0.00065 -0.00005 -0.00034
O8 -0.00073 0.00052 -0.00042
O9 -0.00133 -0.00022 -0.00197
O10 -0.00221 -0.01205 -0.00444
O11 -0.00818 0.00970 0.00029
O12 -0.02600 -0.00930 0.00572
O13 0.00056 0.00127 0.00054
O14 -0.00002 -0.00168 -0.00017
O15 0.00069 -0.00049 -0.00025
O16 0.00591 -0.02465 -0.00208
O17 -0.00727 -0.00623 0.00197
O18 0.01399 -0.00285 0.00063
O19 -0.00076 -0.00178 -0.00099
O20 -0.00012 0.00091 -0.00328
O21 0.00091 0.00020 -0.00203
O22 -0.00447 -0.00436 -0.00162
O23 -0.00241 -0.01896 0.00370
O24 0.00537 -0.00493 -0.00101
O25 0.00001 -0.00065 -0.00062
O26 0.00159 -0.00104 -0.00537
O27 -0.00037 -0.00133 -0.00012
O28 0.01575 0.08574 -0.05431
O29 0.06637 0.07460 0.05572
O30 0.03956 0.02443 -0.01098
O31 0.00150 0.00087 -0.00244
O32 0.00025 -0.00213 -0.00045
O33 -0.00064 0.00107 0.00133
O34 0.02514 0.12574 -0.06339
O35 0.00543 0.04705 -0.00037
O36 0.04482 0.03877 0.01920
K1 -0.00637 0.00159 0.00381
K2 0.00173 0.00171 0.00099
K3 -0.00019 0.00113 0.00120
K4 -0.00671 0.00036 -0.00531
K5 0.00530 0.00688 -0.00620
K6 -0.00380 -0.00765 0.00126
K7 0.00428 -0.00238 -0.01105
K8 0.00467 -0.00558 0.00397
Sb1 0.07986 0.13757 0.00275
Sb2 0.00329 -0.00223 0.00029
Sb3 0.02897 0.01089 0.00092
Sb4 -0.00220 -0.00608 0.00246
Sb5 -0.06245 0.05669 0.02277
Sb6 0.00001 0.00230 0.00149
Sb7 -0.00671 0.02864 0.00128
Sb8 -0.00218 0.00209 0.00094
Sb9 0.06028 -0.02256 -0.02024
Sb10 -0.00003 0.00345 0.00347
Sb11 -0.24551 -0.51812 0.03482
Sb12 0.00232 0.00289 0.00081
Au1 -0.00047 0.00042 0.00187
Au2 -0.00307 0.00377 0.02253
Tl1 0.00404 0.00562 -0.00156
Tl2 -0.00081 0.00231 0.00253

Sb11 moved by -0.00746 -0.01302 0.00000; energy -159992.142941
O1 -0.00153 -0.00143 0.00254
O2 0.00046 -0.00009 -0.00041
O3 -0.00099 -0.00127 -0.00003
O4 0.00752 -0.00223 -0.00113
O5 0.00076 0.01086 -0.00027
O6 0.01593 0.01090 0.00218
O7 0.00009 -0.00145 -0.00013
O8 0.00098 0.00016 -0.00055
O9 0.00049 -0.00108 0.00019
O10 0.00270 0.01251 0.00348
O11 0.00774 -0.00840 -0.00111
O12 0.02554 0.00992 -0.00538
O13 0.00006 -0.00068 -0.00030
O14 -0.00024 0.00102 0.00037
O15 -0.00065 -0.00116 0.00006
O16 -0.00552 0.02635 0.00358
O17 0.00732 0.00554 -0.00244
O18 -0.01417 0.00354 0.00136
O19 0.00082 0.00152 -0.00017
O20 0.00008 -0.00129 0.00181
O21 -0.00048 0.00101 0.00116
O22 0.00846 0.00511 -0.00199
O23 0.00214 0.01797 -0.00491
O24 -0.00519 0.00546 0.00097
O25 -0.00020 0.00159 -0.00044
O26 -0.00243 0.00110 0.00828
O27 0.00068 0.00041 -0.00022
O28 -0.01740 -0.09163 0.05850
O29 -0.06156 -0.07088 -0.04864
O30 -0.03968 -0.02487 0.00956
O31 -0.00183 -0.00083 0.00206
O32 -0.00088 0.00004 0.00005
O33 0.00031 0.00111 -0.00072
O34 -0.02422 -0.11559 0.05744
O35 -0.00412 -0.04767 0.00193
O36 -0.04740 -0.03810 -0.02631
K1 0.00662 -0.00172 -0.00416
K2 -0.00157 -0.00140 -0.00030
K3 -0.00025 -0.00112 -0.00034
K4 0.00596 -0.00074 0.00509
K5 -0.00587 -0.00692 0.00605
K6 0.00400 0.00690 -0.00025
K7 -0.00452 0.00338 0.00876
K8 -0.00426 0.00575 -0.00483
Sb1 -0.07691 -0.13685 -0.00588
Sb2 -0.00006 0.00248 -0.00125
Sb3 -0.02782 -0.01146 0.00141
Sb4 0.00247 0.00483 -0.00428
Sb5 0.06272 -0.05479 -0.02474
Sb6 -0.00068 -0.00123 -0.00143
Sb7 0.00638 -0.03029 0.00370
Sb8 0.00081 0.00039 -0.00076
Sb9 -0.06312 0.02257 0.01871
Sb10 0.00165 -0.00433 0.00048
Sb11 0.24119 0.50672 -0.03511
Sb12 -0.00121 -0.00183 0.00055
Au1 -0.00023 0.00037 -0.00059
Au2 0.00354 -0.00336 -0.02220
Tl1 -0.00381 -0.00442 0.00316
Tl2 0.00140 -0.00037 -0.00217

Sb11 moved by 0.00337 -0.00012 0.01462; energy -159992.143747
O1 -0.00290 -0.00124 -0.00339
O2 0.00092 -0.00048 -0.00357
O3 0.00043 0.00058 -0.00315
O4 0.00260 -0.00146 0.00682
O5 -0.00179 0.00874 0.00628
O6 -0.00885 -0.00598 0.00637
O7 0.00267 -0.00168 -0.00536
O8 0.00041 0.00003 -0.00441
O9 -0.00080 0.00016 -0.00484
O10 -0.00041 -0.00034 0.01032
O11 -0.00664 0.00773 0.00990
O12 0.00346 -0.00071 0.01317
O13 -0.00056 0.00129 -0.00477
O14 0.00064 -0.00099 -0.00319
O15 -0.00048 -0.00046 -0.00332
O16 0.00364 -0.00824 0.01109
O17 0.00094 0.00167 0.00935
O18 -0.00787 0.00248 0.01090
O19 0.00053 -0.00032 -0.00437
O20 -0.00227 -0.00082 -0.00738
O21 0.00029 0.00023 -0.00430
O22 -0.00631 -0.00323 0.00419
O23 0.00076 0.00577 0.00537
O24 0.00297 -0.00251 0.00616
O25 -0.00025 -0.00101 -0.00376
O26 0.00116 -0.00181 -0.00870
O27 -0.00065 -0.00055 -0.00373
O28 -0.00141 -0.05749 0.09941
O29 0.06188 0.02741 0.11693
O30 -0.02155 0.01792 0.07573
O31 0.00055 0.00013 -0.00632
O32 -0.00072 -0.00183 -0.00378
O33 -0.00066 0.00322 -0.00577
O34 0.01638 -0.05526 0.09856
O35 -0.03716 0.01481 0.08441
O36 0.03026 0.02274 0.06459
K1 -0.00332 0.00487 0.00336
K2 0.00064 0.00002 0.00318
K3 -0.00010 0.00016 0.00228
K4 0.00297 -0.00549 0.00420
K5 -0.00503 -0.00389 0.00374
K6 -0.00207 -0.00065 0.02482
K7 -0.00652 -0.00214 0.00627
K8 0.00946 -0.00126 0.00604
Sb1 -0.01411 0.03579 -0.07815
Sb2 0.00052 -0.00179 0.00774
Sb3 0.00512 -0.00488 -0.02036
Sb4 -0.00162 -0.00455 0.01033
Sb5 0.02898 -0.00944 -0.06472
Sb6 0.00063 0.00133 0.00832
Sb7 0.00432 0.00258 -0.01969
Sb8 -0.00121 0.00289 0.00753
Sb9 0.02654 -0.02359 -0.06825
Sb10 0.00294 0.00351 0.01224
Sb11 -0.07722 0.02494 -0.44992
Sb12 -0.00028 0.00118 0.00878
Au1 0.00027 0.00024 0.00280
Au2 0.00166 0.00410 0.02903
Tl1 -0.00094 0.00400 0.00043
Tl2 -0.00081 0.00356 0.00457

Sb11 moved by -0.00337 0.00012 -0.01462; energy -159992.143741
O1 -0.00142 -0.00111 0.00557
O2 -0.00131 -0.00039 0.00370
O3 -0.00145 -0.00045 0.00403
O4 -0.00316 0.00051 -0.00645
O5 0.00189 -0.01001 -0.00525
O6 0.00904 0.00609 -0.00623
O7 -0.00189 0.00016 0.00485
O8 -0.00015 0.00066 0.00345
O9 -0.00005 -0.00146 0.00306
O10 0.00097 0.00068 -0.01132
O11 0.00629 -0.00648 -0.01075
O12 -0.00370 0.00145 -0.01287
O13 0.00118 -0.00072 0.00501
O14 -0.00092 0.00032 0.00339
O15 0.00053 -0.00119 0.00312
O16 -0.00328 0.01010 -0.00953
O17 -0.00101 -0.00235 -0.00982
O18 0.00764 -0.00172 -0.00887
O19 -0.00047 0.00005 0.00322
O20 0.00220 0.00042 0.00588
O21 0.00015 0.00097 0.00344
O22 0.01030 0.00400 -0.00787
O23 -0.00106 -0.00675 -0.00663
O24 -0.00280 0.00307 -0.00622
O25 0.00007 0.00196 0.00268
O26 -0.00199 0.00190 0.01168
O27 0.00095 -0.00035 0.00337
O28 -0.00114 0.05181 -0.09687
O29 -0.05726 -0.02341 -0.11117
O30 0.01973 -0.01821 -0.07674
O31 -0.00091 -0.00008 0.00595
O32 0.00009 -0.00026 0.00339
O33 0.00035 -0.00099 0.00635
O34 -0.01558 0.05922 -0.09902
O35 0.04045 -0.01718 -0.08358
O36 -0.03432 -0.02299 -0.07226
K1 0.00356 -0.00493 -0.00377
K2 -0.00049 0.00030 -0.00253
K3 -0.00032 -0.00016 -0.00146
K4 -0.00374 0.00519 -0.00442
K5 0.00444 0.00384 -0.00404
K6 0.00221 -0.00010 -0.02324
K7 0.00639 0.00322 -0.00856
K8 -0.00892 0.00146 -0.00688
Sb1 0.01556 -0.03775 0.07460
Sb2 0.00270 0.00202 -0.00868
Sb3 -0.00417 0.00440 0.02261
Sb4 0.00194 0.00332 -0.01216
Sb5 -0.02959 0.01163 0.06252
Sb6 -0.00131 -0.00020 -0.00825
Sb7 -0.00449 -0.00436 0.02474
Sb8 -0.00017 -0.00037 -0.00734
Sb9 -0.02910 0.02317 0.06699
Sb10 -0.00131 -0.00447 -0.00829
Sb11 0.07721 -0.02565 0.44814
Sb12 0.00136 -0.00013 -0.00742
Au1 -0.00098 0.00055 -0.00147
Au2 -0.00132 -0.00373 -0.02892
Tl1 0.00118 -0.00285 0.00131
Tl2 0.00141 -0.00165 -0.00419

Sb12 moved by 0.01500 0.00000 0.00000; energy -159992.142670
O1 0.03061 -0.01338 0.00748
O2 -0.00216 0.00624 0.00125
O3 -0.01022 0.00331 0.00439
O4 -0.00058 0.00041 -0.00003
O5 -0.00030 0.00051 0.00095
O6 0.00058 -0.00011 -0.00065
O7 0.00462 0.01277 0.00007
O8 0.07719 -0.02795 0.04840
O9 -0.01025 0.00415 -0.00180
O10 -0.00320 -0.00095 -0.00181
O11 -0.00056 0.00098 0.00030
O12 0.00001 0.00179 -0.00144
O13 0.00470 -0.01241 0.00050
O14 0.08624 0.03705 -0.05345
O15 -0.01029 -0.00589 0.00050
O16 0.00057 0.00033 -0.00085
O17 0.00061 -0.00050 -0.00137
O18 -0.00177 0.00047 0.00135
O19 0.04397 0.01934 0.00417
O20 -0.00221 -0.00795 -0.00257
O21 -0.01060 -0.00364 -0.00416
O22 0.00193 0.00009 0.00018
O23 0.00182 -0.00112 -0.00178
O24 -0.00035 0.00043 0.00133
O25 -0.01737 0.00728 -0.00495
O26 -0.01572 -0.01618 -0.00563
O27 0.12851 -0.04106 0.06239
O28 -0.00157 -0.00117 0.00235
O29 -0.00057 -0.00112 0.00114
O30 0.00071 -0.00057 -0.00094
O31 -0.01733 -0.00951 0.00039
O32 -0.02014 0.01667 0.00219
O33 0.09035 0.02573 -0.04795
O34 0.00056 0.00003 0.00092
O35 -0.00025 -0.00018 0.00278
O36 0.00155 0.00051 -0.00383
K1 0.00114 -0.00035 -0.00005
K2 -0.00171 -0.00624 -0.00318
K3 0.00846 0.00088 0.00739
K4 -0.00025 0.00203 -0.00379
K5 -0.00789 -0.00009 0.00017
K6 -0.00222 0.00620 -0.00288
K7 -0.00043 -0.00108 -0.00208
K8 0.00217 0.00065 -0.00028
Sb1 -0.00087 -0.00036 -0.00054
Sb2 0.01307 -0.06909 -0.02286
Sb3 0.00101 -0.00231 0.00192
Sb4 0.02115 0.01742 0.00052
Sb5 0.00308 0.00192 -0.00367
Sb6 0.01532 0.08022 0.02237
Sb7 -0.00044 0.00056 0.00280
Sb8 0.02351 -0.01761 0.00129
Sb9 -0.00403 -0.00130 -0.00021
Sb10 0.15943 0.00050 0.00223
Sb11 0.00169 0.00161 -0.00046
Sb12 -0.60096 -0.00527 -0.01389
Au1 0.00011 0.00143 -0.00488
Au2 -0.00110 0.00054 0.00558
Tl1 0.00665 -0.00210 0.01708
Tl2 0.01401 -0.00251 -0.01241

Sb12 moved by -0.01500 0.00000 0.00000; energy -159992.142713
O1 -0.03464 0.01036 -0.00569
O2 0.00175 -0.00703 -0.00113
O3 0.00918 -0.00330 -0.00349
O4 0.00008 -0.00135 0.00040
O5 0.00039 -0.00172 0.00008
O6 -0.00043 0.00018 0.00078
O7 -0.00384 -0.01418 -0.00060
O8 -0.08013 0.03232 -0.05311
O9 0.00934 -0.00543 0.00004
O10 0.00383 0.00136 0.00087
O11 0.00019 0.00024 -0.00107
O12 -0.00033 -0.00105 0.00182
O13 -0.00407 0.01294 -0.00020
O14 -0.09097 -0.04201 0.05839
O15 0.01028 0.00422 -0.00073
O16 -0.00018 0.00148 0.00234
O17 -0.00064 -0.00011 0.00089
O18 0.00149 0.00025 0.00060
O19 -0.04346 -0.01900 -0.00483
O20 0.00213 0.00750 0.00111
O21 0.01100 0.00498 0.00325
O22 0.00213 0.00069 -0.00375
O23 -0.00215 0.00009 0.00054
O24 0.00047 0.00016 -0.00138
O25 0.01725 -0.00629 0.00383
O26 0.01471 0.01618 0.00858
O27 -0.11890 0.03599 -0.05566
O28 -0.00141 0.00041 -0.00258
O29 -0.00001 0.00016 -0.00029
O30 -0.00153 -0.00003 -0.00012
O31 0.01705 0.00952 -0.00075
O32 0.01940 -0.01871 -0.00262
O33 -0.08432 -0.02085 0.04298
O34 -0.00040 0.00057 -0.00019
O35 0.00215 -0.00132 -0.00181
O36 -0.00052 0.00124 -0.00037
K1 -0.00086 0.00023 -0.00034
K2 0.00183 0.00653 0.00383
K3 -0.00893 -0.00085 -0.00666
K4 -0.00049 -0.00241 0.00358
K5 0.00734 0.00008 -0.00036
K6 0.00240 -0.00694 0.00398
K7 0.00020 0.00212 -0.00015
K8 -0.00175 -0.00046 -0.00059
Sb1 0.00240 -0.00157 -0.00284
Sb2 -0.00959 0.06980 0.02190
Sb3 -0.00008 0.00181 0.00029
Sb4 -0.02085 -0.01848 -0.00243
Sb5 -0.00355 0.00008 0.00166
Sb6 -0.01571 -0.07980 -0.02233
Sb7 0.00028 -0.00230 0.00223
Sb8 -0.02487 0.01990 -0.00100
Sb9 0.00142 0.00083 -0.00135
Sb10 -0.15459 -0.00136 0.00157
Sb11 -0.00041 -0.00126 0.00167
Sb12 0.58999 0.00868 0.01295
Au1 -0.00084 -0.00065 0.00599
Au2 0.00166 -0.00011 -0.00520
Tl1 -0.00643 0.00328 -0.01541
Tl2 -0.01346 0.00439 0.01286

Sb12 moved by 0.00746 0.01302 0.00000; energy -159992.142927
O1 0.00751 0.07604 0.03529
O2 -0.00057 -0.01004 0.00019
O3 0.01254 -0.00227 -0.00065
O4 0.00046 -0.00201 -0.00103
O5 0.00063 0.00040 0.00022
O6 0.00054 -0.00003 -0.00279
O7 -0.00099 -0.01066 0.00180
O8 0.00442 0.04517 -0.00673
O9 0.00515 -0.00617 -0.00032
O10 -0.00052 -0.00032 -0.00038
O11 -0.00055 -0.00116 -0.00047
O12 0.00014 -0.00017 -0.00112
O13 0.00619 -0.02403 0.00395
O14 0.07278 0.07857 -0.04781
O15 -0.01516 -0.01051 0.00225
O16 -0.00030 0.00176 -0.00083
O17 -0.00053 0.00086 -0.00264
O18 0.00002 0.00098 0.00112
O19 0.03062 0.10339 0.05938
O20 -0.00157 -0.01898 -0.00362
O21 -0.02442 -0.00692 -0.00369
O22 0.00001 0.00136 -0.01011
O23 -0.00009 0.00115 -0.00100
O24 0.00098 0.00162 0.00084
O25 -0.00641 0.00230 -0.00128
O26 -0.00806 -0.00610 -0.00239
O27 0.03530 0.02503 -0.00076
O28 -0.00176 -0.00055 0.00187
O29 -0.00111 -0.00169 0.00062
O30 -0.00046 -0.00103 -0.00031
O31 -0.00999 -0.00755 -0.00018
O32 -0.01041 0.00967 -0.00077
O33 0.05962 0.05569 -0.05078
O34 0.00030 -0.00033 0.00093
O35 0.00011 0.00037 0.00287
O36 -0.00076 0.00044 -0.00303
K1 0.00097 0.00071 0.00034
K2 -0.00702 0.00079 0.00472
K3 0.00441 -0.00471 0.00427
K4 0.00112 0.00260 -0.00563
K5 -0.00403 -0.00673 0.00018
K6 0.00350 0.00774 -0.00561
K7 -0.00286 0.00149 -0.00127
K8 0.00048 0.00219 0.00021
Sb1 0.00103 -0.00053 0.00066
Sb2 -0.05117 0.04658 -0.02244
Sb3 -0.00123 0.00115 0.00297
Sb4 -0.00463 0.02932 0.00055
Sb5 0.00014 0.00015 -0.00341
Sb6 0.07608 0.13117 -0.00148
Sb7 -0.00173 -0.00758 0.00517
Sb8 0.02820 0.01062 0.00010
Sb9 0.00053 0.00384 0.00211
Sb10 0.07904 -0.02651 0.02418
Sb11 0.00342 0.00195 0.00014
Sb12 -0.29775 -0.47783 0.00489
Au1 0.00519 -0.00110 0.02552
Au2 0.00068 0.00054 0.00288
Tl1 0.00185 -0.00058 0.00376
Tl2 0.01012 -0.00955 -0.01147

Sb12 moved by -0.00746 -0.01302 0.00000; energy -159992.142842
O1 -0.01288 -0.07366 -0.02953
O2 0.00020 0.00923 -0.00008
O3 -0.01364 0.00242 0.00158
O4 -0.00096 0.00107 0.00139
O5 -0.00054 -0.00161 0.00081
O6 -0.00040 0.00010 0.00293
O7 0.00186 0.00913 -0.00231
O8 -0.00394 -0.04510 0.00612
O9 -0.00606 0.00495 -0.00146
O10 0.00115 0.00073 -0.00055
O11 0.00018 0.00238 -0.00030
O12 -0.00046 0.00090 0.00150
O13 -0.00557 0.02480 -0.00366
O14 -0.08011 -0.08404 0.05439
O15 0.01523 0.00879 -0.00250
O16 0.00070 0.00004 0.00231
O17 0.00050 -0.00147 0.00214
O18 -0.00029 -0.00026 0.00081
O19 -0.03190 -0.11176 -0.06731
O20 0.00146 0.01858 0.00220
O21 0.02497 0.00821 0.00280
O22 0.00403 -0.00061 0.00652
O23 -0.00024 -0.00218 -0.00024
O24 -0.00085 -0.00103 -0.00088
O25 0.00631 -0.00137 0.00020
O26 0.00710 0.00624 0.00535
O27 -0.03610 -0.02591 -0.00013
O28 -0.00123 -0.00021 -0.00210
O29 0.00053 0.00073 0.00024
O30 -0.00036 0.00044 -0.00075
O31 0.00970 0.00764 -0.00018
O32 0.00986 -0.01182 0.00032
O33 -0.05553 -0.05231 0.04748
O34 -0.00013 0.00093 -0.00019
O35 0.00179 -0.00187 -0.00189
O36 0.00178 0.00131 -0.00117
K1 -0.00070 -0.00081 -0.00073
K2 0.00719 -0.00046 -0.00405
K3 -0.00485 0.00475 -0.00345
K4 -0.00188 -0.00298 0.00544
K5 0.00347 0.00673 -0.00036
K6 -0.00328 -0.00847 0.00661
K7 0.00264 -0.00046 -0.00096
K8 -0.00006 -0.00201 -0.00108
Sb1 0.00049 -0.00140 -0.00404
Sb2 0.05380 -0.04628 0.02146
Sb3 0.00217 -0.00164 -0.00076
Sb4 0.00507 -0.03071 -0.00247
Sb5 -0.00060 0.00185 0.00139
Sb6 -0.07836 -0.13277 0.00146
Sb7 0.00155 0.00583 -0.00012
Sb8 -0.02977 -0.00805 0.00017
Sb9 -0.00313 -0.00431 -0.00366
Sb10 -0.07702 0.02505 -0.02028
Sb11 -0.00214 -0.00161 0.00106
Sb12 0.30641 0.48925 -0.00242
Au1 -0.00593 0.00199 -0.02422
Au2 -0.00011 -0.00010 -0.00251
Tl1 -0.00163 0.00177 -0.00215
Tl2 -0.00951 0.01146 0.01179

Sb12 moved by 0.00337 -0.00012 0.01462; energy -159992.143625
O1 0.01494 0.03162 0.07301
O2 0.00055 -0.00501 0.00694
O3 -0.00013 0.00037 0.01259
O4 0.00051 -0.00092 -0.00362
O5 0.00044 -0.00019 -0.00345
O6 0.00019 -0.00228 -0.00565
O7 0.00373 0.01031 0.00894
O8 0.05812 -0.02634 0.09848
O9 -0.00826 0.00517 0.00507
O10 -0.00119 0.00022 -0.00478
O11 0.00014 -0.00033 -0.00343
O12 0.00016 0.00041 -0.00410
O13 -0.00071 0.00153 0.01053
O14 -0.03302 -0.01607 0.08134
O15 0.00368 0.00306 0.00619
O16 0.00001 0.00097 -0.00383
O17 -0.00231 0.00124 -0.00723
O18 -0.00021 -0.00011 -0.00276
O19 0.00697 0.05765 0.10320
O20 -0.00175 -0.00993 0.00494
O21 -0.00866 -0.00115 0.00890
O22 0.00010 0.00045 -0.01006
O23 0.00019 0.00072 -0.00471
O24 0.00085 0.00032 -0.00323
O25 -0.01033 0.00513 0.00400
O26 -0.00771 -0.00783 0.01028
O27 0.08544 -0.04807 0.10718
O28 0.00057 0.00055 -0.00514
O29 -0.00069 -0.00024 -0.00286
O30 -0.00077 -0.00028 -0.00445
O31 0.00485 0.00157 0.00616
O32 -0.00116 -0.00140 0.01125
O33 -0.01177 -0.02385 0.08476
O34 -0.00033 0.00040 -0.00219
O35 0.00173 -0.00095 -0.00329
O36 -0.00059 0.00007 -0.00613
K1 0.00038 -0.00022 0.00155
K2 -0.00479 0.00429 0.00425
K3 0.00832 0.00115 0.00623
K4 -0.00102 -0.00148 0.00186
K5 -0.00155 -0.00050 0.02256
K6 -0.00288 -0.00514 0.00425
K7 -0.00143 0.00053 -0.00054
K8 0.00053 0.00033 0.00240
Sb1 0.00162 -0.00122 0.00638
Sb2 -0.01389 -0.03226 -0.07252
Sb3 -0.00120 0.00039 0.00905
Sb4 0.00596 0.00435 -0.02248
Sb5 -0.00161 0.00194 0.00634
Sb6 0.02737 0.00877 -0.06457
Sb7 0.00005 -0.00368 0.01275
Sb8 0.00459 -0.00429 -0.02191
Sb9 0.00078 0.00135 0.00922
Sb10 0.02606 0.02461 -0.06695
Sb11 0.00183 0.00009 0.00823
Sb12 -0.14689 0.01572 -0.44983
Au1 0.00222 0.00646 0.02194
Au2 0.00210 0.00085 0.00203
Tl1 0.00596 -0.00224 0.01340
Tl2 -0.00609 0.00341 0.00346

Sb12 moved by -0.00337 0.00012 -0.01462; energy -159992.143591
O1 -0.01967 -0.03133 -0.06970
O2 -0.00094 0.00421 -0.00679
O3 -0.00098 -0.00028 -0.01165
O4 -0.00100 -0.00004 0.00396
O5 -0.00037 -0.00101 0.00447
O6 -0.00004 0.00240 0.00581
O7 -0.00294 -0.01179 -0.00950
O8 -0.06269 0.03152 -0.10313
O9 0.00738 -0.00643 -0.00687
O10 0.00179 0.00018 0.00385
O11 -0.00052 0.00154 0.00264
O12 -0.00048 0.00033 0.00449
O13 0.00137 -0.00100 -0.01022
O14 0.03125 0.01446 -0.08073
O15 -0.00368 -0.00475 -0.00638
O16 0.00041 0.00085 0.00531
O17 0.00231 -0.00186 0.00676
O18 -0.00005 0.00083 0.00469
O19 -0.00771 -0.06317 -0.10738
O20 0.00168 0.00949 -0.00642
O21 0.00905 0.00241 -0.00986
O22 0.00394 0.00030 0.00643
O23 -0.00054 -0.00173 0.00346
O24 -0.00070 0.00027 0.00320
O25 0.01022 -0.00418 -0.00503
O26 0.00681 0.00793 -0.00721
O27 -0.07762 0.04409 -0.10383
O28 -0.00359 -0.00133 0.00494
O29 0.00012 -0.00071 0.00370
O30 -0.00006 -0.00034 0.00339
O31 -0.00513 -0.00151 -0.00654
O32 0.00058 -0.00076 -0.01170
O33 0.01299 0.02663 -0.08483
O34 0.00050 0.00021 0.00292
O35 0.00017 -0.00055 0.00429
O36 0.00160 0.00168 0.00196
K1 -0.00010 0.00011 -0.00189
K2 0.00497 -0.00403 -0.00354
K3 -0.00887 -0.00113 -0.00540
K4 0.00026 0.00109 -0.00210
K5 0.00103 0.00050 -0.02328
K6 0.00312 0.00445 -0.00312
K7 0.00118 0.00051 -0.00174
K8 -0.00012 -0.00014 -0.00323
Sb1 -0.00012 -0.00075 -0.00976
Sb2 0.01715 0.03252 0.07171
Sb3 0.00216 -0.00088 -0.00684
Sb4 -0.00566 -0.00556 0.02064
Sb5 0.00115 0.00006 -0.00837
Sb6 -0.02790 -0.00750 0.06479
Sb7 -0.00027 0.00188 -0.00767
Sb8 -0.00597 0.00678 0.02212
Sb9 -0.00332 -0.00177 -0.01076
Sb10 -0.02453 -0.02553 0.07068
Sb11 -0.00055 0.00029 -0.00704
Sb12 0.14642 -0.01336 0.45360
Au1 -0.00297 -0.00552 -0.02059
Au2 -0.00151 -0.00041 -0.00174
Tl1 -0.00566 0.00341 -0.01176
Tl2 0.00665 -0.00153 -0.00322

Au1 moved by 0.01500 0.00000 0.00000; energy -159992.146629
O1 0.02146 -0.01108 0.00172
O2 -0.00019 -0.00017 0.00003
O3 0.00022 -0.00023 0.00098
O4 -0.00054 -0.00011 0.00006
O5 0.00011 -0.00048 0.00040
O6 0.00009 0.00003 -0.00004
O7 0.00009 -0.00036 -0.00040
O8 -0.00134 0.00178 0.00181
O9 -0.00060 -0.00063 -0.00085
O10 0.00045 0.00035 -0.00073
O11 -0.00008 0.00095 -0.00070
O12 -0.00028 0.00062 0.00016
O13 0.00029 0.00011 0.00038
O14 -0.00044 -0.00085 0.00017
O15 -0.00013 -0.00097 0.00027
O16 0.00011 0.00074 0.00049
O17 -0.00040 -0.00229 0.00390
O18 0.00047 0.00108 0.00021
O19 -0.00007 -0.00026 -0.00074
O20 -0.00004 -0.00014 -0.00062
O21 0.00012 0.00056 -0.00027
O22 0.02615 0.00882 0.00471
O23 0.00006 -0.00077 -0.00083
O24 0.00029 0.00073 -0.00003
O25 0.00072 0.00089 0.00053
O26 0.00097 0.00004 -0.00060
O27 0.00124 -0.00127 -0.00021
O28 -0.00127 -0.00055 -0.00012
O29 -0.00026 -0.00045 0.00030
O30 -0.00045 -0.00009 -0.00046
O31 -0.00005 -0.00008 -0.00019
O32 -0.00002 -0.00105 0.00018
O33 0.00110 0.00015 -0.00046
O34 0.00007 0.00033 0.00005
O35 0.00076 -0.00078 0.00032
O36 0.00231 0.00143 0.00105
K1 0.00014 -0.00012 -0.00013
K2 0.00008 0.00021 0.00039
K3 -0.00013 0.00003 0.00038
K4 -0.00027 -0.00013 -0.00009
K5 -0.00032 0.00007 -0.00008
K6 -0.00001 -0.00051 0.00076
K7 0.00434 -0.00265 -0.00108
K8 0.00023 0.00015 -0.00029
Sb1 0.00088 -0.00096 -0.00134
Sb2 0.00491 -0.00041 0.00366
Sb3 0.00026 -0.00045 0.00150
Sb4 0.00034 -0.00055 -0.00146
Sb5 -0.00053 0.00102 -0.00122
Sb6 0.00003 0.00119 -0.00005
Sb7 0.00193 -0.00336 0.00364
Sb8 -0.00109 0.00053 -0.00049
Sb9 -0.00084 -0.00180 0.00430
Sb10 -0.00024 -0.00028 0.00056
Sb11 0.00054 0.00011 0.00130
Sb12 0.00097 0.00678 0.00329
Au1 -0.07002 0.00337 -0.02198
Au2 0.00668 0.00059 -0.00153
Tl1 -0.00018 -0.00009 0.00094
Tl2 0.00140 0.00121 -0.00150

Au1 moved by -0.01500 0.00000 0.00000; energy -159992.146641
O1 -0.02593 0.00873 0.00057
O2 -0.00020 -0.00068 0.00013
O3 -0.00129 0.00035 -0.00010
O4 0.00004 -0.00079 0.00031
O5 -0.00003 -0.00072 0.00061
O6 0.00005 0.00004 0.00016
O7 0.00066 -0.00108 -0.00009
O8 0.00146 -0.00117 -0.00293
O9 -0.00026 -0.00067 -0.00092
O10 0.00017 0.00007 -0.00022
O11 -0.00027 0.00028 -0.00009
O12 -0.00004 0.00011 0.00020
O13 0.00033 0.00046 -0.00013
O14 0.00016 0.00015 0.00006
O15 0.00018 -0.00068 -0.00045
O16 0.00029 0.00105 0.00098
O17 0.00051 0.00165 -0.00428
O18 -0.00079 -0.00037 0.00172
O19 0.00013 -0.00002 -0.00041
O20 -0.00001 -0.00024 -0.00083
O21 0.00031 0.00065 -0.00059
O22 -0.02241 -0.00815 -0.00841
O23 -0.00038 -0.00029 -0.00042
O24 -0.00017 -0.00015 -0.00003
O25 -0.00088 0.00008 -0.00158
O26 -0.00183 0.00001 0.00356
O27 -0.00092 0.00034 -0.00012
O28 -0.00172 -0.00021 -0.00013
O29 -0.00031 -0.00051 0.00053
O30 -0.00036 -0.00051 -0.00062
O31 -0.00029 0.00012 -0.00017
O32 -0.00060 -0.00102 -0.00057
O33 -0.00138 0.00204 0.00108
O34 0.00009 0.00026 0.00067
O35 0.00114 -0.00071 0.00063
O36 -0.00127 0.00032 -0.00521
K1 0.00014 0.00001 -0.00024
K2 0.00007 0.00011 0.00029
K3 -0.00030 -0.00003 0.00046
K4 -0.00047 -0.00025 -0.00011
K5 -0.00025 -0.00008 -0.00018
K6 0.00019 -0.00024 0.00036
K7 -0.00474 0.00384 -0.00116
K8 0.00019 0.00003 -0.00058
Sb1 0.00064 -0.00095 -0.00201
Sb2 -0.00144 0.00054 -0.00469
Sb3 0.00069 -0.00009 0.00076
Sb4 -0.00003 -0.00065 -0.00041
Sb5 0.00008 0.00096 -0.00073
Sb6 -0.00070 -0.00009 0.00008
Sb7 -0.00202 0.00184 0.00138
Sb8 -0.00029 0.00191 0.00063
Sb9 -0.00200 0.00124 -0.00581
Sb10 0.00184 -0.00064 0.00334
Sb11 0.00075 0.00026 -0.00003
Sb12 0.00003 -0.00550 -0.00192
Au1 0.06918 -0.00274 0.02332
Au2 -0.00523 -0.00009 0.00182
Tl1 0.00043 0.00123 0.00075
Tl2 -0.00093 0.00064 0.00179

Au1 moved by 0.00746 0.01302 0.00000; energy -159992.146626
O1 0.00065 0.02747 -0.00375
O2 -0.00006 0.00037 0.00103
O3 -0.00048 0.00010 0.00055
O4 -0.00020 0.00119 0.00070
O5 0.00013 -0.00038 0.00036
O6 0.00002 0.00006 -0.00010
O7 0.00017 0.00084 -0.00095
O8 0.00107 -0.00122 0.00273
O9 -0.00047 -0.00073 -0.00099
O10 0.00031 0.00016 -0.00072
O11 -0.00007 0.00152 -0.00182
O12 0.00013 0.00027 -0.00024
O13 0.00014 0.00022 0.00021
O14 -0.00031 0.00012 0.00019
O15 -0.00047 -0.00135 0.00063
O16 0.00004 0.00078 0.00069
O17 -0.00155 -0.00395 0.00057
O18 0.00072 0.00088 0.00040
O19 -0.00001 -0.00023 -0.00071
O20 -0.00009 -0.00016 -0.00062
O21 0.00027 0.00055 -0.00004
O22 0.02236 0.03843 0.00050
O23 0.00008 -0.00054 -0.00053
O24 0.00042 0.00092 0.00000
O25 0.00055 0.00066 0.00025
O26 0.00035 -0.00001 0.00028
O27 0.00061 -0.00038 -0.00025
O28 -0.00134 -0.00054 -0.00001
O29 -0.00027 -0.00047 0.00038
O30 -0.00049 -0.00027 -0.00044
O31 -0.00018 -0.00011 -0.00024
O32 -0.00017 -0.00087 0.00012
O33 -0.00029 0.00097 0.00014
O34 0.00007 0.00029 0.00024
O35 0.00074 -0.00073 0.00047
O36 0.00168 0.00125 -0.00052
K1 0.00011 -0.00014 -0.00015
K2 0.00011 0.00012 0.00028
K3 -0.00019 -0.00005 0.00036
K4 -0.00011 -0.00010 -0.00003
K5 -0.00029 -0.00004 -0.00020
K6 -0.00001 -0.00034 0.00067
K7 -0.00107 0.00055 -0.00110
K8 0.00029 0.00021 -0.00050
Sb1 0.00050 -0.00057 -0.00149
Sb2 0.00658 -0.00108 0.00101
Sb3 0.00013 -0.00051 0.00247
Sb4 0.00047 -0.00058 -0.00106
Sb5 -0.00023 0.00100 -0.00155
Sb6 0.00045 0.00130 -0.00020
Sb7 0.00075 -0.00308 -0.00115
Sb8 -0.00115 0.00087 -0.00145
Sb9 -0.00518 -0.00315 0.00310
Sb10 0.00000 -0.00063 0.00183
Sb11 0.00060 0.00016 0.00081
Sb12 0.00170 0.00168 0.00704
Au1 -0.03227 -0.06331 -0.00657
Au2 0.00358 0.00087 -0.00065
Tl1 -0.00053 0.00048 0.00100
Tl2 0.00168 0.00128 -0.00099

Au1 moved by -0.00746 -0.01302 0.00000; energy -159992.146619
O1 -0.00515 -0.02984 0.00594
O2 -0.00032 -0.00120 -0.00086
O3 -0.00060 0.00001 0.00036
O4 -0.00029 -0.00208 -0.00035
O5 -0.00005 -0.00084 0.00065
O6 0.00012 0.00001 0.00022
O7 0.00059 -0.00228 0.00047
O8 -0.00094 0.00180 -0.00387
O9 -0.00039 -0.00057 -0.00078
O10 0.00032 0.00025 -0.00023
O11 -0.00029 -0.00029 0.00100
O12 -0.00044 0.00047 0.00060
O13 0.00047 0.00037 0.00005
O14 0.00002 -0.00081 0.00003
O15 0.00050 -0.00030 -0.00080
O16 0.00036 0.00101 0.00077
O17 0.00163 0.00329 -0.00089
O18 -0.00104 -0.00019 0.00153
O19 0.00006 -0.00006 -0.00043
O20 0.00005 -0.00022 -0.00083
O21 0.00017 0.00066 -0.00081
O22 -0.01842 -0.03776 -0.00401
O23 -0.00041 -0.00052 -0.00072
O24 -0.00029 -0.00036 -0.00006
O25 -0.00070 0.00030 -0.00129
O26 -0.00123 0.00006 0.00272
O27 -0.00029 -0.00056 -0.00007
O28 -0.00164 -0.00022 -0.00024
O29 -0.00031 -0.00049 0.00046
O30 -0.00032 -0.00033 -0.00064
O31 -0.00016 0.00016 -0.00012
O32 -0.00045 -0.00121 -0.00051
O33 0.00002 0.00120 0.00046
O34 0.00010 0.00032 0.00047
O35 0.00115 -0.00077 0.00049
O36 -0.00063 0.00050 -0.00370
K1 0.00018 0.00003 -0.00021
K2 0.00004 0.00020 0.00040
K3 -0.00023 0.00006 0.00048
K4 -0.00062 -0.00028 -0.00018
K5 -0.00028 0.00004 -0.00005
K6 0.00019 -0.00041 0.00045
K7 0.00085 0.00047 -0.00114
K8 0.00013 -0.00003 -0.00037
Sb1 0.00102 -0.00136 -0.00186
Sb2 -0.00316 0.00108 -0.00193
Sb3 0.00078 0.00001 -0.00018
Sb4 -0.00017 -0.00065 -0.00078
Sb5 -0.00023 0.00103 -0.00040
Sb6 -0.00109 -0.00023 0.00020
Sb7 -0.00080 0.00164 0.00625
Sb8 -0.00025 0.00159 0.00157
Sb9 0.00239 0.00240 -0.00464
Sb10 0.00156 -0.00025 0.00208
Sb11 0.00068 0.00020 0.00043
Sb12 -0.00057 -0.00030 -0.00576
Au1 0.03162 0.06439 0.00770
Au2 -0.00280 -0.00044 0.00099
Tl1 0.00077 0.00070 0.00067
Tl2 -0.00122 0.00061 0.00127

Au1 moved by 0.00337 -0.00012 0.01462; energy -159992.144132
O1 0.00738 -0.00864 0.16717
O2 -0.00085 0.00418 0.00030
O3 -0.00593 0.00030 0.00134
O4 -0.00006 -0.00371 -0.00271
O5 0.00052 -0.00094 -0.00057
O6 0.00007 -0.00032 -0.00133
O7 0.00047 0.00279 -0.00308
O8 -0.00505 -0.00242 -0.01121
O9 -0.00245 0.00011 -0.00264
O10 0.00159 -0.00037 0.00068
O11 -0.00098 -0.00385 -0.00051
O12 0.00056 -0.00084 0.00099
O13 0.00012 -0.00007 0.00073
O14 -0.00246 -0.00524 0.00077
O15 0.00058 0.00010 0.00032
O16 0.00018 0.00276 -0.00114
O17 -0.00511 0.00235 -0.01076
O18 0.00295 0.00207 -0.00194
O19 0.00005 -0.00200 -0.00228
O20 0.00003 -0.00054 -0.00175
O21 0.00012 0.00109 -0.00172
O22 0.00698 -0.00098 0.17935
O23 -0.00256 0.00502 -0.00059
O24 0.00408 0.00286 0.00110
O25 0.00087 0.00167 0.00156
O26 0.00026 0.00029 0.00351
O27 0.00505 -0.00333 0.00092
O28 -0.00095 -0.00057 -0.00129
O29 -0.00027 -0.00021 -0.00075
O30 -0.00252 -0.00071 -0.00155
O31 0.00002 -0.00001 -0.00100
O32 0.00026 -0.00062 -0.00107
O33 0.00304 -0.00073 -0.00247
O34 0.00004 0.00076 0.00079
O35 0.00198 -0.00061 0.00130
O36 -0.00430 0.00049 0.00172
K1 0.00023 -0.00031 0.00241
K2 0.00015 0.00036 0.00294
K3 0.00024 0.00001 0.00358
K4 -0.00015 -0.00016 -0.00300
K5 0.00012 0.00003 0.00311
K6 -0.00054 -0.00067 0.00357
K7 0.00054 -0.00006 -0.00496
K8 -0.00033 0.00042 0.00257
Sb1 0.00097 -0.00382 0.00078
Sb2 0.02508 -0.01910 0.02034
Sb3 -0.00195 0.00493 0.00236
Sb4 0.00292 -0.00096 0.00080
Sb5 -0.00554 0.00053 -0.00050
Sb6 -0.00032 0.00337 0.00240
Sb7 -0.00557 -0.03166 0.02437
Sb8 -0.00244 -0.00467 0.00080
Sb9 0.02362 0.01941 0.02261
Sb10 -0.00509 -0.00027 0.00213
Sb11 0.00196 0.00077 0.00260
Sb12 -0.00466 0.03273 0.02366
Au1 -0.03773 0.00660 -0.40578
Au2 0.00275 -0.00037 -0.00736
Tl1 0.00028 0.00096 -0.00510
Tl2 0.00178 0.00180 -0.00651

Au1 moved by -0.00337 0.00012 -0.01462; energy -159992.144114
O1 -0.01249 0.00666 -0.18086
O2 0.00047 -0.00501 -0.00015
O3 0.00488 -0.00018 -0.00045
O4 -0.00046 0.00281 0.00309
O5 -0.00043 -0.00027 0.00159
O6 0.00007 0.00039 0.00145
O7 0.00030 -0.00424 0.00258
O8 0.00523 0.00305 0.01011
O9 0.00161 -0.00141 0.00088
O10 -0.00097 0.00077 -0.00161
O11 0.00059 0.00511 -0.00028
O12 -0.00088 0.00156 -0.00062
O13 0.00050 0.00066 -0.00048
O14 0.00217 0.00455 -0.00055
O15 -0.00054 -0.00176 -0.00050
O16 0.00022 -0.00096 0.00260
O17 0.00514 -0.00302 0.01041
O18 -0.00327 -0.00135 0.00389
O19 0.00001 0.00174 0.00114
O20 -0.00008 0.00016 0.00029
O21 0.00032 0.00012 0.00086
O22 -0.00287 0.00128 -0.16739
O23 0.00225 -0.00606 -0.00068
O24 -0.00396 -0.00227 -0.00116
O25 -0.00105 -0.00073 -0.00264
O26 -0.00114 -0.00023 -0.00055
O27 -0.00474 0.00242 -0.00125
O28 -0.00203 -0.00019 0.00105
O29 -0.00030 -0.00074 0.00159
O30 0.00170 0.00012 0.00049
O31 -0.00036 0.00006 0.00063
O32 -0.00089 -0.00147 0.00066
O33 -0.00332 0.00292 0.00308
O34 0.00013 -0.00015 -0.00006
O35 -0.00006 -0.00088 -0.00034
O36 0.00535 0.00124 -0.00592
K1 0.00006 0.00019 -0.00278
K2 0.00000 -0.00005 -0.00226
K3 -0.00066 0.00000 -0.00273
K4 -0.00059 -0.00022 0.00279
K5 -0.00068 -0.00003 -0.00337
K6 0.00072 -0.00008 -0.00246
K7 -0.00079 0.00110 0.00271
K8 0.00075 -0.00024 -0.00343
Sb1 0.00054 0.00188 -0.00412
Sb2 -0.02205 0.01945 -0.02180
Sb3 0.00291 -0.00541 -0.00010
Sb4 -0.00263 -0.00028 -0.00264
Sb5 0.00505 0.00146 -0.00148
Sb6 -0.00034 -0.00229 -0.00237
Sb7 0.00539 0.02965 -0.01881
Sb8 0.00106 0.00719 -0.00066
Sb9 -0.02596 -0.01971 -0.02357
Sb10 0.00674 -0.00064 0.00179
Sb11 -0.00070 -0.00042 -0.00136
Sb12 0.00574 -0.03200 -0.02290
Au1 0.03768 -0.00532 0.40742
Au2 -0.00202 0.00080 0.00762
Tl1 -0.00001 0.00021 0.00677
Tl2 -0.00131 0.00005 0.00684

Au2 moved by 0.01500 0.00000 0.00000; energy -159992.146614
O1 -0.00164 -0.00148 0.00158
O2 -0.00035 -0.00002 -0.00019
O3 -0.00110 0.00022 0.00017
O4 -0.00042 -0.00052 0.00036
O5 0.00001 -0.00062 0.00060
O6 0.00005 0.00005 0.00021
O7 0.00032 -0.00066 -0.00037
O8 0.00001 0.00025 -0.00098
O9 -0.00091 -0.00075 -0.00077
O10 0.00038 0.00021 -0.00043
O11 -0.00004 0.00056 0.00020
O12 -0.00016 0.00056 0.00011
O13 0.00044 -0.00052 0.00032
O14 0.00023 -0.00100 -0.00064
O15 0.00011 -0.00044 -0.00064
O16 0.00018 0.00095 0.00095
O17 0.00109 0.00034 -0.00046
O18 0.00012 0.00043 0.00114
O19 0.00029 -0.00028 -0.00082
O20 -0.00006 -0.00093 -0.00022
O21 0.00022 0.00066 -0.00064
O22 0.00322 0.00092 -0.00318
O23 -0.00003 -0.00065 -0.00047
O24 -0.00034 0.00022 0.00028
O25 -0.00049 0.00132 -0.00085
O26 0.02436 0.00965 -0.00669
O27 0.00177 0.00034 -0.00045
O28 -0.00058 -0.00081 0.00040
O29 -0.00033 -0.00042 0.00062
O30 -0.00361 -0.00006 -0.00010
O31 -0.00242 -0.00062 -0.00094
O32 -0.00041 -0.00067 0.00000
O33 0.00154 0.00204 0.00107
O34 0.00040 0.00050 0.00033
O35 0.00191 -0.00080 0.00081
O36 0.04229 -0.00139 -0.01956
K1 0.00009 -0.00007 -0.00032
K2 0.00013 0.00012 0.00014
K3 -0.00019 -0.00004 0.00032
K4 -0.00110 -0.00040 -0.00006
K5 -0.00023 0.00002 -0.00034
K6 -0.00007 -0.00028 0.00018
K7 0.00159 0.00097 -0.00092
K8 0.00022 0.00008 -0.00068
Sb1 0.00087 -0.00072 -0.00203
Sb2 0.00319 -0.00053 0.00054
Sb3 0.00073 -0.00055 0.00104
Sb4 0.00559 0.00108 -0.00729
Sb5 -0.00021 0.00072 -0.00044
Sb6 -0.00158 0.00189 0.00043
Sb7 -0.00021 -0.00046 0.00097
Sb8 -0.00028 0.00036 0.00023
Sb9 -0.00391 0.00115 -0.00426
Sb10 0.00114 -0.00901 -0.00144
Sb11 -0.00362 -0.00132 0.00307
Sb12 -0.00081 0.00175 0.00281
Au1 0.00521 0.00064 0.00172
Au2 -0.07269 -0.00393 0.03305
Tl1 -0.00130 0.00148 0.00118
Tl2 0.00139 0.00046 0.00132

Au2 moved by -0.01500 0.00000 0.00000; energy -159992.146605
O1 -0.00267 -0.00087 0.00066
O2 -0.00003 -0.00086 0.00035
O3 0.00016 -0.00010 0.00072
O4 -0.00009 -0.00042 -0.00001
O5 0.00007 -0.00058 0.00040
O6 0.00009 0.00002 -0.00010
O7 0.00042 -0.00085 -0.00009
O8 0.00024 0.00044 0.00006
O9 0.00009 -0.00054 -0.00100
O10 0.00024 0.00020 -0.00053
O11 -0.00037 0.00068 -0.00099
O12 -0.00016 0.00019 0.00022
O13 0.00019 0.00115 -0.00005
O14 -0.00050 0.00037 0.00086
O15 -0.00008 -0.00121 0.00046
O16 0.00022 0.00086 0.00051
O17 -0.00118 -0.00096 -0.00006
O18 -0.00040 0.00029 0.00077
O19 -0.00023 0.00002 -0.00033
O20 0.00001 0.00062 -0.00126
O21 0.00021 0.00056 -0.00022
O22 0.00078 -0.00013 -0.00050
O23 -0.00030 -0.00038 -0.00080
O24 0.00048 0.00038 -0.00034
O25 0.00035 -0.00044 -0.00018
O26 -0.02504 -0.00958 0.00933
O27 -0.00151 -0.00128 0.00013
O28 -0.00234 0.00002 -0.00064
O29 -0.00022 -0.00053 0.00021
O30 0.00278 -0.00042 -0.00076
O31 0.00222 0.00059 0.00032
O32 -0.00021 -0.00144 -0.00039
O33 -0.00191 0.00014 -0.00044
O34 -0.00019 0.00014 0.00038
O35 0.00003 -0.00068 0.00013
O36 -0.04079 0.00321 0.01574
K1 0.00019 -0.00005 -0.00005
K2 0.00002 0.00019 0.00054
K3 -0.00025 0.00005 0.00053
K4 0.00036 -0.00003 -0.00015
K5 -0.00032 -0.00001 0.00007
K6 0.00027 -0.00047 0.00092
K7 -0.00177 0.00012 -0.00133
K8 0.00019 0.00009 -0.00016
Sb1 0.00061 -0.00123 -0.00130
Sb2 -0.00003 0.00082 -0.00158
Sb3 0.00024 0.00004 0.00122
Sb4 -0.00560 -0.00251 0.00542
Sb5 -0.00029 0.00126 -0.00149
Sb6 0.00093 -0.00088 -0.00042
Sb7 0.00005 -0.00135 0.00418
Sb8 -0.00109 0.00218 -0.00008
Sb9 0.00171 -0.00162 0.00273
Sb10 0.00063 0.00841 0.00545
Sb11 0.00451 0.00164 -0.00184
Sb12 0.00195 -0.00075 -0.00155
Au1 -0.00670 0.00009 -0.00044
Au2 0.07327 0.00415 -0.03277
Tl1 0.00157 -0.00012 0.00050
Tl2 -0.00079 0.00142 -0.00103

Au2 moved by 0.00746 0.01302 0.00000; energy -159992.146518
O1 -0.00195 -0.00129 0.00119
O2 -0.00022 0.00019 0.00032
O3 0.00000 0.00042 0.00012
O4 -0.00033 -0.00046 -0.00002
O5 0.00001 -0.00061 0.00055
O6 0.00003 -0.00010 -0.00011
O7 0.00032 -0.00063 -0.00016
O8 0.00011 0.00023 -0.00094
O9 -0.00052 -0.00065 -0.00108
O10 0.00055 0.00023 -0.00010
O11 0.00003 0.00070 -0.00055
O12 -0.00026 0.00098 -0.00102
O13 0.00048 0.00118 0.00059
O14 -0.00025 -0.00074 -0.00007
O15 0.00024 -0.00096 0.00011
O16 0.00023 0.00101 0.00081
O17 0.00140 0.00023 -0.00078
O18 0.00003 0.00043 0.00113
O19 0.00016 -0.00007 -0.00076
O20 0.00003 0.00080 -0.00108
O21 0.00015 0.00061 -0.00039
O22 0.00309 0.00064 -0.00192
O23 -0.00034 -0.00086 -0.00029
O24 -0.00004 0.00025 0.00027
O25 -0.00053 0.00118 -0.00065
O26 0.01871 0.03668 0.01026
O27 0.00143 0.00013 -0.00014
O28 -0.00173 -0.00045 -0.00021
O29 -0.00029 -0.00040 0.00024
O30 -0.00188 -0.00072 0.00197
O31 -0.00205 -0.00292 -0.00015
O32 -0.00041 -0.00102 -0.00019
O33 0.00103 0.00159 0.00063
O34 0.00010 0.00059 0.00020
O35 0.00107 -0.00075 0.00093
O36 0.02056 0.01525 -0.00656
K1 0.00012 -0.00012 -0.00013
K2 0.00008 0.00012 0.00041
K3 -0.00024 -0.00004 0.00056
K4 -0.00087 0.00610 0.00022
K5 -0.00025 -0.00005 0.00005
K6 0.00008 -0.00026 0.00061
K7 0.00076 0.00025 -0.00124
K8 0.00016 0.00011 -0.00032
Sb1 0.00065 -0.00045 -0.00120
Sb2 0.00204 -0.00078 0.00039
Sb3 0.00084 0.00009 0.00155
Sb4 -0.00150 -0.00302 -0.00369
Sb5 -0.00003 0.00063 -0.00123
Sb6 -0.00058 0.00096 -0.00075
Sb7 -0.00047 -0.00084 0.00122
Sb8 -0.00069 0.00102 -0.00038
Sb9 -0.00474 0.00322 0.00020
Sb10 -0.00001 -0.00446 0.00398
Sb11 0.00094 0.00153 0.00478
Sb12 0.00015 0.00131 0.00221
Au1 0.00282 0.00102 0.00061
Au2 -0.03965 -0.07579 -0.01018
Tl1 0.00094 0.01783 -0.00011
Tl2 0.00048 0.00097 0.00025

Au2 moved by -0.00746 -0.01302 0.00000; energy -159992.146508
O1 -0.00235 -0.00107 0.00106
O2 -0.00016 -0.00105 -0.00016
O3 -0.00095 -0.00029 0.00077
O4 -0.00019 -0.00048 0.00037
O5 0.00007 -0.00059 0.00046
O6 0.00011 0.00018 0.00022
O7 0.00042 -0.00087 -0.00031
O8 0.00015 0.00046 0.00001
O9 -0.00031 -0.00064 -0.00068
O10 0.00004 0.00016 -0.00087
O11 -0.00045 0.00057 -0.00024
O12 -0.00006 -0.00022 0.00135
O13 0.00016 -0.00054 -0.00031
O14 -0.00002 0.00009 0.00030
O15 -0.00020 -0.00068 -0.00029
O16 0.00018 0.00080 0.00065
O17 -0.00147 -0.00087 0.00026
O18 -0.00029 0.00029 0.00079
O19 -0.00010 -0.00020 -0.00038
O20 -0.00007 -0.00111 -0.00038
O21 0.00029 0.00060 -0.00046
O22 0.00091 0.00014 -0.00180
O23 0.00002 -0.00019 -0.00099
O24 0.00019 0.00034 -0.00033
O25 0.00037 -0.00029 -0.00040
O26 -0.01929 -0.03631 -0.00749
O27 -0.00116 -0.00109 -0.00021
O28 -0.00121 -0.00035 -0.00002
O29 -0.00027 -0.00054 0.00060
O30 0.00106 0.00026 -0.00281
O31 0.00181 0.00287 -0.00044
O32 -0.00022 -0.00108 -0.00020
O33 -0.00140 0.00057 0.00000
O34 0.00010 0.00005 0.00051
O35 0.00087 -0.00076 0.00001
O36 -0.01943 -0.01328 0.00244
K1 0.00016 0.00000 -0.00025
K2 0.00007 0.00019 0.00027
K3 -0.00020 0.00005 0.00029
K4 0.00008 -0.00625 -0.00038
K5 -0.00030 0.00005 -0.00032
K6 0.00012 -0.00049 0.00050
K7 -0.00094 0.00082 -0.00100
K8 0.00025 0.00006 -0.00054
Sb1 0.00085 -0.00150 -0.00212
Sb2 0.00115 0.00104 -0.00139
Sb3 0.00015 -0.00061 0.00069
Sb4 0.00156 0.00148 0.00184
Sb5 -0.00047 0.00141 -0.00073
Sb6 -0.00012 0.00009 0.00074
Sb7 0.00028 -0.00093 0.00391
Sb8 -0.00068 0.00149 0.00052
Sb9 0.00249 -0.00368 -0.00180
Sb10 0.00177 0.00387 -0.00005
Sb11 0.00005 -0.00131 -0.00354
Sb12 0.00096 -0.00025 -0.00095
Au1 -0.00368 -0.00022 0.00071
Au2 0.03990 0.07654 0.01056
Tl1 -0.00070 -0.01766 0.00195
Tl2 0.00008 0.00094 0.00005

Au2 moved by 0.00337 -0.00012 0.01462; energy -159992.144546
O1 -0.00249 -0.00131 0.00380
O2 -0.00011 -0.00067 0.00040
O3 0.00532 0.00044 0.00103
O4 0.00176 -0.00129 -0.00199
O5 -0.00008 -0.00073 -0.00070
O6 -0.00001 -0.00019 -0.00112
O7 0.00046 -0.00100 -0.00166
O8 0.00011 0.00035 -0.00148
O9 0.00143 0.00012 -0.00259
O10 0.00058 0.00058 0.00102
O11 0.00461 -0.00407 -0.00132
O12 -0.00006 -0.00021 0.00093
O13 0.00094 0.00474 0.00053
O14 -0.00132 0.00079 0.00114
O15 -0.00061 0.00044 0.00003
O16 0.00044 0.00068 -0.00046
O17 0.00389 0.00208 -0.00251
O18 -0.00029 0.00069 -0.00031
O19 -0.00023 0.00041 -0.00167
O20 -0.00023 0.00270 -0.00365
O21 -0.00001 0.00097 -0.00207
O22 0.00680 0.00221 0.00131
O23 -0.00043 -0.00017 0.00036
O24 0.00005 0.00076 0.00100
O25 0.00177 -0.00486 0.00066
O26 -0.00925 0.00954 0.15640
O27 -0.00254 -0.00309 0.00131
O28 -0.00399 0.00130 -0.00287
O29 -0.00225 -0.00136 -0.00195
O30 -0.00187 -0.00539 -0.01196
O31 0.00424 -0.00245 -0.01204
O32 -0.00017 -0.00297 -0.00190
O33 -0.00310 -0.00012 -0.00228
O34 -0.00434 -0.00402 -0.00037
O35 -0.00302 0.00179 0.00188
O36 0.00369 0.01042 0.15809
K1 0.00014 0.00068 0.00258
K2 -0.00009 0.00022 0.00286
K3 -0.00084 0.00025 0.00317
K4 -0.00048 0.00201 -0.00455
K5 -0.00018 -0.00068 0.00299
K6 0.00100 -0.00068 0.00428
K7 0.00043 0.00066 -0.00445
K8 0.00006 -0.00011 0.00269
Sb1 0.00349 0.00148 0.00101
Sb2 -0.00105 -0.00055 0.00169
Sb3 -0.00242 0.00211 0.00385
Sb4 -0.02228 -0.01928 0.01836
Sb5 0.00316 -0.00328 0.00004
Sb6 0.00121 -0.00485 0.00162
Sb7 -0.00326 -0.00365 0.00250
Sb8 -0.00004 0.00355 0.00259
Sb9 -0.03155 0.00858 0.01840
Sb10 0.00597 0.02627 0.02113
Sb11 0.02799 0.00887 0.02396
Sb12 0.00548 0.00082 0.00181
Au1 -0.00070 0.00046 -0.00620
Au2 0.01534 -0.03012 -0.36157
Tl1 -0.00040 -0.00113 -0.00780
Tl2 -0.00066 0.00127 -0.00595

Au2 moved by -0.00337 0.00012 -0.01462; energy -159992.144544
O1 -0.00183 -0.00104 -0.00162
O2 -0.00027 -0.00020 -0.00027
O3 -0.00631 -0.00034 -0.00011
O4 -0.00226 0.00034 0.00233
O5 0.00016 -0.00048 0.00171
O6 0.00015 0.00027 0.00126
O7 0.00029 -0.00050 0.00118
O8 0.00014 0.00033 0.00053
O9 -0.00227 -0.00142 0.00082
O10 0.00004 -0.00016 -0.00194
O11 -0.00497 0.00531 0.00051
O12 -0.00026 0.00094 -0.00054
O13 -0.00032 -0.00412 -0.00030
O14 0.00105 -0.00145 -0.00092
O15 0.00065 -0.00209 -0.00024
O16 -0.00004 0.00113 0.00193
O17 -0.00394 -0.00272 0.00203
O18 0.00001 0.00003 0.00224
O19 0.00029 -0.00068 0.00052
O20 0.00016 -0.00304 0.00217
O21 0.00044 0.00025 0.00120
O22 -0.00276 -0.00144 -0.00497
O23 0.00009 -0.00083 -0.00160
O24 0.00008 -0.00017 -0.00105
O25 -0.00192 0.00582 -0.00171
O26 0.01100 -0.01085 -0.16653
O27 0.00282 0.00218 -0.00167
O28 0.00102 -0.00209 0.00265
O29 0.00168 0.00040 0.00279
O30 0.00104 0.00486 0.01102
O31 -0.00451 0.00245 0.01154
O32 -0.00046 0.00088 0.00151
O33 0.00273 0.00231 0.00289
O34 0.00450 0.00465 0.00109
O35 0.00496 -0.00330 -0.00086
O36 -0.00408 -0.00721 -0.14876
K1 0.00014 -0.00080 -0.00295
K2 0.00025 0.00009 -0.00218
K3 0.00041 -0.00024 -0.00233
K4 -0.00026 -0.00240 0.00432
K5 -0.00038 0.00067 -0.00324
K6 -0.00081 -0.00007 -0.00318
K7 -0.00067 0.00039 0.00220
K8 0.00036 0.00029 -0.00354
Sb1 -0.00196 -0.00342 -0.00436
Sb2 0.00427 0.00080 -0.00267
Sb3 0.00335 -0.00262 -0.00162
Sb4 0.02277 0.01813 -0.02056
Sb5 -0.00360 0.00527 -0.00202
Sb6 -0.00187 0.00594 -0.00159
Sb7 0.00307 0.00188 0.00259
Sb8 -0.00135 -0.00105 -0.00242
Sb9 0.02882 -0.00893 -0.01959
Sb10 -0.00428 -0.02733 -0.01756
Sb11 -0.02653 -0.00836 -0.02221
Sb12 -0.00440 0.00023 -0.00050
Au1 -0.00009 0.00032 0.00753
Au2 -0.01629 0.03040 0.36137
Tl1 0.00064 0.00220 0.00944
Tl2 0.00129 0.00061 0.00626

Tl1 moved by 0.01500 0.00000 0.00000; energy -159992.146847
O1 -0.00343 0.00020 0.00058
O2 0.00098 0.00155 0.00059
O3 -0.00037 -0.00130 0.00141
O4 0.00003 0.00076 -0.00028
O5 -0.00213 0.00036 -0.00403
O6 0.00386 -0.00020 -0.00012
O7 0.00030 -0.00019 0.00012
O8 -0.00042 0.00072 -0.00068
O9 -0.00028 -0.00078 -0.00043
O10 0.00789 0.00082 0.00626
O11 -0.00119 0.00429 -0.00125
O12 0.00606 0.00072 -0.00064
O13 -0.00045 -0.00067 -0.00089
O14 -0.00300 -0.00011 0.00023
O15 -0.00176 -0.00025 0.00084
O16 -0.00238 0.00012 0.00603
O17 0.00010 0.00203 0.00110
O18 -0.00187 0.00040 0.00102
O19 -0.00090 -0.00067 -0.00089
O20 -0.00035 -0.00034 -0.00102
O21 -0.00077 0.00067 0.00048
O22 0.00172 0.00292 -0.00137
O23 0.01098 -0.00239 -0.00978
O24 -0.00642 0.00052 -0.00013
O25 0.00409 0.00000 -0.00296
O26 0.00073 0.00009 0.00137
O27 0.00588 -0.00060 0.00385
O28 -0.00131 -0.00227 -0.00140
O29 0.00014 -0.00172 0.00093
O30 -0.00056 -0.00030 -0.00051
O31 0.00017 -0.00075 0.00045
O32 0.00169 -0.00113 0.00140
O33 0.00003 0.00236 -0.00258
O34 -0.00080 -0.00380 0.00146
O35 0.00059 -0.00360 0.00004
O36 0.00103 0.00101 -0.00213
K1 0.00073 -0.00006 -0.00039
K2 -0.00022 0.00021 0.00068
K3 0.00011 -0.00005 -0.00017
K4 0.00280 0.00017 0.00005
K5 -0.00089 -0.00001 -0.00005
K6 0.00006 -0.00046 0.00062
K7 -0.00091 0.00515 -0.00078
K8 0.00027 0.00008 -0.00053
Sb1 -0.00476 0.01299 -0.01248
Sb2 0.00303 -0.00191 -0.00052
Sb3 -0.00285 -0.01306 0.01254
Sb4 -0.00075 0.00095 -0.00040
Sb5 0.01108 0.00820 0.00521
Sb6 0.00269 0.00135 0.00006
Sb7 0.01294 -0.00908 -0.00515
Sb8 0.00014 -0.00394 -0.00583
Sb9 -0.00245 -0.00540 -0.00029
Sb10 -0.01178 0.00139 0.00094
Sb11 -0.00011 0.00513 -0.00028
Sb12 0.00713 -0.00122 0.00510
Au1 -0.00066 -0.00018 0.00085
Au2 -0.00116 0.00193 -0.00002
Tl1 -0.04146 -0.00560 0.00609
Tl2 0.00915 0.00496 -0.00237

Tl1 moved by -0.01500 0.00000 0.00000; energy -159992.146844
O1 -0.00089 -0.00255 0.00163
O2 -0.00134 -0.00247 -0.00049
O3 -0.00064 0.00138 -0.00050
O4 -0.00051 -0.00171 0.00064
O5 0.00220 -0.00156 0.00502
O6 -0.00371 0.00030 0.00026
O7 0.00045 -0.00131 -0.00063
O8 0.00066 -0.00004 -0.00027
O9 -0.00057 -0.00053 -0.00135
O10 -0.00685 -0.00036 -0.00665
O11 0.00082 -0.00303 0.00046
O12 -0.00635 0.00002 0.00108
O13 0.00106 0.00127 0.00113
O14 0.00271 -0.00055 0.00001
O15 0.00181 -0.00139 -0.00103
O16 0.00279 0.00168 -0.00456
O17 -0.00013 -0.00263 -0.00161
O18 0.00159 0.00031 0.00090
O19 0.00093 0.00040 -0.00027
O20 0.00030 -0.00004 -0.00045
O21 0.00121 0.00055 -0.00135
O22 0.00232 -0.00215 -0.00228
O23 -0.01189 0.00146 0.00929
O24 0.00655 0.00006 0.00006
O25 -0.00412 0.00095 0.00165
O26 -0.00159 -0.00004 0.00160
O27 -0.00575 -0.00022 -0.00448
O28 -0.00167 0.00149 0.00115
O29 -0.00072 0.00076 -0.00009
O30 -0.00027 -0.00030 -0.00054
O31 -0.00050 0.00080 -0.00083
O32 -0.00231 -0.00096 -0.00181
O33 -0.00035 -0.00015 0.00315
O34 0.00096 0.00443 -0.00073
O35 0.00131 0.00207 0.00093
O36 -0.00001 0.00074 -0.00205
K1 -0.00044 -0.00005 0.00004
K2 0.00037 0.00011 0.00001
K3 -0.00054 0.00006 0.00102
K4 -0.00354 -0.00058 -0.00028
K5 0.00034 0.00000 -0.00020
K6 0.00013 -0.00028 0.00049
K7 0.00071 -0.00408 -0.00147
K8 0.00015 0.00010 -0.00033
Sb1 0.00639 -0.01504 0.00915
Sb2 0.00022 0.00220 -0.00042
Sb3 0.00367 0.01241 -0.01025
Sb4 0.00099 -0.00219 -0.00141
Sb5 -0.01147 -0.00612 -0.00712
Sb6 -0.00335 -0.00028 -0.00002
Sb7 -0.01318 0.00736 0.01033
Sb8 -0.00157 0.00642 0.00601
Sb9 -0.00010 0.00493 -0.00126
Sb10 0.01335 -0.00231 0.00314
Sb11 0.00136 -0.00477 0.00148
Sb12 -0.00595 0.00227 -0.00378
Au1 -0.00004 0.00096 0.00042
Au2 0.00171 -0.00161 0.00035
Tl1 0.04169 0.00677 -0.00551
Tl2 -0.00840 -0.00295 0.00262

Tl1 moved by 0.00746 0.01302 0.00000; energy -159992.146840
O1 -0.00199 -0.00138 0.00151
O2 0.00098 -0.00037 -0.00144
O3 -0.00110 -0.00123 0.00075
O4 0.00092 -0.00097 0.00061
O5 -0.00043 0.00005 -0.00101
O6 0.00198 0.00137 0.00279
O7 0.00074 -0.00083 -0.00076
O8 0.00012 0.00037 -0.00007
O9 -0.00072 -0.00105 -0.00055
O10 0.00785 0.00249 0.00532
O11 0.00134 0.00056 -0.00073
O12 0.00276 0.00415 0.00071
O13 -0.00067 -0.00100 -0.00028
O14 -0.00138 0.00031 0.00053
O15 -0.00006 -0.00055 0.00026
O16 -0.00160 0.00096 0.00375
O17 0.00034 0.00109 -0.00016
O18 -0.00086 0.00061 0.00090
O19 -0.00029 -0.00017 -0.00017
O20 -0.00019 -0.00041 -0.00064
O21 -0.00013 0.00080 0.00022
O22 0.00250 0.00162 -0.00298
O23 0.00315 0.00012 -0.00478
O24 -0.00299 0.00083 -0.00051
O25 0.00158 0.00094 -0.00219
O26 0.00027 0.00093 -0.00076
O27 0.00197 -0.00102 -0.00038
O28 -0.00178 -0.00102 -0.00097
O29 -0.00108 -0.00210 0.00137
O30 -0.00055 -0.00102 -0.00111
O31 -0.00049 -0.00055 0.00102
O32 0.00043 -0.00025 0.00107
O33 0.00021 0.00153 0.00002
O34 -0.00257 -0.00347 0.00105
O35 -0.00005 -0.00237 -0.00042
O36 0.00060 0.00146 -0.00066
K1 0.00040 -0.00007 -0.00059
K2 -0.00011 0.00008 -0.00003
K3 -0.00003 -0.00009 -0.00020
K4 0.00123 0.00075 0.00056
K5 -0.00057 -0.00030 -0.00042
K6 0.00008 -0.00024 0.00023
K7 0.00323 0.01225 0.00055
K8 0.00025 0.00038 -0.00096
Sb1 0.00629 0.00472 -0.01448
Sb2 0.00216 0.00216 -0.00020
Sb3 -0.00977 -0.00701 -0.00108
Sb4 0.00167 0.00185 -0.00244
Sb5 0.00473 0.00232 0.00210
Sb6 0.00063 0.00049 -0.00031
Sb7 0.00610 -0.00741 -0.00055
Sb8 -0.00221 -0.00336 -0.00097
Sb9 -0.00446 0.00105 0.00213
Sb10 -0.00365 -0.00114 -0.00473
Sb11 0.00341 0.00585 0.00253
Sb12 0.00152 -0.00019 0.00093
Au1 -0.00108 0.00033 0.00121
Au2 0.00026 0.01909 -0.00151
Tl1 -0.02593 -0.03459 0.01827
Tl2 0.00700 0.00265 -0.00135

Tl1 moved by -0.00746 -0.01302 0.00000; energy -159992.146827
O1 -0.00234 -0.00096 0.00070
O2 -0.00137 -0.00055 0.00155
O3 0.00008 0.00134 0.00015
O4 -0.00142 0.00002 -0.00025
O5 0.00051 -0.00125 0.00203
O6 -0.00183 -0.00131 -0.00267
O7 0.00001 -0.00067 0.00027
O8 0.00012 0.00032 -0.00089
O9 -0.00013 -0.00025 -0.00123
O10 -0.00723 -0.00220 -0.00620
O11 -0.00172 0.00066 -0.00005
O12 -0.00308 -0.00363 -0.00012
O13 0.00129 0.00158 0.00054
O14 0.00109 -0.00098 -0.00031
O15 0.00011 -0.00110 -0.00045
O16 0.00200 0.00084 -0.00227
O17 -0.00037 -0.00169 -0.00034
O18 0.00057 0.00011 0.00102
O19 0.00033 -0.00011 -0.00099
O20 0.00015 0.00004 -0.00083
O21 0.00056 0.00042 -0.00109
O22 0.00154 -0.00083 -0.00066
O23 -0.00344 -0.00107 0.00357
O24 0.00311 -0.00024 0.00047
O25 -0.00176 -0.00001 0.00116
O26 -0.00110 -0.00080 0.00359
O27 -0.00165 0.00012 0.00006
O28 -0.00120 0.00026 0.00072
O29 0.00050 0.00114 -0.00054
O30 -0.00026 0.00043 0.00006
O31 0.00016 0.00060 -0.00140
O32 -0.00104 -0.00184 -0.00148
O33 -0.00053 0.00068 0.00055
O34 0.00275 0.00409 -0.00034
O35 0.00194 0.00087 0.00139
O36 0.00042 0.00038 -0.00339
K1 -0.00012 -0.00004 0.00023
K2 0.00026 0.00024 0.00072
K3 -0.00040 0.00010 0.00105
K4 -0.00198 -0.00113 -0.00077
K5 0.00002 0.00029 0.00016
K6 0.00011 -0.00051 0.00089
K7 -0.00355 -0.01159 -0.00283
K8 0.00017 -0.00020 0.00010
Sb1 -0.00480 -0.00663 0.01124
Sb2 0.00109 -0.00191 -0.00076
Sb3 0.01072 0.00653 0.00328
Sb4 -0.00141 -0.00309 0.00061
Sb5 -0.00518 -0.00034 -0.00408
Sb6 -0.00130 0.00060 0.00036
Sb7 -0.00625 0.00564 0.00560
Sb8 0.00081 0.00586 0.00118
Sb9 0.00187 -0.00152 -0.00367
Sb10 0.00516 0.00019 0.00873
Sb11 -0.00216 -0.00549 -0.00129
Sb12 -0.00032 0.00122 0.00046
Au1 0.00037 0.00046 0.00006
Au2 0.00030 -0.01736 0.00168
Tl1 0.02612 0.03501 -0.01689
Tl2 -0.00628 -0.00073 0.00163

Tl1 moved by 0.00337 -0.00012 0.01462; energy -159992.146680
O1 -0.00406 0.00076 0.00298
O2 -0.00004 -0.00548 -0.00173
O3 -0.00038 -0.00105 0.00164
O4 -0.00163 0.00164 -0.00209
O5 -0.00337 0.00049 -0.00694
O6 0.00028 0.00076 -0.00674
O7 0.00112 -0.00177 -0.00329
O8 -0.00084 0.00070 -0.00192
O9 -0.00072 -0.00069 -0.00268
O10 0.00280 -0.00164 0.00663
O11 -0.00359 0.00558 0.00018
O12 0.00116 0.00347 -0.00154
O13 -0.00011 -0.00039 -0.00034
O14 -0.00355 -0.00057 0.00054
O15 0.00189 -0.00170 0.00011
O16 0.00314 0.00110 -0.00526
O17 0.00020 -0.00267 -0.00137
O18 -0.00064 -0.00068 -0.00059
O19 -0.00172 -0.00133 -0.00363
O20 -0.00009 -0.00032 -0.00289
O21 0.00153 0.00006 -0.00308
O22 0.00268 -0.00154 0.00237
O23 -0.00327 -0.00260 0.00685
O24 -0.00028 -0.00150 0.00156
O25 0.00255 -0.00084 -0.00107
O26 0.00177 0.00422 0.00279
O27 0.00180 0.00125 0.00463
O28 -0.00136 -0.00316 -0.00252
O29 0.00133 0.00142 -0.00183
O30 -0.00046 0.00006 -0.00103
O31 0.00126 0.00220 -0.00277
O32 0.00029 -0.00324 -0.00625
O33 -0.00151 0.00489 -0.00812
O34 0.00323 0.00413 0.00170
O35 0.00039 -0.00292 0.00262
O36 0.00032 0.00041 0.00346
K1 0.00012 -0.00030 0.00348
K2 0.00046 0.00047 0.00473
K3 -0.00053 -0.00002 0.00394
K4 0.00020 -0.00082 -0.00446
K5 -0.00016 0.00074 0.00431
K6 0.00000 -0.00070 0.00392
K7 -0.00049 0.00156 -0.00775
K8 0.00016 -0.00035 0.00291
Sb1 -0.01246 -0.01376 0.01495
Sb2 0.00347 0.00350 0.00306
Sb3 0.01381 -0.01756 0.02094
Sb4 -0.00264 -0.00247 0.00197
Sb5 0.01224 0.01299 0.00812
Sb6 -0.00001 0.00205 0.00200
Sb7 -0.00951 0.01052 0.00918
Sb8 -0.00741 0.01114 0.00923
Sb9 0.00058 -0.00244 -0.00140
Sb10 -0.00791 -0.01396 0.02764
Sb11 -0.00245 0.00028 0.00057
Sb12 0.01770 -0.00556 0.01050
Au1 -0.00032 0.00040 -0.00525
Au2 0.00029 -0.00093 -0.00854
Tl1 -0.00355 0.01600 -0.06528
Tl2 -0.00170 0.00012 -0.00918

Tl1 moved by -0.00337 0.00012 -0.01462; energy -159992.146657
O1 -0.00022 -0.00315 -0.00082
O2 -0.00034 0.00465 0.00183
O3 -0.00063 0.00118 -0.00080
O4 0.00112 -0.00257 0.00246
O5 0.00342 -0.00172 0.00797
O6 -0.00010 -0.00065 0.00686
O7 -0.00037 0.00028 0.00281
O8 0.00110 -0.00004 0.00095
O9 -0.00012 -0.00060 0.00088
O10 -0.00145 0.00208 -0.00683
O11 0.00319 -0.00432 -0.00095
O12 -0.00143 -0.00286 0.00212
O13 0.00073 0.00100 0.00054
O14 0.00334 -0.00009 -0.00037
O15 -0.00186 0.00008 -0.00034
O16 -0.00274 0.00068 0.00682
O17 -0.00022 0.00207 0.00089
O18 0.00035 0.00140 0.00254
O19 0.00181 0.00108 0.00248
O20 0.00005 -0.00005 0.00141
O21 -0.00112 0.00117 0.00221
O22 0.00136 0.00234 -0.00600
O23 0.00248 0.00156 -0.00764
O24 0.00037 0.00208 -0.00160
O25 -0.00268 0.00184 -0.00014
O26 -0.00267 -0.00423 0.00008
O27 -0.00191 -0.00202 -0.00572
O28 -0.00163 0.00237 0.00230
O29 -0.00189 -0.00239 0.00270
O30 -0.00036 -0.00066 0.00000
O31 -0.00161 -0.00219 0.00238
O32 -0.00095 0.00119 0.00589
O33 0.00121 -0.00275 0.00881
O34 -0.00305 -0.00353 -0.00095
O35 0.00151 0.00140 -0.00162
O36 0.00070 0.00134 -0.00758
K1 0.00017 0.00018 -0.00387
K2 -0.00031 -0.00016 -0.00406
K3 0.00011 0.00002 -0.00311
K4 -0.00093 0.00042 0.00424
K5 -0.00041 -0.00074 -0.00457
K6 0.00019 -0.00004 -0.00283
K7 0.00027 -0.00044 0.00553
K8 0.00026 0.00053 -0.00379
Sb1 0.01375 0.01174 -0.01825
Sb2 -0.00027 -0.00328 -0.00401
Sb3 -0.01268 0.01674 -0.01846
Sb4 0.00292 0.00124 -0.00374
Sb5 -0.01253 -0.01088 -0.01005
Sb6 -0.00067 -0.00101 -0.00190
Sb7 0.00933 -0.01230 -0.00414
Sb8 0.00615 -0.00880 -0.00910
Sb9 -0.00313 0.00195 -0.00020
Sb10 0.00979 0.01341 -0.02420
Sb11 0.00369 0.00012 0.00058
Sb12 -0.01694 0.00674 -0.00930
Au1 -0.00037 0.00039 0.00657
Au2 0.00028 0.00128 0.00892
Tl1 0.00371 -0.01483 0.06653
Tl2 0.00224 0.00179 0.00959

Tl2 moved by 0.01500 0.00000 0.00000; energy -159992.146910
O1 -0.00279 -0.00334 0.00175
O2 -0.00042 -0.00365 -0.00013
O3 0.00362 0.00075 -0.00017
O4 -0.00014 -0.00086 0.00000
O5 0.00096 -0.00068 0.00103
O6 -0.00021 0.00008 0.00046
O7 0.00055 -0.00207 -0.00029
O8 0.00050 -0.00158 0.00154
O9 -0.00008 -0.00060 -0.00107
O10 0.00161 -0.00014 -0.00049
O11 0.00007 -0.00026 -0.00085
O12 -0.00031 -0.00028 0.00083
O13 -0.00030 0.00372 0.00035
O14 0.00776 -0.00271 -0.00334
O15 0.00400 -0.00072 -0.00002
O16 -0.00025 0.00120 0.00083
O17 -0.00055 -0.00019 -0.00088
O18 0.00036 -0.00026 -0.00041
O19 -0.00211 0.00109 0.00395
O20 0.00009 0.00114 -0.00061
O21 0.00347 0.00062 -0.00037
O22 0.00097 -0.00019 -0.00274
O23 -0.00237 0.00050 0.00029
O24 0.00275 -0.00076 0.00022
O25 0.00592 0.00251 0.00544
O26 -0.00156 0.00251 0.00100
O27 -0.00632 -0.00023 -0.00028
O28 -0.00153 -0.00026 0.00048
O29 -0.00034 -0.00026 0.00052
O30 -0.00064 -0.00015 -0.00013
O31 0.00010 0.00188 -0.00195
O32 -0.00210 -0.00252 -0.00451
O33 -0.00231 0.00114 0.00027
O34 -0.00016 0.00092 0.00019
O35 0.00218 -0.00139 0.00064
O36 -0.00069 0.00119 -0.00141
K1 0.00001 -0.00001 0.00005
K2 0.00056 0.00016 0.00029
K3 -0.00094 -0.00002 0.00053
K4 -0.00010 -0.00715 0.00210
K5 -0.00002 0.00005 -0.00058
K6 0.00031 -0.00037 0.00046
K7 -0.00152 0.00130 -0.00096
K8 0.00008 0.00007 -0.00027
Sb1 0.00155 -0.00153 -0.00196
Sb2 -0.00185 0.00691 -0.00260
Sb3 0.00000 0.00215 -0.00042
Sb4 -0.00214 -0.00748 0.00130
Sb5 -0.00700 0.00193 -0.00180
Sb6 -0.00438 -0.01170 -0.00676
Sb7 0.00320 -0.00206 0.00628
Sb8 -0.00494 0.01310 0.00616
Sb9 0.00158 0.00089 0.00008
Sb10 0.01292 -0.00381 0.01013
Sb11 0.00081 -0.00119 -0.00059
Sb12 0.01433 0.00398 -0.00908
Au1 0.00089 0.00144 0.00199
Au2 0.00134 -0.00016 -0.00108
Tl1 0.00881 0.00316 -0.00314
Tl2 -0.03319 0.00418 -0.00032

Tl2 moved by -0.01500 0.00000 0.00000; energy -159992.146901
O1 -0.00148 0.00097 0.00041
O2 0.00007 0.00282 0.00027
O3 -0.00463 -0.00065 0.00102
O4 -0.00035 -0.00009 0.00035
O5 -0.00087 -0.00054 -0.00001
O6 0.00035 0.00000 -0.00033
O7 0.00020 0.00057 -0.00019
O8 -0.00021 0.00223 -0.00250
O9 -0.00076 -0.00066 -0.00079
O10 -0.00104 0.00049 -0.00039
O11 -0.00044 0.00146 0.00006
O12 0.00000 0.00103 -0.00046
O13 0.00088 -0.00310 -0.00010
O14 -0.00764 0.00175 0.00313
O15 -0.00395 -0.00093 -0.00018
O16 0.00066 0.00061 0.00064
O17 0.00052 -0.00042 0.00037
O18 -0.00061 0.00098 0.00235
O19 0.00216 -0.00134 -0.00509
O20 -0.00014 -0.00152 -0.00085
O21 -0.00304 0.00060 -0.00049
O22 0.00309 0.00098 -0.00090
O23 0.00206 -0.00151 -0.00157
O24 -0.00254 0.00131 -0.00018
O25 -0.00645 -0.00183 -0.00697
O26 0.00065 -0.00249 0.00196
O27 0.00661 -0.00068 -0.00005
O28 -0.00149 -0.00052 -0.00066
O29 -0.00023 -0.00067 0.00034
O30 -0.00019 -0.00046 -0.00094
O31 -0.00047 -0.00186 0.00159
O32 0.00148 0.00044 0.00412
O33 0.00199 0.00104 0.00036
O34 0.00032 -0.00028 0.00054
O35 -0.00034 -0.00005 0.00048
O36 0.00168 0.00056 -0.00280
K1 0.00027 -0.00010 -0.00043
K2 -0.00041 0.00015 0.00038
K3 0.00051 0.00003 0.00031
K4 -0.00067 0.00672 -0.00229
K5 -0.00054 -0.00006 0.00031
K6 -0.00012 -0.00037 0.00064
K7 0.00125 -0.00036 -0.00130
K8 0.00034 0.00011 -0.00060
Sb1 -0.00004 -0.00044 -0.00139
Sb2 0.00487 -0.00667 0.00167
Sb3 0.00094 -0.00262 0.00265
Sb4 0.00264 0.00624 -0.00308
Sb5 0.00652 0.00017 -0.00034
Sb6 0.00371 0.01268 0.00677
Sb7 -0.00343 0.00027 -0.00117
Sb8 0.00356 -0.01069 -0.00602
Sb9 -0.00416 -0.00134 -0.00160
Sb10 -0.01136 0.00293 -0.00632
Sb11 0.00059 0.00148 0.00177
Sb12 -0.01314 -0.00290 0.01025
Au1 -0.00143 -0.00057 -0.00066
Au2 -0.00084 0.00063 0.00144
Tl1 -0.00874 -0.00209 0.00491
Tl2 0.03384 -0.00144 0.00151

Tl2 moved by 0.00746 0.01302 0.00000; energy -159992.146819
O1 -0.00427 -0.00008 0.00194
O2 -0.00357 -0.00608 0.00057
O3 0.00186 0.01382 -0.00973
O4 -0.00032 -0.00107 0.00036
O5 0.00049 -0.00075 0.00148
O6 -0.00026 -0.00025 0.00017
O7 -0.00089 -0.00271 -0.00018
O8 -0.00134 0.00184 0.00149
O9 -0.00019 -0.00308 0.00340
O10 0.00070 0.00096 0.00012
O11 -0.00019 -0.00134 0.00005
O12 -0.00092 -0.00082 -0.00005
O13 0.00345 -0.00238 0.00058
O14 0.00180 0.00331 0.00004
O15 0.00187 -0.00433 -0.00311
O16 0.00014 0.00089 0.00098
O17 -0.00024 0.00014 -0.00099
O18 -0.00019 0.00106 0.00089
O19 0.00036 0.00005 -0.00099
O20 0.00136 -0.00091 -0.00068
O21 0.00163 0.00005 -0.00246
O22 0.00170 0.00064 -0.00308
O23 -0.00135 0.00003 0.00048
O24 0.00128 0.00203 0.00029
O25 0.00474 0.00605 0.00600
O26 0.00094 0.00313 0.00190
O27 -0.00286 0.00100 -0.00042
O28 -0.00106 0.00044 -0.00108
O29 -0.00034 -0.00091 0.00020
O30 -0.00029 -0.00058 -0.00069
O31 0.00162 0.00317 -0.00003
O32 -0.00235 -0.00228 -0.00442
O33 -0.00117 0.00203 0.00011
O34 0.00051 -0.00068 -0.00002
O35 0.00163 0.00183 0.00120
O36 0.00058 0.00066 -0.00241
K1 0.00011 0.00018 0.00017
K2 0.00031 0.00060 0.00030
K3 -0.00058 -0.00074 0.00055
K4 -0.00593 0.00667 -0.00300
K5 -0.00015 -0.00025 -0.00025
K6 0.00019 -0.00014 0.00065
K7 -0.00018 0.00999 0.00149
K8 0.00005 0.00014 -0.00052
Sb1 0.00122 0.00021 -0.00148
Sb2 0.01161 0.00964 -0.01030
Sb3 0.00141 0.00300 -0.00076
Sb4 -0.01313 0.00270 -0.00840
Sb5 -0.00251 -0.00505 -0.00230
Sb6 -0.00739 0.00245 0.00196
Sb7 -0.00012 -0.00401 0.00381
Sb8 0.00311 0.01447 0.00799
Sb9 -0.00034 0.00201 0.00051
Sb10 0.00906 -0.00966 0.00861
Sb11 -0.00104 0.00184 0.00276
Sb12 0.00434 -0.00661 -0.00130
Au1 0.00054 0.00111 0.00205
Au2 0.00042 0.00027 -0.00006
Tl1 0.00784 0.00161 -0.00266
Tl2 -0.01367 -0.04527 0.00826

Tl2 moved by -0.00746 -0.01302 0.00000; energy -159992.146792
O1 -0.00004 -0.00223 0.00020
O2 0.00319 0.00523 -0.00041
O3 -0.00295 -0.01304 0.00992
O4 -0.00017 0.00012 -0.00001
O5 -0.00043 -0.00047 -0.00046
O6 0.00041 0.00032 -0.00004
O7 0.00163 0.00122 -0.00029
O8 0.00158 -0.00112 -0.00245
O9 -0.00064 0.00178 -0.00518
O10 -0.00015 -0.00061 -0.00098
O11 -0.00019 0.00257 -0.00084
O12 0.00060 0.00155 0.00041
O13 -0.00283 0.00293 -0.00033
O14 -0.00210 -0.00397 0.00014
O15 -0.00189 0.00269 0.00296
O16 0.00029 0.00091 0.00051
O17 0.00022 -0.00074 0.00049
O18 -0.00008 -0.00030 0.00110
O19 -0.00028 -0.00033 -0.00022
O20 -0.00141 0.00052 -0.00078
O21 -0.00123 0.00115 0.00161
O22 0.00236 0.00017 -0.00054
O23 0.00106 -0.00106 -0.00175
O24 -0.00107 -0.00145 -0.00018
O25 -0.00531 -0.00530 -0.00755
O26 -0.00181 -0.00309 0.00106
O27 0.00321 -0.00191 0.00007
O28 -0.00194 -0.00120 0.00086
O29 -0.00023 -0.00004 0.00065
O30 -0.00054 -0.00002 -0.00037
O31 -0.00195 -0.00314 -0.00033
O32 0.00174 0.00019 0.00404
O33 0.00086 0.00017 0.00051
O34 -0.00033 0.00129 0.00074
O35 0.00022 -0.00327 -0.00016
O36 0.00043 0.00109 -0.00180
K1 0.00017 -0.00029 -0.00055
K2 -0.00016 -0.00028 0.00037
K3 0.00015 0.00074 0.00029
K4 0.00530 -0.00708 0.00283
K5 -0.00041 0.00024 -0.00002
K6 0.00001 -0.00061 0.00045
K7 -0.00008 -0.00872 -0.00367
K8 0.00037 0.00004 -0.00035
Sb1 0.00027 -0.00214 -0.00187
Sb2 -0.00833 -0.00936 0.00918
Sb3 -0.00046 -0.00348 0.00301
Sb4 0.01334 -0.00389 0.00653
Sb5 0.00216 0.00705 0.00014
Sb6 0.00682 -0.00122 -0.00188
Sb7 -0.00019 0.00219 0.00122
Sb8 -0.00450 -0.01207 -0.00797
Sb9 -0.00224 -0.00247 -0.00205
Sb10 -0.00754 0.00883 -0.00472
Sb11 0.00236 -0.00152 -0.00156
Sb12 -0.00333 0.00755 0.00268
Au1 -0.00111 -0.00027 -0.00071
Au2 0.00016 0.00016 0.00040
Tl1 -0.00774 -0.00044 0.00441
Tl2 0.01478 0.04644 -0.00681

Tl2 moved by 0.00337 -0.00012 0.01462; energy -159992.146759
O1 0.00130 -0.00036 0.00608
O2 0.00050 -0.00127 0.00082
O3 0.00034 -0.00695 0.00953
O4 0.00016 -0.00011 -0.00180
O5 0.00043 0.00147 -0.00356
O6 0.00065 0.00033 -0.00200
O7 0.00082 -0.00146 -0.00164
O8 0.00302 0.00104 -0.00222
O9 -0.00052 0.00156 -0.00599
O10 0.00467 0.00471 -0.00248
O11 -0.00026 0.00217 -0.00108
O12 0.00069 0.00030 0.00085
O13 -0.00075 0.00071 0.00114
O14 -0.00039 0.00101 0.00415
O15 0.00101 -0.00397 0.00103
O16 -0.00095 0.00152 -0.00159
O17 -0.00086 -0.00041 -0.00192
O18 -0.00190 -0.00141 -0.00510
O19 0.00163 -0.00044 -0.00404
O20 -0.00032 -0.00044 -0.00220
O21 0.00079 -0.00135 -0.00342
O22 0.00026 -0.00113 -0.00121
O23 -0.00320 0.00039 -0.00007
O24 -0.00254 -0.00113 -0.00302
O25 0.00254 0.00269 0.00746
O26 -0.00455 0.00219 0.00592
O27 -0.00040 0.00033 0.00178
O28 0.00098 -0.00041 -0.00554
O29 -0.00052 -0.00170 -0.00202
O30 0.00006 -0.00066 -0.00184
O31 -0.00273 0.00156 -0.00287
O32 -0.00259 -0.00229 -0.00587
O33 -0.00075 0.00149 -0.00061
O34 0.00000 -0.00120 0.00025
O35 0.00506 -0.00322 -0.00217
O36 0.00196 0.00074 -0.00059
K1 0.00019 -0.00023 0.00317
K2 0.00016 -0.00004 0.00343
K3 -0.00019 0.00001 0.00487
K4 0.00219 -0.00679 -0.00436
K5 -0.00067 -0.00005 0.00292
K6 0.00002 -0.00016 0.00349
K7 -0.00023 0.00330 -0.00667
K8 0.00056 0.00035 0.00294
Sb1 0.00182 -0.00068 -0.00010
Sb2 -0.01145 -0.00499 0.00621
Sb3 -0.00219 -0.00665 0.00560
Sb4 0.01217 -0.00896 0.00688
Sb5 -0.00506 -0.00202 0.02379
Sb6 -0.00278 0.00877 0.00554
Sb7 0.01170 0.00132 0.01010
Sb8 0.00009 0.01505 0.00804
Sb9 -0.00028 -0.00016 0.00229
Sb10 0.01491 -0.00663 0.00976
Sb11 -0.00759 0.00724 0.00667
Sb12 -0.00867 -0.00465 0.00465
Au1 -0.00169 0.00027 -0.00540
Au2 0.00168 -0.00041 -0.00651
Tl1 -0.00035 0.00091 -0.00893
Tl2 -0.00796 0.01091 -0.05262

Tl2 moved by -0.00337 0.00012 -0.01462; energy -159992.146748
O1 -0.00561 -0.00198 -0.00391
O2 -0.00088 0.00043 -0.00068
O3 -0.00134 0.00778 -0.00917
O4 -0.00066 -0.00083 0.00216
O5 -0.00032 -0.00264 0.00454
O6 -0.00050 -0.00025 0.00212
O7 -0.00007 -0.00004 0.00114
O8 -0.00280 -0.00037 0.00123
O9 -0.00033 -0.00284 0.00413
O10 -0.00400 -0.00423 0.00157
O11 -0.00012 -0.00092 0.00032
O12 -0.00100 0.00044 -0.00044
O13 0.00136 -0.00014 -0.00090
O14 0.00035 -0.00181 -0.00415
O15 -0.00099 0.00231 -0.00128
O16 0.00133 0.00030 0.00306
O17 0.00082 -0.00021 0.00142
O18 0.00159 0.00210 0.00695
O19 -0.00155 0.00016 0.00279
O20 0.00027 0.00005 0.00071
O21 -0.00039 0.00260 0.00253
O22 0.00376 0.00188 -0.00237
O23 0.00281 -0.00140 -0.00115
O24 0.00271 0.00164 0.00311
O25 -0.00330 -0.00208 -0.00903
O26 0.00368 -0.00216 -0.00299
O27 0.00075 -0.00124 -0.00213
O28 -0.00393 -0.00036 0.00524
O29 -0.00005 0.00073 0.00285
O30 -0.00087 0.00006 0.00078
O31 0.00242 -0.00155 0.00249
O32 0.00197 0.00021 0.00543
O33 0.00044 0.00071 0.00119
O34 0.00018 0.00178 0.00051
O35 -0.00309 0.00174 0.00324
O36 -0.00091 0.00102 -0.00355
K1 0.00009 0.00011 -0.00351
K2 -0.00001 0.00035 -0.00273
K3 -0.00023 0.00000 -0.00402
K4 -0.00295 0.00640 0.00403
K5 0.00011 0.00004 -0.00315
K6 0.00017 -0.00058 -0.00236
K7 -0.00001 -0.00232 0.00435
K8 -0.00014 -0.00016 -0.00378
Sb1 -0.00028 -0.00126 -0.00328
Sb2 0.01469 0.00528 -0.00715
Sb3 0.00309 0.00604 -0.00336
Sb4 -0.01190 0.00788 -0.00870
Sb5 0.00442 0.00397 -0.02524
Sb6 0.00219 -0.00765 -0.00540
Sb7 -0.01161 -0.00301 -0.00493
Sb8 -0.00148 -0.01273 -0.00788
Sb9 -0.00229 -0.00031 -0.00386
Sb10 -0.01348 0.00574 -0.00586
Sb11 0.00870 -0.00677 -0.00540
Sb12 0.00974 0.00565 -0.00322
Au1 0.00100 0.00052 0.00663
Au2 -0.00111 0.00085 0.00681
Tl1 0.00063 0.00029 0.01050
Tl2 0.00891 -0.00918 0.05372
```

The force constants are Φ(iα, jβ) = −ΔF(jβ)/Δu(iα), with the forces at rest taken off. In the first cell the force on O1 changes by -0.11895 eV/Å along its shift, so its spring that way is 0.11895/0.015 = 7.930 eV/Å² from this one sense. The two senses are averaged, and symmetry supplies the other atoms.

An exact Φ is symmetric, and each row sums to zero over the atoms, since moving the whole crystal costs nothing. The raw one is asymmetric by 0.00041 eV/Å² in root mean square and 0.0075 at most, and its sums miss zero by up to 0.00035. Both faults were taken out. That repair, weighted by the masses and applied to a mode's eigenvector, measures the mode's noise, which is taken as no less than the root-mean-square asymmetry divided by the mode's mean mass, weighted by the squared displacements. For the lowest mode its size is 1.31e-05 eV/Å²/amu, which is worth 521.47 × √1.31e-05 = 1.9 cm⁻¹. A mode whose frequency is under its own noise can't be told from zero.

Each site's own block of Φ gives the springs that hold it when all other atoms stand still, and the frequencies at which it would rattle alone:

| Site | Atoms | Principal springs (eV/Å²) | Lone frequencies (cm⁻¹) |
| --- | --- | --- | --- |
| O1 | 1 | 4.86 15.61 26.04 | 287 515 665 |
| O2 | 1 | 3.95 17.91 19.48 | 259 552 575 |
| O3 | 1 | 5.39 16.43 19.36 | 303 528 574 |
| O4 | 1 | 4.33 18.14 21.01 | 271 555 598 |
| O5 | 1 | 4.59 17.74 19.84 | 279 549 581 |
| O6 | 1 | 4.61 17.39 20.71 | 280 544 593 |
| O7 | 1 | 4.38 17.55 21.61 | 273 546 606 |
| O8 | 1 | 4.67 18.38 20.26 | 282 559 587 |
| O9 | 1 | 4.57 18.42 20.28 | 279 560 587 |
| O10 | 1 | 3.71 18.25 19.21 | 251 557 571 |
| O11 | 1 | 3.95 18.01 20.97 | 259 553 597 |
| O12 | 1 | 4.06 17.48 21.25 | 263 545 601 |
| O13 | 1 | 4.17 16.11 19.78 | 266 523 580 |
| O14 | 1 | 4.08 16.69 19.38 | 263 533 574 |
| O15 | 1 | 3.98 18.37 19.97 | 260 559 583 |
| O16 | 1 | 4.52 17.83 20.06 | 277 551 584 |
| O17 | 1 | 4.49 19.02 20.67 | 276 569 593 |
| O18 | 1 | 4.44 18.27 20.48 | 275 557 590 |
| O19 | 1 | 4.50 18.80 20.30 | 277 565 587 |
| O20 | 1 | 4.41 19.15 20.87 | 274 571 596 |
| O21 | 1 | 4.63 18.24 20.52 | 280 557 591 |
| O22 | 1 | 4.73 15.54 26.24 | 283 514 668 |
| O23 | 1 | 3.65 16.93 21.43 | 249 536 604 |
| O24 | 1 | 4.09 17.81 20.62 | 264 550 592 |
| O25 | 1 | 4.27 17.55 18.87 | 269 546 566 |
| O26 | 1 | 4.35 15.60 25.64 | 272 515 660 |
| O27 | 1 | 3.72 18.51 20.81 | 252 561 595 |
| O28 | 1 | 4.36 18.37 20.35 | 272 559 588 |
| O29 | 1 | 4.60 18.36 20.49 | 280 559 590 |
| O30 | 1 | 4.71 18.72 21.43 | 283 564 604 |
| O31 | 1 | 4.72 18.50 20.63 | 283 561 592 |
| O32 | 1 | 4.54 17.01 20.92 | 278 538 596 |
| O33 | 1 | 4.28 17.56 20.82 | 270 546 595 |
| O34 | 1 | 5.12 16.87 20.59 | 295 535 592 |
| O35 | 1 | 3.97 16.79 19.99 | 260 534 583 |
| O36 | 1 | 4.51 14.88 24.76 | 277 503 649 |
| K1 | 1 | 3.41 3.54 4.09 | 154 157 169 |
| K2 | 1 | 3.49 3.77 4.44 | 156 162 176 |
| K3 | 1 | 3.13 3.59 3.77 | 148 158 162 |
| K4 | 1 | 1.76 2.64 3.72 | 111 135 161 |
| K5 | 1 | 3.41 3.53 4.04 | 154 157 168 |
| K6 | 1 | 3.57 3.80 4.36 | 158 163 174 |
| K7 | 1 | 1.06 2.30 6.06 | 86 126 205 |
| K8 | 1 | 3.62 3.74 4.32 | 159 161 173 |
| Sb1 | 1 | 30.35 38.35 38.49 | 260 293 293 |
| Sb2 | 1 | 28.86 36.46 40.59 | 254 285 301 |
| Sb3 | 1 | 30.39 38.30 39.15 | 261 292 296 |
| Sb4 | 1 | 30.70 36.24 40.67 | 262 284 301 |
| Sb5 | 1 | 28.73 38.18 38.99 | 253 292 295 |
| Sb6 | 1 | 29.96 37.70 39.04 | 259 290 295 |
| Sb7 | 1 | 28.91 37.18 41.60 | 254 288 305 |
| Sb8 | 1 | 29.74 37.15 39.64 | 258 288 298 |
| Sb9 | 1 | 29.13 35.15 41.03 | 255 280 303 |
| Sb10 | 1 | 28.89 36.77 40.27 | 254 287 300 |
| Sb11 | 1 | 29.64 37.15 41.33 | 257 288 304 |
| Sb12 | 1 | 30.49 36.94 39.84 | 261 287 298 |
| Au1 | 1 | 4.48 5.08 27.57 | 79 84 195 |
| Au2 | 1 | 4.42 5.71 25.69 | 78 89 188 |
| Tl1 | 1 | 1.89 2.72 5.18 | 50 60 83 |
| Tl2 | 1 | 2.21 3.02 4.25 | 54 63 75 |

#### The modes

Dividing Φ by the square roots of the two masses gives the dynamical matrix, whose eigenvalues are the squared frequencies. Three are the crystal's rigid translations, which leaves 177 optical modes. The matrix was first split by the point group's representations, so that each mode has a label however close two frequencies lie. By symmetry the optical modes are 177A, allowed in both Raman and infrared spectra.

For the highest mode the eigenvalue is 1.8612 eV/Å²/amu, and 521.47 × √1.8612 = 711.4 cm⁻¹. These are transverse frequencies, without the field of a long polar wave. The number of atoms that take part is the inverse of the sum of the squares of their shares of the kinetic energy.

| Mode | cm⁻¹ | THz | Symmetry | Allowed in | Atoms taking part | Kinetic energy and motion |
| --- | --- | --- | --- | --- | --- | --- |
| 1 | 36.6 | 1.10 | A | Raman and infrared | 3.1 | Tl 64% |
| 2 | 38.5 | 1.15 | A | Raman and infrared | 15.4 | Sb 46%, Tl 29%, O 17% |
| 3 | 41.8 | 1.25 | A | Raman and infrared | 15.8 | Sb 49%, Tl 27%, O 18% |
| 4 | 45.2 | 1.35 | A | Raman and infrared | 5.2 | Tl 58%, Sb 23% |
| 5 | 52.6 | 1.58 | A | Raman and infrared | 1.9 | Tl 74% |
| 6 | 56.2 | 1.69 | A | Raman and infrared | 3.3 | Tl 77% |
| 7 | 62.9 | 1.89 | A | Raman and infrared | 5.2 | Au 48%, Tl 34% |
| 8 | 65.5 | 1.96 | A | Raman and infrared | 4.8 | Tl 44%, Au 32% |
| 9 | 67.7 | 2.03 | A | Raman and infrared | 3.1 | Au 63%, K 16% |
| 10 | 71.3 | 2.14 | A | Raman and infrared | 3.4 | Au 76% |
| 11 | 73.7 | 2.21 | A | Raman and infrared | 4.7 | Tl 50%, Au 20% |
| 12 | 78.7 | 2.36 | A | Raman and infrared | 11.1 | Au 34%, K 25%, Sb 17% |
| 13 | 81.3 | 2.44 | A | Raman and infrared | 5.2 | Au 49%, Sb 19% |
| 14 | 83.1 | 2.49 | A | Raman and infrared | 17.3 | K 45%, Sb 25% |
| 15 | 86.4 | 2.59 | A | Raman and infrared | 4.7 | K 49%, Au 20%, Sb 15% |
| 16 | 89.6 | 2.69 | A | Raman and infrared | 17.5 | Sb 35%, K 26%, Au 21% |
| 17 | 92.0 | 2.76 | A | Raman and infrared | 18.7 | K 52%, Sb 25% |
| 18 | 94.8 | 2.84 | A | Raman and infrared | 23.8 | Sb 40%, K 30%, O 18% |
| 19 | 98.1 | 2.94 | A | Raman and infrared | 15.6 | Sb 48%, K 29%, O 18% |
| 20 | 103.3 | 3.10 | A | Raman and infrared | 19.9 | Sb 43%, K 28%, O 19% |
| 21 | 107.9 | 3.24 | A | Raman and infrared | 14.1 | K 48%, Sb 33% |
| 22 | 110.0 | 3.30 | A | Raman and infrared | 18.9 | K 39%, Sb 38%, O 16% |
| 23 | 110.2 | 3.30 | A | Raman and infrared | 18.8 | Sb 49%, K 32%, O 16% |
| 24 | 111.2 | 3.33 | A | Raman and infrared | 12.1 | Sb 79% |
| 25 | 112.3 | 3.37 | A | Raman and infrared | 9.9 | Sb 82% |
| 26 | 113.7 | 3.41 | A | Raman and infrared | 12.1 | Sb 72% |
| 27 | 114.7 | 3.44 | A | Raman and infrared | 12.0 | Sb 73%, O 16% |
| 28 | 115.5 | 3.46 | A | Raman and infrared | 20.3 | Sb 62%, O 16% |
| 29 | 123.6 | 3.71 | A | Raman and infrared | 15.1 | Sb 44%, K 30%, O 20% |
| 30 | 124.5 | 3.73 | A | Raman and infrared | 7.0 | K 82% |
| 31 | 126.6 | 3.80 | A | Raman and infrared | 7.6 | K 72%, Sb 16% |
| 32 | 128.3 | 3.85 | A | Raman and infrared | 9.1 | K 73% |
| 33 | 129.3 | 3.88 | A | Raman and infrared | 9.5 | K 73%, Sb 16% |
| 34 | 131.3 | 3.94 | A | Raman and infrared | 14.1 | K 64%, Sb 23% |
| 35 | 132.8 | 3.98 | A | Raman and infrared | 7.7 | K 77%, Sb 15% |
| 36 | 134.4 | 4.03 | A | Raman and infrared | 9.8 | K 77% |
| 37 | 138.7 | 4.16 | A | Raman and infrared | 6.3 | K 78% |
| 38 | 142.6 | 4.27 | A | Raman and infrared | 13.1 | K 71%, Sb 17% |
| 39 | 150.4 | 4.51 | A | Raman and infrared | 10.9 | K 37%, Sb 25%, Au 24% |
| 40 | 153.5 | 4.60 | A | Raman and infrared | 8.5 | K 60%, Sb 15% |
| 41 | 155.5 | 4.66 | A | Raman and infrared | 17.5 | Sb 52%, K 37% |
| 42 | 159.0 | 4.77 | A | Raman and infrared | 14.9 | Sb 62%, K 28% |
| 43 | 160.4 | 4.81 | A | Raman and infrared | 12.0 | K 57%, Sb 24%, O 18% |
| 44 | 160.9 | 4.82 | A | Raman and infrared | 8.9 | K 65%, O 18% |
| 45 | 162.8 | 4.88 | A | Raman and infrared | 16.3 | Sb 45%, K 36% |
| 46 | 164.4 | 4.93 | A | Raman and infrared | 12.6 | K 63%, O 18%, Sb 18% |
| 47 | 165.1 | 4.95 | A | Raman and infrared | 15.7 | K 45%, Sb 29%, O 18% |
| 48 | 167.0 | 5.01 | A | Raman and infrared | 8.8 | K 61%, Sb 22%, O 16% |
| 49 | 169.1 | 5.07 | A | Raman and infrared | 7.4 | K 88% |
| 50 | 170.1 | 5.10 | A | Raman and infrared | 7.3 | K 81% |
| 51 | 172.6 | 5.17 | A | Raman and infrared | 16.5 | K 43%, O 22%, Sb 21% |
| 52 | 178.6 | 5.36 | A | Raman and infrared | 12.1 | K 66%, O 20% |
| 53 | 188.4 | 5.65 | A | Raman and infrared | 15.7 | O 45%, Sb 31%, K 22% |
| 54 | 192.5 | 5.77 | A | Raman and infrared | 20.1 | O 41%, Sb 40%, K 17% |
| 55 | 194.6 | 5.83 | A | Raman and infrared | 16.8 | O 53%, Sb 37% |
| 56 | 196.3 | 5.89 | A | Raman and infrared | 15.6 | Sb 42%, O 41%, K 17% |
| 57 | 198.9 | 5.96 | A | Raman and infrared | 25.1 | Sb 47%, O 39% |
| 58 | 200.0 | 6.00 | A | Raman and infrared | 27.2 | O 52%, Sb 37% |
| 59 | 201.7 | 6.05 | A | Raman and infrared | 22.0 | O 50%, Sb 38% |
| 60 | 203.6 | 6.11 | A | Raman and infrared | 20.1 | O 58%, Sb 31% |
| 61 | 204.2 | 6.12 | A | Raman and infrared | 17.6 | O 53%, Sb 36% |
| 62 | 207.7 | 6.23 | A | Raman and infrared | 12.3 | O 78% |
| 63 | 209.4 | 6.28 | A | Raman and infrared | 25.3 | O 67%, Sb 19% |
| 64 | 211.2 | 6.33 | A | Raman and infrared | 21.8 | O 65%, Sb 23% |
| 65 | 214.6 | 6.43 | A | Raman and infrared | 15.1 | O 67%, Sb 18% |
| 66 | 215.3 | 6.45 | A | Raman and infrared | 24.9 | O 72%, Sb 16% |
| 67 | 220.9 | 6.62 | A | Raman and infrared | 17.3 | O 78% |
| 68 | 224.9 | 6.74 | A | Raman and infrared | 21.5 | O 69%, Sb 16% |
| 69 | 226.0 | 6.78 | A | Raman and infrared | 13.2 | O 67%, Sb 18% |
| 70 | 231.6 | 6.94 | A | Raman and infrared | 17.9 | O 73% |
| 71 | 233.4 | 7.00 | A | Raman and infrared | 18.3 | O 76% |
| 72 | 239.8 | 7.19 | A | Raman and infrared | 17.2 | O 81% |
| 73 | 242.7 | 7.28 | A | Raman and infrared | 13.0 | O 76% |
| 74 | 244.2 | 7.32 | A | Raman and infrared | 20.4 | O 85% |
| 75 | 247.5 | 7.42 | A | Raman and infrared | 19.6 | O 82% |
| 76 | 252.0 | 7.55 | A | Raman and infrared | 12.8 | O 87% |
| 77 | 257.2 | 7.71 | A | Raman and infrared | 18.7 | O 77% |
| 78 | 259.2 | 7.77 | A | Raman and infrared | 15.8 | O 77% |
| 79 | 263.4 | 7.90 | A | Raman and infrared | 21.6 | O 81% |
| 80 | 266.0 | 7.98 | A | Raman and infrared | 23.7 | O 84% |
| 81 | 271.0 | 8.13 | A | Raman and infrared | 24.2 | O 50%, Sb 44% |
| 82 | 272.9 | 8.18 | A | Raman and infrared | 22.4 | O 53%, Sb 41% |
| 83 | 274.4 | 8.23 | A | Raman and infrared | 24.4 | O 55%, Sb 39% |
| 84 | 282.7 | 8.47 | A | Raman and infrared | 15.4 | Sb 51%, O 46% |
| 85 | 286.2 | 8.58 | A | Raman and infrared | 15.3 | O 50%, Sb 47% |
| 86 | 295.6 | 8.86 | A | Raman and infrared | 19.8 | Sb 61%, O 38% |
| 87 | 297.9 | 8.93 | A | Raman and infrared | 20.2 | O 50%, Sb 49% |
| 88 | 299.1 | 8.97 | A | Raman and infrared | 18.6 | O 54%, Sb 46% |
| 89 | 299.8 | 8.99 | A | Raman and infrared | 15.4 | O 60%, Sb 39% |
| 90 | 304.7 | 9.13 | A | Raman and infrared | 20.0 | O 64%, Sb 35% |
| 91 | 306.1 | 9.18 | A | Raman and infrared | 24.0 | O 65%, Sb 33% |
| 92 | 307.4 | 9.21 | A | Raman and infrared | 23.3 | O 55%, Sb 44% |
| 93 | 308.7 | 9.26 | A | Raman and infrared | 23.4 | O 53%, Sb 46% |
| 94 | 309.1 | 9.27 | A | Raman and infrared | 23.5 | O 54%, Sb 43% |
| 95 | 309.8 | 9.29 | A | Raman and infrared | 23.1 | O 64%, Sb 35% |
| 96 | 313.3 | 9.39 | A | Raman and infrared | 23.3 | O 58%, Sb 40% |
| 97 | 314.0 | 9.41 | A | Raman and infrared | 21.2 | Sb 56%, O 43% |
| 98 | 316.1 | 9.48 | A | Raman and infrared | 22.0 | O 59%, Sb 39% |
| 99 | 318.4 | 9.55 | A | Raman and infrared | 20.9 | O 70%, Sb 29% |
| 100 | 320.8 | 9.62 | A | Raman and infrared | 8.0 | O 75%, Sb 22% |
| 101 | 323.9 | 9.71 | A | Raman and infrared | 20.6 | O 72%, Sb 25% |
| 102 | 367.0 | 11.00 | A | Raman and infrared | 17.3 | O 83%, Sb 17% |
| 103 | 372.1 | 11.16 | A | Raman and infrared | 16.8 | O 81%, Sb 19% |
| 104 | 376.4 | 11.28 | A | Raman and infrared | 18.6 | O 73%, Sb 25% |
| 105 | 383.4 | 11.50 | A | Raman and infrared | 19.3 | O 73%, Sb 25% |
| 106 | 463.3 | 13.89 | A | Raman and infrared | 6.6 | O 97%; stretches Sb–O |
| 107 | 465.0 | 13.94 | A | Raman and infrared | 11.9 | O 98%; stretches Sb–O |
| 108 | 469.0 | 14.06 | A | Raman and infrared | 16.3 | O 99%; stretches Sb–O |
| 109 | 471.3 | 14.13 | A | Raman and infrared | 15.5 | O 99%; stretches Sb–O |
| 110 | 480.1 | 14.39 | A | Raman and infrared | 17.7 | O 99%; stretches Sb–O |
| 111 | 482.7 | 14.47 | A | Raman and infrared | 20.6 | O 98%; stretches Sb–O |
| 112 | 487.4 | 14.61 | A | Raman and infrared | 19.3 | O 98%; stretches Sb–O |
| 113 | 489.5 | 14.67 | A | Raman and infrared | 16.0 | O 99%; stretches Sb–O |
| 114 | 503.1 | 15.08 | A | Raman and infrared | 14.8 | O 91%; stretches Sb–O |
| 115 | 504.2 | 15.11 | A | Raman and infrared | 16.2 | O 90%; stretches Sb–O |
| 116 | 506.4 | 15.18 | A | Raman and infrared | 11.7 | O 91%; stretches Sb–O |
| 117 | 508.6 | 15.25 | A | Raman and infrared | 18.0 | O 92%; stretches Sb–O |
| 118 | 520.1 | 15.59 | A | Raman and infrared | 16.0 | O 89%; stretches Sb–O |
| 119 | 522.9 | 15.68 | A | Raman and infrared | 15.2 | O 91%; stretches Sb–O |
| 120 | 524.2 | 15.71 | A | Raman and infrared | 18.5 | O 90%; stretches Sb–O |
| 121 | 525.3 | 15.75 | A | Raman and infrared | 16.8 | O 92%; stretches Sb–O |
| 122 | 529.5 | 15.87 | A | Raman and infrared | 27.7 | O 86%; stretches Sb–O |
| 123 | 533.2 | 15.98 | A | Raman and infrared | 25.2 | O 90%; stretches Sb–O |
| 124 | 535.4 | 16.05 | A | Raman and infrared | 26.4 | O 91%; stretches Sb–O |
| 125 | 536.3 | 16.08 | A | Raman and infrared | 23.0 | O 88%; stretches Sb–O |
| 126 | 538.9 | 16.16 | A | Raman and infrared | 18.1 | O 91%; stretches Sb–O |
| 127 | 539.3 | 16.17 | A | Raman and infrared | 18.6 | O 89%; stretches Sb–O |
| 128 | 542.2 | 16.26 | A | Raman and infrared | 27.0 | O 88%; stretches Sb–O |
| 129 | 543.6 | 16.30 | A | Raman and infrared | 14.9 | O 89%; stretches Sb–O |
| 130 | 544.9 | 16.34 | A | Raman and infrared | 24.5 | O 89%; stretches Sb–O |
| 131 | 546.0 | 16.37 | A | Raman and infrared | 17.6 | O 90%; stretches Sb–O |
| 132 | 550.1 | 16.49 | A | Raman and infrared | 23.1 | O 89%; stretches Sb–O |
| 133 | 550.8 | 16.51 | A | Raman and infrared | 18.2 | O 88%; stretches Sb–O |
| 134 | 552.6 | 16.57 | A | Raman and infrared | 17.1 | O 89%; stretches Sb–O |
| 135 | 556.0 | 16.67 | A | Raman and infrared | 21.5 | O 89%; stretches Sb–O |
| 136 | 560.4 | 16.80 | A | Raman and infrared | 18.3 | O 89%; stretches Sb–O |
| 137 | 563.4 | 16.89 | A | Raman and infrared | 17.5 | O 88%; stretches Sb–O |
| 138 | 565.4 | 16.95 | A | Raman and infrared | 13.4 | O 94%; stretches Sb–O |
| 139 | 569.6 | 17.08 | A | Raman and infrared | 15.3 | O 95%; stretches Sb–O |
| 140 | 571.8 | 17.14 | A | Raman and infrared | 16.4 | O 96%; stretches Sb–O |
| 141 | 572.2 | 17.15 | A | Raman and infrared | 23.5 | O 96%; stretches Sb–O |
| 142 | 577.1 | 17.30 | A | Raman and infrared | 16.0 | O 97%; stretches Sb–O |
| 143 | 578.9 | 17.35 | A | Raman and infrared | 12.4 | O 96%; stretches Sb–O |
| 144 | 582.1 | 17.45 | A | Raman and infrared | 17.0 | O 97%; stretches Sb–O |
| 145 | 584.0 | 17.51 | A | Raman and infrared | 16.2 | O 96%; stretches Sb–O |
| 146 | 592.3 | 17.76 | A | Raman and infrared | 31.6 | O 83%, Sb 17%; stretches Sb–O |
| 147 | 602.2 | 18.05 | A | Raman and infrared | 15.3 | O 95%; stretches Sb–O |
| 148 | 607.6 | 18.21 | A | Raman and infrared | 15.8 | O 95%; stretches Sb–O |
| 149 | 638.2 | 19.13 | A | Raman and infrared | 11.4 | O 93%; stretches Sb–O |
| 150 | 641.4 | 19.23 | A | Raman and infrared | 6.6 | O 96%; stretches Sb–O |
| 151 | 644.6 | 19.32 | A | Raman and infrared | 7.6 | O 95%; stretches Sb–O |
| 152 | 645.4 | 19.35 | A | Raman and infrared | 8.0 | O 96%; stretches Sb–O |
| 153 | 646.7 | 19.39 | A | Raman and infrared | 7.7 | O 95%; stretches Sb–O |
| 154 | 648.3 | 19.44 | A | Raman and infrared | 14.0 | O 96%; stretches Sb–O |
| 155 | 649.4 | 19.47 | A | Raman and infrared | 20.2 | O 96%; stretches Sb–O |
| 156 | 651.2 | 19.52 | A | Raman and infrared | 12.3 | O 95%; stretches Sb–O |
| 157 | 652.4 | 19.56 | A | Raman and infrared | 14.1 | O 97%; stretches Sb–O |
| 158 | 653.4 | 19.59 | A | Raman and infrared | 9.0 | O 97%; stretches Sb–O |
| 159 | 656.4 | 19.68 | A | Raman and infrared | 20.4 | O 95%; stretches Sb–O |
| 160 | 658.1 | 19.73 | A | Raman and infrared | 15.1 | O 96%; stretches Sb–O |
| 161 | 659.0 | 19.76 | A | Raman and infrared | 11.2 | O 96%; stretches Sb–O |
| 162 | 660.1 | 19.79 | A | Raman and infrared | 13.2 | O 96%; stretches Sb–O |
| 163 | 661.0 | 19.82 | A | Raman and infrared | 11.9 | O 96%; stretches Sb–O |
| 164 | 662.3 | 19.85 | A | Raman and infrared | 20.2 | O 94%; stretches Sb–O |
| 165 | 664.0 | 19.91 | A | Raman and infrared | 14.8 | O 95%; stretches Sb–O |
| 166 | 664.9 | 19.93 | A | Raman and infrared | 18.4 | O 95%; stretches Sb–O |
| 167 | 665.5 | 19.95 | A | Raman and infrared | 13.5 | O 94%; stretches Sb–O |
| 168 | 666.8 | 19.99 | A | Raman and infrared | 13.8 | O 93%; stretches Sb–O |
| 169 | 668.0 | 20.03 | A | Raman and infrared | 14.1 | O 96%; stretches Sb–O |
| 170 | 670.8 | 20.11 | A | Raman and infrared | 12.3 | O 95%; stretches Sb–O |
| 171 | 671.0 | 20.12 | A | Raman and infrared | 15.7 | O 94%; stretches Sb–O |
| 172 | 673.8 | 20.20 | A | Raman and infrared | 11.5 | O 94%; stretches Sb–O |
| 173 | 677.4 | 20.31 | A | Raman and infrared | 17.0 | O 92%; stretches Sb–O |
| 174 | 692.5 | 20.76 | A | Raman and infrared | 2.8 | O 98%; stretches Sb–O and Au–O |
| 175 | 700.7 | 21.01 | A | Raman and infrared | 3.4 | O 98%; stretches Au–O and Sb–O |
| 176 | 708.3 | 21.24 | A | Raman and infrared | 4.4 | O 97%; stretches Au–O and Sb–O |
| 177 | 711.4 | 21.33 | A | Raman and infrared | 2.8 | O 97%; stretches Sb–O and Au–O |

The eigenvectors of the lowest and highest modes follow, weighted by mass and of unit length, with one partner of any degenerate set:

| Atom | 37 cm⁻¹ (A) | 38 cm⁻¹ (A) | 42 cm⁻¹ (A) | 708 cm⁻¹ (A) | 711 cm⁻¹ (A) |
| --- | --- | --- | --- | --- | --- |
| O1 | 0.014 -0.027 0.000 | -0.002 0.068 0.007 | -0.080 0.004 0.012 | -0.133 -0.088 -0.616 | -0.065 -0.048 -0.320 |
| O2 | 0.025 -0.024 -0.008 | 0.003 0.073 0.003 | -0.071 0.012 -0.016 | -0.008 -0.019 -0.038 | 0.008 0.015 -0.031 |
| O3 | 0.023 -0.007 -0.009 | 0.004 0.064 -0.005 | -0.073 0.016 -0.004 | 0.009 0.009 -0.045 | -0.016 0.008 -0.035 |
| O4 | -0.029 -0.031 -0.005 | -0.015 -0.064 0.009 | 0.062 -0.032 0.000 | -0.053 0.062 0.051 | 0.011 -0.064 0.035 |
| O5 | -0.028 -0.030 0.003 | -0.021 -0.065 0.000 | 0.061 -0.029 -0.001 | 0.001 -0.005 0.026 | 0.006 -0.015 0.031 |
| O6 | -0.028 -0.034 0.000 | -0.021 -0.060 -0.005 | 0.066 -0.027 -0.011 | 0.010 0.010 0.033 | 0.014 0.000 0.020 |
| O7 | 0.030 -0.019 -0.003 | 0.009 0.069 0.007 | -0.063 0.000 -0.008 | -0.030 -0.063 0.009 | 0.021 -0.006 -0.050 |
| O8 | 0.030 -0.023 -0.008 | 0.011 0.071 -0.003 | -0.063 0.000 0.007 | 0.115 0.099 0.248 | 0.039 0.033 0.067 |
| O9 | 0.029 -0.029 -0.020 | 0.005 0.065 0.000 | -0.065 -0.003 -0.010 | 0.022 -0.001 0.017 | -0.016 0.017 -0.045 |
| O10 | -0.019 -0.026 0.006 | -0.010 -0.073 -0.003 | 0.077 -0.032 -0.002 | -0.002 0.003 -0.005 | 0.009 -0.017 0.042 |
| O11 | -0.034 -0.027 -0.004 | -0.020 -0.073 0.005 | 0.075 -0.029 0.003 | -0.017 0.049 -0.021 | 0.003 -0.014 0.051 |
| O12 | -0.028 -0.007 -0.014 | -0.017 -0.076 0.001 | 0.069 -0.024 -0.013 | -0.006 0.002 0.000 | 0.025 0.014 0.054 |
| O13 | 0.028 -0.019 -0.020 | 0.005 0.066 -0.001 | -0.069 0.007 -0.012 | 0.010 -0.016 -0.031 | 0.001 -0.005 -0.028 |
| O14 | 0.025 -0.025 -0.008 | 0.012 0.067 -0.004 | -0.075 0.002 0.002 | 0.032 0.026 -0.040 | 0.004 -0.010 -0.029 |
| O15 | 0.029 -0.031 -0.009 | 0.008 0.070 -0.002 | -0.071 0.006 -0.010 | -0.006 0.009 -0.034 | -0.003 0.009 -0.032 |
| O16 | -0.023 -0.030 0.002 | -0.015 -0.064 -0.007 | 0.068 -0.031 -0.005 | 0.005 -0.027 0.037 | -0.022 0.014 0.019 |
| O17 | -0.019 -0.030 -0.004 | -0.018 -0.073 -0.001 | 0.069 -0.032 -0.003 | 0.057 -0.088 0.168 | -0.114 0.121 -0.254 |
| O18 | -0.028 -0.028 0.010 | -0.014 -0.066 -0.003 | 0.070 -0.034 0.004 | -0.044 0.003 0.028 | 0.052 0.029 0.040 |
| O19 | 0.023 -0.021 -0.009 | 0.012 0.068 0.000 | -0.059 0.006 0.005 | 0.019 0.021 0.003 | 0.011 -0.019 -0.045 |
| O20 | 0.027 -0.018 -0.021 | 0.002 0.066 -0.002 | -0.062 0.013 -0.016 | 0.013 -0.040 -0.003 | -0.006 -0.023 -0.047 |
| O21 | 0.021 -0.018 -0.002 | 0.007 0.068 0.000 | -0.067 0.004 -0.012 | 0.003 -0.004 0.006 | -0.007 0.008 -0.038 |
| O22 | -0.034 -0.030 0.003 | -0.026 -0.059 0.007 | 0.065 -0.027 0.004 | -0.071 0.026 -0.308 | 0.175 -0.071 0.736 |
| O23 | -0.037 -0.027 0.001 | -0.017 -0.069 -0.017 | 0.066 -0.031 -0.008 | 0.031 -0.036 -0.016 | -0.037 0.032 0.054 |
| O24 | -0.028 -0.029 0.010 | -0.021 -0.065 -0.004 | 0.067 -0.020 -0.003 | -0.036 -0.007 -0.016 | 0.015 0.002 0.045 |
| O25 | 0.027 -0.018 0.009 | 0.014 0.073 0.004 | -0.053 0.014 -0.018 | -0.027 0.017 -0.041 | -0.011 -0.005 -0.034 |
| O26 | 0.011 0.005 -0.023 | 0.002 0.063 0.001 | -0.074 0.020 -0.013 | 0.134 -0.041 -0.433 | 0.064 -0.016 -0.207 |
| O27 | 0.023 -0.025 0.000 | 0.008 0.076 0.008 | -0.062 0.011 0.017 | -0.018 0.000 -0.043 | 0.010 -0.004 -0.028 |
| O28 | -0.035 -0.026 -0.008 | -0.013 -0.063 0.005 | 0.063 -0.031 0.000 | -0.006 -0.010 0.037 | -0.016 0.007 0.030 |
| O29 | -0.024 -0.034 -0.012 | -0.018 -0.062 -0.007 | 0.067 -0.028 -0.008 | 0.006 -0.007 0.037 | 0.006 -0.014 0.033 |
| O30 | -0.027 -0.029 -0.009 | -0.019 -0.064 0.008 | 0.068 -0.030 0.002 | 0.078 0.041 0.097 | -0.049 -0.028 -0.047 |
| O31 | 0.026 -0.029 -0.004 | 0.008 0.066 0.000 | -0.072 0.004 -0.010 | -0.099 0.036 0.180 | -0.021 0.025 0.034 |
| O32 | 0.022 -0.024 0.004 | 0.004 0.067 0.003 | -0.070 0.007 -0.005 | -0.014 0.023 0.009 | -0.005 -0.018 -0.040 |
| O33 | 0.028 -0.027 -0.002 | 0.010 0.063 0.002 | -0.072 0.007 0.010 | -0.018 0.027 -0.015 | -0.003 0.026 -0.049 |
| O34 | -0.031 -0.021 -0.007 | -0.033 -0.066 0.000 | 0.055 -0.026 -0.003 | 0.010 0.011 0.001 | -0.006 -0.016 0.034 |
| O35 | -0.029 -0.031 -0.006 | -0.021 -0.065 0.002 | 0.068 -0.027 0.001 | 0.009 -0.009 -0.007 | -0.016 0.004 0.046 |
| O36 | -0.032 -0.001 -0.024 | -0.023 -0.082 0.010 | 0.062 -0.029 0.001 | 0.030 -0.035 -0.133 | -0.030 0.061 0.246 |
| K1 | -0.018 -0.050 0.003 | -0.018 -0.034 0.001 | 0.051 -0.026 -0.007 | 0.001 -0.001 -0.011 | 0.001 0.004 0.002 |
| K2 | 0.024 -0.035 -0.005 | 0.002 0.048 0.002 | -0.057 -0.019 0.002 | 0.000 -0.001 -0.007 | -0.001 0.002 0.006 |
| K3 | 0.023 -0.035 -0.002 | 0.009 0.061 -0.015 | -0.048 -0.001 0.000 | -0.002 -0.009 -0.018 | -0.001 -0.005 0.003 |
| K4 | -0.073 -0.009 0.004 | -0.086 -0.060 0.007 | 0.057 0.045 -0.026 | -0.001 -0.001 0.005 | 0.001 0.000 -0.005 |
| K5 | -0.018 -0.054 0.002 | -0.011 -0.060 0.000 | 0.049 -0.049 0.007 | -0.007 0.003 -0.017 | 0.011 -0.007 0.007 |
| K6 | 0.012 -0.052 -0.009 | -0.014 0.051 0.003 | -0.052 -0.016 -0.012 | 0.000 0.002 -0.008 | 0.000 -0.001 0.006 |
| K7 | -0.078 0.209 -0.126 | -0.105 0.060 -0.033 | -0.014 0.110 -0.064 | 0.000 0.001 0.007 | 0.000 -0.003 -0.002 |
| K8 | -0.026 -0.033 -0.004 | -0.031 -0.052 -0.003 | 0.045 -0.042 -0.011 | 0.003 0.000 -0.012 | -0.002 0.000 -0.001 |
| Sb1 | -0.075 -0.085 -0.014 | -0.055 -0.180 -0.028 | 0.187 -0.086 -0.027 | -0.009 0.007 -0.019 | 0.006 -0.004 -0.030 |
| Sb2 | 0.079 -0.059 -0.030 | 0.013 0.195 0.005 | -0.186 0.010 -0.016 | 0.020 -0.017 0.020 | 0.016 -0.022 0.046 |
| Sb3 | -0.082 -0.082 -0.004 | -0.056 -0.195 0.005 | 0.192 -0.094 -0.011 | 0.010 -0.020 -0.010 | -0.015 0.020 -0.042 |
| Sb4 | 0.071 -0.055 -0.060 | 0.009 0.185 -0.006 | -0.198 0.021 -0.038 | -0.027 -0.014 0.025 | -0.008 -0.013 0.042 |
| Sb5 | -0.075 -0.071 0.021 | -0.051 -0.183 0.006 | 0.196 -0.078 0.011 | 0.014 0.004 -0.008 | -0.012 -0.003 -0.042 |
| Sb6 | 0.064 -0.062 -0.033 | 0.022 0.193 -0.008 | -0.196 0.019 -0.022 | -0.014 0.002 0.017 | -0.002 0.006 0.035 |
| Sb7 | -0.083 -0.078 0.025 | -0.045 -0.196 -0.025 | 0.194 -0.085 -0.007 | 0.004 0.009 -0.001 | 0.011 0.018 -0.058 |
| Sb8 | 0.069 -0.049 0.014 | 0.021 0.203 0.007 | -0.191 0.020 -0.036 | 0.014 0.008 0.019 | 0.000 0.001 0.035 |
| Sb9 | -0.080 -0.074 -0.014 | -0.054 -0.193 0.026 | 0.188 -0.084 0.007 | 0.000 0.000 -0.014 | -0.012 -0.040 -0.059 |
| Sb10 | 0.074 -0.068 0.016 | 0.027 0.188 0.014 | -0.196 0.018 0.000 | 0.027 0.007 0.027 | 0.003 0.007 0.042 |
| Sb11 | -0.079 -0.071 -0.040 | -0.061 -0.187 0.005 | 0.186 -0.081 -0.007 | -0.016 0.003 -0.011 | 0.007 -0.004 -0.044 |
| Sb12 | 0.077 -0.070 -0.014 | 0.028 0.200 -0.001 | -0.187 0.008 0.044 | -0.018 0.019 0.040 | -0.009 0.027 0.049 |
| Au1 | -0.096 -0.105 0.010 | -0.114 0.036 0.037 | -0.080 0.003 0.031 | 0.003 -0.002 0.122 | -0.005 0.001 -0.054 |
| Au2 | -0.075 0.207 -0.117 | -0.039 -0.077 0.020 | -0.015 0.072 -0.020 | -0.007 0.006 0.074 | 0.002 0.000 -0.006 |
| Tl1 | 0.005 0.673 0.306 | 0.170 -0.272 -0.115 | 0.349 0.215 0.133 | -0.001 0.000 0.004 | 0.000 0.000 -0.003 |
| Tl2 | 0.282 0.128 0.013 | 0.309 0.279 0.069 | -0.254 0.136 0.017 | 0.000 -0.001 0.006 | 0.000 0.000 0.002 |

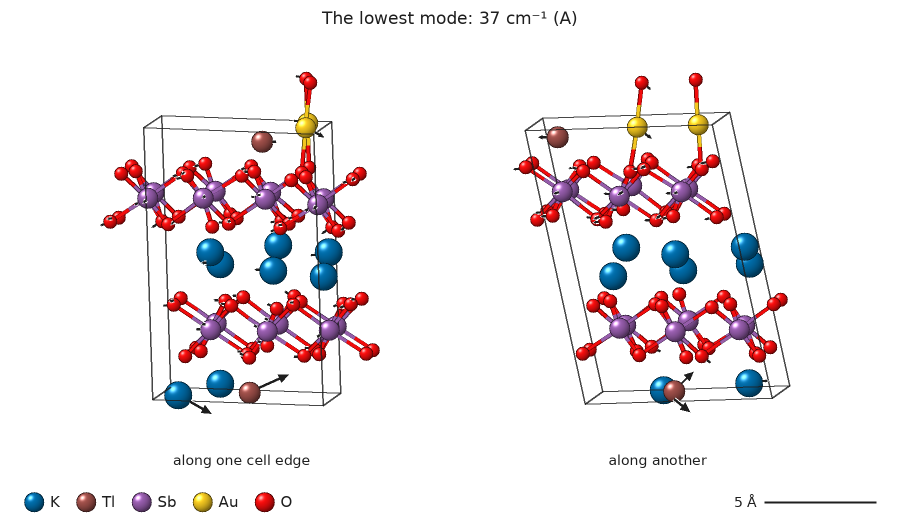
The lowest mode of ordering F1-14 (P1), at 37 cm⁻¹ (A). Its kinetic energy and motion: Tl 64%. The arrows give the atoms' displacements, much enlarged and seen along two edges of the cell. Those under 15% of the largest are left out.

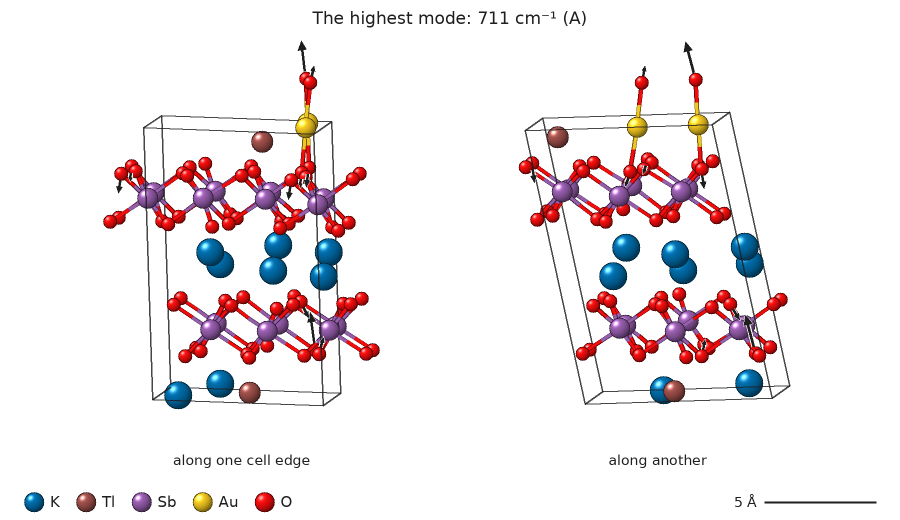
The highest mode of ordering F1-14 (P1), at 711 cm⁻¹ (A). Its kinetic energy and motion: O 97%; stretches Sb–O and Au–O. The arrows give the atoms' displacements, much enlarged and seen along two edges of the cell. Those under 15% of the largest are left out.

#### Convergence and error bars

To test the settings, a mode was frozen in, by 0.03 Å for the atom that moves most, in both senses. The table has its normal coordinate Q in Å √amu, and the returned forces projected on it, in eV/(Å √amu). The frequency is 521.47 times the root of (F₋ − F₊)/2Q.

| Mode | k-mesh | Cutoff (eV) | Q | F₊ | F₋ | cm⁻¹ |
| --- | --- | --- | --- | --- | --- | --- |
| 179 cm⁻¹ (A) | 3×3×2 | 500 | 0.43357 | -0.050985 | 0.050815 | 178.67 |
| 179 cm⁻¹ (A) | 5×4×3 | 500 | 0.43357 | -0.050985 | 0.050814 | 178.67 |
| 179 cm⁻¹ (A) | 3×3×2 | 650 | 0.43357 | -0.051042 | 0.050821 | 178.73 |
| 711 cm⁻¹ (A) | 3×3×2 | 500 | 0.15786 | -0.294673 | 0.293379 | 711.68 |
| 711 cm⁻¹ (A) | 5×4×3 | 500 | 0.15786 | -0.294673 | 0.293378 | 711.68 |
| 711 cm⁻¹ (A) | 3×3×2 | 650 | 0.15786 | -0.295270 | 0.292467 | 711.49 |

So the mode at 179 cm⁻¹ (A) moves by 0.00 for the finer mesh, 0.06 for the higher cutoff, 0.04 for freezing the mode in place of single atoms and 0.04 for the noise in the force constants, which add in quadrature to ±0.1 cm⁻¹.

So the mode at 711 cm⁻¹ (A) moves by 0.00 for the finer mesh, 0.19 for the higher cutoff, 0.26 for freezing the mode in place of single atoms and 0.02 for the noise in the force constants, which add in quadrature to ±0.4 cm⁻¹.

The error bars are numerical, and rounded up. They leave out the functional's own error, which is usually the larger, and all effects of temperature.

#### Against the learned potential

The search for structures calculated the same modes in its learned interatomic potential, which is neither PET-MAD nor PET-OMat, and returned the frequencies in the last column.

| Place | DFT (cm⁻¹) | Potential (cm⁻¹) |
| --- | --- | --- |
| 1 | 37 | 37 |
| 2 | 38 | 39 |
| 3 | 42 | 42 |
| 4 | 45 | 46 |
| 5 | 53 | 53 |
| 6 | 56 | 57 |
| 7 | 63 | 64 |
| 8 | 66 | 66 |
| 9 | 68 | 68 |
| 10 | 71 | 72 |
| 11 | 74 | 74 |
| 12 | 79 | 80 |
| 13 | 81 | 83 |
| 14 | 83 | 85 |
| 15 | 86 | 88 |
| 16 | 90 | 92 |
| 17 | 92 | 94 |
| 18 | 95 | 97 |
| 19 | 98 | 100 |
| 20 | 103 | 106 |
| 21 | 108 | 110 |
| 22 | 110 | 112 |
| 23 | 110 | 113 |
| 24 | 111 | 114 |
| 25 | 112 | 116 |
| 26 | 114 | 117 |
| 27 | 115 | 118 |
| 28 | 116 | 118 |
| 29 | 124 | 126 |
| 30 | 124 | 126 |
| 31 | 127 | 128 |
| 32 | 128 | 130 |
| 33 | 129 | 131 |
| 34 | 131 | 133 |
| 35 | 133 | 134 |
| 36 | 134 | 136 |
| 37 | 139 | 141 |
| 38 | 143 | 145 |
| 39 | 150 | 154 |
| 40 | 154 | 156 |
| 41 | 155 | 158 |
| 42 | 159 | 162 |
| 43 | 160 | 163 |
| 44 | 161 | 163 |
| 45 | 163 | 166 |
| 46 | 164 | 167 |
| 47 | 165 | 168 |
| 48 | 167 | 169 |
| 49 | 169 | 171 |
| 50 | 170 | 172 |
| 51 | 173 | 176 |
| 52 | 179 | 182 |
| 53 | 188 | 193 |
| 54 | 193 | 197 |
| 55 | 195 | 200 |
| 56 | 196 | 201 |
| 57 | 199 | 204 |
| 58 | 200 | 205 |
| 59 | 202 | 206 |
| 60 | 204 | 208 |
| 61 | 204 | 209 |
| 62 | 208 | 213 |
| 63 | 209 | 215 |
| 64 | 211 | 216 |
| 65 | 215 | 219 |
| 66 | 215 | 220 |
| 67 | 221 | 226 |
| 68 | 225 | 230 |
| 69 | 226 | 231 |
| 70 | 232 | 237 |
| 71 | 233 | 239 |
| 72 | 240 | 246 |
| 73 | 243 | 249 |
| 74 | 244 | 251 |
| 75 | 247 | 254 |
| 76 | 252 | 259 |
| 77 | 257 | 264 |
| 78 | 259 | 266 |
| 79 | 263 | 270 |
| 80 | 266 | 275 |
| 81 | 271 | 278 |
| 82 | 273 | 280 |
| 83 | 274 | 282 |
| 84 | 283 | 289 |
| 85 | 286 | 293 |
| 86 | 296 | 304 |
| 87 | 298 | 307 |
| 88 | 299 | 308 |
| 89 | 300 | 309 |
| 90 | 305 | 314 |
| 91 | 306 | 315 |
| 92 | 307 | 316 |
| 93 | 309 | 317 |
| 94 | 309 | 318 |
| 95 | 310 | 319 |
| 96 | 313 | 322 |
| 97 | 314 | 323 |
| 98 | 316 | 325 |
| 99 | 318 | 327 |
| 100 | 321 | 330 |
| 101 | 324 | 332 |
| 102 | 367 | 380 |
| 103 | 372 | 386 |
| 104 | 376 | 390 |
| 105 | 383 | 397 |
| 106 | 463 | 479 |
| 107 | 465 | 481 |
| 108 | 469 | 485 |
| 109 | 471 | 487 |
| 110 | 480 | 496 |
| 111 | 483 | 499 |
| 112 | 487 | 503 |
| 113 | 489 | 505 |
| 114 | 503 | 514 |
| 115 | 504 | 517 |
| 116 | 506 | 519 |
| 117 | 509 | 522 |
| 118 | 520 | 534 |
| 119 | 523 | 537 |
| 120 | 524 | 541 |
| 121 | 525 | 541 |
| 122 | 529 | 542 |
| 123 | 533 | 549 |
| 124 | 535 | 549 |
| 125 | 536 | 552 |
| 126 | 539 | 554 |
| 127 | 539 | 556 |
| 128 | 542 | 557 |
| 129 | 544 | 558 |
| 130 | 545 | 562 |
| 131 | 546 | 563 |
| 132 | 550 | 566 |
| 133 | 551 | 567 |
| 134 | 553 | 568 |
| 135 | 556 | 571 |
| 136 | 560 | 575 |
| 137 | 563 | 579 |
| 138 | 565 | 585 |
| 139 | 570 | 591 |
| 140 | 572 | 593 |
| 141 | 572 | 593 |
| 142 | 577 | 597 |
| 143 | 579 | 601 |
| 144 | 582 | 603 |
| 145 | 584 | 604 |
| 146 | 592 | 609 |
| 147 | 602 | 626 |
| 148 | 608 | 632 |
| 149 | 638 | 657 |
| 150 | 641 | 659 |
| 151 | 645 | 661 |
| 152 | 645 | 662 |
| 153 | 647 | 663 |
| 154 | 648 | 665 |
| 155 | 649 | 666 |
| 156 | 651 | 668 |
| 157 | 652 | 670 |
| 158 | 653 | 672 |
| 159 | 656 | 675 |
| 160 | 658 | 675 |
| 161 | 659 | 676 |
| 162 | 660 | 677 |
| 163 | 661 | 678 |
| 164 | 662 | 683 |
| 165 | 664 | 683 |
| 166 | 665 | 685 |
| 167 | 666 | 687 |
| 168 | 667 | 688 |
| 169 | 668 | 690 |
| 170 | 671 | 690 |
| 171 | 671 | 692 |
| 172 | 674 | 696 |
| 173 | 677 | 699 |
| 174 | 693 | 722 |
| 175 | 701 | 729 |
| 176 | 708 | 738 |
| 177 | 711 | 744 |

Paired in order of frequency, the learned potential's 177 optical modes differ from DFT's by 13 cm⁻¹ in root mean square, and by 33 at most. Above 100 cm⁻¹ the potential is 2.7% higher at the median. Its lowest is 37 cm⁻¹ and its highest 744. Each method is on its own relaxed cell.

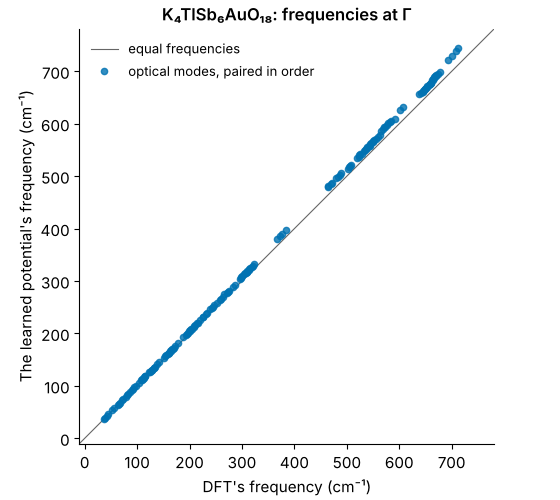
The optical frequencies at Γ of ordering F1-14 (P1), in the learned potential against DFT, paired in order of frequency and not by symmetry. An imaginary frequency is drawn as negative.

### Ordering F1-3 (P1)

#### The relaxed cell

Frequencies are curvatures of the energy at its minimum, and a low one moves a lot with a small error in the structure. So the cell and the atoms were relaxed again with the settings that give the forces: r²SCAN+rVV10 in our DFT code, with projector-augmented waves up to 500 eV and a mesh of 3×3×2 k-points through Γ. All the runs here are without spin polarisation or spin–orbit coupling. Our DFT code's steps follow, between which the energy can also shift slightly as the basis follows the cell. The aim was forces under 0.004 eV/Å and stresses under 0.01 GPa.

| Step | Energy above the lowest (meV/atom) | Largest force component (eV/Å) | Pressure (GPa) |
| --- | --- | --- | --- |
| 1 | 0.139 | 0.0830 | -0.509 |
| 2 | 0.009 | 0.0288 | -0.044 |
| 3 | 0.004 | 0.0248 | 0.024 |
| 4 | 0.000 | 0.0056 | 0.002 |
| 5 | 0.000 | 0.0027 | 0.000 |
| 6 | 0.015 | 0.0027 | 0.001 |

The volume went from 15.497 to 15.455 Å³ per atom. The total energy at rest is -2666.5360 eV per atom, which compares only with runs of the same build and settings. The space group is P1 and the point group 1. The gap on this mesh is 2.32 eV. The primitive cell that it returned, averaged over that symmetry, has these vectors, as rows in Å. They fix the Cartesian axes x, y and z of every tensor below:

```
 9.2709  -0.0004  -0.0012
 4.6341   8.0674   0.0002
 2.8181   0.1437  12.3978
```

| Atom | Fractional coordinates in the primitive cell |
| --- | --- |
| O1 | 0.00463 0.87217 0.16503 |
| O2 | 0.95875 0.20385 0.16700 |
| O3 | 0.28674 0.92079 0.17062 |
| O4 | 0.00457 0.12718 0.65397 |
| O5 | 0.73631 0.45768 0.65172 |
| O6 | 0.06774 0.39396 0.64784 |
| O7 | 0.82545 0.13056 0.34889 |
| O8 | 0.09300 0.79661 0.34533 |
| O9 | 0.16321 0.06230 0.35204 |
| O10 | 0.75418 0.53053 0.83369 |
| O11 | 0.80577 0.19554 0.83519 |
| O12 | 0.08859 0.25219 0.83170 |
| O13 | 0.33548 0.20663 0.16810 |
| O14 | 0.29032 0.53794 0.16820 |
| O15 | 0.61965 0.25591 0.16709 |
| O16 | 0.33718 0.46378 0.64772 |
| O17 | 0.06917 0.79374 0.66022 |
| O18 | 0.39883 0.72994 0.65420 |
| O19 | 0.16133 0.46340 0.34945 |
| O20 | 0.43070 0.12793 0.35019 |
| O21 | 0.49722 0.39850 0.34882 |
| O22 | 0.08832 0.86224 0.83987 |
| O23 | 0.14342 0.52372 0.83197 |
| O24 | 0.42765 0.57318 0.83289 |
| O25 | 0.67416 0.53995 0.16611 |
| O26 | 0.62395 0.87292 0.16527 |
| O27 | 0.95321 0.58832 0.16691 |
| O28 | 0.67360 0.79283 0.65228 |
| O29 | 0.40707 0.12599 0.64741 |
| O30 | 0.73687 0.05472 0.65746 |
| O31 | 0.49751 0.79990 0.34497 |
| O32 | 0.76218 0.45989 0.34892 |
| O33 | 0.83129 0.72976 0.34896 |
| O34 | 0.41855 0.19560 0.83064 |
| O35 | 0.46788 0.86312 0.83266 |
| O36 | 0.74986 0.91755 0.84096 |
| K1 | 0.92266 0.49631 0.98930 |
| K2 | 0.64043 0.32175 0.53693 |
| K3 | 0.99302 0.33042 0.46427 |
| K4 | 0.33013 0.66323 0.46118 |
| K5 | 0.97507 0.66398 0.53784 |
| K6 | 0.66248 0.99190 0.46329 |
| K7 | 0.23760 0.10098 0.99350 |
| K8 | 0.30295 0.99512 0.53775 |
| Sb1 | 0.24350 0.32690 0.73652 |
| Sb2 | 0.05303 0.00223 0.26032 |
| Sb3 | 0.90771 0.32763 0.74619 |
| Sb4 | 0.38731 0.00330 0.25601 |
| Sb5 | 0.57773 0.65772 0.74274 |
| Sb6 | 0.39041 0.33056 0.25890 |
| Sb7 | 0.24629 0.65285 0.74838 |
| Sb8 | 0.72418 0.32993 0.25239 |
| Sb9 | 0.90986 0.99517 0.74622 |
| Sb10 | 0.72607 0.66064 0.25951 |
| Sb11 | 0.57081 0.99063 0.74547 |
| Sb12 | 0.05855 0.65958 0.25362 |
| Au1 | 0.04167 0.86888 0.00268 |
| Au2 | 0.69153 0.90110 0.00454 |
| Tl1 | 0.44913 0.67223 0.03918 |
| Tl2 | 0.52064 0.30041 0.96578 |

#### Displaced cells and force constants

Each atom that symmetry doesn't relate to an earlier one was moved by 0.015 Å, in as many directions as its site's symmetry needs, and in both senses unless symmetry turns one into the other. That takes 360 cells, where there would be 360 without symmetry. Our DFT code returned these energies in eV (at zero smearing) and forces along x, y and z in eV/Å, with the shifts in Å:

```
at rest; energy -159992.160665
O1 0.00060 -0.00021 -0.00038
O2 0.00020 -0.00080 0.00000
O3 0.00024 0.00039 -0.00023
O4 -0.00025 -0.00035 0.00002
O5 -0.00085 -0.00024 -0.00039
O6 -0.00083 -0.00023 -0.00043
O7 -0.00029 -0.00064 0.00015
O8 -0.00026 -0.00055 0.00008
O9 0.00035 -0.00001 0.00023
O10 0.00000 -0.00045 0.00006
O11 -0.00006 -0.00019 0.00073
O12 0.00032 -0.00006 -0.00011
O13 0.00030 0.00067 0.00001
O14 -0.00006 -0.00084 0.00018
O15 0.00003 -0.00014 0.00027
O16 -0.00041 0.00037 -0.00061
O17 -0.00043 0.00025 0.00044
O18 -0.00045 0.00096 -0.00027
O19 -0.00051 -0.00025 0.00051
O20 0.00061 -0.00055 0.00012
O21 0.00081 0.00081 0.00024
O22 -0.00051 -0.00033 0.00211
O23 0.00023 -0.00061 0.00020
O24 -0.00017 -0.00049 -0.00032
O25 0.00026 -0.00017 0.00019
O26 -0.00064 0.00001 -0.00201
O27 -0.00095 0.00037 -0.00021
O28 0.00052 -0.00084 -0.00015
O29 -0.00016 0.00001 -0.00036
O30 -0.00011 -0.00014 0.00033
O31 -0.00006 0.00044 -0.00024
O32 0.00036 -0.00040 0.00046
O33 0.00001 0.00062 0.00009
O34 -0.00003 -0.00060 -0.00025
O35 -0.00010 -0.00070 -0.00034
O36 -0.00001 -0.00043 0.00094
K1 -0.00028 0.00032 -0.00012
K2 -0.00002 0.00001 0.00035
K3 -0.00013 0.00034 -0.00024
K4 0.00030 -0.00018 -0.00019
K5 0.00017 0.00004 0.00022
K6 -0.00013 -0.00030 -0.00024
K7 0.00015 0.00031 0.00037
K8 -0.00013 0.00029 0.00041
Sb1 0.00010 -0.00002 0.00060
Sb2 -0.00078 0.00155 -0.00194
Sb3 0.00073 0.00094 -0.00042
Sb4 -0.00045 -0.00113 0.00267
Sb5 0.00077 0.00089 -0.00084
Sb6 -0.00129 0.00039 -0.00230
Sb7 0.00101 -0.00071 -0.00041
Sb8 -0.00119 0.00121 0.00162
Sb9 0.00097 0.00008 0.00008
Sb10 0.00089 -0.00064 -0.00243
Sb11 -0.00017 0.00109 0.00086
Sb12 0.00105 0.00092 0.00211
Au1 0.00033 0.00017 -0.00139
Au2 -0.00002 -0.00039 0.00087
Tl1 -0.00028 -0.00045 -0.00065
Tl2 0.00076 0.00056 0.00003

O1 moved by 0.01500 0.00000 0.00000; energy -159992.159750
O1 -0.12311 -0.06070 -0.06550
O2 -0.00245 0.00881 0.00221
O3 0.02482 0.00652 0.00519
O4 -0.00024 -0.00043 0.00049
O5 -0.00090 -0.00013 -0.00032
O6 -0.00079 -0.00031 -0.00020
O7 -0.00408 -0.00025 -0.00028
O8 -0.00295 -0.00887 0.02371
O9 0.00436 0.00176 0.00441
O10 0.00017 -0.00052 -0.00003
O11 -0.00001 -0.00058 0.00090
O12 0.00024 0.00004 -0.00009
O13 0.00248 0.00242 0.00021
O14 -0.00249 -0.00532 0.00101
O15 -0.00001 -0.00141 -0.00016
O16 -0.00051 0.00035 -0.00012
O17 -0.00015 0.00014 0.00071
O18 -0.00053 0.00116 0.00024
O19 -0.00265 0.00072 -0.00066
O20 0.00190 -0.00076 0.00036
O21 0.00084 0.00081 -0.00019
O22 -0.00988 -0.00081 0.00487
O23 0.00023 -0.00023 0.00075
O24 -0.00071 -0.00031 -0.00046
O25 0.00269 0.00200 0.00027
O26 0.00649 -0.00273 -0.00278
O27 0.01215 0.01378 -0.00370
O28 0.00046 -0.00083 -0.00015
O29 -0.00005 -0.00005 -0.00027
O30 -0.00021 -0.00028 0.00084
O31 0.00335 -0.00127 -0.00002
O32 0.00264 0.00243 0.00025
O33 0.00273 0.00470 -0.00760
O34 0.00004 -0.00070 -0.00033
O35 0.00011 -0.00061 -0.00036
O36 0.00024 -0.00062 0.00184
K1 -0.00108 -0.00058 -0.00084
K2 -0.00005 -0.00010 0.00005
K3 -0.00012 -0.00053 -0.00035
K4 -0.00069 0.00057 -0.00115
K5 0.00109 0.00029 -0.00021
K6 0.00033 0.00042 0.00059
K7 -0.00007 -0.00012 0.00205
K8 -0.00051 0.00032 -0.00010
Sb1 0.00004 -0.00030 0.00012
Sb2 0.05445 0.02562 0.02720
Sb3 0.00099 0.00107 -0.00074
Sb4 -0.01427 -0.00254 -0.00267
Sb5 0.00090 0.00074 -0.00074
Sb6 -0.00265 0.00057 -0.00357
Sb7 0.00077 -0.00246 -0.00215
Sb8 0.00350 -0.00340 -0.00056
Sb9 0.00023 0.00056 -0.00173
Sb10 -0.01463 -0.00022 0.00162
Sb11 -0.00077 0.00155 0.00022
Sb12 0.03387 0.00838 0.01200
Au1 0.02392 0.01041 0.00252
Au2 0.00053 -0.00059 0.00043
Tl1 -0.00066 0.00158 0.00275
Tl2 0.00065 0.00087 0.00033

O1 moved by -0.01500 0.00000 0.00000; energy -159992.159746
O1 0.12144 0.05716 0.06066
O2 0.00283 -0.01022 -0.00222
O3 -0.02350 -0.00557 -0.00553
O4 -0.00026 -0.00029 -0.00045
O5 -0.00080 -0.00035 -0.00047
O6 -0.00087 -0.00014 -0.00065
O7 0.00342 -0.00098 0.00064
O8 0.00231 0.00757 -0.02326
O9 -0.00372 -0.00178 -0.00392
O10 -0.00016 -0.00037 0.00014
O11 -0.00011 0.00020 0.00056
O12 0.00039 -0.00017 -0.00014
O13 -0.00183 -0.00101 -0.00018
O14 0.00230 0.00372 -0.00069
O15 0.00004 0.00115 0.00070
O16 -0.00031 0.00040 -0.00110
O17 -0.00072 0.00036 0.00018
O18 -0.00037 0.00075 -0.00078
O19 0.00161 -0.00115 0.00163
O20 -0.00067 -0.00032 -0.00011
O21 0.00077 0.00081 0.00067
O22 0.00893 0.00011 -0.00084
O23 0.00023 -0.00097 -0.00036
O24 0.00036 -0.00066 -0.00018
O25 -0.00218 -0.00233 0.00010
O26 -0.00777 0.00272 -0.00127
O27 -0.01417 -0.01334 0.00330
O28 0.00057 -0.00085 -0.00015
O29 -0.00027 0.00007 -0.00045
O30 -0.00001 0.00001 -0.00018
O31 -0.00344 0.00212 -0.00042
O32 -0.00192 -0.00322 0.00068
O33 -0.00270 -0.00348 0.00787
O34 -0.00009 -0.00050 -0.00017
O35 -0.00031 -0.00079 -0.00033
O36 -0.00026 -0.00023 0.00004
K1 0.00051 0.00122 0.00061
K2 0.00000 0.00011 0.00066
K3 -0.00015 0.00120 -0.00013
K4 0.00130 -0.00093 0.00077
K5 -0.00076 -0.00022 0.00065
K6 -0.00059 -0.00101 -0.00107
K7 0.00036 0.00074 -0.00127
K8 0.00025 0.00026 0.00092
Sb1 0.00015 0.00026 0.00107
Sb2 -0.05379 -0.01979 -0.02831
Sb3 0.00047 0.00081 -0.00010
Sb4 0.01325 0.00021 0.00787
Sb5 0.00065 0.00104 -0.00095
Sb6 0.00005 0.00009 -0.00099
Sb7 0.00125 0.00103 0.00132
Sb8 -0.00582 0.00582 0.00378
Sb9 0.00170 -0.00038 0.00187
Sb10 0.01636 -0.00100 -0.00651
Sb11 0.00043 0.00063 0.00150
Sb12 -0.03156 -0.00616 -0.00800
Au1 -0.02324 -0.00997 -0.00400
Au2 -0.00056 -0.00021 0.00134
Tl1 0.00011 -0.00243 -0.00401
Tl2 0.00088 0.00026 -0.00027

O1 moved by 0.00747 0.01301 0.00000; energy -159992.158892
O1 -0.11340 -0.20741 -0.00327
O2 0.00317 0.02751 0.00552
O3 0.02242 0.00200 0.00420
O4 -0.00020 -0.00069 0.00058
O5 -0.00070 -0.00011 -0.00032
O6 -0.00081 -0.00004 -0.00066
O7 -0.00232 0.00427 0.00710
O8 -0.00805 -0.01544 0.00103
O9 0.00642 0.00042 0.00566
O10 0.00009 -0.00035 0.00010
O11 -0.00038 -0.00042 0.00064
O12 0.00026 0.00026 -0.00058
O13 0.00299 0.00486 0.00012
O14 -0.00928 0.01758 -0.00498
O15 -0.00684 0.00395 -0.00002
O16 -0.00065 0.00046 -0.00039
O17 -0.00085 0.00070 -0.00038
O18 -0.00026 0.00101 -0.00017
O19 -0.00289 0.00489 -0.00539
O20 0.00118 0.00028 0.00018
O21 -0.00199 0.00283 -0.00034
O22 -0.00489 -0.01386 0.00384
O23 0.00016 -0.00057 0.00070
O24 -0.00026 -0.00053 -0.00036
O25 0.00332 0.00497 0.00014
O26 0.00525 -0.00336 -0.00218
O27 0.02119 0.01559 -0.00589
O28 0.00059 -0.00097 -0.00033
O29 -0.00013 -0.00004 -0.00028
O30 -0.00020 -0.00037 0.00082
O31 0.00335 -0.00128 0.00044
O32 0.00376 0.00579 0.00058
O33 0.00473 0.00145 -0.00702
O34 0.00025 -0.00067 -0.00038
O35 0.00005 -0.00095 -0.00027
O36 0.00000 -0.00057 0.00158
K1 -0.00151 -0.00131 -0.00093
K2 0.00011 -0.00049 -0.00045
K3 -0.00090 -0.00100 -0.00036
K4 0.00044 0.00011 -0.00030
K5 0.00069 0.00017 0.00090
K6 0.00071 0.00116 -0.00039
K7 -0.00128 0.00003 0.00282
K8 -0.00037 0.00036 0.00005
Sb1 0.00002 -0.00040 0.00068
Sb2 0.04241 0.05540 0.01552
Sb3 0.00095 0.00086 -0.00019
Sb4 -0.01352 -0.00367 -0.00178
Sb5 0.00057 0.00073 -0.00081
Sb6 0.00257 -0.01216 0.00247
Sb7 0.00070 -0.00077 -0.00117
Sb8 0.01261 -0.01682 -0.00420
Sb9 -0.00022 0.00040 -0.00089
Sb10 -0.02036 0.00154 0.00381
Sb11 -0.00045 0.00166 0.00052
Sb12 0.02792 0.08202 -0.02143
Au1 0.02067 0.03872 0.00628
Au2 0.00052 -0.00050 0.00067
Tl1 0.00149 0.00255 -0.00039
Tl2 0.00123 0.00020 -0.00039

O1 moved by -0.00747 -0.01301 0.00000; energy -159992.158882
O1 0.11064 0.21078 -0.00735
O2 -0.00255 -0.02828 -0.00545
O3 -0.02155 -0.00130 -0.00466
O4 -0.00031 -0.00003 -0.00054
O5 -0.00100 -0.00037 -0.00046
O6 -0.00085 -0.00041 -0.00018
O7 0.00170 -0.00551 -0.00665
O8 0.00750 0.01433 -0.00107
O9 -0.00573 -0.00046 -0.00519
O10 -0.00010 -0.00054 0.00002
O11 0.00028 0.00001 0.00082
O12 0.00037 -0.00040 0.00035
O13 -0.00237 -0.00353 -0.00011
O14 0.00942 -0.01954 0.00532
O15 0.00686 -0.00423 0.00055
O16 -0.00017 0.00029 -0.00082
O17 0.00000 -0.00019 0.00130
O18 -0.00064 0.00090 -0.00035
O19 0.00187 -0.00534 0.00641
O20 0.00004 -0.00137 0.00007
O21 0.00361 -0.00121 0.00085
O22 0.00393 0.01325 0.00029
O23 0.00031 -0.00062 -0.00030
O24 -0.00010 -0.00043 -0.00027
O25 -0.00289 -0.00524 0.00019
O26 -0.00650 0.00341 -0.00192
O27 -0.02374 -0.01545 0.00556
O28 0.00045 -0.00071 0.00004
O29 -0.00019 0.00006 -0.00043
O30 -0.00001 0.00008 -0.00015
O31 -0.00346 0.00217 -0.00092
O32 -0.00307 -0.00657 0.00040
O33 -0.00474 -0.00017 0.00733
O34 -0.00030 -0.00054 -0.00011
O35 -0.00025 -0.00045 -0.00041
O36 0.00001 -0.00030 0.00033
K1 0.00095 0.00194 0.00075
K2 -0.00016 0.00050 0.00113
K3 0.00063 0.00168 -0.00015
K4 0.00018 -0.00049 -0.00010
K5 -0.00037 -0.00011 -0.00048
K6 -0.00097 -0.00176 -0.00011
K7 0.00157 0.00061 -0.00203
K8 0.00011 0.00022 0.00074
Sb1 0.00018 0.00036 0.00050
Sb2 -0.03980 -0.04919 -0.01525
Sb3 0.00051 0.00104 -0.00067
Sb4 0.01257 0.00141 0.00709
Sb5 0.00100 0.00104 -0.00089
Sb6 -0.00513 0.01297 -0.00711
Sb7 0.00134 -0.00076 0.00029
Sb8 -0.01482 0.01916 0.00735
Sb9 0.00211 -0.00017 0.00097
Sb10 0.02228 -0.00296 -0.00876
Sb11 0.00010 0.00053 0.00117
Sb12 -0.02639 -0.08679 0.03047
Au1 -0.02001 -0.03852 -0.00813
Au2 -0.00056 -0.00030 0.00112
Tl1 -0.00203 -0.00346 -0.00082
Tl2 0.00030 0.00093 0.00048

O1 moved by 0.00332 0.00017 0.01463; energy -159992.157775
O1 -0.09078 0.02238 -0.37322
O2 -0.00125 -0.00203 -0.00634
O3 0.00553 0.00197 -0.00523
O4 -0.00066 -0.00172 0.00262
O5 -0.00087 -0.00025 0.00149
O6 -0.00081 -0.00099 0.00171
O7 -0.00039 0.01133 0.00107
O8 0.02904 -0.02141 0.06416
O9 0.00870 0.00296 0.00125
O10 -0.00027 -0.00038 0.00103
O11 0.00042 -0.00293 0.00204
O12 -0.00009 -0.00060 0.00092
O13 0.00124 0.00058 -0.00232
O14 -0.00129 -0.00001 -0.00621
O15 -0.00081 -0.00034 -0.00287
O16 -0.00078 0.00106 0.00201
O17 0.00185 0.00228 0.00788
O18 -0.00138 0.00137 0.00239
O19 0.00003 -0.00703 0.00001
O20 0.00103 -0.00094 -0.00072
O21 -0.00001 0.00083 -0.00154
O22 0.00397 -0.00116 0.01441
O23 0.00090 0.00198 0.00180
O24 -0.00207 0.00072 0.00070
O25 -0.00072 0.00194 -0.00351
O26 0.00207 -0.00007 -0.00794
O27 0.00522 0.00654 -0.00813
O28 -0.00010 -0.00056 0.00227
O29 -0.00002 0.00022 0.00138
O30 0.00066 -0.00078 0.00308
O31 0.00053 0.00107 -0.00262
O32 0.00023 0.00097 -0.00192
O33 -0.00931 -0.00536 -0.00083
O34 0.00006 -0.00088 0.00049
O35 -0.00037 -0.00040 0.00103
O36 0.00275 -0.00124 0.00307
K1 -0.00075 -0.00063 0.00105
K2 -0.00007 -0.00037 -0.00219
K3 -0.00029 0.00035 -0.00216
K4 -0.00221 0.00117 -0.00351
K5 0.00111 0.00114 -0.00463
K6 0.00199 -0.00121 -0.00323
K7 0.00126 0.00138 0.00198
K8 -0.00034 0.00017 -0.00195
Sb1 0.00003 -0.00115 -0.00297
Sb2 0.03421 0.01339 0.07153
Sb3 0.00207 0.00294 -0.00353
Sb4 -0.00859 -0.00036 0.00716
Sb5 0.00262 0.00070 -0.00387
Sb6 -0.00278 0.00316 0.00240
Sb7 0.00328 -0.01147 -0.00915
Sb8 0.00116 -0.00722 0.01093
Sb9 -0.00675 0.00749 -0.00889
Sb10 0.00392 0.00049 0.00931
Sb11 -0.00181 0.00200 -0.00358
Sb12 0.01417 -0.03023 0.07488
Au1 0.00432 0.00963 0.16675
Au2 0.00068 -0.00086 0.00336
Tl1 0.00024 -0.00059 0.00492
Tl2 0.00032 0.00097 0.00203

O1 moved by -0.00332 -0.00017 -0.01463; energy -159992.157742
O1 0.08788 -0.02204 0.38163
O2 0.00163 0.00046 0.00622
O3 -0.00505 -0.00126 0.00462
O4 0.00017 0.00105 -0.00261
O5 -0.00082 -0.00023 -0.00228
O6 -0.00085 0.00053 -0.00257
O7 -0.00023 -0.01238 -0.00069
O8 -0.02840 0.01936 -0.06149
O9 -0.00799 -0.00296 -0.00085
O10 0.00027 -0.00050 -0.00090
O11 -0.00055 0.00261 -0.00057
O12 0.00073 0.00048 -0.00114
O13 -0.00063 0.00078 0.00233
O14 0.00115 -0.00149 0.00643
O15 0.00086 0.00007 0.00340
O16 -0.00004 -0.00034 -0.00323
O17 -0.00275 -0.00182 -0.00708
O18 0.00053 0.00053 -0.00294
O19 -0.00108 0.00654 0.00091
O20 0.00020 -0.00015 0.00094
O21 0.00162 0.00078 0.00199
O22 -0.00502 0.00047 -0.01105
O23 -0.00046 -0.00323 -0.00139
O24 0.00177 -0.00172 -0.00132
O25 0.00127 -0.00227 0.00388
O26 -0.00333 0.00007 0.00393
O27 -0.00708 -0.00578 0.00766
O28 0.00113 -0.00112 -0.00257
O29 -0.00030 -0.00020 -0.00210
O30 -0.00090 0.00051 -0.00242
O31 -0.00063 -0.00020 0.00212
O32 0.00050 -0.00175 0.00281
O33 0.00925 0.00657 0.00098
O34 -0.00011 -0.00032 -0.00097
O35 0.00017 -0.00100 -0.00169
O36 -0.00284 0.00038 -0.00116
K1 0.00018 0.00128 -0.00133
K2 0.00002 0.00039 0.00291
K3 0.00003 0.00032 0.00170
K4 0.00278 -0.00152 0.00314
K5 -0.00075 -0.00105 0.00505
K6 -0.00223 0.00061 0.00278
K7 -0.00095 -0.00075 -0.00127
K8 0.00007 0.00040 0.00278
Sb1 0.00017 0.00115 0.00416
Sb2 -0.03161 -0.00690 -0.07219
Sb3 -0.00063 -0.00110 0.00268
Sb4 0.00768 -0.00187 -0.00173
Sb5 -0.00111 0.00107 0.00216
Sb6 0.00021 -0.00247 -0.00685
Sb7 -0.00130 0.01023 0.00837
Sb8 -0.00358 0.00962 -0.00756
Sb9 0.00884 -0.00746 0.00908
Sb10 -0.00229 -0.00174 -0.01406
Sb11 0.00149 0.00017 0.00529
Sb12 -0.01248 0.02905 -0.06924
Au1 -0.00432 -0.00981 -0.18465
Au2 -0.00068 0.00007 -0.00165
Tl1 -0.00079 -0.00030 -0.00629
Tl2 0.00121 0.00016 -0.00203

O2 moved by 0.01500 0.00000 0.00000; energy -159992.159495
O1 -0.00202 0.00468 -0.00133
O2 -0.15545 0.06282 0.08178
O3 0.01530 -0.01729 0.00122
O4 -0.00068 -0.00037 0.00022
O5 -0.00120 -0.00034 -0.00067
O6 -0.00071 -0.00002 -0.00075
O7 -0.00351 0.00986 -0.02860
O8 -0.00268 -0.00110 0.00112
O9 0.00596 -0.00639 0.01012
O10 -0.00011 -0.00061 -0.00027
O11 -0.00032 -0.00019 0.00099
O12 -0.00031 0.00035 -0.00111
O13 0.01103 0.00440 0.00104
O14 0.00215 -0.00291 0.00021
O15 0.02606 -0.00793 -0.00665
O16 -0.00014 0.00024 -0.00111
O17 -0.00053 0.00028 0.00039
O18 -0.00052 0.00071 -0.00023
O19 0.00104 0.00016 0.00048
O20 0.00478 0.00127 0.00024
O21 0.00475 -0.00188 -0.00525
O22 -0.00049 -0.00031 0.00216
O23 0.00051 -0.00037 -0.00007
O24 -0.00054 -0.00082 -0.00037
O25 -0.00250 -0.00919 -0.00122
O26 0.00148 -0.00178 -0.00229
O27 -0.00086 0.00237 0.00055
O28 0.00077 -0.00073 -0.00066
O29 0.00022 0.00000 -0.00070
O30 -0.00002 0.00010 -0.00046
O31 0.00282 -0.00288 0.00009
O32 -0.00463 -0.00152 0.00105
O33 0.00008 0.00077 0.00082
O34 0.00107 -0.00011 -0.00088
O35 0.00004 -0.00141 -0.00099
O36 0.00016 -0.00026 0.00055
K1 0.00123 -0.00082 0.00038
K2 0.00008 0.00065 0.00176
K3 0.00042 -0.00063 -0.00168
K4 0.00032 0.00101 -0.00023
K5 0.00016 -0.00025 0.00039
K6 -0.00145 -0.00123 0.00076
K7 0.00254 -0.00100 0.00134
K8 -0.00066 0.00040 -0.00026
Sb1 -0.00054 -0.00043 0.00168
Sb2 0.04168 -0.00239 -0.01261
Sb3 0.00180 0.00094 -0.00023
Sb4 -0.01928 -0.00079 -0.00092
Sb5 0.00090 0.00136 -0.00021
Sb6 -0.01829 0.00132 0.00405
Sb7 0.00097 -0.00068 -0.00021
Sb8 0.08582 -0.03490 -0.04515
Sb9 0.00135 -0.00021 0.00030
Sb10 0.00511 0.00375 -0.00088
Sb11 -0.00102 0.00112 0.00205
Sb12 -0.00084 -0.00002 0.00326
Au1 0.00034 0.00004 -0.00203
Au2 -0.00016 -0.00061 0.00105
Tl1 -0.00053 0.00317 0.00000
Tl2 -0.00090 0.00061 -0.00198

O2 moved by -0.01500 0.00000 0.00000; energy -159992.159469
O1 0.00327 -0.00496 0.00054
O2 0.15992 -0.06926 -0.08558
O3 -0.01472 0.01775 -0.00172
O4 0.00018 -0.00035 -0.00019
O5 -0.00049 -0.00014 -0.00012
O6 -0.00095 -0.00043 -0.00011
O7 0.00327 -0.01131 0.02915
O8 0.00216 0.00008 -0.00100
O9 -0.00522 0.00629 -0.00949
O10 0.00011 -0.00028 0.00038
O11 0.00021 -0.00019 0.00045
O12 0.00094 -0.00048 0.00088
O13 -0.01041 -0.00309 -0.00102
O14 -0.00233 0.00132 0.00015
O15 -0.02679 0.00781 0.00725
O16 -0.00068 0.00050 -0.00011
O17 -0.00033 0.00022 0.00050
O18 -0.00038 0.00120 -0.00031
O19 -0.00207 -0.00063 0.00054
O20 -0.00357 -0.00239 0.00005
O21 -0.00303 0.00347 0.00576
O22 -0.00053 -0.00035 0.00208
O23 -0.00005 -0.00083 0.00047
O24 0.00019 -0.00015 -0.00027
O25 0.00305 0.00907 0.00159
O26 -0.00274 0.00180 -0.00174
O27 -0.00102 -0.00162 -0.00096
O28 0.00026 -0.00095 0.00035
O29 -0.00054 0.00002 -0.00003
O30 -0.00020 -0.00037 0.00111
O31 -0.00293 0.00375 -0.00055
O32 0.00542 0.00069 -0.00008
O33 -0.00005 0.00048 -0.00064
O34 -0.00112 -0.00109 0.00037
O35 -0.00024 0.00001 0.00029
O36 -0.00018 -0.00059 0.00133
K1 -0.00181 0.00147 -0.00062
K2 -0.00014 -0.00062 -0.00104
K3 -0.00067 0.00131 0.00119
K4 0.00028 -0.00138 -0.00016
K5 0.00017 0.00031 0.00004
K6 0.00118 0.00063 -0.00123
K7 -0.00212 0.00154 -0.00078
K8 0.00039 0.00018 0.00108
Sb1 0.00074 0.00039 -0.00048
Sb2 -0.04330 0.00604 0.00824
Sb3 -0.00035 0.00094 -0.00060
Sb4 0.01839 -0.00136 0.00622
Sb5 0.00064 0.00042 -0.00147
Sb6 0.01579 -0.00063 -0.00880
Sb7 0.00105 -0.00074 -0.00061
Sb8 -0.09231 0.04181 0.05252
Sb9 0.00059 0.00037 -0.00014
Sb10 -0.00338 -0.00501 -0.00403
Sb11 0.00068 0.00107 -0.00031
Sb12 0.00296 0.00172 0.00099
Au1 0.00031 0.00031 -0.00079
Au2 0.00012 -0.00017 0.00070
Tl1 -0.00002 -0.00407 -0.00128
Tl2 0.00244 0.00051 0.00208

O2 moved by 0.00747 0.01301 0.00000; energy -159992.159552
O1 0.00738 0.02495 -0.00410
O2 -0.02208 -0.15701 0.08021
O3 -0.01002 0.00292 -0.00192
O4 -0.00053 -0.00087 -0.00004
O5 -0.00103 -0.00043 -0.00033
O6 -0.00070 -0.00012 -0.00062
O7 0.00703 -0.00999 -0.02713
O8 0.00015 0.00361 -0.00333
O9 -0.00279 -0.00405 0.00094
O10 -0.00065 -0.00013 -0.00045
O11 -0.00022 -0.00086 0.00067
O12 0.00034 -0.00046 -0.00109
O13 0.00240 -0.00044 0.00069
O14 -0.00029 0.00172 -0.00014
O15 0.00197 -0.00514 -0.00068
O16 -0.00024 0.00037 -0.00089
O17 -0.00034 0.00061 0.00079
O18 -0.00076 0.00114 -0.00011
O19 0.00056 0.00092 0.00038
O20 0.00084 -0.00063 0.00094
O21 -0.00092 -0.00098 0.00138
O22 -0.00030 -0.00029 0.00399
O23 0.00100 0.00005 -0.00040
O24 -0.00056 -0.00032 -0.00042
O25 -0.00689 0.01997 0.00186
O26 -0.00109 0.00269 -0.00278
O27 0.00669 0.00709 0.00028
O28 0.00073 -0.00053 -0.00040
O29 0.00008 -0.00018 -0.00066
O30 0.00003 -0.00015 -0.00021
O31 -0.00153 0.00461 -0.00014
O32 -0.00264 0.00828 0.01055
O33 0.00321 0.00311 0.00035
O34 0.00024 -0.00079 -0.00038
O35 0.00000 -0.00061 -0.00057
O36 0.00043 -0.00043 0.00075
K1 -0.00103 -0.00187 0.00418
K2 0.00036 0.00126 0.00053
K3 -0.00076 0.00121 -0.00191
K4 0.00124 -0.00070 -0.00038
K5 -0.00012 -0.00047 0.00042
K6 -0.00153 -0.00099 0.00059
K7 0.00021 0.00274 0.00067
K8 -0.00004 0.00026 0.00042
Sb1 -0.00066 0.00013 0.00134
Sb2 0.01100 0.09137 -0.05501
Sb3 0.00143 0.00174 0.00028
Sb4 0.00532 0.00152 0.00479
Sb5 0.00124 0.00033 -0.00060
Sb6 -0.00291 -0.00099 -0.00141
Sb7 0.00130 -0.00245 -0.00093
Sb8 0.01652 0.03828 -0.00961
Sb9 0.00033 0.00104 -0.00020
Sb10 -0.00741 -0.01695 -0.00527
Sb11 -0.00076 0.00107 0.00127
Sb12 -0.00606 -0.01255 0.00790
Au1 0.00008 0.00072 -0.00560
Au2 -0.00041 -0.00034 0.00127
Tl1 0.00259 -0.00265 0.00021
Tl2 0.00063 0.00065 0.00016

O2 moved by -0.00747 -0.01301 0.00000; energy -159992.159551
O1 -0.00649 -0.02616 0.00333
O2 0.02047 0.16087 -0.08435
O3 0.01071 -0.00224 0.00145
O4 0.00003 0.00016 0.00007
O5 -0.00066 -0.00005 -0.00046
O6 -0.00096 -0.00034 -0.00024
O7 -0.00757 0.00911 0.02764
O8 -0.00065 -0.00458 0.00349
O9 0.00350 0.00411 -0.00044
O10 0.00065 -0.00076 0.00055
O11 0.00011 0.00049 0.00078
O12 0.00030 0.00032 0.00086
O13 -0.00176 0.00179 -0.00068
O14 0.00021 -0.00348 0.00052
O15 -0.00177 0.00484 0.00118
O16 -0.00058 0.00037 -0.00034
O17 -0.00052 -0.00011 0.00009
O18 -0.00013 0.00078 -0.00044
O19 -0.00157 -0.00143 0.00064
O20 0.00040 -0.00045 -0.00070
O21 0.00260 0.00255 -0.00095
O22 -0.00072 -0.00037 0.00021
O23 -0.00054 -0.00127 0.00079
O24 0.00022 -0.00066 -0.00022
O25 0.00721 -0.02006 -0.00152
O26 -0.00018 -0.00266 -0.00124
O27 -0.00861 -0.00633 -0.00067
O28 0.00030 -0.00115 0.00009
O29 -0.00040 0.00020 -0.00006
O30 -0.00025 -0.00012 0.00085
O31 0.00140 -0.00372 -0.00032
O32 0.00329 -0.00902 -0.00944
O33 -0.00322 -0.00187 -0.00013
O34 -0.00029 -0.00041 -0.00011
O35 -0.00020 -0.00078 -0.00012
O36 -0.00046 -0.00042 0.00113
K1 0.00047 0.00257 -0.00443
K2 -0.00040 -0.00123 0.00020
K3 0.00050 -0.00053 0.00142
K4 -0.00065 0.00034 -0.00001
K5 0.00045 0.00054 0.00001
K6 0.00127 0.00038 -0.00106
K7 0.00007 -0.00212 0.00010
K8 -0.00022 0.00031 0.00041
Sb1 0.00085 -0.00015 -0.00013
Sb2 -0.01085 -0.09346 0.05545
Sb3 0.00003 0.00014 -0.00112
Sb4 -0.00623 -0.00384 0.00049
Sb5 0.00031 0.00145 -0.00108
Sb6 0.00021 0.00186 -0.00313
Sb7 0.00070 0.00105 0.00013
Sb8 -0.01848 -0.03615 0.01246
Sb9 0.00163 -0.00091 0.00038
Sb10 0.00928 0.01564 0.00037
Sb11 0.00044 0.00110 0.00046
Sb12 0.00811 0.01450 -0.00383
Au1 0.00057 -0.00040 0.00289
Au2 0.00037 -0.00045 0.00048
Tl1 -0.00316 0.00177 -0.00149
Tl2 0.00089 0.00048 -0.00012

O2 moved by 0.00332 0.00017 0.01463; energy -159992.159267
O1 0.00227 0.00614 -0.00747
O2 0.04841 0.05921 -0.20338
O3 -0.00259 0.00197 -0.00656
O4 -0.00016 -0.00015 0.00199
O5 -0.00032 0.00008 0.00137
O6 -0.00055 -0.00066 0.00152
O7 -0.03000 -0.01361 0.04051
O8 -0.00195 -0.00756 -0.00121
O9 0.01042 -0.00752 0.00177
O10 0.00087 -0.00096 0.00152
O11 0.00046 0.00011 0.00228
O12 0.00013 -0.00052 0.00305
O13 0.00187 0.00185 -0.00273
O14 0.00030 -0.00114 -0.00169
O15 0.01080 -0.00210 -0.00764
O16 -0.00107 0.00061 0.00096
O17 -0.00008 0.00012 0.00195
O18 -0.00053 0.00080 0.00096
O19 -0.00036 -0.00020 -0.00076
O20 0.00174 0.00082 -0.00218
O21 -0.00417 0.00265 -0.00199
O22 -0.00030 0.00018 0.00368
O23 -0.00046 -0.00070 0.00173
O24 -0.00047 -0.00055 0.00042
O25 0.00110 -0.00982 -0.00684
O26 -0.00025 -0.00056 -0.00403
O27 -0.00078 0.00015 -0.00317
O28 0.00016 -0.00108 0.00142
O29 -0.00037 0.00057 0.00145
O30 -0.00007 -0.00050 0.00244
O31 0.00090 -0.00016 -0.00268
O32 -0.00184 0.01035 0.00001
O33 0.00095 0.00034 -0.00208
O34 -0.00068 -0.00045 0.00149
O35 -0.00034 0.00001 0.00090
O36 0.00021 -0.00060 0.00198
K1 0.00084 0.00379 -0.00215
K2 0.00048 -0.00130 -0.00271
K3 -0.00179 -0.00088 -0.00259
K4 0.00053 0.00010 -0.00095
K5 0.00006 0.00049 -0.00082
K6 0.00164 0.00075 -0.00183
K7 0.00076 0.00026 0.00183
K8 -0.00044 0.00040 -0.00115
Sb1 0.00144 0.00013 -0.00310
Sb2 0.00449 -0.06138 0.09534
Sb3 -0.00081 0.00135 -0.00466
Sb4 -0.00771 0.00088 0.01279
Sb5 0.00053 0.00082 -0.00341
Sb6 -0.00256 0.00081 0.00499
Sb7 0.00172 -0.00117 -0.00341
Sb8 -0.03588 0.01981 0.08080
Sb9 -0.00005 0.00035 -0.00329
Sb10 0.00177 -0.00354 0.00889
Sb11 0.00057 0.00078 -0.00236
Sb12 0.00187 0.00120 0.00917
Au1 0.00023 -0.00092 -0.00132
Au2 -0.00041 -0.00053 0.00130
Tl1 -0.00057 -0.00018 0.00014
Tl2 0.00006 0.00087 -0.00042

O2 moved by -0.00332 -0.00017 -0.01463; energy -159992.159279
O1 -0.00110 -0.00645 0.00669
O2 -0.04627 -0.05643 0.20016
O3 0.00307 -0.00120 0.00608
O4 -0.00034 -0.00056 -0.00195
O5 -0.00138 -0.00056 -0.00216
O6 -0.00111 0.00021 -0.00239
O7 0.02837 0.01192 -0.03910
O8 0.00144 0.00648 0.00135
O9 -0.00954 0.00736 -0.00119
O10 -0.00088 0.00008 -0.00141
O11 -0.00059 -0.00049 -0.00083
O12 0.00051 0.00039 -0.00330
O13 -0.00124 -0.00050 0.00274
O14 -0.00042 -0.00055 0.00204
O15 -0.01062 0.00176 0.00815
O16 0.00025 0.00014 -0.00218
O17 -0.00079 0.00037 -0.00107
O18 -0.00037 0.00111 -0.00150
O19 -0.00066 -0.00030 0.00176
O20 -0.00050 -0.00190 0.00241
O21 0.00582 -0.00103 0.00243
O22 -0.00071 -0.00085 0.00054
O23 0.00092 -0.00051 -0.00133
O24 0.00013 -0.00043 -0.00105
O25 -0.00057 0.00946 0.00723
O26 -0.00102 0.00058 0.00000
O27 -0.00113 0.00058 0.00276
O28 0.00087 -0.00060 -0.00173
O29 0.00004 -0.00055 -0.00216
O30 -0.00015 0.00023 -0.00178
O31 -0.00101 0.00102 0.00219
O32 0.00251 -0.01106 0.00093
O33 -0.00095 0.00089 0.00225
O34 0.00064 -0.00075 -0.00198
O35 0.00014 -0.00142 -0.00158
O36 -0.00024 -0.00026 -0.00008
K1 -0.00140 -0.00313 0.00188
K2 -0.00052 0.00131 0.00341
K3 0.00152 0.00154 0.00211
K4 0.00007 -0.00046 0.00058
K5 0.00027 -0.00041 0.00126
K6 -0.00189 -0.00135 0.00135
K7 -0.00030 0.00030 -0.00124
K8 0.00017 0.00018 0.00197
Sb1 -0.00126 -0.00017 0.00431
Sb2 -0.00572 0.05965 -0.09716
Sb3 0.00228 0.00052 0.00384
Sb4 0.00679 -0.00311 -0.00737
Sb5 0.00103 0.00096 0.00172
Sb6 -0.00011 -0.00002 -0.00948
Sb7 0.00028 -0.00025 0.00260
Sb8 0.03206 -0.01646 -0.07747
Sb9 0.00199 -0.00019 0.00345
Sb10 0.00005 0.00233 -0.01370
Sb11 -0.00091 0.00140 0.00407
Sb12 0.00022 0.00060 -0.00488
Au1 0.00044 0.00131 -0.00149
Au2 0.00037 -0.00026 0.00043
Tl1 0.00000 -0.00070 -0.00147
Tl2 0.00147 0.00025 0.00045

O3 moved by 0.01500 0.00000 0.00000; energy -159992.158775
O1 0.02434 0.01116 -0.00061
O2 0.01517 -0.02118 -0.00609
O3 -0.25245 -0.00691 -0.01234
O4 -0.00027 -0.00051 0.00004
O5 -0.00069 -0.00035 -0.00036
O6 -0.00088 0.00000 -0.00040
O7 0.00370 -0.00466 -0.00591
O8 0.00881 0.00720 -0.00898
O9 -0.02290 0.00017 0.00036
O10 -0.00001 -0.00036 0.00056
O11 0.00081 -0.00054 0.00048
O12 0.00010 -0.00003 0.00005
O13 0.01520 0.02019 0.00678
O14 -0.00044 0.00726 0.00152
O15 0.00680 -0.00009 0.00025
O16 -0.00054 0.00048 -0.00065
O17 -0.00022 0.00030 0.00073
O18 -0.00081 0.00103 -0.00010
O19 -0.00044 0.00434 0.00186
O20 0.00442 0.00340 0.00656
O21 0.00207 0.00081 0.00022
O22 -0.00011 -0.00040 0.00444
O23 0.00018 -0.00019 0.00032
O24 -0.00071 -0.00002 -0.00117
O25 -0.00006 -0.00828 -0.00154
O26 0.02281 -0.00998 -0.00180
O27 0.00363 0.00027 -0.00028
O28 0.00066 -0.00103 -0.00022
O29 -0.00018 0.00010 -0.00030
O30 0.00008 0.00006 -0.00051
O31 0.00923 -0.00740 0.00903
O32 0.00042 -0.00492 -0.00101
O33 0.00773 0.00057 -0.00003
O34 -0.00068 -0.00037 -0.00033
O35 -0.00037 -0.00093 -0.00021
O36 0.00063 -0.00006 -0.00115
K1 0.00005 0.00127 -0.00053
K2 -0.00011 0.00027 0.00067
K3 0.00022 0.00029 -0.00021
K4 0.00249 -0.00013 -0.00019
K5 -0.00030 -0.00040 0.00111
K6 -0.00199 -0.00029 -0.00019
K7 0.00274 -0.00050 0.00103
K8 0.00029 -0.00018 -0.00068
Sb1 0.00070 -0.00057 0.00049
Sb2 0.08516 -0.01917 -0.03418
Sb3 0.00032 0.00078 -0.00053
Sb4 0.10343 0.02848 0.04422
Sb5 0.00024 0.00122 -0.00096
Sb6 -0.01262 -0.01083 -0.00893
Sb7 0.00223 -0.00225 -0.00123
Sb8 -0.01289 0.01241 0.00849
Sb9 -0.00146 0.00105 0.00021
Sb10 -0.00904 0.01980 -0.00497
Sb11 0.00076 0.00096 0.00178
Sb12 -0.00879 -0.01977 0.00509
Au1 0.00100 0.00046 -0.00722
Au2 -0.00065 -0.00134 0.00697
Tl1 0.00342 -0.00065 -0.00095
Tl2 -0.00018 0.00002 0.00157

O3 moved by -0.01500 0.00000 0.00000; energy -159992.158771
O1 -0.02398 -0.01180 -0.00022
O2 -0.01484 0.01996 0.00605
O3 0.25219 0.00074 0.00040
O4 -0.00022 -0.00019 -0.00002
O5 -0.00100 -0.00013 -0.00042
O6 -0.00079 -0.00046 -0.00045
O7 -0.00420 0.00333 0.00619
O8 -0.00938 -0.00842 0.00938
O9 0.02357 -0.00047 -0.00041
O10 0.00000 -0.00052 -0.00041
O11 -0.00091 0.00018 0.00097
O12 0.00055 -0.00011 -0.00027
O13 -0.01450 -0.01846 -0.00681
O14 0.00035 -0.00897 -0.00117
O15 -0.00675 -0.00018 0.00029
O16 -0.00028 0.00026 -0.00057
O17 -0.00064 0.00019 0.00014
O18 -0.00008 0.00088 -0.00044
O19 -0.00059 -0.00485 -0.00082
O20 -0.00328 -0.00454 -0.00633
O21 -0.00044 0.00080 0.00027
O22 -0.00090 -0.00027 -0.00026
O23 0.00028 -0.00103 0.00007
O24 0.00041 -0.00095 0.00058
O25 0.00054 0.00792 0.00189
O26 -0.02329 0.00980 -0.00229
O27 -0.00554 0.00041 -0.00012
O28 0.00037 -0.00065 -0.00007
O29 -0.00016 -0.00008 -0.00041
O30 -0.00030 -0.00033 0.00115
O31 -0.00929 0.00813 -0.00925
O32 0.00029 0.00410 0.00196
O33 -0.00772 0.00066 0.00026
O34 0.00063 -0.00083 -0.00015
O35 0.00016 -0.00048 -0.00047
O36 -0.00067 -0.00078 0.00299
K1 -0.00060 -0.00061 0.00032
K2 0.00005 -0.00025 0.00003
K3 -0.00049 0.00043 -0.00026
K4 -0.00189 -0.00024 -0.00019
K5 0.00063 0.00048 -0.00069
K6 0.00174 -0.00032 -0.00030
K7 -0.00243 0.00099 -0.00009
K8 -0.00053 0.00074 0.00151
Sb1 -0.00049 0.00056 0.00070
Sb2 -0.09367 0.02566 0.03590
Sb3 0.00113 0.00107 -0.00031
Sb4 -0.09661 -0.02693 -0.03301
Sb5 0.00131 0.00058 -0.00078
Sb6 0.01001 0.01162 0.00429
Sb7 -0.00025 0.00088 0.00042
Sb8 0.01055 -0.00997 -0.00528
Sb9 0.00340 -0.00094 -0.00002
Sb10 0.01082 -0.02093 0.00002
Sb11 -0.00104 0.00120 -0.00005
Sb12 0.01087 0.02176 -0.00098
Au1 -0.00039 -0.00012 0.00455
Au2 0.00063 0.00054 -0.00511
Tl1 -0.00401 -0.00014 -0.00029
Tl2 0.00170 0.00108 -0.00150

O3 moved by 0.00747 0.01301 0.00000; energy -159992.159418
O1 0.01770 0.00418 -0.00024
O2 -0.00746 0.00018 0.00167
O3 -0.13187 -0.11728 -0.08153
O4 -0.00056 -0.00032 0.00107
O5 -0.00074 0.00033 0.00076
O6 -0.00091 0.00038 -0.00005
O7 -0.00126 -0.00254 -0.00020
O8 0.00962 0.00196 -0.01003
O9 -0.01078 0.00275 0.03055
O10 -0.00133 0.00101 0.00281
O11 0.00007 -0.00033 0.00098
O12 -0.00053 0.00072 -0.00092
O13 0.02297 0.02125 0.00775
O14 0.00137 0.00809 -0.00032
O15 0.00307 0.00145 -0.00009
O16 -0.00013 0.00081 -0.00019
O17 -0.00024 0.00007 0.00100
O18 -0.00065 0.00028 0.00079
O19 -0.00024 0.00466 0.00093
O20 0.00538 0.00145 0.00606
O21 0.00143 0.00238 0.00050
O22 -0.00010 -0.00064 0.00378
O23 0.00073 -0.00001 0.00027
O24 0.00168 0.00022 0.00236
O25 -0.00142 0.00057 -0.00172
O26 0.00594 -0.00645 -0.00183
O27 0.00133 0.00138 -0.00022
O28 0.00045 -0.00113 0.00034
O29 0.00016 -0.00002 0.00033
O30 -0.00014 -0.00032 0.00047
O31 -0.00083 -0.00507 -0.00125
O32 0.00019 0.00003 -0.00043
O33 0.00387 0.00129 0.00001
O34 0.00080 -0.00049 -0.00019
O35 -0.00060 -0.00239 0.00037
O36 0.00026 -0.00040 0.00056
K1 0.00075 -0.00034 0.00037
K2 0.00019 -0.00025 -0.00018
K3 0.00004 -0.00144 -0.00164
K4 0.00137 -0.00010 0.00086
K5 -0.00012 -0.00036 0.00052
K6 -0.00108 0.00035 -0.00058
K7 0.00078 0.00649 -0.00628
K8 -0.00072 0.00081 -0.00148
Sb1 -0.00034 -0.00099 0.00063
Sb2 0.02540 0.03374 0.00634
Sb3 0.00160 -0.00140 -0.00171
Sb4 0.07504 0.05791 0.05142
Sb5 0.00101 0.00185 -0.00407
Sb6 -0.01246 -0.01393 -0.00997
Sb7 -0.00016 -0.00092 -0.00195
Sb8 -0.00117 -0.00211 0.00037
Sb9 0.00025 0.00125 -0.00118
Sb10 -0.00110 0.00529 -0.00349
Sb11 0.00034 0.00214 0.00062
Sb12 -0.00695 -0.01360 0.00388
Au1 0.00091 0.00047 -0.00471
Au2 -0.00045 -0.00053 0.00339
Tl1 0.00031 0.00853 0.00305
Tl2 -0.00060 -0.00092 0.00173

O3 moved by -0.00747 -0.01301 0.00000; energy -159992.159424
O1 -0.01683 -0.00454 -0.00056
O2 0.00797 -0.00194 -0.00174
O3 0.12612 0.11707 0.07752
O4 0.00007 -0.00039 -0.00105
O5 -0.00096 -0.00081 -0.00156
O6 -0.00075 -0.00084 -0.00081
O7 0.00075 0.00123 0.00044
O8 -0.01025 -0.00304 0.01039
O9 0.01116 -0.00301 -0.02986
O10 0.00134 -0.00190 -0.00271
O11 -0.00018 -0.00005 0.00047
O12 0.00116 -0.00085 0.00069
O13 -0.02179 -0.01924 -0.00768
O14 -0.00151 -0.00977 0.00067
O15 -0.00291 -0.00173 0.00064
O16 -0.00069 -0.00007 -0.00103
O17 -0.00062 0.00043 -0.00012
O18 -0.00025 0.00163 -0.00134
O19 -0.00080 -0.00512 0.00012
O20 -0.00423 -0.00261 -0.00579
O21 0.00022 -0.00078 0.00000
O22 -0.00091 -0.00002 0.00044
O23 -0.00027 -0.00120 0.00012
O24 -0.00202 -0.00119 -0.00299
O25 0.00196 -0.00095 0.00209
O26 -0.00705 0.00637 -0.00221
O27 -0.00324 -0.00066 -0.00019
O28 0.00058 -0.00056 -0.00065
O29 -0.00049 0.00004 -0.00106
O30 -0.00009 0.00005 0.00018
O31 0.00064 0.00590 0.00081
O32 0.00053 -0.00085 0.00135
O33 -0.00387 -0.00004 0.00019
O34 -0.00085 -0.00071 -0.00030
O35 0.00040 0.00099 -0.00106
O36 -0.00029 -0.00045 0.00132
K1 -0.00131 0.00100 -0.00061
K2 -0.00024 0.00027 0.00089
K3 -0.00030 0.00213 0.00117
K4 -0.00079 -0.00027 -0.00124
K5 0.00046 0.00043 -0.00009
K6 0.00083 -0.00095 0.00010
K7 -0.00053 -0.00583 0.00680
K8 0.00046 -0.00024 0.00232
Sb1 0.00054 0.00096 0.00057
Sb2 -0.02662 -0.03086 -0.01057
Sb3 -0.00015 0.00328 0.00088
Sb4 -0.06993 -0.05865 -0.04189
Sb5 0.00055 -0.00007 0.00240
Sb6 0.00975 0.01468 0.00522
Sb7 0.00217 -0.00049 0.00113
Sb8 -0.00137 0.00461 0.00294
Sb9 0.00169 -0.00110 0.00135
Sb10 0.00293 -0.00653 -0.00143
Sb11 -0.00066 0.00003 0.00111
Sb12 0.00911 0.01538 0.00029
Au1 -0.00028 -0.00012 0.00193
Au2 0.00041 -0.00027 -0.00162
Tl1 -0.00086 -0.00981 -0.00469
Tl2 0.00213 0.00205 -0.00164

O3 moved by 0.00332 0.00017 0.01463; energy -159992.158838
O1 0.01123 0.00431 -0.00652
O2 0.00487 -0.00801 -0.00792
O3 -0.06444 -0.09034 -0.23476
O4 -0.00068 0.00014 0.00292
O5 -0.00064 0.00047 0.00194
O6 -0.00067 -0.00038 0.00210
O7 -0.00514 0.00290 -0.00189
O8 -0.00969 -0.00451 -0.00200
O9 -0.00351 0.03537 0.05284
O10 -0.00086 0.00067 0.00344
O11 -0.00032 0.00014 0.00215
O12 0.00162 -0.00102 0.00272
O13 0.00220 0.00212 -0.00569
O14 0.00167 0.00051 -0.00359
O15 0.00119 0.00053 -0.00225
O16 -0.00044 0.00025 0.00114
O17 -0.00025 0.00016 0.00242
O18 -0.00032 -0.00006 0.00234
O19 0.00032 0.00014 -0.00173
O20 0.00700 0.00452 0.00076
O21 0.00104 0.00096 -0.00104
O22 -0.00010 -0.00043 0.00386
O23 0.00032 -0.00076 0.00117
O24 0.00168 -0.00037 0.00316
O25 -0.00153 -0.00240 -0.00434
O26 -0.00099 0.00001 -0.00848
O27 -0.00008 0.00064 -0.00228
O28 0.00012 -0.00080 0.00189
O29 0.00054 0.00045 0.00205
O30 -0.00055 -0.00026 0.00183
O31 0.01373 -0.00692 0.00184
O32 -0.00043 -0.00184 -0.00238
O33 0.00162 -0.00007 -0.00204
O34 -0.00031 -0.00078 0.00284
O35 -0.00056 -0.00032 0.00151
O36 -0.00024 -0.00042 0.00173
K1 0.00027 0.00078 0.00051
K2 0.00046 -0.00017 -0.00108
K3 -0.00006 -0.00231 -0.00252
K4 0.00077 0.00216 -0.00274
K5 0.00033 0.00013 -0.00143
K6 -0.00058 -0.00052 -0.00148
K7 0.00119 -0.01085 0.01551
K8 -0.00174 0.00054 -0.00385
Sb1 -0.00009 0.00092 -0.00340
Sb2 -0.01877 0.02696 0.07432
Sb3 -0.00004 -0.00096 -0.00486
Sb4 0.06737 0.03863 0.09784
Sb5 0.00046 0.00113 -0.00638
Sb6 -0.00538 -0.00503 0.00227
Sb7 -0.00001 -0.00007 -0.00410
Sb8 -0.00166 0.00031 0.00876
Sb9 0.00137 0.00061 -0.00364
Sb10 -0.00495 0.00657 0.00828
Sb11 0.00100 0.00065 -0.00300
Sb12 0.00239 -0.00067 0.01384
Au1 0.00102 0.00042 -0.00199
Au2 -0.00040 -0.00036 0.00265
Tl1 -0.00095 0.00670 0.00638
Tl2 0.00064 -0.00020 0.00044

O3 moved by -0.00332 -0.00017 -0.01463; energy -159992.158869
O1 -0.01006 -0.00470 0.00584
O2 -0.00425 0.00624 0.00787
O3 0.06003 0.08599 0.23020
O4 0.00017 -0.00085 -0.00288
O5 -0.00106 -0.00094 -0.00274
O6 -0.00098 -0.00007 -0.00297
O7 0.00456 -0.00420 0.00212
O8 0.00919 0.00346 0.00210
O9 0.00395 -0.03406 -0.05062
O10 0.00087 -0.00156 -0.00335
O11 0.00020 -0.00052 -0.00069
O12 -0.00101 0.00090 -0.00297
O13 -0.00173 -0.00083 0.00561
O14 -0.00180 -0.00218 0.00397
O15 -0.00112 -0.00082 0.00280
O16 -0.00038 0.00050 -0.00237
O17 -0.00061 0.00034 -0.00154
O18 -0.00058 0.00197 -0.00289
O19 -0.00133 -0.00062 0.00273
O20 -0.00579 -0.00562 -0.00056
O21 0.00059 0.00065 0.00151
O22 -0.00092 -0.00023 0.00038
O23 0.00014 -0.00045 -0.00078
O24 -0.00203 -0.00060 -0.00379
O25 0.00206 0.00204 0.00472
O26 -0.00027 0.00001 0.00444
O27 -0.00182 0.00010 0.00186
O28 0.00092 -0.00089 -0.00220
O29 -0.00086 -0.00043 -0.00278
O30 0.00033 -0.00002 -0.00118
O31 -0.01363 0.00768 -0.00218
O32 0.00114 0.00101 0.00328
O33 -0.00157 0.00131 0.00222
O34 0.00028 -0.00042 -0.00336
O35 0.00036 -0.00110 -0.00219
O36 0.00022 -0.00044 0.00016
K1 -0.00084 -0.00013 -0.00076
K2 -0.00050 0.00019 0.00180
K3 -0.00020 0.00297 0.00205
K4 -0.00016 -0.00252 0.00236
K5 -0.00001 -0.00006 0.00188
K6 0.00032 -0.00008 0.00102
K7 -0.00089 0.01229 -0.01576
K8 0.00146 0.00004 0.00466
Sb1 0.00028 -0.00097 0.00461
Sb2 0.01563 -0.02318 -0.07788
Sb3 0.00151 0.00283 0.00403
Sb4 -0.06175 -0.03793 -0.08938
Sb5 0.00110 0.00064 0.00471
Sb6 0.00285 0.00583 -0.00678
Sb7 0.00202 -0.00136 0.00328
Sb8 -0.00082 0.00220 -0.00539
Sb9 0.00057 -0.00044 0.00380
Sb10 0.00671 -0.00784 -0.01306
Sb11 -0.00134 0.00154 0.00473
Sb12 -0.00039 0.00242 -0.00962
Au1 -0.00038 -0.00006 -0.00084
Au2 0.00036 -0.00043 -0.00092
Tl1 0.00042 -0.00794 -0.00784
Tl2 0.00090 0.00135 -0.00040

O4 moved by 0.01500 0.00000 0.00000; energy -159992.159397
O1 0.00060 -0.00015 -0.00082
O2 -0.00023 -0.00088 0.00018
O3 0.00021 0.00005 -0.00066
O4 -0.16827 -0.06698 0.09758
O5 -0.00471 -0.00685 -0.00204
O6 0.01524 0.01879 0.00205
O7 -0.00049 -0.00071 0.00100
O8 -0.00038 -0.00030 0.00002
O9 -0.00089 -0.00028 -0.00104
O10 -0.00269 0.00097 0.00103
O11 -0.00285 -0.01161 -0.02975
O12 0.00751 0.00703 0.01058
O13 0.00049 0.00096 -0.00102
O14 0.00020 -0.00089 -0.00058
O15 0.00009 -0.00016 -0.00018
O16 0.00266 0.00258 -0.00075
O17 -0.00469 0.01058 -0.00211
O18 -0.00047 -0.00129 0.00113
O19 -0.00015 0.00028 -0.00046
O20 0.00127 -0.00006 -0.00156
O21 0.00131 0.00068 0.00020
O22 -0.00423 -0.00042 0.00323
O23 0.00324 0.00278 0.00063
O24 0.00017 -0.00094 0.00052
O25 0.00009 -0.00020 -0.00006
O26 -0.00030 0.00015 -0.00352
O27 -0.00090 0.00053 -0.00034
O28 0.00359 0.00135 -0.00023
O29 0.00906 -0.00341 0.00063
O30 0.02755 0.00865 -0.00798
O31 0.00039 -0.00036 -0.00192
O32 -0.00027 -0.00060 0.00028
O33 0.00012 0.00083 -0.00012
O34 0.00441 -0.00262 0.00004
O35 0.00146 -0.00113 -0.00036
O36 0.00377 0.00175 -0.00511
K1 -0.00007 -0.00038 -0.00089
K2 -0.00252 0.00292 -0.00210
K3 0.00270 0.00036 0.00095
K4 0.00077 0.00023 -0.00028
K5 -0.00015 -0.00240 0.00020
K6 -0.00197 -0.00053 -0.00105
K7 -0.00048 0.00089 -0.00070
K8 0.01507 -0.00764 -0.01041
Sb1 -0.02012 -0.00027 -0.00317
Sb2 0.00080 0.00178 -0.00183
Sb3 0.04370 0.00613 -0.00723
Sb4 -0.00075 -0.00090 0.00518
Sb5 -0.00142 0.00169 0.00068
Sb6 -0.00217 -0.00027 -0.00058
Sb7 0.00501 -0.00476 0.00172
Sb8 -0.00081 0.00193 0.00157
Sb9 0.08814 0.04189 -0.05272
Sb10 0.00046 -0.00063 -0.00141
Sb11 -0.01673 0.00058 0.00732
Sb12 0.00065 0.00011 0.00308
Au1 0.00003 -0.00003 -0.00132
Au2 -0.00016 -0.00039 0.00277
Tl1 -0.00011 -0.00024 -0.00035
Tl2 -0.00173 0.00183 0.00215

O4 moved by -0.01500 0.00000 0.00000; energy -159992.159391
O1 0.00059 -0.00027 0.00005
O2 0.00063 -0.00073 -0.00019
O3 0.00026 0.00074 0.00020
O4 0.17054 0.07124 -0.10111
O5 0.00310 0.00621 0.00119
O6 -0.01675 -0.01887 -0.00294
O7 -0.00009 -0.00056 -0.00071
O8 -0.00014 -0.00080 0.00013
O9 0.00159 0.00028 0.00149
O10 0.00269 -0.00193 -0.00097
O11 0.00310 0.01140 0.03142
O12 -0.00682 -0.00706 -0.01062
O13 0.00012 0.00039 0.00102
O14 -0.00033 -0.00080 0.00093
O15 -0.00004 -0.00012 0.00071
O16 -0.00347 -0.00183 -0.00047
O17 0.00389 -0.01028 0.00299
O18 -0.00039 0.00317 -0.00166
O19 -0.00088 -0.00078 0.00147
O20 -0.00005 -0.00102 0.00179
O21 0.00031 0.00093 0.00028
O22 0.00325 -0.00023 0.00103
O23 -0.00278 -0.00399 -0.00021
O24 -0.00049 -0.00005 -0.00116
O25 0.00044 -0.00013 0.00043
O26 -0.00097 -0.00013 -0.00050
O27 -0.00099 0.00020 -0.00007
O28 -0.00261 -0.00314 -0.00006
O29 -0.00942 0.00347 -0.00134
O30 -0.02864 -0.00915 0.00873
O31 -0.00051 0.00123 0.00142
O32 0.00099 -0.00020 0.00064
O33 -0.00010 0.00040 0.00029
O34 -0.00446 0.00145 -0.00048
O35 -0.00167 -0.00029 -0.00032
O36 -0.00370 -0.00257 0.00702
K1 -0.00049 0.00104 0.00066
K2 0.00246 -0.00294 0.00282
K3 -0.00296 0.00031 -0.00144
K4 -0.00018 -0.00058 -0.00010
K5 0.00049 0.00249 0.00024
K6 0.00172 -0.00006 0.00060
K7 0.00078 -0.00026 0.00143
K8 -0.01479 0.00773 0.01060
Sb1 0.02033 0.00015 0.00432
Sb2 -0.00236 0.00132 -0.00204
Sb3 -0.04235 -0.00453 0.00613
Sb4 -0.00015 -0.00136 0.00018
Sb5 0.00297 0.00025 -0.00232
Sb6 -0.00040 0.00103 -0.00399
Sb7 -0.00304 0.00333 -0.00258
Sb8 -0.00156 0.00050 0.00169
Sb9 -0.08936 -0.04600 0.05701
Sb10 0.00131 -0.00064 -0.00344
Sb11 0.01648 0.00166 -0.00576
Sb12 0.00144 0.00173 0.00115
Au1 0.00062 0.00038 -0.00146
Au2 0.00012 -0.00041 -0.00103
Tl1 -0.00045 -0.00064 -0.00094
Tl2 0.00323 -0.00070 -0.00207

O4 moved by 0.00747 0.01301 0.00000; energy -159992.158563
O1 0.00054 -0.00047 -0.00180
O2 -0.00002 -0.00135 0.00029
O3 0.00009 0.00034 0.00004
O4 -0.14164 -0.24123 0.01082
O5 -0.01228 0.02497 0.00612
O6 0.02737 0.02139 0.00426
O7 -0.00028 -0.00148 0.00071
O8 -0.00001 0.00011 0.00039
O9 -0.00040 -0.00113 0.00059
O10 -0.00219 0.00523 0.00667
O11 -0.01199 -0.02137 0.00035
O12 0.00997 0.00236 0.00971
O13 0.00036 0.00042 -0.00019
O14 0.00003 -0.00040 -0.00031
O15 0.00009 -0.00030 0.00024
O16 0.00305 0.00648 -0.00043
O17 0.00198 0.03449 -0.00705
O18 -0.00841 0.00550 0.00017
O19 0.00047 0.00060 -0.00091
O20 0.00078 -0.00115 -0.00020
O21 0.00095 0.00087 0.00019
O22 -0.00246 0.00396 -0.00708
O23 0.00441 0.00667 0.00011
O24 -0.00332 0.00142 0.00087
O25 -0.00001 0.00014 -0.00017
O26 -0.00048 0.00015 -0.00304
O27 -0.00072 0.00081 -0.00040
O28 0.00404 0.00533 -0.00009
O29 0.00743 -0.00476 -0.00070
O30 0.02572 0.00290 -0.00655
O31 -0.00022 0.00062 -0.00047
O32 -0.00073 -0.00008 -0.00074
O33 0.00021 0.00126 -0.00029
O34 0.00420 -0.00272 -0.00081
O35 0.00035 0.00014 -0.00012
O36 0.00528 0.00062 -0.00599
K1 -0.00066 -0.00073 -0.00136
K2 0.00137 0.00261 0.00041
K3 0.00164 0.00369 0.00094
K4 0.00109 -0.00171 -0.00155
K5 -0.00217 -0.00412 0.00017
K6 -0.00111 -0.00041 -0.00103
K7 -0.00026 0.00123 -0.00075
K8 0.00078 0.00242 0.00061
Sb1 -0.02617 0.00181 -0.00560
Sb2 0.00032 0.00276 -0.00235
Sb3 0.03524 0.09438 0.03785
Sb4 -0.00048 -0.00043 0.00313
Sb5 0.00630 -0.01459 -0.00746
Sb6 -0.00209 0.00081 -0.00125
Sb7 0.01507 -0.01956 0.00718
Sb8 -0.00061 0.00239 0.00190
Sb9 0.07294 0.08262 -0.04601
Sb10 0.00099 -0.00218 -0.00157
Sb11 -0.01524 -0.00118 0.00632
Sb12 0.00032 -0.00151 0.00321
Au1 -0.00017 0.00160 0.00162
Au2 -0.00009 -0.00044 0.00254
Tl1 0.00015 -0.00079 -0.00096
Tl2 0.00067 0.00100 -0.00011

O4 moved by -0.00747 -0.01301 0.00000; energy -159992.158573
O1 0.00065 0.00006 0.00105
O2 0.00042 -0.00026 -0.00029
O3 0.00039 0.00046 -0.00049
O4 0.14706 0.23788 -0.02345
O5 0.01029 -0.02513 -0.00695
O6 -0.02830 -0.02115 -0.00511
O7 -0.00030 0.00021 -0.00041
O8 -0.00051 -0.00119 -0.00024
O9 0.00111 0.00112 -0.00011
O10 0.00219 -0.00620 -0.00657
O11 0.01216 0.02089 0.00055
O12 -0.00925 -0.00254 -0.00975
O13 0.00026 0.00093 0.00018
O14 -0.00016 -0.00130 0.00065
O15 -0.00005 0.00002 0.00029
O16 -0.00380 -0.00578 -0.00079
O17 -0.00303 -0.03498 0.00801
O18 0.00754 -0.00355 -0.00071
O19 -0.00149 -0.00110 0.00190
O20 0.00043 0.00005 0.00045
O21 0.00068 0.00074 0.00028
O22 0.00151 -0.00465 0.01151
O23 -0.00394 -0.00790 0.00035
O24 0.00299 -0.00241 -0.00147
O25 0.00054 -0.00047 0.00055
O26 -0.00080 -0.00013 -0.00098
O27 -0.00118 -0.00008 -0.00001
O28 -0.00301 -0.00702 -0.00021
O29 -0.00779 0.00475 -0.00002
O30 -0.02640 -0.00310 0.00720
O31 0.00009 0.00028 0.00000
O32 0.00144 -0.00072 0.00166
O33 -0.00021 -0.00001 0.00045
O34 -0.00423 0.00153 0.00036
O35 -0.00055 -0.00154 -0.00055
O36 -0.00524 -0.00144 0.00787
K1 0.00010 0.00138 0.00111
K2 -0.00146 -0.00257 0.00029
K3 -0.00187 -0.00290 -0.00155
K4 -0.00051 0.00135 0.00119
K5 0.00252 0.00418 0.00030
K6 0.00087 -0.00020 0.00056
K7 0.00055 -0.00060 0.00148
K8 -0.00124 -0.00173 0.00038
Sb1 0.02626 -0.00173 0.00667
Sb2 -0.00191 0.00033 -0.00154
Sb3 -0.03267 -0.08465 -0.03268
Sb4 -0.00042 -0.00184 0.00220
Sb5 -0.00476 0.01636 0.00570
Sb6 -0.00049 -0.00002 -0.00331
Sb7 -0.01323 0.01820 -0.00814
Sb8 -0.00176 0.00005 0.00136
Sb9 -0.07793 -0.08791 0.05319
Sb10 0.00081 0.00090 -0.00328
Sb11 0.01493 0.00337 -0.00468
Sb12 0.00177 0.00336 0.00102
Au1 0.00083 -0.00126 -0.00444
Au2 0.00005 -0.00035 -0.00080
Tl1 -0.00071 -0.00009 -0.00034
Tl2 0.00080 0.00015 0.00020

O4 moved by 0.00332 0.00017 0.01463; energy -159992.159160
O1 0.00105 0.00017 0.00201
O2 0.00031 -0.00100 0.00197
O3 0.00026 0.00149 0.00255
O4 0.05921 -0.05664 -0.21912
O5 0.00073 -0.00793 -0.00838
O6 -0.00468 -0.00225 -0.00766
O7 0.00061 -0.00088 0.00282
O8 0.00052 0.00020 0.00188
O9 -0.00045 0.00129 0.00551
O10 -0.00188 0.00596 -0.00075
O11 -0.03400 0.01451 0.04584
O12 0.01103 0.00787 0.00171
O13 -0.00032 -0.00022 0.00278
O14 -0.00059 -0.00060 0.00260
O15 0.00068 -0.00017 0.00227
O16 0.00015 0.00093 -0.00258
O17 0.00017 0.01085 -0.00715
O18 -0.00026 0.00185 -0.00325
O19 -0.00201 -0.00108 0.00269
O20 0.00001 -0.00118 0.00235
O21 0.00117 0.00098 0.00164
O22 -0.00194 -0.00747 0.00259
O23 0.00130 0.00082 -0.00237
O24 0.00082 0.00007 -0.00240
O25 0.00075 -0.00043 0.00200
O26 -0.00103 -0.00028 0.00000
O27 -0.00115 0.00030 0.00118
O28 0.00107 -0.00016 -0.00196
O29 0.00090 -0.00184 -0.00371
O30 0.01205 0.00270 -0.00901
O31 -0.00080 0.00106 0.00169
O32 0.00140 -0.00138 0.00269
O33 -0.00014 0.00053 0.00121
O34 0.00135 -0.00233 -0.00296
O35 -0.00001 -0.00094 -0.00160
O36 -0.00466 -0.00215 -0.00036
K1 -0.00035 -0.00033 -0.00141
K2 -0.00442 0.00279 -0.00002
K3 0.00088 0.00116 0.00001
K4 0.00018 -0.00147 -0.00064
K5 0.00010 -0.00024 0.00075
K6 -0.00025 -0.00056 -0.00062
K7 -0.00029 0.00098 -0.00122
K8 -0.00637 0.00441 0.00771
Sb1 -0.00674 -0.00218 0.01091
Sb2 -0.00308 -0.00041 -0.00765
Sb3 0.01170 0.06075 0.09097
Sb4 0.00201 -0.00168 -0.00263
Sb5 0.00162 -0.00036 0.00568
Sb6 -0.00077 0.00084 -0.00654
Sb7 0.00215 0.00019 0.00933
Sb8 -0.00261 0.00172 -0.00223
Sb9 -0.04054 -0.02823 0.09140
Sb10 0.00140 0.00027 -0.00596
Sb11 -0.00220 0.00116 0.00867
Sb12 0.00131 0.00153 -0.00164
Au1 0.00017 -0.00058 -0.00388
Au2 0.00009 -0.00008 -0.00045
Tl1 -0.00069 -0.00090 -0.00234
Tl2 0.00512 -0.00140 -0.00484

O4 moved by -0.00332 -0.00017 -0.01463; energy -159992.159177
O1 0.00014 -0.00058 -0.00278
O2 0.00010 -0.00060 -0.00198
O3 0.00021 -0.00071 -0.00303
O4 -0.05776 0.05208 0.21549
O5 -0.00242 0.00730 0.00756
O6 0.00298 0.00177 0.00679
O7 -0.00121 -0.00040 -0.00254
O8 -0.00105 -0.00130 -0.00172
O9 0.00117 -0.00131 -0.00508
O10 0.00188 -0.00687 0.00083
O11 0.03271 -0.01438 -0.04312
O12 -0.01020 -0.00785 -0.00182
O13 0.00093 0.00155 -0.00277
O14 0.00047 -0.00108 -0.00224
O15 -0.00063 -0.00010 -0.00173
O16 -0.00099 -0.00017 0.00135
O17 -0.00102 -0.01025 0.00805
O18 -0.00063 0.00006 0.00271
O19 0.00100 0.00060 -0.00168
O20 0.00123 0.00009 -0.00210
O21 0.00045 0.00064 -0.00114
O22 0.00088 0.00671 0.00166
O23 -0.00084 -0.00202 0.00275
O24 -0.00116 -0.00104 0.00174
O25 -0.00022 0.00011 -0.00164
O26 -0.00024 0.00030 -0.00404
O27 -0.00075 0.00043 -0.00160
O28 -0.00003 -0.00153 0.00165
O29 -0.00121 0.00186 0.00299
O30 -0.01215 -0.00291 0.00964
O31 0.00068 -0.00019 -0.00217
O32 -0.00070 0.00059 -0.00177
O33 0.00015 0.00072 -0.00103
O34 -0.00139 0.00112 0.00245
O35 -0.00019 -0.00047 0.00089
O36 0.00467 0.00129 0.00220
K1 -0.00021 0.00098 0.00119
K2 0.00439 -0.00279 0.00069
K3 -0.00109 -0.00028 -0.00076
K4 0.00042 0.00112 0.00024
K5 0.00023 0.00031 -0.00035
K6 -0.00001 -0.00004 0.00012
K7 0.00058 -0.00035 0.00197
K8 0.00633 -0.00394 -0.00695
Sb1 0.00695 0.00211 -0.00961
Sb2 0.00154 0.00354 0.00381
Sb3 -0.00966 -0.05415 -0.08976
Sb4 -0.00295 -0.00055 0.00799
Sb5 -0.00008 0.00220 -0.00727
Sb6 -0.00182 -0.00006 0.00194
Sb7 -0.00008 -0.00167 -0.01005
Sb8 0.00025 0.00070 0.00548
Sb9 0.04048 0.02694 -0.09073
Sb10 0.00038 -0.00156 0.00112
Sb11 0.00179 0.00101 -0.00685
Sb12 0.00079 0.00030 0.00586
Au1 0.00048 0.00093 0.00110
Au2 -0.00013 -0.00071 0.00221
Tl1 0.00013 0.00000 0.00106
Tl2 -0.00352 0.00250 0.00486

O5 moved by 0.01500 0.00000 0.00000; energy -159992.159421
O1 0.00054 0.00000 -0.00040
O2 -0.00015 -0.00081 0.00062
O3 0.00040 0.00043 -0.00006
O4 -0.00418 -0.01121 0.00265
O5 -0.16551 0.06366 -0.08659
O6 0.03211 -0.00972 0.00732
O7 -0.00096 0.00029 0.00140
O8 -0.00001 -0.00023 -0.00005
O9 0.00024 -0.00071 -0.00019
O10 -0.00517 0.01067 0.02884
O11 -0.00539 -0.00010 -0.00015
O12 0.00398 -0.00251 0.00520
O13 0.00052 0.00062 -0.00009
O14 0.00008 -0.00106 0.00025
O15 0.00004 -0.00001 0.00063
O16 0.00941 0.00395 -0.00122
O17 0.00279 -0.00220 0.00062
O18 0.01462 -0.01488 -0.00449
O19 0.00024 -0.00010 -0.00045
O20 0.00094 -0.00073 0.00001
O21 0.00201 0.00078 0.00177
O22 0.00151 -0.00287 0.00148
O23 0.00449 0.00163 0.00052
O24 0.00685 -0.00650 -0.01189
O25 0.00014 -0.00020 0.00081
O26 -0.00074 -0.00004 -0.00180
O27 -0.00110 0.00044 0.00003
O28 -0.00329 0.00461 0.00119
O29 0.00319 -0.00246 -0.00018
O30 -0.00014 0.00158 -0.00080
O31 -0.00011 -0.00012 0.00041
O32 -0.00063 -0.00047 0.00192
O33 -0.00058 0.00084 -0.00014
O34 0.00169 -0.00052 0.00000
O35 -0.00245 -0.00200 -0.00132
O36 0.00014 -0.00031 0.00057
K1 -0.00127 0.00009 -0.00161
K2 0.01363 0.00703 0.00941
K3 0.00358 -0.00051 -0.00047
K4 -0.00151 0.00051 -0.00157
K5 -0.00226 -0.00316 0.00259
K6 -0.00047 -0.00114 -0.00019
K7 -0.00011 0.00067 -0.00012
K8 -0.00050 0.00286 0.00043
Sb1 -0.01836 0.00088 -0.00759
Sb2 0.00035 0.00104 -0.00221
Sb3 0.08285 -0.03566 0.04924
Sb4 -0.00095 -0.00045 0.00239
Sb5 0.04342 -0.00585 0.00626
Sb6 -0.00321 0.00061 -0.00237
Sb7 -0.01813 -0.00094 0.00331
Sb8 -0.00088 0.00107 -0.00043
Sb9 0.00565 0.00403 -0.00245
Sb10 0.00187 -0.00002 -0.00347
Sb11 -0.00246 0.00070 -0.00064
Sb12 0.00101 0.00009 0.00266
Au1 0.00038 0.00009 -0.00103
Au2 -0.00004 -0.00036 0.00062
Tl1 0.00072 -0.00051 -0.00069
Tl2 0.00122 -0.00085 0.00161

O5 moved by -0.01500 0.00000 0.00000; energy -159992.159461
O1 0.00065 -0.00041 -0.00036
O2 0.00056 -0.00079 -0.00063
O3 0.00008 0.00036 -0.00041
O4 0.00363 0.01033 -0.00261
O5 0.16094 -0.05946 0.08272
O6 -0.03279 0.00903 -0.00813
O7 0.00038 -0.00157 -0.00111
O8 -0.00051 -0.00086 0.00020
O9 0.00047 0.00069 0.00065
O10 0.00482 -0.01141 -0.02855
O11 0.00524 -0.00022 0.00162
O12 -0.00346 0.00241 -0.00541
O13 0.00009 0.00072 0.00010
O14 -0.00021 -0.00062 0.00011
O15 0.00001 -0.00026 -0.00009
O16 -0.01020 -0.00317 0.00001
O17 -0.00367 0.00270 0.00026
O18 -0.01565 0.01714 0.00395
O19 -0.00126 -0.00039 0.00145
O20 0.00029 -0.00037 0.00023
O21 -0.00039 0.00083 -0.00130
O22 -0.00253 0.00222 0.00276
O23 -0.00403 -0.00282 -0.00008
O24 -0.00723 0.00561 0.01147
O25 0.00039 -0.00013 -0.00044
O26 -0.00053 0.00006 -0.00224
O27 -0.00080 0.00029 -0.00045
O28 0.00426 -0.00646 -0.00154
O29 -0.00346 0.00238 -0.00052
O30 -0.00011 -0.00189 0.00146
O31 0.00000 0.00099 -0.00089
O32 0.00135 -0.00032 -0.00100
O33 0.00058 0.00040 0.00032
O34 -0.00174 -0.00070 -0.00048
O35 0.00226 0.00052 0.00058
O36 -0.00017 -0.00055 0.00132
K1 0.00073 0.00056 0.00139
K2 -0.01421 -0.00748 -0.00928
K3 -0.00380 0.00113 -0.00011
K4 0.00212 -0.00088 0.00120
K5 0.00261 0.00320 -0.00214
K6 0.00022 0.00055 -0.00030
K7 0.00041 -0.00004 0.00086
K8 0.00023 -0.00227 0.00039
Sb1 0.01849 -0.00083 0.00861
Sb2 -0.00192 0.00207 -0.00166
Sb3 -0.07832 0.03369 -0.04623
Sb4 0.00004 -0.00179 0.00296
Sb5 -0.04179 0.00730 -0.00828
Sb6 0.00064 0.00016 -0.00221
Sb7 0.02014 -0.00057 -0.00418
Sb8 -0.00151 0.00134 0.00370
Sb9 -0.00368 -0.00393 0.00255
Sb10 -0.00010 -0.00127 -0.00138
Sb11 0.00212 0.00164 0.00240
Sb12 0.00109 0.00174 0.00157
Au1 0.00027 0.00026 -0.00175
Au2 0.00000 -0.00043 0.00114
Tl1 -0.00130 -0.00038 -0.00060
Tl2 0.00029 0.00199 -0.00155

O5 moved by 0.00747 0.01301 0.00000; energy -159992.159432
O1 0.00067 -0.00003 -0.00043
O2 -0.00006 -0.00095 0.00061
O3 0.00022 0.00104 0.00050
O4 -0.00773 0.02242 -0.00449
O5 -0.02741 -0.17357 -0.09214
O6 0.00306 -0.00716 0.00099
O7 -0.00041 0.00025 0.00162
O8 0.00000 -0.00005 -0.00012
O9 -0.00001 0.00060 0.00111
O10 0.00740 -0.00996 0.03050
O11 -0.00111 0.00783 -0.00964
O12 -0.00170 -0.00175 -0.00113
O13 0.00040 0.00083 0.00002
O14 -0.00025 -0.00141 0.00061
O15 0.00009 -0.00006 0.00072
O16 0.00134 -0.00083 -0.00192
O17 -0.00106 0.00432 0.00063
O18 -0.01144 0.00279 0.00216
O19 -0.00060 -0.00097 0.00072
O20 0.00053 -0.00025 0.00014
O21 0.00175 0.00048 0.00175
O22 -0.00166 0.00287 0.00155
O23 0.00066 -0.00049 -0.00049
O24 -0.00277 -0.00522 -0.00114
O25 0.00040 -0.00052 0.00108
O26 -0.00074 0.00010 -0.00193
O27 -0.00085 0.00023 -0.00009
O28 0.00735 0.02903 0.00761
O29 -0.00041 0.00366 -0.00030
O30 0.00809 0.00647 -0.00041
O31 -0.00033 0.00058 -0.00038
O32 -0.00001 -0.00177 0.00169
O33 0.00006 0.00048 -0.00081
O34 0.00106 0.00068 -0.00005
O35 -0.00085 0.00394 0.00533
O36 0.00308 0.00143 0.00117
K1 -0.00118 0.00041 -0.00124
K2 0.01273 0.00938 0.00978
K3 0.00126 0.00290 -0.00114
K4 0.00027 0.00048 0.00010
K5 -0.00374 -0.00053 0.00269
K6 -0.00088 -0.00218 0.00087
K7 0.00028 0.00008 -0.00003
K8 0.00186 -0.00124 0.00052
Sb1 -0.00194 -0.00164 -0.00065
Sb2 -0.00026 0.00036 -0.00309
Sb3 0.01684 0.04198 0.00721
Sb4 -0.00003 -0.00195 0.00196
Sb5 0.00912 0.09184 0.04777
Sb6 -0.00229 0.00035 -0.00283
Sb7 0.00671 0.00123 -0.00265
Sb8 -0.00089 0.00189 -0.00054
Sb9 -0.00893 -0.01656 0.00433
Sb10 0.00151 0.00047 -0.00260
Sb11 -0.00742 -0.01448 -0.00684
Sb12 0.00028 0.00113 0.00239
Au1 0.00021 0.00032 -0.00103
Au2 0.00001 -0.00038 0.00071
Tl1 0.00047 -0.00048 -0.00260
Tl2 -0.00074 0.00158 0.00192

O5 moved by -0.00747 -0.01301 0.00000; energy -159992.159465
O1 0.00052 -0.00039 -0.00034
O2 0.00047 -0.00066 -0.00062
O3 0.00025 -0.00025 -0.00096
O4 0.00749 -0.02345 0.00452
O5 0.02848 0.16827 0.08816
O6 -0.00493 0.00672 -0.00190
O7 -0.00017 -0.00153 -0.00133
O8 -0.00052 -0.00104 0.00027
O9 0.00072 -0.00060 -0.00065
O10 -0.00744 0.00870 -0.03017
O11 0.00105 -0.00828 0.01127
O12 0.00227 0.00167 0.00084
O13 0.00021 0.00051 -0.00001
O14 0.00012 -0.00027 -0.00025
O15 -0.00004 -0.00022 -0.00018
O16 -0.00221 0.00157 0.00070
O17 0.00020 -0.00384 0.00025
O18 0.01036 -0.00082 -0.00270
O19 -0.00043 0.00047 0.00030
O20 0.00069 -0.00084 0.00010
O21 -0.00014 0.00114 -0.00128
O22 0.00065 -0.00354 0.00269
O23 -0.00022 -0.00074 0.00089
O24 0.00246 0.00416 0.00052
O25 0.00013 0.00019 -0.00071
O26 -0.00054 -0.00008 -0.00210
O27 -0.00105 0.00050 -0.00033
O28 -0.00606 -0.02987 -0.00783
O29 0.00002 -0.00354 -0.00041
O30 -0.00826 -0.00674 0.00107
O31 0.00021 0.00030 -0.00010
O32 0.00073 0.00097 -0.00077
O33 -0.00004 0.00075 0.00098
O34 -0.00113 -0.00187 -0.00044
O35 0.00061 -0.00544 -0.00599
O36 -0.00309 -0.00228 0.00076
K1 0.00063 0.00024 0.00103
K2 -0.01347 -0.00965 -0.00969
K3 -0.00154 -0.00223 0.00065
K4 0.00033 -0.00085 -0.00048
K5 0.00405 0.00064 -0.00224
K6 0.00063 0.00157 -0.00133
K7 0.00002 0.00054 0.00077
K8 -0.00211 0.00181 0.00030
Sb1 0.00228 0.00152 0.00189
Sb2 -0.00132 0.00275 -0.00078
Sb3 -0.01565 -0.03987 -0.00839
Sb4 -0.00087 -0.00031 0.00338
Sb5 -0.00948 -0.08521 -0.04562
Sb6 -0.00028 0.00042 -0.00176
Sb7 -0.00470 -0.00259 0.00177
Sb8 -0.00149 0.00053 0.00381
Sb9 0.01079 0.01676 -0.00422
Sb10 0.00027 -0.00175 -0.00224
Sb11 0.00712 0.01655 0.00840
Sb12 0.00181 0.00071 0.00183
Au1 0.00044 0.00003 -0.00176
Au2 -0.00005 -0.00041 0.00103
Tl1 -0.00103 -0.00040 0.00132
Tl2 0.00226 -0.00047 -0.00187

O5 moved by 0.00332 0.00017 0.01463; energy -159992.158568
O1 0.00066 -0.00012 0.00148
O2 -0.00014 -0.00058 0.00196
O3 0.00031 0.00170 0.00213
O4 -0.00277 0.00591 -0.00719
O5 -0.12131 -0.04273 -0.25935
O6 -0.00050 -0.00149 -0.00679
O7 -0.00054 0.00071 0.00264
O8 -0.00026 -0.00055 0.00123
O9 0.00014 0.00167 0.00248
O10 0.02687 0.01866 0.05638
O11 -0.00146 -0.01088 0.00026
O12 0.00748 -0.00316 -0.00024
O13 0.00024 0.00063 0.00156
O14 -0.00097 -0.00164 0.00258
O15 0.00046 0.00009 0.00219
O16 0.00250 0.00007 -0.00418
O17 0.00061 0.00000 -0.00115
O18 0.00862 -0.00738 -0.00864
O19 -0.00186 -0.00087 0.00272
O20 0.00071 -0.00039 0.00117
O21 0.00229 0.00096 0.00282
O22 -0.00025 -0.00100 0.00035
O23 0.00100 -0.00091 -0.00216
O24 -0.00862 0.00436 -0.00177
O25 0.00121 -0.00104 0.00364
O26 -0.00087 -0.00034 0.00006
O27 -0.00101 0.00051 0.00194
O28 -0.00235 -0.00449 -0.00736
O29 0.00076 -0.00021 -0.00232
O30 -0.00073 0.00116 -0.00305
O31 0.00008 -0.00062 0.00147
O32 0.00164 -0.00089 0.00629
O33 -0.00082 0.00002 0.00238
O34 0.00070 -0.00047 -0.00146
O35 0.00018 0.00529 -0.00088
O36 -0.00073 -0.00029 -0.00070
K1 -0.00252 0.00034 -0.00352
K2 0.01132 0.00692 0.01099
K3 0.00095 -0.00012 0.00048
K4 -0.00128 0.00088 -0.00082
K5 0.00313 0.00144 0.00121
K6 -0.00054 -0.00068 -0.00024
K7 0.00000 0.00052 -0.00063
K8 0.00012 0.00061 0.00114
Sb1 -0.00610 -0.00005 0.00539
Sb2 -0.00032 -0.00016 -0.00552
Sb3 0.07250 -0.03614 0.10932
Sb4 0.00001 -0.00127 -0.00092
Sb5 0.01039 0.06197 0.09711
Sb6 -0.00193 -0.00006 -0.00611
Sb7 0.00002 -0.00301 0.01087
Sb8 -0.00300 0.00024 -0.00439
Sb9 0.00141 0.00427 0.00987
Sb10 0.00064 0.00237 -0.00849
Sb11 -0.00201 -0.00097 0.00642
Sb12 0.00238 0.00145 -0.00157
Au1 0.00019 0.00026 -0.00251
Au2 0.00002 -0.00039 -0.00058
Tl1 0.00075 -0.00125 -0.00531
Tl2 0.00262 0.00115 -0.00264

O5 moved by -0.00332 -0.00017 -0.01463; energy -159992.158623
O1 0.00053 -0.00029 -0.00225
O2 0.00055 -0.00103 -0.00197
O3 0.00017 -0.00091 -0.00260
O4 0.00226 -0.00657 0.00721
O5 0.11483 0.04304 0.25187
O6 -0.00132 0.00111 0.00584
O7 -0.00004 -0.00200 -0.00235
O8 -0.00026 -0.00054 -0.00107
O9 0.00057 -0.00170 -0.00202
O10 -0.02575 -0.01867 -0.05409
O11 0.00133 0.01041 0.00120
O12 -0.00684 0.00303 -0.00004
O13 0.00037 0.00070 -0.00155
O14 0.00084 -0.00005 -0.00222
O15 -0.00042 -0.00037 -0.00166
O16 -0.00333 0.00068 0.00297
O17 -0.00145 0.00050 0.00201
O18 -0.00944 0.00926 0.00812
O19 0.00085 0.00039 -0.00171
O20 0.00052 -0.00071 -0.00092
O21 -0.00069 0.00065 -0.00235
O22 -0.00076 0.00032 0.00385
O23 -0.00053 -0.00030 0.00254
O24 0.00828 -0.00533 0.00107
O25 -0.00070 0.00072 -0.00328
O26 -0.00040 0.00036 -0.00409
O27 -0.00088 0.00023 -0.00236
O28 0.00333 0.00255 0.00698
O29 -0.00109 0.00023 0.00160
O30 0.00049 -0.00145 0.00370
O31 -0.00021 0.00151 -0.00194
O32 -0.00094 0.00009 -0.00541
O33 0.00084 0.00123 -0.00220
O34 -0.00075 -0.00073 0.00094
O35 -0.00039 -0.00669 0.00013
O36 0.00070 -0.00055 0.00255
K1 0.00193 0.00031 0.00328
K2 -0.01209 -0.00738 -0.01072
K3 -0.00107 0.00066 -0.00122
K4 0.00189 -0.00126 0.00041
K5 -0.00279 -0.00136 -0.00083
K6 0.00029 0.00009 -0.00027
K7 0.00029 0.00011 0.00139
K8 -0.00039 -0.00003 -0.00036
Sb1 0.00634 0.00000 -0.00409
Sb2 -0.00124 0.00329 0.00165
Sb3 -0.06577 0.03345 -0.10639
Sb4 -0.00093 -0.00098 0.00626
Sb5 -0.00965 -0.05641 -0.09721
Sb6 -0.00064 0.00085 0.00153
Sb7 0.00186 0.00159 -0.01162
Sb8 0.00065 0.00220 0.00767
Sb9 0.00049 -0.00416 -0.00962
Sb10 0.00114 -0.00370 0.00367
Sb11 0.00171 0.00323 -0.00457
Sb12 -0.00031 0.00037 0.00579
Au1 0.00046 0.00009 -0.00025
Au2 -0.00007 -0.00041 0.00234
Tl1 -0.00128 0.00034 0.00400
Tl2 -0.00108 -0.00003 0.00273

O6 moved by 0.01500 0.00000 0.00000; energy -159992.158571
O1 0.00064 -0.00020 -0.00036
O2 0.00032 -0.00072 0.00025
O3 0.00019 0.00033 -0.00006
O4 0.01569 0.02235 -0.00782
O5 0.03113 -0.01413 -0.00716
O6 -0.27870 0.00844 -0.02194
O7 0.00032 -0.00051 0.00029
O8 -0.00031 -0.00019 -0.00010
O9 0.00000 0.00115 0.00120
O10 0.00501 -0.00677 -0.00893
O11 0.00440 0.00413 -0.00615
O12 -0.02331 -0.00062 0.00167
O13 0.00006 0.00067 -0.00019
O14 0.00013 -0.00060 -0.00007
O15 0.00024 -0.00027 0.00017
O16 0.02907 0.01407 0.00587
O17 -0.00052 0.00971 -0.00002
O18 0.00662 0.00128 -0.00023
O19 -0.00190 -0.00014 -0.00007
O20 -0.00003 -0.00091 -0.00065
O21 0.00158 0.00067 -0.00077
O22 -0.00044 0.00308 0.00138
O23 0.00604 0.00602 0.00910
O24 0.00851 -0.00050 -0.00049
O25 0.00049 -0.00024 0.00059
O26 -0.00069 -0.00010 -0.00202
O27 -0.00118 0.00036 0.00003
O28 0.00041 -0.00997 0.00049
O29 0.01514 -0.02163 0.00638
O30 0.00668 -0.00012 0.00041
O31 0.00008 0.00030 -0.00038
O32 0.00167 -0.00086 0.00177
O33 -0.00037 0.00015 0.00034
O34 0.00422 -0.00525 0.00701
O35 0.00009 -0.00479 0.00046
O36 0.00116 -0.00042 0.00105
K1 0.00157 0.00028 -0.00043
K2 -0.00491 0.00002 0.00049
K3 0.00503 0.00099 0.00072
K4 -0.00066 -0.00173 0.00159
K5 0.00238 0.00062 -0.00014
K6 -0.00078 0.00055 0.00087
K7 0.00017 0.00077 -0.00034
K8 0.00300 0.00029 0.00055
Sb1 0.11769 -0.02237 0.05072
Sb2 -0.00169 0.00093 -0.00243
Sb3 0.08767 0.01221 -0.03306
Sb4 0.00100 -0.00100 0.00251
Sb5 -0.01020 0.02397 0.00610
Sb6 -0.00067 0.00021 -0.00113
Sb7 -0.01047 -0.02328 -0.00722
Sb8 -0.00294 0.00090 0.00142
Sb9 -0.00893 -0.01212 0.00697
Sb10 0.00099 0.00040 -0.00328
Sb11 -0.00996 0.01360 -0.00622
Sb12 0.00139 0.00072 0.00207
Au1 0.00037 0.00022 -0.00147
Au2 -0.00001 -0.00040 0.00079
Tl1 -0.00076 -0.00026 0.00001
Tl2 -0.00167 0.00070 -0.00004

O6 moved by -0.01500 0.00000 0.00000; energy -159992.158605
O1 0.00056 -0.00021 -0.00039
O2 0.00009 -0.00088 -0.00026
O3 0.00028 0.00047 -0.00040
O4 -0.01629 -0.02346 0.00784
O5 -0.03377 0.01394 0.00643
O6 0.27524 -0.00277 0.00859
O7 -0.00090 -0.00077 0.00000
O8 -0.00022 -0.00091 0.00027
O9 0.00071 -0.00117 -0.00074
O10 -0.00495 0.00594 0.00919
O11 -0.00443 -0.00445 0.00759
O12 0.02385 0.00074 -0.00246
O13 0.00054 0.00067 0.00021
O14 -0.00026 -0.00108 0.00045
O15 -0.00019 0.00000 0.00038
O16 -0.02903 -0.01303 -0.00704
O17 -0.00038 -0.00921 0.00089
O18 -0.00751 0.00071 -0.00031
O19 0.00086 -0.00035 0.00111
O20 0.00125 -0.00018 0.00090
O21 0.00004 0.00094 0.00124
O22 -0.00057 -0.00372 0.00287
O23 -0.00561 -0.00714 -0.00851
O24 -0.00884 -0.00046 -0.00007
O25 0.00004 -0.00010 -0.00023
O26 -0.00059 0.00012 -0.00200
O27 -0.00072 0.00037 -0.00044
O28 0.00066 0.00828 -0.00080
O29 -0.01532 0.02121 -0.00711
O30 -0.00690 -0.00015 0.00025
O31 -0.00019 0.00058 -0.00010
O32 -0.00095 0.00006 -0.00086
O33 0.00040 0.00109 -0.00015
O34 -0.00435 0.00409 -0.00751
O35 -0.00030 0.00340 -0.00112
O36 -0.00118 -0.00044 0.00085
K1 -0.00212 0.00040 0.00022
K2 0.00486 0.00001 0.00025
K3 -0.00543 -0.00037 -0.00141
K4 0.00127 0.00135 -0.00194
K5 -0.00206 -0.00079 0.00073
K6 0.00052 -0.00114 -0.00134
K7 0.00015 -0.00017 0.00112
K8 -0.00326 0.00024 0.00026
Sb1 -0.10873 0.01904 -0.04265
Sb2 0.00012 0.00218 -0.00145
Sb3 -0.09295 -0.01289 0.03825
Sb4 -0.00191 -0.00126 0.00283
Sb5 0.01168 -0.02230 -0.00793
Sb6 -0.00188 0.00056 -0.00347
Sb7 0.01252 0.02170 0.00626
Sb8 0.00055 0.00154 0.00185
Sb9 0.01088 0.01224 -0.00686
Sb10 0.00077 -0.00168 -0.00157
Sb11 0.00960 -0.01142 0.00787
Sb12 0.00070 0.00112 0.00213
Au1 0.00028 0.00012 -0.00133
Au2 -0.00003 -0.00039 0.00095
Tl1 0.00020 -0.00063 -0.00133
Tl2 0.00320 0.00044 0.00008

O6 moved by 0.00747 0.01301 0.00000; energy -159992.159481
O1 0.00054 0.00002 -0.00104
O2 0.00044 -0.00075 -0.00031
O3 0.00042 0.00086 -0.00034
O4 0.02371 0.02258 -0.00947
O5 0.00713 -0.00944 -0.00306
O6 -0.13149 -0.10535 0.07718
O7 0.00009 -0.00039 0.00008
O8 0.00033 0.00058 -0.00168
O9 0.00059 0.00077 0.00120
O10 -0.00263 -0.00497 0.00106
O11 0.00454 0.00127 -0.00509
O12 -0.01204 -0.00072 -0.02802
O13 0.00013 0.00041 -0.00025
O14 0.00025 -0.00092 -0.00046
O15 0.00008 -0.00033 -0.00008
O16 0.02210 0.00542 0.00354
O17 0.00109 0.01058 0.00126
O18 0.00314 0.00270 -0.00048
O19 -0.00095 -0.00123 -0.00108
O20 0.00010 -0.00095 0.00034
O21 0.00133 0.00040 -0.00054
O22 -0.00041 0.00329 0.00183
O23 0.00823 0.00116 0.00969
O24 0.00426 0.00015 0.00008
O25 0.00036 -0.00027 0.00026
O26 -0.00078 0.00013 -0.00222
O27 -0.00123 0.00019 -0.00064
O28 -0.00141 0.00014 0.00122
O29 -0.00689 -0.00069 -0.00168
O30 0.00343 0.00161 0.00010
O31 -0.00020 0.00088 -0.00022
O32 0.00102 -0.00096 0.00101
O33 -0.00117 0.00054 -0.00113
O34 -0.00013 -0.00341 0.00110
O35 -0.00023 -0.00027 0.00039
O36 0.00055 0.00073 0.00067
K1 0.00072 0.00141 -0.00054
K2 -0.00250 0.00097 0.00037
K3 0.00320 0.00328 0.00123
K4 -0.00127 -0.00146 0.00125
K5 0.00198 0.01916 -0.01111
K6 0.00052 -0.00111 -0.00021
K7 0.00069 -0.00011 0.00131
K8 0.00141 -0.00360 -0.00204
Sb1 0.03168 0.03275 -0.00336
Sb2 -0.00190 -0.00018 -0.00155
Sb3 0.06057 0.04819 -0.04118
Sb4 0.00029 -0.00154 0.00225
Sb5 -0.00063 0.00703 0.00176
Sb6 -0.00138 0.00176 -0.00119
Sb7 -0.00860 -0.01739 -0.00454
Sb8 -0.00222 0.00144 0.00213
Sb9 -0.00866 -0.01449 0.00844
Sb10 0.00206 -0.00008 -0.00218
Sb11 -0.00075 -0.00123 0.00207
Sb12 0.00124 0.00085 0.00417
Au1 0.00034 0.00022 -0.00113
Au2 -0.00006 -0.00041 0.00100
Tl1 -0.00048 -0.00055 -0.00057
Tl2 -0.00052 0.00135 0.00047

O6 moved by -0.00747 -0.01301 0.00000; energy -159992.159488
O1 0.00065 -0.00043 0.00028
O2 -0.00003 -0.00085 0.00030
O3 0.00006 -0.00007 -0.00013
O4 -0.02489 -0.02402 0.00961
O5 -0.00893 0.00908 0.00227
O6 0.13464 0.10467 -0.08052
O7 -0.00068 -0.00088 0.00022
O8 -0.00085 -0.00167 0.00182
O9 0.00012 -0.00078 -0.00075
O10 0.00270 0.00408 -0.00093
O11 -0.00458 -0.00155 0.00656
O12 0.01293 0.00084 0.02789
O13 0.00048 0.00093 0.00027
O14 -0.00037 -0.00076 0.00082
O15 -0.00003 0.00006 0.00062
O16 -0.02253 -0.00472 -0.00478
O17 -0.00193 -0.01014 -0.00036
O18 -0.00402 -0.00078 -0.00005
O19 -0.00007 0.00073 0.00208
O20 0.00113 -0.00014 -0.00009
O21 0.00029 0.00121 0.00103
O22 -0.00059 -0.00397 0.00244
O23 -0.00768 -0.00238 -0.00911
O24 -0.00458 -0.00113 -0.00070
O25 0.00017 -0.00006 0.00011
O26 -0.00049 -0.00011 -0.00181
O27 -0.00067 0.00054 0.00022
O28 0.00242 -0.00179 -0.00151
O29 0.00646 0.00085 0.00091
O30 -0.00377 -0.00189 0.00057
O31 0.00008 0.00000 -0.00026
O32 -0.00031 0.00016 -0.00010
O33 0.00117 0.00070 0.00130
O34 0.00000 0.00224 -0.00165
O35 0.00003 -0.00111 -0.00108
O36 -0.00059 -0.00158 0.00123
K1 -0.00127 -0.00074 0.00032
K2 0.00246 -0.00096 0.00033
K3 -0.00355 -0.00261 -0.00185
K4 0.00185 0.00110 -0.00163
K5 -0.00175 -0.01821 0.01084
K6 -0.00076 0.00049 -0.00028
K7 -0.00038 0.00072 -0.00055
K8 -0.00172 0.00418 0.00288
Sb1 -0.03186 -0.03277 0.00423
Sb2 0.00033 0.00328 -0.00231
Sb3 -0.06329 -0.04678 0.04377
Sb4 -0.00120 -0.00071 0.00310
Sb5 0.00212 -0.00525 -0.00351
Sb6 -0.00120 -0.00098 -0.00340
Sb7 0.01053 0.01601 0.00368
Sb8 -0.00015 0.00099 0.00113
Sb9 0.01069 0.01466 -0.00845
Sb10 -0.00027 -0.00120 -0.00266
Sb11 0.00055 0.00333 -0.00031
Sb12 0.00086 0.00100 0.00007
Au1 0.00032 0.00012 -0.00166
Au2 0.00002 -0.00038 0.00075
Tl1 -0.00009 -0.00034 -0.00072
Tl2 0.00205 -0.00022 -0.00041

O6 moved by 0.00332 0.00017 0.01463; energy -159992.158714
O1 0.00082 -0.00060 0.00171
O2 -0.00009 -0.00082 0.00208
O3 0.00026 0.00079 0.00233
O4 0.00604 0.00883 -0.00963
O5 0.01379 -0.00609 -0.00985
O6 -0.07958 0.09890 -0.25033
O7 -0.00009 -0.00066 0.00140
O8 -0.00067 -0.00164 0.00226
O9 0.00053 0.00188 0.00282
O10 -0.00898 0.00356 -0.00236
O11 -0.00493 -0.00387 -0.00119
O12 -0.00315 -0.03101 0.05225
O13 0.00066 0.00107 0.00206
O14 -0.00125 -0.00148 0.00304
O15 -0.00007 -0.00001 0.00184
O16 -0.00179 0.00034 -0.00722
O17 -0.00149 0.00256 -0.00276
O18 0.00086 0.00089 -0.00210
O19 -0.00196 -0.00132 0.00584
O20 0.00029 0.00034 0.00221
O21 0.00003 0.00111 0.00136
O22 -0.00087 0.00087 0.00065
O23 0.01156 0.00603 0.00131
O24 0.00198 -0.00027 -0.00220
O25 0.00059 -0.00041 0.00238
O26 -0.00081 -0.00009 -0.00023
O27 -0.00040 0.00047 0.00200
O28 0.00174 -0.00264 -0.00338
O29 -0.00078 0.00015 -0.00666
O30 0.00115 -0.00055 -0.00150
O31 -0.00007 0.00047 0.00083
O32 0.00234 -0.00134 0.00305
O33 0.00090 0.00000 0.00232
O34 0.00645 -0.00579 0.00073
O35 0.00049 -0.00139 -0.00202
O36 0.00012 -0.00078 0.00045
K1 0.00009 -0.00169 -0.00391
K2 -0.00142 -0.00017 0.00127
K3 0.00207 0.00110 0.00290
K4 0.00135 0.00001 0.00005
K5 0.00014 -0.01075 0.00922
K6 -0.00027 0.00026 0.00008
K7 -0.00123 0.00201 -0.00316
K8 0.00054 -0.00405 0.00107
Sb1 0.08773 -0.03582 0.11223
Sb2 -0.00163 0.00181 -0.00606
Sb3 -0.02524 -0.02314 0.08928
Sb4 -0.00034 -0.00259 -0.00124
Sb5 0.00214 0.00373 0.01086
Sb6 0.00114 -0.00094 -0.00743
Sb7 -0.00551 -0.00768 0.00855
Sb8 -0.00135 0.00040 -0.00199
Sb9 0.00014 -0.00011 0.00701
Sb10 -0.00021 0.00033 -0.00623
Sb11 -0.00318 0.00591 0.00550
Sb12 0.00089 0.00372 -0.00342
Au1 0.00025 0.00028 -0.00288
Au2 0.00017 -0.00034 -0.00040
Tl1 -0.00007 -0.00031 -0.00277
Tl2 0.00017 0.00053 -0.00193

O6 moved by -0.00332 -0.00017 -0.01463; energy -159992.158764
O1 0.00037 0.00019 -0.00248
O2 0.00049 -0.00078 -0.00208
O3 0.00022 -0.00001 -0.00280
O4 -0.00634 -0.00937 0.00963
O5 -0.01543 0.00559 0.00913
O6 0.07294 -0.09523 0.24395
O7 -0.00050 -0.00062 -0.00109
O8 0.00015 0.00055 -0.00211
O9 0.00018 -0.00192 -0.00238
O10 0.00898 -0.00447 0.00241
O11 0.00482 0.00352 0.00258
O12 0.00354 0.02961 -0.05071
O13 -0.00005 0.00026 -0.00205
O14 0.00114 -0.00019 -0.00270
O15 0.00012 -0.00027 -0.00130
O16 0.00095 0.00040 0.00596
O17 0.00063 -0.00204 0.00364
O18 -0.00175 0.00100 0.00154
O19 0.00095 0.00084 -0.00487
O20 0.00094 -0.00144 -0.00197
O21 0.00160 0.00050 -0.00087
O22 -0.00015 -0.00153 0.00355
O23 -0.01091 -0.00714 -0.00081
O24 -0.00229 -0.00071 0.00154
O25 -0.00007 0.00008 -0.00202
O26 -0.00046 0.00011 -0.00381
O27 -0.00150 0.00027 -0.00242
O28 -0.00071 0.00094 0.00309
O29 0.00033 -0.00007 0.00585
O30 -0.00137 0.00029 0.00214
O31 -0.00005 0.00040 -0.00131
O32 -0.00165 0.00056 -0.00214
O33 -0.00090 0.00125 -0.00215
O34 -0.00651 0.00459 -0.00127
O35 -0.00068 -0.00002 0.00131
O36 -0.00015 -0.00007 0.00141
K1 -0.00064 0.00232 0.00368
K2 0.00137 0.00018 -0.00059
K3 -0.00278 -0.00058 -0.00399
K4 -0.00077 -0.00038 -0.00046
K5 0.00026 0.01128 -0.00895
K6 0.00002 -0.00086 -0.00058
K7 0.00151 -0.00137 0.00390
K8 -0.00081 0.00463 -0.00031
Sb1 -0.08006 0.03312 -0.10726
Sb2 0.00007 0.00131 0.00219
Sb3 0.02464 0.02421 -0.08939
Sb4 -0.00058 0.00036 0.00660
Sb5 -0.00067 -0.00183 -0.01249
Sb6 -0.00374 0.00173 0.00286
Sb7 0.00749 0.00627 -0.00925
Sb8 -0.00101 0.00202 0.00524
Sb9 0.00174 0.00017 -0.00672
Sb10 0.00200 -0.00163 0.00139
Sb11 0.00288 -0.00375 -0.00368
Sb12 0.00120 -0.00191 0.00767
Au1 0.00040 0.00007 0.00011
Au2 -0.00022 -0.00045 0.00217
Tl1 -0.00049 -0.00057 0.00150
Tl2 0.00135 0.00060 0.00201

O7 moved by 0.01500 0.00000 0.00000; energy -159992.159324
O1 -0.00318 -0.00036 0.00038
O2 -0.00335 0.00966 -0.02940
O3 0.00414 -0.00302 -0.00607
O4 -0.00045 -0.00023 0.00100
O5 -0.00152 0.00001 -0.00050
O6 -0.00022 -0.00013 -0.00035
O7 -0.17906 0.07412 0.10270
O8 -0.00471 -0.01117 -0.00243
O9 0.02958 -0.00887 -0.00768
O10 -0.00015 -0.00023 -0.00041
O11 -0.00065 -0.00006 0.00090
O12 0.00062 -0.00002 -0.00074
O13 0.00444 0.00272 -0.00009
O14 0.00255 -0.00424 0.00070
O15 0.00666 -0.00697 0.01045
O16 -0.00009 -0.00024 -0.00138
O17 -0.00055 -0.00004 0.00053
O18 -0.00024 0.00072 -0.00028
O19 0.00250 -0.00249 0.00032
O20 0.01020 0.00287 0.00081
O21 0.01623 -0.01737 0.00386
O22 -0.00047 -0.00047 0.00168
O23 0.00054 -0.00081 -0.00024
O24 -0.00035 -0.00084 -0.00049
O25 -0.00228 -0.00131 0.00133
O26 0.00070 0.00022 -0.00236
O27 -0.00058 0.00078 0.00053
O28 0.00082 0.00012 -0.00171
O29 0.00073 -0.00050 -0.00169
O30 -0.00134 0.00017 -0.00068
O31 0.00304 -0.00156 -0.00049
O32 -0.00351 0.00622 -0.00091
O33 -0.00018 0.00275 0.00143
O34 0.00043 -0.00041 -0.00058
O35 0.00017 -0.00074 -0.00101
O36 -0.00024 -0.00024 0.00033
K1 -0.00043 -0.00052 0.00075
K2 0.00280 -0.00017 0.00112
K3 -0.00250 -0.00275 -0.00280
K4 -0.00002 0.00234 -0.00034
K5 0.00071 -0.00033 -0.00010
K6 0.01467 0.00730 -0.01054
K7 -0.00081 0.00063 0.00196
K8 -0.00211 0.00059 -0.00074
Sb1 -0.00131 0.00083 0.00180
Sb2 0.09610 -0.04742 -0.06179
Sb3 0.00110 0.00023 -0.00052
Sb4 -0.01791 -0.00037 0.01070
Sb5 0.00028 0.00021 -0.00008
Sb6 -0.02066 0.00037 -0.00612
Sb7 0.00069 0.00035 0.00033
Sb8 0.04243 -0.00454 -0.00596
Sb9 0.00255 -0.00013 0.00011
Sb10 -0.00138 -0.00179 -0.00118
Sb11 0.00013 0.00082 0.00295
Sb12 0.00520 0.00490 0.00461
Au1 0.00006 0.00027 -0.00111
Au2 -0.00005 -0.00048 0.00107
Tl1 -0.00003 0.00102 -0.00017
Tl2 0.00028 0.00060 -0.00131

O7 moved by -0.01500 0.00000 0.00000; energy -159992.159349
O1 0.00432 -0.00003 -0.00117
O2 0.00342 -0.01108 0.02915
O3 -0.00376 0.00384 0.00559
O4 -0.00005 -0.00048 -0.00096
O5 -0.00018 -0.00049 -0.00029
O6 -0.00144 -0.00032 -0.00049
O7 0.17518 -0.07001 -0.09857
O8 0.00413 0.00988 0.00259
O9 -0.02800 0.00864 0.00807
O10 0.00015 -0.00067 0.00053
O11 0.00053 -0.00031 0.00056
O12 0.00002 -0.00011 0.00053
O13 -0.00382 -0.00136 0.00007
O14 -0.00268 0.00256 -0.00035
O15 -0.00664 0.00678 -0.01010
O16 -0.00073 0.00099 0.00016
O17 -0.00031 0.00054 0.00037
O18 -0.00066 0.00119 -0.00026
O19 -0.00353 0.00200 0.00069
O20 -0.00895 -0.00393 -0.00057
O21 -0.01475 0.01935 -0.00334
O22 -0.00054 -0.00020 0.00256
O23 -0.00008 -0.00040 0.00064
O24 0.00001 -0.00013 -0.00015
O25 0.00281 0.00090 -0.00090
O26 -0.00197 -0.00022 -0.00167
O27 -0.00134 -0.00006 -0.00094
O28 0.00021 -0.00182 0.00143
O29 -0.00106 0.00053 0.00099
O30 0.00112 -0.00044 0.00134
O31 -0.00311 0.00234 0.00000
O32 0.00413 -0.00720 0.00189
O33 0.00016 -0.00155 -0.00126
O34 -0.00048 -0.00079 0.00009
O35 -0.00037 -0.00066 0.00033
O36 0.00022 -0.00062 0.00156
K1 -0.00013 0.00118 -0.00100
K2 -0.00285 0.00018 -0.00041
K3 0.00225 0.00339 0.00230
K4 0.00061 -0.00268 -0.00005
K5 -0.00038 0.00041 0.00053
K6 -0.01548 -0.00840 0.01069
K7 0.00112 -0.00001 -0.00123
K8 0.00184 -0.00001 0.00153
Sb1 0.00150 -0.00087 -0.00062
Sb2 -0.09396 0.04585 0.05351
Sb3 0.00035 0.00164 -0.00034
Sb4 0.01692 -0.00181 -0.00519
Sb5 0.00127 0.00158 -0.00162
Sb6 0.01805 0.00032 0.00157
Sb7 0.00133 -0.00177 -0.00115
Sb8 -0.04472 0.00671 0.00948
Sb9 -0.00061 0.00028 0.00003
Sb10 0.00316 0.00067 -0.00372
Sb11 -0.00047 0.00135 -0.00125
Sb12 -0.00307 -0.00308 -0.00034
Au1 0.00059 0.00009 -0.00168
Au2 0.00001 -0.00031 0.00067
Tl1 -0.00054 -0.00190 -0.00113
Tl2 0.00125 0.00052 0.00137

O7 moved by 0.00747 0.01301 0.00000; energy -159992.159467
O1 -0.00094 0.00438 0.01033
O2 0.00767 -0.01063 -0.02794
O3 -0.00129 -0.00118 0.00084
O4 -0.00042 -0.00110 0.00031
O5 -0.00038 0.00031 0.00057
O6 -0.00041 0.00000 -0.00044
O7 -0.02469 -0.16972 0.08345
O8 -0.00698 0.02359 0.00499
O9 0.00307 -0.00612 -0.00092
O10 -0.00002 -0.00005 0.00005
O11 -0.00025 -0.00069 0.00064
O12 0.00043 -0.00015 -0.00068
O13 0.00076 0.00071 0.00071
O14 -0.00142 0.00289 0.00067
O15 -0.00275 -0.00462 0.00140
O16 -0.00110 0.00074 -0.00013
O17 -0.00083 0.00060 0.00010
O18 -0.00054 0.00138 -0.00020
O19 -0.00096 0.00373 0.00042
O20 0.00236 -0.00178 0.00150
O21 -0.01094 0.00341 -0.00222
O22 -0.00037 -0.00067 0.00299
O23 0.00036 -0.00024 0.00019
O24 -0.00039 -0.00022 -0.00045
O25 -0.00057 0.00460 -0.00557
O26 0.00024 0.00108 -0.00254
O27 0.00257 0.00267 -0.00042
O28 0.00117 0.00018 -0.00182
O29 0.00038 -0.00113 -0.00166
O30 -0.00057 -0.00091 -0.00096
O31 -0.00026 0.00435 -0.00051
O32 0.00817 0.03188 -0.00788
O33 0.00769 0.00712 0.00105
O34 -0.00003 -0.00091 -0.00094
O35 0.00020 -0.00075 -0.00097
O36 0.00010 -0.00039 0.00042
K1 -0.00065 -0.00042 0.00089
K2 0.00091 0.00369 0.00104
K3 -0.00407 -0.00024 -0.00275
K4 0.00233 -0.00185 -0.00026
K5 -0.00014 -0.00196 0.00162
K6 0.01370 0.00944 -0.01062
K7 -0.00047 0.00089 0.00146
K8 -0.00101 0.00046 0.00033
Sb1 -0.00011 0.00093 0.00105
Sb2 0.01108 0.04276 -0.00789
Sb3 0.00049 0.00141 -0.00068
Sb4 -0.00251 -0.00259 0.00380
Sb5 0.00011 -0.00079 -0.00053
Sb6 0.00481 0.00227 -0.00004
Sb7 0.00159 -0.00221 -0.00051
Sb8 0.00795 0.08224 -0.04350
Sb9 0.00147 0.00112 0.00056
Sb10 -0.00705 -0.01635 0.00549
Sb11 -0.00050 0.00160 0.00286
Sb12 -0.00875 -0.01351 -0.00387
Au1 -0.00011 0.00152 -0.00433
Au2 -0.00011 -0.00040 0.00118
Tl1 0.00104 -0.00100 -0.00007
Tl2 0.00093 0.00061 0.00041

O7 moved by -0.00747 -0.01301 0.00000; energy -159992.159500
O1 0.00216 -0.00486 -0.01128
O2 -0.00730 0.00869 0.02775
O3 0.00170 0.00202 -0.00124
O4 -0.00008 0.00039 -0.00028
O5 -0.00132 -0.00080 -0.00135
O6 -0.00125 -0.00046 -0.00041
O7 0.02678 0.16399 -0.08054
O8 0.00671 -0.02503 -0.00481
O9 -0.00253 0.00613 0.00144
O10 0.00002 -0.00084 0.00006
O11 0.00014 0.00031 0.00081
O12 0.00020 0.00002 0.00046
O13 -0.00017 0.00062 -0.00069
O14 0.00131 -0.00460 -0.00032
O15 0.00284 0.00427 -0.00088
O16 0.00028 0.00000 -0.00109
O17 -0.00004 -0.00010 0.00078
O18 -0.00036 0.00054 -0.00034
O19 -0.00006 -0.00424 0.00059
O20 -0.00117 0.00069 -0.00126
O21 0.01239 -0.00175 0.00271
O22 -0.00065 0.00000 0.00123
O23 0.00009 -0.00097 0.00022
O24 0.00005 -0.00076 -0.00018
O25 0.00106 -0.00504 0.00592
O26 -0.00152 -0.00105 -0.00150
O27 -0.00445 -0.00195 -0.00003
O28 -0.00014 -0.00187 0.00154
O29 -0.00071 0.00116 0.00096
O30 0.00036 0.00063 0.00161
O31 0.00008 -0.00338 0.00002
O32 -0.00719 -0.03175 0.00873
O33 -0.00763 -0.00588 -0.00088
O34 -0.00002 -0.00029 0.00046
O35 -0.00041 -0.00065 0.00029
O36 -0.00013 -0.00046 0.00147
K1 0.00009 0.00108 -0.00114
K2 -0.00099 -0.00362 -0.00023
K3 0.00379 0.00095 0.00225
K4 -0.00172 0.00148 -0.00013
K5 0.00047 0.00205 -0.00120
K6 -0.01468 -0.01033 0.01079
K7 0.00078 -0.00027 -0.00074
K8 0.00076 0.00011 0.00049
Sb1 0.00030 -0.00097 0.00013
Sb2 -0.01302 -0.03925 0.00445
Sb3 0.00096 0.00048 -0.00018
Sb4 0.00173 0.00025 0.00149
Sb5 0.00145 0.00257 -0.00118
Sb6 -0.00741 -0.00144 -0.00450
Sb7 0.00042 0.00079 -0.00031
Sb8 -0.01201 -0.07568 0.04318
Sb9 0.00047 -0.00098 -0.00041
Sb10 0.00886 0.01498 -0.01018
Sb11 0.00016 0.00057 -0.00117
Sb12 0.01076 0.01539 0.00813
Au1 0.00077 -0.00118 0.00157
Au2 0.00007 -0.00039 0.00057
Tl1 -0.00160 0.00011 -0.00124
Tl2 0.00060 0.00052 -0.00036

O7 moved by 0.00332 0.00017 0.01463; energy -159992.159190
O1 -0.00066 0.00775 0.00080
O2 -0.02806 -0.01310 0.03916
O3 -0.00485 0.00267 -0.00214
O4 0.00055 -0.00019 0.00273
O5 0.00024 0.00079 0.00180
O6 -0.00055 -0.00036 0.00080
O7 0.05841 0.04654 -0.21510
O8 0.00020 -0.01056 -0.00761
O9 0.01291 -0.00287 -0.00942
O10 0.00039 -0.00042 0.00188
O11 -0.00039 0.00006 0.00282
O12 0.00046 -0.00022 0.00190
O13 0.00103 0.00188 -0.00206
O14 0.00075 -0.00189 -0.00168
O15 0.01189 -0.00821 0.00209
O16 -0.00186 0.00134 0.00139
O17 0.00034 -0.00026 0.00217
O18 -0.00062 0.00100 0.00087
O19 0.00005 -0.00083 -0.00134
O20 0.00204 0.00142 -0.00320
O21 -0.00245 0.00252 -0.00688
O22 -0.00004 -0.00051 0.00461
O23 -0.00005 -0.00044 0.00188
O24 -0.00031 -0.00079 0.00130
O25 -0.00129 -0.00758 -0.00043
O26 -0.00055 -0.00013 -0.00278
O27 -0.00043 -0.00013 -0.00233
O28 -0.00017 -0.00150 0.00170
O29 -0.00090 0.00058 0.00181
O30 -0.00063 -0.00148 0.00509
O31 0.00030 -0.00027 -0.00212
O32 0.00192 0.00656 -0.00772
O33 0.00030 -0.00022 -0.00284
O34 0.00026 -0.00013 0.00215
O35 -0.00049 -0.00046 0.00128
O36 0.00016 -0.00104 0.00384
K1 0.00000 0.00175 -0.00227
K2 0.00070 0.00031 0.00225
K3 -0.00438 -0.00248 -0.00038
K4 0.00026 -0.00001 0.00055
K5 0.00005 0.00142 -0.00011
K6 -0.00646 -0.00437 0.00684
K7 0.00172 -0.00056 -0.00239
K8 -0.00028 0.00055 0.00010
Sb1 0.00091 -0.00009 -0.00289
Sb2 -0.04207 0.02761 0.08845
Sb3 -0.00044 0.00063 -0.00435
Sb4 -0.00209 -0.00083 0.01069
Sb5 0.00162 0.00034 -0.00422
Sb6 -0.00875 0.00259 0.00735
Sb7 0.00067 -0.00180 -0.00398
Sb8 0.00610 -0.04947 0.09379
Sb9 -0.00105 0.00183 -0.00574
Sb10 0.00195 0.00136 0.00398
Sb11 0.00161 0.00162 -0.00418
Sb12 0.00232 -0.00069 0.01160
Au1 0.00011 0.00091 -0.00414
Au2 -0.00017 -0.00056 -0.00042
Tl1 -0.00037 -0.00023 -0.00196
Tl2 0.00016 0.00063 -0.00296

O7 moved by -0.00332 -0.00017 -0.01463; energy -159992.159172
O1 0.00189 -0.00827 -0.00159
O2 0.02952 0.01194 -0.04027
O3 0.00529 -0.00188 0.00173
O4 -0.00103 -0.00052 -0.00268
O5 -0.00193 -0.00125 -0.00258
O6 -0.00111 -0.00009 -0.00166
O7 -0.06085 -0.05186 0.21900
O8 -0.00074 0.00959 0.00776
O9 -0.01231 0.00291 0.00990
O10 -0.00039 -0.00046 -0.00176
O11 0.00027 -0.00044 -0.00136
O12 0.00018 0.00010 -0.00213
O13 -0.00043 -0.00055 0.00210
O14 -0.00089 0.00022 0.00206
O15 -0.01202 0.00808 -0.00168
O16 0.00102 -0.00059 -0.00260
O17 -0.00120 0.00075 -0.00128
O18 -0.00028 0.00092 -0.00142
O19 -0.00106 0.00036 0.00236
O20 -0.00083 -0.00252 0.00345
O21 0.00412 -0.00094 0.00739
O22 -0.00098 -0.00016 -0.00037
O23 0.00051 -0.00077 -0.00148
O24 -0.00003 -0.00019 -0.00192
O25 0.00181 0.00724 0.00084
O26 -0.00073 0.00015 -0.00122
O27 -0.00147 0.00087 0.00193
O28 0.00120 -0.00019 -0.00201
O29 0.00057 -0.00056 -0.00253
O30 0.00039 0.00118 -0.00440
O31 -0.00043 0.00114 0.00166
O32 -0.00122 -0.00751 0.00869
O33 -0.00028 0.00146 0.00302
O34 -0.00031 -0.00107 -0.00264
O35 0.00028 -0.00095 -0.00196
O36 -0.00019 0.00018 -0.00192
K1 -0.00056 -0.00111 0.00203
K2 -0.00081 -0.00004 -0.00122
K3 0.00410 0.00314 -0.00007
K4 0.00034 -0.00036 -0.00091
K5 0.00028 -0.00134 0.00056
K6 0.00601 0.00368 -0.00728
K7 -0.00142 0.00119 0.00313
K8 0.00001 0.00003 0.00074
Sb1 -0.00071 0.00006 0.00408
Sb2 0.04243 -0.02578 -0.09268
Sb3 0.00188 0.00123 0.00349
Sb4 0.00127 -0.00142 -0.00546
Sb5 -0.00006 0.00143 0.00252
Sb6 0.00616 -0.00185 -0.01205
Sb7 0.00134 0.00037 0.00315
Sb8 -0.00903 0.05662 -0.09285
Sb9 0.00298 -0.00166 0.00586
Sb10 -0.00016 -0.00258 -0.00893
Sb11 -0.00193 0.00057 0.00588
Sb12 -0.00029 0.00246 -0.00749
Au1 0.00054 -0.00056 0.00135
Au2 0.00013 -0.00023 0.00214
Tl1 -0.00020 -0.00067 0.00064
Tl2 0.00138 0.00049 0.00301

O8 moved by 0.01500 0.00000 0.00000; energy -159992.159466
O1 -0.00191 -0.00759 0.02970
O2 -0.00223 0.00102 -0.00118
O3 0.00938 0.00667 -0.01217
O4 -0.00037 0.00000 0.00085
O5 -0.00060 -0.00009 -0.00045
O6 -0.00088 0.00048 -0.00084
O7 -0.00468 -0.00608 0.00173
O8 -0.15918 -0.07416 -0.06988
O9 0.01619 0.01647 -0.00337
O10 0.00019 -0.00046 -0.00009
O11 -0.00010 -0.00049 0.00107
O12 0.00018 0.00007 -0.00023
O13 0.00321 0.00389 -0.00024
O14 -0.00519 -0.00161 -0.00109
O15 0.00032 -0.00026 -0.00032
O16 -0.00108 -0.00042 0.00067
O17 -0.00097 0.00051 0.00230
O18 0.00045 0.00099 0.00129
O19 -0.00460 0.00990 0.00291
O20 0.00384 0.00139 0.00044
O21 0.00079 -0.00108 -0.00090
O22 0.00006 0.00040 0.00465
O23 0.00004 -0.00029 0.00079
O24 -0.00048 -0.00053 -0.00005
O25 0.00180 -0.00020 0.00036
O26 0.00278 -0.00198 -0.00180
O27 0.00174 0.00250 0.00517
O28 0.00121 -0.00098 -0.00109
O29 0.00019 -0.00027 -0.00046
O30 -0.00054 -0.00037 0.00021
O31 0.00965 -0.00376 -0.00076
O32 0.00376 0.00233 0.00084
O33 0.03428 0.01148 0.00806
O34 0.00000 -0.00077 -0.00031
O35 0.00024 -0.00070 -0.00053
O36 0.00012 -0.00050 0.00113
K1 -0.00060 0.00004 -0.00053
K2 -0.00033 0.00076 0.00031
K3 -0.00045 -0.00220 -0.00029
K4 0.01308 -0.00578 0.00807
K5 0.00355 0.00073 -0.00014
K6 -0.00253 0.00299 0.00222
K7 0.00058 0.00006 0.00132
K8 -0.00192 -0.00030 -0.00110
Sb1 0.00104 0.00024 0.00029
Sb2 0.03952 0.01323 -0.00081
Sb3 0.00055 0.00054 -0.00073
Sb4 -0.01992 -0.00075 0.00583
Sb5 -0.00072 0.00076 -0.00080
Sb6 0.00268 -0.00377 -0.00497
Sb7 0.00171 -0.00188 -0.00292
Sb8 -0.00348 0.00094 -0.00003
Sb9 0.00097 0.00044 -0.00153
Sb10 -0.01712 -0.00193 -0.01140
Sb11 -0.00054 0.00190 0.00127
Sb12 0.07665 0.03871 0.04295
Au1 -0.00109 -0.00179 -0.00630
Au2 -0.00009 -0.00049 0.00084
Tl1 0.00022 0.00136 0.00193
Tl2 0.00063 0.00068 0.00018

O8 moved by -0.01500 0.00000 0.00000; energy -159992.159460
O1 0.00335 0.00731 -0.03055
O2 0.00262 -0.00269 0.00123
O3 -0.00882 -0.00579 0.01148
O4 -0.00013 -0.00071 -0.00081
O5 -0.00110 -0.00039 -0.00033
O6 -0.00078 -0.00094 -0.00001
O7 0.00416 0.00463 -0.00136
O8 0.16129 0.07761 0.07278
O9 -0.01530 -0.01611 0.00386
O10 -0.00019 -0.00043 0.00021
O11 -0.00001 0.00011 0.00039
O12 0.00045 -0.00020 0.00001
O13 -0.00260 -0.00254 0.00024
O14 0.00512 -0.00003 0.00143
O15 -0.00025 -0.00002 0.00087
O16 0.00025 0.00116 -0.00187
O17 0.00010 0.00000 -0.00141
O18 -0.00135 0.00092 -0.00181
O19 0.00363 -0.01055 -0.00189
O20 -0.00260 -0.00247 -0.00019
O21 0.00085 0.00266 0.00139
O22 -0.00108 -0.00107 -0.00041
O23 0.00042 -0.00092 -0.00039
O24 0.00014 -0.00044 -0.00057
O25 -0.00128 -0.00014 0.00000
O26 -0.00406 0.00202 -0.00227
O27 -0.00353 -0.00175 -0.00561
O28 -0.00017 -0.00070 0.00080
O29 -0.00051 0.00029 -0.00025
O30 0.00032 0.00010 0.00044
O31 -0.00981 0.00468 0.00027
O32 -0.00310 -0.00324 0.00007
O33 -0.03533 -0.01051 -0.00790
O34 -0.00005 -0.00043 -0.00017
O35 -0.00044 -0.00070 -0.00015
O36 -0.00013 -0.00036 0.00076
K1 0.00003 0.00061 0.00030
K2 0.00027 -0.00072 0.00040
K3 0.00019 0.00289 -0.00019
K4 -0.01195 0.00501 -0.00791
K5 -0.00324 -0.00070 0.00064
K6 0.00225 -0.00363 -0.00272
K7 -0.00028 0.00057 -0.00058
K8 0.00165 0.00086 0.00190
Sb1 -0.00085 -0.00027 0.00089
Sb2 -0.04131 -0.01042 -0.00283
Sb3 0.00091 0.00134 -0.00013
Sb4 0.01900 -0.00158 -0.00044
Sb5 0.00226 0.00102 -0.00091
Sb6 -0.00530 0.00450 0.00043
Sb7 0.00032 0.00044 0.00207
Sb8 0.00112 0.00164 0.00322
Sb9 0.00097 -0.00029 0.00167
Sb10 0.01899 0.00072 0.00671
Sb11 0.00020 0.00027 0.00044
Sb12 -0.07721 -0.04068 -0.04220
Au1 0.00179 0.00214 0.00348
Au2 0.00005 -0.00030 0.00092
Tl1 -0.00077 -0.00224 -0.00322
Tl2 0.00090 0.00044 -0.00013

O8 moved by 0.00747 0.01301 0.00000; energy -159992.158399
O1 -0.00777 -0.01475 -0.00147
O2 -0.00152 0.00448 -0.00678
O3 0.01161 0.00206 -0.01131
O4 -0.00009 0.00034 0.00105
O5 -0.00045 0.00017 -0.00049
O6 -0.00054 0.00107 -0.00168
O7 -0.01179 0.02644 -0.00628
O8 -0.14343 -0.26558 0.01595
O9 0.02721 0.01802 -0.00554
O10 0.00019 -0.00039 -0.00019
O11 -0.00043 0.00004 0.00128
O12 0.00025 0.00036 -0.00074
O13 0.00464 0.00791 0.00021
O14 -0.00479 0.00868 0.01026
O15 -0.00380 0.00223 -0.00071
O16 -0.00105 0.00038 -0.00080
O17 -0.00092 -0.00079 0.00075
O18 -0.00021 0.00069 -0.00016
O19 0.00217 0.03201 0.00667
O20 0.00418 0.00505 0.00007
O21 -0.00727 0.00556 -0.00039
O22 -0.00017 0.00047 0.00191
O23 0.00012 -0.00070 0.00019
O24 -0.00034 -0.00057 -0.00056
O25 0.00111 0.00106 0.00025
O26 0.00249 -0.00184 -0.00103
O27 0.00480 0.00129 0.00638
O28 0.00128 -0.00165 -0.00116
O29 -0.00013 0.00021 -0.00020
O30 -0.00063 -0.00051 0.00101
O31 0.00835 -0.00474 0.00039
O32 0.00424 0.00639 0.00064
O33 0.03111 0.00439 0.00646
O34 0.00009 -0.00049 -0.00033
O35 0.00006 -0.00103 -0.00060
O36 -0.00020 -0.00052 0.00109
K1 -0.00065 -0.00012 -0.00030
K2 0.00039 -0.00109 -0.00091
K3 -0.00250 -0.00375 -0.00033
K4 0.00167 0.00206 -0.00021
K5 0.00227 0.00319 0.00093
K6 0.00151 0.00265 -0.00040
K7 -0.00004 -0.00007 0.00187
K8 -0.00189 0.00031 -0.00131
Sb1 0.00080 -0.00074 0.00143
Sb2 0.03850 0.12077 -0.05172
Sb3 -0.00002 -0.00022 -0.00014
Sb4 -0.02559 0.00046 0.00853
Sb5 -0.00012 0.00059 -0.00034
Sb6 0.01290 -0.02067 -0.00822
Sb7 0.00126 -0.00019 -0.00036
Sb8 0.00446 -0.01532 0.00904
Sb9 0.00125 0.00043 -0.00093
Sb10 -0.01636 -0.00386 -0.00995
Sb11 0.00039 0.00214 0.00111
Sb12 0.06222 0.07822 0.03962
Au1 -0.00163 -0.00299 -0.00108
Au2 0.00004 -0.00049 0.00083
Tl1 0.00176 0.00277 -0.00063
Tl2 0.00104 0.00016 -0.00059

O8 moved by -0.00747 -0.01301 0.00000; energy -159992.158424
O1 0.00911 0.01424 0.00126
O2 0.00192 -0.00615 0.00678
O3 -0.01099 -0.00137 0.01061
O4 -0.00041 -0.00106 -0.00100
O5 -0.00125 -0.00065 -0.00028
O6 -0.00111 -0.00152 0.00084
O7 0.01087 -0.02734 0.00664
O8 0.14791 0.26012 -0.00267
O9 -0.02578 -0.01743 0.00599
O10 -0.00019 -0.00050 0.00031
O11 0.00031 -0.00043 0.00018
O12 0.00039 -0.00049 0.00052
O13 -0.00402 -0.00657 -0.00026
O14 0.00479 -0.01039 -0.01010
O15 0.00385 -0.00251 0.00124
O16 0.00023 0.00038 -0.00043
O17 0.00007 0.00129 0.00014
O18 -0.00070 0.00122 -0.00038
O19 -0.00338 -0.03344 -0.00568
O20 -0.00288 -0.00618 0.00018
O21 0.00890 -0.00391 0.00089
O22 -0.00085 -0.00112 0.00237
O23 0.00034 -0.00050 0.00021
O24 -0.00001 -0.00040 -0.00008
O25 -0.00059 -0.00138 0.00010
O26 -0.00374 0.00186 -0.00304
O27 -0.00663 -0.00052 -0.00679
O28 -0.00025 -0.00003 0.00087
O29 -0.00019 -0.00019 -0.00051
O30 0.00041 0.00023 -0.00035
O31 -0.00849 0.00558 -0.00086
O32 -0.00353 -0.00719 0.00028
O33 -0.03160 -0.00304 -0.00622
O34 -0.00014 -0.00072 -0.00016
O35 -0.00027 -0.00037 -0.00008
O36 0.00019 -0.00034 0.00080
K1 0.00009 0.00076 0.00008
K2 -0.00043 0.00109 0.00160
K3 0.00225 0.00441 -0.00019
K4 -0.00123 -0.00233 -0.00031
K5 -0.00201 -0.00319 -0.00038
K6 -0.00181 -0.00323 -0.00008
K7 0.00035 0.00070 -0.00111
K8 0.00162 0.00028 0.00209
Sb1 -0.00062 0.00069 -0.00025
Sb2 -0.03843 -0.10775 0.04081
Sb3 0.00148 0.00210 -0.00072
Sb4 0.02455 -0.00260 -0.00305
Sb5 0.00168 0.00118 -0.00136
Sb6 -0.01561 0.02145 0.00376
Sb7 0.00077 -0.00127 -0.00047
Sb8 -0.00683 0.01769 -0.00575
Sb9 0.00068 -0.00023 0.00106
Sb10 0.01814 0.00259 0.00515
Sb11 -0.00074 0.00004 0.00060
Sb12 -0.06657 -0.08191 -0.04192
Au1 0.00231 0.00330 -0.00179
Au2 -0.00009 -0.00031 0.00093
Tl1 -0.00231 -0.00366 -0.00064
Tl2 0.00048 0.00097 0.00067

O8 moved by 0.00332 0.00017 0.01463; energy -159992.158744
O1 0.02231 -0.01360 0.06267
O2 0.00070 -0.00478 -0.00177
O3 -0.00662 -0.00458 -0.00281
O4 -0.00032 0.00012 0.00201
O5 -0.00091 -0.00035 0.00077
O6 -0.00102 -0.00193 0.00171
O7 -0.00381 0.00534 -0.00678
O8 -0.10404 0.03095 -0.23832
O9 0.01125 0.00954 -0.00806
O10 -0.00020 -0.00028 0.00152
O11 -0.00053 -0.00077 0.00258
O12 0.00023 -0.00051 0.00155
O13 0.00067 0.00125 -0.00247
O14 -0.00071 0.00985 -0.00035
O15 -0.00076 -0.00011 -0.00193
O16 -0.00056 -0.00061 0.00207
O17 0.00121 0.00124 0.00669
O18 0.00042 0.00090 0.00255
O19 -0.00291 -0.00665 -0.00645
O20 0.00164 -0.00010 -0.00166
O21 0.00025 -0.00064 -0.00318
O22 0.00013 0.00124 0.00966
O23 0.00032 0.00002 0.00212
O24 -0.00038 -0.00053 0.00167
O25 0.00047 0.00011 -0.00142
O26 0.00010 0.00016 -0.00438
O27 0.00480 0.00225 -0.00038
O28 -0.00077 -0.00021 0.00206
O29 0.00001 0.00002 0.00090
O30 -0.00057 0.00017 0.00290
O31 0.00268 0.00040 -0.00349
O32 0.00132 0.00028 -0.00138
O33 0.00099 0.00209 -0.00545
O34 0.00040 -0.00080 0.00134
O35 -0.00036 -0.00051 0.00167
O36 0.00057 -0.00080 0.00363
K1 -0.00048 -0.00003 -0.00089
K2 -0.00038 0.00025 0.00001
K3 0.00013 -0.00009 0.00012
K4 0.01062 -0.00549 0.00917
K5 0.00089 0.00043 0.00084
K6 0.00319 -0.00176 0.00025
K7 0.00075 0.00104 -0.00056
K8 -0.00159 -0.00060 -0.00057
Sb1 0.00006 0.00100 -0.00296
Sb2 0.00052 -0.06246 0.08781
Sb3 0.00188 0.00137 -0.00383
Sb4 -0.00274 0.00183 0.01427
Sb5 0.00109 0.00138 -0.00455
Sb6 -0.00073 -0.00424 0.00752
Sb7 -0.00004 -0.00298 -0.00756
Sb8 -0.00275 0.00139 0.00742
Sb9 -0.00077 -0.00002 -0.00724
Sb10 -0.00448 -0.00082 0.00149
Sb11 -0.00016 0.00103 -0.00321
Sb12 0.06489 0.04429 0.10013
Au1 0.00221 -0.00276 -0.01354
Au2 -0.00047 -0.00041 -0.00004
Tl1 0.00173 -0.00111 -0.00231
Tl2 0.00065 0.00056 -0.00147

O8 moved by -0.00332 -0.00017 -0.01463; energy -159992.158710
O1 -0.02216 0.01395 -0.06579
O2 -0.00028 0.00315 0.00185
O3 0.00707 0.00538 0.00244
O4 -0.00017 -0.00082 -0.00199
O5 -0.00079 -0.00013 -0.00157
O6 -0.00064 0.00146 -0.00257
O7 0.00328 -0.00690 0.00714
O8 0.10789 -0.03033 0.24417
O9 -0.01060 -0.00956 0.00847
O10 0.00020 -0.00061 -0.00140
O11 0.00041 0.00041 -0.00112
O12 0.00041 0.00038 -0.00177
O13 -0.00008 0.00007 0.00251
O14 0.00060 -0.01167 0.00070
O15 0.00083 -0.00016 0.00250
O16 -0.00026 0.00133 -0.00329
O17 -0.00207 -0.00074 -0.00580
O18 -0.00130 0.00101 -0.00308
O19 0.00188 0.00618 0.00747
O20 -0.00043 -0.00099 0.00192
O21 0.00140 0.00222 0.00366
O22 -0.00115 -0.00193 -0.00554
O23 0.00013 -0.00125 -0.00171
O24 0.00006 -0.00046 -0.00229
O25 0.00006 -0.00045 0.00182
O26 -0.00140 -0.00014 0.00040
O27 -0.00668 -0.00150 0.00003
O28 0.00179 -0.00147 -0.00237
O29 -0.00033 0.00000 -0.00163
O30 0.00033 -0.00044 -0.00224
O31 -0.00279 0.00048 0.00300
O32 -0.00060 -0.00110 0.00231
O33 -0.00082 -0.00076 0.00572
O34 -0.00045 -0.00040 -0.00183
O35 0.00016 -0.00089 -0.00235
O36 -0.00062 -0.00005 -0.00173
K1 -0.00008 0.00068 0.00063
K2 0.00033 -0.00022 0.00072
K3 -0.00039 0.00078 -0.00057
K4 -0.00936 0.00473 -0.00915
K5 -0.00069 -0.00049 -0.00014
K6 -0.00346 0.00115 -0.00067
K7 -0.00046 -0.00042 0.00128
K8 0.00131 0.00116 0.00142
Sb1 0.00014 -0.00100 0.00415
Sb2 -0.00119 0.06873 -0.09251
Sb3 -0.00043 0.00049 0.00298
Sb4 0.00197 -0.00409 -0.00899
Sb5 0.00045 0.00041 0.00284
Sb6 -0.00182 0.00500 -0.01218
Sb7 0.00202 0.00162 0.00674
Sb8 0.00034 0.00115 -0.00431
Sb9 0.00276 0.00011 0.00740
Sb10 0.00620 -0.00047 -0.00645
Sb11 -0.00016 0.00113 0.00493
Sb12 -0.06772 -0.04730 -0.09927
Au1 -0.00161 0.00318 0.01095
Au2 0.00045 -0.00038 0.00176
Tl1 -0.00231 0.00022 0.00096
Tl2 0.00088 0.00057 0.00150

O9 moved by 0.01500 0.00000 0.00000; energy -159992.158562
O1 0.00467 0.00449 0.00720
O2 0.00581 -0.00760 0.00895
O3 -0.02298 0.00123 0.00150
O4 -0.00149 -0.00051 -0.00054
O5 -0.00096 -0.00059 -0.00058
O6 -0.00119 0.00024 -0.00017
O7 0.02807 -0.01380 0.00666
O8 0.01541 0.02074 0.00746
O9 -0.28069 0.00048 -0.00180
O10 0.00006 -0.00055 0.00010
O11 0.00047 -0.00055 0.00040
O12 0.00009 -0.00006 0.00027
O13 0.00589 0.00725 -0.00913
O14 0.00012 0.00344 0.00091
O15 0.00865 -0.00013 0.00024
O16 -0.00025 0.00051 -0.00075
O17 -0.00082 0.00057 -0.00001
O18 -0.00087 -0.00017 0.00073
O19 -0.00073 0.00863 0.00094
O20 0.03217 0.01307 -0.00677
O21 0.00759 0.00064 0.00018
O22 -0.00047 -0.00033 0.00299
O23 0.00018 -0.00034 0.00023
O24 -0.00027 -0.00029 -0.00005
O25 0.00047 -0.00461 -0.00070
O26 0.00341 -0.00448 -0.00917
O27 0.00004 0.00031 -0.00023
O28 0.00103 -0.00103 -0.00007
O29 0.00104 0.00053 0.00086
O30 0.00061 0.00008 -0.00079
O31 0.01626 -0.02226 -0.00789
O32 0.00018 -0.00928 -0.00011
O33 0.00716 0.00057 -0.00002
O34 0.00007 -0.00048 0.00013
O35 -0.00012 -0.00081 -0.00015
O36 0.00037 -0.00025 -0.00014
K1 -0.00005 0.00100 -0.00064
K2 -0.00105 0.00153 0.00219
K3 0.00230 0.00010 -0.00021
K4 0.00326 -0.00016 -0.00003
K5 -0.00049 -0.00083 0.00133
K6 -0.00496 -0.00024 -0.00004
K7 0.00158 0.00024 -0.00009
K8 0.00479 -0.00016 0.00116
Sb1 0.00033 -0.00121 -0.00026
Sb2 0.10296 0.01642 0.03984
Sb3 0.00091 0.00115 -0.00048
Sb4 0.10272 -0.01565 -0.04217
Sb5 0.00009 0.00159 -0.00124
Sb6 -0.01251 -0.02277 0.00438
Sb7 0.00244 -0.00125 -0.00091
Sb8 -0.01275 0.02395 -0.00442
Sb9 0.00056 0.00054 0.00111
Sb10 -0.00874 0.01161 0.00360
Sb11 -0.00137 0.00132 0.00081
Sb12 -0.00865 -0.01121 -0.00381
Au1 0.00014 0.00011 -0.00352
Au2 -0.00050 -0.00052 0.00277
Tl1 0.00002 -0.00065 -0.00105
Tl2 0.00002 0.00038 0.00108

O9 moved by -0.01500 0.00000 0.00000; energy -159992.158548
O1 -0.00342 -0.00487 -0.00797
O2 -0.00537 0.00608 -0.00914
O3 0.02350 -0.00016 -0.00139
O4 0.00100 -0.00020 0.00056
O5 -0.00073 0.00011 -0.00021
O6 -0.00048 -0.00070 -0.00069
O7 -0.02951 0.01281 -0.00643
O8 -0.01609 -0.02227 -0.00730
O9 0.28209 0.00536 0.01523
O10 -0.00007 -0.00033 0.00002
O11 -0.00058 0.00018 0.00104
O12 0.00054 -0.00007 -0.00050
O13 -0.00532 -0.00584 0.00896
O14 -0.00023 -0.00511 -0.00058
O15 -0.00860 -0.00013 0.00023
O16 -0.00058 0.00024 -0.00046
O17 -0.00003 -0.00007 0.00090
O18 -0.00003 0.00208 -0.00126
O19 -0.00034 -0.00914 0.00007
O20 -0.03001 -0.01387 0.00695
O21 -0.00597 0.00106 0.00031
O22 -0.00054 -0.00034 0.00123
O23 0.00028 -0.00088 0.00017
O24 -0.00005 -0.00068 -0.00057
O25 0.00004 0.00429 0.00104
O26 -0.00474 0.00454 0.00515
O27 -0.00194 0.00042 -0.00019
O28 0.00000 -0.00066 -0.00022
O29 -0.00138 -0.00051 -0.00156
O30 -0.00083 -0.00036 0.00146
O31 -0.01623 0.02271 0.00742
O32 0.00057 0.00848 0.00104
O33 -0.00715 0.00067 0.00020
O34 -0.00012 -0.00073 -0.00061
O35 -0.00009 -0.00060 -0.00053
O36 -0.00040 -0.00061 0.00203
K1 -0.00051 -0.00035 0.00042
K2 0.00100 -0.00153 -0.00151
K3 -0.00257 0.00036 -0.00042
K4 -0.00266 -0.00025 -0.00035
K5 0.00083 0.00091 -0.00091
K6 0.00471 -0.00034 -0.00047
K7 -0.00128 0.00041 0.00081
K8 -0.00493 0.00069 -0.00016
Sb1 -0.00012 0.00117 0.00144
Sb2 -0.11282 -0.01626 -0.05055
Sb3 0.00055 0.00072 -0.00035
Sb4 -0.09624 0.01078 0.04103
Sb5 0.00146 0.00020 -0.00047
Sb6 0.00999 0.02341 -0.00883
Sb7 -0.00043 -0.00016 0.00008
Sb8 0.01034 -0.02168 0.00781
Sb9 0.00136 -0.00040 -0.00095
Sb10 0.01050 -0.01290 -0.00838
Sb11 0.00104 0.00086 0.00089
Sb12 0.01076 0.01305 0.00810
Au1 0.00051 0.00024 0.00075
Au2 0.00046 -0.00027 -0.00102
Tl1 -0.00060 -0.00030 -0.00028
Tl2 0.00151 0.00074 -0.00100

O9 moved by 0.00747 0.01301 0.00000; energy -159992.159456
O1 0.00418 0.00172 0.00568
O2 -0.00248 -0.00512 -0.00087
O3 -0.01091 0.00356 0.03116
O4 -0.00111 -0.00142 0.00097
O5 -0.00152 0.00054 0.00115
O6 0.00000 0.00020 0.00117
O7 0.00639 -0.00897 0.00258
O8 0.02140 0.01946 0.00886
O9 -0.13928 -0.10553 -0.08536
O10 -0.00007 -0.00003 0.00090
O11 0.00001 -0.00064 0.00095
O12 0.00044 -0.00028 0.00063
O13 0.00897 0.00293 -0.01038
O14 0.00036 0.00374 0.00003
O15 0.00418 0.00080 -0.00017
O16 -0.00010 0.00097 -0.00079
O17 -0.00047 0.00020 -0.00014
O18 -0.00108 0.00054 -0.00011
O19 0.00110 0.00942 -0.00041
O20 0.02426 0.00402 -0.00395
O21 0.00416 0.00233 0.00049
O22 -0.00046 -0.00044 0.00305
O23 0.00046 -0.00020 0.00030
O24 -0.00018 0.00000 0.00021
O25 0.00007 0.00014 -0.00064
O26 -0.00024 -0.00285 -0.00323
O27 -0.00045 0.00174 -0.00007
O28 0.00071 -0.00077 0.00006
O29 0.00048 -0.00006 0.00045
O30 0.00013 -0.00038 0.00017
O31 -0.00736 0.00005 0.00146
O32 -0.00140 0.00048 -0.00093
O33 0.00343 0.00223 0.00011
O34 0.00012 -0.00068 0.00022
O35 -0.00020 -0.00077 0.00007
O36 0.00015 -0.00051 0.00106
K1 -0.00009 0.00025 -0.00021
K2 0.00053 0.00027 0.00064
K3 0.00083 0.01677 0.00941
K4 0.00176 -0.00403 0.00230
K5 -0.00104 -0.00152 0.00123
K6 -0.00248 0.00069 -0.00019
K7 0.00073 0.00126 -0.00006
K8 0.00167 0.00259 -0.00023
Sb1 -0.00103 -0.00050 -0.00054
Sb2 0.07316 0.05101 0.04359
Sb3 0.00086 0.00096 -0.00249
Sb4 0.02950 0.03285 0.00593
Sb5 0.00112 -0.00008 -0.00191
Sb6 -0.01099 -0.01678 0.00181
Sb7 0.00159 -0.00160 -0.00050
Sb8 -0.00289 0.00678 -0.00076
Sb9 0.00130 0.00190 -0.00018
Sb10 0.00037 -0.00273 -0.00377
Sb11 -0.00084 0.00155 0.00006
Sb12 -0.00778 -0.01306 -0.00497
Au1 0.00022 0.00003 -0.00316
Au2 -0.00012 -0.00046 0.00105
Tl1 -0.00032 -0.00291 -0.00271
Tl2 0.00030 0.00034 0.00103

O9 moved by -0.00747 -0.01301 0.00000; energy -159992.159439
O1 -0.00292 -0.00206 -0.00646
O2 0.00294 0.00353 0.00083
O3 0.01168 -0.00257 -0.03182
O4 0.00061 0.00070 -0.00093
O5 -0.00019 -0.00101 -0.00191
O6 -0.00166 -0.00066 -0.00201
O7 -0.00710 0.00782 -0.00229
O8 -0.02254 -0.02118 -0.00882
O9 0.14522 0.10536 0.08898
O10 0.00007 -0.00085 -0.00078
O11 -0.00013 0.00026 0.00051
O12 0.00020 0.00015 -0.00085
O13 -0.00827 -0.00159 0.01019
O14 -0.00046 -0.00544 0.00029
O15 -0.00412 -0.00108 0.00069
O16 -0.00072 -0.00023 -0.00043
O17 -0.00039 0.00030 0.00104
O18 0.00019 0.00137 -0.00043
O19 -0.00211 -0.00995 0.00141
O20 -0.02262 -0.00516 0.00421
O21 -0.00252 -0.00071 -0.00001
O22 -0.00055 -0.00022 0.00118
O23 0.00000 -0.00101 0.00010
O24 -0.00015 -0.00098 -0.00084
O25 0.00045 -0.00046 0.00101
O26 -0.00109 0.00291 -0.00074
O27 -0.00147 -0.00100 -0.00035
O28 0.00031 -0.00090 -0.00035
O29 -0.00081 0.00007 -0.00117
O30 -0.00035 0.00011 0.00049
O31 0.00713 0.00097 -0.00187
O32 0.00210 -0.00125 0.00184
O33 -0.00354 -0.00099 0.00006
O34 -0.00017 -0.00053 -0.00071
O35 0.00000 -0.00063 -0.00076
O36 -0.00018 -0.00034 0.00084
K1 -0.00046 0.00040 -0.00002
K2 -0.00057 -0.00026 0.00007
K3 -0.00122 -0.01536 -0.00930
K4 -0.00121 0.00367 -0.00270
K5 0.00138 0.00159 -0.00083
K6 0.00224 -0.00129 -0.00030
K7 -0.00043 -0.00062 0.00078
K8 -0.00195 -0.00201 0.00104
Sb1 0.00121 0.00048 0.00172
Sb2 -0.07957 -0.04831 -0.05111
Sb3 0.00060 0.00091 0.00162
Sb4 -0.03067 -0.03514 -0.00034
Sb5 0.00044 0.00185 0.00020
Sb6 0.00835 0.01760 -0.00635
Sb7 0.00041 0.00019 -0.00033
Sb8 0.00047 -0.00437 0.00407
Sb9 0.00065 -0.00175 0.00032
Sb10 0.00155 0.00139 -0.00111
Sb11 0.00051 0.00062 0.00165
Sb12 0.00996 0.01493 0.00935
Au1 0.00044 0.00032 0.00038
Au2 0.00009 -0.00033 0.00068
Tl1 -0.00025 0.00200 0.00139
Tl2 0.00123 0.00078 -0.00097

O9 moved by 0.00332 0.00017 0.01463; energy -159992.158767
O1 0.00558 0.00459 0.00143
O2 0.01083 -0.00699 0.00124
O3 -0.00439 0.03365 0.05087
O4 -0.00176 0.00070 0.00549
O5 -0.00129 0.00092 0.00191
O6 0.00006 0.00044 0.00203
O7 -0.00168 -0.00053 -0.00634
O8 -0.00005 -0.00009 -0.00558
O9 -0.06779 -0.09320 -0.24212
O10 -0.00028 0.00034 0.00254
O11 -0.00148 0.00024 0.00365
O12 0.00085 -0.00024 0.00220
O13 -0.00839 -0.00278 -0.00270
O14 0.00079 -0.00055 -0.00195
O15 0.00214 -0.00027 -0.00203
O16 -0.00031 0.00037 0.00053
O17 -0.00070 -0.00044 0.00287
O18 -0.00036 -0.00114 0.00275
O19 0.00078 0.00194 -0.00295
O20 0.01611 0.00575 -0.00959
O21 0.00225 0.00087 -0.00181
O22 -0.00020 -0.00043 0.00499
O23 0.00038 -0.00047 0.00151
O24 0.00059 -0.00097 0.00289
O25 -0.00054 -0.00205 -0.00255
O26 -0.00409 0.00289 -0.00357
O27 -0.00080 0.00050 -0.00147
O28 0.00073 -0.00078 0.00120
O29 0.00201 0.00098 0.00246
O30 -0.00085 -0.00048 0.00177
O31 0.00659 -0.00894 -0.00940
O32 -0.00098 -0.00206 -0.00325
O33 0.00155 0.00076 -0.00166
O34 0.00070 -0.00059 0.00229
O35 -0.00025 -0.00077 0.00162
O36 -0.00015 -0.00075 0.00300
K1 0.00008 0.00071 -0.00134
K2 0.00110 -0.00023 0.00045
K3 0.00033 0.01053 0.00830
K4 0.00097 0.00429 0.00039
K5 0.00012 -0.00045 0.00039
K6 -0.00157 -0.00011 0.00050
K7 0.00035 0.00144 -0.00341
K8 0.00186 -0.00028 0.00296
Sb1 -0.00114 -0.00050 -0.00325
Sb2 0.08039 0.03222 0.10504
Sb3 0.00078 -0.00174 -0.00609
Sb4 -0.03287 0.02253 0.09227
Sb5 0.00021 0.00065 -0.00559
Sb6 -0.00041 -0.00330 0.00989
Sb7 0.00074 -0.00004 -0.00461
Sb8 -0.00733 0.00776 0.01103
Sb9 0.00345 0.00182 -0.00580
Sb10 -0.00015 0.00047 0.00486
Sb11 -0.00089 0.00185 -0.00320
Sb12 -0.00195 -0.00323 0.00678
Au1 0.00033 0.00027 -0.00366
Au2 -0.00003 -0.00017 -0.00042
Tl1 -0.00080 -0.00524 -0.00543
Tl2 0.00087 0.00031 -0.00229

O9 moved by -0.00332 -0.00017 -0.01463; energy -159992.158724
O1 -0.00438 -0.00500 -0.00215
O2 -0.01062 0.00550 -0.00135
O3 0.00514 -0.03424 -0.05307
O4 0.00125 -0.00140 -0.00542
O5 -0.00041 -0.00139 -0.00270
O6 -0.00171 -0.00088 -0.00288
O7 0.00111 -0.00075 0.00668
O8 -0.00035 -0.00095 0.00583
O9 0.07374 0.09706 0.24830
O10 0.00029 -0.00123 -0.00243
O11 0.00135 -0.00061 -0.00218
O12 -0.00021 0.00012 -0.00243
O13 0.00899 0.00409 0.00278
O14 -0.00093 -0.00115 0.00233
O15 -0.00212 -0.00001 0.00260
O16 -0.00051 0.00038 -0.00176
O17 -0.00016 0.00092 -0.00198
O18 -0.00054 0.00304 -0.00328
O19 -0.00181 -0.00245 0.00395
O20 -0.01493 -0.00688 0.00978
O21 -0.00064 0.00073 0.00231
O22 -0.00081 -0.00023 -0.00075
O23 0.00007 -0.00074 -0.00111
O24 -0.00094 -0.00002 -0.00352
O25 0.00107 0.00174 0.00295
O26 0.00280 -0.00284 -0.00039
O27 -0.00110 0.00023 0.00108
O28 0.00031 -0.00090 -0.00151
O29 -0.00231 -0.00094 -0.00316
O30 0.00062 0.00020 -0.00112
O31 -0.00691 0.00999 0.00897
O32 0.00169 0.00129 0.00418
O33 -0.00155 0.00049 0.00185
O34 -0.00075 -0.00061 -0.00277
O35 0.00006 -0.00063 -0.00231
O36 0.00012 -0.00011 -0.00110
K1 -0.00065 -0.00006 0.00109
K2 -0.00114 0.00024 0.00028
K3 -0.00064 -0.00937 -0.00859
K4 -0.00037 -0.00466 -0.00072
K5 0.00021 0.00052 0.00006
K6 0.00131 -0.00050 -0.00095
K7 -0.00006 -0.00083 0.00415
K8 -0.00172 0.00072 -0.00157
Sb1 0.00132 0.00045 0.00443
Sb2 -0.08973 -0.03165 -0.11311
Sb3 0.00068 0.00360 0.00523
Sb4 0.03407 -0.02549 -0.08752
Sb5 0.00133 0.00113 0.00389
Sb6 -0.00209 0.00420 -0.01455
Sb7 0.00128 -0.00137 0.00378
Sb8 0.00499 -0.00533 -0.00789
Sb9 -0.00147 -0.00166 0.00592
Sb10 0.00199 -0.00184 -0.00984
Sb11 0.00054 0.00033 0.00490
Sb12 0.00402 0.00506 -0.00266
Au1 0.00032 0.00008 0.00085
Au2 -0.00001 -0.00062 0.00214
Tl1 0.00024 0.00443 0.00417
Tl2 0.00066 0.00082 0.00232

O10 moved by 0.01500 0.00000 0.00000; energy -159992.159468
O1 0.00076 -0.00019 -0.00069
O2 0.00009 -0.00149 0.00093
O3 0.00023 -0.00114 -0.00109
O4 -0.00294 -0.00130 -0.00126
O5 -0.00566 0.01110 0.02749
O6 0.00416 -0.00620 -0.01079
O7 -0.00044 -0.00058 0.00059
O8 -0.00007 -0.00044 -0.00017
O9 0.00042 -0.00013 -0.00007
O10 -0.15896 0.06763 -0.08826
O11 -0.00370 0.00405 0.00192
O12 0.01623 -0.01648 -0.00389
O13 0.00050 0.00077 -0.00017
O14 0.00089 -0.00028 -0.00059
O15 -0.00042 -0.00011 0.00015
O16 0.00364 0.00216 -0.00071
O17 0.00112 0.00068 0.00047
O18 0.00343 -0.00141 0.00433
O19 -0.00032 -0.00028 -0.00004
O20 0.00054 -0.00063 -0.00002
O21 0.00094 0.00082 0.00034
O22 0.00145 -0.00196 0.00223
O23 0.01086 0.00321 -0.00040
O24 0.02806 -0.00742 0.00489
O25 -0.00088 0.00034 0.00110
O26 -0.00094 0.00026 -0.00187
O27 -0.00005 0.00111 0.00137
O28 -0.00452 -0.00103 -0.00093
O29 0.00273 -0.00325 -0.00065
O30 -0.00005 -0.00017 -0.00018
O31 -0.00022 0.00043 -0.00001
O32 0.00033 -0.00042 0.00121
O33 -0.00020 0.00084 0.00065
O34 0.00338 -0.00303 0.00041
O35 -0.00304 -0.00992 0.00123
O36 0.00006 0.00108 0.00088
K1 0.00716 -0.00257 0.00423
K2 -0.00121 -0.00085 -0.00045
K3 0.00113 0.00013 -0.00026
K4 -0.00019 -0.00021 -0.00037
K5 0.00050 -0.00103 0.00190
K6 -0.00017 -0.00023 -0.00024
K7 -0.00085 0.00225 -0.00074
K8 -0.00005 0.00140 0.00063
Sb1 -0.01963 -0.00007 0.00490
Sb2 -0.00140 0.00227 -0.00209
Sb3 0.04345 -0.00421 0.00956
Sb4 0.00041 -0.00101 0.00269
Sb5 0.08515 -0.03548 0.05066
Sb6 -0.00145 0.00005 -0.00174
Sb7 -0.01551 0.00034 -0.00675
Sb8 -0.00064 0.00129 0.00055
Sb9 -0.00031 -0.00034 -0.00117
Sb10 0.00162 -0.00100 -0.00384
Sb11 0.00376 0.00552 -0.00135
Sb12 -0.00030 0.00060 0.00209
Au1 0.00038 0.00019 -0.00091
Au2 -0.00005 -0.00047 0.00009
Tl1 0.00136 -0.00084 0.00192
Tl2 -0.00056 -0.00236 0.00237

O10 moved by -0.01500 0.00000 0.00000; energy -159992.159451
O1 0.00043 -0.00022 -0.00006
O2 0.00031 -0.00012 -0.00093
O3 0.00024 0.00194 0.00064
O4 0.00244 0.00066 0.00135
O5 0.00433 -0.01174 -0.02844
O6 -0.00580 0.00566 0.00976
O7 -0.00014 -0.00070 -0.00028
O8 -0.00045 -0.00065 0.00033
O9 0.00029 0.00012 0.00054
O10 0.16247 -0.07310 0.09180
O11 0.00366 -0.00426 -0.00043
O12 -0.01547 0.01602 0.00368
O13 0.00011 0.00057 0.00019
O14 -0.00103 -0.00142 0.00097
O15 0.00048 -0.00016 0.00040
O16 -0.00447 -0.00145 -0.00055
O17 -0.00199 -0.00016 0.00040
O18 -0.00422 0.00330 -0.00489
O19 -0.00071 -0.00021 0.00106
O20 0.00068 -0.00047 0.00027
O21 0.00068 0.00080 0.00016
O22 -0.00251 0.00138 0.00200
O23 -0.01041 -0.00447 0.00078
O24 -0.02931 0.00659 -0.00557
O25 0.00141 -0.00067 -0.00072
O26 -0.00033 -0.00024 -0.00215
O27 -0.00185 -0.00037 -0.00177
O28 0.00561 -0.00069 0.00059
O29 -0.00305 0.00326 -0.00008
O30 -0.00017 -0.00009 0.00084
O31 0.00010 0.00045 -0.00046
O32 0.00039 -0.00038 -0.00027
O33 0.00020 0.00041 -0.00046
O34 -0.00342 0.00182 -0.00090
O35 0.00286 0.00872 -0.00192
O36 -0.00006 -0.00191 0.00099
K1 -0.00736 0.00313 -0.00398
K2 0.00114 0.00086 0.00115
K3 -0.00138 0.00054 -0.00025
K4 0.00079 -0.00015 -0.00001
K5 -0.00015 0.00110 -0.00147
K6 -0.00009 -0.00037 -0.00024
K7 0.00115 -0.00163 0.00148
K8 -0.00022 -0.00082 0.00019
Sb1 0.01984 0.00014 -0.00366
Sb2 -0.00016 0.00083 -0.00181
Sb3 -0.04208 0.00662 -0.00996
Sb4 -0.00132 -0.00124 0.00263
Sb5 -0.08723 0.04146 -0.05652
Sb6 -0.00113 0.00073 -0.00287
Sb7 0.01758 -0.00184 0.00609
Sb8 -0.00174 0.00114 0.00269
Sb9 0.00227 0.00033 0.00129
Sb10 0.00016 -0.00028 -0.00103
Sb11 -0.00414 -0.00331 0.00313
Sb12 0.00240 0.00123 0.00211
Au1 0.00028 0.00015 -0.00188
Au2 0.00001 -0.00033 0.00167
Tl1 -0.00194 -0.00004 -0.00322
Tl2 0.00206 0.00352 -0.00233

O10 moved by 0.00747 0.01301 0.00000; energy -159992.159506
O1 0.00062 -0.00006 -0.00047
O2 0.00000 -0.00075 0.00003
O3 0.00031 0.00104 0.00029
O4 -0.00032 0.00421 0.00472
O5 0.00626 -0.00918 0.02802
O6 -0.00386 -0.00450 -0.00072
O7 -0.00018 -0.00032 0.00034
O8 -0.00018 -0.00043 0.00010
O9 0.00029 0.00040 0.00079
O10 -0.02020 -0.16535 -0.08524
O11 0.00773 0.02553 0.00654
O12 -0.01011 0.00165 0.00212
O13 0.00052 0.00104 -0.00039
O14 -0.00089 -0.00185 0.00096
O15 0.00001 -0.00020 0.00004
O16 -0.00020 0.00036 -0.00116
O17 0.00063 0.00144 0.00046
O18 -0.00240 -0.00086 -0.00122
O19 -0.00071 -0.00056 0.00106
O20 0.00042 -0.00034 0.00006
O21 0.00105 0.00071 0.00047
O22 -0.00104 0.00225 0.00168
O23 0.00219 -0.00166 -0.00039
O24 0.00370 -0.00606 0.00075
O25 0.00042 -0.00063 0.00085
O26 -0.00083 0.00006 -0.00144
O27 -0.00076 0.00041 0.00011
O28 -0.00212 0.00856 -0.01093
O29 -0.00153 0.00417 -0.00038
O30 0.00385 0.00259 0.00073
O31 -0.00022 0.00033 0.00010
O32 0.00054 -0.00068 0.00150
O33 -0.00004 0.00041 0.00012
O34 -0.00057 0.00296 0.00022
O35 -0.00627 0.01847 -0.00178
O36 0.00672 0.00518 0.00079
K1 0.00204 0.00137 0.00160
K2 -0.00147 -0.00071 -0.00068
K3 0.00052 0.00016 -0.00164
K4 0.00006 -0.00003 -0.00043
K5 -0.00050 0.00095 0.00170
K6 -0.00032 -0.00087 0.00045
K7 0.00076 -0.00077 0.00021
K8 0.00087 -0.00027 0.00038
Sb1 0.00621 0.00181 -0.00194
Sb2 -0.00061 0.00099 -0.00243
Sb3 0.00968 0.10036 0.05211
Sb4 -0.00009 -0.00189 0.00193
Sb5 0.01797 0.03903 0.00791
Sb6 -0.00166 0.00083 -0.00232
Sb7 -0.00063 -0.00150 -0.00177
Sb8 -0.00120 0.00156 0.00112
Sb9 -0.00571 -0.01458 -0.00601
Sb10 0.00106 0.00013 -0.00348
Sb11 -0.00892 -0.01599 0.00355
Sb12 0.00090 0.00075 0.00182
Au1 0.00021 0.00011 -0.00063
Au2 -0.00021 -0.00055 -0.00018
Tl1 0.00127 0.00070 -0.00341
Tl2 -0.00303 0.00014 0.00350

O10 moved by -0.00747 -0.01301 0.00000; energy -159992.159497
O1 0.00058 -0.00035 -0.00028
O2 0.00040 -0.00086 -0.00003
O3 0.00017 -0.00026 -0.00076
O4 -0.00015 -0.00481 -0.00471
O5 -0.00792 0.00910 -0.02902
O6 0.00220 0.00412 -0.00017
O7 -0.00041 -0.00095 -0.00004
O8 -0.00034 -0.00066 0.00006
O9 0.00041 -0.00040 -0.00033
O10 0.01792 0.17051 0.08959
O11 -0.00814 -0.02669 -0.00515
O12 0.01095 -0.00185 -0.00236
O13 0.00009 0.00030 0.00041
O14 0.00077 0.00017 -0.00059
O15 0.00004 -0.00007 0.00051
O16 -0.00061 0.00039 -0.00006
O17 -0.00148 -0.00096 0.00041
O18 0.00157 0.00274 0.00072
O19 -0.00032 0.00006 -0.00004
O20 0.00080 -0.00075 0.00019
O21 0.00058 0.00091 0.00002
O22 0.00007 -0.00299 0.00255
O23 -0.00170 0.00045 0.00079
O24 -0.00390 0.00508 -0.00135
O25 0.00011 0.00030 -0.00047
O26 -0.00045 -0.00004 -0.00257
O27 -0.00114 0.00032 -0.00053
O28 0.00309 -0.01016 0.01043
O29 0.00120 -0.00414 -0.00035
O30 -0.00410 -0.00286 -0.00011
O31 0.00009 0.00054 -0.00057
O32 0.00018 -0.00013 -0.00057
O33 0.00005 0.00083 0.00006
O34 0.00052 -0.00415 -0.00071
O35 0.00587 -0.01964 0.00111
O36 -0.00678 -0.00602 0.00111
K1 -0.00264 -0.00076 -0.00184
K2 0.00141 0.00071 0.00139
K3 -0.00078 0.00051 0.00114
K4 0.00054 -0.00033 0.00004
K5 0.00084 -0.00086 -0.00126
K6 0.00007 0.00027 -0.00092
K7 -0.00046 0.00140 0.00052
K8 -0.00114 0.00085 0.00044
Sb1 -0.00602 -0.00190 0.00319
Sb2 -0.00097 0.00212 -0.00146
Sb3 -0.00624 -0.10422 -0.05726
Sb4 -0.00080 -0.00036 0.00340
Sb5 -0.01605 -0.03753 -0.00916
Sb6 -0.00092 -0.00006 -0.00229
Sb7 0.00253 0.00018 0.00091
Sb8 -0.00118 0.00085 0.00212
Sb9 0.00762 0.01484 0.00632
Sb10 0.00072 -0.00140 -0.00138
Sb11 0.00867 0.01813 -0.00178
Sb12 0.00119 0.00109 0.00239
Au1 0.00045 0.00024 -0.00216
Au2 0.00017 -0.00024 0.00189
Tl1 -0.00182 -0.00158 0.00211
Tl2 0.00461 0.00095 -0.00347

O10 moved by 0.00332 0.00017 0.01463; energy -159992.158663
O1 0.00055 -0.00011 0.00054
O2 -0.00014 -0.00133 0.00174
O3 0.00072 0.00291 0.00286
O4 0.00015 0.00638 -0.00127
O5 0.02561 0.01970 0.05359
O6 -0.00863 0.00464 -0.00306
O7 -0.00078 -0.00037 0.00217
O8 -0.00036 -0.00072 0.00152
O9 0.00041 0.00090 0.00264
O10 -0.12026 -0.03522 -0.24487
O11 -0.00243 -0.00340 -0.00583
O12 0.00960 -0.00872 -0.00859
O13 0.00061 0.00070 0.00102
O14 -0.00140 -0.00253 0.00261
O15 -0.00036 -0.00021 0.00127
O16 0.00035 -0.00012 -0.00274
O17 0.00018 0.00043 -0.00094
O18 0.00683 -0.00210 -0.00006
O19 -0.00119 -0.00058 0.00289
O20 0.00085 -0.00064 0.00158
O21 0.00122 0.00085 0.00215
O22 0.00003 -0.00086 -0.00048
O23 0.00320 -0.00020 -0.00310
O24 0.00294 -0.00208 -0.00548
O25 0.00027 -0.00029 0.00299
O26 -0.00070 0.00019 -0.00095
O27 -0.00016 0.00126 0.00239
O28 0.00022 -0.01231 -0.00053
O29 0.00008 -0.00096 -0.00278
O30 -0.00127 -0.00011 -0.00214
O31 0.00000 0.00021 0.00147
O32 0.00101 -0.00085 0.00381
O33 -0.00016 0.00091 0.00241
O34 0.00049 -0.00120 -0.00257
O35 -0.00202 0.00321 -0.00604
O36 -0.00042 0.00043 -0.00228
K1 0.00749 -0.00248 0.00796
K2 -0.00244 -0.00145 -0.00199
K3 0.00120 -0.00087 -0.00395
K4 -0.00019 0.00017 -0.00166
K5 0.00200 0.00086 -0.00166
K6 -0.00015 -0.00007 -0.00186
K7 -0.00039 0.00091 0.00084
K8 -0.00026 0.00037 -0.00062
Sb1 -0.00033 -0.00226 0.01225
Sb2 0.00031 0.00121 -0.00531
Sb3 0.01291 0.06181 0.09709
Sb4 -0.00136 -0.00166 -0.00063
Sb5 0.06852 -0.03073 0.10062
Sb6 -0.00156 0.00096 -0.00546
Sb7 -0.00583 0.00006 0.00391
Sb8 -0.00108 0.00197 -0.00323
Sb9 -0.00091 -0.00254 0.00631
Sb10 0.00036 -0.00070 -0.00726
Sb11 0.00140 0.00656 0.01091
Sb12 0.00131 0.00051 -0.00138
Au1 -0.00014 0.00033 -0.00056
Au2 -0.00016 -0.00061 0.00130
Tl1 0.00174 -0.00132 -0.00364
Tl2 0.00258 0.00111 0.00213

O10 moved by -0.00332 -0.00017 -0.01463; energy -159992.158626
O1 0.00064 -0.00030 -0.00130
O2 0.00055 -0.00028 -0.00174
O3 -0.00023 -0.00211 -0.00330
O4 -0.00063 -0.00709 0.00136
O5 -0.02842 -0.02106 -0.05652
O6 0.00697 -0.00509 0.00227
O7 0.00020 -0.00092 -0.00187
O8 -0.00016 -0.00037 -0.00136
O9 0.00030 -0.00091 -0.00217
O10 0.12504 0.03452 0.25112
O11 0.00238 0.00326 0.00734
O12 -0.00903 0.00861 0.00832
O13 0.00000 0.00064 -0.00101
O14 0.00127 0.00083 -0.00225
O15 0.00040 -0.00007 -0.00073
O16 -0.00119 0.00086 0.00154
O17 -0.00105 0.00006 0.00183
O18 -0.00773 0.00401 -0.00044
O19 0.00017 0.00009 -0.00187
O20 0.00037 -0.00046 -0.00132
O21 0.00039 0.00076 -0.00166
O22 -0.00105 0.00020 0.00469
O23 -0.00274 -0.00102 0.00348
O24 -0.00315 0.00104 0.00493
O25 0.00024 -0.00003 -0.00262
O26 -0.00057 -0.00017 -0.00308
O27 -0.00173 -0.00051 -0.00279
O28 0.00082 0.01073 0.00021
O29 -0.00043 0.00100 0.00207
O30 0.00105 -0.00017 0.00281
O31 -0.00012 0.00067 -0.00194
O32 -0.00030 0.00005 -0.00289
O33 0.00018 0.00034 -0.00222
O34 -0.00057 -0.00001 0.00207
O35 0.00181 -0.00463 0.00535
O36 0.00042 -0.00126 0.00415
K1 -0.00734 0.00300 -0.00755
K2 0.00241 0.00147 0.00270
K3 -0.00149 0.00155 0.00347
K4 0.00080 -0.00053 0.00126
K5 -0.00168 -0.00079 0.00207
K6 -0.00010 -0.00053 0.00137
K7 0.00068 -0.00028 -0.00007
K8 0.00000 0.00020 0.00142
Sb1 0.00067 0.00223 -0.01111
Sb2 -0.00187 0.00191 0.00142
Sb3 -0.01074 -0.06378 -0.09928
Sb4 0.00044 -0.00060 0.00596
Sb5 -0.07230 0.03688 -0.10568
Sb6 -0.00101 -0.00018 0.00087
Sb7 0.00781 -0.00145 -0.00481
Sb8 -0.00127 0.00048 0.00646
Sb9 0.00284 0.00260 -0.00626
Sb10 0.00142 -0.00061 0.00240
Sb11 -0.00169 -0.00436 -0.00925
Sb12 0.00077 0.00132 0.00559
Au1 0.00079 0.00001 -0.00220
Au2 0.00011 -0.00019 0.00047
Tl1 -0.00227 0.00041 0.00234
Tl2 -0.00106 0.00002 -0.00200

O11 moved by 0.01500 0.00000 0.00000; energy -159992.159505
O1 0.00065 -0.00062 0.00010
O2 -0.00007 -0.00084 0.00061
O3 0.00110 0.00004 -0.00068
O4 -0.00341 -0.01265 -0.03349
O5 -0.00620 0.00155 -0.00065
O6 0.00353 0.00249 -0.00648
O7 -0.00088 -0.00053 -0.00005
O8 -0.00031 -0.00094 -0.00039
O9 0.00088 -0.00022 -0.00133
O10 -0.00368 0.01090 -0.00171
O11 -0.15509 -0.06364 0.08897
O12 0.02849 0.00808 -0.00753
O13 0.00162 0.00232 -0.00305
O14 0.00056 -0.00302 -0.00245
O15 -0.00209 0.00010 -0.00138
O16 0.00120 0.00014 -0.00092
O17 -0.00249 0.00026 0.00123
O18 -0.00037 0.00072 0.00064
O19 0.00014 -0.00016 -0.00090
O20 0.00052 -0.00039 -0.00138
O21 0.00062 0.00045 -0.00064
O22 -0.00270 -0.00650 0.00187
O23 0.00361 0.00171 0.00064
O24 -0.00072 -0.00219 0.00137
O25 -0.00007 0.00022 0.00016
O26 -0.00055 0.00060 -0.00398
O27 -0.00069 0.00044 -0.00018
O28 0.00298 0.00268 -0.00029
O29 0.00409 -0.00216 -0.00053
O30 0.00573 0.00663 0.00946
O31 0.00037 0.00059 -0.00128
O32 -0.00004 -0.00018 -0.00014
O33 -0.00015 0.00080 -0.00032
O34 0.00807 -0.00393 0.00058
O35 0.00190 0.00116 0.00032
O36 0.01309 0.01280 0.00112
K1 -0.00133 -0.00140 -0.00235
K2 0.00072 0.00082 -0.00034
K3 -0.00013 -0.00037 0.00195
K4 0.00031 0.00010 0.00054
K5 0.00016 -0.00110 0.00083
K6 -0.00056 -0.00040 -0.00030
K7 -0.00221 0.00112 -0.00179
K8 -0.00167 0.00134 0.00210
Sb1 -0.01755 -0.00151 0.00788
Sb2 -0.00087 0.00209 -0.00159
Sb3 0.07862 0.03410 -0.04517
Sb4 -0.00216 -0.00216 0.00501
Sb5 0.00654 -0.00557 0.00098
Sb6 -0.00082 0.00062 0.00181
Sb7 -0.00156 0.00050 0.00055
Sb8 0.00075 0.00138 0.00218
Sb9 0.04316 0.01540 -0.00366
Sb10 0.00098 -0.00218 -0.00102
Sb11 -0.01619 0.00130 -0.00185
Sb12 -0.00016 0.00230 0.00318
Au1 0.00041 0.00021 -0.00307
Au2 0.00057 -0.00029 0.00450
Tl1 0.00058 0.00023 -0.00138
Tl2 0.01281 -0.00326 -0.00623

O11 moved by -0.01500 0.00000 0.00000; energy -159992.159523
O1 0.00054 0.00021 -0.00088
O2 0.00047 -0.00077 -0.00060
O3 -0.00062 0.00075 0.00023
O4 0.00254 0.01179 0.03328
O5 0.00444 -0.00207 -0.00017
O6 -0.00529 -0.00296 0.00559
O7 0.00030 -0.00075 0.00036
O8 -0.00022 -0.00014 0.00055
O9 -0.00017 0.00022 0.00180
O10 0.00367 -0.01161 0.00181
O11 0.15179 0.05847 -0.08442
O12 -0.02706 -0.00804 0.00721
O13 -0.00101 -0.00098 0.00306
O14 -0.00069 0.00135 0.00283
O15 0.00215 -0.00038 0.00194
O16 -0.00202 0.00062 -0.00031
O17 0.00163 0.00030 -0.00031
O18 -0.00053 0.00120 -0.00118
O19 -0.00117 -0.00034 0.00192
O20 0.00070 -0.00071 0.00163
O21 0.00100 0.00117 0.00113
O22 0.00163 0.00596 0.00239
O23 -0.00310 -0.00284 -0.00025
O24 0.00036 0.00124 -0.00200
O25 0.00060 -0.00055 0.00022
O26 -0.00072 -0.00058 -0.00004
O27 -0.00121 0.00030 -0.00023
O28 -0.00195 -0.00438 -0.00003
O29 -0.00441 0.00216 -0.00022
O30 -0.00600 -0.00700 -0.00899
O31 -0.00049 0.00029 0.00081
O32 0.00075 -0.00062 0.00107
O33 0.00016 0.00044 0.00050
O34 -0.00811 0.00271 -0.00105
O35 -0.00211 -0.00257 -0.00101
O36 -0.01326 -0.01398 0.00083
K1 0.00076 0.00203 0.00210
K2 -0.00078 -0.00081 0.00106
K3 -0.00013 0.00106 -0.00245
K4 0.00029 -0.00047 -0.00093
K5 0.00017 0.00117 -0.00039
K6 0.00031 -0.00020 -0.00018
K7 0.00250 -0.00048 0.00251
K8 0.00142 -0.00077 -0.00129
Sb1 0.01767 0.00140 -0.00653
Sb2 -0.00069 0.00102 -0.00230
Sb3 -0.07367 -0.02815 0.04054
Sb4 0.00125 -0.00009 0.00032
Sb5 -0.00495 0.00738 -0.00261
Sb6 -0.00176 0.00017 -0.00642
Sb7 0.00355 -0.00205 -0.00141
Sb8 -0.00313 0.00105 0.00105
Sb9 -0.04107 -0.01465 0.00436
Sb10 0.00080 0.00090 -0.00385
Sb11 0.01585 0.00096 0.00360
Sb12 0.00225 -0.00048 0.00103
Au1 0.00024 0.00014 0.00031
Au2 -0.00062 -0.00052 -0.00277
Tl1 -0.00114 -0.00113 0.00008
Tl2 -0.01170 0.00464 0.00676

O11 moved by 0.00747 0.01301 0.00000; energy -159992.158629
O1 0.00028 -0.00043 -0.00252
O2 0.00007 -0.00149 0.00057
O3 0.00036 0.00027 -0.00008
O4 -0.01183 -0.02176 -0.00105
O5 -0.00349 0.00871 -0.01019
O6 0.00505 0.00038 -0.00756
O7 -0.00047 -0.00115 0.00025
O8 -0.00054 -0.00036 -0.00062
O9 0.00030 -0.00038 -0.00008
O10 0.00187 0.02961 -0.00490
O11 -0.13235 -0.23669 -0.00356
O12 0.02452 0.00235 -0.00631
O13 0.00032 0.00019 0.00045
O14 -0.00021 -0.00089 -0.00057
O15 -0.00038 -0.00010 0.00004
O16 0.00032 0.00136 -0.00063
O17 -0.00249 0.00472 0.00496
O18 -0.00371 0.00306 0.00076
O19 -0.00031 0.00008 -0.00012
O20 0.00080 -0.00092 -0.00009
O21 0.00070 0.00076 -0.00003
O22 -0.00922 0.01989 0.00597
O23 0.00358 0.00464 0.00056
O24 -0.00733 0.00281 0.00190
O25 0.00017 0.00059 0.00026
O26 -0.00028 0.00011 -0.00479
O27 -0.00059 0.00101 -0.00028
O28 0.00426 0.00653 -0.00068
O29 0.00368 -0.00223 -0.00143
O30 0.01001 0.00345 0.00877
O31 0.00030 0.00073 -0.00115
O32 0.00019 -0.00028 -0.00019
O33 0.00007 0.00104 -0.00042
O34 0.00698 -0.00504 -0.00120
O35 0.00213 0.00405 0.00060
O36 0.02278 0.01543 0.00199
K1 -0.00245 -0.00180 -0.00289
K2 0.00108 0.00180 0.00074
K3 -0.00040 0.00091 0.00128
K4 0.00054 -0.00042 0.00007
K5 -0.00072 -0.00158 0.00074
K6 -0.00069 -0.00041 -0.00059
K7 -0.00064 0.00178 -0.00115
K8 -0.00007 0.00062 0.00084
Sb1 -0.01508 -0.00268 0.00688
Sb2 0.00050 0.00321 -0.00120
Sb3 0.06913 0.07818 -0.04010
Sb4 -0.00190 0.00034 0.00397
Sb5 0.01594 -0.01990 0.00365
Sb6 -0.00138 0.00009 -0.00159
Sb7 0.00475 -0.01391 -0.00633
Sb8 -0.00064 0.00163 0.00142
Sb9 0.03257 0.10992 0.05152
Sb10 0.00066 -0.00285 -0.00115
Sb11 -0.02248 0.00235 -0.00374
Sb12 0.00057 -0.00060 0.00355
Au1 -0.00003 0.00098 0.00190
Au2 0.00042 0.00007 0.00705
Tl1 0.00098 -0.00143 -0.00210
Tl2 0.00386 0.00365 -0.00134

O11 moved by -0.00747 -0.01301 0.00000; energy -159992.158632
O1 0.00091 0.00002 0.00177
O2 0.00033 -0.00012 -0.00057
O3 0.00013 0.00053 -0.00036
O4 0.01108 0.02121 0.00162
O5 0.00171 -0.00915 0.00919
O6 -0.00678 -0.00088 0.00670
O7 -0.00011 -0.00013 0.00005
O8 0.00002 -0.00073 0.00078
O9 0.00041 0.00038 0.00056
O10 -0.00167 -0.02969 0.00497
O11 0.12645 0.24035 0.01746
O12 -0.02351 -0.00257 0.00608
O13 0.00031 0.00119 -0.00048
O14 0.00008 -0.00083 0.00091
O15 0.00041 -0.00018 0.00050
O16 -0.00114 -0.00062 -0.00060
O17 0.00163 -0.00411 -0.00406
O18 0.00280 -0.00114 -0.00132
O19 -0.00072 -0.00058 0.00113
O20 0.00041 -0.00017 0.00032
O21 0.00092 0.00085 0.00051
O22 0.00848 -0.02082 -0.00165
O23 -0.00312 -0.00585 -0.00016
O24 0.00694 -0.00380 -0.00253
O25 0.00036 -0.00093 0.00013
O26 -0.00100 -0.00009 0.00080
O27 -0.00129 -0.00028 -0.00013
O28 -0.00323 -0.00820 0.00032
O29 -0.00403 0.00226 0.00070
O30 -0.01037 -0.00369 -0.00835
O31 -0.00042 0.00015 0.00068
O32 0.00052 -0.00053 0.00112
O33 -0.00006 0.00020 0.00060
O34 -0.00703 0.00388 0.00073
O35 -0.00239 -0.00542 -0.00129
O36 -0.02350 -0.01694 0.00000
K1 0.00185 0.00245 0.00262
K2 -0.00114 -0.00178 -0.00004
K3 0.00014 -0.00021 -0.00178
K4 0.00006 0.00005 -0.00045
K5 0.00105 0.00166 -0.00030
K6 0.00044 -0.00020 0.00012
K7 0.00094 -0.00117 0.00187
K8 -0.00016 -0.00007 -0.00003
Sb1 0.01526 0.00262 -0.00563
Sb2 -0.00208 -0.00012 -0.00270
Sb3 -0.06105 -0.07136 0.03334
Sb4 0.00101 -0.00264 0.00135
Sb5 -0.01426 0.02163 -0.00523
Sb6 -0.00118 0.00069 -0.00296
Sb7 -0.00271 0.01252 0.00556
Sb8 -0.00172 0.00081 0.00182
Sb9 -0.03131 -0.11871 -0.05809
Sb10 0.00112 0.00159 -0.00372
Sb11 0.02228 -0.00026 0.00558
Sb12 0.00149 0.00247 0.00067
Au1 0.00069 -0.00065 -0.00473
Au2 -0.00049 -0.00088 -0.00543
Tl1 -0.00151 0.00055 0.00076
Tl2 -0.00222 -0.00256 0.00133

O11 moved by 0.00332 0.00017 0.01463; energy -159992.159249
O1 0.00077 -0.00049 0.00097
O2 0.00041 -0.00104 0.00164
O3 0.00018 0.00074 0.00114
O4 -0.03030 0.01353 0.04325
O5 -0.00287 -0.01095 -0.00072
O6 -0.00652 -0.00233 -0.00212
O7 -0.00026 -0.00081 0.00216
O8 0.00006 -0.00020 0.00174
O9 0.00015 0.00037 0.00287
O10 0.00038 0.00826 -0.00731
O11 0.04881 -0.07448 -0.20400
O12 0.00944 0.00151 -0.00842
O13 -0.00046 -0.00091 0.00321
O14 -0.00033 0.00014 0.00283
O15 0.00028 0.00000 0.00180
O16 -0.00024 0.00033 -0.00194
O17 -0.00188 0.00730 -0.00077
O18 0.00050 0.00134 -0.00253
O19 -0.00127 -0.00048 0.00237
O20 0.00082 -0.00118 0.00234
O21 0.00122 0.00112 0.00198
O22 0.00141 -0.00611 -0.00457
O23 0.00022 0.00009 -0.00231
O24 0.00119 -0.00013 -0.00346
O25 0.00070 -0.00004 0.00144
O26 -0.00074 -0.00039 -0.00135
O27 -0.00146 0.00051 0.00092
O28 0.00170 -0.00025 -0.00234
O29 0.00063 -0.00135 -0.00293
O30 0.01081 0.00790 0.00166
O31 -0.00032 0.00057 0.00120
O32 0.00081 -0.00070 0.00224
O33 -0.00016 0.00086 0.00147
O34 0.00132 -0.00290 -0.00438
O35 0.00007 -0.00034 -0.00231
O36 -0.00305 -0.00185 -0.00467
K1 -0.00091 -0.00060 -0.00007
K2 -0.00179 0.00115 -0.00215
K3 0.00040 0.00164 -0.00352
K4 0.00014 -0.00059 -0.00133
K5 0.00044 -0.00024 -0.00074
K6 -0.00041 -0.00040 -0.00190
K7 -0.00029 0.00094 0.00052
K8 0.00178 -0.00077 -0.00142
Sb1 0.00028 -0.00020 0.00804
Sb2 -0.00150 0.00105 -0.00530
Sb3 -0.02681 -0.01313 0.07399
Sb4 0.00011 0.00002 -0.00070
Sb5 0.00105 0.00457 0.00996
Sb6 -0.00142 0.00061 -0.00700
Sb7 0.00145 -0.00188 0.00653
Sb8 -0.00220 0.00084 -0.00199
Sb9 0.00672 0.06595 0.09552
Sb10 0.00106 -0.00058 -0.00514
Sb11 -0.00775 -0.00041 0.01095
Sb12 0.00218 0.00068 -0.00135
Au1 0.00018 0.00133 -0.00091
Au2 0.00020 -0.00013 0.00182
Tl1 -0.00110 -0.00131 -0.00087
Tl2 -0.00379 0.00384 0.00605

O11 moved by -0.00332 -0.00017 -0.01463; energy -159992.159212
O1 0.00043 0.00007 -0.00173
O2 0.00000 -0.00057 -0.00164
O3 0.00029 0.00005 -0.00161
O4 0.03093 -0.01469 -0.04448
O5 0.00122 0.01055 -0.00008
O6 0.00483 0.00188 0.00132
O7 -0.00033 -0.00047 -0.00186
O8 -0.00058 -0.00089 -0.00158
O9 0.00055 -0.00038 -0.00241
O10 -0.00037 -0.00919 0.00740
O11 -0.05076 0.07872 0.20907
O12 -0.00892 -0.00171 0.00821
O13 0.00107 0.00224 -0.00319
O14 0.00021 -0.00182 -0.00246
O15 -0.00024 -0.00027 -0.00125
O16 -0.00058 0.00042 0.00074
O17 0.00101 -0.00679 0.00167
O18 -0.00139 0.00057 0.00200
O19 0.00024 -0.00001 -0.00136
O20 0.00040 0.00009 -0.00210
O21 0.00040 0.00050 -0.00148
O22 -0.00240 0.00553 0.00882
O23 0.00022 -0.00130 0.00272
O24 -0.00152 -0.00085 0.00282
O25 -0.00018 -0.00029 -0.00107
O26 -0.00053 0.00041 -0.00269
O27 -0.00044 0.00022 -0.00133
O28 -0.00068 -0.00146 0.00205
O29 -0.00097 0.00139 0.00223
O30 -0.01122 -0.00833 -0.00114
O31 0.00021 0.00030 -0.00168
O32 -0.00010 -0.00010 -0.00131
O33 0.00017 0.00038 -0.00129
O34 -0.00139 0.00171 0.00390
O35 -0.00027 -0.00107 0.00162
O36 0.00302 0.00099 0.00658
K1 0.00034 0.00124 -0.00015
K2 0.00175 -0.00115 0.00286
K3 -0.00067 -0.00098 0.00304
K4 0.00046 0.00023 0.00094
K5 -0.00010 0.00031 0.00117
K6 0.00015 -0.00020 0.00143
K7 0.00059 -0.00031 0.00024
K8 -0.00205 0.00135 0.00223
Sb1 0.00001 0.00019 -0.00694
Sb2 -0.00006 0.00207 0.00142
Sb3 0.02974 0.01600 -0.07507
Sb4 -0.00102 -0.00226 0.00605
Sb5 0.00045 -0.00271 -0.01171
Sb6 -0.00115 0.00016 0.00240
Sb7 0.00055 0.00044 -0.00741
Sb8 -0.00018 0.00157 0.00523
Sb9 -0.00514 -0.07100 -0.09734
Sb10 0.00072 -0.00071 0.00029
Sb11 0.00744 0.00261 -0.00932
Sb12 -0.00009 0.00115 0.00556
Au1 0.00047 -0.00094 -0.00185
Au2 -0.00024 -0.00065 -0.00007
Tl1 0.00053 0.00042 -0.00041
Tl2 0.00519 -0.00265 -0.00597

O12 moved by 0.01500 0.00000 0.00000; energy -159992.158588
O1 0.00052 -0.00023 -0.00078
O2 -0.00042 -0.00042 -0.00006
O3 0.00002 -0.00045 0.00119
O4 0.00691 0.00656 0.00908
O5 0.00292 -0.00469 0.00616
O6 -0.02437 -0.00122 0.00179
O7 0.00001 -0.00068 0.00022
O8 -0.00039 -0.00055 0.00002
O9 0.00012 0.00027 0.00082
O10 0.01579 -0.02148 0.00627
O11 0.02731 0.01145 0.00370
O12 -0.27691 0.01068 -0.01581
O13 0.00088 0.00112 0.00013
O14 -0.00002 -0.00061 -0.00008
O15 0.00054 -0.00023 0.00067
O16 0.00297 0.00468 -0.00669
O17 -0.00026 0.00522 -0.00082
O18 0.00072 0.00102 -0.00033
O19 -0.00068 -0.00017 0.00061
O20 0.00039 -0.00061 -0.00001
O21 0.00092 0.00090 0.00005
O22 -0.00045 0.00750 0.00172
O23 0.01693 0.02254 -0.00584
O24 0.00667 -0.00046 -0.00045
O25 0.00024 -0.00029 0.00014
O26 -0.00058 -0.00016 -0.00209
O27 -0.00097 0.00044 -0.00023
O28 0.00086 -0.00521 0.00075
O29 0.00536 -0.00641 -0.00860
O30 0.00821 -0.00012 0.00021
O31 0.00002 0.00031 -0.00019
O32 0.00052 -0.00043 0.00066
O33 0.00005 0.00041 0.00007
O34 0.03195 -0.01447 -0.00297
O35 0.00012 -0.01016 -0.00048
O36 0.00544 -0.00049 0.00092
K1 0.00388 0.00046 -0.00009
K2 -0.00194 0.00002 0.00033
K3 0.00019 0.00078 -0.00148
K4 0.00025 -0.00049 0.00001
K5 0.00054 0.00012 0.00020
K6 -0.00057 0.00016 0.00050
K7 0.00780 -0.00434 0.00693
K8 0.00200 0.00018 0.00025
Sb1 0.09560 0.01986 -0.04026
Sb2 -0.00014 0.00142 -0.00250
Sb3 0.10994 -0.02452 0.04326
Sb4 -0.00052 -0.00100 0.00193
Sb5 -0.01043 0.01302 -0.00684
Sb6 -0.00125 -0.00027 -0.00217
Sb7 -0.00995 -0.01274 0.00572
Sb8 -0.00166 0.00107 0.00194
Sb9 -0.00997 -0.02186 -0.00390
Sb10 0.00096 -0.00025 -0.00252
Sb11 -0.01006 0.02345 0.00624
Sb12 0.00084 0.00077 0.00231
Au1 0.00023 -0.00022 -0.00080
Au2 -0.00003 -0.00040 0.00096
Tl1 -0.00067 0.00037 0.00027
Tl2 -0.00637 0.00085 0.00003

O12 moved by -0.01500 0.00000 0.00000; energy -159992.158570
O1 0.00067 -0.00018 0.00003
O2 0.00083 -0.00118 0.00005
O3 0.00046 0.00124 -0.00163
O4 -0.00742 -0.00738 -0.00927
O5 -0.00452 0.00416 -0.00694
O6 0.02280 0.00047 -0.00208
O7 -0.00059 -0.00060 0.00007
O8 -0.00013 -0.00055 0.00014
O9 0.00058 -0.00027 -0.00036
O10 -0.01590 0.02102 -0.00612
O11 -0.02823 -0.01205 -0.00223
O12 0.27940 -0.01735 0.02780
O13 -0.00028 0.00021 -0.00010
O14 -0.00012 -0.00107 0.00046
O15 -0.00048 -0.00005 -0.00011
O16 -0.00389 -0.00400 0.00549
O17 -0.00061 -0.00474 0.00168
O18 -0.00161 0.00089 -0.00022
O19 -0.00035 -0.00032 0.00042
O20 0.00083 -0.00048 0.00026
O21 0.00070 0.00071 0.00044
O22 -0.00054 -0.00816 0.00252
O23 -0.01639 -0.02336 0.00628
O24 -0.00702 -0.00052 -0.00018
O25 0.00030 -0.00005 0.00023
O26 -0.00070 0.00018 -0.00192
O27 -0.00094 0.00029 -0.00019
O28 0.00018 0.00352 -0.00107
O29 -0.00570 0.00636 0.00772
O30 -0.00845 -0.00017 0.00039
O31 -0.00014 0.00056 -0.00029
O32 0.00020 -0.00037 0.00027
O33 -0.00003 0.00082 0.00012
O34 -0.03109 0.01302 0.00251
O35 -0.00036 0.00877 -0.00021
O36 -0.00547 -0.00043 0.00099
K1 -0.00444 0.00013 -0.00019
K2 0.00190 -0.00001 0.00039
K3 -0.00048 -0.00012 0.00097
K4 0.00035 0.00013 -0.00040
K5 -0.00021 -0.00001 0.00022
K6 0.00031 -0.00076 -0.00097
K7 -0.00749 0.00484 -0.00599
K8 -0.00227 0.00038 0.00055
Sb1 -0.08851 -0.01689 0.03542
Sb2 -0.00143 0.00168 -0.00139
Sb3 -0.11738 0.03022 -0.05085
Sb4 -0.00038 -0.00125 0.00340
Sb5 0.01200 -0.01124 0.00520
Sb6 -0.00132 0.00104 -0.00245
Sb7 0.01195 0.01136 -0.00649
Sb8 -0.00073 0.00134 0.00130
Sb9 0.01190 0.02216 0.00416
Sb10 0.00081 -0.00102 -0.00234
Sb11 0.00978 -0.02116 -0.00442
Sb12 0.00127 0.00108 0.00189
Au1 0.00041 0.00057 -0.00200
Au2 -0.00001 -0.00039 0.00076
Tl1 0.00010 -0.00127 -0.00158
Tl2 0.00790 0.00023 -0.00007

O12 moved by 0.00747 0.01301 0.00000; energy -159992.159548
O1 0.00065 0.00006 -0.00108
O2 0.00025 -0.00121 -0.00051
O3 0.00016 0.00074 -0.00040
O4 0.00937 0.00206 0.01009
O5 -0.00109 -0.00295 0.00064
O6 -0.01331 -0.00122 -0.02631
O7 -0.00010 -0.00077 0.00004
O8 -0.00021 -0.00019 -0.00037
O9 0.00025 -0.00009 0.00037
O10 -0.00614 -0.00124 -0.00144
O11 0.02060 0.00414 0.00208
O12 -0.12869 -0.09863 0.07333
O13 0.00022 0.00058 -0.00045
O14 0.00013 -0.00087 -0.00028
O15 0.00016 -0.00032 0.00018
O16 0.00340 0.00216 -0.00582
O17 -0.00029 0.00549 -0.00026
O18 0.00021 0.00259 -0.00049
O19 -0.00039 -0.00024 -0.00016
O20 0.00045 -0.00076 -0.00010
O21 0.00090 0.00063 -0.00007
O22 0.00067 0.00843 0.00233
O23 0.02410 0.02223 -0.00748
O24 0.00369 0.00056 -0.00053
O25 -0.00024 -0.00027 0.00066
O26 -0.00073 0.00020 -0.00224
O27 -0.00038 0.00081 0.00034
O28 0.00045 -0.00049 0.00052
O29 -0.00269 -0.00421 0.00072
O30 0.00402 0.00081 0.00046
O31 -0.00014 0.00069 -0.00025
O32 0.00027 -0.00051 0.00040
O33 -0.00008 0.00087 0.00006
O34 0.00737 -0.00906 -0.00164
O35 -0.00174 0.00076 0.00027
O36 0.00260 0.00058 0.00060
K1 0.00172 0.00552 0.00116
K2 -0.00095 0.00067 0.00029
K3 0.00065 0.00129 -0.00017
K4 0.00007 -0.00066 0.00017
K5 0.00034 -0.00147 0.00116
K6 -0.00021 -0.00032 -0.00017
K7 -0.00026 0.00235 -0.00184
K8 0.00091 0.00005 -0.00122
Sb1 0.07071 0.05314 -0.04805
Sb2 -0.00077 0.00138 -0.00140
Sb3 0.02694 0.03208 -0.00613
Sb4 0.00006 -0.00126 0.00294
Sb5 -0.00029 -0.00139 0.00067
Sb6 -0.00136 0.00083 -0.00142
Sb7 -0.00927 -0.01487 0.00715
Sb8 -0.00141 0.00224 0.00200
Sb9 -0.00870 -0.01648 -0.00201
Sb10 0.00124 -0.00119 -0.00278
Sb11 -0.00067 0.00646 0.00295
Sb12 0.00035 -0.00007 0.00280
Au1 0.00005 -0.00029 -0.00047
Au2 -0.00013 -0.00042 0.00114
Tl1 0.00000 -0.00082 -0.00068
Tl2 -0.00268 0.00186 0.00076

O12 moved by -0.00747 -0.01301 0.00000; energy -159992.159563
O1 0.00054 -0.00047 0.00033
O2 0.00015 -0.00039 0.00051
O3 0.00031 0.00005 -0.00006
O4 -0.00999 -0.00277 -0.01027
O5 -0.00054 0.00244 -0.00137
O6 0.01137 0.00051 0.02536
O7 -0.00048 -0.00051 0.00026
O8 -0.00031 -0.00090 0.00054
O9 0.00046 0.00008 0.00009
O10 0.00624 0.00024 0.00161
O11 -0.02104 -0.00446 -0.00059
O12 0.12405 0.09741 -0.07016
O13 0.00039 0.00075 0.00047
O14 -0.00026 -0.00081 0.00065
O15 -0.00010 0.00005 0.00037
O16 -0.00430 -0.00150 0.00457
O17 -0.00059 -0.00496 0.00110
O18 -0.00108 -0.00069 -0.00006
O19 -0.00064 -0.00026 0.00118
O20 0.00077 -0.00033 0.00035
O21 0.00072 0.00098 0.00056
O22 -0.00171 -0.00907 0.00190
O23 -0.02298 -0.02270 0.00782
O24 -0.00391 -0.00155 -0.00011
O25 0.00076 -0.00006 -0.00028
O26 -0.00054 -0.00018 -0.00178
O27 -0.00152 -0.00008 -0.00074
O28 0.00059 -0.00121 -0.00082
O29 0.00232 0.00420 -0.00148
O30 -0.00426 -0.00109 0.00017
O31 0.00002 0.00019 -0.00022
O32 0.00044 -0.00029 0.00053
O33 0.00009 0.00038 0.00013
O34 -0.00727 0.00774 0.00117
O35 0.00155 -0.00219 -0.00096
O36 -0.00264 -0.00144 0.00129
K1 -0.00227 -0.00467 -0.00119
K2 0.00090 -0.00066 0.00042
K3 -0.00092 -0.00062 -0.00033
K4 0.00053 0.00030 -0.00056
K5 0.00000 0.00156 -0.00074
K6 -0.00005 -0.00028 -0.00031
K7 0.00054 -0.00164 0.00251
K8 -0.00119 0.00052 0.00204
Sb1 -0.06581 -0.05238 0.04546
Sb2 -0.00081 0.00172 -0.00249
Sb3 -0.02497 -0.03035 0.00570
Sb4 -0.00096 -0.00099 0.00240
Sb5 0.00169 0.00323 -0.00241
Sb6 -0.00121 -0.00006 -0.00319
Sb7 0.01117 0.01343 -0.00780
Sb8 -0.00097 0.00018 0.00124
Sb9 0.01073 0.01658 0.00220
Sb10 0.00054 -0.00009 -0.00209
Sb11 0.00039 -0.00426 -0.00118
Sb12 0.00174 0.00192 0.00140
Au1 0.00061 0.00065 -0.00235
Au2 0.00009 -0.00037 0.00060
Tl1 -0.00057 -0.00007 -0.00061
Tl2 0.00420 -0.00073 -0.00072

O12 moved by 0.00332 0.00017 0.01463; energy -159992.158737
O1 0.00060 -0.00075 0.00055
O2 -0.00091 -0.00126 0.00340
O3 0.00034 -0.00079 0.00291
O4 0.01165 0.00613 0.00142
O5 0.00513 -0.00531 -0.00018
O6 -0.00392 -0.03239 0.05016
O7 -0.00085 -0.00093 0.00233
O8 -0.00041 -0.00118 0.00176
O9 0.00068 0.00067 0.00258
O10 -0.00031 -0.00040 -0.00625
O11 -0.00100 -0.00044 -0.00525
O12 -0.08017 0.09243 -0.24554
O13 0.00156 0.00124 0.00178
O14 -0.00019 -0.00108 0.00129
O15 -0.00059 0.00003 0.00121
O16 -0.00512 -0.00325 -0.00303
O17 -0.00104 0.00229 -0.00226
O18 -0.00028 0.00073 -0.00153
O19 -0.00091 -0.00054 0.00317
O20 0.00078 -0.00051 0.00211
O21 0.00039 0.00103 0.00162
O22 -0.00098 0.00117 -0.00092
O23 0.00676 0.00833 -0.00851
O24 0.00123 -0.00058 -0.00224
O25 -0.00034 0.00016 0.00229
O26 -0.00071 0.00006 -0.00121
O27 0.00003 0.00107 0.00226
O28 0.00128 -0.00112 -0.00231
O29 -0.00823 0.00349 -0.00291
O30 0.00170 0.00023 -0.00227
O31 -0.00009 0.00055 0.00112
O32 0.00095 -0.00058 0.00245
O33 0.00039 0.00087 0.00215
O34 0.01394 -0.00575 -0.00791
O35 0.00051 -0.00312 -0.00337
O36 0.00104 -0.00064 -0.00120
K1 0.00038 0.00261 0.00329
K2 -0.00048 0.00014 -0.00058
K3 -0.00173 0.00003 -0.00416
K4 0.00075 -0.00006 -0.00132
K5 0.00033 0.00269 -0.00167
K6 0.00002 -0.00030 -0.00153
K7 0.00936 -0.00732 0.01392
K8 0.00031 -0.00182 -0.00169
Sb1 -0.02384 -0.02477 0.08735
Sb2 -0.00045 0.00299 -0.00642
Sb3 0.08038 -0.03576 0.10452
Sb4 -0.00150 -0.00152 -0.00119
Sb5 -0.00217 0.00566 0.00405
Sb6 -0.00088 -0.00048 -0.00552
Sb7 -0.00040 -0.00056 0.00688
Sb8 0.00051 0.00059 -0.00237
Sb9 -0.00499 -0.00681 0.01032
Sb10 0.00066 -0.00130 -0.00595
Sb11 0.00112 0.00376 0.01283
Sb12 0.00009 0.00184 -0.00152
Au1 0.00032 0.00048 -0.00084
Au2 0.00012 -0.00028 0.00138
Tl1 0.00007 0.00026 -0.00022
Tl2 -0.00086 0.00007 0.00083

O12 moved by -0.00332 -0.00017 -0.01463; energy -159992.158711
O1 0.00059 0.00033 -0.00132
O2 0.00130 -0.00034 -0.00338
O3 0.00013 0.00156 -0.00334
O4 -0.01236 -0.00695 -0.00151
O5 -0.00681 0.00483 -0.00056
O6 0.00251 0.03321 -0.05280
O7 0.00025 -0.00035 -0.00202
O8 -0.00011 0.00009 -0.00160
O9 0.00003 -0.00068 -0.00212
O10 0.00043 -0.00053 0.00645
O11 0.00089 0.00007 0.00674
O12 0.08542 -0.09685 0.24976
O13 -0.00093 0.00011 -0.00176
O14 0.00007 -0.00060 -0.00094
O15 0.00064 -0.00030 -0.00067
O16 0.00430 0.00398 0.00187
O17 0.00019 -0.00182 0.00316
O18 -0.00061 0.00118 0.00101
O19 -0.00011 0.00005 -0.00217
O20 0.00045 -0.00059 -0.00185
O21 0.00124 0.00058 -0.00113
O22 -0.00003 -0.00186 0.00514
O23 -0.00652 -0.00972 0.00894
O24 -0.00159 -0.00040 0.00161
O25 0.00086 -0.00049 -0.00191
O26 -0.00056 -0.00004 -0.00282
O27 -0.00192 -0.00033 -0.00267
O28 -0.00026 -0.00055 0.00202
O29 0.00790 -0.00344 0.00225
O30 -0.00196 -0.00050 0.00293
O31 -0.00002 0.00032 -0.00159
O32 -0.00025 -0.00021 -0.00152
O33 -0.00039 0.00038 -0.00197
O34 -0.01404 0.00459 0.00734
O35 -0.00071 0.00172 0.00267
O36 -0.00107 -0.00021 0.00307
K1 -0.00095 -0.00161 -0.00320
K2 0.00044 -0.00013 0.00127
K3 0.00148 0.00065 0.00368
K4 -0.00016 -0.00030 0.00092
K5 0.00000 -0.00263 0.00210
K6 -0.00027 -0.00031 0.00103
K7 -0.00845 0.00727 -0.01227
K8 -0.00059 0.00241 0.00250
Sb1 0.02591 0.02550 -0.08668
Sb2 -0.00109 0.00013 0.00252
Sb3 -0.08605 0.04050 -0.10865
Sb4 0.00057 -0.00073 0.00651
Sb5 0.00369 -0.00387 -0.00583
Sb6 -0.00171 0.00125 0.00093
Sb7 0.00250 -0.00076 -0.00782
Sb8 -0.00286 0.00183 0.00560
Sb9 0.00696 0.00696 -0.01024
Sb10 0.00112 0.00000 0.00109
Sb11 -0.00137 -0.00170 -0.01113
Sb12 0.00199 0.00000 0.00574
Au1 0.00034 -0.00013 -0.00192
Au2 -0.00017 -0.00051 0.00038
Tl1 -0.00063 -0.00114 -0.00105
Tl2 0.00239 0.00106 -0.00073

O13 moved by 0.01500 0.00000 0.00000; energy -159992.159581
O1 0.00274 0.00164 0.00007
O2 0.01092 -0.00458 -0.00079
O3 0.01503 0.01750 -0.00180
O4 -0.00006 -0.00041 -0.00067
O5 -0.00063 -0.00025 -0.00051
O6 -0.00107 -0.00029 -0.00001
O7 0.00384 -0.00249 0.00000
O8 0.00264 0.00277 -0.00023
O9 0.00595 0.00667 -0.00994
O10 0.00019 -0.00031 0.00032
O11 0.00126 -0.00094 -0.00035
O12 0.00090 -0.00049 0.00103
O13 -0.14545 -0.06093 -0.07094
O14 -0.00247 0.00852 0.00130
O15 0.02647 0.00807 0.00585
O16 -0.00051 0.00053 -0.00031
O17 -0.00042 0.00031 0.00044
O18 -0.00047 0.00104 -0.00049
O19 -0.00544 0.00044 -0.00040
O20 -0.00435 -0.01202 0.02816
O21 0.00485 0.00327 0.00523
O22 -0.00048 -0.00040 0.00254
O23 -0.00012 -0.00072 0.00051
O24 0.00004 0.00081 -0.00081
O25 0.00272 0.00189 0.00031
O26 -0.00370 -0.00411 -0.00099
O27 -0.00073 -0.00154 -0.00093
O28 0.00043 -0.00099 0.00021
O29 -0.00020 0.00002 0.00027
O30 0.00000 -0.00023 0.00041
O31 -0.00257 0.00121 -0.00147
O32 0.00197 -0.00078 0.00046
O33 0.00005 0.00049 -0.00072
O34 -0.00122 -0.00106 0.00029
O35 -0.00021 -0.00011 0.00014
O36 -0.00009 -0.00058 0.00107
K1 -0.00130 0.00136 -0.00090
K2 -0.00055 0.00003 0.00019
K3 0.00030 0.00135 0.00144
K4 0.00037 -0.00133 0.00003
K5 0.00011 -0.00005 0.00022
K6 -0.00135 0.00062 -0.00102
K7 -0.00015 0.00021 -0.00356
K8 0.00114 0.00053 0.00041
Sb1 0.00074 -0.00011 -0.00060
Sb2 -0.01977 0.00124 0.00136
Sb3 -0.00041 0.00072 -0.00035
Sb4 0.04091 0.00556 0.01149
Sb5 0.00022 0.00062 -0.00107
Sb6 0.07818 0.03178 0.04419
Sb7 0.00179 -0.00108 -0.00051
Sb8 -0.01816 0.00057 -0.00493
Sb9 0.00068 0.00093 0.00039
Sb10 -0.00098 -0.00002 -0.00351
Sb11 0.00005 0.00121 0.00001
Sb12 0.00529 -0.00302 0.00052
Au1 0.00032 0.00033 -0.00189
Au2 0.00013 -0.00065 0.00101
Tl1 -0.00097 -0.00418 -0.00185
Tl2 0.00364 0.00144 0.00177

O13 moved by -0.01500 0.00000 0.00000; energy -159992.159590
O1 -0.00156 -0.00206 -0.00083
O2 -0.01053 0.00294 0.00080
O3 -0.01466 -0.01704 0.00131
O4 -0.00043 -0.00031 0.00069
O5 -0.00106 -0.00023 -0.00028
O6 -0.00059 -0.00016 -0.00085
O7 -0.00442 0.00119 0.00034
O8 -0.00317 -0.00388 0.00040
O9 -0.00526 -0.00677 0.01059
O10 -0.00019 -0.00058 -0.00021
O11 -0.00137 0.00055 0.00180
O12 -0.00026 0.00037 -0.00127
O13 0.14244 0.05787 0.06766
O14 0.00233 -0.01001 -0.00094
O15 -0.02560 -0.00818 -0.00525
O16 -0.00032 0.00021 -0.00091
O17 -0.00045 0.00019 0.00044
O18 -0.00043 0.00088 -0.00006
O19 0.00435 -0.00096 0.00145
O20 0.00522 0.01077 -0.02772
O21 -0.00333 -0.00168 -0.00471
O22 -0.00054 -0.00026 0.00168
O23 0.00058 -0.00049 -0.00012
O24 -0.00038 -0.00177 0.00017
O25 -0.00214 -0.00213 0.00007
O26 0.00236 0.00425 -0.00306
O27 -0.00119 0.00229 0.00051
O28 0.00061 -0.00069 -0.00052
O29 -0.00013 0.00000 -0.00100
O30 -0.00023 -0.00005 0.00024
O31 0.00246 -0.00026 0.00095
O32 -0.00125 0.00000 0.00047
O33 -0.00005 0.00076 0.00089
O34 0.00117 -0.00015 -0.00080
O35 0.00002 -0.00129 -0.00084
O36 0.00006 -0.00028 0.00083
K1 0.00073 -0.00072 0.00067
K2 0.00051 -0.00001 0.00051
K3 -0.00057 -0.00067 -0.00192
K4 0.00023 0.00096 -0.00041
K5 0.00022 0.00012 0.00022
K6 0.00111 -0.00122 0.00055
K7 0.00036 0.00037 0.00422
K8 -0.00142 0.00004 0.00043
Sb1 -0.00055 0.00008 0.00181
Sb2 0.01820 0.00197 -0.00530
Sb3 0.00186 0.00115 -0.00048
Sb4 -0.04170 -0.00710 -0.00675
Sb5 0.00133 0.00116 -0.00061
Sb6 -0.07722 -0.02719 -0.04503
Sb7 0.00023 -0.00034 -0.00030
Sb8 0.01571 0.00177 0.00802
Sb9 0.00128 -0.00077 -0.00023
Sb10 0.00273 -0.00140 -0.00131
Sb11 -0.00040 0.00097 0.00172
Sb12 -0.00315 0.00489 0.00365
Au1 0.00034 0.00002 -0.00089
Au2 -0.00016 -0.00013 0.00070
Tl1 0.00040 0.00328 0.00057
Tl2 -0.00208 -0.00029 -0.00172

O13 moved by 0.00747 0.01301 0.00000; energy -159992.158681
O1 0.00313 0.00407 -0.00063
O2 0.00879 -0.00564 -0.00005
O3 0.02408 0.01930 -0.00363
O4 0.00009 -0.00077 -0.00116
O5 -0.00078 -0.00006 -0.00048
O6 -0.00095 -0.00052 0.00014
O7 0.00353 -0.00253 0.00077
O8 0.00397 0.00675 -0.00022
O9 0.00879 0.00237 -0.00911
O10 0.00018 -0.00006 0.00019
O11 0.00203 -0.00188 -0.00152
O12 0.00100 -0.00059 0.00087
O13 -0.12554 -0.23352 0.01917
O14 0.00517 0.02820 0.00132
O15 0.02375 0.00287 0.00475
O16 -0.00037 0.00045 -0.00040
O17 -0.00044 0.00054 0.00061
O18 -0.00042 0.00133 -0.00077
O19 -0.00279 0.01003 0.00957
O20 -0.01070 -0.02085 0.00105
O21 0.00663 0.00167 0.00620
O22 -0.00065 -0.00040 0.00273
O23 -0.00006 -0.00050 0.00016
O24 0.00002 0.00101 -0.00075
O25 0.00279 0.00431 0.00004
O26 -0.01016 0.02004 -0.00489
O27 -0.00799 0.00479 -0.00075
O28 0.00042 -0.00063 0.00012
O29 -0.00027 -0.00022 -0.00057
O30 -0.00024 -0.00053 0.00075
O31 -0.00287 0.00525 -0.00516
O32 0.00098 0.00039 0.00028
O33 -0.00307 0.00298 -0.00058
O34 -0.00123 -0.00155 -0.00015
O35 0.00014 0.00018 -0.00010
O36 -0.00038 -0.00118 0.00289
K1 -0.00006 0.00017 -0.00009
K2 -0.00029 0.00019 0.00024
K3 0.00094 0.00218 -0.00022
K4 -0.00057 -0.00186 -0.00010
K5 0.00028 -0.00065 -0.00062
K6 0.00004 -0.00012 -0.00022
K7 -0.00039 0.00217 -0.00327
K8 0.00048 0.00036 0.00156
Sb1 0.00033 0.00055 0.00006
Sb2 -0.02485 0.00373 0.00350
Sb3 -0.00041 0.00055 -0.00011
Sb4 0.03374 0.11533 -0.05048
Sb5 0.00034 -0.00003 -0.00078
Sb6 0.05944 0.06615 0.03410
Sb7 0.00149 -0.00158 -0.00018
Sb8 -0.01655 -0.00084 -0.00394
Sb9 0.00222 0.00191 -0.00003
Sb10 0.00551 -0.01315 0.00266
Sb11 -0.00093 0.00160 -0.00025
Sb12 0.01339 -0.01919 -0.00131
Au1 0.00048 0.00025 -0.00162
Au2 0.00061 0.00076 -0.00318
Tl1 -0.00354 -0.00646 -0.00086
Tl2 0.00172 0.00288 0.00451

O13 moved by -0.00747 -0.01301 0.00000; energy -159992.158649
O1 -0.00199 -0.00446 -0.00014
O2 -0.00838 0.00407 0.00005
O3 -0.02424 -0.01915 0.00316
O4 -0.00058 0.00006 0.00119
O5 -0.00091 -0.00042 -0.00031
O6 -0.00071 0.00006 -0.00100
O7 -0.00413 0.00126 -0.00045
O8 -0.00451 -0.00784 0.00044
O9 -0.00815 -0.00232 0.00978
O10 -0.00018 -0.00084 -0.00009
O11 -0.00214 0.00151 0.00297
O12 -0.00037 0.00046 -0.00111
O13 0.12092 0.24002 -0.03127
O14 -0.00506 -0.02912 -0.00098
O15 -0.02337 -0.00325 -0.00424
O16 -0.00046 0.00029 -0.00083
O17 -0.00042 -0.00005 0.00027
O18 -0.00047 0.00059 0.00022
O19 0.00168 -0.01047 -0.00836
O20 0.01166 0.01993 -0.00138
O21 -0.00510 -0.00011 -0.00573
O22 -0.00036 -0.00027 0.00148
O23 0.00052 -0.00071 0.00023
O24 -0.00036 -0.00200 0.00012
O25 -0.00228 -0.00464 0.00033
O26 0.00917 -0.02025 0.00080
O27 0.00607 -0.00408 0.00034
O28 0.00062 -0.00105 -0.00044
O29 -0.00006 0.00024 -0.00017
O30 0.00001 0.00026 -0.00011
O31 0.00275 -0.00425 0.00467
O32 -0.00027 -0.00119 0.00065
O33 0.00307 -0.00172 0.00078
O34 0.00117 0.00035 -0.00035
O35 -0.00034 -0.00158 -0.00060
O36 0.00035 0.00033 -0.00102
K1 -0.00052 0.00049 -0.00015
K2 0.00025 -0.00017 0.00047
K3 -0.00123 -0.00149 -0.00025
K4 0.00116 0.00151 -0.00030
K5 0.00005 0.00072 0.00104
K6 -0.00026 -0.00050 -0.00024
K7 0.00062 -0.00161 0.00398
K8 -0.00077 0.00020 -0.00071
Sb1 -0.00015 -0.00057 0.00115
Sb2 0.02340 -0.00073 -0.00751
Sb3 0.00186 0.00133 -0.00072
Sb4 -0.03541 -0.12714 0.06291
Sb5 0.00121 0.00180 -0.00090
Sb6 -0.05580 -0.06099 -0.03322
Sb7 0.00051 0.00018 -0.00063
Sb8 0.01420 0.00325 0.00714
Sb9 -0.00027 -0.00177 0.00020
Sb10 -0.00371 0.01187 -0.00756
Sb11 0.00060 0.00056 0.00200
Sb12 -0.01118 0.02100 0.00542
Au1 0.00017 0.00010 -0.00114
Au2 -0.00065 -0.00155 0.00496
Tl1 0.00294 0.00560 -0.00034
Tl2 -0.00017 -0.00173 -0.00448

O13 moved by 0.00332 0.00017 0.01463; energy -159992.158782
O1 0.00129 0.00027 -0.00265
O2 0.00362 -0.00148 -0.00313
O3 0.01039 0.00924 -0.00780
O4 -0.00120 -0.00001 0.00284
O5 -0.00089 -0.00017 0.00116
O6 -0.00108 -0.00042 0.00177
O7 0.00058 -0.00023 -0.00196
O8 0.00020 0.00067 -0.00244
O9 -0.00715 -0.00503 -0.00279
O10 -0.00013 -0.00076 0.00117
O11 -0.00273 0.00186 0.00431
O12 0.00056 -0.00074 0.00189
O13 -0.10234 0.05232 -0.23615
O14 -0.00156 -0.00380 -0.00527
O15 0.00311 0.00201 -0.00453
O16 -0.00037 0.00069 0.00115
O17 -0.00032 0.00042 0.00177
O18 -0.00040 0.00007 0.00199
O19 -0.00077 0.01143 0.00040
O20 0.02750 -0.02162 0.05477
O21 0.00809 0.00387 0.00081
O22 -0.00055 -0.00004 0.00276
O23 0.00025 -0.00077 0.00151
O24 0.00018 -0.00287 0.00215
O25 0.00094 0.00083 -0.00186
O26 -0.00367 0.00467 -0.00916
O27 -0.00161 -0.00025 -0.00314
O28 0.00017 -0.00112 0.00182
O29 0.00051 0.00040 0.00296
O30 0.00044 -0.00020 0.00235
O31 0.00038 -0.00626 -0.00202
O32 0.00096 -0.00044 -0.00069
O33 -0.00109 0.00055 -0.00219
O34 0.00042 -0.00029 0.00208
O35 -0.00030 -0.00016 0.00113
O36 0.00002 -0.00026 0.00245
K1 -0.00139 0.00105 -0.00014
K2 -0.00056 -0.00031 -0.00116
K3 0.00179 -0.00042 -0.00226
K4 0.00012 -0.00034 -0.00118
K5 0.00012 -0.00023 -0.00145
K6 -0.00253 0.00122 -0.00252
K7 -0.00158 -0.00006 -0.00152
K8 0.00123 0.00150 -0.00326
Sb1 -0.00039 -0.00015 -0.00410
Sb2 -0.00221 0.00405 0.01001
Sb3 0.00187 0.00191 -0.00418
Sb4 0.01101 -0.07166 0.10682
Sb5 0.00160 0.00143 -0.00401
Sb6 0.06082 0.02689 0.09094
Sb7 0.00030 -0.00051 -0.00361
Sb8 -0.00834 0.00082 0.00544
Sb9 0.00112 -0.00106 -0.00351
Sb10 -0.00027 -0.00046 0.00403
Sb11 -0.00108 0.00068 -0.00372
Sb12 0.00259 -0.00508 0.01212
Au1 0.00054 0.00030 -0.00058
Au2 -0.00024 -0.00038 0.00207
Tl1 -0.00033 -0.00158 0.00097
Tl2 0.00244 0.00000 -0.00262

O13 moved by -0.00332 -0.00017 -0.01463; energy -159992.158816
O1 -0.00008 -0.00068 0.00190
O2 -0.00322 -0.00012 0.00314
O3 -0.00988 -0.00844 0.00739
O4 0.00070 -0.00070 -0.00282
O5 -0.00080 -0.00031 -0.00195
O6 -0.00058 -0.00003 -0.00263
O7 -0.00114 -0.00105 0.00224
O8 -0.00070 -0.00175 0.00259
O9 0.00786 0.00502 0.00319
O10 0.00013 -0.00012 -0.00106
O11 0.00262 -0.00225 -0.00287
O12 0.00007 0.00062 -0.00213
O13 0.09802 -0.05023 0.22988
O14 0.00143 0.00209 0.00564
O15 -0.00319 -0.00236 0.00499
O16 -0.00045 0.00006 -0.00238
O17 -0.00054 0.00007 -0.00089
O18 -0.00049 0.00184 -0.00254
O19 -0.00026 -0.01181 0.00063
O20 -0.02516 0.01967 -0.05245
O21 -0.00647 -0.00226 -0.00037
O22 -0.00046 -0.00062 0.00148
O23 0.00020 -0.00044 -0.00112
O24 -0.00052 0.00191 -0.00279
O25 -0.00042 -0.00116 0.00222
O26 0.00236 -0.00444 0.00512
O27 -0.00030 0.00099 0.00272
O28 0.00086 -0.00056 -0.00212
O29 -0.00084 -0.00038 -0.00367
O30 -0.00066 -0.00008 -0.00170
O31 -0.00052 0.00712 0.00151
O32 -0.00024 -0.00037 0.00160
O33 0.00110 0.00068 0.00235
O34 -0.00045 -0.00091 -0.00257
O35 0.00010 -0.00125 -0.00181
O36 -0.00004 -0.00060 -0.00055
K1 0.00084 -0.00041 -0.00011
K2 0.00050 0.00032 0.00188
K3 -0.00204 0.00110 0.00179
K4 0.00048 -0.00002 0.00081
K5 0.00021 0.00030 0.00189
K6 0.00226 -0.00181 0.00205
K7 0.00173 0.00062 0.00209
K8 -0.00148 -0.00092 0.00407
Sb1 0.00059 0.00011 0.00530
Sb2 0.00052 -0.00095 -0.01386
Sb3 -0.00041 -0.00004 0.00335
Sb4 -0.01265 0.06542 -0.10021
Sb5 -0.00005 0.00035 0.00232
Sb6 -0.05846 -0.02222 -0.09240
Sb7 0.00172 -0.00091 0.00279
Sb8 0.00600 0.00163 -0.00210
Sb9 0.00082 0.00122 0.00366
Sb10 0.00206 -0.00087 -0.00877
Sb11 0.00073 0.00151 0.00544
Sb12 -0.00053 0.00695 -0.00786
Au1 0.00011 0.00004 -0.00222
Au2 0.00020 -0.00039 -0.00038
Tl1 -0.00023 0.00068 -0.00232
Tl2 -0.00092 0.00116 0.00265

O14 moved by 0.01500 0.00000 0.00000; energy -159992.159381
O1 -0.00180 -0.00951 -0.00098
O2 0.00244 -0.00238 -0.00012
O3 -0.00014 0.00230 0.00162
O4 0.00002 -0.00040 -0.00059
O5 -0.00070 -0.00054 -0.00135
O6 -0.00064 0.00002 -0.00171
O7 0.00232 -0.00372 0.00044
O8 -0.00538 -0.00312 0.00063
O9 0.00053 0.00037 0.00107
O10 0.00096 -0.00196 -0.00152
O11 0.00056 -0.00071 0.00032
O12 0.00036 0.00013 -0.00026
O13 -0.00206 0.00802 -0.00108
O14 -0.17040 0.06522 0.09642
O15 0.01311 -0.01458 0.00234
O16 -0.00096 0.00053 -0.00073
O17 -0.00060 0.00020 0.00029
O18 -0.00083 0.00113 -0.00088
O19 -0.00288 0.01118 -0.03139
O20 -0.00184 -0.00062 0.00085
O21 0.00610 -0.00548 0.01005
O22 -0.00041 -0.00025 0.00295
O23 -0.00012 -0.00030 0.00068
O24 -0.00153 -0.00066 -0.00139
O25 0.00882 0.00315 0.00050
O26 0.00146 -0.00198 -0.00047
O27 0.02642 -0.00777 -0.00733
O28 0.00128 -0.00141 -0.00182
O29 -0.00049 0.00048 -0.00130
O30 0.00013 -0.00029 0.00000
O31 0.00144 0.00052 -0.00006
O32 0.00462 0.00167 0.00011
O33 0.00432 -0.00268 -0.00587
O34 -0.00097 -0.00031 -0.00115
O35 0.00100 0.00122 -0.00427
O36 0.00066 -0.00052 0.00093
K1 -0.00240 0.00017 -0.00204
K2 -0.00055 0.00010 0.00016
K3 -0.00167 -0.00069 0.00129
K4 0.00098 -0.00106 -0.00116
K5 0.00019 0.00083 0.00222
K6 -0.00016 0.00081 0.00022
K7 0.00048 -0.00102 -0.00023
K8 -0.00004 -0.00005 0.00101
Sb1 0.00129 -0.00132 0.00121
Sb2 0.00351 0.00692 -0.00063
Sb3 -0.00022 0.00195 0.00108
Sb4 -0.00233 -0.00335 0.00362
Sb5 0.00107 0.00224 0.00259
Sb6 0.04200 -0.01032 -0.00907
Sb7 0.00270 -0.00165 -0.00047
Sb8 -0.01841 0.00043 -0.00124
Sb9 -0.00013 0.00088 0.00052
Sb10 -0.01676 0.00205 0.00464
Sb11 -0.00203 0.00035 0.00235
Sb12 0.09552 -0.03804 -0.05265
Au1 -0.00007 0.00020 -0.00413
Au2 0.00029 -0.00001 -0.00062
Tl1 0.00976 0.00349 -0.00504
Tl2 0.00221 0.00017 0.00150

O14 moved by -0.01500 0.00000 0.00000; energy -159992.159361
O1 0.00300 0.00930 0.00021
O2 -0.00204 0.00077 0.00012
O3 0.00065 -0.00148 -0.00207
O4 -0.00051 -0.00031 0.00062
O5 -0.00099 0.00006 0.00056
O6 -0.00102 -0.00047 0.00084
O7 -0.00291 0.00244 -0.00012
O8 0.00494 0.00200 -0.00043
O9 0.00019 -0.00037 -0.00061
O10 -0.00096 0.00106 0.00163
O11 -0.00069 0.00034 0.00114
O12 0.00027 -0.00026 0.00003
O13 0.00274 -0.00653 0.00106
O14 0.17465 -0.07231 -0.10041
O15 -0.01297 0.01399 -0.00181
O16 0.00013 0.00021 -0.00050
O17 -0.00026 0.00030 0.00058
O18 -0.00007 0.00078 0.00034
O19 0.00225 -0.01186 0.03265
O20 0.00306 -0.00040 -0.00066
O21 -0.00446 0.00701 -0.00939
O22 -0.00061 -0.00041 0.00125
O23 0.00058 -0.00091 -0.00029
O24 0.00119 -0.00033 0.00075
O25 -0.00831 -0.00351 -0.00014
O26 -0.00278 0.00209 -0.00355
O27 -0.02914 0.00866 0.00698
O28 -0.00025 -0.00028 0.00151
O29 0.00016 -0.00045 0.00058
O30 -0.00035 0.00001 0.00065
O31 -0.00156 0.00038 -0.00041
O32 -0.00393 -0.00249 0.00085
O33 -0.00421 0.00389 0.00607
O34 0.00092 -0.00089 0.00065
O35 -0.00120 -0.00262 0.00356
O36 -0.00069 -0.00033 0.00095
K1 0.00185 0.00049 0.00183
K2 0.00050 -0.00008 0.00055
K3 0.00139 0.00137 -0.00177
K4 -0.00037 0.00070 0.00077
K5 0.00014 -0.00074 -0.00177
K6 -0.00009 -0.00142 -0.00070
K7 -0.00019 0.00164 0.00097
K8 -0.00022 0.00062 -0.00018
Sb1 -0.00109 0.00129 -0.00001
Sb2 -0.00512 -0.00380 -0.00332
Sb3 0.00168 -0.00007 -0.00191
Sb4 0.00143 0.00094 0.00176
Sb5 0.00048 -0.00045 -0.00427
Sb6 -0.04463 0.01142 0.00415
Sb7 -0.00069 0.00025 -0.00034
Sb8 0.01607 0.00208 0.00445
Sb9 0.00207 -0.00075 -0.00035
Sb10 0.01863 -0.00341 -0.00965
Sb11 0.00169 0.00182 -0.00062
Sb12 -0.09809 0.04481 0.06161
Au1 0.00073 0.00015 0.00137
Au2 -0.00033 -0.00078 0.00238
Tl1 -0.00999 -0.00411 0.00337
Tl2 -0.00068 0.00095 -0.00146

O14 moved by 0.00747 0.01301 0.00000; energy -159992.159547
O1 -0.00462 0.01604 0.00062
O2 -0.00052 0.00207 0.00005
O3 0.00707 0.00623 0.00022
O4 -0.00015 0.00010 -0.00007
O5 -0.00097 -0.00085 -0.00153
O6 -0.00052 -0.00030 -0.00169
O7 -0.00194 0.00327 -0.00003
O8 -0.00355 0.00814 0.01005
O9 0.00413 0.00264 0.00007
O10 0.00098 -0.00250 -0.00233
O11 -0.00163 0.00060 0.00180
O12 0.00054 -0.00011 -0.00045
O13 0.00701 0.02796 -0.00523
O14 -0.02758 -0.15452 0.08076
O15 -0.01103 0.00248 -0.00111
O16 -0.00075 -0.00009 -0.00121
O17 -0.00081 0.00002 -0.00027
O18 -0.00052 0.00097 -0.00088
O19 0.00884 -0.00924 -0.03149
O20 0.00078 0.00494 -0.00507
O21 -0.00328 -0.00304 0.00027
O22 -0.00100 -0.00033 0.00009
O23 -0.00005 -0.00125 0.00013
O24 -0.00129 -0.00171 -0.00132
O25 0.00167 -0.00188 0.00227
O26 -0.00132 0.00287 -0.00040
O27 0.00366 -0.00532 -0.00130
O28 0.00113 -0.00111 -0.00157
O29 -0.00031 0.00072 -0.00092
O30 -0.00012 0.00021 0.00010
O31 0.00086 0.00166 0.00004
O32 0.00063 -0.00053 0.00145
O33 -0.00084 -0.00148 0.00064
O34 0.00072 0.00023 0.00030
O35 0.00094 0.00151 -0.00399
O36 0.00006 -0.00003 0.00090
K1 -0.00167 0.00094 -0.00083
K2 0.00009 -0.00003 0.00094
K3 -0.00176 -0.00035 0.00123
K4 -0.00012 0.00085 -0.00117
K5 0.00045 0.00143 0.00113
K6 0.00079 -0.00085 0.00018
K7 -0.00079 -0.00133 -0.00069
K8 -0.00035 -0.00030 0.00122
Sb1 0.00020 0.00016 0.00122
Sb2 -0.00863 -0.01284 -0.00429
Sb3 0.00042 0.00285 0.00081
Sb4 -0.00696 -0.01700 0.00870
Sb5 0.00124 0.00211 0.00273
Sb6 0.01223 0.07469 -0.04331
Sb7 0.00174 0.00069 0.00089
Sb8 0.00688 0.00342 0.00363
Sb9 0.00145 -0.00184 0.00121
Sb10 -0.00215 -0.00119 -0.00169
Sb11 -0.00151 -0.00115 0.00208
Sb12 0.01197 0.04283 -0.00492
Au1 0.00059 0.00103 0.00187
Au2 0.00065 -0.00012 -0.00067
Tl1 0.00720 0.00627 -0.00509
Tl2 0.00185 0.00138 -0.00400

O14 moved by -0.00747 -0.01301 0.00000; energy -159992.159553
O1 0.00561 -0.01621 -0.00140
O2 0.00091 -0.00367 -0.00005
O3 -0.00661 -0.00544 -0.00069
O4 -0.00034 -0.00081 0.00010
O5 -0.00073 0.00037 0.00073
O6 -0.00113 -0.00015 0.00082
O7 0.00134 -0.00454 0.00035
O8 0.00296 -0.00917 -0.00970
O9 -0.00345 -0.00265 0.00043
O10 -0.00097 0.00160 0.00242
O11 0.00153 -0.00098 -0.00036
O12 0.00009 -0.00001 0.00021
O13 -0.00667 -0.02738 0.00530
O14 0.02503 0.15804 -0.08352
O15 0.01125 -0.00283 0.00166
O16 -0.00008 0.00083 -0.00002
O17 -0.00005 0.00047 0.00115
O18 -0.00038 0.00094 0.00033
O19 -0.00979 0.00915 0.03273
O20 0.00048 -0.00593 0.00533
O21 0.00489 0.00473 0.00025
O22 -0.00001 -0.00034 0.00413
O23 0.00050 0.00004 0.00027
O24 0.00094 0.00074 0.00069
O25 -0.00110 0.00156 -0.00188
O26 0.00010 -0.00293 -0.00362
O27 -0.00540 0.00603 0.00084
O28 -0.00010 -0.00058 0.00126
O29 -0.00002 -0.00070 0.00019
O30 -0.00011 -0.00048 0.00054
O31 -0.00096 -0.00080 -0.00051
O32 0.00009 -0.00026 -0.00053
O33 0.00091 0.00268 -0.00052
O34 -0.00078 -0.00143 -0.00081
O35 -0.00115 -0.00292 0.00330
O36 -0.00009 -0.00083 0.00098
K1 0.00109 -0.00029 0.00058
K2 -0.00014 0.00005 -0.00022
K3 0.00149 0.00101 -0.00170
K4 0.00072 -0.00120 0.00078
K5 -0.00011 -0.00134 -0.00067
K6 -0.00105 0.00025 -0.00065
K7 0.00110 0.00196 0.00144
K8 0.00009 0.00087 -0.00040
Sb1 0.00000 -0.00021 -0.00001
Sb2 0.00715 0.01592 0.00035
Sb3 0.00102 -0.00098 -0.00163
Sb4 0.00601 0.01484 -0.00351
Sb5 0.00032 -0.00033 -0.00439
Sb6 -0.01322 -0.07893 0.04254
Sb7 0.00028 -0.00210 -0.00170
Sb8 -0.00924 -0.00105 -0.00045
Sb9 0.00049 0.00200 -0.00104
Sb10 0.00380 0.00001 -0.00311
Sb11 0.00118 0.00333 -0.00035
Sb12 -0.00932 -0.04141 0.00860
Au1 0.00005 -0.00066 -0.00465
Au2 -0.00070 -0.00067 0.00242
Tl1 -0.00736 -0.00696 0.00339
Tl2 -0.00032 -0.00027 0.00408

O14 moved by 0.00332 0.00017 0.01463; energy -159992.159335
O1 0.00084 -0.00829 -0.00691
O2 0.00070 -0.00149 -0.00190
O3 0.00155 -0.00043 -0.00389
O4 -0.00093 -0.00048 0.00247
O5 -0.00075 0.00013 0.00176
O6 -0.00104 -0.00075 0.00221
O7 0.00076 -0.00099 -0.00179
O8 -0.00266 0.01121 -0.00005
O9 0.00116 -0.00046 -0.00190
O10 -0.00054 0.00051 0.00227
O11 -0.00251 0.00035 0.00386
O12 0.00007 -0.00040 0.00103
O13 0.00096 0.00333 -0.00603
O14 0.05940 0.05090 -0.19646
O15 -0.00112 0.00031 -0.00556
O16 -0.00037 0.00052 0.00158
O17 -0.00004 0.00078 0.00237
O18 -0.00010 0.00083 0.00144
O19 -0.03209 -0.01389 0.04438
O20 -0.00110 -0.00787 -0.00007
O21 0.01203 -0.00750 0.00272
O22 -0.00032 -0.00010 0.00353
O23 0.00044 -0.00036 0.00172
O24 0.00011 -0.00063 0.00072
O25 0.00206 0.00267 -0.00364
O26 -0.00001 -0.00040 -0.00542
O27 0.00827 -0.00106 -0.00814
O28 -0.00021 -0.00035 0.00198
O29 0.00027 -0.00037 0.00170
O30 -0.00003 -0.00036 0.00206
O31 0.00018 0.00038 -0.00185
O32 0.00164 0.00118 -0.00198
O33 -0.00567 0.00289 -0.00182
O34 0.00144 -0.00083 0.00160
O35 -0.00060 -0.00170 0.00286
O36 -0.00009 -0.00038 0.00245
K1 -0.00052 -0.00026 0.00000
K2 -0.00039 0.00018 -0.00165
K3 0.00178 0.00138 -0.00229
K4 -0.00150 -0.00159 -0.00299
K5 0.00069 -0.00137 -0.00326
K6 0.00013 0.00005 -0.00145
K7 -0.00011 0.00091 0.00101
K8 -0.00023 0.00074 -0.00100
Sb1 -0.00087 0.00088 -0.00310
Sb2 -0.00039 -0.00153 0.00926
Sb3 0.00246 0.00147 -0.00439
Sb4 0.00017 0.00292 0.00884
Sb5 0.00063 0.00015 -0.00513
Sb6 0.00284 -0.04688 0.07625
Sb7 0.00036 -0.00129 -0.00409
Sb8 -0.01017 0.00242 0.01126
Sb9 0.00105 -0.00073 -0.00377
Sb10 0.00074 -0.00136 0.00538
Sb11 0.00012 0.00151 -0.00263
Sb12 -0.03614 0.01925 0.08121
Au1 0.00043 -0.00009 -0.00099
Au2 -0.00053 -0.00058 0.00183
Tl1 -0.00440 -0.00383 0.00534
Tl2 0.00214 0.00074 -0.00090

O14 moved by -0.00332 -0.00017 -0.01463; energy -159992.159343
O1 0.00035 0.00787 0.00619
O2 -0.00030 -0.00012 0.00189
O3 -0.00108 0.00122 0.00343
O4 0.00043 -0.00024 -0.00245
O5 -0.00095 -0.00061 -0.00255
O6 -0.00062 0.00029 -0.00307
O7 -0.00134 -0.00030 0.00208
O8 0.00210 -0.01221 0.00024
O9 -0.00046 0.00044 0.00234
O10 0.00054 -0.00140 -0.00216
O11 0.00241 -0.00073 -0.00243
O12 0.00057 0.00027 -0.00126
O13 -0.00036 -0.00186 0.00599
O14 -0.05749 -0.04914 0.19378
O15 0.00115 -0.00059 0.00609
O16 -0.00045 0.00023 -0.00280
O17 -0.00082 -0.00029 -0.00149
O18 -0.00080 0.00109 -0.00198
O19 0.02999 0.01293 -0.04219
O20 0.00233 0.00680 0.00028
O21 -0.01024 0.00896 -0.00212
O22 -0.00070 -0.00056 0.00070
O23 0.00001 -0.00085 -0.00132
O24 -0.00044 -0.00035 -0.00135
O25 -0.00152 -0.00301 0.00402
O26 -0.00126 0.00042 0.00142
O27 -0.01005 0.00172 0.00770
O28 0.00124 -0.00133 -0.00230
O29 -0.00060 0.00040 -0.00243
O30 -0.00020 0.00008 -0.00142
O31 -0.00029 0.00050 0.00137
O32 -0.00091 -0.00197 0.00289
O33 0.00571 -0.00166 0.00194
O34 -0.00150 -0.00037 -0.00210
O35 0.00039 0.00030 -0.00355
O36 0.00007 -0.00048 -0.00057
K1 -0.00004 0.00091 -0.00026
K2 0.00034 -0.00016 0.00236
K3 -0.00204 -0.00070 0.00182
K4 0.00209 0.00122 0.00260
K5 -0.00036 0.00143 0.00369
K6 -0.00038 -0.00065 0.00098
K7 0.00041 -0.00029 -0.00029
K8 -0.00003 -0.00017 0.00183
Sb1 0.00106 -0.00091 0.00429
Sb2 -0.00114 0.00469 -0.01309
Sb3 -0.00101 0.00040 0.00355
Sb4 -0.00107 -0.00525 -0.00343
Sb5 0.00092 0.00162 0.00345
Sb6 -0.00511 0.04359 -0.07924
Sb7 0.00165 -0.00013 0.00328
Sb8 0.00780 0.00003 -0.00793
Sb9 0.00089 0.00090 0.00393
Sb10 0.00094 0.00011 -0.01014
Sb11 -0.00045 0.00066 0.00436
Sb12 0.03658 -0.01639 -0.07690
Au1 0.00021 0.00041 -0.00183
Au2 0.00048 -0.00020 -0.00011
Tl1 0.00398 0.00303 -0.00666
Tl2 -0.00063 0.00035 0.00093

O15 moved by 0.01500 0.00000 0.00000; energy -159992.158524
O1 0.00056 -0.00810 -0.00114
O2 0.02702 -0.01395 0.00515
O3 0.00701 -0.00009 -0.00059
O4 -0.00018 -0.00031 0.00067
O5 -0.00084 -0.00018 0.00005
O6 -0.00061 -0.00029 -0.00057
O7 0.00634 -0.00773 0.01110
O8 0.00003 -0.00513 -0.00074
O9 0.00898 -0.00018 0.00049
O10 -0.00045 -0.00020 -0.00024
O11 -0.00217 0.00056 0.00146
O12 0.00083 -0.00020 -0.00087
O13 0.02594 0.01278 -0.00281
O14 0.01295 -0.02100 -0.00373
O15 -0.28573 -0.00910 -0.02069
O16 -0.00055 0.00022 -0.00010
O17 -0.00048 0.00017 0.00045
O18 -0.00034 0.00090 0.00044
O19 0.00250 -0.00491 -0.00462
O20 0.00687 0.00602 -0.00917
O21 -0.02366 0.00155 0.00223
O22 -0.00062 -0.00038 0.00122
O23 0.00073 -0.00096 0.00026
O24 -0.00052 -0.00274 0.00072
O25 0.01379 0.02115 0.00473
O26 -0.00063 0.00783 -0.00222
O27 0.00503 0.00056 -0.00021
O28 0.00044 -0.00068 0.00005
O29 -0.00010 0.00018 0.00035
O30 -0.00043 -0.00020 0.00116
O31 0.00025 0.00512 0.00074
O32 0.00353 0.00450 0.00665
O33 0.00093 0.00069 0.00026
O34 0.00229 0.00059 0.00157
O35 0.00001 -0.00044 -0.00039
O36 -0.00034 -0.00021 0.00137
K1 -0.00201 -0.00076 0.00210
K2 0.00035 -0.00050 -0.00135
K3 -0.00199 0.00033 -0.00069
K4 0.00056 -0.00036 -0.00064
K5 0.00015 0.00034 0.00002
K6 0.00209 -0.00021 -0.00073
K7 -0.00243 0.00043 0.00130
K8 -0.00063 -0.00013 0.00085
Sb1 -0.00119 0.00103 0.00006
Sb2 -0.01254 0.02503 -0.00769
Sb3 0.00110 0.00139 -0.00033
Sb4 -0.01170 -0.02244 0.00800
Sb5 0.00182 0.00060 -0.00146
Sb6 0.09946 -0.02092 -0.04768
Sb7 0.00003 0.00022 -0.00082
Sb8 0.12463 0.03256 0.05758
Sb9 0.00151 -0.00060 -0.00042
Sb10 -0.00893 -0.01259 -0.00813
Sb11 0.00033 -0.00024 -0.00017
Sb12 -0.00840 0.01163 0.00701
Au1 0.00020 0.00066 -0.00007
Au2 0.00020 -0.00051 0.00089
Tl1 0.00379 -0.00064 0.00039
Tl2 0.00525 -0.00018 -0.00095

O15 moved by -0.01500 0.00000 0.00000; energy -159992.158531
O1 0.00061 0.00767 0.00037
O2 -0.02584 0.01209 -0.00511
O3 -0.00653 0.00079 0.00012
O4 -0.00032 -0.00040 -0.00064
O5 -0.00087 -0.00030 -0.00085
O6 -0.00104 -0.00016 -0.00029
O7 -0.00695 0.00635 -0.01057
O8 -0.00055 0.00402 0.00092
O9 -0.00827 0.00015 0.00003
O10 0.00045 -0.00068 0.00034
O11 0.00207 -0.00095 -0.00002
O12 -0.00019 0.00008 0.00062
O13 -0.02612 -0.01167 0.00285
O14 -0.01313 0.01966 0.00405
O15 0.28427 0.00148 0.00839
O16 -0.00027 0.00052 -0.00115
O17 -0.00038 0.00032 0.00042
O18 -0.00056 0.00101 -0.00099
O19 -0.00343 0.00436 0.00561
O20 -0.00563 -0.00720 0.00961
O21 0.02523 -0.00026 -0.00235
O22 -0.00040 -0.00029 0.00299
O23 -0.00027 -0.00025 0.00012
O24 0.00017 0.00177 -0.00136
O25 -0.01318 -0.02109 -0.00439
O26 -0.00061 -0.00781 -0.00182
O27 -0.00692 0.00017 -0.00019
O28 0.00059 -0.00100 -0.00035
O29 -0.00022 -0.00015 -0.00106
O30 0.00020 -0.00007 -0.00051
O31 -0.00037 -0.00426 -0.00119
O32 -0.00292 -0.00536 -0.00573
O33 -0.00092 0.00055 -0.00007
O34 -0.00232 -0.00177 -0.00204
O35 -0.00021 -0.00096 -0.00030
O36 0.00031 -0.00065 0.00052
K1 0.00143 0.00140 -0.00231
K2 -0.00037 0.00050 0.00209
K3 0.00173 0.00034 0.00020
K4 0.00004 0.00004 0.00027
K5 0.00017 -0.00026 0.00041
K6 -0.00235 -0.00042 0.00027
K7 0.00272 0.00020 -0.00052
K8 0.00036 0.00071 -0.00003
Sb1 0.00135 -0.00106 0.00115
Sb2 0.01100 -0.02177 0.00367
Sb3 0.00036 0.00048 -0.00050
Sb4 0.01074 0.02031 -0.00277
Sb5 -0.00026 0.00117 -0.00022
Sb6 -0.10960 0.02510 0.04941
Sb7 0.00199 -0.00161 0.00003
Sb8 -0.11784 -0.02607 -0.04732
Sb9 0.00044 0.00076 0.00059
Sb10 0.01069 0.01132 0.00322
Sb11 -0.00066 0.00239 0.00190
Sb12 0.01049 -0.00976 -0.00284
Au1 0.00046 -0.00031 -0.00269
Au2 -0.00025 -0.00028 0.00086
Tl1 -0.00434 -0.00021 -0.00168
Tl2 -0.00376 0.00132 0.00091

O15 moved by 0.00747 0.01301 0.00000; energy -159992.159469
O1 -0.00052 0.00058 -0.00074
O2 0.00663 -0.00843 0.00241
O3 0.00365 0.00174 0.00017
O4 -0.00023 -0.00048 0.00032
O5 -0.00073 -0.00019 0.00001
O6 -0.00084 -0.00039 -0.00036
O7 -0.00298 -0.00518 -0.00031
O8 -0.00022 -0.00040 -0.00032
O9 0.00464 0.00086 0.00023
O10 -0.00020 -0.00040 -0.00016
O11 -0.00091 0.00011 0.00117
O12 0.00049 -0.00028 -0.00032
O13 0.02015 0.00579 -0.00106
O14 -0.00592 -0.00126 0.00133
O15 -0.14987 -0.09849 -0.09334
O16 -0.00058 0.00040 0.00033
O17 -0.00051 0.00050 0.00073
O18 -0.00029 0.00110 0.00037
O19 -0.00114 -0.00279 -0.00042
O20 0.00963 0.00202 -0.01024
O21 -0.01120 0.00180 0.02960
O22 -0.00058 -0.00022 0.00200
O23 0.00046 -0.00062 0.00047
O24 -0.00054 -0.00207 0.00050
O25 0.01853 0.01914 0.00584
O26 0.00057 0.00849 -0.00231
O27 0.00210 0.00152 0.00014
O28 0.00057 -0.00065 -0.00019
O29 -0.00019 -0.00016 -0.00021
O30 -0.00021 -0.00035 0.00080
O31 0.00023 0.00523 0.00019
O32 0.00404 0.00171 0.00519
O33 0.00045 0.00217 0.00045
O34 0.00065 -0.00017 0.00031
O35 0.00018 -0.00031 -0.00065
O36 -0.00006 -0.00043 0.00146
K1 -0.00147 0.00004 0.00146
K2 -0.00050 0.00049 -0.00109
K3 -0.00108 0.00095 -0.00033
K4 0.00040 -0.00183 -0.00127
K5 0.00039 -0.00013 -0.00004
K6 0.00098 -0.00046 0.00115
K7 -0.00103 0.00015 0.00021
K8 -0.00050 -0.00014 0.00103
Sb1 -0.00013 0.00074 -0.00009
Sb2 -0.00243 0.00745 -0.00472
Sb3 0.00105 0.00164 -0.00062
Sb4 -0.01039 -0.01742 0.00545
Sb5 0.00136 0.00065 -0.00109
Sb6 0.02395 0.03355 0.00498
Sb7 0.00044 -0.00099 -0.00132
Sb8 0.09680 0.06239 0.06367
Sb9 0.00128 -0.00031 -0.00059
Sb10 -0.00805 -0.01365 -0.00926
Sb11 -0.00047 0.00066 0.00021
Sb12 0.00043 -0.00065 0.00063
Au1 0.00034 0.00005 -0.00158
Au2 -0.00015 -0.00069 -0.00001
Tl1 0.00192 -0.00359 0.00305
Tl2 0.00168 0.00121 -0.00318

O15 moved by -0.00747 -0.01301 0.00000; energy -159992.159493
O1 0.00172 -0.00102 -0.00001
O2 -0.00605 0.00668 -0.00240
O3 -0.00318 -0.00095 -0.00063
O4 -0.00027 -0.00023 -0.00029
O5 -0.00096 -0.00029 -0.00080
O6 -0.00082 -0.00007 -0.00050
O7 0.00232 0.00387 0.00065
O8 -0.00030 -0.00070 0.00047
O9 -0.00395 -0.00086 0.00025
O10 0.00020 -0.00049 0.00027
O11 0.00079 -0.00049 0.00029
O12 0.00015 0.00015 0.00008
O13 -0.01987 -0.00441 0.00106
O14 0.00587 -0.00055 -0.00100
O15 0.14320 0.09731 0.08948
O16 -0.00025 0.00034 -0.00156
O17 -0.00035 -0.00001 0.00015
O18 -0.00061 0.00081 -0.00092
O19 0.00018 0.00226 0.00139
O20 -0.00851 -0.00311 0.01068
O21 0.01248 -0.00045 -0.02891
O22 -0.00044 -0.00045 0.00222
O23 0.00000 -0.00059 -0.00008
O24 0.00019 0.00109 -0.00114
O25 -0.01748 -0.01884 -0.00540
O26 -0.00187 -0.00846 -0.00171
O27 -0.00389 -0.00079 -0.00055
O28 0.00046 -0.00103 -0.00011
O29 -0.00013 0.00019 -0.00051
O30 -0.00002 0.00008 -0.00016
O31 -0.00036 -0.00432 -0.00062
O32 -0.00341 -0.00259 -0.00425
O33 -0.00042 -0.00093 -0.00026
O34 -0.00068 -0.00102 -0.00078
O35 -0.00038 -0.00109 -0.00005
O36 0.00004 -0.00042 0.00042
K1 0.00089 0.00061 -0.00168
K2 0.00047 -0.00048 0.00182
K3 0.00082 -0.00027 -0.00016
K4 0.00021 0.00149 0.00089
K5 -0.00006 0.00020 0.00048
K6 -0.00124 -0.00015 -0.00164
K7 0.00132 0.00048 0.00054
K8 0.00024 0.00072 -0.00022
Sb1 0.00031 -0.00077 0.00129
Sb2 0.00092 -0.00430 0.00077
Sb3 0.00041 0.00023 -0.00021
Sb4 0.00956 0.01511 -0.00016
Sb5 0.00019 0.00113 -0.00059
Sb6 -0.02611 -0.03296 -0.01004
Sb7 0.00158 -0.00042 0.00051
Sb8 -0.09281 -0.05885 -0.05597
Sb9 0.00066 0.00046 0.00076
Sb10 0.00971 0.01233 0.00423
Sb11 0.00015 0.00150 0.00151
Sb12 0.00152 0.00254 0.00362
Au1 0.00031 0.00029 -0.00121
Au2 0.00011 -0.00010 0.00179
Tl1 -0.00242 0.00268 -0.00433
Tl2 -0.00012 -0.00009 0.00327

O15 moved by 0.00332 0.00017 0.01463; energy -159992.158814
O1 0.00015 -0.00198 -0.00358
O2 -0.00078 -0.00086 -0.00528
O3 0.00172 -0.00007 -0.00281
O4 -0.00066 -0.00013 0.00225
O5 -0.00049 0.00008 0.00155
O6 -0.00089 -0.00058 0.00114
O7 0.01123 -0.00675 0.00220
O8 -0.00079 -0.00230 -0.00219
O9 0.00229 -0.00051 -0.00204
O10 -0.00022 -0.00059 0.00102
O11 -0.00214 0.00065 0.00279
O12 0.00080 -0.00043 0.00058
O13 0.01159 0.00533 -0.00660
O14 0.00478 -0.00803 -0.00690
O15 -0.08017 -0.09960 -0.23505
O16 -0.00089 0.00029 0.00262
O17 -0.00050 0.00063 0.00199
O18 0.00007 0.00051 0.00246
O19 -0.00549 0.00314 -0.00119
O20 -0.00806 -0.00412 -0.00210
O21 -0.00278 0.03581 0.05266
O22 -0.00053 -0.00013 0.00234
O23 0.00060 -0.00118 0.00188
O24 -0.00102 -0.00382 0.00255
O25 -0.00025 0.00046 -0.00608
O26 -0.00006 0.00177 -0.00556
O27 0.00008 0.00076 -0.00210
O28 0.00024 -0.00070 0.00138
O29 0.00049 0.00029 0.00351
O30 -0.00036 -0.00040 0.00267
O31 0.00065 0.00065 -0.00231
O32 0.00663 0.00489 0.00107
O33 0.00012 0.00097 -0.00088
O34 0.00518 0.00244 0.00593
O35 -0.00004 -0.00009 0.00057
O36 -0.00030 0.00010 0.00223
K1 -0.00017 0.00045 0.00086
K2 -0.00147 0.00033 -0.00406
K3 -0.00062 0.00021 -0.00156
K4 0.00030 -0.00291 -0.00253
K5 0.00063 -0.00008 -0.00130
K6 0.00040 0.00179 -0.00282
K7 -0.00083 0.00007 0.00138
K8 -0.00009 0.00026 -0.00126
Sb1 -0.00150 0.00233 -0.00424
Sb2 -0.00740 0.00907 0.00720
Sb3 0.00167 0.00193 -0.00401
Sb4 0.00086 -0.00273 0.01400
Sb5 0.00178 0.00090 -0.00426
Sb6 -0.02631 0.02725 0.07850
Sb7 -0.00017 -0.00015 -0.00450
Sb8 0.08797 0.04385 0.11037
Sb9 0.00154 -0.00147 -0.00338
Sb10 -0.00180 -0.00608 0.00266
Sb11 0.00038 -0.00148 -0.00342
Sb12 0.00031 0.00033 0.00884
Au1 0.00063 -0.00016 -0.00010
Au2 -0.00033 -0.00092 0.00195
Tl1 0.00064 0.00161 0.00158
Tl2 0.00341 -0.00090 -0.00054

O15 moved by -0.00332 -0.00017 -0.01463; energy -159992.158838
O1 0.00104 0.00154 0.00283
O2 0.00123 -0.00076 0.00523
O3 -0.00124 0.00088 0.00236
O4 0.00017 -0.00058 -0.00222
O5 -0.00120 -0.00055 -0.00234
O6 -0.00078 0.00012 -0.00200
O7 -0.01160 0.00535 -0.00177
O8 0.00026 0.00118 0.00232
O9 -0.00154 0.00051 0.00249
O10 0.00022 -0.00030 -0.00090
O11 0.00202 -0.00102 -0.00131
O12 -0.00018 0.00030 -0.00081
O13 -0.01096 -0.00395 0.00668
O14 -0.00472 0.00616 0.00724
O15 0.07475 0.09446 0.23040
O16 0.00006 0.00046 -0.00383
O17 -0.00036 -0.00013 -0.00111
O18 -0.00096 0.00141 -0.00301
O19 0.00446 -0.00365 0.00214
O20 0.00931 0.00308 0.00226
O21 0.00408 -0.03286 -0.05048
O22 -0.00048 -0.00054 0.00191
O23 -0.00016 -0.00002 -0.00149
O24 0.00070 0.00286 -0.00318
O25 0.00069 -0.00082 0.00638
O26 -0.00121 -0.00175 0.00157
O27 -0.00197 -0.00003 0.00168
O28 0.00079 -0.00099 -0.00169
O29 -0.00082 -0.00027 -0.00425
O30 0.00014 0.00012 -0.00202
O31 -0.00076 0.00024 0.00182
O32 -0.00593 -0.00569 -0.00019
O33 -0.00011 0.00027 0.00104
O34 -0.00528 -0.00368 -0.00646
O35 -0.00017 -0.00132 -0.00125
O36 0.00028 -0.00097 -0.00035
K1 -0.00040 0.00019 -0.00111
K2 0.00141 -0.00031 0.00476
K3 0.00034 0.00047 0.00109
K4 0.00030 0.00254 0.00216
K5 -0.00029 0.00015 0.00174
K6 -0.00064 -0.00238 0.00236
K7 0.00113 0.00056 -0.00067
K8 -0.00018 0.00031 0.00210
Sb1 0.00173 -0.00237 0.00545
Sb2 0.00581 -0.00596 -0.01099
Sb3 -0.00021 -0.00005 0.00318
Sb4 -0.00187 0.00034 -0.00863
Sb5 -0.00024 0.00088 0.00257
Sb6 0.02188 -0.02575 -0.08275
Sb7 0.00217 -0.00129 0.00368
Sb8 -0.08268 -0.03837 -0.10362
Sb9 0.00039 0.00162 0.00353
Sb10 0.00359 0.00481 -0.00744
Sb11 -0.00071 0.00368 0.00515
Sb12 0.00170 0.00160 -0.00449
Au1 0.00002 0.00051 -0.00272
Au2 0.00029 0.00014 -0.00024
Tl1 -0.00119 -0.00247 -0.00296
Tl2 -0.00210 0.00208 0.00023

O16 moved by 0.01500 0.00000 0.00000; energy -159992.159424
O1 0.00050 -0.00043 -0.00075
O2 0.00048 -0.00076 -0.00074
O3 0.00011 0.00079 -0.00024
O4 0.00279 0.00178 -0.00011
O5 0.00894 -0.00380 0.00042
O6 0.02778 0.00871 -0.00849
O7 0.00003 -0.00162 -0.00140
O8 -0.00092 -0.00091 0.00008
O9 0.00052 0.00025 0.00029
O10 0.00405 -0.00252 -0.00003
O11 0.00155 -0.00028 0.00054
O12 0.00380 0.00242 -0.00574
O13 0.00021 0.00077 0.00006
O14 -0.00061 -0.00091 0.00034
O15 -0.00011 -0.00025 -0.00019
O16 -0.16453 -0.06613 0.08700
O17 -0.00417 -0.00625 -0.00134
O18 0.01586 0.01943 0.00433
O19 -0.00074 -0.00028 0.00168
O20 0.00056 -0.00024 0.00041
O21 -0.00056 0.00051 -0.00078
O22 -0.00248 0.00081 0.00303
O23 -0.00493 -0.01045 -0.02916
O24 0.00564 0.00464 0.01038
O25 0.00059 -0.00026 -0.00033
O26 -0.00042 0.00008 -0.00233
O27 -0.00067 0.00028 -0.00065
O28 0.00348 0.00119 -0.00052
O29 -0.00431 0.00995 -0.00265
O30 -0.00022 -0.00184 0.00148
O31 0.00029 0.00096 -0.00090
O32 0.00119 0.00006 -0.00083
O33 0.00062 0.00051 0.00024
O34 -0.00511 0.00007 0.00025
O35 0.00255 0.00242 0.00016
O36 0.00025 -0.00053 0.00114
K1 -0.00146 0.00050 0.00159
K2 0.01489 -0.00819 -0.00954
K3 -0.00218 -0.00001 -0.00149
K4 0.00315 0.00012 0.00045
K5 -0.00234 0.00344 -0.00256
K6 0.00037 0.00014 -0.00060
K7 0.00030 -0.00046 0.00111
K8 -0.00049 -0.00224 0.00026
Sb1 0.08387 0.03872 -0.04555
Sb2 -0.00114 0.00223 -0.00125
Sb3 -0.01689 0.00006 0.00763
Sb4 -0.00080 -0.00189 0.00313
Sb5 -0.01814 0.00150 -0.00512
Sb6 0.00031 0.00027 -0.00261
Sb7 0.04554 0.00726 -0.00655
Sb8 -0.00110 0.00134 0.00357
Sb9 -0.00147 0.00080 0.00155
Sb10 -0.00041 -0.00132 -0.00133
Sb11 0.00383 -0.00327 0.00360
Sb12 0.00135 0.00164 0.00184
Au1 0.00022 0.00037 -0.00120
Au2 -0.00008 -0.00042 0.00126
Tl1 -0.00052 -0.00056 -0.00157
Tl2 0.00124 0.00183 -0.00123

O16 moved by -0.01500 0.00000 0.00000; energy -159992.159422
O1 0.00069 0.00002 -0.00003
O2 -0.00007 -0.00085 0.00073
O3 0.00037 0.00000 -0.00023
O4 -0.00334 -0.00259 0.00016
O5 -0.01066 0.00336 -0.00119
O6 -0.03031 -0.00938 0.00772
O7 -0.00061 0.00034 0.00168
O8 0.00040 -0.00018 0.00008
O9 0.00019 -0.00027 0.00017
O10 -0.00406 0.00166 0.00019
O11 -0.00167 -0.00012 0.00092
O12 -0.00306 -0.00252 0.00554
O13 0.00040 0.00056 -0.00005
O14 0.00048 -0.00077 0.00002
O15 0.00016 -0.00003 0.00073
O16 0.16655 0.07182 -0.09146
O17 0.00338 0.00657 0.00216
O18 -0.01661 -0.01713 -0.00487
O19 -0.00028 -0.00021 -0.00068
O20 0.00066 -0.00085 -0.00017
O21 0.00218 0.00111 0.00126
O22 0.00146 -0.00155 0.00114
O23 0.00574 0.00938 0.02974
O24 -0.00594 -0.00553 -0.01082
O25 -0.00007 -0.00007 0.00070
O26 -0.00085 -0.00006 -0.00170
O27 -0.00123 0.00046 0.00023
O28 -0.00244 -0.00286 0.00022
O29 0.00404 -0.01010 0.00193
O30 0.00002 0.00153 -0.00082
O31 -0.00041 -0.00009 0.00042
O32 -0.00047 -0.00085 0.00173
O33 -0.00061 0.00073 -0.00007
O34 0.00511 -0.00123 -0.00071
O35 -0.00275 -0.00381 -0.00083
O36 -0.00026 -0.00033 0.00075
K1 0.00088 0.00014 -0.00181
K2 -0.01439 0.00770 0.00966
K3 0.00191 0.00069 0.00103
K4 -0.00255 -0.00049 -0.00084
K5 0.00265 -0.00341 0.00300
K6 -0.00062 -0.00074 0.00012
K7 0.00000 0.00108 -0.00037
K8 0.00023 0.00283 0.00056
Sb1 -0.08692 -0.04302 0.05055
Sb2 -0.00042 0.00089 -0.00262
Sb3 0.01842 0.00189 -0.00864
Sb4 -0.00011 -0.00035 0.00222
Sb5 0.01971 0.00019 0.00338
Sb6 -0.00289 0.00050 -0.00197
Sb7 -0.04362 -0.00887 0.00546
Sb8 -0.00127 0.00108 -0.00030
Sb9 0.00342 -0.00049 -0.00136
Sb10 0.00220 0.00003 -0.00350
Sb11 -0.00420 0.00541 -0.00194
Sb12 0.00075 0.00019 0.00240
Au1 0.00043 -0.00002 -0.00157
Au2 0.00004 -0.00037 0.00050
Tl1 -0.00005 -0.00033 0.00027
Tl2 0.00030 -0.00070 0.00128

O16 moved by 0.00747 0.01301 0.00000; energy -159992.158625
O1 0.00053 -0.00022 0.00007
O2 0.00022 -0.00072 -0.00013
O3 0.00026 0.00098 -0.00037
O4 0.00319 0.00576 -0.00005
O5 0.00711 -0.00501 -0.00093
O6 0.02516 0.00265 -0.00715
O7 -0.00067 -0.00044 0.00036
O8 -0.00128 -0.00033 -0.00063
O9 0.00055 0.00066 0.00022
O10 0.00359 -0.00241 -0.00077
O11 0.00053 0.00088 0.00063
O12 0.00583 0.00086 -0.00699
O13 0.00039 0.00072 0.00028
O14 -0.00020 -0.00142 0.00037
O15 -0.00017 -0.00008 0.00000
O16 -0.13976 -0.23318 -0.00111
O17 -0.01126 0.02490 0.00878
O18 0.02817 0.02198 0.00724
O19 -0.00054 -0.00098 0.00140
O20 0.00113 0.00006 0.00110
O21 0.00001 -0.00043 0.00071
O22 -0.00214 0.00499 0.00911
O23 -0.01056 -0.02145 -0.00233
O24 0.00799 -0.00033 0.00915
O25 0.00047 -0.00063 0.00038
O26 -0.00044 0.00021 -0.00227
O27 -0.00090 0.00021 -0.00018
O28 0.00374 0.00498 -0.00032
O29 0.00207 0.03159 -0.00689
O30 -0.00799 0.00429 0.00040
O31 0.00093 0.00130 -0.00134
O32 0.00062 -0.00103 0.00046
O33 0.00016 0.00068 0.00033
O34 -0.00345 0.00782 -0.00975
O35 0.00393 0.00640 -0.00003
O36 -0.00282 0.00124 0.00132
K1 -0.00060 0.00069 0.00058
K2 0.00032 0.00244 0.00087
K3 -0.00123 0.00017 -0.00148
K4 0.00226 0.00387 -0.00034
K5 0.00177 0.00276 -0.00002
K6 0.00070 -0.00185 -0.00196
K7 -0.00030 -0.00035 0.00170
K8 -0.00250 -0.00386 0.00029
Sb1 0.06873 0.08013 -0.03943
Sb2 -0.00075 0.00022 -0.00180
Sb3 -0.01513 -0.00182 0.00641
Sb4 -0.00121 -0.00286 0.00281
Sb5 -0.02397 0.00353 -0.00787
Sb6 -0.00101 0.00097 -0.00338
Sb7 0.03642 0.08857 0.04148
Sb8 -0.00058 0.00178 0.00157
Sb9 0.00585 -0.01399 -0.00560
Sb10 -0.00007 -0.00025 -0.00182
Sb11 0.01324 -0.01908 0.00806
Sb12 0.00163 0.00246 0.00188
Au1 0.00044 0.00020 -0.00309
Au2 -0.00015 -0.00036 0.00112
Tl1 -0.00073 -0.00047 -0.00162
Tl2 0.00247 0.00258 0.00062

O16 moved by -0.00747 -0.01301 0.00000; energy -159992.158614
O1 0.00067 -0.00019 -0.00083
O2 0.00018 -0.00088 0.00013
O3 0.00021 -0.00019 -0.00009
O4 -0.00369 -0.00647 0.00009
O5 -0.00883 0.00450 0.00014
O6 -0.02727 -0.00301 0.00628
O7 0.00008 -0.00082 -0.00005
O8 0.00075 -0.00076 0.00079
O9 0.00015 -0.00067 0.00023
O10 -0.00358 0.00151 0.00091
O11 -0.00065 -0.00126 0.00083
O12 -0.00511 -0.00094 0.00676
O13 0.00021 0.00062 -0.00027
O14 0.00007 -0.00026 0.00000
O15 0.00023 -0.00019 0.00055
O16 0.14487 0.23236 -0.01259
O17 0.01013 -0.02409 -0.00788
O18 -0.02835 -0.01940 -0.00770
O19 -0.00049 0.00049 -0.00039
O20 0.00009 -0.00114 -0.00087
O21 0.00162 0.00205 -0.00020
O22 0.00112 -0.00574 -0.00490
O23 0.01129 0.02019 0.00218
O24 -0.00832 -0.00073 -0.00963
O25 0.00006 0.00029 -0.00001
O26 -0.00083 -0.00019 -0.00176
O27 -0.00101 0.00052 -0.00024
O28 -0.00264 -0.00671 0.00002
O29 -0.00256 -0.03247 0.00622
O30 0.00779 -0.00453 0.00024
O31 -0.00105 -0.00043 0.00085
O32 0.00008 0.00022 0.00047
O33 -0.00015 0.00056 -0.00016
O34 0.00350 -0.00905 0.00945
O35 -0.00412 -0.00782 -0.00059
O36 0.00281 -0.00211 0.00059
K1 0.00000 -0.00004 -0.00079
K2 -0.00055 -0.00230 -0.00001
K3 0.00098 0.00050 0.00101
K4 -0.00164 -0.00411 -0.00022
K5 -0.00148 -0.00267 0.00044
K6 -0.00098 0.00125 0.00151
K7 0.00060 0.00097 -0.00097
K8 0.00225 0.00443 0.00055
Sb1 -0.07560 -0.08589 0.04724
Sb2 -0.00080 0.00287 -0.00208
Sb3 0.01660 0.00371 -0.00732
Sb4 0.00031 0.00060 0.00254
Sb5 0.02545 -0.00163 0.00604
Sb6 -0.00158 -0.00022 -0.00121
Sb7 -0.03321 -0.08303 -0.03609
Sb8 -0.00179 0.00064 0.00166
Sb9 -0.00393 0.01415 0.00570
Sb10 0.00185 -0.00100 -0.00302
Sb11 -0.01373 0.02131 -0.00648
Sb12 0.00046 -0.00061 0.00234
Au1 0.00022 0.00015 0.00030
Au2 0.00011 -0.00043 0.00062
Tl1 0.00017 -0.00041 0.00030
Tl2 -0.00094 -0.00147 -0.00058

O16 moved by 0.00332 0.00017 0.01463; energy -159992.159068
O1 0.00105 -0.00029 0.00205
O2 -0.00022 -0.00082 0.00152
O3 0.00017 0.00098 0.00152
O4 0.00032 0.00047 -0.00196
O5 0.00078 -0.00221 -0.00366
O6 0.01213 0.00285 -0.01030
O7 -0.00097 0.00012 0.00197
O8 0.00082 -0.00154 0.00247
O9 0.00025 -0.00006 0.00142
O10 0.00085 -0.00150 -0.00211
O11 0.00000 -0.00004 -0.00060
O12 -0.00480 -0.00196 -0.00252
O13 0.00058 0.00076 0.00172
O14 -0.00030 -0.00146 0.00244
O15 0.00050 0.00060 0.00326
O16 0.04974 -0.06356 -0.22894
O17 0.00050 -0.00428 -0.00741
O18 -0.00259 0.00008 -0.00702
O19 0.00044 -0.00059 0.00327
O20 0.00139 0.00022 0.00159
O21 -0.00001 0.00234 0.00558
O22 -0.00206 0.00693 0.00303
O23 -0.02875 0.01178 0.04413
O24 0.01116 0.00602 0.00239
O25 0.00021 -0.00088 0.00261
O26 -0.00105 -0.00016 0.00012
O27 -0.00075 0.00047 0.00167
O28 0.00122 -0.00002 -0.00210
O29 0.00037 0.01103 -0.00841
O30 0.00009 0.00050 -0.00247
O31 -0.00147 -0.00036 0.00188
O32 -0.00046 -0.00103 0.00248
O33 0.00030 0.00069 0.00138
O34 -0.00113 -0.01068 -0.00043
O35 0.00063 -0.00026 -0.00226
O36 0.00047 -0.00028 -0.00042
K1 0.00170 0.00050 -0.00297
K2 -0.00546 0.00387 0.00690
K3 -0.00033 0.00005 -0.00048
K4 0.00113 -0.00014 0.00136
K5 -0.00424 0.00311 0.00023
K6 -0.00021 -0.00157 -0.00051
K7 0.00042 0.00098 -0.00087
K8 -0.00024 0.00005 0.00121
Sb1 -0.03560 -0.02435 0.08725
Sb2 -0.00039 0.00157 -0.00557
Sb3 -0.00115 0.00026 0.00795
Sb4 -0.00076 -0.00121 -0.00072
Sb5 -0.00693 -0.00123 0.00810
Sb6 -0.00338 -0.00099 -0.00800
Sb7 0.01105 0.06059 0.10348
Sb8 0.00126 0.00058 -0.00334
Sb9 0.00211 -0.00240 0.00576
Sb10 0.00162 -0.00007 -0.00608
Sb11 0.00152 0.00338 0.01146
Sb12 -0.00007 0.00207 -0.00213
Au1 0.00009 0.00001 -0.00354
Au2 0.00024 -0.00043 -0.00044
Tl1 -0.00066 -0.00050 -0.00343
Tl2 -0.00111 0.00197 -0.00348

O16 moved by -0.00332 -0.00017 -0.01463; energy -159992.159110
O1 0.00014 -0.00012 -0.00283
O2 0.00063 -0.00079 -0.00152
O3 0.00030 -0.00019 -0.00198
O4 -0.00081 -0.00119 0.00198
O5 -0.00245 0.00172 0.00286
O6 -0.01364 -0.00324 0.00943
O7 0.00039 -0.00140 -0.00167
O8 -0.00135 0.00046 -0.00232
O9 0.00046 0.00005 -0.00096
O10 -0.00084 0.00060 0.00220
O11 -0.00011 -0.00034 0.00203
O12 0.00546 0.00182 0.00223
O13 0.00003 0.00057 -0.00171
O14 0.00017 -0.00022 -0.00208
O15 -0.00045 -0.00089 -0.00274
O16 -0.04922 0.05925 0.22312
O17 -0.00137 0.00463 0.00822
O18 0.00167 0.00182 0.00645
O19 -0.00148 0.00010 -0.00227
O20 -0.00017 -0.00132 -0.00134
O21 0.00165 -0.00075 -0.00513
O22 0.00104 -0.00759 0.00117
O23 0.02810 -0.01257 -0.04246
O24 -0.01131 -0.00686 -0.00290
O25 0.00031 0.00055 -0.00224
O26 -0.00022 0.00018 -0.00416
O27 -0.00115 0.00027 -0.00209
O28 -0.00020 -0.00165 0.00179
O29 -0.00068 -0.01090 0.00771
O30 -0.00032 -0.00077 0.00312
O31 0.00137 0.00125 -0.00236
O32 0.00118 0.00023 -0.00155
O33 -0.00029 0.00056 -0.00120
O34 0.00104 0.00940 -0.00007
O35 -0.00082 -0.00112 0.00156
O36 -0.00050 -0.00056 0.00228
K1 -0.00225 0.00015 0.00273
K2 0.00559 -0.00394 -0.00623
K3 0.00007 0.00063 -0.00003
K4 -0.00047 0.00002 -0.00205
K5 0.00459 -0.00304 0.00016
K6 -0.00004 0.00098 0.00002
K7 -0.00012 -0.00035 0.00163
K8 -0.00003 0.00052 -0.00042
Sb1 0.03415 0.02318 -0.08574
Sb2 -0.00118 0.00153 0.00170
Sb3 0.00251 0.00160 -0.00868
Sb4 -0.00014 -0.00105 0.00607
Sb5 0.00847 0.00297 -0.00968
Sb6 0.00082 0.00178 0.00345
Sb7 -0.00819 -0.05638 -0.10109
Sb8 -0.00366 0.00186 0.00661
Sb9 -0.00017 0.00259 -0.00551
Sb10 0.00015 -0.00122 0.00123
Sb11 -0.00179 -0.00130 -0.00965
Sb12 0.00217 -0.00025 0.00636
Au1 0.00056 0.00033 0.00077
Au2 -0.00028 -0.00037 0.00220
Tl1 0.00009 -0.00040 0.00214
Tl2 0.00263 -0.00083 0.00355

O17 moved by 0.01500 0.00000 0.00000; energy -159992.159430
O1 0.00089 -0.00086 0.00192
O2 0.00010 -0.00065 0.00038
O3 0.00045 0.00050 -0.00009
O4 -0.00457 0.00490 0.00151
O5 0.00241 -0.00287 -0.00004
O6 -0.00091 0.00153 -0.00151
O7 -0.00041 -0.00103 0.00097
O8 -0.00079 -0.00080 0.00188
O9 -0.00005 0.00018 0.00004
O10 0.00156 -0.00013 0.00033
O11 -0.00211 -0.00142 -0.00030
O12 0.00049 0.00001 -0.00078
O13 0.00032 0.00065 0.00011
O14 -0.00024 -0.00118 0.00063
O15 -0.00002 -0.00020 0.00021
O16 -0.00421 -0.00988 0.00132
O17 -0.16470 0.08010 -0.08051
O18 0.03444 -0.00994 0.00764
O19 -0.00107 0.00049 0.00165
O20 0.00093 -0.00043 0.00001
O21 0.00071 0.00018 -0.00010
O22 -0.00332 0.00787 0.03298
O23 -0.00496 0.00018 -0.00091
O24 0.00248 -0.00331 0.00561
O25 0.00055 -0.00015 0.00035
O26 -0.00059 0.00039 -0.00332
O27 -0.00120 0.00051 0.00033
O28 0.01020 0.00289 -0.00080
O29 0.00317 -0.00218 -0.00012
O30 0.01804 -0.01808 -0.00375
O31 0.00074 0.00062 -0.00132
O32 0.00061 -0.00052 0.00047
O33 0.00081 0.00069 0.00153
O34 0.00252 -0.00339 -0.00084
O35 0.00368 0.00147 0.00028
O36 0.00461 -0.00436 -0.01049
K1 -0.00016 0.00002 0.00006
K2 -0.00033 0.00250 0.00021
K3 -0.00046 -0.00036 -0.00025
K4 0.00289 -0.00024 0.00085
K5 0.01236 0.00563 0.00882
K6 -0.00181 0.00024 -0.00163
K7 -0.00032 0.00014 0.00033
K8 -0.00235 -0.00288 0.00288
Sb1 0.00425 0.00407 -0.00160
Sb2 -0.00077 0.00143 -0.00344
Sb3 -0.00154 0.00094 -0.00197
Sb4 -0.00122 -0.00130 0.00343
Sb5 -0.01708 0.00240 -0.00997
Sb6 -0.00039 0.00020 -0.00261
Sb7 0.08431 -0.04720 0.04608
Sb8 -0.00129 0.00169 0.00127
Sb9 0.03909 -0.01080 0.00231
Sb10 -0.00038 -0.00148 -0.00224
Sb11 -0.01815 -0.00056 0.00601
Sb12 0.00160 0.00186 -0.00035
Au1 0.00003 0.00165 -0.00656
Au2 0.00109 -0.00114 0.00460
Tl1 -0.00076 -0.00041 -0.00135
Tl2 0.00089 0.00176 -0.00010

O17 moved by -0.01500 0.00000 0.00000; energy -159992.159458
O1 0.00032 0.00045 -0.00269
O2 0.00030 -0.00096 -0.00039
O3 0.00003 0.00030 -0.00037
O4 0.00401 -0.00579 -0.00154
O5 -0.00405 0.00229 -0.00074
O6 -0.00077 -0.00202 0.00067
O7 -0.00017 -0.00025 -0.00067
O8 0.00027 -0.00028 -0.00173
O9 0.00075 -0.00019 0.00042
O10 -0.00155 -0.00078 -0.00021
O11 0.00201 0.00098 0.00170
O12 0.00014 -0.00014 0.00055
O13 0.00029 0.00068 -0.00010
O14 0.00011 -0.00050 -0.00027
O15 0.00008 -0.00007 0.00033
O16 0.00334 0.01045 -0.00255
O17 0.16085 -0.07459 0.07861
O18 -0.03428 0.01160 -0.00817
O19 0.00005 -0.00099 -0.00065
O20 0.00029 -0.00067 0.00023
O21 0.00091 0.00142 0.00059
O22 0.00207 -0.00841 -0.02862
O23 0.00536 -0.00134 0.00133
O24 -0.00292 0.00234 -0.00622
O25 -0.00002 -0.00018 0.00002
O26 -0.00068 -0.00038 -0.00070
O27 -0.00069 0.00022 -0.00075
O28 -0.00914 -0.00454 0.00050
O29 -0.00351 0.00222 -0.00059
O30 -0.01848 0.01822 0.00436
O31 -0.00086 0.00026 0.00083
O32 0.00010 -0.00029 0.00045
O33 -0.00079 0.00055 -0.00137
O34 -0.00258 0.00221 0.00037
O35 -0.00387 -0.00284 -0.00092
O36 -0.00470 0.00357 0.01257
K1 -0.00041 0.00063 -0.00029
K2 0.00027 -0.00247 0.00050
K3 0.00020 0.00105 -0.00024
K4 -0.00226 -0.00015 -0.00128
K5 -0.01249 -0.00596 -0.00894
K6 0.00156 -0.00085 0.00116
K7 0.00063 0.00048 0.00041
K8 0.00211 0.00342 -0.00205
Sb1 -0.00401 -0.00415 0.00272
Sb2 -0.00078 0.00168 -0.00043
Sb3 0.00298 0.00109 0.00118
Sb4 0.00033 -0.00095 0.00192
Sb5 0.01855 -0.00054 0.00813
Sb6 -0.00219 0.00058 -0.00197
Sb7 -0.07933 0.04162 -0.04328
Sb8 -0.00109 0.00074 0.00198
Sb9 -0.03694 0.01049 -0.00250
Sb10 0.00216 0.00020 -0.00260
Sb11 0.01783 0.00264 -0.00434
Sb12 0.00048 -0.00005 0.00460
Au1 0.00056 -0.00130 0.00381
Au2 -0.00113 0.00036 -0.00288
Tl1 0.00021 -0.00048 0.00005
Tl2 0.00063 -0.00063 0.00015

O17 moved by 0.00747 0.01301 0.00000; energy -159992.159329
O1 0.00064 -0.00003 0.00260
O2 0.00018 -0.00038 0.00007
O3 0.00039 0.00023 -0.00025
O4 0.00680 0.03233 0.00777
O5 -0.00140 0.00383 -0.00001
O6 0.00737 0.00631 -0.00086
O7 -0.00060 -0.00034 0.00016
O8 -0.00030 -0.00184 0.00182
O9 0.00044 -0.00012 -0.00053
O10 0.00113 0.00072 0.00027
O11 -0.00112 0.00360 0.00646
O12 0.00474 0.00272 0.00039
O13 0.00036 0.00093 0.00020
O14 -0.00019 -0.00121 0.00089
O15 -0.00006 0.00012 0.00060
O16 -0.00773 0.02283 -0.00269
O17 -0.01304 -0.19861 -0.08739
O18 0.00280 -0.00617 0.00124
O19 -0.00056 0.00049 0.00196
O20 0.00096 -0.00009 0.00006
O21 0.00051 0.00135 0.00113
O22 0.00473 -0.00648 0.03301
O23 -0.00166 0.01159 -0.01051
O24 -0.00356 -0.00160 -0.00164
O25 0.00045 -0.00030 0.00035
O26 -0.00062 -0.00006 -0.00133
O27 -0.00113 0.00020 0.00021
O28 0.00210 -0.00205 -0.00125
O29 -0.00063 0.00388 -0.00013
O30 -0.01181 0.00141 0.00257
O31 -0.00013 -0.00021 0.00006
O32 0.00023 -0.00018 0.00065
O33 0.00077 0.00032 0.00158
O34 -0.00185 0.00382 -0.00081
O35 0.00025 -0.00057 -0.00114
O36 -0.00149 -0.00363 0.00006
K1 -0.00124 0.00031 0.00119
K2 0.00200 -0.00154 0.00031
K3 -0.00084 -0.00139 0.00077
K4 0.00186 0.00192 -0.00195
K5 0.01116 0.00796 0.00888
K6 -0.00020 0.00029 -0.00019
K7 -0.00026 -0.00028 0.00057
K8 -0.00394 -0.00006 0.00283
Sb1 -0.01032 -0.01842 0.00268
Sb2 -0.00110 0.00170 -0.00276
Sb3 -0.00726 -0.01521 -0.00929
Sb4 -0.00104 -0.00104 0.00263
Sb5 -0.00022 -0.00091 -0.00243
Sb6 -0.00121 -0.00051 -0.00354
Sb7 0.01281 0.04080 0.00035
Sb8 -0.00051 0.00046 0.00096
Sb9 0.00255 0.11099 0.05532
Sb10 0.00019 -0.00052 -0.00317
Sb11 0.00555 0.00277 -0.00157
Sb12 0.00150 0.00255 -0.00064
Au1 0.00190 -0.00170 -0.00650
Au2 -0.00002 -0.00066 0.00083
Tl1 -0.00055 -0.00015 -0.00081
Tl2 0.00226 -0.00018 0.00003

O17 moved by -0.00747 -0.01301 0.00000; energy -159992.159347
O1 0.00056 -0.00037 -0.00337
O2 0.00022 -0.00123 -0.00007
O3 0.00008 0.00055 -0.00021
O4 -0.00702 -0.03208 -0.00772
O5 -0.00037 -0.00421 -0.00077
O6 -0.00897 -0.00675 0.00000
O7 0.00002 -0.00094 0.00014
O8 -0.00021 0.00076 -0.00167
O9 0.00027 0.00011 0.00099
O10 -0.00114 -0.00159 -0.00015
O11 0.00096 -0.00406 -0.00498
O12 -0.00407 -0.00285 -0.00058
O13 0.00025 0.00041 -0.00019
O14 0.00007 -0.00047 -0.00053
O15 0.00012 -0.00040 -0.00005
O16 0.00715 -0.02242 0.00142
O17 0.01502 0.19335 0.08451
O18 -0.00392 0.00811 -0.00186
O19 -0.00046 -0.00098 -0.00096
O20 0.00027 -0.00101 0.00018
O21 0.00111 0.00027 -0.00064
O22 -0.00573 0.00550 -0.02863
O23 0.00218 -0.01292 0.01113
O24 0.00316 0.00066 0.00094
O25 0.00008 -0.00003 0.00002
O26 -0.00065 0.00008 -0.00270
O27 -0.00077 0.00054 -0.00063
O28 -0.00111 0.00036 0.00095
O29 0.00030 -0.00387 -0.00059
O30 0.01137 -0.00165 -0.00193
O31 0.00001 0.00108 -0.00054
O32 0.00048 -0.00062 0.00027
O33 -0.00076 0.00092 -0.00142
O34 0.00181 -0.00503 0.00034
O35 -0.00047 -0.00085 0.00045
O36 0.00144 0.00272 0.00187
K1 0.00067 0.00033 -0.00143
K2 -0.00203 0.00155 0.00040
K3 0.00057 0.00206 -0.00122
K4 -0.00127 -0.00229 0.00155
K5 -0.01141 -0.00811 -0.00902
K6 -0.00005 -0.00089 -0.00029
K7 0.00057 0.00092 0.00017
K8 0.00365 0.00067 -0.00199
Sb1 0.01042 0.01841 -0.00153
Sb2 -0.00046 0.00142 -0.00110
Sb3 0.00873 0.01695 0.00829
Sb4 0.00013 -0.00120 0.00272
Sb5 0.00192 0.00259 0.00081
Sb6 -0.00137 0.00129 -0.00105
Sb7 -0.01083 -0.04195 -0.00133
Sb8 -0.00187 0.00196 0.00229
Sb9 -0.00289 -0.10520 -0.05087
Sb10 0.00160 -0.00077 -0.00167
Sb11 -0.00588 -0.00055 0.00324
Sb12 0.00059 -0.00074 0.00488
Au1 -0.00128 0.00199 0.00374
Au2 -0.00002 -0.00014 0.00091
Tl1 -0.00001 -0.00075 -0.00048
Tl2 -0.00073 0.00130 0.00002

O17 moved by 0.00332 0.00017 0.01463; energy -159992.158677
O1 0.00091 -0.00144 0.00765
O2 0.00013 -0.00033 0.00160
O3 0.00058 0.00088 0.00170
O4 -0.00359 -0.00595 -0.00654
O5 0.00001 -0.00064 -0.00194
O6 -0.00119 0.00139 -0.00378
O7 -0.00025 -0.00113 0.00204
O8 0.00143 -0.00132 0.00632
O9 -0.00017 -0.00037 0.00271
O10 0.00038 -0.00035 -0.00129
O11 0.00024 0.00424 -0.00090
O12 -0.00081 -0.00007 -0.00270
O13 0.00031 0.00087 0.00136
O14 -0.00023 -0.00165 0.00225
O15 0.00002 0.00017 0.00181
O16 -0.00303 0.00884 -0.00776
O17 -0.11524 -0.03727 -0.24664
O18 -0.00077 -0.00020 -0.00588
O19 -0.00078 0.00063 0.00318
O20 0.00070 -0.00056 0.00130
O21 0.00070 0.00221 0.00228
O22 0.02213 0.01555 0.06702
O23 0.00016 -0.01192 -0.00141
O24 0.00535 -0.00240 -0.00044
O25 0.00055 -0.00058 0.00180
O26 -0.00106 -0.00029 0.00049
O27 -0.00132 0.00018 0.00169
O28 0.00353 -0.00087 -0.00320
O29 0.00074 -0.00016 -0.00208
O30 0.01061 -0.00984 -0.00735
O31 -0.00118 -0.00001 0.00196
O32 0.00032 -0.00041 0.00179
O33 0.00098 0.00061 0.00297
O34 0.00066 -0.00169 -0.00291
O35 0.00060 -0.00115 -0.00263
O36 -0.00473 0.00316 -0.00148
K1 0.00050 0.00070 -0.00096
K2 0.00020 0.00041 0.00050
K3 -0.00054 0.00004 -0.00066
K4 0.00233 -0.00175 -0.00218
K5 0.01091 0.00605 0.01059
K6 -0.00148 0.00057 -0.00128
K7 -0.00059 -0.00009 -0.00021
K8 0.00307 0.00177 0.00065
Sb1 0.00010 0.00371 0.01163
Sb2 -0.00314 0.00145 -0.00895
Sb3 -0.00067 0.00004 0.00525
Sb4 0.00059 -0.00166 -0.00122
Sb5 -0.00431 0.00063 0.00315
Sb6 -0.00113 -0.00012 -0.00575
Sb7 0.07235 -0.05008 0.10023
Sb8 -0.00033 0.00120 -0.00162
Sb9 0.00269 0.07455 0.09543
Sb10 0.00088 -0.00069 -0.00619
Sb11 -0.00242 -0.00056 0.01135
Sb12 0.00017 0.00318 -0.00523
Au1 0.00452 0.00187 -0.01409
Au2 -0.00001 -0.00002 -0.00050
Tl1 -0.00111 0.00008 -0.00240
Tl2 0.00077 0.00064 -0.00050

O17 moved by -0.00332 -0.00017 -0.01463; energy -159992.158698
O1 0.00027 0.00102 -0.00830
O2 0.00027 -0.00126 -0.00160
O3 -0.00009 -0.00009 -0.00217
O4 0.00305 0.00498 0.00651
O5 -0.00171 0.00014 0.00115
O6 -0.00049 -0.00188 0.00293
O7 -0.00035 -0.00012 -0.00173
O8 -0.00195 0.00022 -0.00618
O9 0.00089 0.00037 -0.00225
O10 -0.00038 -0.00054 0.00137
O11 -0.00035 -0.00464 0.00227
O12 0.00144 -0.00005 0.00244
O13 0.00031 0.00047 -0.00135
O14 0.00012 -0.00005 -0.00189
O15 0.00002 -0.00044 -0.00127
O16 0.00220 -0.00807 0.00655
O17 0.11039 0.03862 0.24198
O18 -0.00030 0.00220 0.00525
O19 -0.00024 -0.00114 -0.00217
O20 0.00052 -0.00053 -0.00105
O21 0.00093 -0.00061 -0.00179
O22 -0.02207 -0.01545 -0.06041
O23 0.00027 0.01060 0.00182
O24 -0.00571 0.00144 -0.00026
O25 -0.00002 0.00025 -0.00143
O26 -0.00022 0.00032 -0.00453
O27 -0.00060 0.00055 -0.00210
O28 -0.00250 -0.00080 0.00291
O29 -0.00104 0.00018 0.00135
O30 -0.01075 0.00953 0.00804
O31 0.00107 0.00090 -0.00244
O32 0.00039 -0.00039 -0.00086
O33 -0.00099 0.00063 -0.00279
O34 -0.00070 0.00049 0.00240
O35 -0.00079 -0.00025 0.00191
O36 0.00469 -0.00399 0.00329
K1 -0.00106 -0.00005 0.00074
K2 -0.00025 -0.00039 0.00017
K3 0.00028 0.00065 0.00015
K4 -0.00166 0.00131 0.00163
K5 -0.01130 -0.00644 -0.01067
K6 0.00124 -0.00119 0.00078
K7 0.00087 0.00071 0.00097
K8 -0.00333 -0.00119 0.00011
Sb1 0.00006 -0.00378 -0.01038
Sb2 0.00154 0.00160 0.00507
Sb3 0.00216 0.00193 -0.00596
Sb4 -0.00152 -0.00060 0.00656
Sb5 0.00592 0.00113 -0.00473
Sb6 -0.00145 0.00093 0.00116
Sb7 -0.06564 0.04406 -0.09820
Sb8 -0.00205 0.00122 0.00486
Sb9 -0.00171 -0.07062 -0.09412
Sb10 0.00092 -0.00059 0.00134
Sb11 0.00198 0.00271 -0.00955
Sb12 0.00194 -0.00128 0.00945
Au1 -0.00380 -0.00147 0.01110
Au2 -0.00001 -0.00077 0.00228
Tl1 0.00053 -0.00096 0.00112
Tl2 0.00076 0.00048 0.00060

O18 moved by 0.01500 0.00000 0.00000; energy -159992.158628
O1 0.00052 0.00006 -0.00134
O2 0.00013 -0.00112 -0.00007
O3 -0.00012 0.00037 -0.00001
O4 -0.00027 -0.00953 0.00032
O5 0.01436 -0.02172 0.00566
O6 0.00623 -0.00016 -0.00069
O7 -0.00008 -0.00086 -0.00007
O8 0.00064 -0.00078 0.00075
O9 -0.00006 -0.00049 0.00042
O10 0.00379 -0.00491 0.00670
O11 0.00002 -0.00398 0.00173
O12 0.00148 0.00001 -0.00021
O13 0.00029 0.00071 0.00005
O14 -0.00044 -0.00071 0.00062
O15 0.00013 -0.00002 0.00077
O16 0.01576 0.02342 -0.00678
O17 0.03340 -0.01544 -0.00739
O18 -0.27127 0.00164 -0.01137
O19 0.00001 -0.00008 0.00069
O20 0.00048 -0.00021 -0.00002
O21 0.00049 0.00192 0.00128
O22 0.00223 -0.00468 -0.00792
O23 0.00372 0.00346 -0.00580
O24 -0.02479 -0.00133 0.00169
O25 0.00019 -0.00017 0.00011
O26 -0.00069 0.00005 -0.00209
O27 -0.00063 0.00035 -0.00061
O28 0.02913 0.01253 0.00535
O29 -0.00021 0.00924 -0.00105
O30 0.00783 -0.00008 0.00039
O31 -0.00120 0.00054 -0.00063
O32 -0.00020 -0.00077 -0.00027
O33 0.00082 0.00049 -0.00099
O34 0.00025 0.00395 -0.00126
O35 0.00707 0.00723 0.01031
O36 0.00643 -0.00045 0.00082
K1 -0.00109 0.00022 -0.00020
K2 0.00284 0.00002 0.00056
K3 -0.00081 0.00116 0.00090
K4 0.00388 -0.00011 -0.00125
K5 -0.00449 0.00002 0.00031
K6 -0.00108 -0.00179 0.00154
K7 0.00064 -0.00030 -0.00052
K8 0.00210 0.00038 0.00054
Sb1 -0.01023 -0.01277 0.00739
Sb2 -0.00017 0.00294 -0.00219
Sb3 -0.00957 0.01291 -0.00649
Sb4 0.00006 -0.00129 0.00264
Sb5 0.10643 -0.01921 0.04100
Sb6 -0.00198 -0.00022 -0.00278
Sb7 0.09428 0.01888 -0.03678
Sb8 -0.00018 0.00151 0.00141
Sb9 -0.00776 0.02252 0.00843
Sb10 0.00110 -0.00069 -0.00138
Sb11 -0.01151 -0.02201 -0.00421
Sb12 -0.00047 -0.00018 0.00245
Au1 0.00089 -0.00046 0.00171
Au2 0.00027 -0.00043 0.00065
Tl1 0.00041 -0.00014 -0.00249
Tl2 0.00103 0.00057 -0.00027

O18 moved by -0.01500 0.00000 0.00000; energy -159992.158646
O1 0.00068 -0.00047 0.00059
O2 0.00027 -0.00048 0.00006
O3 0.00061 0.00041 -0.00045
O4 -0.00019 0.00882 -0.00029
O5 -0.01592 0.02081 -0.00648
O6 -0.00789 -0.00030 -0.00016
O7 -0.00050 -0.00041 0.00036
O8 -0.00115 -0.00031 -0.00061
O9 0.00078 0.00048 0.00004
O10 -0.00387 0.00406 -0.00659
O11 -0.00014 0.00361 -0.00025
O12 -0.00085 -0.00014 -0.00001
O13 0.00033 0.00063 -0.00005
O14 0.00032 -0.00098 -0.00026
O15 -0.00008 -0.00026 -0.00024
O16 -0.01670 -0.02310 0.00551
O17 -0.03531 0.01628 0.00834
O18 0.26961 0.00692 -0.00130
O19 -0.00103 -0.00042 0.00031
O20 0.00073 -0.00088 0.00027
O21 0.00114 -0.00031 -0.00080
O22 -0.00322 0.00408 0.01233
O23 -0.00317 -0.00462 0.00618
O24 0.02441 0.00067 -0.00287
O25 0.00033 -0.00016 0.00025
O26 -0.00059 -0.00003 -0.00193
O27 -0.00127 0.00038 0.00019
O28 -0.02724 -0.01393 -0.00561
O29 -0.00015 -0.00922 0.00033
O30 -0.00806 -0.00010 0.00027
O31 0.00108 0.00034 0.00017
O32 0.00090 -0.00003 0.00119
O33 -0.00082 0.00074 0.00115
O34 -0.00029 -0.00514 0.00080
O35 -0.00728 -0.00851 -0.01077
O36 -0.00646 -0.00039 0.00116
K1 0.00053 0.00043 -0.00005
K2 -0.00289 -0.00005 0.00014
K3 0.00054 -0.00047 -0.00136
K4 -0.00338 -0.00028 0.00076
K5 0.00482 0.00007 0.00016
K6 0.00083 0.00118 -0.00199
K7 -0.00034 0.00093 0.00125
K8 -0.00236 -0.00004 0.00045
Sb1 0.01043 0.01273 -0.00625
Sb2 -0.00142 0.00015 -0.00168
Sb3 0.01100 -0.01103 0.00558
Sb4 -0.00097 -0.00097 0.00269
Sb5 -0.09678 0.01772 -0.03641
Sb6 -0.00061 0.00102 -0.00180
Sb7 -0.09930 -0.02352 0.04214
Sb8 -0.00219 0.00090 0.00185
Sb9 0.00965 -0.02251 -0.00842
Sb10 0.00071 -0.00059 -0.00347
Sb11 0.01120 0.02402 0.00579
Sb12 0.00256 0.00203 0.00178
Au1 -0.00023 0.00081 -0.00453
Au2 -0.00031 -0.00035 0.00106
Tl1 -0.00095 -0.00074 0.00122
Tl2 0.00050 0.00050 0.00035

O18 moved by 0.00747 0.01301 0.00000; energy -159992.159416
O1 0.00073 -0.00012 -0.00053
O2 -0.00004 -0.00066 -0.00013
O3 0.00012 -0.00033 -0.00103
O4 -0.00221 0.00073 0.00134
O5 -0.00725 -0.00098 -0.00176
O6 0.00287 0.00141 -0.00068
O7 -0.00039 -0.00021 0.00011
O8 0.00022 -0.00094 0.00036
O9 -0.00084 -0.00010 -0.00132
O10 -0.00017 -0.00329 0.00109
O11 -0.00022 0.00015 0.00158
O12 0.00094 0.00158 -0.00039
O13 0.00036 0.00103 -0.00078
O14 -0.00010 -0.00085 0.00025
O15 0.00003 0.00009 0.00013
O16 0.02318 0.02318 -0.00817
O17 0.00728 -0.00936 -0.00240
O18 -0.13456 -0.11483 0.08664
O19 -0.00018 -0.00008 0.00053
O20 0.00117 0.00056 -0.00162
O21 0.00104 0.00146 0.00105
O22 -0.00268 -0.00335 0.00314
O23 0.00435 0.00125 -0.00501
O24 -0.01300 0.00336 -0.03082
O25 0.00000 -0.00019 -0.00016
O26 -0.00057 -0.00001 -0.00248
O27 -0.00093 0.00015 -0.00058
O28 0.02233 0.00413 0.00325
O29 0.00157 0.01028 0.00030
O30 0.00384 0.00143 0.00027
O31 -0.00038 -0.00041 -0.00165
O32 -0.00013 -0.00078 0.00053
O33 0.00050 0.00024 -0.00069
O34 0.00030 0.00416 -0.00054
O35 0.01013 0.00296 0.01131
O36 0.00346 0.00018 0.00170
K1 -0.00067 0.00031 0.00022
K2 0.00144 -0.00346 -0.00183
K3 0.00039 -0.00039 -0.00019
K4 0.00252 0.00243 -0.00023
K5 -0.00224 0.00103 0.00023
K6 -0.00164 -0.00152 0.00124
K7 0.00030 -0.00042 -0.00045
K8 0.00094 0.01737 -0.01044
Sb1 -0.00973 -0.01536 0.00858
Sb2 0.00019 0.00212 -0.00142
Sb3 -0.00002 -0.00123 0.00089
Sb4 -0.00004 -0.00119 0.00483
Sb5 0.02671 0.03488 -0.00822
Sb6 -0.00232 -0.00108 -0.00176
Sb7 0.07130 0.05369 -0.04761
Sb8 -0.00054 0.00080 0.00134
Sb9 0.00042 0.00607 0.00236
Sb10 0.00088 0.00067 -0.00135
Sb11 -0.01052 -0.01618 -0.00238
Sb12 0.00018 0.00093 0.00267
Au1 0.00001 0.00001 -0.00129
Au2 0.00008 -0.00029 0.00041
Tl1 0.00054 0.00055 -0.00019
Tl2 0.00103 -0.00159 0.00177

O18 moved by -0.00747 -0.01301 0.00000; energy -159992.159382
O1 0.00045 -0.00029 -0.00024
O2 0.00045 -0.00095 0.00012
O3 0.00036 0.00111 0.00056
O4 0.00169 -0.00140 -0.00130
O5 0.00544 0.00065 0.00092
O6 -0.00465 -0.00186 -0.00017
O7 -0.00020 -0.00106 0.00018
O8 -0.00074 -0.00015 -0.00021
O9 0.00153 0.00009 0.00177
O10 0.00010 0.00243 -0.00104
O11 0.00011 -0.00051 -0.00013
O12 -0.00033 -0.00171 0.00017
O13 0.00025 0.00032 0.00078
O14 -0.00003 -0.00084 0.00011
O15 0.00002 -0.00037 0.00040
O16 -0.02469 -0.02317 0.00698
O17 -0.00827 0.01000 0.00328
O18 0.13936 0.11706 -0.09056
O19 -0.00085 -0.00041 0.00047
O20 0.00006 -0.00165 0.00184
O21 0.00059 0.00014 -0.00057
O22 0.00171 0.00271 0.00111
O23 -0.00381 -0.00238 0.00543
O24 0.01297 -0.00412 0.03041
O25 0.00052 -0.00014 0.00052
O26 -0.00070 0.00003 -0.00155
O27 -0.00097 0.00058 0.00016
O28 -0.02094 -0.00587 -0.00357
O29 -0.00188 -0.01030 -0.00100
O30 -0.00405 -0.00170 0.00038
O31 0.00027 0.00128 0.00117
O32 0.00084 -0.00002 0.00039
O33 -0.00049 0.00099 0.00087
O34 -0.00033 -0.00538 0.00009
O35 -0.01023 -0.00436 -0.01178
O36 -0.00348 -0.00104 0.00020
K1 0.00011 0.00034 -0.00046
K2 -0.00153 0.00348 0.00255
K3 -0.00064 0.00106 -0.00030
K4 -0.00198 -0.00280 -0.00023
K5 0.00258 -0.00096 0.00020
K6 0.00138 0.00092 -0.00170
K7 0.00000 0.00105 0.00118
K8 -0.00133 -0.01606 0.01062
Sb1 0.01002 0.01537 -0.00756
Sb2 -0.00175 0.00099 -0.00245
Sb3 0.00162 0.00303 -0.00169
Sb4 -0.00086 -0.00106 0.00054
Sb5 -0.02550 -0.03303 0.00623
Sb6 -0.00026 0.00185 -0.00281
Sb7 -0.07440 -0.05608 0.05090
Sb8 -0.00185 0.00163 0.00191
Sb9 0.00149 -0.00594 -0.00225
Sb10 0.00090 -0.00195 -0.00350
Sb11 0.01010 0.01840 0.00404
Sb12 0.00191 0.00090 0.00156
Au1 0.00065 0.00034 -0.00149
Au2 -0.00013 -0.00050 0.00133
Tl1 -0.00110 -0.00144 -0.00109
Tl2 0.00050 0.00269 -0.00170

O18 moved by 0.00332 0.00017 0.01463; energy -159992.158860
O1 0.00108 -0.00033 0.00195
O2 0.00022 -0.00071 0.00120
O3 0.00032 0.00148 0.00237
O4 0.00107 -0.00260 -0.00318
O5 -0.00186 0.00031 -0.00665
O6 0.00078 -0.00045 -0.00232
O7 -0.00026 -0.00060 0.00125
O8 0.00144 -0.00134 0.00270
O9 0.00121 -0.00048 0.00305
O10 0.00531 -0.00511 0.00069
O11 0.00085 -0.00034 -0.00153
O12 0.00052 -0.00023 -0.00140
O13 0.00009 0.00024 0.00233
O14 -0.00074 -0.00115 0.00212
O15 0.00075 0.00021 0.00295
O16 0.00797 0.01157 -0.00985
O17 0.01481 -0.00600 -0.00854
O18 -0.06772 0.10333 -0.23326
O19 -0.00037 -0.00029 0.00193
O20 0.00024 -0.00158 0.00251
O21 0.00091 0.00279 0.00306
O22 -0.00678 0.00191 0.00100
O23 -0.00392 -0.00344 -0.00243
O24 -0.00434 -0.03771 0.05018
O25 0.00125 -0.00063 0.00257
O26 -0.00142 -0.00055 0.00144
O27 -0.00109 0.00039 0.00107
O28 -0.00120 -0.00103 -0.00653
O29 -0.00154 0.00200 -0.00399
O30 0.00148 -0.00049 -0.00143
O31 -0.00152 -0.00050 0.00488
O32 0.00011 0.00030 0.00287
O33 -0.00068 0.00084 0.00131
O34 -0.00074 0.00158 -0.00302
O35 0.01219 0.00622 0.00253
O36 0.00186 -0.00026 -0.00150
K1 -0.00044 0.00051 -0.00078
K2 0.00065 -0.00412 0.00051
K3 -0.00026 0.00088 -0.00023
K4 0.00020 -0.00045 -0.00070
K5 -0.00120 -0.00008 0.00077
K6 0.00100 -0.00007 -0.00032
K7 0.00053 -0.00036 -0.00079
K8 0.00042 -0.01036 0.00960
Sb1 -0.00153 -0.00168 0.00873
Sb2 -0.00168 0.00159 -0.00582
Sb3 -0.00221 0.00506 0.00473
Sb4 -0.00043 0.00065 -0.00319
Sb5 0.07979 -0.03322 0.10058
Sb6 -0.00207 0.00072 -0.00673
Sb7 -0.02941 -0.02865 0.08675
Sb8 -0.00131 0.00037 -0.00213
Sb9 0.00056 0.00412 0.01127
Sb10 0.00265 -0.00118 -0.00783
Sb11 -0.00565 -0.00536 0.01085
Sb12 0.00114 0.00064 -0.00160
Au1 -0.00032 0.00029 -0.00322
Au2 0.00018 -0.00054 -0.00018
Tl1 -0.00128 -0.00080 -0.00634
Tl2 0.00042 0.00469 -0.00421

O18 moved by -0.00332 -0.00017 -0.01463; energy -159992.158899
O1 0.00011 -0.00007 -0.00274
O2 0.00018 -0.00090 -0.00121
O3 0.00015 -0.00069 -0.00284
O4 -0.00157 0.00189 0.00322
O5 0.00003 -0.00072 0.00579
O6 -0.00243 0.00000 0.00145
O7 -0.00033 -0.00068 -0.00095
O8 -0.00198 0.00026 -0.00256
O9 -0.00051 0.00048 -0.00260
O10 -0.00533 0.00423 -0.00062
O11 -0.00095 -0.00004 0.00296
O12 0.00011 0.00011 0.00116
O13 0.00051 0.00110 -0.00231
O14 0.00061 -0.00053 -0.00177
O15 -0.00070 -0.00049 -0.00241
O16 -0.00861 -0.01069 0.00863
O17 -0.01558 0.00645 0.00948
O18 0.06214 -0.09742 0.22782
O19 -0.00066 -0.00021 -0.00092
O20 0.00099 0.00050 -0.00227
O21 0.00071 -0.00120 -0.00258
O22 0.00573 -0.00260 0.00317
O23 0.00438 0.00225 0.00278
O24 0.00376 0.03535 -0.04923
O25 -0.00073 0.00030 -0.00221
O26 0.00016 0.00057 -0.00548
O27 -0.00081 0.00035 -0.00148
O28 0.00222 -0.00067 0.00619
O29 0.00122 -0.00195 0.00327
O30 -0.00169 0.00020 0.00206
O31 0.00141 0.00139 -0.00539
O32 0.00061 -0.00111 -0.00195
O33 0.00070 0.00040 -0.00113
O34 0.00068 -0.00276 0.00250
O35 -0.01217 -0.00749 -0.00309
O36 -0.00186 -0.00060 0.00335
K1 -0.00013 0.00014 0.00056
K2 -0.00070 0.00414 0.00015
K3 0.00000 -0.00021 -0.00028
K4 0.00012 -0.00001 -0.00012
K5 0.00154 0.00015 -0.00037
K6 -0.00127 -0.00053 -0.00017
K7 -0.00022 0.00098 0.00154
K8 -0.00063 0.01145 -0.00900
Sb1 0.00166 0.00156 -0.00742
Sb2 0.00014 0.00151 0.00196
Sb3 0.00370 -0.00322 -0.00548
Sb4 -0.00048 -0.00292 0.00856
Sb5 -0.07138 0.03240 -0.09886
Sb6 -0.00050 0.00005 0.00214
Sb7 0.02952 0.02644 -0.08713
Sb8 -0.00108 0.00207 0.00539
Sb9 0.00131 -0.00386 -0.01102
Sb10 -0.00090 -0.00009 0.00301
Sb11 0.00529 0.00755 -0.00902
Sb12 0.00096 0.00119 0.00584
Au1 0.00098 0.00006 0.00047
Au2 -0.00022 -0.00024 0.00195
Tl1 0.00071 -0.00010 0.00503
Tl2 0.00110 -0.00351 0.00424

O19 moved by 0.01500 0.00000 0.00000; energy -159992.159423
O1 -0.00153 -0.00176 0.00072
O2 0.00176 -0.00048 -0.00021
O3 0.00030 0.00067 0.00060
O4 0.00011 0.00056 -0.00161
O5 -0.00010 -0.00076 -0.00194
O6 -0.00221 0.00006 -0.00161
O7 0.00275 -0.00294 0.00006
O8 -0.00441 0.00493 -0.00148
O9 0.00015 0.00194 0.00157
O10 0.00019 -0.00078 -0.00068
O11 0.00059 -0.00032 -0.00019
O12 0.00015 0.00017 -0.00048
O13 -0.00461 0.00092 0.00084
O14 -0.00280 0.01145 -0.03131
O15 0.00294 -0.00260 -0.00548
O16 -0.00064 0.00048 0.00043
O17 -0.00099 0.00051 0.00029
O18 0.00007 0.00105 -0.00024
O19 -0.16547 0.06879 0.08707
O20 -0.00332 -0.01074 -0.00201
O21 0.03113 -0.00848 -0.00794
O22 -0.00054 -0.00018 0.00187
O23 -0.00026 -0.00056 0.00042
O24 0.00001 -0.00039 -0.00068
O25 0.00450 0.00188 0.00004
O26 0.00164 -0.00280 -0.00115
O27 0.00572 -0.00592 0.00957
O28 0.00087 -0.00146 -0.00104
O29 -0.00029 -0.00026 -0.00031
O30 0.00006 -0.00036 0.00018
O31 0.00324 -0.00216 -0.00037
O32 0.01050 0.00342 0.00140
O33 0.01638 -0.01780 0.00384
O34 -0.00041 -0.00076 -0.00058
O35 0.00019 -0.00062 -0.00111
O36 -0.00003 -0.00048 0.00081
K1 -0.00087 0.00009 -0.00101
K2 -0.00202 0.00032 -0.00073
K3 0.01514 0.00768 -0.01057
K4 -0.00217 -0.00346 -0.00269
K5 0.00300 0.00005 0.00137
K6 -0.00051 0.00225 -0.00024
K7 0.00032 0.00006 0.00046
K8 0.00041 -0.00014 0.00021
Sb1 0.00193 -0.00021 0.00045
Sb2 -0.00284 0.00112 -0.00082
Sb3 0.00062 0.00082 0.00176
Sb4 0.00385 0.00270 0.00467
Sb5 -0.00027 0.00175 0.00065
Sb6 0.08075 -0.03982 -0.04884
Sb7 0.00136 -0.00149 -0.00061
Sb8 -0.01852 0.00255 0.00962
Sb9 0.00039 -0.00034 0.00095
Sb10 -0.01967 -0.00086 -0.00630
Sb11 -0.00060 0.00191 0.00156
Sb12 0.04530 -0.00815 -0.00140
Au1 0.00021 0.00019 -0.00159
Au2 0.00021 -0.00037 0.00040
Tl1 -0.00244 -0.00198 0.00151
Tl2 0.00082 0.00111 0.00195

O19 moved by -0.01500 0.00000 0.00000; energy -159992.159453
O1 0.00273 0.00129 -0.00142
O2 -0.00135 -0.00115 0.00020
O3 0.00016 0.00011 -0.00106
O4 -0.00061 -0.00128 0.00167
O5 -0.00160 0.00029 0.00117
O6 0.00055 -0.00051 0.00076
O7 -0.00328 0.00156 0.00023
O8 0.00382 -0.00619 0.00169
O9 0.00054 -0.00198 -0.00113
O10 -0.00019 -0.00011 0.00080
O11 -0.00071 -0.00005 0.00166
O12 0.00049 -0.00030 0.00026
O13 0.00517 0.00046 -0.00086
O14 0.00234 -0.01299 0.03147
O15 -0.00299 0.00234 0.00601
O16 -0.00018 0.00027 -0.00164
O17 0.00013 -0.00001 0.00060
O18 -0.00096 0.00086 -0.00029
O19 0.16169 -0.06454 -0.08303
O20 0.00449 0.00947 0.00226
O21 -0.02861 0.00988 0.00836
O22 -0.00048 -0.00048 0.00236
O23 0.00072 -0.00065 -0.00002
O24 -0.00035 -0.00059 0.00005
O25 -0.00397 -0.00218 0.00029
O26 -0.00291 0.00284 -0.00290
O27 -0.00766 0.00674 -0.01018
O28 0.00017 -0.00022 0.00074
O29 -0.00003 0.00028 -0.00040
O30 -0.00028 0.00008 0.00048
O31 -0.00337 0.00305 -0.00011
O32 -0.00976 -0.00418 -0.00049
O33 -0.01653 0.01944 -0.00364
O34 0.00037 -0.00044 0.00009
O35 -0.00040 -0.00079 0.00044
O36 0.00000 -0.00037 0.00108
K1 0.00031 0.00056 0.00078
K2 0.00197 -0.00030 0.00141
K3 -0.01599 -0.00749 0.01074
K4 0.00278 0.00306 0.00229
K5 -0.00268 0.00001 -0.00093
K6 0.00025 -0.00283 -0.00024
K7 -0.00002 0.00057 0.00028
K8 -0.00068 0.00072 0.00061
Sb1 -0.00173 0.00018 0.00073
Sb2 0.00127 0.00214 -0.00311
Sb3 0.00083 0.00105 -0.00263
Sb4 -0.00472 -0.00498 0.00073
Sb5 0.00181 0.00001 -0.00236
Sb6 -0.08026 0.03658 0.04055
Sb7 0.00065 0.00006 -0.00022
Sb8 0.01607 -0.00005 -0.00622
Sb9 0.00156 0.00050 -0.00081
Sb10 0.02145 -0.00052 0.00151
Sb11 0.00028 0.00027 0.00014
Sb12 -0.04305 0.00968 0.00594
Au1 0.00044 0.00016 -0.00121
Au2 -0.00026 -0.00043 0.00135
Tl1 0.00191 0.00110 -0.00283
Tl2 0.00071 0.00001 -0.00190

O19 moved by 0.00747 0.01301 0.00000; energy -159992.159432
O1 0.00033 0.00363 -0.00613
O2 0.00131 0.00035 -0.00015
O3 0.00428 0.00313 -0.00044
O4 0.00039 0.00069 -0.00165
O5 -0.00035 -0.00129 -0.00174
O6 -0.00142 -0.00112 -0.00199
O7 -0.00077 0.00340 -0.00004
O8 0.00668 0.03031 -0.00880
O9 0.00799 0.00623 0.00103
O10 0.00007 -0.00090 -0.00059
O11 0.00035 0.00003 0.00004
O12 0.00030 0.00003 -0.00057
O13 -0.00150 0.01064 0.01041
O14 0.00861 -0.00987 -0.02955
O15 -0.00254 -0.00156 0.00138
O16 -0.00056 -0.00030 -0.00039
O17 -0.00007 0.00074 0.00101
O18 -0.00004 0.00108 -0.00032
O19 -0.02280 -0.17639 0.09138
O20 -0.00583 0.02095 0.00368
O21 0.00346 -0.00542 -0.00122
O22 -0.00055 -0.00019 0.00135
O23 -0.00004 -0.00100 0.00008
O24 0.00005 -0.00084 -0.00050
O25 0.00052 -0.00030 0.00105
O26 -0.00199 0.00343 -0.00113
O27 -0.00307 -0.00439 0.00074
O28 -0.00012 -0.00061 0.00018
O29 -0.00073 0.00032 -0.00120
O30 -0.00014 0.00025 0.00033
O31 -0.00070 0.00468 -0.00031
O32 0.00203 -0.00154 0.00180
O33 -0.01174 0.00299 -0.00250
O34 -0.00043 -0.00063 -0.00061
O35 -0.00002 -0.00033 -0.00070
O36 -0.00015 -0.00037 0.00100
K1 -0.00036 0.00057 -0.00008
K2 -0.00089 0.00012 0.00042
K3 0.01392 0.00972 -0.01044
K4 -0.00365 -0.00081 -0.00246
K5 0.00125 0.00329 0.00018
K6 0.00188 -0.00198 -0.00015
K7 -0.00049 -0.00018 -0.00027
K8 -0.00046 -0.00165 0.00190
Sb1 0.00132 0.00058 0.00157
Sb2 -0.00864 -0.01339 0.00528
Sb3 0.00037 0.00115 0.00166
Sb4 -0.01007 -0.01862 -0.00091
Sb5 0.00068 0.00217 -0.00021
Sb6 0.01356 0.04066 -0.00726
Sb7 0.00049 0.00007 -0.00042
Sb8 -0.00243 -0.00038 0.00295
Sb9 0.00059 -0.00170 0.00072
Sb10 0.00654 0.00164 -0.00007
Sb11 0.00015 0.00015 0.00129
Sb12 0.00625 0.09311 -0.05017
Au1 0.00039 0.00017 0.00027
Au2 0.00017 -0.00020 0.00025
Tl1 -0.00247 -0.00157 0.00125
Tl2 0.00113 0.00129 -0.00017

O19 moved by -0.00747 -0.01301 0.00000; energy -159992.159459
O1 0.00083 -0.00415 0.00535
O2 -0.00092 -0.00194 0.00014
O3 -0.00377 -0.00235 -0.00007
O4 -0.00089 -0.00140 0.00170
O5 -0.00135 0.00082 0.00097
O6 -0.00023 0.00066 0.00114
O7 0.00012 -0.00457 0.00034
O8 -0.00696 -0.03050 0.00886
O9 -0.00723 -0.00624 -0.00059
O10 -0.00006 0.00002 0.00072
O11 -0.00046 -0.00040 0.00142
O12 0.00034 -0.00015 0.00035
O13 0.00216 -0.00939 -0.01060
O14 -0.00880 0.00782 0.02975
O15 0.00255 0.00133 -0.00077
O16 -0.00027 0.00104 -0.00083
O17 -0.00079 -0.00025 -0.00012
O18 -0.00085 0.00083 -0.00021
O19 0.02453 0.17146 -0.08728
O20 0.00728 -0.02236 -0.00342
O21 -0.00200 0.00706 0.00176
O22 -0.00046 -0.00047 0.00288
O23 0.00050 -0.00021 0.00032
O24 -0.00038 -0.00014 -0.00013
O25 0.00000 -0.00004 -0.00068
O26 0.00073 -0.00342 -0.00291
O27 0.00119 0.00506 -0.00117
O28 0.00114 -0.00106 -0.00047
O29 0.00041 -0.00030 0.00049
O30 -0.00008 -0.00052 0.00033
O31 0.00058 -0.00382 -0.00017
O32 -0.00136 0.00074 -0.00089
O33 0.01157 -0.00171 0.00268
O34 0.00038 -0.00057 0.00012
O35 -0.00018 -0.00107 0.00002
O36 0.00012 -0.00048 0.00090
K1 -0.00020 0.00008 -0.00016
K2 0.00086 -0.00011 0.00029
K3 -0.01489 -0.00929 0.01059
K4 0.00422 0.00048 0.00206
K5 -0.00094 -0.00316 0.00033
K6 -0.00213 0.00137 -0.00032
K7 0.00078 0.00081 0.00102
K8 0.00019 0.00223 -0.00109
Sb1 -0.00114 -0.00061 -0.00039
Sb2 0.00710 0.01641 -0.00900
Sb3 0.00108 0.00071 -0.00252
Sb4 0.00908 0.01642 0.00631
Sb5 0.00087 -0.00040 -0.00151
Sb6 -0.01630 -0.03964 0.00294
Sb7 0.00151 -0.00147 -0.00040
Sb8 0.00018 0.00271 0.00025
Sb9 0.00136 0.00185 -0.00058
Sb10 -0.00478 -0.00287 -0.00472
Sb11 -0.00048 0.00203 0.00041
Sb12 -0.00609 -0.08699 0.05058
Au1 0.00026 0.00018 -0.00306
Au2 -0.00021 -0.00059 0.00149
Tl1 0.00193 0.00071 -0.00257
Tl2 0.00040 -0.00017 0.00021

O19 moved by 0.00332 0.00017 0.01463; energy -159992.159155
O1 -0.00098 -0.00648 -0.00033
O2 0.00052 -0.00084 -0.00129
O3 0.00161 0.00020 -0.00257
O4 -0.00110 -0.00119 0.00205
O5 -0.00161 0.00040 0.00167
O6 -0.00172 -0.00163 0.00482
O7 0.00016 -0.00106 -0.00168
O8 0.00128 0.00658 -0.00791
O9 0.00084 -0.00077 -0.00300
O10 -0.00050 0.00040 0.00238
O11 -0.00129 -0.00013 0.00270
O12 0.00038 -0.00082 0.00247
O13 -0.00166 0.01140 0.00028
O14 -0.03117 -0.01627 0.04304
O15 -0.00437 0.00116 -0.00148
O16 0.00069 0.00073 0.00213
O17 0.00058 0.00131 0.00283
O18 -0.00014 0.00091 0.00112
O19 0.04610 0.06238 -0.21745
O20 0.00096 -0.01077 -0.00773
O21 0.01347 -0.00219 -0.00911
O22 -0.00015 -0.00005 0.00450
O23 0.00043 -0.00014 0.00218
O24 0.00027 -0.00059 0.00161
O25 0.00162 0.00153 -0.00227
O26 0.00005 -0.00037 -0.00408
O27 0.00921 -0.00681 0.00106
O28 -0.00098 0.00016 0.00212
O29 0.00068 -0.00098 0.00133
O30 -0.00015 -0.00016 0.00167
O31 0.00034 -0.00025 -0.00216
O32 0.00178 0.00152 -0.00284
O33 -0.00393 0.00254 -0.00718
O34 0.00092 -0.00092 0.00159
O35 -0.00060 -0.00117 0.00240
O36 -0.00009 -0.00059 0.00303
K1 -0.00061 -0.00021 -0.00188
K2 -0.00017 0.00031 0.00002
K3 -0.00649 -0.00348 0.00681
K4 -0.00411 -0.00308 -0.00036
K5 0.00113 -0.00065 0.00056
K6 -0.00012 -0.00015 0.00038
K7 -0.00028 0.00056 -0.00080
K8 -0.00021 0.00162 0.00004
Sb1 -0.00230 0.00179 -0.00499
Sb2 -0.00057 0.00288 0.00463
Sb3 0.00363 0.00179 -0.00551
Sb4 0.00068 -0.00363 0.01385
Sb5 0.00160 0.00005 -0.00486
Sb6 -0.03410 0.02544 0.07991
Sb7 -0.00042 -0.00214 -0.00450
Sb8 -0.00344 0.00136 0.00950
Sb9 0.00171 -0.00001 -0.00395
Sb10 -0.00584 0.00102 0.00775
Sb11 -0.00071 0.00127 -0.00287
Sb12 0.01410 -0.06335 0.10249
Au1 0.00018 0.00023 -0.00310
Au2 -0.00017 -0.00044 -0.00026
Tl1 0.00368 0.00196 -0.00523
Tl2 0.00139 -0.00019 -0.00349

O19 moved by -0.00332 -0.00017 -0.01463; energy -159992.159126
O1 0.00218 0.00605 -0.00039
O2 -0.00012 -0.00076 0.00130
O3 -0.00114 0.00060 0.00213
O4 0.00060 0.00047 -0.00202
O5 -0.00009 -0.00088 -0.00246
O6 0.00004 0.00116 -0.00563
O7 -0.00076 -0.00022 0.00199
O8 -0.00180 -0.00781 0.00812
O9 -0.00013 0.00076 0.00346
O10 0.00049 -0.00129 -0.00227
O11 0.00117 -0.00024 -0.00124
O12 0.00026 0.00068 -0.00268
O13 0.00230 -0.01016 -0.00029
O14 0.03216 0.01507 -0.04386
O15 0.00439 -0.00144 0.00208
O16 -0.00150 0.00001 -0.00334
O17 -0.00143 -0.00081 -0.00194
O18 -0.00075 0.00101 -0.00166
O19 -0.04867 -0.06746 0.22245
O20 0.00025 0.00977 0.00796
O21 -0.01199 0.00387 0.00961
O22 -0.00086 -0.00061 -0.00026
O23 0.00003 -0.00107 -0.00177
O24 -0.00061 -0.00039 -0.00224
O25 -0.00111 -0.00188 0.00267
O26 -0.00133 0.00040 0.00008
O27 -0.01130 0.00769 -0.00159
O28 0.00200 -0.00184 -0.00242
O29 -0.00100 0.00099 -0.00205
O30 -0.00008 -0.00011 -0.00102
O31 -0.00044 0.00114 0.00169
O32 -0.00109 -0.00233 0.00378
O33 0.00397 -0.00133 0.00738
O34 -0.00097 -0.00028 -0.00208
O35 0.00040 -0.00023 -0.00308
O36 0.00006 -0.00026 -0.00114
K1 0.00005 0.00086 0.00164
K2 0.00012 -0.00029 0.00071
K3 0.00602 0.00407 -0.00725
K4 0.00469 0.00271 0.00002
K5 -0.00084 0.00093 0.00014
K6 -0.00013 -0.00046 -0.00083
K7 0.00058 0.00006 0.00153
K8 -0.00005 -0.00104 0.00080
Sb1 0.00248 -0.00180 0.00614
Sb2 -0.00099 0.00027 -0.00860
Sb3 -0.00215 0.00010 0.00465
Sb4 -0.00164 0.00128 -0.00860
Sb5 -0.00004 0.00172 0.00317
Sb6 0.03331 -0.02597 -0.08496
Sb7 0.00242 0.00071 0.00367
Sb8 0.00116 0.00106 -0.00637
Sb9 0.00023 0.00016 0.00410
Sb10 0.00762 -0.00232 -0.01272
Sb11 0.00037 0.00089 0.00458
Sb12 -0.01278 0.07055 -0.10081
Au1 0.00048 0.00011 0.00029
Au2 0.00013 -0.00035 0.00199
Tl1 -0.00429 -0.00288 0.00397
Tl2 0.00014 0.00133 0.00354

O20 moved by 0.01500 0.00000 0.00000; energy -159992.159395
O1 0.00188 -0.00029 -0.00025
O2 0.00437 -0.00294 0.00020
O3 0.00414 0.00374 0.00541
O4 0.00041 -0.00053 -0.00075
O5 -0.00052 -0.00052 -0.00036
O6 -0.00147 -0.00045 -0.00062
O7 0.00927 -0.00408 -0.00052
O8 0.00293 0.00163 0.00038
O9 0.03097 0.00906 0.00894
O10 -0.00007 -0.00062 0.00032
O11 -0.00015 0.00009 0.00096
O12 0.00010 -0.00012 0.00010
O13 -0.00431 -0.00940 0.02810
O14 -0.00252 0.00070 -0.00100
O15 0.00629 0.00677 -0.01023
O16 -0.00046 0.00100 0.00019
O17 -0.00011 0.00046 0.00046
O18 -0.00057 0.00166 -0.00064
O19 -0.00438 -0.00564 0.00185
O20 -0.16938 -0.06555 -0.09136
O21 0.01595 0.01747 -0.00367
O22 -0.00048 -0.00021 0.00218
O23 0.00010 -0.00049 0.00053
O24 0.00007 -0.00057 -0.00011
O25 0.00285 0.00321 -0.00031
O26 -0.00469 -0.00025 -0.00303
O27 -0.00058 0.00004 -0.00097
O28 -0.00014 -0.00179 0.00124
O29 -0.00121 0.00011 0.00126
O30 0.00105 -0.00020 0.00196
O31 -0.00450 0.01189 0.00256
O32 0.00372 0.00186 0.00070
O33 -0.00013 -0.00147 -0.00122
O34 -0.00012 -0.00062 0.00030
O35 -0.00038 -0.00073 0.00022
O36 0.00019 -0.00060 0.00178
K1 -0.00060 0.00041 -0.00015
K2 -0.00193 -0.00068 -0.00117
K3 -0.00250 0.00346 0.00205
K4 -0.00010 -0.00281 -0.00027
K5 -0.00021 0.00090 0.00014
K6 0.01652 -0.00892 0.01135
K7 -0.00052 0.00016 -0.00082
K8 0.00347 0.00105 0.00023
Sb1 0.00114 -0.00073 -0.00058
Sb2 -0.01853 0.00092 -0.01008
Sb3 0.00083 0.00172 -0.00007
Sb4 0.08531 0.03656 0.05499
Sb5 0.00185 0.00156 -0.00134
Sb6 0.04146 0.00732 0.00394
Sb7 0.00049 -0.00152 -0.00089
Sb8 -0.02046 0.00131 0.00528
Sb9 -0.00066 -0.00013 -0.00033
Sb10 0.00536 -0.00456 -0.00500
Sb11 -0.00025 0.00134 -0.00147
Sb12 -0.00107 0.00152 0.00090
Au1 0.00031 0.00024 -0.00130
Au2 -0.00009 -0.00043 0.00068
Tl1 -0.00016 -0.00183 -0.00078
Tl2 0.00227 0.00052 0.00013

O20 moved by -0.01500 0.00000 0.00000; energy -159992.159362
O1 -0.00069 -0.00014 -0.00052
O2 -0.00398 0.00136 -0.00025
O3 -0.00355 -0.00292 -0.00589
O4 -0.00091 -0.00017 0.00080
O5 -0.00117 0.00004 -0.00042
O6 -0.00018 0.00000 -0.00024
O7 -0.00988 0.00285 0.00081
O8 -0.00351 -0.00282 -0.00023
O9 -0.03122 -0.00930 -0.00855
O10 0.00007 -0.00027 -0.00020
O11 0.00003 -0.00047 0.00050
O12 0.00054 -0.00001 -0.00033
O13 0.00526 0.01089 -0.02828
O14 0.00238 -0.00246 0.00143
O15 -0.00621 -0.00697 0.01059
O16 -0.00036 -0.00025 -0.00141
O17 -0.00075 0.00003 0.00043
O18 -0.00032 0.00024 0.00010
O19 0.00343 0.00499 -0.00078
O20 0.17359 0.06941 0.09500
O21 -0.01419 -0.01552 0.00417
O22 -0.00054 -0.00045 0.00205
O23 0.00036 -0.00072 -0.00013
O24 -0.00041 -0.00041 -0.00052
O25 -0.00232 -0.00353 0.00067
O26 0.00346 0.00030 -0.00101
O27 -0.00130 0.00068 0.00055
O28 0.00117 0.00010 -0.00153
O29 0.00088 -0.00008 -0.00197
O30 -0.00127 -0.00008 -0.00129
O31 0.00445 -0.01119 -0.00303
O32 -0.00300 -0.00265 0.00022
O33 0.00016 0.00268 0.00139
O34 0.00007 -0.00058 -0.00079
O35 0.00018 -0.00067 -0.00090
O36 -0.00021 -0.00026 0.00012
K1 0.00003 0.00024 -0.00009
K2 0.00188 0.00068 0.00186
K3 0.00222 -0.00282 -0.00255
K4 0.00070 0.00246 -0.00011
K5 0.00054 -0.00081 0.00030
K6 -0.01617 0.00780 -0.01116
K7 0.00080 0.00046 0.00155
K8 -0.00378 -0.00053 0.00069
Sb1 -0.00095 0.00070 0.00177
Sb2 0.01704 0.00226 0.00637
Sb3 0.00062 0.00015 -0.00079
Sb4 -0.08947 -0.04292 -0.05384
Sb5 -0.00029 0.00022 -0.00036
Sb6 -0.04416 -0.00683 -0.00824
Sb7 0.00152 0.00010 0.00006
Sb8 0.01810 0.00102 -0.00198
Sb9 0.00261 0.00028 0.00047
Sb10 -0.00361 0.00325 0.00019
Sb11 -0.00008 0.00083 0.00317
Sb12 0.00317 0.00047 0.00327
Au1 0.00034 0.00011 -0.00148
Au2 0.00005 -0.00035 0.00105
Tl1 -0.00040 0.00094 -0.00052
Tl2 -0.00074 0.00061 -0.00009

O20 moved by 0.00747 0.01301 0.00000; energy -159992.158569
O1 0.00105 0.00069 -0.00064
O2 0.00388 -0.00288 0.00096
O3 0.00564 0.00213 0.00632
O4 0.00049 -0.00128 -0.00101
O5 -0.00084 0.00000 -0.00021
O6 -0.00147 -0.00057 0.00035
O7 0.00741 -0.00531 0.00094
O8 0.00301 0.00522 0.00019
O9 0.02730 0.00249 0.00759
O10 -0.00010 -0.00029 0.00012
O11 0.00003 -0.00050 0.00026
O12 0.00015 -0.00028 0.00005
O13 -0.01184 -0.01916 -0.00162
O14 -0.00138 0.00539 -0.00699
O15 0.00890 0.00253 -0.00951
O16 -0.00017 0.00113 0.00042
O17 -0.00017 0.00076 0.00041
O18 -0.00022 0.00225 -0.00145
O19 -0.01137 0.02396 -0.00628
O20 -0.14056 -0.24133 0.00441
O21 0.02679 0.01938 -0.00597
O22 -0.00056 -0.00020 0.00201
O23 0.00013 -0.00033 0.00046
O24 0.00006 -0.00003 -0.00063
O25 0.00411 0.00688 0.00029
O26 -0.00321 0.00428 0.00779
O27 -0.00398 0.00231 -0.00119
O28 0.00007 -0.00085 -0.00028
O29 -0.00072 -0.00137 0.00003
O30 0.00014 -0.00060 0.00080
O31 0.00311 0.03720 0.00755
O32 0.00437 0.00569 0.00061
O33 -0.00777 0.00515 -0.00014
O34 -0.00019 -0.00108 -0.00050
O35 -0.00001 -0.00072 -0.00047
O36 -0.00015 -0.00097 0.00224
K1 -0.00031 0.00000 -0.00005
K2 -0.00186 0.00007 -0.00148
K3 0.00141 0.00284 -0.00050
K4 -0.00205 -0.00440 -0.00040
K5 0.00054 -0.00102 -0.00091
K6 0.00064 0.00166 -0.00066
K7 0.00008 0.00062 0.00021
K8 0.00205 0.00354 0.00110
Sb1 0.00036 0.00043 -0.00054
Sb2 -0.01611 -0.00043 -0.00894
Sb3 0.00148 0.00192 -0.00029
Sb4 0.06931 0.07588 0.04642
Sb5 0.00143 0.00019 -0.00014
Sb6 0.03471 0.09938 -0.04532
Sb7 0.00011 -0.00227 -0.00023
Sb8 -0.02627 0.00306 0.00732
Sb9 0.00094 0.00016 0.00016
Sb10 0.01517 -0.01938 -0.01081
Sb11 -0.00102 0.00209 0.00044
Sb12 0.00639 -0.01356 0.00874
Au1 0.00028 0.00019 -0.00108
Au2 0.00064 0.00099 -0.00202
Tl1 -0.00135 -0.00248 -0.00013
Tl2 0.00153 0.00080 0.00229

O20 moved by -0.00747 -0.01301 0.00000; energy -159992.158575
O1 0.00015 -0.00110 -0.00013
O2 -0.00346 0.00127 -0.00098
O3 -0.00507 -0.00129 -0.00676
O4 -0.00099 0.00057 0.00106
O5 -0.00085 -0.00048 -0.00057
O6 -0.00019 0.00010 -0.00120
O7 -0.00802 0.00400 -0.00064
O8 -0.00353 -0.00630 -0.00004
O9 -0.02703 -0.00241 -0.00710
O10 0.00010 -0.00060 -0.00001
O11 -0.00016 0.00013 0.00121
O12 0.00049 0.00014 -0.00027
O13 0.01268 0.02037 0.00216
O14 0.00125 -0.00716 0.00736
O15 -0.00878 -0.00286 0.00985
O16 -0.00066 -0.00039 -0.00162
O17 -0.00070 -0.00026 0.00048
O18 -0.00067 -0.00034 0.00092
O19 0.01005 -0.02412 0.00731
O20 0.14739 0.23690 0.00856
O21 -0.02450 -0.01717 0.00641
O22 -0.00046 -0.00046 0.00221
O23 0.00033 -0.00088 -0.00006
O24 -0.00040 -0.00096 0.00001
O25 -0.00358 -0.00722 0.00001
O26 0.00201 -0.00425 -0.01200
O27 0.00209 -0.00158 0.00075
O28 0.00097 -0.00082 -0.00003
O29 0.00039 0.00139 -0.00076
O30 -0.00038 0.00032 -0.00016
O31 -0.00345 -0.03739 -0.00809
O32 -0.00359 -0.00653 0.00031
O33 0.00780 -0.00387 0.00033
O34 0.00014 -0.00013 0.00001
O35 -0.00019 -0.00067 -0.00023
O36 0.00012 0.00012 -0.00037
K1 -0.00026 0.00065 -0.00018
K2 0.00180 -0.00004 0.00216
K3 -0.00171 -0.00214 0.00002
K4 0.00267 0.00403 -0.00001
K5 -0.00020 0.00108 0.00133
K6 -0.00110 -0.00213 0.00001
K7 0.00019 -0.00001 0.00052
K8 -0.00240 -0.00305 -0.00014
Sb1 -0.00016 -0.00043 0.00172
Sb2 0.01455 0.00356 0.00512
Sb3 -0.00003 -0.00004 -0.00057
Sb4 -0.07682 -0.08303 -0.04774
Sb5 0.00011 0.00158 -0.00156
Sb6 -0.03599 -0.09024 0.03434
Sb7 0.00190 0.00086 -0.00060
Sb8 0.02380 -0.00053 -0.00394
Sb9 0.00102 -0.00002 -0.00001
Sb10 -0.01355 0.01812 0.00611
Sb11 0.00069 0.00007 0.00129
Sb12 -0.00431 0.01538 -0.00446
Au1 0.00037 0.00016 -0.00169
Au2 -0.00068 -0.00179 0.00379
Tl1 0.00080 0.00159 -0.00114
Tl2 0.00003 0.00033 -0.00226

O20 moved by 0.00332 0.00017 0.01463; energy -159992.158565
O1 0.00111 -0.00028 -0.00122
O2 0.00123 -0.00042 -0.00226
O3 0.00742 0.00418 0.00029
O4 -0.00174 0.00017 0.00243
O5 -0.00089 -0.00021 0.00068
O6 -0.00174 0.00040 0.00180
O7 0.00254 -0.00027 -0.00348
O8 0.00079 -0.00023 -0.00171
O9 0.00078 0.00129 -0.00590
O10 -0.00016 -0.00047 0.00160
O11 -0.00154 0.00048 0.00332
O12 0.00013 -0.00025 0.00195
O13 0.02583 -0.01564 0.05257
O14 0.00013 -0.00670 -0.00040
O15 -0.00767 -0.00513 -0.00208
O16 -0.00013 0.00147 0.00096
O17 -0.00047 0.00030 0.00164
O18 -0.00062 -0.00074 0.00208
O19 -0.00355 0.00398 -0.00670
O20 -0.12635 0.03250 -0.25776
O21 0.01037 0.00959 -0.00836
O22 -0.00054 -0.00007 0.00380
O23 0.00023 -0.00030 0.00172
O24 0.00005 -0.00164 0.00204
O25 0.00050 0.00020 -0.00205
O26 -0.00119 0.00815 -0.00140
O27 -0.00145 -0.00015 -0.00257
O28 0.00030 -0.00207 0.00249
O29 0.00125 0.00044 0.00584
O30 0.00137 -0.00042 0.00318
O31 -0.00258 -0.00501 -0.00685
O32 0.00128 0.00011 -0.00129
O33 -0.00044 -0.00111 -0.00338
O34 0.00137 -0.00006 0.00335
O35 -0.00030 -0.00082 0.00185
O36 0.00009 -0.00101 0.00394
K1 -0.00071 0.00042 -0.00127
K2 -0.00165 -0.00102 -0.00030
K3 0.00303 -0.00114 0.00069
K4 0.00048 -0.00054 0.00055
K5 -0.00030 0.00042 0.00015
K6 0.01418 -0.00851 0.01230
K7 -0.00154 -0.00040 -0.00268
K8 0.00076 0.00075 0.00119
Sb1 -0.00025 -0.00258 -0.00540
Sb2 -0.00694 0.00145 0.00251
Sb3 0.00233 0.00100 -0.00404
Sb4 0.07524 0.03809 0.11726
Sb5 0.00142 0.00210 -0.00446
Sb6 0.00742 -0.05525 0.09250
Sb7 0.00117 -0.00136 -0.00398
Sb8 -0.00213 0.00351 0.01299
Sb9 0.00119 0.00071 -0.00423
Sb10 0.00171 -0.00397 0.00609
Sb11 -0.00300 0.00240 -0.00589
Sb12 -0.00076 0.00292 0.00789
Au1 0.00044 0.00012 -0.00231
Au2 0.00044 0.00023 -0.00208
Tl1 -0.00017 -0.00071 -0.00196
Tl2 0.00221 0.00111 -0.00557

O20 moved by -0.00332 -0.00017 -0.01463; energy -159992.158517
O1 0.00009 -0.00013 0.00049
O2 -0.00085 -0.00118 0.00228
O3 -0.00695 -0.00339 -0.00070
O4 0.00123 -0.00088 -0.00239
O5 -0.00081 -0.00027 -0.00148
O6 0.00007 -0.00084 -0.00265
O7 -0.00313 -0.00099 0.00377
O8 -0.00130 -0.00087 0.00187
O9 0.00007 -0.00122 0.00646
O10 0.00016 -0.00041 -0.00148
O11 0.00143 -0.00086 -0.00187
O12 0.00050 0.00013 -0.00217
O13 -0.02632 0.01784 -0.05467
O14 -0.00025 0.00500 0.00084
O15 0.00771 0.00485 0.00270
O16 -0.00068 -0.00072 -0.00219
O17 -0.00040 0.00020 -0.00076
O18 -0.00028 0.00264 -0.00262
O19 0.00258 -0.00474 0.00778
O20 0.13300 -0.03190 0.26492
O21 -0.00883 -0.00801 0.00881
O22 -0.00047 -0.00060 0.00044
O23 0.00022 -0.00090 -0.00132
O24 -0.00039 0.00067 -0.00267
O25 0.00001 -0.00055 0.00244
O26 -0.00008 -0.00824 -0.00266
O27 -0.00044 0.00088 0.00219
O28 0.00073 0.00037 -0.00278
O29 -0.00156 -0.00042 -0.00650
O30 -0.00158 0.00014 -0.00252
O31 0.00248 0.00594 0.00639
O32 -0.00060 -0.00091 0.00223
O33 0.00047 0.00232 0.00355
O34 -0.00141 -0.00113 -0.00382
O35 0.00009 -0.00059 -0.00253
O36 -0.00011 0.00015 -0.00204
K1 0.00016 0.00023 0.00103
K2 0.00158 0.00102 0.00103
K3 -0.00330 0.00182 -0.00112
K4 0.00011 0.00019 -0.00090
K5 0.00062 -0.00034 0.00031
K6 -0.01365 0.00740 -0.01232
K7 0.00185 0.00104 0.00343
K8 -0.00117 -0.00030 -0.00012
Sb1 0.00044 0.00251 0.00656
Sb2 0.00534 0.00164 -0.00649
Sb3 -0.00087 0.00086 0.00319
Sb4 -0.08210 -0.04541 -0.11619
Sb5 0.00013 -0.00031 0.00276
Sb6 -0.00921 0.05947 -0.09848
Sb7 0.00085 -0.00006 0.00316
Sb8 -0.00011 -0.00110 -0.00980
Sb9 0.00075 -0.00054 0.00437
Sb10 0.00011 0.00268 -0.01103
Sb11 0.00264 -0.00021 0.00757
Sb12 0.00282 -0.00099 -0.00382
Au1 0.00021 0.00023 -0.00050
Au2 -0.00048 -0.00102 0.00382
Tl1 -0.00039 -0.00017 0.00063
Tl2 -0.00073 0.00001 0.00564

O21 moved by 0.01500 0.00000 0.00000; energy -159992.158666
O1 0.00063 -0.00345 -0.00120
O2 0.00405 -0.00505 -0.00595
O3 0.00149 0.00037 -0.00029
O4 0.00025 -0.00049 0.00028
O5 0.00035 0.00016 0.00086
O6 -0.00006 -0.00007 -0.00140
O7 0.01525 -0.02319 -0.00646
O8 -0.00027 -0.00985 -0.00039
O9 0.00713 -0.00005 0.00017
O10 0.00013 -0.00025 0.00045
O11 -0.00025 -0.00021 0.00119
O12 0.00043 -0.00003 -0.00057
O13 0.00444 0.00510 0.00649
O14 0.00523 -0.00853 0.01038
O15 -0.02438 0.00038 0.00257
O16 -0.00177 0.00022 -0.00116
O17 -0.00052 -0.00005 0.00034
O18 -0.00078 0.00140 -0.00010
O19 0.02891 -0.01410 0.00691
O20 0.01561 0.02016 0.00631
O21 -0.26719 0.00061 -0.00446
O22 -0.00056 -0.00027 0.00209
O23 0.00035 -0.00065 0.00006
O24 -0.00039 -0.00049 -0.00039
O25 0.00474 0.00677 -0.00984
O26 -0.00066 0.00331 -0.00130
O27 0.00730 0.00046 -0.00032
O28 0.00068 -0.00068 -0.00023
O29 -0.00073 0.00035 -0.00107
O30 -0.00041 -0.00117 0.00137
O31 -0.00020 0.00983 0.00015
O32 0.03570 0.01471 -0.00597
O33 0.00704 0.00056 0.00003
O34 -0.00021 -0.00064 -0.00038
O35 -0.00007 -0.00062 -0.00021
O36 -0.00007 -0.00058 0.00145
K1 -0.00092 0.00021 0.00086
K2 0.00422 -0.00036 -0.00006
K3 -0.00488 0.00037 -0.00020
K4 0.00258 -0.00032 -0.00022
K5 -0.00072 0.00156 0.00183
K6 0.00279 -0.00042 -0.00011
K7 -0.00039 0.00040 0.00043
K8 -0.00080 -0.00052 0.00143
Sb1 0.00046 0.00013 0.00179
Sb2 -0.01083 0.01360 0.00430
Sb3 -0.00070 0.00128 -0.00063
Sb4 -0.01045 -0.01301 -0.00334
Sb5 0.00070 -0.00020 -0.00168
Sb6 0.09771 0.01879 0.03600
Sb7 0.00149 -0.00050 -0.00044
Sb8 0.09246 -0.01561 -0.03708
Sb9 0.00044 0.00055 -0.00054
Sb10 -0.00979 -0.02361 0.00517
Sb11 0.00094 0.00097 0.00064
Sb12 -0.01014 0.02278 -0.00439
Au1 0.00023 0.00008 -0.00141
Au2 -0.00001 -0.00028 0.00069
Tl1 0.00325 -0.00024 -0.00098
Tl2 0.00119 0.00035 -0.00139

O21 moved by -0.01500 0.00000 0.00000; energy -159992.158636
O1 0.00056 0.00306 0.00042
O2 -0.00373 0.00349 0.00596
O3 -0.00102 0.00042 -0.00018
O4 -0.00075 -0.00022 -0.00024
O5 -0.00205 -0.00064 -0.00164
O6 -0.00159 -0.00039 0.00056
O7 -0.01572 0.02151 0.00679
O8 -0.00021 0.00876 0.00056
O9 -0.00643 0.00004 0.00029
O10 -0.00013 -0.00064 -0.00033
O11 0.00013 -0.00016 0.00027
O12 0.00021 -0.00011 0.00035
O13 -0.00375 -0.00372 -0.00648
O14 -0.00532 0.00695 -0.01023
O15 0.02451 -0.00039 -0.00148
O16 0.00096 0.00052 -0.00009
O17 -0.00033 0.00053 0.00053
O18 -0.00013 0.00051 -0.00044
O19 -0.03083 0.01391 -0.00595
O20 -0.01453 -0.02167 -0.00604
O21 0.26986 0.00724 0.01699
O22 -0.00046 -0.00039 0.00212
O23 0.00011 -0.00057 0.00033
O24 0.00004 -0.00050 -0.00024
O25 -0.00426 -0.00703 0.01005
O26 -0.00061 -0.00328 -0.00275
O27 -0.00921 0.00029 -0.00016
O28 0.00035 -0.00100 -0.00006
O29 0.00041 -0.00032 0.00036
O30 0.00018 0.00089 -0.00072
O31 0.00003 -0.00897 -0.00062
O32 -0.03396 -0.01520 0.00686
O33 -0.00703 0.00077 0.00015
O34 0.00017 -0.00054 -0.00010
O35 -0.00013 -0.00078 -0.00048
O36 0.00004 -0.00027 0.00043
K1 0.00036 0.00044 -0.00108
K2 -0.00415 0.00034 0.00091
K3 0.00462 0.00032 -0.00032
K4 -0.00199 -0.00027 -0.00032
K5 0.00104 -0.00150 -0.00143
K6 -0.00305 -0.00023 -0.00036
K7 0.00068 0.00022 0.00032
K8 0.00054 0.00111 -0.00062
Sb1 -0.00030 -0.00016 -0.00060
Sb2 0.00925 -0.01052 -0.00812
Sb3 0.00216 0.00060 -0.00023
Sb4 0.00957 0.01076 0.00875
Sb5 0.00087 0.00197 -0.00002
Sb6 -0.10838 -0.02126 -0.04705
Sb7 0.00052 -0.00090 -0.00035
Sb8 -0.08807 0.01521 0.03438
Sb9 0.00151 -0.00040 0.00069
Sb10 0.01163 0.02218 -0.00988
Sb11 -0.00127 0.00118 0.00107
Sb12 0.01219 -0.02110 0.00875
Au1 0.00043 0.00026 -0.00136
Au2 -0.00004 -0.00052 0.00107
Tl1 -0.00381 -0.00064 -0.00031
Tl2 0.00031 0.00078 0.00139

O21 moved by 0.00747 0.01301 0.00000; energy -159992.159445
O1 0.00061 0.00020 -0.00078
O2 -0.00022 -0.00335 -0.00077
O3 0.00086 0.00196 -0.00014
O4 -0.00011 -0.00029 0.00033
O5 -0.00027 -0.00036 0.00038
O6 -0.00057 -0.00048 -0.00061
O7 -0.00855 0.00003 0.00190
O8 -0.00191 0.00051 -0.00113
O9 0.00349 0.00160 0.00028
O10 0.00007 -0.00045 0.00029
O11 -0.00046 -0.00006 0.00131
O12 0.00045 -0.00027 -0.00015
O13 0.00453 0.00256 0.00547
O14 -0.00282 -0.00546 -0.00077
O15 -0.01120 0.00085 0.03151
O16 -0.00135 -0.00080 0.00057
O17 -0.00102 0.00096 0.00177
O18 0.00036 0.00128 0.00137
O19 0.00634 -0.00883 0.00284
O20 0.02212 0.01961 0.00762
O21 -0.13299 -0.11194 -0.09243
O22 -0.00050 -0.00008 0.00262
O23 0.00020 -0.00077 0.00064
O24 -0.00033 -0.00123 0.00036
O25 0.00758 0.00230 -0.01079
O26 -0.00059 0.00364 -0.00191
O27 0.00313 0.00120 -0.00063
O28 0.00077 -0.00027 -0.00033
O29 -0.00017 -0.00002 -0.00108
O30 -0.00065 -0.00042 0.00053
O31 0.00155 0.01071 -0.00106
O32 0.02679 0.00481 -0.00336
O33 0.00350 0.00217 0.00038
O34 0.00045 -0.00047 0.00036
O35 0.00018 -0.00026 -0.00030
O36 -0.00017 -0.00032 0.00128
K1 -0.00059 0.00057 0.00059
K2 0.00149 0.00252 -0.00060
K3 -0.00243 0.00129 -0.00022
K4 0.00119 0.01754 0.01057
K5 0.00083 0.00027 0.00041
K6 0.00127 -0.00410 0.00221
K7 -0.00016 0.00016 0.00007
K8 -0.00138 -0.00131 0.00138
Sb1 0.00044 0.00176 0.00050
Sb2 -0.00099 -0.00120 -0.00352
Sb3 0.00026 0.00156 -0.00118
Sb4 -0.00980 -0.01534 -0.00470
Sb5 -0.00016 0.00046 -0.00189
Sb6 0.07133 0.05355 0.04374
Sb7 0.00113 -0.00056 -0.00255
Sb8 0.02418 0.03660 0.01064
Sb9 0.00135 -0.00105 -0.00081
Sb10 -0.00855 -0.01745 0.00222
Sb11 0.00037 0.00019 0.00095
Sb12 -0.00065 0.00646 -0.00046
Au1 0.00032 0.00010 -0.00167
Au2 -0.00007 -0.00037 0.00063
Tl1 0.00150 -0.00087 0.00131
Tl2 0.00005 0.00095 -0.00309

O21 moved by -0.00747 -0.01301 0.00000; energy -159992.159398
O1 0.00058 -0.00060 0.00003
O2 0.00055 0.00178 0.00082
O3 -0.00040 -0.00117 -0.00033
O4 -0.00039 -0.00041 -0.00028
O5 -0.00143 -0.00012 -0.00116
O6 -0.00109 0.00003 -0.00024
O7 0.00786 -0.00115 -0.00154
O8 0.00137 -0.00156 0.00128
O9 -0.00290 -0.00161 0.00017
O10 -0.00007 -0.00044 -0.00018
O11 0.00035 -0.00031 0.00015
O12 0.00018 0.00014 -0.00007
O13 -0.00385 -0.00115 -0.00547
O14 0.00276 0.00380 0.00111
O15 0.01158 -0.00089 -0.03119
O16 0.00053 0.00153 -0.00179
O17 0.00015 -0.00046 -0.00087
O18 -0.00125 0.00063 -0.00190
O19 -0.00750 0.00847 -0.00183
O20 -0.02151 -0.02135 -0.00745
O21 0.14022 0.11346 0.09613
O22 -0.00052 -0.00058 0.00162
O23 0.00026 -0.00044 -0.00024
O24 -0.00001 0.00024 -0.00099
O25 -0.00695 -0.00263 0.01098
O26 -0.00066 -0.00364 -0.00215
O27 -0.00502 -0.00047 0.00020
O28 0.00026 -0.00141 0.00003
O29 -0.00015 0.00004 0.00037
O30 0.00043 0.00015 0.00012
O31 -0.00164 -0.00989 0.00057
O32 -0.02565 -0.00569 0.00431
O33 -0.00348 -0.00093 -0.00020
O34 -0.00049 -0.00073 -0.00084
O35 -0.00038 -0.00114 -0.00039
O36 0.00015 -0.00053 0.00061
K1 0.00003 0.00008 -0.00083
K2 -0.00155 -0.00249 0.00131
K3 0.00218 -0.00062 -0.00026
K4 -0.00073 -0.01712 -0.01031
K5 -0.00049 -0.00020 0.00002
K6 -0.00156 0.00351 -0.00271
K7 0.00046 0.00047 0.00067
K8 0.00112 0.00188 -0.00059
Sb1 -0.00025 -0.00179 0.00068
Sb2 -0.00042 0.00422 -0.00040
Sb3 0.00121 0.00032 0.00033
Sb4 0.00900 0.01312 0.01021
Sb5 0.00170 0.00133 0.00019
Sb6 -0.07917 -0.05352 -0.05218
Sb7 0.00088 -0.00085 0.00171
Sb8 -0.02685 -0.03405 -0.00708
Sb9 0.00060 0.00119 0.00096
Sb10 0.01026 0.01622 -0.00703
Sb11 -0.00071 0.00198 0.00076
Sb12 0.00270 -0.00464 0.00474
Au1 0.00033 0.00025 -0.00112
Au2 0.00002 -0.00042 0.00112
Tl1 -0.00205 -0.00001 -0.00260
Tl2 0.00147 0.00018 0.00312

O21 moved by 0.00332 0.00017 0.01463; energy -159992.158801
O1 0.00019 -0.00132 -0.00221
O2 -0.00434 0.00265 -0.00231
O3 0.00049 0.00071 -0.00150
O4 -0.00017 -0.00041 0.00147
O5 0.00092 0.00070 0.00213
O6 -0.00164 -0.00052 0.00070
O7 0.00634 -0.01014 -0.00912
O8 -0.00141 -0.00260 -0.00320
O9 0.00178 0.00033 -0.00183
O10 0.00012 -0.00020 0.00203
O11 -0.00097 0.00000 0.00276
O12 0.00015 -0.00030 0.00121
O13 0.00609 0.00557 0.00093
O14 0.01042 -0.00795 0.00266
O15 -0.00302 0.03093 0.05095
O16 -0.00172 0.00142 0.00487
O17 -0.00080 0.00138 0.00254
O18 0.00051 0.00139 0.00238
O19 -0.00193 -0.00049 -0.00565
O20 0.00038 -0.00051 -0.00607
O21 -0.06681 -0.09928 -0.23782
O22 -0.00033 0.00015 0.00409
O23 -0.00035 -0.00030 0.00288
O24 0.00014 -0.00144 0.00239
O25 -0.00754 -0.00375 -0.00207
O26 -0.00018 0.00037 -0.00356
O27 0.00080 0.00021 -0.00251
O28 0.00044 -0.00078 0.00096
O29 -0.00036 -0.00097 0.00235
O30 -0.00001 -0.00179 0.00297
O31 0.00111 0.00240 -0.00333
O32 0.01651 0.00574 -0.00887
O33 0.00145 0.00081 -0.00170
O34 0.00158 -0.00030 0.00282
O35 -0.00015 -0.00077 0.00136
O36 -0.00006 -0.00063 0.00335
K1 0.00012 0.00029 -0.00129
K2 0.00084 -0.00027 0.00154
K3 -0.00150 0.00052 0.00049
K4 0.00063 0.01112 0.00927
K5 0.00133 -0.00024 0.00026
K6 0.00056 0.00389 0.00024
K7 0.00000 0.00034 -0.00051
K8 -0.00030 -0.00030 0.00057
Sb1 0.00210 0.00195 -0.00481
Sb2 -0.00201 0.00182 0.00538
Sb3 0.00083 0.00192 -0.00406
Sb4 -0.00349 -0.00582 0.00740
Sb5 0.00027 0.00008 -0.00478
Sb6 0.07230 0.03476 0.10165
Sb7 0.00025 -0.00345 -0.00619
Sb8 -0.02601 0.02713 0.09003
Sb9 0.00049 -0.00032 -0.00415
Sb10 0.00164 -0.00444 0.00943
Sb11 -0.00026 0.00188 -0.00326
Sb12 -0.00483 0.00707 0.01100
Au1 0.00047 -0.00018 -0.00260
Au2 -0.00017 -0.00071 -0.00052
Tl1 0.00047 0.00178 -0.00370
Tl2 -0.00133 0.00087 -0.00738

O21 moved by -0.00332 -0.00017 -0.01463; energy -159992.158756
O1 0.00101 0.00092 0.00148
O2 0.00474 -0.00424 0.00235
O3 -0.00002 0.00009 0.00107
O4 -0.00031 -0.00030 -0.00144
O5 -0.00260 -0.00116 -0.00290
O6 -0.00003 0.00007 -0.00156
O7 -0.00712 0.00903 0.00945
O8 0.00088 0.00154 0.00337
O9 -0.00109 -0.00033 0.00230
O10 -0.00012 -0.00069 -0.00191
O11 0.00085 -0.00038 -0.00131
O12 0.00048 0.00017 -0.00143
O13 -0.00547 -0.00423 -0.00088
O14 -0.01074 0.00638 -0.00241
O15 0.00332 -0.03251 -0.05214
O16 0.00088 -0.00066 -0.00606
O17 -0.00007 -0.00088 -0.00165
O18 -0.00140 0.00053 -0.00292
O19 0.00093 -0.00002 0.00669
O20 0.00097 -0.00052 0.00640
O21 0.07334 0.10505 0.24387
O22 -0.00068 -0.00081 0.00015
O23 0.00079 -0.00090 -0.00246
O24 -0.00047 0.00047 -0.00301
O25 0.00807 0.00338 0.00251
O26 -0.00110 -0.00037 -0.00043
O27 -0.00273 0.00052 0.00211
O28 0.00060 -0.00091 -0.00127
O29 0.00003 0.00098 -0.00306
O30 -0.00021 0.00149 -0.00231
O31 -0.00122 -0.00153 0.00285
O32 -0.01586 -0.00658 0.00972
O33 -0.00145 0.00041 0.00189
O34 -0.00163 -0.00091 -0.00331
O35 -0.00005 -0.00064 -0.00204
O36 0.00003 -0.00023 -0.00145
K1 -0.00068 0.00036 0.00103
K2 -0.00055 0.00016 -0.00035
K3 0.00123 0.00015 -0.00094
K4 -0.00009 -0.01096 -0.00944
K5 -0.00099 0.00031 0.00019
K6 -0.00082 -0.00449 -0.00066
K7 0.00030 0.00029 0.00123
K8 0.00003 0.00087 0.00027
Sb1 -0.00187 -0.00197 0.00598
Sb2 0.00052 0.00120 -0.00939
Sb3 0.00061 -0.00004 0.00321
Sb4 0.00256 0.00355 -0.00215
Sb5 0.00126 0.00169 0.00308
Sb6 -0.08216 -0.03673 -0.11008
Sb7 0.00176 0.00201 0.00534
Sb8 0.02566 -0.02552 -0.08745
Sb9 0.00144 0.00048 0.00429
Sb10 0.00022 0.00329 -0.01435
Sb11 -0.00007 0.00032 0.00497
Sb12 0.00695 -0.00521 -0.00689
Au1 0.00018 0.00053 -0.00020
Au2 0.00014 -0.00008 0.00224
Tl1 -0.00105 -0.00268 0.00238
Tl2 0.00289 0.00025 0.00748

O22 moved by 0.01500 0.00000 0.00000; energy -159992.159710
O1 -0.00880 0.00011 0.00645
O2 0.00022 -0.00058 0.00020
O3 0.00062 0.00064 0.00010
O4 -0.00396 -0.00047 -0.00061
O5 0.00117 -0.00273 -0.00057
O6 -0.00076 -0.00016 -0.00081
O7 -0.00026 -0.00050 0.00062
O8 0.00031 -0.00048 0.00060
O9 0.00039 0.00002 0.00053
O10 0.00198 -0.00222 0.00019
O11 -0.00221 -0.00905 0.00329
O12 0.00038 0.00129 -0.00062
O13 0.00033 0.00049 -0.00004
O14 0.00003 -0.00146 0.00036
O15 -0.00008 -0.00015 0.00028
O16 -0.00238 -0.00035 -0.00172
O17 -0.00307 0.00772 0.02346
O18 0.00227 -0.00316 -0.00731
O19 -0.00054 -0.00028 0.00088
O20 0.00064 -0.00062 0.00008
O21 0.00076 0.00084 0.00044
O22 -0.12625 0.05957 -0.06338
O23 -0.00233 0.00353 0.00142
O24 0.01147 -0.01373 -0.00253
O25 0.00067 -0.00020 0.00058
O26 -0.00067 0.00033 -0.00333
O27 -0.00146 0.00024 -0.00011
O28 0.00314 0.00028 -0.00025
O29 0.00097 0.00015 -0.00008
O30 0.00348 -0.00119 0.00358
O31 0.00001 0.00061 -0.00062
O32 0.00034 -0.00046 0.00065
O33 -0.00030 0.00048 0.00058
O34 0.00168 -0.00173 0.00008
O35 0.00746 0.00196 -0.00031
O36 0.02249 -0.00661 0.00470
K1 -0.00040 -0.00010 0.00036
K2 0.00000 0.00074 0.00024
K3 -0.00019 0.00043 -0.00046
K4 0.00116 -0.00044 -0.00057
K5 -0.00082 -0.00065 -0.00071
K6 -0.00042 -0.00032 -0.00062
K7 -0.00094 -0.00040 -0.00031
K8 0.00032 -0.00033 0.00127
Sb1 -0.00138 -0.00052 -0.00046
Sb2 -0.00241 0.00104 -0.00358
Sb3 0.00508 0.00480 -0.00281
Sb4 -0.00129 -0.00088 0.00306
Sb5 -0.01290 0.00048 0.00191
Sb6 -0.00114 0.00081 -0.00252
Sb7 0.03204 -0.00465 0.01093
Sb8 -0.00078 0.00122 0.00140
Sb9 0.06219 -0.02863 0.03361
Sb10 0.00122 -0.00176 -0.00202
Sb11 -0.01209 0.00161 -0.00493
Sb12 0.00077 0.00319 0.00021
Au1 0.02417 -0.00935 -0.00397
Au2 0.00111 -0.00085 0.00534
Tl1 -0.00114 -0.00053 -0.00211
Tl2 0.00012 0.00297 0.00005

O22 moved by -0.01500 0.00000 0.00000; energy -159992.159710
O1 0.01001 -0.00053 -0.00703
O2 0.00018 -0.00103 -0.00021
O3 -0.00016 0.00015 -0.00056
O4 0.00352 -0.00020 0.00058
O5 -0.00287 0.00226 -0.00023
O6 -0.00089 -0.00029 -0.00004
O7 -0.00033 -0.00078 -0.00032
O8 -0.00083 -0.00061 -0.00045
O9 0.00032 -0.00004 -0.00008
O10 -0.00198 0.00133 -0.00007
O11 0.00212 0.00888 -0.00182
O12 0.00028 -0.00140 0.00040
O13 0.00028 0.00085 0.00006
O14 -0.00017 -0.00021 0.00000
O15 0.00014 -0.00012 0.00027
O16 0.00157 0.00115 0.00055
O17 0.00231 -0.00742 -0.02288
O18 -0.00318 0.00504 0.00667
O19 -0.00048 -0.00021 0.00013
O20 0.00058 -0.00047 0.00016
O21 0.00086 0.00077 0.00005
O22 0.12837 -0.06373 0.07212
O23 0.00283 -0.00465 -0.00096
O24 -0.01171 0.01248 0.00189
O25 -0.00015 -0.00014 -0.00021
O26 -0.00060 -0.00031 -0.00067
O27 -0.00043 0.00049 -0.00031
O28 -0.00212 -0.00198 -0.00008
O29 -0.00131 -0.00011 -0.00065
O30 -0.00363 0.00090 -0.00293
O31 -0.00014 0.00027 0.00015
O32 0.00037 -0.00034 0.00027
O33 0.00031 0.00076 -0.00041
O34 -0.00177 0.00061 -0.00058
O35 -0.00763 -0.00339 -0.00039
O36 -0.02330 0.00591 -0.00283
K1 -0.00017 0.00076 -0.00060
K2 -0.00005 -0.00073 0.00048
K3 -0.00007 0.00025 -0.00002
K4 -0.00056 0.00008 0.00018
K5 0.00114 0.00072 0.00114
K6 0.00017 -0.00028 0.00015
K7 0.00124 0.00101 0.00104
K8 -0.00058 0.00091 -0.00044
Sb1 0.00158 0.00038 0.00161
Sb2 0.00087 0.00208 -0.00028
Sb3 -0.00368 -0.00294 0.00199
Sb4 0.00040 -0.00138 0.00228
Sb5 0.01449 0.00137 -0.00356
Sb6 -0.00144 -0.00004 -0.00207
Sb7 -0.03016 0.00358 -0.01159
Sb8 -0.00160 0.00121 0.00185
Sb9 -0.06272 0.03191 -0.03662
Sb10 0.00054 0.00049 -0.00284
Sb11 0.01185 0.00049 0.00679
Sb12 0.00132 -0.00138 0.00402
Au1 -0.02375 0.00975 -0.00019
Au2 -0.00118 0.00007 -0.00367
Tl1 0.00058 -0.00035 0.00080
Tl2 0.00142 -0.00186 -0.00002

O22 moved by 0.00747 0.01301 0.00000; energy -159992.159713
O1 -0.00449 -0.01337 0.00259
O2 0.00023 -0.00067 0.00055
O3 0.00037 0.00024 -0.00014
O4 -0.00221 0.00394 -0.00667
O5 -0.00204 0.00299 -0.00063
O6 0.00213 0.00174 -0.00026
O7 -0.00039 -0.00084 0.00026
O8 0.00066 -0.00008 0.00160
O9 0.00037 -0.00010 0.00029
O10 -0.00046 0.00213 -0.00006
O11 -0.00664 0.01893 -0.00221
O12 0.00711 0.00546 -0.00063
O13 0.00026 0.00055 0.00026
O14 0.00005 -0.00118 0.00046
O15 -0.00007 0.00000 0.00047
O16 -0.00036 0.00481 0.00498
O17 0.00524 -0.00593 0.02413
O18 -0.00286 -0.00191 -0.00090
O19 -0.00040 -0.00020 0.00091
O20 0.00073 -0.00052 0.00031
O21 0.00084 0.00104 0.00075
O22 -0.01110 -0.13869 -0.06042
O23 0.00532 0.02171 0.00802
O24 -0.00905 0.00185 0.00132
O25 0.00029 -0.00013 0.00015
O26 -0.00078 0.00004 -0.00168
O27 -0.00138 0.00006 -0.00034
O28 0.00051 -0.00096 -0.00073
O29 0.00044 0.00118 -0.00026
O30 -0.00197 -0.00140 -0.00108
O31 -0.00024 0.00027 0.00009
O32 0.00017 -0.00039 0.00060
O33 -0.00034 0.00045 0.00066
O34 -0.00080 0.00235 -0.00047
O35 0.00131 -0.00145 -0.00105
O36 0.00254 -0.00443 0.00128
K1 -0.00148 -0.00006 0.00126
K2 0.00077 -0.00047 0.00020
K3 -0.00030 -0.00004 0.00007
K4 0.00068 -0.00028 -0.00147
K5 -0.00100 -0.00040 -0.00087
K6 -0.00025 -0.00027 -0.00055
K7 -0.00108 -0.00042 -0.00025
K8 -0.00046 0.00104 0.00113
Sb1 -0.00563 -0.01309 -0.00571
Sb2 -0.00083 0.00114 -0.00299
Sb3 -0.00790 -0.01152 0.00330
Sb4 -0.00053 -0.00101 0.00232
Sb5 0.00678 0.00267 -0.00249
Sb6 -0.00146 0.00040 -0.00305
Sb7 0.01041 0.06182 0.02642
Sb8 -0.00094 0.00091 0.00100
Sb9 0.01048 0.03258 0.00941
Sb10 0.00127 -0.00053 -0.00262
Sb11 -0.00099 -0.00028 0.00012
Sb12 0.00127 0.00312 0.00087
Au1 0.00509 0.02904 0.00049
Au2 0.00006 -0.00058 0.00179
Tl1 -0.00029 -0.00012 -0.00009
Tl2 0.00333 -0.00110 -0.00037

O22 moved by -0.00747 -0.01301 0.00000; energy -159992.159713
O1 0.00568 0.01297 -0.00317
O2 0.00017 -0.00095 -0.00056
O3 0.00010 0.00055 -0.00032
O4 0.00168 -0.00463 0.00660
O5 0.00035 -0.00347 -0.00018
O6 -0.00383 -0.00220 -0.00063
O7 -0.00019 -0.00044 0.00004
O8 -0.00118 -0.00101 -0.00145
O9 0.00033 0.00009 0.00016
O10 0.00046 -0.00300 0.00018
O11 0.00631 -0.01905 0.00369
O12 -0.00651 -0.00558 0.00039
O13 0.00035 0.00079 -0.00024
O14 -0.00018 -0.00050 -0.00009
O15 0.00013 -0.00027 0.00008
O16 -0.00044 -0.00401 -0.00624
O17 -0.00621 0.00662 -0.02355
O18 0.00203 0.00387 0.00031
O19 -0.00063 -0.00029 0.00010
O20 0.00049 -0.00058 -0.00007
O21 0.00078 0.00057 -0.00027
O22 0.00884 0.14259 0.06900
O23 -0.00509 -0.02366 -0.00778
O24 0.00890 -0.00292 -0.00196
O25 0.00023 -0.00020 0.00022
O26 -0.00049 -0.00001 -0.00236
O27 -0.00051 0.00069 -0.00008
O28 0.00054 -0.00071 0.00043
O29 -0.00075 -0.00117 -0.00046
O30 0.00180 0.00111 0.00177
O31 0.00012 0.00061 -0.00058
O32 0.00055 -0.00041 0.00032
O33 0.00035 0.00080 -0.00049
O34 0.00080 -0.00363 -0.00001
O35 -0.00148 0.00005 0.00037
O36 -0.00245 0.00357 0.00066
K1 0.00094 0.00070 -0.00153
K2 -0.00083 0.00050 0.00052
K3 0.00003 0.00071 -0.00055
K4 -0.00008 -0.00009 0.00109
K5 0.00132 0.00046 0.00131
K6 -0.00001 -0.00033 0.00007
K7 0.00136 0.00106 0.00096
K8 0.00020 -0.00046 -0.00030
Sb1 0.00580 0.01320 0.00705
Sb2 -0.00072 0.00199 -0.00087
Sb3 0.00944 0.01338 -0.00410
Sb4 -0.00038 -0.00123 0.00304
Sb5 -0.00526 -0.00094 0.00082
Sb6 -0.00112 0.00037 -0.00154
Sb7 -0.00709 -0.06703 -0.03017
Sb8 -0.00145 0.00152 0.00226
Sb9 -0.00834 -0.03280 -0.00908
Sb10 0.00050 -0.00076 -0.00222
Sb11 0.00057 0.00252 0.00156
Sb12 0.00082 -0.00131 0.00337
Au1 -0.00454 -0.02890 -0.00461
Au2 -0.00008 -0.00021 -0.00004
Tl1 -0.00028 -0.00078 -0.00122
Tl2 -0.00181 0.00224 0.00039

O22 moved by 0.00332 0.00017 0.01463; energy -159992.157748
O1 0.00132 0.00010 0.01364
O2 0.00024 0.00137 0.00158
O3 0.00264 0.00101 0.00104
O4 0.00002 -0.01128 0.00011
O5 -0.00107 -0.00100 -0.00202
O6 -0.00149 -0.00012 -0.00177
O7 -0.00072 0.00065 0.00284
O8 0.00236 -0.00222 0.00730
O9 0.00123 0.00056 0.00296
O10 0.00052 -0.00135 -0.00251
O11 -0.00085 0.00260 -0.00539
O12 0.00003 0.00076 -0.00316
O13 0.00073 0.00110 0.00053
O14 0.00080 -0.00374 0.00147
O15 -0.00087 0.00023 0.00067
O16 0.00010 0.00761 -0.00009
O17 0.02852 0.01871 0.06113
O18 -0.00972 0.00684 -0.00069
O19 -0.00075 -0.00099 0.00303
O20 0.00068 -0.00071 0.00178
O21 0.00079 0.00138 0.00225
O22 -0.09159 -0.02395 -0.38106
O23 -0.00158 -0.00030 -0.00511
O24 0.00421 -0.00528 -0.00740
O25 0.00072 -0.00066 0.00181
O26 -0.00178 0.00036 -0.00034
O27 -0.00303 -0.00090 0.00172
O28 0.00062 -0.00175 -0.00189
O29 0.00007 0.00049 -0.00111
O30 0.00803 -0.00265 0.00005
O31 -0.00073 0.00030 0.00224
O32 0.00030 -0.00054 0.00275
O33 -0.00093 0.00030 0.00316
O34 -0.00017 0.00011 -0.00262
O35 0.00102 -0.00103 -0.00397
O36 0.00144 -0.00146 -0.00693
K1 0.00001 0.00116 0.00198
K2 -0.00015 -0.00013 -0.00168
K3 -0.00024 0.00067 -0.00285
K4 0.00116 -0.00118 -0.00492
K5 -0.00223 -0.00121 -0.00341
K6 -0.00023 -0.00018 -0.00266
K7 -0.00132 -0.00115 0.00184
K8 0.00181 0.00126 -0.00265
Sb1 -0.00138 -0.00447 0.00436
Sb2 -0.00946 -0.00562 -0.01137
Sb3 0.00231 0.00723 0.00837
Sb4 -0.00111 -0.00266 -0.00152
Sb5 0.00424 -0.00042 0.00966
Sb6 -0.00134 0.00181 -0.00534
Sb7 0.01536 0.02255 0.06776
Sb8 0.00070 -0.00016 -0.00143
Sb9 0.03999 -0.01551 0.08027
Sb10 0.00289 -0.00086 -0.00586
Sb11 -0.00378 0.00066 0.00590
Sb12 0.00231 0.01200 -0.00714
Au1 0.01083 0.00088 0.17620
Au2 -0.00123 -0.00024 0.00527
Tl1 -0.00117 0.00050 -0.00010
Tl2 0.00094 0.00054 0.00340

O22 moved by -0.00332 -0.00017 -0.01463; energy -159992.157724
O1 -0.00007 -0.00048 -0.01353
O2 0.00016 -0.00294 -0.00159
O3 -0.00212 -0.00022 -0.00152
O4 -0.00047 0.01080 -0.00016
O5 -0.00065 0.00054 0.00126
O6 -0.00015 -0.00034 0.00096
O7 0.00013 -0.00188 -0.00252
O8 -0.00285 0.00110 -0.00707
O9 -0.00050 -0.00056 -0.00251
O10 -0.00054 0.00046 0.00264
O11 0.00076 -0.00291 0.00697
O12 0.00062 -0.00089 0.00296
O13 -0.00012 0.00024 -0.00053
O14 -0.00090 0.00203 -0.00113
O15 0.00091 -0.00051 -0.00015
O16 -0.00090 -0.00687 -0.00103
O17 -0.03057 -0.01921 -0.06282
O18 0.00891 -0.00495 0.00017
O19 -0.00027 0.00048 -0.00203
O20 0.00054 -0.00038 -0.00154
O21 0.00084 0.00023 -0.00177
O22 0.09566 0.02272 0.37697
O23 0.00204 -0.00075 0.00566
O24 -0.00459 0.00434 0.00683
O25 -0.00021 0.00034 -0.00146
O26 0.00050 -0.00033 -0.00369
O27 0.00109 0.00161 -0.00213
O28 0.00038 0.00006 0.00162
O29 -0.00040 -0.00046 0.00042
O30 -0.00827 0.00240 0.00065
O31 0.00061 0.00058 -0.00272
O32 0.00040 -0.00025 -0.00183
O33 0.00091 0.00093 -0.00297
O34 0.00011 -0.00129 0.00215
O35 -0.00126 -0.00038 0.00330
O36 -0.00150 0.00054 0.00897
K1 -0.00058 -0.00051 -0.00218
K2 0.00011 0.00014 0.00237
K3 -0.00003 0.00001 0.00236
K4 -0.00059 0.00084 0.00455
K5 0.00259 0.00130 0.00383
K6 -0.00001 -0.00043 0.00217
K7 0.00164 0.00179 -0.00107
K8 -0.00210 -0.00069 0.00345
Sb1 0.00156 0.00436 -0.00332
Sb2 0.00776 0.00860 0.00745
Sb3 -0.00083 -0.00538 -0.00934
Sb4 0.00018 0.00040 0.00688
Sb5 -0.00255 0.00222 -0.01145
Sb6 -0.00124 -0.00101 0.00077
Sb7 -0.01298 -0.02705 -0.07025
Sb8 -0.00305 0.00255 0.00470
Sb9 -0.04253 0.01937 -0.08345
Sb10 -0.00107 -0.00043 0.00103
Sb11 0.00348 0.00153 -0.00429
Sb12 -0.00021 -0.01000 0.01133
Au1 -0.01018 -0.00002 -0.16434
Au2 0.00122 -0.00055 -0.00351
Tl1 0.00061 -0.00139 -0.00113
Tl2 0.00060 0.00057 -0.00330

O23 moved by 0.01500 0.00000 0.00000; energy -159992.159298
O1 0.00060 -0.00029 0.00033
O2 0.00048 -0.00008 -0.00078
O3 0.00019 0.00100 -0.00013
O4 0.00276 0.00272 0.00038
O5 0.00342 -0.00219 -0.00057
O6 0.00498 0.00555 0.00962
O7 0.00002 -0.00066 -0.00020
O8 -0.00045 -0.00056 0.00023
O9 0.00031 0.00029 0.00040
O10 0.01064 -0.00433 0.00073
O11 0.00329 0.00175 -0.00006
O12 0.01691 0.01733 0.00273
O13 -0.00004 0.00053 0.00012
O14 -0.00041 -0.00096 0.00048
O15 0.00053 -0.00016 0.00055
O16 -0.00595 -0.00925 -0.02853
O17 -0.00563 0.00099 0.00152
O18 0.00294 0.00367 -0.00535
O19 -0.00100 -0.00027 0.00083
O20 0.00048 -0.00059 0.00016
O21 0.00093 0.00070 -0.00036
O22 -0.00310 0.00726 0.00078
O23 -0.18319 -0.08919 0.10806
O24 0.02862 0.00708 -0.00678
O25 0.00161 -0.00063 -0.00100
O26 -0.00047 -0.00025 -0.00205
O27 -0.00185 -0.00020 -0.00120
O28 0.00201 -0.00127 -0.00033
O29 -0.00280 0.00110 0.00082
O30 -0.00007 -0.00008 0.00076
O31 0.00019 0.00045 -0.00057
O32 0.00070 -0.00036 0.00016
O33 0.00002 0.00035 -0.00013
O34 -0.00383 -0.00533 -0.00140
O35 0.00211 0.00123 -0.00061
O36 0.00021 -0.00178 0.00093
K1 0.00943 0.00309 -0.00775
K2 -0.00128 0.00092 0.00118
K3 -0.00068 0.00023 -0.00107
K4 0.00038 -0.00079 0.00096
K5 0.00071 0.00109 -0.00145
K6 -0.00012 -0.00006 -0.00022
K7 0.00107 -0.00166 0.00175
K8 -0.00010 -0.00088 0.00022
Sb1 0.04295 0.00489 -0.00831
Sb2 -0.00111 0.00061 -0.00182
Sb3 -0.01961 0.00141 -0.00425
Sb4 -0.00055 -0.00120 0.00281
Sb5 -0.01616 -0.00095 0.00635
Sb6 -0.00052 0.00062 -0.00249
Sb7 0.10998 0.05642 -0.06640
Sb8 -0.00250 0.00076 0.00270
Sb9 0.00384 -0.00404 0.00191
Sb10 0.00048 0.00007 -0.00133
Sb11 -0.00155 0.00122 0.00219
Sb12 0.00233 0.00161 0.00186
Au1 0.00052 0.00022 -0.00293
Au2 -0.00007 -0.00031 0.00157
Tl1 -0.00158 -0.00059 -0.00236
Tl2 -0.00098 0.00374 -0.00259

O23 moved by -0.01500 0.00000 0.00000; energy -159992.159312
O1 0.00060 -0.00012 -0.00107
O2 -0.00008 -0.00153 0.00078
O3 0.00029 -0.00020 -0.00032
O4 -0.00326 -0.00344 -0.00037
O5 -0.00510 0.00168 -0.00026
O6 -0.00667 -0.00610 -0.01064
O7 -0.00061 -0.00062 0.00051
O8 -0.00007 -0.00053 -0.00006
O9 0.00040 -0.00030 0.00007
O10 -0.01063 0.00341 -0.00062
O11 -0.00342 -0.00212 0.00151
O12 -0.01641 -0.01781 -0.00292
O13 0.00065 0.00081 -0.00010
O14 0.00028 -0.00073 -0.00011
O15 -0.00047 -0.00012 0.00000
O16 0.00473 0.00981 0.02713
O17 0.00469 -0.00051 -0.00069
O18 -0.00395 -0.00179 0.00479
O19 -0.00002 -0.00022 0.00019
O20 0.00074 -0.00051 0.00009
O21 0.00069 0.00091 0.00086
O22 0.00206 -0.00771 0.00348
O23 0.17938 0.08248 -0.10356
O24 -0.02805 -0.00790 0.00609
O25 -0.00109 0.00029 0.00139
O26 -0.00080 0.00027 -0.00197
O27 -0.00004 0.00094 0.00080
O28 -0.00097 -0.00039 0.00002
O29 0.00248 -0.00100 -0.00149
O30 -0.00017 -0.00018 -0.00010
O31 -0.00031 0.00043 0.00010
O32 0.00001 -0.00044 0.00078
O33 -0.00001 0.00090 0.00031
O34 0.00369 0.00432 0.00094
O35 -0.00227 -0.00254 -0.00008
O36 -0.00026 0.00096 0.00094
K1 -0.01037 -0.00251 0.00812
K2 0.00125 -0.00091 -0.00048
K3 0.00041 0.00045 0.00058
K4 0.00022 0.00044 -0.00137
K5 -0.00039 -0.00102 0.00189
K6 -0.00013 -0.00055 -0.00026
K7 -0.00078 0.00227 -0.00099
K8 -0.00016 0.00145 0.00060
Sb1 -0.04271 -0.00460 0.00983
Sb2 -0.00045 0.00249 -0.00207
Sb3 0.02103 0.00057 0.00344
Sb4 -0.00036 -0.00105 0.00252
Sb5 0.01761 0.00263 -0.00789
Sb6 -0.00207 0.00015 -0.00211
Sb7 -0.10336 -0.05251 0.06077
Sb8 0.00013 0.00167 0.00053
Sb9 -0.00184 0.00421 -0.00168
Sb10 0.00129 -0.00136 -0.00354
Sb11 0.00121 0.00079 -0.00052
Sb12 -0.00023 0.00023 0.00234
Au1 0.00014 0.00013 0.00012
Au2 0.00003 -0.00048 0.00018
Tl1 0.00101 -0.00031 0.00103
Tl2 0.00253 -0.00257 0.00263

O23 moved by 0.00747 0.01301 0.00000; energy -159992.158490
O1 0.00092 -0.00041 0.00224
O2 0.00054 0.00011 -0.00052
O3 0.00058 0.00108 -0.00040
O4 0.00419 0.00679 0.00071
O5 0.00320 -0.00219 -0.00118
O6 0.00776 0.00120 0.00911
O7 -0.00032 -0.00017 0.00016
O8 -0.00008 -0.00081 0.00067
O9 0.00056 0.00041 0.00038
O10 0.00864 -0.00533 0.00004
O11 0.00355 0.00491 0.00046
O12 0.02817 0.01939 0.00466
O13 0.00003 0.00077 -0.00006
O14 0.00003 -0.00170 0.00050
O15 -0.00003 0.00002 -0.00003
O16 -0.01183 -0.02022 -0.00122
O17 -0.00240 0.01256 -0.00944
O18 0.00472 0.00209 -0.00611
O19 -0.00072 -0.00068 0.00108
O20 0.00065 -0.00035 0.00038
O21 0.00084 0.00061 0.00023
O22 0.00184 0.02443 0.00063
O23 -0.16821 -0.23775 0.03396
O24 0.02560 0.00162 -0.00590
O25 0.00118 -0.00076 -0.00041
O26 -0.00075 -0.00004 -0.00148
O27 -0.00189 -0.00036 -0.00051
O28 0.00083 0.00000 -0.00005
O29 -0.00288 0.00539 0.00527
O30 -0.00428 0.00259 0.00128
O31 -0.00004 0.00046 -0.00016
O32 0.00047 -0.00058 0.00063
O33 -0.00022 0.00041 0.00027
O34 -0.01224 0.02411 0.00401
O35 0.00276 0.00481 -0.00029
O36 -0.00646 0.00362 0.00074
K1 0.00658 0.00390 -0.00478
K2 0.00015 0.00024 0.00014
K3 -0.00076 0.00019 -0.00128
K4 0.00002 0.00043 0.00062
K5 0.00134 0.00202 0.00011
K6 0.00019 -0.00056 -0.00067
K7 -0.00007 -0.00306 0.00374
K8 -0.00109 -0.00137 0.00017
Sb1 0.03245 0.08520 0.03691
Sb2 -0.00219 -0.00049 -0.00276
Sb3 -0.02555 0.00375 -0.00681
Sb4 -0.00054 -0.00198 0.00235
Sb5 -0.01461 -0.00261 0.00492
Sb6 -0.00109 0.00103 -0.00269
Sb7 0.09941 0.09498 -0.06128
Sb8 -0.00138 0.00085 0.00204
Sb9 0.01198 -0.02086 0.00348
Sb10 0.00113 0.00022 -0.00220
Sb11 0.00539 -0.01345 -0.00440
Sb12 0.00194 0.00321 0.00070
Au1 0.00062 0.00006 -0.00723
Au2 0.00022 -0.00058 0.00063
Tl1 -0.00174 -0.00028 -0.00207
Tl2 0.00291 0.00317 0.00080

O23 moved by -0.00747 -0.01301 0.00000; energy -159992.158514
O1 0.00028 0.00000 -0.00296
O2 -0.00014 -0.00170 0.00053
O3 -0.00010 -0.00029 -0.00005
O4 -0.00469 -0.00748 -0.00073
O5 -0.00490 0.00171 0.00037
O6 -0.00945 -0.00159 -0.01013
O7 -0.00027 -0.00109 0.00015
O8 -0.00043 -0.00029 -0.00049
O9 0.00014 -0.00042 0.00008
O10 -0.00861 0.00447 0.00008
O11 -0.00373 -0.00524 0.00100
O12 -0.02824 -0.02018 -0.00490
O13 0.00058 0.00058 0.00008
O14 -0.00016 0.00001 -0.00013
O15 0.00008 -0.00029 0.00058
O16 0.01069 0.02102 0.00057
O17 0.00142 -0.01194 0.01006
O18 -0.00571 -0.00024 0.00559
O19 -0.00030 0.00018 -0.00006
O20 0.00058 -0.00074 -0.00013
O21 0.00079 0.00100 0.00028
O22 -0.00268 -0.02432 0.00366
O23 0.16131 0.23811 -0.02073
O24 -0.02552 -0.00273 0.00531
O25 -0.00065 0.00042 0.00079
O26 -0.00052 0.00006 -0.00253
O27 -0.00002 0.00109 0.00009
O28 0.00020 -0.00168 -0.00026
O29 0.00255 -0.00526 -0.00597
O30 0.00403 -0.00285 -0.00065
O31 -0.00009 0.00042 -0.00031
O32 0.00023 -0.00022 0.00030
O33 0.00022 0.00083 -0.00009
O34 0.01247 -0.02556 -0.00447
O35 -0.00296 -0.00621 -0.00041
O36 0.00641 -0.00449 0.00115
K1 -0.00722 -0.00318 0.00467
K2 -0.00016 -0.00024 0.00055
K3 0.00049 0.00048 0.00080
K4 0.00058 -0.00076 -0.00103
K5 -0.00102 -0.00193 0.00031
K6 -0.00044 -0.00005 0.00019
K7 0.00035 0.00369 -0.00302
K8 0.00082 0.00195 0.00066
Sb1 -0.03316 -0.09281 -0.04186
Sb2 0.00062 0.00358 -0.00115
Sb3 0.02706 -0.00198 0.00607
Sb4 -0.00038 -0.00028 0.00298
Sb5 0.01614 0.00437 -0.00656
Sb6 -0.00150 -0.00025 -0.00192
Sb7 -0.08882 -0.09038 0.05325
Sb8 -0.00098 0.00156 0.00119
Sb9 -0.00990 0.02093 -0.00321
Sb10 0.00065 -0.00149 -0.00267
Sb11 -0.00569 0.01560 0.00617
Sb12 0.00016 -0.00134 0.00350
Au1 0.00004 0.00031 0.00434
Au2 -0.00026 -0.00021 0.00110
Tl1 0.00117 -0.00060 0.00075
Tl2 -0.00134 -0.00206 -0.00076

O23 moved by 0.00332 0.00017 0.01463; energy -159992.159195
O1 0.00114 0.00003 0.00127
O2 0.00000 -0.00115 0.00142
O3 0.00036 0.00055 0.00073
O4 0.00086 0.00002 -0.00254
O5 0.00041 -0.00162 -0.00283
O6 0.00904 0.00661 0.00086
O7 -0.00065 -0.00041 0.00185
O8 0.00027 -0.00089 0.00191
O9 0.00038 0.00016 0.00157
O10 0.00182 -0.00167 -0.00295
O11 0.00115 0.00045 -0.00206
O12 -0.00164 -0.00123 -0.00675
O13 0.00053 0.00042 0.00128
O14 0.00034 -0.00123 0.00167
O15 0.00020 0.00013 0.00199
O16 -0.02987 0.01181 0.04240
O17 -0.00264 -0.01093 -0.00068
O18 -0.00549 -0.00095 -0.00266
O19 -0.00040 -0.00052 0.00251
O20 0.00091 -0.00045 0.00158
O21 0.00071 0.00135 0.00280
O22 0.00012 0.00981 -0.00397
O23 0.06149 -0.04842 -0.21415
O24 0.01236 0.00164 -0.00858
O25 -0.00041 -0.00026 0.00236
O26 -0.00106 0.00017 -0.00096
O27 -0.00101 0.00103 0.00233
O28 0.00070 -0.00072 -0.00140
O29 -0.00204 0.00730 -0.00101
O30 0.00077 0.00002 -0.00190
O31 -0.00062 0.00033 0.00119
O32 0.00021 -0.00092 0.00232
O33 0.00020 0.00103 0.00197
O34 0.00119 -0.00518 -0.00701
O35 0.00024 -0.00013 -0.00218
O36 -0.00016 -0.00007 -0.00190
K1 -0.00700 -0.00087 0.00865
K2 0.00189 -0.00116 -0.00129
K3 -0.00048 0.00021 -0.00182
K4 0.00078 0.00126 -0.00328
K5 -0.00149 0.00143 -0.00215
K6 -0.00018 -0.00074 -0.00130
K7 0.00041 0.00202 0.00058
K8 0.00001 -0.00003 -0.00040
Sb1 0.00688 0.05447 0.09249
Sb2 -0.00134 0.00149 -0.00504
Sb3 -0.00756 -0.00086 0.00943
Sb4 -0.00019 -0.00116 0.00001
Sb5 -0.00110 -0.00027 0.00683
Sb6 -0.00190 0.00029 -0.00577
Sb7 -0.04075 -0.02547 0.08589
Sb8 -0.00030 0.00139 -0.00188
Sb9 0.00238 0.00221 0.01199
Sb10 0.00185 -0.00105 -0.00598
Sb11 0.00159 -0.00127 0.00699
Sb12 -0.00014 0.00107 -0.00199
Au1 0.00010 -0.00058 -0.00253
Au2 0.00029 -0.00062 0.00121
Tl1 -0.00081 -0.00077 -0.00115
Tl2 -0.00231 0.00290 0.00015

O23 moved by -0.00332 -0.00017 -0.01463; energy -159992.159172
O1 0.00005 -0.00043 -0.00204
O2 0.00040 -0.00046 -0.00142
O3 0.00012 0.00024 -0.00120
O4 -0.00137 -0.00075 0.00258
O5 -0.00212 0.00115 0.00207
O6 -0.01086 -0.00721 -0.00183
O7 0.00007 -0.00087 -0.00155
O8 -0.00079 -0.00020 -0.00175
O9 0.00033 -0.00017 -0.00111
O10 -0.00183 0.00079 0.00307
O11 -0.00125 -0.00083 0.00351
O12 0.00227 0.00109 0.00655
O13 0.00008 0.00091 -0.00126
O14 -0.00046 -0.00046 -0.00130
O15 -0.00015 -0.00041 -0.00145
O16 0.03015 -0.01146 -0.04492
O17 0.00182 0.01149 0.00156
O18 0.00457 0.00287 0.00217
O19 -0.00062 0.00003 -0.00150
O20 0.00031 -0.00064 -0.00133
O21 0.00092 0.00026 -0.00232
O22 -0.00114 -0.01048 0.00815
O23 -0.06243 0.05176 0.21798
O24 -0.01282 -0.00268 0.00797
O25 0.00093 -0.00007 -0.00198
O26 -0.00022 -0.00014 -0.00307
O27 -0.00089 -0.00029 -0.00273
O28 0.00033 -0.00096 0.00111
O29 0.00171 -0.00728 0.00032
O30 -0.00099 -0.00031 0.00256
O31 0.00050 0.00055 -0.00166
O32 0.00050 0.00012 -0.00140
O33 -0.00018 0.00021 -0.00178
O34 -0.00123 0.00411 0.00657
O35 -0.00044 -0.00127 0.00150
O36 0.00013 -0.00079 0.00378
K1 0.00603 0.00146 -0.00861
K2 -0.00195 0.00119 0.00199
K3 0.00022 0.00047 0.00134
K4 -0.00018 -0.00164 0.00290
K5 0.00183 -0.00137 0.00259
K6 -0.00007 0.00014 0.00082
K7 -0.00011 -0.00138 0.00018
K8 -0.00027 0.00061 0.00121
Sb1 -0.00723 -0.05956 -0.09370
Sb2 -0.00022 0.00162 0.00116
Sb3 0.00903 0.00275 -0.01035
Sb4 -0.00071 -0.00108 0.00533
Sb5 0.00273 0.00206 -0.00862
Sb6 -0.00068 0.00050 0.00118
Sb7 0.04426 0.02498 -0.08656
Sb8 -0.00208 0.00104 0.00513
Sb9 -0.00046 -0.00198 -0.01186
Sb10 -0.00006 -0.00025 0.00111
Sb11 -0.00192 0.00340 -0.00534
Sb12 0.00222 0.00075 0.00620
Au1 0.00054 0.00089 -0.00023
Au2 -0.00033 -0.00017 0.00055
Tl1 0.00024 -0.00012 -0.00013
Tl2 0.00381 -0.00175 -0.00005

O24 moved by 0.01500 0.00000 0.00000; energy -159992.158569
O1 0.00006 0.00001 -0.00222
O2 -0.00017 -0.00104 -0.00022
O3 -0.00031 0.00286 0.00178
O4 0.00008 -0.00419 0.00099
O5 0.00619 -0.00735 -0.01069
O6 0.00783 -0.00012 -0.00025
O7 -0.00047 -0.00079 0.00005
O8 -0.00057 -0.00056 -0.00008
O9 0.00025 0.00004 0.00104
O10 0.02913 -0.01264 -0.00321
O11 -0.00062 -0.00812 0.00233
O12 0.00716 0.00035 -0.00023
O13 0.00053 0.00077 0.00030
O14 -0.00142 -0.00135 0.00079
O15 -0.00033 -0.00036 -0.00054
O16 0.00539 0.00640 0.00941
O17 0.00231 -0.00520 0.00556
O18 -0.02501 -0.00003 0.00144
O19 -0.00033 -0.00011 0.00092
O20 0.00085 -0.00042 0.00029
O21 0.00060 0.00075 0.00060
O22 0.01103 -0.01716 0.00423
O23 0.02811 0.01246 0.00649
O24 -0.27904 0.00375 -0.01150
O25 0.00158 -0.00121 0.00114
O26 -0.00023 0.00009 -0.00214
O27 -0.00036 0.00053 -0.00068
O28 0.00372 0.00397 -0.00591
O29 0.00001 0.00411 -0.00117
O30 0.00104 -0.00008 0.00046
O31 -0.00005 0.00043 0.00011
O32 0.00028 -0.00054 0.00068
O33 0.00033 0.00071 -0.00027
O34 -0.00050 0.00813 -0.00178
O35 0.01192 0.01741 -0.00438
O36 0.00452 -0.00040 0.00102
K1 -0.00351 0.00023 0.00042
K2 0.00215 -0.00012 0.00018
K3 -0.00062 0.00074 0.00044
K4 0.00066 0.00035 -0.00160
K5 -0.00172 0.00010 0.00000
K6 -0.00018 -0.00059 -0.00014
K7 0.00074 -0.00077 0.00021
K8 0.00010 0.00048 0.00019
Sb1 -0.01063 -0.02370 -0.00583
Sb2 0.00174 0.00222 -0.00186
Sb3 -0.01069 0.02340 0.00431
Sb4 -0.00177 -0.00130 0.00201
Sb5 0.10047 0.02363 -0.04403
Sb6 -0.00220 0.00045 -0.00265
Sb7 0.11990 -0.02727 0.05006
Sb8 -0.00018 0.00245 0.00117
Sb9 -0.00715 0.01041 -0.00473
Sb10 -0.00014 -0.00119 -0.00255
Sb11 -0.00901 -0.00980 0.00593
Sb12 0.00106 -0.00048 0.00292
Au1 0.00042 -0.00008 0.00271
Au2 -0.00026 -0.00047 0.00095
Tl1 0.00298 0.00042 -0.00299
Tl2 0.00435 -0.00018 0.00060

O24 moved by -0.01500 0.00000 0.00000; energy -159992.158564
O1 0.00113 -0.00042 0.00148
O2 0.00056 -0.00056 0.00023
O3 0.00080 -0.00206 -0.00222
O4 -0.00058 0.00346 -0.00098
O5 -0.00789 0.00677 0.00968
O6 -0.00951 -0.00036 -0.00068
O7 -0.00012 -0.00048 0.00025
O8 0.00005 -0.00053 0.00024
O9 0.00047 -0.00005 -0.00057
O10 -0.02823 0.01154 0.00330
O11 0.00047 0.00771 -0.00087
O12 -0.00653 -0.00056 0.00000
O13 0.00010 0.00057 -0.00031
O14 0.00130 -0.00035 -0.00041
O15 0.00036 0.00008 0.00106
O16 -0.00620 -0.00575 -0.01086
O17 -0.00309 0.00565 -0.00468
O18 0.02419 0.00164 -0.00146
O19 -0.00069 -0.00039 0.00009
O20 0.00037 -0.00067 -0.00005
O21 0.00103 0.00086 -0.00012
O22 -0.01215 0.01685 0.00007
O23 -0.02856 -0.01395 -0.00615
O24 0.28059 -0.01215 0.02324
O25 -0.00108 0.00089 -0.00078
O26 -0.00104 -0.00006 -0.00189
O27 -0.00154 0.00021 0.00027
O28 -0.00277 -0.00570 0.00562
O29 -0.00034 -0.00411 0.00044
O30 -0.00127 -0.00020 0.00019
O31 -0.00007 0.00045 -0.00058
O32 0.00043 -0.00025 0.00024
O33 -0.00032 0.00054 0.00045
O34 0.00049 -0.00937 0.00130
O35 -0.01206 -0.01850 0.00373
O36 -0.00455 -0.00045 0.00090
K1 0.00296 0.00041 -0.00070
K2 -0.00220 0.00012 0.00052
K3 0.00036 -0.00006 -0.00091
K4 -0.00009 -0.00073 0.00120
K5 0.00206 -0.00003 0.00045
K6 -0.00006 -0.00001 -0.00033
K7 -0.00046 0.00141 0.00051
K8 -0.00036 0.00013 0.00063
Sb1 0.01080 0.02386 0.00716
Sb2 -0.00332 0.00088 -0.00203
Sb3 0.01219 -0.02137 -0.00503
Sb4 0.00085 -0.00096 0.00332
Sb5 -0.09188 -0.01842 0.03660
Sb6 -0.00039 0.00035 -0.00193
Sb7 -0.12687 0.03000 -0.05775
Sb8 -0.00218 -0.00004 0.00208
Sb9 0.00914 -0.01026 0.00493
Sb10 0.00194 -0.00010 -0.00231
Sb11 0.00865 0.01201 -0.00417
Sb12 0.00103 0.00233 0.00128
Au1 0.00024 0.00043 -0.00555
Au2 0.00022 -0.00032 0.00077
Tl1 -0.00354 -0.00132 0.00170
Tl2 -0.00282 0.00136 -0.00057

O24 moved by 0.00747 0.01301 0.00000; energy -159992.159499
O1 0.00048 -0.00023 -0.00026
O2 -0.00027 -0.00058 -0.00010
O3 0.00036 0.00210 0.00078
O4 -0.00047 -0.00013 0.00106
O5 -0.00262 -0.00545 0.00004
O6 0.00347 0.00049 -0.00014
O7 -0.00069 -0.00027 -0.00010
O8 -0.00045 -0.00062 -0.00002
O9 0.00047 0.00041 0.00017
O10 0.00829 -0.00860 -0.00155
O11 -0.00181 0.00001 0.00213
O12 0.00375 0.00120 -0.00027
O13 0.00153 0.00158 -0.00223
O14 -0.00089 -0.00223 0.00041
O15 -0.00210 -0.00071 -0.00264
O16 0.00685 0.00108 0.00911
O17 -0.00150 -0.00220 0.00186
O18 -0.01374 0.00466 -0.03200
O19 -0.00034 -0.00057 0.00061
O20 0.00066 0.00002 -0.00081
O21 0.00071 0.00004 -0.00041
O22 -0.00606 0.00005 0.00136
O23 0.02067 0.00445 0.00382
O24 -0.13563 -0.10150 0.08054
O25 0.00162 -0.00144 0.00127
O26 -0.00035 0.00068 -0.00274
O27 -0.00078 0.00026 -0.00068
O28 0.00503 0.00183 -0.00510
O29 0.00020 0.00445 -0.00048
O30 0.00058 0.00120 0.00063
O31 0.00019 0.00067 -0.00101
O32 0.00031 -0.00078 0.00070
O33 0.00016 0.00049 -0.00036
O34 0.00115 0.00834 -0.00043
O35 0.01945 0.01883 -0.00556
O36 0.00264 0.00062 0.00248
K1 -0.00200 0.00032 0.00050
K2 0.00107 -0.00004 -0.00095
K3 -0.00030 0.00038 -0.00001
K4 0.00125 0.00087 0.00016
K5 -0.00078 0.00066 0.00017
K6 -0.00041 -0.00083 0.00023
K7 -0.00015 -0.00123 -0.00040
K8 0.00001 -0.00138 0.00151
Sb1 -0.00822 -0.01627 -0.00319
Sb2 0.00013 0.00091 -0.00219
Sb3 -0.00157 0.00830 0.00163
Sb4 -0.00181 -0.00311 0.00354
Sb5 0.07130 0.05580 -0.05154
Sb6 -0.00200 0.00161 -0.00031
Sb7 0.03379 0.03034 -0.00639
Sb8 0.00100 0.00266 0.00197
Sb9 0.00156 -0.00189 0.00065
Sb10 0.00010 -0.00117 -0.00159
Sb11 -0.01044 -0.01197 0.00694
Sb12 0.00104 0.00153 0.00247
Au1 0.00011 0.00038 -0.00189
Au2 0.00000 -0.00003 -0.00011
Tl1 0.00170 0.00146 -0.00206
Tl2 0.00377 0.00458 0.00084

O24 moved by -0.00747 -0.01301 0.00000; energy -159992.159534
O1 0.00071 -0.00018 -0.00051
O2 0.00067 -0.00102 0.00010
O3 0.00011 -0.00130 -0.00122
O4 -0.00002 -0.00059 -0.00103
O5 0.00086 0.00494 -0.00086
O6 -0.00514 -0.00094 -0.00073
O7 0.00011 -0.00101 0.00040
O8 -0.00007 -0.00047 0.00018
O9 0.00024 -0.00042 0.00030
O10 -0.00812 0.00760 0.00166
O11 0.00171 -0.00042 -0.00068
O12 -0.00312 -0.00133 0.00004
O13 -0.00092 -0.00024 0.00224
O14 0.00075 0.00055 -0.00003
O15 0.00216 0.00043 0.00320
O16 -0.00775 -0.00030 -0.01049
O17 0.00070 0.00266 -0.00093
O18 0.01251 -0.00299 0.03121
O19 -0.00069 0.00008 0.00041
O20 0.00056 -0.00112 0.00106
O21 0.00092 0.00157 0.00091
O22 0.00512 -0.00083 0.00289
O23 -0.02054 -0.00558 -0.00341
O24 0.12929 0.09951 -0.07749
O25 -0.00108 0.00111 -0.00088
O26 -0.00092 -0.00066 -0.00127
O27 -0.00112 0.00048 0.00026
O28 -0.00407 -0.00359 0.00478
O29 -0.00055 -0.00441 -0.00027
O30 -0.00079 -0.00148 0.00002
O31 -0.00031 0.00020 0.00055
O32 0.00040 -0.00001 0.00023
O33 -0.00015 0.00075 0.00054
O34 -0.00123 -0.00952 -0.00005
O35 -0.01913 -0.01961 0.00481
O36 -0.00258 -0.00147 -0.00060
K1 0.00143 0.00033 -0.00073
K2 -0.00113 0.00005 0.00166
K3 0.00004 0.00030 -0.00048
K4 -0.00066 -0.00123 -0.00057
K5 0.00111 -0.00058 0.00026
K6 0.00016 0.00023 -0.00071
K7 0.00045 0.00185 0.00112
K8 -0.00027 0.00197 -0.00070
Sb1 0.00849 0.01617 0.00442
Sb2 -0.00169 0.00220 -0.00170
Sb3 0.00307 -0.00640 -0.00242
Sb4 0.00090 0.00086 0.00178
Sb5 -0.06429 -0.05272 0.04574
Sb6 -0.00058 -0.00084 -0.00430
Sb7 -0.03113 -0.03192 0.00609
Sb8 -0.00338 -0.00024 0.00127
Sb9 0.00026 0.00210 -0.00052
Sb10 0.00168 -0.00011 -0.00328
Sb11 0.01000 0.01414 -0.00507
Sb12 0.00106 0.00029 0.00174
Au1 0.00054 -0.00004 -0.00086
Au2 -0.00005 -0.00074 0.00184
Tl1 -0.00224 -0.00236 0.00078
Tl2 -0.00226 -0.00369 -0.00063

O24 moved by 0.00332 0.00017 0.01463; energy -159992.158930
O1 0.00034 -0.00013 0.00026
O2 0.00007 -0.00093 0.00069
O3 -0.00074 0.00447 0.00386
O4 0.00064 -0.00031 -0.00202
O5 -0.01075 0.00381 -0.00144
O6 0.00087 0.00036 -0.00220
O7 -0.00050 -0.00073 0.00178
O8 -0.00008 -0.00097 0.00197
O9 0.00058 0.00046 0.00355
O10 0.01136 -0.00488 -0.00704
O11 0.00145 -0.00033 -0.00245
O12 0.00170 -0.00010 -0.00203
O13 -0.00011 0.00049 0.00263
O14 -0.00141 -0.00150 0.00158
O15 0.00093 0.00015 0.00269
O16 0.01116 0.00626 0.00188
O17 0.00591 -0.00572 0.00022
O18 -0.00353 -0.03423 0.04846
O19 -0.00083 -0.00022 0.00261
O20 0.00087 -0.00099 0.00247
O21 0.00069 0.00158 0.00303
O22 -0.00019 -0.00093 -0.00408
O23 0.00030 -0.00040 -0.00519
O24 -0.07627 0.09607 -0.21957
O25 0.00350 -0.00275 0.00406
O26 -0.00051 -0.00036 0.00001
O27 -0.00054 0.00045 0.00057
O28 -0.00456 -0.00451 -0.00166
O29 -0.00094 0.00152 -0.00255
O30 -0.00002 -0.00017 -0.00130
O31 -0.00049 0.00019 0.00294
O32 0.00084 -0.00060 0.00358
O33 0.00000 0.00085 0.00167
O34 -0.00159 0.00242 -0.00417
O35 0.00276 0.00467 -0.00728
O36 0.00073 -0.00048 -0.00343
K1 -0.00121 0.00085 0.00127
K2 0.00043 -0.00217 -0.00246
K3 -0.00002 0.00025 -0.00217
K4 -0.00104 -0.00035 -0.00464
K5 -0.00030 0.00037 -0.00123
K6 0.00033 -0.00018 -0.00186
K7 0.00070 -0.00041 0.00168
K8 -0.00009 0.00280 -0.00217
Sb1 -0.00618 -0.00871 0.00915
Sb2 0.00107 0.00127 -0.00551
Sb3 0.00230 0.00161 0.01066
Sb4 -0.00167 -0.00091 -0.00216
Sb5 -0.01517 -0.02267 0.07162
Sb6 -0.00158 0.00022 -0.00693
Sb7 0.07894 -0.03843 0.10074
Sb8 -0.00126 0.00251 -0.00255
Sb9 -0.00273 0.00343 0.00631
Sb10 -0.00042 -0.00112 -0.00698
Sb11 0.00161 0.00138 0.00790
Sb12 0.00177 0.00040 -0.00105
Au1 0.00016 0.00036 0.00112
Au2 0.00006 -0.00087 0.00247
Tl1 0.00237 0.00183 -0.00131
Tl2 0.00031 -0.00396 0.00405

O24 moved by -0.00332 -0.00017 -0.01463; energy -159992.158911
O1 0.00085 -0.00028 -0.00103
O2 0.00033 -0.00067 -0.00070
O3 0.00119 -0.00363 -0.00429
O4 -0.00114 -0.00037 0.00207
O5 0.00904 -0.00424 0.00073
O6 -0.00257 -0.00081 0.00136
O7 -0.00009 -0.00055 -0.00147
O8 -0.00045 -0.00013 -0.00181
O9 0.00012 -0.00046 -0.00307
O10 -0.01139 0.00403 0.00709
O11 -0.00156 -0.00002 0.00389
O12 -0.00107 -0.00002 0.00181
O13 0.00072 0.00086 -0.00260
O14 0.00129 -0.00019 -0.00124
O15 -0.00089 -0.00042 -0.00215
O16 -0.01220 -0.00561 -0.00323
O17 -0.00676 0.00620 0.00068
O18 0.00293 0.03747 -0.05056
O19 -0.00020 -0.00027 -0.00159
O20 0.00036 -0.00010 -0.00221
O21 0.00093 0.00003 -0.00253
O22 -0.00072 0.00022 0.00837
O23 0.00013 -0.00082 0.00563
O24 0.08155 -0.10189 0.22386
O25 -0.00294 0.00237 -0.00366
O26 -0.00075 0.00038 -0.00403
O27 -0.00135 0.00028 -0.00099
O28 0.00558 0.00279 0.00142
O29 0.00062 -0.00152 0.00186
O30 -0.00021 -0.00010 0.00195
O31 0.00037 0.00069 -0.00341
O32 -0.00012 -0.00021 -0.00263
O33 0.00002 0.00039 -0.00148
O34 0.00153 -0.00364 0.00368
O35 -0.00315 -0.00625 0.00663
O36 -0.00076 -0.00038 0.00528
K1 0.00065 -0.00020 -0.00147
K2 -0.00049 0.00219 0.00315
K3 -0.00024 0.00042 0.00167
K4 0.00164 -0.00001 0.00426
K5 0.00064 -0.00029 0.00164
K6 -0.00059 -0.00043 0.00137
K7 -0.00040 0.00103 -0.00090
K8 -0.00018 -0.00223 0.00297
Sb1 0.00642 0.00868 -0.00806
Sb2 -0.00260 0.00183 0.00162
Sb3 -0.00076 0.00012 -0.01155
Sb4 0.00075 -0.00136 0.00749
Sb5 0.01828 0.02517 -0.07360
Sb6 -0.00100 0.00055 0.00233
Sb7 -0.08431 0.04017 -0.10490
Sb8 -0.00111 -0.00007 0.00578
Sb9 0.00463 -0.00329 -0.00622
Sb10 0.00217 -0.00015 0.00211
Sb11 -0.00184 0.00088 -0.00629
Sb12 0.00032 0.00144 0.00527
Au1 0.00048 0.00000 -0.00385
Au2 -0.00010 0.00009 -0.00069
Tl1 -0.00277 -0.00259 0.00023
Tl2 0.00117 0.00487 -0.00392

O25 moved by 0.01500 0.00000 0.00000; energy -159992.159469
O1 0.00305 0.00203 -0.00197
O2 -0.00260 -0.00726 0.00153
O3 -0.00008 -0.00137 -0.00198
O4 -0.00042 -0.00057 0.00055
O5 -0.00098 -0.00001 0.00060
O6 -0.00061 -0.00025 -0.00015
O7 -0.00283 -0.00008 -0.00090
O8 0.00128 -0.00044 -0.00006
O9 0.00056 -0.00034 -0.00064
O10 -0.00114 0.00039 0.00032
O11 -0.00039 -0.00010 0.00125
O12 0.00029 -0.00062 -0.00072
O13 0.00273 0.00219 0.00013
O14 0.00851 -0.00417 0.00010
O15 0.01346 0.01272 -0.00343
O16 -0.00008 0.00042 -0.00074
O17 -0.00015 0.00030 0.00067
O18 -0.00052 0.00070 0.00076
O19 0.00373 -0.00239 0.00099
O20 0.00320 0.00240 -0.00024
O21 0.00530 0.00656 -0.00876
O22 -0.00010 -0.00053 0.00250
O23 0.00158 -0.00032 -0.00080
O24 0.00116 0.00030 0.00267
O25 -0.16031 -0.06038 -0.07811
O26 -0.00298 0.00978 -0.00168
O27 0.03131 0.00997 0.00825
O28 0.00004 -0.00029 0.00107
O29 -0.00001 -0.00024 0.00013
O30 -0.00024 -0.00020 0.00052
O31 -0.00496 0.00233 -0.00116
O32 -0.00485 -0.01210 0.02951
O33 0.00400 0.00380 0.00593
O34 0.00055 -0.00079 0.00029
O35 -0.00164 -0.00212 0.00234
O36 -0.00006 -0.00037 0.00040
K1 0.00526 -0.00008 -0.00249
K2 0.00123 0.00028 -0.00028
K3 -0.00144 0.00131 -0.00157
K4 0.00083 0.00068 0.00084
K5 -0.00033 0.00000 -0.00041
K6 -0.00003 -0.00136 -0.00050
K7 -0.00007 0.00198 0.00076
K8 -0.00021 0.00025 -0.00005
Sb1 -0.00102 0.00080 0.00098
Sb2 -0.00275 0.00315 -0.00298
Sb3 0.00138 0.00091 -0.00104
Sb4 0.00363 -0.00594 0.00125
Sb5 0.00219 -0.00046 -0.00388
Sb6 -0.01851 0.00203 0.00066
Sb7 -0.00109 -0.00058 -0.00114
Sb8 0.04168 0.01338 0.00730
Sb9 0.00047 0.00014 -0.00056
Sb10 0.08210 0.02998 0.04615
Sb11 0.00169 0.00157 0.00005
Sb12 -0.01747 -0.00241 -0.00586
Au1 0.00115 -0.00017 0.00009
Au2 -0.00050 -0.00043 0.00334
Tl1 0.00648 -0.00366 0.00182
Tl2 -0.00043 -0.00029 -0.00160

O25 moved by -0.01500 0.00000 0.00000; energy -159992.159479
O1 -0.00181 -0.00234 0.00122
O2 0.00295 0.00582 -0.00159
O3 0.00052 0.00219 0.00153
O4 -0.00007 -0.00014 -0.00053
O5 -0.00072 -0.00047 -0.00140
O6 -0.00105 -0.00021 -0.00072
O7 0.00225 -0.00112 0.00114
O8 -0.00180 -0.00063 0.00023
O9 0.00013 0.00034 0.00110
O10 0.00114 -0.00128 -0.00021
O11 0.00028 -0.00027 0.00020
O12 0.00035 0.00049 0.00049
O13 -0.00213 -0.00086 -0.00011
O14 -0.00862 0.00247 0.00025
O15 -0.01351 -0.01330 0.00397
O16 -0.00074 0.00033 -0.00049
O17 -0.00071 0.00020 0.00021
O18 -0.00037 0.00121 -0.00131
O19 -0.00474 0.00187 0.00006
O20 -0.00198 -0.00350 0.00050
O21 -0.00370 -0.00503 0.00942
O22 -0.00092 -0.00013 0.00172
O23 -0.00112 -0.00089 0.00119
O24 -0.00150 -0.00128 -0.00331
O25 0.15723 0.05572 0.07507
O26 0.00170 -0.00958 -0.00237
O27 -0.03226 -0.00906 -0.00860
O28 0.00099 -0.00140 -0.00138
O29 -0.00032 0.00026 -0.00085
O30 0.00002 -0.00007 0.00013
O31 0.00477 -0.00148 0.00073
O32 0.00517 0.01116 -0.02846
O33 -0.00409 -0.00259 -0.00572
O34 -0.00060 -0.00041 -0.00079
O35 0.00145 0.00072 -0.00305
O36 0.00004 -0.00048 0.00148
K1 -0.00568 0.00070 0.00200
K2 -0.00130 -0.00027 0.00101
K3 0.00119 -0.00063 0.00109
K4 -0.00025 -0.00104 -0.00122
K5 0.00066 0.00008 0.00084
K6 -0.00023 0.00076 0.00002
K7 0.00038 -0.00137 -0.00004
K8 -0.00005 0.00033 0.00087
Sb1 0.00122 -0.00083 0.00022
Sb2 0.00118 -0.00022 -0.00086
Sb3 0.00008 0.00096 0.00021
Sb4 -0.00449 0.00372 0.00403
Sb5 -0.00064 0.00226 0.00221
Sb6 0.01590 -0.00116 -0.00530
Sb7 0.00310 -0.00083 0.00034
Sb8 -0.04400 -0.01067 -0.00433
Sb9 0.00147 0.00000 0.00073
Sb10 -0.07675 -0.02734 -0.04694
Sb11 -0.00203 0.00060 0.00168
Sb12 0.01948 0.00416 0.00991
Au1 -0.00048 0.00050 -0.00286
Au2 0.00046 -0.00036 -0.00157
Tl1 -0.00737 0.00298 -0.00341
Tl2 0.00195 0.00141 0.00166

O25 moved by 0.00747 0.01301 0.00000; energy -159992.158775
O1 0.00368 0.00491 0.00021
O2 -0.00896 0.02037 -0.00629
O3 -0.00696 0.00429 -0.00154
O4 -0.00037 -0.00013 0.00004
O5 -0.00095 -0.00046 -0.00067
O6 -0.00078 -0.00030 -0.00049
O7 -0.00251 0.00503 -0.00679
O8 0.00048 0.00074 0.00025
O9 -0.00340 0.00235 -0.00103
O10 -0.00013 -0.00074 -0.00002
O11 0.00011 0.00043 0.00101
O12 0.00020 -0.00038 -0.00010
O13 0.00323 0.00492 0.00052
O14 0.00709 -0.00584 0.00205
O15 0.02475 0.01454 -0.00524
O16 -0.00033 -0.00001 -0.00128
O17 -0.00027 0.00013 0.00018
O18 -0.00049 0.00080 -0.00017
O19 0.00335 -0.00245 0.00188
O20 0.00482 0.00629 -0.00043
O21 0.00900 0.00274 -0.00870
O22 -0.00033 -0.00038 0.00187
O23 0.00050 -0.00083 -0.00029
O24 -0.00041 -0.00083 -0.00087
O25 -0.13173 -0.21470 -0.00540
O26 0.00234 0.02710 -0.00129
O27 0.02560 0.00322 0.00662
O28 0.00036 -0.00079 0.00003
O29 -0.00007 0.00025 -0.00031
O30 -0.00016 0.00044 -0.00060
O31 -0.00244 0.01138 0.00841
O32 -0.01242 -0.02058 -0.00199
O33 0.00497 0.00191 0.00627
O34 0.00015 -0.00003 0.00019
O35 -0.00066 -0.00096 0.00025
O36 0.00027 -0.00009 -0.00162
K1 0.00252 0.00258 -0.00051
K2 0.00054 0.00001 0.00170
K3 0.00019 0.00062 -0.00009
K4 0.00126 0.00174 -0.00005
K5 -0.00010 0.00018 0.00015
K6 -0.00102 -0.00195 -0.00003
K7 0.00118 0.00015 -0.00069
K8 0.00003 -0.00033 -0.00024
Sb1 -0.00005 0.00039 0.00104
Sb2 0.00337 -0.01342 0.00393
Sb3 0.00077 0.00099 -0.00057
Sb4 0.01193 -0.02006 -0.00081
Sb5 0.00051 0.00109 -0.00094
Sb6 -0.02621 0.00406 0.00263
Sb7 0.00103 -0.00016 0.00002
Sb8 0.03039 0.09181 -0.02959
Sb9 -0.00032 -0.00103 0.00112
Sb10 0.07018 0.07077 0.04036
Sb11 0.00158 0.00016 0.00186
Sb12 -0.01447 -0.00293 -0.00505
Au1 0.00039 0.00000 -0.00154
Au2 -0.00115 -0.00003 0.00691
Tl1 0.00109 0.00288 -0.00116
Tl2 -0.00113 0.00014 -0.00303

O25 moved by -0.00747 -0.01301 0.00000; energy -159992.158770
O1 -0.00249 -0.00532 -0.00100
O2 0.00964 -0.02225 0.00627
O3 0.00739 -0.00353 0.00107
O4 -0.00013 -0.00057 -0.00002
O5 -0.00075 -0.00001 -0.00013
O6 -0.00088 -0.00015 -0.00037
O7 0.00193 -0.00623 0.00709
O8 -0.00101 -0.00182 -0.00009
O9 0.00410 -0.00235 0.00151
O10 0.00013 -0.00014 0.00013
O11 -0.00022 -0.00080 0.00043
O12 0.00044 0.00026 -0.00013
O13 -0.00268 -0.00355 -0.00050
O14 -0.00722 0.00421 -0.00170
O15 -0.02531 -0.01537 0.00582
O16 -0.00049 0.00076 0.00007
O17 -0.00058 0.00036 0.00070
O18 -0.00040 0.00110 -0.00037
O19 -0.00439 0.00196 -0.00085
O20 -0.00361 -0.00739 0.00073
O21 -0.00745 -0.00108 0.00940
O22 -0.00068 -0.00029 0.00236
O23 -0.00005 -0.00038 0.00069
O24 0.00009 -0.00012 0.00027
O25 0.12717 0.21854 -0.00580
O26 -0.00338 -0.02625 -0.00280
O27 -0.02709 -0.00261 -0.00707
O28 0.00066 -0.00090 -0.00032
O29 -0.00026 -0.00023 -0.00040
O30 -0.00007 -0.00071 0.00124
O31 0.00223 -0.01042 -0.00866
O32 0.01292 0.01996 0.00239
O33 -0.00505 -0.00072 -0.00611
O34 -0.00021 -0.00118 -0.00069
O35 0.00043 -0.00047 -0.00092
O36 -0.00029 -0.00077 0.00347
K1 -0.00315 -0.00193 0.00035
K2 -0.00061 -0.00001 -0.00098
K3 -0.00042 0.00004 -0.00038
K4 -0.00068 -0.00209 -0.00033
K5 0.00044 -0.00011 0.00028
K6 0.00076 0.00135 -0.00046
K7 -0.00087 0.00049 0.00144
K8 -0.00029 0.00091 0.00105
Sb1 0.00025 -0.00044 0.00015
Sb2 -0.00489 0.01656 -0.00786
Sb3 0.00069 0.00086 -0.00025
Sb4 -0.01271 0.01775 0.00604
Sb5 0.00105 0.00069 -0.00077
Sb6 0.02376 -0.00338 -0.00734
Sb7 0.00096 -0.00125 -0.00085
Sb8 -0.03383 -0.09788 0.03864
Sb9 0.00224 0.00118 -0.00095
Sb10 -0.06220 -0.06780 -0.03934
Sb11 -0.00189 0.00203 -0.00013
Sb12 0.01656 0.00472 0.00923
Au1 0.00027 0.00034 -0.00122
Au2 0.00110 -0.00073 -0.00504
Tl1 -0.00161 -0.00384 -0.00009
Tl2 0.00268 0.00097 0.00315

O25 moved by 0.00332 0.00017 0.01463; energy -159992.158712
O1 0.00124 0.00027 -0.00441
O2 -0.00191 0.00089 -0.00655
O3 -0.00160 -0.00111 -0.00476
O4 -0.00053 -0.00067 0.00201
O5 -0.00027 0.00046 0.00314
O6 -0.00038 -0.00038 0.00175
O7 0.00021 -0.00753 -0.00100
O8 0.00026 -0.00053 -0.00161
O9 -0.00051 -0.00048 -0.00254
O10 0.00064 -0.00004 0.00271
O11 -0.00016 -0.00008 0.00210
O12 0.00027 0.00036 0.00186
O13 0.00099 0.00083 -0.00202
O14 0.00218 0.00053 -0.00373
O15 0.00775 0.00663 -0.00786
O16 -0.00084 0.00089 0.00188
O17 -0.00021 0.00036 0.00206
O18 -0.00053 0.00056 0.00236
O19 0.00034 0.00030 -0.00184
O20 0.00076 0.00062 -0.00211
O21 -0.00780 -0.00459 -0.00187
O22 -0.00004 -0.00063 0.00374
O23 -0.00064 -0.00055 0.00241
O24 0.00105 0.00034 0.00395
O25 -0.11329 0.02712 -0.24317
O26 -0.00178 -0.00333 -0.00828
O27 0.00333 0.00299 -0.00517
O28 0.00008 -0.00034 0.00224
O29 -0.00002 -0.00015 0.00146
O30 -0.00014 -0.00082 0.00206
O31 -0.00045 0.01309 -0.00064
O32 0.02782 -0.02197 0.05946
O33 0.00787 0.00417 0.00073
O34 0.00021 -0.00072 0.00096
O35 -0.00156 -0.00204 0.00292
O36 -0.00002 -0.00077 0.00205
K1 -0.00382 0.00189 0.00598
K2 0.00136 0.00122 -0.00363
K3 -0.00274 0.00174 -0.00280
K4 0.00234 -0.00117 -0.00240
K5 -0.00028 -0.00028 -0.00131
K6 -0.00027 -0.00035 -0.00143
K7 0.00047 0.00107 0.00099
K8 -0.00018 0.00008 -0.00143
Sb1 0.00025 -0.00019 -0.00298
Sb2 -0.00237 0.00542 0.00424
Sb3 0.00002 0.00027 -0.00515
Sb4 0.00138 -0.00688 0.01314
Sb5 0.00123 0.00000 -0.00692
Sb6 -0.00036 0.00254 0.00901
Sb7 0.00022 -0.00037 -0.00448
Sb8 0.01092 -0.04452 0.08611
Sb9 0.00077 0.00087 -0.00329
Sb10 0.06927 0.02902 0.10131
Sb11 0.00091 0.00200 -0.00248
Sb12 -0.00713 -0.00107 0.00628
Au1 0.00171 -0.00025 0.00026
Au2 -0.00030 -0.00034 0.00186
Tl1 0.00437 -0.00419 0.00504
Tl2 -0.00005 -0.00020 -0.00015

O25 moved by -0.00332 -0.00017 -0.01463; energy -159992.158743
O1 -0.00005 -0.00066 0.00369
O2 0.00226 -0.00223 0.00645
O3 0.00206 0.00192 0.00431
O4 0.00003 -0.00005 -0.00198
O5 -0.00143 -0.00094 -0.00392
O6 -0.00127 -0.00008 -0.00260
O7 -0.00081 0.00626 0.00122
O8 -0.00077 -0.00057 0.00176
O9 0.00120 0.00047 0.00298
O10 -0.00064 -0.00085 -0.00260
O11 0.00004 -0.00030 -0.00065
O12 0.00037 -0.00049 -0.00209
O13 -0.00036 0.00052 0.00204
O14 -0.00230 -0.00223 0.00410
O15 -0.00760 -0.00688 0.00845
O16 0.00002 -0.00015 -0.00311
O17 -0.00065 0.00014 -0.00119
O18 -0.00037 0.00136 -0.00291
O19 -0.00134 -0.00080 0.00283
O20 0.00049 -0.00169 0.00235
O21 0.00944 0.00621 0.00229
O22 -0.00099 -0.00003 0.00048
O23 0.00110 -0.00066 -0.00202
O24 -0.00139 -0.00133 -0.00460
O25 0.10784 -0.02844 0.23707
O26 0.00051 0.00333 0.00426
O27 -0.00536 -0.00234 0.00463
O28 0.00095 -0.00134 -0.00255
O29 -0.00030 0.00018 -0.00218
O30 -0.00009 0.00055 -0.00141
O31 0.00031 -0.01209 0.00020
O32 -0.02604 0.02023 -0.05628
O33 -0.00785 -0.00294 -0.00060
O34 -0.00026 -0.00048 -0.00144
O35 0.00137 0.00064 -0.00361
O36 -0.00001 -0.00008 -0.00016
K1 0.00360 -0.00132 -0.00660
K2 -0.00138 -0.00119 0.00433
K3 0.00246 -0.00106 0.00232
K4 -0.00173 0.00081 0.00204
K5 0.00061 0.00035 0.00175
K6 0.00001 -0.00026 0.00097
K7 -0.00017 -0.00045 -0.00028
K8 -0.00009 0.00050 0.00226
Sb1 -0.00007 0.00017 0.00418
Sb2 0.00082 -0.00243 -0.00800
Sb3 0.00143 0.00162 0.00431
Sb4 -0.00231 0.00464 -0.00774
Sb5 0.00033 0.00176 0.00524
Sb6 -0.00238 -0.00176 -0.01356
Sb7 0.00180 -0.00105 0.00368
Sb8 -0.01387 0.04395 -0.08182
Sb9 0.00119 -0.00072 0.00345
Sb10 -0.06182 -0.02583 -0.10228
Sb11 -0.00124 0.00017 0.00420
Sb12 0.00926 0.00295 -0.00198
Au1 -0.00104 0.00058 -0.00308
Au2 0.00027 -0.00046 -0.00015
Tl1 -0.00530 0.00353 -0.00656
Tl2 0.00158 0.00133 0.00016

O26 moved by 0.01500 0.00000 0.00000; energy -159992.159661
O1 0.00773 0.00246 0.00072
O2 0.00229 -0.00250 -0.00006
O3 0.02288 -0.00528 -0.00571
O4 0.00008 -0.00036 -0.00046
O5 -0.00095 -0.00029 -0.00061
O6 -0.00088 -0.00036 -0.00060
O7 0.00104 -0.00038 -0.00006
O8 0.00315 0.00107 0.00007
O9 0.00446 -0.00186 -0.00420
O10 -0.00031 -0.00049 0.00006
O11 0.00002 0.00018 0.00060
O12 0.00038 -0.00021 -0.00021
O13 -0.00271 -0.00863 -0.00228
O14 0.00206 -0.00287 0.00036
O15 0.00002 0.00128 0.00084
O16 -0.00020 0.00047 -0.00109
O17 -0.00039 0.00024 0.00000
O18 -0.00050 0.00106 -0.00107
O19 0.00176 -0.00311 0.00074
O20 -0.00342 -0.00121 0.00051
O21 0.00079 0.00087 0.00072
O22 -0.00055 -0.00048 0.00095
O23 0.00039 -0.00083 -0.00027
O24 0.00023 -0.00039 -0.00029
O25 -0.00205 0.00451 -0.00054
O26 -0.13262 0.05958 0.08422
O27 0.01191 -0.01405 0.00333
O28 -0.00002 -0.00106 -0.00043
O29 -0.00052 0.00007 -0.00075
O30 0.00063 0.00031 -0.00069
O31 -0.00087 0.00905 -0.02483
O32 -0.00173 -0.00116 0.00150
O33 0.00264 -0.00343 0.00772
O34 -0.00043 -0.00022 -0.00025
O35 -0.00068 -0.00097 -0.00033
O36 -0.01189 0.00191 -0.00016
K1 0.00046 0.00138 0.00080
K2 -0.00001 -0.00023 0.00070
K3 -0.00016 0.00124 -0.00005
K4 -0.00078 -0.00101 0.00085
K5 -0.00027 0.00016 -0.00004
K6 0.00048 -0.00099 -0.00099
K7 -0.00021 0.00075 -0.00130
K8 -0.00006 0.00078 0.00180
Sb1 0.00014 0.00018 0.00127
Sb2 -0.01474 0.00284 0.00315
Sb3 0.00067 0.00098 0.00008
Sb4 0.06127 -0.02960 -0.02988
Sb5 0.00150 0.00125 -0.00060
Sb6 0.00364 0.00519 -0.00031
Sb7 0.00027 -0.00013 0.00078
Sb8 -0.00271 0.00069 0.00283
Sb9 -0.00019 -0.00025 0.00145
Sb10 0.03447 -0.00508 -0.01559
Sb11 0.00255 0.00000 0.00213
Sb12 -0.01430 0.00074 -0.00226
Au1 0.00171 0.00005 -0.00092
Au2 0.02508 -0.00962 -0.01650
Tl1 -0.00160 -0.00257 -0.00419
Tl2 0.00106 0.00032 -0.00058

O26 moved by -0.01500 0.00000 0.00000; energy -159992.159662
O1 -0.00653 -0.00291 -0.00151
O2 -0.00193 0.00098 0.00006
O3 -0.02322 0.00622 0.00537
O4 -0.00058 -0.00035 0.00050
O5 -0.00075 -0.00018 -0.00018
O6 -0.00078 -0.00009 -0.00026
O7 -0.00163 -0.00088 0.00037
O8 -0.00370 -0.00219 0.00012
O9 -0.00369 0.00184 0.00468
O10 0.00031 -0.00040 0.00005
O11 -0.00014 -0.00056 0.00085
O12 0.00026 0.00008 -0.00002
O13 0.00335 0.01018 0.00231
O14 -0.00218 0.00119 0.00000
O15 0.00005 -0.00154 -0.00031
O16 -0.00062 0.00027 -0.00013
O17 -0.00048 0.00026 0.00088
O18 -0.00040 0.00086 0.00053
O19 -0.00279 0.00263 0.00029
O20 0.00472 0.00014 -0.00022
O21 0.00085 0.00075 -0.00024
O22 -0.00047 -0.00018 0.00327
O23 0.00006 -0.00038 0.00067
O24 -0.00058 -0.00059 -0.00035
O25 0.00262 -0.00476 0.00086
O26 0.13499 -0.06285 -0.09250
O27 -0.01371 0.01449 -0.00374
O28 0.00105 -0.00063 0.00013
O29 0.00019 -0.00005 0.00004
O30 -0.00084 -0.00059 0.00134
O31 0.00088 -0.00841 0.02475
O32 0.00246 0.00042 -0.00062
O33 -0.00266 0.00465 -0.00747
O34 0.00038 -0.00098 -0.00025
O35 0.00048 -0.00043 -0.00035
O36 0.01177 -0.00276 0.00183
K1 -0.00102 -0.00073 -0.00104
K2 -0.00003 0.00025 0.00001
K3 -0.00010 -0.00057 -0.00044
K4 0.00137 0.00065 -0.00124
K5 0.00061 -0.00008 0.00047
K6 -0.00073 0.00039 0.00051
K7 0.00051 -0.00013 0.00207
K8 -0.00021 -0.00020 -0.00098
Sb1 0.00005 -0.00022 -0.00007
Sb2 0.01329 0.00019 -0.00717
Sb3 0.00079 0.00089 -0.00093
Sb4 -0.06496 0.03059 0.03841
Sb5 0.00005 0.00052 -0.00109
Sb6 -0.00627 -0.00443 -0.00432
Sb7 0.00174 -0.00129 -0.00159
Sb8 0.00035 0.00163 0.00045
Sb9 0.00215 0.00041 -0.00131
Sb10 -0.03290 0.00399 0.01063
Sb11 -0.00288 0.00218 -0.00042
Sb12 0.01645 0.00116 0.00643
Au1 -0.00109 0.00030 -0.00184
Au2 -0.02538 0.00875 0.01916
Tl1 0.00103 0.00172 0.00293
Tl2 0.00047 0.00081 0.00064

O26 moved by 0.00747 0.01301 0.00000; energy -159992.159722
O1 0.00180 -0.00090 0.00067
O2 -0.00027 0.00186 -0.00023
O3 0.00319 -0.00395 -0.00105
O4 0.00004 -0.00029 -0.00051
O5 -0.00094 -0.00016 -0.00080
O6 -0.00095 -0.00012 -0.00058
O7 0.00057 0.00043 -0.00013
O8 -0.00028 -0.00058 0.00059
O9 -0.00150 -0.00157 0.00144
O10 0.00007 -0.00054 0.00017
O11 0.00049 -0.00020 0.00019
O12 0.00020 0.00014 -0.00009
O13 -0.00493 0.01832 0.00349
O14 -0.00077 0.00206 0.00026
O15 0.00678 0.00515 0.00053
O16 -0.00024 0.00059 -0.00101
O17 -0.00007 -0.00002 -0.00012
O18 -0.00044 0.00098 -0.00117
O19 -0.00182 0.00315 0.00078
O20 -0.00167 0.00351 0.00763
O21 0.00364 0.00283 0.00016
O22 -0.00025 -0.00054 0.00179
O23 0.00009 -0.00064 0.00015
O24 0.00009 0.00019 -0.00065
O25 0.00735 0.02359 -0.00524
O26 -0.01458 -0.13560 0.07389
O27 -0.01114 0.00311 -0.00258
O28 0.00008 -0.00122 -0.00076
O29 -0.00040 -0.00002 -0.00062
O30 0.00020 0.00027 0.00009
O31 0.00731 -0.00498 -0.02523
O32 0.00083 0.00436 -0.00401
O33 -0.00274 -0.00226 0.00027
O34 -0.00044 -0.00031 -0.00071
O35 -0.00070 -0.00128 -0.00050
O36 -0.00332 -0.00822 -0.00193
K1 0.00030 0.00006 -0.00197
K2 -0.00024 -0.00041 0.00095
K3 0.00064 -0.00013 0.00001
K4 -0.00090 -0.00070 0.00091
K5 0.00024 0.00004 0.00072
K6 -0.00044 0.00054 -0.00092
K7 0.00123 0.00033 0.00056
K8 0.00011 0.00128 0.00099
Sb1 0.00050 -0.00058 0.00112
Sb2 -0.00208 0.00049 -0.00087
Sb3 0.00052 0.00046 0.00007
Sb4 0.00910 0.03299 -0.00763
Sb5 0.00100 0.00144 -0.00028
Sb6 -0.00983 -0.01239 -0.00618
Sb7 0.00074 -0.00032 0.00036
Sb8 -0.00722 -0.01176 0.00748
Sb9 -0.00087 -0.00086 0.00183
Sb10 0.01019 0.05230 -0.02636
Sb11 0.00191 0.00027 0.00289
Sb12 0.00802 0.00279 0.00407
Au1 0.00104 0.00008 -0.00163
Au2 0.00410 0.02672 -0.01737
Tl1 -0.00318 0.00003 -0.00428
Tl2 -0.00008 0.00016 0.00141

O26 moved by -0.00747 -0.01301 0.00000; energy -159992.159714
O1 -0.00058 0.00049 -0.00145
O2 0.00072 -0.00354 0.00023
O3 -0.00262 0.00474 0.00055
O4 -0.00054 -0.00042 0.00054
O5 -0.00076 -0.00032 0.00002
O6 -0.00071 -0.00034 -0.00028
O7 -0.00114 -0.00172 0.00044
O8 -0.00023 -0.00050 -0.00045
O9 0.00226 0.00154 -0.00102
O10 -0.00007 -0.00035 -0.00006
O11 -0.00061 -0.00018 0.00126
O12 0.00043 -0.00027 -0.00015
O13 0.00533 -0.01676 -0.00347
O14 0.00065 -0.00374 0.00010
O15 -0.00677 -0.00541 0.00002
O16 -0.00058 0.00016 -0.00021
O17 -0.00079 0.00052 0.00101
O18 -0.00045 0.00094 0.00063
O19 0.00080 -0.00365 0.00025
O20 0.00286 -0.00463 -0.00731
O21 -0.00205 -0.00123 0.00037
O22 -0.00077 -0.00012 0.00245
O23 0.00037 -0.00057 0.00024
O24 -0.00044 -0.00117 0.00002
O25 -0.00712 -0.02473 0.00570
O26 0.01255 0.14002 -0.08163
O27 0.00944 -0.00246 0.00216
O28 0.00095 -0.00046 0.00046
O29 0.00007 0.00004 -0.00010
O30 -0.00042 -0.00054 0.00057
O31 -0.00757 0.00611 0.02515
O32 -0.00009 -0.00510 0.00496
O33 0.00281 0.00355 -0.00005
O34 0.00039 -0.00090 0.00022
O35 0.00051 -0.00012 -0.00018
O36 0.00324 0.00730 0.00359
K1 -0.00088 0.00060 0.00177
K2 0.00019 0.00043 -0.00025
K3 -0.00091 0.00081 -0.00050
K4 0.00150 0.00033 -0.00129
K5 0.00009 0.00003 -0.00029
K6 0.00019 -0.00114 0.00044
K7 -0.00093 0.00031 0.00018
K8 -0.00037 -0.00070 -0.00017
Sb1 -0.00031 0.00055 0.00007
Sb2 0.00043 0.00269 -0.00298
Sb3 0.00093 0.00142 -0.00091
Sb4 -0.00989 -0.03565 0.01281
Sb5 0.00055 0.00032 -0.00141
Sb6 0.00735 0.01319 0.00154
Sb7 0.00127 -0.00111 -0.00118
Sb8 0.00483 0.01433 -0.00438
Sb9 0.00283 0.00101 -0.00169
Sb10 -0.00731 -0.05706 0.02431
Sb11 -0.00225 0.00191 -0.00119
Sb12 -0.00597 -0.00099 0.00012
Au1 -0.00041 0.00028 -0.00114
Au2 -0.00430 -0.02771 0.01997
Tl1 0.00267 -0.00096 0.00302
Tl2 0.00161 0.00096 -0.00134

O26 moved by 0.00332 0.00017 0.01463; energy -159992.158367
O1 0.00142 0.00064 -0.00589
O2 0.00039 -0.00185 -0.00197
O3 0.00555 -0.00087 -0.00798
O4 -0.00164 -0.00066 0.00226
O5 -0.00066 -0.00028 0.00158
O6 -0.00085 -0.00048 0.00132
O7 -0.00033 -0.00096 -0.00061
O8 0.00072 0.00081 -0.00238
O9 -0.00576 0.00219 -0.00077
O10 0.00007 0.00011 0.00109
O11 -0.00194 -0.00212 0.00183
O12 0.00025 -0.00031 0.00070
O13 0.00059 -0.00493 -0.00779
O14 0.00188 -0.00030 -0.00355
O15 -0.00008 0.00001 -0.00312
O16 -0.00067 0.00029 0.00149
O17 -0.00168 0.00173 0.00311
O18 -0.00054 0.00050 0.00303
O19 0.00082 -0.00033 -0.00174
O20 -0.00130 0.01114 0.00106
O21 0.00155 0.00057 -0.00139
O22 -0.00179 0.00074 0.00382
O23 0.00022 -0.00005 0.00116
O24 -0.00019 -0.00122 0.00175
O25 0.00018 0.00187 -0.00644
O26 0.05617 0.04986 -0.32402
O27 -0.00056 0.00027 -0.00638
O28 0.00118 -0.00002 0.00273
O29 0.00109 -0.00004 0.00223
O30 0.00097 -0.00221 0.00593
O31 -0.03117 -0.01437 0.05247
O32 -0.00139 -0.00801 0.00057
O33 0.01073 -0.00686 0.00273
O34 0.00166 -0.00214 0.00128
O35 0.00156 0.00048 0.00176
O36 -0.00995 -0.00520 0.01020
K1 0.00006 -0.00112 0.00122
K2 -0.00011 0.00070 -0.00181
K3 0.00013 0.00062 -0.00208
K4 0.00246 0.00106 -0.00292
K5 -0.00021 -0.00011 -0.00244
K6 -0.00222 -0.00158 -0.00394
K7 -0.00105 0.00144 0.00133
K8 0.00046 -0.00098 -0.00387
Sb1 -0.00105 0.00048 -0.00297
Sb2 0.00106 0.00311 0.00476
Sb3 0.00221 0.00169 -0.00392
Sb4 -0.01657 0.00282 0.06557
Sb5 0.00009 -0.00043 -0.00481
Sb6 -0.00141 -0.00571 0.00871
Sb7 0.00195 -0.00258 -0.00414
Sb8 0.00030 0.00462 0.00630
Sb9 0.01104 0.00316 -0.00759
Sb10 -0.00076 -0.01998 0.05799
Sb11 -0.00922 0.00331 -0.00733
Sb12 -0.00949 0.00154 0.01177
Au1 -0.00128 0.00031 0.00125
Au2 -0.00311 -0.01014 0.15470
Tl1 -0.00066 -0.00174 0.00318
Tl2 0.00093 0.00145 0.00102

O26 moved by -0.00332 -0.00017 -0.01463; energy -159992.158386
O1 -0.00021 -0.00105 0.00515
O2 0.00003 0.00025 0.00195
O3 -0.00493 0.00157 0.00746
O4 0.00115 -0.00004 -0.00223
O5 -0.00104 -0.00020 -0.00237
O6 -0.00080 0.00002 -0.00218
O7 -0.00025 -0.00031 0.00088
O8 -0.00122 -0.00189 0.00252
O9 0.00650 -0.00219 0.00116
O10 -0.00007 -0.00100 -0.00097
O11 0.00185 0.00180 -0.00036
O12 0.00039 0.00018 -0.00092
O13 0.00002 0.00621 0.00775
O14 -0.00202 -0.00140 0.00391
O15 0.00014 -0.00029 0.00366
O16 -0.00015 0.00045 -0.00272
O17 0.00085 -0.00126 -0.00225
O18 -0.00036 0.00141 -0.00357
O19 -0.00184 -0.00019 0.00271
O20 0.00248 -0.01206 -0.00073
O21 0.00008 0.00104 0.00185
O22 0.00081 -0.00143 0.00041
O23 0.00023 -0.00117 -0.00075
O24 -0.00014 0.00024 -0.00237
O25 0.00033 -0.00206 0.00672
O26 -0.05820 -0.04892 0.32917
O27 -0.00135 0.00047 0.00587
O28 -0.00016 -0.00168 -0.00305
O29 -0.00142 0.00007 -0.00295
O30 -0.00122 0.00198 -0.00538
O31 0.02990 0.01477 -0.05156
O32 0.00211 0.00723 0.00030
O33 -0.01049 0.00792 -0.00239
O34 -0.00173 0.00096 -0.00177
O35 -0.00180 -0.00190 -0.00245
O36 0.01016 0.00443 -0.00906
K1 -0.00062 0.00175 -0.00150
K2 0.00006 -0.00069 0.00254
K3 -0.00039 0.00007 0.00162
K4 -0.00186 -0.00142 0.00256
K5 0.00055 0.00019 0.00289
K6 0.00196 0.00097 0.00347
K7 0.00134 -0.00081 -0.00062
K8 -0.00072 0.00154 0.00470
Sb1 0.00126 -0.00052 0.00417
Sb2 -0.00273 0.00001 -0.00852
Sb3 -0.00078 0.00017 0.00308
Sb4 0.01412 -0.00396 -0.05950
Sb5 0.00147 0.00224 0.00310
Sb6 -0.00109 0.00655 -0.01319
Sb7 0.00004 0.00120 0.00331
Sb8 -0.00268 -0.00227 -0.00294
Sb9 -0.00925 -0.00307 0.00780
Sb10 0.00290 0.01539 -0.06109
Sb11 0.00904 -0.00119 0.00910
Sb12 0.01158 0.00036 -0.00743
Au1 0.00191 0.00004 -0.00407
Au2 0.00562 0.01098 -0.16530
Tl1 0.00007 0.00085 -0.00454
Tl2 0.00061 -0.00034 -0.00102

O27 moved by 0.01500 0.00000 0.00000; energy -159992.158468
O1 0.01381 0.01833 0.00269
O2 0.00030 0.00798 0.00006
O3 0.00483 0.00039 -0.00038
O4 -0.00020 -0.00012 -0.00020
O5 -0.00100 -0.00004 -0.00043
O6 -0.00106 -0.00042 0.00019
O7 0.00008 0.00319 0.00057
O8 0.00233 0.00450 0.00530
O9 0.00134 0.00001 0.00016
O10 0.00090 -0.00075 0.00066
O11 0.00020 0.00007 0.00014
O12 0.00030 0.00060 0.00088
O13 0.00052 -0.00757 -0.00062
O14 0.02812 -0.01168 0.00338
O15 0.00600 -0.00015 -0.00003
O16 -0.00014 0.00028 -0.00047
O17 -0.00069 0.00018 0.00012
O18 -0.00013 0.00080 -0.00049
O19 0.00618 -0.00660 0.00969
O20 0.00097 -0.00427 -0.00043
O21 0.00907 0.00076 0.00021
O22 -0.00102 -0.00054 0.00012
O23 -0.00068 -0.00116 0.00035
O24 0.00042 -0.00063 -0.00004
O25 0.03158 0.01184 -0.00274
O26 0.01214 -0.01905 -0.00433
O27 -0.29225 -0.01235 -0.02335
O28 0.00045 -0.00086 0.00010
O29 -0.00012 -0.00005 -0.00029
O30 -0.00024 -0.00014 0.00068
O31 0.00234 -0.00443 -0.00469
O32 0.00659 0.00601 -0.00860
O33 -0.02373 0.00138 0.00146
O34 -0.00010 -0.00086 -0.00032
O35 0.00013 -0.00063 -0.00044
O36 -0.00075 -0.00057 0.00251
K1 0.00669 0.00301 0.00588
K2 -0.00047 -0.00040 0.00115
K3 0.00205 0.00040 -0.00031
K4 -0.00152 -0.00016 -0.00021
K5 0.00053 -0.00048 -0.00092
K6 0.00008 -0.00040 -0.00031
K7 -0.00003 0.00002 0.00046
K8 -0.00020 0.00056 0.00055
Sb1 0.00031 0.00024 0.00000
Sb2 -0.00903 -0.00926 -0.00708
Sb3 0.00052 -0.00002 -0.00115
Sb4 -0.00848 0.00893 0.00764
Sb5 0.00025 0.00137 -0.00093
Sb6 -0.01207 0.02182 -0.00656
Sb7 0.00048 0.00071 0.00049
Sb8 -0.01183 -0.02073 0.00722
Sb9 0.00324 -0.00046 0.00036
Sb10 0.10380 -0.02070 -0.04876
Sb11 -0.00106 0.00136 0.00022
Sb12 0.12471 0.02969 0.06017
Au1 0.00142 0.00022 0.00281
Au2 0.00137 -0.00049 -0.00302
Tl1 -0.00723 -0.00053 -0.00032
Tl2 0.00001 0.00186 0.00131

O27 moved by -0.01500 0.00000 0.00000; energy -159992.158502
O1 -0.01251 -0.01835 -0.00351
O2 0.00014 -0.00958 -0.00006
O3 -0.00434 0.00039 -0.00008
O4 -0.00029 -0.00059 0.00023
O5 -0.00070 -0.00043 -0.00036
O6 -0.00060 -0.00003 -0.00105
O7 -0.00067 -0.00448 -0.00025
O8 -0.00294 -0.00564 -0.00515
O9 -0.00063 -0.00003 0.00030
O10 -0.00090 -0.00014 -0.00055
O11 -0.00031 -0.00044 0.00130
O12 0.00033 -0.00073 -0.00112
O13 0.00006 0.00890 0.00064
O14 -0.02744 0.00978 -0.00303
O15 -0.00595 -0.00019 0.00058
O16 -0.00069 0.00047 -0.00075
O17 -0.00018 0.00031 0.00075
O18 -0.00076 0.00111 -0.00006
O19 -0.00720 0.00600 -0.00845
O20 0.00025 0.00315 0.00069
O21 -0.00744 0.00084 0.00034
O22 0.00000 -0.00012 0.00410
O23 0.00113 -0.00005 0.00005
O24 -0.00076 -0.00034 -0.00060
O25 -0.03199 -0.01241 0.00307
O26 -0.01347 0.01940 0.00023
O27 0.28917 0.00606 0.00989
O28 0.00059 -0.00083 -0.00043
O29 -0.00020 0.00007 -0.00043
O30 0.00001 -0.00014 -0.00003
O31 -0.00236 0.00525 0.00419
O32 -0.00586 -0.00690 0.00971
O33 0.02367 -0.00044 -0.00186
O34 0.00004 -0.00035 -0.00018
O35 -0.00032 -0.00076 -0.00026
O36 0.00072 -0.00028 -0.00064
K1 -0.00729 -0.00245 -0.00634
K2 0.00043 0.00042 -0.00044
K3 -0.00231 0.00025 -0.00016
K4 0.00212 -0.00021 -0.00019
K5 -0.00017 0.00053 0.00138
K6 -0.00034 -0.00016 -0.00015
K7 0.00032 0.00060 0.00028
K8 -0.00007 0.00002 0.00027
Sb1 -0.00012 -0.00027 0.00120
Sb2 0.00744 0.01237 0.00314
Sb3 0.00093 0.00189 0.00032
Sb4 0.00757 -0.01116 -0.00234
Sb5 0.00128 0.00040 -0.00073
Sb6 0.00952 -0.02091 0.00186
Sb7 0.00154 -0.00212 -0.00129
Sb8 0.00941 0.02327 -0.00409
Sb9 -0.00128 0.00062 -0.00018
Sb10 -0.10970 0.02287 0.05053
Sb11 0.00072 0.00083 0.00152
Sb12 -0.11358 -0.02397 -0.04888
Au1 -0.00076 0.00013 -0.00556
Au2 -0.00142 -0.00028 0.00479
Tl1 0.00666 -0.00041 -0.00089
Tl2 0.00152 -0.00072 -0.00122

O27 moved by 0.00747 0.01301 0.00000; energy -159992.159417
O1 0.01919 0.01802 0.00388
O2 0.00196 0.00929 -0.00061
O3 0.00251 0.00145 -0.00006
O4 -0.00008 0.00012 -0.00019
O5 -0.00085 -0.00032 -0.00030
O6 -0.00094 -0.00050 -0.00003
O7 0.00025 0.00338 -0.00018
O8 0.00285 0.00178 0.00394
O9 0.00081 0.00140 0.00031
O10 0.00109 -0.00091 0.00100
O11 0.00013 0.00055 0.00054
O12 0.00038 0.00068 0.00098
O13 -0.00123 0.00194 -0.00054
O14 0.00674 -0.00783 0.00217
O15 0.00316 0.00093 0.00042
O16 -0.00035 0.00021 -0.00043
O17 -0.00044 -0.00003 0.00009
O18 -0.00030 0.00067 -0.00035
O19 -0.00269 -0.00498 -0.00013
O20 0.00051 -0.00029 -0.00058
O21 0.00499 0.00158 0.00006
O22 -0.00088 -0.00069 0.00002
O23 -0.00072 -0.00132 0.00097
O24 0.00026 -0.00075 -0.00013
O25 0.02416 0.00409 -0.00077
O26 -0.00659 0.00026 -0.00055
O27 -0.15687 -0.10234 -0.10040
O28 0.00028 -0.00091 0.00059
O29 -0.00034 0.00033 -0.00012
O30 -0.00010 0.00024 0.00032
O31 -0.00069 -0.00216 -0.00136
O32 0.00899 0.00149 -0.00937
O33 -0.01133 0.00168 0.02980
O34 -0.00030 -0.00027 -0.00014
O35 -0.00030 -0.00087 -0.00014
O36 -0.00035 -0.00032 0.00082
K1 0.00525 0.00355 0.00546
K2 -0.00038 -0.00045 0.00121
K3 0.00096 0.00031 0.00136
K4 -0.00065 0.00046 0.00001
K5 -0.00032 0.00053 -0.00097
K6 0.00001 -0.00193 -0.00105
K7 0.00004 -0.00133 -0.00020
K8 0.00005 0.00011 0.00042
Sb1 0.00061 -0.00040 -0.00026
Sb2 -0.00877 -0.01129 -0.00810
Sb3 0.00004 0.00001 -0.00117
Sb4 -0.00044 -0.00328 0.00136
Sb5 0.00045 0.00205 -0.00151
Sb6 -0.00287 0.00622 -0.00450
Sb7 0.00087 0.00159 0.00008
Sb8 -0.01069 -0.01474 0.00469
Sb9 0.00173 -0.00120 0.00094
Sb10 0.02746 0.03256 0.00540
Sb11 0.00023 0.00046 0.00068
Sb12 0.09506 0.05906 0.06430
Au1 0.00164 0.00080 0.00295
Au2 0.00006 -0.00018 0.00114
Tl1 -0.00399 0.00091 -0.00166
Tl2 0.00077 0.00056 -0.00003

O27 moved by -0.00747 -0.01301 0.00000; energy -159992.159441
O1 -0.01744 -0.01778 -0.00462
O2 -0.00158 -0.01089 0.00062
O3 -0.00194 -0.00066 -0.00039
O4 -0.00042 -0.00083 0.00022
O5 -0.00084 -0.00016 -0.00049
O6 -0.00071 0.00004 -0.00083
O7 -0.00085 -0.00464 0.00052
O8 -0.00346 -0.00295 -0.00377
O9 -0.00008 -0.00142 0.00015
O10 -0.00109 0.00003 -0.00089
O11 -0.00025 -0.00092 0.00090
O12 0.00026 -0.00080 -0.00122
O13 0.00185 -0.00063 0.00055
O14 -0.00668 0.00602 -0.00182
O15 -0.00312 -0.00121 0.00013
O16 -0.00047 0.00053 -0.00079
O17 -0.00043 0.00052 0.00078
O18 -0.00059 0.00124 -0.00019
O19 0.00162 0.00444 0.00120
O20 0.00071 -0.00081 0.00082
O21 -0.00338 0.00004 0.00045
O22 -0.00015 0.00002 0.00418
O23 0.00117 0.00011 -0.00058
O24 -0.00060 -0.00023 -0.00050
O25 -0.02400 -0.00435 0.00109
O26 0.00539 -0.00036 -0.00349
O27 0.14866 0.10226 0.09614
O28 0.00076 -0.00077 -0.00090
O29 0.00002 -0.00031 -0.00061
O30 -0.00013 -0.00052 0.00034
O31 0.00063 0.00300 0.00084
O32 -0.00838 -0.00228 0.01048
O33 0.01100 -0.00067 -0.02941
O34 0.00025 -0.00094 -0.00036
O35 0.00010 -0.00053 -0.00055
O36 0.00031 -0.00054 0.00108
K1 -0.00593 -0.00291 -0.00602
K2 0.00034 0.00047 -0.00051
K3 -0.00124 0.00036 -0.00184
K4 0.00124 -0.00082 -0.00040
K5 0.00066 -0.00046 0.00141
K6 -0.00026 0.00134 0.00058
K7 0.00024 0.00196 0.00095
K8 -0.00032 0.00047 0.00040
Sb1 -0.00043 0.00037 0.00147
Sb2 0.00709 0.01437 0.00406
Sb3 0.00142 0.00186 0.00034
Sb4 -0.00059 0.00108 0.00402
Sb5 0.00110 -0.00028 -0.00017
Sb6 0.00034 -0.00540 -0.00014
Sb7 0.00114 -0.00299 -0.00088
Sb8 0.00839 0.01709 -0.00148
Sb9 0.00024 0.00134 -0.00077
Sb10 -0.02518 -0.03401 -0.01073
Sb11 -0.00057 0.00172 0.00105
Sb12 -0.08692 -0.05632 -0.05571
Au1 -0.00095 -0.00043 -0.00567
Au2 -0.00009 -0.00061 0.00057
Tl1 0.00341 -0.00181 0.00038
Tl2 0.00076 0.00058 0.00008

O27 moved by 0.00332 0.00017 0.01463; energy -159992.158663
O1 0.00020 -0.00052 -0.00676
O2 0.00098 0.00133 -0.00312
O3 0.00118 0.00043 -0.00232
O4 -0.00037 -0.00044 0.00138
O5 -0.00065 -0.00020 0.00169
O6 -0.00065 -0.00089 0.00187
O7 0.00051 -0.00038 -0.00206
O8 0.00560 0.00496 -0.00021
O9 0.00055 0.00019 -0.00106
O10 0.00173 -0.00103 0.00244
O11 0.00002 -0.00022 0.00172
O12 0.00029 0.00070 0.00257
O13 -0.00037 -0.00131 -0.00291
O14 -0.00096 -0.00044 -0.00549
O15 0.00135 0.00028 -0.00169
O16 -0.00078 0.00063 0.00139
O17 0.00004 0.00041 0.00214
O18 -0.00077 0.00073 0.00105
O19 0.01062 -0.00617 0.00169
O20 -0.00006 -0.00201 -0.00222
O21 0.00258 0.00039 -0.00206
O22 -0.00052 -0.00058 0.00356
O23 -0.00095 -0.00051 0.00298
O24 -0.00050 -0.00078 0.00064
O25 0.01563 0.00549 -0.00722
O26 0.00556 -0.00883 -0.00933
O27 -0.08422 -0.10629 -0.25398
O28 0.00007 -0.00064 0.00243
O29 -0.00030 0.00059 0.00135
O30 0.00029 -0.00028 0.00222
O31 -0.00493 0.00402 -0.00266
O32 -0.00774 -0.00360 -0.00252
O33 -0.00387 0.03432 0.05116
O34 -0.00011 -0.00035 0.00082
O35 -0.00023 -0.00045 0.00087
O36 0.00030 -0.00085 0.00286
K1 0.00810 0.00524 0.01258
K2 0.00008 -0.00001 -0.00091
K3 0.00036 0.00241 -0.00234
K4 -0.00015 -0.00038 -0.00103
K5 -0.00132 0.00028 -0.00352
K6 0.00002 -0.00287 -0.00213
K7 0.00041 -0.00090 0.00046
K8 0.00032 0.00021 -0.00067
Sb1 0.00046 -0.00117 -0.00359
Sb2 -0.00268 -0.00223 0.00387
Sb3 -0.00010 0.00088 -0.00431
Sb4 -0.00208 -0.00012 0.01037
Sb5 0.00097 0.00181 -0.00414
Sb6 -0.00686 0.00705 0.00728
Sb7 0.00219 -0.00026 -0.00388
Sb8 -0.00079 -0.00201 0.01365
Sb9 0.00091 0.00056 -0.00310
Sb10 -0.03156 0.02873 0.08780
Sb11 -0.00112 0.00045 -0.00291
Sb12 0.09368 0.04307 0.11463
Au1 0.00071 0.00085 -0.00004
Au2 -0.00044 -0.00004 0.00044
Tl1 -0.00182 -0.00024 0.00024
Tl2 0.00121 0.00101 0.00012

O27 moved by -0.00332 -0.00017 -0.01463; energy -159992.158704
O1 0.00089 0.00008 0.00594
O2 -0.00057 -0.00293 0.00313
O3 -0.00070 0.00036 0.00185
O4 -0.00013 -0.00027 -0.00136
O5 -0.00105 -0.00028 -0.00249
O6 -0.00101 0.00043 -0.00273
O7 -0.00109 -0.00087 0.00235
O8 -0.00612 -0.00605 0.00034
O9 0.00016 -0.00020 0.00151
O10 -0.00175 0.00015 -0.00234
O11 -0.00014 -0.00016 -0.00027
O12 0.00034 -0.00085 -0.00282
O13 0.00098 0.00262 0.00292
O14 0.00087 -0.00125 0.00581
O15 -0.00128 -0.00055 0.00223
O16 -0.00004 0.00012 -0.00262
O17 -0.00090 0.00010 -0.00126
O18 -0.00013 0.00119 -0.00159
O19 -0.01146 0.00557 -0.00057
O20 0.00127 0.00091 0.00244
O21 -0.00092 0.00123 0.00254
O22 -0.00049 -0.00008 0.00066
O23 0.00142 -0.00069 -0.00260
O24 0.00016 -0.00019 -0.00126
O25 -0.01509 -0.00580 0.00766
O26 -0.00668 0.00872 0.00534
O27 0.07741 0.10267 0.24884
O28 0.00096 -0.00104 -0.00272
O29 -0.00002 -0.00057 -0.00207
O30 -0.00051 0.00001 -0.00157
O31 0.00479 -0.00317 0.00216
O32 0.00847 0.00284 0.00337
O33 0.00359 -0.03175 -0.04924
O34 0.00007 -0.00085 -0.00131
O35 0.00002 -0.00096 -0.00154
O36 -0.00034 0.00000 -0.00097
K1 -0.00936 -0.00507 -0.01392
K2 -0.00013 0.00002 0.00163
K3 -0.00060 -0.00172 0.00187
K4 0.00074 0.00002 0.00066
K5 0.00164 -0.00020 0.00394
K6 -0.00028 0.00226 0.00166
K7 -0.00011 0.00154 0.00027
K8 -0.00058 0.00037 0.00150
Sb1 -0.00029 0.00115 0.00480
Sb2 0.00114 0.00533 -0.00768
Sb3 0.00157 0.00100 0.00349
Sb4 0.00113 -0.00208 -0.00492
Sb5 0.00060 -0.00004 0.00245
Sb6 0.00424 -0.00627 -0.01179
Sb7 -0.00019 -0.00117 0.00307
Sb8 -0.00167 0.00432 -0.01037
Sb9 0.00104 -0.00041 0.00325
Sb10 0.03136 -0.02921 -0.09229
Sb11 0.00078 0.00173 0.00462
Sb12 -0.08388 -0.03821 -0.10675
Au1 -0.00007 -0.00053 -0.00277
Au2 0.00042 -0.00077 0.00125
Tl1 0.00124 -0.00065 -0.00157
Tl2 0.00031 0.00012 -0.00008

O28 moved by 0.01500 0.00000 0.00000; energy -159992.159467
O1 0.00054 -0.00009 -0.00101
O2 0.00046 -0.00070 -0.00043
O3 0.00038 0.00023 -0.00068
O4 0.00285 0.00194 -0.00015
O5 -0.00461 0.00957 -0.00256
O6 -0.00094 -0.00238 0.00089
O7 0.00000 -0.00005 -0.00063
O8 0.00043 -0.00006 -0.00140
O9 0.00087 -0.00007 0.00032
O10 -0.00504 -0.00051 0.00092
O11 0.00241 0.00272 0.00136
O12 0.00067 -0.00035 0.00060
O13 0.00021 0.00061 -0.00032
O14 0.00071 -0.00057 -0.00075
O15 -0.00005 -0.00003 0.00000
O16 0.00252 0.00231 -0.00058
O17 0.00922 -0.00343 0.00139
O18 0.02731 0.00962 -0.00848
O19 -0.00016 -0.00118 -0.00110
O20 -0.00004 -0.00069 0.00006
O21 0.00098 0.00100 0.00012
O22 0.00212 -0.00185 0.00168
O23 0.00172 -0.00111 0.00006
O24 0.00313 0.00290 -0.00628
O25 -0.00022 -0.00006 -0.00016
O26 -0.00118 -0.00019 -0.00120
O27 -0.00102 0.00013 -0.00065
O28 -0.15973 -0.05927 0.09244
O29 -0.00396 -0.00634 -0.00184
O30 0.01871 0.02052 0.00550
O31 -0.00039 0.00031 0.00082
O32 0.00025 -0.00015 0.00055
O33 -0.00120 0.00028 -0.00093
O34 -0.00217 -0.00038 0.00058
O35 -0.00329 -0.01220 -0.03122
O36 0.00233 0.00312 0.01132
K1 -0.00015 0.00068 -0.00013
K2 -0.00029 -0.00236 0.00030
K3 0.00039 0.00072 -0.00053
K4 -0.00159 -0.00045 -0.00121
K5 0.01523 -0.00692 -0.00995
K6 0.00271 -0.00022 0.00053
K7 -0.00005 0.00106 0.00145
K8 -0.00260 0.00331 -0.00212
Sb1 -0.00242 0.00135 0.00186
Sb2 -0.00185 0.00087 -0.00075
Sb3 0.00487 -0.00316 0.00163
Sb4 0.00021 -0.00079 0.00228
Sb5 0.08030 0.03647 -0.04547
Sb6 -0.00190 0.00074 -0.00148
Sb7 -0.01525 -0.00207 0.00710
Sb8 -0.00137 0.00036 0.00231
Sb9 -0.01633 0.00118 -0.00628
Sb10 0.00237 -0.00001 -0.00266
Sb11 0.04100 0.00574 -0.00870
Sb12 0.00094 0.00113 0.00424
Au1 0.00056 0.00013 -0.00089
Au2 0.00090 0.00022 -0.00184
Tl1 -0.00049 -0.00100 0.00173
Tl2 0.00099 -0.00060 0.00039

O28 moved by -0.01500 0.00000 0.00000; energy -159992.159439
O1 0.00065 -0.00032 0.00024
O2 -0.00005 -0.00090 0.00042
O3 0.00009 0.00055 0.00021
O4 -0.00334 -0.00264 0.00019
O5 0.00295 -0.01023 0.00178
O6 -0.00069 0.00189 -0.00174
O7 -0.00060 -0.00123 0.00093
O8 -0.00095 -0.00103 0.00154
O9 -0.00016 0.00006 0.00013
O10 0.00509 -0.00033 -0.00078
O11 -0.00252 -0.00308 0.00011
O12 -0.00002 0.00021 -0.00083
O13 0.00039 0.00073 0.00034
O14 -0.00083 -0.00111 0.00110
O15 0.00010 -0.00025 0.00054
O16 -0.00339 -0.00166 -0.00064
O17 -0.01011 0.00397 -0.00049
O18 -0.02906 -0.00791 0.00804
O19 -0.00086 0.00067 0.00209
O20 0.00127 -0.00040 0.00019
O21 0.00065 0.00060 0.00036
O22 -0.00314 0.00120 0.00259
O23 -0.00126 -0.00012 0.00035
O24 -0.00336 -0.00385 0.00567
O25 0.00074 -0.00027 0.00052
O26 -0.00010 0.00020 -0.00282
O27 -0.00088 0.00060 0.00023
O28 0.16340 0.06251 -0.09574
O29 0.00371 0.00620 0.00106
O30 -0.01875 -0.02036 -0.00487
O31 0.00028 0.00057 -0.00130
O32 0.00046 -0.00066 0.00036
O33 0.00120 0.00097 0.00110
O34 0.00210 -0.00090 -0.00114
O35 0.00340 0.01096 0.03080
O36 -0.00232 -0.00392 -0.00928
K1 -0.00041 -0.00002 -0.00010
K2 0.00025 0.00239 0.00041
K3 -0.00065 -0.00004 0.00005
K4 0.00218 0.00009 0.00084
K5 -0.01431 0.00653 0.00976
K6 -0.00296 -0.00040 -0.00101
K7 0.00034 -0.00042 -0.00068
K8 0.00231 -0.00277 0.00296
Sb1 0.00262 -0.00121 -0.00062
Sb2 0.00029 0.00222 -0.00312
Sb3 -0.00346 0.00500 -0.00254
Sb4 -0.00112 -0.00147 0.00307
Sb5 -0.08187 -0.03875 0.04750
Sb6 -0.00068 0.00004 -0.00310
Sb7 0.01733 0.00073 -0.00807
Sb8 -0.00101 0.00206 0.00095
Sb9 0.01828 -0.00112 0.00638
Sb10 -0.00059 -0.00127 -0.00218
Sb11 -0.04139 -0.00409 0.00997
Sb12 0.00116 0.00070 0.00000
Au1 0.00009 0.00022 -0.00191
Au2 -0.00094 -0.00100 0.00357
Tl1 -0.00008 0.00011 -0.00301
Tl2 0.00054 0.00173 -0.00034

O28 moved by 0.00747 0.01301 0.00000; energy -159992.158590
O1 0.00058 -0.00029 -0.00044
O2 0.00043 -0.00050 -0.00045
O3 0.00014 0.00012 -0.00037
O4 0.00328 0.00582 0.00004
O5 0.00198 0.03095 -0.00599
O6 -0.00879 0.00424 0.00036
O7 0.00070 0.00019 -0.00102
O8 -0.00004 -0.00105 -0.00005
O9 0.00045 0.00011 0.00036
O10 -0.00263 0.00894 -0.00974
O11 0.00423 0.00686 0.00085
O12 -0.00329 0.00232 0.00083
O13 0.00012 0.00093 -0.00038
O14 -0.00017 -0.00069 0.00026
O15 0.00013 0.00003 0.00024
O16 0.00282 0.00619 -0.00032
O17 0.00759 -0.00467 0.00018
O18 0.02485 0.00378 -0.00714
O19 -0.00088 -0.00017 0.00072
O20 -0.00054 -0.00016 -0.00082
O21 0.00103 0.00139 0.00020
O22 0.00179 -0.00178 0.00088
O23 0.00059 0.00020 0.00031
O24 0.00568 0.00152 -0.00750
O25 0.00050 -0.00033 0.00035
O26 -0.00109 -0.00036 -0.00082
O27 -0.00100 0.00019 -0.00024
O28 -0.12986 -0.24394 -0.00307
O29 -0.01146 0.02455 0.00638
O30 0.03147 0.02275 0.00850
O31 -0.00024 -0.00034 0.00077
O32 0.00084 0.00009 0.00146
O33 -0.00063 -0.00051 0.00060
O34 -0.00144 0.00444 0.00625
O35 -0.01079 -0.02153 -0.00264
O36 0.00445 -0.00013 0.01049
K1 0.00065 0.00060 0.00092
K2 -0.00232 -0.00399 0.00021
K3 0.00075 -0.00122 -0.00203
K4 -0.00072 -0.00032 -0.00133
K5 0.00138 0.00207 -0.00010
K6 0.00167 0.00347 -0.00008
K7 0.00043 0.00027 0.00030
K8 0.00131 0.00283 0.00013
Sb1 0.00597 -0.01474 -0.00617
Sb2 -0.00168 0.00185 -0.00124
Sb3 0.01444 -0.02039 0.00507
Sb4 0.00079 -0.00052 0.00242
Sb5 0.06221 0.07648 -0.03732
Sb6 -0.00114 -0.00067 -0.00198
Sb7 -0.01370 -0.00347 0.00578
Sb8 -0.00198 -0.00028 0.00186
Sb9 -0.02219 0.00321 -0.00896
Sb10 0.00107 0.00060 -0.00384
Sb11 0.03032 0.10492 0.04714
Sb12 0.00145 0.00120 0.00204
Au1 0.00060 0.00008 -0.00093
Au2 0.00084 -0.00008 -0.00197
Tl1 -0.00056 -0.00004 0.00080
Tl2 -0.00036 -0.00107 0.00032

O28 moved by -0.00747 -0.01301 0.00000; energy -159992.158603
O1 0.00062 -0.00013 -0.00032
O2 -0.00002 -0.00111 0.00044
O3 0.00033 0.00066 -0.00009
O4 -0.00370 -0.00657 -0.00001
O5 -0.00386 -0.03230 0.00524
O6 0.00716 -0.00466 -0.00123
O7 -0.00128 -0.00148 0.00131
O8 -0.00048 -0.00005 0.00022
O9 0.00026 -0.00013 0.00009
O10 0.00272 -0.00986 0.01006
O11 -0.00434 -0.00724 0.00067
O12 0.00394 -0.00246 -0.00104
O13 0.00048 0.00041 0.00039
O14 0.00005 -0.00099 0.00009
O15 -0.00008 -0.00030 0.00031
O16 -0.00364 -0.00545 -0.00090
O17 -0.00848 0.00513 0.00070
O18 -0.02617 -0.00177 0.00658
O19 -0.00015 -0.00031 0.00030
O20 0.00176 -0.00093 0.00106
O21 0.00058 0.00022 0.00028
O22 -0.00279 0.00112 0.00337
O23 -0.00013 -0.00142 0.00009
O24 -0.00594 -0.00245 0.00686
O25 0.00001 0.00001 0.00001
O26 -0.00018 0.00038 -0.00319
O27 -0.00090 0.00055 -0.00017
O28 0.13676 0.23916 -0.00959
O29 0.01085 -0.02421 -0.00713
O30 -0.03086 -0.02228 -0.00779
O31 0.00013 0.00121 -0.00125
O32 -0.00013 -0.00088 -0.00056
O33 0.00065 0.00176 -0.00040
O34 0.00139 -0.00575 -0.00676
O35 0.01083 0.01999 0.00142
O36 -0.00445 -0.00078 -0.00842
K1 -0.00121 0.00004 -0.00116
K2 0.00229 0.00400 0.00052
K3 -0.00103 0.00190 0.00158
K4 0.00133 -0.00004 0.00096
K5 -0.00125 -0.00190 0.00069
K6 -0.00190 -0.00396 -0.00054
K7 -0.00014 0.00038 0.00046
K8 -0.00161 -0.00223 0.00069
Sb1 -0.00580 0.01470 0.00730
Sb2 0.00011 0.00128 -0.00263
Sb3 -0.01313 0.02230 -0.00605
Sb4 -0.00169 -0.00172 0.00293
Sb5 -0.06732 -0.08000 0.04197
Sb6 -0.00142 0.00143 -0.00261
Sb7 0.01573 0.00206 -0.00666
Sb8 -0.00040 0.00269 0.00140
Sb9 0.02404 -0.00293 0.00896
Sb10 0.00070 -0.00189 -0.00101
Sb11 -0.02991 -0.09470 -0.03904
Sb12 0.00065 0.00064 0.00216
Au1 0.00005 0.00027 -0.00187
Au2 -0.00087 -0.00072 0.00368
Tl1 0.00000 -0.00087 -0.00206
Tl2 0.00190 0.00219 -0.00029

O28 moved by 0.00332 0.00017 0.01463; energy -159992.159170
O1 0.00059 -0.00039 0.00190
O2 -0.00023 -0.00077 0.00159
O3 0.00019 0.00095 0.00173
O4 0.00037 0.00035 -0.00181
O5 -0.00029 0.01027 -0.00849
O6 -0.00033 0.00054 -0.00353
O7 -0.00174 -0.00150 0.00218
O8 -0.00102 -0.00106 0.00219
O9 0.00054 0.00017 0.00159
O10 -0.00189 -0.01198 0.00005
O11 0.00041 0.00004 -0.00131
O12 0.00123 0.00016 -0.00233
O13 0.00063 0.00077 0.00182
O14 -0.00152 -0.00144 0.00250
O15 0.00021 -0.00027 0.00170
O16 -0.00009 0.00089 -0.00247
O17 0.00113 -0.00149 -0.00227
O18 0.01136 0.00367 -0.00973
O19 -0.00131 0.00041 0.00262
O20 0.00180 -0.00149 0.00243
O21 0.00077 0.00071 0.00136
O22 0.00001 -0.00129 0.00026
O23 0.00038 -0.00049 -0.00106
O24 -0.00500 -0.00206 -0.00196
O25 0.00136 -0.00064 0.00224
O26 -0.00103 -0.00056 0.00113
O27 -0.00071 0.00100 0.00220
O28 0.05662 -0.06840 -0.21702
O29 0.00153 -0.00765 -0.00852
O30 -0.00200 -0.00103 -0.00586
O31 0.00066 0.00008 0.00264
O32 0.00111 0.00014 0.00216
O33 -0.00055 0.00197 0.00504
O34 -0.00097 0.00625 -0.00106
O35 -0.02970 0.01359 0.04119
O36 0.00667 0.00457 0.00383
K1 -0.00091 0.00057 -0.00137
K2 -0.00003 -0.00014 0.00102
K3 -0.00018 -0.00098 -0.00062
K4 0.00018 -0.00043 -0.00060
K5 -0.00564 0.00335 0.00688
K6 0.00064 -0.00012 0.00082
K7 0.00063 -0.00126 -0.00205
K8 -0.00437 0.00303 0.00018
Sb1 0.00066 -0.00139 0.00734
Sb2 0.00019 0.00132 -0.00547
Sb3 0.00209 0.00380 0.01083
Sb4 -0.00119 -0.00133 -0.00170
Sb5 -0.03332 -0.02125 0.08288
Sb6 -0.00093 0.00126 -0.00588
Sb7 -0.00045 -0.00121 0.00714
Sb8 -0.00162 0.00200 -0.00164
Sb9 -0.00484 -0.00094 0.00758
Sb10 -0.00165 -0.00123 -0.00827
Sb11 0.00560 0.06949 0.10051
Sb12 0.00372 0.00014 -0.00296
Au1 0.00035 0.00004 -0.00249
Au2 0.00075 0.00018 -0.00256
Tl1 0.00044 0.00082 -0.00543
Tl2 0.00070 0.00028 -0.00102

O28 moved by -0.00332 -0.00017 -0.01463; energy -159992.159187
O1 0.00061 -0.00002 -0.00268
O2 0.00064 -0.00083 -0.00159
O3 0.00028 -0.00017 -0.00219
O4 -0.00088 -0.00104 0.00183
O5 -0.00140 -0.01066 0.00772
O6 -0.00133 -0.00099 0.00267
O7 0.00117 0.00024 -0.00189
O8 0.00051 -0.00003 -0.00203
O9 0.00016 -0.00018 -0.00113
O10 0.00185 0.01098 0.00008
O11 -0.00051 -0.00040 0.00274
O12 -0.00060 -0.00028 0.00208
O13 -0.00003 0.00057 -0.00181
O14 0.00140 -0.00024 -0.00214
O15 -0.00016 0.00000 -0.00116
O16 -0.00072 -0.00015 0.00124
O17 -0.00197 0.00198 0.00314
O18 -0.01211 -0.00170 0.00917
O19 0.00029 -0.00091 -0.00161
O20 -0.00059 0.00041 -0.00219
O21 0.00086 0.00091 -0.00086
O22 -0.00102 0.00062 0.00394
O23 0.00007 -0.00072 0.00144
O24 0.00469 0.00109 0.00128
O25 -0.00083 0.00031 -0.00188
O26 -0.00024 0.00058 -0.00516
O27 -0.00119 -0.00028 -0.00263
O28 -0.05376 0.06215 0.21309
O29 -0.00186 0.00755 0.00775
O30 0.00175 0.00073 0.00648
O31 -0.00079 0.00080 -0.00313
O32 -0.00041 -0.00095 -0.00123
O33 0.00058 -0.00074 -0.00490
O34 0.00092 -0.00747 0.00053
O35 0.02840 -0.01457 -0.04076
O36 -0.00656 -0.00530 -0.00181
K1 0.00035 0.00008 0.00115
K2 -0.00003 0.00015 -0.00034
K3 -0.00008 0.00167 0.00012
K4 0.00042 0.00007 0.00020
K5 0.00617 -0.00336 -0.00650
K6 -0.00083 -0.00025 -0.00160
K7 -0.00033 0.00188 0.00280
K8 0.00412 -0.00246 0.00060
Sb1 -0.00047 0.00141 -0.00606
Sb2 -0.00176 0.00179 0.00160
Sb3 -0.00059 -0.00201 -0.01159
Sb4 0.00029 -0.00093 0.00705
Sb5 0.03319 0.02185 -0.08420
Sb6 -0.00165 -0.00049 0.00130
Sb7 0.00238 -0.00021 -0.00785
Sb8 -0.00075 0.00042 0.00489
Sb9 0.00680 0.00106 -0.00731
Sb10 0.00345 -0.00003 0.00345
Sb11 -0.00553 -0.06209 -0.09646
Sb12 -0.00166 0.00170 0.00719
Au1 0.00031 0.00030 -0.00028
Au2 -0.00078 -0.00097 0.00429
Tl1 -0.00100 -0.00168 0.00412
Tl2 0.00083 0.00084 0.00110

O29 moved by 0.01500 0.00000 0.00000; energy -159992.159482
O1 0.00070 -0.00023 -0.00026
O2 0.00058 -0.00074 -0.00030
O3 0.00023 0.00077 0.00048
O4 0.00900 0.00313 -0.00104
O5 0.00247 -0.00239 -0.00017
O6 0.01432 -0.01650 -0.00428
O7 0.00060 -0.00052 -0.00081
O8 0.00009 -0.00072 0.00017
O9 0.00156 0.00004 0.00216
O10 0.00289 -0.00367 -0.00029
O11 0.00419 0.00184 0.00058
O12 0.00582 -0.00609 -0.00948
O13 0.00027 0.00057 0.00071
O14 -0.00038 -0.00082 0.00070
O15 0.00008 -0.00021 0.00092
O16 -0.00461 0.00536 0.00079
O17 0.00294 -0.00226 0.00063
O18 -0.00049 0.00294 -0.00170
O19 -0.00064 -0.00083 0.00140
O20 -0.00043 -0.00058 0.00179
O21 0.00024 0.00112 0.00017
O22 0.00063 -0.00031 0.00210
O23 -0.00241 -0.00225 -0.00113
O24 0.00000 -0.00016 -0.00116
O25 0.00041 -0.00014 0.00029
O26 -0.00099 -0.00006 -0.00065
O27 -0.00091 0.00014 -0.00036
O28 -0.00335 -0.01158 0.00259
O29 -0.15782 0.06650 -0.08603
O30 0.03099 -0.00976 0.01040
O31 -0.00082 0.00124 0.00117
O32 0.00073 -0.00020 0.00047
O33 -0.00001 -0.00024 -0.00037
O34 -0.00565 0.01006 0.02890
O35 -0.00529 -0.00011 -0.00158
O36 0.00302 -0.00233 0.00702
K1 -0.00001 0.00101 0.00069
K2 -0.00264 -0.00319 0.00279
K3 -0.00204 0.00103 -0.00183
K4 -0.00002 -0.00108 -0.00034
K5 -0.00021 0.00264 0.00008
K6 0.00356 -0.00144 -0.00114
K7 0.00145 -0.00003 0.00090
K8 0.01624 0.00856 0.01096
Sb1 0.04327 -0.00897 0.00451
Sb2 -0.00260 0.00144 -0.00230
Sb3 -0.01868 0.00058 0.00379
Sb4 0.00020 -0.00168 0.00015
Sb5 0.00502 0.00509 -0.00338
Sb6 -0.00015 0.00096 -0.00368
Sb7 -0.00104 -0.00064 -0.00155
Sb8 -0.00162 0.00058 0.00205
Sb9 -0.01578 0.00058 -0.00727
Sb10 0.00167 -0.00060 -0.00296
Sb11 0.07588 -0.03642 0.04796
Sb12 0.00073 0.00165 0.00165
Au1 0.00034 0.00018 -0.00129
Au2 -0.00006 -0.00045 -0.00097
Tl1 -0.00036 -0.00052 -0.00084
Tl2 -0.00112 -0.00035 -0.00174

O29 moved by -0.01500 0.00000 0.00000; energy -159992.159497
O1 0.00049 -0.00018 -0.00050
O2 -0.00018 -0.00086 0.00029
O3 0.00025 0.00001 -0.00095
O4 -0.00948 -0.00381 0.00108
O5 -0.00418 0.00192 -0.00061
O6 -0.01614 0.01640 0.00341
O7 -0.00119 -0.00076 0.00110
O8 -0.00061 -0.00038 -0.00002
O9 -0.00086 -0.00005 -0.00172
O10 -0.00289 0.00280 0.00042
O11 -0.00431 -0.00218 0.00092
O12 -0.00524 0.00604 0.00943
O13 0.00034 0.00077 -0.00070
O14 0.00026 -0.00087 -0.00034
O15 -0.00004 -0.00007 -0.00040
O16 0.00373 -0.00476 -0.00207
O17 -0.00375 0.00265 0.00026
O18 -0.00043 -0.00106 0.00117
O19 -0.00038 0.00033 -0.00040
O20 0.00166 -0.00050 -0.00155
O21 0.00138 0.00049 0.00032
O22 -0.00165 -0.00037 0.00214
O23 0.00287 0.00098 0.00148
O24 -0.00035 -0.00082 0.00053
O25 0.00011 -0.00019 0.00007
O26 -0.00028 0.00008 -0.00338
O27 -0.00099 0.00060 -0.00006
O28 0.00433 0.00974 -0.00289
O29 0.15551 -0.06216 0.08269
O30 -0.03029 0.00924 -0.00962
O31 0.00070 -0.00037 -0.00166
O32 -0.00002 -0.00060 0.00045
O33 0.00003 0.00148 0.00054
O34 0.00525 -0.01114 -0.02929
O35 0.00505 -0.00124 0.00092
O36 -0.00315 0.00150 -0.00511
K1 -0.00056 -0.00036 -0.00093
K2 0.00262 0.00317 -0.00207
K3 0.00178 -0.00037 0.00136
K4 0.00062 0.00073 -0.00005
K5 0.00054 -0.00256 0.00035
K6 -0.00377 0.00077 0.00056
K7 -0.00117 0.00065 -0.00014
K8 -0.01716 -0.00853 -0.01082
Sb1 -0.04294 0.00869 -0.00358
Sb2 0.00104 0.00166 -0.00157
Sb3 0.02014 0.00120 -0.00469
Sb4 -0.00112 -0.00058 0.00522
Sb5 -0.00344 -0.00337 0.00163
Sb6 -0.00244 -0.00019 -0.00090
Sb7 0.00304 -0.00063 0.00078
Sb8 -0.00074 0.00184 0.00121
Sb9 0.01767 -0.00036 0.00726
Sb10 0.00011 -0.00068 -0.00187
Sb11 -0.07392 0.03513 -0.04282
Sb12 0.00135 0.00019 0.00258
Au1 0.00031 0.00017 -0.00150
Au2 0.00001 -0.00035 0.00271
Tl1 -0.00020 -0.00037 -0.00044
Tl2 0.00269 0.00148 0.00182

O29 moved by 0.00747 0.01301 0.00000; energy -159992.159436
O1 0.00060 -0.00024 -0.00013
O2 0.00038 -0.00095 0.00035
O3 0.00031 0.00051 0.00050
O4 0.00135 -0.00167 -0.00143
O5 -0.00129 0.00349 -0.00006
O6 -0.01190 0.00149 0.00186
O7 -0.00030 -0.00146 0.00029
O8 -0.00033 -0.00029 0.00018
O9 0.00140 -0.00031 0.00193
O10 -0.00137 0.00371 -0.00041
O11 0.00018 -0.00036 -0.00014
O12 -0.00246 -0.00414 -0.00045
O13 0.00030 0.00038 0.00070
O14 0.00018 -0.00035 0.00000
O15 0.00020 -0.00043 0.00081
O16 0.00633 0.03036 0.00760
O17 -0.00070 0.00404 0.00076
O18 0.00756 0.00765 -0.00111
O19 -0.00081 -0.00009 0.00012
O20 0.00018 -0.00199 0.00133
O21 0.00082 0.00076 -0.00073
O22 0.00017 0.00080 0.00249
O23 -0.00019 0.00334 0.00578
O24 0.00349 0.00206 -0.00020
O25 0.00012 0.00022 0.00014
O26 -0.00076 -0.00008 -0.00139
O27 -0.00098 0.00060 0.00024
O28 -0.00671 0.02119 -0.00464
O29 -0.02102 -0.17733 -0.08575
O30 0.00273 -0.00674 0.00191
O31 -0.00014 0.00125 0.00111
O32 0.00070 0.00013 0.00014
O33 -0.00033 0.00122 0.00087
O34 0.00761 -0.01089 0.03143
O35 -0.00219 0.00729 -0.01020
O36 -0.00248 -0.00159 -0.00017
K1 0.00033 0.00003 -0.00067
K2 -0.00419 -0.00035 0.00306
K3 -0.00018 0.00102 0.00012
K4 -0.00045 -0.00217 0.00095
K5 0.00221 -0.00168 0.00035
K6 0.00103 0.00241 -0.00101
K7 0.00064 0.00146 0.00023
K8 0.01504 0.01053 0.01107
Sb1 0.00511 0.09228 0.04557
Sb2 -0.00180 0.00145 -0.00271
Sb3 0.00676 0.00251 -0.00297
Sb4 -0.00023 -0.00073 0.00047
Sb5 -0.00940 -0.01594 0.00310
Sb6 -0.00022 0.00139 -0.00242
Sb7 -0.00698 -0.01639 -0.00896
Sb8 -0.00219 0.00137 0.00192
Sb9 -0.00032 -0.00145 -0.00097
Sb10 0.00107 -0.00172 -0.00345
Sb11 0.01349 0.04536 0.00396
Sb12 0.00160 0.00041 0.00155
Au1 0.00032 0.00014 -0.00161
Au2 -0.00005 -0.00045 0.00080
Tl1 -0.00067 -0.00109 0.00018
Tl2 -0.00153 0.00002 -0.00224

O29 moved by -0.00747 -0.01301 0.00000; energy -159992.159451
O1 0.00059 -0.00018 -0.00064
O2 0.00002 -0.00065 -0.00036
O3 0.00017 0.00027 -0.00097
O4 -0.00189 0.00096 0.00148
O5 -0.00040 -0.00398 -0.00072
O6 0.01007 -0.00191 -0.00272
O7 -0.00029 0.00019 0.00001
O8 -0.00019 -0.00080 -0.00003
O9 -0.00071 0.00030 -0.00150
O10 0.00139 -0.00461 0.00054
O11 -0.00031 -0.00002 0.00159
O12 0.00310 0.00394 0.00026
O13 0.00031 0.00096 -0.00069
O14 -0.00031 -0.00133 0.00036
O15 -0.00015 0.00016 -0.00029
O16 -0.00690 -0.02876 -0.00875
O17 -0.00022 -0.00345 0.00013
O18 -0.00842 -0.00573 0.00058
O19 -0.00022 -0.00040 0.00088
O20 0.00105 0.00090 -0.00109
O21 0.00081 0.00084 0.00120
O22 -0.00120 -0.00145 0.00175
O23 0.00061 -0.00465 -0.00536
O24 -0.00381 -0.00304 -0.00039
O25 0.00040 -0.00055 0.00023
O26 -0.00051 0.00011 -0.00264
O27 -0.00092 0.00013 -0.00066
O28 0.00799 -0.02320 0.00433
O29 0.02351 0.17268 0.08203
O30 -0.00314 0.00649 -0.00133
O31 0.00003 -0.00037 -0.00161
O32 0.00001 -0.00093 0.00077
O33 0.00034 0.00003 -0.00069
O34 -0.00772 0.00932 -0.03177
O35 0.00204 -0.00877 0.00971
O36 0.00239 0.00076 0.00199
K1 -0.00089 0.00062 0.00044
K2 0.00412 0.00041 -0.00233
K3 -0.00008 -0.00035 -0.00060
K4 0.00105 0.00180 -0.00132
K5 -0.00187 0.00174 0.00009
K6 -0.00129 -0.00300 0.00054
K7 -0.00035 -0.00084 0.00053
K8 -0.01610 -0.01024 -0.01091
Sb1 -0.00692 -0.08759 -0.04076
Sb2 0.00025 0.00166 -0.00116
Sb3 -0.00532 -0.00059 0.00207
Sb4 -0.00069 -0.00153 0.00490
Sb5 0.01087 0.01775 -0.00484
Sb6 -0.00236 -0.00061 -0.00215
Sb7 0.00901 0.01486 0.00797
Sb8 -0.00018 0.00106 0.00135
Sb9 0.00240 0.00152 0.00116
Sb10 0.00070 0.00044 -0.00139
Sb11 -0.01389 -0.04297 -0.00246
Sb12 0.00049 0.00143 0.00268
Au1 0.00033 0.00021 -0.00118
Au2 0.00001 -0.00034 0.00097
Tl1 0.00011 0.00020 -0.00149
Tl2 0.00308 0.00112 0.00232

O29 moved by 0.00332 0.00017 0.01463; energy -159992.158532
O1 0.00071 -0.00018 0.00136
O2 -0.00004 -0.00094 0.00182
O3 0.00029 0.00123 0.00232
O4 0.00272 -0.00056 -0.00379
O5 0.00004 -0.00068 -0.00234
O6 0.00892 -0.00900 -0.00890
O7 -0.00140 -0.00134 0.00242
O8 -0.00029 -0.00035 0.00139
O9 0.00180 0.00023 0.00320
O10 0.00034 -0.00095 -0.00240
O11 0.00072 -0.00087 -0.00187
O12 -0.00648 0.00438 -0.00303
O13 0.00092 0.00006 0.00334
O14 -0.00105 -0.00092 0.00257
O15 0.00074 -0.00039 0.00415
O16 -0.00348 -0.00438 -0.00771
O17 0.00051 -0.00011 -0.00129
O18 -0.00103 0.00258 -0.00408
O19 -0.00051 -0.00134 0.00239
O20 0.00195 -0.00103 0.00630
O21 -0.00001 0.00047 0.00309
O22 0.00002 -0.00036 0.00127
O23 0.00078 0.00476 -0.00103
O24 -0.00088 -0.00005 -0.00254
O25 0.00078 -0.00038 0.00192
O26 -0.00110 -0.00008 0.00096
O27 -0.00087 0.00056 0.00145
O28 -0.00182 0.00558 -0.00753
O29 -0.11877 -0.03463 -0.26513
O30 0.00140 -0.00187 -0.00510
O31 -0.00034 0.00166 0.00248
O32 0.00046 -0.00054 0.00168
O33 -0.00007 0.00225 0.00221
O34 0.02885 0.01808 0.06155
O35 -0.00070 -0.01110 -0.00158
O36 0.00645 -0.00286 0.00263
K1 0.00000 -0.00006 -0.00113
K2 0.00330 0.00156 0.00130
K3 -0.00167 0.00135 -0.00087
K4 -0.00010 -0.00055 -0.00036
K5 0.00044 0.00037 0.00089
K6 0.00041 -0.00047 0.00085
K7 0.00173 0.00096 -0.00294
K8 0.01322 0.00795 0.01192
Sb1 0.00429 0.06267 0.09542
Sb2 -0.00101 0.00047 -0.00589
Sb3 -0.00063 -0.00129 0.01093
Sb4 -0.00220 -0.00293 -0.00395
Sb5 0.00133 0.00518 0.00903
Sb6 -0.00071 0.00322 -0.00919
Sb7 -0.00063 -0.00216 0.00555
Sb8 -0.00109 0.00153 -0.00234
Sb9 -0.00480 0.00036 0.00435
Sb10 0.00062 -0.00116 -0.00631
Sb11 0.06997 -0.04349 0.11497
Sb12 0.00219 0.00115 -0.00158
Au1 0.00021 0.00015 -0.00235
Au2 0.00027 -0.00011 -0.00151
Tl1 -0.00032 -0.00057 -0.00315
Tl2 -0.00435 -0.00107 -0.00577

O29 moved by -0.00332 -0.00017 -0.01463; energy -159992.158583
O1 0.00048 -0.00023 -0.00213
O2 0.00045 -0.00066 -0.00183
O3 0.00018 -0.00044 -0.00279
O4 -0.00321 -0.00014 0.00383
O5 -0.00171 0.00021 0.00154
O6 -0.01050 0.00851 0.00807
O7 0.00082 0.00007 -0.00212
O8 -0.00023 -0.00074 -0.00122
O9 -0.00111 -0.00024 -0.00275
O10 -0.00031 0.00005 0.00249
O11 -0.00081 0.00049 0.00329
O12 0.00712 -0.00451 0.00273
O13 -0.00032 0.00128 -0.00334
O14 0.00092 -0.00075 -0.00220
O15 -0.00067 0.00011 -0.00360
O16 0.00260 0.00486 0.00642
O17 -0.00138 0.00059 0.00216
O18 0.00012 -0.00069 0.00354
O19 -0.00053 0.00086 -0.00137
O20 -0.00074 -0.00006 -0.00610
O21 0.00164 0.00116 -0.00260
O22 -0.00104 -0.00031 0.00292
O23 -0.00033 -0.00599 0.00136
O24 0.00052 -0.00092 0.00188
O25 -0.00025 0.00005 -0.00155
O26 -0.00017 0.00009 -0.00500
O27 -0.00103 0.00018 -0.00187
O28 0.00285 -0.00722 0.00722
O29 0.11384 0.03630 0.25742
O30 -0.00176 0.00166 0.00564
O31 0.00022 -0.00080 -0.00296
O32 0.00025 -0.00026 -0.00075
O33 0.00009 -0.00103 -0.00204
O34 -0.02770 -0.01839 -0.05966
O35 0.00048 0.00960 0.00090
O36 -0.00646 0.00201 -0.00079
K1 -0.00056 0.00071 0.00092
K2 -0.00333 -0.00154 -0.00065
K3 0.00142 -0.00069 0.00037
K4 0.00070 0.00020 -0.00005
K5 -0.00011 -0.00028 -0.00049
K6 -0.00050 -0.00029 -0.00160
K7 -0.00141 -0.00033 0.00369
K8 -0.01428 -0.00787 -0.01153
Sb1 -0.00500 -0.05917 -0.09291
Sb2 -0.00054 0.00264 0.00202
Sb3 0.00194 0.00315 -0.01171
Sb4 0.00131 0.00071 0.00932
Sb5 0.00018 -0.00342 -0.01064
Sb6 -0.00187 -0.00249 0.00461
Sb7 0.00269 0.00085 -0.00622
Sb8 -0.00131 0.00089 0.00558
Sb9 0.00678 -0.00022 -0.00410
Sb10 0.00115 -0.00010 0.00147
Sb11 -0.06512 0.04056 -0.10905
Sb12 -0.00010 0.00068 0.00580
Au1 0.00045 0.00020 -0.00042
Au2 -0.00031 -0.00068 0.00328
Tl1 -0.00024 -0.00033 0.00186
Tl2 0.00578 0.00216 0.00576

O30 moved by 0.01500 0.00000 0.00000; energy -159992.158298
O1 0.00050 -0.00026 0.00044
O2 0.00029 -0.00069 0.00002
O3 0.00043 0.00026 -0.00073
O4 0.02828 0.01372 0.00590
O5 -0.00089 0.00919 -0.00113
O6 0.00596 0.00007 -0.00069
O7 -0.00152 -0.00047 -0.00008
O8 -0.00069 -0.00089 -0.00029
O9 0.00107 -0.00014 -0.00069
O10 0.00006 0.00411 -0.00119
O11 0.00579 0.00826 0.01070
O12 0.00865 -0.00007 -0.00010
O13 0.00042 0.00045 0.00055
O14 0.00018 -0.00099 0.00022
O15 -0.00029 -0.00007 0.00009
O16 -0.00051 -0.00866 -0.00027
O17 0.01792 -0.02385 0.00751
O18 0.00750 0.00094 -0.00045
O19 -0.00034 -0.00038 0.00043
O20 0.00177 -0.00091 0.00137
O21 0.00052 0.00036 0.00042
O22 0.00303 -0.00453 0.00972
O23 0.00028 -0.00542 0.00116
O24 0.00099 -0.00037 -0.00048
O25 0.00014 -0.00014 0.00019
O26 0.00010 -0.00006 -0.00109
O27 -0.00108 0.00046 0.00023
O28 0.01918 0.02409 -0.00666
O29 0.03000 -0.01403 -0.00554
O30 -0.31558 0.00237 -0.01670
O31 0.00038 0.00055 -0.00004
O32 0.00023 -0.00011 0.00040
O33 -0.00036 0.00159 0.00122
O34 0.00677 -0.00892 -0.01088
O35 0.00370 0.00368 -0.00708
O36 -0.01589 -0.00023 0.00125
K1 -0.00042 0.00038 -0.00015
K2 0.00252 -0.00012 0.00056
K3 -0.00096 -0.00112 0.00128
K4 -0.00035 0.00064 0.00082
K5 0.00341 0.00013 0.00029
K6 0.00309 -0.00021 -0.00197
K7 -0.00072 0.00022 0.00156
K8 -0.00492 0.00029 0.00058
Sb1 -0.01101 0.02323 0.00634
Sb2 -0.00079 0.00116 -0.00121
Sb3 -0.01014 -0.02231 -0.00545
Sb4 -0.00173 -0.00137 0.00237
Sb5 -0.01088 -0.01250 0.00684
Sb6 -0.00144 0.00135 -0.00316
Sb7 -0.00976 0.01192 -0.00703
Sb8 -0.00065 0.00094 0.00150
Sb9 0.12585 -0.02150 0.05625
Sb10 0.00040 -0.00095 -0.00306
Sb11 0.10809 0.02008 -0.04194
Sb12 0.00221 0.00152 0.00149
Au1 0.00034 0.00020 -0.00349
Au2 -0.00324 -0.00055 0.00012
Tl1 -0.00059 -0.00063 -0.00011
Tl2 0.00474 0.00030 -0.00010

O30 moved by -0.01500 0.00000 0.00000; energy -159992.158303
O1 0.00069 -0.00015 -0.00120
O2 0.00011 -0.00091 -0.00001
O3 0.00005 0.00053 0.00026
O4 -0.02791 -0.01413 -0.00583
O5 -0.00085 -0.00967 0.00033
O6 -0.00762 -0.00044 -0.00018
O7 0.00093 -0.00081 0.00040
O8 0.00017 -0.00019 0.00044
O9 -0.00037 0.00013 0.00113
O10 -0.00006 -0.00499 0.00132
O11 -0.00594 -0.00850 -0.00904
O12 -0.00801 -0.00005 -0.00006
O13 0.00019 0.00088 -0.00054
O14 -0.00031 -0.00070 0.00014
O15 0.00034 -0.00021 0.00046
O16 -0.00027 0.00939 -0.00096
O17 -0.01860 0.02386 -0.00666
O18 -0.00839 0.00097 -0.00009
O19 -0.00068 -0.00011 0.00057
O20 -0.00054 -0.00019 -0.00114
O21 0.00112 0.00125 0.00007
O22 -0.00409 0.00390 -0.00548
O23 0.00018 0.00422 -0.00074
O24 -0.00133 -0.00062 -0.00014
O25 0.00039 -0.00018 0.00018
O26 -0.00136 0.00007 -0.00300
O27 -0.00083 0.00028 -0.00065
O28 -0.01829 -0.02626 0.00629
O29 -0.03127 0.01438 0.00481
O30 0.31504 0.00393 0.00340
O31 -0.00049 0.00032 -0.00047
O32 0.00048 -0.00069 0.00053
O33 0.00037 -0.00035 -0.00106
O34 -0.00679 0.00786 0.01060
O35 -0.00384 -0.00504 0.00638
O36 0.01586 -0.00045 0.00009
K1 -0.00014 0.00025 -0.00010
K2 -0.00257 -0.00005 0.00029
K3 0.00070 0.00178 -0.00173
K4 0.00094 -0.00099 -0.00119
K5 -0.00307 -0.00011 0.00014
K6 -0.00344 -0.00042 0.00140
K7 0.00101 0.00041 -0.00084
K8 0.00465 0.00030 0.00027
Sb1 0.01115 -0.02339 -0.00527
Sb2 -0.00076 0.00195 -0.00267
Sb3 0.01163 0.02404 0.00448
Sb4 0.00079 -0.00085 0.00302
Sb5 0.01246 0.01428 -0.00858
Sb6 -0.00114 -0.00057 -0.00142
Sb7 0.01173 -0.01334 0.00616
Sb8 -0.00173 0.00149 0.00174
Sb9 -0.11462 0.01851 -0.04866
Sb10 0.00138 -0.00036 -0.00176
Sb11 -0.11725 -0.02112 0.05056
Sb12 -0.00011 0.00031 0.00274
Au1 0.00031 0.00014 0.00068
Au2 0.00320 -0.00019 0.00172
Tl1 0.00002 -0.00026 -0.00120
Tl2 -0.00321 0.00084 0.00012

O30 moved by 0.00747 0.01301 0.00000; energy -159992.159424
O1 0.00042 -0.00038 -0.00052
O2 0.00045 -0.00088 -0.00036
O3 0.00050 0.00005 -0.00062
O4 0.02167 0.00513 0.00369
O5 0.00066 0.01018 0.00000
O6 0.00257 0.00164 -0.00095
O7 -0.00064 -0.00148 -0.00120
O8 -0.00068 -0.00097 0.00022
O9 0.00090 -0.00043 -0.00057
O10 0.00001 0.00455 -0.00054
O11 0.00883 0.00417 0.01163
O12 0.00450 0.00087 0.00019
O13 0.00028 0.00021 0.00025
O14 -0.00007 -0.00049 0.00003
O15 -0.00019 -0.00029 -0.00004
O16 -0.00194 0.00114 0.00040
O17 -0.00714 -0.00098 -0.00123
O18 0.00346 0.00251 -0.00068
O19 -0.00062 0.00018 0.00049
O20 0.00113 -0.00116 0.00051
O21 -0.00023 0.00081 -0.00093
O22 0.00034 -0.00316 0.00384
O23 0.00030 -0.00030 0.00078
O24 0.00045 0.00088 -0.00045
O25 0.00014 0.00046 -0.00042
O26 0.00012 0.00015 -0.00350
O27 -0.00101 0.00079 -0.00012
O28 0.02719 0.02363 -0.00833
O29 0.00680 -0.00888 -0.00261
O30 -0.15491 -0.10096 0.06976
O31 0.00048 0.00068 -0.00070
O32 0.00089 0.00074 -0.00106
O33 0.00004 0.00132 0.00091
O34 -0.00302 -0.00471 0.00074
O35 0.00314 0.00031 -0.00597
O36 -0.00749 -0.00007 -0.02722
K1 -0.00036 -0.00029 -0.00015
K2 0.00126 0.01373 -0.00821
K3 -0.00150 -0.00093 0.00116
K4 0.00071 -0.00084 -0.00009
K5 0.00193 -0.00351 -0.00220
K6 0.00184 0.00225 -0.00061
K7 -0.00035 0.00082 0.00060
K8 -0.00260 0.00132 0.00059
Sb1 -0.00147 0.00559 0.00329
Sb2 -0.00108 0.00297 -0.00086
Sb3 -0.00851 -0.01682 -0.00300
Sb4 -0.00203 -0.00003 0.00362
Sb5 -0.00948 -0.01446 0.00865
Sb6 -0.00016 0.00090 -0.00223
Sb7 -0.00053 -0.00268 0.00113
Sb8 -0.00106 0.00081 0.00337
Sb9 0.03423 0.02913 0.00211
Sb10 0.00023 -0.00307 -0.00170
Sb11 0.07913 0.05059 -0.04301
Sb12 0.00186 0.00057 0.00169
Au1 0.00014 0.00010 -0.00194
Au2 -0.00180 -0.00052 0.00517
Tl1 -0.00053 -0.00094 0.00001
Tl2 0.00285 0.00004 -0.00270

O30 moved by -0.00747 -0.01301 0.00000; energy -159992.159414
O1 0.00077 -0.00003 -0.00025
O2 -0.00004 -0.00073 0.00036
O3 -0.00002 0.00074 0.00015
O4 -0.02175 -0.00587 -0.00367
O5 -0.00234 -0.01070 -0.00078
O6 -0.00421 -0.00209 0.00010
O7 0.00006 0.00020 0.00150
O8 0.00016 -0.00012 -0.00006
O9 -0.00020 0.00041 0.00103
O10 0.00001 -0.00547 0.00070
O11 -0.00883 -0.00453 -0.00995
O12 -0.00384 -0.00100 -0.00040
O13 0.00032 0.00112 -0.00024
O14 -0.00006 -0.00119 0.00033
O15 0.00024 0.00001 0.00058
O16 0.00110 -0.00037 -0.00161
O17 0.00615 0.00163 0.00204
O18 -0.00448 -0.00059 0.00015
O19 -0.00041 -0.00067 0.00052
O20 0.00009 0.00006 -0.00027
O21 0.00185 0.00080 0.00141
O22 -0.00140 0.00252 0.00033
O23 0.00016 -0.00089 -0.00038
O24 -0.00081 -0.00186 -0.00017
O25 0.00038 -0.00078 0.00078
O26 -0.00139 -0.00014 -0.00055
O27 -0.00089 -0.00005 -0.00030
O28 -0.02693 -0.02611 0.00803
O29 -0.00724 0.00904 0.00189
O30 0.16045 0.10092 -0.07208
O31 -0.00060 0.00020 0.00021
O32 -0.00017 -0.00154 0.00197
O33 -0.00003 -0.00007 -0.00074
O34 0.00304 0.00354 -0.00122
O35 -0.00328 -0.00163 0.00530
O36 0.00768 -0.00063 0.02915
K1 -0.00021 0.00093 -0.00008
K2 -0.00140 -0.01310 0.00838
K3 0.00122 0.00161 -0.00163
K4 -0.00010 0.00047 -0.00030
K5 -0.00164 0.00358 0.00265
K6 -0.00215 -0.00286 0.00008
K7 0.00065 -0.00019 0.00014
K8 0.00235 -0.00075 0.00023
Sb1 0.00160 -0.00563 -0.00215
Sb2 -0.00048 0.00014 -0.00301
Sb3 0.00988 0.01873 0.00211
Sb4 0.00111 -0.00221 0.00174
Sb5 0.01115 0.01628 -0.01051
Sb6 -0.00241 -0.00012 -0.00235
Sb7 0.00268 0.00119 -0.00190
Sb8 -0.00131 0.00163 -0.00010
Sb9 -0.03259 -0.02912 -0.00215
Sb10 0.00156 0.00177 -0.00313
Sb11 -0.08462 -0.04892 0.04842
Sb12 0.00023 0.00126 0.00254
Au1 0.00051 0.00025 -0.00083
Au2 0.00180 -0.00022 -0.00338
Tl1 -0.00003 0.00005 -0.00132
Tl2 -0.00131 0.00109 0.00274

O30 moved by 0.00332 0.00017 0.01463; energy -159992.158828
O1 0.00107 0.00004 0.00242
O2 -0.00054 -0.00094 0.00228
O3 -0.00053 0.00098 0.00134
O4 -0.00207 -0.00033 -0.00613
O5 -0.00193 0.00175 -0.00367
O6 0.00075 -0.00046 -0.00233
O7 -0.00154 -0.00148 0.00505
O8 -0.00046 0.00019 0.00259
O9 -0.00058 0.00041 0.00171
O10 -0.00049 0.00137 -0.00261
O11 0.01042 0.00621 0.00235
O12 0.00209 0.00016 -0.00270
O13 0.00041 0.00106 0.00212
O14 -0.00033 -0.00093 0.00200
O15 0.00076 -0.00005 0.00238
O16 0.00066 -0.00212 -0.00356
O17 -0.00061 -0.00008 -0.00496
O18 0.00138 0.00089 -0.00208
O19 -0.00062 -0.00019 0.00187
O20 0.00244 -0.00100 0.00289
O21 0.00175 0.00036 0.00268
O22 0.00343 -0.00470 0.00276
O23 0.00066 -0.00081 -0.00194
O24 0.00021 -0.00017 -0.00203
O25 0.00042 -0.00130 0.00188
O26 -0.00147 0.00030 0.00410
O27 -0.00063 0.00018 0.00170
O28 0.01006 0.01124 -0.00904
O29 0.01628 -0.00695 -0.00901
O30 -0.08296 0.08546 -0.23468
O31 -0.00037 0.00005 0.00215
O32 -0.00008 -0.00167 0.00269
O33 0.00044 0.00206 0.00279
O34 -0.00804 0.00177 -0.00312
O35 -0.00257 -0.00323 -0.00349
O36 -0.00451 -0.02463 0.05899
K1 -0.00029 0.00119 -0.00078
K2 0.00056 -0.00842 0.00821
K3 0.00088 0.00051 -0.00048
K4 0.00027 0.00039 -0.00035
K5 0.00101 -0.00438 -0.00001
K6 -0.00069 -0.00054 -0.00161
K7 0.00064 0.00015 -0.00019
K8 -0.00148 0.00003 0.00065
Sb1 0.00056 0.00457 0.01278
Sb2 0.00140 -0.00053 -0.00728
Sb3 -0.00509 -0.00569 0.00912
Sb4 0.00132 -0.00363 -0.00234
Sb5 -0.00223 -0.00107 0.00706
Sb6 -0.00253 0.00070 -0.00625
Sb7 -0.00155 0.00371 0.00411
Sb8 -0.00161 0.00360 -0.00356
Sb9 0.10172 -0.03184 0.10988
Sb10 -0.00037 0.00264 -0.00748
Sb11 -0.03818 -0.01970 0.08111
Sb12 0.00123 0.00048 -0.00193
Au1 0.00037 0.00015 -0.00287
Au2 -0.00029 -0.00396 -0.01075
Tl1 -0.00016 -0.00015 -0.00200
Tl2 0.00164 -0.00163 -0.00241

O30 moved by -0.00332 -0.00017 -0.01463; energy -159992.158851
O1 0.00012 -0.00045 -0.00320
O2 0.00095 -0.00067 -0.00230
O3 0.00100 -0.00020 -0.00180
O4 0.00157 -0.00037 0.00612
O5 0.00024 -0.00219 0.00287
O6 -0.00240 0.00000 0.00146
O7 0.00097 0.00022 -0.00478
O8 -0.00005 -0.00130 -0.00243
O9 0.00129 -0.00042 -0.00125
O10 0.00049 -0.00224 0.00269
O11 -0.01033 -0.00644 -0.00078
O12 -0.00142 -0.00029 0.00246
O13 0.00019 0.00029 -0.00211
O14 0.00020 -0.00075 -0.00164
O15 -0.00072 -0.00022 -0.00185
O16 -0.00149 0.00285 0.00235
O17 -0.00038 0.00061 0.00574
O18 -0.00226 0.00104 0.00153
O19 -0.00041 -0.00030 -0.00085
O20 -0.00124 -0.00008 -0.00265
O21 -0.00013 0.00126 -0.00219
O22 -0.00448 0.00404 0.00141
O23 -0.00020 -0.00042 0.00232
O24 -0.00056 -0.00080 0.00137
O25 0.00010 0.00096 -0.00151
O26 0.00018 -0.00028 -0.00803
O27 -0.00127 0.00055 -0.00212
O28 -0.00881 -0.01276 0.00874
O29 -0.01660 0.00697 0.00836
O30 0.07655 -0.08236 0.23027
O31 0.00024 0.00082 -0.00261
O32 0.00080 0.00087 -0.00177
O33 -0.00043 -0.00084 -0.00262
O34 0.00799 -0.00301 0.00254
O35 0.00239 0.00186 0.00273
O36 0.00421 0.02270 -0.05526
K1 -0.00028 -0.00053 0.00056
K2 -0.00056 0.00891 -0.00773
K3 -0.00115 0.00016 -0.00003
K4 0.00033 -0.00076 -0.00006
K5 -0.00067 0.00445 0.00039
K6 0.00018 -0.00015 0.00075
K7 -0.00034 0.00047 0.00096
K8 0.00122 0.00054 0.00014
Sb1 -0.00045 -0.00449 -0.01156
Sb2 -0.00298 0.00365 0.00342
Sb3 0.00651 0.00756 -0.00986
Sb4 -0.00219 0.00137 0.00767
Sb5 0.00369 0.00274 -0.00861
Sb6 -0.00005 0.00006 0.00166
Sb7 0.00360 -0.00513 -0.00484
Sb8 -0.00076 -0.00120 0.00682
Sb9 -0.09175 0.02953 -0.10586
Sb10 0.00215 -0.00389 0.00262
Sb11 0.03633 0.02137 -0.07941
Sb12 0.00085 0.00137 0.00615
Au1 0.00027 0.00020 0.00011
Au2 0.00025 0.00311 0.01235
Tl1 -0.00040 -0.00074 0.00073
Tl2 -0.00008 0.00274 0.00250

O31 moved by 0.01500 0.00000 0.00000; energy -159992.159385
O1 0.00400 0.00178 -0.00061
O2 0.00308 -0.00414 0.00036
O3 0.00946 -0.00572 0.01165
O4 0.00021 -0.00079 -0.00084
O5 -0.00090 -0.00052 -0.00023
O6 -0.00069 -0.00047 -0.00047
O7 0.00278 -0.00260 -0.00016
O8 0.00949 0.00359 0.00062
O9 0.01651 -0.01750 0.00369
O10 -0.00016 -0.00053 0.00016
O11 0.00037 -0.00002 0.00035
O12 0.00039 -0.00020 -0.00017
O13 -0.00221 -0.00116 0.00109
O14 0.00144 -0.00066 0.00008
O15 0.00033 0.00002 0.00093
O16 -0.00006 0.00130 -0.00215
O17 0.00037 -0.00028 -0.00088
O18 -0.00159 0.00124 -0.00152
O19 0.00282 -0.00294 0.00018
O20 -0.00391 0.00571 -0.00149
O21 0.00068 0.00269 0.00144
O22 -0.00043 -0.00058 0.00142
O23 0.00047 -0.00072 -0.00043
O24 -0.00016 -0.00020 -0.00076
O25 -0.00464 -0.00005 0.00089
O26 -0.00163 0.00917 -0.03330
O27 0.00135 -0.00173 -0.00571
O28 0.00018 -0.00086 0.00068
O29 -0.00093 0.00035 -0.00048
O30 0.00032 0.00023 -0.00008
O31 -0.17109 0.08482 0.08400
O32 -0.00382 -0.00978 -0.00169
O33 0.03176 -0.00988 -0.00771
O34 -0.00035 -0.00018 -0.00040
O35 -0.00070 -0.00079 -0.00032
O36 0.00095 -0.00028 -0.00135
K1 -0.00014 0.00094 0.00049
K2 0.00042 -0.00042 0.00021
K3 -0.00042 0.00283 -0.00030
K4 0.01361 0.00583 -0.00917
K5 -0.00174 0.00036 -0.00084
K6 -0.00238 -0.00359 -0.00279
K7 0.00041 0.00056 -0.00057
K8 0.00258 0.00039 0.00177
Sb1 -0.00035 -0.00060 0.00131
Sb2 -0.02052 0.00110 -0.00517
Sb3 0.00034 0.00153 0.00019
Sb4 0.03950 -0.01101 0.00101
Sb5 0.00229 0.00118 -0.00099
Sb6 -0.00360 0.00060 -0.00074
Sb7 0.00088 -0.00033 0.00158
Sb8 0.00253 0.00541 0.00412
Sb9 -0.00115 0.00006 0.00180
Sb10 0.09089 -0.05395 -0.05279
Sb11 0.00125 -0.00009 0.00132
Sb12 -0.01644 0.00237 0.01112
Au1 0.00042 0.00026 -0.00116
Au2 -0.00256 0.00040 0.00584
Tl1 -0.00020 -0.00229 -0.00317
Tl2 0.00075 0.00013 0.00024

O31 moved by -0.01500 0.00000 0.00000; energy -159992.159401
O1 -0.00280 -0.00217 -0.00020
O2 -0.00267 0.00254 -0.00038
O3 -0.00906 0.00660 -0.01233
O4 -0.00070 0.00008 0.00088
O5 -0.00079 0.00004 -0.00055
O6 -0.00097 0.00000 -0.00039
O7 -0.00337 0.00133 0.00045
O8 -0.00997 -0.00464 -0.00047
O9 -0.01598 0.01787 -0.00319
O10 0.00016 -0.00036 -0.00004
O11 -0.00049 -0.00036 0.00110
O12 0.00024 0.00007 -0.00006
O13 0.00282 0.00243 -0.00101
O14 -0.00156 -0.00104 0.00028
O15 -0.00029 -0.00030 -0.00038
O16 -0.00076 -0.00057 0.00095
O17 -0.00123 0.00079 0.00178
O18 0.00070 0.00068 0.00098
O19 -0.00379 0.00234 0.00082
O20 0.00505 -0.00699 0.00181
O21 0.00091 -0.00112 -0.00096
O22 -0.00058 -0.00008 0.00282
O23 -0.00002 -0.00049 0.00083
O24 -0.00018 -0.00078 0.00013
O25 0.00509 -0.00025 -0.00055
O26 0.00011 -0.00900 0.02915
O27 -0.00335 0.00248 0.00528
O28 0.00085 -0.00082 -0.00097
O29 0.00060 -0.00033 -0.00024
O30 -0.00055 -0.00051 0.00075
O31 0.16802 -0.07872 -0.08128
O32 0.00448 0.00880 0.00262
O33 -0.03078 0.01088 0.00786
O34 0.00031 -0.00103 -0.00009
O35 0.00050 -0.00061 -0.00036
O36 -0.00096 -0.00058 0.00324
K1 -0.00042 -0.00030 -0.00073
K2 -0.00047 0.00044 0.00050
K3 0.00015 -0.00214 -0.00018
K4 -0.01354 -0.00663 0.00937
K5 0.00207 -0.00028 0.00125
K6 0.00215 0.00295 0.00229
K7 -0.00012 0.00007 0.00130
K8 -0.00285 0.00018 -0.00094
Sb1 0.00054 0.00059 -0.00012
Sb2 0.01895 0.00193 0.00133
Sb3 0.00112 0.00035 -0.00104
Sb4 -0.04021 0.00849 0.00456
Sb5 -0.00074 0.00059 -0.00071
Sb6 0.00101 0.00035 -0.00392
Sb7 0.00113 -0.00109 -0.00241
Sb8 -0.00486 -0.00302 -0.00081
Sb9 0.00311 0.00009 -0.00166
Sb10 -0.08593 0.04813 0.04414
Sb11 -0.00159 0.00226 0.00038
Sb12 0.01843 -0.00046 -0.00675
Au1 0.00023 0.00008 -0.00161
Au2 0.00247 -0.00118 -0.00414
Tl1 -0.00037 0.00140 0.00188
Tl2 0.00078 0.00100 -0.00019

O31 moved by 0.00747 0.01301 0.00000; energy -159992.159401
O1 0.00081 -0.00010 0.00043
O2 -0.00123 0.00334 0.00023
O3 -0.00188 -0.00433 0.00079
O4 -0.00071 -0.00001 0.00030
O5 -0.00136 0.00004 -0.00115
O6 -0.00088 0.00016 -0.00039
O7 -0.00045 0.00321 -0.00030
O8 0.00091 -0.00156 0.00118
O9 -0.01114 0.00194 -0.00216
O10 -0.00009 -0.00059 -0.00009
O11 0.00029 0.00011 0.00063
O12 0.00025 0.00018 -0.00002
O13 -0.00033 0.00411 -0.00562
O14 0.00073 0.00046 0.00004
O15 0.00426 0.00238 -0.00020
O16 0.00022 0.00144 -0.00220
O17 0.00012 -0.00075 -0.00065
O18 -0.00092 0.00020 -0.00174
O19 -0.00116 0.00404 0.00017
O20 0.00853 0.03468 -0.00822
O21 0.00893 0.00738 0.00067
O22 -0.00032 -0.00070 0.00162
O23 0.00036 -0.00065 -0.00021
O24 -0.00017 -0.00010 -0.00076
O25 -0.00049 0.00978 0.01114
O26 0.00649 -0.00549 -0.03217
O27 -0.00400 -0.00083 0.00124
O28 0.00023 -0.00156 -0.00002
O29 0.00016 0.00059 0.00052
O30 0.00020 0.00023 -0.00024
O31 -0.01226 -0.18822 0.07753
O32 -0.00531 0.02090 0.00439
O33 0.00172 -0.00580 -0.00137
O34 -0.00016 -0.00010 -0.00025
O35 -0.00063 -0.00124 -0.00039
O36 0.00036 0.00031 -0.00109
K1 0.00030 0.00065 -0.00098
K2 -0.00046 -0.00186 0.00178
K3 0.00197 -0.00127 -0.00008
K4 0.01233 0.00804 -0.00900
K5 -0.00064 0.00019 0.00038
K6 -0.00415 -0.00054 -0.00266
K7 0.00073 0.00016 0.00065
K8 0.00101 0.00326 0.00007
Sb1 -0.00043 -0.00182 0.00086
Sb2 0.00499 0.00287 0.00094
Sb3 0.00095 -0.00005 -0.00006
Sb4 0.00191 0.09670 -0.04534
Sb5 0.00182 0.00166 0.00001
Sb6 -0.00945 -0.01633 0.00704
Sb7 0.00070 -0.00008 0.00145
Sb8 -0.01167 -0.01554 -0.00159
Sb9 -0.00029 0.00072 0.00097
Sb10 0.00983 0.04179 -0.00215
Sb11 0.00060 0.00129 0.00114
Sb12 0.00075 -0.00109 0.00342
Au1 0.00047 0.00014 -0.00139
Au2 -0.00073 -0.00299 0.00550
Tl1 -0.00201 0.00071 -0.00318
Tl2 0.00039 -0.00003 0.00065

O31 moved by -0.00747 -0.01301 0.00000; energy -159992.159407
O1 0.00037 -0.00031 -0.00119
O2 0.00165 -0.00497 -0.00025
O3 0.00237 0.00504 -0.00127
O4 0.00021 -0.00070 -0.00026
O5 -0.00034 -0.00052 0.00037
O6 -0.00078 -0.00061 -0.00046
O7 -0.00013 -0.00451 0.00060
O8 -0.00147 0.00046 -0.00103
O9 0.01167 -0.00191 0.00263
O10 0.00009 -0.00030 0.00021
O11 -0.00040 -0.00049 0.00082
O12 0.00039 -0.00031 -0.00021
O13 0.00090 -0.00287 0.00562
O14 -0.00087 -0.00213 0.00031
O15 -0.00418 -0.00266 0.00070
O16 -0.00104 -0.00070 0.00100
O17 -0.00099 0.00126 0.00154
O18 0.00004 0.00171 0.00121
O19 0.00007 -0.00443 0.00083
O20 -0.00702 -0.03475 0.00844
O21 -0.00726 -0.00576 -0.00019
O22 -0.00069 0.00004 0.00262
O23 0.00009 -0.00056 0.00061
O24 -0.00016 -0.00087 0.00013
O25 0.00105 -0.01022 -0.01098
O26 -0.00777 0.00523 0.02805
O27 0.00205 0.00160 -0.00159
O28 0.00080 -0.00012 -0.00028
O29 -0.00048 -0.00057 -0.00123
O30 -0.00043 -0.00051 0.00090
O31 0.01484 0.18392 -0.07487
O32 0.00624 -0.02204 -0.00345
O33 -0.00191 0.00708 0.00162
O34 0.00012 -0.00110 -0.00024
O35 0.00043 -0.00016 -0.00029
O36 -0.00038 -0.00116 0.00299
K1 -0.00087 -0.00001 0.00074
K2 0.00041 0.00189 -0.00108
K3 -0.00223 0.00194 -0.00041
K4 -0.01239 -0.00864 0.00920
K5 0.00099 -0.00013 0.00005
K6 0.00387 -0.00002 0.00217
K7 -0.00043 0.00047 0.00009
K8 -0.00129 -0.00263 0.00081
Sb1 0.00063 0.00179 0.00031
Sb2 -0.00658 0.00030 -0.00476
Sb3 0.00050 0.00192 -0.00079
Sb4 -0.00490 -0.09409 0.04686
Sb5 -0.00028 0.00011 -0.00170
Sb6 0.00689 0.01699 -0.01147
Sb7 0.00131 -0.00134 -0.00229
Sb8 0.00922 0.01800 0.00488
Sb9 0.00225 -0.00056 -0.00083
Sb10 -0.00811 -0.04275 -0.00252
Sb11 -0.00094 0.00090 0.00056
Sb12 0.00148 0.00283 0.00074
Au1 0.00018 0.00021 -0.00140
Au2 0.00068 0.00215 -0.00380
Tl1 0.00145 -0.00162 0.00190
Tl2 0.00114 0.00116 -0.00059

O31 moved by 0.00332 0.00017 0.01463; energy -159992.159233
O1 0.00152 0.00087 -0.00282
O2 0.00111 -0.00154 -0.00242
O3 0.01100 -0.00720 0.00235
O4 -0.00179 0.00023 0.00213
O5 -0.00023 -0.00082 0.00120
O6 -0.00094 -0.00017 0.00066
O7 0.00014 -0.00116 -0.00175
O8 0.00133 0.00131 -0.00292
O9 -0.00376 0.00236 -0.00661
O10 0.00019 -0.00022 0.00173
O11 -0.00098 -0.00059 0.00232
O12 0.00038 -0.00014 0.00122
O13 -0.00143 -0.00454 -0.00126
O14 0.00043 -0.00057 -0.00148
O15 0.00109 -0.00015 -0.00186
O16 -0.00097 -0.00028 0.00131
O17 -0.00130 0.00106 0.00256
O18 -0.00110 -0.00036 0.00469
O19 0.00006 -0.00077 -0.00146
O20 0.00248 0.00842 -0.00764
O21 0.00127 0.00017 -0.00266
O22 -0.00086 0.00020 0.00452
O23 -0.00004 -0.00036 0.00156
O24 0.00017 -0.00150 0.00270
O25 -0.00169 0.01005 0.00015
O26 -0.02443 -0.01234 0.04790
O27 -0.00484 0.00115 -0.00278
O28 0.00148 -0.00032 0.00267
O29 0.00106 0.00084 0.00203
O30 0.00020 -0.00068 0.00256
O31 0.04312 0.05307 -0.20544
O32 0.00071 -0.01058 -0.00730
O33 0.01373 -0.00296 -0.00864
O34 0.00091 -0.00103 0.00172
O35 0.00031 -0.00022 0.00191
O36 0.00024 -0.00101 0.00614
K1 0.00016 -0.00040 -0.00120
K2 -0.00010 0.00121 -0.00021
K3 -0.00019 0.00052 0.00010
K4 -0.00521 -0.00338 0.00611
K5 0.00003 0.00021 -0.00039
K6 -0.00458 -0.00320 -0.00098
K7 -0.00020 0.00102 -0.00093
K8 0.00079 -0.00062 0.00016
Sb1 0.00020 -0.00016 -0.00281
Sb2 -0.00701 0.00410 0.00824
Sb3 0.00079 0.00080 -0.00364
Sb4 0.01494 -0.06555 0.09141
Sb5 -0.00082 0.00168 -0.00633
Sb6 -0.00082 0.00072 0.00423
Sb7 0.00288 -0.00084 -0.00529
Sb8 -0.00017 -0.00161 0.01256
Sb9 0.00378 0.00090 -0.00459
Sb10 -0.03584 0.03288 0.07746
Sb11 -0.00351 0.00118 -0.00443
Sb12 -0.00182 0.00138 0.01009
Au1 0.00038 0.00021 -0.00217
Au2 -0.00100 -0.00071 -0.00939
Tl1 -0.00200 -0.00195 -0.00335
Tl2 0.00076 0.00134 -0.00159

O31 moved by -0.00332 -0.00017 -0.01463; energy -159992.159228
O1 -0.00033 -0.00129 0.00209
O2 -0.00071 -0.00005 0.00243
O3 -0.01075 0.00813 -0.00294
O4 0.00128 -0.00093 -0.00210
O5 -0.00146 0.00033 -0.00199
O6 -0.00072 -0.00028 -0.00153
O7 -0.00071 -0.00010 0.00206
O8 -0.00187 -0.00241 0.00309
O9 0.00448 -0.00239 0.00709
O10 -0.00019 -0.00067 -0.00161
O11 0.00087 0.00022 -0.00086
O12 0.00025 0.00001 -0.00144
O13 0.00203 0.00584 0.00132
O14 -0.00057 -0.00112 0.00187
O15 -0.00104 -0.00012 0.00243
O16 0.00014 0.00102 -0.00253
O17 0.00044 -0.00057 -0.00168
O18 0.00019 0.00226 -0.00520
O19 -0.00110 0.00027 0.00248
O20 -0.00125 -0.00967 0.00793
O21 0.00035 0.00144 0.00315
O22 -0.00015 -0.00086 -0.00029
O23 0.00050 -0.00085 -0.00116
O24 -0.00051 0.00052 -0.00332
O25 0.00226 -0.01050 0.00021
O26 0.02411 0.01279 -0.05324
O27 0.00289 -0.00041 0.00243
O28 -0.00044 -0.00137 -0.00297
O29 -0.00138 -0.00080 -0.00274
O30 -0.00042 0.00041 -0.00193
O31 -0.04463 -0.05611 0.20795
O32 -0.00001 0.00985 0.00821
O33 -0.01386 0.00427 0.00882
O34 -0.00096 -0.00016 -0.00221
O35 -0.00052 -0.00119 -0.00259
O36 -0.00027 0.00016 -0.00433
K1 -0.00073 0.00105 0.00095
K2 0.00005 -0.00118 0.00094
K3 -0.00007 0.00015 -0.00055
K4 0.00561 0.00293 -0.00644
K5 0.00030 -0.00014 0.00085
K6 0.00431 0.00259 0.00054
K7 0.00050 -0.00040 0.00166
K8 -0.00111 0.00137 0.00090
Sb1 0.00000 0.00011 0.00400
Sb2 0.00544 -0.00102 -0.01223
Sb3 0.00066 0.00106 0.00279
Sb4 -0.01652 0.06800 -0.08776
Sb5 0.00235 0.00012 0.00461
Sb6 -0.00174 0.00012 -0.00893
Sb7 -0.00085 -0.00056 0.00446
Sb8 -0.00226 0.00396 -0.00940
Sb9 -0.00185 -0.00076 0.00475
Sb10 0.03926 -0.03542 -0.08243
Sb11 0.00318 0.00098 0.00615
Sb12 0.00401 0.00045 -0.00600
Au1 0.00027 0.00013 -0.00063
Au2 0.00102 -0.00006 0.01124
Tl1 0.00144 0.00107 0.00204
Tl2 0.00077 -0.00022 0.00162

O32 moved by 0.01500 0.00000 0.00000; energy -159992.159488
O1 0.00288 0.00243 -0.00108
O2 -0.00480 -0.00131 -0.00109
O3 0.00031 0.00016 -0.00105
O4 -0.00088 -0.00125 0.00125
O5 -0.00184 -0.00010 0.00116
O6 0.00048 -0.00021 0.00133
O7 -0.00409 0.01034 0.00250
O8 0.00318 0.00197 0.00025
O9 0.00017 -0.00192 -0.00108
O10 -0.00003 -0.00022 0.00073
O11 -0.00045 -0.00015 0.00128
O12 0.00048 -0.00026 0.00047
O13 0.00191 0.00045 0.00025
O14 0.00421 -0.00297 0.00052
O15 0.00331 0.00231 0.00594
O16 0.00042 0.00021 -0.00163
O17 -0.00018 -0.00004 0.00035
O18 -0.00099 0.00072 -0.00040
O19 0.00960 -0.00409 -0.00029
O20 0.00394 0.00206 0.00029
O21 0.03513 0.01092 0.00878
O22 -0.00052 -0.00054 0.00207
O23 0.00057 -0.00067 -0.00003
O24 -0.00024 -0.00049 0.00020
O25 -0.00459 -0.01184 0.02901
O26 -0.00273 0.00171 -0.00332
O27 0.00530 0.00686 -0.01011
O28 0.00041 -0.00022 0.00065
O29 0.00021 0.00020 -0.00033
O30 -0.00024 0.00054 -0.00010
O31 -0.00419 -0.00391 0.00115
O32 -0.15689 -0.06364 -0.07259
O33 0.01539 0.01701 -0.00381
O34 0.00029 -0.00046 -0.00004
O35 -0.00039 -0.00073 0.00015
O36 -0.00001 -0.00036 0.00087
K1 0.00105 0.00052 0.00012
K2 0.00348 0.00077 0.00031
K3 0.01570 -0.00743 0.01079
K4 -0.00208 0.00323 0.00231
K5 -0.00165 -0.00061 -0.00112
K6 -0.00047 -0.00294 -0.00030
K7 0.00018 0.00049 0.00028
K8 -0.00049 0.00115 0.00037
Sb1 -0.00195 0.00008 0.00041
Sb2 0.00379 -0.00233 -0.00413
Sb3 0.00103 0.00108 -0.00260
Sb4 -0.00257 -0.00103 0.00143
Sb5 0.00186 0.00016 -0.00212
Sb6 -0.01962 -0.00099 -0.01086
Sb7 0.00067 0.00013 0.00014
Sb8 0.06992 0.03054 0.04063
Sb9 0.00199 0.00051 -0.00022
Sb10 0.04497 0.01158 -0.00064
Sb11 -0.00032 0.00029 0.00048
Sb12 -0.01915 0.00126 0.00570
Au1 0.00062 0.00015 -0.00082
Au2 -0.00012 -0.00042 0.00109
Tl1 -0.00229 0.00082 -0.00250
Tl2 0.00032 0.00048 -0.00094

O32 moved by -0.01500 0.00000 0.00000; energy -159992.159464
O1 -0.00168 -0.00282 0.00030
O2 0.00525 -0.00024 0.00107
O3 0.00018 0.00062 0.00059
O4 0.00038 0.00053 -0.00120
O5 0.00014 -0.00037 -0.00194
O6 -0.00213 -0.00025 -0.00216
O7 0.00355 -0.01176 -0.00220
O8 -0.00368 -0.00305 -0.00010
O9 0.00056 0.00188 0.00153
O10 0.00003 -0.00067 -0.00061
O11 0.00034 -0.00022 0.00018
O12 0.00015 0.00013 -0.00069
O13 -0.00131 0.00087 -0.00025
O14 -0.00434 0.00132 -0.00020
O15 -0.00314 -0.00257 -0.00542
O16 -0.00124 0.00054 0.00042
O17 -0.00068 0.00054 0.00054
O18 0.00010 0.00120 -0.00015
O19 -0.01065 0.00364 0.00129
O20 -0.00278 -0.00326 -0.00005
O21 -0.03454 -0.00955 -0.00835
O22 -0.00049 -0.00012 0.00216
O23 -0.00012 -0.00054 0.00043
O24 -0.00009 -0.00048 -0.00082
O25 0.00544 0.01162 -0.02874
O26 0.00146 -0.00176 -0.00065
O27 -0.00715 -0.00603 0.00950
O28 0.00062 -0.00146 -0.00094
O29 -0.00054 -0.00018 -0.00038
O30 0.00001 -0.00082 0.00076
O31 0.00412 0.00463 -0.00157
O32 0.16015 0.06712 0.07609
O33 -0.01522 -0.01541 0.00400
O34 -0.00034 -0.00075 -0.00045
O35 0.00018 -0.00067 -0.00083
O36 -0.00002 -0.00050 0.00103
K1 -0.00160 0.00013 -0.00037
K2 -0.00357 -0.00081 0.00049
K3 -0.01536 0.00763 -0.01062
K4 0.00266 -0.00362 -0.00271
K5 0.00198 0.00067 0.00154
K6 0.00022 0.00235 -0.00018
K7 0.00012 0.00015 0.00045
K8 0.00022 -0.00056 0.00045
Sb1 0.00214 -0.00011 0.00076
Sb2 -0.00538 0.00539 0.00031
Sb3 0.00043 0.00078 0.00173
Sb4 0.00167 -0.00107 0.00388
Sb5 -0.00031 0.00161 0.00042
Sb6 0.01710 0.00184 0.00643
Sb7 0.00133 -0.00156 -0.00097
Sb8 -0.07491 -0.03156 -0.04084
Sb9 -0.00004 -0.00035 0.00036
Sb10 -0.04340 -0.01317 -0.00391
Sb11 -0.00001 0.00189 0.00123
Sb12 0.02123 0.00048 -0.00142
Au1 0.00003 0.00019 -0.00196
Au2 0.00008 -0.00037 0.00064
Tl1 0.00169 -0.00171 0.00118
Tl2 0.00121 0.00065 0.00100

O32 moved by 0.00747 0.01301 0.00000; energy -159992.158562
O1 0.00419 0.00587 -0.00017
O2 -0.00321 0.00812 0.00901
O3 -0.00364 0.00296 -0.00107
O4 -0.00073 -0.00037 -0.00022
O5 -0.00141 -0.00151 -0.00003
O6 -0.00059 -0.00055 -0.00031
O7 0.00351 0.03287 0.00590
O8 0.00390 0.00609 0.00017
O9 -0.00744 0.00435 -0.00022
O10 -0.00003 -0.00060 0.00000
O11 -0.00006 -0.00015 0.00069
O12 0.00037 -0.00025 0.00002
O13 0.00077 0.00155 0.00016
O14 0.00388 -0.00308 0.00135
O15 0.00595 0.00079 0.00685
O16 0.00040 -0.00056 -0.00176
O17 -0.00040 0.00038 0.00041
O18 -0.00104 0.00063 0.00037
O19 0.00782 -0.00522 0.00111
O20 0.00424 0.00577 0.00016
O21 0.03091 0.00377 0.00709
O22 -0.00057 -0.00040 0.00197
O23 0.00043 -0.00084 -0.00038
O24 -0.00033 -0.00080 -0.00020
O25 -0.01221 -0.02060 -0.00143
O26 -0.00236 0.00596 -0.00936
O27 0.00778 0.00222 -0.00931
O28 0.00068 -0.00018 0.00069
O29 0.00019 0.00054 -0.00051
O30 0.00008 0.00120 -0.00108
O31 -0.01033 0.02459 -0.00711
O32 -0.13315 -0.24701 0.02761
O33 0.02614 0.01870 -0.00613
O34 0.00007 -0.00033 -0.00022
O35 -0.00026 -0.00044 -0.00019
O36 0.00021 -0.00004 -0.00041
K1 0.00045 0.00139 0.00067
K2 0.00208 0.00330 0.00141
K3 0.00098 0.00226 -0.00021
K4 0.00192 0.00254 -0.00020
K5 -0.00158 0.00002 -0.00136
K6 -0.00241 -0.00450 -0.00035
K7 0.00091 -0.00003 -0.00047
K8 0.00028 -0.00066 -0.00051
Sb1 -0.00074 -0.00005 0.00112
Sb2 0.01354 -0.02021 -0.00768
Sb3 0.00061 0.00161 -0.00043
Sb4 0.00515 -0.01564 0.00838
Sb5 0.00107 0.00145 -0.00177
Sb6 -0.01796 -0.00246 -0.00939
Sb7 0.00154 0.00045 -0.00001
Sb8 0.05153 0.06991 0.03313
Sb9 0.00117 -0.00080 0.00120
Sb10 0.04254 0.11523 -0.05628
Sb11 -0.00047 -0.00061 0.00144
Sb12 -0.02476 0.00320 0.00773
Au1 0.00048 0.00035 -0.00136
Au2 -0.00042 -0.00057 0.00291
Tl1 0.00001 -0.00019 -0.00071
Tl2 0.00034 0.00054 -0.00062

O32 moved by -0.00747 -0.01301 0.00000; energy -159992.158577
O1 -0.00299 -0.00628 -0.00067
O2 0.00371 -0.00974 -0.00918
O3 0.00412 -0.00219 0.00057
O4 0.00024 -0.00032 0.00025
O5 -0.00029 0.00103 -0.00077
O6 -0.00109 0.00009 -0.00055
O7 -0.00432 -0.03509 -0.00564
O8 -0.00435 -0.00722 -0.00001
O9 0.00815 -0.00432 0.00068
O10 0.00003 -0.00029 0.00011
O11 -0.00005 -0.00022 0.00076
O12 0.00026 0.00013 -0.00025
O13 -0.00016 -0.00021 -0.00015
O14 -0.00398 0.00140 -0.00102
O15 -0.00582 -0.00102 -0.00628
O16 -0.00122 0.00131 0.00055
O17 -0.00046 0.00011 0.00048
O18 0.00015 0.00127 -0.00091
O19 -0.00886 0.00469 -0.00009
O20 -0.00302 -0.00685 0.00009
O21 -0.02972 -0.00203 -0.00656
O22 -0.00045 -0.00027 0.00225
O23 0.00002 -0.00038 0.00078
O24 0.00000 -0.00017 -0.00042
O25 0.01294 0.02005 0.00238
O26 0.00109 -0.00601 0.00533
O27 -0.00961 -0.00154 0.00870
O28 0.00034 -0.00151 -0.00097
O29 -0.00052 -0.00051 -0.00019
O30 -0.00030 -0.00147 0.00174
O31 0.00992 -0.02335 0.00664
O32 0.13824 0.24152 -0.01393
O33 -0.02545 -0.01687 0.00625
O34 -0.00012 -0.00087 -0.00027
O35 0.00005 -0.00098 -0.00048
O36 -0.00023 -0.00081 0.00229
K1 -0.00099 -0.00074 -0.00092
K2 -0.00222 -0.00337 -0.00056
K3 -0.00145 -0.00147 -0.00044
K4 -0.00136 -0.00287 -0.00018
K5 0.00191 0.00007 0.00176
K6 0.00217 0.00388 -0.00015
K7 -0.00061 0.00066 0.00122
K8 -0.00053 0.00122 0.00131
Sb1 0.00095 0.00000 0.00006
Sb2 -0.01524 0.02334 0.00394
Sb3 0.00085 0.00024 -0.00040
Sb4 -0.00606 0.01336 -0.00296
Sb5 0.00048 0.00035 0.00006
Sb6 0.01537 0.00324 0.00485
Sb7 0.00046 -0.00186 -0.00082
Sb8 -0.05959 -0.07210 -0.03583
Sb9 0.00076 0.00094 -0.00105
Sb10 -0.03909 -0.10718 0.04427
Sb11 0.00015 0.00279 0.00026
Sb12 0.02672 -0.00126 -0.00337
Au1 0.00018 0.00000 -0.00139
Au2 0.00038 -0.00022 -0.00116
Tl1 -0.00064 -0.00067 -0.00061
Tl2 0.00118 0.00058 0.00068

O32 moved by 0.00332 0.00017 0.01463; energy -159992.158656
O1 0.00092 0.00065 -0.00283
O2 -0.00037 0.01007 -0.00084
O3 -0.00124 0.00021 -0.00290
O4 -0.00056 -0.00180 0.00257
O5 0.00036 0.00033 0.00549
O6 0.00074 -0.00034 0.00226
O7 -0.00243 -0.00634 -0.00707
O8 0.00090 0.00007 -0.00180
O9 -0.00034 -0.00160 -0.00363
O10 0.00072 0.00035 0.00339
O11 -0.00073 -0.00058 0.00276
O12 0.00055 -0.00030 0.00196
O13 0.00065 0.00043 -0.00107
O14 0.00054 -0.00002 -0.00208
O15 0.00684 0.00224 0.00084
O16 -0.00147 0.00104 0.00144
O17 -0.00037 0.00040 0.00174
O18 -0.00129 0.00139 0.00228
O19 0.00269 -0.00015 -0.00319
O20 0.00162 0.00013 -0.00165
O21 0.00252 0.00236 -0.00564
O22 -0.00033 -0.00033 0.00435
O23 0.00000 -0.00026 0.00207
O24 0.00002 -0.00035 0.00285
O25 0.02672 -0.02118 0.05691
O26 -0.00007 -0.00518 -0.00240
O27 -0.00843 -0.00426 -0.00325
O28 0.00059 0.00038 0.00169
O29 -0.00007 -0.00030 0.00086
O30 -0.00020 -0.00165 0.00249
O31 -0.00316 0.00532 -0.00734
O32 -0.10590 0.04780 -0.25050
O33 0.01055 0.00980 -0.00882
O34 0.00041 -0.00076 0.00135
O35 -0.00066 -0.00085 0.00204
O36 -0.00006 -0.00081 0.00335
K1 0.00119 0.00007 -0.00364
K2 0.00111 0.00060 0.00098
K3 0.01345 -0.00706 0.01182
K4 0.00366 -0.00168 0.00078
K5 -0.00133 -0.00099 -0.00036
K6 0.00003 -0.00077 0.00043
K7 0.00068 0.00049 -0.00097
K8 -0.00055 0.00068 0.00031
Sb1 -0.00060 0.00081 -0.00304
Sb2 0.00018 -0.00299 0.00855
Sb3 -0.00098 0.00222 -0.00652
Sb4 -0.00160 0.00019 0.00873
Sb5 0.00131 -0.00218 -0.00727
Sb6 -0.00728 0.00002 0.00150
Sb7 0.00149 -0.00157 -0.00434
Sb8 0.05788 0.03451 0.10097
Sb9 0.00140 0.00192 -0.00395
Sb10 0.00498 -0.06615 0.09832
Sb11 0.00012 0.00123 -0.00286
Sb12 -0.00076 0.00288 0.01395
Au1 0.00081 0.00000 -0.00230
Au2 0.00015 -0.00045 -0.00082
Tl1 -0.00535 0.00186 -0.00566
Tl2 0.00038 0.00040 -0.00220

O32 moved by -0.00332 -0.00017 -0.01463; energy -159992.158604
O1 0.00026 -0.00108 0.00210
O2 0.00079 -0.01179 0.00081
O3 0.00173 0.00058 0.00247
O4 0.00007 0.00108 -0.00252
O5 -0.00205 -0.00081 -0.00623
O6 -0.00238 -0.00011 -0.00310
O7 0.00185 0.00511 0.00737
O8 -0.00144 -0.00116 0.00197
O9 0.00107 0.00157 0.00409
O10 -0.00071 -0.00124 -0.00326
O11 0.00061 0.00020 -0.00130
O12 0.00009 0.00016 -0.00218
O13 -0.00004 0.00091 0.00111
O14 -0.00069 -0.00167 0.00247
O15 -0.00677 -0.00251 -0.00024
O16 0.00064 -0.00029 -0.00267
O17 -0.00050 0.00010 -0.00086
O18 0.00038 0.00053 -0.00282
O19 -0.00372 -0.00033 0.00419
O20 -0.00039 -0.00124 0.00190
O21 -0.00074 -0.00068 0.00623
O22 -0.00069 -0.00034 -0.00012
O23 0.00045 -0.00094 -0.00167
O24 -0.00037 -0.00063 -0.00348
O25 -0.02735 0.02181 -0.05879
O26 -0.00119 0.00519 -0.00155
O27 0.00652 0.00499 0.00290
O28 0.00045 -0.00206 -0.00200
O29 -0.00026 0.00032 -0.00158
O30 -0.00003 0.00136 -0.00183
O31 0.00309 -0.00470 0.00694
O32 0.11091 -0.04762 0.25787
O33 -0.01062 -0.00859 0.00897
O34 -0.00046 -0.00044 -0.00184
O35 0.00047 -0.00054 -0.00273
O36 0.00004 -0.00005 -0.00145
K1 -0.00178 0.00058 0.00340
K2 -0.00129 -0.00071 -0.00003
K3 -0.01293 0.00725 -0.01184
K4 -0.00308 0.00133 -0.00111
K5 0.00165 0.00105 0.00081
K6 -0.00028 0.00018 -0.00087
K7 -0.00038 0.00013 0.00170
K8 0.00028 -0.00009 0.00053
Sb1 0.00078 -0.00083 0.00423
Sb2 -0.00171 0.00606 -0.01251
Sb3 0.00241 -0.00033 0.00564
Sb4 0.00066 -0.00235 -0.00351
Sb5 0.00024 0.00392 0.00556
Sb6 0.00465 0.00074 -0.00620
Sb7 0.00054 0.00014 0.00352
Sb8 -0.06531 -0.03670 -0.10156
Sb9 0.00055 -0.00175 0.00410
Sb10 -0.00225 0.06849 -0.10445
Sb11 -0.00046 0.00094 0.00458
Sb12 0.00300 -0.00104 -0.00980
Au1 -0.00015 0.00034 -0.00051
Au2 -0.00018 -0.00034 0.00254
Tl1 0.00488 -0.00280 0.00442
Tl2 0.00115 0.00073 0.00223

O33 moved by 0.01500 0.00000 0.00000; energy -159992.158586
O1 0.00329 0.00372 -0.01064
O2 0.00027 0.00287 0.00090
O3 0.00796 0.00043 -0.00039
O4 -0.00014 -0.00017 -0.00016
O5 -0.00142 0.00015 -0.00112
O6 -0.00122 -0.00135 0.00060
O7 -0.00048 0.00829 0.00039
O8 0.03506 0.01580 -0.00711
O9 0.00751 -0.00006 0.00020
O10 -0.00020 -0.00039 -0.00007
O11 -0.00022 -0.00002 0.00059
O12 0.00036 -0.00019 0.00028
O13 0.00036 -0.00289 -0.00110
O14 0.00415 -0.00428 -0.00657
O15 0.00095 -0.00017 0.00017
O16 0.00020 0.00019 -0.00044
O17 0.00037 0.00067 0.00127
O18 0.00037 0.00105 -0.00116
O19 0.01600 -0.02334 -0.00700
O20 0.00049 -0.00943 -0.00020
O21 0.00785 0.00079 0.00013
O22 -0.00081 -0.00056 0.00124
O23 0.00024 -0.00087 0.00040
O24 0.00016 -0.00049 -0.00040
O25 0.00435 0.00331 0.00729
O26 0.00203 -0.00468 0.00822
O27 -0.02461 0.00124 0.00161
O28 -0.00068 -0.00089 -0.00047
O29 -0.00018 -0.00037 -0.00044
O30 -0.00048 0.00011 0.00085
O31 0.03073 -0.01525 0.00696
O32 0.01559 0.02034 0.00760
O33 -0.27707 -0.00015 -0.00481
O34 0.00009 -0.00084 -0.00018
O35 0.00007 -0.00065 -0.00034
O36 -0.00090 -0.00049 0.00241
K1 -0.00021 0.00001 -0.00082
K2 -0.00066 -0.00076 0.00138
K3 0.00296 0.00029 -0.00009
K4 -0.00438 -0.00019 -0.00003
K5 0.00411 -0.00010 -0.00063
K6 0.00196 -0.00062 -0.00041
K7 -0.00019 0.00027 0.00032
K8 -0.00104 0.00172 0.00199
Sb1 -0.00074 0.00080 0.00007
Sb2 -0.00944 -0.02043 0.00649
Sb3 0.00200 0.00065 -0.00068
Sb4 -0.00913 0.02000 -0.00525
Sb5 0.00107 0.00086 0.00011
Sb6 -0.01145 0.01215 0.00464
Sb7 -0.00071 0.00012 -0.00021
Sb8 -0.01107 -0.01029 -0.00482
Sb9 0.00240 -0.00103 -0.00065
Sb10 0.10521 0.02249 0.03909
Sb11 -0.00042 0.00151 0.00035
Sb12 0.09803 -0.01968 -0.03809
Au1 0.00165 0.00115 0.00165
Au2 0.00178 -0.00079 -0.00239
Tl1 -0.00247 -0.00047 -0.00060
Tl2 0.00073 0.00089 0.00012

O33 moved by -0.01500 0.00000 0.00000; energy -159992.158580
O1 -0.00214 -0.00408 0.00972
O2 0.00014 -0.00447 -0.00093
O3 -0.00749 0.00037 -0.00014
O4 -0.00036 -0.00053 0.00020
O5 -0.00027 -0.00063 0.00033
O6 -0.00044 0.00089 -0.00145
O7 -0.00015 -0.00957 -0.00008
O8 -0.03454 -0.01654 0.00723
O9 -0.00681 0.00013 0.00026
O10 0.00021 -0.00050 0.00019
O11 0.00010 -0.00035 0.00086
O12 0.00028 0.00006 -0.00050
O13 0.00025 0.00425 0.00109
O14 -0.00437 0.00265 0.00696
O15 -0.00090 -0.00011 0.00036
O16 -0.00103 0.00054 -0.00077
O17 -0.00123 -0.00017 -0.00038
O18 -0.00126 0.00086 0.00063
O19 -0.01691 0.02244 0.00804
O20 0.00078 0.00835 0.00046
O21 -0.00623 0.00083 0.00036
O22 -0.00020 -0.00011 0.00299
O23 0.00021 -0.00034 0.00001
O24 -0.00049 -0.00048 -0.00024
O25 -0.00374 -0.00360 -0.00691
O26 -0.00327 0.00477 -0.01245
O27 0.02279 -0.00024 -0.00148
O28 0.00172 -0.00079 0.00014
O29 -0.00014 0.00038 -0.00029
O30 0.00025 -0.00039 -0.00020
O31 -0.03181 0.01649 -0.00749
O32 -0.01502 -0.02157 -0.00666
O33 0.27820 0.00800 0.01740
O34 -0.00015 -0.00037 -0.00032
O35 -0.00027 -0.00075 -0.00036
O36 0.00088 -0.00037 -0.00054
K1 -0.00038 0.00063 0.00055
K2 0.00062 0.00079 -0.00068
K3 -0.00323 0.00034 -0.00038
K4 0.00499 -0.00015 -0.00039
K5 -0.00366 0.00014 0.00120
K6 -0.00222 -0.00022 -0.00024
K7 0.00049 0.00035 0.00043
K8 0.00077 -0.00116 -0.00120
Sb1 0.00094 -0.00082 0.00111
Sb2 0.00794 0.02341 -0.01023
Sb3 -0.00055 0.00121 -0.00017
Sb4 0.00818 -0.02241 0.01073
Sb5 0.00045 0.00091 -0.00179
Sb6 0.00886 -0.01140 -0.00918
Sb7 0.00274 -0.00152 -0.00062
Sb8 0.00872 0.01272 0.00814
Sb9 -0.00044 0.00117 0.00080
Sb10 -0.11176 -0.02724 -0.05066
Sb11 0.00009 0.00067 0.00139
Sb12 -0.08897 0.01850 0.03621
Au1 -0.00100 -0.00079 -0.00441
Au2 -0.00183 0.00001 0.00417
Tl1 0.00190 -0.00040 -0.00068
Tl2 0.00081 0.00023 -0.00006

O33 moved by 0.00747 0.01301 0.00000; energy -159992.159402
O1 0.00553 0.00051 -0.01164
O2 0.00037 0.00343 0.00013
O3 0.00405 0.00109 -0.00091
O4 -0.00001 0.00027 -0.00020
O5 -0.00095 -0.00029 -0.00132
O6 -0.00143 -0.00063 -0.00039
O7 0.00150 0.00922 -0.00097
O8 0.02684 0.00572 -0.00436
O9 0.00388 0.00158 0.00033
O10 0.00009 -0.00073 0.00021
O11 0.00002 0.00023 0.00083
O12 0.00016 0.00022 0.00033
O13 0.00021 0.00132 -0.00059
O14 -0.00083 -0.00300 -0.00048
O15 0.00054 0.00137 0.00050
O16 -0.00020 0.00040 -0.00045
O17 0.00002 0.00012 0.00083
O18 -0.00015 0.00069 -0.00048
O19 -0.00852 0.00006 0.00205
O20 -0.00126 0.00059 -0.00123
O21 0.00416 0.00241 0.00036
O22 -0.00078 -0.00055 0.00143
O23 0.00000 -0.00081 0.00072
O24 0.00006 -0.00066 -0.00017
O25 0.00509 0.00131 0.00625
O26 -0.00280 -0.00322 -0.00265
O27 -0.01180 0.00157 0.02963
O28 -0.00037 -0.00183 0.00098
O29 -0.00092 0.00086 0.00123
O30 0.00055 0.00019 0.00169
O31 0.00645 -0.00866 0.00221
O32 0.02174 0.01942 0.00884
O33 -0.13882 -0.11448 -0.09823
O34 0.00012 -0.00039 0.00037
O35 -0.00031 -0.00086 0.00022
O36 -0.00016 -0.00050 0.00181
K1 -0.00084 -0.00002 -0.00190
K2 -0.00123 -0.00156 0.00144
K3 0.00134 -0.00335 0.00245
K4 -0.00197 0.00083 0.00000
K5 0.00165 0.00252 -0.00069
K6 0.00082 0.01752 0.01114
K7 0.00003 -0.00009 0.00021
K8 0.00044 0.00048 0.00072
Sb1 0.00045 -0.00105 -0.00025
Sb2 -0.00865 -0.01451 0.00400
Sb3 0.00120 0.00030 -0.00023
Sb4 -0.00139 0.00414 0.00035
Sb5 0.00126 0.00232 -0.00089
Sb6 -0.00153 -0.00260 -0.00385
Sb7 0.00027 0.00033 -0.00076
Sb8 -0.01041 -0.01292 -0.00602
Sb9 0.00057 -0.00072 -0.00070
Sb10 0.07861 0.05532 0.04764
Sb11 -0.00012 0.00126 -0.00129
Sb12 0.02619 0.03443 0.01173
Au1 0.00182 0.00108 0.00141
Au2 -0.00001 -0.00054 0.00039
Tl1 -0.00138 0.00038 -0.00127
Tl2 0.00083 0.00047 -0.00043

O33 moved by -0.00747 -0.01301 0.00000; energy -159992.159371
O1 -0.00427 -0.00092 0.01070
O2 0.00005 -0.00506 -0.00017
O3 -0.00357 -0.00031 0.00044
O4 -0.00049 -0.00098 0.00024
O5 -0.00074 -0.00019 0.00055
O6 -0.00023 0.00018 -0.00047
O7 -0.00207 -0.01053 0.00127
O8 -0.02689 -0.00687 0.00454
O9 -0.00316 -0.00159 0.00013
O10 -0.00008 -0.00016 -0.00009
O11 -0.00013 -0.00061 0.00062
O12 0.00047 -0.00035 -0.00056
O13 0.00040 0.00004 0.00061
O14 0.00062 0.00134 0.00091
O15 -0.00051 -0.00163 0.00004
O16 -0.00063 0.00035 -0.00077
O17 -0.00089 0.00037 0.00005
O18 -0.00075 0.00122 -0.00005
O19 0.00738 -0.00038 -0.00097
O20 0.00247 -0.00164 0.00146
O21 -0.00266 -0.00079 0.00012
O22 -0.00024 -0.00012 0.00280
O23 0.00046 -0.00040 -0.00031
O24 -0.00041 -0.00032 -0.00046
O25 -0.00449 -0.00157 -0.00590
O26 0.00157 0.00327 -0.00141
O27 0.01023 -0.00061 -0.03028
O28 0.00141 0.00014 -0.00128
O29 0.00059 -0.00082 -0.00193
O30 -0.00077 -0.00048 -0.00103
O31 -0.00670 0.00969 -0.00268
O32 -0.02164 -0.02087 -0.00801
O33 0.14479 0.11567 0.10179
O34 -0.00017 -0.00082 -0.00086
O35 0.00011 -0.00054 -0.00090
O36 0.00013 -0.00035 0.00009
K1 0.00027 0.00066 0.00165
K2 0.00119 0.00157 -0.00075
K3 -0.00165 0.00403 -0.00295
K4 0.00259 -0.00120 -0.00038
K5 -0.00132 -0.00244 0.00113
K6 -0.00123 -0.01737 -0.01097
K7 0.00026 0.00071 0.00054
K8 -0.00071 0.00009 0.00010
Sb1 -0.00025 0.00101 0.00143
Sb2 0.00701 0.01768 -0.00784
Sb3 0.00024 0.00157 -0.00062
Sb4 0.00045 -0.00642 0.00504
Sb5 0.00029 -0.00055 -0.00081
Sb6 -0.00090 0.00329 -0.00080
Sb7 0.00175 -0.00175 -0.00006
Sb8 0.00814 0.01538 0.00942
Sb9 0.00138 0.00088 0.00084
Sb10 -0.08236 -0.05741 -0.05659
Sb11 -0.00022 0.00092 0.00298
Sb12 -0.02444 -0.03246 -0.00716
Au1 -0.00116 -0.00074 -0.00417
Au2 -0.00003 -0.00025 0.00135
Tl1 0.00083 -0.00127 -0.00003
Tl2 0.00071 0.00066 0.00048

O33 moved by 0.00332 0.00017 0.01463; energy -159992.158765
O1 -0.00628 -0.00310 -0.00183
O2 0.00093 -0.00011 -0.00212
O3 0.00180 0.00039 -0.00235
O4 -0.00042 -0.00061 0.00114
O5 -0.00120 -0.00105 0.00179
O6 -0.00068 -0.00199 0.00199
O7 0.00101 0.00174 -0.00305
O8 0.01531 0.00565 -0.00894
O9 0.00183 0.00008 -0.00150
O10 0.00050 -0.00072 0.00223
O11 -0.00049 -0.00050 0.00218
O12 0.00030 -0.00012 0.00205
O13 -0.00047 -0.00040 -0.00231
O14 -0.00498 0.00239 -0.00186
O15 0.00039 0.00018 -0.00074
O16 -0.00012 0.00052 0.00068
O17 0.00118 0.00121 0.00318
O18 -0.00131 0.00069 0.00100
O19 0.00647 -0.01009 -0.00912
O20 -0.00072 -0.00197 -0.00315
O21 0.00231 0.00119 -0.00156
O22 -0.00009 -0.00001 0.00488
O23 0.00002 -0.00034 0.00216
O24 -0.00044 -0.00080 0.00133
O25 0.00688 0.00429 0.00115
O26 0.00723 -0.00508 0.00107
O27 -0.00443 0.03223 0.04910
O28 -0.00075 0.00027 0.00500
O29 -0.00062 0.00108 0.00186
O30 0.00093 0.00021 0.00291
O31 -0.00083 -0.00041 -0.00566
O32 0.00018 -0.00038 -0.00582
O33 -0.06987 -0.10581 -0.24157
O34 0.00050 -0.00041 0.00145
O35 -0.00079 -0.00034 0.00235
O36 -0.00003 -0.00072 0.00430
K1 -0.00190 -0.00062 -0.00399
K2 -0.00018 -0.00057 0.00055
K3 0.00057 0.00467 0.00022
K4 -0.00099 -0.00005 0.00060
K5 0.00064 0.00007 0.00071
K6 0.00032 0.01176 0.00977
K7 0.00022 -0.00002 -0.00065
K8 0.00098 0.00013 0.00052
Sb1 -0.00081 -0.00068 -0.00331
Sb2 -0.00029 -0.00230 0.00903
Sb3 0.00106 0.00221 -0.00416
Sb4 -0.00469 0.00445 0.00983
Sb5 0.00331 0.00210 -0.00590
Sb6 -0.00247 0.00052 0.00491
Sb7 0.00099 -0.00089 -0.00422
Sb8 -0.00444 -0.00365 0.00630
Sb9 0.00049 0.00041 -0.00431
Sb10 0.07812 0.03780 0.10546
Sb11 -0.00150 -0.00093 -0.00503
Sb12 -0.02393 0.02834 0.09155
Au1 -0.00016 0.00015 -0.00364
Au2 0.00115 -0.00052 -0.00275
Tl1 -0.00070 -0.00032 -0.00199
Tl2 0.00099 0.00075 -0.00167

O33 moved by -0.00332 -0.00017 -0.01463; energy -159992.158729
O1 0.00750 0.00268 0.00113
O2 -0.00053 -0.00151 0.00214
O3 -0.00135 0.00040 0.00191
O4 -0.00008 -0.00010 -0.00112
O5 -0.00050 0.00055 -0.00257
O6 -0.00098 0.00151 -0.00284
O7 -0.00159 -0.00302 0.00334
O8 -0.01592 -0.00679 0.00903
O9 -0.00113 -0.00011 0.00197
O10 -0.00050 -0.00017 -0.00211
O11 0.00037 0.00012 -0.00072
O12 0.00033 -0.00002 -0.00227
O13 0.00108 0.00175 0.00235
O14 0.00485 -0.00406 0.00228
O15 -0.00034 -0.00046 0.00131
O16 -0.00069 0.00022 -0.00190
O17 -0.00201 -0.00070 -0.00228
O18 0.00041 0.00122 -0.00154
O19 -0.00769 0.00976 0.01017
O20 0.00194 0.00090 0.00340
O21 -0.00069 0.00044 0.00206
O22 -0.00092 -0.00065 -0.00063
O23 0.00044 -0.00087 -0.00177
O24 0.00010 -0.00018 -0.00196
O25 -0.00634 -0.00462 -0.00073
O26 -0.00866 0.00519 -0.00522
O27 0.00280 -0.03285 -0.05126
O28 0.00177 -0.00194 -0.00526
O29 0.00029 -0.00105 -0.00257
O30 -0.00115 -0.00048 -0.00225
O31 0.00073 0.00129 0.00523
O32 0.00065 -0.00037 0.00684
O33 0.07507 0.11138 0.24745
O34 -0.00055 -0.00079 -0.00194
O35 0.00058 -0.00106 -0.00302
O36 0.00001 -0.00013 -0.00240
K1 0.00136 0.00128 0.00377
K2 0.00013 0.00058 0.00018
K3 -0.00084 -0.00399 -0.00066
K4 0.00159 -0.00031 -0.00095
K5 0.00000 -0.00009 0.00016
K6 -0.00064 -0.01182 -0.01002
K7 0.00008 0.00066 0.00139
K8 -0.00123 0.00044 0.00031
Sb1 0.00099 0.00065 0.00449
Sb2 -0.00122 0.00552 -0.01299
Sb3 0.00040 -0.00032 0.00331
Sb4 0.00381 -0.00668 -0.00459
Sb5 -0.00173 -0.00031 0.00418
Sb6 -0.00004 0.00017 -0.00964
Sb7 0.00101 -0.00053 0.00339
Sb8 0.00203 0.00606 -0.00315
Sb9 0.00144 -0.00027 0.00445
Sb10 -0.08385 -0.04200 -0.11428
Sb11 0.00117 0.00308 0.00672
Sb12 0.02799 -0.02732 -0.08796
Au1 0.00080 0.00018 0.00083
Au2 -0.00120 -0.00026 0.00451
Tl1 0.00014 -0.00057 0.00067
Tl2 0.00053 0.00038 0.00171

O34 moved by 0.01500 0.00000 0.00000; energy -159992.159552
O1 0.00066 0.00007 -0.00031
O2 0.00129 -0.00113 -0.00092
O3 -0.00041 0.00172 -0.00039
O4 0.00418 0.00195 0.00037
O5 0.00087 0.00005 -0.00005
O6 0.00351 -0.00278 0.00526
O7 0.00016 -0.00091 0.00035
O8 -0.00023 -0.00043 0.00051
O9 0.00045 0.00010 0.00095
O10 0.00337 -0.00298 -0.00015
O11 0.00802 0.00323 0.00025
O12 0.03138 -0.00962 0.00716
O13 -0.00089 -0.00003 0.00073
O14 -0.00101 0.00057 0.00189
O15 0.00233 -0.00070 0.00512
O16 -0.00549 -0.00072 -0.00056
O17 0.00212 -0.00333 0.00059
O18 -0.00017 0.00117 -0.00106
O19 -0.00090 -0.00049 0.00157
O20 0.00052 -0.00069 0.00158
O21 0.00062 0.00146 0.00193
O22 0.00122 -0.00225 0.00160
O23 -0.00352 -0.01261 0.00243
O24 -0.00065 0.00118 -0.00182
O25 0.00083 -0.00029 0.00030
O26 -0.00104 -0.00024 -0.00017
O27 -0.00102 0.00009 -0.00027
O28 -0.00163 -0.00121 -0.00060
O29 -0.00542 0.01192 0.02965
O30 0.00669 -0.00758 -0.00945
O31 -0.00039 0.00047 0.00080
O32 0.00067 -0.00047 0.00083
O33 0.00013 0.00072 0.00060
O34 -0.14786 0.05152 -0.06833
O35 -0.00304 0.00672 0.00054
O36 0.01243 -0.01349 0.00112
K1 -0.00126 0.00231 0.00219
K2 0.00055 -0.00085 0.00121
K3 -0.00067 0.00033 -0.00114
K4 0.00027 -0.00011 -0.00091
K5 0.00024 0.00115 -0.00033
K6 0.00110 -0.00061 -0.00119
K7 0.00680 0.00084 -0.00196
K8 -0.00155 -0.00075 -0.00114
Sb1 0.06684 -0.02333 0.03586
Sb2 -0.00125 0.00112 -0.00168
Sb3 -0.01781 0.00261 -0.00819
Sb4 0.00061 -0.00145 0.00127
Sb5 -0.00187 -0.00020 -0.00233
Sb6 0.00070 0.00065 -0.00607
Sb7 0.00697 0.00514 -0.00263
Sb8 -0.00403 0.00079 0.00035
Sb9 -0.01568 -0.00005 0.00208
Sb10 0.00033 0.00028 -0.00377
Sb11 0.04012 -0.01166 0.00521
Sb12 0.00225 0.00041 0.00103
Au1 0.00029 0.00022 -0.00083
Au2 0.00071 -0.00055 -0.00241
Tl1 -0.00074 -0.00198 -0.00060
Tl2 0.00934 0.00467 0.00399

O34 moved by -0.01500 0.00000 0.00000; energy -159992.159538
O1 0.00054 -0.00048 -0.00045
O2 -0.00089 -0.00048 0.00092
O3 0.00089 -0.00093 -0.00005
O4 -0.00469 -0.00268 -0.00038
O5 -0.00257 -0.00051 -0.00075
O6 -0.00506 0.00230 -0.00614
O7 -0.00075 -0.00037 -0.00004
O8 -0.00029 -0.00066 -0.00035
O9 0.00026 -0.00011 -0.00048
O10 -0.00342 0.00219 0.00025
O11 -0.00815 -0.00363 0.00123
O12 -0.03167 0.00970 -0.00744
O13 0.00150 0.00137 -0.00071
O14 0.00088 -0.00224 -0.00151
O15 -0.00228 0.00042 -0.00457
O16 0.00472 0.00142 -0.00069
O17 -0.00297 0.00381 0.00027
O18 -0.00071 0.00075 0.00052
O19 -0.00012 0.00000 -0.00055
O20 0.00071 -0.00041 -0.00132
O21 0.00100 0.00015 -0.00143
O22 -0.00222 0.00157 0.00263
O23 0.00400 0.01157 -0.00204
O24 0.00034 -0.00213 0.00118
O25 -0.00031 -0.00004 0.00007
O26 -0.00023 0.00026 -0.00384
O27 -0.00088 0.00064 -0.00013
O28 0.00264 -0.00040 0.00035
O29 0.00548 -0.01200 -0.03050
O30 -0.00686 0.00720 0.00990
O31 0.00027 0.00041 -0.00127
O32 0.00004 -0.00033 0.00009
O33 -0.00012 0.00052 -0.00042
O34 0.15079 -0.05683 0.07032
O35 0.00290 -0.00795 -0.00117
O36 -0.01232 0.01233 0.00082
K1 0.00070 -0.00167 -0.00244
K2 -0.00058 0.00086 -0.00050
K3 0.00040 0.00035 0.00066
K4 0.00032 -0.00025 0.00051
K5 0.00009 -0.00108 0.00076
K6 -0.00134 0.00000 0.00069
K7 -0.00670 -0.00031 0.00300
K8 0.00126 0.00132 0.00195
Sb1 -0.06959 0.02681 -0.03812
Sb2 -0.00032 0.00198 -0.00222
Sb3 0.01934 -0.00082 0.00750
Sb4 -0.00152 -0.00081 0.00405
Sb5 0.00344 0.00180 0.00058
Sb6 -0.00328 0.00014 0.00145
Sb7 -0.00500 -0.00652 0.00187
Sb8 0.00167 0.00164 0.00289
Sb9 0.01762 0.00028 -0.00188
Sb10 0.00146 -0.00156 -0.00110
Sb11 -0.04055 0.01440 -0.00304
Sb12 -0.00015 0.00143 0.00318
Au1 0.00036 0.00013 -0.00196
Au2 -0.00074 -0.00026 0.00415
Tl1 0.00017 0.00107 -0.00068
Tl2 -0.00748 -0.00334 -0.00359

O34 moved by 0.00747 0.01301 0.00000; energy -159992.159383
O1 0.00054 -0.00008 -0.00057
O2 0.00117 -0.00140 -0.00042
O3 0.00011 0.00106 -0.00052
O4 0.00020 -0.00030 -0.00091
O5 0.00010 0.00112 -0.00014
O6 -0.00271 -0.00201 -0.00125
O7 0.00010 -0.00118 0.00063
O8 -0.00039 -0.00029 0.00015
O9 0.00051 -0.00009 0.00058
O10 -0.00038 0.00298 -0.00015
O11 0.00111 -0.00127 -0.00088
O12 0.00420 -0.00644 0.00168
O13 -0.00069 -0.00040 0.00074
O14 -0.00029 0.00054 0.00076
O15 0.00219 -0.00058 0.00518
O16 -0.00242 0.00799 -0.00981
O17 -0.00160 0.00429 0.00003
O18 0.00361 0.00356 0.00032
O19 -0.00084 -0.00032 0.00078
O20 0.00055 -0.00108 0.00134
O21 0.00067 0.00129 0.00136
O22 -0.00066 0.00229 0.00267
O23 -0.00595 0.02075 -0.00217
O24 0.00716 0.00491 -0.00014
O25 0.00038 0.00044 0.00017
O26 -0.00051 -0.00001 -0.00254
O27 -0.00121 0.00069 0.00003
O28 -0.00031 0.00397 0.00559
O29 0.00635 -0.00920 0.02884
O30 -0.00400 -0.00373 -0.00074
O31 0.00014 0.00074 -0.00019
O32 0.00064 -0.00024 0.00048
O33 -0.00014 0.00100 0.00056
O34 -0.02855 -0.17928 -0.08399
O35 0.00626 0.02902 0.00728
O36 -0.00910 0.00186 0.00168
K1 0.00100 0.00025 -0.00085
K2 -0.00055 0.00097 0.00150
K3 -0.00036 0.00043 -0.00054
K4 0.00004 -0.00077 0.00029
K5 0.00122 -0.00053 0.00014
K6 0.00054 -0.00047 -0.00185
K7 0.00443 0.00379 -0.00242
K8 -0.00171 -0.00036 -0.00076
Sb1 0.01383 0.04096 0.00646
Sb2 -0.00134 0.00170 -0.00157
Sb3 -0.00141 -0.00068 -0.00177
Sb4 -0.00057 -0.00021 0.00263
Sb5 -0.00549 -0.01569 -0.00870
Sb6 0.00105 0.00059 -0.00506
Sb7 -0.00973 -0.01610 0.00242
Sb8 -0.00399 0.00067 0.00058
Sb9 0.00685 0.00119 -0.00162
Sb10 0.00067 -0.00159 -0.00272
Sb11 0.01111 0.10032 0.05081
Sb12 0.00198 0.00026 0.00149
Au1 0.00033 0.00014 -0.00148
Au2 -0.00004 0.00009 0.00316
Tl1 -0.00113 -0.00269 0.00071
Tl2 0.00703 0.00712 0.00284

O34 moved by -0.00747 -0.01301 0.00000; energy -159992.159378
O1 0.00066 -0.00033 -0.00018
O2 -0.00077 -0.00020 0.00042
O3 0.00036 -0.00026 0.00006
O4 -0.00068 -0.00039 0.00095
O5 -0.00177 -0.00161 -0.00065
O6 0.00112 0.00152 0.00045
O7 -0.00069 -0.00009 -0.00032
O8 -0.00013 -0.00080 0.00001
O9 0.00020 0.00008 -0.00011
O10 0.00044 -0.00397 0.00026
O11 -0.00118 0.00092 0.00234
O12 -0.00336 0.00628 -0.00184
O13 0.00129 0.00174 -0.00072
O14 0.00015 -0.00223 -0.00039
O15 -0.00214 0.00031 -0.00463
O16 0.00154 -0.00717 0.00843
O17 0.00073 -0.00379 0.00084
O18 -0.00454 -0.00165 -0.00090
O19 -0.00018 -0.00018 0.00024
O20 0.00067 -0.00001 -0.00108
O21 0.00095 0.00032 -0.00087
O22 -0.00035 -0.00295 0.00156
O23 0.00617 -0.02168 0.00260
O24 -0.00752 -0.00588 -0.00048
O25 0.00015 -0.00078 0.00021
O26 -0.00076 0.00002 -0.00146
O27 -0.00069 0.00004 -0.00044
O28 0.00137 -0.00555 -0.00592
O29 -0.00661 0.00965 -0.02973
O30 0.00379 0.00353 0.00134
O31 -0.00026 0.00014 -0.00028
O32 0.00007 -0.00056 0.00045
O33 0.00015 0.00024 -0.00037
O34 0.02627 0.18424 0.08738
O35 -0.00676 -0.03130 -0.00802
O36 0.00927 -0.00279 0.00023
K1 -0.00156 0.00042 0.00062
K2 0.00051 -0.00095 -0.00079
K3 0.00009 0.00025 0.00006
K4 0.00055 0.00041 -0.00067
K5 -0.00089 0.00060 0.00030
K6 -0.00079 -0.00014 0.00136
K7 -0.00426 -0.00320 0.00338
K8 0.00143 0.00093 0.00158
Sb1 -0.01349 -0.04112 -0.00505
Sb2 -0.00023 0.00140 -0.00233
Sb3 0.00272 0.00264 0.00087
Sb4 -0.00034 -0.00205 0.00269
Sb5 0.00700 0.01760 0.00717
Sb6 -0.00363 0.00019 0.00046
Sb7 0.01184 0.01466 -0.00320
Sb8 0.00162 0.00176 0.00266
Sb9 -0.00492 -0.00111 0.00184
Sb10 0.00110 0.00031 -0.00214
Sb11 -0.00947 -0.10427 -0.05349
Sb12 0.00011 0.00158 0.00272
Au1 0.00033 0.00020 -0.00131
Au2 0.00001 -0.00087 -0.00144
Tl1 0.00057 0.00180 -0.00204
Tl2 -0.00523 -0.00590 -0.00250

O34 moved by 0.00332 0.00017 0.01463; energy -159992.158727
O1 0.00053 -0.00025 0.00038
O2 -0.00016 -0.00068 0.00167
O3 0.00001 0.00080 0.00286
O4 0.00095 -0.00066 -0.00266
O5 -0.00023 -0.00008 -0.00156
O6 0.00714 -0.00331 0.00023
O7 -0.00051 -0.00131 0.00268
O8 -0.00033 -0.00057 0.00177
O9 0.00073 0.00033 0.00283
O10 0.00137 -0.00079 -0.00246
O11 0.00249 -0.00101 -0.00370
O12 0.00455 -0.00231 -0.00549
O13 0.00057 0.00031 0.00237
O14 -0.00115 0.00061 0.00259
O15 0.00231 -0.00067 0.00719
O16 -0.00106 -0.01078 -0.00087
O17 -0.00049 -0.00077 -0.00204
O18 -0.00133 0.00126 -0.00296
O19 -0.00093 -0.00052 0.00265
O20 0.00112 -0.00117 0.00391
O21 0.00063 0.00171 0.00371
O22 0.00017 -0.00115 -0.00045
O23 -0.00180 0.00247 -0.00595
O24 -0.00168 0.00059 -0.00423
O25 0.00092 0.00001 0.00129
O26 -0.00072 -0.00057 -0.00009
O27 -0.00104 0.00048 0.00086
O28 0.00089 0.00596 -0.00121
O29 0.02657 0.02125 0.05922
O30 -0.00919 0.00536 -0.00227
O31 -0.00028 0.00053 0.00198
O32 0.00063 -0.00050 0.00209
O33 0.00010 0.00130 0.00188
O34 -0.09774 -0.04863 -0.24069
O35 -0.00263 -0.00255 -0.00744
O36 0.00816 -0.00747 -0.00543
K1 0.00013 0.00007 0.00112
K2 0.00210 0.00088 -0.00203
K3 -0.00067 0.00059 -0.00190
K4 0.00028 0.00010 -0.00215
K5 0.00006 0.00018 -0.00108
K6 0.00130 -0.00157 -0.00439
K7 -0.00460 -0.00257 0.00751
K8 -0.00288 -0.00124 -0.00216
Sb1 0.05065 -0.02075 0.08965
Sb2 0.00017 0.00165 -0.00562
Sb3 -0.00764 0.00113 0.00357
Sb4 -0.00139 -0.00106 -0.00237
Sb5 -0.00143 -0.00178 0.00483
Sb6 0.00032 0.00040 -0.00917
Sb7 0.00356 0.00634 0.00945
Sb8 -0.00331 0.00017 -0.00288
Sb9 0.00157 -0.00208 0.01216
Sb10 0.00028 -0.00027 -0.00583
Sb11 0.01229 0.05793 0.09367
Sb12 0.00236 0.00038 -0.00114
Au1 -0.00001 0.00014 -0.00044
Au2 0.00062 -0.00058 0.00074
Tl1 -0.00066 -0.00145 -0.00097
Tl2 0.00834 0.00619 0.00679

O34 moved by -0.00332 -0.00017 -0.01463; energy -159992.158699
O1 0.00066 -0.00016 -0.00115
O2 0.00056 -0.00092 -0.00167
O3 0.00046 -0.00001 -0.00330
O4 -0.00147 -0.00005 0.00271
O5 -0.00147 -0.00040 0.00079
O6 -0.00881 0.00286 -0.00103
O7 -0.00007 0.00003 -0.00237
O8 -0.00020 -0.00052 -0.00161
O9 -0.00003 -0.00034 -0.00237
O10 -0.00136 -0.00008 0.00256
O11 -0.00261 0.00063 0.00516
O12 -0.00376 0.00210 0.00536
O13 0.00004 0.00103 -0.00237
O14 0.00102 -0.00228 -0.00223
O15 -0.00226 0.00038 -0.00662
O16 0.00025 0.01162 -0.00035
O17 -0.00038 0.00127 0.00293
O18 0.00045 0.00065 0.00244
O19 -0.00010 0.00003 -0.00163
O20 0.00010 0.00008 -0.00368
O21 0.00100 -0.00009 -0.00321
O22 -0.00120 0.00048 0.00467
O23 0.00226 -0.00374 0.00635
O24 0.00135 -0.00156 0.00359
O25 -0.00039 -0.00034 -0.00092
O26 -0.00055 0.00058 -0.00394
O27 -0.00086 0.00026 -0.00128
O28 0.00015 -0.00765 0.00098
O29 -0.02803 -0.02213 -0.06235
O30 0.00893 -0.00561 0.00299
O31 0.00016 0.00034 -0.00246
O32 0.00009 -0.00030 -0.00116
O33 -0.00009 -0.00006 -0.00170
O34 0.10250 0.04772 0.24651
O35 0.00248 0.00143 0.00684
O36 -0.00822 0.00663 0.00723
K1 -0.00069 0.00057 -0.00132
K2 -0.00217 -0.00086 0.00271
K3 0.00041 0.00009 0.00141
K4 0.00032 -0.00045 0.00176
K5 0.00027 -0.00011 0.00149
K6 -0.00158 0.00099 0.00392
K7 0.00457 0.00306 -0.00645
K8 0.00263 0.00183 0.00297
Sb1 -0.05522 0.02475 -0.09186
Sb2 -0.00172 0.00147 0.00173
Sb3 0.00904 0.00077 -0.00451
Sb4 0.00048 -0.00118 0.00771
Sb5 0.00297 0.00345 -0.00666
Sb6 -0.00289 0.00036 0.00457
Sb7 -0.00151 -0.00769 -0.01033
Sb8 0.00092 0.00224 0.00611
Sb9 0.00050 0.00221 -0.01202
Sb10 0.00149 -0.00101 0.00098
Sb11 -0.01193 -0.05955 -0.09325
Sb12 -0.00026 0.00145 0.00536
Au1 0.00066 0.00021 -0.00232
Au2 -0.00066 -0.00022 0.00107
Tl1 0.00009 0.00052 -0.00031
Tl2 -0.00633 -0.00476 -0.00641

O35 moved by 0.01500 0.00000 0.00000; energy -159992.159435
O1 0.00081 -0.00016 -0.00070
O2 0.00035 -0.00077 -0.00028
O3 -0.00003 -0.00003 -0.00064
O4 0.00132 -0.00072 -0.00024
O5 -0.00320 0.00031 0.00046
O6 -0.00064 -0.00048 0.00013
O7 -0.00003 -0.00044 -0.00031
O8 0.00008 -0.00055 -0.00026
O9 0.00034 -0.00011 0.00008
O10 -0.00297 -0.00569 -0.00116
O11 0.00197 0.00131 0.00042
O12 0.00054 -0.00208 0.00048
O13 0.00019 0.00102 -0.00018
O14 0.00104 -0.00027 -0.00058
O15 0.00014 0.00012 0.00031
O16 0.00224 0.00349 -0.00051
O17 0.00335 -0.00152 0.00030
O18 0.00670 0.00852 0.01040
O19 -0.00022 -0.00032 -0.00007
O20 0.00033 -0.00028 -0.00001
O21 0.00084 0.00111 0.00019
O22 0.00703 -0.00308 0.00160
O23 0.00242 0.00143 0.00002
O24 0.01178 0.01472 -0.00017
O25 -0.00128 0.00009 -0.00097
O26 -0.00122 -0.00036 -0.00014
O27 -0.00072 0.00001 -0.00038
O28 -0.00301 -0.01148 -0.02919
O29 -0.00537 0.00053 0.00019
O30 0.00360 0.00138 -0.00309
O31 -0.00066 0.00017 0.00033
O32 0.00007 -0.00042 -0.00005
O33 0.00017 0.00029 -0.00064
O34 -0.00301 0.00873 -0.00230
O35 -0.16454 -0.07417 0.09651
O36 0.02390 0.00612 -0.00186
K1 -0.00043 0.00100 -0.00056
K2 0.00001 -0.00102 0.00039
K3 -0.00013 0.00063 -0.00007
K4 -0.00019 -0.00028 -0.00087
K5 -0.00126 0.00093 0.00118
K6 -0.00004 -0.00103 0.00107
K7 0.00198 0.00056 0.00048
K8 0.00036 0.00124 -0.00122
Sb1 0.00447 -0.00402 0.00298
Sb2 -0.00118 0.00161 -0.00127
Sb3 -0.00130 0.00203 0.00092
Sb4 0.00115 -0.00171 0.00223
Sb5 0.04118 0.00166 -0.01158
Sb6 -0.00152 -0.00039 -0.00183
Sb7 -0.01645 -0.00188 -0.00202
Sb8 -0.00134 0.00048 0.00221
Sb9 -0.01340 -0.00045 0.00624
Sb10 0.00182 0.00134 -0.00243
Sb11 0.10219 0.05435 -0.06572
Sb12 -0.00003 0.00121 0.00312
Au1 0.00010 0.00030 -0.00038
Au2 0.00097 0.00006 -0.00348
Tl1 0.00048 -0.00076 0.00294
Tl2 0.00027 -0.00228 0.00005

O35 moved by -0.01500 0.00000 0.00000; energy -159992.159459
O1 0.00039 -0.00026 -0.00005
O2 0.00006 -0.00083 0.00028
O3 0.00050 0.00082 0.00018
O4 -0.00181 0.00003 0.00027
O5 0.00151 -0.00071 -0.00119
O6 -0.00103 0.00004 -0.00099
O7 -0.00056 -0.00084 0.00061
O8 -0.00060 -0.00054 0.00042
O9 0.00037 0.00010 0.00039
O10 0.00292 0.00492 0.00130
O11 -0.00204 -0.00159 0.00102
O12 0.00007 0.00198 -0.00071
O13 0.00042 0.00032 0.00020
O14 -0.00116 -0.00141 0.00094
O15 -0.00009 -0.00040 0.00024
O16 -0.00306 -0.00275 -0.00073
O17 -0.00420 0.00200 0.00054
O18 -0.00764 -0.00670 -0.01114
O19 -0.00081 -0.00017 0.00109
O20 0.00089 -0.00081 0.00027
O21 0.00078 0.00050 0.00031
O22 -0.00806 0.00238 0.00262
O23 -0.00197 -0.00265 0.00037
O24 -0.01220 -0.01598 -0.00044
O25 0.00181 -0.00043 0.00135
O26 -0.00006 0.00037 -0.00385
O27 -0.00117 0.00072 -0.00003
O28 0.00368 0.00960 0.02863
O29 0.00498 -0.00054 -0.00095
O30 -0.00394 -0.00169 0.00374
O31 0.00054 0.00070 -0.00080
O32 0.00064 -0.00038 0.00098
O33 -0.00016 0.00095 0.00083
O34 0.00294 -0.00970 0.00181
O35 0.16013 0.06750 -0.09254
O36 -0.02312 -0.00682 0.00375
K1 -0.00013 -0.00034 0.00034
K2 -0.00006 0.00103 0.00032
K3 -0.00014 0.00004 -0.00042
K4 0.00079 -0.00008 0.00049
K5 0.00160 -0.00086 -0.00075
K6 -0.00021 0.00043 -0.00157
K7 -0.00165 0.00006 0.00026
K8 -0.00063 -0.00067 0.00204
Sb1 -0.00422 0.00402 -0.00174
Sb2 -0.00039 0.00149 -0.00263
Sb3 0.00274 -0.00031 -0.00181
Sb4 -0.00204 -0.00056 0.00309
Sb5 -0.03965 0.00055 0.01028
Sb6 -0.00105 0.00115 -0.00277
Sb7 0.01845 0.00056 0.00125
Sb8 -0.00104 0.00195 0.00103
Sb9 0.01526 0.00051 -0.00592
Sb10 -0.00004 -0.00260 -0.00244
Sb11 -0.09834 -0.04728 0.06274
Sb12 0.00212 0.00064 0.00108
Au1 0.00055 0.00004 -0.00243
Au2 -0.00098 -0.00084 0.00516
Tl1 -0.00106 -0.00011 -0.00425
Tl2 0.00126 0.00340 0.00000

O35 moved by 0.00747 0.01301 0.00000; energy -159992.158609
O1 0.00078 -0.00048 -0.00028
O2 -0.00034 -0.00035 0.00064
O3 -0.00009 -0.00139 -0.00002
O4 0.00017 0.00051 -0.00025
O5 -0.00311 0.00538 0.00554
O6 -0.00430 0.00211 0.00001
O7 -0.00020 -0.00057 0.00015
O8 -0.00009 -0.00088 0.00008
O9 0.00026 -0.00008 0.00012
O10 -0.00943 0.02050 0.00451
O11 0.00255 0.00434 0.00049
O12 -0.00778 0.00510 -0.00018
O13 0.00076 0.00143 0.00028
O14 0.00215 0.00070 -0.00148
O15 0.00031 0.00025 0.00079
O16 0.00361 0.00749 -0.00088
O17 0.00331 -0.00156 -0.00044
O18 0.00990 0.00451 0.00953
O19 -0.00029 0.00005 -0.00022
O20 0.00045 -0.00043 -0.00004
O21 0.00089 0.00136 0.00014
O22 0.00557 -0.00376 0.00107
O23 0.00293 0.00500 0.00019
O24 0.02111 0.01714 0.00096
O25 -0.00174 0.00042 -0.00130
O26 -0.00116 -0.00062 0.00004
O27 -0.00078 -0.00001 -0.00007
O28 -0.01133 -0.02102 0.00071
O29 -0.00229 0.00804 -0.00958
O30 0.00550 -0.00060 -0.00448
O31 -0.00044 -0.00019 0.00050
O32 0.00019 -0.00012 0.00007
O33 0.00013 0.00027 0.00005
O34 0.00498 0.03094 -0.00479
O35 -0.14598 -0.23195 0.02519
O36 0.02191 0.00150 -0.00109
K1 0.00112 0.00015 0.00042
K2 -0.00102 -0.00153 0.00054
K3 0.00014 0.00012 -0.00036
K4 -0.00026 -0.00034 -0.00093
K5 0.00018 0.00029 0.00031
K6 -0.00043 0.00028 0.00087
K7 0.00199 0.00319 -0.00099
K8 0.00103 0.00217 0.00041
Sb1 0.01399 -0.02032 0.00694
Sb2 -0.00084 0.00215 -0.00224
Sb3 0.00632 -0.01303 -0.00547
Sb4 0.00082 -0.00114 0.00162
Sb5 0.02686 0.08270 0.03193
Sb6 -0.00135 -0.00167 -0.00193
Sb7 -0.02274 -0.00062 -0.00359
Sb8 -0.00133 -0.00057 0.00190
Sb9 -0.01184 -0.00165 0.00537
Sb10 0.00168 0.00165 -0.00282
Sb11 0.08939 0.09546 -0.05830
Sb12 -0.00005 0.00183 0.00265
Au1 0.00024 0.00026 -0.00091
Au2 0.00063 -0.00013 -0.00334
Tl1 0.00017 0.00163 0.00326
Tl2 -0.00275 -0.00391 -0.00126

O35 moved by -0.00747 -0.01301 0.00000; energy -159992.158638
O1 0.00041 0.00007 -0.00047
O2 0.00074 -0.00126 -0.00063
O3 0.00056 0.00219 -0.00043
O4 -0.00066 -0.00122 0.00028
O5 0.00141 -0.00576 -0.00631
O6 0.00262 -0.00255 -0.00089
O7 -0.00039 -0.00071 0.00016
O8 -0.00043 -0.00021 0.00008
O9 0.00045 0.00007 0.00035
O10 0.00967 -0.02161 -0.00436
O11 -0.00267 -0.00471 0.00096
O12 0.00840 -0.00525 -0.00005
O13 -0.00015 -0.00009 -0.00026
O14 -0.00228 -0.00238 0.00184
O15 -0.00025 -0.00052 -0.00023
O16 -0.00443 -0.00674 -0.00040
O17 -0.00419 0.00206 0.00131
O18 -0.01090 -0.00255 -0.01030
O19 -0.00074 -0.00053 0.00123
O20 0.00078 -0.00066 0.00029
O21 0.00073 0.00025 0.00035
O22 -0.00658 0.00312 0.00316
O23 -0.00253 -0.00617 0.00020
O24 -0.02198 -0.01871 -0.00157
O25 0.00227 -0.00076 0.00168
O26 -0.00012 0.00063 -0.00405
O27 -0.00112 0.00075 -0.00033
O28 0.01208 0.01947 -0.00045
O29 0.00188 -0.00799 0.00866
O30 -0.00582 0.00027 0.00514
O31 0.00032 0.00107 -0.00097
O32 0.00053 -0.00067 0.00086
O33 -0.00012 0.00097 0.00015
O34 -0.00479 -0.03125 0.00430
O35 0.13864 0.23249 -0.01375
O36 -0.02160 -0.00245 0.00305
K1 -0.00168 0.00049 -0.00066
K2 0.00096 0.00155 0.00018
K3 -0.00041 0.00055 -0.00013
K4 0.00086 -0.00002 0.00055
K5 0.00019 -0.00023 0.00011
K6 0.00018 -0.00085 -0.00138
K7 -0.00171 -0.00246 0.00181
K8 -0.00131 -0.00158 0.00040
Sb1 -0.01366 0.02025 -0.00563
Sb2 -0.00071 0.00096 -0.00166
Sb3 -0.00484 0.01490 0.00467
Sb4 -0.00173 -0.00111 0.00370
Sb5 -0.02589 -0.08869 -0.03918
Sb6 -0.00122 0.00244 -0.00267
Sb7 0.02484 -0.00089 0.00288
Sb8 -0.00105 0.00299 0.00134
Sb9 0.01378 0.00178 -0.00517
Sb10 0.00009 -0.00294 -0.00206
Sb11 -0.08181 -0.08770 0.05295
Sb12 0.00215 0.00000 0.00154
Au1 0.00041 0.00008 -0.00188
Au2 -0.00066 -0.00066 0.00505
Tl1 -0.00076 -0.00256 -0.00452
Tl2 0.00423 0.00505 0.00122

O35 moved by 0.00332 0.00017 0.01463; energy -159992.159290
O1 0.00063 -0.00011 0.00092
O2 -0.00040 -0.00068 0.00133
O3 0.00031 0.00101 0.00149
O4 0.00007 -0.00017 -0.00128
O5 -0.00231 0.00685 -0.00049
O6 -0.00007 0.00012 -0.00214
O7 -0.00089 -0.00092 0.00182
O8 -0.00037 -0.00073 0.00206
O9 0.00054 0.00033 0.00212
O10 0.00078 -0.00375 -0.00614
O11 0.00106 0.00088 -0.00146
O12 0.00013 0.00033 -0.00298
O13 0.00076 0.00076 0.00133
O14 -0.00363 -0.00261 0.00410
O15 0.00001 -0.00039 0.00121
O16 0.00069 0.00117 -0.00261
O17 0.00101 -0.00138 -0.00198
O18 0.01142 0.00963 0.00250
O19 -0.00120 -0.00023 0.00329
O20 0.00110 -0.00094 0.00216
O21 0.00095 0.00085 0.00191
O22 0.00123 -0.00178 -0.00165
O23 0.00048 0.00011 -0.00162
O24 -0.00125 -0.00051 -0.00628
O25 0.00254 -0.00095 0.00259
O26 -0.00076 -0.00026 0.00053
O27 -0.00099 0.00057 0.00098
O28 -0.03006 0.01148 0.04076
O29 -0.00250 -0.01022 -0.00121
O30 -0.00580 -0.00237 -0.00205
O31 -0.00018 0.00031 0.00214
O32 0.00077 -0.00052 0.00263
O33 0.00005 0.00117 0.00261
O34 0.00022 0.00990 -0.00818
O35 0.05413 -0.04832 -0.19897
O36 0.01074 0.00168 -0.00692
K1 -0.00052 0.00072 0.00077
K2 0.00020 -0.00029 -0.00080
K3 -0.00021 -0.00007 -0.00168
K4 -0.00003 -0.00034 -0.00223
K5 0.00203 -0.00102 -0.00183
K6 0.00037 0.00100 -0.00367
K7 0.00075 0.00168 0.00234
K8 -0.00184 0.00159 -0.00242
Sb1 0.00152 0.00249 0.01171
Sb2 -0.00002 0.00114 -0.00538
Sb3 0.00160 -0.00228 0.00499
Sb4 -0.00076 -0.00181 -0.00156
Sb5 0.00310 0.04731 0.07873
Sb6 -0.00175 0.00200 -0.00585
Sb7 -0.00747 -0.00207 0.00975
Sb8 -0.00114 0.00219 -0.00159
Sb9 -0.00114 -0.00102 0.00880
Sb10 -0.00037 -0.00063 -0.00668
Sb11 -0.03787 -0.01938 0.08532
Sb12 0.00275 -0.00032 -0.00186
Au1 0.00010 0.00016 -0.00037
Au2 0.00058 -0.00025 0.00101
Tl1 0.00060 -0.00075 -0.00208
Tl2 0.00036 -0.00036 0.00214

O35 moved by -0.00332 -0.00017 -0.01463; energy -159992.159289
O1 0.00057 -0.00030 -0.00167
O2 0.00080 -0.00092 -0.00133
O3 0.00018 -0.00023 -0.00196
O4 -0.00057 -0.00053 0.00132
O5 0.00061 -0.00730 -0.00025
O6 -0.00160 -0.00058 0.00130
O7 0.00030 -0.00035 -0.00152
O8 -0.00015 -0.00036 -0.00190
O9 0.00017 -0.00034 -0.00165
O10 -0.00078 0.00300 0.00631
O11 -0.00117 -0.00124 0.00292
O12 0.00050 -0.00046 0.00276
O13 -0.00015 0.00058 -0.00132
O14 0.00347 0.00092 -0.00372
O15 0.00004 0.00011 -0.00067
O16 -0.00152 -0.00044 0.00140
O17 -0.00188 0.00188 0.00287
O18 -0.01250 -0.00789 -0.00317
O19 0.00018 -0.00027 -0.00227
O20 0.00013 -0.00015 -0.00191
O21 0.00067 0.00076 -0.00141
O22 -0.00225 0.00112 0.00587
O23 -0.00002 -0.00134 0.00203
O24 0.00093 -0.00047 0.00566
O25 -0.00201 0.00063 -0.00222
O26 -0.00051 0.00028 -0.00453
O27 -0.00092 0.00016 -0.00140
O28 0.03216 -0.01362 -0.04216
O29 0.00222 0.01033 0.00047
O30 0.00555 0.00211 0.00272
O31 0.00006 0.00057 -0.00261
O32 -0.00006 -0.00029 -0.00170
O33 -0.00004 0.00007 -0.00243
O34 -0.00029 -0.01113 0.00767
O35 -0.05654 0.05031 0.20115
O36 -0.01081 -0.00258 0.00876
K1 -0.00004 -0.00007 -0.00098
K2 -0.00025 0.00031 0.00150
K3 -0.00005 0.00075 0.00118
K4 0.00062 -0.00002 0.00184
K5 -0.00170 0.00109 0.00225
K6 -0.00062 -0.00161 0.00319
K7 -0.00052 -0.00084 -0.00142
K8 0.00158 -0.00102 0.00324
Sb1 -0.00136 -0.00245 -0.01058
Sb2 -0.00155 0.00196 0.00149
Sb3 -0.00014 0.00408 -0.00592
Sb4 -0.00014 -0.00045 0.00689
Sb5 -0.00183 -0.04982 -0.08211
Sb6 -0.00084 -0.00121 0.00125
Sb7 0.00947 0.00070 -0.01064
Sb8 -0.00124 0.00023 0.00483
Sb9 0.00313 0.00116 -0.00871
Sb10 0.00216 -0.00063 0.00182
Sb11 0.03930 0.02271 -0.08371
Sb12 -0.00065 0.00215 0.00607
Au1 0.00055 0.00018 -0.00239
Au2 -0.00063 -0.00053 0.00078
Tl1 -0.00118 -0.00020 0.00085
Tl2 0.00118 0.00148 -0.00203

O36 moved by 0.01500 0.00000 0.00000; energy -159992.158967
O1 0.00084 -0.00035 0.00244
O2 0.00037 -0.00039 0.00019
O3 0.00090 0.00034 -0.00062
O4 0.00347 0.00355 -0.00566
O5 -0.00069 0.00323 -0.00121
O6 0.00034 -0.00024 -0.00056
O7 -0.00053 -0.00037 0.00038
O8 -0.00013 -0.00084 0.00066
O9 0.00074 -0.00004 -0.00001
O10 0.00007 0.00730 -0.00047
O11 0.01318 0.01914 -0.00560
O12 0.00578 -0.00018 -0.00026
O13 0.00023 0.00028 0.00006
O14 0.00061 -0.00115 -0.00005
O15 -0.00030 -0.00001 0.00005
O16 -0.00015 -0.00302 -0.00014
O17 0.00425 -0.00415 -0.00547
O18 0.00600 0.00125 0.00014
O19 -0.00053 -0.00039 0.00043
O20 0.00081 -0.00082 0.00017
O21 0.00076 0.00065 0.00020
O22 0.02278 -0.01072 -0.00143
O23 0.00045 -0.00816 0.00009
O24 0.00437 -0.00013 -0.00056
O25 0.00022 0.00019 0.00019
O26 -0.01246 0.00300 -0.00962
O27 -0.00169 0.00041 0.00028
O28 0.00285 0.00294 0.00601
O29 0.00294 -0.00458 0.00561
O30 -0.01602 0.00023 -0.00045
O31 0.00090 0.00032 -0.00021
O32 0.00036 -0.00015 0.00040
O33 -0.00089 0.00097 0.00026
O34 0.01229 -0.01812 0.00554
O35 0.02302 0.01076 0.00518
O36 -0.22631 -0.00706 0.01753
K1 0.00009 0.00041 -0.00026
K2 0.00035 0.00005 0.00035
K3 -0.00023 0.00009 -0.00002
K4 -0.00010 0.00017 0.00041
K5 0.00174 0.00008 0.00030
K6 0.00032 0.00006 -0.00101
K7 -0.00157 0.00083 0.00211
K8 -0.00164 0.00030 0.00038
Sb1 -0.00865 0.00980 -0.00452
Sb2 -0.00235 0.00038 -0.00285
Sb3 -0.00897 -0.00884 0.00570
Sb4 -0.00236 -0.00063 0.00350
Sb5 -0.00613 -0.01890 -0.00635
Sb6 -0.00105 0.00095 -0.00249
Sb7 -0.00731 0.01692 0.00456
Sb8 -0.00089 0.00059 0.00159
Sb9 0.07094 0.01411 -0.01897
Sb10 0.00083 -0.00344 -0.00168
Sb11 0.06925 -0.00866 0.01667
Sb12 0.00203 0.00288 0.00070
Au1 0.00215 -0.00017 -0.00676
Au2 0.04158 0.00026 -0.00544
Tl1 -0.00157 -0.00115 0.00101
Tl2 0.00474 0.00023 -0.00036

O36 moved by -0.01500 0.00000 0.00000; energy -159992.158967
O1 0.00034 -0.00006 -0.00318
O2 0.00003 -0.00121 -0.00019
O3 -0.00040 0.00044 0.00015
O4 -0.00400 -0.00429 0.00570
O5 -0.00100 -0.00371 0.00040
O6 -0.00200 -0.00021 -0.00031
O7 -0.00006 -0.00091 -0.00008
O8 -0.00038 -0.00025 -0.00051
O9 -0.00003 0.00003 0.00045
O10 -0.00005 -0.00819 0.00060
O11 -0.01317 -0.01910 0.00706
O12 -0.00514 0.00005 0.00004
O13 0.00038 0.00104 -0.00005
O14 -0.00074 -0.00055 0.00041
O15 0.00035 -0.00027 0.00049
O16 -0.00067 0.00376 -0.00110
O17 -0.00507 0.00458 0.00621
O18 -0.00689 0.00065 -0.00073
O19 -0.00050 -0.00010 0.00057
O20 0.00041 -0.00028 0.00005
O21 0.00087 0.00096 0.00027
O22 -0.02301 0.00982 0.00570
O23 -0.00002 0.00694 0.00032
O24 -0.00470 -0.00094 -0.00002
O25 0.00031 -0.00050 0.00018
O26 0.01121 -0.00304 0.00570
O27 -0.00023 0.00033 -0.00071
O28 -0.00180 -0.00465 -0.00641
O29 -0.00323 0.00458 -0.00633
O30 0.01573 -0.00052 0.00129
O31 -0.00101 0.00057 -0.00030
O32 0.00035 -0.00064 0.00051
O33 0.00089 0.00027 -0.00009
O34 -0.01247 0.01729 -0.00605
O35 -0.02400 -0.01241 -0.00597
O36 0.22639 0.00145 -0.00636
K1 -0.00065 0.00022 0.00000
K2 -0.00040 -0.00001 0.00037
K3 -0.00003 0.00059 -0.00044
K4 0.00069 -0.00053 -0.00077
K5 -0.00141 -0.00001 0.00015
K6 -0.00058 -0.00066 0.00054
K7 0.00186 -0.00021 -0.00141
K8 0.00137 0.00027 0.00047
Sb1 0.00888 -0.00983 0.00576
Sb2 0.00077 0.00272 -0.00103
Sb3 0.01039 0.01069 -0.00650
Sb4 0.00137 -0.00156 0.00190
Sb5 0.00766 0.02082 0.00475
Sb6 -0.00151 -0.00015 -0.00209
Sb7 0.00931 -0.01818 -0.00529
Sb8 -0.00148 0.00183 0.00167
Sb9 -0.06412 -0.01178 0.01481
Sb10 0.00097 0.00207 -0.00311
Sb11 -0.07468 0.01294 -0.01931
Sb12 0.00008 -0.00103 0.00352
Au1 -0.00147 0.00049 0.00387
Au2 -0.04151 -0.00082 0.00649
Tl1 0.00100 0.00026 -0.00235
Tl2 -0.00320 0.00090 0.00034

O36 moved by 0.00747 0.01301 0.00000; energy -159992.159701
O1 0.00055 -0.00032 0.00034
O2 0.00043 -0.00069 -0.00009
O3 0.00088 0.00021 -0.00048
O4 0.00346 0.00152 -0.00478
O5 -0.00067 0.00330 -0.00075
O6 -0.00023 0.00092 -0.00083
O7 -0.00024 -0.00056 -0.00031
O8 -0.00026 -0.00075 0.00005
O9 0.00070 -0.00020 -0.00020
O10 0.00131 0.00828 0.00019
O11 0.01841 0.01920 -0.00650
O12 0.00306 0.00090 -0.00039
O13 0.00014 -0.00021 0.00022
O14 0.00019 -0.00054 0.00013
O15 0.00006 -0.00019 0.00060
O16 -0.00037 0.00040 -0.00024
O17 -0.00155 -0.00317 0.00148
O18 0.00274 0.00173 0.00009
O19 -0.00057 -0.00024 0.00033
O20 0.00056 -0.00114 -0.00032
O21 0.00065 0.00091 0.00007
O22 0.00553 -0.00639 0.00071
O23 -0.00084 0.00035 0.00068
O24 0.00211 0.00074 -0.00051
O25 0.00029 0.00032 -0.00013
O26 -0.00453 -0.00741 -0.01037
O27 -0.00145 0.00057 -0.00031
O28 0.00472 -0.00037 0.00661
O29 -0.00026 -0.00251 0.00085
O30 -0.00804 0.00026 -0.02129
O31 0.00055 0.00103 -0.00078
O32 0.00042 0.00007 0.00008
O33 -0.00049 0.00075 -0.00007
O34 -0.00503 -0.00071 -0.00116
O35 0.01706 0.00384 0.00306
O36 -0.11854 -0.08033 0.07073
K1 -0.00012 -0.00125 0.00075
K2 0.00018 -0.00108 0.00127
K3 -0.00035 0.00000 0.00024
K4 0.00014 -0.00019 0.00009
K5 0.00097 0.00008 -0.00048
K6 0.00061 0.00038 0.00015
K7 -0.00057 0.00125 0.00066
K8 -0.00089 0.00076 0.00058
Sb1 -0.00079 -0.00129 0.00185
Sb2 -0.00166 0.00172 -0.00152
Sb3 -0.00797 -0.01037 0.00671
Sb4 -0.00334 0.00079 0.00440
Sb5 -0.00524 -0.01311 -0.00422
Sb6 -0.00068 0.00080 -0.00256
Sb7 -0.00047 0.00390 0.00132
Sb8 -0.00138 0.00035 0.00203
Sb9 0.05197 0.03828 -0.02972
Sb10 0.00087 -0.00332 -0.00110
Sb11 0.02193 0.02651 -0.00872
Sb12 0.00193 0.00147 0.00185
Au1 0.00083 0.00008 -0.00333
Au2 0.02161 0.01629 -0.00355
Tl1 -0.00115 -0.00129 0.00050
Tl2 0.00283 -0.00034 -0.00384

O36 moved by -0.00747 -0.01301 0.00000; energy -159992.159728
O1 0.00064 -0.00009 -0.00110
O2 -0.00002 -0.00092 0.00009
O3 -0.00039 0.00058 0.00002
O4 -0.00400 -0.00229 0.00479
O5 -0.00104 -0.00374 -0.00008
O6 -0.00141 -0.00137 -0.00004
O7 -0.00034 -0.00071 0.00061
O8 -0.00026 -0.00034 0.00010
O9 0.00001 0.00019 0.00066
O10 -0.00134 -0.00915 -0.00008
O11 -0.01794 -0.01889 0.00783
O12 -0.00232 -0.00103 0.00016
O13 0.00047 0.00153 -0.00021
O14 -0.00032 -0.00114 0.00024
O15 0.00000 -0.00009 -0.00005
O16 -0.00045 0.00033 -0.00097
O17 0.00069 0.00358 -0.00065
O18 -0.00363 0.00019 -0.00064
O19 -0.00046 -0.00026 0.00068
O20 0.00066 0.00005 0.00057
O21 0.00097 0.00070 0.00041
O22 -0.00642 0.00561 0.00356
O23 0.00130 -0.00159 -0.00028
O24 -0.00245 -0.00172 -0.00011
O25 0.00024 -0.00064 0.00051
O26 0.00321 0.00743 0.00653
O27 -0.00046 0.00016 -0.00010
O28 -0.00370 -0.00129 -0.00700
O29 -0.00002 0.00249 -0.00152
O30 0.00759 -0.00056 0.02169
O31 -0.00066 -0.00016 0.00030
O32 0.00029 -0.00087 0.00084
O33 0.00050 0.00050 0.00025
O34 0.00503 -0.00058 0.00072
O35 -0.01758 -0.00520 -0.00376
O36 0.11429 0.07832 -0.06483
K1 -0.00046 0.00191 -0.00102
K2 -0.00023 0.00111 -0.00056
K3 0.00008 0.00068 -0.00071
K4 0.00045 -0.00017 -0.00047
K5 -0.00063 -0.00002 0.00092
K6 -0.00086 -0.00099 -0.00064
K7 0.00086 -0.00062 0.00008
K8 0.00062 -0.00019 0.00025
Sb1 0.00087 0.00131 -0.00070
Sb2 0.00009 0.00139 -0.00236
Sb3 0.00929 0.01219 -0.00740
Sb4 0.00240 -0.00302 0.00096
Sb5 0.00684 0.01481 0.00257
Sb6 -0.00190 -0.00001 -0.00204
Sb7 0.00250 -0.00527 -0.00212
Sb8 -0.00100 0.00207 0.00122
Sb9 -0.04641 -0.03751 0.02699
Sb10 0.00092 0.00200 -0.00372
Sb11 -0.02201 -0.02427 0.01053
Sb12 0.00017 0.00037 0.00236
Au1 -0.00018 0.00025 0.00052
Au2 -0.02140 -0.01689 0.00423
Tl1 0.00058 0.00040 -0.00181
Tl2 -0.00124 0.00146 0.00385

O36 moved by 0.00332 0.00017 0.01463; energy -159992.158134
O1 0.00153 -0.00004 0.00213
O2 -0.00014 -0.00071 0.00115
O3 -0.00166 0.00111 0.00091
O4 -0.00531 -0.00390 -0.00111
O5 -0.00117 0.00098 -0.00210
O6 -0.00047 -0.00059 -0.00094
O7 -0.00094 -0.00083 0.00321
O8 -0.00005 -0.00056 0.00284
O9 -0.00062 0.00072 0.00246
O10 -0.00002 0.00117 -0.00324
O11 0.00306 0.00515 -0.00635
O12 0.00149 -0.00046 -0.00227
O13 0.00040 0.00273 0.00147
O14 0.00008 -0.00094 0.00164
O15 0.00037 0.00024 0.00141
O16 -0.00017 -0.00004 -0.00189
O17 -0.01066 0.00470 -0.00068
O18 0.00080 0.00197 -0.00255
O19 -0.00064 -0.00015 0.00260
O20 0.00146 0.00041 0.00293
O21 0.00129 0.00086 0.00252
O22 0.00816 -0.00438 -0.00744
O23 0.00026 -0.00243 -0.00265
O24 0.00088 0.00132 -0.00476
O25 -0.00029 -0.00267 0.00143
O26 -0.00436 -0.00204 0.00648
O27 0.00044 -0.00066 0.00147
O28 0.01099 0.00476 0.00167
O29 0.00641 -0.00561 0.00139
O30 -0.00287 -0.03144 0.05623
O31 -0.00211 -0.00060 0.00558
O32 0.00028 -0.00182 0.00288
O33 0.00126 0.00084 0.00315
O34 0.00275 -0.00365 -0.00531
O35 0.00242 0.00108 -0.00624
O36 -0.03604 0.06578 -0.34074
K1 -0.00028 0.00195 0.00164
K2 0.00006 0.00277 -0.00273
K3 0.00033 0.00046 -0.00238
K4 0.00073 -0.00002 -0.00266
K5 0.00056 -0.00216 -0.00307
K6 -0.00180 -0.00070 -0.00526
K7 0.00068 -0.00062 0.00266
K8 -0.00050 0.00029 -0.00183
Sb1 -0.00377 0.00527 0.00349
Sb2 0.00034 -0.00045 -0.00665
Sb3 0.00051 0.00194 0.00473
Sb4 0.00697 -0.00843 -0.00515
Sb5 -0.00703 -0.00773 0.00793
Sb6 -0.00263 -0.00079 -0.00576
Sb7 0.00521 0.00067 0.01158
Sb8 -0.00129 0.00318 -0.00252
Sb9 0.00276 -0.01451 0.06483
Sb10 -0.00172 0.00935 -0.01027
Sb11 0.02851 -0.01654 0.06938
Sb12 -0.00019 0.00136 -0.00191
Au1 0.00365 0.00012 0.00031
Au2 -0.00891 -0.00678 0.16076
Tl1 -0.00030 0.00017 0.00061
Tl2 0.00136 0.00087 0.00506

O36 moved by -0.00332 -0.00017 -0.01463; energy -159992.158138
O1 -0.00033 -0.00037 -0.00292
O2 0.00054 -0.00090 -0.00116
O3 0.00208 -0.00032 -0.00139
O4 0.00481 0.00317 0.00122
O5 -0.00052 -0.00149 0.00135
O6 -0.00118 0.00013 0.00012
O7 0.00036 -0.00045 -0.00292
O8 -0.00047 -0.00053 -0.00269
O9 0.00132 -0.00073 -0.00200
O10 0.00003 -0.00209 0.00338
O11 -0.00336 -0.00565 0.00790
O12 -0.00087 0.00032 0.00205
O13 0.00021 -0.00134 -0.00146
O14 -0.00020 -0.00073 -0.00129
O15 -0.00032 -0.00051 -0.00088
O16 -0.00066 0.00080 0.00069
O17 0.00984 -0.00421 0.00159
O18 -0.00173 -0.00005 0.00204
O19 -0.00038 -0.00034 -0.00159
O20 -0.00024 -0.00147 -0.00267
O21 0.00033 0.00075 -0.00203
O22 -0.00918 0.00371 0.01166
O23 0.00019 0.00124 0.00306
O24 -0.00124 -0.00229 0.00413
O25 0.00078 0.00229 -0.00107
O26 0.00278 0.00194 -0.00977
O27 -0.00230 0.00138 -0.00189
O28 -0.01021 -0.00660 -0.00215
O29 -0.00674 0.00565 -0.00205
O30 0.00302 0.03245 -0.05757
O31 0.00194 0.00145 -0.00594
O32 0.00043 0.00101 -0.00196
O33 -0.00122 0.00039 -0.00296
O34 -0.00273 0.00250 0.00496
O35 -0.00268 -0.00252 0.00568
O36 0.04117 -0.06945 0.33510
K1 -0.00029 -0.00132 -0.00183
K2 -0.00010 -0.00277 0.00342
K3 -0.00060 0.00021 0.00189
K4 -0.00012 -0.00034 0.00225
K5 -0.00025 0.00224 0.00349
K6 0.00155 0.00009 0.00479
K7 -0.00038 0.00125 -0.00189
K8 0.00025 0.00028 0.00263
Sb1 0.00395 -0.00532 -0.00240
Sb2 -0.00187 0.00357 0.00279
Sb3 0.00103 0.00002 -0.00574
Sb4 -0.00773 0.00606 0.01043
Sb5 0.00866 0.00955 -0.00976
Sb6 0.00004 0.00152 0.00118
Sb7 -0.00312 -0.00221 -0.01248
Sb8 -0.00108 -0.00073 0.00577
Sb9 0.00068 0.01538 -0.06551
Sb10 0.00345 -0.01046 0.00535
Sb11 -0.03413 0.02068 -0.07101
Sb12 0.00223 0.00046 0.00615
Au1 -0.00306 0.00024 -0.00306
Au2 0.00773 0.00525 -0.14620
Tl1 -0.00025 -0.00106 -0.00186
Tl2 0.00016 0.00026 -0.00493

K1 moved by 0.01500 0.00000 0.00000; energy -159992.160382
O1 -0.00020 -0.00117 -0.00067
O2 0.00172 -0.00256 0.00083
O3 0.00056 0.00138 0.00025
O4 -0.00004 -0.00091 -0.00009
O5 -0.00185 -0.00072 -0.00245
O6 0.00101 -0.00014 -0.00048
O7 -0.00044 -0.00098 0.00048
O8 -0.00057 -0.00079 -0.00005
O9 0.00059 0.00007 0.00055
O10 0.00706 -0.00187 0.00577
O11 -0.00110 -0.00206 0.00036
O12 0.00447 -0.00014 -0.00038
O13 -0.00071 0.00153 -0.00092
O14 -0.00219 -0.00121 0.00041
O15 -0.00170 -0.00050 0.00078
O16 -0.00158 0.00069 0.00167
O17 -0.00031 -0.00092 0.00122
O18 -0.00126 0.00097 -0.00024
O19 -0.00110 -0.00001 0.00030
O20 0.00029 -0.00039 -0.00025
O21 0.00016 0.00082 0.00080
O22 -0.00062 -0.00166 0.00246
O23 0.01034 0.00172 -0.00907
O24 -0.00341 -0.00060 -0.00053
O25 0.00565 -0.00002 -0.00468
O26 0.00010 0.00027 -0.00184
O27 0.00608 0.00286 0.00727
O28 0.00065 0.00015 -0.00084
O29 0.00011 0.00056 -0.00014
O30 -0.00025 -0.00014 0.00035
O31 0.00008 0.00104 0.00018
O32 0.00168 -0.00033 0.00169
O33 0.00009 -0.00006 -0.00158
O34 -0.00100 0.00145 0.00038
O35 -0.00025 0.00100 -0.00057
O36 0.00036 -0.00044 0.00086
K1 -0.03743 0.00254 0.00411
K2 0.00024 0.00002 0.00021
K3 -0.00031 0.00030 -0.00007
K4 0.00048 -0.00018 -0.00049
K5 -0.00012 0.00004 0.00026
K6 -0.00014 -0.00024 -0.00022
K7 -0.00073 -0.00377 0.00047
K8 -0.00010 0.00028 0.00034
Sb1 -0.00221 -0.00627 -0.00629
Sb2 -0.00012 0.00310 -0.00205
Sb3 -0.00060 0.00724 0.00733
Sb4 -0.00100 -0.00261 0.00325
Sb5 0.00569 -0.00182 0.00202
Sb6 0.00116 0.00004 -0.00204
Sb7 0.00661 0.00214 -0.00413
Sb8 -0.00005 0.00416 -0.00391
Sb9 0.00022 0.00280 0.00038
Sb10 -0.00651 -0.00204 -0.00360
Sb11 -0.00059 -0.00159 0.00025
Sb12 0.00434 0.00222 0.00507
Au1 0.00008 0.00081 -0.00137
Au2 -0.00102 -0.00113 0.00083
Tl1 0.00598 -0.00322 -0.00226
Tl2 0.00374 0.00030 0.00016

K1 moved by -0.01500 0.00000 0.00000; energy -159992.160389
O1 0.00139 0.00076 -0.00010
O2 -0.00133 0.00092 -0.00081
O3 -0.00009 -0.00061 -0.00072
O4 -0.00047 0.00020 0.00013
O5 0.00015 0.00023 0.00165
O6 -0.00268 -0.00031 -0.00039
O7 -0.00015 -0.00030 -0.00017
O8 0.00006 -0.00030 0.00020
O9 0.00012 -0.00009 -0.00009
O10 -0.00746 0.00108 -0.00617
O11 0.00098 0.00170 0.00112
O12 -0.00384 0.00003 0.00015
O13 0.00132 -0.00017 0.00092
O14 0.00207 -0.00047 -0.00007
O15 0.00174 0.00023 -0.00025
O16 0.00076 0.00004 -0.00291
O17 -0.00055 0.00142 -0.00034
O18 0.00036 0.00094 -0.00029
O19 0.00008 -0.00049 0.00071
O20 0.00093 -0.00070 0.00049
O21 0.00145 0.00079 -0.00032
O22 -0.00039 0.00100 0.00178
O23 -0.00946 -0.00283 0.00885
O24 0.00307 -0.00037 -0.00009
O25 -0.00530 -0.00026 0.00541
O26 -0.00138 -0.00024 -0.00219
O27 -0.00790 -0.00201 -0.00738
O28 0.00038 -0.00183 0.00054
O29 -0.00043 -0.00054 -0.00058
O30 0.00003 -0.00013 0.00030
O31 -0.00020 -0.00015 -0.00065
O32 -0.00097 -0.00047 -0.00076
O33 -0.00008 0.00131 0.00178
O34 0.00096 -0.00264 -0.00086
O35 0.00005 -0.00240 -0.00011
O36 -0.00038 -0.00041 0.00102
K1 0.03707 -0.00224 -0.00378
K2 -0.00028 0.00000 0.00050
K3 0.00004 0.00037 -0.00041
K4 0.00012 -0.00019 0.00010
K5 0.00045 0.00003 0.00017
K6 -0.00012 -0.00036 -0.00026
K7 0.00099 0.00442 0.00027
K8 -0.00016 0.00030 0.00048
Sb1 0.00234 0.00624 0.00747
Sb2 -0.00146 0.00004 -0.00183
Sb3 0.00213 -0.00537 -0.00821
Sb4 0.00011 0.00034 0.00210
Sb5 -0.00414 0.00359 -0.00375
Sb6 -0.00373 0.00073 -0.00253
Sb7 -0.00460 -0.00357 0.00326
Sb8 -0.00228 -0.00172 0.00717
Sb9 0.00171 -0.00266 -0.00023
Sb10 0.00831 0.00071 -0.00133
Sb11 0.00027 0.00375 0.00146
Sb12 -0.00230 -0.00037 -0.00082
Au1 0.00058 -0.00046 -0.00141
Au2 0.00099 0.00028 0.00091
Tl1 -0.00666 0.00240 0.00101
Tl2 -0.00221 0.00081 -0.00011

K1 moved by 0.00747 0.01301 0.00000; energy -159992.160448
O1 -0.00058 -0.00186 -0.00119
O2 -0.00004 -0.00335 0.00373
O3 0.00121 -0.00024 0.00024
O4 -0.00076 -0.00134 -0.00047
O5 -0.00156 -0.00028 -0.00136
O6 0.00004 0.00091 -0.00224
O7 -0.00110 -0.00113 0.00175
O8 -0.00067 -0.00097 -0.00025
O9 0.00105 -0.00037 0.00060
O10 0.00115 0.00132 0.00112
O11 -0.00206 -0.00239 0.00008
O12 0.00254 0.00478 0.00139
O13 0.00070 0.00041 0.00000
O14 -0.00126 -0.00033 -0.00020
O15 -0.00176 -0.00007 0.00085
O16 -0.00084 0.00081 0.00064
O17 -0.00063 -0.00019 0.00123
O18 -0.00094 0.00100 -0.00007
O19 -0.00101 0.00024 -0.00003
O20 0.00053 -0.00083 0.00001
O21 0.00039 0.00111 0.00051
O22 -0.00094 -0.00116 0.00312
O23 0.00763 0.00264 -0.00596
O24 -0.00186 -0.00050 0.00006
O25 0.00266 0.00234 -0.00086
O26 0.00065 -0.00066 -0.00339
O27 0.00497 0.00346 0.00762
O28 0.00089 -0.00024 -0.00035
O29 0.00057 -0.00035 -0.00072
O30 -0.00012 -0.00078 0.00110
O31 0.00055 0.00076 -0.00080
O32 0.00119 0.00060 0.00080
O33 -0.00023 0.00010 -0.00152
O34 0.00121 -0.00067 -0.00054
O35 0.00040 -0.00035 -0.00023
O36 0.00026 -0.00206 0.00235
K1 -0.01690 -0.02386 -0.01557
K2 0.00012 -0.00004 0.00029
K3 -0.00023 0.00019 -0.00003
K4 0.00036 -0.00021 -0.00028
K5 0.00003 -0.00012 0.00028
K6 -0.00008 -0.00011 -0.00015
K7 -0.00369 0.00600 0.00012
K8 -0.00013 0.00049 0.00053
Sb1 -0.00569 -0.00464 0.00213
Sb2 -0.00041 0.00609 -0.00306
Sb3 0.00515 0.00300 0.00897
Sb4 -0.00311 0.00023 0.00399
Sb5 0.00328 -0.00124 0.00018
Sb6 0.00032 -0.00070 -0.00243
Sb7 0.00433 -0.00044 -0.00321
Sb8 0.00211 -0.00020 -0.00427
Sb9 0.00263 0.00418 -0.00148
Sb10 -0.00431 -0.00269 0.00335
Sb11 -0.00288 0.00217 -0.00085
Sb12 0.00438 0.00196 0.00501
Au1 0.00041 0.00074 -0.00139
Au2 -0.00114 0.00949 0.00206
Tl1 0.00097 -0.00179 -0.00079
Tl2 0.00229 0.00114 -0.00036

K1 moved by -0.00747 -0.01301 0.00000; energy -159992.160444
O1 0.00177 0.00146 0.00041
O2 0.00043 0.00168 -0.00373
O3 -0.00074 0.00104 -0.00070
O4 0.00026 0.00062 0.00051
O5 -0.00015 -0.00021 0.00056
O6 -0.00170 -0.00137 0.00138
O7 0.00052 -0.00015 -0.00146
O8 0.00014 -0.00012 0.00039
O9 -0.00035 0.00036 -0.00014
O10 -0.00114 -0.00219 -0.00101
O11 0.00195 0.00202 0.00140
O12 -0.00189 -0.00515 -0.00191
O13 -0.00009 0.00092 0.00002
O14 0.00114 -0.00135 0.00056
O15 0.00183 -0.00021 -0.00031
O16 0.00002 -0.00007 -0.00188
O17 -0.00023 0.00070 -0.00034
O18 0.00005 0.00092 -0.00047
O19 -0.00001 -0.00073 0.00104
O20 0.00070 -0.00026 0.00024
O21 0.00123 0.00049 -0.00003
O22 -0.00008 0.00050 0.00113
O23 -0.00707 -0.00393 0.00618
O24 0.00152 -0.00047 -0.00069
O25 -0.00212 -0.00267 0.00122
O26 -0.00192 0.00068 -0.00062
O27 -0.00673 -0.00271 -0.00772
O28 0.00015 -0.00144 0.00004
O29 -0.00089 0.00037 0.00000
O30 -0.00009 0.00051 -0.00044
O31 -0.00067 0.00013 0.00032
O32 -0.00047 -0.00141 0.00013
O33 0.00023 0.00115 0.00172
O34 -0.00126 -0.00055 0.00005
O35 -0.00061 -0.00104 -0.00045
O36 -0.00027 0.00120 -0.00048
K1 0.01606 0.02447 0.01547
K2 -0.00017 0.00006 0.00042
K3 -0.00003 0.00049 -0.00046
K4 0.00023 -0.00016 -0.00011
K5 0.00030 0.00019 0.00016
K6 -0.00017 -0.00050 -0.00033
K7 0.00407 -0.00542 0.00063
K8 -0.00013 0.00009 0.00029
Sb1 0.00587 0.00465 -0.00090
Sb2 -0.00114 -0.00299 -0.00079
Sb3 -0.00368 -0.00107 -0.00990
Sb4 0.00221 -0.00248 0.00135
Sb5 -0.00170 0.00300 -0.00185
Sb6 -0.00292 0.00148 -0.00215
Sb7 -0.00231 -0.00103 0.00237
Sb8 -0.00449 0.00269 0.00755
Sb9 -0.00070 -0.00402 0.00160
Sb10 0.00608 0.00134 -0.00823
Sb11 0.00254 0.00001 0.00256
Sb12 -0.00231 -0.00016 -0.00077
Au1 0.00025 -0.00037 -0.00139
Au2 0.00102 -0.00989 -0.00028
Tl1 -0.00150 0.00088 -0.00051
Tl2 -0.00078 0.00000 0.00041

K1 moved by 0.00332 0.00017 0.01463; energy -159992.160138
O1 -0.00030 -0.00097 0.00091
O2 0.00102 0.00335 -0.00193
O3 -0.00010 0.00139 0.00061
O4 -0.00096 -0.00144 -0.00113
O5 -0.00253 -0.00078 -0.00391
O6 -0.00074 -0.00048 -0.00418
O7 0.00052 -0.00006 -0.00210
O8 -0.00074 -0.00059 -0.00062
O9 -0.00011 0.00020 -0.00080
O10 0.00523 -0.00103 0.00787
O11 -0.00247 -0.00246 0.00118
O12 0.00128 0.00113 0.00290
O13 -0.00068 0.00133 -0.00003
O14 -0.00244 -0.00062 0.00079
O15 0.00179 0.00032 0.00089
O16 0.00099 0.00026 -0.00334
O17 -0.00024 0.00136 -0.00029
O18 -0.00070 0.00139 -0.00092
O19 -0.00152 0.00036 -0.00111
O20 0.00051 -0.00043 -0.00111
O21 0.00162 0.00107 -0.00101
O22 -0.00007 0.00067 0.00415
O23 -0.00508 -0.00092 0.00843
O24 -0.00034 -0.00013 0.00088
O25 -0.00084 0.00070 0.00604
O26 0.00044 -0.00258 -0.00080
O27 0.00696 0.00419 0.01389
O28 0.00054 0.00055 -0.00157
O29 0.00069 -0.00095 -0.00151
O30 -0.00016 -0.00018 -0.00033
O31 0.00057 -0.00074 -0.00135
O32 0.00091 0.00039 -0.00286
O33 -0.00066 -0.00115 -0.00400
O34 0.00203 -0.00229 0.00061
O35 -0.00056 0.00053 0.00057
O36 -0.00006 0.00061 0.00269
K1 -0.00468 -0.01930 -0.07059
K2 -0.00006 0.00010 0.00234
K3 0.00015 0.00019 0.00216
K4 0.00012 -0.00016 0.00164
K5 0.00021 -0.00033 0.00259
K6 -0.00020 -0.00018 0.00157
K7 -0.00006 -0.00045 -0.00399
K8 -0.00014 0.00051 0.00220
Sb1 -0.00818 0.00643 0.01056
Sb2 0.00044 -0.00173 0.00057
Sb3 0.00938 0.01010 0.01264
Sb4 -0.00130 -0.00071 0.00393
Sb5 0.00662 -0.00366 0.00331
Sb6 -0.00086 -0.00027 -0.00141
Sb7 -0.00323 -0.00505 0.00249
Sb8 -0.00758 -0.00316 0.00842
Sb9 0.00124 0.00099 0.00031
Sb10 -0.00413 0.00917 0.01362
Sb11 -0.00110 0.00070 0.00135
Sb12 0.00892 0.00390 0.00751
Au1 0.00029 0.00026 -0.00465
Au2 -0.00001 0.00002 -0.00406
Tl1 -0.00086 -0.00018 -0.00597
Tl2 0.00129 0.00080 -0.00397

K1 moved by -0.00332 -0.00017 -0.01463; energy -159992.160145
O1 0.00149 0.00056 -0.00166
O2 -0.00061 -0.00496 0.00198
O3 0.00057 -0.00060 -0.00105
O4 0.00047 0.00074 0.00116
O5 0.00085 0.00029 0.00311
O6 -0.00093 0.00005 0.00333
O7 -0.00110 -0.00121 0.00241
O8 0.00021 -0.00050 0.00078
O9 0.00081 -0.00021 0.00126
O10 -0.00594 0.00028 -0.00843
O11 0.00237 0.00210 0.00026
O12 -0.00066 -0.00155 -0.00346
O13 0.00128 0.00002 0.00006
O14 0.00229 -0.00106 -0.00041
O15 -0.00173 -0.00059 -0.00033
O16 -0.00181 0.00047 0.00209
O17 -0.00063 -0.00087 0.00116
O18 -0.00019 0.00053 0.00037
O19 0.00049 -0.00085 0.00212
O20 0.00071 -0.00066 0.00135
O21 0.00001 0.00055 0.00150
O22 -0.00094 -0.00133 0.00007
O23 0.00594 -0.00023 -0.00836
O24 0.00001 -0.00084 -0.00152
O25 0.00112 -0.00097 -0.00532
O26 -0.00170 0.00257 -0.00321
O27 -0.00814 -0.00300 -0.01319
O28 0.00050 -0.00224 0.00126
O29 -0.00102 0.00098 0.00078
O30 -0.00006 -0.00010 0.00097
O31 -0.00069 0.00162 0.00088
O32 -0.00017 -0.00118 0.00378
O33 0.00065 0.00239 0.00419
O34 -0.00209 0.00108 -0.00112
O35 0.00037 -0.00194 -0.00127
O36 0.00003 -0.00148 -0.00082
K1 0.00412 0.01963 0.07014
K2 0.00001 -0.00008 -0.00162
K3 -0.00041 0.00048 -0.00264
K4 0.00047 -0.00020 -0.00202
K5 0.00012 0.00040 -0.00216
K6 -0.00006 -0.00042 -0.00204
K7 0.00034 0.00115 0.00472
K8 -0.00013 0.00007 -0.00138
Sb1 0.00849 -0.00654 -0.00942
Sb2 -0.00200 0.00483 -0.00446
Sb3 -0.00805 -0.00840 -0.01366
Sb4 0.00039 -0.00155 0.00140
Sb5 -0.00513 0.00545 -0.00502
Sb6 -0.00170 0.00104 -0.00319
Sb7 0.00525 0.00362 -0.00328
Sb8 0.00512 0.00555 -0.00515
Sb9 0.00070 -0.00085 -0.00014
Sb10 0.00580 -0.01028 -0.01820
Sb11 0.00077 0.00149 0.00039
Sb12 -0.00675 -0.00202 -0.00324
Au1 0.00036 0.00008 0.00186
Au2 -0.00003 -0.00086 0.00578
Tl1 0.00033 -0.00073 0.00466
Tl2 0.00024 0.00032 0.00403

K2 moved by 0.01500 0.00000 0.00000; energy -159992.160271
O1 0.00057 -0.00004 -0.00042
O2 0.00032 -0.00043 0.00047
O3 0.00016 0.00069 0.00028
O4 -0.00273 0.00273 -0.00399
O5 0.01338 0.00712 0.00868
O6 -0.00571 -0.00029 -0.00076
O7 0.00254 -0.00117 0.00027
O8 -0.00056 0.00009 -0.00022
O9 -0.00066 0.00122 0.00161
O10 -0.00117 -0.00143 -0.00214
O11 0.00070 0.00067 -0.00128
O12 -0.00160 -0.00002 -0.00016
O13 -0.00023 0.00066 -0.00041
O14 -0.00060 -0.00040 -0.00008
O15 0.00038 -0.00090 -0.00129
O16 0.01392 -0.00727 -0.00920
O17 -0.00072 0.00274 0.00071
O18 0.00242 0.00103 -0.00023
O19 -0.00252 -0.00012 0.00082
O20 -0.00129 -0.00155 -0.00108
O21 0.00493 0.00018 -0.00009
O22 -0.00048 0.00058 0.00196
O23 -0.00104 0.00029 0.00245
O24 0.00201 -0.00047 -0.00034
O25 0.00153 -0.00023 0.00130
O26 -0.00063 -0.00024 -0.00210
O27 -0.00140 0.00021 0.00001
O28 0.00024 -0.00335 -0.00006
O29 -0.00281 -0.00325 0.00366
O30 0.00243 -0.00002 0.00030
O31 0.00038 -0.00031 -0.00040
O32 0.00391 0.00009 0.00084
O33 -0.00063 -0.00041 0.00009
O34 0.00053 -0.00153 0.00182
O35 -0.00007 -0.00186 -0.00011
O36 0.00036 -0.00041 0.00095
K1 -0.00002 0.00035 -0.00021
K2 -0.05253 -0.00030 0.00017
K3 0.01223 0.00072 -0.00496
K4 0.00065 -0.00621 0.00202
K5 0.00148 0.00024 0.00022
K6 0.00056 0.00661 0.00224
K7 0.00032 0.00036 0.00014
K8 0.00134 0.00000 0.00042
Sb1 0.01023 -0.00046 -0.00711
Sb2 -0.00122 -0.00010 -0.00317
Sb3 0.00952 0.00126 0.00657
Sb4 0.00168 -0.00046 0.00264
Sb5 -0.00088 0.00824 0.00353
Sb6 0.00234 0.00019 0.00087
Sb7 -0.00071 -0.00770 -0.00488
Sb8 -0.00909 0.00126 0.00160
Sb9 -0.00169 -0.00595 0.00322
Sb10 0.00112 0.00203 -0.00443
Sb11 -0.00300 0.00687 -0.00202
Sb12 0.00203 0.00055 0.00212
Au1 0.00033 0.00021 -0.00134
Au2 -0.00006 -0.00040 0.00088
Tl1 -0.00045 -0.00049 -0.00056
Tl2 0.00002 0.00060 0.00024

K2 moved by -0.01500 0.00000 0.00000; energy -159992.160273
O1 0.00062 -0.00038 -0.00035
O2 0.00010 -0.00118 -0.00050
O3 0.00032 0.00010 -0.00074
O4 0.00225 -0.00340 0.00398
O5 -0.01447 -0.00710 -0.00884
O6 0.00406 -0.00017 -0.00013
O7 -0.00311 -0.00012 -0.00001
O8 0.00004 -0.00120 0.00038
O9 0.00138 -0.00122 -0.00113
O10 0.00118 0.00054 0.00227
O11 -0.00079 -0.00104 0.00272
O12 0.00224 -0.00010 -0.00009
O13 0.00083 0.00068 0.00044
O14 0.00046 -0.00128 0.00044
O15 -0.00034 0.00063 0.00182
O16 -0.01536 0.00855 0.00860
O17 -0.00013 -0.00225 0.00016
O18 -0.00331 0.00089 -0.00031
O19 0.00148 -0.00039 0.00022
O20 0.00251 0.00047 0.00135
O21 -0.00344 0.00148 0.00038
O22 -0.00053 -0.00124 0.00226
O23 0.00149 -0.00152 -0.00205
O24 -0.00235 -0.00051 -0.00030
O25 -0.00101 -0.00010 -0.00093
O26 -0.00065 0.00027 -0.00192
O27 -0.00050 0.00053 -0.00042
O28 0.00078 0.00166 -0.00025
O29 0.00246 0.00332 -0.00441
O30 -0.00266 -0.00017 0.00031
O31 -0.00050 0.00120 -0.00007
O32 -0.00314 -0.00082 -0.00002
O33 0.00065 0.00164 0.00009
O34 -0.00060 0.00034 -0.00233
O35 -0.00014 0.00046 -0.00059
O36 -0.00039 -0.00045 0.00096
K1 -0.00054 0.00031 -0.00002
K2 0.05220 -0.00106 -0.00044
K3 -0.01218 -0.00003 0.00434
K4 -0.00002 0.00589 -0.00243
K5 -0.00115 -0.00015 0.00021
K6 -0.00076 -0.00726 -0.00274
K7 -0.00003 0.00026 0.00060
K8 -0.00161 0.00056 0.00039
Sb1 -0.01009 0.00045 0.00844
Sb2 -0.00041 0.00325 -0.00070
Sb3 -0.00804 0.00064 -0.00730
Sb4 -0.00259 -0.00181 0.00269
Sb5 0.00243 -0.00644 -0.00521
Sb6 -0.00488 0.00060 -0.00550
Sb7 0.00273 0.00631 0.00409
Sb8 0.00672 0.00112 0.00177
Sb9 0.00354 0.00609 -0.00307
Sb10 0.00065 -0.00334 -0.00042
Sb11 0.00276 -0.00471 0.00374
Sb12 0.00007 0.00131 0.00207
Au1 0.00033 0.00014 -0.00144
Au2 0.00002 -0.00039 0.00086
Tl1 -0.00011 -0.00040 -0.00073
Tl2 0.00151 0.00053 -0.00018

K2 moved by 0.00747 0.01301 0.00000; energy -159992.160277
O1 0.00049 -0.00057 -0.00072
O2 0.00081 0.00032 -0.00106
O3 0.00043 0.00015 -0.00018
O4 0.00106 0.00230 -0.00007
O5 0.01276 0.00936 0.00917
O6 -0.00327 0.00071 -0.00075
O7 0.00098 0.00280 0.00031
O8 0.00023 -0.00169 0.00001
O9 0.00118 0.00011 0.00041
O10 -0.00133 -0.00122 -0.00217
O11 0.00103 0.00162 0.00057
O12 -0.00062 0.00061 -0.00003
O13 0.00005 0.00083 -0.00049
O14 -0.00025 -0.00071 0.00018
O15 -0.00023 0.00021 -0.00014
O16 0.00004 0.00273 -0.00010
O17 0.00157 -0.00128 0.00047
O18 0.00103 -0.00250 -0.00391
O19 -0.00124 -0.00021 0.00086
O20 -0.00092 -0.00067 -0.00125
O21 0.00258 0.00316 -0.00005
O22 0.00014 -0.00073 0.00178
O23 0.00038 -0.00036 0.00011
O24 0.00082 -0.00046 -0.00225
O25 0.00113 -0.00032 0.00176
O26 -0.00084 -0.00041 -0.00138
O27 -0.00152 0.00003 -0.00003
O28 -0.00168 -0.00490 0.00026
O29 -0.00422 -0.00044 0.00363
O30 0.00117 0.01299 -0.00724
O31 -0.00021 -0.00160 0.00085
O32 0.00285 0.00283 0.00098
O33 -0.00099 -0.00106 -0.00024
O34 -0.00049 0.00031 0.00171
O35 -0.00097 -0.00231 -0.00029
O36 0.00019 -0.00153 0.00342
K1 -0.00014 0.00028 -0.00009
K2 -0.02628 -0.04442 -0.00246
K3 0.00607 -0.00219 -0.00266
K4 -0.00483 0.00373 -0.00267
K5 0.00054 0.00140 0.00018
K6 0.00589 0.01052 0.00457
K7 0.00024 0.00038 0.00027
K8 0.00082 0.00128 0.00038
Sb1 0.00406 -0.00573 -0.00216
Sb2 -0.00299 0.00314 0.00013
Sb3 0.00621 -0.00394 0.00424
Sb4 0.00023 0.00078 0.00269
Sb5 0.00537 0.00909 0.00607
Sb6 -0.00017 -0.00103 -0.00123
Sb7 -0.00482 -0.00002 0.00214
Sb8 -0.00504 -0.00560 0.00155
Sb9 -0.00572 0.00194 -0.00424
Sb10 0.00270 0.00267 -0.00554
Sb11 0.00365 0.00862 -0.00617
Sb12 0.00179 0.00161 0.00218
Au1 0.00039 0.00014 -0.00114
Au2 -0.00002 -0.00047 0.00023
Tl1 -0.00043 -0.00031 -0.00044
Tl2 0.00040 0.00004 0.00013

K2 moved by -0.00747 -0.01301 0.00000; energy -159992.160277
O1 0.00070 0.00015 -0.00005
O2 -0.00040 -0.00192 0.00105
O3 0.00005 0.00064 -0.00028
O4 -0.00154 -0.00301 0.00012
O5 -0.01370 -0.00952 -0.00929
O6 0.00159 -0.00117 -0.00011
O7 -0.00153 -0.00416 -0.00012
O8 -0.00075 0.00059 0.00016
O9 -0.00046 -0.00012 0.00006
O10 0.00133 0.00034 0.00229
O11 -0.00114 -0.00199 0.00087
O12 0.00126 -0.00074 -0.00021
O13 0.00055 0.00050 0.00051
O14 0.00012 -0.00097 0.00017
O15 0.00028 -0.00050 0.00066
O16 -0.00077 -0.00205 -0.00118
O17 -0.00244 0.00179 0.00041
O18 -0.00188 0.00440 0.00332
O19 0.00020 -0.00027 0.00015
O20 0.00215 -0.00044 0.00152
O21 -0.00098 -0.00156 0.00049
O22 -0.00115 0.00006 0.00244
O23 0.00006 -0.00084 0.00031
O24 -0.00114 -0.00051 0.00160
O25 -0.00060 -0.00001 -0.00139
O26 -0.00043 0.00043 -0.00263
O27 -0.00037 0.00071 -0.00038
O28 0.00271 0.00322 -0.00059
O29 0.00391 0.00042 -0.00438
O30 -0.00130 -0.01395 0.00848
O31 0.00010 0.00247 -0.00131
O32 -0.00203 -0.00352 -0.00024
O33 0.00100 0.00232 0.00045
O34 0.00043 -0.00153 -0.00222
O35 0.00077 0.00091 -0.00042
O36 -0.00023 0.00067 -0.00152
K1 -0.00042 0.00037 -0.00014
K2 0.02522 0.04527 0.00224
K3 -0.00630 0.00281 0.00215
K4 0.00537 -0.00411 0.00227
K5 -0.00018 -0.00134 0.00026
K6 -0.00631 -0.01141 -0.00520
K7 0.00005 0.00024 0.00048
K8 -0.00110 -0.00070 0.00044
Sb1 -0.00381 0.00578 0.00335
Sb2 0.00140 -0.00001 -0.00401
Sb3 -0.00473 0.00580 -0.00506
Sb4 -0.00115 -0.00302 0.00263
Sb5 -0.00378 -0.00728 -0.00763
Sb6 -0.00234 0.00184 -0.00335
Sb7 0.00677 -0.00147 -0.00296
Sb8 0.00262 0.00803 0.00182
Sb9 0.00769 -0.00180 0.00442
Sb10 -0.00093 -0.00399 0.00065
Sb11 -0.00399 -0.00648 0.00800
Sb12 0.00032 0.00021 0.00202
Au1 0.00027 0.00021 -0.00164
Au2 -0.00002 -0.00032 0.00151
Tl1 -0.00013 -0.00058 -0.00085
Tl2 0.00112 0.00109 -0.00007

K2 moved by 0.00332 0.00017 0.01463; energy -159992.160218
O1 0.00029 -0.00088 -0.00286
O2 0.00159 -0.00130 -0.00326
O3 0.00054 -0.00033 -0.00162
O4 -0.00317 0.00179 -0.00065
O5 0.01183 0.00738 0.01057
O6 -0.00180 -0.00028 0.00040
O7 0.00110 -0.00053 0.00158
O8 -0.00037 -0.00180 -0.00032
O9 0.00194 -0.00046 0.00021
O10 -0.00105 -0.00138 -0.00259
O11 -0.00058 0.00086 -0.00207
O12 -0.00014 -0.00010 -0.00103
O13 0.00003 0.00062 -0.00157
O14 -0.00037 0.00001 -0.00184
O15 -0.00157 -0.00097 -0.00407
O16 -0.00672 0.00464 0.00613
O17 -0.00060 0.00080 0.00070
O18 0.00040 -0.00165 -0.00013
O19 -0.00199 0.00045 0.00045
O20 -0.00128 -0.00195 -0.00047
O21 0.00111 -0.00005 0.00102
O22 -0.00061 -0.00025 0.00009
O23 0.00077 -0.00110 -0.00112
O24 0.00015 -0.00188 -0.00310
O25 -0.00009 0.00168 -0.00340
O26 -0.00030 0.00044 -0.00427
O27 -0.00028 0.00085 -0.00161
O28 0.00037 -0.00158 0.00057
O29 0.00158 0.00096 0.00100
O30 0.00057 -0.00961 0.00840
O31 -0.00011 0.00194 -0.00082
O32 0.00111 0.00095 0.00097
O33 0.00085 0.00103 0.00003
O34 0.00094 0.00002 -0.00234
O35 -0.00007 -0.00079 -0.00145
O36 0.00006 0.00060 -0.00209
K1 -0.00037 0.00034 0.00187
K2 -0.01156 -0.00335 -0.05874
K3 -0.00206 0.00024 -0.00461
K4 0.00241 -0.00531 -0.00286
K5 0.00046 0.00017 -0.00216
K6 0.00254 0.00561 -0.00282
K7 -0.00006 0.00023 0.00218
K8 0.00018 0.00024 -0.00194
Sb1 -0.00492 -0.00050 0.00296
Sb2 -0.00466 0.00668 0.00266
Sb3 0.00938 0.00067 0.00525
Sb4 -0.00034 -0.00047 0.00545
Sb5 0.00325 0.00881 0.00451
Sb6 0.00565 0.00116 0.00336
Sb7 -0.00232 0.00442 0.00313
Sb8 -0.00282 0.00071 0.02418
Sb9 0.00406 -0.00788 0.00585
Sb10 -0.00095 -0.00628 0.00192
Sb11 -0.00400 -0.00359 0.00459
Sb12 0.00095 0.00037 0.00379
Au1 0.00038 0.00019 0.00118
Au2 -0.00018 -0.00044 0.00355
Tl1 0.00003 -0.00066 0.00270
Tl2 0.00085 0.00051 0.00462

K2 moved by -0.00332 -0.00017 -0.01463; energy -159992.160205
O1 0.00090 0.00048 0.00211
O2 -0.00120 -0.00029 0.00328
O3 -0.00006 0.00112 0.00116
O4 0.00266 -0.00249 0.00072
O5 -0.01274 -0.00735 -0.01087
O6 0.00013 -0.00019 -0.00125
O7 -0.00164 -0.00097 -0.00161
O8 -0.00016 0.00072 0.00047
O9 -0.00125 0.00045 0.00024
O10 0.00105 0.00049 0.00273
O11 0.00044 -0.00121 0.00351
O12 0.00077 -0.00003 0.00082
O13 0.00058 0.00071 0.00159
O14 0.00024 -0.00170 0.00221
O15 0.00164 0.00069 0.00465
O16 0.00568 -0.00377 -0.00729
O17 -0.00025 -0.00029 0.00019
O18 -0.00128 0.00357 -0.00038
O19 0.00098 -0.00095 0.00055
O20 0.00253 0.00088 0.00071
O21 0.00020 0.00177 -0.00099
O22 -0.00041 -0.00041 0.00416
O23 -0.00032 -0.00011 0.00155
O24 -0.00048 0.00087 0.00246
O25 0.00061 -0.00203 0.00380
O26 -0.00097 -0.00042 0.00026
O27 -0.00162 -0.00012 0.00120
O28 0.00065 -0.00011 -0.00087
O29 -0.00193 -0.00096 -0.00167
O30 -0.00082 0.00882 -0.00749
O31 -0.00001 -0.00107 0.00034
O32 -0.00030 -0.00165 -0.00026
O33 -0.00085 0.00020 0.00014
O34 -0.00096 -0.00121 0.00186
O35 -0.00014 -0.00062 0.00077
O36 -0.00008 -0.00146 0.00402
K1 -0.00019 0.00031 -0.00212
K2 0.01107 0.00327 0.06001
K3 0.00172 0.00044 0.00418
K4 -0.00180 0.00495 0.00255
K5 -0.00013 -0.00010 0.00260
K6 -0.00279 -0.00623 0.00241
K7 0.00036 0.00040 -0.00145
K8 -0.00045 0.00033 0.00277
Sb1 0.00512 0.00051 -0.00186
Sb2 0.00312 -0.00362 -0.00657
Sb3 -0.00782 0.00125 -0.00609
Sb4 -0.00057 -0.00179 -0.00013
Sb5 -0.00164 -0.00698 -0.00622
Sb6 -0.00830 -0.00037 -0.00801
Sb7 0.00427 -0.00585 -0.00401
Sb8 0.00050 0.00172 -0.02143
Sb9 -0.00213 0.00793 -0.00572
Sb10 0.00276 0.00504 -0.00679
Sb11 0.00366 0.00574 -0.00293
Sb12 0.00114 0.00147 0.00042
Au1 0.00028 0.00015 -0.00397
Au2 0.00014 -0.00035 -0.00182
Tl1 -0.00059 -0.00022 -0.00401
Tl2 0.00068 0.00062 -0.00456

K3 moved by 0.01500 0.00000 0.00000; energy -159992.160241
O1 0.00061 -0.00109 -0.00053
O2 0.00073 -0.00183 -0.00180
O3 0.00059 0.00038 -0.00025
O4 0.00257 0.00003 0.00041
O5 0.00281 -0.00071 -0.00013
O6 0.00448 0.00069 0.00098
O7 -0.00268 -0.00378 -0.00360
O8 -0.00058 -0.00311 0.00045
O9 0.00279 -0.00017 0.00020
O10 0.00126 -0.00041 0.00115
O11 -0.00007 -0.00050 0.00129
O12 0.00066 0.00064 -0.00184
O13 0.00075 0.00167 0.00187
O14 -0.00160 -0.00184 0.00250
O15 -0.00183 -0.00016 0.00022
O16 -0.00245 0.00027 -0.00037
O17 -0.00076 -0.00039 0.00010
O18 -0.00112 0.00194 -0.00027
O19 0.01538 0.00769 -0.00989
O20 -0.00174 0.00263 0.00389
O21 -0.00394 0.00087 -0.00006
O22 -0.00057 -0.00049 0.00202
O23 -0.00031 -0.00101 -0.00003
O24 -0.00066 -0.00041 -0.00010
O25 -0.00106 0.00094 -0.00220
O26 -0.00067 0.00092 -0.00175
O27 0.00123 0.00038 -0.00021
O28 0.00104 -0.00011 -0.00033
O29 -0.00208 0.00106 -0.00153
O30 -0.00095 -0.00123 0.00156
O31 -0.00034 0.00302 -0.00027
O32 0.01554 -0.00767 0.01019
O33 0.00310 0.00057 0.00010
O34 -0.00056 -0.00055 -0.00068
O35 -0.00009 -0.00038 -0.00043
O36 -0.00012 -0.00061 0.00145
K1 -0.00046 0.00031 0.00020
K2 0.01203 0.00013 -0.00429
K3 -0.05639 -0.00064 -0.00152
K4 0.00171 -0.00046 -0.00023
K5 0.00083 0.00635 0.00246
K6 0.00122 -0.00005 -0.00027
K7 -0.00006 0.00027 0.00053
K8 0.00041 -0.00645 0.00282
Sb1 0.00389 0.00016 0.00400
Sb2 -0.00344 0.00779 0.00085
Sb3 -0.00750 0.00098 -0.00041
Sb4 -0.00324 -0.00682 0.00011
Sb5 0.00103 -0.00185 -0.00290
Sb6 0.00832 0.00060 -0.00969
Sb7 0.00203 -0.00028 -0.00036
Sb8 0.00748 0.00107 0.00850
Sb9 0.00069 0.00160 -0.00101
Sb10 -0.00079 -0.00822 0.00241
Sb11 0.00176 0.00033 0.00098
Sb12 -0.00059 0.00805 -0.00259
Au1 0.00033 0.00014 -0.00130
Au2 0.00003 -0.00037 0.00069
Tl1 0.00024 -0.00044 -0.00070
Tl2 0.00109 0.00056 -0.00035

K3 moved by -0.01500 0.00000 0.00000; energy -159992.160243
O1 0.00058 0.00068 -0.00022
O2 -0.00035 0.00024 0.00181
O3 -0.00012 0.00039 -0.00023
O4 -0.00309 -0.00076 -0.00032
O5 -0.00457 0.00031 -0.00054
O6 -0.00598 -0.00109 -0.00159
O7 0.00208 0.00255 0.00394
O8 0.00005 0.00201 -0.00029
O9 -0.00208 0.00027 0.00031
O10 -0.00126 -0.00047 -0.00103
O11 -0.00006 0.00013 0.00019
O12 -0.00002 -0.00078 0.00162
O13 -0.00012 -0.00033 -0.00184
O14 0.00147 0.00015 -0.00214
O15 0.00189 -0.00011 0.00035
O16 0.00164 0.00046 -0.00088
O17 -0.00011 0.00086 0.00078
O18 0.00022 -0.00003 -0.00028
O19 -0.01575 -0.00766 0.01021
O20 0.00298 -0.00368 -0.00360
O21 0.00556 0.00074 0.00058
O22 -0.00045 -0.00018 0.00221
O23 0.00078 -0.00020 0.00042
O24 0.00032 -0.00057 -0.00054
O25 0.00158 -0.00127 0.00256
O26 -0.00060 -0.00090 -0.00227
O27 -0.00313 0.00035 -0.00020
O28 0.00000 -0.00156 0.00002
O29 0.00175 -0.00103 0.00079
O30 0.00071 0.00096 -0.00093
O31 0.00023 -0.00215 -0.00021
O32 -0.01552 0.00739 -0.00998
O33 -0.00309 0.00068 0.00006
O34 0.00051 -0.00065 0.00018
O35 -0.00011 -0.00101 -0.00026
O36 0.00009 -0.00024 0.00044
K1 -0.00011 0.00034 -0.00044
K2 -0.01239 -0.00012 0.00514
K3 0.05642 -0.00009 0.00208
K4 -0.00111 0.00013 -0.00016
K5 -0.00053 -0.00623 -0.00201
K6 -0.00147 -0.00057 -0.00020
K7 0.00035 0.00035 0.00021
K8 -0.00073 0.00698 -0.00199
Sb1 -0.00374 -0.00018 -0.00276
Sb2 0.00198 -0.00469 -0.00472
Sb3 0.00894 0.00085 -0.00056
Sb4 0.00223 0.00456 0.00523
Sb5 0.00053 0.00360 0.00121
Sb6 -0.01085 0.00019 0.00496
Sb7 -0.00002 -0.00111 -0.00043
Sb8 -0.00989 0.00137 -0.00537
Sb9 0.00132 -0.00141 0.00115
Sb10 0.00257 0.00696 -0.00728
Sb11 -0.00209 0.00183 0.00075
Sb12 0.00268 -0.00619 0.00678
Au1 0.00033 0.00021 -0.00149
Au2 -0.00007 -0.00042 0.00105
Tl1 -0.00080 -0.00045 -0.00061
Tl2 0.00044 0.00057 0.00039

K3 moved by 0.00747 0.01301 0.00000; energy -159992.160263
O1 -0.00014 -0.00155 -0.00026
O2 -0.00037 0.00002 -0.00180
O3 0.00035 -0.00135 -0.00255
O4 0.00116 0.00305 0.00089
O5 0.00028 0.00249 -0.00048
O6 0.00242 0.00282 0.00086
O7 -0.00412 -0.00130 -0.00361
O8 -0.00263 -0.00463 0.00043
O9 0.00151 0.01562 0.00858
O10 0.00045 -0.00050 -0.00042
O11 -0.00068 0.00057 0.00230
O12 0.00088 0.00102 -0.00134
O13 0.00140 0.00250 0.00004
O14 -0.00172 -0.00150 0.00246
O15 -0.00090 0.00046 0.00012
O16 -0.00173 0.00033 -0.00068
O17 -0.00121 -0.00144 0.00014
O18 -0.00008 0.00032 0.00007
O19 0.01421 0.00945 -0.00977
O20 0.00216 0.00195 0.00004
O21 -0.00154 0.00178 0.00023
O22 -0.00046 -0.00083 0.00235
O23 -0.00014 -0.00090 -0.00001
O24 -0.00007 -0.00060 -0.00036
O25 0.00044 0.00019 0.00004
O26 0.00013 -0.00046 -0.00180
O27 0.00021 0.00032 0.00162
O28 0.00111 -0.00223 -0.00148
O29 -0.00050 0.00086 -0.00018
O30 -0.00178 -0.00123 0.00139
O31 0.00195 -0.00111 -0.00054
O32 0.00162 0.00143 0.00058
O33 0.00154 -0.00309 0.00401
O34 -0.00030 -0.00048 -0.00024
O35 0.00016 -0.00091 -0.00081
O36 -0.00028 -0.00074 0.00136
K1 -0.00040 0.00018 -0.00008
K2 0.00637 -0.00258 -0.00212
K3 -0.02915 -0.04542 0.00001
K4 0.00122 0.00086 -0.00022
K5 0.00608 0.01002 0.00475
K6 0.00029 0.00109 -0.00027
K7 0.00005 0.00030 0.00071
K8 -0.00545 0.00424 -0.00206
Sb1 0.00267 -0.00124 0.00280
Sb2 0.00365 0.01012 0.00550
Sb3 -0.00341 -0.00594 -0.00024
Sb4 -0.00730 0.00107 0.00727
Sb5 -0.00092 0.00119 0.00021
Sb6 0.00429 -0.00473 -0.00692
Sb7 0.00133 0.00031 -0.00041
Sb8 0.00231 -0.00381 0.00408
Sb9 0.00276 0.00313 -0.00298
Sb10 -0.00603 -0.00005 -0.00536
Sb11 0.00122 0.00254 0.00094
Sb12 0.00582 0.00834 -0.00523
Au1 0.00029 0.00009 -0.00153
Au2 0.00004 -0.00041 0.00071
Tl1 -0.00003 -0.00004 -0.00056
Tl2 0.00099 0.00041 -0.00012

K3 moved by -0.00747 -0.01301 0.00000; energy -159992.160257
O1 0.00134 0.00114 -0.00049
O2 0.00077 -0.00165 0.00181
O3 0.00012 0.00215 0.00209
O4 -0.00170 -0.00390 -0.00067
O5 -0.00198 -0.00295 -0.00025
O6 -0.00397 -0.00328 -0.00158
O7 0.00357 -0.00001 0.00396
O8 0.00211 0.00354 -0.00024
O9 -0.00068 -0.01643 -0.00875
O10 -0.00044 -0.00038 0.00056
O11 0.00056 -0.00095 -0.00084
O12 -0.00024 -0.00115 0.00112
O13 -0.00079 -0.00116 -0.00002
O14 0.00159 -0.00018 -0.00211
O15 0.00096 -0.00074 0.00043
O16 0.00091 0.00042 -0.00056
O17 0.00033 0.00193 0.00072
O18 -0.00083 0.00160 -0.00062
O19 -0.01445 -0.00964 0.01008
O20 -0.00093 -0.00305 0.00020
O21 0.00315 -0.00017 0.00026
O22 -0.00056 0.00016 0.00188
O23 0.00060 -0.00031 0.00040
O24 -0.00028 -0.00037 -0.00027
O25 0.00007 -0.00051 0.00031
O26 -0.00141 0.00048 -0.00222
O27 -0.00209 0.00043 -0.00202
O28 -0.00006 0.00055 0.00116
O29 0.00018 -0.00085 -0.00054
O30 0.00156 0.00095 -0.00075
O31 -0.00207 0.00201 0.00007
O32 -0.00080 -0.00230 0.00041
O33 -0.00149 0.00432 -0.00380
O34 0.00025 -0.00073 -0.00026
O35 -0.00036 -0.00049 0.00011
O36 0.00026 -0.00012 0.00053
K1 -0.00017 0.00047 -0.00016
K2 -0.00644 0.00267 0.00284
K3 0.02752 0.04657 0.00052
K4 -0.00060 -0.00123 -0.00017
K5 -0.00561 -0.00971 -0.00418
K6 -0.00056 -0.00168 -0.00020
K7 0.00025 0.00033 0.00003
K8 0.00525 -0.00367 0.00290
Sb1 -0.00251 0.00122 -0.00161
Sb2 -0.00523 -0.00708 -0.00953
Sb3 0.00484 0.00785 -0.00073
Sb4 0.00642 -0.00333 -0.00196
Sb5 0.00247 0.00051 -0.00191
Sb6 -0.00686 0.00550 0.00231
Sb7 0.00070 -0.00174 -0.00039
Sb8 -0.00465 0.00633 -0.00082
Sb9 -0.00079 -0.00295 0.00317
Sb10 0.00776 -0.00131 0.00051
Sb11 -0.00157 -0.00036 0.00079
Sb12 -0.00370 -0.00649 0.00933
Au1 0.00036 0.00025 -0.00126
Au2 -0.00008 -0.00038 0.00104
Tl1 -0.00053 -0.00086 -0.00074
Tl2 0.00054 0.00072 0.00017

K3 moved by 0.00332 0.00017 0.01463; energy -159992.160170
O1 0.00048 -0.00046 -0.00233
O2 -0.00107 -0.00207 -0.00243
O3 0.00034 -0.00123 -0.00255
O4 0.00153 0.00043 0.00035
O5 -0.00027 -0.00117 0.00066
O6 0.00159 0.00121 0.00336
O7 -0.00333 -0.00270 -0.00030
O8 -0.00041 -0.00119 0.00052
O9 0.00101 0.01034 0.00852
O10 0.00028 -0.00201 -0.00342
O11 0.00208 0.00025 -0.00292
O12 -0.00081 0.00088 -0.00417
O13 0.00204 -0.00001 -0.00199
O14 0.00108 -0.00027 -0.00172
O15 -0.00082 0.00002 -0.00098
O16 -0.00211 -0.00035 -0.00049
O17 -0.00051 0.00122 -0.00005
O18 0.00052 0.00059 -0.00048
O19 -0.00724 -0.00426 0.00764
O20 0.00237 -0.00142 0.00133
O21 -0.00017 0.00082 0.00087
O22 -0.00074 0.00010 -0.00047
O23 -0.00070 -0.00141 -0.00124
O24 0.00038 -0.00058 -0.00234
O25 -0.00132 0.00099 -0.00262
O26 -0.00044 0.00037 -0.00386
O27 -0.00055 0.00219 -0.00229
O28 0.00035 -0.00257 -0.00049
O29 -0.00214 0.00156 -0.00089
O30 0.00116 0.00034 0.00005
O31 -0.00015 0.00119 0.00008
O32 0.01372 -0.00760 0.01190
O33 0.00083 0.00352 0.00050
O34 -0.00103 -0.00042 -0.00180
O35 0.00008 -0.00086 -0.00184
O36 0.00016 -0.00005 -0.00113
K1 -0.00015 0.00047 0.00232
K2 -0.00181 -0.00010 -0.00408
K3 -0.01423 0.00032 -0.06429
K4 0.00062 -0.00024 -0.00256
K5 0.00264 0.00540 -0.00255
K6 0.00020 -0.00022 -0.00263
K7 0.00016 0.00020 0.00255
K8 0.00217 -0.00520 -0.00240
Sb1 0.00760 -0.00108 0.00599
Sb2 0.00260 0.00983 0.00325
Sb3 -0.00173 0.00071 0.02369
Sb4 -0.00498 0.00398 0.00664
Sb5 -0.00173 0.00617 0.00354
Sb6 -0.00620 0.00056 0.00062
Sb7 0.00146 0.00024 0.00129
Sb8 0.00769 0.00130 0.00728
Sb9 -0.00301 -0.00472 0.00513
Sb10 0.00430 -0.00951 0.00338
Sb11 0.00088 0.00079 0.00369
Sb12 -0.00313 -0.00422 0.00573
Au1 0.00036 0.00028 0.00123
Au2 -0.00021 -0.00048 0.00334
Tl1 -0.00011 -0.00039 0.00250
Tl2 0.00044 0.00056 0.00341

K3 moved by -0.00332 -0.00017 -0.01463; energy -159992.160181
O1 0.00071 0.00006 0.00155
O2 0.00151 0.00049 0.00243
O3 0.00013 0.00201 0.00205
O4 -0.00205 -0.00130 -0.00006
O5 -0.00154 0.00080 -0.00122
O6 -0.00282 -0.00153 -0.00363
O7 0.00276 0.00144 0.00057
O8 -0.00011 0.00012 -0.00037
O9 -0.00027 -0.01090 -0.00829
O10 -0.00026 0.00110 0.00351
O11 -0.00218 -0.00062 0.00435
O12 0.00142 -0.00101 0.00392
O13 -0.00146 0.00136 0.00199
O14 -0.00120 -0.00141 0.00204
O15 0.00088 -0.00030 0.00151
O16 0.00126 0.00109 -0.00073
O17 -0.00035 -0.00071 0.00094
O18 -0.00141 0.00132 -0.00005
O19 0.00646 0.00389 -0.00670
O20 -0.00113 0.00031 -0.00112
O21 0.00181 0.00079 -0.00039
O22 -0.00028 -0.00076 0.00469
O23 0.00115 0.00019 0.00164
O24 -0.00072 -0.00039 0.00170
O25 0.00184 -0.00132 0.00296
O26 -0.00083 -0.00035 -0.00018
O27 -0.00136 -0.00149 0.00188
O28 0.00068 0.00088 0.00019
O29 0.00179 -0.00151 0.00017
O30 -0.00137 -0.00061 0.00061
O31 0.00004 -0.00032 -0.00057
O32 -0.01387 0.00731 -0.01149
O33 -0.00083 -0.00227 -0.00036
O34 0.00097 -0.00078 0.00130
O35 -0.00028 -0.00054 0.00114
O36 -0.00019 -0.00080 0.00301
K1 -0.00041 0.00019 -0.00255
K2 0.00184 0.00012 0.00474
K3 0.01432 0.00017 0.06313
K4 -0.00002 -0.00012 0.00216
K5 -0.00232 -0.00531 0.00291
K6 -0.00045 -0.00038 0.00214
K7 0.00014 0.00042 -0.00181
K8 -0.00245 0.00577 0.00315
Sb1 -0.00733 0.00106 -0.00474
Sb2 -0.00414 -0.00683 -0.00710
Sb3 0.00311 0.00116 -0.02400
Sb4 0.00406 -0.00626 -0.00124
Sb5 0.00325 -0.00436 -0.00521
Sb6 0.00362 0.00025 -0.00513
Sb7 0.00056 -0.00165 -0.00210
Sb8 -0.01018 0.00118 -0.00403
Sb9 0.00493 0.00483 -0.00494
Sb10 -0.00259 0.00830 -0.00821
Sb11 -0.00121 0.00138 -0.00196
Sb12 0.00528 0.00604 -0.00145
Au1 0.00029 0.00007 -0.00400
Au2 0.00017 -0.00031 -0.00158
Tl1 -0.00045 -0.00050 -0.00378
Tl2 0.00109 0.00057 -0.00334

K4 moved by 0.01500 0.00000 0.00000; energy -159992.160303
O1 -0.00040 0.00051 -0.00273
O2 0.00022 0.00028 0.00022
O3 0.00243 0.00038 -0.00025
O4 0.00023 0.00030 -0.00023
O5 -0.00266 0.00078 -0.00163
O6 -0.00180 -0.00146 0.00088
O7 -0.00060 0.00187 0.00015
O8 0.01196 -0.00585 0.00725
O9 0.00332 0.00001 0.00024
O10 -0.00049 -0.00044 -0.00034
O11 -0.00005 0.00009 0.00055
O12 0.00026 -0.00030 0.00036
O13 0.00037 -0.00036 -0.00018
O14 0.00060 -0.00171 -0.00179
O15 0.00029 -0.00019 0.00020
O16 0.00243 0.00097 -0.00042
O17 0.00212 0.00060 0.00193
O18 0.00324 0.00149 -0.00098
O19 -0.00299 -0.00334 -0.00339
O20 0.00020 -0.00304 0.00044
O21 0.00310 0.00067 0.00013
O22 0.00035 -0.00038 0.00282
O23 0.00030 -0.00097 0.00069
O24 0.00021 0.00040 -0.00178
O25 0.00081 0.00065 0.00215
O26 -0.00171 -0.00076 0.00046
O27 -0.00277 0.00032 -0.00024
O28 -0.00136 -0.00094 0.00014
O29 -0.00048 -0.00068 -0.00069
O30 -0.00076 0.00070 0.00043
O31 0.01381 0.00713 -0.00926
O32 -0.00200 0.00288 0.00444
O33 -0.00468 0.00068 -0.00016
O34 -0.00005 -0.00089 -0.00026
O35 -0.00059 -0.00106 -0.00056
O36 -0.00041 -0.00038 0.00147
K1 -0.00010 0.00030 -0.00034
K2 0.00028 -0.00608 0.00251
K3 0.00128 0.00057 -0.00024
K4 -0.04842 -0.00304 0.00149
K5 0.01233 -0.00014 -0.00483
K6 0.00129 -0.00052 -0.00025
K7 0.00012 0.00034 0.00036
K8 0.00040 0.00671 0.00279
Sb1 -0.00031 0.00173 -0.00056
Sb2 -0.00230 -0.00565 0.00255
Sb3 0.00279 0.00023 -0.00042
Sb4 -0.00199 0.00568 -0.00172
Sb5 0.00400 0.00105 0.00218
Sb6 -0.00374 0.00643 0.00050
Sb7 -0.00621 -0.00095 -0.00036
Sb8 -0.00410 -0.00421 -0.00075
Sb9 0.00135 -0.00230 -0.00157
Sb10 0.01059 -0.00019 -0.01013
Sb11 0.00063 0.00151 0.00080
Sb12 0.00963 0.00068 0.00895
Au1 0.00042 0.00020 -0.00098
Au2 0.00001 -0.00036 0.00020
Tl1 -0.00105 -0.00045 -0.00046
Tl2 0.00067 0.00052 0.00026

K4 moved by -0.01500 0.00000 0.00000; energy -159992.160293
O1 0.00159 -0.00093 0.00196
O2 0.00019 -0.00188 -0.00022
O3 -0.00195 0.00041 -0.00020
O4 -0.00072 -0.00100 0.00026
O5 0.00097 -0.00124 0.00082
O6 0.00013 0.00102 -0.00176
O7 0.00003 -0.00316 0.00015
O8 -0.01307 0.00519 -0.00768
O9 -0.00261 -0.00001 0.00021
O10 0.00049 -0.00045 0.00045
O11 -0.00007 -0.00046 0.00090
O12 0.00037 0.00017 -0.00060
O13 0.00023 0.00171 0.00020
O14 -0.00075 0.00004 0.00217
O15 -0.00024 -0.00010 0.00032
O16 -0.00327 -0.00025 -0.00076
O17 -0.00303 -0.00006 -0.00098
O18 -0.00402 0.00046 0.00061
O19 0.00195 0.00289 0.00444
O20 0.00101 0.00194 -0.00018
O21 -0.00147 0.00107 0.00043
O22 -0.00136 -0.00028 0.00141
O23 0.00014 -0.00023 -0.00027
O24 -0.00054 -0.00138 0.00116
O25 -0.00027 -0.00097 -0.00176
O26 0.00044 0.00077 -0.00449
O27 0.00087 0.00041 -0.00015
O28 0.00241 -0.00075 -0.00047
O29 0.00015 0.00069 -0.00003
O30 0.00053 -0.00098 0.00022
O31 -0.01335 -0.00578 0.00816
O32 0.00273 -0.00363 -0.00348
O33 0.00469 0.00056 0.00036
O34 0.00000 -0.00033 -0.00023
O35 0.00040 -0.00034 -0.00013
O36 0.00038 -0.00048 0.00042
K1 -0.00046 0.00035 0.00010
K2 -0.00039 0.00607 -0.00180
K3 -0.00154 0.00009 -0.00024
K4 0.04934 0.00141 -0.00091
K5 -0.01233 0.00022 0.00541
K6 -0.00154 -0.00006 -0.00023
K7 0.00018 0.00028 0.00038
K8 -0.00070 -0.00608 -0.00194
Sb1 0.00056 -0.00172 0.00174
Sb2 0.00074 0.00877 -0.00645
Sb3 -0.00134 0.00163 -0.00041
Sb4 0.00108 -0.00791 0.00704
Sb5 -0.00249 0.00074 -0.00384
Sb6 0.00126 -0.00566 -0.00510
Sb7 0.00821 -0.00050 -0.00057
Sb8 0.00162 0.00663 0.00400
Sb9 0.00060 0.00243 0.00173
Sb10 -0.00875 -0.00108 0.00514
Sb11 -0.00097 0.00069 0.00094
Sb12 -0.00757 0.00117 -0.00485
Au1 0.00023 0.00014 -0.00181
Au2 -0.00005 -0.00043 0.00154
Tl1 0.00048 -0.00044 -0.00085
Tl2 0.00086 0.00061 -0.00020

K4 moved by 0.00747 0.01301 0.00000; energy -159992.160261
O1 0.00075 0.00008 -0.00051
O2 0.00125 -0.00138 0.00014
O3 0.00139 0.00046 0.00184
O4 0.00035 -0.00176 -0.00132
O5 -0.00114 0.00058 -0.00019
O6 -0.00264 -0.00136 0.00070
O7 0.00172 -0.00229 -0.00015
O8 0.00134 0.00156 0.00028
O9 0.00189 -0.00387 0.00427
O10 -0.00027 -0.00028 0.00017
O11 0.00020 -0.00043 0.00022
O12 0.00002 -0.00051 0.00029
O13 -0.00065 -0.00096 0.00002
O14 -0.00049 0.00018 -0.00189
O15 -0.00002 -0.00172 -0.00213
O16 0.00125 0.00443 -0.00059
O17 0.00081 0.00255 -0.00018
O18 0.00147 0.00379 -0.00086
O19 -0.00455 -0.00084 -0.00336
O20 -0.00187 -0.00469 0.00052
O21 0.00200 0.01762 0.00946
O22 -0.00030 -0.00032 0.00163
O23 -0.00027 0.00010 0.00184
O24 0.00048 0.00073 -0.00131
O25 0.00128 0.00173 0.00010
O26 -0.00189 -0.00047 0.00048
O27 -0.00183 0.00097 -0.00042
O28 -0.00066 -0.00089 -0.00017
O29 -0.00112 -0.00186 -0.00068
O30 0.00027 -0.00077 0.00074
O31 0.01246 0.00904 -0.00899
O32 0.00215 0.00222 0.00040
O33 -0.00236 0.00168 0.00007
O34 0.00002 -0.00137 -0.00002
O35 -0.00043 -0.00099 -0.00058
O36 0.00009 -0.00058 0.00128
K1 -0.00019 0.00028 -0.00021
K2 -0.00507 0.00392 -0.00201
K3 0.00031 0.00165 -0.00024
K4 -0.02661 -0.04679 0.00068
K5 0.00633 -0.00282 -0.00232
K6 0.00085 0.00076 -0.00024
K7 0.00015 0.00047 0.00016
K8 0.00604 0.01111 0.00549
Sb1 0.00195 0.00339 -0.00262
Sb2 -0.00758 0.00246 -0.00484
Sb3 0.00229 0.00235 -0.00050
Sb4 0.00434 0.00644 -0.00457
Sb5 0.00307 -0.00034 0.00108
Sb6 0.00362 0.00896 0.00512
Sb7 -0.00290 -0.00755 -0.00084
Sb8 -0.00829 0.00360 0.00629
Sb9 -0.00037 0.00053 0.00108
Sb10 0.00643 -0.00591 -0.00701
Sb11 -0.00008 0.00222 0.00075
Sb12 0.00463 -0.00429 0.00479
Au1 0.00034 0.00011 -0.00121
Au2 0.00004 -0.00040 0.00031
Tl1 -0.00066 -0.00115 -0.00052
Tl2 0.00071 0.00062 0.00036

K4 moved by -0.00747 -0.01301 0.00000; energy -159992.160263
O1 0.00044 -0.00049 -0.00027
O2 -0.00084 -0.00023 -0.00013
O3 -0.00089 0.00035 -0.00228
O4 -0.00083 0.00105 0.00134
O5 -0.00054 -0.00107 -0.00059
O6 0.00099 0.00090 -0.00158
O7 -0.00231 0.00103 0.00046
O8 -0.00178 -0.00270 -0.00008
O9 -0.00114 0.00386 -0.00378
O10 0.00027 -0.00061 -0.00006
O11 -0.00031 0.00005 0.00123
O12 0.00061 0.00038 -0.00053
O13 0.00126 0.00230 0.00002
O14 0.00036 -0.00188 0.00227
O15 0.00006 0.00144 0.00267
O16 -0.00211 -0.00385 -0.00041
O17 -0.00168 -0.00202 0.00112
O18 -0.00229 -0.00186 0.00042
O19 0.00356 0.00031 0.00442
O20 0.00310 0.00360 -0.00024
O21 -0.00024 -0.01686 -0.00965
O22 -0.00070 -0.00034 0.00262
O23 0.00072 -0.00132 -0.00144
O24 -0.00082 -0.00172 0.00069
O25 -0.00075 -0.00206 0.00028
O26 0.00062 0.00049 -0.00451
O27 -0.00006 -0.00024 0.00001
O28 0.00169 -0.00078 -0.00014
O29 0.00077 0.00188 -0.00007
O30 -0.00050 0.00051 -0.00009
O31 -0.01188 -0.00786 0.00789
O32 -0.00143 -0.00303 0.00051
O33 0.00235 -0.00044 0.00011
O34 -0.00008 0.00016 -0.00048
O35 0.00023 -0.00040 -0.00011
O36 -0.00012 -0.00027 0.00061
K1 -0.00038 0.00037 -0.00003
K2 0.00509 -0.00390 0.00275
K3 -0.00058 -0.00096 -0.00024
K4 0.02594 0.04689 -0.00008
K5 -0.00600 0.00296 0.00277
K6 -0.00109 -0.00137 -0.00024
K7 0.00015 0.00016 0.00058
K8 -0.00615 -0.01025 -0.00451
Sb1 -0.00173 -0.00339 0.00385
Sb2 0.00596 0.00057 0.00096
Sb3 -0.00085 -0.00047 -0.00033
Sb4 -0.00521 -0.00866 0.00979
Sb5 -0.00156 0.00212 -0.00278
Sb6 -0.00621 -0.00824 -0.00985
Sb7 0.00490 0.00616 -0.00009
Sb8 0.00594 -0.00118 -0.00307
Sb9 0.00231 -0.00044 -0.00093
Sb10 -0.00464 0.00461 0.00214
Sb11 -0.00024 -0.00005 0.00099
Sb12 -0.00250 0.00622 -0.00057
Au1 0.00031 0.00023 -0.00158
Au2 -0.00008 -0.00039 0.00143
Tl1 0.00009 0.00026 -0.00078
Tl2 0.00081 0.00051 -0.00032

K4 moved by 0.00332 0.00017 0.01463; energy -159992.160245
O1 -0.00055 0.00037 -0.00402
O2 0.00019 -0.00077 -0.00071
O3 0.00072 0.00156 -0.00277
O4 -0.00023 -0.00173 -0.00045
O5 -0.00260 0.00110 -0.00097
O6 0.00066 0.00012 -0.00027
O7 -0.00047 -0.00012 0.00090
O8 0.00989 -0.00591 0.00891
O9 0.00117 0.00267 0.00075
O10 -0.00029 -0.00060 -0.00145
O11 0.00066 -0.00025 -0.00062
O12 0.00050 0.00018 -0.00118
O13 0.00052 0.00041 -0.00109
O14 -0.00085 -0.00156 -0.00284
O15 -0.00036 -0.00113 -0.00202
O16 0.00083 0.00001 0.00115
O17 0.00115 -0.00219 -0.00130
O18 -0.00049 0.00171 -0.00032
O19 -0.00352 -0.00206 -0.00003
O20 0.00041 -0.00130 0.00093
O21 0.00139 0.01240 0.00943
O22 -0.00069 -0.00157 -0.00239
O23 0.00138 -0.00039 -0.00304
O24 -0.00145 0.00092 -0.00482
O25 0.00138 -0.00038 -0.00184
O26 0.00014 0.00050 -0.00445
O27 -0.00136 0.00060 -0.00107
O28 -0.00091 -0.00158 -0.00025
O29 -0.00038 0.00120 -0.00057
O30 0.00073 -0.00042 -0.00001
O31 -0.00590 -0.00304 0.00613
O32 0.00233 -0.00109 0.00169
O33 -0.00085 0.00076 0.00076
O34 -0.00072 0.00027 -0.00206
O35 -0.00088 -0.00123 -0.00227
O36 0.00048 -0.00043 -0.00153
K1 -0.00053 0.00039 0.00173
K2 0.00214 -0.00527 -0.00240
K3 0.00014 0.00040 -0.00260
K4 -0.00924 -0.00144 -0.05518
K5 -0.00198 0.00006 -0.00396
K6 0.00022 -0.00031 -0.00255
K7 0.00011 0.00013 0.00213
K8 0.00245 0.00609 -0.00207
Sb1 -0.00365 -0.00470 0.00479
Sb2 0.00246 -0.00554 0.00321
Sb3 0.00089 0.00064 0.00202
Sb4 -0.00423 -0.00532 0.00586
Sb5 0.00716 0.00014 0.00476
Sb6 0.00209 0.00768 0.00272
Sb7 -0.00061 0.00014 0.02196
Sb8 -0.00528 0.00578 0.00516
Sb9 -0.00094 0.00410 0.00472
Sb10 -0.00419 -0.00098 0.00035
Sb11 0.00070 0.00097 0.00264
Sb12 0.00933 0.00045 0.00787
Au1 0.00029 0.00025 0.00189
Au2 -0.00014 -0.00049 0.00345
Tl1 -0.00022 -0.00048 0.00384
Tl2 0.00101 0.00031 0.00338

K4 moved by -0.00332 -0.00017 -0.01463; energy -159992.160251
O1 0.00174 -0.00079 0.00322
O2 0.00022 -0.00084 0.00070
O3 -0.00025 -0.00080 0.00231
O4 -0.00027 0.00101 0.00049
O5 0.00089 -0.00156 0.00019
O6 -0.00231 -0.00058 -0.00058
O7 -0.00011 -0.00116 -0.00061
O8 -0.01112 0.00524 -0.00918
O9 -0.00047 -0.00267 -0.00033
O10 0.00028 -0.00029 0.00155
O11 -0.00078 -0.00012 0.00207
O12 0.00013 -0.00030 0.00095
O13 0.00008 0.00093 0.00109
O14 0.00075 -0.00010 0.00321
O15 0.00041 0.00085 0.00253
O16 -0.00170 0.00051 -0.00206
O17 -0.00206 0.00273 0.00232
O18 -0.00015 0.00028 0.00018
O19 0.00250 0.00158 0.00101
O20 0.00080 0.00022 -0.00069
O21 0.00027 -0.01139 -0.00918
O22 -0.00032 0.00090 0.00659
O23 -0.00091 -0.00080 0.00342
O24 0.00110 -0.00189 0.00415
O25 -0.00088 0.00006 0.00221
O26 -0.00140 -0.00047 0.00038
O27 -0.00053 0.00013 0.00065
O28 0.00193 -0.00011 -0.00005
O29 0.00006 -0.00117 -0.00014
O30 -0.00095 0.00013 0.00067
O31 0.00601 0.00404 -0.00668
O32 -0.00159 0.00028 -0.00081
O33 0.00088 0.00048 -0.00059
O34 0.00067 -0.00147 0.00156
O35 0.00067 -0.00017 0.00158
O36 -0.00050 -0.00042 0.00341
K1 -0.00003 0.00026 -0.00196
K2 -0.00220 0.00528 0.00304
K3 -0.00041 0.00028 0.00211
K4 0.01017 0.00121 0.05436
K5 0.00239 0.00001 0.00433
K6 -0.00047 -0.00029 0.00206
K7 0.00019 0.00050 -0.00139
K8 -0.00272 -0.00550 0.00281
Sb1 0.00382 0.00462 -0.00357
Sb2 -0.00408 0.00871 -0.00706
Sb3 0.00057 0.00123 -0.00286
Sb4 0.00337 0.00306 -0.00045
Sb5 -0.00555 0.00165 -0.00640
Sb6 -0.00465 -0.00700 -0.00728
Sb7 0.00257 -0.00155 -0.02230
Sb8 0.00290 -0.00338 -0.00185
Sb9 0.00286 -0.00392 -0.00454
Sb10 0.00596 -0.00027 -0.00513
Sb11 -0.00102 0.00121 -0.00092
Sb12 -0.00735 0.00142 -0.00365
Au1 0.00036 0.00010 -0.00466
Au2 0.00010 -0.00030 -0.00168
Tl1 -0.00034 -0.00041 -0.00515
Tl2 0.00052 0.00081 -0.00331

K5 moved by 0.01500 0.00000 0.00000; energy -159992.160284
O1 0.00152 -0.00012 0.00036
O2 0.00020 -0.00113 -0.00010
O3 -0.00022 0.00033 0.00005
O4 -0.00058 -0.00287 0.00005
O5 -0.00329 -0.00331 0.00321
O6 0.00139 0.00072 -0.00104
O7 0.00025 -0.00130 -0.00008
O8 0.00315 0.00001 0.00006
O9 -0.00030 -0.00103 0.00035
O10 0.00032 -0.00140 0.00187
O11 -0.00006 -0.00120 0.00101
O12 0.00069 -0.00009 -0.00002
O13 0.00025 0.00083 -0.00002
O14 -0.00004 -0.00053 0.00070
O15 0.00002 0.00012 0.00075
O16 -0.00289 0.00370 -0.00463
O17 0.01226 0.00633 0.00924
O18 -0.00510 0.00085 -0.00063
O19 0.00234 -0.00062 0.00085
O20 0.00024 0.00009 -0.00027
O21 -0.00006 0.00208 0.00163
O22 -0.00149 -0.00111 -0.00012
O23 0.00079 0.00044 -0.00165
O24 -0.00206 -0.00049 -0.00038
O25 -0.00023 -0.00020 -0.00015
O26 -0.00108 0.00035 -0.00230
O27 -0.00060 -0.00040 -0.00180
O28 0.01496 -0.00756 -0.00915
O29 -0.00054 0.00258 -0.00002
O30 0.00313 0.00006 0.00045
O31 -0.00197 0.00059 0.00007
O32 -0.00146 -0.00137 -0.00063
O33 0.00381 0.00013 -0.00056
O34 0.00005 0.00058 -0.00039
O35 -0.00153 0.00011 0.00189
O36 0.00156 -0.00041 0.00100
K1 -0.00057 0.00033 -0.00001
K2 0.00129 -0.00034 0.00036
K3 0.00057 0.00666 0.00207
K4 0.01279 -0.00015 -0.00531
K5 -0.05097 0.00010 0.00117
K6 0.00085 -0.00707 0.00233
K7 0.00019 0.00024 0.00027
K8 0.00127 0.00064 0.00043
Sb1 -0.00298 -0.00655 0.00345
Sb2 -0.00052 0.00404 -0.00375
Sb3 -0.00170 0.00656 -0.00291
Sb4 0.00054 -0.00136 0.00270
Sb5 0.01035 0.00083 -0.00780
Sb6 -0.00193 -0.00112 -0.00329
Sb7 0.00956 -0.00026 0.00664
Sb8 0.00077 0.00184 0.00158
Sb9 -0.00068 0.00703 0.00419
Sb10 0.00450 -0.00070 0.00058
Sb11 -0.00145 -0.00614 -0.00360
Sb12 -0.00658 0.00083 0.00251
Au1 0.00027 0.00016 -0.00097
Au2 0.00003 -0.00040 0.00097
Tl1 0.00002 -0.00045 -0.00109
Tl2 0.00097 0.00052 -0.00006

K5 moved by -0.01500 0.00000 0.00000; energy -159992.160280
O1 -0.00033 -0.00029 -0.00113
O2 0.00021 -0.00048 0.00010
O3 0.00071 0.00046 -0.00051
O4 0.00007 0.00216 -0.00002
O5 0.00159 0.00287 -0.00404
O6 -0.00305 -0.00104 0.00011
O7 -0.00084 0.00003 0.00038
O8 -0.00364 -0.00104 -0.00001
O9 0.00101 0.00101 0.00012
O10 -0.00033 0.00052 -0.00178
O11 -0.00005 0.00083 0.00043
O12 -0.00006 -0.00005 -0.00019
O13 0.00036 0.00049 0.00004
O14 -0.00008 -0.00115 -0.00036
O15 0.00004 -0.00040 -0.00020
O16 0.00210 -0.00291 0.00337
O17 -0.01260 -0.00542 -0.00776
O18 0.00421 0.00106 0.00006
O19 -0.00335 0.00011 0.00011
O20 0.00099 -0.00120 0.00052
O21 0.00170 -0.00045 -0.00112
O22 0.00047 0.00044 0.00436
O23 -0.00031 -0.00165 0.00203
O24 0.00172 -0.00048 -0.00028
O25 0.00076 -0.00014 0.00053
O26 -0.00020 -0.00033 -0.00172
O27 -0.00131 0.00113 0.00138
O28 -0.01458 0.00638 0.00952
O29 0.00022 -0.00257 -0.00070
O30 -0.00336 -0.00033 0.00021
O31 0.00184 0.00028 -0.00052
O32 0.00217 0.00058 0.00157
O33 -0.00395 0.00116 0.00054
O34 -0.00010 -0.00177 -0.00011
O35 0.00133 -0.00151 -0.00257
O36 -0.00159 -0.00045 0.00088
K1 0.00001 0.00032 -0.00023
K2 -0.00134 0.00034 0.00035
K3 -0.00079 -0.00603 -0.00256
K4 -0.01187 -0.00021 0.00477
K5 0.05111 -0.00133 -0.00169
K6 -0.00107 0.00654 -0.00284
K7 0.00011 0.00039 0.00047
K8 -0.00154 -0.00004 0.00039
Sb1 0.00308 0.00652 -0.00227
Sb2 -0.00105 -0.00097 -0.00013
Sb3 0.00325 -0.00470 0.00206
Sb4 -0.00144 -0.00087 0.00263
Sb5 -0.00886 0.00096 0.00624
Sb6 -0.00071 0.00193 -0.00130
Sb7 -0.00751 -0.00114 -0.00735
Sb8 -0.00315 0.00057 0.00165
Sb9 0.00263 -0.00687 -0.00402
Sb10 -0.00268 -0.00057 -0.00547
Sb11 0.00112 0.00834 0.00535
Sb12 0.00869 0.00098 0.00183
Au1 0.00038 0.00018 -0.00181
Au2 -0.00007 -0.00039 0.00077
Tl1 -0.00059 -0.00044 -0.00020
Tl2 0.00055 0.00061 0.00012

K5 moved by 0.00747 0.01301 0.00000; energy -159992.160272
O1 0.00128 -0.00015 0.00091
O2 -0.00004 -0.00133 0.00041
O3 -0.00037 0.00019 0.00009
O4 -0.00253 -0.00454 0.00029
O5 -0.00480 -0.00079 0.00325
O6 0.00093 0.01805 -0.01049
O7 -0.00034 -0.00279 0.00137
O8 0.00210 0.00260 0.00024
O9 -0.00073 -0.00162 0.00005
O10 -0.00076 0.00050 0.00188
O11 -0.00104 -0.00175 0.00085
O12 0.00056 -0.00162 0.00231
O13 0.00020 0.00011 -0.00022
O14 0.00063 0.00031 -0.00097
O15 0.00028 -0.00032 0.00035
O16 0.00132 0.00303 -0.00055
O17 0.01109 0.00845 0.00933
O18 -0.00279 0.00191 -0.00055
O19 0.00094 0.00274 -0.00012
O20 0.00116 -0.00170 0.00012
O21 0.00171 0.00091 0.00039
O22 -0.00159 -0.00080 0.00002
O23 0.00142 0.00137 0.00030
O24 -0.00105 0.00010 -0.00007
O25 -0.00002 -0.00002 -0.00025
O26 -0.00075 0.00013 -0.00232
O27 -0.00122 0.00072 -0.00071
O28 0.00210 0.00100 -0.00058
O29 0.00190 -0.00170 -0.00038
O30 0.00163 -0.00365 -0.00354
O31 -0.00074 0.00052 0.00000
O32 -0.00110 -0.00059 -0.00086
O33 0.00182 0.00290 -0.00015
O34 0.00098 -0.00114 -0.00040
O35 -0.00004 -0.00048 -0.00034
O36 0.00082 -0.00038 -0.00100
K1 -0.00042 0.00017 -0.00038
K2 0.00079 0.00112 0.00042
K3 0.00559 0.01011 0.00429
K4 0.00630 -0.00300 -0.00262
K5 -0.02508 -0.04605 0.00277
K6 -0.00583 0.00364 -0.00268
K7 0.00011 0.00047 0.00018
K8 0.00041 0.00166 0.00046
Sb1 -0.00767 0.00276 -0.00453
Sb2 0.00114 0.00447 -0.00501
Sb3 0.00538 0.00871 -0.00741
Sb4 0.00022 -0.00029 0.00273
Sb5 0.00478 -0.00442 -0.00341
Sb6 -0.00353 0.00204 -0.00020
Sb7 0.00592 -0.00597 0.00371
Sb8 -0.00081 0.00337 0.00159
Sb9 0.00554 0.00787 0.00720
Sb10 0.00213 -0.00202 -0.00124
Sb11 -0.00608 0.00142 0.00322
Sb12 -0.00270 -0.00591 0.00282
Au1 0.00023 0.00008 -0.00122
Au2 -0.00001 -0.00044 0.00151
Tl1 -0.00018 -0.00071 -0.00082
Tl2 0.00084 0.00077 0.00000

K5 moved by -0.00747 -0.01301 0.00000; energy -159992.160266
O1 -0.00008 -0.00026 -0.00168
O2 0.00045 -0.00027 -0.00041
O3 0.00085 0.00061 -0.00054
O4 0.00203 0.00383 -0.00029
O5 0.00314 0.00029 -0.00408
O6 -0.00250 -0.01948 0.01039
O7 -0.00024 0.00151 -0.00104
O8 -0.00253 -0.00359 -0.00027
O9 0.00143 0.00163 0.00044
O10 0.00076 -0.00141 -0.00179
O11 0.00093 0.00138 0.00058
O12 0.00007 0.00149 -0.00252
O13 0.00041 0.00122 0.00024
O14 -0.00075 -0.00199 0.00132
O15 -0.00023 0.00005 0.00020
O16 -0.00213 -0.00229 -0.00066
O17 -0.01134 -0.00770 -0.00785
O18 0.00188 0.00000 0.00001
O19 -0.00193 -0.00332 0.00101
O20 0.00005 0.00060 0.00014
O21 -0.00007 0.00070 0.00010
O22 0.00057 0.00014 0.00421
O23 -0.00096 -0.00258 0.00009
O24 0.00072 -0.00107 -0.00057
O25 0.00055 -0.00032 0.00063
O26 -0.00053 -0.00010 -0.00171
O27 -0.00069 0.00000 0.00027
O28 -0.00096 -0.00273 0.00022
O29 -0.00223 0.00174 -0.00034
O30 -0.00181 0.00337 0.00416
O31 0.00060 0.00037 -0.00048
O32 0.00182 -0.00022 0.00180
O33 -0.00184 -0.00167 0.00027
O34 -0.00103 -0.00006 -0.00010
O35 -0.00017 -0.00092 -0.00033
O36 -0.00083 -0.00046 0.00287
K1 -0.00014 0.00048 0.00015
K2 -0.00085 -0.00109 0.00028
K3 -0.00599 -0.00967 -0.00490
K4 -0.00567 0.00258 0.00221
K5 0.02453 0.04725 -0.00341
K6 0.00551 -0.00427 0.00219
K7 0.00019 0.00015 0.00056
K8 -0.00065 -0.00109 0.00036
Sb1 0.00788 -0.00280 0.00574
Sb2 -0.00271 -0.00140 0.00108
Sb3 -0.00393 -0.00688 0.00668
Sb4 -0.00110 -0.00197 0.00259
Sb5 -0.00319 0.00628 0.00172
Sb6 0.00093 -0.00124 -0.00439
Sb7 -0.00389 0.00454 -0.00451
Sb8 -0.00158 -0.00093 0.00164
Sb9 -0.00357 -0.00769 -0.00691
Sb10 -0.00029 0.00077 -0.00360
Sb11 0.00569 0.00068 -0.00151
Sb12 0.00476 0.00775 0.00152
Au1 0.00043 0.00027 -0.00156
Au2 -0.00003 -0.00035 0.00025
Tl1 -0.00039 -0.00018 -0.00047
Tl2 0.00068 0.00036 0.00006

K5 moved by 0.00332 0.00017 0.01463; energy -159992.160222
O1 0.00038 0.00082 -0.00495
O2 0.00037 -0.00075 -0.00109
O3 0.00101 0.00021 -0.00201
O4 -0.00037 -0.00102 0.00059
O5 0.00087 0.00053 0.00094
O6 -0.00078 -0.01215 0.00873
O7 -0.00048 0.00095 -0.00017
O8 0.00017 0.00061 0.00054
O9 0.00129 0.00028 0.00016
O10 0.00172 0.00009 -0.00177
O11 0.00052 -0.00019 -0.00030
O12 0.00039 0.00098 -0.00194
O13 0.00029 -0.00024 -0.00166
O14 0.00189 -0.00086 -0.00363
O15 -0.00017 -0.00026 -0.00110
O16 -0.00364 0.00242 -0.00082
O17 0.01145 0.00695 0.01126
O18 -0.00141 0.00092 0.00021
O19 0.00125 -0.00110 0.00041
O20 0.00046 -0.00164 -0.00001
O21 0.00222 0.00038 0.00022
O22 -0.00163 -0.00122 -0.00178
O23 -0.00128 0.00048 -0.00221
O24 -0.00082 -0.00041 -0.00170
O25 -0.00046 0.00011 -0.00128
O26 -0.00098 0.00079 -0.00469
O27 -0.00200 -0.00049 -0.00401
O28 -0.00601 0.00282 0.00669
O29 -0.00035 0.00077 0.00043
O30 0.00069 -0.00291 0.00013
O31 -0.00149 0.00124 -0.00057
O32 -0.00134 -0.00161 -0.00007
O33 -0.00017 0.00006 0.00025
O34 -0.00053 -0.00014 -0.00144
O35 0.00053 -0.00095 -0.00210
O36 0.00042 -0.00126 -0.00236
K1 -0.00030 0.00036 0.00227
K2 0.00027 -0.00010 -0.00202
K3 0.00227 0.00560 -0.00292
K4 -0.00200 -0.00021 -0.00429
K5 -0.00997 0.00221 -0.05847
K6 0.00263 -0.00591 -0.00284
K7 0.00013 0.00014 0.00210
K8 0.00014 0.00035 -0.00193
Sb1 0.00353 -0.00837 0.00524
Sb2 -0.00254 -0.00267 0.00248
Sb3 -0.00372 -0.00370 0.00287
Sb4 -0.00060 -0.00072 0.00436
Sb5 -0.00433 0.00066 0.00190
Sb6 -0.00506 0.00456 0.00225
Sb7 0.01029 -0.00009 0.00573
Sb8 -0.00067 0.00123 0.00408
Sb9 0.00362 0.00721 0.00624
Sb10 0.00785 -0.00037 0.00302
Sb11 -0.00305 0.00520 0.00446
Sb12 -0.00087 0.00060 0.02515
Au1 0.00035 0.00031 0.00198
Au2 -0.00024 -0.00060 0.00403
Tl1 -0.00058 -0.00053 0.00250
Tl2 0.00085 0.00057 0.00298

K5 moved by -0.00332 -0.00017 -0.01463; energy -159992.160213
O1 0.00081 -0.00125 0.00421
O2 0.00004 -0.00086 0.00109
O3 -0.00053 0.00058 0.00156
O4 -0.00014 0.00030 -0.00055
O5 -0.00259 -0.00103 -0.00169
O6 -0.00093 0.01117 -0.00939
O7 -0.00010 -0.00224 0.00046
O8 -0.00058 -0.00160 -0.00062
O9 -0.00059 -0.00030 0.00030
O10 -0.00169 -0.00097 0.00189
O11 -0.00064 -0.00019 0.00176
O12 0.00025 -0.00111 0.00175
O13 0.00032 0.00158 0.00168
O14 -0.00203 -0.00081 0.00401
O15 0.00022 -0.00001 0.00165
O16 0.00281 -0.00166 -0.00037
O17 -0.01152 -0.00596 -0.00983
O18 0.00050 0.00099 -0.00074
O19 -0.00225 0.00043 0.00034
O20 0.00076 0.00055 0.00025
O21 -0.00060 0.00123 0.00026
O22 0.00062 0.00055 0.00605
O23 0.00171 -0.00166 0.00260
O24 0.00047 -0.00057 0.00108
O25 0.00099 -0.00044 0.00166
O26 -0.00029 -0.00078 0.00067
O27 0.00011 0.00122 0.00362
O28 0.00680 -0.00438 -0.00691
O29 0.00003 -0.00073 -0.00114
O30 -0.00090 0.00263 0.00055
O31 0.00139 -0.00037 0.00009
O32 0.00207 0.00083 0.00099
O33 -0.00011 0.00126 -0.00048
O34 0.00048 -0.00106 0.00096
O35 -0.00074 -0.00045 0.00145
O36 -0.00043 0.00039 0.00425
K1 -0.00027 0.00028 -0.00250
K2 -0.00032 0.00011 0.00274
K3 -0.00253 -0.00493 0.00251
K4 0.00252 -0.00015 0.00396
K5 0.00988 -0.00224 0.05935
K6 -0.00288 0.00531 0.00244
K7 0.00017 0.00049 -0.00137
K8 -0.00041 0.00022 0.00276
Sb1 -0.00336 0.00823 -0.00409
Sb2 0.00100 0.00581 -0.00639
Sb3 0.00518 0.00554 -0.00378
Sb4 -0.00031 -0.00152 0.00098
Sb5 0.00589 0.00115 -0.00367
Sb6 0.00251 -0.00383 -0.00687
Sb7 -0.00815 -0.00130 -0.00654
Sb8 -0.00172 0.00119 -0.00084
Sb9 -0.00161 -0.00699 -0.00611
Sb10 -0.00614 -0.00090 -0.00792
Sb11 0.00266 -0.00304 -0.00280
Sb12 0.00301 0.00123 -0.02144
Au1 0.00030 0.00003 -0.00478
Au2 0.00020 -0.00019 -0.00229
Tl1 0.00002 -0.00036 -0.00382
Tl2 0.00068 0.00056 -0.00294

K6 moved by 0.01500 0.00000 0.00000; energy -159992.160252
O1 0.00106 0.00050 0.00168
O2 -0.00111 -0.00166 0.00211
O3 -0.00163 0.00037 -0.00025
O4 -0.00209 -0.00044 0.00030
O5 -0.00119 -0.00092 -0.00073
O6 -0.00148 0.00088 -0.00045
O7 0.01509 0.00733 -0.01010
O8 -0.00264 0.00276 0.00401
O9 -0.00448 0.00005 -0.00013
O10 -0.00004 -0.00066 0.00004
O11 -0.00049 -0.00059 0.00054
O12 -0.00012 0.00010 0.00013
O13 -0.00093 0.00155 -0.00218
O14 -0.00010 0.00024 0.00044
O15 0.00225 -0.00014 0.00031
O16 0.00009 0.00106 -0.00082
O17 -0.00212 0.00114 -0.00059
O18 -0.00141 -0.00023 0.00112
O19 -0.00088 0.00228 0.00057
O20 0.01661 -0.00865 0.01041
O21 0.00373 0.00076 0.00029
O22 -0.00080 -0.00030 0.00206
O23 0.00024 -0.00024 0.00013
O24 -0.00023 -0.00078 0.00017
O25 0.00036 -0.00125 0.00004
O26 -0.00004 -0.00069 -0.00427
O27 -0.00074 0.00040 -0.00011
O28 0.00335 -0.00042 -0.00002
O29 0.00348 -0.00072 -0.00065
O30 0.00322 0.00030 -0.00079
O31 -0.00234 -0.00286 -0.00423
O32 0.00000 -0.00284 0.00073
O33 0.00210 0.00066 0.00014
O34 0.00120 -0.00053 0.00096
O35 -0.00002 -0.00110 0.00016
O36 0.00044 0.00016 -0.00088
K1 -0.00029 0.00038 -0.00019
K2 0.00062 0.00669 0.00287
K3 0.00122 0.00007 -0.00021
K4 0.00171 0.00012 -0.00016
K5 0.00110 -0.00708 0.00291
K6 -0.05489 0.00054 0.00093
K7 0.00040 0.00031 0.00022
K8 0.01156 0.00005 -0.00419
Sb1 0.00044 -0.00286 -0.00147
Sb2 0.00902 0.00171 -0.00948
Sb3 0.00165 0.00126 -0.00042
Sb4 0.00838 -0.00109 0.00989
Sb5 0.00031 0.00253 -0.00192
Sb6 -0.00295 -0.00711 0.00226
Sb7 0.00300 -0.00142 -0.00060
Sb8 -0.00291 0.00828 -0.00283
Sb9 0.00384 0.00029 0.00294
Sb10 -0.00186 0.00514 0.00042
Sb11 -0.00764 0.00119 0.00024
Sb12 -0.00147 -0.00443 -0.00048
Au1 0.00022 0.00023 -0.00202
Au2 -0.00020 -0.00047 0.00185
Tl1 -0.00006 -0.00044 -0.00079
Tl2 0.00053 0.00058 0.00016

K6 moved by -0.01500 0.00000 0.00000; energy -159992.160254
O1 0.00015 -0.00091 -0.00242
O2 0.00152 0.00005 -0.00212
O3 0.00211 0.00043 -0.00018
O4 0.00160 -0.00029 -0.00030
O5 -0.00051 0.00042 -0.00005
O6 -0.00018 -0.00134 -0.00042
O7 -0.01506 -0.00808 0.00973
O8 0.00214 -0.00381 -0.00381
O9 0.00519 -0.00006 0.00062
O10 0.00004 -0.00025 0.00007
O11 0.00038 0.00022 0.00091
O12 0.00075 -0.00022 -0.00036
O13 0.00153 -0.00022 0.00219
O14 -0.00003 -0.00192 -0.00007
O15 -0.00219 -0.00014 0.00025
O16 -0.00091 -0.00031 -0.00041
O17 0.00125 -0.00063 0.00145
O18 0.00050 0.00215 -0.00168
O19 -0.00013 -0.00278 0.00045
O20 -0.01608 0.00813 -0.01090
O21 -0.00211 0.00085 0.00020
O22 -0.00021 -0.00037 0.00216
O23 0.00022 -0.00096 0.00026
O24 -0.00011 -0.00019 -0.00081
O25 0.00016 0.00092 0.00034
O26 -0.00125 0.00072 0.00027
O27 -0.00116 0.00032 -0.00032
O28 -0.00233 -0.00128 -0.00023
O29 -0.00386 0.00083 0.00006
O30 -0.00332 -0.00055 0.00159
O31 0.00220 0.00378 0.00378
O32 0.00070 0.00203 0.00020
O33 -0.00208 0.00071 0.00011
O34 -0.00124 -0.00067 -0.00144
O35 -0.00019 -0.00030 -0.00083
O36 -0.00046 -0.00102 0.00278
K1 -0.00027 0.00027 -0.00005
K2 -0.00070 -0.00662 -0.00214
K3 -0.00148 0.00063 -0.00027
K4 -0.00111 -0.00050 -0.00022
K5 -0.00082 0.00710 -0.00246
K6 0.05499 -0.00260 -0.00029
K7 -0.00010 0.00032 0.00052
K8 -0.01212 0.00053 0.00515
Sb1 -0.00023 0.00280 0.00266
Sb2 -0.01053 0.00141 0.00545
Sb3 -0.00019 0.00064 -0.00041
Sb4 -0.00932 -0.00114 -0.00467
Sb5 0.00130 -0.00072 0.00021
Sb6 0.00037 0.00790 -0.00687
Sb7 -0.00098 -0.00001 -0.00020
Sb8 0.00053 -0.00583 0.00605
Sb9 -0.00193 -0.00013 -0.00275
Sb10 0.00374 -0.00642 -0.00527
Sb11 0.00729 0.00094 0.00134
Sb12 0.00347 0.00625 0.00470
Au1 0.00043 0.00012 -0.00076
Au2 0.00015 -0.00032 -0.00011
Tl1 -0.00051 -0.00045 -0.00052
Tl2 0.00100 0.00055 -0.00011

K6 moved by 0.00747 0.01301 0.00000; energy -159992.160248
O1 0.00144 0.00125 -0.00032
O2 -0.00126 -0.00145 0.00217
O3 -0.00068 0.00102 -0.00045
O4 -0.00137 -0.00037 -0.00002
O5 -0.00176 -0.00203 -0.00074
O6 -0.00043 -0.00089 -0.00009
O7 0.01442 0.00935 -0.01034
O8 0.00142 0.00238 0.00006
O9 -0.00202 0.00098 0.00020
O10 0.00004 -0.00115 0.00024
O11 -0.00036 -0.00044 0.00056
O12 0.00049 -0.00023 -0.00007
O13 0.00048 0.00084 0.00008
O14 0.00089 -0.00141 0.00042
O15 0.00123 -0.00034 0.00213
O16 0.00023 -0.00105 -0.00193
O17 -0.00079 0.00100 0.00060
O18 -0.00221 -0.00012 0.00092
O19 0.00150 -0.00192 0.00021
O20 0.00156 0.00130 -0.00003
O21 0.00221 -0.00298 0.00407
O22 -0.00068 -0.00028 0.00221
O23 0.00045 -0.00081 -0.00027
O24 -0.00045 -0.00102 0.00009
O25 -0.00060 -0.00183 0.00030
O26 -0.00094 0.00083 -0.00415
O27 -0.00095 -0.00119 -0.00240
O28 0.00199 0.00298 0.00000
O29 0.00070 0.00289 -0.00041
O30 0.00164 0.00258 -0.00045
O31 -0.00401 0.00014 -0.00416
O32 -0.00211 -0.00449 0.00074
O33 0.00095 0.01775 0.01008
O34 0.00032 -0.00057 -0.00072
O35 -0.00069 0.00002 0.00120
O36 0.00053 0.00037 -0.00039
K1 -0.00023 0.00052 -0.00006
K2 0.00640 0.01098 0.00549
K3 0.00078 0.00145 -0.00022
K4 0.00079 0.00116 -0.00015
K5 -0.00522 0.00385 -0.00217
K6 -0.02684 -0.04834 0.00078
K7 0.00025 0.00016 0.00025
K8 0.00567 -0.00248 -0.00184
Sb1 -0.00158 0.00047 0.00170
Sb2 0.00508 -0.00370 -0.00660
Sb3 0.00092 0.00200 -0.00044
Sb4 0.00279 -0.00628 0.00523
Sb5 0.00248 0.00405 -0.00389
Sb6 -0.00793 0.00139 -0.00509
Sb7 0.00251 0.00078 -0.00038
Sb8 0.00328 0.00878 -0.00522
Sb9 0.00290 -0.00106 0.00198
Sb10 0.00568 0.00759 0.00496
Sb11 -0.00361 -0.00593 0.00079
Sb12 -0.00595 0.00310 0.00641
Au1 0.00039 0.00030 -0.00144
Au2 -0.00020 -0.00035 0.00166
Tl1 -0.00017 -0.00021 -0.00087
Tl2 0.00067 0.00064 -0.00016

K6 moved by -0.00747 -0.01301 0.00000; energy -159992.160260
O1 -0.00025 -0.00166 -0.00044
O2 0.00166 -0.00015 -0.00218
O3 0.00116 -0.00023 0.00000
O4 0.00087 -0.00033 0.00005
O5 0.00004 0.00155 -0.00008
O6 -0.00124 0.00045 -0.00077
O7 -0.01421 -0.01029 0.00993
O8 -0.00194 -0.00347 0.00009
O9 0.00271 -0.00100 0.00026
O10 -0.00004 0.00025 -0.00014
O11 0.00025 0.00007 0.00089
O12 0.00013 0.00011 -0.00015
O13 0.00011 0.00050 -0.00009
O14 -0.00101 -0.00027 -0.00004
O15 -0.00116 0.00008 -0.00157
O16 -0.00103 0.00180 0.00068
O17 -0.00006 -0.00052 0.00028
O18 0.00132 0.00203 -0.00148
O19 -0.00253 0.00144 0.00081
O20 -0.00022 -0.00247 0.00034
O21 -0.00054 0.00458 -0.00354
O22 -0.00034 -0.00039 0.00202
O23 0.00001 -0.00040 0.00066
O24 0.00011 0.00005 -0.00074
O25 0.00113 0.00149 0.00009
O26 -0.00034 -0.00083 0.00014
O27 -0.00096 0.00192 0.00198
O28 -0.00099 -0.00480 -0.00010
O29 -0.00104 -0.00285 -0.00025
O30 -0.00179 -0.00284 0.00119
O31 0.00392 0.00070 0.00372
O32 0.00282 0.00369 0.00021
O33 -0.00079 -0.01733 -0.01059
O34 -0.00036 -0.00062 0.00025
O35 0.00049 -0.00143 -0.00188
O36 -0.00055 -0.00123 0.00229
K1 -0.00033 0.00013 -0.00018
K2 -0.00628 -0.01067 -0.00463
K3 -0.00102 -0.00078 -0.00026
K4 -0.00021 -0.00151 -0.00023
K5 0.00562 -0.00377 0.00262
K6 0.02517 0.04816 -0.00015
K7 0.00005 0.00046 0.00049
K8 -0.00593 0.00312 0.00267
Sb1 0.00178 -0.00057 -0.00052
Sb2 -0.00662 0.00679 0.00270
Sb3 0.00056 -0.00013 -0.00038
Sb4 -0.00365 0.00412 0.00011
Sb5 -0.00090 -0.00224 0.00224
Sb6 0.00529 -0.00070 0.00050
Sb7 -0.00051 -0.00220 -0.00042
Sb8 -0.00563 -0.00634 0.00836
Sb9 -0.00098 0.00121 -0.00183
Sb10 -0.00392 -0.00893 -0.00996
Sb11 0.00325 0.00814 0.00079
Sb12 0.00806 -0.00128 -0.00222
Au1 0.00026 0.00004 -0.00135
Au2 0.00016 -0.00044 0.00007
Tl1 -0.00039 -0.00068 -0.00044
Tl2 0.00086 0.00048 0.00021

K6 moved by 0.00332 0.00017 0.01463; energy -159992.160182
O1 0.00150 -0.00065 -0.00313
O2 0.00087 -0.00062 -0.00135
O3 -0.00012 -0.00002 -0.00150
O4 -0.00148 -0.00080 -0.00010
O5 -0.00088 0.00080 -0.00048
O6 0.00012 -0.00058 -0.00034
O7 -0.00709 -0.00488 0.00734
O8 0.00166 -0.00137 0.00083
O9 -0.00050 -0.00004 0.00082
O10 -0.00001 0.00028 -0.00157
O11 -0.00021 -0.00065 -0.00097
O12 0.00095 -0.00037 -0.00150
O13 -0.00072 0.00131 -0.00260
O14 0.00039 -0.00041 -0.00109
O15 0.00003 0.00169 -0.00220
O16 -0.00065 -0.00126 -0.00083
O17 -0.00217 0.00129 -0.00051
O18 0.00105 0.00135 -0.00042
O19 -0.00056 0.00037 0.00112
O20 0.01468 -0.00874 0.01205
O21 0.00158 0.00344 0.00068
O22 -0.00096 -0.00046 -0.00023
O23 0.00025 -0.00103 -0.00088
O24 -0.00009 -0.00008 -0.00185
O25 0.00001 -0.00003 -0.00099
O26 -0.00123 -0.00046 -0.00606
O27 -0.00099 -0.00051 -0.00210
O28 0.00187 -0.00098 0.00107
O29 -0.00025 -0.00045 0.00110
O30 -0.00091 0.00058 -0.00058
O31 -0.00307 -0.00156 -0.00135
O32 0.00018 -0.00105 0.00119
O33 0.00041 0.01301 0.00987
O34 -0.00067 -0.00187 -0.00394
O35 0.00120 -0.00024 -0.00396
O36 -0.00068 0.00059 -0.00435
K1 -0.00027 0.00043 0.00167
K2 0.00263 0.00568 -0.00229
K3 0.00013 0.00028 -0.00262
K4 0.00060 -0.00009 -0.00249
K5 0.00282 -0.00563 -0.00244
K6 -0.01140 -0.00043 -0.06323
K7 0.00003 0.00026 0.00231
K8 -0.00220 0.00030 -0.00379
Sb1 -0.00173 0.00489 0.00464
Sb2 -0.00569 0.00240 0.00109
Sb3 0.00060 0.00075 0.00079
Sb4 0.00809 -0.00048 0.00902
Sb5 -0.00344 -0.00340 0.00368
Sb6 0.00163 -0.00766 0.00316
Sb7 0.00154 -0.00007 0.00237
Sb8 -0.00441 -0.00332 0.00465
Sb9 0.00693 -0.00140 0.00604
Sb10 0.00438 0.00595 0.00299
Sb11 -0.00120 0.00123 0.02521
Sb12 -0.00345 0.00493 0.00607
Au1 0.00050 0.00020 0.00144
Au2 -0.00046 -0.00055 0.00480
Tl1 -0.00025 -0.00054 0.00227
Tl2 0.00110 0.00067 0.00353

K6 moved by -0.00332 -0.00017 -0.01463; energy -159992.160191
O1 -0.00033 0.00025 0.00235
O2 -0.00046 -0.00098 0.00131
O3 0.00060 0.00080 0.00103
O4 0.00096 0.00009 0.00014
O5 -0.00081 -0.00127 -0.00030
O6 -0.00177 0.00012 -0.00051
O7 0.00675 0.00373 -0.00710
O8 -0.00217 0.00027 -0.00071
O9 0.00122 0.00003 -0.00037
O10 0.00001 -0.00116 0.00168
O11 0.00010 0.00027 0.00241
O12 -0.00031 0.00024 0.00127
O13 0.00133 0.00003 0.00258
O14 -0.00051 -0.00128 0.00144
O15 0.00002 -0.00200 0.00274
O16 -0.00018 0.00199 -0.00038
O17 0.00129 -0.00078 0.00139
O18 -0.00193 0.00056 -0.00011
O19 -0.00046 -0.00086 -0.00011
O20 -0.01433 0.00820 -0.01231
O21 0.00004 -0.00183 -0.00022
O22 -0.00007 -0.00021 0.00445
O23 0.00021 -0.00019 0.00128
O24 -0.00025 -0.00089 0.00121
O25 0.00051 -0.00029 0.00135
O26 -0.00002 0.00050 0.00204
O27 -0.00092 0.00124 0.00165
O28 -0.00089 -0.00091 -0.00107
O29 -0.00020 0.00060 -0.00157
O30 0.00091 -0.00079 0.00158
O31 0.00296 0.00246 0.00084
O32 0.00052 0.00026 -0.00027
O33 -0.00035 -0.01239 -0.00995
O34 0.00063 0.00066 0.00342
O35 -0.00139 -0.00115 0.00325
O36 0.00064 -0.00145 0.00620
K1 -0.00030 0.00021 -0.00190
K2 -0.00268 -0.00565 0.00292
K3 -0.00040 0.00040 0.00212
K4 -0.00001 -0.00027 0.00210
K5 -0.00250 0.00569 0.00279
K6 0.01176 -0.00023 0.06231
K7 0.00026 0.00037 -0.00156
K8 0.00200 0.00028 0.00455
Sb1 0.00190 -0.00489 -0.00343
Sb2 0.00411 0.00074 -0.00489
Sb3 0.00086 0.00113 -0.00163
Sb4 -0.00912 -0.00172 -0.00368
Sb5 0.00496 0.00513 -0.00535
Sb6 -0.00427 0.00850 -0.00773
Sb7 0.00049 -0.00135 -0.00318
Sb8 0.00209 0.00574 -0.00134
Sb9 -0.00492 0.00156 -0.00583
Sb10 -0.00258 -0.00734 -0.00781
Sb11 0.00080 0.00095 -0.02297
Sb12 0.00554 -0.00313 -0.00180
Au1 0.00015 0.00015 -0.00422
Au2 0.00042 -0.00024 -0.00305
Tl1 -0.00032 -0.00035 -0.00355
Tl2 0.00043 0.00046 -0.00346

K7 moved by 0.01500 0.00000 0.00000; energy -159992.160458
O1 0.00038 -0.00172 0.00082
O2 0.00246 -0.00201 0.00012
O3 0.00282 -0.00031 0.00021
O4 -0.00088 -0.00046 -0.00028
O5 -0.00111 0.00005 -0.00048
O6 -0.00082 0.00038 -0.00185
O7 -0.00126 -0.00081 0.00199
O8 0.00017 -0.00102 0.00060
O9 0.00178 -0.00016 0.00013
O10 -0.00100 0.00083 -0.00028
O11 -0.00241 0.00025 0.00082
O12 0.00795 -0.00484 0.00719
O13 0.00010 0.00026 -0.00158
O14 0.00027 -0.00213 -0.00015
O15 -0.00255 -0.00001 -0.00015
O16 -0.00026 -0.00023 -0.00036
O17 -0.00091 0.00005 -0.00019
O18 0.00004 0.00085 0.00000
O19 -0.00034 -0.00108 0.00004
O20 -0.00005 -0.00023 -0.00147
O21 0.00028 0.00076 0.00021
O22 -0.00160 -0.00110 0.00085
O23 0.00116 -0.00138 0.00026
O24 0.00043 -0.00118 0.00012
O25 0.00004 0.00115 0.00055
O26 -0.00099 0.00147 -0.00318
O27 -0.00112 0.00036 0.00010
O28 0.00033 -0.00040 0.00038
O29 0.00115 -0.00017 0.00096
O30 -0.00097 -0.00022 0.00103
O31 0.00021 0.00095 -0.00067
O32 0.00039 0.00046 0.00099
O33 -0.00033 0.00068 0.00024
O34 0.00683 0.00059 -0.00670
O35 0.00171 0.00038 -0.00012
O36 -0.00172 -0.00026 0.00188
K1 -0.00112 -0.00366 -0.00008
K2 0.00015 0.00002 0.00010
K3 -0.00034 0.00034 -0.00019
K4 0.00026 -0.00016 -0.00023
K5 0.00021 -0.00003 0.00019
K6 0.00012 -0.00033 -0.00041
K7 -0.02779 0.00696 0.00607
K8 -0.00034 0.00034 0.00061
Sb1 -0.00689 0.00178 -0.00037
Sb2 -0.00330 0.00547 -0.00912
Sb3 0.00386 -0.00106 0.00245
Sb4 -0.00164 -0.00448 0.00962
Sb5 0.00095 -0.00106 -0.00149
Sb6 0.00184 0.00264 -0.00059
Sb7 0.00021 0.00157 0.00087
Sb8 0.00284 -0.00133 -0.00058
Sb9 0.00487 0.00015 0.00070
Sb10 0.00105 -0.00341 -0.00169
Sb11 0.00177 -0.00173 -0.00672
Sb12 0.00082 0.00378 0.00077
Au1 0.00525 0.00378 -0.00178
Au2 0.00257 -0.00135 0.00108
Tl1 -0.00182 -0.00072 -0.00026
Tl2 0.00632 0.00274 -0.00092

K7 moved by -0.01500 0.00000 0.00000; energy -159992.160454
O1 0.00081 0.00132 -0.00158
O2 -0.00220 0.00050 0.00006
O3 -0.00235 0.00115 -0.00076
O4 0.00037 -0.00025 0.00033
O5 -0.00059 -0.00054 -0.00030
O6 -0.00084 -0.00083 0.00098
O7 0.00067 -0.00048 -0.00168
O8 -0.00070 -0.00007 -0.00045
O9 -0.00108 0.00016 0.00035
O10 0.00100 -0.00173 0.00039
O11 0.00230 -0.00063 0.00066
O12 -0.00734 0.00487 -0.00769
O13 0.00061 0.00113 0.00169
O14 -0.00040 0.00044 0.00051
O15 0.00260 -0.00027 0.00069
O16 -0.00056 0.00098 -0.00086
O17 0.00005 0.00046 0.00108
O18 -0.00094 0.00106 -0.00054
O19 -0.00068 0.00058 0.00098
O20 0.00127 -0.00087 0.00172
O21 0.00135 0.00085 0.00027
O22 0.00058 0.00045 0.00337
O23 -0.00070 0.00018 0.00014
O24 -0.00077 0.00020 -0.00075
O25 0.00049 -0.00148 -0.00018
O26 -0.00027 -0.00144 -0.00086
O27 -0.00078 0.00038 -0.00052
O28 0.00071 -0.00129 -0.00069
O29 -0.00147 0.00019 -0.00168
O30 0.00076 -0.00006 -0.00037
O31 -0.00032 -0.00008 0.00019
O32 0.00033 -0.00126 -0.00006
O33 0.00034 0.00056 -0.00006
O34 -0.00667 -0.00167 0.00580
O35 -0.00191 -0.00180 -0.00058
O36 0.00170 -0.00059 0.00002
K1 0.00060 0.00430 -0.00015
K2 -0.00020 0.00000 0.00060
K3 0.00007 0.00034 -0.00030
K4 0.00033 -0.00020 -0.00016
K5 0.00013 0.00010 0.00024
K6 -0.00037 -0.00028 -0.00006
K7 0.02791 -0.00666 -0.00486
K8 0.00008 0.00024 0.00020
Sb1 0.00707 -0.00186 0.00161
Sb2 0.00182 -0.00237 0.00525
Sb3 -0.00237 0.00296 -0.00333
Sb4 0.00066 0.00223 -0.00426
Sb5 0.00061 0.00287 -0.00019
Sb6 -0.00443 -0.00187 -0.00400
Sb7 0.00180 -0.00301 -0.00170
Sb8 -0.00521 0.00376 0.00385
Sb9 -0.00293 -0.00001 -0.00058
Sb10 0.00072 0.00211 -0.00315
Sb11 -0.00216 0.00390 0.00838
Sb12 0.00128 -0.00195 0.00346
Au1 -0.00481 -0.00360 -0.00098
Au2 -0.00250 0.00050 0.00067
Tl1 0.00126 -0.00010 -0.00104
Tl2 -0.00470 -0.00155 0.00096

K7 moved by 0.00747 0.01301 0.00000; energy -159992.160441
O1 0.00012 -0.00104 0.00125
O2 0.00026 0.00163 0.00021
O3 0.00092 0.00653 -0.01007
O4 -0.00007 0.00022 0.00034
O5 -0.00067 -0.00050 -0.00032
O6 -0.00041 -0.00057 0.00028
O7 -0.00050 -0.00030 0.00022
O8 -0.00026 -0.00104 0.00104
O9 0.00099 0.00090 0.00119
O10 0.00118 -0.00186 0.00006
O11 -0.00055 0.00111 0.00116
O12 0.00015 0.00177 -0.00202
O13 0.00016 0.00241 -0.00107
O14 -0.00105 -0.00247 0.00082
O15 -0.00116 -0.00029 -0.00018
O16 -0.00100 -0.00020 0.00027
O17 -0.00081 -0.00037 -0.00019
O18 -0.00074 0.00048 -0.00060
O19 -0.00065 -0.00103 0.00055
O20 0.00015 0.00000 -0.00129
O21 0.00062 0.00058 0.00024
O22 -0.00166 -0.00111 0.00032
O23 -0.00101 -0.00339 0.00217
O24 -0.00082 -0.00183 -0.00051
O25 0.00160 -0.00051 0.00072
O26 -0.00043 0.00052 -0.00167
O27 -0.00129 -0.00115 -0.00107
O28 0.00107 -0.00105 -0.00142
O29 0.00020 0.00124 0.00093
O30 -0.00062 0.00038 0.00054
O31 0.00029 0.00042 0.00014
O32 0.00052 -0.00040 0.00086
O33 -0.00020 0.00027 -0.00013
O34 0.00393 0.00318 -0.00616
O35 0.00104 0.00247 0.00075
O36 -0.00041 0.00033 0.00046
K1 -0.00429 0.00612 -0.00010
K2 0.00011 0.00006 0.00014
K3 -0.00027 0.00034 -0.00030
K4 0.00031 -0.00003 -0.00038
K5 0.00012 0.00020 0.00006
K6 -0.00001 -0.00046 -0.00037
K7 -0.00789 -0.03022 0.02926
K8 -0.00022 0.00007 0.00044
Sb1 -0.00067 0.00209 -0.00798
Sb2 0.00027 -0.00058 -0.00862
Sb3 -0.00136 0.00133 -0.00130
Sb4 -0.00333 -0.00613 0.00312
Sb5 0.00051 0.00376 0.00049
Sb6 0.00081 0.00278 -0.00103
Sb7 0.00312 0.00334 0.00011
Sb8 -0.00030 0.00129 0.00151
Sb9 0.00255 -0.00177 0.00172
Sb10 -0.00011 -0.00039 -0.00196
Sb11 -0.00147 -0.00508 0.00053
Sb12 0.00234 0.00397 0.00114
Au1 0.00549 0.00352 -0.00176
Au2 0.00051 -0.00066 0.00095
Tl1 -0.00114 0.00917 -0.00303
Tl2 0.00608 0.00197 -0.00037

K7 moved by -0.00747 -0.01301 0.00000; energy -159992.160429
O1 0.00107 0.00062 -0.00201
O2 0.00014 -0.00324 -0.00021
O3 -0.00036 -0.00580 0.00987
O4 -0.00044 -0.00094 -0.00030
O5 -0.00103 0.00003 -0.00046
O6 -0.00124 0.00013 -0.00115
O7 -0.00010 -0.00098 0.00009
O8 -0.00026 -0.00005 -0.00089
O9 -0.00028 -0.00091 -0.00072
O10 -0.00119 0.00097 0.00006
O11 0.00042 -0.00149 0.00030
O12 0.00049 -0.00196 0.00183
O13 0.00055 -0.00102 0.00118
O14 0.00092 0.00079 -0.00047
O15 0.00120 0.00003 0.00072
O16 0.00018 0.00095 -0.00148
O17 -0.00005 0.00086 0.00108
O18 -0.00016 0.00143 0.00006
O19 -0.00037 0.00054 0.00046
O20 0.00107 -0.00110 0.00154
O21 0.00100 0.00103 0.00025
O22 0.00065 0.00044 0.00390
O23 0.00147 0.00217 -0.00174
O24 0.00047 0.00085 -0.00011
O25 -0.00108 0.00020 -0.00036
O26 -0.00083 -0.00051 -0.00235
O27 -0.00061 0.00187 0.00064
O28 -0.00003 -0.00064 0.00111
O29 -0.00052 -0.00122 -0.00165
O30 0.00040 -0.00066 0.00011
O31 -0.00041 0.00046 -0.00061
O32 0.00019 -0.00039 0.00006
O33 0.00021 0.00097 0.00030
O34 -0.00379 -0.00436 0.00537
O35 -0.00120 -0.00400 -0.00156
O36 0.00039 -0.00118 0.00143
K1 0.00366 -0.00541 -0.00014
K2 -0.00016 -0.00004 0.00057
K3 0.00001 0.00033 -0.00018
K4 0.00029 -0.00033 -0.00001
K5 0.00021 -0.00013 0.00038
K6 -0.00024 -0.00014 -0.00011
K7 0.00804 0.03136 -0.02853
K8 -0.00004 0.00051 0.00038
Sb1 0.00082 -0.00218 0.00913
Sb2 -0.00180 0.00375 0.00475
Sb3 0.00286 0.00053 0.00048
Sb4 0.00238 0.00389 0.00217
Sb5 0.00106 -0.00197 -0.00219
Sb6 -0.00339 -0.00202 -0.00355
Sb7 -0.00110 -0.00475 -0.00095
Sb8 -0.00204 0.00110 0.00172
Sb9 -0.00062 0.00193 -0.00158
Sb10 0.00187 -0.00088 -0.00288
Sb11 0.00109 0.00728 0.00123
Sb12 -0.00025 -0.00213 0.00310
Au1 -0.00511 -0.00333 -0.00100
Au2 -0.00057 -0.00013 0.00079
Tl1 0.00063 -0.01030 0.00180
Tl2 -0.00446 -0.00084 0.00040

K7 moved by 0.00332 0.00017 0.01463; energy -159992.160160
O1 0.00217 0.00126 0.00115
O2 0.00167 -0.00128 0.00141
O3 0.00136 -0.00771 0.01584
O4 -0.00141 -0.00103 -0.00140
O5 -0.00138 -0.00035 -0.00132
O6 -0.00152 0.00135 -0.00412
O7 0.00105 -0.00033 -0.00257
O8 0.00076 0.00049 -0.00094
O9 0.00023 -0.00024 -0.00347
O10 -0.00128 0.00026 0.00068
O11 -0.00266 -0.00057 0.00137
O12 0.00795 -0.00682 0.01272
O13 -0.00349 -0.00127 -0.00120
O14 -0.00060 -0.00201 0.00092
O15 0.00034 -0.00081 0.00101
O16 0.00033 0.00132 -0.00198
O17 -0.00057 0.00044 -0.00029
O18 -0.00121 0.00051 -0.00119
O19 -0.00039 -0.00121 -0.00077
O20 -0.00070 0.00002 -0.00303
O21 0.00074 0.00043 -0.00064
O22 -0.00141 -0.00081 0.00342
O23 0.00174 0.00222 0.00009
O24 -0.00020 -0.00142 0.00110
O25 0.00063 -0.00131 0.00084
O26 -0.00237 0.00150 -0.00091
O27 -0.00090 -0.00036 -0.00006
O28 0.00152 -0.00143 -0.00271
O29 0.00061 -0.00047 -0.00348
O30 0.00087 -0.00057 -0.00036
O31 -0.00091 0.00139 -0.00142
O32 0.00028 -0.00112 -0.00073
O33 -0.00012 0.00047 -0.00089
O34 -0.00082 -0.00213 0.00573
O35 0.00043 -0.00216 0.00150
O36 0.00133 -0.00104 0.00302
K1 -0.00041 -0.00083 -0.00447
K2 -0.00021 0.00002 0.00216
K3 -0.00002 0.00063 0.00191
K4 0.00028 -0.00040 0.00156
K5 0.00008 -0.00013 0.00197
K6 -0.00021 -0.00036 0.00169
K7 -0.00055 0.03084 -0.06971
K8 0.00017 0.00045 0.00281
Sb1 -0.00490 -0.00970 0.01387
Sb2 -0.00991 -0.00367 0.01055
Sb3 0.00824 -0.00173 0.00477
Sb4 0.00857 -0.00665 0.01617
Sb5 0.00242 0.00508 0.00185
Sb6 0.00256 0.00425 0.00098
Sb7 0.00010 -0.00163 0.00061
Sb8 -0.00470 0.00469 0.00487
Sb9 0.00223 0.00129 0.00038
Sb10 0.00154 -0.00101 -0.00160
Sb11 -0.01013 0.00511 0.00932
Sb12 0.00057 0.00111 0.00260
Au1 0.00152 0.00097 -0.00533
Au2 0.00081 -0.00051 -0.00242
Tl1 -0.00072 -0.00356 -0.00626
Tl2 0.00066 0.00052 -0.00554

K7 moved by -0.00332 -0.00017 -0.01463; energy -159992.160147
O1 -0.00096 -0.00166 -0.00189
O2 -0.00140 -0.00026 -0.00122
O3 -0.00087 0.00780 -0.01531
O4 0.00093 0.00032 0.00143
O5 -0.00031 -0.00013 0.00052
O6 -0.00012 -0.00181 0.00324
O7 -0.00164 -0.00095 0.00288
O8 -0.00128 -0.00157 0.00111
O9 0.00048 0.00025 0.00391
O10 0.00128 -0.00115 -0.00057
O11 0.00256 0.00019 0.00008
O12 -0.00796 0.00736 -0.01390
O13 0.00420 0.00266 0.00137
O14 0.00046 0.00031 -0.00054
O15 -0.00029 0.00053 -0.00046
O16 -0.00115 -0.00058 0.00075
O17 -0.00029 0.00005 0.00117
O18 0.00031 0.00141 0.00064
O19 -0.00063 0.00071 0.00178
O20 0.00191 -0.00112 0.00328
O21 0.00088 0.00118 0.00113
O22 0.00041 0.00015 0.00079
O23 -0.00130 -0.00345 0.00029
O24 -0.00014 0.00045 -0.00175
O25 -0.00009 0.00098 -0.00045
O26 0.00108 -0.00146 -0.00310
O27 -0.00100 0.00109 -0.00034
O28 -0.00048 -0.00025 0.00240
O29 -0.00097 0.00049 0.00277
O30 -0.00109 0.00029 0.00100
O31 0.00079 -0.00050 0.00095
O32 0.00043 0.00032 0.00166
O33 0.00013 0.00077 0.00107
O34 0.00101 0.00104 -0.00652
O35 -0.00059 0.00057 -0.00238
O36 -0.00136 0.00019 -0.00115
K1 -0.00013 0.00142 0.00425
K2 0.00016 0.00000 -0.00145
K3 -0.00025 0.00005 -0.00239
K4 0.00032 0.00004 -0.00195
K5 0.00026 0.00020 -0.00154
K6 -0.00004 -0.00024 -0.00217
K7 0.00101 -0.03019 0.07048
K8 -0.00044 0.00012 -0.00200
Sb1 0.00520 0.00984 -0.01283
Sb2 0.00820 0.00669 -0.01429
Sb3 -0.00684 0.00365 -0.00564
Sb4 -0.00933 0.00427 -0.01060
Sb5 -0.00086 -0.00332 -0.00353
Sb6 -0.00510 -0.00344 -0.00556
Sb7 0.00192 0.00021 -0.00141
Sb8 0.00232 -0.00226 -0.00162
Sb9 -0.00031 -0.00115 -0.00021
Sb10 0.00025 -0.00028 -0.00327
Sb11 0.00994 -0.00297 -0.00765
Sb12 0.00152 0.00073 0.00160
Au1 -0.00085 -0.00062 0.00256
Au2 -0.00085 -0.00028 0.00416
Tl1 0.00015 0.00271 0.00492
Tl2 0.00084 0.00059 0.00560

K8 moved by 0.01500 0.00000 0.00000; energy -159992.160239
O1 0.00022 -0.00027 -0.00050
O2 -0.00033 -0.00040 -0.00020
O3 0.00064 -0.00052 -0.00196
O4 0.01437 -0.00751 -0.00947
O5 -0.00121 0.00225 -0.00008
O6 0.00230 -0.00021 -0.00044
O7 -0.00228 -0.00053 0.00046
O8 -0.00204 -0.00154 -0.00098
O9 0.00514 -0.00068 0.00085
O10 0.00009 0.00067 -0.00011
O11 -0.00160 0.00075 0.00304
O12 0.00245 -0.00008 -0.00014
O13 0.00158 0.00066 0.00111
O14 0.00002 -0.00114 0.00007
O15 -0.00046 -0.00028 0.00044
O16 -0.00078 -0.00216 -0.00061
O17 -0.00267 -0.00283 0.00424
O18 0.00178 0.00105 -0.00027
O19 0.00003 -0.00093 0.00031
O20 0.00427 -0.00003 0.00022
O21 0.00014 -0.00025 0.00025
O22 -0.00007 -0.00097 0.00402
O23 0.00026 -0.00173 0.00035
O24 0.00006 -0.00046 -0.00031
O25 0.00018 0.00006 0.00015
O26 -0.00056 0.00025 -0.00144
O27 -0.00101 0.00061 0.00027
O28 -0.00193 0.00227 -0.00400
O29 0.01691 0.00866 0.01021
O30 -0.00489 -0.00025 0.00002
O31 0.00267 0.00019 0.00009
O32 0.00000 0.00027 0.00011
O33 -0.00089 0.00181 0.00142
O34 -0.00143 -0.00161 -0.00274
O35 0.00040 0.00037 -0.00223
O36 -0.00152 -0.00043 0.00089
K1 -0.00025 0.00030 -0.00013
K2 0.00145 0.00028 0.00034
K3 0.00045 -0.00613 0.00206
K4 0.00087 0.00651 0.00225
K5 0.00157 -0.00017 0.00018
K6 0.01186 -0.00041 -0.00515
K7 -0.00006 0.00033 0.00073
K8 -0.05668 -0.00148 -0.00245
Sb1 -0.00147 0.00783 0.00551
Sb2 0.00271 0.00140 0.00126
Sb3 -0.00097 -0.00621 -0.00481
Sb4 -0.00857 -0.00121 0.00273
Sb5 -0.00198 -0.00521 0.00179
Sb6 -0.00104 0.00309 -0.00435
Sb7 -0.00155 0.00445 -0.00270
Sb8 -0.00013 0.00083 0.00165
Sb9 0.01031 -0.00002 -0.00741
Sb10 0.00047 -0.00222 -0.00348
Sb11 0.00896 0.00128 0.00852
Sb12 0.00299 0.00171 0.00200
Au1 0.00036 0.00008 -0.00194
Au2 -0.00002 -0.00033 0.00074
Tl1 -0.00042 -0.00033 -0.00027
Tl2 0.00133 0.00057 -0.00004

K8 moved by -0.01500 0.00000 0.00000; energy -159992.160245
O1 0.00097 -0.00014 -0.00025
O2 0.00072 -0.00121 0.00020
O3 -0.00017 0.00131 0.00149
O4 -0.01548 0.00731 0.01017
O5 -0.00048 -0.00274 -0.00071
O6 -0.00396 -0.00023 -0.00041
O7 0.00168 -0.00076 -0.00013
O8 0.00152 0.00046 0.00116
O9 -0.00458 0.00072 -0.00063
O10 -0.00008 -0.00155 0.00022
O11 0.00148 -0.00113 -0.00158
O12 -0.00182 -0.00005 -0.00010
O13 -0.00098 0.00068 -0.00110
O14 -0.00015 -0.00053 0.00030
O15 0.00053 0.00001 0.00011
O16 -0.00006 0.00289 -0.00062
O17 0.00179 0.00337 -0.00340
O18 -0.00269 0.00098 -0.00033
O19 -0.00106 0.00045 0.00070
O20 -0.00298 -0.00099 -0.00010
O21 0.00149 0.00186 0.00025
O22 -0.00097 0.00031 0.00020
O23 0.00020 0.00052 0.00005
O24 -0.00040 -0.00053 -0.00030
O25 0.00035 -0.00040 0.00022
O26 -0.00070 -0.00022 -0.00261
O27 -0.00089 0.00012 -0.00068
O28 0.00298 -0.00391 0.00366
O29 -0.01650 -0.00806 -0.01021
O30 0.00467 -0.00003 0.00061
O31 -0.00276 0.00066 -0.00063
O32 0.00072 -0.00108 0.00081
O33 0.00092 -0.00056 -0.00123
O34 0.00138 0.00040 0.00225
O35 -0.00058 -0.00176 0.00153
O36 0.00150 -0.00042 0.00097
K1 -0.00031 0.00035 -0.00010
K2 -0.00150 -0.00024 0.00037
K3 -0.00068 0.00686 -0.00257
K4 -0.00022 -0.00691 -0.00265
K5 -0.00124 0.00022 0.00025
K6 -0.01182 -0.00020 0.00453
K7 0.00036 0.00029 0.00001
K8 0.05600 0.00059 0.00222
Sb1 0.00166 -0.00784 -0.00430
Sb2 -0.00423 0.00172 -0.00518
Sb3 0.00242 0.00811 0.00399
Sb4 0.00767 -0.00107 0.00274
Sb5 0.00343 0.00698 -0.00348
Sb6 -0.00155 -0.00234 -0.00024
Sb7 0.00366 -0.00587 0.00187
Sb8 -0.00225 0.00162 0.00158
Sb9 -0.00841 0.00019 0.00771
Sb10 0.00125 0.00097 -0.00136
Sb11 -0.00925 0.00091 -0.00667
Sb12 -0.00090 0.00011 0.00221
Au1 0.00029 0.00026 -0.00084
Au2 -0.00002 -0.00046 0.00102
Tl1 -0.00014 -0.00056 -0.00103
Tl2 0.00020 0.00056 0.00010

K8 moved by 0.00747 0.01301 0.00000; energy -159992.160253
O1 0.00043 -0.00018 -0.00055
O2 0.00003 -0.00068 -0.00002
O3 0.00004 0.00068 -0.00080
O4 0.00058 0.00183 0.00025
O5 0.00120 -0.00179 -0.00043
O6 0.00078 -0.00413 -0.00428
O7 -0.00103 -0.00055 0.00048
O8 -0.00165 -0.00075 -0.00111
O9 0.00240 0.00215 0.00018
O10 0.00101 -0.00101 -0.00016
O11 0.00008 0.00011 0.00074
O12 0.00130 -0.00025 -0.00199
O13 0.00116 0.00062 0.00158
O14 -0.00031 -0.00141 0.00060
O15 -0.00058 -0.00043 0.00042
O16 -0.00279 -0.00377 -0.00030
O17 -0.00426 -0.00011 0.00425
O18 0.00090 0.01718 -0.00984
O19 -0.00061 -0.00232 0.00171
O20 0.00316 0.00265 0.00038
O21 -0.00023 -0.00090 -0.00009
O22 -0.00082 0.00041 0.00404
O23 -0.00077 -0.00225 0.00022
O24 0.00009 -0.00223 0.00191
O25 0.00019 -0.00066 0.00000
O26 -0.00017 0.00087 -0.00295
O27 -0.00074 0.00017 -0.00009
O28 0.00193 0.00172 -0.00023
O29 0.01599 0.01047 0.01036
O30 -0.00250 0.00084 -0.00006
O31 0.00140 0.00318 -0.00104
O32 0.00092 -0.00143 0.00048
O33 0.00081 0.00069 0.00034
O34 -0.00163 -0.00123 -0.00265
O35 0.00097 0.00123 -0.00033
O36 -0.00075 0.00004 0.00092
K1 -0.00027 0.00052 0.00008
K2 0.00048 0.00126 0.00034
K3 -0.00571 0.00439 -0.00274
K4 0.00604 0.01052 0.00476
K5 0.00116 0.00115 0.00017
K6 0.00557 -0.00306 -0.00258
K7 0.00009 0.00007 0.00069
K8 -0.02967 -0.04652 -0.00091
Sb1 0.00560 0.00863 0.00836
Sb2 0.00029 0.00021 -0.00089
Sb3 -0.00568 0.00124 0.00210
Sb4 -0.00459 -0.00789 0.00242
Sb5 -0.00646 0.00327 -0.00539
Sb6 0.00062 0.00345 -0.00541
Sb7 0.00514 0.00681 -0.00706
Sb8 -0.00043 0.00186 0.00163
Sb9 0.00459 -0.00507 -0.00279
Sb10 -0.00113 0.00078 -0.00066
Sb11 0.00534 -0.00401 0.00575
Sb12 0.00150 0.00314 0.00191
Au1 0.00029 0.00022 -0.00194
Au2 -0.00003 -0.00031 0.00098
Tl1 -0.00030 -0.00030 -0.00067
Tl2 0.00105 0.00086 -0.00004

K8 moved by -0.00747 -0.01301 0.00000; energy -159992.160246
O1 0.00076 -0.00023 -0.00021
O2 0.00036 -0.00092 0.00001
O3 0.00043 0.00009 0.00031
O4 -0.00097 -0.00260 -0.00029
O5 -0.00289 0.00133 -0.00036
O6 -0.00239 0.00366 0.00338
O7 0.00043 -0.00072 -0.00017
O8 0.00113 -0.00036 0.00129
O9 -0.00171 -0.00217 0.00023
O10 -0.00100 0.00012 0.00027
O11 -0.00021 -0.00047 0.00074
O12 -0.00065 0.00013 0.00175
O13 -0.00055 0.00073 -0.00157
O14 0.00018 -0.00027 -0.00023
O15 0.00064 0.00016 0.00013
O16 0.00196 0.00451 -0.00095
O17 0.00343 0.00057 -0.00341
O18 -0.00168 -0.01608 0.00999
O19 -0.00041 0.00182 -0.00067
O20 -0.00183 -0.00364 -0.00033
O21 0.00185 0.00253 0.00061
O22 -0.00020 -0.00109 0.00018
O23 0.00122 0.00103 0.00016
O24 -0.00044 0.00126 -0.00253
O25 0.00034 0.00032 0.00038
O26 -0.00110 -0.00085 -0.00108
O27 -0.00115 0.00056 -0.00032
O28 -0.00089 -0.00340 -0.00007
O29 -0.01547 -0.01012 -0.01037
O30 0.00226 -0.00113 0.00071
O31 -0.00149 -0.00237 0.00048
O32 -0.00021 0.00063 0.00045
O33 -0.00079 0.00055 -0.00016
O34 0.00157 0.00003 0.00216
O35 -0.00118 -0.00263 -0.00037
O36 0.00072 -0.00089 0.00096
K1 -0.00029 0.00013 -0.00031
K2 -0.00051 -0.00125 0.00036
K3 0.00537 -0.00374 0.00224
K4 -0.00560 -0.01116 -0.00530
K5 -0.00084 -0.00107 0.00025
K6 -0.00580 0.00241 0.00207
K7 0.00021 0.00055 0.00006
K8 0.02826 0.04801 0.00060
Sb1 -0.00537 -0.00862 -0.00703
Sb2 -0.00179 0.00294 -0.00298
Sb3 0.00707 0.00055 -0.00294
Sb4 0.00364 0.00564 0.00305
Sb5 0.00802 -0.00150 0.00372
Sb6 -0.00321 -0.00272 0.00077
Sb7 -0.00312 -0.00826 0.00636
Sb8 -0.00193 0.00055 0.00160
Sb9 -0.00260 0.00531 0.00294
Sb10 0.00289 -0.00204 -0.00419
Sb11 -0.00564 0.00616 -0.00400
Sb12 0.00058 -0.00129 0.00229
Au1 0.00036 0.00012 -0.00084
Au2 -0.00001 -0.00048 0.00078
Tl1 -0.00026 -0.00059 -0.00062
Tl2 0.00048 0.00026 0.00010

K8 moved by 0.00332 0.00017 0.01463; energy -159992.160181
O1 0.00002 -0.00032 -0.00265
O2 -0.00056 -0.00033 -0.00146
O3 -0.00074 -0.00132 -0.00459
O4 -0.00740 0.00417 0.00754
O5 -0.00088 0.00039 0.00042
O6 0.00001 -0.00312 0.00023
O7 -0.00182 -0.00007 0.00014
O8 -0.00211 -0.00183 -0.00082
O9 0.00189 -0.00115 0.00225
O10 0.00025 -0.00036 -0.00104
O11 0.00126 -0.00043 -0.00095
O12 0.00065 -0.00184 -0.00218
O13 0.00057 0.00194 -0.00340
O14 0.00053 -0.00034 -0.00139
O15 0.00034 0.00028 -0.00147
O16 -0.00067 -0.00029 0.00025
O17 0.00144 0.00090 0.00104
O18 0.00008 -0.01098 0.00916
O19 -0.00059 0.00137 0.00012
O20 0.00125 0.00047 0.00075
O21 0.00165 0.00109 0.00015
O22 0.00043 -0.00013 -0.00069
O23 0.00003 -0.00104 -0.00052
O24 -0.00033 0.00086 -0.00281
O25 -0.00020 -0.00059 -0.00156
O26 0.00074 -0.00005 -0.00648
O27 -0.00083 0.00035 -0.00122
O28 -0.00248 0.00097 -0.00062
O29 0.01468 0.00847 0.01145
O30 -0.00103 -0.00004 0.00048
O31 0.00187 -0.00082 -0.00094
O32 0.00025 -0.00127 0.00029
O33 0.00137 0.00033 0.00013
O34 -0.00186 -0.00128 -0.00301
O35 -0.00159 0.00048 -0.00323
O36 -0.00039 -0.00021 -0.00128
K1 -0.00034 0.00050 0.00168
K2 0.00031 0.00004 -0.00200
K3 0.00227 -0.00514 -0.00300
K4 0.00280 0.00569 -0.00258
K5 0.00050 0.00005 -0.00213
K6 -0.00209 -0.00028 -0.00442
K7 0.00030 0.00023 0.00281
K8 -0.01512 -0.00017 -0.06305
Sb1 0.00375 0.00812 0.00570
Sb2 0.00624 0.00304 0.00389
Sb3 -0.00325 0.00539 0.00259
Sb4 -0.00282 -0.00047 0.02670
Sb5 0.00358 -0.00635 0.00408
Sb6 -0.00337 -0.00479 0.00199
Sb7 -0.00275 -0.00440 0.00348
Sb8 -0.00086 0.00096 0.00287
Sb9 -0.00442 -0.00082 0.00380
Sb10 -0.00261 0.00270 0.00197
Sb11 0.00989 0.00086 0.00737
Sb12 0.00120 0.00052 0.00486
Au1 0.00046 0.00034 0.00143
Au2 -0.00030 -0.00055 0.00391
Tl1 -0.00006 -0.00022 0.00272
Tl2 0.00088 0.00047 0.00329

K8 moved by -0.00332 -0.00017 -0.01463; energy -159992.160167
O1 0.00118 -0.00009 0.00190
O2 0.00097 -0.00128 0.00146
O3 0.00123 0.00211 0.00416
O4 0.00663 -0.00473 -0.00741
O5 -0.00081 -0.00086 -0.00120
O6 -0.00166 0.00267 -0.00105
O7 0.00126 -0.00121 0.00015
O8 0.00161 0.00076 0.00098
O9 -0.00156 0.00126 -0.00233
O10 -0.00024 -0.00052 0.00117
O11 -0.00138 0.00006 0.00245
O12 0.00000 0.00167 0.00195
O13 0.00002 -0.00062 0.00344
O14 -0.00066 -0.00134 0.00176
O15 -0.00029 -0.00056 0.00202
O16 -0.00016 0.00103 -0.00147
O17 -0.00231 -0.00041 -0.00012
O18 -0.00101 0.01231 -0.00945
O19 -0.00043 -0.00187 0.00088
O20 0.00008 -0.00147 -0.00072
O21 -0.00003 0.00052 0.00033
O22 -0.00143 -0.00052 0.00493
O23 0.00042 -0.00018 0.00093
O24 0.00000 -0.00184 0.00221
O25 0.00073 0.00026 0.00194
O26 -0.00202 0.00008 0.00248
O27 -0.00107 0.00038 0.00081
O28 0.00350 -0.00264 0.00034
O29 -0.01415 -0.00792 -0.01170
O30 0.00079 -0.00025 0.00018
O31 -0.00197 0.00156 0.00024
O32 0.00046 0.00048 0.00062
O33 -0.00137 0.00091 0.00004
O34 0.00181 0.00007 0.00256
O35 0.00135 -0.00186 0.00253
O36 0.00036 -0.00065 0.00319
K1 -0.00022 0.00015 -0.00192
K2 -0.00036 -0.00002 0.00272
K3 -0.00252 0.00582 0.00259
K4 -0.00220 -0.00607 0.00226
K5 -0.00017 0.00002 0.00257
K6 0.00177 -0.00032 0.00399
K7 0.00000 0.00040 -0.00207
K8 0.01446 0.00057 0.06444
Sb1 -0.00349 -0.00809 -0.00454
Sb2 -0.00787 0.00008 -0.00783
Sb3 0.00465 -0.00353 -0.00349
Sb4 0.00198 -0.00178 -0.02190
Sb5 -0.00206 0.00803 -0.00581
Sb6 0.00082 0.00560 -0.00660
Sb7 0.00477 0.00296 -0.00436
Sb8 -0.00152 0.00147 0.00038
Sb9 0.00637 0.00100 -0.00372
Sb10 0.00441 -0.00402 -0.00685
Sb11 -0.01011 0.00137 -0.00565
Sb12 0.00088 0.00131 -0.00066
Au1 0.00020 0.00001 -0.00423
Au2 0.00026 -0.00024 -0.00218
Tl1 -0.00050 -0.00068 -0.00403
Tl2 0.00065 0.00066 -0.00325

Sb1 moved by 0.01500 0.00000 0.00000; energy -159992.156322
O1 0.00054 -0.00026 -0.00044
O2 -0.00044 -0.00131 0.00154
O3 0.00083 -0.00046 -0.00054
O4 -0.02040 -0.01893 -0.00222
O5 -0.01931 0.00789 -0.00266
O6 0.10809 -0.02698 0.05681
O7 -0.00170 -0.00006 0.00130
O8 0.00068 -0.00027 -0.00018
O9 0.00057 -0.00142 -0.00106
O10 -0.01966 0.01792 0.00383
O11 -0.01769 -0.00755 0.00493
O12 0.08902 0.02436 -0.04400
O13 0.00095 0.00057 -0.00064
O14 0.00113 -0.00141 -0.00107
O15 -0.00125 0.00034 -0.00111
O16 0.08679 0.03652 -0.05830
O17 0.00369 -0.01403 -0.00034
O18 -0.01074 -0.00449 0.00051
O19 0.00132 0.00012 -0.00237
O20 0.00166 -0.00085 -0.00047
O21 0.00120 0.00099 0.00219
O22 -0.00198 -0.00603 0.00100
O23 0.04288 0.01227 -0.00271
O24 -0.01086 -0.00403 -0.00429
O25 -0.00086 0.00030 0.00060
O26 -0.00059 0.00046 -0.00321
O27 -0.00074 0.00084 0.00013
O28 -0.00199 0.00735 0.00091
O29 0.04274 -0.01753 -0.00499
O30 -0.01118 0.00452 0.00329
O31 -0.00051 0.00009 -0.00003
O32 -0.00169 -0.00020 0.00022
O33 -0.00084 0.00151 -0.00065
O34 0.06986 -0.02572 0.04065
O35 0.00423 0.01271 0.00001
O36 -0.00875 0.00364 -0.00108
K1 -0.00253 -0.00504 -0.00807
K2 0.01016 -0.00128 -0.00715
K3 0.00368 0.00114 0.00652
K4 -0.00014 0.00219 -0.00395
K5 -0.00285 -0.00719 0.00452
K6 0.00020 -0.00243 -0.00215
K7 -0.00682 0.00348 -0.00329
K8 -0.00168 0.00750 0.00438
Sb1 -0.57717 -0.00909 0.00775
Sb2 0.00023 0.00226 -0.00219
Sb3 0.15739 0.00055 -0.00729
Sb4 -0.00226 -0.00007 0.00367
Sb5 0.02545 -0.01952 -0.00082
Sb6 -0.00505 0.00120 -0.00078
Sb7 0.01907 0.08139 0.02770
Sb8 0.00252 0.00127 0.00007
Sb9 0.02449 0.01938 -0.00072
Sb10 0.00256 -0.00231 -0.00202
Sb11 0.01307 -0.07544 -0.01758
Sb12 -0.00006 -0.00014 0.00371
Au1 0.00050 0.00053 -0.00149
Au2 0.00003 -0.00040 0.00309
Tl1 0.00066 -0.00036 0.00001
Tl2 0.01356 0.00151 0.01058

Sb1 moved by -0.01500 0.00000 0.00000; energy -159992.156257
O1 0.00065 -0.00015 -0.00032
O2 0.00084 -0.00030 -0.00154
O3 -0.00036 0.00124 0.00009
O4 0.02005 0.01829 0.00220
O5 0.01755 -0.00841 0.00191
O6 -0.11834 0.02980 -0.06450
O7 0.00111 -0.00121 -0.00099
O8 -0.00120 -0.00082 0.00034
O9 0.00013 0.00142 0.00152
O10 0.01980 -0.01886 -0.00369
O11 0.01753 0.00721 -0.00352
O12 -0.09509 -0.02739 0.04960
O13 -0.00034 0.00077 0.00065
O14 -0.00125 -0.00028 0.00143
O15 0.00129 -0.00061 0.00164
O16 -0.08400 -0.03175 0.05294
O17 -0.00457 0.01463 0.00116
O18 0.00992 0.00642 -0.00104
O19 -0.00235 -0.00061 0.00338
O20 -0.00044 -0.00024 0.00070
O21 0.00044 0.00062 -0.00170
O22 0.00099 0.00544 0.00322
O23 -0.04278 -0.01417 0.00264
O24 0.01056 0.00293 0.00368
O25 0.00138 -0.00064 -0.00023
O26 -0.00068 -0.00044 -0.00082
O27 -0.00117 -0.00011 -0.00054
O28 0.00305 -0.00913 -0.00120
O29 -0.04347 0.01808 0.00467
O30 0.01099 -0.00467 -0.00268
O31 0.00039 0.00079 -0.00045
O32 0.00240 -0.00060 0.00071
O33 0.00085 -0.00027 0.00083
O34 -0.06657 0.02121 -0.03742
O35 -0.00446 -0.01418 -0.00065
O36 0.00878 -0.00452 0.00295
K1 0.00201 0.00569 0.00786
K2 -0.01016 0.00131 0.00774
K3 -0.00395 -0.00046 -0.00704
K4 0.00073 -0.00255 0.00356
K5 0.00321 0.00726 -0.00409
K6 -0.00047 0.00183 0.00168
K7 0.00713 -0.00282 0.00397
K8 0.00145 -0.00695 -0.00358
Sb1 0.58967 0.00795 -0.00509
Sb2 -0.00180 0.00084 -0.00170
Sb3 -0.15899 0.00131 0.00664
Sb4 0.00136 -0.00219 0.00166
Sb5 -0.02395 0.02150 -0.00097
Sb6 0.00247 -0.00042 -0.00380
Sb7 -0.01736 -0.08215 -0.02848
Sb8 -0.00490 0.00116 0.00317
Sb9 -0.02258 -0.01944 0.00099
Sb10 -0.00078 0.00104 -0.00284
Sb11 -0.01370 0.07711 0.01932
Sb12 0.00214 0.00199 0.00050
Au1 0.00016 -0.00019 -0.00131
Au2 -0.00007 -0.00039 -0.00136
Tl1 -0.00122 -0.00053 -0.00130
Tl2 -0.01203 -0.00042 -0.01046

Sb1 moved by 0.00747 0.01301 0.00000; energy -159992.156250
O1 0.00032 -0.00047 -0.00138
O2 -0.00047 -0.00071 0.00098
O3 0.00004 -0.00072 0.00058
O4 -0.01045 -0.00779 -0.00299
O5 -0.00933 0.00182 -0.00170
O6 0.03799 0.02875 0.00290
O7 -0.00025 0.00017 0.00048
O8 0.00043 -0.00125 0.00080
O9 -0.00056 -0.00062 -0.00060
O10 -0.00995 0.01066 -0.00004
O11 -0.01011 -0.00581 0.00295
O12 0.05970 0.05580 -0.04786
O13 0.00055 0.00122 -0.00042
O14 -0.00060 -0.00028 0.00060
O15 0.00030 0.00033 0.00147
O16 0.08106 0.08283 -0.06156
O17 0.00518 -0.02743 0.00279
O18 -0.01665 -0.01074 0.00131
O19 0.00023 0.00063 0.00070
O20 0.00051 0.00009 -0.00230
O21 0.00113 0.00260 0.00291
O22 -0.00161 -0.01610 -0.00215
O23 0.02614 0.09627 0.05061
O24 -0.02618 -0.00664 -0.00528
O25 0.00041 0.00008 0.00007
O26 -0.00044 -0.00043 -0.00219
O27 -0.00062 0.00009 -0.00111
O28 0.00037 -0.01213 -0.00093
O29 0.01445 0.08302 0.05012
O30 0.01463 -0.00387 0.00129
O31 -0.00080 -0.00125 -0.00012
O32 -0.00058 -0.00037 0.00105
O33 0.00029 -0.00037 -0.00102
O34 0.01208 0.04153 0.00312
O35 -0.00149 -0.01227 0.00304
O36 0.00415 -0.00461 0.00279
K1 -0.00683 -0.00389 0.00291
K2 0.00463 -0.00617 -0.00365
K3 0.00192 -0.00057 0.00217
K4 0.00158 0.00354 -0.00659
K5 -0.00703 0.00247 -0.00382
K6 -0.00241 0.00056 0.00369
K7 -0.00174 0.00313 -0.01047
K8 0.00587 0.00858 0.00794
Sb1 -0.30137 -0.50816 0.00516
Sb2 0.00126 0.00375 -0.00214
Sb3 0.07944 -0.02512 0.01947
Sb4 -0.00049 0.00076 0.00367
Sb5 0.03006 0.01180 -0.00039
Sb6 -0.00325 -0.00278 -0.00275
Sb7 0.08468 0.13865 0.00966
Sb8 0.00007 -0.00071 -0.00036
Sb9 -0.00262 0.03024 -0.00019
Sb10 0.00100 0.00050 -0.00203
Sb11 -0.05952 0.05511 -0.02647
Sb12 0.00043 0.00027 0.00296
Au1 0.00037 0.00097 0.00169
Au2 -0.00010 -0.00015 0.00058
Tl1 0.00103 0.00022 -0.00050
Tl2 0.00320 -0.00500 0.00063

Sb1 moved by -0.00747 -0.01301 0.00000; energy -159992.156311
O1 0.00087 0.00006 0.00061
O2 0.00088 -0.00090 -0.00098
O3 0.00043 0.00151 -0.00103
O4 0.01006 0.00700 0.00298
O5 0.00754 -0.00229 0.00092
O6 -0.03888 -0.02911 -0.00333
O7 -0.00033 -0.00145 -0.00018
O8 -0.00095 0.00016 -0.00064
O9 0.00127 0.00060 0.00107
O10 0.00989 -0.01148 0.00021
O11 0.00995 0.00539 -0.00152
O12 -0.06382 -0.05718 0.05170
O13 0.00006 0.00011 0.00043
O14 0.00048 -0.00139 -0.00024
O15 -0.00025 -0.00061 -0.00092
O16 -0.07495 -0.07650 0.05377
O17 -0.00606 0.02777 -0.00197
O18 0.01575 0.01272 -0.00182
O19 -0.00125 -0.00112 0.00030
O20 0.00071 -0.00119 0.00255
O21 0.00050 -0.00098 -0.00242
O22 0.00064 0.01546 0.00632
O23 -0.02478 -0.09019 -0.04433
O24 0.02574 0.00558 0.00467
O25 0.00012 -0.00041 0.00030
O26 -0.00083 0.00045 -0.00183
O27 -0.00128 0.00065 0.00070
O28 0.00065 0.01037 0.00065
O29 -0.01314 -0.08791 -0.05476
O30 -0.01475 0.00356 -0.00069
O31 0.00068 0.00213 -0.00035
O32 0.00129 -0.00042 -0.00013
O33 -0.00028 0.00161 0.00119
O34 -0.01246 -0.04215 -0.00399
O35 0.00116 0.01090 -0.00370
O36 -0.00413 0.00370 -0.00090
K1 0.00628 0.00451 -0.00319
K2 -0.00469 0.00617 0.00435
K3 -0.00218 0.00126 -0.00265
K4 -0.00098 -0.00389 0.00618
K5 0.00732 -0.00241 0.00422
K6 0.00216 -0.00117 -0.00417
K7 0.00206 -0.00247 0.01127
K8 -0.00615 -0.00806 -0.00724
Sb1 0.29464 0.49789 -0.00356
Sb2 -0.00282 -0.00063 -0.00174
Sb3 -0.07832 0.02756 -0.02026
Sb4 -0.00041 -0.00301 0.00166
Sb5 -0.02832 -0.01009 -0.00139
Sb6 0.00067 0.00356 -0.00184
Sb7 -0.08103 -0.13732 -0.01023
Sb8 -0.00244 0.00313 0.00361
Sb9 0.00440 -0.02997 0.00046
Sb10 0.00079 -0.00179 -0.00283
Sb11 0.05986 -0.05301 0.02820
Sb12 0.00166 0.00155 0.00126
Au1 0.00028 -0.00063 -0.00446
Au2 0.00006 -0.00065 0.00115
Tl1 -0.00159 -0.00111 -0.00079
Tl2 -0.00172 0.00609 -0.00060

Sb1 moved by 0.00332 0.00017 0.01463; energy -159992.157208
O1 0.00012 0.00015 -0.00386
O2 0.00111 -0.00069 -0.00361
O3 0.00026 0.00030 -0.00427
O4 -0.00837 -0.00928 0.01060
O5 -0.01285 0.00466 0.00559
O6 0.06582 -0.03503 0.11026
O7 0.00059 -0.00066 -0.00336
O8 -0.00034 0.00061 -0.00346
O9 -0.00044 -0.00111 -0.00370
O10 -0.00021 -0.00158 0.01169
O11 0.00302 0.00115 0.00754
O12 -0.01662 -0.02545 0.08521
O13 -0.00073 0.00072 -0.00457
O14 0.00077 -0.00062 -0.00390
O15 -0.00078 -0.00049 -0.00473
O16 -0.02717 -0.01251 0.08383
O17 -0.00160 0.00041 0.01173
O18 0.00379 0.00491 0.00642
O19 -0.00024 0.00101 -0.00563
O20 -0.00031 -0.00120 -0.00573
O21 0.00204 0.00010 -0.00494
O22 -0.00185 -0.00834 0.00599
O23 0.00121 0.05520 0.09618
O24 -0.00912 -0.00198 0.00886
O25 0.00039 0.00022 -0.00339
O26 0.00003 0.00032 -0.00598
O27 -0.00149 -0.00018 -0.00421
O28 0.00120 -0.00752 0.00659
O29 0.01363 0.04195 0.09128
O30 0.00340 0.00061 0.01185
O31 0.00053 0.00025 -0.00375
O32 -0.00027 0.00034 -0.00319
O33 -0.00068 0.00014 -0.00386
O34 0.05321 -0.02131 0.09276
O35 0.00310 0.00777 0.01037
O36 -0.00685 0.00469 0.00459
K1 -0.00763 0.00472 0.00970
K2 -0.00533 0.00091 0.00284
K3 0.00398 0.00108 0.00586
K4 -0.00089 -0.00260 0.00339
K5 0.00219 -0.00882 0.00521
K6 -0.00209 0.00164 0.00387
K7 -0.00237 -0.00813 0.01320
K8 0.00437 0.00780 0.00533
Sb1 -0.12222 -0.00742 -0.44559
Sb2 -0.00052 0.00163 0.00516
Sb3 0.03159 0.02640 -0.07282
Sb4 0.00041 0.00028 0.01102
Sb5 0.00657 -0.00308 -0.02314
Sb6 -0.00192 0.00099 0.00818
Sb7 0.03064 0.00976 -0.06558
Sb8 -0.00228 0.00218 0.00908
Sb9 0.00566 0.00459 -0.02019
Sb10 0.00111 -0.00135 0.00475
Sb11 -0.01952 -0.02854 -0.07315
Sb12 0.00139 -0.00138 0.01036
Au1 0.00068 0.00037 0.00124
Au2 -0.00049 -0.00063 0.00397
Tl1 0.00009 -0.00048 0.00138
Tl2 0.01230 0.00253 0.01082

Sb1 moved by -0.00332 -0.00017 -0.01463; energy -159992.157192
O1 0.00107 -0.00056 0.00312
O2 -0.00070 -0.00091 0.00360
O3 0.00021 0.00051 0.00381
O4 0.00790 0.00853 -0.01065
O5 0.01108 -0.00512 -0.00639
O6 -0.07490 0.03721 -0.11544
O7 -0.00117 -0.00060 0.00365
O8 -0.00018 -0.00171 0.00362
O9 0.00115 0.00111 0.00416
O10 0.00018 0.00078 -0.01151
O11 -0.00319 -0.00152 -0.00606
O12 0.01583 0.02474 -0.08490
O13 0.00134 0.00062 0.00459
O14 -0.00091 -0.00108 0.00429
O15 0.00082 0.00022 0.00527
O16 0.02768 0.01426 -0.08554
O17 0.00068 0.00015 -0.01089
O18 -0.00464 -0.00295 -0.00696
O19 -0.00078 -0.00153 0.00669
O20 0.00154 0.00014 0.00601
O21 -0.00045 0.00151 0.00545
O22 0.00084 0.00773 -0.00172
O23 -0.00023 -0.05156 -0.09297
O24 0.00883 0.00097 -0.00941
O25 0.00014 -0.00057 0.00377
O26 -0.00130 -0.00029 0.00198
O27 -0.00041 0.00089 0.00378
O28 -0.00014 0.00577 -0.00689
O29 -0.01316 -0.04512 -0.09349
O30 -0.00354 -0.00087 -0.01124
O31 -0.00065 0.00064 0.00328
O32 0.00098 -0.00114 0.00411
O33 0.00069 0.00110 0.00404
O34 -0.04865 0.01624 -0.08959
O35 -0.00334 -0.00920 -0.01097
O36 0.00685 -0.00558 -0.00266
K1 0.00695 -0.00398 -0.00986
K2 0.00533 -0.00089 -0.00209
K3 -0.00431 -0.00040 -0.00635
K4 0.00151 0.00227 -0.00376
K5 -0.00190 0.00898 -0.00477
K6 0.00186 -0.00228 -0.00433
K7 0.00261 0.00858 -0.01230
K8 -0.00468 -0.00734 -0.00451
Sb1 0.12428 0.00669 0.44589
Sb2 -0.00107 0.00146 -0.00904
Sb3 -0.03006 -0.02451 0.07221
Sb4 -0.00133 -0.00258 -0.00570
Sb5 -0.00501 0.00485 0.02141
Sb6 -0.00064 -0.00020 -0.01283
Sb7 -0.02874 -0.01133 0.06453
Sb8 -0.00006 0.00024 -0.00583
Sb9 -0.00372 -0.00446 0.02034
Sb10 0.00067 0.00008 -0.00960
Sb11 0.01911 0.03075 0.07469
Sb12 0.00070 0.00327 -0.00617
Au1 -0.00002 -0.00002 -0.00406
Au2 0.00045 -0.00016 -0.00227
Tl1 -0.00065 -0.00041 -0.00272
Tl2 -0.01066 -0.00142 -0.01076

Sb2 moved by 0.01500 0.00000 0.00000; energy -159992.156425
O1 0.05335 0.01485 0.01938
O2 0.04287 -0.01301 -0.00400
O3 0.09306 -0.02265 -0.04075
O4 0.00133 0.00003 -0.00272
O5 0.00029 -0.00028 -0.00018
O6 -0.00174 -0.00099 -0.00109
O7 0.09270 -0.03916 -0.06200
O8 0.04040 0.02089 -0.00868
O9 0.11232 0.02756 0.06601
O10 -0.00062 0.00012 0.00130
O11 -0.00015 0.00136 -0.00001
O12 0.00097 -0.00041 0.00007
O13 -0.01876 -0.01628 0.00310
O14 0.00426 -0.01247 -0.00030
O15 -0.01176 0.00462 -0.00389
O16 -0.00077 0.00061 -0.00013
O17 -0.00043 -0.00013 -0.00196
O18 0.00018 0.00171 -0.00136
O19 -0.00258 -0.00819 0.00128
O20 -0.01714 -0.00802 -0.00206
O21 -0.00926 0.00626 0.00116
O22 -0.00214 0.00056 -0.00640
O23 -0.00010 -0.00204 -0.00029
O24 0.00236 -0.00089 0.00100
O25 -0.00172 0.00576 -0.00107
O26 -0.01463 0.00663 0.00308
O27 -0.00921 -0.00405 -0.00023
O28 -0.00056 -0.00126 0.00109
O29 -0.00198 -0.00013 -0.00019
O30 -0.00013 -0.00047 0.00258
O31 -0.01986 0.01848 -0.00232
O32 0.00495 0.01360 0.00026
O33 -0.00870 -0.00336 0.00261
O34 -0.00049 -0.00097 0.00083
O35 -0.00049 -0.00055 0.00053
O36 -0.00157 -0.00055 0.00244
K1 0.00039 0.00035 0.00098
K2 -0.00043 -0.00228 -0.00352
K3 -0.00285 0.00701 0.00376
K4 -0.00123 -0.00713 0.00360
K5 0.00044 0.00211 -0.00169
K6 0.00963 0.00084 -0.00744
K7 -0.00243 0.00297 -0.00837
K8 0.00334 -0.00050 0.00688
Sb1 0.00111 0.00176 0.00063
Sb2 -0.56658 0.03565 0.02494
Sb3 -0.00021 0.00063 0.00072
Sb4 0.15303 -0.00133 -0.00368
Sb5 0.00130 0.00104 -0.00242
Sb6 0.02347 0.01913 -0.00133
Sb7 -0.00205 0.00322 0.00248
Sb8 0.01601 -0.08087 0.02830
Sb9 0.00235 -0.00348 0.00256
Sb10 0.02258 -0.01855 -0.00351
Sb11 0.00230 0.00059 -0.00092
Sb12 0.01267 0.06768 -0.01657
Au1 0.00351 -0.00343 0.02229
Au2 0.00151 0.00022 -0.00216
Tl1 -0.00432 -0.01300 -0.01196
Tl2 0.00224 0.00019 -0.00061

Sb2 moved by -0.01500 0.00000 0.00000; energy -159992.156509
O1 -0.05488 -0.01775 -0.02311
O2 -0.04212 0.01054 0.00460
O3 -0.08578 0.02011 0.03481
O4 -0.00183 -0.00073 0.00274
O5 -0.00199 -0.00019 -0.00061
O6 0.00008 0.00053 0.00022
O7 -0.09736 0.04229 0.06702
O8 -0.04043 -0.02138 0.00843
O9 -0.10347 -0.02468 -0.05882
O10 0.00062 -0.00101 -0.00120
O11 0.00003 -0.00172 0.00146
O12 -0.00033 0.00028 -0.00030
O13 0.01921 0.01756 -0.00312
O14 -0.00436 0.01069 0.00063
O15 0.01178 -0.00503 0.00441
O16 -0.00005 0.00013 -0.00110
O17 -0.00044 0.00062 0.00284
O18 -0.00107 0.00020 0.00081
O19 0.00152 0.00761 -0.00027
O20 0.01843 0.00690 0.00227
O21 0.01082 -0.00463 -0.00069
O22 0.00114 -0.00121 0.01054
O23 0.00055 0.00082 0.00068
O24 -0.00270 -0.00009 -0.00163
O25 0.00221 -0.00603 0.00145
O26 0.01340 -0.00657 -0.00704
O27 0.00726 0.00477 -0.00015
O28 0.00159 -0.00042 -0.00140
O29 0.00165 0.00015 -0.00054
O30 -0.00010 0.00020 -0.00193
O31 0.01960 -0.01754 0.00189
O32 -0.00422 -0.01431 0.00073
O33 0.00868 0.00472 -0.00240
O34 0.00044 -0.00023 -0.00133
O35 0.00029 -0.00085 -0.00122
O36 0.00154 -0.00031 -0.00055
K1 -0.00096 0.00029 -0.00121
K2 0.00038 0.00231 0.00423
K3 0.00257 -0.00634 -0.00423
K4 0.00180 0.00674 -0.00396
K5 -0.00009 -0.00203 0.00212
K6 -0.00992 -0.00143 0.00708
K7 0.00269 -0.00235 0.00910
K8 -0.00360 0.00108 -0.00603
Sb1 -0.00092 -0.00178 0.00057
Sb2 0.55293 -0.03386 -0.03209
Sb3 0.00167 0.00124 -0.00156
Sb4 -0.15093 -0.00097 0.00895
Sb5 0.00025 0.00073 0.00074
Sb6 -0.02601 -0.01814 -0.00316
Sb7 0.00406 -0.00462 -0.00328
Sb8 -0.01806 0.08396 -0.02507
Sb9 -0.00039 0.00361 -0.00240
Sb10 -0.02079 0.01707 -0.00145
Sb11 -0.00263 0.00158 0.00265
Sb12 -0.01029 -0.06632 0.02078
Au1 -0.00296 0.00367 -0.02506
Au2 -0.00154 -0.00101 0.00389
Tl1 0.00375 0.01214 0.01068
Tl2 -0.00070 0.00095 0.00064

Sb2 moved by 0.00747 0.01301 0.00000; energy -159992.156610
O1 0.04512 0.04726 0.01226
O2 0.01702 0.09058 -0.05854
O3 0.02492 0.03329 0.00746
O4 0.00074 0.00094 -0.00316
O5 -0.00072 -0.00120 -0.00171
O6 -0.00183 -0.00202 -0.00040
O7 0.00689 0.04291 -0.00008
O8 0.02932 0.11350 -0.06273
O9 0.07067 0.05495 0.05798
O10 0.00032 -0.00109 0.00023
O11 0.00036 0.00198 -0.00021
O12 0.00053 -0.00034 0.00127
O13 -0.00952 -0.00530 0.00380
O14 0.00673 -0.02360 -0.00367
O15 0.01440 -0.00350 0.00032
O16 -0.00001 -0.00117 -0.00046
O17 -0.00054 0.00026 -0.00080
O18 0.00107 0.00120 -0.00105
O19 -0.00201 -0.01885 0.00231
O20 -0.00880 -0.00590 -0.00090
O21 0.00624 -0.00516 -0.00130
O22 -0.00177 -0.00005 -0.00837
O23 -0.00075 -0.00289 0.00011
O24 0.00167 -0.00167 -0.00003
O25 0.00075 -0.01303 0.00291
O26 -0.00643 0.00153 0.00165
O27 -0.01442 -0.00931 -0.00134
O28 -0.00060 -0.00043 0.00038
O29 -0.00116 -0.00011 -0.00121
O30 -0.00046 0.00131 -0.00035
O31 -0.01021 0.01085 0.00108
O32 -0.00065 -0.01332 -0.00267
O33 -0.02326 -0.00653 0.00225
O34 -0.00063 -0.00042 0.00045
O35 -0.00025 -0.00007 -0.00029
O36 -0.00181 0.00026 0.00011
K1 0.00137 0.00412 -0.00284
K2 -0.00168 0.00127 0.00331
K3 0.00395 0.00916 0.00792
K4 -0.00670 0.00091 -0.00327
K5 0.00247 0.00275 -0.00500
K6 0.00487 -0.00504 -0.00307
K7 0.00226 -0.00250 -0.00931
K8 0.00146 -0.00139 0.00499
Sb1 0.00122 0.00270 0.00053
Sb2 -0.24734 -0.48056 0.02883
Sb3 0.00000 0.00105 0.00045
Sb4 0.07602 -0.02944 -0.02434
Sb5 -0.00002 0.00255 -0.00068
Sb6 -0.00578 0.02959 -0.00173
Sb7 -0.00176 0.00590 0.00237
Sb8 -0.06641 0.05888 0.02206
Sb9 0.00378 -0.00712 0.00434
Sb10 0.02742 0.01174 -0.00386
Sb11 0.00193 -0.00139 0.00183
Sb12 0.06607 0.11413 0.00747
Au1 0.00232 -0.00223 0.02746
Au2 0.00122 -0.00021 -0.00008
Tl1 -0.00808 -0.00058 -0.00066
Tl2 0.00052 0.00082 -0.00195

Sb2 moved by -0.00747 -0.01301 0.00000; energy -159992.156528
O1 -0.04822 -0.05096 -0.01707
O2 -0.01794 -0.08673 0.05392
O3 -0.02530 -0.03234 -0.00740
O4 -0.00123 -0.00164 0.00319
O5 -0.00097 0.00072 0.00091
O6 0.00017 0.00157 -0.00047
O7 -0.00696 -0.04499 -0.00021
O8 -0.03147 -0.12431 0.06978
O9 -0.06510 -0.05411 -0.05356
O10 -0.00031 0.00020 -0.00012
O11 -0.00048 -0.00235 0.00167
O12 0.00011 0.00021 -0.00150
O13 0.01002 0.00673 -0.00382
O14 -0.00686 0.02204 0.00403
O15 -0.01445 0.00325 0.00018
O16 -0.00081 0.00191 -0.00076
O17 -0.00033 0.00023 0.00167
O18 -0.00197 0.00071 0.00051
O19 0.00092 0.01832 -0.00133
O20 0.01008 0.00486 0.00112
O21 -0.00467 0.00685 0.00178
O22 0.00078 -0.00060 0.01250
O23 0.00121 0.00167 0.00029
O24 -0.00201 0.00069 -0.00060
O25 -0.00021 0.01277 -0.00252
O26 0.00523 -0.00152 -0.00566
O27 0.01253 0.00998 0.00098
O28 0.00164 -0.00126 -0.00069
O29 0.00084 0.00013 0.00050
O30 0.00024 -0.00158 0.00100
O31 0.01017 -0.01006 -0.00150
O32 0.00149 0.01248 0.00363
O33 0.02340 0.00786 -0.00204
O34 0.00058 -0.00078 -0.00095
O35 0.00004 -0.00134 -0.00039
O36 0.00177 -0.00111 0.00177
K1 -0.00195 -0.00347 0.00259
K2 0.00163 -0.00126 -0.00260
K3 -0.00418 -0.00846 -0.00828
K4 0.00731 -0.00126 0.00290
K5 -0.00214 -0.00269 0.00547
K6 -0.00514 0.00448 0.00262
K7 -0.00198 0.00309 0.01004
K8 -0.00172 0.00197 -0.00416
Sb1 -0.00102 -0.00274 0.00067
Sb2 0.25005 0.49354 -0.03476
Sb3 0.00145 0.00082 -0.00127
Sb4 -0.07661 0.02663 0.02969
Sb5 0.00156 -0.00077 -0.00100
Sb6 0.00336 -0.02894 -0.00278
Sb7 0.00377 -0.00731 -0.00318
Sb8 0.06333 -0.05644 -0.01885
Sb9 -0.00183 0.00727 -0.00419
Sb10 -0.02584 -0.01294 -0.00109
Sb11 -0.00225 0.00357 -0.00011
Sb12 -0.06521 -0.11452 -0.00331
Au1 -0.00181 0.00246 -0.03033
Au2 -0.00124 -0.00058 0.00183
Tl1 0.00755 -0.00024 -0.00063
Tl2 0.00102 0.00031 0.00199

Sb2 moved by 0.00332 0.00017 0.01463; energy -159992.157324
O1 0.03798 0.00415 0.06844
O2 -0.00072 -0.05615 0.09636
O3 -0.01376 0.02508 0.07516
O4 0.00020 -0.00078 -0.00638
O5 -0.00087 -0.00141 -0.00388
O6 -0.00152 0.00029 -0.00459
O7 -0.03675 0.01709 0.08960
O8 0.00946 -0.04834 0.08842
O9 0.07238 0.03555 0.11553
O10 -0.00026 -0.00080 -0.00300
O11 0.00029 0.00081 -0.00290
O12 -0.00008 0.00077 -0.00441
O13 -0.00064 0.00131 0.01184
O14 0.00229 -0.00702 0.01091
O15 -0.00788 0.00093 0.00969
O16 0.00019 0.00018 -0.00429
O17 -0.00190 0.00009 -0.00678
O18 -0.00055 0.00185 -0.00435
O19 0.00013 0.00517 0.00698
O20 -0.01132 -0.00551 0.00601
O21 0.00476 -0.00331 0.00649
O22 -0.00248 -0.00039 -0.00890
O23 0.00027 -0.00191 -0.00302
O24 0.00047 -0.00091 -0.00362
O25 -0.00120 0.00819 0.00621
O26 0.00132 -0.00025 0.00462
O27 -0.00789 -0.00470 0.00671
O28 0.00143 -0.00081 -0.00367
O29 -0.00092 -0.00069 -0.00420
O30 0.00060 0.00061 -0.00473
O31 -0.00761 0.00945 0.01026
O32 -0.00081 -0.00283 0.01148
O33 0.00595 0.00164 0.00981
O34 0.00012 -0.00040 -0.00374
O35 0.00047 -0.00136 -0.00373
O36 -0.00125 0.00054 -0.00329
K1 -0.00023 -0.00083 0.00266
K2 -0.00135 0.00257 0.00440
K3 0.00208 0.00882 0.00520
K4 0.00429 -0.00749 0.00479
K5 -0.00152 -0.00191 0.00459
K6 -0.00526 -0.00117 0.00280
K7 -0.00730 -0.00261 0.01234
K8 0.00380 -0.00053 0.00701
Sb1 0.00010 0.00031 0.00775
Sb2 -0.09800 0.02157 -0.43288
Sb3 0.00103 0.00176 0.00761
Sb4 0.03537 -0.02808 -0.06923
Sb5 0.00021 0.00150 0.00578
Sb6 0.00388 0.00513 -0.02320
Sb7 0.00067 0.00325 0.00967
Sb8 0.02647 -0.00409 -0.06264
Sb9 0.00321 -0.00394 0.01236
Sb10 0.00481 -0.00538 -0.02451
Sb11 -0.00019 0.00004 0.00891
Sb12 -0.01704 0.02883 -0.06953
Au1 0.00514 0.00023 0.02446
Au2 0.00141 -0.00045 0.00218
Tl1 -0.00278 0.00611 0.00358
Tl2 0.00134 0.00024 0.00094

Sb2 moved by -0.00332 -0.00017 -0.01463; energy -159992.157389
O1 -0.04068 -0.00763 -0.07248
O2 0.00084 0.05915 -0.09876
O3 0.01532 -0.02478 -0.07584
O4 -0.00071 0.00005 0.00637
O5 -0.00082 0.00092 0.00309
O6 -0.00015 -0.00075 0.00374
O7 0.03452 -0.01721 -0.08875
O8 -0.01070 0.04449 -0.08726
O9 -0.06395 -0.03301 -0.11026
O10 0.00027 -0.00009 0.00311
O11 -0.00038 -0.00120 0.00433
O12 0.00071 -0.00091 0.00419
O13 0.00128 0.00010 -0.01188
O14 -0.00237 0.00529 -0.01062
O15 0.00789 -0.00124 -0.00923
O16 -0.00101 0.00057 0.00307
O17 0.00104 0.00042 0.00763
O18 -0.00036 0.00007 0.00381
O19 -0.00118 -0.00572 -0.00596
O20 0.01261 0.00444 -0.00575
O21 -0.00317 0.00497 -0.00600
O22 0.00148 -0.00024 0.01311
O23 0.00019 0.00071 0.00342
O24 -0.00083 -0.00006 0.00297
O25 0.00169 -0.00845 -0.00586
O26 -0.00256 0.00027 -0.00868
O27 0.00596 0.00541 -0.00715
O28 -0.00040 -0.00087 0.00338
O29 0.00060 0.00072 0.00349
O30 -0.00080 -0.00089 0.00536
O31 0.00748 -0.00862 -0.01066
O32 0.00157 0.00209 -0.01050
O33 -0.00601 -0.00039 -0.00959
O34 -0.00018 -0.00080 0.00325
O35 -0.00068 -0.00003 0.00305
O36 0.00124 -0.00139 0.00516
K1 -0.00034 0.00149 -0.00286
K2 0.00127 -0.00252 -0.00371
K3 -0.00229 -0.00806 -0.00569
K4 -0.00365 0.00703 -0.00518
K5 0.00183 0.00195 -0.00418
K6 0.00496 0.00057 -0.00332
K7 0.00775 0.00331 -0.01175
K8 -0.00400 0.00111 -0.00619
Sb1 0.00010 -0.00034 -0.00658
Sb2 0.09396 -0.02017 0.42873
Sb3 0.00042 0.00015 -0.00844
Sb4 -0.03634 0.02584 0.07432
Sb5 0.00135 0.00027 -0.00746
Sb6 -0.00647 -0.00435 0.01865
Sb7 0.00138 -0.00472 -0.01049
Sb8 -0.02870 0.00634 0.06608
Sb9 -0.00130 0.00411 -0.01217
Sb10 -0.00301 0.00406 0.01966
Sb11 -0.00016 0.00212 -0.00718
Sb12 0.01918 -0.02703 0.07397
Au1 -0.00466 -0.00007 -0.02739
Au2 -0.00145 -0.00034 -0.00039
Tl1 0.00226 -0.00703 -0.00481
Tl2 0.00019 0.00090 -0.00084

Sb3 moved by 0.01500 0.00000 0.00000; energy -159992.156276
O1 0.00086 -0.00010 0.00095
O2 0.00127 -0.00061 -0.00183
O3 -0.00017 0.00164 -0.00095
O4 0.04296 0.01440 0.00124
O5 0.07802 -0.02605 0.05044
O6 0.09275 0.02059 -0.04975
O7 0.00008 -0.00112 -0.00112
O8 -0.00044 -0.00131 0.00131
O9 0.00053 0.00004 0.00024
O10 0.04296 -0.01623 0.00237
O11 0.07415 0.02918 -0.04396
O12 0.11832 -0.03731 0.06316
O13 -0.00083 0.00001 0.00144
O14 -0.00102 -0.00064 0.00218
O15 0.00039 0.00002 0.00115
O16 -0.01804 -0.00780 0.00165
O17 -0.00271 -0.00772 -0.00040
O18 -0.01077 0.00593 -0.00101
O19 -0.00062 -0.00059 0.00350
O20 0.00072 0.00026 0.00173
O21 -0.00061 0.00108 0.00068
O22 0.00389 -0.01288 0.00290
O23 -0.02018 -0.01930 -0.00345
O24 -0.01162 0.00334 0.00382
O25 0.00091 -0.00049 -0.00068
O26 -0.00069 -0.00019 -0.00046
O27 -0.00116 -0.00031 -0.00101
O28 0.00469 0.01271 0.00009
O29 -0.01963 0.01815 0.00251
O30 -0.01101 -0.00444 -0.00312
O31 -0.00045 0.00092 -0.00009
O32 0.00065 -0.00071 -0.00134
O33 0.00128 0.00044 0.00014
O34 -0.01857 0.00771 -0.00469
O35 -0.00214 0.00693 0.00092
O36 -0.00973 -0.00484 0.00292
K1 -0.00167 0.00620 0.00908
K2 0.00874 0.00128 0.00711
K3 -0.00835 0.00030 -0.00081
K4 0.00236 0.00045 -0.00050
K5 -0.00232 0.00683 -0.00387
K6 0.00079 -0.00063 -0.00059
K7 0.00328 -0.00392 0.00746
K8 -0.00184 -0.00610 -0.00319
Sb1 0.15981 0.00008 -0.00384
Sb2 -0.00172 0.00125 -0.00142
Sb3 -0.58794 0.01580 -0.01611
Sb4 0.00009 -0.00218 0.00200
Sb5 0.01661 -0.07939 -0.02520
Sb6 0.00053 0.00016 -0.00579
Sb7 0.02606 0.01923 -0.00048
Sb8 -0.00171 0.00159 0.00271
Sb9 0.01462 0.07838 0.02083
Sb10 -0.00039 -0.00037 -0.00150
Sb11 0.02303 -0.01895 0.00171
Sb12 0.00164 0.00257 -0.00003
Au1 0.00007 0.00047 -0.00310
Au2 -0.00005 -0.00043 -0.00161
Tl1 -0.00047 -0.00172 -0.00294
Tl2 0.01479 -0.00160 -0.01136

Sb3 moved by -0.01500 0.00000 0.00000; energy -159992.156314
O1 0.00034 -0.00031 -0.00170
O2 -0.00087 -0.00099 0.00183
O3 0.00065 -0.00085 0.00049
O4 -0.04310 -0.01447 -0.00073
O5 -0.08315 0.02913 -0.05533
O6 -0.08787 -0.01857 0.04304
O7 -0.00067 -0.00015 0.00142
O8 -0.00008 0.00022 -0.00115
O9 0.00018 -0.00005 0.00022
O10 -0.04257 0.01449 -0.00280
O11 -0.07814 -0.03341 0.04946
O12 -0.10901 0.03341 -0.05672
O13 0.00144 0.00133 -0.00143
O14 0.00089 -0.00105 -0.00182
O15 -0.00035 -0.00029 -0.00061
O16 0.01727 0.00851 -0.00282
O17 0.00181 0.00812 0.00129
O18 0.00980 -0.00400 0.00049
O19 -0.00041 0.00010 -0.00249
O20 0.00051 -0.00135 -0.00149
O21 0.00224 0.00053 -0.00018
O22 -0.00487 0.01215 0.00138
O23 0.02047 0.01802 0.00389
O24 0.01126 -0.00445 -0.00443
O25 -0.00038 0.00016 0.00105
O26 -0.00058 0.00022 -0.00356
O27 -0.00075 0.00104 0.00059
O28 -0.00364 -0.01429 -0.00045
O29 0.01919 -0.01808 -0.00326
O30 0.01075 0.00427 0.00373
O31 0.00033 -0.00005 -0.00039
O32 0.00006 -0.00010 0.00226
O33 -0.00127 0.00080 0.00003
O34 0.01858 -0.00887 0.00417
O35 0.00190 -0.00825 -0.00161
O36 0.00963 0.00395 -0.00104
K1 0.00106 -0.00554 -0.00927
K2 -0.00882 -0.00125 -0.00651
K3 0.00808 0.00038 0.00042
K4 -0.00177 -0.00080 0.00012
K5 0.00263 -0.00675 0.00429
K6 -0.00105 0.00001 0.00009
K7 -0.00296 0.00453 -0.00669
K8 0.00155 0.00665 0.00399
Sb1 -0.15657 -0.00014 0.00483
Sb2 0.00016 0.00185 -0.00247
Sb3 0.57751 -0.01205 0.01471
Sb4 -0.00101 -0.00009 0.00334
Sb5 -0.01474 0.08179 0.02347
Sb6 -0.00312 0.00062 0.00121
Sb7 -0.02401 -0.02043 -0.00046
Sb8 -0.00065 0.00084 0.00053
Sb9 -0.01239 -0.07881 -0.02067
Sb10 0.00216 -0.00091 -0.00335
Sb11 -0.02333 0.02093 0.00010
Sb12 0.00046 -0.00073 0.00425
Au1 0.00058 -0.00012 0.00030
Au2 0.00001 -0.00036 0.00334
Tl1 -0.00008 0.00083 0.00163
Tl2 -0.01328 0.00268 0.01151

Sb3 moved by 0.00747 0.01301 0.00000; energy -159992.156443
O1 0.00084 -0.00031 0.00205
O2 0.00074 0.00009 -0.00055
O3 -0.00009 -0.00125 -0.00221
O4 0.02526 0.08988 0.04669
O5 0.00947 0.04388 0.00147
O6 0.05707 0.05122 -0.04937
O7 -0.00072 -0.00006 -0.00062
O8 -0.00070 -0.00189 0.00118
O9 0.00063 -0.00006 -0.00218
O10 0.01579 0.09990 0.05940
O11 0.06165 0.07225 -0.03945
O12 0.03272 0.02719 0.00041
O13 -0.00044 0.00006 0.00164
O14 0.00034 0.00067 0.00144
O15 0.00060 0.00042 0.00150
O16 -0.00997 -0.00597 0.00013
O17 -0.00166 -0.01975 -0.00061
O18 0.00478 -0.00463 0.00078
O19 -0.00066 -0.00014 0.00277
O20 0.00135 0.00045 0.00083
O21 0.00040 0.00139 0.00126
O22 0.00504 -0.02088 0.00750
O23 -0.00959 -0.00721 -0.00333
O24 0.01350 -0.00234 -0.00195
O25 0.00057 -0.00025 -0.00084
O26 -0.00062 -0.00060 -0.00057
O27 -0.00188 -0.00042 -0.00047
O28 -0.00088 -0.01345 0.00358
O29 -0.01006 0.01069 -0.00088
O30 -0.02557 -0.00850 -0.00265
O31 0.00026 -0.00060 -0.00038
O32 0.00063 0.00006 0.00066
O33 0.00040 0.00004 0.00130
O34 -0.00775 0.00101 -0.00260
O35 -0.00009 -0.01143 -0.00261
O36 -0.01330 -0.00907 0.00476
K1 0.00451 0.00213 0.01150
K2 0.00461 -0.00436 0.00347
K3 -0.00417 -0.00660 -0.00063
K4 0.00072 0.00188 -0.00049
K5 0.00383 0.00842 -0.00715
K6 0.00059 0.00045 -0.00066
K7 -0.00004 -0.00039 0.00188
K8 -0.00718 0.00103 0.00395
Sb1 0.07871 -0.02639 0.02142
Sb2 -0.00150 0.00167 -0.00091
Sb3 -0.27382 -0.49109 -0.01484
Sb4 -0.00056 -0.00032 0.00327
Sb5 -0.06377 0.05612 -0.02356
Sb6 -0.00043 -0.00149 -0.00578
Sb7 -0.00262 0.02804 -0.00053
Sb8 -0.00211 -0.00149 0.00154
Sb9 0.07592 0.13198 -0.00490
Sb10 0.00011 0.00132 -0.00265
Sb11 0.02667 0.01221 0.00165
Sb12 0.00269 0.00353 -0.00055
Au1 0.00054 0.00008 -0.00627
Au2 0.00018 -0.00013 -0.00173
Tl1 -0.00352 0.00046 0.00489
Tl2 0.01261 -0.00742 -0.01091

Sb3 moved by -0.00747 -0.01301 0.00000; energy -159992.156350
O1 0.00035 -0.00010 -0.00282
O2 -0.00033 -0.00170 0.00056
O3 0.00057 0.00205 0.00177
O4 -0.02687 -0.09821 -0.05246
O5 -0.01073 -0.04503 -0.00171
O6 -0.05461 -0.05076 0.04483
O7 0.00013 -0.00122 0.00092
O8 0.00017 0.00080 -0.00102
O9 0.00008 0.00005 0.00264
O10 -0.01739 -0.09477 -0.05464
O11 -0.06823 -0.07746 0.04670
O12 -0.03305 -0.02729 -0.00119
O13 0.00106 0.00128 -0.00162
O14 -0.00047 -0.00235 -0.00107
O15 -0.00055 -0.00069 -0.00095
O16 0.00920 0.00677 -0.00132
O17 0.00073 0.02022 0.00151
O18 -0.00573 0.00661 -0.00131
O19 -0.00036 -0.00035 -0.00176
O20 -0.00012 -0.00154 -0.00058
O21 0.00123 0.00022 -0.00077
O22 -0.00604 0.02034 -0.00327
O23 0.00993 0.00608 0.00377
O24 -0.01393 0.00138 0.00136
O25 -0.00004 -0.00008 0.00121
O26 -0.00065 0.00061 -0.00346
O27 -0.00002 0.00115 0.00005
O28 0.00204 0.01172 -0.00391
O29 0.00981 -0.01075 0.00011
O30 0.02546 0.00830 0.00326
O31 -0.00037 0.00147 -0.00009
O32 0.00008 -0.00086 0.00026
O33 -0.00039 0.00121 -0.00112
O34 0.00778 -0.00222 0.00211
O35 -0.00010 0.01009 0.00190
O36 0.01327 0.00815 -0.00293
K1 -0.00507 -0.00151 -0.01164
K2 -0.00467 0.00442 -0.00279
K3 0.00391 0.00729 0.00024
K4 -0.00012 -0.00225 0.00010
K5 -0.00346 -0.00832 0.00747
K6 -0.00086 -0.00105 0.00016
K7 0.00034 0.00102 -0.00114
K8 0.00693 -0.00044 -0.00314
Sb1 -0.07820 0.02579 -0.02028
Sb2 -0.00004 0.00144 -0.00298
Sb3 0.28259 0.50203 0.01308
Sb4 -0.00036 -0.00192 0.00207
Sb5 0.06460 -0.05425 0.02187
Sb6 -0.00215 0.00227 0.00118
Sb7 0.00479 -0.02955 -0.00038
Sb8 -0.00027 0.00393 0.00170
Sb9 -0.07552 -0.13454 0.00507
Sb10 0.00166 -0.00262 -0.00220
Sb11 -0.02718 -0.00995 0.00018
Sb12 -0.00059 -0.00171 0.00476
Au1 0.00011 0.00029 0.00352
Au2 -0.00022 -0.00066 0.00350
Tl1 0.00297 -0.00136 -0.00623
Tl2 -0.01107 0.00855 0.01097

Sb3 moved by 0.00332 0.00017 0.01463; energy -159992.157091
O1 0.00035 0.00027 -0.00309
O2 0.00062 -0.00005 -0.00471
O3 0.00003 -0.00075 -0.00480
O4 0.00256 0.04510 0.09099
O5 0.06060 -0.02138 0.10643
O6 -0.01457 -0.02288 0.08616
O7 -0.00030 -0.00096 -0.00403
O8 -0.00060 -0.00023 -0.00299
O9 0.00033 -0.00225 -0.00540
O10 0.01862 0.05527 0.09748
O11 -0.02519 -0.01011 0.07456
O12 0.07458 -0.04170 0.11124
O13 0.00011 0.00082 -0.00344
O14 0.00118 -0.00024 -0.00366
O15 0.00021 -0.00037 -0.00313
O16 0.00363 0.00170 0.00635
O17 -0.00247 -0.01075 0.00630
O18 -0.00849 0.00680 0.00596
O19 0.00158 0.00079 -0.00439
O20 0.00099 -0.00040 -0.00322
O21 0.00031 0.00014 -0.00323
O22 -0.00180 0.00218 0.01171
O23 -0.00803 -0.00978 0.01021
O24 0.00206 -0.00002 0.01065
O25 -0.00019 -0.00008 -0.00460
O26 -0.00016 0.00023 -0.00526
O27 -0.00174 -0.00024 -0.00412
O28 0.00345 0.00700 0.01060
O29 -0.00031 -0.00120 0.01067
O30 -0.00765 -0.00126 0.01010
O31 0.00046 0.00059 -0.00356
O32 -0.00167 0.00073 -0.00552
O33 0.00003 0.00092 -0.00357
O34 -0.01173 0.00410 0.00453
O35 0.00079 -0.00565 0.00513
O36 0.00366 0.00301 0.00526
K1 0.00715 0.00795 0.01346
K2 0.00863 0.00157 0.00597
K3 -0.00185 0.00047 0.02320
K4 0.00074 -0.00012 0.00219
K5 -0.00272 -0.00489 0.00321
K6 0.00007 -0.00040 0.00091
K7 0.00366 -0.00324 0.00651
K8 -0.00486 0.00420 0.00365
Sb1 0.02830 0.02591 -0.07145
Sb2 0.00011 0.00179 0.00595
Sb3 -0.14406 -0.00987 -0.45538
Sb4 -0.00152 -0.00032 0.01022
Sb5 -0.01806 -0.03231 -0.07557
Sb6 -0.00235 0.00115 0.00499
Sb7 0.00672 0.00316 -0.02280
Sb8 -0.00044 0.00193 0.01061
Sb9 0.02843 0.00807 -0.06407
Sb10 0.00134 -0.00209 0.00583
Sb11 0.00515 -0.00349 -0.01990
Sb12 0.00092 -0.00031 0.00933
Au1 0.00067 -0.00103 -0.00073
Au2 -0.00018 -0.00051 0.00298
Tl1 -0.00201 0.00059 0.00384
Tl2 -0.00506 0.00246 0.00550

Sb3 moved by -0.00332 -0.00017 -0.01463; energy -159992.157090
O1 0.00085 -0.00067 0.00236
O2 -0.00022 -0.00153 0.00468
O3 0.00044 0.00155 0.00437
O4 -0.00364 -0.05026 -0.09343
O5 -0.06748 0.02532 -0.11136
O6 0.01452 0.02300 -0.08778
O7 -0.00027 -0.00030 0.00433
O8 0.00008 -0.00086 0.00314
O9 0.00037 0.00228 0.00590
O10 -0.01926 -0.05264 -0.09587
O11 0.02386 0.00895 -0.07268
O12 -0.06692 0.03877 -0.10766
O13 0.00049 0.00052 0.00347
O14 -0.00133 -0.00145 0.00405
O15 -0.00013 0.00010 0.00368
O16 -0.00440 -0.00095 -0.00758
O17 0.00160 0.01119 -0.00543
O18 0.00756 -0.00486 -0.00651
O19 -0.00264 -0.00131 0.00543
O20 0.00023 -0.00069 0.00346
O21 0.00133 0.00147 0.00372
O22 0.00084 -0.00291 -0.00740
O23 0.00845 0.00860 -0.00971
O24 -0.00248 -0.00098 -0.01123
O25 0.00074 -0.00028 0.00498
O26 -0.00112 -0.00021 0.00126
O27 -0.00018 0.00095 0.00369
O28 -0.00237 -0.00865 -0.01099
O29 0.00003 0.00114 -0.01144
O30 0.00738 0.00102 -0.00953
O31 -0.00058 0.00028 0.00308
O32 0.00242 -0.00155 0.00648
O33 -0.00003 0.00030 0.00374
O34 0.01176 -0.00532 -0.00499
O35 -0.00101 0.00429 -0.00581
O36 -0.00373 -0.00391 -0.00335
K1 -0.00755 -0.00713 -0.01350
K2 -0.00880 -0.00155 -0.00528
K3 0.00163 0.00021 -0.02418
K4 -0.00015 -0.00024 -0.00255
K5 0.00310 0.00502 -0.00275
K6 -0.00033 -0.00021 -0.00136
K7 -0.00330 0.00383 -0.00577
K8 0.00463 -0.00367 -0.00280
Sb1 -0.02820 -0.02594 0.07242
Sb2 -0.00169 0.00126 -0.00984
Sb3 0.14420 0.01109 0.45640
Sb4 0.00064 -0.00195 -0.00491
Sb5 0.01966 0.03407 0.07405
Sb6 -0.00022 -0.00039 -0.00961
Sb7 -0.00469 -0.00455 0.02196
Sb8 -0.00198 0.00048 -0.00736
Sb9 -0.02635 -0.00772 0.06437
Sb10 0.00044 0.00088 -0.01070
Sb11 -0.00550 0.00567 0.02163
Sb12 0.00119 0.00217 -0.00513
Au1 -0.00001 0.00138 -0.00211
Au2 0.00014 -0.00028 -0.00128
Tl1 0.00144 -0.00147 -0.00518
Tl2 0.00656 -0.00135 -0.00553

Sb4 moved by 0.01500 0.00000 0.00000; energy -159992.156515
O1 -0.01319 -0.00732 -0.00548
O2 -0.01855 0.01664 -0.00338
O3 0.09645 0.02466 0.04004
O4 -0.00055 -0.00021 0.00263
O5 -0.00134 0.00053 0.00019
O6 0.00063 -0.00021 -0.00064
O7 -0.01773 0.00690 0.00227
O8 -0.01966 -0.01825 0.00231
O9 0.09620 -0.02117 -0.05337
O10 0.00087 -0.00053 -0.00106
O11 -0.00176 -0.00089 0.00170
O12 0.00025 0.00056 -0.00116
O13 0.04139 0.01630 0.00290
O14 -0.00193 -0.00722 0.00132
O15 -0.01118 -0.00527 0.00427
O16 -0.00076 -0.00031 -0.00084
O17 -0.00121 0.00001 0.00170
O18 0.00007 0.00113 -0.00036
O19 0.00376 -0.01370 0.00091
O20 0.08981 0.03538 0.06275
O21 -0.00916 -0.00428 -0.00054
O22 -0.00135 0.00007 0.00165
O23 0.00013 -0.00065 0.00049
O24 -0.00148 -0.00130 -0.00125
O25 0.00431 0.01166 0.00100
O26 0.06410 -0.02682 -0.03353
O27 -0.00895 0.00506 -0.00007
O28 0.00118 0.00021 -0.00108
O29 0.00050 -0.00011 -0.00230
O30 -0.00137 -0.00122 0.00241
O31 0.03957 -0.01817 0.00682
O32 -0.00175 0.00723 -0.00031
O33 -0.00863 0.00459 -0.00234
O34 0.00104 -0.00134 -0.00144
O35 0.00149 -0.00015 -0.00103
O36 -0.00189 -0.00266 0.00889
K1 -0.00084 -0.00241 -0.00083
K2 0.00211 -0.00042 0.00000
K3 -0.00286 -0.00600 -0.00418
K4 -0.00122 0.00620 -0.00380
K5 0.00116 0.00022 -0.00015
K6 0.00874 -0.00166 0.00665
K7 -0.00098 -0.00232 0.00982
K8 -0.00825 0.00021 -0.00026
Sb1 -0.00171 0.00098 0.00189
Sb2 0.14969 0.00224 0.00034
Sb3 0.00127 0.00050 -0.00165
Sb4 -0.55094 -0.03557 -0.02055
Sb5 0.00001 -0.00115 0.00058
Sb6 0.01534 0.08296 -0.02634
Sb7 0.00136 -0.00018 -0.00031
Sb8 0.02366 -0.01708 0.00067
Sb9 0.00768 0.00131 -0.00379
Sb10 0.01190 -0.06827 0.01848
Sb11 -0.00408 0.00212 -0.00023
Sb12 0.02248 0.01851 0.00325
Au1 0.00059 -0.00006 0.00144
Au2 0.00577 0.00467 -0.02312
Tl1 -0.00167 0.01260 0.01125
Tl2 0.00155 0.00343 -0.00314

Sb4 moved by -0.01500 0.00000 0.00000; energy -159992.156468
O1 0.01433 0.00696 0.00478
O2 0.01912 -0.01831 0.00334
O3 -0.10359 -0.02764 -0.04633
O4 0.00005 -0.00050 -0.00260
O5 -0.00035 -0.00101 -0.00098
O6 -0.00228 -0.00025 -0.00022
O7 0.01710 -0.00821 -0.00202
O8 0.01926 0.01721 -0.00211
O9 -0.10276 0.02371 0.06014
O10 -0.00087 -0.00036 0.00117
O11 0.00165 0.00051 -0.00025
O12 0.00039 -0.00069 0.00094
O13 -0.04122 -0.01601 -0.00222
O14 0.00183 0.00559 -0.00095
O15 0.01126 0.00485 -0.00375
O16 -0.00007 0.00105 -0.00038
O17 0.00034 0.00048 -0.00082
O18 -0.00096 0.00078 -0.00017
O19 -0.00481 0.01330 0.00016
O20 -0.08497 -0.03266 -0.05804
O21 0.01085 0.00590 0.00100
O22 0.00034 -0.00073 0.00259
O23 0.00032 -0.00057 -0.00009
O24 0.00114 0.00032 0.00062
O25 -0.00381 -0.01210 -0.00067
O26 -0.06213 0.02384 0.02612
O27 0.00711 -0.00435 -0.00031
O28 -0.00015 -0.00189 0.00076
O29 -0.00082 0.00013 0.00158
O30 0.00115 0.00095 -0.00178
O31 -0.04014 0.01968 -0.00773
O32 0.00249 -0.00812 0.00123
O33 0.00868 -0.00323 0.00255
O34 -0.00109 0.00015 0.00094
O35 -0.00170 -0.00125 0.00034
O36 0.00184 0.00182 -0.00708
K1 0.00028 0.00308 0.00059
K2 -0.00216 0.00044 0.00072
K3 0.00261 0.00668 0.00371
K4 0.00185 -0.00658 0.00344
K5 -0.00082 -0.00016 0.00060
K6 -0.00896 0.00107 -0.00701
K7 0.00132 0.00294 -0.00911
K8 0.00799 0.00037 0.00098
Sb1 0.00191 -0.00101 -0.00069
Sb2 -0.15427 0.00080 -0.00413
Sb3 0.00017 0.00137 0.00081
Sb4 0.56205 0.03412 0.02394
Sb5 0.00154 0.00293 -0.00226
Sb6 -0.01823 -0.08151 0.02179
Sb7 0.00066 -0.00124 -0.00050
Sb8 -0.02608 0.01973 0.00269
Sb9 -0.00574 -0.00116 0.00396
Sb10 -0.01039 0.06651 -0.02331
Sb11 0.00376 0.00005 0.00197
Sb12 -0.02041 -0.01686 0.00087
Au1 0.00005 0.00041 -0.00424
Au2 -0.00572 -0.00557 0.02485
Tl1 0.00111 -0.01347 -0.01253
Tl2 -0.00004 -0.00230 0.00321

Sb4 moved by 0.00747 0.01301 0.00000; energy -159992.156020
O1 -0.00747 -0.00563 -0.00195
O2 -0.00895 0.01046 -0.00001
O3 0.07101 0.05691 0.04709
O4 -0.00020 0.00031 0.00076
O5 -0.00051 -0.00101 -0.00035
O6 0.00001 -0.00070 -0.00187
O7 -0.00839 0.00135 0.00136
O8 -0.00956 -0.00810 0.00374
O9 0.03874 0.02944 -0.00470
O10 0.00053 -0.00131 -0.00098
O11 -0.00180 0.00147 0.00241
O12 0.00039 0.00005 -0.00101
O13 0.02672 0.13150 -0.06589
O14 -0.00283 -0.01888 0.00500
O15 -0.02416 -0.00833 0.00517
O16 -0.00125 -0.00131 -0.00064
O17 -0.00097 0.00029 0.00062
O18 -0.00033 0.00105 0.00129
O19 0.00494 -0.02648 -0.00200
O20 0.08187 0.07847 0.06211
O21 -0.01449 -0.01000 -0.00189
O22 -0.00071 -0.00015 0.00046
O23 0.00012 -0.00144 0.00033
O24 -0.00097 -0.00279 -0.00052
O25 -0.00196 -0.01074 -0.00338
O26 0.00456 0.03698 -0.00830
O27 0.00379 -0.00451 -0.00116
O28 0.00114 0.00011 -0.00086
O29 -0.00031 0.00063 -0.00284
O30 -0.00096 0.00054 -0.00083
O31 0.01216 0.08875 -0.05323
O32 -0.00069 -0.01112 0.00136
O33 0.01413 -0.00272 -0.00027
O34 0.00023 0.00011 -0.00074
O35 0.00019 -0.00016 -0.00118
O36 -0.00054 0.00014 -0.00167
K1 -0.00184 0.00105 0.00017
K2 0.00163 0.00135 0.00062
K3 -0.00645 0.00221 0.00343
K4 0.00542 0.00715 -0.00705
K5 0.00045 0.00110 0.00043
K6 0.00430 -0.00620 0.00378
K7 -0.00332 -0.00434 0.00095
K8 -0.00424 -0.00648 0.00073
Sb1 0.00011 0.00183 0.00229
Sb2 0.07455 -0.02576 -0.02444
Sb3 0.00009 0.00204 -0.00012
Sb4 -0.31017 -0.53689 0.01605
Sb5 -0.00017 0.00133 -0.00056
Sb6 0.07977 0.14055 -0.00569
Sb7 0.00173 0.00161 -0.00074
Sb8 0.02769 0.01136 0.00143
Sb9 0.00120 -0.00304 0.00097
Sb10 -0.05280 0.04554 0.02037
Sb11 0.00138 -0.00188 0.00327
Sb12 -0.00342 0.03051 0.00130
Au1 0.00037 0.00013 0.00075
Au2 0.00110 -0.00093 0.00599
Tl1 0.00474 0.01250 0.01115
Tl2 0.00447 0.00209 -0.01043

Sb4 moved by -0.00747 -0.01301 0.00000; energy -159992.156114
O1 0.00861 0.00519 0.00122
O2 0.00931 -0.01201 -0.00004
O3 -0.07665 -0.05810 -0.05206
O4 -0.00030 -0.00101 -0.00073
O5 -0.00118 0.00053 -0.00044
O6 -0.00167 0.00025 0.00101
O7 0.00772 -0.00261 -0.00107
O8 0.00912 0.00692 -0.00354
O9 -0.03743 -0.02936 0.00476
O10 -0.00053 0.00042 0.00110
O11 0.00169 -0.00184 -0.00095
O12 0.00025 -0.00018 0.00078
O13 -0.02539 -0.12077 0.05883
O14 0.00276 0.01720 -0.00459
O15 0.02408 0.00795 -0.00465
O16 0.00043 0.00206 -0.00060
O17 0.00011 0.00019 0.00025
O18 -0.00057 0.00085 -0.00184
O19 -0.00598 0.02584 0.00305
O20 -0.07419 -0.07475 -0.05532
O21 0.01610 0.01168 0.00233
O22 -0.00030 -0.00052 0.00376
O23 0.00034 0.00023 0.00006
O24 0.00063 0.00182 -0.00010
O25 0.00237 0.01043 0.00374
O26 -0.00617 -0.03641 0.00464
O27 -0.00563 0.00517 0.00076
O28 -0.00011 -0.00180 0.00056
O29 -0.00001 -0.00060 0.00213
O30 0.00074 -0.00081 0.00146
O31 -0.01058 -0.09289 0.05676
O32 0.00139 0.01025 -0.00046
O33 -0.01403 0.00394 0.00050
O34 -0.00028 -0.00130 0.00024
O35 -0.00040 -0.00125 0.00050
O36 0.00052 -0.00097 0.00348
K1 0.00128 -0.00039 -0.00041
K2 -0.00167 -0.00134 0.00010
K3 0.00615 -0.00155 -0.00388
K4 -0.00483 -0.00755 0.00678
K5 -0.00012 -0.00102 0.00002
K6 -0.00456 0.00558 -0.00425
K7 0.00364 0.00495 -0.00017
K8 0.00398 0.00706 -0.00001
Sb1 0.00008 -0.00187 -0.00109
Sb2 -0.07651 0.02940 0.02057
Sb3 0.00136 -0.00017 -0.00072
Sb4 0.30466 0.52395 -0.00986
Sb5 0.00173 0.00045 -0.00114
Sb6 -0.08068 -0.13697 0.00116
Sb7 0.00028 -0.00301 -0.00007
Sb8 -0.02987 -0.00900 0.00192
Sb9 0.00072 0.00319 -0.00079
Sb10 0.05517 -0.04689 -0.02522
Sb11 -0.00167 0.00405 -0.00153
Sb12 0.00535 -0.02853 0.00280
Au1 0.00028 0.00021 -0.00354
Au2 -0.00117 0.00010 -0.00409
Tl1 -0.00535 -0.01340 -0.01256
Tl2 -0.00297 -0.00097 0.01048

Sb4 moved by 0.00332 0.00017 0.01463; energy -159992.157048
O1 -0.00763 -0.00386 0.00411
O2 -0.00743 0.00753 0.01005
O3 0.05716 0.03615 0.09263
O4 0.00214 -0.00120 -0.00528
O5 -0.00123 -0.00072 -0.00378
O6 -0.00066 -0.00062 -0.00437
O7 0.00357 -0.00213 0.00698
O8 -0.00153 0.00025 0.01150
O9 -0.01909 0.02259 0.08712
O10 0.00022 -0.00132 -0.00349
O11 0.00184 -0.00016 -0.00295
O12 -0.00041 0.00078 -0.00405
O13 0.01876 -0.06116 0.10135
O14 0.00042 0.00391 0.00633
O15 0.00259 -0.00120 0.01129
O16 -0.00005 0.00010 -0.00415
O17 0.00014 -0.00028 -0.00334
O18 -0.00036 0.00344 -0.00618
O19 0.00238 -0.00864 0.01144
O20 0.07648 0.03269 0.12062
O21 -0.00741 -0.00541 0.00623
O22 -0.00031 -0.00087 -0.00230
O23 0.00035 -0.00106 -0.00243
O24 -0.00110 0.00067 -0.00522
O25 -0.00027 -0.00086 0.01107
O26 -0.01966 0.00225 0.06124
O27 0.00227 -0.00299 0.00639
O28 0.00027 -0.00066 -0.00465
O29 -0.00252 -0.00109 -0.00688
O30 -0.00072 0.00088 -0.00418
O31 0.00728 -0.05549 0.09224
O32 -0.00130 0.00814 0.00662
O33 -0.00944 0.00328 0.00856
O34 -0.00116 -0.00001 -0.00525
O35 -0.00017 -0.00149 -0.00462
O36 0.00035 0.00059 -0.00538
K1 0.00014 0.00091 0.00088
K2 0.00044 -0.00002 0.00306
K3 -0.00332 0.00565 0.00337
K4 -0.00425 -0.00435 0.00311
K5 0.00042 0.00015 0.00181
K6 0.00899 -0.00187 0.00604
K7 0.00655 -0.00363 0.01419
K8 -0.00196 -0.00018 0.02483
Sb1 0.00069 0.00081 0.00903
Sb2 0.02678 -0.02548 -0.07169
Sb3 0.00017 0.00192 0.00702
Sb4 -0.14609 0.01095 -0.46436
Sb5 0.00160 0.00082 0.00764
Sb6 -0.01775 0.03702 -0.07725
Sb7 0.00017 0.00023 0.00746
Sb8 0.00473 -0.00241 -0.01944
Sb9 -0.00200 -0.00213 0.00918
Sb10 0.02599 -0.00534 -0.06489
Sb11 0.00332 -0.00023 0.01129
Sb12 0.00665 0.00452 -0.01933
Au1 -0.00020 -0.00001 0.00103
Au2 -0.00458 0.00038 0.01626
Tl1 0.00148 0.01148 0.00832
Tl2 -0.00172 -0.00123 0.00523

Sb4 moved by -0.00332 -0.00017 -0.01463; energy -159992.156985
O1 0.00877 0.00344 -0.00492
O2 0.00787 -0.00911 -0.01015
O3 -0.06309 -0.03827 -0.09663
O4 -0.00260 0.00047 0.00528
O5 -0.00046 0.00024 0.00300
O6 -0.00099 0.00015 0.00352
O7 -0.00422 0.00087 -0.00668
O8 0.00096 -0.00143 -0.01130
O9 0.01810 -0.02208 -0.08595
O10 -0.00022 0.00043 0.00360
O11 -0.00195 -0.00022 0.00439
O12 0.00106 -0.00093 0.00383
O13 -0.01748 0.06619 -0.10271
O14 -0.00051 -0.00555 -0.00599
O15 -0.00246 0.00091 -0.01081
O16 -0.00077 0.00064 0.00294
O17 -0.00099 0.00078 0.00422
O18 -0.00053 -0.00149 0.00561
O19 -0.00345 0.00818 -0.01035
O20 -0.06935 -0.02881 -0.11571
O21 0.00907 0.00706 -0.00573
O22 -0.00070 0.00020 0.00650
O23 0.00010 -0.00015 0.00282
O24 0.00077 -0.00164 0.00458
O25 0.00074 0.00047 -0.01076
O26 0.01958 -0.00304 -0.06580
O27 -0.00413 0.00369 -0.00681
O28 0.00074 -0.00101 0.00434
O29 0.00215 0.00109 0.00613
O30 0.00048 -0.00115 0.00483
O31 -0.00673 0.05199 -0.09060
O32 0.00202 -0.00901 -0.00569
O33 0.00949 -0.00200 -0.00830
O34 0.00109 -0.00120 0.00476
O35 -0.00003 0.00011 0.00393
O36 -0.00040 -0.00143 0.00723
K1 -0.00071 -0.00025 -0.00108
K2 -0.00048 0.00004 -0.00238
K3 0.00301 -0.00492 -0.00389
K4 0.00482 0.00395 -0.00353
K5 -0.00008 -0.00008 -0.00140
K6 -0.00912 0.00127 -0.00650
K7 -0.00641 0.00433 -0.01367
K8 0.00165 0.00074 -0.02353
Sb1 -0.00049 -0.00079 -0.00783
Sb2 -0.02824 0.02860 0.06807
Sb3 0.00126 -0.00002 -0.00785
Sb4 0.14500 -0.01432 0.46753
Sb5 -0.00004 0.00092 -0.00931
Sb6 0.01512 -0.03628 0.07248
Sb7 0.00181 -0.00165 -0.00825
Sb8 -0.00711 0.00487 0.02271
Sb9 0.00393 0.00226 -0.00901
Sb10 -0.02431 0.00419 0.05991
Sb11 -0.00361 0.00239 -0.00956
Sb12 -0.00456 -0.00269 0.02354
Au1 0.00086 0.00036 -0.00377
Au2 0.00463 -0.00125 -0.01448
Tl1 -0.00209 -0.01244 -0.00958
Tl2 0.00326 0.00237 -0.00514

Sb5 moved by 0.01500 0.00000 0.00000; energy -159992.156385
O1 0.00072 -0.00052 0.00151
O2 0.00033 -0.00034 -0.00030
O3 -0.00030 0.00096 -0.00044
O4 -0.00242 0.00724 0.00130
O5 0.04157 -0.01361 0.00061
O6 -0.01176 0.00453 0.00343
O7 -0.00079 -0.00113 0.00113
O8 -0.00175 -0.00073 0.00075
O9 -0.00033 0.00078 -0.00020
O10 0.08821 -0.03233 0.05521
O11 0.00567 0.01389 -0.00041
O12 -0.01086 0.00523 -0.00065
O13 -0.00025 0.00049 0.00099
O14 0.00023 -0.00048 -0.00003
O15 0.00107 -0.00006 0.00107
O16 -0.01926 -0.01722 -0.00402
O17 -0.01828 0.00922 -0.00086
O18 0.09722 -0.02571 0.05141
O19 -0.00155 0.00024 0.00158
O20 0.00168 -0.00040 0.00054
O21 0.00072 -0.00022 -0.00023
O22 -0.01414 0.01445 0.00853
O23 -0.01668 -0.00861 0.00214
O24 0.09260 0.02080 -0.03686
O25 0.00168 -0.00129 0.00034
O26 0.00009 -0.00016 -0.00288
O27 -0.00147 0.00029 0.00010
O28 0.08336 0.02912 -0.05506
O29 0.00405 -0.01406 -0.00060
O30 -0.01174 -0.00532 0.00001
O31 0.00145 0.00078 -0.00221
O32 0.00144 -0.00068 0.00077
O33 0.00032 0.00100 0.00260
O34 -0.00267 -0.00623 -0.00184
O35 0.04018 0.00608 -0.00736
O36 -0.00689 -0.00349 -0.00550
K1 0.00464 0.00036 0.00481
K2 -0.00167 0.00622 0.00315
K3 0.00011 -0.00177 -0.00283
K4 0.00354 0.00063 0.00556
K5 0.00979 -0.00088 -0.00725
K6 -0.00062 0.00194 -0.00446
K7 0.00033 -0.00010 0.00201
K8 -0.00283 -0.00651 0.00399
Sb1 0.02479 0.01935 0.00075
Sb2 -0.00025 0.00035 -0.00263
Sb3 0.01625 -0.08241 -0.02234
Sb4 -0.00122 -0.00178 0.00369
Sb5 -0.56955 0.00487 -0.00200
Sb6 0.00031 -0.00007 -0.00342
Sb7 0.15069 0.00066 -0.00781
Sb8 -0.00267 0.00185 0.00175
Sb9 0.02104 -0.01897 0.00044
Sb10 -0.00209 -0.00043 -0.00233
Sb11 0.01471 0.08271 0.02688
Sb12 0.00331 0.00221 -0.00023
Au1 0.00007 0.00008 -0.00616
Au2 -0.00012 -0.00059 0.00498
Tl1 -0.00727 -0.00105 -0.00360
Tl2 -0.00272 0.01080 -0.00747

Sb5 moved by -0.01500 0.00000 0.00000; energy -159992.156306
O1 0.00047 0.00011 -0.00228
O2 0.00007 -0.00127 0.00029
O3 0.00077 -0.00017 -0.00002
O4 0.00196 -0.00804 -0.00126
O5 -0.04364 0.01384 -0.00089
O6 0.01013 -0.00486 -0.00432
O7 0.00021 -0.00015 -0.00083
O8 0.00123 -0.00037 -0.00058
O9 0.00103 -0.00079 0.00067
O10 -0.08418 0.02752 -0.05070
O11 -0.00581 -0.01434 0.00191
O12 0.01157 -0.00537 0.00039
O13 0.00086 0.00085 -0.00097
O14 -0.00037 -0.00120 0.00041
O15 -0.00102 -0.00022 -0.00053
O16 0.01858 0.01804 0.00276
O17 0.01736 -0.00877 0.00175
O18 -0.10600 0.03081 -0.05812
O19 0.00053 -0.00073 -0.00056
O20 -0.00046 -0.00069 -0.00029
O21 0.00090 0.00183 0.00073
O22 0.01325 -0.01517 -0.00431
O23 0.01709 0.00745 -0.00180
O24 -0.09976 -0.02512 0.04182
O25 -0.00115 0.00096 0.00003
O26 -0.00136 0.00017 -0.00114
O27 -0.00043 0.00045 -0.00051
O28 -0.07881 -0.02704 0.05074
O29 -0.00441 0.01418 -0.00018
O30 0.01160 0.00507 0.00065
O31 -0.00158 0.00010 0.00174
O32 -0.00073 -0.00012 0.00015
O33 -0.00030 0.00024 -0.00242
O34 0.00264 0.00512 0.00133
O35 -0.04065 -0.00831 0.00616
O36 0.00690 0.00253 0.00740
K1 -0.00519 0.00026 -0.00501
K2 0.00165 -0.00623 -0.00247
K3 -0.00039 0.00244 0.00234
K4 -0.00296 -0.00098 -0.00598
K5 -0.00942 0.00097 0.00757
K6 0.00037 -0.00254 0.00398
K7 -0.00002 0.00073 -0.00128
K8 0.00258 0.00709 -0.00318
Sb1 -0.02461 -0.01960 0.00055
Sb2 -0.00130 0.00277 -0.00125
Sb3 -0.01510 0.08363 0.02152
Sb4 0.00031 -0.00046 0.00165
Sb5 0.58226 -0.00256 0.00064
Sb6 -0.00289 0.00084 -0.00119
Sb7 -0.15183 -0.00213 0.00713
Sb8 0.00030 0.00058 0.00149
Sb9 -0.01914 0.01930 -0.00036
Sb10 0.00386 -0.00086 -0.00252
Sb11 -0.01536 -0.07996 -0.02515
Sb12 -0.00122 -0.00038 0.00443
Au1 0.00058 0.00027 0.00341
Au2 0.00008 -0.00019 -0.00321
Tl1 0.00673 0.00015 0.00218
Tl2 0.00426 -0.00966 0.00752

Sb5 moved by 0.00747 0.01301 0.00000; energy -159992.156348
O1 0.00053 -0.00044 0.00043
O2 0.00067 -0.00137 -0.00029
O3 0.00025 0.00148 -0.00019
O4 -0.00072 -0.01241 -0.00043
O5 0.01539 0.08220 0.05082
O6 0.01383 -0.00328 -0.00055
O7 -0.00114 -0.00222 0.00031
O8 -0.00111 -0.00087 0.00087
O9 0.00062 -0.00093 -0.00032
O10 0.00933 0.04245 0.00303
O11 -0.00287 -0.01068 0.00488
O12 0.00528 -0.00581 0.00157
O13 -0.00020 -0.00020 0.00103
O14 0.00125 -0.00012 -0.00085
O15 0.00029 -0.00019 0.00073
O16 -0.00922 -0.00619 -0.00434
O17 -0.00808 0.00225 -0.00069
O18 0.03455 0.03003 0.00121
O19 -0.00027 0.00084 0.00012
O20 0.00173 -0.00150 0.00128
O21 -0.00017 0.00040 -0.00049
O22 -0.00773 0.00909 0.00422
O23 -0.00975 -0.00722 0.00051
O24 0.06324 0.05384 -0.04366
O25 -0.00021 0.00015 -0.00026
O26 0.00005 0.00031 -0.00371
O27 -0.00078 0.00125 0.00067
O28 0.07679 0.07523 -0.05693
O29 0.00561 -0.02604 0.00273
O30 -0.01754 -0.01139 0.00122
O31 0.00095 0.00124 -0.00060
O32 0.00026 0.00037 -0.00196
O33 0.00014 0.00226 0.00240
O34 -0.00219 -0.01956 -0.00300
O35 0.02078 0.09202 0.04113
O36 -0.02071 -0.00603 -0.00599
K1 -0.00018 -0.00043 -0.00118
K2 0.00551 0.00761 0.00722
K3 -0.00237 0.00099 0.00367
K4 0.00205 -0.00108 0.00199
K5 0.00489 -0.00575 -0.00362
K6 0.00104 0.00315 -0.00650
K7 -0.00147 0.00396 0.00528
K8 -0.00679 0.00232 -0.00307
Sb1 -0.00547 0.03090 0.00097
Sb2 -0.00038 0.00253 -0.00179
Sb3 -0.06100 0.05489 -0.02609
Sb4 -0.00261 0.00000 0.00352
Sb5 -0.28534 -0.50336 0.00862
Sb6 -0.00001 0.00107 -0.00293
Sb7 0.07690 -0.02816 0.01944
Sb8 -0.00084 0.00251 0.00267
Sb9 0.02720 0.01053 0.00046
Sb10 -0.00085 -0.00455 -0.00195
Sb11 0.07869 0.14052 0.00514
Sb12 0.00216 0.00037 0.00058
Au1 0.00016 0.00010 -0.00351
Au2 0.00000 -0.00085 0.00649
Tl1 -0.00443 -0.00700 -0.00029
Tl2 0.00436 0.01076 -0.00994

Sb5 moved by -0.00747 -0.01301 0.00000; energy -159992.156366
O1 0.00067 0.00003 -0.00118
O2 -0.00027 -0.00024 0.00030
O3 0.00023 -0.00069 -0.00027
O4 0.00022 0.01163 0.00048
O5 -0.01562 -0.08772 -0.05572
O6 -0.01539 0.00281 -0.00037
O7 0.00055 0.00094 0.00000
O8 0.00059 -0.00022 -0.00071
O9 0.00009 0.00092 0.00078
O10 -0.00988 -0.04261 -0.00347
O11 0.00265 0.01034 -0.00340
O12 -0.00458 0.00561 -0.00180
O13 0.00082 0.00154 -0.00103
O14 -0.00138 -0.00158 0.00122
O15 -0.00025 -0.00008 -0.00019
O16 0.00850 0.00686 0.00308
O17 0.00712 -0.00174 0.00157
O18 -0.03464 -0.02813 -0.00123
O19 -0.00075 -0.00134 0.00090
O20 -0.00050 0.00041 -0.00103
O21 0.00180 0.00121 0.00099
O22 0.00668 -0.00971 0.00005
O23 0.01017 0.00597 -0.00014
O24 -0.06899 -0.05661 0.04737
O25 0.00073 -0.00048 0.00064
O26 -0.00132 -0.00029 -0.00032
O27 -0.00112 -0.00051 -0.00108
O28 -0.06926 -0.07176 0.05039
O29 -0.00595 0.02593 -0.00348
O30 0.01732 0.01119 -0.00055
O31 -0.00107 -0.00035 0.00012
O32 0.00044 -0.00118 0.00289
O33 -0.00013 -0.00101 -0.00222
O34 0.00219 0.01839 0.00246
O35 -0.02044 -0.08601 -0.03642
O36 0.02060 0.00510 0.00787
K1 -0.00039 0.00107 0.00094
K2 -0.00557 -0.00764 -0.00662
K3 0.00211 -0.00031 -0.00416
K4 -0.00145 0.00073 -0.00238
K5 -0.00456 0.00580 0.00405
K6 -0.00128 -0.00375 0.00598
K7 0.00177 -0.00332 -0.00452
K8 0.00648 -0.00176 0.00386
Sb1 0.00549 -0.03082 0.00033
Sb2 -0.00117 0.00057 -0.00210
Sb3 0.06315 -0.05307 0.02525
Sb4 0.00169 -0.00226 0.00182
Sb5 0.28197 0.49568 -0.00950
Sb6 -0.00257 -0.00028 -0.00166
Sb7 -0.07535 0.02729 -0.02023
Sb8 -0.00153 -0.00008 0.00057
Sb9 -0.02510 -0.01045 -0.00040
Sb10 0.00263 0.00326 -0.00290
Sb11 -0.07749 -0.13554 -0.00335
Sb12 -0.00007 0.00147 0.00363
Au1 0.00049 0.00024 0.00071
Au2 -0.00005 0.00007 -0.00471
Tl1 0.00387 0.00612 -0.00114
Tl2 -0.00286 -0.00965 0.01008

Sb5 moved by 0.00332 0.00017 0.01463; energy -159992.157362
O1 0.00072 -0.00029 -0.00299
O2 0.00085 -0.00079 -0.00277
O3 0.00004 -0.00310 -0.00579
O4 0.00075 -0.00714 0.00652
O5 0.01598 0.04460 0.09459
O6 0.00389 -0.00022 0.01050
O7 0.00034 -0.00082 -0.00318
O8 -0.00053 -0.00005 -0.00349
O9 -0.00016 -0.00082 -0.00453
O10 0.07359 -0.02893 0.10483
O11 0.00286 0.00667 0.01096
O12 -0.00788 0.00608 0.00602
O13 -0.00005 0.00082 -0.00288
O14 0.00340 0.00136 -0.00499
O15 -0.00035 -0.00005 -0.00282
O16 -0.00873 -0.00896 0.00846
O17 -0.01322 0.00547 0.00604
O18 0.05624 -0.03324 0.10103
O19 0.00074 -0.00024 -0.00364
O20 0.00037 0.00055 -0.00329
O21 -0.00003 -0.00012 -0.00361
O22 -0.00090 -0.00037 0.01356
O23 0.00338 0.00004 0.00675
O24 -0.01844 -0.02721 0.07262
O25 -0.00243 0.00122 -0.00523
O26 -0.00024 0.00047 -0.00622
O27 -0.00116 -0.00033 -0.00339
O28 -0.02571 -0.01185 0.08154
O29 -0.00164 0.00253 0.00993
O30 0.00469 0.00508 0.00632
O31 0.00014 0.00155 -0.00610
O32 -0.00065 -0.00075 -0.00562
O33 0.00099 0.00014 -0.00457
O34 -0.00203 -0.01014 0.00555
O35 -0.00165 0.05012 0.08201
O36 -0.00715 -0.00187 0.00961
K1 0.00362 -0.00017 0.00444
K2 0.00393 0.00665 0.00539
K3 -0.00210 0.00222 0.00406
K4 0.00393 0.00047 0.00599
K5 -0.00453 0.00081 0.00292
K6 -0.00124 -0.00261 0.00357
K7 -0.00047 0.00215 0.00358
K8 0.00175 -0.00770 0.00558
Sb1 0.00540 0.00509 -0.02166
Sb2 -0.00223 0.00237 0.00488
Sb3 -0.02047 -0.02808 -0.07481
Sb4 0.00076 -0.00170 0.01107
Sb5 -0.12801 0.00651 -0.42185
Sb6 -0.00057 -0.00108 0.00472
Sb7 0.03637 0.02499 -0.06859
Sb8 -0.00026 0.00072 0.00956
Sb9 0.00627 -0.00324 -0.02293
Sb10 0.00184 -0.00059 0.00762
Sb11 0.02501 0.00498 -0.06232
Sb12 -0.00147 0.00241 0.00936
Au1 0.00017 0.00056 -0.00199
Au2 0.00053 -0.00011 0.00272
Tl1 -0.00361 -0.00031 0.02358
Tl2 -0.00062 -0.00374 0.00343

Sb5 moved by -0.00332 -0.00017 -0.01463; energy -159992.157380
O1 0.00048 -0.00013 0.00225
O2 -0.00044 -0.00081 0.00277
O3 0.00044 0.00380 0.00527
O4 -0.00122 0.00637 -0.00649
O5 -0.01695 -0.04853 -0.09711
O6 -0.00547 -0.00023 -0.01143
O7 -0.00092 -0.00045 0.00347
O8 0.00002 -0.00104 0.00363
O9 0.00087 0.00080 0.00496
O10 -0.06829 0.02373 -0.10106
O11 -0.00304 -0.00710 -0.00943
O12 0.00855 -0.00625 -0.00624
O13 0.00065 0.00052 0.00291
O14 -0.00345 -0.00299 0.00529
O15 0.00041 -0.00022 0.00338
O16 0.00794 0.00967 -0.00978
O17 0.01229 -0.00495 -0.00518
O18 -0.06384 0.03773 -0.10555
O19 -0.00176 -0.00025 0.00461
O20 0.00084 -0.00165 0.00353
O21 0.00166 0.00174 0.00409
O22 -0.00015 -0.00021 -0.00924
O23 -0.00298 -0.00126 -0.00635
O24 0.01696 0.02572 -0.07310
O25 0.00291 -0.00152 0.00557
O26 -0.00105 -0.00046 0.00223
O27 -0.00074 0.00106 0.00299
O28 0.02808 0.01115 -0.08242
O29 0.00127 -0.00245 -0.01070
O30 -0.00486 -0.00531 -0.00567
O31 -0.00026 -0.00070 0.00566
O32 0.00136 -0.00002 0.00656
O33 -0.00100 0.00109 0.00477
O34 0.00201 0.00901 -0.00602
O35 0.00172 -0.04740 -0.08073
O36 0.00717 0.00099 -0.00760
K1 -0.00413 0.00078 -0.00470
K2 -0.00402 -0.00674 -0.00467
K3 0.00185 -0.00158 -0.00452
K4 -0.00339 -0.00082 -0.00637
K5 0.00490 -0.00074 -0.00244
K6 0.00101 0.00204 -0.00402
K7 0.00077 -0.00150 -0.00288
K8 -0.00206 0.00836 -0.00474
Sb1 -0.00523 -0.00514 0.02288
Sb2 0.00061 0.00074 -0.00874
Sb3 0.02187 0.03005 0.07386
Sb4 -0.00163 -0.00050 -0.00573
Sb5 0.12996 -0.00398 0.42045
Sb6 -0.00200 0.00181 -0.00930
Sb7 -0.03427 -0.02647 0.06806
Sb8 -0.00215 0.00164 -0.00631
Sb9 -0.00431 0.00340 0.02304
Sb10 -0.00003 -0.00066 -0.01251
Sb11 -0.02555 -0.00303 0.06389
Sb12 0.00356 -0.00054 -0.00513
Au1 0.00050 -0.00021 -0.00085
Au2 -0.00057 -0.00068 -0.00104
Tl1 0.00298 -0.00058 -0.02457
Tl2 0.00211 0.00485 -0.00347

Sb6 moved by 0.01500 0.00000 0.00000; energy -159992.156270
O1 -0.00076 0.00505 -0.00166
O2 -0.01682 0.00721 0.00255
O3 -0.01111 -0.00592 -0.00179
O4 -0.00113 -0.00076 0.00075
O5 -0.00278 -0.00029 -0.00062
O6 -0.00022 -0.00068 0.00194
O7 -0.01972 0.01756 -0.00329
O8 0.00374 0.01365 -0.00040
O9 -0.01091 -0.00463 0.00372
O10 -0.00016 -0.00078 -0.00019
O11 0.00042 -0.00058 0.00048
O12 0.00035 -0.00017 0.00031
O13 0.07602 0.02068 0.04124
O14 0.04342 -0.01138 -0.00526
O15 0.10819 -0.03297 -0.05099
O16 0.00119 -0.00021 -0.00312
O17 0.00047 -0.00017 0.00040
O18 -0.00113 0.00016 -0.00091
O19 0.07828 -0.02743 -0.05009
O20 0.04362 0.01594 -0.00150
O21 0.10780 0.03001 0.05890
O22 -0.00036 -0.00061 0.00203
O23 0.00100 -0.00081 -0.00060
O24 -0.00108 -0.00079 -0.00040
O25 -0.01701 -0.01913 0.00534
O26 0.00433 -0.01278 -0.00317
O27 -0.01176 0.00466 -0.00351
O28 -0.00010 -0.00033 0.00035
O29 0.00099 0.00059 -0.00003
O30 -0.00026 0.00124 -0.00093
O31 -0.00238 -0.00771 0.00085
O32 -0.01797 -0.00909 -0.00140
O33 -0.01019 0.00610 0.00107
O34 0.00196 0.00095 0.00093
O35 -0.00034 -0.00065 -0.00076
O36 0.00022 0.00014 -0.00049
K1 0.00216 0.00079 -0.00026
K2 0.00359 -0.00081 0.00672
K3 0.00943 0.00127 -0.00741
K4 -0.00221 0.00692 0.00375
K5 -0.00044 -0.00218 -0.00350
K6 -0.00180 -0.00699 0.00325
K7 0.00329 0.00093 0.00357
K8 0.00013 0.00235 -0.00182
Sb1 -0.00366 -0.00012 0.00079
Sb2 0.02398 -0.01804 -0.00209
Sb3 0.00255 0.00088 -0.00192
Sb4 0.01647 0.08139 -0.01896
Sb5 0.00237 0.00145 -0.00048
Sb6 -0.58666 0.00086 0.01146
Sb7 0.00048 0.00107 0.00097
Sb8 0.15622 0.00082 -0.00504
Sb9 0.00168 -0.00013 0.00042
Sb10 0.02492 0.01869 -0.00287
Sb11 -0.00022 -0.00083 0.00148
Sb12 0.01610 -0.07876 0.02855
Au1 0.00068 -0.00046 -0.00132
Au2 -0.00107 -0.00108 0.00276
Tl1 -0.00460 0.00509 -0.00239
Tl2 -0.00917 0.00080 -0.00537

Sb6 moved by -0.01500 0.00000 0.00000; energy -159992.156368
O1 0.00193 -0.00538 0.00091
O2 0.01727 -0.00877 -0.00250
O3 0.01152 0.00669 0.00136
O4 0.00064 0.00006 -0.00073
O5 0.00108 -0.00019 -0.00018
O6 -0.00144 0.00022 -0.00280
O7 0.01899 -0.01876 0.00362
O8 -0.00424 -0.01464 0.00062
O9 0.01159 0.00475 -0.00322
O10 0.00016 -0.00011 0.00029
O11 -0.00053 0.00020 0.00096
O12 0.00028 0.00004 -0.00053
O13 -0.07937 -0.02291 -0.04524
O14 -0.04322 0.00897 0.00607
O15 -0.10088 0.02940 0.04538
O16 -0.00200 0.00096 0.00190
O17 -0.00133 0.00067 0.00048
O18 0.00024 0.00175 0.00037
O19 -0.08273 0.03068 0.05505
O20 -0.04200 -0.01640 0.00128
O21 -0.09829 -0.02521 -0.05205
O22 -0.00066 -0.00005 0.00219
O23 -0.00055 -0.00040 0.00100
O24 0.00074 -0.00019 -0.00023
O25 0.01741 0.01873 -0.00498
O26 -0.00557 0.01273 -0.00089
O27 0.00983 -0.00405 0.00307
O28 0.00113 -0.00136 -0.00065
O29 -0.00131 -0.00057 -0.00069
O30 0.00004 -0.00152 0.00158
O31 0.00223 0.00848 -0.00133
O32 0.01875 0.00825 0.00229
O33 0.01013 -0.00484 -0.00092
O34 -0.00201 -0.00215 -0.00143
O35 0.00013 -0.00076 0.00007
O36 -0.00024 -0.00100 0.00237
K1 -0.00273 -0.00014 0.00000
K2 -0.00363 0.00083 -0.00597
K3 -0.00973 -0.00058 0.00704
K4 0.00279 -0.00728 -0.00413
K5 0.00078 0.00226 0.00394
K6 0.00152 0.00636 -0.00370
K7 -0.00299 -0.00032 -0.00284
K8 -0.00038 -0.00178 0.00264
Sb1 0.00386 0.00008 0.00040
Sb2 -0.02550 0.02092 -0.00190
Sb3 -0.00110 0.00098 0.00110
Sb4 -0.01710 -0.08433 0.02429
Sb5 -0.00082 0.00034 -0.00121
Sb6 0.57228 0.00000 -0.01636
Sb7 0.00153 -0.00248 -0.00178
Sb8 -0.15541 0.00159 0.00814
Sb9 0.00026 0.00027 -0.00025
Sb10 -0.02312 -0.01977 -0.00188
Sb11 -0.00011 0.00300 0.00025
Sb12 -0.01371 0.08125 -0.02434
Au1 -0.00003 0.00081 -0.00147
Au2 0.00102 0.00031 -0.00101
Tl1 0.00397 -0.00598 0.00109
Tl2 0.01069 0.00032 0.00556

Sb6 moved by 0.00747 0.01301 0.00000; energy -159992.156420
O1 0.00013 -0.01026 0.00159
O2 -0.00739 0.00126 0.00146
O3 -0.01514 -0.01148 -0.00350
O4 -0.00125 0.00018 0.00090
O5 -0.00161 -0.00041 -0.00095
O6 -0.00068 0.00100 -0.00042
O7 -0.00988 0.01022 0.00041
O8 -0.00180 -0.01252 -0.00323
O9 -0.02521 -0.00798 0.00326
O10 -0.00038 0.00000 0.00051
O11 0.00037 -0.00080 0.00076
O12 -0.00023 0.00066 -0.00056
O13 0.06163 0.05832 0.03439
O14 0.01148 0.07892 -0.04370
O15 0.03168 0.02911 0.00417
O16 0.00029 0.00074 -0.00308
O17 -0.00015 -0.00077 0.00000
O18 -0.00133 -0.00059 -0.00016
O19 0.00666 0.04413 0.00381
O20 0.02745 0.09473 -0.05096
O21 0.07208 0.05873 0.05728
O22 -0.00006 -0.00067 0.00324
O23 0.00082 -0.00018 -0.00035
O24 -0.00058 0.00057 -0.00053
O25 -0.00696 -0.00663 0.00432
O26 0.00601 -0.02147 -0.00880
O27 0.01216 -0.00229 -0.00010
O28 0.00052 -0.00181 0.00082
O29 0.00091 0.00101 0.00222
O30 0.00065 0.00058 -0.00020
O31 -0.00113 -0.02034 0.00074
O32 -0.00999 -0.00684 -0.00048
O33 0.00513 -0.00543 -0.00148
O34 0.00118 0.00024 0.00030
O35 -0.00089 -0.00235 0.00105
O36 0.00058 -0.00002 -0.00090
K1 0.00064 -0.00036 -0.00069
K2 0.00160 -0.00174 0.00425
K3 0.00481 -0.00440 -0.00367
K4 0.00431 0.00896 0.00710
K5 -0.00146 0.00132 0.00237
K6 -0.00746 0.00117 -0.00426
K7 0.00366 0.00190 0.00492
K8 0.00235 0.00304 -0.00586
Sb1 -0.00108 -0.00364 0.00111
Sb2 0.02761 0.01187 -0.00173
Sb3 0.00144 -0.00086 -0.00042
Sb4 0.07840 0.13655 0.00711
Sb5 0.00118 0.00206 -0.00187
Sb6 -0.28682 -0.48552 0.00255
Sb7 0.00184 0.00019 0.00010
Sb8 0.07615 -0.02658 -0.02482
Sb9 -0.00039 0.00162 -0.00001
Sb10 -0.00381 0.02788 -0.00159
Sb11 -0.00005 0.00207 0.00029
Sb12 -0.06051 0.05226 0.02187
Au1 -0.00004 0.00021 -0.00393
Au2 -0.00155 -0.00103 0.00644
Tl1 0.00833 0.00973 -0.01309
Tl2 -0.00421 -0.00426 0.00206

Sb6 moved by -0.00747 -0.01301 0.00000; energy -159992.156375
O1 0.00106 0.00991 -0.00233
O2 0.00789 -0.00288 -0.00146
O3 0.01561 0.01221 0.00309
O4 0.00076 -0.00089 -0.00088
O5 -0.00008 -0.00007 0.00016
O6 -0.00099 -0.00146 -0.00044
O7 0.00936 -0.01156 -0.00005
O8 0.00140 0.01139 0.00342
O9 0.02604 0.00806 -0.00276
O10 0.00038 -0.00089 -0.00039
O11 -0.00049 0.00042 0.00068
O12 0.00087 -0.00078 0.00033
O13 -0.06696 -0.06115 -0.03965
O14 -0.01278 -0.07538 0.04003
O15 -0.03256 -0.02926 -0.00308
O16 -0.00110 0.00001 0.00185
O17 -0.00071 0.00126 0.00088
O18 0.00043 0.00251 -0.00039
O19 -0.00734 -0.04527 -0.00326
O20 -0.02748 -0.10397 0.05748
O21 -0.06526 -0.05589 -0.05263
O22 -0.00095 0.00001 0.00098
O23 -0.00036 -0.00102 0.00074
O24 0.00025 -0.00154 -0.00010
O25 0.00742 0.00638 -0.00396
O26 -0.00726 0.02161 0.00478
O27 -0.01413 0.00304 -0.00037
O28 0.00051 0.00013 -0.00112
O29 -0.00124 -0.00099 -0.00294
O30 -0.00087 -0.00086 0.00086
O31 0.00095 0.02117 -0.00123
O32 0.01076 0.00609 0.00139
O33 -0.00517 0.00674 0.00165
O34 -0.00124 -0.00145 -0.00081
O35 0.00068 0.00094 -0.00173
O36 -0.00061 -0.00084 0.00280
K1 -0.00119 0.00101 0.00045
K2 -0.00164 0.00175 -0.00354
K3 -0.00509 0.00512 0.00321
K4 -0.00368 -0.00929 -0.00737
K5 0.00179 -0.00126 -0.00194
K6 0.00721 -0.00176 0.00379
K7 -0.00337 -0.00127 -0.00419
K8 -0.00262 -0.00248 0.00671
Sb1 0.00127 0.00360 0.00009
Sb2 -0.02936 -0.00869 -0.00226
Sb3 0.00002 0.00273 -0.00042
Sb4 -0.08096 -0.14160 -0.00184
Sb5 0.00037 -0.00029 0.00018
Sb6 0.28975 0.49565 -0.00849
Sb7 0.00016 -0.00161 -0.00090
Sb8 -0.07814 0.02844 0.02805
Sb9 0.00234 -0.00145 0.00017
Sb10 0.00572 -0.02926 -0.00318
Sb11 -0.00029 0.00012 0.00143
Sb12 0.06194 -0.05036 -0.01767
Au1 0.00069 0.00013 0.00115
Au2 0.00151 0.00026 -0.00473
Tl1 -0.00892 -0.01058 0.01170
Tl2 0.00572 0.00539 -0.00187

Sb6 moved by 0.00332 0.00017 0.01463; energy -159992.157362
O1 -0.00096 0.00692 0.00419
O2 0.00273 -0.00170 0.00640
O3 -0.00886 -0.00599 0.00542
O4 0.00121 -0.00023 -0.00441
O5 -0.00136 -0.00081 -0.00423
O6 0.00046 0.00028 -0.00534
O7 -0.00835 0.00805 0.00996
O8 -0.00203 -0.00285 0.01046
O9 0.00400 -0.00022 0.01179
O10 0.00051 -0.00085 -0.00328
O11 0.00402 -0.00178 -0.00488
O12 0.00045 0.00084 -0.00331
O13 0.05890 0.01705 0.08972
O14 0.00283 -0.04464 0.07721
O15 -0.02359 0.02885 0.08080
O16 -0.00037 -0.00080 -0.00684
O17 -0.00054 -0.00108 -0.00294
O18 -0.00109 0.00162 -0.00473
O19 -0.02738 0.01393 0.08170
O20 0.01576 -0.04546 0.09459
O21 0.06795 0.03954 0.11140
O22 -0.00069 -0.00111 -0.00090
O23 0.00022 -0.00098 -0.00342
O24 -0.00073 0.00188 -0.00490
O25 -0.00060 -0.00034 0.01191
O26 0.00250 -0.00849 0.00817
O27 -0.00723 0.00116 0.00952
O28 0.00118 -0.00084 -0.00380
O29 -0.00126 0.00079 -0.00686
O30 -0.00098 0.00073 -0.00372
O31 0.00097 0.00791 0.00614
O32 -0.01213 -0.00550 0.00587
O33 0.00460 -0.00384 0.00610
O34 -0.00322 -0.00124 -0.00599
O35 0.00030 -0.00055 -0.00408
O36 -0.00015 -0.00047 -0.00282
K1 0.00049 0.00012 0.00071
K2 0.00391 -0.00078 0.00675
K3 -0.00517 -0.00061 0.00265
K4 0.00257 0.00836 0.00504
K5 -0.00097 0.00250 0.00418
K6 0.00389 -0.00747 0.00495
K7 0.00252 0.00092 0.00402
K8 -0.00206 -0.00157 0.00462
Sb1 0.00073 -0.00143 0.01085
Sb2 0.00581 -0.00243 -0.02309
Sb3 -0.00228 -0.00103 0.00734
Sb4 -0.01924 0.02821 -0.07149
Sb5 0.00005 0.00095 0.00647
Sb6 -0.11700 -0.00756 -0.42260
Sb7 0.00239 0.00160 0.00793
Sb8 0.03416 -0.02459 -0.06862
Sb9 0.00093 0.00139 0.00767
Sb10 0.00523 0.00532 -0.02494
Sb11 0.00149 0.00086 0.00943
Sb12 0.02522 -0.00084 -0.06026
Au1 0.00028 0.00025 0.00037
Au2 0.00017 0.00087 0.00217
Tl1 -0.00753 -0.00481 0.00564
Tl2 -0.00263 0.00201 0.02540

Sb6 moved by -0.00332 -0.00017 -0.01463; energy -159992.157443
O1 0.00214 -0.00728 -0.00499
O2 -0.00227 0.00008 -0.00641
O3 0.00930 0.00672 -0.00591
O4 -0.00171 -0.00047 0.00449
O5 -0.00034 0.00033 0.00346
O6 -0.00209 -0.00074 0.00446
O7 0.00773 -0.00937 -0.00955
O8 0.00156 0.00182 -0.01025
O9 -0.00337 0.00022 -0.01127
O10 -0.00051 -0.00005 0.00338
O11 -0.00422 0.00146 0.00641
O12 0.00018 -0.00097 0.00306
O13 -0.06324 -0.01956 -0.09313
O14 -0.00325 0.04685 -0.07872
O15 0.02512 -0.02968 -0.08052
O16 -0.00046 0.00152 0.00559
O17 -0.00032 0.00157 0.00382
O18 0.00019 0.00028 0.00421
O19 0.02489 -0.01331 -0.08001
O20 -0.01525 0.04126 -0.09281
O21 -0.05915 -0.03521 -0.10652
O22 -0.00033 0.00045 0.00509
O23 0.00025 -0.00025 0.00381
O24 0.00038 -0.00292 0.00429
O25 0.00117 0.00011 -0.01159
O26 -0.00371 0.00848 -0.01230
O27 0.00529 -0.00046 -0.01001
O28 -0.00014 -0.00083 0.00350
O29 0.00093 -0.00073 0.00613
O30 0.00075 -0.00099 0.00437
O31 -0.00111 -0.00710 -0.00660
O32 0.01291 0.00472 -0.00492
O33 -0.00464 0.00513 -0.00591
O34 0.00322 0.00007 0.00554
O35 -0.00050 -0.00084 0.00338
O36 0.00013 -0.00036 0.00469
K1 -0.00107 0.00053 -0.00091
K2 -0.00390 0.00080 -0.00605
K3 0.00486 0.00129 -0.00318
K4 -0.00192 -0.00863 -0.00544
K5 0.00128 -0.00240 -0.00377
K6 -0.00411 0.00676 -0.00544
K7 -0.00224 -0.00032 -0.00324
K8 0.00177 0.00212 -0.00382
Sb1 -0.00058 0.00142 -0.00963
Sb2 -0.00736 0.00553 0.01920
Sb3 0.00374 0.00294 -0.00821
Sb4 0.01841 -0.03033 0.07698
Sb5 0.00153 0.00085 -0.00817
Sb6 0.11294 0.00824 0.41717
Sb7 -0.00039 -0.00295 -0.00874
Sb8 -0.03661 0.02699 0.07157
Sb9 0.00101 -0.00131 -0.00753
Sb10 -0.00347 -0.00662 0.02012
Sb11 -0.00180 0.00125 -0.00771
Sb12 -0.02295 0.00245 0.06461
Au1 0.00037 0.00010 -0.00309
Au2 -0.00021 -0.00166 -0.00037
Tl1 0.00698 0.00396 -0.00684
Tl2 0.00423 -0.00093 -0.02569

Sb7 moved by 0.01500 0.00000 0.00000; energy -159992.156045
O1 0.00036 -0.00044 0.00206
O2 0.00017 -0.00043 0.00075
O3 0.00148 -0.00166 -0.00153
O4 0.00379 0.01370 0.00005
O5 -0.02006 0.01737 0.00279
O6 -0.01235 -0.00459 -0.00445
O7 -0.00061 0.00022 -0.00012
O8 0.00044 -0.00066 -0.00112
O9 0.00179 -0.00014 -0.00037
O10 -0.01652 0.00727 -0.00330
O11 -0.00262 0.00563 0.00169
O12 -0.01067 -0.00557 0.00094
O13 0.00108 0.00079 -0.00089
O14 0.00164 -0.00098 -0.00086
O15 -0.00096 -0.00023 -0.00071
O16 0.04435 0.01516 -0.00086
O17 0.07972 -0.03120 0.05107
O18 0.09976 0.03095 -0.05586
O19 -0.00016 -0.00104 -0.00102
O20 0.00009 -0.00128 0.00041
O21 0.00129 0.00067 -0.00064
O22 0.03070 -0.00837 0.00950
O23 0.10439 0.04408 -0.06567
O24 0.12765 -0.03602 0.05921
O25 -0.00184 0.00108 -0.00016
O26 -0.00137 0.00012 -0.00086
O27 -0.00149 0.00051 0.00114
O28 -0.01575 -0.00848 0.00221
O29 -0.00222 -0.00808 -0.00150
O30 -0.01089 0.00419 0.00008
O31 -0.00018 0.00016 0.00171
O32 0.00003 0.00041 0.00102
O33 -0.00172 0.00076 0.00048
O34 0.00597 -0.01651 0.00120
O35 -0.01764 -0.01816 -0.00485
O36 -0.00834 0.00258 0.00707
K1 0.00532 0.00092 -0.00572
K2 -0.00176 -0.00570 -0.00258
K3 0.00089 0.00011 -0.00002
K4 -0.00692 -0.00054 -0.00014
K5 0.00868 0.00080 0.00766
K6 0.00186 0.00030 -0.00017
K7 -0.00065 0.00321 -0.00041
K8 -0.00274 0.00655 -0.00294
Sb1 0.01845 0.08469 0.02590
Sb2 -0.00385 0.00011 -0.00161
Sb3 0.02577 -0.01783 0.00002
Sb4 -0.00011 -0.00049 0.00174
Sb5 0.15362 0.00183 0.00096
Sb6 -0.00181 0.00166 -0.00077
Sb7 -0.61892 -0.02031 -0.00412
Sb8 -0.00085 -0.00057 0.00196
Sb9 0.01504 -0.07106 -0.02263
Sb10 0.00414 -0.00067 -0.00420
Sb11 0.02082 0.02135 -0.00023
Sb12 0.00073 0.00275 0.00221
Au1 0.00259 0.00000 -0.00820
Au2 -0.00003 -0.00010 -0.00294
Tl1 0.00196 0.00083 0.00983
Tl2 -0.00153 -0.00967 0.00787

Sb7 moved by -0.01500 0.00000 0.00000; energy -159992.156070
O1 0.00084 0.00002 -0.00275
O2 0.00024 -0.00117 -0.00075
O3 -0.00100 0.00245 0.00107
O4 -0.00426 -0.01431 -0.00007
O5 0.01822 -0.01778 -0.00360
O6 0.01064 0.00426 0.00356
O7 0.00003 -0.00149 0.00043
O8 -0.00096 -0.00044 0.00130
O9 -0.00108 0.00014 0.00084
O10 0.01657 -0.00810 0.00335
O11 0.00249 -0.00591 -0.00026
O12 0.01123 0.00542 -0.00119
O13 -0.00048 0.00055 0.00091
O14 -0.00176 -0.00071 0.00123
O15 0.00100 -0.00005 0.00124
O16 -0.04481 -0.01390 0.00007
O17 -0.08393 0.03560 -0.05401
O18 -0.09382 -0.02594 0.04937
O19 -0.00087 0.00055 0.00204
O20 0.00113 0.00019 -0.00016
O21 0.00033 0.00094 0.00112
O22 -0.03149 0.00714 -0.00561
O23 -0.10896 -0.05039 0.07121
O24 -0.11913 0.03088 -0.05294
O25 0.00236 -0.00141 0.00053
O26 0.00010 -0.00010 -0.00315
O27 -0.00042 0.00022 -0.00155
O28 0.01682 0.00675 -0.00247
O29 0.00186 0.00801 0.00079
O30 0.01059 -0.00445 0.00058
O31 0.00007 0.00072 -0.00218
O32 0.00069 -0.00121 -0.00008
O33 0.00173 0.00048 -0.00028
O34 -0.00600 0.01523 -0.00164
O35 0.01726 0.01667 0.00418
O36 0.00828 -0.00354 -0.00518
K1 -0.00589 -0.00030 0.00554
K2 0.00168 0.00569 0.00326
K3 -0.00116 0.00056 -0.00049
K4 0.00751 0.00017 -0.00017
K5 -0.00838 -0.00071 -0.00735
K6 -0.00211 -0.00090 -0.00032
K7 0.00094 -0.00257 0.00116
K8 0.00247 -0.00597 0.00374
Sb1 -0.01798 -0.08545 -0.02476
Sb2 0.00226 0.00298 -0.00229
Sb3 -0.02429 0.01948 -0.00075
Sb4 -0.00080 -0.00176 0.00359
Sb5 -0.14890 0.00001 -0.00274
Sb6 -0.00076 -0.00088 -0.00383
Sb7 0.60980 0.02136 0.00124
Sb8 -0.00153 0.00299 0.00128
Sb9 -0.01284 0.07171 0.02281
Sb10 -0.00236 -0.00061 -0.00066
Sb11 -0.02108 -0.01897 0.00186
Sb12 0.00137 -0.00088 0.00197
Au1 -0.00195 0.00035 0.00525
Au2 -0.00001 -0.00068 0.00472
Tl1 -0.00254 -0.00173 -0.01111
Tl2 0.00305 0.01081 -0.00782

Sb7 moved by 0.00747 0.01301 0.00000; energy -159992.156348
O1 -0.00104 0.00053 -0.00847
O2 0.00021 -0.00239 -0.00002
O3 -0.00050 -0.00006 0.00000
O4 -0.00170 -0.01025 0.00186
O5 -0.01050 0.01048 -0.00086
O6 -0.02601 -0.00789 -0.00414
O7 0.00047 -0.00224 -0.00114
O8 -0.00092 0.00052 -0.00235
O9 0.00060 -0.00069 0.00064
O10 -0.00725 0.00199 -0.00113
O11 -0.00023 -0.01113 0.00008
O12 -0.01558 -0.01099 0.00296
O13 0.00037 0.00003 -0.00018
O14 -0.00004 0.00096 -0.00069
O15 0.00033 -0.00092 0.00012
O16 0.02821 0.08600 0.04565
O17 0.00196 0.04677 -0.00703
O18 0.06862 0.06015 -0.05782
O19 -0.00101 0.00051 -0.00138
O20 -0.00035 -0.00207 -0.00013
O21 0.00122 0.00078 -0.00266
O22 0.01097 0.06435 0.02959
O23 0.09641 0.08556 -0.06427
O24 0.03593 0.02829 -0.00253
O25 -0.00068 0.00094 0.00029
O26 -0.00050 0.00017 -0.00324
O27 0.00001 0.00203 0.00057
O28 -0.00879 -0.00668 0.00088
O29 -0.00122 -0.01963 -0.00206
O30 0.00545 -0.00617 0.00174
O31 0.00021 0.00074 0.00053
O32 0.00092 0.00074 -0.00020
O33 -0.00014 0.00132 -0.00005
O34 0.00802 -0.02671 0.00578
O35 -0.00991 -0.00859 -0.00358
O36 0.01102 -0.00305 0.00189
K1 0.00497 -0.00050 -0.00731
K2 -0.00695 0.00139 0.00479
K3 0.00073 0.00105 0.00062
K4 -0.00349 -0.00710 0.00073
K5 0.00480 -0.00504 0.00446
K6 0.00026 0.00184 0.00048
K7 0.00173 0.00466 -0.00131
K8 0.00306 0.00839 -0.00565
Sb1 0.07927 0.13826 0.00521
Sb2 0.00109 0.00548 0.00095
Sb3 0.03030 0.01060 -0.00089
Sb4 0.00018 0.00123 0.00291
Sb5 0.07754 -0.02738 0.02298
Sb6 -0.00001 0.00105 0.00014
Sb7 -0.31909 -0.47798 0.03775
Sb8 -0.00324 0.00211 0.00327
Sb9 -0.05046 0.04780 -0.02121
Sb10 0.00137 -0.00324 -0.00316
Sb11 -0.00446 0.03148 -0.00022
Sb12 -0.00005 -0.00535 0.00517
Au1 0.00323 -0.00074 0.02177
Au2 -0.00027 -0.00073 0.00133
Tl1 0.00159 -0.00210 0.00215
Tl2 -0.00664 0.00144 -0.00351

Sb7 moved by -0.00747 -0.01301 0.00000; energy -159992.156286
O1 0.00223 -0.00097 0.00776
O2 0.00020 0.00078 0.00002
O3 0.00098 0.00086 -0.00046
O4 0.00131 0.00952 -0.00185
O5 0.00888 -0.01103 0.00002
O6 0.02444 0.00751 0.00326
O7 -0.00105 0.00096 0.00144
O8 0.00040 -0.00161 0.00251
O9 0.00012 0.00069 -0.00017
O10 0.00734 -0.00289 0.00124
O11 0.00012 0.01082 0.00135
O12 0.01622 0.01079 -0.00322
O13 0.00023 0.00131 0.00020
O14 -0.00008 -0.00265 0.00105
O15 -0.00028 0.00064 0.00042
O16 -0.03022 -0.09204 -0.05292
O17 -0.00260 -0.04694 0.00826
O18 -0.06451 -0.05684 0.05295
O19 -0.00002 -0.00101 0.00239
O20 0.00157 0.00098 0.00039
O21 0.00040 0.00082 0.00315
O22 -0.01285 -0.06087 -0.02218
O23 -0.10436 -0.09260 0.07186
O24 -0.03734 -0.02917 0.00132
O25 0.00120 -0.00127 0.00009
O26 -0.00078 -0.00015 -0.00078
O27 -0.00191 -0.00130 -0.00098
O28 0.00986 0.00504 -0.00116
O29 0.00083 0.01962 0.00139
O30 -0.00575 0.00597 -0.00109
O31 -0.00033 0.00014 -0.00100
O32 -0.00021 -0.00154 0.00113
O33 0.00015 -0.00008 0.00023
O34 -0.00805 0.02568 -0.00624
O35 0.00959 0.00727 0.00292
O36 -0.01113 0.00221 0.00004
K1 -0.00556 0.00115 0.00710
K2 0.00691 -0.00136 -0.00409
K3 -0.00101 -0.00037 -0.00112
K4 0.00409 0.00674 -0.00104
K5 -0.00447 0.00515 -0.00405
K6 -0.00051 -0.00244 -0.00096
K7 -0.00144 -0.00403 0.00208
K8 -0.00329 -0.00779 0.00637
Sb1 -0.08072 -0.14100 -0.00428
Sb2 -0.00266 -0.00239 -0.00483
Sb3 -0.02903 -0.00866 0.00013
Sb4 -0.00108 -0.00350 0.00242
Sb5 -0.07555 0.02856 -0.02472
Sb6 -0.00256 -0.00026 -0.00473
Sb7 0.32915 0.48698 -0.03803
Sb8 0.00087 0.00032 -0.00002
Sb9 0.05179 -0.04758 0.02134
Sb10 0.00041 0.00196 -0.00169
Sb11 0.00430 -0.02943 0.00182
Sb12 0.00215 0.00720 -0.00096
Au1 -0.00262 0.00120 -0.02456
Au2 0.00024 -0.00006 0.00041
Tl1 -0.00217 0.00119 -0.00346
Tl2 0.00819 -0.00027 0.00357

Sb7 moved by 0.00332 0.00017 0.01463; energy -159992.157180
O1 -0.00117 -0.00011 -0.00834
O2 0.00039 -0.00146 -0.00288
O3 -0.00031 -0.00133 -0.00400
O4 0.00271 0.00995 0.00915
O5 -0.00142 -0.00094 0.01073
O6 -0.01022 -0.00211 0.00902
O7 0.00037 -0.00101 -0.00366
O8 -0.00254 0.00090 -0.00682
O9 0.00018 0.00013 -0.00398
O10 -0.00988 0.00332 0.00509
O11 0.00033 -0.00630 0.00778
O12 0.00369 0.00358 0.00610
O13 0.00037 0.00100 -0.00337
O14 0.00023 0.00065 -0.00374
O15 -0.00059 -0.00096 -0.00392
O16 0.00329 0.04887 0.10117
O17 0.05851 -0.02828 0.09960
O18 -0.01645 -0.02517 0.08352
O19 -0.00063 -0.00030 -0.00389
O20 0.00002 -0.00025 -0.00329
O21 0.00087 -0.00157 -0.00570
O22 0.01714 0.02562 0.07101
O23 -0.03805 -0.01837 0.08522
O24 0.08301 -0.04607 0.10488
O25 -0.00093 0.00102 -0.00382
O26 0.00036 0.00024 -0.00575
O27 -0.00018 0.00046 -0.00358
O28 0.00432 0.00019 0.00614
O29 -0.00176 -0.01087 0.00561
O30 -0.00880 0.00613 0.00616
O31 0.00184 0.00136 -0.00513
O32 0.00083 -0.00006 -0.00349
O33 -0.00016 0.00015 -0.00368
O34 -0.00080 0.00003 0.01051
O35 -0.00559 -0.00725 0.00928
O36 0.00310 -0.00063 0.01327
K1 -0.00262 -0.00063 0.00228
K2 -0.00485 0.00416 0.00430
K3 0.00013 0.00027 0.00152
K4 -0.00118 -0.00083 0.02172
K5 0.00882 0.00084 0.00645
K6 0.00011 -0.00001 0.00262
K7 0.00126 0.00087 0.00089
K8 -0.00286 -0.00450 0.00413
Sb1 0.03250 0.01563 -0.06501
Sb2 0.00141 0.00282 0.00760
Sb3 0.00648 -0.00302 -0.02271
Sb4 -0.00027 -0.00138 0.01030
Sb5 0.02698 0.02720 -0.06723
Sb6 -0.00005 0.00044 0.00609
Sb7 -0.13898 0.03346 -0.44472
Sb8 -0.00274 0.00179 0.00926
Sb9 -0.01591 -0.02821 -0.07324
Sb10 -0.00027 -0.00032 0.00502
Sb11 0.00244 0.00577 -0.02126
Sb12 0.00129 -0.00162 0.01235
Au1 0.00172 0.00516 0.01849
Au2 -0.00156 0.00001 0.00022
Tl1 0.00407 0.00012 0.00846
Tl2 0.00201 -0.00859 0.00732

Sb7 moved by -0.00332 -0.00017 -0.01463; energy -159992.157175
O1 0.00237 -0.00033 0.00760
O2 0.00001 -0.00016 0.00288
O3 0.00078 0.00211 0.00354
O4 -0.00317 -0.01064 -0.00919
O5 -0.00024 0.00038 -0.01157
O6 0.00852 0.00169 -0.00997
O7 -0.00096 -0.00028 0.00395
O8 0.00205 -0.00200 0.00700
O9 0.00052 -0.00015 0.00444
O10 0.00994 -0.00422 -0.00496
O11 -0.00048 0.00598 -0.00630
O12 -0.00310 -0.00375 -0.00632
O13 0.00024 0.00034 0.00339
O14 -0.00037 -0.00233 0.00411
O15 0.00065 0.00069 0.00447
O16 -0.00499 -0.05358 -0.10608
O17 -0.06392 0.03309 -0.10200
O18 0.01700 0.02767 -0.08455
O19 -0.00038 -0.00018 0.00490
O20 0.00120 -0.00084 0.00353
O21 0.00075 0.00323 0.00621
O22 -0.01852 -0.02366 -0.06536
O23 0.03734 0.01643 -0.08486
O24 -0.07612 0.04196 -0.10182
O25 0.00144 -0.00135 0.00419
O26 -0.00164 -0.00022 0.00176
O27 -0.00171 0.00027 0.00316
O28 -0.00323 -0.00186 -0.00645
O29 0.00142 0.01083 -0.00634
O30 0.00853 -0.00636 -0.00552
O31 -0.00200 -0.00051 0.00468
O32 -0.00012 -0.00073 0.00441
O33 0.00019 0.00109 0.00385
O34 0.00081 -0.00130 -0.01094
O35 0.00536 0.00588 -0.00988
O36 -0.00322 -0.00024 -0.01129
K1 0.00203 0.00127 -0.00254
K2 0.00483 -0.00419 -0.00356
K3 -0.00040 0.00040 -0.00198
K4 0.00181 0.00047 -0.02253
K5 -0.00861 -0.00076 -0.00604
K6 -0.00037 -0.00059 -0.00306
K7 -0.00095 -0.00023 -0.00018
K8 0.00264 0.00513 -0.00328
Sb1 -0.03219 -0.01552 0.06644
Sb2 -0.00295 0.00033 -0.01148
Sb3 -0.00503 0.00491 0.02189
Sb4 -0.00062 -0.00085 -0.00498
Sb5 -0.02551 -0.02544 0.06531
Sb6 -0.00255 0.00030 -0.01070
Sb7 0.13929 -0.03326 0.44648
Sb8 0.00039 0.00062 -0.00602
Sb9 0.01789 0.02835 0.07348
Sb10 0.00206 -0.00096 -0.00989
Sb11 -0.00277 -0.00357 0.02296
Sb12 0.00077 0.00343 -0.00812
Au1 -0.00115 -0.00464 -0.02123
Au2 0.00151 -0.00080 0.00146
Tl1 -0.00458 -0.00101 -0.00976
Tl2 -0.00045 0.00965 -0.00731

Sb8 moved by 0.01500 0.00000 0.00000; energy -159992.156253
O1 0.00524 0.01290 0.00081
O2 0.09155 -0.03396 -0.05699
O3 -0.01145 0.00723 0.00193
O4 0.00013 0.00009 -0.00154
O5 -0.00053 -0.00008 -0.00234
O6 -0.00257 -0.00042 -0.00021
O7 0.04311 -0.01382 -0.00209
O8 -0.00254 0.00724 -0.00108
O9 -0.01117 0.00475 -0.00350
O10 0.00055 -0.00078 0.00003
O11 0.00188 -0.00068 -0.00074
O12 -0.00015 -0.00005 0.00172
O13 -0.01666 -0.00731 -0.00338
O14 -0.01723 0.01832 -0.00534
O15 0.11679 0.03757 0.05630
O16 -0.00033 0.00102 0.00189
O17 -0.00053 0.00109 0.00133
O18 0.00056 0.00114 -0.00062
O19 -0.01783 0.00816 0.00196
O20 -0.01860 -0.01831 0.00368
O21 0.08780 -0.02027 -0.04371
O22 -0.00010 -0.00027 0.00394
O23 -0.00109 -0.00008 0.00141
O24 0.00083 0.00146 -0.00064
O25 0.04292 0.01193 0.00322
O26 -0.00215 -0.00602 -0.00006
O27 -0.01156 -0.00461 0.00270
O28 0.00034 -0.00165 -0.00055
O29 -0.00060 -0.00090 -0.00014
O30 0.00042 -0.00030 -0.00023
O31 0.00362 -0.01367 0.00019
O32 0.07425 0.02362 0.04871
O33 -0.00986 -0.00438 -0.00094
O34 -0.00288 -0.00220 -0.00175
O35 -0.00025 -0.00078 -0.00026
O36 0.00028 -0.00081 0.00077
K1 0.00082 0.00350 -0.00694
K2 -0.00793 0.00013 0.00040
K3 0.00857 -0.00063 0.00701
K4 -0.00255 -0.00674 -0.00366
K5 0.00213 -0.00064 0.00032
K6 -0.00184 0.00581 -0.00323
K7 0.00418 -0.00100 -0.00414
K8 0.00092 0.00054 0.00052
Sb1 0.00381 -0.00070 -0.00138
Sb2 0.01612 -0.08340 0.02348
Sb3 0.00019 0.00018 0.00050
Sb4 0.02440 0.01768 0.00283
Sb5 -0.00071 0.00214 0.00044
Sb6 0.15292 -0.00013 -0.00134
Sb7 0.00135 -0.00327 -0.00206
Sb8 -0.58510 0.00280 -0.00834
Sb9 -0.00056 0.00062 0.00047
Sb10 0.01620 0.07865 -0.02505
Sb11 -0.00086 0.00342 0.00119
Sb12 0.02512 -0.01775 0.00280
Au1 -0.00009 0.00039 -0.00376
Au2 0.00026 0.00021 0.00078
Tl1 -0.00482 -0.00686 0.00104
Tl2 0.00531 -0.00011 0.01371

Sb8 moved by -0.01500 0.00000 0.00000; energy -159992.156229
O1 -0.00408 -0.01338 -0.00162
O2 -0.08658 0.02807 0.05256
O3 0.01200 -0.00647 -0.00238
O4 -0.00062 -0.00080 0.00157
O5 -0.00116 -0.00041 0.00155
O6 0.00091 -0.00003 -0.00066
O7 -0.04405 0.01316 0.00192
O8 0.00206 -0.00843 0.00123
O9 0.01192 -0.00465 0.00399
O10 -0.00055 -0.00011 0.00008
O11 -0.00200 0.00031 0.00219
O12 0.00078 -0.00007 -0.00195
O13 0.01721 0.00869 0.00344
O14 0.01725 -0.02009 0.00569
O15 -0.12569 -0.04186 -0.06272
O16 -0.00050 -0.00028 -0.00311
O17 -0.00033 -0.00059 -0.00046
O18 -0.00145 0.00078 0.00008
O19 0.01676 -0.00869 -0.00099
O20 0.01996 0.01728 -0.00341
O21 -0.09273 0.02459 0.04993
O22 -0.00092 -0.00039 0.00028
O23 0.00154 -0.00113 -0.00101
O24 -0.00117 -0.00244 0.00001
O25 -0.04276 -0.01291 -0.00245
O26 0.00091 0.00611 -0.00395
O27 0.00968 0.00520 -0.00315
O28 0.00069 -0.00003 0.00024
O29 0.00027 0.00092 -0.00059
O30 -0.00065 0.00002 0.00089
O31 -0.00376 0.01466 -0.00061
O32 -0.07059 -0.02125 -0.04414
O33 0.00993 0.00564 0.00109
O34 0.00283 0.00099 0.00126
O35 0.00005 -0.00063 -0.00042
O36 -0.00031 -0.00004 0.00111
K1 -0.00141 -0.00284 0.00667
K2 0.00788 -0.00012 0.00022
K3 -0.00880 0.00132 -0.00739
K4 0.00317 0.00638 0.00329
K5 -0.00179 0.00072 0.00012
K6 0.00161 -0.00644 0.00278
K7 -0.00387 0.00161 0.00486
K8 -0.00119 0.00003 0.00032
Sb1 -0.00361 0.00067 0.00257
Sb2 -0.01796 0.08582 -0.02733
Sb3 0.00125 0.00170 -0.00133
Sb4 -0.02534 -0.02014 0.00242
Sb5 0.00226 -0.00036 -0.00214
Sb6 -0.15871 0.00091 -0.00313
Sb7 0.00067 0.00186 0.00125
Sb8 0.59475 0.00221 0.01345
Sb9 0.00250 -0.00048 -0.00031
Sb10 -0.01472 -0.07933 0.02024
Sb11 0.00054 -0.00124 0.00053
Sb12 -0.02305 0.01979 0.00153
Au1 0.00075 -0.00003 0.00097
Au2 -0.00030 -0.00099 0.00097
Tl1 0.00433 0.00598 -0.00234
Tl2 -0.00377 0.00123 -0.01366

Sb8 moved by 0.00747 0.01301 0.00000; energy -159992.156392
O1 -0.00114 -0.00934 -0.00618
O2 0.01105 0.04044 -0.00397
O3 0.00413 -0.00516 -0.00210
O4 0.00056 0.00068 -0.00046
O5 -0.00081 0.00059 -0.00222
O6 -0.00197 0.00006 -0.00098
O7 0.01713 0.07223 -0.04594
O8 -0.00172 -0.01302 -0.00014
O9 0.01444 -0.00347 -0.00022
O10 0.00034 -0.00029 0.00069
O11 0.00105 -0.00011 -0.00037
O12 -0.00003 0.00104 0.00026
O13 -0.00868 -0.00508 -0.00190
O14 -0.00940 0.01140 -0.00139
O15 0.08261 0.06487 0.05774
O16 -0.00026 0.00120 0.00003
O17 -0.00007 -0.00032 0.00080
O18 0.00032 0.00048 -0.00125
O19 -0.00805 0.00177 0.00114
O20 -0.00882 -0.00773 0.00391
O21 0.03280 0.03260 0.00264
O22 -0.00030 -0.00061 0.00182
O23 -0.00083 -0.00047 0.00105
O24 0.00141 0.00131 0.00041
O25 0.03255 0.09906 -0.04408
O26 -0.00178 -0.01581 0.00229
O27 -0.02539 -0.00708 0.00281
O28 -0.00031 -0.00231 0.00053
O29 -0.00093 0.00002 0.00015
O30 -0.00008 -0.00050 0.00224
O31 0.00543 -0.02555 -0.00311
O32 0.06612 0.06855 0.05135
O33 -0.01491 -0.01026 -0.00239
O34 -0.00182 -0.00173 -0.00183
O35 -0.00082 -0.00215 0.00073
O36 -0.00040 -0.00117 0.00273
K1 0.00282 -0.00101 -0.00795
K2 -0.00390 -0.00678 -0.00003
K3 0.00407 -0.00515 0.00349
K4 -0.00585 0.00164 0.00317
K5 0.00170 0.00153 0.00014
K6 0.00513 0.00678 -0.00715
K7 -0.00006 0.00102 0.00171
K8 0.00004 0.00127 0.00031
Sb1 0.00200 -0.00231 0.00049
Sb2 -0.06341 0.05811 0.02119
Sb3 0.00079 -0.00234 0.00064
Sb4 -0.00411 0.02769 0.00288
Sb5 0.00058 0.00249 -0.00075
Sb6 0.07576 -0.02690 -0.02439
Sb7 -0.00037 -0.00021 -0.00038
Sb8 -0.29635 -0.48937 -0.00856
Sb9 0.00060 0.00118 -0.00102
Sb10 0.07720 0.13016 -0.00171
Sb11 0.00028 0.00421 -0.00053
Sb12 0.02974 0.01067 0.00393
Au1 0.00081 0.00026 0.00204
Au2 0.00101 0.00005 -0.00182
Tl1 -0.01400 0.00356 -0.01056
Tl2 0.00408 -0.00068 0.01011

Sb8 moved by -0.00747 -0.01301 0.00000; energy -159992.156431
O1 0.00222 0.00896 0.00540
O2 -0.01122 -0.04130 0.00449
O3 -0.00360 0.00589 0.00164
O4 -0.00105 -0.00139 0.00049
O5 -0.00089 -0.00107 0.00143
O6 0.00031 -0.00051 0.00012
O7 -0.01647 -0.07785 0.05006
O8 0.00118 0.01184 0.00028
O9 -0.01363 0.00343 0.00074
O10 -0.00034 -0.00060 -0.00058
O11 -0.00117 -0.00027 0.00182
O12 0.00067 -0.00116 -0.00049
O13 0.00924 0.00638 0.00194
O14 0.00921 -0.01302 0.00171
O15 -0.08897 -0.06673 -0.06202
O16 -0.00056 -0.00046 -0.00125
O17 -0.00079 0.00082 0.00009
O18 -0.00121 0.00144 0.00071
O19 0.00693 -0.00225 -0.00014
O20 0.01013 0.00656 -0.00363
O21 -0.03040 -0.03106 -0.00271
O22 -0.00072 -0.00005 0.00241
O23 0.00127 -0.00073 -0.00065
O24 -0.00175 -0.00229 -0.00105
O25 -0.03099 -0.09103 0.03871
O26 0.00057 0.01585 -0.00626
O27 0.02334 0.00771 -0.00326
O28 0.00134 0.00062 -0.00084
O29 0.00060 -0.00001 -0.00088
O30 -0.00015 0.00021 -0.00159
O31 -0.00556 0.02630 0.00267
O32 -0.05994 -0.06488 -0.04475
O33 0.01490 0.01156 0.00252
O34 0.00176 0.00053 0.00133
O35 0.00062 0.00075 -0.00141
O36 0.00038 0.00031 -0.00083
K1 -0.00339 0.00164 0.00766
K2 0.00385 0.00679 0.00065
K3 -0.00433 0.00581 -0.00396
K4 0.00640 -0.00201 -0.00353
K5 -0.00136 -0.00146 0.00029
K6 -0.00539 -0.00742 0.00678
K7 0.00035 -0.00039 -0.00096
K8 -0.00032 -0.00069 0.00053
Sb1 -0.00180 0.00227 0.00071
Sb2 0.06254 -0.05502 -0.02502
Sb3 0.00067 0.00421 -0.00148
Sb4 0.00303 -0.02984 0.00235
Sb5 0.00096 -0.00072 -0.00094
Sb6 -0.07877 0.02825 0.01982
Sb7 0.00238 -0.00122 -0.00044
Sb8 0.29086 0.48144 0.01265
Sb9 0.00135 -0.00102 0.00117
Sb10 -0.07392 -0.12883 -0.00302
Sb11 -0.00062 -0.00202 0.00225
Sb12 -0.02744 -0.00889 0.00039
Au1 -0.00016 0.00008 -0.00486
Au2 -0.00105 -0.00084 0.00354
Tl1 0.01344 -0.00446 0.00927
Tl2 -0.00254 0.00181 -0.01002

Sb8 moved by 0.00332 0.00017 0.01463; energy -159992.157204
O1 -0.00057 -0.00280 0.00955
O2 -0.02749 0.00763 0.07780
O3 0.00451 -0.00354 0.00581
O4 -0.00022 0.00010 -0.00417
O5 -0.00281 -0.00150 -0.00641
O6 -0.00143 0.00042 -0.00396
O7 0.00208 -0.04923 0.09600
O8 -0.00235 0.01017 0.00595
O9 -0.00789 0.00169 0.01026
O10 -0.00092 -0.00049 -0.00455
O11 0.00093 -0.00083 -0.00333
O12 0.00052 0.00020 -0.00377
O13 -0.00980 -0.00374 0.00447
O14 -0.00666 0.00736 0.00911
O15 0.07460 0.04563 0.10681
O16 0.00151 -0.00063 -0.00547
O17 -0.00079 -0.00013 -0.00252
O18 -0.00043 0.00078 -0.00407
O19 0.00336 -0.00132 0.00705
O20 -0.00013 -0.00021 0.01151
O21 -0.01491 0.02662 0.08685
O22 -0.00064 -0.00090 -0.00051
O23 0.00098 -0.00062 -0.00328
O24 -0.00038 0.00060 -0.00445
O25 0.01582 -0.03649 0.08287
O26 0.00019 0.00452 0.00274
O27 0.00200 -0.00049 0.01119
O28 0.00113 -0.00116 -0.00364
O29 0.00015 -0.00009 -0.00436
O30 -0.00012 0.00186 -0.00497
O31 0.00319 -0.00794 0.01034
O32 0.05899 0.02342 0.10526
O33 -0.00862 -0.00563 0.00607
O34 -0.00190 -0.00141 -0.00480
O35 0.00043 -0.00075 -0.00366
O36 0.00001 -0.00004 -0.00323
K1 -0.00536 -0.00253 0.00635
K2 -0.00188 -0.00017 0.02343
K3 0.00862 -0.00107 0.00549
K4 -0.00273 0.00505 0.00304
K5 0.00058 -0.00009 0.00269
K6 -0.00477 -0.00406 0.00305
K7 -0.00114 0.00116 0.00316
K8 0.00013 0.00035 0.00165
Sb1 -0.00060 -0.00156 0.00799
Sb2 0.02800 -0.00775 -0.06663
Sb3 0.00169 0.00002 0.00854
Sb4 0.00387 0.00362 -0.01814
Sb5 0.00058 0.00231 0.00733
Sb6 0.02682 -0.02612 -0.07061
Sb7 0.00140 0.00043 0.00679
Sb8 -0.14168 -0.01065 -0.44262
Sb9 0.00135 -0.00022 0.00791
Sb10 -0.01443 0.03671 -0.07689
Sb11 -0.00101 0.00118 0.00851
Sb12 0.00682 -0.00211 -0.02010
Au1 -0.00032 0.00157 -0.00101
Au2 0.00018 0.00029 0.00328
Tl1 0.00574 -0.00721 0.00669
Tl2 0.00582 -0.00019 0.01165

Sb8 moved by -0.00332 -0.00017 -0.01463; energy -159992.157174
O1 0.00171 0.00234 -0.01039
O2 0.02905 -0.00994 -0.07810
O3 -0.00398 0.00427 -0.00629
O4 -0.00029 -0.00079 0.00420
O5 0.00108 0.00100 0.00559
O6 -0.00023 -0.00088 0.00311
O7 -0.00209 0.04348 -0.09298
O8 0.00184 -0.01132 -0.00578
O9 0.00863 -0.00166 -0.00972
O10 0.00092 -0.00042 0.00466
O11 -0.00103 0.00047 0.00479
O12 0.00010 -0.00033 0.00355
O13 0.01035 0.00506 -0.00448
O14 0.00655 -0.00900 -0.00883
O15 -0.08207 -0.04898 -0.11023
O16 -0.00230 0.00135 0.00422
O17 -0.00007 0.00063 0.00340
O18 -0.00046 0.00112 0.00352
O19 -0.00444 0.00083 -0.00603
O20 0.00132 -0.00096 -0.01120
O21 0.01498 -0.02443 -0.08571
O22 -0.00038 0.00024 0.00472
O23 -0.00053 -0.00060 0.00367
O24 0.00004 -0.00158 0.00381
O25 -0.01478 0.03880 -0.08360
O26 -0.00144 -0.00446 -0.00679
O27 -0.00383 0.00121 -0.01165
O28 -0.00010 -0.00053 0.00334
O29 -0.00047 0.00013 0.00364
O30 -0.00011 -0.00210 0.00559
O31 -0.00335 0.00886 -0.01074
O32 -0.05333 -0.01983 -0.10008
O33 0.00866 0.00691 -0.00588
O34 0.00185 0.00022 0.00431
O35 -0.00064 -0.00065 0.00297
O36 -0.00003 -0.00080 0.00508
K1 0.00488 0.00323 -0.00662
K2 0.00179 0.00018 -0.02225
K3 -0.00876 0.00175 -0.00596
K4 0.00328 -0.00535 -0.00345
K5 -0.00024 0.00017 -0.00229
K6 0.00449 0.00342 -0.00355
K7 0.00145 -0.00054 -0.00239
K8 -0.00040 0.00022 -0.00086
Sb1 0.00078 0.00152 -0.00679
Sb2 -0.02970 0.01105 0.06256
Sb3 -0.00021 0.00184 -0.00939
Sb4 -0.00477 -0.00585 0.02346
Sb5 0.00096 -0.00049 -0.00901
Sb6 -0.02936 0.02689 0.06624
Sb7 0.00062 -0.00181 -0.00759
Sb8 0.14130 0.01350 0.44335
Sb9 0.00061 0.00033 -0.00773
Sb10 0.01615 -0.03802 0.07183
Sb11 0.00067 0.00097 -0.00677
Sb12 -0.00475 0.00396 0.02435
Au1 0.00098 -0.00122 -0.00173
Au2 -0.00023 -0.00108 -0.00149
Tl1 -0.00632 0.00640 -0.00795
Tl2 -0.00434 0.00130 -0.01159

Sb9 moved by 0.01500 0.00000 0.00000; energy -159992.156731
O1 -0.00014 -0.00111 -0.00815
O2 0.00058 -0.00177 -0.00112
O3 -0.00219 0.00096 0.00072
O4 0.09028 0.03764 -0.06439
O5 0.00380 -0.01424 -0.00084
O6 -0.01070 -0.00569 0.00108
O7 0.00128 -0.00096 -0.00227
O8 -0.00026 -0.00022 -0.00173
O9 -0.00004 0.00060 0.00284
O10 -0.00127 -0.00735 -0.00150
O11 0.04184 0.01195 -0.00324
O12 -0.01060 -0.00505 -0.00368
O13 0.00000 0.00228 0.00021
O14 -0.00116 0.00034 0.00050
O15 0.00056 -0.00009 0.00073
O16 -0.00284 0.00737 0.00103
O17 0.03734 -0.01804 -0.00547
O18 -0.00914 0.00541 0.00126
O19 -0.00110 -0.00036 0.00140
O20 -0.00103 0.00035 0.00072
O21 0.00028 0.00154 -0.00013
O22 0.06344 -0.02683 0.03219
O23 0.00305 0.01033 0.00090
O24 -0.00829 0.00493 -0.00232
O25 -0.00024 -0.00136 0.00010
O26 -0.00180 -0.00146 0.00874
O27 0.00131 -0.00008 -0.00078
O28 -0.01672 -0.01753 -0.00201
O29 -0.01692 0.00803 -0.00257
O30 0.11555 -0.02913 0.06893
O31 -0.00219 0.00020 0.00314
O32 0.00137 -0.00075 0.00067
O33 0.00143 -0.00066 -0.00070
O34 -0.01662 0.01572 0.00390
O35 -0.01446 -0.00722 0.00077
O36 0.06497 0.01645 -0.01150
K1 -0.00103 0.00268 0.00031
K2 -0.00263 -0.00622 0.00419
K3 -0.00045 0.00257 -0.00427
K4 0.00067 -0.00194 -0.00221
K5 -0.00147 0.00623 0.00319
K6 0.00276 0.00028 0.00516
K7 0.00406 -0.00010 0.00081
K8 0.00924 -0.00094 -0.00730
Sb1 0.02362 -0.01749 0.00021
Sb2 0.00058 0.00399 0.00003
Sb3 0.01406 0.08078 0.02368
Sb4 0.00626 -0.00471 -0.00186
Sb5 0.02085 0.01940 -0.00016
Sb6 -0.00058 -0.00160 -0.00248
Sb7 0.01480 -0.06791 -0.02012
Sb8 -0.00272 0.00166 0.00234
Sb9 -0.52364 -0.00736 -0.00887
Sb10 -0.00021 0.00547 -0.00560
Sb11 0.13098 0.00354 -0.00113
Sb12 -0.00140 -0.00258 0.00490
Au1 0.00045 0.00507 0.02366
Au2 -0.00230 0.00081 -0.02970
Tl1 0.00240 -0.00011 -0.00055
Tl2 -0.00365 -0.00572 -0.00160

Sb9 moved by -0.01500 0.00000 0.00000; energy -159992.156644
O1 0.00133 0.00073 0.00748
O2 -0.00018 0.00017 0.00112
O3 0.00267 -0.00017 -0.00119
O4 -0.08722 -0.03433 0.05997
O5 -0.00553 0.01386 0.00000
O6 0.00911 0.00525 -0.00191
O7 -0.00187 -0.00031 0.00258
O8 -0.00026 -0.00088 0.00189
O9 0.00076 -0.00061 -0.00238
O10 0.00131 0.00654 0.00160
O11 -0.04238 -0.01333 0.00407
O12 0.01127 0.00479 0.00349
O13 0.00060 -0.00093 -0.00019
O14 0.00104 -0.00203 -0.00014
O15 -0.00051 -0.00018 -0.00020
O16 0.00205 -0.00672 -0.00225
O17 -0.03868 0.01931 0.00687
O18 0.00828 -0.00337 -0.00183
O19 0.00007 -0.00014 -0.00039
O20 0.00225 -0.00144 -0.00046
O21 0.00134 0.00006 0.00062
O22 -0.06147 0.02328 -0.02460
O23 -0.00263 -0.01165 -0.00046
O24 0.00800 -0.00593 0.00166
O25 0.00076 0.00102 0.00027
O26 0.00053 0.00147 -0.01263
O27 -0.00321 0.00080 0.00037
O28 0.01788 0.01591 0.00168
O29 0.01653 -0.00804 0.00189
O30 -0.12492 0.03193 -0.07557
O31 0.00207 0.00068 -0.00360
O32 -0.00066 -0.00005 0.00025
O33 -0.00142 0.00190 0.00089
O34 0.01668 -0.01698 -0.00439
O35 0.01421 0.00586 -0.00151
O36 -0.07010 -0.01947 0.01758
K1 0.00046 -0.00202 -0.00053
K2 0.00260 0.00624 -0.00349
K3 0.00018 -0.00189 0.00379
K4 -0.00008 0.00158 0.00182
K5 0.00184 -0.00618 -0.00278
K6 -0.00302 -0.00087 -0.00567
K7 -0.00375 0.00073 -0.00003
K8 -0.00947 0.00153 0.00800
Sb1 -0.02345 0.01766 0.00088
Sb2 -0.00216 -0.00090 -0.00392
Sb3 -0.01294 -0.07832 -0.02454
Sb4 -0.00716 0.00245 0.00719
Sb5 -0.01933 -0.01782 -0.00144
Sb6 -0.00200 0.00238 -0.00212
Sb7 -0.01309 0.06603 0.01930
Sb8 0.00035 0.00077 0.00090
Sb9 0.53709 0.00574 0.01333
Sb10 0.00200 -0.00674 0.00073
Sb11 -0.13388 -0.00139 0.00279
Sb12 0.00349 0.00444 -0.00069
Au1 0.00021 -0.00481 -0.02648
Au2 0.00216 -0.00164 0.03151
Tl1 -0.00296 -0.00079 -0.00073
Tl2 0.00527 0.00683 0.00166

Sb9 moved by 0.00747 0.01301 0.00000; energy -159992.156234
O1 0.00064 -0.00061 0.00232
O2 0.00014 -0.00016 -0.00028
O3 -0.00011 0.00136 0.00051
O4 0.08550 0.08362 -0.06839
O5 0.00492 -0.02596 0.00256
O6 -0.01632 -0.01143 0.00271
O7 0.00031 0.00035 0.00052
O8 0.00006 -0.00024 -0.00094
O9 0.00056 0.00189 0.00297
O10 -0.00090 -0.01844 -0.00279
O11 0.03429 0.11735 0.05900
O12 -0.02429 -0.00813 -0.00360
O13 0.00089 0.00289 -0.00109
O14 0.00010 -0.00258 -0.00052
O15 -0.00030 -0.00016 -0.00074
O16 -0.00108 -0.01054 -0.00196
O17 0.01021 0.10144 0.06046
O18 0.01478 -0.00207 -0.00036
O19 -0.00117 -0.00187 0.00098
O20 -0.00038 0.00010 0.00102
O21 0.00096 -0.00018 -0.00037
O22 0.00421 0.03522 0.00600
O23 -0.00200 -0.01395 0.00345
O24 0.00476 -0.00495 -0.00029
O25 0.00008 -0.00190 0.00085
O26 -0.00150 -0.00150 0.00620
O27 -0.00030 -0.00085 0.00006
O28 -0.00706 -0.00672 -0.00223
O29 -0.00813 0.00230 -0.00128
O30 0.04274 0.02387 0.01263
O31 -0.00113 0.00097 0.00218
O32 0.00124 -0.00166 0.00213
O33 -0.00024 -0.00028 0.00022
O34 -0.00850 0.00881 -0.00005
O35 -0.00767 -0.00546 -0.00066
O36 0.04301 0.03939 -0.02096
K1 0.00171 0.00424 0.00037
K2 -0.00656 0.00177 -0.00365
K3 0.00102 0.00374 -0.00684
K4 -0.00156 0.00060 0.00281
K5 0.00537 0.00742 0.00654
K6 0.00150 -0.00125 0.00111
K7 0.00217 -0.00180 0.00168
K8 0.00443 -0.00547 -0.00413
Sb1 0.02876 0.01163 0.00034
Sb2 -0.00318 -0.00267 -0.00379
Sb3 0.07637 0.13602 0.00202
Sb4 0.00397 -0.00664 -0.00175
Sb5 -0.00589 0.03025 0.00012
Sb6 -0.00110 0.00103 -0.00117
Sb7 -0.05363 0.04914 -0.02226
Sb8 -0.00148 0.00226 0.00162
Sb9 -0.27268 -0.52787 -0.03428
Sb10 0.00125 0.00507 -0.00547
Sb11 0.06524 -0.02018 0.02108
Sb12 0.00004 0.00425 0.00215
Au1 0.00195 0.00049 -0.00703
Au2 -0.00240 0.00297 -0.02218
Tl1 0.00017 0.00166 -0.00069
Tl2 -0.01372 0.00345 0.01317

Sb9 moved by -0.00747 -0.01301 0.00000; energy -159992.156283
O1 0.00056 0.00021 -0.00301
O2 0.00027 -0.00144 0.00027
O3 0.00059 -0.00057 -0.00097
O4 -0.07917 -0.07899 0.06150
O5 -0.00663 0.02533 -0.00338
O6 0.01466 0.01104 -0.00353
O7 -0.00090 -0.00162 -0.00022
O8 -0.00058 -0.00086 0.00112
O9 0.00015 -0.00190 -0.00250
O10 0.00097 0.01757 0.00285
O11 -0.03373 -0.10891 -0.05086
O12 0.02479 0.00791 0.00340
O13 -0.00028 -0.00154 0.00111
O14 -0.00022 0.00089 0.00089
O15 0.00034 -0.00011 0.00128
O16 0.00024 0.01122 0.00076
O17 -0.00916 -0.10674 -0.06412
O18 -0.01560 0.00397 -0.00024
O19 0.00014 0.00138 0.00005
O20 0.00161 -0.00118 -0.00076
O21 0.00067 0.00180 0.00087
O22 -0.00556 -0.03534 -0.00213
O23 0.00232 0.01278 -0.00303
O24 -0.00505 0.00392 -0.00038
O25 0.00045 0.00156 -0.00047
O26 0.00023 0.00151 -0.01013
O27 -0.00161 0.00158 -0.00047
O28 0.00818 0.00494 0.00189
O29 0.00771 -0.00226 0.00057
O30 -0.04232 -0.02390 -0.01169
O31 0.00101 -0.00009 -0.00264
O32 -0.00052 0.00086 -0.00120
O33 0.00025 0.00151 -0.00003
O34 0.00837 -0.00994 -0.00041
O35 0.00743 0.00402 -0.00008
O36 -0.04669 -0.04139 0.02592
K1 -0.00228 -0.00359 -0.00055
K2 0.00648 -0.00177 0.00432
K3 -0.00128 -0.00306 0.00631
K4 0.00216 -0.00096 -0.00321
K5 -0.00504 -0.00739 -0.00622
K6 -0.00175 0.00066 -0.00160
K7 -0.00186 0.00241 -0.00091
K8 -0.00471 0.00603 0.00494
Sb1 -0.02835 -0.01174 0.00075
Sb2 0.00160 0.00576 -0.00011
Sb3 -0.07342 -0.13144 -0.00286
Sb4 -0.00486 0.00438 0.00707
Sb5 0.00728 -0.02833 -0.00169
Sb6 -0.00147 -0.00026 -0.00344
Sb7 0.05628 -0.05064 0.02148
Sb8 -0.00090 0.00016 0.00162
Sb9 0.26706 0.51729 0.03640
Sb10 0.00052 -0.00633 0.00060
Sb11 -0.06589 0.02286 -0.01937
Sb12 0.00206 -0.00238 0.00204
Au1 -0.00131 -0.00016 0.00408
Au2 0.00225 -0.00377 0.02391
Tl1 -0.00074 -0.00254 -0.00061
Tl2 0.01528 -0.00236 -0.01312

Sb9 moved by 0.00332 0.00017 0.01463; energy -159992.157231
O1 -0.00132 -0.00043 -0.01061
O2 0.00049 -0.00146 -0.00366
O3 -0.00018 -0.00095 -0.00373
O4 -0.03267 -0.01589 0.08892
O5 -0.00223 0.00264 0.00975
O6 0.00360 0.00410 0.00519
O7 0.00010 -0.00018 -0.00616
O8 -0.00181 -0.00068 -0.00728
O9 0.00126 -0.00071 -0.00524
O10 -0.00148 -0.00840 0.00632
O11 0.00572 0.07032 0.09837
O12 -0.00627 -0.00136 0.01029
O13 0.00054 0.00074 -0.00361
O14 0.00012 0.00043 -0.00372
O15 -0.00035 -0.00061 -0.00298
O16 0.00049 -0.00545 0.00511
O17 0.01062 0.05421 0.09282
O18 0.00613 -0.00026 0.00933
O19 0.00021 -0.00005 -0.00352
O20 -0.00014 -0.00002 -0.00396
O21 0.00010 0.00030 -0.00392
O22 0.04939 -0.01630 0.08411
O23 0.00254 0.00431 0.01192
O24 -0.00655 0.00396 0.00657
O25 -0.00048 0.00108 -0.00307
O26 0.00045 0.00088 -0.00759
O27 -0.00019 0.00107 -0.00357
O28 -0.00946 -0.01106 0.00830
O29 -0.01098 0.00465 0.00494
O30 0.07350 -0.03214 0.11036
O31 0.00115 0.00044 -0.00454
O32 0.00030 0.00093 -0.00345
O33 -0.00039 -0.00013 -0.00430
O34 -0.00180 0.00004 0.01236
O35 0.00262 0.00034 0.00728
O36 -0.00182 -0.01868 0.06691
K1 -0.00012 -0.00103 0.00014
K2 0.00237 -0.00789 0.00630
K3 -0.00122 -0.00198 0.00412
K4 -0.00124 0.00149 0.00440
K5 0.00386 0.00704 0.00614
K6 0.00326 0.00036 0.00624
K7 0.00165 0.00170 0.00060
K8 -0.00541 0.00096 0.00415
Sb1 0.00470 -0.00353 -0.01957
Sb2 0.00192 0.00544 0.01012
Sb3 0.02477 0.00249 -0.06390
Sb4 -0.00271 0.00119 0.01155
Sb5 0.00539 0.00552 -0.02377
Sb6 -0.00080 -0.00033 0.00521
Sb7 -0.01890 -0.02565 -0.07321
Sb8 -0.00115 -0.00011 0.00952
Sb9 -0.12656 -0.04219 -0.44048
Sb10 0.00077 -0.00284 0.00538
Sb11 0.03301 0.02491 -0.06828
Sb12 0.00085 -0.00251 0.01286
Au1 0.00539 -0.00034 0.02612
Au2 -0.00415 -0.00357 0.01356
Tl1 0.00133 -0.00135 0.00217
Tl2 -0.00818 0.00656 0.00672

Sb9 moved by -0.00332 -0.00017 -0.01463; energy -159992.157218
O1 0.00250 0.00006 0.00987
O2 -0.00010 -0.00016 0.00366
O3 0.00065 0.00175 0.00329
O4 0.03392 0.01649 -0.08966
O5 0.00048 -0.00306 -0.01060
O6 -0.00522 -0.00450 -0.00606
O7 -0.00067 -0.00112 0.00650
O8 0.00130 -0.00039 0.00746
O9 -0.00058 0.00070 0.00573
O10 0.00149 0.00756 -0.00619
O11 -0.00550 -0.06570 -0.09466
O12 0.00694 0.00119 -0.01043
O13 0.00006 0.00060 0.00363
O14 -0.00026 -0.00209 0.00408
O15 0.00041 0.00033 0.00353
O16 -0.00128 0.00614 -0.00635
O17 -0.01068 -0.05714 -0.09330
O18 -0.00695 0.00218 -0.00993
O19 -0.00124 -0.00044 0.00453
O20 0.00137 -0.00107 0.00420
O21 0.00153 0.00131 0.00441
O22 -0.04613 0.01215 -0.07660
O23 -0.00213 -0.00557 -0.01145
O24 0.00625 -0.00498 -0.00718
O25 0.00100 -0.00142 0.00344
O26 -0.00171 -0.00087 0.00362
O27 -0.00170 -0.00033 0.00315
O28 0.01053 0.00934 -0.00870
O29 0.01059 -0.00461 -0.00568
O30 -0.08161 0.03430 -0.11418
O31 -0.00128 0.00044 0.00406
O32 0.00041 -0.00174 0.00437
O33 0.00042 0.00137 0.00447
O34 0.00172 -0.00114 -0.01280
O35 -0.00287 -0.00176 -0.00796
O36 0.00080 0.01741 -0.06459
K1 -0.00045 0.00167 -0.00041
K2 -0.00247 0.00800 -0.00559
K3 0.00098 0.00268 -0.00459
K4 0.00186 -0.00187 -0.00476
K5 -0.00357 -0.00708 -0.00571
K6 -0.00357 -0.00096 -0.00672
K7 -0.00133 -0.00106 0.00011
K8 0.00519 -0.00038 -0.00329
Sb1 -0.00450 0.00350 0.02074
Sb2 -0.00344 -0.00232 -0.01403
Sb3 -0.02345 -0.00078 0.06290
Sb4 0.00184 -0.00344 -0.00622
Sb5 -0.00385 -0.00377 0.02209
Sb6 -0.00178 0.00109 -0.00980
Sb7 0.02086 0.02425 0.07224
Sb8 -0.00124 0.00258 -0.00629
Sb9 0.13052 0.04122 0.44104
Sb10 0.00100 0.00157 -0.01023
Sb11 -0.03339 -0.02274 0.07023
Sb12 0.00121 0.00429 -0.00863
Au1 -0.00459 0.00049 -0.02870
Au2 0.00397 0.00276 -0.01182
Tl1 -0.00187 0.00044 -0.00351
Tl2 0.00968 -0.00538 -0.00672

Sb10 moved by 0.01500 0.00000 0.00000; energy -159992.156119
O1 -0.01495 -0.01590 0.00651
O2 0.00446 -0.01290 0.00003
O3 -0.00971 0.00372 -0.00400
O4 -0.00067 -0.00001 0.00063
O5 0.00014 -0.00009 -0.00087
O6 -0.00072 0.00105 -0.00161
O7 -0.00258 -0.00855 0.00184
O8 -0.01828 -0.01009 -0.00119
O9 -0.00930 0.00485 0.00126
O10 0.00073 -0.00067 -0.00065
O11 0.00004 -0.00051 0.00089
O12 0.00039 0.00030 -0.00037
O13 -0.00156 0.00709 -0.00083
O14 -0.01774 0.00591 0.00405
O15 -0.00981 -0.00475 -0.00019
O16 -0.00172 0.00002 0.00043
O17 -0.00170 0.00016 0.00070
O18 -0.00026 0.00083 0.00150
O19 -0.02115 0.01812 -0.00191
O20 0.00512 0.01348 -0.00021
O21 -0.00991 -0.00382 0.00348
O22 -0.00016 -0.00008 0.00406
O23 -0.00017 -0.00009 0.00126
O24 -0.00121 -0.00080 -0.00140
O25 0.07771 0.02865 0.04679
O26 0.03316 -0.00948 -0.01130
O27 0.10954 -0.03228 -0.05970
O28 0.00200 -0.00148 -0.00309
O29 0.00061 -0.00022 -0.00080
O30 -0.00060 -0.00062 -0.00086
O31 0.08659 -0.03788 -0.05641
O32 0.04477 0.02156 -0.00633
O33 0.11256 0.03285 0.06146
O34 -0.00059 -0.00052 -0.00074
O35 0.00082 -0.00032 -0.00186
O36 -0.00007 -0.00042 -0.00174
K1 -0.00770 -0.00139 -0.00347
K2 0.00021 0.00196 -0.00162
K3 -0.00183 -0.00666 0.00377
K4 0.00994 0.00066 -0.00754
K5 0.00376 -0.00062 0.00660
K6 -0.00293 0.00684 0.00388
K7 0.00032 -0.00092 0.00101
K8 -0.00052 -0.00180 -0.00307
Sb1 0.00177 -0.00086 0.00046
Sb2 0.02092 0.01989 -0.00303
Sb3 -0.00055 0.00078 0.00033
Sb4 0.01082 -0.06954 0.02672
Sb5 -0.00219 0.00059 0.00079
Sb6 0.02274 -0.01901 -0.00313
Sb7 0.00425 -0.00201 -0.00232
Sb8 0.01441 0.07914 -0.01849
Sb9 -0.00015 0.00113 0.00021
Sb10 -0.60914 -0.00824 0.01229
Sb11 -0.00022 0.00199 0.00305
Sb12 0.16544 0.00166 -0.00457
Au1 -0.00068 0.00075 -0.00770
Au2 0.00007 0.00101 0.00594
Tl1 0.01323 -0.00282 0.01034
Tl2 0.00230 0.00037 0.00082

Sb10 moved by -0.01500 0.00000 0.00000; energy -159992.156153
O1 0.01603 0.01547 -0.00726
O2 -0.00403 0.01122 -0.00008
O3 0.01015 -0.00304 0.00353
O4 0.00018 -0.00070 -0.00060
O5 -0.00183 -0.00039 0.00009
O6 -0.00094 -0.00151 0.00074
O7 0.00196 0.00719 -0.00154
O8 0.01783 0.00896 0.00134
O9 0.00994 -0.00484 -0.00081
O10 -0.00073 -0.00022 0.00077
O11 -0.00015 0.00013 0.00056
O12 0.00025 -0.00043 0.00014
O13 0.00214 -0.00567 0.00087
O14 0.01765 -0.00756 -0.00364
O15 0.00981 0.00446 0.00077
O16 0.00089 0.00073 -0.00167
O17 0.00084 0.00033 0.00017
O18 -0.00065 0.00109 -0.00205
O19 0.01998 -0.01856 0.00297
O20 -0.00386 -0.01448 0.00051
O21 0.01151 0.00557 -0.00295
O22 -0.00085 -0.00058 0.00016
O23 0.00063 -0.00112 -0.00087
O24 0.00088 -0.00017 0.00077
O25 -0.08115 -0.03270 -0.05079
O26 -0.03421 0.00900 0.00758
O27 -0.10397 0.02966 0.05280
O28 -0.00096 -0.00021 0.00278
O29 -0.00094 0.00025 0.00008
O30 0.00038 0.00035 0.00149
O31 -0.09022 0.04307 0.05996
O32 -0.04359 -0.02181 0.00684
O33 -0.10442 -0.02820 -0.05464
O34 0.00054 -0.00068 0.00024
O35 -0.00104 -0.00109 0.00117
O36 0.00006 -0.00043 0.00354
K1 0.00712 0.00207 0.00330
K2 -0.00025 -0.00195 0.00234
K3 0.00153 0.00731 -0.00422
K4 -0.00939 -0.00100 0.00728
K5 -0.00342 0.00070 -0.00614
K6 0.00266 -0.00744 -0.00435
K7 -0.00001 0.00155 -0.00027
K8 0.00026 0.00238 0.00389
Sb1 -0.00157 0.00082 0.00075
Sb2 -0.02246 -0.01661 -0.00077
Sb3 0.00200 0.00109 -0.00117
Sb4 -0.01147 0.06779 -0.02141
Sb5 0.00375 0.00119 -0.00249
Sb6 -0.02530 0.01957 -0.00159
Sb7 -0.00224 0.00060 0.00151
Sb8 -0.01651 -0.07734 0.02170
Sb9 0.00206 -0.00098 -0.00003
Sb10 0.59876 0.00635 -0.01695
Sb11 -0.00008 0.00018 -0.00131
Sb12 -0.16008 0.00017 0.00863
Au1 0.00132 -0.00043 0.00488
Au2 -0.00017 -0.00180 -0.00404
Tl1 -0.01382 0.00190 -0.01173
Tl2 -0.00078 0.00075 -0.00076

Sb10 moved by 0.00747 0.01301 0.00000; energy -159992.156467
O1 -0.00682 -0.00592 0.00395
O2 0.00612 -0.02520 -0.00325
O3 0.01291 -0.00214 0.00032
O4 -0.00046 -0.00172 0.00115
O5 0.00019 0.00063 0.00193
O6 0.00013 0.00045 -0.00035
O7 -0.00252 -0.01963 0.00314
O8 -0.01038 -0.00783 -0.00042
O9 0.00616 -0.00572 -0.00055
O10 0.00005 0.00038 -0.00028
O11 -0.00134 -0.00180 0.00118
O12 0.00069 -0.00062 -0.00089
O13 -0.00002 -0.00898 -0.00020
O14 -0.00647 0.00054 0.00094
O15 -0.01521 -0.00950 -0.00234
O16 -0.00165 0.00090 0.00055
O17 -0.00179 0.00075 0.00068
O18 -0.00040 0.00223 0.00012
O19 -0.01087 0.01119 0.00081
O20 -0.00048 -0.01041 -0.00203
O21 -0.02431 -0.00692 0.00300
O22 -0.00131 0.00047 0.00311
O23 0.00064 0.00014 0.00023
O24 -0.00116 -0.00091 -0.00118
O25 0.06166 0.06804 0.03973
O26 0.01186 0.05422 -0.02370
O27 0.03286 0.02911 0.00166
O28 0.00180 -0.00022 -0.00229
O29 0.00026 -0.00121 -0.00105
O30 -0.00061 -0.00265 0.00272
O31 -0.00016 0.04763 0.01027
O32 0.03229 0.11083 -0.06286
O33 0.07832 0.06044 0.06127
O34 0.00049 -0.00197 -0.00033
O35 0.00207 0.00080 -0.00150
O36 -0.00243 -0.00172 0.00896
K1 -0.00516 -0.00184 0.00714
K2 0.00242 0.00297 -0.00620
K3 -0.00755 0.00128 -0.00472
K4 0.00549 -0.00523 -0.00421
K5 0.00190 -0.00166 0.00365
K6 0.00351 0.00865 0.00658
K7 -0.00215 0.00131 0.00089
K8 -0.00171 0.00144 0.00195
Sb1 -0.00052 0.00155 0.00020
Sb2 -0.00535 0.03178 -0.00339
Sb3 0.00032 0.00270 -0.00144
Sb4 -0.05363 0.04448 0.02278
Sb5 -0.00052 -0.00327 0.00001
Sb6 0.02725 0.00981 -0.00144
Sb7 0.00260 -0.00394 -0.00104
Sb8 0.07425 0.12906 0.00816
Sb9 0.00571 0.00326 -0.00305
Sb10 -0.30370 -0.46854 -0.02873
Sb11 -0.00440 0.00340 -0.00110
Sb12 0.08026 -0.02560 -0.02322
Au1 -0.00034 0.00006 -0.00438
Au2 0.00787 0.00085 -0.02211
Tl1 0.01071 -0.00898 0.01065
Tl2 0.00267 0.00276 0.00061

Sb10 moved by -0.00747 -0.01301 0.00000; energy -159992.156407
O1 0.00794 0.00560 -0.00470
O2 -0.00570 0.02377 0.00322
O3 -0.01252 0.00297 -0.00082
O4 -0.00004 0.00101 -0.00112
O5 -0.00189 -0.00111 -0.00272
O6 -0.00179 -0.00091 -0.00051
O7 0.00187 0.01832 -0.00288
O8 0.00991 0.00679 0.00057
O9 -0.00551 0.00578 0.00100
O10 -0.00005 -0.00128 0.00039
O11 0.00123 0.00143 0.00027
O12 -0.00005 0.00049 0.00066
O13 0.00064 0.01037 0.00025
O14 0.00642 -0.00224 -0.00056
O15 0.01529 0.00916 0.00295
O16 0.00083 -0.00016 -0.00178
O17 0.00093 -0.00025 0.00020
O18 -0.00050 -0.00031 -0.00066
O19 0.00991 -0.01175 0.00026
O20 0.00182 0.00928 0.00231
O21 0.02606 0.00862 -0.00247
O22 0.00030 -0.00113 0.00112
O23 -0.00019 -0.00136 0.00017
O24 0.00082 -0.00007 0.00054
O25 -0.06723 -0.07254 -0.04513
O26 -0.01379 -0.05045 0.01670
O27 -0.03571 -0.02831 -0.00149
O28 -0.00077 -0.00145 0.00198
O29 -0.00059 0.00123 0.00032
O30 0.00038 0.00238 -0.00209
O31 0.00022 -0.04744 -0.01108
O32 -0.03319 -0.12085 0.07089
O33 -0.07284 -0.05792 -0.05668
O34 -0.00054 0.00077 -0.00017
O35 -0.00227 -0.00220 0.00081
O36 0.00242 0.00085 -0.00715
K1 0.00461 0.00254 -0.00736
K2 -0.00247 -0.00297 0.00694
K3 0.00729 -0.00058 0.00425
K4 -0.00490 0.00491 0.00385
K5 -0.00156 0.00173 -0.00322
K6 -0.00373 -0.00922 -0.00694
K7 0.00247 -0.00069 -0.00016
K8 0.00144 -0.00087 -0.00113
Sb1 0.00072 -0.00157 0.00100
Sb2 0.00394 -0.02883 -0.00040
Sb3 0.00113 -0.00082 0.00060
Sb4 0.05213 -0.04668 -0.01743
Sb5 0.00207 0.00505 -0.00169
Sb6 -0.03003 -0.00895 -0.00327
Sb7 -0.00058 0.00252 0.00023
Sb8 -0.07818 -0.12918 -0.00504
Sb9 -0.00378 -0.00311 0.00322
Sb10 0.31067 0.47887 0.02085
Sb11 0.00408 -0.00123 0.00284
Sb12 -0.07777 0.02684 0.02740
Au1 0.00099 0.00027 0.00156
Au2 -0.00795 -0.00149 0.02384
Tl1 -0.01124 0.00808 -0.01192
Tl2 -0.00115 -0.00164 -0.00056

Sb10 moved by 0.00332 0.00017 0.01463; energy -159992.157215
O1 0.00115 0.00117 0.01185
O2 0.00275 -0.00779 0.01092
O3 -0.00419 0.00131 0.01014
O4 0.00065 0.00010 -0.00360
O5 -0.00165 0.00021 -0.00634
O6 -0.00163 0.00081 -0.00431
O7 0.00042 0.00549 0.00664
O8 -0.01307 -0.00610 0.00582
O9 0.00418 -0.00386 0.00652
O10 -0.00121 -0.00088 -0.00461
O11 0.00133 0.00038 -0.00228
O12 0.00025 -0.00032 -0.00367
O13 -0.00118 0.00830 0.00639
O14 0.00304 -0.00257 0.00722
O15 -0.00783 -0.00567 0.00648
O16 0.00035 0.00037 -0.00426
O17 -0.00055 -0.00071 -0.00329
O18 0.00063 0.00157 -0.00556
O19 -0.00889 0.00863 0.01107
O20 -0.00094 -0.00570 0.00928
O21 0.00548 0.00068 0.01121
O22 -0.00005 -0.00072 -0.00100
O23 0.00121 -0.00084 -0.00335
O24 -0.00052 0.00046 -0.00510
O25 0.06084 0.02391 0.10043
O26 -0.00612 -0.02100 0.05748
O27 -0.02511 0.03061 0.08815
O28 0.00061 -0.00244 -0.00662
O29 -0.00052 -0.00091 -0.00422
O30 -0.00087 0.00089 -0.00481
O31 -0.02892 0.02021 0.07793
O32 0.01145 -0.05325 0.10059
O33 0.07182 0.04289 0.11514
O34 -0.00145 -0.00018 -0.00347
O35 0.00013 -0.00103 -0.00494
O36 0.00064 0.00062 -0.00752
K1 -0.00302 0.00699 0.01520
K2 -0.00191 -0.00190 0.00466
K3 0.00415 -0.00722 0.00536
K4 -0.00502 -0.00094 0.00258
K5 0.00394 -0.00049 0.00644
K6 0.00211 0.00819 0.00542
K7 0.00087 0.00017 0.00120
K8 -0.00128 0.00245 0.00429
Sb1 0.00086 0.00003 0.00764
Sb2 0.00282 0.00490 -0.02403
Sb3 0.00135 0.00013 0.00780
Sb4 0.02167 -0.00143 -0.05900
Sb5 0.00020 0.00126 0.00958
Sb6 0.00377 -0.00248 -0.02489
Sb7 -0.00001 -0.00086 0.00702
Sb8 -0.01894 0.03314 -0.07201
Sb9 -0.00228 -0.00130 0.00859
Sb10 -0.11949 -0.04370 -0.44183
Sb11 0.00324 0.00172 0.01091
Sb12 0.03695 -0.02449 -0.07035
Au1 -0.00143 -0.00047 -0.00192
Au2 -0.00309 -0.00354 0.02132
Tl1 0.01131 -0.00398 0.00839
Tl2 0.00100 -0.00079 0.00339

Sb10 moved by -0.00332 -0.00017 -0.01463; energy -159992.157280
O1 0.00008 -0.00150 -0.01269
O2 -0.00231 0.00616 -0.01101
O3 0.00461 -0.00056 -0.01068
O4 -0.00114 -0.00080 0.00364
O5 -0.00005 -0.00066 0.00551
O6 -0.00004 -0.00126 0.00346
O7 -0.00103 -0.00683 -0.00633
O8 0.01262 0.00503 -0.00565
O9 -0.00352 0.00390 -0.00605
O10 0.00122 -0.00001 0.00473
O11 -0.00143 -0.00075 0.00372
O12 0.00039 0.00021 0.00345
O13 0.00178 -0.00692 -0.00639
O14 -0.00311 0.00089 -0.00688
O15 0.00785 0.00537 -0.00595
O16 -0.00117 0.00038 0.00305
O17 -0.00031 0.00120 0.00417
O18 -0.00150 0.00034 0.00499
O19 0.00784 -0.00916 -0.00997
O20 0.00221 0.00467 -0.00897
O21 -0.00393 0.00094 -0.01067
O22 -0.00097 0.00005 0.00520
O23 -0.00077 -0.00037 0.00376
O24 0.00019 -0.00143 0.00446
O25 -0.06584 -0.02856 -0.10421
O26 0.00461 0.02390 -0.06333
O27 0.02474 -0.03048 -0.08893
O28 0.00041 0.00072 0.00627
O29 0.00020 0.00093 0.00351
O30 0.00063 -0.00117 0.00547
O31 0.02748 -0.01830 -0.07806
O32 -0.01161 0.04916 -0.09821
O33 -0.06434 -0.03876 -0.11046
O34 0.00139 -0.00102 0.00297
O35 -0.00033 -0.00038 0.00424
O36 -0.00066 -0.00150 0.00937
K1 0.00251 -0.00650 -0.01570
K2 0.00184 0.00189 -0.00397
K3 -0.00437 0.00778 -0.00584
K4 0.00557 0.00058 -0.00301
K5 -0.00355 0.00057 -0.00600
K6 -0.00232 -0.00870 -0.00591
K7 -0.00057 0.00046 -0.00043
K8 0.00099 -0.00185 -0.00349
Sb1 -0.00065 -0.00007 -0.00645
Sb2 -0.00438 -0.00179 0.02018
Sb3 0.00011 0.00170 -0.00864
Sb4 -0.02248 -0.00095 0.06450
Sb5 0.00133 0.00053 -0.01123
Sb6 -0.00633 0.00322 0.02029
Sb7 0.00200 -0.00054 -0.00783
Sb8 0.01660 -0.03073 0.07545
Sb9 0.00424 0.00144 -0.00843
Sb10 0.12013 0.04396 0.43733
Sb11 -0.00357 0.00050 -0.00918
Sb12 -0.03492 0.02631 0.07430
Au1 0.00209 0.00082 -0.00081
Au2 0.00303 0.00294 -0.01962
Tl1 -0.01199 0.00308 -0.00968
Tl2 0.00053 0.00192 -0.00329

Sb11 moved by 0.01500 0.00000 0.00000; energy -159992.156563
O1 0.00000 -0.00018 -0.00194
O2 -0.00064 -0.00101 0.00095
O3 0.00113 0.00046 0.00077
O4 -0.01682 -0.00823 0.00185
O5 -0.00316 -0.00734 -0.00169
O6 -0.01065 0.00465 -0.00136
O7 0.00001 -0.00119 0.00191
O8 -0.00063 0.00032 0.00015
O9 -0.00085 -0.00009 -0.00022
O10 0.00397 -0.01290 0.00091
O11 -0.01613 -0.01682 -0.00322
O12 -0.00961 0.00495 0.00338
O13 0.00053 -0.00034 -0.00096
O14 -0.00193 -0.00133 0.00091
O15 0.00052 -0.00078 0.00073
O16 0.00362 0.01368 -0.00001
O17 -0.01848 0.01720 0.00206
O18 -0.01181 -0.00434 -0.00325
O19 -0.00095 0.00037 0.00004
O20 0.00052 -0.00148 -0.00273
O21 0.00192 0.00079 -0.00010
O22 -0.01245 0.00566 0.00101
O23 -0.00116 0.00662 0.00223
O24 -0.00903 -0.00721 0.00353
O25 0.00213 0.00076 0.00086
O26 0.00205 0.00085 -0.01196
O27 -0.00184 0.00134 -0.00099
O28 0.04187 0.01066 -0.00362
O29 0.07340 -0.02563 0.05032
O30 0.11690 0.03116 -0.06726
O31 0.00135 0.00051 -0.00398
O32 0.00020 -0.00066 0.00080
O33 -0.00025 0.00082 -0.00123
O34 0.04052 -0.01236 0.00284
O35 0.09785 0.03803 -0.06070
O36 0.07459 -0.01745 0.01897
K1 -0.00071 -0.00255 -0.00094
K2 -0.00292 0.00607 -0.00299
K3 0.00179 0.00085 0.00038
K4 0.00110 -0.00055 0.00050
K5 -0.00113 -0.00603 -0.00236
K6 -0.00760 0.00003 0.00047
K7 0.00213 -0.00229 -0.01030
K8 0.00895 0.00140 0.00852
Sb1 0.01365 -0.07629 -0.02139
Sb2 0.00168 0.00255 -0.00253
Sb3 0.02392 0.01876 -0.00048
Sb4 -0.00437 0.00288 0.00706
Sb5 0.01598 0.08198 0.02072
Sb6 -0.00135 0.00056 -0.00060
Sb7 0.02196 -0.01789 -0.00225
Sb8 -0.00189 0.00214 0.00091
Sb9 0.13469 -0.00035 0.00403
Sb10 0.00083 -0.00549 0.00113
Sb11 -0.54854 -0.03075 0.04537
Sb12 0.00201 -0.00154 0.00320
Au1 0.00021 0.00016 0.00004
Au2 -0.00414 -0.00201 0.02997
Tl1 0.00063 0.00150 -0.00840
Tl2 -0.00355 0.00740 0.00105

Sb11 moved by -0.01500 0.00000 0.00000; energy -159992.156619
O1 0.00119 -0.00023 0.00117
O2 0.00105 -0.00060 -0.00096
O3 -0.00067 0.00034 -0.00123
O4 0.01639 0.00748 -0.00178
O5 0.00143 0.00678 0.00092
O6 0.00891 -0.00508 0.00053
O7 -0.00059 -0.00008 -0.00160
O8 0.00011 -0.00141 0.00001
O9 0.00156 0.00008 0.00070
O10 -0.00393 0.01192 -0.00074
O11 0.01592 0.01639 0.00469
O12 0.01022 -0.00522 -0.00356
O13 0.00008 0.00168 0.00097
O14 0.00179 -0.00036 -0.00054
O15 -0.00047 0.00050 -0.00018
O16 -0.00440 -0.01282 -0.00126
O17 0.01750 -0.01665 -0.00122
O18 0.01089 0.00639 0.00268
O19 -0.00007 -0.00086 0.00097
O20 0.00070 0.00039 0.00298
O21 -0.00029 0.00082 0.00060
O22 0.01149 -0.00630 0.00316
O23 0.00159 -0.00775 -0.00183
O24 0.00863 0.00621 -0.00418
O25 -0.00159 -0.00110 -0.00048
O26 -0.00337 -0.00083 0.00801
O27 -0.00006 -0.00061 0.00057
O28 -0.04051 -0.01146 0.00399
O29 -0.07640 0.02891 -0.05475
O30 -0.10845 -0.02834 0.06123
O31 -0.00148 0.00036 0.00352
O32 0.00051 -0.00014 0.00013
O33 0.00026 0.00042 0.00140
O34 -0.04015 0.01019 -0.00392
O35 -0.10268 -0.04416 0.06509
O36 -0.06935 0.01456 -0.01293
K1 0.00015 0.00321 0.00072
K2 0.00285 -0.00605 0.00369
K3 -0.00205 -0.00017 -0.00087
K4 -0.00050 0.00018 -0.00091
K5 0.00144 0.00607 0.00277
K6 0.00733 -0.00063 -0.00086
K7 -0.00180 0.00293 0.01112
K8 -0.00925 -0.00081 -0.00782
Sb1 -0.01312 0.07675 0.02251
Sb2 -0.00324 0.00056 -0.00136
Sb3 -0.02245 -0.01670 -0.00046
Sb4 0.00347 -0.00514 -0.00173
Sb5 -0.01409 -0.08082 -0.02243
Sb6 -0.00123 0.00022 -0.00399
Sb7 -0.01994 0.01629 0.00153
Sb8 -0.00049 0.00030 0.00233
Sb9 -0.13017 0.00055 -0.00390
Sb10 0.00096 0.00421 -0.00599
Sb11 0.53791 0.03350 -0.04262
Sb12 0.00007 0.00336 0.00102
Au1 0.00044 0.00018 -0.00280
Au2 0.00422 0.00120 -0.02810
Tl1 -0.00118 -0.00238 0.00705
Tl2 0.00501 -0.00628 -0.00100

Sb11 moved by 0.00747 0.01301 0.00000; energy -159992.156084
O1 0.00070 0.00014 -0.00044
O2 -0.00020 -0.00093 0.00019
O3 0.00058 0.00154 -0.00011
O4 -0.00896 -0.00625 0.00112
O5 -0.00243 -0.01905 -0.00262
O6 0.00512 -0.00628 0.00104
O7 -0.00037 -0.00026 0.00154
O8 0.00027 0.00053 -0.00010
O9 -0.00005 0.00030 0.00063
O10 0.00581 -0.02580 0.00469
O11 -0.00792 -0.00719 -0.00262
O12 0.01469 -0.00327 -0.00027
O13 0.00052 0.00064 -0.00088
O14 -0.00163 -0.00296 0.00109
O15 -0.00087 -0.00022 -0.00154
O16 -0.00212 -0.01107 0.00283
O17 -0.01074 0.01110 0.00006
O18 -0.02600 -0.00750 -0.00290
O19 -0.00002 -0.00129 0.00030
O20 0.00079 -0.00013 -0.00020
O21 0.00127 -0.00004 0.00080
O22 -0.00595 0.00096 0.00109
O23 -0.00027 -0.01163 -0.00075
O24 -0.01401 -0.01148 0.00403
O25 0.00161 -0.00088 0.00126
O26 -0.00024 0.00014 -0.00473
O27 -0.00116 0.00009 -0.00121
O28 0.02493 0.09811 0.05130
O29 0.00624 0.04814 -0.00501
O30 0.07640 0.05462 -0.05637
O31 -0.00038 0.00125 -0.00178
O32 -0.00042 -0.00184 0.00094
O33 0.00025 0.00068 -0.00243
O34 0.00794 0.10578 0.05740
O35 0.09003 0.08331 -0.05769
O36 0.02622 0.02237 -0.00603
K1 -0.00280 0.00131 -0.00038
K2 0.00358 0.00771 -0.00671
K3 0.00018 0.00241 -0.00007
K4 0.00105 0.00057 -0.00005
K5 -0.00675 0.00101 0.00397
K6 -0.00374 -0.00723 0.00032
K7 -0.00129 -0.00577 -0.00077
K8 0.00456 -0.00432 0.00426
Sb1 -0.05972 0.05398 -0.02276
Sb2 0.00001 -0.00019 -0.00304
Sb3 -0.00495 0.03071 -0.00087
Sb4 -0.00150 -0.00262 0.00352
Sb5 0.07803 0.13754 -0.00373
Sb6 -0.00298 0.00240 -0.00126
Sb7 0.02883 0.01123 -0.00135
Sb8 0.00049 0.00363 0.00088
Sb9 0.06924 -0.02313 0.02302
Sb10 0.00164 -0.00118 -0.00032
Sb11 -0.29512 -0.53373 0.01077
Sb12 0.00007 0.00083 0.00334
Au1 0.00027 0.00022 -0.00142
Au2 -0.00074 0.00085 0.00708
Tl1 0.00181 0.00340 -0.01054
Tl2 0.01023 0.00877 0.01356

Sb11 moved by -0.00747 -0.01301 0.00000; energy -159992.156000
O1 0.00050 -0.00055 -0.00032
O2 0.00060 -0.00067 -0.00019
O3 -0.00011 -0.00075 -0.00034
O4 0.00851 0.00559 -0.00107
O5 0.00067 0.01855 0.00188
O6 -0.00684 0.00590 -0.00188
O7 -0.00022 -0.00100 -0.00123
O8 -0.00079 -0.00162 0.00026
O9 0.00075 -0.00031 -0.00016
O10 -0.00578 0.02508 -0.00455
O11 0.00774 0.00691 0.00410
O12 -0.01412 0.00316 0.00009
O13 0.00009 0.00072 0.00088
O14 0.00150 0.00127 -0.00072
O15 0.00092 -0.00005 0.00208
O16 0.00142 0.01179 -0.00409
O17 0.00995 -0.01067 0.00077
O18 0.02522 0.00951 0.00232
O19 -0.00100 0.00080 0.00072
O20 0.00043 -0.00096 0.00045
O21 0.00036 0.00165 -0.00030
O22 0.00501 -0.00164 0.00311
O23 0.00073 0.01048 0.00112
O24 0.01369 0.01045 -0.00472
O25 -0.00108 0.00054 -0.00088
O26 -0.00106 -0.00013 0.00078
O27 -0.00074 0.00064 0.00080
O28 -0.02465 -0.10764 -0.05783
O29 -0.00639 -0.04866 0.00466
O30 -0.07149 -0.05400 0.05314
O31 0.00025 -0.00038 0.00133
O32 0.00113 0.00103 0.00000
O33 -0.00023 0.00056 0.00261
O34 -0.00961 -0.10055 -0.05313
O35 -0.09803 -0.09018 0.06405
O36 -0.02673 -0.02323 0.00766
K1 0.00226 -0.00065 0.00016
K2 -0.00359 -0.00767 0.00731
K3 -0.00044 -0.00174 -0.00042
K4 -0.00046 -0.00093 -0.00035
K5 0.00709 -0.00092 -0.00356
K6 0.00348 0.00663 -0.00071
K7 0.00163 0.00639 0.00148
K8 -0.00483 0.00493 -0.00348
Sb1 0.05922 -0.05389 0.02391
Sb2 -0.00158 0.00329 -0.00085
Sb3 0.00654 -0.02898 -0.00008
Sb4 0.00061 0.00035 0.00180
Sb5 -0.07802 -0.13859 0.00198
Sb6 0.00039 -0.00163 -0.00332
Sb7 -0.02701 -0.01257 0.00065
Sb8 -0.00286 -0.00120 0.00236
Sb9 -0.06695 0.02281 -0.02285
Sb10 0.00014 -0.00007 -0.00455
Sb11 0.30175 0.54519 -0.01062
Sb12 0.00201 0.00101 0.00087
Au1 0.00038 0.00012 -0.00137
Au2 0.00072 -0.00162 -0.00549
Tl1 -0.00237 -0.00427 0.00923
Tl2 -0.00871 -0.00761 -0.01338

Sb11 moved by 0.00332 0.00017 0.01463; energy -159992.157255
O1 -0.00016 -0.00020 -0.00500
O2 0.00117 -0.00106 -0.00326
O3 0.00133 -0.00036 -0.00407
O4 0.00247 0.00040 0.00670
O5 -0.00285 -0.00975 0.00521
O6 -0.00975 0.00605 0.00547
O7 0.00180 0.00033 -0.00495
O8 0.00007 -0.00029 -0.00407
O9 0.00005 -0.00089 -0.00390
O10 -0.00123 0.00077 0.01085
O11 -0.00627 -0.00754 0.01066
O12 0.00353 0.00032 0.01147
O13 -0.00048 -0.00034 -0.00459
O14 0.00096 -0.00044 -0.00348
O15 -0.00089 -0.00043 -0.00371
O16 0.00316 0.00972 0.00939
O17 0.00064 -0.00161 0.01014
O18 -0.00812 -0.00110 0.01007
O19 0.00009 -0.00003 -0.00349
O20 -0.00165 0.00006 -0.00670
O21 0.00084 0.00101 -0.00390
O22 -0.00885 0.00344 0.00826
O23 0.00124 -0.00588 0.00657
O24 0.00266 0.00182 0.00652
O25 -0.00012 0.00161 -0.00283
O26 0.00118 0.00179 -0.01272
O27 -0.00178 0.00073 -0.00400
O28 0.00040 0.05400 0.09829
O29 0.05776 -0.02461 0.11074
O30 -0.01942 -0.01840 0.07658
O31 0.00071 0.00053 -0.00646
O32 -0.00005 0.00040 -0.00311
O33 -0.00056 -0.00142 -0.00595
O34 0.01248 0.05631 0.09372
O35 -0.04063 -0.01772 0.08450
O36 0.03594 -0.02545 0.07250
K1 -0.00100 -0.00187 0.00031
K2 -0.00338 -0.00491 0.00404
K3 0.00040 0.00050 0.00271
K4 0.00041 -0.00035 0.00177
K5 -0.00455 0.00389 0.00429
K6 -0.00229 -0.00002 0.02389
K7 -0.00687 0.00353 0.00819
K8 0.00923 0.00170 0.00702
Sb1 -0.01578 -0.03618 -0.07395
Sb2 -0.00198 0.00382 0.00633
Sb3 0.00643 0.00552 -0.02138
Sb4 -0.00241 0.00304 0.01426
Sb5 0.03047 0.01051 -0.06492
Sb6 -0.00072 -0.00051 0.00653
Sb7 0.00484 -0.00480 -0.02270
Sb8 -0.00099 -0.00029 0.00904
Sb9 0.02840 0.02355 -0.06802
Sb10 0.00300 -0.00516 0.00797
Sb11 -0.07756 -0.02587 -0.44875
Sb12 -0.00004 0.00035 0.01041
Au1 0.00107 0.00033 0.00070
Au2 0.00136 -0.00442 0.02987
Tl1 -0.00113 -0.00282 0.00366
Tl2 0.00742 0.00872 0.00732

Sb11 moved by -0.00332 -0.00017 -0.01463; energy -159992.157216
O1 0.00135 -0.00021 0.00426
O2 -0.00076 -0.00055 0.00327
O3 -0.00085 0.00115 0.00361
O4 -0.00291 -0.00111 -0.00667
O5 0.00113 0.00921 -0.00601
O6 0.00804 -0.00646 -0.00634
O7 -0.00242 -0.00163 0.00527
O8 -0.00060 -0.00080 0.00423
O9 0.00066 0.00088 0.00435
O10 0.00128 -0.00172 -0.01067
O11 0.00614 0.00722 -0.00912
O12 -0.00298 -0.00046 -0.01163
O13 0.00109 0.00167 0.00461
O14 -0.00109 -0.00125 0.00385
O15 0.00094 0.00015 0.00425
O16 -0.00393 -0.00892 -0.01070
O17 -0.00145 0.00203 -0.00929
O18 0.00718 0.00305 -0.01069
O19 -0.00112 -0.00046 0.00449
O20 0.00291 -0.00119 0.00698
O21 0.00078 0.00059 0.00438
O22 0.00787 -0.00412 -0.00398
O23 -0.00080 0.00473 -0.00616
O24 -0.00303 -0.00285 -0.00712
O25 0.00065 -0.00193 0.00321
O26 -0.00249 -0.00174 0.00868
O27 -0.00013 0.00001 0.00360
O28 0.00020 -0.06071 -0.10137
O29 -0.06322 0.02957 -0.11615
O30 0.02021 0.01845 -0.07598
O31 -0.00081 0.00036 0.00598
O32 0.00077 -0.00120 0.00402
O33 0.00056 0.00271 0.00615
O34 -0.01316 -0.05412 -0.09297
O35 0.03896 0.01538 -0.08498
O36 -0.03082 0.02263 -0.06709
K1 0.00044 0.00250 -0.00059
K2 0.00338 0.00498 -0.00329
K3 -0.00066 0.00018 -0.00316
K4 0.00018 -0.00002 -0.00212
K5 0.00491 -0.00386 -0.00382
K6 0.00209 -0.00059 -0.02483
K7 0.00705 -0.00285 -0.00740
K8 -0.00962 -0.00111 -0.00622
Sb1 0.01602 0.03612 0.07530
Sb2 0.00042 -0.00073 -0.01022
Sb3 -0.00496 -0.00363 0.02052
Sb4 0.00144 -0.00528 -0.00891
Sb5 -0.02876 -0.00853 0.06339
Sb6 -0.00185 0.00133 -0.01113
Sb7 -0.00286 0.00336 0.02188
Sb8 -0.00138 0.00274 -0.00580
Sb9 -0.02650 -0.02336 0.06787
Sb10 -0.00124 0.00381 -0.01281
Sb11 0.07850 0.02706 0.45310
Sb12 0.00216 0.00148 -0.00621
Au1 -0.00041 0.00001 -0.00353
Au2 -0.00116 0.00356 -0.02790
Tl1 0.00055 0.00192 -0.00501
Tl2 -0.00586 -0.00749 -0.00730

Sb12 moved by 0.01500 0.00000 0.00000; energy -159992.156166
O1 0.03316 0.01199 0.00590
O2 -0.00168 -0.00783 0.00137
O3 -0.00958 -0.00328 0.00346
O4 -0.00064 -0.00096 0.00038
O5 -0.00089 -0.00110 0.00100
O6 -0.00049 -0.00021 -0.00066
O7 0.00383 -0.01422 0.00073
O8 0.07816 0.03126 0.05204
O9 -0.00931 -0.00465 -0.00058
O10 -0.00135 0.00017 0.00064
O11 -0.00126 -0.00002 0.00216
O12 0.00010 -0.00075 -0.00103
O13 0.00451 0.01238 0.00048
O14 0.09929 -0.04658 -0.06120
O15 -0.00939 0.00465 0.00167
O16 -0.00011 0.00088 -0.00184
O17 0.00013 0.00045 -0.00060
O18 -0.00196 0.00083 0.00017
O19 0.04346 -0.01817 0.00419
O20 -0.00149 0.00681 -0.00132
O21 -0.01034 0.00535 -0.00330
O22 -0.00079 0.00008 0.00343
O23 0.00151 -0.00032 -0.00131
O24 -0.00014 -0.00051 0.00042
O25 -0.01824 -0.00742 -0.00392
O26 -0.01595 0.01688 -0.00952
O27 0.11381 0.03498 0.05985
O28 0.00040 -0.00032 0.00263
O29 -0.00047 0.00083 0.00088
O30 0.00105 0.00014 0.00025
O31 -0.01753 0.01002 0.00061
O32 -0.01977 -0.01846 0.00335
O33 0.09013 -0.02245 -0.04461
O34 0.00117 -0.00021 0.00082
O35 -0.00118 -0.00136 0.00166
O36 0.00095 0.00003 -0.00052
K1 0.00303 0.00227 0.00712
K2 0.00096 0.00029 0.00004
K3 -0.00175 0.00676 -0.00424
K4 0.00892 -0.00100 0.00647
K5 -0.00747 0.00012 -0.00008
K6 -0.00259 -0.00696 -0.00420
K7 -0.00009 0.00194 -0.00009
K8 0.00181 -0.00029 0.00014
Sb1 -0.00101 -0.00009 0.00120
Sb2 0.01057 0.07088 -0.02391
Sb3 0.00132 0.00248 -0.00071
Sb4 0.02098 -0.01842 0.00380
Sb5 0.00304 0.00087 -0.00394
Sb6 0.01348 -0.07914 0.01995
Sb7 0.00068 -0.00178 -0.00004
Sb8 0.02289 0.02025 0.00181
Sb9 -0.00146 0.00031 0.00045
Sb10 0.16202 -0.00297 -0.00247
Sb11 0.00081 -0.00058 -0.00047
Sb12 -0.59903 0.01798 -0.00117
Au1 0.00063 -0.00120 -0.00594
Au2 -0.00125 -0.00110 0.00687
Tl1 0.01339 0.00245 -0.01326
Tl2 0.00108 -0.00196 -0.00492

Sb12 moved by -0.01500 0.00000 0.00000; energy -159992.156077
O1 -0.03227 -0.01306 -0.00627
O2 0.00212 0.00632 -0.00136
O3 0.01008 0.00395 -0.00394
O4 0.00015 0.00026 -0.00035
O5 -0.00081 0.00063 -0.00180
O6 -0.00117 -0.00025 -0.00019
O7 -0.00444 0.01303 -0.00038
O8 -0.07569 -0.02879 -0.04825
O9 0.01009 0.00466 0.00102
O10 0.00135 -0.00105 -0.00051
O11 0.00115 -0.00034 -0.00072
O12 0.00053 0.00062 0.00081
O13 -0.00393 -0.01110 -0.00052
O14 -0.09432 0.04016 0.05649
O15 0.00950 -0.00494 -0.00109
O16 -0.00071 -0.00013 0.00060
O17 -0.00099 0.00004 0.00147
O18 0.00107 0.00108 -0.00072
O19 -0.04489 0.01828 -0.00368
O20 0.00275 -0.00797 0.00156
O21 0.01199 -0.00361 0.00382
O22 -0.00024 -0.00076 0.00073
O23 -0.00105 -0.00090 0.00170
O24 -0.00018 -0.00046 -0.00105
O25 0.01871 0.00712 0.00432
O26 0.01480 -0.01691 0.00550
O27 -0.12448 -0.03805 -0.06726
O28 0.00062 -0.00137 -0.00293
O29 0.00014 -0.00081 -0.00160
O30 -0.00128 -0.00041 0.00040
O31 0.01734 -0.00918 -0.00111
O32 0.02061 0.01771 -0.00239
O33 -0.09687 0.02659 0.05071
O34 -0.00123 -0.00099 -0.00131
O35 0.00097 -0.00005 -0.00234
O36 -0.00099 -0.00088 0.00241
K1 -0.00361 -0.00164 -0.00739
K2 -0.00100 -0.00028 0.00069
K3 0.00152 -0.00610 0.00378
K4 -0.00828 0.00066 -0.00674
K5 0.00780 -0.00005 0.00043
K6 0.00235 0.00636 0.00374
K7 0.00038 -0.00131 0.00082
K8 -0.00208 0.00088 0.00068
Sb1 0.00119 0.00007 0.00000
Sb2 -0.01239 -0.06730 0.02003
Sb3 0.00014 -0.00063 -0.00013
Sb4 -0.02191 0.01633 0.00163
Sb5 -0.00149 0.00090 0.00225
Sb6 -0.01632 0.07922 -0.02453
Sb7 0.00132 0.00040 -0.00075
Sb8 -0.02528 -0.01803 0.00133
Sb9 0.00344 -0.00018 -0.00028
Sb10 -0.16350 0.00173 -0.00228
Sb11 -0.00113 0.00277 0.00219
Sb12 0.61268 -0.01379 0.00780
Au1 0.00005 0.00154 0.00333
Au2 0.00124 0.00031 -0.00516
Tl1 -0.01392 -0.00336 0.01184
Tl2 0.00044 0.00309 0.00500

Sb12 moved by 0.00747 0.01301 0.00000; energy -159992.156536
O1 0.02354 0.09019 -0.02847
O2 -0.00147 -0.01740 0.00129
O3 -0.02272 -0.00560 0.00438
O4 -0.00115 -0.00268 0.00092
O5 -0.00158 -0.00005 0.00093
O6 -0.00083 -0.00020 0.00199
O7 0.00522 -0.02392 -0.00156
O8 0.07565 0.07742 0.06043
O9 -0.01500 -0.01024 -0.00139
O10 -0.00095 -0.00016 0.00004
O11 0.00055 -0.00233 0.00098
O12 0.00008 -0.00132 0.00029
O13 -0.00109 -0.01157 -0.00412
O14 0.01190 0.04074 -0.00551
O15 0.00462 -0.00470 -0.00163
O16 0.00037 0.00180 -0.00034
O17 0.00068 0.00152 0.00170
O18 -0.00216 0.00146 -0.00009
O19 0.01450 0.08292 -0.05435
O20 0.00000 -0.01163 0.00120
O21 0.01433 -0.00235 -0.00030
O22 0.00134 0.00093 0.01207
O23 0.00146 0.00147 -0.00057
O24 -0.00137 0.00082 -0.00015
O25 -0.01183 -0.00600 -0.00298
O26 -0.00850 0.01046 -0.00523
O27 0.07860 0.06218 0.05943
O28 0.00065 -0.00041 0.00050
O29 0.00032 -0.00046 0.00034
O30 0.00099 -0.00065 -0.00022
O31 -0.00757 0.00257 0.00036
O32 -0.00932 -0.00742 0.00355
O33 0.03044 0.03131 0.00411
O34 0.00013 -0.00081 -0.00008
O35 -0.00039 -0.00025 -0.00051
O36 0.00217 -0.00063 0.00023
K1 0.00249 0.00171 0.00586
K2 0.00013 0.00104 -0.00022
K3 0.00522 0.00739 -0.00819
K4 0.00437 -0.00574 0.00278
K5 -0.00370 -0.00672 -0.00014
K6 -0.00601 0.00123 0.00238
K7 0.00252 0.00275 -0.00029
K8 0.00153 0.00181 -0.00025
Sb1 -0.00137 -0.00016 -0.00096
Sb2 0.06366 0.11802 -0.00213
Sb3 0.00245 0.00351 -0.00201
Sb4 0.02565 0.01089 0.00274
Sb5 0.00302 -0.00031 -0.00132
Sb6 -0.06290 0.05211 0.02206
Sb7 0.00242 -0.00843 -0.00275
Sb8 -0.00555 0.02993 0.00248
Sb9 -0.00329 0.00526 -0.00212
Sb10 0.08239 -0.02810 -0.02489
Sb11 -0.00180 0.00138 0.00016
Sb12 -0.28884 -0.47247 -0.01501
Au1 -0.00495 -0.00289 -0.03148
Au2 -0.00159 -0.00093 0.00389
Tl1 0.00334 -0.00746 -0.00069
Tl2 -0.00076 0.00118 0.00298

Sb12 moved by -0.00747 -0.01301 0.00000; energy -159992.156547
O1 -0.02166 -0.08386 0.02302
O2 0.00194 0.01583 -0.00125
O3 0.02308 0.00631 -0.00484
O4 0.00065 0.00198 -0.00090
O5 -0.00011 -0.00043 -0.00173
O6 -0.00083 -0.00026 -0.00285
O7 -0.00581 0.02253 0.00188
O8 -0.06991 -0.07308 -0.05400
O9 0.01570 0.01030 0.00181
O10 0.00095 -0.00073 0.00007
O11 -0.00066 0.00196 0.00046
O12 0.00056 0.00119 -0.00051
O13 0.00156 0.01298 0.00410
O14 -0.01276 -0.04156 0.00651
O15 -0.00452 0.00436 0.00218
O16 -0.00119 -0.00106 -0.00088
O17 -0.00154 -0.00102 -0.00083
O18 0.00127 0.00045 -0.00046
O19 -0.01398 -0.08791 0.05946
O20 0.00120 0.01047 -0.00099
O21 -0.01259 0.00393 0.00084
O22 -0.00235 -0.00164 -0.00792
O23 -0.00101 -0.00269 0.00096
O24 0.00105 -0.00180 -0.00048
O25 0.01228 0.00562 0.00336
O26 0.00718 -0.01036 0.00116
O27 -0.08658 -0.06284 -0.06455
O28 0.00038 -0.00127 -0.00080
O29 -0.00064 0.00048 -0.00105
O30 -0.00121 0.00038 0.00087
O31 0.00735 -0.00167 -0.00083
O32 0.01011 0.00653 -0.00259
O33 -0.02960 -0.03017 -0.00451
O34 -0.00018 -0.00039 -0.00041
O35 0.00019 -0.00115 -0.00017
O36 -0.00220 -0.00022 0.00165
K1 -0.00307 -0.00106 -0.00612
K2 -0.00019 -0.00102 0.00095
K3 -0.00549 -0.00675 0.00782
K4 -0.00378 0.00536 -0.00315
K5 0.00403 0.00678 0.00049
K6 0.00572 -0.00184 -0.00283
K7 -0.00222 -0.00213 0.00100
K8 -0.00179 -0.00124 0.00108
Sb1 0.00157 0.00014 0.00215
Sb2 -0.06399 -0.11271 -0.00162
Sb3 -0.00100 -0.00164 0.00118
Sb4 -0.02638 -0.01323 0.00271
Sb5 -0.00147 0.00209 -0.00037
Sb6 0.06099 -0.05133 -0.02659
Sb7 -0.00041 0.00702 0.00194
Sb8 0.00301 -0.02739 0.00068
Sb9 0.00523 -0.00512 0.00229
Sb10 -0.08101 0.02742 0.02007
Sb11 0.00147 0.00079 0.00156
Sb12 0.28720 0.46473 0.01810
Au1 0.00559 0.00336 0.02860
Au2 0.00158 0.00012 -0.00213
Tl1 -0.00395 0.00651 -0.00060
Tl2 0.00229 -0.00004 -0.00292

Sb12 moved by 0.00332 0.00017 0.01463; energy -159992.157143
O1 0.01788 -0.02982 0.07031
O2 0.00089 0.00344 0.00701
O3 0.00083 -0.00016 0.01165
O4 0.00059 0.00017 -0.00386
O5 -0.00033 -0.00041 -0.00388
O6 -0.00078 0.00212 -0.00602
O7 0.00306 -0.01199 0.00938
O8 0.06118 0.03115 0.10353
O9 -0.00772 -0.00584 0.00614
O10 -0.00031 -0.00063 -0.00331
O11 0.00074 0.00083 -0.00266
O12 0.00047 0.00044 -0.00400
O13 -0.00036 0.00010 0.01040
O14 -0.03404 0.01432 0.07878
O15 0.00288 -0.00363 0.00616
O16 -0.00062 0.00040 -0.00505
O17 -0.00272 -0.00142 -0.00655
O18 -0.00048 0.00137 -0.00397
O19 0.00600 -0.06023 0.10522
O20 -0.00100 0.00895 0.00585
O21 -0.00780 0.00250 0.00991
O22 -0.00240 -0.00058 -0.00628
O23 0.00028 -0.00194 -0.00415
O24 0.00061 -0.00052 -0.00350
O25 -0.01160 -0.00543 0.00516
O26 -0.00827 0.00847 0.00678
O27 0.07508 0.04447 0.11040
O28 0.00257 -0.00199 -0.00509
O29 -0.00068 -0.00019 -0.00366
O30 -0.00046 -0.00022 -0.00360
O31 0.00477 -0.00096 0.00607
O32 -0.00066 -0.00018 0.01218
O33 -0.01642 0.02743 0.08783
O34 -0.00082 -0.00061 -0.00303
O35 0.00066 -0.00078 -0.00412
O36 -0.00114 0.00017 -0.00312
K1 0.00331 0.00235 0.00623
K2 0.00022 0.00016 0.00194
K3 -0.00500 -0.00378 0.00347
K4 0.00899 -0.00128 0.00551
K5 -0.00121 0.00051 0.02361
K6 -0.00328 0.00461 0.00336
K7 -0.00118 0.00034 0.00109
K8 0.00021 0.00003 0.00311
Sb1 0.00142 0.00000 0.00862
Sb2 -0.01571 0.03446 -0.07455
Sb3 -0.00122 -0.00048 0.00722
Sb4 0.00565 -0.00620 -0.01877
Sb5 -0.00099 0.00046 0.00626
Sb6 0.02682 -0.00845 -0.06566
Sb7 0.00110 0.00232 0.00980
Sb8 0.00456 0.00734 -0.02071
Sb9 0.00310 -0.00128 0.01027
Sb10 0.03056 -0.02628 -0.07320
Sb11 0.00108 0.00152 0.00863
Sb12 -0.13659 -0.01733 -0.45292
Au1 0.00278 -0.00588 0.02026
Au2 0.00179 -0.00090 0.00304
Tl1 -0.00656 -0.00250 0.00349
Tl2 0.00028 0.00144 0.00307

Sb12 moved by -0.00332 -0.00017 -0.01463; energy -159992.157084
O1 -0.01629 0.03199 -0.07215
O2 -0.00047 -0.00499 -0.00702
O3 -0.00026 0.00092 -0.01216
O4 -0.00109 -0.00089 0.00390
O5 -0.00136 -0.00006 0.00309
O6 -0.00087 -0.00253 0.00514
O7 -0.00369 0.01074 -0.00900
O8 -0.05690 -0.02766 -0.09957
O9 0.00847 0.00587 -0.00566
O10 0.00032 -0.00026 0.00341
O11 -0.00085 -0.00122 0.00412
O12 0.00016 -0.00057 0.00376
O13 0.00091 0.00119 -0.01045
O14 0.03530 -0.01683 -0.07861
O15 -0.00279 0.00331 -0.00563
O16 -0.00022 0.00035 0.00382
O17 0.00183 0.00189 0.00740
O18 -0.00043 0.00055 0.00343
O19 -0.00626 0.05460 -0.10119
O20 0.00223 -0.01010 -0.00560
O21 0.00946 -0.00085 -0.00934
O22 0.00138 -0.00012 0.01050
O23 0.00017 0.00075 0.00456
O24 -0.00097 -0.00045 0.00286
O25 0.01204 0.00508 -0.00482
O26 0.00702 -0.00839 -0.01092
O27 -0.08466 -0.04677 -0.11493
O28 -0.00151 0.00028 0.00476
O29 0.00035 0.00022 0.00295
O30 0.00024 -0.00007 0.00425
O31 -0.00495 0.00185 -0.00653
O32 0.00133 -0.00071 -0.01120
O33 0.01489 -0.02559 -0.08703
O34 0.00076 -0.00059 0.00253
O35 -0.00085 -0.00062 0.00341
O36 0.00113 -0.00103 0.00498
K1 -0.00393 -0.00172 -0.00646
K2 -0.00026 -0.00014 -0.00126
K3 0.00470 0.00440 -0.00399
K4 -0.00827 0.00093 -0.00589
K5 0.00151 -0.00043 -0.02271
K6 0.00298 -0.00516 -0.00387
K7 0.00148 0.00028 -0.00031
K8 -0.00047 0.00055 -0.00232
Sb1 -0.00120 -0.00008 -0.00742
Sb2 0.01412 -0.03133 0.07051
Sb3 0.00265 0.00236 -0.00805
Sb4 -0.00658 0.00397 0.02413
Sb5 0.00252 0.00131 -0.00793
Sb6 -0.02953 0.00942 0.06090
Sb7 0.00096 -0.00377 -0.01063
Sb8 -0.00693 -0.00491 0.02393
Sb9 -0.00119 0.00148 -0.01012
Sb10 -0.02870 0.02497 0.06858
Sb11 -0.00142 0.00067 -0.00690
Sb12 0.14062 0.02016 0.45481
Au1 -0.00207 0.00638 -0.02311
Au2 -0.00184 0.00011 -0.00125
Tl1 0.00602 0.00159 -0.00469
Tl2 0.00125 -0.00032 -0.00296

Au1 moved by 0.01500 0.00000 0.00000; energy -159992.160150
O1 0.02426 0.00970 -0.00151
O2 0.00022 -0.00108 -0.00012
O3 0.00096 0.00068 0.00033
O4 -0.00054 -0.00074 -0.00008
O5 -0.00079 -0.00040 -0.00054
O6 -0.00079 -0.00024 -0.00051
O7 -0.00056 -0.00097 0.00000
O8 -0.00164 -0.00203 0.00247
O9 0.00018 -0.00002 0.00027
O10 0.00005 -0.00061 -0.00042
O11 0.00002 -0.00064 0.00057
O12 0.00023 -0.00034 -0.00009
O13 0.00029 0.00084 0.00022
O14 -0.00046 -0.00032 0.00037
O15 -0.00011 -0.00005 0.00061
O16 -0.00052 0.00055 -0.00083
O17 -0.00076 0.00222 0.00468
O18 0.00014 0.00026 -0.00106
O19 -0.00063 -0.00011 0.00037
O20 0.00060 -0.00059 0.00024
O21 0.00071 0.00086 0.00041
O22 0.02358 -0.00861 0.00755
O23 0.00041 -0.00040 -0.00007
O24 -0.00007 -0.00080 -0.00049
O25 0.00108 -0.00056 0.00140
O26 0.00076 0.00004 -0.00396
O27 0.00013 0.00123 -0.00008
O28 0.00075 -0.00065 -0.00018
O29 -0.00015 -0.00001 -0.00048
O30 -0.00011 -0.00035 0.00039
O31 0.00004 0.00055 -0.00021
O32 0.00065 -0.00039 0.00088
O33 0.00131 0.00157 -0.00072
O34 -0.00005 -0.00059 -0.00057
O35 -0.00032 -0.00067 -0.00051
O36 0.00179 -0.00089 0.00396
K1 -0.00053 0.00055 -0.00011
K2 -0.00002 0.00007 0.00040
K3 -0.00013 0.00029 -0.00020
K4 0.00039 -0.00022 -0.00025
K5 0.00012 -0.00004 0.00026
K6 -0.00023 -0.00017 -0.00004
K7 0.00527 0.00362 0.00041
K8 -0.00010 0.00023 0.00054
Sb1 0.00027 -0.00004 0.00091
Sb2 0.00233 0.00201 0.00237
Sb3 0.00047 0.00132 -0.00004
Sb4 -0.00020 -0.00121 0.00210
Sb5 0.00051 0.00084 -0.00099
Sb6 -0.00093 -0.00023 -0.00240
Sb7 0.00323 0.00148 0.00054
Sb8 -0.00161 0.00198 0.00106
Sb9 0.00122 0.00184 0.00512
Sb10 -0.00010 -0.00084 -0.00397
Sb11 -0.00028 0.00110 0.00161
Sb12 0.00139 -0.00521 0.00459
Au1 -0.06900 -0.00274 -0.02125
Au2 0.00511 -0.00051 -0.00078
Tl1 0.00119 -0.00102 -0.00232
Tl2 0.00101 0.00044 0.00021

Au1 moved by -0.01500 0.00000 0.00000; energy -159992.160139
O1 -0.02289 -0.01011 0.00064
O2 0.00020 -0.00050 0.00009
O3 -0.00043 0.00011 -0.00078
O4 0.00004 0.00008 0.00010
O5 -0.00090 -0.00007 -0.00024
O6 -0.00087 -0.00021 -0.00034
O7 -0.00003 -0.00025 0.00031
O8 0.00124 0.00086 -0.00214
O9 0.00055 0.00002 0.00018
O10 -0.00005 -0.00027 0.00055
O11 -0.00015 0.00028 0.00090
O12 0.00041 0.00020 -0.00012
O13 0.00031 0.00048 -0.00022
O14 0.00035 -0.00140 -0.00003
O15 0.00016 -0.00023 -0.00007
O16 -0.00030 0.00018 -0.00039
O17 -0.00024 -0.00176 -0.00393
O18 -0.00098 0.00164 0.00052
O19 -0.00040 -0.00040 0.00063
O20 0.00063 -0.00050 0.00000
O21 0.00091 0.00075 0.00007
O22 -0.02432 0.00782 -0.00326
O23 0.00003 -0.00085 0.00048
O24 -0.00025 -0.00019 -0.00013
O25 -0.00056 0.00025 -0.00105
O26 -0.00205 -0.00002 -0.00006
O27 -0.00205 -0.00051 -0.00036
O28 0.00028 -0.00102 -0.00011
O29 -0.00018 0.00002 -0.00023
O30 -0.00014 0.00008 0.00028
O31 -0.00015 0.00033 -0.00028
O32 0.00006 -0.00040 0.00003
O33 -0.00134 -0.00034 0.00088
O34 0.00001 -0.00063 0.00009
O35 0.00012 -0.00072 -0.00014
O36 -0.00183 0.00003 -0.00210
K1 -0.00004 0.00008 -0.00014
K2 -0.00002 -0.00006 0.00030
K3 -0.00013 0.00038 -0.00028
K4 0.00020 -0.00014 -0.00013
K5 0.00022 0.00012 0.00017
K6 -0.00002 -0.00043 -0.00044
K7 -0.00479 -0.00283 0.00034
K8 -0.00017 0.00035 0.00028
Sb1 -0.00007 0.00005 0.00027
Sb2 -0.00414 0.00097 -0.00619
Sb3 0.00098 0.00052 -0.00084
Sb4 -0.00074 -0.00101 0.00330
Sb5 0.00102 0.00092 -0.00076
Sb6 -0.00164 0.00102 -0.00217
Sb7 -0.00130 -0.00264 -0.00132
Sb8 -0.00077 0.00039 0.00223
Sb9 0.00099 -0.00179 -0.00501
Sb10 0.00190 -0.00046 -0.00082
Sb11 -0.00005 0.00110 0.00004
Sb12 0.00081 0.00728 -0.00039
Au1 0.06974 0.00291 0.01841
Au2 -0.00601 -0.00023 0.00256
Tl1 -0.00164 0.00006 0.00106
Tl2 0.00052 0.00070 -0.00016

Au1 moved by 0.00747 0.01301 0.00000; energy -159992.160095
O1 0.02121 0.03829 0.00539
O2 0.00010 -0.00031 -0.00104
O3 0.00086 0.00070 0.00020
O4 -0.00057 0.00100 -0.00067
O5 -0.00089 -0.00014 -0.00038
O6 -0.00077 -0.00021 -0.00038
O7 -0.00034 0.00052 0.00069
O8 -0.00263 -0.00347 -0.00091
O9 0.00021 -0.00012 0.00035
O10 0.00005 -0.00061 -0.00004
O11 0.00002 0.00040 0.00166
O12 -0.00007 -0.00047 0.00026
O13 0.00043 0.00076 0.00020
O14 -0.00024 0.00025 0.00003
O15 0.00039 -0.00045 0.00005
O16 -0.00030 0.00038 -0.00089
O17 0.00066 -0.00138 0.00373
O18 -0.00069 0.00075 -0.00045
O19 -0.00056 -0.00019 0.00048
O20 0.00066 -0.00059 0.00012
O21 0.00068 0.00080 0.00003
O22 0.00316 0.02935 0.00670
O23 0.00036 -0.00065 -0.00059
O24 -0.00033 -0.00031 -0.00019
O25 0.00037 -0.00036 0.00048
O26 -0.00004 -0.00002 -0.00285
O27 -0.00037 0.00137 0.00044
O28 0.00060 -0.00082 -0.00027
O29 -0.00015 -0.00003 -0.00044
O30 -0.00009 -0.00033 0.00033
O31 0.00007 0.00041 -0.00021
O32 0.00049 -0.00021 0.00051
O33 0.00149 0.00151 -0.00053
O34 0.00000 -0.00065 -0.00045
O35 -0.00010 -0.00066 -0.00046
O36 0.00059 -0.00057 0.00249
K1 0.00013 0.00067 -0.00016
K2 0.00001 -0.00001 0.00039
K3 -0.00016 0.00025 -0.00012
K4 0.00037 -0.00027 -0.00015
K5 0.00013 -0.00009 0.00036
K6 -0.00013 -0.00014 -0.00013
K7 0.00598 0.00357 0.00035
K8 -0.00020 0.00035 0.00064
Sb1 0.00050 0.00058 0.00083
Sb2 -0.00235 0.00111 0.00105
Sb3 0.00085 0.00088 -0.00138
Sb4 -0.00053 -0.00110 0.00226
Sb5 0.00054 0.00085 -0.00056
Sb6 -0.00167 0.00043 -0.00216
Sb7 0.00200 -0.00041 0.00444
Sb8 -0.00123 0.00158 0.00257
Sb9 0.00541 -0.00128 0.00131
Sb10 0.00090 -0.00112 -0.00386
Sb11 -0.00023 0.00114 0.00138
Sb12 0.00008 -0.00449 -0.00177
Au1 -0.03685 -0.06681 -0.01753
Au2 0.00207 0.00018 0.00004
Tl1 -0.00042 -0.00039 -0.00110
Tl2 0.00057 0.00058 -0.00002

Au1 moved by -0.00747 -0.01301 0.00000; energy -159992.160088
O1 -0.01994 -0.03868 -0.00605
O2 0.00032 -0.00127 0.00100
O3 -0.00034 0.00010 -0.00067
O4 0.00008 -0.00166 0.00071
O5 -0.00080 -0.00035 -0.00040
O6 -0.00089 -0.00025 -0.00046
O7 -0.00024 -0.00174 -0.00039
O8 0.00221 0.00230 0.00124
O9 0.00050 0.00012 0.00010
O10 -0.00004 -0.00028 0.00017
O11 -0.00013 -0.00075 -0.00016
O12 0.00070 0.00033 -0.00046
O13 0.00018 0.00058 -0.00019
O14 0.00012 -0.00196 0.00031
O15 -0.00032 0.00018 0.00048
O16 -0.00053 0.00034 -0.00032
O17 -0.00164 0.00179 -0.00300
O18 -0.00015 0.00113 -0.00011
O19 -0.00047 -0.00031 0.00051
O20 0.00056 -0.00051 0.00012
O21 0.00094 0.00081 0.00045
O22 -0.00413 -0.02990 -0.00248
O23 0.00009 -0.00058 0.00101
O24 0.00002 -0.00069 -0.00042
O25 0.00014 0.00004 -0.00014
O26 -0.00122 0.00003 -0.00120
O27 -0.00153 -0.00068 -0.00089
O28 0.00044 -0.00086 -0.00002
O29 -0.00018 0.00006 -0.00027
O30 -0.00015 0.00007 0.00033
O31 -0.00018 0.00046 -0.00028
O32 0.00023 -0.00058 0.00039
O33 -0.00152 -0.00030 0.00069
O34 -0.00005 -0.00055 -0.00004
O35 -0.00010 -0.00073 -0.00021
O36 -0.00064 -0.00028 -0.00056
K1 -0.00072 -0.00005 -0.00008
K2 -0.00006 0.00003 0.00032
K3 -0.00010 0.00042 -0.00036
K4 0.00022 -0.00008 -0.00022
K5 0.00021 0.00017 0.00007
K6 -0.00012 -0.00047 -0.00035
K7 -0.00543 -0.00281 0.00039
K8 -0.00008 0.00022 0.00019
Sb1 -0.00029 -0.00061 0.00032
Sb2 0.00058 0.00173 -0.00490
Sb3 0.00059 0.00099 0.00048
Sb4 -0.00040 -0.00114 0.00311
Sb5 0.00096 0.00094 -0.00118
Sb6 -0.00091 0.00034 -0.00241
Sb7 0.00004 -0.00070 -0.00530
Sb8 -0.00118 0.00081 0.00074
Sb9 -0.00327 0.00118 -0.00111
Sb10 0.00087 -0.00013 -0.00092
Sb11 -0.00009 0.00103 0.00031
Sb12 0.00217 0.00662 0.00605
Au1 0.03715 0.06695 0.01456
Au2 -0.00222 -0.00095 0.00169
Tl1 -0.00017 -0.00049 -0.00017
Tl2 0.00095 0.00055 0.00007

Au1 moved by 0.00332 0.00017 0.01463; energy -159992.157613
O1 0.00947 0.00895 0.18234
O2 -0.00040 -0.00527 0.00022
O3 -0.00532 0.00002 0.00062
O4 -0.00023 0.00297 -0.00256
O5 -0.00049 -0.00007 -0.00164
O6 -0.00089 0.00010 -0.00193
O7 -0.00008 -0.00416 -0.00263
O8 -0.00534 0.00222 -0.01057
O9 -0.00177 -0.00081 -0.00154
O10 0.00049 0.00010 0.00066
O11 -0.00168 0.00442 0.00149
O12 0.00087 0.00059 0.00030
O13 -0.00019 0.00073 0.00099
O14 -0.00283 0.00448 0.00118
O15 0.00129 -0.00107 0.00137
O16 -0.00025 -0.00160 -0.00283
O17 -0.00556 -0.00223 -0.01008
O18 0.00274 -0.00084 -0.00297
O19 -0.00072 0.00176 -0.00121
O20 0.00070 -0.00026 -0.00078
O21 0.00076 0.00052 -0.00092
O22 0.00292 0.00190 0.16626
O23 -0.00123 -0.00622 -0.00060
O24 0.00388 -0.00344 0.00125
O25 0.00189 -0.00127 0.00181
O26 0.00013 -0.00052 0.00013
O27 0.00336 0.00308 0.00023
O28 0.00106 -0.00056 -0.00138
O29 -0.00006 -0.00030 -0.00137
O30 -0.00214 0.00036 -0.00070
O31 0.00018 0.00035 -0.00105
O32 0.00098 -0.00069 -0.00046
O33 0.00324 0.00228 -0.00301
O34 0.00052 -0.00101 0.00050
O35 0.00084 -0.00072 0.00040
O36 -0.00481 0.00028 0.00447
K1 -0.00031 0.00037 -0.00338
K2 0.00002 0.00028 0.00293
K3 -0.00004 0.00012 0.00237
K4 0.00072 -0.00021 0.00298
K5 0.00057 -0.00003 0.00352
K6 -0.00076 0.00003 0.00277
K7 0.00092 0.00085 -0.00348
K8 -0.00066 -0.00003 0.00339
Sb1 0.00006 0.00349 0.00328
Sb2 0.02309 0.02095 0.01973
Sb3 -0.00099 -0.00353 0.00075
Sb4 0.00237 -0.00033 0.00431
Sb5 -0.00394 0.00118 -0.00040
Sb6 -0.00115 -0.00264 -0.00056
Sb7 -0.00505 0.02943 0.02062
Sb8 -0.00358 0.00661 0.00235
Sb9 0.02538 -0.01977 0.02297
Sb10 -0.00548 -0.00051 -0.00193
Sb11 0.00120 0.00027 0.00283
Sb12 -0.00342 -0.03185 0.02597
Au1 -0.03482 -0.00799 -0.40823
Au2 0.00211 -0.00006 -0.00642
Tl1 0.00123 -0.00143 -0.00739
Tl2 0.00123 0.00071 -0.00494

Au1 moved by -0.00332 -0.00017 -0.01463; energy -159992.157656
O1 -0.00762 -0.00884 -0.16717
O2 0.00080 0.00369 -0.00024
O3 0.00584 0.00077 -0.00109
O4 -0.00024 -0.00363 0.00258
O5 -0.00121 -0.00041 0.00086
O6 -0.00077 -0.00056 0.00108
O7 -0.00052 0.00293 0.00295
O8 0.00488 -0.00336 0.01086
O9 0.00248 0.00080 0.00198
O10 -0.00048 -0.00100 -0.00055
O11 0.00158 -0.00474 -0.00004
O12 -0.00024 -0.00073 -0.00051
O13 0.00079 0.00061 -0.00097
O14 0.00271 -0.00619 -0.00083
O15 -0.00122 0.00078 -0.00083
O16 -0.00057 0.00234 0.00162
O17 0.00463 0.00267 0.01081
O18 -0.00358 0.00275 0.00242
O19 -0.00031 -0.00226 0.00220
O20 0.00053 -0.00083 0.00102
O21 0.00086 0.00109 0.00140
O22 -0.00384 -0.00318 -0.17748
O23 0.00166 0.00498 0.00103
O24 -0.00421 0.00246 -0.00187
O25 -0.00135 0.00093 -0.00143
O26 -0.00139 0.00054 -0.00414
O27 -0.00528 -0.00234 -0.00066
O28 -0.00004 -0.00112 0.00108
O29 -0.00027 0.00032 0.00066
O30 0.00192 -0.00062 0.00135
O31 -0.00030 0.00053 0.00057
O32 -0.00026 -0.00010 0.00139
O33 -0.00327 -0.00104 0.00320
O34 -0.00058 -0.00019 -0.00099
O35 -0.00106 -0.00067 -0.00108
O36 0.00475 -0.00114 -0.00257
K1 -0.00026 0.00028 0.00314
K2 -0.00007 -0.00026 -0.00222
K3 -0.00023 0.00055 -0.00285
K4 -0.00013 -0.00014 -0.00336
K5 -0.00023 0.00010 -0.00308
K6 0.00051 -0.00064 -0.00325
K7 -0.00061 -0.00022 0.00422
K8 0.00039 0.00060 -0.00258
Sb1 0.00015 -0.00352 -0.00212
Sb2 -0.02445 -0.01773 -0.02311
Sb3 0.00243 0.00542 -0.00163
Sb4 -0.00328 -0.00193 0.00105
Sb5 0.00551 0.00058 -0.00133
Sb6 -0.00144 0.00342 -0.00401
Sb7 0.00706 -0.03109 -0.02192
Sb8 0.00121 -0.00416 0.00093
Sb9 -0.02368 0.02006 -0.02342
Sb10 0.00722 -0.00078 -0.00288
Sb11 -0.00151 0.00191 -0.00115
Sb12 0.00552 0.03335 -0.02116
Au1 0.03477 0.00880 0.40488
Au2 -0.00230 -0.00072 0.00823
Tl1 -0.00167 0.00048 0.00609
Tl2 0.00029 0.00042 0.00499

Au2 moved by 0.01500 0.00000 0.00000; energy -159992.160107
O1 0.00113 0.00011 0.00015
O2 0.00006 -0.00118 -0.00037
O3 -0.00044 0.00027 -0.00048
O4 -0.00039 -0.00035 0.00017
O5 -0.00087 -0.00019 -0.00034
O6 -0.00082 -0.00028 -0.00022
O7 -0.00033 -0.00073 0.00000
O8 -0.00034 -0.00043 -0.00040
O9 -0.00014 0.00015 0.00032
O10 -0.00004 -0.00064 -0.00006
O11 0.00056 0.00000 0.00082
O12 0.00030 -0.00019 0.00005
O13 0.00044 0.00134 -0.00027
O14 0.00025 -0.00023 -0.00043
O15 0.00025 -0.00041 -0.00010
O16 -0.00047 0.00026 -0.00032
O17 0.00070 -0.00040 0.00020
O18 -0.00016 0.00091 -0.00011
O19 -0.00028 -0.00015 0.00029
O20 0.00054 0.00029 0.00061
O21 0.00082 0.00075 0.00007
O22 0.00065 -0.00090 0.00062
O23 0.00019 -0.00030 0.00053
O24 -0.00042 -0.00032 -0.00016
O25 -0.00024 -0.00121 0.00000
O26 0.02450 -0.00967 -0.01191
O27 0.00047 -0.00035 -0.00097
O28 0.00141 -0.00040 0.00043
O29 -0.00020 0.00000 -0.00005
O30 -0.00333 -0.00030 0.00069
O31 -0.00264 0.00103 -0.00058
O32 0.00026 -0.00082 0.00065
O33 0.00184 -0.00041 0.00089
O34 0.00069 -0.00104 0.00026
O35 0.00086 -0.00052 0.00008
O36 0.04128 0.00052 -0.01723
K1 -0.00129 -0.00031 0.00013
K2 -0.00006 0.00003 0.00019
K3 -0.00008 0.00038 -0.00045
K4 0.00034 -0.00013 -0.00032
K5 0.00022 0.00002 -0.00002
K6 -0.00031 -0.00040 -0.00064
K7 0.00263 -0.00048 0.00066
K8 -0.00013 0.00028 0.00012
Sb1 0.00015 -0.00014 0.00009
Sb2 0.00078 0.00212 -0.00079
Sb3 0.00069 0.00118 -0.00059
Sb4 0.00543 -0.00321 -0.00331
Sb5 0.00070 0.00096 -0.00030
Sb6 -0.00234 -0.00081 -0.00183
Sb7 0.00098 -0.00102 -0.00202
Sb8 -0.00091 0.00226 0.00177
Sb9 -0.00144 -0.00133 -0.00359
Sb10 0.00093 0.00856 -0.00572
Sb11 -0.00416 0.00263 0.00306
Sb12 -0.00022 -0.00022 0.00431
Au1 0.00628 -0.00059 -0.00038
Au2 -0.07436 0.00580 0.03599
Tl1 0.00002 -0.00023 0.00052
Tl2 0.00006 0.00042 0.00036

Au2 moved by -0.01500 0.00000 0.00000; energy -159992.160107
O1 0.00005 -0.00052 -0.00097
O2 0.00034 -0.00044 0.00035
O3 0.00084 0.00052 0.00001
O4 -0.00010 -0.00036 -0.00012
O5 -0.00083 -0.00028 -0.00044
O6 -0.00084 -0.00018 -0.00062
O7 -0.00026 -0.00056 0.00029
O8 -0.00019 -0.00065 0.00051
O9 0.00082 -0.00015 0.00012
O10 0.00003 -0.00024 0.00020
O11 -0.00064 -0.00035 0.00064
O12 0.00033 0.00005 -0.00026
O13 0.00015 0.00005 0.00026
O14 -0.00037 -0.00143 0.00077
O15 -0.00019 0.00013 0.00063
O16 -0.00035 0.00049 -0.00089
O17 -0.00152 0.00088 0.00070
O18 -0.00074 0.00100 -0.00039
O19 -0.00075 -0.00033 0.00070
O20 0.00069 -0.00131 -0.00035
O21 0.00080 0.00087 0.00040
O22 -0.00163 0.00024 0.00364
O23 0.00028 -0.00091 -0.00012
O24 0.00007 -0.00066 -0.00044
O25 0.00073 0.00083 0.00034
O26 -0.02595 0.00963 0.00823
O27 -0.00232 0.00107 0.00053
O28 -0.00043 -0.00132 -0.00072
O29 -0.00014 0.00003 -0.00065
O30 0.00312 0.00015 -0.00023
O31 0.00239 -0.00023 0.00036
O32 0.00046 0.00000 0.00026
O33 -0.00177 0.00164 -0.00072
O34 -0.00077 -0.00013 -0.00073
O35 -0.00110 -0.00088 -0.00072
O36 -0.04179 -0.00136 0.01872
K1 0.00071 0.00102 -0.00036
K2 0.00002 -0.00002 0.00051
K3 -0.00018 0.00030 -0.00004
K4 0.00027 -0.00023 -0.00007
K5 0.00011 0.00006 0.00046
K6 0.00004 -0.00020 0.00017
K7 -0.00243 0.00118 0.00009
K8 -0.00013 0.00029 0.00068
Sb1 0.00005 0.00009 0.00107
Sb2 -0.00228 0.00103 -0.00301
Sb3 0.00075 0.00068 -0.00028
Sb4 -0.00607 0.00078 0.00871
Sb5 0.00089 0.00080 -0.00147
Sb6 -0.00025 0.00152 -0.00272
Sb7 0.00100 -0.00044 0.00112
Sb8 -0.00147 0.00020 0.00150
Sb9 0.00301 0.00146 0.00371
Sb10 0.00069 -0.00956 0.00083
Sb11 0.00421 -0.00049 -0.00138
Sb12 0.00227 0.00200 -0.00001
Au1 -0.00484 0.00085 -0.00240
Au2 0.07436 -0.00657 -0.03420
Tl1 -0.00058 -0.00068 -0.00178
Tl2 0.00146 0.00063 -0.00033

Au2 moved by 0.00747 0.01301 0.00000; energy -159992.160136
O1 0.00069 -0.00005 -0.00051
O2 -0.00006 -0.00082 -0.00027
O3 -0.00092 0.00067 -0.00014
O4 -0.00031 -0.00040 0.00037
O5 -0.00082 -0.00022 -0.00036
O6 -0.00083 -0.00026 -0.00028
O7 -0.00038 -0.00065 -0.00006
O8 -0.00038 -0.00053 -0.00016
O9 0.00000 0.00007 0.00050
O10 -0.00007 -0.00066 -0.00017
O11 0.00035 0.00034 0.00097
O12 0.00030 -0.00015 0.00007
O13 0.00015 0.00229 -0.00009
O14 0.00043 -0.00046 -0.00037
O15 0.00003 -0.00051 -0.00037
O16 -0.00046 0.00036 -0.00049
O17 -0.00050 0.00002 0.00079
O18 -0.00033 0.00105 -0.00032
O19 -0.00037 -0.00003 0.00035
O20 0.00055 0.00128 0.00090
O21 0.00092 0.00074 -0.00015
O22 -0.00033 -0.00057 0.00162
O23 0.00028 -0.00068 0.00015
O24 -0.00035 -0.00002 -0.00065
O25 -0.00002 -0.00033 0.00015
O26 0.00394 0.02694 -0.01482
O27 -0.00033 0.00027 -0.00025
O28 0.00148 -0.00061 0.00053
O29 -0.00023 -0.00002 0.00006
O30 -0.00187 -0.00024 -0.00263
O31 -0.00069 -0.00223 -0.00077
O32 0.00028 -0.00078 0.00051
O33 0.00059 0.00016 0.00046
O34 0.00020 -0.00025 -0.00013
O35 0.00077 -0.00057 -0.00009
O36 0.02101 0.01620 -0.01367
K1 -0.00135 0.00986 0.00042
K2 -0.00005 -0.00006 0.00024
K3 -0.00009 0.00033 -0.00043
K4 0.00035 -0.00018 -0.00035
K5 0.00019 -0.00001 -0.00008
K6 -0.00028 -0.00027 -0.00057
K7 0.00060 0.00010 0.00059
K8 -0.00008 0.00033 0.00011
Sb1 0.00013 0.00017 0.00013
Sb2 0.00053 0.00170 -0.00154
Sb3 0.00068 0.00134 -0.00062
Sb4 0.00690 -0.00530 -0.00058
Sb5 0.00056 0.00057 -0.00029
Sb6 -0.00242 -0.00049 -0.00078
Sb7 0.00123 -0.00133 -0.00091
Sb8 -0.00051 0.00189 0.00220
Sb9 0.00081 0.00207 -0.00485
Sb10 0.00216 0.00448 -0.00718
Sb11 -0.00350 0.00388 -0.00127
Sb12 -0.00022 0.00019 0.00290
Au1 0.00301 0.00043 -0.00058
Au2 -0.03161 -0.06267 0.04166
Tl1 -0.00066 -0.00075 0.00040
Tl2 0.00092 0.00438 0.00072

Au2 moved by -0.00747 -0.01301 0.00000; energy -159992.160143
O1 0.00048 -0.00036 -0.00031
O2 0.00046 -0.00079 0.00025
O3 0.00135 0.00012 -0.00033
O4 -0.00018 -0.00030 -0.00033
O5 -0.00087 -0.00026 -0.00041
O6 -0.00083 -0.00019 -0.00057
O7 -0.00021 -0.00063 0.00035
O8 -0.00015 -0.00055 0.00029
O9 0.00069 -0.00007 -0.00005
O10 0.00008 -0.00022 0.00030
O11 -0.00044 -0.00068 0.00047
O12 0.00032 0.00002 -0.00029
O13 0.00046 -0.00093 0.00009
O14 -0.00055 -0.00122 0.00072
O15 0.00002 0.00023 0.00088
O16 -0.00036 0.00038 -0.00072
O17 -0.00031 0.00044 0.00008
O18 -0.00056 0.00086 -0.00020
O19 -0.00065 -0.00047 0.00065
O20 0.00069 -0.00234 -0.00068
O21 0.00070 0.00087 0.00062
O22 -0.00067 -0.00008 0.00267
O23 0.00017 -0.00053 0.00026
O24 0.00002 -0.00097 0.00004
O25 0.00052 -0.00005 0.00021
O26 -0.00526 -0.02701 0.01103
O27 -0.00154 0.00044 -0.00019
O28 -0.00049 -0.00110 -0.00082
O29 -0.00011 0.00005 -0.00077
O30 0.00166 0.00010 0.00313
O31 0.00044 0.00306 0.00051
O32 0.00042 -0.00004 0.00040
O33 -0.00052 0.00106 -0.00027
O34 -0.00027 -0.00091 -0.00035
O35 -0.00099 -0.00084 -0.00056
O36 -0.02131 -0.01736 0.01547
K1 0.00086 -0.00956 -0.00066
K2 0.00000 0.00007 0.00047
K3 -0.00018 0.00035 -0.00006
K4 0.00025 -0.00018 -0.00004
K5 0.00015 0.00009 0.00052
K6 0.00002 -0.00033 0.00009
K7 -0.00031 0.00054 0.00015
K8 -0.00019 0.00024 0.00070
Sb1 0.00008 -0.00021 0.00104
Sb2 -0.00206 0.00141 -0.00231
Sb3 0.00078 0.00052 -0.00027
Sb4 -0.00769 0.00282 0.00590
Sb5 0.00100 0.00122 -0.00146
Sb6 -0.00018 0.00127 -0.00376
Sb7 0.00074 -0.00007 0.00004
Sb8 -0.00183 0.00056 0.00109
Sb9 0.00091 -0.00206 0.00495
Sb10 -0.00040 -0.00549 0.00240
Sb11 0.00344 -0.00174 0.00302
Sb12 0.00225 0.00164 0.00137
Au1 -0.00228 -0.00012 -0.00221
Au2 0.03173 0.06253 -0.04009
Tl1 0.00009 -0.00016 -0.00168
Tl2 0.00062 -0.00302 -0.00074

Au2 moved by 0.00332 0.00017 0.01463; energy -159992.158079
O1 0.00027 -0.00013 0.00236
O2 0.00034 -0.00053 0.00031
O3 0.00597 -0.00020 0.00016
O4 0.00158 0.00046 -0.00170
O5 -0.00110 -0.00026 -0.00178
O6 -0.00090 -0.00005 -0.00165
O7 -0.00011 -0.00043 -0.00121
O8 -0.00032 -0.00055 -0.00091
O9 0.00210 -0.00082 -0.00144
O10 -0.00077 -0.00121 0.00062
O11 0.00362 0.00485 0.00085
O12 0.00041 0.00016 0.00040
O13 0.00048 -0.00382 0.00119
O14 -0.00145 -0.00160 0.00136
O15 0.00009 -0.00123 0.00129
O16 -0.00006 0.00042 -0.00195
O17 0.00347 -0.00206 -0.00181
O18 -0.00058 0.00054 -0.00125
O19 -0.00092 -0.00066 -0.00056
O20 0.00043 -0.00350 -0.00263
O21 0.00063 0.00062 -0.00113
O22 0.00414 -0.00196 0.00520
O23 0.00089 -0.00119 0.00045
O24 -0.00013 -0.00159 0.00128
O25 0.00254 0.00495 0.00053
O26 -0.01397 -0.01357 0.16623
O27 -0.00444 0.00272 0.00007
O28 -0.00192 -0.00242 -0.00283
O29 -0.00197 0.00094 -0.00228
O30 -0.00160 0.00511 -0.01111
O31 0.00422 0.00295 -0.01173
O32 0.00056 0.00167 -0.00126
O33 -0.00277 0.00169 -0.00264
O34 -0.00307 0.00374 0.00037
O35 -0.00411 -0.00297 0.00083
O36 0.00411 -0.00066 0.14493
K1 -0.00055 0.00165 -0.00497
K2 -0.00002 -0.00071 0.00301
K3 -0.00030 0.00026 0.00221
K4 -0.00034 -0.00043 0.00249
K5 0.00028 0.00069 0.00329
K6 0.00079 0.00002 0.00337
K7 0.00090 0.00011 -0.00290
K8 -0.00027 0.00048 0.00342
Sb1 0.00228 -0.00161 0.00312
Sb2 -0.00338 0.00229 0.00027
Sb3 -0.00169 -0.00056 0.00223
Sb4 -0.02261 0.01751 0.02199
Sb5 0.00473 0.00490 0.00019
Sb6 0.00031 0.00536 -0.00138
Sb7 -0.00271 0.00188 -0.00057
Sb8 -0.00121 -0.00151 0.00411
Sb9 -0.02928 -0.00892 0.01862
Sb10 0.00576 -0.02735 0.01669
Sb11 0.02711 -0.00767 0.02359
Sb12 0.00664 0.00068 0.00341
Au1 -0.00003 0.00003 -0.00813
Au2 0.01864 0.02680 -0.35890
Tl1 -0.00139 -0.00073 -0.00623
Tl2 0.00074 -0.00256 -0.00740

Au2 moved by -0.00332 -0.00017 -0.01463; energy -159992.158049
O1 0.00092 -0.00027 -0.00310
O2 0.00007 -0.00108 -0.00032
O3 -0.00551 0.00099 -0.00065
O4 -0.00207 -0.00117 0.00175
O5 -0.00059 -0.00022 0.00100
O6 -0.00075 -0.00040 0.00080
O7 -0.00048 -0.00085 0.00151
O8 -0.00020 -0.00054 0.00106
O9 -0.00139 0.00082 0.00189
O10 0.00078 0.00033 -0.00051
O11 -0.00374 -0.00521 0.00064
O12 0.00022 -0.00029 -0.00062
O13 0.00013 0.00518 -0.00118
O14 0.00133 -0.00008 -0.00100
O15 -0.00003 0.00094 -0.00074
O16 -0.00077 0.00032 0.00073
O17 -0.00431 0.00251 0.00268
O18 -0.00031 0.00137 0.00071
O19 -0.00010 0.00016 0.00157
O20 0.00082 0.00244 0.00288
O21 0.00099 0.00098 0.00162
O22 -0.00515 0.00128 -0.00095
O23 -0.00045 -0.00001 -0.00005
O24 -0.00021 0.00062 -0.00192
O25 -0.00203 -0.00530 -0.00019
O26 0.00989 0.01198 -0.15727
O27 0.00257 -0.00200 -0.00047
O28 0.00293 0.00070 0.00252
O29 0.00164 -0.00092 0.00158
O30 0.00139 -0.00530 0.01163
O31 -0.00441 -0.00211 0.01139
O32 0.00016 -0.00247 0.00217
O33 0.00283 -0.00045 0.00283
O34 0.00301 -0.00492 -0.00087
O35 0.00387 0.00155 -0.00155
O36 -0.00267 0.00063 -0.15659
K1 -0.00001 -0.00099 0.00476
K2 -0.00002 0.00073 -0.00230
K3 0.00003 0.00042 -0.00270
K4 0.00094 0.00007 -0.00288
K5 0.00006 -0.00061 -0.00286
K6 -0.00104 -0.00063 -0.00385
K7 -0.00061 0.00052 0.00364
K8 0.00001 0.00009 -0.00260
Sb1 -0.00208 0.00158 -0.00195
Sb2 0.00182 0.00082 -0.00412
Sb3 0.00314 0.00243 -0.00309
Sb4 0.02149 -0.01972 -0.01626
Sb5 -0.00321 -0.00313 -0.00192
Sb6 -0.00289 -0.00456 -0.00319
Sb7 0.00475 -0.00330 -0.00028
Sb8 -0.00116 0.00395 -0.00084
Sb9 0.03137 0.00917 -0.01884
Sb10 -0.00405 0.02589 -0.02117
Sb11 -0.02763 0.00998 -0.02243
Sb12 -0.00453 0.00114 0.00084
Au1 0.00077 0.00031 0.00532
Au2 -0.01704 -0.02700 0.36139
Tl1 0.00078 -0.00020 0.00494
Tl2 0.00080 0.00379 0.00747

Tl1 moved by 0.01500 0.00000 0.00000; energy -159992.160405
O1 0.00019 0.00204 0.00024
O2 -0.00007 0.00268 -0.00028
O3 0.00397 -0.00107 -0.00174
O4 -0.00008 0.00004 -0.00044
O5 0.00016 0.00004 0.00041
O6 -0.00131 -0.00018 -0.00011
O7 -0.00004 0.00074 -0.00001
O8 0.00022 0.00150 0.00201
O9 0.00066 -0.00021 -0.00034
O10 0.00167 0.00036 0.00171
O11 0.00080 0.00075 -0.00031
O12 -0.00007 0.00049 0.00033
O13 -0.00036 -0.00266 0.00015
O14 0.00960 0.00172 -0.00614
O15 0.00409 0.00003 0.00029
O16 -0.00065 -0.00001 -0.00094
O17 -0.00092 0.00021 -0.00028
O18 0.00022 0.00152 -0.00146
O19 -0.00269 -0.00153 0.00510
O20 0.00073 -0.00185 0.00022
O21 0.00434 0.00083 0.00021
O22 -0.00138 0.00016 0.00138
O23 -0.00107 -0.00154 -0.00002
O24 0.00306 -0.00011 0.00152
O25 0.00740 -0.00272 0.00382
O26 -0.00194 -0.00262 -0.00205
O27 -0.00790 0.00008 -0.00021
O28 0.00033 -0.00106 0.00061
O29 -0.00024 -0.00038 -0.00038
O30 -0.00041 -0.00025 0.00052
O31 0.00004 -0.00163 -0.00201
O32 -0.00164 0.00113 -0.00436
O33 -0.00218 0.00060 0.00014
O34 -0.00048 -0.00131 -0.00052
O35 0.00071 -0.00058 0.00033
O36 -0.00128 -0.00069 0.00122
K1 0.00610 -0.00192 -0.00217
K2 -0.00020 -0.00007 0.00072
K3 0.00039 0.00033 -0.00018
K4 -0.00047 -0.00017 0.00004
K5 0.00047 -0.00002 -0.00015
K6 0.00010 -0.00030 -0.00025
K7 -0.00138 0.00012 0.00028
K8 -0.00027 0.00034 0.00067
Sb1 0.00104 0.00094 0.00074
Sb2 -0.00472 -0.00515 -0.00355
Sb3 0.00054 -0.00268 -0.00211
Sb4 -0.00194 0.00549 0.00472
Sb5 -0.00623 0.00017 -0.00257
Sb6 -0.00557 0.01275 -0.00889
Sb7 0.00328 0.00016 0.00348
Sb8 -0.00577 -0.01203 0.00903
Sb9 0.00365 -0.00094 0.00111
Sb10 0.01445 0.00426 0.00647
Sb11 0.00069 0.00295 -0.00022
Sb12 0.01466 -0.00271 -0.00732
Au1 0.00166 -0.00075 -0.00025
Au2 0.00030 -0.00100 -0.00032
Tl1 -0.03442 -0.00180 0.00010
Tl2 0.00020 0.00751 0.00207

Tl1 moved by -0.01500 0.00000 0.00000; energy -159992.160413
O1 0.00096 -0.00246 -0.00095
O2 0.00044 -0.00424 0.00027
O3 -0.00346 0.00185 0.00131
O4 -0.00042 -0.00075 0.00048
O5 -0.00186 -0.00053 -0.00120
O6 -0.00035 -0.00028 -0.00075
O7 -0.00055 -0.00201 0.00031
O8 -0.00077 -0.00262 -0.00186
O9 0.00004 0.00023 0.00086
O10 -0.00162 -0.00130 -0.00164
O11 -0.00092 -0.00113 0.00178
O12 0.00070 -0.00061 -0.00055
O13 0.00100 0.00403 -0.00013
O14 -0.01015 -0.00373 0.00702
O15 -0.00403 -0.00030 0.00027
O16 -0.00018 0.00076 -0.00029
O17 0.00005 0.00029 0.00117
O18 -0.00114 0.00040 0.00091
O19 0.00167 0.00105 -0.00410
O20 0.00050 0.00076 0.00002
O21 -0.00271 0.00079 0.00026
O22 0.00035 -0.00082 0.00283
O23 0.00152 0.00034 0.00044
O24 -0.00346 -0.00091 -0.00226
O25 -0.00645 0.00213 -0.00301
O26 0.00070 0.00261 -0.00196
O27 0.00600 0.00064 -0.00023
O28 0.00073 -0.00064 -0.00096
O29 -0.00009 0.00043 -0.00035
O30 0.00020 -0.00002 0.00014
O31 -0.00013 0.00247 0.00152
O32 0.00234 -0.00191 0.00526
O33 0.00219 0.00063 0.00001
O34 0.00044 0.00013 0.00003
O35 -0.00084 -0.00077 -0.00114
O36 0.00128 -0.00017 0.00068
K1 -0.00654 0.00249 0.00188
K2 0.00015 0.00008 0.00000
K3 -0.00065 0.00034 -0.00029
K4 0.00106 -0.00019 -0.00042
K5 -0.00014 0.00009 0.00059
K6 -0.00035 -0.00030 -0.00022
K7 0.00169 0.00040 0.00047
K8 0.00000 0.00024 0.00015
Sb1 -0.00084 -0.00100 0.00044
Sb2 0.00334 0.00825 -0.00036
Sb3 0.00092 0.00458 0.00126
Sb4 0.00085 -0.00774 0.00059
Sb5 0.00776 0.00170 0.00101
Sb6 0.00300 -0.01207 0.00433
Sb7 -0.00122 -0.00160 -0.00434
Sb8 0.00338 0.01435 -0.00573
Sb9 -0.00171 0.00110 -0.00098
Sb10 -0.01260 -0.00551 -0.01116
Sb11 -0.00113 -0.00082 0.00196
Sb12 -0.01265 0.00457 0.01171
Au1 -0.00118 0.00117 -0.00259
Au2 -0.00030 0.00021 0.00203
Tl1 0.03384 0.00176 -0.00241
Tl2 0.00137 -0.00640 -0.00204

Tl1 moved by 0.00747 0.01301 0.00000; energy -159992.160302
O1 0.00215 0.00292 -0.00063
O2 0.00322 -0.00311 -0.00058
O3 0.00184 0.00923 0.00572
O4 0.00001 -0.00061 -0.00064
O5 -0.00041 -0.00011 -0.00070
O6 -0.00090 -0.00041 -0.00019
O7 0.00110 -0.00124 -0.00001
O8 0.00155 0.00280 0.00006
O9 0.00036 -0.00248 -0.00431
O10 0.00049 0.00128 0.00013
O11 0.00094 -0.00105 -0.00067
O12 0.00084 -0.00059 0.00058
O13 -0.00328 -0.00516 -0.00015
O14 0.00788 0.00511 -0.00667
O15 0.00184 -0.00308 0.00216
O16 -0.00063 0.00020 -0.00080
O17 -0.00064 0.00051 0.00053
O18 0.00015 0.00209 -0.00124
O19 -0.00293 -0.00126 0.00525
O20 -0.00053 -0.00254 0.00022
O21 0.00272 0.00028 0.00218
O22 -0.00102 0.00029 0.00261
O23 -0.00054 -0.00084 -0.00018
O24 0.00216 0.00118 0.00233
O25 0.00084 0.00366 -0.00093
O26 -0.00315 0.00029 -0.00277
O27 -0.00444 0.00162 -0.00003
O28 -0.00006 -0.00025 0.00144
O29 -0.00027 -0.00079 -0.00045
O30 -0.00042 -0.00060 0.00073
O31 -0.00162 0.00152 -0.00212
O32 0.00047 -0.00004 -0.00008
O33 -0.00111 0.00146 0.00022
O34 -0.00157 -0.00244 -0.00093
O35 0.00002 0.00165 -0.00024
O36 -0.00126 -0.00105 0.00177
K1 0.00039 -0.00070 -0.00033
K2 -0.00015 0.00013 0.00035
K3 0.00013 0.00074 -0.00017
K4 -0.00009 -0.00087 -0.00010
K5 0.00031 -0.00025 -0.00004
K6 -0.00001 -0.00007 -0.00033
K7 -0.00091 0.01025 -0.00256
K8 -0.00010 0.00040 0.00072
Sb1 0.00063 0.00110 0.00061
Sb2 -0.01374 0.00433 0.00554
Sb3 -0.00048 0.00073 -0.00010
Sb4 0.01019 0.00865 0.01177
Sb5 -0.00321 -0.00578 -0.00135
Sb6 0.00137 0.01392 -0.01059
Sb7 0.00326 -0.00257 0.00182
Sb8 -0.00899 0.00193 0.00041
Sb9 0.00261 0.00150 -0.00029
Sb10 0.00553 -0.00563 -0.00064
Sb11 0.00196 0.00488 -0.00222
Sb12 0.01032 -0.00929 -0.00490
Au1 0.00058 0.00000 -0.00156
Au2 0.00034 -0.00109 0.00000
Tl1 -0.01838 -0.04462 -0.00329
Tl2 0.00467 0.01387 0.00571

Tl1 moved by -0.00747 -0.01301 0.00000; energy -159992.160316
O1 -0.00095 -0.00333 -0.00013
O2 -0.00280 0.00146 0.00057
O3 -0.00141 -0.00792 -0.00567
O4 -0.00051 -0.00011 0.00069
O5 -0.00130 -0.00038 -0.00012
O6 -0.00074 -0.00006 -0.00068
O7 -0.00168 -0.00004 0.00030
O8 -0.00206 -0.00390 0.00009
O9 0.00036 0.00246 0.00476
O10 -0.00046 -0.00223 -0.00013
O11 -0.00109 0.00067 0.00215
O12 -0.00019 0.00044 -0.00080
O13 0.00388 0.00650 0.00015
O14 -0.00855 -0.00705 0.00760
O15 -0.00184 0.00281 -0.00164
O16 -0.00020 0.00053 -0.00043
O17 -0.00022 -0.00001 0.00035
O18 -0.00105 -0.00016 0.00069
O19 0.00192 0.00077 -0.00425
O20 0.00175 0.00145 0.00001
O21 -0.00113 0.00132 -0.00170
O22 0.00000 -0.00095 0.00163
O23 0.00100 -0.00037 0.00058
O24 -0.00260 -0.00217 -0.00310
O25 -0.00030 -0.00396 0.00134
O26 0.00187 -0.00023 -0.00124
O27 0.00259 -0.00088 -0.00039
O28 0.00110 -0.00142 -0.00176
O29 -0.00006 0.00082 -0.00026
O30 0.00020 0.00032 -0.00007
O31 0.00150 -0.00060 0.00164
O32 0.00026 -0.00078 0.00106
O33 0.00113 -0.00021 -0.00005
O34 0.00153 0.00125 0.00046
O35 -0.00019 -0.00295 -0.00056
O36 0.00124 0.00020 0.00012
K1 -0.00103 0.00136 0.00010
K2 0.00011 -0.00011 0.00036
K3 -0.00040 -0.00006 -0.00031
K4 0.00069 0.00051 -0.00028
K5 0.00002 0.00032 0.00048
K6 -0.00024 -0.00054 -0.00014
K7 0.00116 -0.00938 0.00323
K8 -0.00017 0.00017 0.00010
Sb1 -0.00045 -0.00111 0.00057
Sb2 0.01209 -0.00118 -0.00937
Sb3 0.00193 0.00126 -0.00071
Sb4 -0.01103 -0.01086 -0.00628
Sb5 0.00480 0.00751 -0.00019
Sb6 -0.00396 -0.01322 0.00614
Sb7 -0.00121 0.00113 -0.00263
Sb8 0.00670 0.00066 0.00280
Sb9 -0.00065 -0.00135 0.00044
Sb10 -0.00385 0.00420 -0.00424
Sb11 -0.00231 -0.00273 0.00391
Sb12 -0.00831 0.01119 0.00916
Au1 0.00010 0.00032 -0.00123
Au2 -0.00035 0.00033 0.00172
Tl1 0.01871 0.04349 0.00109
Tl2 -0.00327 -0.01318 -0.00585

Tl1 moved by 0.00332 0.00017 0.01463; energy -159992.160250
O1 0.00383 -0.00133 0.00463
O2 0.00081 0.00052 0.00058
O3 0.00073 0.00502 0.00686
O4 0.00008 -0.00078 -0.00185
O5 -0.00068 -0.00233 -0.00482
O6 -0.00028 -0.00050 -0.00263
O7 0.00024 0.00004 -0.00128
O8 0.00239 -0.00150 -0.00168
O9 0.00005 -0.00217 -0.00461
O10 0.00284 -0.00476 -0.00310
O11 -0.00055 -0.00119 0.00041
O12 0.00114 -0.00051 0.00019
O13 -0.00107 0.00025 0.00195
O14 -0.00207 -0.00268 0.00574
O15 0.00194 0.00343 0.00231
O16 -0.00135 -0.00027 -0.00325
O17 -0.00121 0.00044 -0.00132
O18 -0.00209 0.00262 -0.00579
O19 0.00109 0.00039 -0.00349
O20 0.00050 -0.00022 -0.00112
O21 0.00128 0.00321 -0.00272
O22 -0.00211 0.00121 0.00276
O23 -0.00169 -0.00144 0.00001
O24 -0.00176 -0.00069 -0.00023
O25 0.00461 -0.00288 0.00639
O26 -0.00443 -0.00267 0.00266
O27 -0.00223 -0.00099 0.00065
O28 0.00276 -0.00061 -0.00524
O29 -0.00038 0.00096 -0.00283
O30 0.00035 0.00027 -0.00112
O31 -0.00254 -0.00144 -0.00276
O32 -0.00187 0.00091 -0.00520
O33 -0.00045 -0.00009 -0.00122
O34 -0.00012 0.00074 -0.00069
O35 0.00354 0.00171 -0.00252
O36 0.00132 -0.00013 0.00184
K1 -0.00053 0.00060 -0.00550
K2 0.00002 0.00017 0.00376
K3 -0.00006 0.00047 0.00291
K4 0.00032 -0.00015 0.00431
K5 -0.00020 0.00008 0.00338
K6 -0.00021 -0.00047 0.00268
K7 0.00018 -0.00255 -0.00529
K8 0.00021 0.00006 0.00375
Sb1 0.00094 -0.00001 0.00254
Sb2 -0.01287 0.00649 0.00443
Sb3 -0.00155 0.00763 0.00414
Sb4 0.01098 0.00716 0.00947
Sb5 -0.00351 0.00271 0.02318
Sb6 -0.00392 -0.00971 0.00292
Sb7 0.01161 -0.00322 0.00722
Sb8 -0.00061 -0.01379 0.01029
Sb9 0.00165 -0.00022 0.00313
Sb10 0.01471 0.00686 0.00603
Sb11 -0.00740 -0.00518 0.00669
Sb12 -0.00812 0.00695 0.00673
Au1 -0.00102 0.00039 -0.00749
Au2 0.00118 0.00000 -0.00523
Tl1 -0.00679 -0.00453 -0.05452
Tl2 0.00240 0.00773 -0.00697

Tl1 moved by -0.00332 -0.00017 -0.01463; energy -159992.160274
O1 -0.00264 0.00093 -0.00537
O2 -0.00041 -0.00210 -0.00059
O3 -0.00026 -0.00366 -0.00690
O4 -0.00057 0.00008 0.00188
O5 -0.00104 0.00189 0.00408
O6 -0.00138 0.00006 0.00179
O7 -0.00083 -0.00131 0.00160
O8 -0.00289 0.00040 0.00186
O9 0.00067 0.00217 0.00514
O10 -0.00288 0.00393 0.00319
O11 0.00047 0.00083 0.00101
O12 -0.00051 0.00039 -0.00044
O13 0.00168 0.00108 -0.00193
O14 0.00166 0.00081 -0.00516
O15 -0.00187 -0.00371 -0.00174
O16 0.00055 0.00103 0.00204
O17 0.00037 0.00004 0.00220
O18 0.00122 -0.00073 0.00533
O19 -0.00214 -0.00089 0.00459
O20 0.00073 -0.00088 0.00139
O21 0.00037 -0.00156 0.00322
O22 0.00112 -0.00192 0.00141
O23 0.00219 0.00024 0.00037
O24 0.00135 -0.00035 -0.00063
O25 -0.00349 0.00221 -0.00554
O26 0.00314 0.00267 -0.00665
O27 0.00029 0.00172 -0.00107
O28 -0.00176 -0.00109 0.00499
O29 0.00005 -0.00095 0.00212
O30 -0.00058 -0.00055 0.00177
O31 0.00239 0.00229 0.00229
O32 0.00258 -0.00170 0.00617
O33 0.00044 0.00134 0.00142
O34 0.00004 -0.00196 0.00016
O35 -0.00380 -0.00311 0.00174
O36 -0.00137 -0.00072 -0.00001
K1 -0.00008 0.00007 0.00530
K2 -0.00007 -0.00016 -0.00307
K3 -0.00020 0.00021 -0.00342
K4 0.00027 -0.00021 -0.00470
K5 0.00053 0.00000 -0.00297
K6 -0.00004 -0.00014 -0.00318
K7 0.00012 0.00312 0.00611
K8 -0.00048 0.00052 -0.00296
Sb1 -0.00076 -0.00005 -0.00134
Sb2 0.01128 -0.00335 -0.00833
Sb3 0.00303 -0.00587 -0.00500
Sb4 -0.01188 -0.00928 -0.00413
Sb5 0.00524 -0.00097 -0.02542
Sb6 0.00125 0.01052 -0.00758
Sb7 -0.00985 0.00188 -0.00815
Sb8 -0.00173 0.01607 -0.00702
Sb9 0.00028 0.00037 -0.00295
Sb10 -0.01275 -0.00814 -0.01084
Sb11 0.00722 0.00748 -0.00502
Sb12 0.01023 -0.00517 -0.00258
Au1 0.00167 -0.00005 0.00475
Au2 -0.00120 -0.00078 0.00699
Tl1 0.00596 0.00369 0.05265
Tl2 -0.00085 -0.00666 0.00720

Tl2 moved by 0.01500 0.00000 0.00000; energy -159992.160386
O1 0.00048 0.00040 -0.00082
O2 -0.00146 0.00001 -0.00037
O3 -0.00070 -0.00062 -0.00013
O4 -0.00273 0.00100 0.00500
O5 -0.00037 -0.00225 0.00143
O6 -0.00326 -0.00032 -0.00046
O7 -0.00077 -0.00017 -0.00037
O8 -0.00040 -0.00014 -0.00001
O9 -0.00040 -0.00011 0.00052
O10 -0.00129 -0.00413 0.00227
O11 0.01248 -0.00389 -0.00694
O12 -0.00681 0.00006 -0.00015
O13 0.00313 0.00009 0.00113
O14 0.00136 -0.00039 0.00130
O15 0.00459 -0.00171 0.00219
O16 0.00004 0.00205 -0.00265
O17 -0.00030 0.00189 0.00040
O18 -0.00018 0.00112 -0.00071
O19 -0.00047 0.00014 0.00114
O20 0.00212 -0.00055 0.00130
O21 0.00126 -0.00026 -0.00200
O22 -0.00117 0.00302 0.00240
O23 -0.00154 0.00282 -0.00256
O24 0.00341 0.00093 -0.00160
O25 -0.00092 -0.00168 -0.00036
O26 -0.00034 -0.00114 -0.00190
O27 -0.00172 0.00081 0.00041
O28 0.00074 -0.00227 -0.00025
O29 -0.00206 -0.00154 -0.00508
O30 0.00386 -0.00001 0.00031
O31 -0.00007 0.00001 -0.00023
O32 -0.00009 -0.00063 0.00017
O33 -0.00004 0.00071 0.00034
O34 0.00818 0.00153 0.00509
O35 -0.00058 -0.00442 -0.00062
O36 0.00395 -0.00035 0.00065
K1 0.00269 0.00040 -0.00025
K2 -0.00077 0.00002 0.00060
K3 0.00019 0.00041 -0.00066
K4 0.00020 -0.00018 0.00008
K5 0.00038 0.00001 0.00025
K6 -0.00036 -0.00027 0.00015
K7 0.00561 0.00318 -0.00098
K8 0.00043 0.00029 0.00040
Sb1 0.01285 -0.00450 0.00944
Sb2 0.00069 0.00041 -0.00167
Sb3 0.01480 0.00656 -0.00972
Sb4 0.00034 0.00271 -0.00011
Sb5 -0.00279 0.00706 -0.00151
Sb6 -0.01120 0.00039 -0.00364
Sb7 -0.00120 -0.00794 0.00147
Sb8 0.00333 0.00242 0.00579
Sb9 -0.00350 -0.01415 -0.00794
Sb10 0.00243 0.00068 -0.00256
Sb11 -0.00443 0.01440 0.00846
Sb12 0.00140 -0.00104 0.00155
Au1 0.00057 -0.00019 -0.00095
Au2 -0.00071 0.00020 0.00100
Tl1 -0.00090 0.00445 0.00109
Tl2 -0.03792 -0.00534 0.00092

Tl2 moved by -0.01500 0.00000 0.00000; energy -159992.160364
O1 0.00071 -0.00080 0.00005
O2 0.00187 -0.00161 0.00034
O3 0.00117 0.00144 -0.00031
O4 0.00223 -0.00170 -0.00495
O5 -0.00130 0.00175 -0.00220
O6 0.00161 -0.00015 -0.00037
O7 0.00020 -0.00111 0.00067
O8 -0.00013 -0.00094 0.00017
O9 0.00110 0.00010 -0.00004
O10 0.00133 0.00318 -0.00214
O11 -0.01204 0.00318 0.00777
O12 0.00746 -0.00020 -0.00005
O13 -0.00259 0.00120 -0.00103
O14 -0.00152 -0.00124 -0.00087
O15 -0.00442 0.00139 -0.00145
O16 -0.00089 -0.00133 0.00144
O17 -0.00057 -0.00140 0.00049
O18 -0.00071 0.00082 0.00012
O19 -0.00057 -0.00064 -0.00011
O20 -0.00089 -0.00055 -0.00104
O21 0.00037 0.00188 0.00251
O22 0.00013 -0.00366 0.00183
O23 0.00197 -0.00409 0.00299
O24 -0.00376 -0.00189 0.00094
O25 0.00146 0.00134 0.00074
O26 -0.00093 0.00116 -0.00213
O27 -0.00020 -0.00008 -0.00084
O28 0.00030 0.00059 -0.00005
O29 0.00175 0.00159 0.00440
O30 -0.00409 -0.00025 0.00036
O31 -0.00004 0.00087 -0.00024
O32 0.00080 -0.00017 0.00075
O33 0.00004 0.00053 -0.00016
O34 -0.00864 -0.00296 -0.00607
O35 0.00041 0.00306 -0.00008
O36 -0.00398 -0.00048 0.00123
K1 -0.00326 0.00028 0.00003
K2 0.00072 0.00000 0.00009
K3 -0.00046 0.00026 0.00016
K4 0.00039 -0.00018 -0.00047
K5 -0.00004 0.00007 0.00017
K6 0.00011 -0.00033 -0.00064
K7 -0.00541 -0.00264 0.00177
K8 -0.00070 0.00028 0.00041
Sb1 -0.01273 0.00452 -0.00840
Sb2 -0.00225 0.00267 -0.00221
Sb3 -0.01327 -0.00463 0.00871
Sb4 -0.00125 -0.00496 0.00545
Sb5 0.00419 -0.00528 -0.00015
Sb6 0.00865 0.00044 -0.00111
Sb7 0.00337 0.00654 -0.00227
Sb8 -0.00575 0.00000 -0.00253
Sb9 0.00543 0.01417 0.00803
Sb10 -0.00065 -0.00196 -0.00230
Sb11 0.00412 -0.01236 -0.00680
Sb12 0.00076 0.00284 0.00264
Au1 0.00009 0.00053 -0.00182
Au2 0.00068 -0.00094 0.00075
Tl1 0.00027 -0.00537 -0.00240
Tl2 0.03939 0.00721 0.00027

Tl2 moved by 0.00747 0.01301 0.00000; energy -159992.160348
O1 0.00080 -0.00043 -0.00030
O2 -0.00057 -0.00035 0.00009
O3 -0.00069 -0.00135 -0.00076
O4 -0.00037 0.00011 0.00048
O5 -0.00185 0.00052 0.00130
O6 -0.00192 0.00045 -0.00052
O7 -0.00049 -0.00039 -0.00005
O8 -0.00022 -0.00081 0.00001
O9 -0.00018 -0.00019 0.00018
O10 -0.00322 -0.00119 0.00223
O11 0.00260 0.00313 0.00068
O12 -0.00295 0.00115 -0.00065
O13 0.00244 0.00226 -0.00012
O14 0.00030 0.00042 0.00098
O15 0.00165 0.00013 0.00004
O16 0.00092 0.00261 -0.00064
O17 0.00068 -0.00028 0.00027
O18 -0.00028 -0.00114 0.00320
O19 -0.00002 0.00041 0.00002
O20 0.00131 -0.00030 0.00121
O21 0.00084 0.00078 -0.00054
O22 0.00127 -0.00156 0.00181
O23 0.00210 0.00216 0.00025
O24 0.00093 0.00492 -0.00495
O25 -0.00107 -0.00090 -0.00061
O26 -0.00070 -0.00085 -0.00109
O27 -0.00021 -0.00006 0.00025
O28 -0.00039 -0.00261 -0.00020
O29 -0.00190 -0.00086 -0.00396
O30 0.00161 -0.00048 -0.00157
O31 -0.00045 -0.00015 0.00054
O32 0.00007 -0.00049 0.00019
O33 0.00027 0.00041 0.00031
O34 0.00744 0.00499 0.00634
O35 -0.00281 -0.00563 -0.00069
O36 0.00166 -0.00116 0.00110
K1 0.00098 0.00105 0.00007
K2 -0.00036 -0.00053 0.00043
K3 0.00002 0.00023 -0.00045
K4 0.00021 -0.00010 -0.00027
K5 0.00023 0.00025 0.00024
K6 -0.00023 -0.00021 0.00005
K7 0.00471 0.00209 -0.00076
K8 0.00015 0.00059 0.00032
Sb1 0.00727 -0.00827 0.00665
Sb2 -0.00039 0.00145 -0.00202
Sb3 0.00582 -0.00327 -0.00280
Sb4 0.00243 0.00090 -0.00086
Sb5 0.00793 0.00910 -0.00714
Sb6 -0.00597 -0.00459 -0.00166
Sb7 -0.00905 0.00166 -0.00566
Sb8 0.00044 0.00088 0.00316
Sb9 -0.00666 -0.00087 0.00259
Sb10 0.00149 0.00231 -0.00368
Sb11 0.00363 0.01250 0.01038
Sb12 -0.00097 0.00181 0.00310
Au1 0.00034 0.00006 -0.00102
Au2 -0.00045 0.00348 -0.00186
Tl1 0.00555 0.01227 0.00523
Tl2 -0.02368 -0.03607 -0.00878

Tl2 moved by -0.00747 -0.01301 0.00000; energy -159992.160322
O1 0.00039 0.00001 -0.00048
O2 0.00100 -0.00127 -0.00010
O3 0.00117 0.00212 0.00029
O4 -0.00010 -0.00083 -0.00051
O5 0.00015 -0.00096 -0.00207
O6 0.00027 -0.00090 -0.00033
O7 -0.00007 -0.00090 0.00037
O8 -0.00030 -0.00028 0.00014
O9 0.00088 0.00017 0.00028
O10 0.00319 0.00033 -0.00208
O11 -0.00277 -0.00348 0.00079
O12 0.00362 -0.00127 0.00043
O13 -0.00191 -0.00095 0.00022
O14 -0.00046 -0.00204 -0.00058
O15 -0.00154 -0.00037 0.00061
O16 -0.00174 -0.00187 -0.00056
O17 -0.00153 0.00076 0.00061
O18 -0.00061 0.00304 -0.00372
O19 -0.00102 -0.00090 0.00098
O20 -0.00010 -0.00081 -0.00095
O21 0.00078 0.00086 0.00108
O22 -0.00227 0.00086 0.00243
O23 -0.00163 -0.00337 0.00015
O24 -0.00129 -0.00553 0.00397
O25 0.00159 0.00059 0.00096
O26 -0.00058 0.00084 -0.00290
O27 -0.00169 0.00080 -0.00067
O28 0.00141 0.00092 -0.00009
O29 0.00159 0.00088 0.00326
O30 -0.00187 0.00019 0.00222
O31 0.00033 0.00103 -0.00102
O32 0.00065 -0.00030 0.00073
O33 -0.00026 0.00083 -0.00013
O34 -0.00788 -0.00627 -0.00727
O35 0.00261 0.00423 0.00002
O36 -0.00172 0.00025 0.00069
K1 -0.00154 -0.00041 -0.00030
K2 0.00032 0.00054 0.00027
K3 -0.00029 0.00045 -0.00003
K4 0.00038 -0.00026 -0.00012
K5 0.00010 -0.00017 0.00018
K6 -0.00002 -0.00039 -0.00053
K7 -0.00450 -0.00148 0.00153
K8 -0.00042 -0.00001 0.00050
Sb1 -0.00714 0.00828 -0.00550
Sb2 -0.00119 0.00169 -0.00184
Sb3 -0.00445 0.00499 0.00198
Sb4 -0.00333 -0.00312 0.00624
Sb5 -0.00633 -0.00728 0.00533
Sb6 0.00350 0.00532 -0.00304
Sb7 0.01098 -0.00304 0.00480
Sb8 -0.00293 0.00149 0.00005
Sb9 0.00867 0.00118 -0.00241
Sb10 0.00029 -0.00360 -0.00117
Sb11 -0.00397 -0.01040 -0.00883
Sb12 0.00308 0.00001 0.00112
Au1 0.00032 0.00028 -0.00176
Au2 0.00042 -0.00460 0.00372
Tl1 -0.00593 -0.01275 -0.00633
Tl2 0.02572 0.03686 0.00943

Tl2 moved by 0.00332 0.00017 0.01463; energy -159992.160246
O1 0.00087 -0.00074 0.00152
O2 -0.00217 0.00069 -0.00007
O3 0.00153 0.00120 -0.00013
O4 0.00128 -0.00142 -0.00426
O5 0.00077 0.00059 -0.00304
O6 -0.00142 0.00029 -0.00241
O7 -0.00172 0.00066 -0.00267
O8 -0.00014 -0.00126 -0.00145
O9 0.00120 0.00052 -0.00225
O10 0.00197 0.00138 0.00205
O11 -0.00354 0.00114 0.00644
O12 -0.00119 0.00078 0.00062
O13 0.00266 0.00468 -0.00280
O14 0.00171 -0.00613 -0.00072
O15 0.00022 -0.00364 0.00073
O16 -0.00150 0.00213 -0.00431
O17 -0.00051 0.00066 -0.00010
O18 -0.00070 0.00309 -0.00452
O19 0.00139 -0.00145 -0.00330
O20 0.00107 0.00197 -0.00529
O21 -0.00046 -0.00216 -0.00739
O22 -0.00059 -0.00009 0.00552
O23 -0.00267 0.00250 0.00023
O24 0.00119 0.00053 0.00310
O25 -0.00162 -0.00310 0.00031
O26 -0.00117 0.00164 -0.00081
O27 0.00014 -0.00032 -0.00023
O28 0.00091 -0.00103 -0.00132
O29 -0.00233 -0.00190 -0.00680
O30 0.00064 -0.00310 -0.00211
O31 0.00014 0.00092 -0.00188
O32 -0.00070 -0.00064 -0.00161
O33 0.00009 0.00007 -0.00156
O34 0.00523 0.00066 0.00648
O35 -0.00022 -0.00297 0.00169
O36 0.00051 -0.00455 0.00598
K1 0.00051 -0.00016 -0.00418
K2 0.00002 0.00000 0.00496
K3 -0.00042 0.00040 0.00314
K4 0.00050 0.00008 0.00317
K5 0.00012 0.00005 0.00322
K6 -0.00005 -0.00059 0.00333
K7 0.00050 0.00106 -0.00531
K8 -0.00007 0.00025 0.00370
Sb1 0.01311 -0.00628 0.01108
Sb2 -0.00106 -0.00058 -0.00085
Sb3 -0.00735 -0.00384 0.00572
Sb4 -0.00337 -0.01034 0.00804
Sb5 -0.00717 -0.00473 0.00414
Sb6 -0.00893 0.00564 0.02443
Sb7 0.00803 -0.01056 0.00561
Sb8 0.01331 0.00517 0.01116
Sb9 -0.00163 0.01272 0.00532
Sb10 0.00200 -0.00008 0.00069
Sb11 -0.00006 0.01859 0.00951
Sb12 -0.00379 0.00665 0.00606
Au1 0.00055 -0.00006 -0.00632
Au2 0.00016 0.00043 -0.00667
Tl1 0.00167 0.00613 -0.00789
Tl2 -0.00747 -0.01154 -0.05562

Tl2 moved by -0.00332 -0.00017 -0.01463; energy -159992.160238
O1 0.00032 0.00033 -0.00224
O2 0.00253 -0.00227 0.00008
O3 -0.00105 -0.00037 -0.00028
O4 -0.00176 0.00069 0.00419
O5 -0.00249 -0.00107 0.00223
O6 -0.00022 -0.00074 0.00153
O7 0.00111 -0.00191 0.00296
O8 -0.00038 0.00016 0.00161
O9 -0.00049 -0.00051 0.00271
O10 -0.00196 -0.00224 -0.00198
O11 0.00377 -0.00169 -0.00524
O12 0.00186 -0.00091 -0.00086
O13 -0.00203 -0.00329 0.00287
O14 -0.00180 0.00439 0.00115
O15 0.00006 0.00323 0.00023
O16 0.00071 -0.00141 0.00308
O17 -0.00036 -0.00018 0.00097
O18 -0.00021 -0.00117 0.00393
O19 -0.00239 0.00094 0.00429
O20 0.00018 -0.00302 0.00549
O21 0.00206 0.00373 0.00778
O22 -0.00042 -0.00060 -0.00128
O23 0.00313 -0.00373 0.00012
O24 -0.00152 -0.00122 -0.00394
O25 0.00211 0.00269 0.00009
O26 -0.00011 -0.00161 -0.00315
O27 -0.00202 0.00104 -0.00016
O28 0.00013 -0.00065 0.00100
O29 0.00201 0.00193 0.00604
O30 -0.00090 0.00286 0.00275
O31 -0.00026 -0.00004 0.00142
O32 0.00139 -0.00017 0.00252
O33 -0.00008 0.00117 0.00173
O34 -0.00599 -0.00221 -0.00760
O35 0.00002 0.00159 -0.00238
O36 -0.00056 0.00370 -0.00414
K1 -0.00107 0.00081 0.00392
K2 -0.00006 0.00001 -0.00424
K3 0.00016 0.00028 -0.00359
K4 0.00010 -0.00043 -0.00353
K5 0.00021 0.00002 -0.00277
K6 -0.00021 -0.00003 -0.00379
K7 -0.00016 -0.00042 0.00603
K8 -0.00020 0.00032 -0.00286
Sb1 -0.01310 0.00628 -0.00994
Sb2 -0.00048 0.00364 -0.00306
Sb3 0.00878 0.00566 -0.00649
Sb4 0.00241 0.00792 -0.00268
Sb5 0.00876 0.00652 -0.00580
Sb6 0.00611 -0.00475 -0.02843
Sb7 -0.00603 0.00925 -0.00640
Sb8 -0.01538 -0.00265 -0.00776
Sb9 0.00367 -0.01255 -0.00511
Sb10 -0.00021 -0.00116 -0.00555
Sb11 -0.00032 -0.01660 -0.00785
Sb12 0.00580 -0.00473 -0.00182
Au1 0.00010 0.00041 0.00349
Au2 -0.00020 -0.00118 0.00838
Tl1 -0.00224 -0.00700 0.00642
Tl2 0.00920 0.01294 0.05598
```

The force constants are Φ(iα, jβ) = −ΔF(jβ)/Δu(iα), with the forces at rest taken off. In the first cell the force on O1 changes by -0.12369 eV/Å along its shift, so its spring that way is 0.12369/0.015 = 8.246 eV/Å² from this one sense. The two senses are averaged, and symmetry supplies the other atoms.

An exact Φ is symmetric, and each row sums to zero over the atoms, since moving the whole crystal costs nothing. The raw one is asymmetric by 0.00041 eV/Å² in root mean square and 0.0073 at most, and its sums miss zero by up to 0.00036. Both faults were taken out. That repair, weighted by the masses and applied to a mode's eigenvector, measures the mode's noise, which is taken as no less than the root-mean-square asymmetry divided by the mode's mean mass, weighted by the squared displacements. For the lowest mode its size is 9.71e-06 eV/Å²/amu, which is worth 521.47 × √9.71e-06 = 1.6 cm⁻¹. A mode whose frequency is under its own noise can't be told from zero.

Each site's own block of Φ gives the springs that hold it when all other atoms stand still, and the frequencies at which it would rattle alone:

| Site | Atoms | Principal springs (eV/Å²) | Lone frequencies (cm⁻¹) |
| --- | --- | --- | --- |
| O1 | 1 | 4.93 15.82 26.10 | 289 519 666 |
| O2 | 1 | 4.05 17.46 18.85 | 262 545 566 |
| O3 | 1 | 5.50 16.72 19.20 | 306 533 571 |
| O4 | 1 | 4.35 18.05 20.99 | 272 554 597 |
| O5 | 1 | 4.56 17.86 20.10 | 279 551 585 |
| O6 | 1 | 4.64 17.99 20.87 | 281 553 596 |
| O7 | 1 | 4.45 17.98 21.36 | 275 553 602 |
| O8 | 1 | 4.76 18.36 20.32 | 284 559 588 |
| O9 | 1 | 4.61 18.53 20.20 | 280 561 586 |
| O10 | 1 | 3.87 18.39 19.61 | 257 559 577 |
| O11 | 1 | 3.83 17.74 20.05 | 255 549 584 |
| O12 | 1 | 4.70 17.41 21.18 | 283 544 600 |
| O13 | 1 | 4.09 16.32 20.05 | 264 527 584 |
| O14 | 1 | 3.90 16.98 20.13 | 258 537 585 |
| O15 | 1 | 3.78 18.05 20.10 | 254 554 585 |
| O16 | 1 | 4.51 18.05 20.51 | 277 554 590 |
| O17 | 1 | 4.48 18.93 20.93 | 276 567 596 |
| O18 | 1 | 4.46 18.02 20.13 | 275 553 585 |
| O19 | 1 | 4.51 18.49 20.20 | 277 561 586 |
| O20 | 1 | 4.45 18.56 20.71 | 275 562 593 |
| O21 | 1 | 4.54 17.69 20.43 | 278 548 589 |
| O22 | 1 | 4.80 15.56 26.16 | 286 514 667 |
| O23 | 1 | 3.83 17.36 22.25 | 255 543 615 |
| O24 | 1 | 3.92 17.59 20.16 | 258 547 585 |
| O25 | 1 | 4.86 16.82 18.64 | 287 535 563 |
| O26 | 1 | 4.28 15.41 25.86 | 270 512 663 |
| O27 | 1 | 3.84 18.56 21.35 | 255 562 602 |
| O28 | 1 | 4.32 18.40 20.38 | 271 559 589 |
| O29 | 1 | 4.58 18.26 20.06 | 279 557 584 |
| O30 | 1 | 4.66 18.73 21.17 | 282 564 600 |
| O31 | 1 | 4.64 18.80 20.71 | 281 565 593 |
| O32 | 1 | 4.58 17.80 20.77 | 279 550 594 |
| O33 | 1 | 4.34 18.27 21.05 | 272 557 598 |
| O34 | 1 | 4.98 16.79 19.79 | 291 534 580 |
| O35 | 1 | 3.98 17.10 19.96 | 260 539 583 |
| O36 | 1 | 4.72 15.02 24.63 | 283 505 647 |
| K1 | 1 | 1.42 2.45 5.41 | 99 131 194 |
| K2 | 1 | 3.40 3.49 4.12 | 154 156 169 |
| K3 | 1 | 3.52 3.74 4.36 | 156 161 174 |
| K4 | 1 | 3.18 3.58 3.77 | 149 158 162 |
| K5 | 1 | 3.36 3.58 4.13 | 153 158 169 |
| K6 | 1 | 3.60 3.83 4.30 | 158 163 173 |
| K7 | 1 | 1.04 2.26 6.08 | 85 125 206 |
| K8 | 1 | 3.56 3.75 4.36 | 157 162 174 |
| Sb1 | 1 | 30.55 37.99 39.27 | 261 291 296 |
| Sb2 | 1 | 29.07 36.45 40.47 | 255 285 301 |
| Sb3 | 1 | 30.75 38.00 39.73 | 262 291 298 |
| Sb4 | 1 | 30.51 36.63 40.95 | 261 286 302 |
| Sb5 | 1 | 28.72 38.23 38.77 | 253 292 294 |
| Sb6 | 1 | 28.83 37.73 38.72 | 254 290 294 |
| Sb7 | 1 | 29.14 37.19 41.38 | 255 288 304 |
| Sb8 | 1 | 30.04 37.35 39.39 | 259 289 297 |
| Sb9 | 1 | 29.37 35.36 40.49 | 256 281 301 |
| Sb10 | 1 | 29.25 37.03 40.37 | 256 288 300 |
| Sb11 | 1 | 29.80 36.95 41.19 | 258 287 303 |
| Sb12 | 1 | 30.72 36.59 40.67 | 262 286 301 |
| Au1 | 1 | 4.50 5.07 27.58 | 79 84 195 |
| Au2 | 1 | 4.17 5.42 25.59 | 76 86 188 |
| Tl1 | 1 | 2.25 3.24 3.78 | 55 66 71 |
| Tl2 | 1 | 1.98 2.82 4.15 | 51 61 74 |

#### The modes

Dividing Φ by the square roots of the two masses gives the dynamical matrix, whose eigenvalues are the squared frequencies. Three are the crystal's rigid translations, which leaves 177 optical modes. The matrix was first split by the point group's representations, so that each mode has a label however close two frequencies lie. By symmetry the optical modes are 177A, allowed in both Raman and infrared spectra.

For the highest mode the eigenvalue is 1.8619 eV/Å²/amu, and 521.47 × √1.8619 = 711.6 cm⁻¹. These are transverse frequencies, without the field of a long polar wave. The number of atoms that take part is the inverse of the sum of the squares of their shares of the kinetic energy.

| Mode | cm⁻¹ | THz | Symmetry | Allowed in | Atoms taking part | Kinetic energy and motion |
| --- | --- | --- | --- | --- | --- | --- |
| 1 | 35.4 | 1.06 | A | Raman and infrared | 5.9 | Tl 57%, Sb 29% |
| 2 | 40.8 | 1.22 | A | Raman and infrared | 25.5 | Sb 63%, O 24% |
| 3 | 45.4 | 1.36 | A | Raman and infrared | 4.3 | Tl 65% |
| 4 | 48.8 | 1.46 | A | Raman and infrared | 10.3 | Tl 40%, Sb 34% |
| 5 | 51.1 | 1.53 | A | Raman and infrared | 3.4 | Tl 76% |
| 6 | 56.9 | 1.71 | A | Raman and infrared | 3.2 | Tl 78% |
| 7 | 60.3 | 1.81 | A | Raman and infrared | 3.7 | Au 56%, Tl 19% |
| 8 | 65.8 | 1.97 | A | Raman and infrared | 3.0 | Au 68% |
| 9 | 66.5 | 1.99 | A | Raman and infrared | 4.6 | Tl 43%, Au 33% |
| 10 | 68.2 | 2.05 | A | Raman and infrared | 3.2 | Tl 73% |
| 11 | 71.4 | 2.14 | A | Raman and infrared | 3.6 | Au 73% |
| 12 | 72.6 | 2.18 | A | Raman and infrared | 6.3 | Au 43%, Tl 34% |
| 13 | 81.4 | 2.44 | A | Raman and infrared | 11.9 | K 45%, Sb 23%, Au 20% |
| 14 | 84.3 | 2.53 | A | Raman and infrared | 16.5 | K 42%, Au 21%, Sb 21% |
| 15 | 85.0 | 2.55 | A | Raman and infrared | 19.9 | K 46%, Sb 19% |
| 16 | 87.1 | 2.61 | A | Raman and infrared | 9.4 | Au 30%, K 28%, Sb 28% |
| 17 | 91.2 | 2.73 | A | Raman and infrared | 19.6 | K 46%, Sb 31% |
| 18 | 94.0 | 2.82 | A | Raman and infrared | 9.6 | K 42%, Sb 35% |
| 19 | 95.2 | 2.85 | A | Raman and infrared | 15.9 | K 36%, Sb 35%, O 16% |
| 20 | 99.0 | 2.97 | A | Raman and infrared | 16.0 | Sb 47%, K 20%, O 20% |
| 21 | 101.6 | 3.05 | A | Raman and infrared | 18.7 | Sb 54%, O 21%, K 20% |
| 22 | 108.8 | 3.26 | A | Raman and infrared | 20.4 | Sb 43%, K 35%, O 17% |
| 23 | 111.0 | 3.33 | A | Raman and infrared | 18.9 | Sb 73% |
| 24 | 111.6 | 3.35 | A | Raman and infrared | 18.3 | Sb 79% |
| 25 | 111.9 | 3.35 | A | Raman and infrared | 19.2 | Sb 63%, O 17% |
| 26 | 113.6 | 3.41 | A | Raman and infrared | 12.7 | Sb 83% |
| 27 | 114.2 | 3.42 | A | Raman and infrared | 18.4 | Sb 76% |
| 28 | 117.2 | 3.52 | A | Raman and infrared | 19.1 | Sb 44%, K 35%, O 16% |
| 29 | 120.8 | 3.62 | A | Raman and infrared | 15.4 | Sb 44%, K 33%, O 19% |
| 30 | 125.0 | 3.75 | A | Raman and infrared | 9.0 | K 79% |
| 31 | 127.5 | 3.82 | A | Raman and infrared | 8.8 | K 76% |
| 32 | 128.8 | 3.86 | A | Raman and infrared | 10.7 | K 70%, Sb 18% |
| 33 | 128.9 | 3.86 | A | Raman and infrared | 10.2 | K 78% |
| 34 | 132.1 | 3.96 | A | Raman and infrared | 8.2 | K 78% |
| 35 | 133.2 | 3.99 | A | Raman and infrared | 8.6 | K 76% |
| 36 | 134.1 | 4.02 | A | Raman and infrared | 7.3 | K 68%, Sb 20% |
| 37 | 139.2 | 4.17 | A | Raman and infrared | 10.0 | K 65%, Sb 24% |
| 38 | 142.0 | 4.26 | A | Raman and infrared | 11.0 | K 72% |
| 39 | 150.7 | 4.52 | A | Raman and infrared | 11.3 | K 37%, Au 27%, Sb 23% |
| 40 | 155.0 | 4.65 | A | Raman and infrared | 11.2 | K 47%, Sb 28% |
| 41 | 158.1 | 4.74 | A | Raman and infrared | 17.4 | Sb 73%, K 16% |
| 42 | 160.6 | 4.82 | A | Raman and infrared | 15.7 | K 53%, Sb 27%, O 19% |
| 43 | 161.6 | 4.84 | A | Raman and infrared | 12.2 | Sb 44%, K 39% |
| 44 | 162.7 | 4.88 | A | Raman and infrared | 10.9 | K 45%, Sb 44% |
| 45 | 163.3 | 4.90 | A | Raman and infrared | 16.5 | K 55%, Sb 21%, O 21% |
| 46 | 164.3 | 4.93 | A | Raman and infrared | 12.5 | K 52%, Sb 25%, O 17% |
| 47 | 167.2 | 5.01 | A | Raman and infrared | 7.5 | K 61%, Sb 18%, O 18% |
| 48 | 168.9 | 5.06 | A | Raman and infrared | 7.6 | K 83% |
| 49 | 169.6 | 5.09 | A | Raman and infrared | 7.2 | K 87% |
| 50 | 171.2 | 5.13 | A | Raman and infrared | 13.1 | K 53%, O 19%, Sb 18% |
| 51 | 177.4 | 5.32 | A | Raman and infrared | 15.0 | K 61%, O 25% |
| 52 | 183.1 | 5.49 | A | Raman and infrared | 7.5 | K 56%, O 24%, Sb 19% |
| 53 | 191.0 | 5.73 | A | Raman and infrared | 21.1 | Sb 37%, O 33%, K 26% |
| 54 | 194.0 | 5.81 | A | Raman and infrared | 18.5 | O 44%, Sb 41% |
| 55 | 196.6 | 5.89 | A | Raman and infrared | 15.3 | O 44%, Sb 31%, K 25% |
| 56 | 197.3 | 5.92 | A | Raman and infrared | 12.0 | O 53%, Sb 34% |
| 57 | 198.6 | 5.95 | A | Raman and infrared | 20.6 | O 45%, Sb 43% |
| 58 | 200.0 | 6.00 | A | Raman and infrared | 18.8 | O 48%, Sb 41% |
| 59 | 201.5 | 6.04 | A | Raman and infrared | 16.9 | O 49%, Sb 42% |
| 60 | 203.7 | 6.11 | A | Raman and infrared | 13.3 | O 61%, Sb 24% |
| 61 | 205.9 | 6.17 | A | Raman and infrared | 15.1 | O 60%, Sb 30% |
| 62 | 209.9 | 6.29 | A | Raman and infrared | 11.3 | O 77% |
| 63 | 210.7 | 6.32 | A | Raman and infrared | 23.6 | O 66%, Sb 17%, K 16% |
| 64 | 211.3 | 6.33 | A | Raman and infrared | 19.9 | O 62%, Sb 25% |
| 65 | 215.6 | 6.46 | A | Raman and infrared | 25.9 | O 57%, Sb 23%, K 20% |
| 66 | 217.2 | 6.51 | A | Raman and infrared | 17.8 | O 64%, Sb 18%, K 16% |
| 67 | 222.1 | 6.66 | A | Raman and infrared | 17.0 | O 78% |
| 68 | 225.3 | 6.75 | A | Raman and infrared | 20.7 | O 68%, Sb 17% |
| 69 | 227.0 | 6.81 | A | Raman and infrared | 22.6 | O 68%, K 17%, Sb 15% |
| 70 | 234.0 | 7.02 | A | Raman and infrared | 25.1 | O 79% |
| 71 | 236.4 | 7.09 | A | Raman and infrared | 23.2 | O 80% |
| 72 | 242.2 | 7.26 | A | Raman and infrared | 12.3 | O 78% |
| 73 | 243.8 | 7.31 | A | Raman and infrared | 17.6 | O 74% |
| 74 | 247.4 | 7.42 | A | Raman and infrared | 16.0 | O 86% |
| 75 | 249.6 | 7.48 | A | Raman and infrared | 20.7 | O 82% |
| 76 | 252.2 | 7.56 | A | Raman and infrared | 17.0 | O 87% |
| 77 | 258.9 | 7.76 | A | Raman and infrared | 20.3 | O 78% |
| 78 | 260.7 | 7.82 | A | Raman and infrared | 16.9 | O 78% |
| 79 | 263.7 | 7.91 | A | Raman and infrared | 24.1 | O 82% |
| 80 | 266.6 | 7.99 | A | Raman and infrared | 22.0 | O 84% |
| 81 | 271.7 | 8.14 | A | Raman and infrared | 22.3 | O 49%, Sb 46% |
| 82 | 274.3 | 8.22 | A | Raman and infrared | 24.2 | O 60%, Sb 33% |
| 83 | 275.2 | 8.25 | A | Raman and infrared | 22.3 | O 50%, Sb 46% |
| 84 | 281.6 | 8.44 | A | Raman and infrared | 15.9 | Sb 53%, O 44% |
| 85 | 287.6 | 8.62 | A | Raman and infrared | 15.2 | O 52%, Sb 45% |
| 86 | 297.1 | 8.91 | A | Raman and infrared | 22.6 | Sb 63%, O 37% |
| 87 | 298.6 | 8.95 | A | Raman and infrared | 23.0 | O 50%, Sb 49% |
| 88 | 300.3 | 9.00 | A | Raman and infrared | 21.3 | O 51%, Sb 48% |
| 89 | 300.5 | 9.01 | A | Raman and infrared | 15.8 | O 60%, Sb 40% |
| 90 | 304.5 | 9.13 | A | Raman and infrared | 20.8 | O 63%, Sb 36% |
| 91 | 306.3 | 9.18 | A | Raman and infrared | 25.7 | O 65%, Sb 33% |
| 92 | 307.4 | 9.21 | A | Raman and infrared | 19.8 | O 50%, Sb 49% |
| 93 | 308.9 | 9.26 | A | Raman and infrared | 24.6 | O 66%, Sb 32% |
| 94 | 309.6 | 9.28 | A | Raman and infrared | 21.4 | O 51%, Sb 47% |
| 95 | 311.0 | 9.32 | A | Raman and infrared | 20.7 | O 62%, Sb 37% |
| 96 | 313.6 | 9.40 | A | Raman and infrared | 17.7 | Sb 55%, O 44% |
| 97 | 314.9 | 9.44 | A | Raman and infrared | 15.1 | O 59%, Sb 40% |
| 98 | 317.2 | 9.51 | A | Raman and infrared | 16.9 | O 64%, Sb 34% |
| 99 | 318.8 | 9.56 | A | Raman and infrared | 29.1 | O 71%, Sb 29% |
| 100 | 323.3 | 9.69 | A | Raman and infrared | 7.8 | O 76%, Sb 22% |
| 101 | 324.8 | 9.74 | A | Raman and infrared | 19.2 | O 72%, Sb 24% |
| 102 | 368.7 | 11.05 | A | Raman and infrared | 18.0 | O 83%, Sb 17% |
| 103 | 372.3 | 11.16 | A | Raman and infrared | 17.7 | O 79%, Sb 20% |
| 104 | 377.2 | 11.31 | A | Raman and infrared | 18.5 | O 75%, Sb 23% |
| 105 | 384.0 | 11.51 | A | Raman and infrared | 18.5 | O 73%, Sb 25% |
| 106 | 463.4 | 13.89 | A | Raman and infrared | 7.5 | O 97%; stretches Sb–O |
| 107 | 466.5 | 13.99 | A | Raman and infrared | 11.3 | O 98%; stretches Sb–O |
| 108 | 470.2 | 14.10 | A | Raman and infrared | 16.0 | O 99%; stretches Sb–O |
| 109 | 472.7 | 14.17 | A | Raman and infrared | 16.3 | O 99%; stretches Sb–O |
| 110 | 479.6 | 14.38 | A | Raman and infrared | 17.4 | O 99%; stretches Sb–O |
| 111 | 483.8 | 14.50 | A | Raman and infrared | 22.7 | O 99%; stretches Sb–O |
| 112 | 487.9 | 14.63 | A | Raman and infrared | 18.8 | O 98%; stretches Sb–O |
| 113 | 489.4 | 14.67 | A | Raman and infrared | 18.1 | O 99%; stretches Sb–O |
| 114 | 504.3 | 15.12 | A | Raman and infrared | 15.4 | O 90%; stretches Sb–O |
| 115 | 506.1 | 15.17 | A | Raman and infrared | 16.7 | O 90%; stretches Sb–O |
| 116 | 508.9 | 15.26 | A | Raman and infrared | 13.3 | O 91%; stretches Sb–O |
| 117 | 511.3 | 15.33 | A | Raman and infrared | 16.7 | O 92%; stretches Sb–O |
| 118 | 519.6 | 15.58 | A | Raman and infrared | 13.3 | O 89%; stretches Sb–O |
| 119 | 523.6 | 15.70 | A | Raman and infrared | 13.8 | O 90%; stretches Sb–O |
| 120 | 526.0 | 15.77 | A | Raman and infrared | 22.5 | O 91%; stretches Sb–O |
| 121 | 527.0 | 15.80 | A | Raman and infrared | 24.7 | O 90%; stretches Sb–O |
| 122 | 530.3 | 15.90 | A | Raman and infrared | 25.3 | O 87%; stretches Sb–O |
| 123 | 532.3 | 15.96 | A | Raman and infrared | 27.0 | O 90%; stretches Sb–O |
| 124 | 533.6 | 16.00 | A | Raman and infrared | 16.8 | O 88%; stretches Sb–O |
| 125 | 534.5 | 16.02 | A | Raman and infrared | 25.1 | O 91%; stretches Sb–O |
| 126 | 536.5 | 16.08 | A | Raman and infrared | 22.3 | O 90%; stretches Sb–O |
| 127 | 539.1 | 16.16 | A | Raman and infrared | 22.8 | O 91%; stretches Sb–O |
| 128 | 542.8 | 16.27 | A | Raman and infrared | 25.9 | O 89%; stretches Sb–O |
| 129 | 543.4 | 16.29 | A | Raman and infrared | 14.5 | O 90%; stretches Sb–O |
| 130 | 544.1 | 16.31 | A | Raman and infrared | 13.5 | O 88%; stretches Sb–O |
| 131 | 547.2 | 16.40 | A | Raman and infrared | 20.4 | O 90%; stretches Sb–O |
| 132 | 549.8 | 16.48 | A | Raman and infrared | 20.0 | O 89%; stretches Sb–O |
| 133 | 550.2 | 16.49 | A | Raman and infrared | 17.9 | O 88%; stretches Sb–O |
| 134 | 551.8 | 16.54 | A | Raman and infrared | 24.4 | O 90%; stretches Sb–O |
| 135 | 556.6 | 16.69 | A | Raman and infrared | 23.2 | O 89%; stretches Sb–O |
| 136 | 557.7 | 16.72 | A | Raman and infrared | 21.3 | O 89%; stretches Sb–O |
| 137 | 560.9 | 16.81 | A | Raman and infrared | 22.0 | O 88%; stretches Sb–O |
| 138 | 567.6 | 17.02 | A | Raman and infrared | 11.0 | O 94%; stretches Sb–O |
| 139 | 568.3 | 17.04 | A | Raman and infrared | 14.9 | O 95%; stretches Sb–O |
| 140 | 572.4 | 17.16 | A | Raman and infrared | 20.8 | O 97%; stretches Sb–O |
| 141 | 574.5 | 17.22 | A | Raman and infrared | 16.2 | O 96%; stretches Sb–O |
| 142 | 578.3 | 17.34 | A | Raman and infrared | 14.3 | O 96%; stretches Sb–O |
| 143 | 578.9 | 17.35 | A | Raman and infrared | 16.6 | O 97%; stretches Sb–O |
| 144 | 583.0 | 17.48 | A | Raman and infrared | 15.5 | O 98%; stretches Sb–O |
| 145 | 586.0 | 17.57 | A | Raman and infrared | 16.8 | O 93%; stretches Sb–O |
| 146 | 591.2 | 17.72 | A | Raman and infrared | 24.5 | O 84%, Sb 16%; stretches Sb–O |
| 147 | 603.6 | 18.10 | A | Raman and infrared | 22.7 | O 95%; stretches Sb–O |
| 148 | 606.2 | 18.17 | A | Raman and infrared | 24.3 | O 95%; stretches Sb–O |
| 149 | 638.3 | 19.14 | A | Raman and infrared | 8.6 | O 94%; stretches Sb–O |
| 150 | 643.4 | 19.29 | A | Raman and infrared | 9.4 | O 96%; stretches Sb–O |
| 151 | 644.7 | 19.33 | A | Raman and infrared | 13.3 | O 95%; stretches Sb–O |
| 152 | 645.5 | 19.35 | A | Raman and infrared | 13.8 | O 95%; stretches Sb–O |
| 153 | 646.2 | 19.37 | A | Raman and infrared | 13.3 | O 95%; stretches Sb–O |
| 154 | 647.4 | 19.41 | A | Raman and infrared | 13.7 | O 95%; stretches Sb–O |
| 155 | 647.9 | 19.42 | A | Raman and infrared | 12.5 | O 97%; stretches Sb–O |
| 156 | 650.5 | 19.50 | A | Raman and infrared | 9.4 | O 97%; stretches Sb–O |
| 157 | 651.1 | 19.52 | A | Raman and infrared | 14.8 | O 96%; stretches Sb–O |
| 158 | 653.1 | 19.58 | A | Raman and infrared | 16.0 | O 96%; stretches Sb–O |
| 159 | 655.8 | 19.66 | A | Raman and infrared | 12.4 | O 96%; stretches Sb–O |
| 160 | 657.4 | 19.71 | A | Raman and infrared | 22.7 | O 95%; stretches Sb–O |
| 161 | 658.5 | 19.74 | A | Raman and infrared | 20.8 | O 94%; stretches Sb–O |
| 162 | 660.0 | 19.79 | A | Raman and infrared | 19.5 | O 96%; stretches Sb–O |
| 163 | 660.7 | 19.81 | A | Raman and infrared | 24.7 | O 95%; stretches Sb–O |
| 164 | 661.7 | 19.84 | A | Raman and infrared | 23.6 | O 94%; stretches Sb–O |
| 165 | 663.6 | 19.90 | A | Raman and infrared | 15.2 | O 95%; stretches Sb–O |
| 166 | 665.0 | 19.94 | A | Raman and infrared | 16.3 | O 95%; stretches Sb–O |
| 167 | 665.3 | 19.95 | A | Raman and infrared | 15.6 | O 96%; stretches Sb–O |
| 168 | 667.2 | 20.00 | A | Raman and infrared | 18.9 | O 94%; stretches Sb–O |
| 169 | 668.5 | 20.04 | A | Raman and infrared | 15.8 | O 94%; stretches Sb–O |
| 170 | 670.4 | 20.10 | A | Raman and infrared | 16.6 | O 95%; stretches Sb–O |
| 171 | 670.6 | 20.11 | A | Raman and infrared | 11.3 | O 95%; stretches Sb–O |
| 172 | 675.0 | 20.24 | A | Raman and infrared | 14.6 | O 94%; stretches Sb–O |
| 173 | 679.5 | 20.37 | A | Raman and infrared | 7.0 | O 92%; stretches Sb–O |
| 174 | 690.9 | 20.71 | A | Raman and infrared | 2.6 | O 97%; stretches Sb–O and Au–O |
| 175 | 702.1 | 21.05 | A | Raman and infrared | 3.3 | O 98%; stretches Au–O and Sb–O |
| 176 | 708.5 | 21.24 | A | Raman and infrared | 4.3 | O 97%; stretches Au–O and Sb–O |
| 177 | 711.6 | 21.33 | A | Raman and infrared | 4.7 | O 96%; stretches Sb–O and Au–O |

The eigenvectors of the lowest and highest modes follow, weighted by mass and of unit length, with one partner of any degenerate set:

| Atom | 35 cm⁻¹ (A) | 41 cm⁻¹ (A) | 45 cm⁻¹ (A) | 709 cm⁻¹ (A) | 712 cm⁻¹ (A) |
| --- | --- | --- | --- | --- | --- |
| O1 | 0.041 -0.031 0.004 | 0.039 0.073 -0.010 | 0.011 -0.020 -0.006 | -0.082 0.048 -0.373 | -0.113 0.074 -0.547 |
| O2 | 0.046 -0.034 0.002 | 0.039 0.079 -0.003 | -0.002 -0.016 0.013 | -0.010 0.021 -0.016 | 0.002 -0.005 -0.041 |
| O3 | 0.045 -0.033 -0.002 | 0.040 0.063 0.003 | -0.003 0.003 0.018 | 0.017 -0.003 -0.022 | -0.012 -0.010 -0.052 |
| O4 | -0.036 0.026 0.012 | -0.037 -0.065 -0.002 | -0.005 -0.046 0.015 | -0.052 -0.087 0.027 | -0.018 0.023 0.056 |
| O5 | -0.041 0.027 0.004 | -0.035 -0.068 0.010 | -0.003 -0.047 0.000 | -0.003 -0.001 0.007 | 0.004 0.018 0.041 |
| O6 | -0.046 0.029 0.006 | -0.039 -0.058 0.008 | -0.006 -0.049 0.009 | 0.003 -0.008 0.019 | 0.017 -0.006 0.036 |
| O7 | 0.044 -0.035 0.002 | 0.031 0.069 -0.008 | -0.021 -0.017 0.002 | -0.035 0.052 0.029 | 0.003 0.035 -0.041 |
| O8 | 0.049 -0.033 -0.001 | 0.033 0.077 -0.002 | -0.014 -0.021 0.004 | 0.076 -0.069 0.180 | 0.079 -0.071 0.162 |
| O9 | 0.046 -0.028 -0.004 | 0.033 0.074 -0.005 | -0.011 -0.025 0.023 | 0.028 0.009 0.036 | -0.003 -0.015 -0.034 |
| O10 | -0.036 0.034 0.004 | -0.039 -0.072 0.012 | -0.019 -0.040 0.000 | -0.005 -0.009 -0.023 | 0.004 0.019 0.036 |
| O11 | -0.058 0.038 0.007 | -0.044 -0.073 0.000 | -0.009 -0.036 0.012 | -0.012 -0.046 -0.045 | -0.006 -0.012 0.034 |
| O12 | -0.041 0.027 0.002 | -0.035 -0.072 0.001 | -0.003 -0.031 0.019 | -0.015 0.006 -0.026 | 0.017 -0.012 0.041 |
| O13 | 0.044 -0.031 -0.005 | 0.034 0.076 0.003 | -0.012 -0.021 0.009 | 0.011 0.017 -0.016 | 0.007 0.014 -0.038 |
| O14 | 0.056 -0.026 -0.004 | 0.036 0.074 0.001 | 0.001 -0.011 -0.010 | 0.035 -0.034 -0.027 | 0.024 -0.005 -0.049 |
| O15 | 0.048 -0.022 -0.013 | 0.037 0.090 -0.004 | -0.008 -0.026 -0.008 | -0.014 -0.006 -0.019 | -0.010 -0.013 -0.043 |
| O16 | -0.040 0.029 -0.003 | -0.038 -0.065 0.001 | -0.013 -0.044 -0.004 | 0.014 0.030 0.025 | -0.015 0.003 0.034 |
| O17 | -0.040 0.036 0.004 | -0.033 -0.071 0.001 | -0.017 -0.040 0.004 | 0.106 0.143 0.278 | -0.067 -0.068 -0.137 |
| O18 | -0.039 0.026 -0.002 | -0.037 -0.069 0.005 | -0.005 -0.048 -0.017 | -0.063 0.012 0.004 | 0.026 -0.026 0.047 |
| O19 | 0.048 -0.034 -0.005 | 0.032 0.076 0.000 | -0.010 -0.022 -0.013 | 0.012 -0.031 0.026 | 0.019 0.004 -0.035 |
| O20 | 0.046 -0.030 -0.008 | 0.036 0.075 0.003 | -0.003 -0.007 0.012 | 0.014 0.025 0.018 | 0.001 0.041 -0.043 |
| O21 | 0.046 -0.034 -0.002 | 0.036 0.069 0.004 | -0.010 -0.013 -0.009 | 0.003 0.008 0.023 | -0.006 -0.005 -0.030 |
| O22 | -0.046 0.026 0.008 | -0.040 -0.065 -0.002 | 0.007 -0.043 -0.006 | -0.147 -0.066 -0.637 | 0.114 0.053 0.485 |
| O23 | -0.035 0.026 -0.002 | -0.034 -0.074 0.006 | 0.008 -0.044 0.005 | 0.045 0.048 -0.039 | -0.017 -0.006 0.042 |
| O24 | -0.042 0.037 0.001 | -0.036 -0.063 0.012 | -0.005 -0.025 -0.013 | -0.040 0.007 -0.033 | 0.001 -0.002 0.035 |
| O25 | 0.053 -0.034 0.006 | 0.036 0.078 0.007 | -0.017 -0.007 -0.003 | -0.016 -0.014 -0.019 | -0.019 0.001 -0.050 |
| O26 | 0.042 -0.035 -0.001 | 0.037 0.073 0.005 | -0.001 -0.003 0.021 | 0.091 0.036 -0.291 | 0.139 0.040 -0.436 |
| O27 | 0.047 -0.034 0.003 | 0.033 0.080 -0.002 | -0.011 -0.015 -0.011 | -0.019 -0.001 -0.025 | -0.004 0.003 -0.056 |
| O28 | -0.037 0.025 -0.004 | -0.041 -0.071 -0.004 | 0.008 -0.040 0.006 | 0.001 0.011 0.018 | -0.017 0.002 0.046 |
| O29 | -0.038 0.031 -0.007 | -0.038 -0.065 -0.004 | -0.006 -0.048 0.016 | 0.003 -0.001 0.015 | 0.013 0.008 0.046 |
| O30 | -0.040 0.030 0.003 | -0.037 -0.068 -0.012 | -0.004 -0.039 0.014 | 0.087 -0.043 0.094 | -0.013 0.009 -0.002 |
| O31 | 0.048 -0.029 0.002 | 0.034 0.075 0.007 | -0.003 -0.021 0.013 | -0.079 -0.023 0.144 | -0.074 -0.049 0.132 |
| O32 | 0.042 -0.032 0.002 | 0.036 0.075 0.005 | -0.009 -0.022 -0.006 | -0.011 -0.028 0.025 | -0.013 0.005 -0.033 |
| O33 | 0.051 -0.031 0.002 | 0.037 0.073 0.000 | -0.005 -0.027 -0.006 | -0.013 -0.009 0.012 | -0.008 -0.034 -0.048 |
| O34 | -0.051 0.024 -0.001 | -0.029 -0.069 -0.010 | 0.013 -0.030 0.005 | 0.009 -0.015 -0.016 | 0.003 0.002 0.030 |
| O35 | -0.045 0.030 -0.007 | -0.037 -0.064 -0.004 | -0.009 -0.039 0.000 | 0.015 0.008 -0.027 | -0.007 0.002 0.038 |
| O36 | -0.046 0.025 -0.002 | -0.038 -0.082 -0.014 | 0.000 -0.036 0.022 | 0.039 0.043 -0.203 | -0.019 -0.043 0.174 |
| K1 | 0.021 -0.021 0.007 | -0.003 -0.078 0.042 | -0.069 0.114 -0.057 | -0.001 0.000 0.008 | 0.001 -0.002 0.000 |
| K2 | -0.028 0.016 0.002 | -0.020 -0.033 0.004 | -0.017 -0.069 -0.005 | 0.001 0.003 -0.010 | 0.001 -0.003 -0.003 |
| K3 | 0.040 -0.023 0.002 | 0.032 0.056 0.001 | -0.013 -0.032 0.001 | 0.001 0.002 -0.009 | -0.001 -0.001 0.002 |
| K4 | 0.046 -0.035 -0.011 | 0.016 0.058 0.009 | -0.014 -0.043 -0.009 | -0.001 0.005 -0.018 | -0.001 0.008 -0.006 |
| K5 | -0.013 0.021 0.000 | -0.028 -0.052 0.001 | -0.005 -0.082 -0.008 | -0.011 -0.006 -0.018 | 0.006 0.005 -0.002 |
| K6 | 0.030 -0.025 0.001 | 0.035 0.064 0.000 | -0.017 -0.065 0.010 | 0.000 -0.002 -0.010 | 0.000 0.000 0.001 |
| K7 | -0.101 -0.090 -0.041 | -0.009 -0.035 -0.023 | 0.147 0.240 0.155 | -0.001 -0.001 0.007 | 0.000 0.002 0.001 |
| K8 | -0.038 0.020 0.002 | -0.031 -0.065 -0.001 | -0.013 -0.047 0.017 | 0.003 0.000 -0.010 | 0.000 0.000 -0.007 |
| Sb1 | -0.122 0.080 -0.013 | -0.104 -0.190 -0.005 | -0.013 -0.130 0.024 | -0.011 -0.009 -0.002 | -0.001 0.001 -0.035 |
| Sb2 | 0.128 -0.095 0.003 | 0.103 0.205 -0.020 | -0.035 -0.043 0.047 | 0.009 0.005 -0.005 | 0.024 0.027 0.050 |
| Sb3 | -0.128 0.079 0.030 | -0.107 -0.200 0.025 | -0.015 -0.128 0.027 | 0.015 0.025 0.013 | -0.005 -0.010 -0.042 |
| Sb4 | 0.129 -0.087 -0.012 | 0.101 0.210 0.007 | -0.006 -0.036 0.075 | -0.021 0.005 0.004 | -0.022 0.021 0.051 |
| Sb5 | -0.111 0.078 -0.004 | -0.102 -0.195 0.017 | -0.005 -0.104 -0.038 | 0.019 -0.005 0.012 | -0.003 -0.002 -0.042 |
| Sb6 | 0.135 -0.089 -0.025 | 0.098 0.215 0.008 | -0.013 -0.044 -0.037 | -0.011 0.002 -0.001 | -0.008 -0.007 0.038 |
| Sb7 | -0.117 0.092 -0.008 | -0.101 -0.197 0.018 | -0.025 -0.109 -0.040 | -0.003 0.002 0.028 | 0.008 -0.020 -0.052 |
| Sb8 | 0.125 -0.103 0.001 | 0.104 0.214 0.011 | -0.037 -0.041 -0.023 | 0.015 -0.006 0.001 | 0.008 -0.005 0.040 |
| Sb9 | -0.120 0.092 0.034 | -0.107 -0.192 -0.019 | -0.020 -0.114 0.044 | 0.010 -0.021 0.015 | -0.006 0.036 -0.059 |
| Sb10 | 0.141 -0.087 0.019 | 0.102 0.214 0.015 | -0.024 -0.057 -0.005 | 0.022 -0.005 0.004 | 0.014 -0.013 0.053 |
| Sb11 | -0.117 0.076 -0.016 | -0.104 -0.196 -0.027 | 0.001 -0.112 0.049 | -0.018 -0.004 0.010 | -0.003 0.004 -0.046 |
| Sb12 | 0.141 -0.094 -0.008 | 0.101 0.217 -0.010 | -0.018 -0.059 -0.030 | -0.014 -0.001 0.012 | -0.016 -0.028 0.063 |
| Au1 | -0.047 -0.017 0.029 | 0.035 0.039 -0.029 | 0.135 -0.108 -0.029 | 0.004 0.003 0.132 | -0.003 0.001 0.010 |
| Au2 | -0.039 -0.044 -0.022 | -0.045 -0.046 -0.036 | 0.032 0.043 0.091 | -0.007 -0.004 0.064 | -0.002 -0.002 0.034 |
| Tl1 | 0.475 -0.146 0.052 | 0.173 0.100 -0.027 | 0.015 0.509 -0.011 | 0.000 0.001 0.004 | 0.000 0.000 0.005 |
| Tl2 | -0.459 0.322 -0.043 | -0.140 -0.169 0.059 | 0.039 0.587 -0.205 | -0.001 0.001 0.004 | 0.000 0.000 -0.001 |

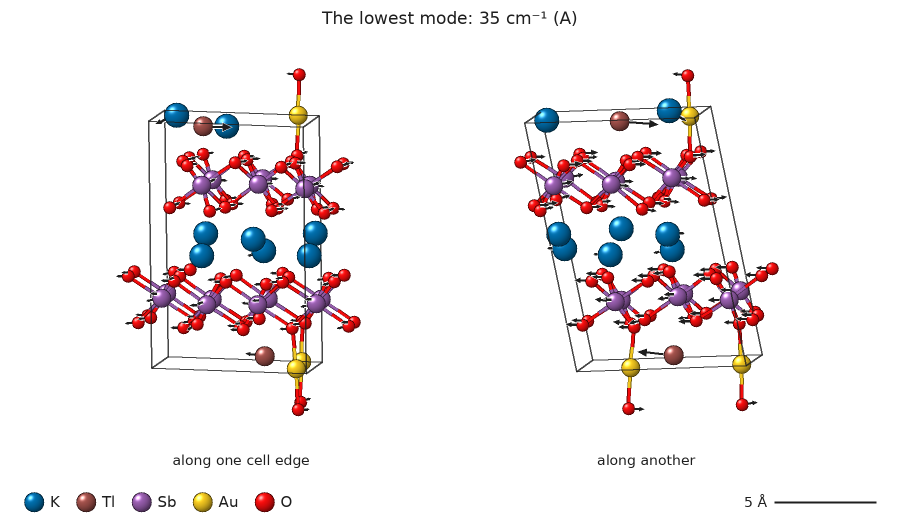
The lowest mode of ordering F1-3 (P1), at 35 cm⁻¹ (A). Its kinetic energy and motion: Tl 57%, Sb 29%. The arrows give the atoms' displacements, much enlarged and seen along two edges of the cell. Those under 15% of the largest are left out.

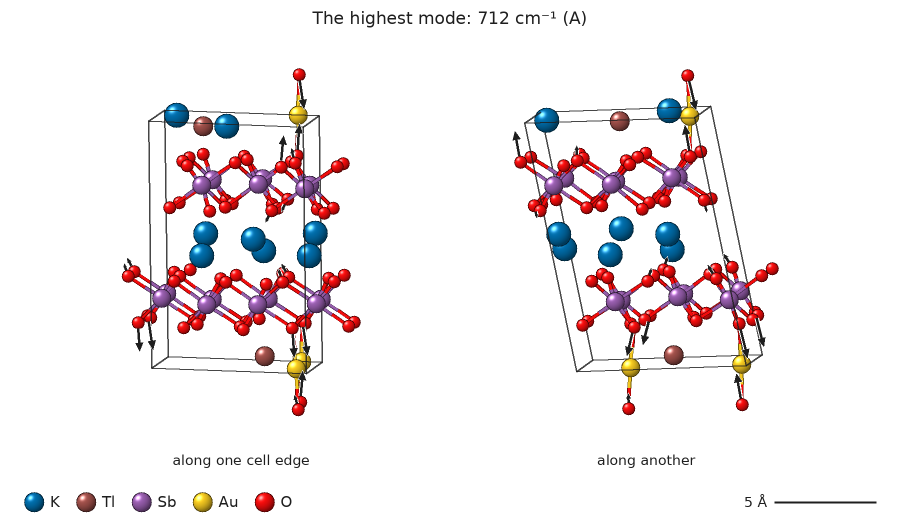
The highest mode of ordering F1-3 (P1), at 712 cm⁻¹ (A). Its kinetic energy and motion: O 96%; stretches Sb–O and Au–O. The arrows give the atoms' displacements, much enlarged and seen along two edges of the cell. Those under 15% of the largest are left out.

#### Convergence and error bars

To test the settings, a mode was frozen in, by 0.03 Å for the atom that moves most, in both senses. The table has its normal coordinate Q in Å √amu, and the returned forces projected on it, in eV/(Å √amu). The frequency is 521.47 times the root of (F₋ − F₊)/2Q.

| Mode | k-mesh | Cutoff (eV) | Q | F₊ | F₋ | cm⁻¹ |
| --- | --- | --- | --- | --- | --- | --- |
| 177 cm⁻¹ (A) | 3×3×2 | 500 | 0.48034 | -0.055507 | 0.055753 | 177.46 |
| 177 cm⁻¹ (A) | 5×4×3 | 500 | 0.48034 | -0.055507 | 0.055753 | 177.46 |
| 177 cm⁻¹ (A) | 3×3×2 | 650 | 0.48034 | -0.055535 | 0.055804 | 177.53 |
| 712 cm⁻¹ (A) | 3×3×2 | 500 | 0.21301 | -0.398707 | 0.395103 | 711.83 |
| 712 cm⁻¹ (A) | 5×4×3 | 500 | 0.21301 | -0.398711 | 0.395099 | 711.83 |
| 712 cm⁻¹ (A) | 3×3×2 | 650 | 0.21301 | -0.399328 | 0.394070 | 711.65 |

So the mode at 177 cm⁻¹ (A) moves by 0.00 for the finer mesh, 0.06 for the higher cutoff, 0.05 for freezing the mode in place of single atoms and 0.04 for the noise in the force constants, which add in quadrature to ±0.1 cm⁻¹.

So the mode at 712 cm⁻¹ (A) moves by 0.00 for the finer mesh, 0.18 for the higher cutoff, 0.27 for freezing the mode in place of single atoms and 0.02 for the noise in the force constants, which add in quadrature to ±0.4 cm⁻¹.

The error bars are numerical, and rounded up. They leave out the functional's own error, which is usually the larger, and all effects of temperature.

#### Against the learned potential

The search for structures calculated the same modes in its learned interatomic potential, which is neither PET-MAD nor PET-OMat, and returned the frequencies in the last column.

| Place | DFT (cm⁻¹) | Potential (cm⁻¹) |
| --- | --- | --- |
| 1 | 35 | 36 |
| 2 | 41 | 41 |
| 3 | 45 | 46 |
| 4 | 49 | 50 |
| 5 | 51 | 52 |
| 6 | 57 | 57 |
| 7 | 60 | 61 |
| 8 | 66 | 66 |
| 9 | 67 | 67 |
| 10 | 68 | 70 |
| 11 | 71 | 72 |
| 12 | 73 | 75 |
| 13 | 81 | 83 |
| 14 | 84 | 86 |
| 15 | 85 | 87 |
| 16 | 87 | 89 |
| 17 | 91 | 93 |
| 18 | 94 | 96 |
| 19 | 95 | 98 |
| 20 | 99 | 101 |
| 21 | 102 | 104 |
| 22 | 109 | 111 |
| 23 | 111 | 114 |
| 24 | 112 | 115 |
| 25 | 112 | 115 |
| 26 | 114 | 117 |
| 27 | 114 | 117 |
| 28 | 117 | 120 |
| 29 | 121 | 124 |
| 30 | 125 | 127 |
| 31 | 127 | 129 |
| 32 | 129 | 130 |
| 33 | 129 | 131 |
| 34 | 132 | 134 |
| 35 | 133 | 135 |
| 36 | 134 | 136 |
| 37 | 139 | 141 |
| 38 | 142 | 145 |
| 39 | 151 | 154 |
| 40 | 155 | 158 |
| 41 | 158 | 161 |
| 42 | 161 | 163 |
| 43 | 162 | 164 |
| 44 | 163 | 165 |
| 45 | 163 | 166 |
| 46 | 164 | 167 |
| 47 | 167 | 170 |
| 48 | 169 | 171 |
| 49 | 170 | 172 |
| 50 | 171 | 174 |
| 51 | 177 | 180 |
| 52 | 183 | 187 |
| 53 | 191 | 196 |
| 54 | 194 | 199 |
| 55 | 197 | 201 |
| 56 | 197 | 202 |
| 57 | 199 | 204 |
| 58 | 200 | 205 |
| 59 | 202 | 206 |
| 60 | 204 | 208 |
| 61 | 206 | 211 |
| 62 | 210 | 215 |
| 63 | 211 | 216 |
| 64 | 211 | 217 |
| 65 | 216 | 220 |
| 66 | 217 | 222 |
| 67 | 222 | 228 |
| 68 | 225 | 231 |
| 69 | 227 | 232 |
| 70 | 234 | 240 |
| 71 | 236 | 243 |
| 72 | 242 | 249 |
| 73 | 244 | 250 |
| 74 | 247 | 254 |
| 75 | 250 | 256 |
| 76 | 252 | 260 |
| 77 | 259 | 265 |
| 78 | 261 | 267 |
| 79 | 264 | 271 |
| 80 | 267 | 275 |
| 81 | 272 | 278 |
| 82 | 274 | 281 |
| 83 | 275 | 282 |
| 84 | 282 | 288 |
| 85 | 288 | 295 |
| 86 | 297 | 305 |
| 87 | 299 | 308 |
| 88 | 300 | 309 |
| 89 | 301 | 310 |
| 90 | 305 | 314 |
| 91 | 306 | 315 |
| 92 | 307 | 316 |
| 93 | 309 | 318 |
| 94 | 310 | 318 |
| 95 | 311 | 320 |
| 96 | 314 | 321 |
| 97 | 315 | 324 |
| 98 | 317 | 326 |
| 99 | 319 | 328 |
| 100 | 323 | 332 |
| 101 | 325 | 333 |
| 102 | 369 | 382 |
| 103 | 372 | 386 |
| 104 | 377 | 391 |
| 105 | 384 | 398 |
| 106 | 463 | 479 |
| 107 | 467 | 483 |
| 108 | 470 | 486 |
| 109 | 473 | 489 |
| 110 | 480 | 496 |
| 111 | 484 | 500 |
| 112 | 488 | 503 |
| 113 | 489 | 505 |
| 114 | 504 | 515 |
| 115 | 506 | 518 |
| 116 | 509 | 521 |
| 117 | 511 | 523 |
| 118 | 520 | 535 |
| 119 | 524 | 539 |
| 120 | 526 | 542 |
| 121 | 527 | 543 |
| 122 | 530 | 544 |
| 123 | 532 | 547 |
| 124 | 534 | 549 |
| 125 | 535 | 551 |
| 126 | 537 | 552 |
| 127 | 539 | 554 |
| 128 | 543 | 559 |
| 129 | 543 | 560 |
| 130 | 544 | 560 |
| 131 | 547 | 562 |
| 132 | 550 | 566 |
| 133 | 550 | 566 |
| 134 | 552 | 568 |
| 135 | 557 | 572 |
| 136 | 558 | 573 |
| 137 | 561 | 577 |
| 138 | 568 | 587 |
| 139 | 568 | 590 |
| 140 | 572 | 594 |
| 141 | 575 | 595 |
| 142 | 578 | 598 |
| 143 | 579 | 600 |
| 144 | 583 | 604 |
| 145 | 586 | 605 |
| 146 | 591 | 609 |
| 147 | 604 | 628 |
| 148 | 606 | 631 |
| 149 | 638 | 657 |
| 150 | 643 | 661 |
| 151 | 645 | 661 |
| 152 | 645 | 663 |
| 153 | 646 | 664 |
| 154 | 647 | 664 |
| 155 | 648 | 665 |
| 156 | 650 | 666 |
| 157 | 651 | 669 |
| 158 | 653 | 671 |
| 159 | 656 | 673 |
| 160 | 657 | 675 |
| 161 | 658 | 677 |
| 162 | 660 | 678 |
| 163 | 661 | 679 |
| 164 | 662 | 682 |
| 165 | 664 | 683 |
| 166 | 665 | 684 |
| 167 | 665 | 686 |
| 168 | 667 | 688 |
| 169 | 669 | 690 |
| 170 | 670 | 691 |
| 171 | 671 | 693 |
| 172 | 675 | 696 |
| 173 | 679 | 700 |
| 174 | 691 | 720 |
| 175 | 702 | 731 |
| 176 | 709 | 738 |
| 177 | 712 | 744 |

Paired in order of frequency, the learned potential's 177 optical modes differ from DFT's by 13 cm⁻¹ in root mean square, and by 33 at most. Above 100 cm⁻¹ the potential is 2.7% higher at the median. Its lowest is 36 cm⁻¹ and its highest 744. Each method is on its own relaxed cell.

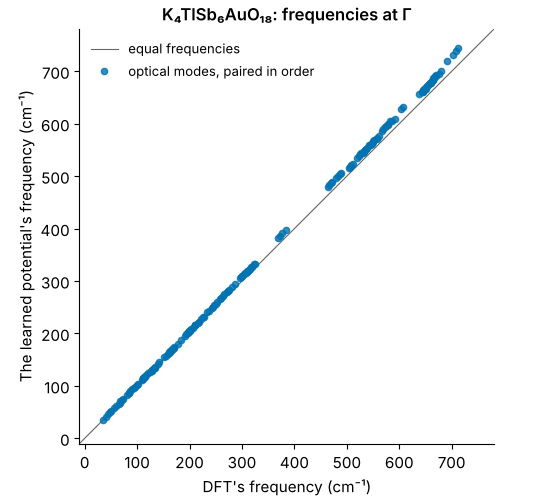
The optical frequencies at Γ of ordering F1-3 (P1), in the learned potential against DFT, paired in order of frequency and not by symmetry. An imaginary frequency is drawn as negative.

```
Our DFT code, r²SCAN+rVV10, a relaxation of the cell and the atoms: 60 atoms (P1 at rest), 3×3×2 k-points, 500 eV, 23 s on one NVIDIA GB200 GPU
Our DFT code, r²SCAN+rVV10, the forces and stress at rest: 60 atoms (P1 at rest), 3×3×2 k-points, 500 eV, 5 s on one NVIDIA GB200 GPU
Our DFT code, r²SCAN+rVV10, the forces of a displaced cell: 60 atoms (P1 at rest), 3×3×2 k-points, 500 eV, 5 s (median of 360 runs) on one NVIDIA GB200 GPU
Our DFT code, r²SCAN+rVV10, the forces of a frozen mode: 60 atoms (P1 at rest), 3×3×2 k-points, 500 eV, 5 s (median of 4 runs) on one NVIDIA GB200 GPU
Our DFT code, r²SCAN+rVV10, the forces of a frozen mode: 60 atoms (P1 at rest), 5×4×3 k-points, 500 eV, 8 s (median of 4 runs) on one NVIDIA GB200 GPU
Our DFT code, r²SCAN+rVV10, the forces of a frozen mode: 60 atoms (P1 at rest), 3×3×2 k-points, 650 eV, 6 s (median of 4 runs) on one NVIDIA GB200 GPU
Our DFT code, r²SCAN+rVV10, a relaxation of the cell and the atoms: 60 atoms (P1 at rest), 3×3×2 k-points, 500 eV, 24 s on one NVIDIA GB200 GPU
Our DFT code, r²SCAN+rVV10, the forces and stress at rest: 60 atoms (P1 at rest), 3×3×2 k-points, 500 eV, 6 s on one NVIDIA GB200 GPU
Our DFT code, r²SCAN+rVV10, the forces of a displaced cell: 60 atoms (P1 at rest), 3×3×2 k-points, 500 eV, 5 s (median of 360 runs) on one NVIDIA GB200 GPU
Our DFT code, r²SCAN+rVV10, the forces of a frozen mode: 60 atoms (P1 at rest), 3×3×2 k-points, 500 eV, 5 s (median of 4 runs) on one NVIDIA GB200 GPU
Our DFT code, r²SCAN+rVV10, the forces of a frozen mode: 60 atoms (P1 at rest), 5×4×3 k-points, 500 eV, 9 s (median of 4 runs) on one NVIDIA GB200 GPU
Our DFT code, r²SCAN+rVV10, the forces of a frozen mode: 60 atoms (P1 at rest), 3×3×2 k-points, 650 eV, 6 s (median of 4 runs) on one NVIDIA GB200 GPU
```

### Limits

Only Γ was calculated, so these modes say nothing of distortions that enlarge the cell. They are harmonic, at 0 K.

## Permittivity and Born charges: polymorph F1 of K4TlSb6AuO18

Polymorph F1 of K4TlSb6AuO18 has several orderings, and each that is calculated stands for those nearest to it. At 300 K, ordering F1-14 (P1) stands for 64% and ordering F1-3 (P1) stands for 26% of the polymorph. Orderings that stand for the other 10% weren't taken further.

### Ordering F1-14 (P1)

#### The electrons' response

A steady field polarises the electrons while the nuclei stay where they are. Density-functional perturbation theory gives that response, local fields included, here in r²SCAN in our DFT code, starting from a mesh of 3×3×2 k-points. The cell is the one that was relaxed for the vibrations, in r²SCAN+rVV10, and the axes are its Cartesian ones. The gap in this run is 2.46 eV.

It printed the following, with the sites numbered from 0 in the order O1, O2, O3, O4, O5, O6, O7, O8, O9, O10, O11, O12, O13, O14, O15, O16, O17, O18, O19, O20, O21, O22, O23, O24, O25, O26, O27, O28, O29, O30, O31, O32, O33, O34, O35, O36, K1, K2, K3, K4, K5, K6, K7, K8, Sb1, Sb2, Sb3, Sb4, Sb5, Sb6, Sb7, Sb8, Sb9, Sb10, Sb11, Sb12, Au1, Au2, Tl1, Tl2.

```
  ε∞ (high-frequency dielectric tensor):
        3.653526     0.010342     0.001583
        0.010342     3.527515    -0.005154
        0.001583    -0.005154     3.201641
  Born effective charges Z* (e; rows j = field, columns β = displacement):
    site 0:
        -1.35329    0.48652   -0.33455
         0.48906   -1.79177    0.07234
        -0.29009   -0.03930   -1.96074
    site 1:
        -1.63692   -0.58806    0.13871
        -0.64060   -2.52829   -0.11080
         0.22496   -0.03097   -1.23283
    site 2:
        -2.59251   -0.00876    0.00946
        -0.04728   -1.74926    0.56833
        -0.00271    0.57181   -1.51252
    site 3:
        -1.66516    0.49471    0.22543
         0.56640   -2.32556    0.02464
         0.30743   -0.01805   -1.58472
    site 4:
        -1.73408   -0.43710   -0.24264
        -0.45494   -2.29334    0.20890
        -0.22651    0.28022   -1.69885
    site 5:
        -2.49591    0.01898   -0.00455
         0.01474   -1.38058   -0.07705
        -0.04917   -0.26948   -1.63705
    site 6:
        -1.67400   -0.47311    0.16149
        -0.47855   -2.30247   -0.13915
         0.31475   -0.01777   -1.57654
    site 7:
        -1.75514    0.47310   -0.15966
         0.49045   -2.24966   -0.05653
        -0.27883   -0.21455   -1.69815
    site 8:
        -2.64163   -0.01294   -0.04752
        -0.04991   -1.46974    0.34108
        -0.07486    0.33868   -1.67728
    site 9:
        -1.97050   -0.64535   -0.37916
        -0.49794   -2.12749    0.28472
        -0.39513    0.18444   -1.61591
    site 10:
        -1.66034    0.55545    0.18632
         0.66757   -2.42906   -0.08538
         0.27384   -0.08107   -1.18078
    site 11:
        -2.44318   -0.04264   -0.00934
        -0.04688   -1.63311    0.33659
        -0.04318    0.03740   -1.52400
    site 12:
        -1.69118    0.59647   -0.09225
         0.65493   -2.42023    0.11683
        -0.16810    0.06593   -1.27306
    site 13:
        -1.99018   -0.35712    0.56072
        -0.29740   -2.35148   -0.38586
         0.34569   -0.43407   -1.40846
    site 14:
        -2.48133    0.00754   -0.06269
         0.06922   -1.42704    0.08362
        -0.03859    0.07841   -1.21108
    site 15:
        -1.77374    0.45839    0.31938
         0.46807   -2.30429    0.14624
         0.24133    0.20235   -1.73929
    site 16:
        -1.70044   -0.44309   -0.09569
        -0.47466   -2.24422    0.08966
        -0.22631    0.24384   -1.70463
    site 17:
        -2.56425    0.01738   -0.10404
         0.01419   -1.37105   -0.16313
         0.00499   -0.29892   -1.63167
    site 18:
        -1.79238   -0.53621    0.33386
        -0.44595   -2.31604   -0.14720
         0.22392   -0.17467   -1.66010
    site 19:
        -1.69521    0.49065   -0.10168
         0.55571   -2.27187   -0.12583
        -0.23110   -0.11250   -1.55508
    site 20:
        -2.45279   -0.01120   -0.04971
        -0.00502   -1.46228    0.17096
        -0.03830    0.22522   -1.57372
    site 21:
        -1.27665   -0.50997   -0.11374
        -0.46191   -1.77165    0.03729
        -0.19669    0.12190   -2.00605
    site 22:
        -1.99002    0.61615    0.55195
         0.45754   -2.09564    0.26146
         0.45880    0.20372   -1.49656
    site 23:
        -2.76350    0.04962   -0.14405
         0.06205   -1.30530   -0.02747
        -0.09700   -0.13965   -1.47029
    site 24:
        -2.04903    0.31435   -0.27189
         0.27401   -2.15481   -0.37824
        -0.14526   -0.44653   -1.71714
    site 25:
        -1.37007   -0.41987    0.43957
        -0.52454   -1.84421    0.08083
         0.34476   -0.10721   -2.02248
    site 26:
        -2.73751    0.11164   -0.25689
         0.08581   -1.13244    0.06375
        -0.29814    0.13948   -1.51243
    site 27:
        -1.65601    0.41636    0.17316
         0.43152   -2.18503   -0.02063
         0.26458    0.11345   -1.65925
    site 28:
        -1.69754   -0.53011   -0.16867
        -0.59846   -2.35996    0.08238
        -0.22400    0.13839   -1.61911
    site 29:
        -2.63992    0.02495   -0.09697
         0.02440   -1.47117   -0.30768
        -0.11677   -0.37531   -1.69078
    site 30:
        -1.70325   -0.46418    0.20887
        -0.49019   -2.25602    0.00306
         0.34937   -0.07093   -1.74385
    site 31:
        -1.74005    0.50606   -0.28131
         0.49188   -2.28073   -0.23930
        -0.22310   -0.30693   -1.72701
    site 32:
        -2.47643    0.03167   -0.12708
        -0.02427   -1.36348    0.17978
        -0.04680    0.30083   -1.73934
    site 33:
        -1.74556   -0.59280   -0.20074
        -0.64366   -2.44322   -0.07705
        -0.21925   -0.03241   -1.30021
    site 34:
        -1.62843    0.55641    0.09731
         0.50951   -2.25855   -0.05586
         0.17341   -0.05127   -1.49908
    site 35:
        -2.25963   -0.00649   -0.08462
         0.04836   -1.11553   -0.66415
        -0.01413   -0.38779   -2.01617
    site 36:
         1.12580    0.01447    0.00700
        -0.02252    1.11838    0.01105
        -0.00455    0.00375    1.76543
    site 37:
         1.12228   -0.01336    0.01546
         0.01912    1.11454   -0.00700
         0.00925    0.00873    1.75826
    site 38:
         1.10853   -0.03072   -0.00823
         0.00576    1.10747    0.00022
        -0.00557    0.01647    1.77920
    site 39:
         1.08518    0.01020    0.02818
        -0.05257    1.37339   -0.00310
         0.02612   -0.01744    1.22022
    site 40:
         1.09745    0.02578    0.00738
        -0.00962    1.09254    0.00241
         0.01710   -0.00671    1.78516
    site 41:
         1.09268   -0.01456   -0.00371
         0.02309    1.11971    0.00352
        -0.00162   -0.02140    1.78122
    site 42:
         1.19246    0.07884   -0.01842
         0.14127    1.31137    0.08307
        -0.01915    0.07750    1.23503
    site 43:
         1.11173    0.02097   -0.00749
        -0.01606    1.11973   -0.02021
        -0.00681    0.00321    1.77126
    site 44:
         4.83878    0.18726   -0.08988
         0.43832    5.04718   -0.13837
         0.00436   -0.14229    2.94138
    site 45:
         5.06439    0.01783    0.16219
         0.22629    5.05439   -0.16262
         0.19310   -0.50995    3.08435
    site 46:
         4.77355   -0.10027    0.00834
        -0.49303    5.02744   -0.13599
        -0.02453   -0.13201    2.94490
    site 47:
         5.01083   -0.04703   -0.17279
        -0.09322    4.84571   -0.24497
        -0.25259   -0.59357    3.12299
    site 48:
         4.98554    0.00569    0.02876
         0.07926    4.69556   -0.14153
        -0.00521   -0.00550    3.04740
    site 49:
         4.76303   -0.12284   -0.11047
        -0.22175    5.27508    0.01060
         0.14700    0.15627    2.78784
    site 50:
         5.09331   -0.13363   -0.05970
        -0.11415    4.67289   -0.22103
        -0.15172   -0.49911    3.11420
    site 51:
         4.73974   -0.00323    0.07523
         0.06732    5.15735    0.12208
        -0.17903    0.33066    2.87134
    site 52:
         4.86842   -0.08495    0.00649
        -0.37817    4.96602    0.33332
        -0.19249    0.67849    3.23191
    site 53:
         4.76742   -0.28224   -0.00141
        -0.07159    4.51141    0.12628
         0.12837    0.39159    3.23509
    site 54:
         4.82581    0.17016    0.17698
         0.28014    4.96574    0.29984
         0.53542    0.29648    3.12785
    site 55:
         5.15809    0.24480   -0.02320
         0.08688    4.55224    0.18107
         0.01662    0.44020    3.10490
    site 56:
        -0.13271    0.00420    0.12737
        -0.00839    0.04615   -0.03797
         0.01579   -0.03985    1.83610
    site 57:
         0.23531   -0.01202   -0.14390
        -0.02532   -0.13870    0.25372
        -0.11704    0.12767    1.92269
    site 58:
         1.65128   -0.11526   -0.05703
        -0.08565    1.08569   -0.51563
        -0.02879   -0.26873    2.36521
    site 59:
         1.91889    0.03253    0.07605
         0.03134    1.36527    0.11009
         0.01215    0.06887    2.04226
  Z* charge neutrality: 5.962e-2 e pre-enforcement
  solved inside a basis spanned on kpoints, on 6×6×4 k-points, taken by the longest dipole's decay: ε∞ is read to err by 2.8e-2, Z* by 1.4e-1 e
```

From the change between its meshes, our DFT code puts the error of ε∞ at 0.028 and that of the charges at 0.14 e.

The principal values of the electronic permittivity ε∞ are 3.202, 3.527 and 3.654, with a mean of 3.461. Their square roots, 1.789, 1.878 and 1.912, are the refractive indices well below the gap and above the vibrations.

#### Born charges

A Born charge Z*(αβ) is the dipole along α that appears for each Å that the atom moves along β, which is also the force along β in a field along α. The charges have to sum to zero over the cell. Our DFT code's raw ones missed that by 0.06 e, which it took off itself. The printed tensors come to the following in e, for one atom of each site:

| Site | Atoms | Mean | Principal values of the symmetric part |
| --- | --- | --- | --- |
| O1 | 1 | -1.702 | -2.25 -1.88 -0.97 |
| O2 | 1 | -1.799 | -2.84 -1.48 -1.08 |
| O3 | 1 | -1.951 | -2.59 -2.21 -1.05 |
| O4 | 1 | -1.858 | -2.64 -1.72 -1.22 |
| O5 | 1 | -1.909 | -2.55 -1.92 -1.25 |
| O6 | 1 | -1.838 | -2.50 -1.72 -1.29 |
| O7 | 1 | -1.851 | -2.56 -1.76 -1.24 |
| O8 | 1 | -1.901 | -2.54 -1.86 -1.30 |
| O9 | 1 | -1.930 | -2.65 -1.93 -1.22 |
| O10 | 1 | -1.905 | -2.63 -1.99 -1.09 |
| O11 | 1 | -1.757 | -2.79 -1.42 -1.06 |
| O12 | 1 | -1.867 | -2.45 -1.77 -1.38 |
| O13 | 1 | -1.795 | -2.79 -1.37 -1.22 |
| O14 | 1 | -1.917 | -2.57 -2.22 -0.97 |
| O15 | 1 | -1.706 | -2.48 -1.45 -1.18 |
| O16 | 1 | -1.939 | -2.57 -1.97 -1.27 |
| O17 | 1 | -1.883 | -2.51 -1.83 -1.31 |
| O18 | 1 | -1.856 | -2.57 -1.77 -1.23 |
| O19 | 1 | -1.923 | -2.61 -1.91 -1.25 |
| O20 | 1 | -1.841 | -2.58 -1.69 -1.25 |
| O21 | 1 | -1.830 | -2.45 -1.72 -1.31 |
| O22 | 1 | -1.685 | -2.07 -2.03 -0.95 |
| O23 | 1 | -1.861 | -2.61 -2.01 -0.96 |
| O24 | 1 | -1.846 | -2.78 -1.50 -1.26 |
| O25 | 1 | -1.974 | -2.47 -2.13 -1.32 |
| O26 | 1 | -1.746 | -2.32 -1.95 -0.97 |
| O27 | 1 | -1.794 | -2.81 -1.47 -1.11 |
| O28 | 1 | -1.833 | -2.43 -1.78 -1.29 |
| O29 | 1 | -1.892 | -2.68 -1.75 -1.24 |
| O30 | 1 | -1.934 | -2.65 -1.93 -1.22 |
| O31 | 1 | -1.901 | -2.55 -1.88 -1.28 |
| O32 | 1 | -1.916 | -2.59 -1.96 -1.20 |
| O33 | 1 | -1.860 | -2.49 -1.85 -1.25 |
| O34 | 1 | -1.830 | -2.82 -1.50 -1.17 |
| O35 | 1 | -1.795 | -2.57 -1.53 -1.28 |
| O36 | 1 | -1.797 | -2.30 -2.22 -0.87 |
| K1 | 1 | 1.337 | 1.12 1.13 1.77 |
| K2 | 1 | 1.332 | 1.11 1.12 1.76 |
| K3 | 1 | 1.332 | 1.10 1.12 1.78 |
| K4 | 1 | 1.226 | 1.08 1.22 1.38 |
| K5 | 1 | 1.325 | 1.09 1.10 1.79 |
| K6 | 1 | 1.331 | 1.09 1.12 1.78 |
| K7 | 1 | 1.246 | 1.10 1.24 1.40 |
| K8 | 1 | 1.334 | 1.11 1.12 1.77 |
| Sb1 | 1 | 4.276 | 2.93 4.61 5.28 |
| Sb2 | 1 | 4.401 | 3.01 5.00 5.19 |
| Sb3 | 1 | 4.249 | 2.94 4.58 5.23 |
| Sb4 | 1 | 4.327 | 3.00 4.94 5.04 |
| Sb5 | 1 | 4.243 | 3.04 4.69 4.99 |
| Sb6 | 1 | 4.275 | 2.78 4.71 5.33 |
| Sb7 | 1 | 4.293 | 3.03 4.73 5.13 |
| Sb8 | 1 | 4.256 | 2.85 4.74 5.18 |
| Sb9 | 1 | 4.355 | 3.09 4.71 5.26 |
| Sb10 | 1 | 4.171 | 3.18 4.47 4.86 |
| Sb11 | 1 | 4.306 | 3.02 4.67 5.23 |
| Sb12 | 1 | 4.272 | 3.04 4.57 5.20 |
| Au1 | 1 | 0.583 | -0.14 0.05 1.84 |
| Au2 | 1 | 0.673 | -0.16 0.23 1.95 |
| Tl1 | 1 | 1.701 | 0.96 1.67 2.48 |
| Tl2 | 1 | 1.775 | 1.35 1.90 2.07 |

The mean Born charges are -1.85 on O (nominally -2), +1.31 on K (nominally +1), +4.29 on Sb (nominally +5), +0.63 on Au (nominally +1) and +1.74 on Tl (nominally +1). A Born charge differs from the ion's own charge because electrons shift along the bonds as their lengths change. The nominal charges are only those assumed for the formula, and needn't be the ions' own.

#### The lattice's part

In a slow field the ions move too, along the modes that were calculated for the vibrations at Γ. A mode with the mass-weighted eigenvector e has the dipole p(α) = Σ Z*(αβ) e(β)/√m, summed over the atoms, and adds 4π(e²/4πε₀) p(α) p(β)/(V ω²) to the permittivity, where e²/4πε₀ = 14.400 eV Å.

For the mode that adds most, at 179 cm⁻¹ (A), |p|² is 0.46546 e²/amu, ω² is 0.11734 eV/Å²/amu and V is 928.20 Å³. So it adds 4π × 14.400 × 0.46546/(928.20 × 0.11734) = 0.773 to the trace, or 0.258 to the mean. All the real modes that carry a dipole follow.

| cm⁻¹ | Symmetry | Dipole p (e/√amu) | Δε xx | yy | zz | yz | xz | xy | Mean |
| --- | --- | --- | --- | --- | --- | --- | --- | --- | --- |
| 36.6 | A | 0.0134 0.0976 0.0351 | 0.007 | 0.378 | 0.049 | 0.136 | 0.019 | 0.052 | 0.145 |
| 38.5 | A | 0.0322 0.0150 -0.0126 | 0.037 | 0.008 | 0.006 | -0.007 | -0.015 | 0.017 | 0.017 |
| 41.8 | A | 0.0122 0.0316 0.0181 | 0.005 | 0.030 | 0.010 | 0.017 | 0.007 | 0.012 | 0.015 |
| 45.2 | A | 0.1148 0.0118 0.0009 | 0.342 | 0.004 | 0.000 | 0.000 | 0.003 | 0.035 | 0.115 |
| 52.6 | A | 0.0850 -0.1073 -0.0481 | 0.139 | 0.221 | 0.044 | 0.099 | -0.078 | -0.175 | 0.135 |
| 56.2 | A | 0.0169 0.0369 0.0183 | 0.005 | 0.023 | 0.006 | 0.011 | 0.005 | 0.010 | 0.011 |
| 62.9 | A | 0.0417 -0.0342 0.0050 | 0.023 | 0.016 | 0.000 | -0.002 | 0.003 | -0.019 | 0.013 |
| 65.5 | A | 0.0124 -0.0567 0.0740 | 0.002 | 0.040 | 0.068 | -0.052 | 0.011 | -0.009 | 0.036 |
| 67.7 | A | -0.0560 -0.0141 -0.0304 | 0.036 | 0.002 | 0.011 | 0.005 | 0.020 | 0.009 | 0.016 |
| 71.3 | A | -0.0274 0.0028 -0.0297 | 0.008 | 0.000 | 0.009 | -0.001 | 0.008 | -0.001 | 0.006 |
| 73.7 | A | 0.0398 -0.0833 0.1654 | 0.015 | 0.068 | 0.267 | -0.134 | 0.064 | -0.032 | 0.117 |
| 78.7 | A | 0.0495 -0.0387 -0.1049 | 0.021 | 0.013 | 0.094 | 0.035 | -0.044 | -0.016 | 0.043 |
| 81.3 | A | 0.0445 0.0806 -0.0364 | 0.016 | 0.052 | 0.011 | -0.023 | -0.013 | 0.029 | 0.026 |
| 83.1 | A | 0.0311 0.0060 -0.0177 | 0.007 | 0.000 | 0.002 | -0.001 | -0.004 | 0.001 | 0.003 |
| 86.4 | A | -0.0809 0.0248 -0.0429 | 0.047 | 0.004 | 0.013 | -0.008 | 0.025 | -0.014 | 0.021 |
| 89.6 | A | 0.0089 0.0330 -0.0528 | 0.001 | 0.007 | 0.018 | -0.012 | -0.003 | 0.002 | 0.009 |
| 92.0 | A | -0.0588 0.0340 -0.1194 | 0.022 | 0.007 | 0.089 | -0.025 | 0.044 | -0.013 | 0.039 |
| 94.8 | A | -0.0234 0.0037 -0.0512 | 0.003 | 0.000 | 0.015 | -0.001 | 0.007 | -0.001 | 0.006 |
| 98.1 | A | 0.0436 0.0074 0.0011 | 0.010 | 0.000 | 0.000 | 0.000 | 0.000 | 0.002 | 0.004 |
| 103.3 | A | -0.0318 -0.0246 -0.0496 | 0.005 | 0.003 | 0.012 | 0.006 | 0.008 | 0.004 | 0.007 |
| 107.9 | A | -0.0292 -0.0596 0.0363 | 0.004 | 0.016 | 0.006 | -0.010 | -0.005 | 0.008 | 0.009 |
| 110.0 | A | 0.0132 0.1313 -0.0995 | 0.001 | 0.076 | 0.043 | -0.057 | -0.006 | 0.008 | 0.040 |
| 110.2 | A | -0.0727 -0.0600 0.0641 | 0.023 | 0.016 | 0.018 | -0.017 | -0.020 | 0.019 | 0.019 |
| 111.2 | A | -0.0402 -0.0435 0.0325 | 0.007 | 0.008 | 0.005 | -0.006 | -0.006 | 0.007 | 0.007 |
| 112.3 | A | 0.0911 0.0223 -0.0057 | 0.035 | 0.002 | 0.000 | -0.001 | -0.002 | 0.009 | 0.012 |
| 113.7 | A | 0.0440 0.0370 -0.0194 | 0.008 | 0.006 | 0.002 | -0.003 | -0.004 | 0.007 | 0.005 |
| 114.7 | A | -0.0450 -0.0377 -0.0090 | 0.008 | 0.006 | 0.000 | 0.001 | 0.002 | 0.007 | 0.005 |
| 115.5 | A | -0.0054 -0.0035 0.0428 | 0.000 | 0.000 | 0.007 | -0.001 | -0.001 | 0.000 | 0.002 |
| 123.6 | A | 0.0595 0.0163 -0.1239 | 0.012 | 0.001 | 0.053 | -0.007 | -0.026 | 0.003 | 0.022 |
| 124.5 | A | -0.0032 0.0267 0.0600 | 0.000 | 0.002 | 0.012 | 0.005 | -0.001 | 0.000 | 0.005 |
| 126.6 | A | -0.1690 -0.0542 0.0145 | 0.094 | 0.010 | 0.001 | -0.003 | -0.008 | 0.030 | 0.035 |
| 128.3 | A | 0.0078 -0.1230 0.0869 | 0.000 | 0.049 | 0.024 | -0.034 | 0.002 | -0.003 | 0.024 |
| 129.3 | A | 0.0858 -0.0238 0.0182 | 0.023 | 0.002 | 0.001 | -0.001 | 0.005 | -0.006 | 0.009 |
| 131.3 | A | -0.0127 -0.1758 -0.0472 | 0.000 | 0.095 | 0.007 | 0.026 | 0.002 | 0.007 | 0.034 |
| 132.8 | A | 0.0349 -0.2847 0.0056 | 0.004 | 0.244 | 0.000 | -0.005 | 0.001 | -0.030 | 0.082 |
| 134.4 | A | -0.3368 0.0143 0.0431 | 0.333 | 0.001 | 0.005 | 0.002 | -0.043 | -0.014 | 0.113 |
| 138.7 | A | -0.0511 -0.1107 -0.1342 | 0.007 | 0.034 | 0.050 | 0.041 | 0.019 | 0.016 | 0.030 |
| 142.6 | A | -0.0508 -0.0638 -0.0734 | 0.007 | 0.011 | 0.014 | 0.012 | 0.010 | 0.008 | 0.010 |
| 150.4 | A | 0.0552 -0.0465 0.1090 | 0.007 | 0.005 | 0.028 | -0.012 | 0.014 | -0.006 | 0.013 |
| 153.5 | A | -0.0144 -0.0541 0.2769 | 0.000 | 0.007 | 0.172 | -0.034 | -0.009 | 0.002 | 0.060 |
| 155.5 | A | -0.0223 0.0410 0.0252 | 0.001 | 0.004 | 0.001 | 0.002 | -0.001 | -0.002 | 0.002 |
| 159.0 | A | -0.0174 0.0507 -0.1686 | 0.001 | 0.005 | 0.060 | -0.018 | 0.006 | -0.002 | 0.022 |
| 160.4 | A | 0.0406 -0.0176 0.1883 | 0.003 | 0.001 | 0.073 | -0.007 | 0.016 | -0.001 | 0.026 |
| 160.9 | A | 0.0086 -0.0107 0.1880 | 0.000 | 0.000 | 0.072 | -0.004 | 0.003 | 0.000 | 0.024 |
| 162.8 | A | -0.0078 0.0029 0.1095 | 0.000 | 0.000 | 0.024 | 0.001 | -0.002 | 0.000 | 0.008 |
| 164.4 | A | 0.0030 0.0226 0.0485 | 0.000 | 0.001 | 0.005 | 0.002 | 0.000 | 0.000 | 0.002 |
| 165.1 | A | 0.0421 0.0234 -0.1519 | 0.003 | 0.001 | 0.045 | -0.007 | -0.012 | 0.002 | 0.016 |
| 167.0 | A | -0.0276 -0.0114 0.1798 | 0.001 | 0.000 | 0.061 | -0.004 | -0.009 | 0.001 | 0.021 |
| 169.1 | A | 0.0326 -0.0046 -0.0925 | 0.002 | 0.000 | 0.016 | 0.001 | -0.006 | 0.000 | 0.006 |
| 170.1 | A | 0.0124 0.0308 0.0358 | 0.000 | 0.002 | 0.002 | 0.002 | 0.001 | 0.001 | 0.001 |
| 172.6 | A | 0.0151 0.0101 0.0517 | 0.000 | 0.000 | 0.005 | 0.001 | 0.001 | 0.000 | 0.002 |
| 178.6 | A | -0.0038 -0.0184 -0.6820 | 0.000 | 0.001 | 0.773 | 0.021 | 0.004 | 0.000 | 0.258 |
| 188.4 | A | -0.0167 -0.0247 -0.2029 | 0.000 | 0.001 | 0.061 | 0.007 | 0.005 | 0.001 | 0.021 |
| 192.5 | A | 0.0328 0.0202 -0.0249 | 0.002 | 0.001 | 0.001 | -0.001 | -0.001 | 0.001 | 0.001 |
| 194.6 | A | -0.0241 0.0037 0.0286 | 0.001 | 0.000 | 0.001 | 0.000 | -0.001 | 0.000 | 0.001 |
| 196.3 | A | 0.0508 -0.0321 -0.0111 | 0.004 | 0.001 | 0.000 | 0.000 | -0.001 | -0.002 | 0.002 |
| 198.9 | A | 0.0306 0.0415 0.0621 | 0.001 | 0.002 | 0.005 | 0.003 | 0.003 | 0.002 | 0.003 |
| 200.0 | A | -0.0304 0.0013 -0.0197 | 0.001 | 0.000 | 0.001 | 0.000 | 0.001 | 0.000 | 0.001 |
| 201.7 | A | 0.0061 0.0094 0.0044 | 0.000 | 0.000 | 0.000 | 0.000 | 0.000 | 0.000 | 0.000 |
| 203.6 | A | -0.0164 0.0503 0.0185 | 0.000 | 0.003 | 0.000 | 0.001 | 0.000 | -0.001 | 0.001 |
| 204.2 | A | -0.0132 -0.0082 -0.0099 | 0.000 | 0.000 | 0.000 | 0.000 | 0.000 | 0.000 | 0.000 |
| 207.7 | A | -0.0021 -0.0047 -0.1020 | 0.000 | 0.000 | 0.013 | 0.001 | 0.000 | 0.000 | 0.004 |
| 209.4 | A | 0.0202 0.0015 0.0945 | 0.000 | 0.000 | 0.011 | 0.000 | 0.002 | 0.000 | 0.004 |
| 211.2 | A | -0.0195 0.0260 0.0138 | 0.000 | 0.001 | 0.000 | 0.000 | 0.000 | -0.001 | 0.000 |
| 214.6 | A | 0.0226 0.0421 0.1134 | 0.001 | 0.002 | 0.015 | 0.005 | 0.003 | 0.001 | 0.006 |
| 215.3 | A | 0.0185 -0.0842 -0.0472 | 0.000 | 0.008 | 0.003 | 0.005 | -0.001 | -0.002 | 0.004 |
| 220.9 | A | 0.0263 0.0164 -0.0239 | 0.001 | 0.000 | 0.001 | 0.000 | -0.001 | 0.000 | 0.001 |
| 224.9 | A | -0.0504 0.0465 -0.0873 | 0.003 | 0.002 | 0.008 | -0.004 | 0.005 | -0.002 | 0.004 |
| 226.0 | A | 0.0000 -0.0503 0.0182 | 0.000 | 0.003 | 0.000 | -0.001 | 0.000 | 0.000 | 0.001 |
| 231.6 | A | -0.0305 0.0485 0.0378 | 0.001 | 0.002 | 0.001 | 0.002 | -0.001 | -0.001 | 0.002 |
| 233.4 | A | 0.0079 0.0327 0.0086 | 0.000 | 0.001 | 0.000 | 0.000 | 0.000 | 0.000 | 0.000 |
| 239.8 | A | 0.0337 -0.0210 -0.0048 | 0.001 | 0.000 | 0.000 | 0.000 | 0.000 | -0.001 | 0.000 |
| 242.7 | A | -0.0750 0.0216 -0.0175 | 0.005 | 0.000 | 0.000 | 0.000 | 0.001 | -0.001 | 0.002 |
| 244.2 | A | 0.0222 -0.0815 0.0281 | 0.000 | 0.006 | 0.001 | -0.002 | 0.001 | -0.002 | 0.002 |
| 247.5 | A | 0.0011 0.1719 0.0009 | 0.000 | 0.026 | 0.000 | 0.000 | 0.000 | 0.000 | 0.009 |
| 252.0 | A | -0.0228 0.0683 0.0166 | 0.000 | 0.004 | 0.000 | 0.001 | 0.000 | -0.001 | 0.002 |
| 257.2 | A | 0.1690 0.0957 -0.0107 | 0.023 | 0.007 | 0.000 | -0.001 | -0.001 | 0.013 | 0.010 |
| 259.2 | A | 0.2754 -0.0855 -0.0048 | 0.060 | 0.006 | 0.000 | 0.000 | -0.001 | -0.019 | 0.022 |
| 263.4 | A | -0.2130 0.0332 0.0061 | 0.035 | 0.001 | 0.000 | 0.000 | -0.001 | -0.005 | 0.012 |
| 266.0 | A | 0.0086 -0.0322 0.0138 | 0.000 | 0.001 | 0.000 | 0.000 | 0.000 | 0.000 | 0.000 |
| 271.0 | A | 0.1202 0.0072 0.1380 | 0.010 | 0.000 | 0.014 | 0.001 | 0.012 | 0.001 | 0.008 |
| 272.9 | A | -0.0181 0.0807 0.0707 | 0.000 | 0.005 | 0.004 | 0.004 | -0.001 | -0.001 | 0.003 |
| 274.4 | A | 0.1915 0.0954 0.0827 | 0.026 | 0.006 | 0.005 | 0.006 | 0.011 | 0.013 | 0.012 |
| 282.7 | A | -0.0040 0.1606 0.0069 | 0.000 | 0.017 | 0.000 | 0.001 | 0.000 | 0.000 | 0.006 |
| 286.2 | A | -0.0088 0.0923 0.0460 | 0.000 | 0.006 | 0.001 | 0.003 | 0.000 | -0.001 | 0.002 |
| 295.6 | A | -0.3994 0.0223 0.0235 | 0.097 | 0.000 | 0.000 | 0.000 | -0.006 | -0.005 | 0.032 |
| 297.9 | A | 0.3837 -0.1439 -0.0322 | 0.088 | 0.012 | 0.001 | 0.003 | -0.007 | -0.033 | 0.034 |
| 299.1 | A | -0.6316 -0.7449 0.0974 | 0.236 | 0.329 | 0.006 | -0.043 | -0.036 | 0.279 | 0.190 |
| 299.8 | A | 0.3775 -0.6060 -0.0041 | 0.084 | 0.217 | 0.000 | 0.001 | -0.001 | -0.135 | 0.100 |
| 304.7 | A | -0.0051 0.0352 -0.0059 | 0.000 | 0.001 | 0.000 | 0.000 | 0.000 | 0.000 | 0.000 |
| 306.1 | A | -0.2603 0.0297 -0.0496 | 0.038 | 0.000 | 0.001 | -0.001 | 0.007 | -0.004 | 0.013 |
| 307.4 | A | -0.1310 -0.0753 0.0160 | 0.010 | 0.003 | 0.000 | -0.001 | -0.001 | 0.006 | 0.004 |
| 308.7 | A | 0.0321 -0.0922 -0.0223 | 0.001 | 0.005 | 0.000 | 0.001 | 0.000 | -0.002 | 0.002 |
| 309.1 | A | 0.3272 -0.0183 -0.0030 | 0.059 | 0.000 | 0.000 | 0.000 | -0.001 | -0.003 | 0.020 |
| 309.8 | A | 0.0039 -0.4422 0.0304 | 0.000 | 0.108 | 0.001 | -0.007 | 0.000 | -0.001 | 0.036 |
| 313.3 | A | -0.5561 -0.0572 0.0687 | 0.167 | 0.002 | 0.003 | -0.002 | -0.021 | 0.017 | 0.057 |
| 314.0 | A | 0.3289 -0.1762 -0.0046 | 0.058 | 0.017 | 0.000 | 0.000 | -0.001 | -0.031 | 0.025 |
| 316.1 | A | 0.1241 1.0550 0.0822 | 0.008 | 0.590 | 0.004 | 0.046 | 0.005 | 0.069 | 0.201 |
| 318.4 | A | 0.1029 0.5031 -0.0226 | 0.006 | 0.132 | 0.000 | -0.006 | -0.001 | 0.027 | 0.046 |
| 320.8 | A | 0.0867 -0.7352 0.0212 | 0.004 | 0.278 | 0.000 | -0.008 | 0.001 | -0.033 | 0.094 |
| 323.9 | A | -1.1902 0.2259 -0.0445 | 0.716 | 0.026 | 0.001 | -0.005 | 0.027 | -0.136 | 0.248 |
| 367.0 | A | -0.0436 0.0427 -0.0690 | 0.001 | 0.001 | 0.002 | -0.001 | 0.001 | -0.001 | 0.001 |
| 372.1 | A | 0.0063 0.0766 0.0028 | 0.000 | 0.002 | 0.000 | 0.000 | 0.000 | 0.000 | 0.001 |
| 376.4 | A | -0.1809 0.1775 0.1129 | 0.012 | 0.012 | 0.005 | 0.008 | -0.008 | -0.012 | 0.010 |
| 383.4 | A | -0.1133 -0.1591 -0.0442 | 0.005 | 0.009 | 0.001 | 0.003 | 0.002 | 0.007 | 0.005 |
| 463.3 | A | 0.5844 0.0388 -0.0166 | 0.084 | 0.000 | 0.000 | 0.000 | -0.002 | 0.006 | 0.028 |
| 465.0 | A | -0.5467 0.1369 -0.0122 | 0.073 | 0.005 | 0.000 | 0.000 | 0.002 | -0.018 | 0.026 |
| 469.0 | A | -0.1904 -0.0959 -0.0355 | 0.009 | 0.002 | 0.000 | 0.001 | 0.002 | 0.004 | 0.004 |
| 471.3 | A | 0.1142 0.1689 0.0277 | 0.003 | 0.007 | 0.000 | 0.001 | 0.001 | 0.005 | 0.003 |
| 480.1 | A | -0.1409 0.3937 -0.0027 | 0.005 | 0.036 | 0.000 | 0.000 | 0.000 | -0.013 | 0.013 |
| 482.7 | A | 0.0435 -0.4498 -0.0414 | 0.000 | 0.046 | 0.000 | 0.004 | 0.000 | -0.004 | 0.016 |
| 487.4 | A | -0.0075 -0.2834 -0.0718 | 0.000 | 0.018 | 0.001 | 0.005 | 0.000 | 0.000 | 0.006 |
| 489.5 | A | -0.2966 -0.2484 -0.0331 | 0.019 | 0.014 | 0.000 | 0.002 | 0.002 | 0.016 | 0.011 |
| 503.1 | A | -0.6562 -0.9733 -0.0647 | 0.090 | 0.198 | 0.001 | 0.013 | 0.009 | 0.134 | 0.096 |
| 504.2 | A | -1.2526 1.2411 -0.1041 | 0.327 | 0.321 | 0.002 | -0.027 | 0.027 | -0.324 | 0.217 |
| 506.4 | A | 1.0480 1.1419 0.0009 | 0.227 | 0.270 | 0.000 | 0.000 | 0.000 | 0.247 | 0.166 |
| 508.6 | A | 0.3920 -0.4702 0.0726 | 0.031 | 0.045 | 0.001 | -0.007 | 0.006 | -0.038 | 0.026 |
| 520.1 | A | 0.2831 0.1900 -0.0490 | 0.016 | 0.007 | 0.000 | -0.002 | -0.003 | 0.011 | 0.008 |
| 522.9 | A | -0.3217 0.0843 -0.0168 | 0.020 | 0.001 | 0.000 | 0.000 | 0.001 | -0.005 | 0.007 |
| 524.2 | A | 0.1848 -0.1522 -0.0953 | 0.007 | 0.004 | 0.002 | 0.003 | -0.003 | -0.005 | 0.004 |
| 525.3 | A | -0.2789 0.3233 -0.1474 | 0.015 | 0.020 | 0.004 | -0.009 | 0.008 | -0.017 | 0.013 |
| 529.5 | A | 0.0815 -0.2607 -0.2320 | 0.001 | 0.013 | 0.010 | 0.011 | -0.004 | -0.004 | 0.008 |
| 533.2 | A | 0.0368 -0.1618 0.1528 | 0.000 | 0.005 | 0.004 | -0.005 | 0.001 | -0.001 | 0.003 |
| 535.4 | A | -0.3412 -0.6389 0.1595 | 0.022 | 0.075 | 0.005 | -0.019 | -0.010 | 0.040 | 0.034 |
| 536.3 | A | 0.6180 -0.1087 -0.0191 | 0.070 | 0.002 | 0.000 | 0.000 | -0.002 | -0.012 | 0.024 |
| 538.9 | A | -0.8474 0.4890 -0.0660 | 0.131 | 0.044 | 0.001 | -0.006 | 0.010 | -0.076 | 0.059 |
| 539.3 | A | -0.2089 -0.4499 0.1613 | 0.008 | 0.037 | 0.005 | -0.013 | -0.006 | 0.017 | 0.017 |
| 542.2 | A | 0.4972 -0.4479 0.0461 | 0.045 | 0.036 | 0.000 | -0.004 | 0.004 | -0.040 | 0.027 |
| 543.6 | A | -0.0335 0.0729 -0.0164 | 0.000 | 0.001 | 0.000 | 0.000 | 0.000 | 0.000 | 0.000 |
| 544.9 | A | 0.3546 0.3000 0.2689 | 0.022 | 0.016 | 0.013 | 0.014 | 0.017 | 0.019 | 0.017 |
| 546.0 | A | 1.0238 0.1119 -0.0589 | 0.186 | 0.002 | 0.001 | -0.001 | -0.011 | 0.020 | 0.063 |
| 550.1 | A | -0.2114 -0.8487 0.1151 | 0.008 | 0.126 | 0.002 | -0.017 | -0.004 | 0.031 | 0.045 |
| 550.8 | A | 0.6022 0.6922 0.0912 | 0.063 | 0.084 | 0.001 | 0.011 | 0.010 | 0.073 | 0.050 |
| 552.6 | A | -0.2624 0.4086 0.5352 | 0.012 | 0.029 | 0.050 | 0.038 | -0.024 | -0.019 | 0.030 |
| 556.0 | A | 0.6596 -0.1273 0.0636 | 0.075 | 0.003 | 0.001 | -0.001 | 0.007 | -0.014 | 0.026 |
| 560.4 | A | 0.0245 0.1523 -0.5091 | 0.000 | 0.004 | 0.044 | -0.013 | -0.002 | 0.001 | 0.016 |
| 563.4 | A | -0.4269 0.7239 0.3757 | 0.030 | 0.088 | 0.024 | 0.045 | -0.027 | -0.052 | 0.047 |
| 565.4 | A | 0.2333 -0.3961 0.5958 | 0.009 | 0.026 | 0.059 | -0.039 | 0.023 | -0.015 | 0.031 |
| 569.6 | A | -0.4533 0.1696 0.8091 | 0.034 | 0.005 | 0.107 | 0.022 | -0.060 | -0.013 | 0.048 |
| 571.8 | A | 0.3199 0.4313 0.0648 | 0.017 | 0.030 | 0.001 | 0.005 | 0.003 | 0.022 | 0.016 |
| 572.2 | A | -0.0682 -0.0914 0.3280 | 0.001 | 0.001 | 0.017 | -0.005 | -0.004 | 0.001 | 0.007 |
| 577.1 | A | -0.0279 0.0965 0.4747 | 0.000 | 0.001 | 0.036 | 0.007 | -0.002 | 0.000 | 0.012 |
| 578.9 | A | -0.5327 -0.3867 -0.3532 | 0.045 | 0.024 | 0.020 | 0.022 | 0.030 | 0.033 | 0.029 |
| 582.1 | A | -0.1545 -0.0128 0.0301 | 0.004 | 0.000 | 0.000 | 0.000 | -0.001 | 0.000 | 0.001 |
| 584.0 | A | -0.2470 0.1906 -0.5730 | 0.009 | 0.006 | 0.051 | -0.017 | 0.022 | -0.007 | 0.022 |
| 592.3 | A | -0.0462 0.0106 1.8073 | 0.000 | 0.000 | 0.494 | 0.003 | -0.013 | 0.000 | 0.165 |
| 602.2 | A | -0.0054 0.1769 -0.0168 | 0.000 | 0.005 | 0.000 | 0.000 | 0.000 | 0.000 | 0.002 |
| 607.6 | A | 0.2913 -0.0819 0.3544 | 0.012 | 0.001 | 0.018 | -0.004 | 0.015 | -0.003 | 0.010 |
| 638.2 | A | -0.0882 0.0664 0.0604 | 0.001 | 0.001 | 0.000 | 0.001 | -0.001 | -0.001 | 0.001 |
| 641.4 | A | -0.1376 0.0241 -0.1366 | 0.002 | 0.000 | 0.002 | 0.000 | 0.002 | 0.000 | 0.002 |
| 644.6 | A | 0.0219 -0.0647 -0.0153 | 0.000 | 0.001 | 0.000 | 0.000 | 0.000 | 0.000 | 0.000 |
| 645.4 | A | -0.0109 -0.0202 -0.0446 | 0.000 | 0.000 | 0.000 | 0.000 | 0.000 | 0.000 | 0.000 |
| 646.7 | A | 0.0053 0.0797 -0.0988 | 0.000 | 0.001 | 0.001 | -0.001 | 0.000 | 0.000 | 0.001 |
| 648.3 | A | -0.0201 0.0946 -0.0905 | 0.000 | 0.001 | 0.001 | -0.001 | 0.000 | 0.000 | 0.001 |
| 649.4 | A | -0.0548 -0.0326 0.1446 | 0.000 | 0.000 | 0.003 | -0.001 | -0.001 | 0.000 | 0.001 |
| 651.2 | A | -0.0452 -0.0798 -0.0005 | 0.000 | 0.001 | 0.000 | 0.000 | 0.000 | 0.000 | 0.000 |
| 652.4 | A | -0.0612 0.0709 -0.1438 | 0.000 | 0.001 | 0.003 | -0.001 | 0.001 | -0.001 | 0.001 |
| 653.4 | A | -0.0560 0.0344 -0.0929 | 0.000 | 0.000 | 0.001 | 0.000 | 0.001 | 0.000 | 0.001 |
| 656.4 | A | 0.0453 -0.0120 0.0139 | 0.000 | 0.000 | 0.000 | 0.000 | 0.000 | 0.000 | 0.000 |
| 658.1 | A | 0.0355 0.0756 0.0191 | 0.000 | 0.001 | 0.000 | 0.000 | 0.000 | 0.000 | 0.000 |
| 659.0 | A | 0.0346 -0.0678 0.0214 | 0.000 | 0.001 | 0.000 | 0.000 | 0.000 | 0.000 | 0.000 |
| 660.1 | A | -0.1246 0.0830 0.0879 | 0.002 | 0.001 | 0.001 | 0.001 | -0.001 | -0.001 | 0.001 |
| 661.0 | A | 0.0085 -0.0592 -0.1507 | 0.000 | 0.000 | 0.003 | 0.001 | 0.000 | 0.000 | 0.001 |
| 662.3 | A | -0.0147 -0.1178 0.1987 | 0.000 | 0.002 | 0.005 | -0.003 | 0.000 | 0.000 | 0.002 |
| 664.0 | A | -0.0139 0.0316 -0.0116 | 0.000 | 0.000 | 0.000 | 0.000 | 0.000 | 0.000 | 0.000 |
| 664.9 | A | 0.0550 0.0020 0.0465 | 0.000 | 0.000 | 0.000 | 0.000 | 0.000 | 0.000 | 0.000 |
| 665.5 | A | -0.0505 0.0256 -0.0332 | 0.000 | 0.000 | 0.000 | 0.000 | 0.000 | 0.000 | 0.000 |
| 666.8 | A | -0.0420 0.0616 -0.1291 | 0.000 | 0.000 | 0.002 | -0.001 | 0.001 | 0.000 | 0.001 |
| 668.0 | A | 0.0071 -0.0770 -0.0952 | 0.000 | 0.001 | 0.001 | 0.001 | 0.000 | 0.000 | 0.001 |
| 670.8 | A | 0.0181 0.0005 0.1402 | 0.000 | 0.000 | 0.002 | 0.000 | 0.000 | 0.000 | 0.001 |
| 671.0 | A | 0.1162 -0.0316 -0.1701 | 0.002 | 0.000 | 0.003 | 0.001 | -0.002 | 0.000 | 0.002 |
| 673.8 | A | 0.0497 0.0907 -0.0064 | 0.000 | 0.001 | 0.000 | 0.000 | 0.000 | 0.001 | 0.000 |
| 677.4 | A | 0.0025 -0.0300 -0.0249 | 0.000 | 0.000 | 0.000 | 0.000 | 0.000 | 0.000 | 0.000 |
| 692.5 | A | 0.0303 -0.0636 -0.0797 | 0.000 | 0.000 | 0.001 | 0.001 | 0.000 | 0.000 | 0.000 |
| 700.7 | A | -0.0990 -0.0016 0.0616 | 0.001 | 0.000 | 0.000 | 0.000 | -0.001 | 0.000 | 0.000 |
| 708.3 | A | 0.0052 -0.0125 0.4756 | 0.000 | 0.000 | 0.024 | -0.001 | 0.000 | 0.000 | 0.008 |
| 711.4 | A | -0.0138 -0.0728 -0.1456 | 0.000 | 0.001 | 0.002 | 0.001 | 0.000 | 0.000 | 0.001 |

With ε∞, the static permittivity is:

```
 8.502  -0.033   0.008
-0.033   8.535  -0.041
 0.008  -0.041   6.715
```

Its principal values are 6.71, 8.48 and 8.56, with a mean of 7.92, of which the lattice gives 56%. It is the value at fixed cell shape, harmonic and at 0 K.

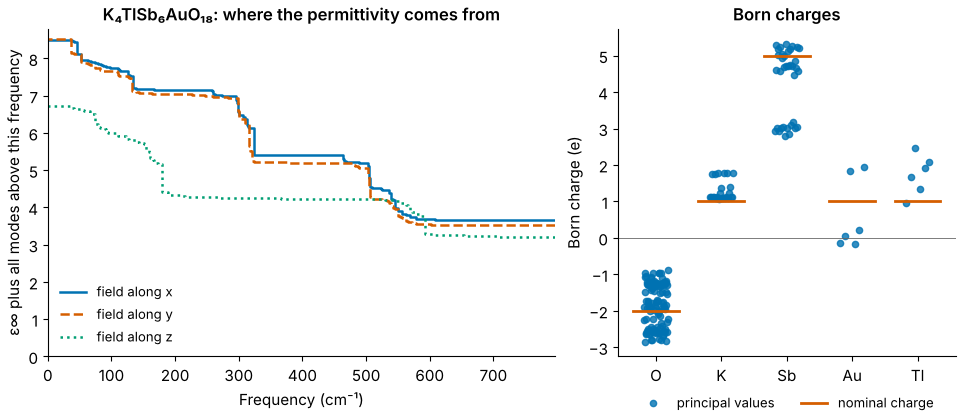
Left: the diagonal entries of the permittivity of ordering F1-14 (P1), as ε∞ plus what each real polar mode adds, summed from the highest mode down, so that they reach the static values at zero frequency. Right: the three principal values of the Born charge of each site, by element.

#### Longitudinal modes

A long longitudinal wave of polarisation carries its own field, which stiffens it. For a wave along the unit vector q, the dynamical matrix gains 4π(e²/4πε₀) (q·p)(q·p)′/(V q·ε∞·q) between any two polar modes. The table has the polar modes' frequencies in cm⁻¹, in order, without that field and for waves along each axis. A row needn't be one mode throughout, since the field mixes them.

| No field | q along x | q along y | q along z |
| --- | --- | --- | --- |
| 36.6 | 36.6 | 37.3 | 36.7 |
| 38.5 | 38.5 | 38.5 | 38.5 |
| 41.8 | 41.8 | 41.9 | 41.8 |
| 45.2 | 46.0 | 45.2 | 45.2 |
| 52.6 | 53.1 | 53.3 | 52.7 |
| 56.2 | 56.2 | 56.3 | 56.2 |
| 62.9 | 63.0 | 63.0 | 62.9 |
| 65.5 | 65.5 | 65.7 | 65.8 |
| 67.7 | 67.9 | 67.7 | 67.8 |
| 71.3 | 71.3 | 71.3 | 71.3 |
| 73.7 | 73.8 | 74.0 | 75.0 |
| 78.7 | 78.8 | 78.8 | 79.4 |
| 81.3 | 81.4 | 81.6 | 81.4 |
| 83.1 | 83.1 | 83.1 | 83.1 |
| 86.4 | 86.7 | 86.4 | 86.5 |
| 89.6 | 89.6 | 89.7 | 89.7 |
| 92.0 | 92.2 | 92.1 | 92.7 |
| 94.8 | 94.9 | 94.8 | 95.0 |
| 98.1 | 98.1 | 98.1 | 98.1 |
| 103.3 | 103.3 | 103.3 | 103.4 |
| 107.9 | 108.0 | 108.0 | 108.0 |
| 110.0 | 110.0 | 110.1 | 110.1 |
| 110.2 | 110.3 | 110.6 | 110.5 |
| 111.2 | 111.3 | 111.3 | 111.3 |
| 112.3 | 112.5 | 112.3 | 112.3 |
| 113.7 | 113.8 | 113.7 | 113.7 |
| 114.7 | 114.8 | 114.8 | 114.7 |
| 115.5 | 115.5 | 115.5 | 115.6 |
| 123.6 | 123.7 | 123.6 | 124.0 |
| 124.5 | 124.5 | 124.5 | 124.6 |
| 126.6 | 127.2 | 126.7 | 126.6 |
| 128.3 | 128.3 | 128.5 | 128.5 |
| 129.3 | 129.5 | 129.3 | 129.3 |
| 131.3 | 131.3 | 131.6 | 131.4 |
| 132.8 | 132.8 | 134.4 | 132.8 |
| 134.4 | 137.5 | 135.4 | 134.5 |
| 138.7 | 138.9 | 139.2 | 139.1 |
| 142.6 | 142.7 | 142.7 | 142.7 |
| 150.4 | 150.5 | 150.5 | 150.6 |
| 153.5 | 153.5 | 153.6 | 154.7 |
| 155.5 | 155.5 | 155.5 | 155.5 |
| 159.0 | 159.0 | 159.0 | 159.3 |
| 160.4 | 160.4 | 160.4 | 160.6 |
| 160.9 | 160.9 | 160.9 | 161.9 |
| 162.8 | 162.8 | 162.8 | 163.2 |
| 164.4 | 164.4 | 164.4 | 164.5 |
| 165.1 | 165.2 | 165.1 | 165.6 |
| 167.0 | 167.0 | 167.0 | 167.7 |
| 169.1 | 169.1 | 169.1 | 169.3 |
| 170.1 | 170.1 | 170.2 | 170.2 |
| 172.6 | 172.6 | 172.6 | 172.6 |
| 178.6 | 178.6 | 178.6 | 187.3 |
| 188.4 | 188.5 | 188.5 | 192.5 |
| 192.5 | 192.5 | 192.5 | 194.5 |
| 194.6 | 194.6 | 194.6 | 196.3 |
| 196.3 | 196.4 | 196.3 | 197.9 |
| 198.9 | 198.9 | 198.9 | 199.9 |
| 200.0 | 200.0 | 200.0 | 200.8 |
| 201.7 | 201.7 | 201.7 | 201.7 |
| 203.6 | 203.7 | 203.7 | 203.7 |
| 204.2 | 204.2 | 204.2 | 204.2 |
| 207.7 | 207.7 | 207.7 | 208.2 |
| 209.4 | 209.4 | 209.4 | 210.4 |
| 211.2 | 211.2 | 211.2 | 211.2 |
| 214.6 | 214.6 | 214.7 | 215.1 |
| 215.3 | 215.3 | 215.4 | 216.0 |
| 220.9 | 220.9 | 220.9 | 220.9 |
| 224.9 | 225.0 | 225.0 | 225.4 |
| 226.0 | 226.0 | 226.1 | 226.1 |
| 231.6 | 231.6 | 231.6 | 231.7 |
| 233.4 | 233.4 | 233.4 | 233.4 |
| 239.8 | 239.8 | 239.8 | 239.8 |
| 242.7 | 242.8 | 242.7 | 242.7 |
| 244.2 | 244.3 | 244.3 | 244.3 |
| 247.5 | 247.5 | 247.8 | 247.5 |
| 252.0 | 252.0 | 252.0 | 252.0 |
| 257.2 | 257.4 | 257.3 | 257.3 |
| 259.2 | 259.8 | 259.2 | 259.2 |
| 263.4 | 263.9 | 263.4 | 263.4 |
| 266.0 | 266.0 | 266.0 | 266.0 |
| 271.0 | 271.2 | 271.0 | 271.5 |
| 272.9 | 272.9 | 273.0 | 273.1 |
| 274.4 | 274.7 | 274.5 | 274.7 |
| 282.7 | 282.7 | 282.8 | 282.7 |
| 286.2 | 286.2 | 286.3 | 286.3 |
| 295.6 | 296.0 | 295.6 | 295.6 |
| 297.9 | 298.1 | 297.9 | 297.9 |
| 299.1 | 299.6 | 299.5 | 299.3 |
| 299.8 | 302.8 | 303.4 | 299.8 |
| 304.7 | 304.7 | 304.7 | 304.7 |
| 306.1 | 306.5 | 306.1 | 306.2 |
| 307.4 | 307.5 | 307.4 | 307.4 |
| 308.7 | 308.7 | 308.8 | 308.8 |
| 309.1 | 309.7 | 309.1 | 309.1 |
| 309.8 | 309.8 | 310.5 | 309.8 |
| 313.3 | 313.8 | 313.3 | 313.4 |
| 314.0 | 315.6 | 314.1 | 314.0 |
| 316.1 | 316.4 | 317.9 | 316.3 |
| 318.4 | 318.4 | 319.7 | 318.4 |
| 320.8 | 320.8 | 323.8 | 320.8 |
| 323.9 | 351.3 | 351.7 | 324.0 |
| 367.0 | 367.1 | 367.1 | 367.1 |
| 372.1 | 372.1 | 372.2 | 372.1 |
| 376.4 | 377.0 | 377.1 | 376.6 |
| 383.4 | 383.7 | 384.0 | 383.5 |
| 463.3 | 464.0 | 463.3 | 463.3 |
| 465.0 | 467.4 | 465.1 | 465.0 |
| 469.0 | 469.5 | 469.1 | 469.1 |
| 471.3 | 471.4 | 471.4 | 471.3 |
| 480.1 | 480.2 | 480.5 | 480.1 |
| 482.7 | 482.7 | 483.5 | 482.7 |
| 487.4 | 487.4 | 487.7 | 487.4 |
| 489.5 | 489.8 | 489.7 | 489.5 |
| 503.1 | 503.3 | 503.4 | 503.1 |
| 504.2 | 505.5 | 505.5 | 504.2 |
| 506.4 | 508.4 | 508.4 | 506.4 |
| 508.6 | 517.8 | 519.6 | 508.7 |
| 520.1 | 521.0 | 522.3 | 520.1 |
| 522.9 | 523.6 | 523.1 | 522.9 |
| 524.2 | 524.5 | 524.4 | 524.2 |
| 525.3 | 526.4 | 527.1 | 525.4 |
| 529.5 | 529.5 | 530.1 | 529.7 |
| 533.2 | 533.2 | 533.3 | 533.3 |
| 535.4 | 535.5 | 536.3 | 535.5 |
| 536.3 | 537.1 | 537.0 | 536.3 |
| 538.9 | 539.3 | 539.1 | 538.9 |
| 539.3 | 541.0 | 541.1 | 539.4 |
| 542.2 | 543.2 | 543.5 | 542.2 |
| 543.6 | 543.6 | 543.9 | 543.6 |
| 544.9 | 545.0 | 545.6 | 545.2 |
| 546.0 | 549.6 | 546.1 | 546.0 |
| 550.1 | 550.3 | 550.5 | 550.2 |
| 550.8 | 552.4 | 552.3 | 550.8 |
| 552.6 | 554.7 | 556.0 | 553.6 |
| 556.0 | 560.4 | 559.9 | 556.0 |
| 560.4 | 562.4 | 560.9 | 561.0 |
| 563.4 | 565.2 | 565.1 | 563.8 |
| 565.4 | 568.3 | 569.4 | 566.4 |
| 569.6 | 571.4 | 571.0 | 571.5 |
| 571.8 | 572.2 | 572.2 | 571.8 |
| 572.2 | 577.0 | 577.0 | 573.5 |
| 577.1 | 577.2 | 578.0 | 577.8 |
| 578.9 | 581.9 | 582.0 | 579.6 |
| 582.1 | 583.7 | 583.8 | 582.1 |
| 584.0 | 592.3 | 592.3 | 584.9 |
| 592.3 | 602.2 | 601.7 | 602.2 |
| 602.2 | 606.3 | 607.5 | 607.0 |
| 607.6 | 637.7 | 637.9 | 638.1 |
| 638.2 | 640.4 | 641.3 | 640.6 |
| 641.4 | 644.5 | 643.7 | 644.5 |
| 644.6 | 645.4 | 645.3 | 645.2 |
| 645.4 | 646.7 | 645.8 | 646.0 |
| 646.7 | 648.3 | 647.6 | 647.6 |
| 648.3 | 649.0 | 649.3 | 648.8 |
| 649.4 | 650.8 | 650.4 | 651.2 |
| 651.2 | 651.9 | 652.0 | 651.3 |
| 652.4 | 653.1 | 653.3 | 653.2 |
| 653.4 | 655.7 | 655.4 | 656.3 |
| 656.4 | 657.1 | 656.4 | 656.9 |
| 658.1 | 658.3 | 658.4 | 658.1 |
| 659.0 | 659.1 | 659.4 | 659.0 |
| 660.1 | 661.0 | 660.6 | 660.3 |
| 661.0 | 662.2 | 661.4 | 661.5 |
| 662.3 | 663.3 | 663.9 | 664.0 |
| 664.0 | 664.0 | 664.9 | 664.7 |
| 664.9 | 665.2 | 665.2 | 665.3 |
| 665.5 | 666.3 | 665.8 | 665.7 |
| 666.8 | 667.5 | 667.3 | 667.5 |
| 668.0 | 668.0 | 669.8 | 669.0 |
| 670.8 | 670.8 | 670.8 | 670.9 |
| 671.0 | 672.9 | 671.3 | 673.8 |
| 673.8 | 674.7 | 675.2 | 677.2 |
| 677.4 | 677.4 | 677.6 | 678.3 |
| 692.5 | 692.6 | 692.8 | 692.8 |
| 700.7 | 701.2 | 700.7 | 700.8 |
| 708.3 | 708.3 | 708.3 | 711.1 |
| 711.4 | 711.4 | 711.6 | 717.6 |

The Lyddane–Sachs–Teller relation checks the bookkeeping: the product of the squared frequencies with the field, over that without it, has to equal ε(0)/ε∞ along q. Along x the product is 2.327, and 8.502/3.654 = 2.327. Along y the product is 2.419, and 8.535/3.528 = 2.419. Along z the product is 2.097, and 6.715/3.202 = 2.097.

Over all directions the highest polar vibration reaches 718 cm⁻¹, against 711 without the field.

#### Error bars

The mean of ε∞ is 3.46 ± 0.03. Worked out again, it changes by 0.028 with ε∞ raised by the program's estimate of its error.

The mean static permittivity is 7.92 ± 0.25. Worked out again, it changes by 0.006 with every frequency raised by 0.04%, as the tests moved the first frozen mode, with its noise added in quadrature; by 0.240 with the Born charges raised by the program's estimate of their error; by 0.028 with ε∞ raised by the program's estimate of its error. In quadrature those give 0.241.

The error bars are numerical, and rounded up. They leave out the functional's own error, which is usually the larger, and all effects of temperature.

### Ordering F1-3 (P1)

#### The electrons' response

A steady field polarises the electrons while the nuclei stay where they are. Density-functional perturbation theory gives that response, local fields included, here in r²SCAN in our DFT code, starting from a mesh of 3×3×2 k-points. The cell is the one that was relaxed for the vibrations, in r²SCAN+rVV10, and the axes are its Cartesian ones. The gap in this run is 2.35 eV.

It printed the following, with the sites numbered from 0 in the order O1, O2, O3, O4, O5, O6, O7, O8, O9, O10, O11, O12, O13, O14, O15, O16, O17, O18, O19, O20, O21, O22, O23, O24, O25, O26, O27, O28, O29, O30, O31, O32, O33, O34, O35, O36, K1, K2, K3, K4, K5, K6, K7, K8, Sb1, Sb2, Sb3, Sb4, Sb5, Sb6, Sb7, Sb8, Sb9, Sb10, Sb11, Sb12, Au1, Au2, Tl1, Tl2.

```
  ε∞ (high-frequency dielectric tensor):
        3.622554     0.013128     0.015948
        0.013128     3.586834    -0.012493
        0.015948    -0.012493     3.193052
  Born effective charges Z* (e; rows j = field, columns β = displacement):
    site 0:
        -1.32221   -0.44578   -0.33456
        -0.43467   -1.77220   -0.03290
        -0.24335    0.05354   -1.96652
    site 1:
        -1.70214    0.63714    0.14053
         0.65870   -2.43375    0.00086
         0.18432   -0.01454   -1.20831
    site 2:
        -2.62753   -0.09345   -0.07005
        -0.05197   -1.81970   -0.65455
         0.02683   -0.53296   -1.51675
    site 3:
        -1.72855   -0.44399    0.35430
        -0.47163   -2.29743   -0.09200
         0.36752    0.02533   -1.67374
    site 4:
        -1.67844    0.45786   -0.07413
         0.42889   -2.21588   -0.17406
        -0.17927   -0.22227   -1.59201
    site 5:
        -2.64226   -0.01899   -0.01258
        -0.00711   -1.41814    0.17862
        -0.03704    0.27089   -1.57495
    site 6:
        -1.69799    0.51731    0.13191
         0.51462   -2.29892    0.06478
         0.25068    0.03993   -1.59142
    site 7:
        -1.73224   -0.44780   -0.15763
        -0.47778   -2.26331    0.04796
        -0.24814    0.19414   -1.72700
    site 8:
        -2.66801   -0.00134   -0.06921
        -0.02407   -1.47032   -0.37107
        -0.03614   -0.32182   -1.71794
    site 9:
        -1.73401    0.56608    0.02638
         0.51321   -2.24057   -0.21185
        -0.05910   -0.20362   -1.40482
    site 10:
        -1.84484   -0.31023    0.50185
        -0.35019   -2.23349   -0.09832
         0.60397   -0.00054   -1.39308
    site 11:
        -2.76280    0.04720   -0.00540
         0.03899   -1.40186    0.14859
        -0.03787    0.17674   -1.31650
    site 12:
        -1.69163   -0.67554    0.08629
        -0.72619   -2.31015    0.03119
        -0.06062    0.05539   -1.42494
    site 13:
        -1.88978    0.38560    0.56569
         0.35984   -2.42024    0.22658
         0.49707    0.27973   -1.55120
    site 14:
        -2.45519    0.02033   -0.26062
        -0.00554   -1.29340   -0.12958
        -0.29144   -0.10633   -1.51254
    site 15:
        -1.68602   -0.45757    0.11219
        -0.43875   -2.22687   -0.11127
         0.19317   -0.14227   -1.61731
    site 16:
        -1.70909    0.56145   -0.13808
         0.55616   -2.33607   -0.10523
        -0.21860   -0.31870   -1.69652
    site 17:
        -2.52332   -0.01795   -0.10009
        -0.00748   -1.47370    0.34783
        -0.00326    0.30490   -1.70996
    site 18:
        -1.75710    0.50582    0.34728
         0.48967   -2.29556    0.12532
         0.31169    0.12358   -1.68631
    site 19:
        -1.64546   -0.49099   -0.06924
        -0.52722   -2.22980    0.17477
        -0.25321    0.15301   -1.63674
    site 20:
        -2.39549   -0.01775   -0.12940
         0.00748   -1.45056   -0.17279
        -0.06982   -0.32336   -1.65317
    site 21:
        -1.29176    0.63027   -0.11811
         0.57970   -1.91138   -0.09472
        -0.19100   -0.20722   -2.00355
    site 22:
        -1.73718   -0.52128    0.08927
        -0.47789   -2.23165   -0.14290
         0.08492   -0.21811   -1.22281
    site 23:
        -2.46139   -0.05184   -0.11955
        -0.07820   -1.69618    0.40602
        -0.12712    0.32417   -1.62977
    site 24:
        -2.06634   -0.36695   -0.57562
        -0.33361   -2.31581    0.34990
        -0.37003    0.36214   -1.45814
    site 25:
        -1.39584    0.38272    0.46415
         0.40736   -1.88194    0.31556
         0.31249    0.21606   -1.99282
    site 26:
        -2.73632   -0.04234   -0.03355
         0.02871   -1.27507    0.02061
        -0.04527   -0.06364   -1.26092
    site 27:
        -1.66749   -0.51173    0.21426
        -0.50725   -2.26140    0.02593
         0.26112   -0.16827   -1.63872
    site 28:
        -1.75403    0.45320   -0.32326
         0.49970   -2.34482   -0.16835
        -0.28397   -0.13100   -1.71173
    site 29:
        -2.53642   -0.01903   -0.10668
        -0.02081   -1.40795    0.12891
        -0.11724    0.34512   -1.72169
    site 30:
        -1.72766    0.42979    0.20735
         0.41398   -2.28636    0.09058
         0.32361    0.12008   -1.70581
    site 31:
        -1.80298   -0.50975   -0.32859
        -0.50458   -2.33292    0.24359
        -0.21701    0.24925   -1.63539
    site 32:
        -2.50394    0.01830   -0.04370
         0.05997   -1.37152   -0.14295
        -0.06475   -0.23327   -1.59244
    site 33:
        -1.95121    0.35526   -0.55235
         0.27661   -2.28656   -0.19852
        -0.55182   -0.02259   -1.51737
    site 34:
        -1.66483   -0.73106    0.13168
        -0.67936   -2.43871    0.06473
         0.17328   -0.04075   -1.46641
    site 35:
        -2.18590    0.00208   -0.09324
        -0.02363   -1.03004    0.09934
        -0.01214    0.27786   -2.02003
    site 36:
         1.24117    0.02603   -0.03618
         0.01665    1.15661    0.09834
        -0.03193    0.06887    1.27462
    site 37:
         1.09495   -0.02034    0.02456
         0.01590    1.09599   -0.00774
         0.00171   -0.00417    1.77307
    site 38:
         1.13910    0.01707    0.00102
        -0.01686    1.11609   -0.00551
        -0.00043   -0.00032    1.74816
    site 39:
         1.09565    0.02697    0.01604
        -0.00619    1.11422   -0.01476
         0.00504   -0.00986    1.77473
    site 40:
         1.11019   -0.02656    0.00618
         0.00712    1.11502   -0.00941
         0.00428    0.01661    1.77648
    site 41:
         1.09119    0.00975    0.00906
        -0.03013    1.11570   -0.00673
        -0.00167    0.00891    1.77680
    site 42:
         1.29183    0.03064   -0.04583
         0.01000    1.17431   -0.07452
        -0.03035   -0.08106    1.24207
    site 43:
         1.12793   -0.01626    0.00138
         0.02316    1.11719   -0.00827
        -0.00073   -0.01482    1.77073
    site 44:
         5.16450   -0.08269    0.12915
        -0.08902    4.87613    0.05101
         0.19366   -0.14750    2.88315
    site 45:
         5.03743   -0.09529    0.18625
        -0.21235    4.94188    0.18432
         0.17269    0.50744    3.05130
    site 46:
         5.10789   -0.00497   -0.18846
         0.13803    4.88439    0.02890
        -0.25890   -0.13923    2.88801
    site 47:
         5.08569    0.19578   -0.21722
         0.40112    4.73997    0.10799
        -0.23569    0.39857    3.16121
    site 48:
         4.74677    0.24256   -0.05520
         0.19621    4.87599   -0.04521
        -0.21961    0.12248    3.00962
    site 49:
         4.51479    0.09224   -0.12715
         0.15200    5.07849    0.04786
         0.05921   -0.08706    3.06731
    site 50:
         4.80052   -0.16967    0.01576
        -0.17555    4.89118    0.05374
         0.09586    0.65021    3.09125
    site 51:
         4.83167   -0.11406    0.18930
        -0.15063    5.21585   -0.04649
         0.07731   -0.08223    2.85957
    site 52:
         4.76011   -0.25607   -0.07996
        -0.03786    4.92380   -0.09103
        -0.16765   -0.48220    3.32025
    site 53:
         5.07015    0.41382    0.02516
         0.07508    4.84589   -0.28826
         0.18858   -0.51208    3.06001
    site 54:
         4.72759    0.19136    0.28711
         0.14417    4.99433   -0.05277
         0.51987   -0.11761    3.20750
    site 55:
         5.02073   -0.29165   -0.00934
        -0.28044    4.60473   -0.16018
        -0.26707   -0.41396    3.09835
    site 56:
        -0.08602   -0.00011    0.13035
         0.00162    0.05670    0.08835
         0.00656    0.06241    1.83587
    site 57:
         0.20532    0.00515   -0.15675
        -0.00075   -0.09485   -0.13812
        -0.13322   -0.04889    1.87144
    site 58:
         1.81487    0.09514    0.15435
         0.11633    1.53475    0.06975
         0.07282    0.00933    2.06336
    site 59:
         1.38338   -0.06388    0.08294
         0.01671    1.59993    0.02815
         0.07720   -0.00443    2.14446
  Z* charge neutrality: 7.344e-2 e pre-enforcement
  solved inside a basis spanned on kpoints, on 6×6×4 k-points, taken by the longest dipole's decay: ε∞ is read to err by 2.7e-2, Z* by 1.5e-1 e
```

From the change between its meshes, our DFT code puts the error of ε∞ at 0.027 and that of the charges at 0.15 e.

The principal values of the electronic permittivity ε∞ are 3.192, 3.583 and 3.627, with a mean of 3.467. Their square roots, 1.787, 1.893 and 1.905, are the refractive indices well below the gap and above the vibrations.

#### Born charges

A Born charge Z*(αβ) is the dipole along α that appears for each Å that the atom moves along β, which is also the force along β in a field along α. The charges have to sum to zero over the cell. Our DFT code's raw ones missed that by 0.073 e, which it took off itself. The printed tensors come to the following in e, for one atom of each site:

| Site | Atoms | Mean | Principal values of the symmetric part |
| --- | --- | --- | --- |
| O1 | 1 | -1.687 | -2.17 -1.90 -0.99 |
| O2 | 1 | -1.781 | -2.82 -1.41 -1.11 |
| O3 | 1 | -1.988 | -2.64 -2.27 -1.05 |
| O4 | 1 | -1.900 | -2.58 -1.90 -1.22 |
| O5 | 1 | -1.829 | -2.48 -1.72 -1.28 |
| O6 | 1 | -1.878 | -2.64 -1.73 -1.26 |
| O7 | 1 | -1.863 | -2.60 -1.71 -1.28 |
| O8 | 1 | -1.908 | -2.53 -1.87 -1.33 |
| O9 | 1 | -1.952 | -2.67 -1.96 -1.23 |
| O10 | 1 | -1.793 | -2.61 -1.51 -1.26 |
| O11 | 1 | -1.824 | -2.49 -2.00 -0.98 |
| O12 | 1 | -1.827 | -2.76 -1.53 -1.19 |
| O13 | 1 | -1.809 | -2.77 -1.42 -1.23 |
| O14 | 1 | -1.954 | -2.61 -2.22 -1.03 |
| O15 | 1 | -1.754 | -2.53 -1.50 -1.23 |
| O16 | 1 | -1.843 | -2.48 -1.74 -1.31 |
| O17 | 1 | -1.914 | -2.67 -1.84 -1.23 |
| O18 | 1 | -1.902 | -2.53 -1.94 -1.24 |
| O19 | 1 | -1.913 | -2.60 -1.93 -1.21 |
| O20 | 1 | -1.837 | -2.53 -1.75 -1.23 |
| O21 | 1 | -1.833 | -2.41 -1.81 -1.28 |
| O22 | 1 | -1.736 | -2.29 -2.03 -0.88 |
| O23 | 1 | -1.731 | -2.55 -1.52 -1.12 |
| O24 | 1 | -1.929 | -2.48 -2.03 -1.28 |
| O25 | 1 | -1.947 | -2.56 -2.26 -1.02 |
| O26 | 1 | -1.757 | -2.22 -2.09 -0.96 |
| O27 | 1 | -1.757 | -2.74 -1.29 -1.24 |
| O28 | 1 | -1.856 | -2.56 -1.78 -1.23 |
| O29 | 1 | -1.937 | -2.61 -1.96 -1.24 |
| O30 | 1 | -1.889 | -2.55 -1.84 -1.28 |
| O31 | 1 | -1.907 | -2.51 -1.90 -1.30 |
| O32 | 1 | -1.924 | -2.65 -1.93 -1.20 |
| O33 | 1 | -1.823 | -2.51 -1.70 -1.26 |
| O34 | 1 | -1.918 | -2.53 -2.14 -1.08 |
| O35 | 1 | -1.857 | -2.86 -1.52 -1.19 |
| O36 | 1 | -1.745 | -2.20 -2.04 -0.99 |
| K1 | 1 | 1.224 | 1.10 1.24 1.32 |
| K2 | 1 | 1.321 | 1.09 1.10 1.77 |
| K3 | 1 | 1.334 | 1.12 1.14 1.75 |
| K4 | 1 | 1.328 | 1.09 1.12 1.78 |
| K5 | 1 | 1.334 | 1.10 1.12 1.78 |
| K6 | 1 | 1.328 | 1.09 1.12 1.78 |
| K7 | 1 | 1.236 | 1.12 1.25 1.34 |
| K8 | 1 | 1.339 | 1.12 1.13 1.77 |
| Sb1 | 1 | 4.308 | 2.87 4.85 5.20 |
| Sb2 | 1 | 4.344 | 2.97 4.91 5.15 |
| Sb3 | 1 | 4.293 | 2.86 4.87 5.15 |
| Sb4 | 1 | 4.329 | 3.08 4.64 5.26 |
| Sb5 | 1 | 4.211 | 3.00 4.59 5.04 |
| Sb6 | 1 | 4.220 | 3.07 4.49 5.10 |
| Sb7 | 1 | 4.261 | 3.02 4.70 5.06 |
| Sb8 | 1 | 4.302 | 2.85 4.80 5.26 |
| Sb9 | 1 | 4.335 | 3.26 4.72 5.03 |
| Sb10 | 1 | 4.325 | 2.96 4.78 5.24 |
| Sb11 | 1 | 4.310 | 3.10 4.75 5.08 |
| Sb12 | 1 | 4.241 | 3.03 4.53 5.17 |
| Au1 | 1 | 0.602 | -0.09 0.05 1.84 |
| Au2 | 1 | 0.661 | -0.10 0.19 1.89 |
| Tl1 | 1 | 1.804 | 1.50 1.80 2.12 |
| Tl2 | 1 | 1.709 | 1.37 1.60 2.15 |

The mean Born charges are -1.85 on O (nominally -2), +1.31 on K (nominally +1), +4.29 on Sb (nominally +5), +0.63 on Au (nominally +1) and +1.76 on Tl (nominally +1). A Born charge differs from the ion's own charge because electrons shift along the bonds as their lengths change. The nominal charges are only those assumed for the formula, and needn't be the ions' own.

#### The lattice's part

In a slow field the ions move too, along the modes that were calculated for the vibrations at Γ. A mode with the mass-weighted eigenvector e has the dipole p(α) = Σ Z*(αβ) e(β)/√m, summed over the atoms, and adds 4π(e²/4πε₀) p(α) p(β)/(V ω²) to the permittivity, where e²/4πε₀ = 14.400 eV Å.

For the mode that adds most, at 177 cm⁻¹ (A), |p|² is 0.57204 e²/amu, ω² is 0.11574 eV/Å²/amu and V is 927.31 Å³. So it adds 4π × 14.400 × 0.57204/(927.31 × 0.11574) = 0.964 to the trace, or 0.321 to the mean. All the real modes that carry a dipole follow.

| cm⁻¹ | Symmetry | Dipole p (e/√amu) | Δε xx | yy | zz | yz | xz | xy | Mean |
| --- | --- | --- | --- | --- | --- | --- | --- | --- | --- |
| 35.4 | A | -0.0043 -0.0075 -0.0061 | 0.001 | 0.002 | 0.002 | 0.002 | 0.001 | 0.001 | 0.002 |
| 40.8 | A | 0.0163 -0.0324 0.0090 | 0.009 | 0.033 | 0.003 | -0.009 | 0.005 | -0.017 | 0.015 |
| 45.4 | A | 0.0203 0.1833 -0.0279 | 0.011 | 0.864 | 0.020 | -0.131 | -0.015 | 0.095 | 0.298 |
| 48.8 | A | 0.0202 -0.0400 -0.0155 | 0.009 | 0.036 | 0.005 | 0.014 | -0.007 | -0.018 | 0.017 |
| 51.1 | A | 0.1490 0.0177 0.0309 | 0.451 | 0.006 | 0.019 | 0.011 | 0.094 | 0.053 | 0.159 |
| 56.9 | A | -0.0065 0.0213 -0.0158 | 0.001 | 0.007 | 0.004 | -0.006 | 0.002 | -0.002 | 0.004 |
| 60.3 | A | -0.0174 0.0013 0.0068 | 0.004 | 0.000 | 0.001 | 0.000 | -0.002 | 0.000 | 0.002 |
| 65.8 | A | 0.0234 0.0251 -0.0093 | 0.007 | 0.008 | 0.001 | -0.003 | -0.003 | 0.007 | 0.005 |
| 66.5 | A | 0.0175 -0.0197 -0.1443 | 0.004 | 0.005 | 0.249 | 0.034 | -0.030 | -0.004 | 0.086 |
| 68.2 | A | -0.0109 0.0355 0.1397 | 0.001 | 0.014 | 0.223 | 0.057 | -0.017 | -0.004 | 0.079 |
| 71.4 | A | -0.0203 -0.0275 0.0369 | 0.004 | 0.008 | 0.014 | -0.011 | -0.008 | 0.006 | 0.009 |
| 72.6 | A | -0.0392 0.0017 -0.0508 | 0.015 | 0.000 | 0.026 | -0.001 | 0.020 | -0.001 | 0.014 |
| 81.4 | A | -0.0619 -0.0886 -0.0008 | 0.031 | 0.063 | 0.000 | 0.001 | 0.000 | 0.044 | 0.031 |
| 84.3 | A | 0.0073 -0.0891 0.0059 | 0.000 | 0.059 | 0.000 | -0.004 | 0.000 | -0.005 | 0.020 |
| 85.0 | A | 0.0596 0.0638 0.1025 | 0.026 | 0.030 | 0.077 | 0.048 | 0.045 | 0.028 | 0.044 |
| 87.1 | A | 0.0451 -0.0695 -0.0305 | 0.014 | 0.034 | 0.006 | 0.015 | -0.010 | -0.022 | 0.018 |
| 91.2 | A | 0.0821 -0.0428 0.0156 | 0.043 | 0.012 | 0.002 | -0.004 | 0.008 | -0.022 | 0.019 |
| 94.0 | A | 0.0567 -0.0606 0.0585 | 0.019 | 0.022 | 0.021 | -0.021 | 0.020 | -0.021 | 0.021 |
| 95.2 | A | -0.0442 -0.0008 -0.0022 | 0.011 | 0.000 | 0.000 | 0.000 | 0.001 | 0.000 | 0.004 |
| 99.0 | A | 0.0110 0.0016 -0.1552 | 0.001 | 0.000 | 0.131 | -0.001 | -0.009 | 0.000 | 0.044 |
| 101.6 | A | 0.0022 -0.0550 0.0128 | 0.000 | 0.016 | 0.001 | -0.004 | 0.000 | -0.001 | 0.005 |
| 108.8 | A | -0.0021 -0.0231 0.0416 | 0.000 | 0.002 | 0.008 | -0.004 | 0.000 | 0.000 | 0.003 |
| 111.0 | A | -0.0190 -0.0074 0.0017 | 0.002 | 0.000 | 0.000 | 0.000 | 0.000 | 0.001 | 0.001 |
| 111.6 | A | -0.0582 0.0466 0.0053 | 0.014 | 0.009 | 0.000 | 0.001 | -0.001 | -0.012 | 0.008 |
| 111.9 | A | 0.0409 -0.0036 -0.0324 | 0.007 | 0.000 | 0.004 | 0.000 | -0.006 | -0.001 | 0.004 |
| 113.6 | A | 0.0157 0.0039 -0.0113 | 0.001 | 0.000 | 0.001 | 0.000 | -0.001 | 0.000 | 0.001 |
| 114.2 | A | -0.0525 -0.0299 -0.0812 | 0.011 | 0.004 | 0.027 | 0.010 | 0.017 | 0.006 | 0.014 |
| 117.2 | A | 0.0814 -0.0702 0.1137 | 0.026 | 0.019 | 0.050 | -0.031 | 0.036 | -0.022 | 0.032 |
| 120.8 | A | -0.0192 -0.0160 -0.0191 | 0.001 | 0.001 | 0.001 | 0.001 | 0.001 | 0.001 | 0.001 |
| 125.0 | A | 0.0564 0.0097 -0.0018 | 0.011 | 0.000 | 0.000 | 0.000 | 0.000 | 0.002 | 0.004 |
| 127.5 | A | 0.0839 -0.0727 -0.0148 | 0.023 | 0.017 | 0.001 | 0.004 | -0.004 | -0.020 | 0.014 |
| 128.8 | A | -0.1471 -0.0312 0.0364 | 0.069 | 0.003 | 0.004 | -0.004 | -0.017 | 0.015 | 0.026 |
| 128.9 | A | -0.0295 -0.1239 0.0769 | 0.003 | 0.049 | 0.019 | -0.030 | -0.007 | 0.012 | 0.024 |
| 132.1 | A | -0.0856 0.2993 -0.0046 | 0.022 | 0.272 | 0.000 | -0.004 | 0.001 | -0.078 | 0.098 |
| 133.2 | A | -0.2393 -0.1213 -0.0624 | 0.171 | 0.044 | 0.012 | 0.023 | 0.045 | 0.087 | 0.076 |
| 134.1 | A | -0.0226 0.0580 0.1327 | 0.002 | 0.010 | 0.052 | 0.023 | -0.009 | -0.004 | 0.021 |
| 139.2 | A | -0.2350 0.0026 0.0702 | 0.151 | 0.000 | 0.013 | 0.000 | -0.045 | -0.002 | 0.055 |
| 142.0 | A | -0.0470 0.0279 0.0280 | 0.006 | 0.002 | 0.002 | 0.002 | -0.003 | -0.003 | 0.003 |
| 150.7 | A | -0.0775 -0.0363 -0.0325 | 0.014 | 0.003 | 0.002 | 0.003 | 0.006 | 0.007 | 0.007 |
| 155.0 | A | 0.0478 0.0002 -0.1449 | 0.005 | 0.000 | 0.046 | 0.000 | -0.015 | 0.000 | 0.017 |
| 158.1 | A | 0.0035 -0.0128 -0.1006 | 0.000 | 0.000 | 0.021 | 0.003 | -0.001 | 0.000 | 0.007 |
| 160.6 | A | 0.0181 -0.0274 0.0193 | 0.001 | 0.002 | 0.001 | -0.001 | 0.001 | -0.001 | 0.001 |
| 161.6 | A | 0.0259 0.0136 -0.0281 | 0.001 | 0.000 | 0.002 | -0.001 | -0.001 | 0.001 | 0.001 |
| 162.7 | A | 0.0141 0.0074 0.1217 | 0.000 | 0.000 | 0.030 | 0.002 | 0.003 | 0.000 | 0.010 |
| 163.3 | A | 0.0146 0.0022 0.0518 | 0.000 | 0.000 | 0.005 | 0.000 | 0.002 | 0.000 | 0.002 |
| 164.3 | A | 0.0471 -0.0037 -0.0626 | 0.004 | 0.000 | 0.008 | 0.000 | -0.006 | 0.000 | 0.004 |
| 167.2 | A | -0.0154 -0.0071 0.0387 | 0.000 | 0.000 | 0.003 | -0.001 | -0.001 | 0.000 | 0.001 |
| 168.9 | A | -0.0074 0.0357 -0.0414 | 0.000 | 0.002 | 0.003 | -0.003 | 0.001 | 0.000 | 0.002 |
| 169.6 | A | 0.0307 0.0095 -0.0291 | 0.002 | 0.000 | 0.002 | -0.001 | -0.002 | 0.001 | 0.001 |
| 171.2 | A | -0.0186 -0.0109 -0.2610 | 0.001 | 0.000 | 0.123 | 0.005 | 0.009 | 0.000 | 0.041 |
| 177.4 | A | -0.0125 -0.0021 -0.7562 | 0.000 | 0.000 | 0.964 | 0.003 | 0.016 | 0.000 | 0.321 |
| 183.1 | A | -0.0194 0.0700 -0.1654 | 0.001 | 0.008 | 0.043 | -0.018 | 0.005 | -0.002 | 0.017 |
| 191.0 | A | 0.0216 -0.0382 -0.0979 | 0.001 | 0.002 | 0.014 | 0.005 | -0.003 | -0.001 | 0.006 |
| 194.0 | A | -0.0136 -0.0286 -0.0588 | 0.000 | 0.001 | 0.005 | 0.002 | 0.001 | 0.001 | 0.002 |
| 196.6 | A | -0.0359 -0.0504 0.0967 | 0.002 | 0.003 | 0.013 | -0.007 | -0.005 | 0.002 | 0.006 |
| 197.3 | A | 0.0020 -0.0105 -0.0505 | 0.000 | 0.000 | 0.003 | 0.001 | 0.000 | 0.000 | 0.001 |
| 198.6 | A | -0.0224 0.0113 -0.0457 | 0.001 | 0.000 | 0.003 | -0.001 | 0.001 | 0.000 | 0.001 |
| 200.0 | A | 0.0384 0.0301 0.0243 | 0.002 | 0.001 | 0.001 | 0.001 | 0.001 | 0.002 | 0.001 |
| 201.5 | A | -0.0161 -0.0297 0.0020 | 0.000 | 0.001 | 0.000 | 0.000 | 0.000 | 0.001 | 0.000 |
| 203.7 | A | 0.0084 0.0032 -0.0046 | 0.000 | 0.000 | 0.000 | 0.000 | 0.000 | 0.000 | 0.000 |
| 205.9 | A | -0.0239 -0.0002 -0.0257 | 0.001 | 0.000 | 0.001 | 0.000 | 0.001 | 0.000 | 0.001 |
| 209.9 | A | -0.0122 0.0030 0.0020 | 0.000 | 0.000 | 0.000 | 0.000 | 0.000 | 0.000 | 0.000 |
| 210.7 | A | 0.0111 0.0107 0.1165 | 0.000 | 0.000 | 0.016 | 0.001 | 0.002 | 0.000 | 0.005 |
| 211.3 | A | -0.0120 0.0241 0.0199 | 0.000 | 0.001 | 0.000 | 0.001 | 0.000 | 0.000 | 0.000 |
| 215.6 | A | -0.0070 0.0404 -0.1178 | 0.000 | 0.002 | 0.016 | -0.005 | 0.001 | 0.000 | 0.006 |
| 217.2 | A | 0.0005 -0.0197 -0.1294 | 0.000 | 0.000 | 0.019 | 0.003 | 0.000 | 0.000 | 0.006 |
| 222.1 | A | 0.0308 -0.0579 -0.0190 | 0.001 | 0.004 | 0.000 | 0.001 | -0.001 | -0.002 | 0.002 |
| 225.3 | A | -0.0278 -0.0054 0.0043 | 0.001 | 0.000 | 0.000 | 0.000 | 0.000 | 0.000 | 0.000 |
| 227.0 | A | 0.0449 0.0634 0.0869 | 0.002 | 0.004 | 0.008 | 0.006 | 0.004 | 0.003 | 0.005 |
| 234.0 | A | -0.0158 -0.0008 0.0442 | 0.000 | 0.000 | 0.002 | 0.000 | -0.001 | 0.000 | 0.001 |
| 236.4 | A | -0.0780 0.0323 -0.0036 | 0.006 | 0.001 | 0.000 | 0.000 | 0.000 | -0.002 | 0.002 |
| 242.2 | A | -0.0514 -0.0769 -0.0173 | 0.002 | 0.005 | 0.000 | 0.001 | 0.001 | 0.004 | 0.003 |
| 243.8 | A | 0.0477 0.0548 0.0078 | 0.002 | 0.003 | 0.000 | 0.000 | 0.000 | 0.002 | 0.002 |
| 247.4 | A | 0.0269 0.1348 0.0157 | 0.001 | 0.016 | 0.000 | 0.002 | 0.000 | 0.003 | 0.006 |
| 249.6 | A | -0.0625 -0.1163 -0.0278 | 0.003 | 0.012 | 0.001 | 0.003 | 0.001 | 0.006 | 0.005 |
| 252.2 | A | -0.0067 0.0842 -0.0448 | 0.000 | 0.006 | 0.002 | -0.003 | 0.000 | 0.000 | 0.003 |
| 258.9 | A | -0.0895 0.1786 0.0158 | 0.006 | 0.025 | 0.000 | 0.002 | -0.001 | -0.013 | 0.011 |
| 260.7 | A | 0.3026 0.0519 -0.0182 | 0.072 | 0.002 | 0.000 | -0.001 | -0.004 | 0.012 | 0.025 |
| 263.7 | A | 0.2005 0.0078 -0.0249 | 0.031 | 0.000 | 0.000 | 0.000 | -0.004 | 0.001 | 0.010 |
| 266.6 | A | 0.0153 0.0256 -0.0117 | 0.000 | 0.000 | 0.000 | 0.000 | 0.000 | 0.000 | 0.000 |
| 271.7 | A | 0.1129 -0.0199 0.1334 | 0.009 | 0.000 | 0.013 | -0.002 | 0.011 | -0.002 | 0.007 |
| 274.3 | A | 0.0444 -0.1186 0.1091 | 0.001 | 0.010 | 0.008 | -0.009 | 0.003 | -0.004 | 0.007 |
| 275.2 | A | 0.1775 -0.0050 0.0623 | 0.022 | 0.000 | 0.003 | 0.000 | 0.008 | -0.001 | 0.008 |
| 281.6 | A | -0.0451 0.0892 0.0043 | 0.001 | 0.005 | 0.000 | 0.000 | 0.000 | -0.003 | 0.002 |
| 287.6 | A | 0.1339 -0.1765 0.0293 | 0.012 | 0.020 | 0.001 | -0.003 | 0.003 | -0.015 | 0.011 |
| 297.1 | A | 0.3734 0.2400 0.0132 | 0.084 | 0.035 | 0.000 | 0.002 | 0.003 | 0.054 | 0.040 |
| 298.6 | A | -0.2935 0.1276 0.0420 | 0.051 | 0.010 | 0.001 | 0.003 | -0.007 | -0.022 | 0.021 |
| 300.3 | A | 0.6373 -0.6632 -0.0926 | 0.239 | 0.259 | 0.005 | 0.036 | -0.035 | -0.249 | 0.168 |
| 300.5 | A | -0.3339 -0.6400 -0.0092 | 0.065 | 0.241 | 0.000 | 0.003 | 0.002 | 0.126 | 0.102 |
| 304.5 | A | -0.0145 -0.0315 0.0022 | 0.000 | 0.001 | 0.000 | 0.000 | 0.000 | 0.000 | 0.000 |
| 306.3 | A | -0.0212 -0.1063 -0.0429 | 0.000 | 0.006 | 0.001 | 0.003 | 0.001 | 0.001 | 0.003 |
| 307.4 | A | 0.0493 0.0418 0.0298 | 0.001 | 0.001 | 0.000 | 0.001 | 0.001 | 0.001 | 0.001 |
| 308.9 | A | 0.4649 0.1391 -0.0076 | 0.120 | 0.011 | 0.000 | -0.001 | -0.002 | 0.036 | 0.044 |
| 309.6 | A | -0.2294 0.0670 0.0026 | 0.029 | 0.002 | 0.000 | 0.000 | 0.000 | -0.009 | 0.011 |
| 311.0 | A | -0.0331 -0.2849 -0.0179 | 0.001 | 0.045 | 0.000 | 0.003 | 0.000 | 0.005 | 0.015 |
| 313.6 | A | -0.6935 -0.3125 0.0520 | 0.260 | 0.053 | 0.001 | -0.009 | -0.019 | 0.117 | 0.105 |
| 314.9 | A | -0.2182 -0.0384 0.0068 | 0.025 | 0.001 | 0.000 | 0.000 | -0.001 | 0.004 | 0.009 |
| 317.2 | A | 0.3260 -0.6186 0.1015 | 0.056 | 0.202 | 0.005 | -0.033 | 0.017 | -0.106 | 0.088 |
| 318.8 | A | -0.2448 0.9586 -0.0054 | 0.031 | 0.480 | 0.000 | -0.003 | 0.001 | -0.123 | 0.170 |
| 323.3 | A | 0.0352 -0.7174 0.0224 | 0.001 | 0.261 | 0.000 | -0.008 | 0.000 | -0.013 | 0.087 |
| 324.8 | A | 1.0999 0.3280 0.0174 | 0.608 | 0.054 | 0.000 | 0.003 | 0.010 | 0.181 | 0.221 |
| 368.7 | A | 0.0562 -0.0001 0.0771 | 0.001 | 0.000 | 0.002 | 0.000 | 0.002 | 0.000 | 0.001 |
| 372.3 | A | 0.0033 -0.0982 0.0520 | 0.000 | 0.004 | 0.001 | -0.002 | 0.000 | 0.000 | 0.002 |
| 377.2 | A | 0.2002 0.1731 -0.0026 | 0.015 | 0.011 | 0.000 | 0.000 | 0.000 | 0.013 | 0.009 |
| 384.0 | A | -0.0742 0.2199 -0.0073 | 0.002 | 0.017 | 0.000 | -0.001 | 0.000 | -0.006 | 0.006 |
| 463.4 | A | 0.5554 0.0406 0.0251 | 0.076 | 0.000 | 0.000 | 0.000 | 0.003 | 0.006 | 0.026 |
| 466.5 | A | 0.5241 -0.0374 0.0099 | 0.067 | 0.000 | 0.000 | 0.000 | 0.001 | -0.005 | 0.022 |
| 470.2 | A | -0.2633 0.0564 -0.0126 | 0.017 | 0.001 | 0.000 | 0.000 | 0.001 | -0.004 | 0.006 |
| 472.7 | A | -0.1963 0.1386 -0.0438 | 0.009 | 0.005 | 0.000 | -0.001 | 0.002 | -0.006 | 0.005 |
| 479.6 | A | -0.2276 -0.4511 -0.0022 | 0.012 | 0.047 | 0.000 | 0.000 | 0.000 | 0.024 | 0.020 |
| 483.8 | A | -0.0634 -0.3574 0.0676 | 0.001 | 0.029 | 0.001 | -0.005 | -0.001 | 0.005 | 0.010 |
| 487.9 | A | -0.0538 0.4506 -0.0328 | 0.001 | 0.045 | 0.000 | -0.003 | 0.000 | -0.005 | 0.015 |
| 489.4 | A | 0.1016 -0.0913 0.0295 | 0.002 | 0.002 | 0.000 | -0.001 | 0.001 | -0.002 | 0.001 |
| 504.3 | A | -0.6544 1.2784 -0.0302 | 0.089 | 0.341 | 0.000 | -0.008 | 0.004 | -0.175 | 0.144 |
| 506.1 | A | -1.0743 -1.1261 -0.0025 | 0.239 | 0.263 | 0.000 | 0.001 | 0.001 | 0.251 | 0.167 |
| 508.9 | A | 1.3229 -0.6815 0.0850 | 0.359 | 0.095 | 0.001 | -0.012 | 0.023 | -0.185 | 0.152 |
| 511.3 | A | 0.5932 1.0094 0.0382 | 0.071 | 0.207 | 0.000 | 0.008 | 0.005 | 0.122 | 0.093 |
| 519.6 | A | 0.1575 -0.1155 -0.0676 | 0.005 | 0.003 | 0.001 | 0.002 | -0.002 | -0.004 | 0.003 |
| 523.6 | A | 0.1788 0.1181 0.0288 | 0.006 | 0.003 | 0.000 | 0.001 | 0.001 | 0.004 | 0.003 |
| 526.0 | A | -0.1782 -0.1224 -0.0422 | 0.006 | 0.003 | 0.000 | 0.001 | 0.001 | 0.004 | 0.003 |
| 527.0 | A | 0.0927 0.1222 -0.0575 | 0.002 | 0.003 | 0.001 | -0.001 | -0.001 | 0.002 | 0.002 |
| 530.3 | A | 0.1034 0.0548 -0.0938 | 0.002 | 0.001 | 0.002 | -0.001 | -0.002 | 0.001 | 0.001 |
| 532.3 | A | 0.3358 0.4809 -0.1101 | 0.021 | 0.043 | 0.002 | -0.010 | -0.007 | 0.030 | 0.022 |
| 533.6 | A | -0.6278 0.1123 0.1375 | 0.073 | 0.002 | 0.004 | 0.003 | -0.016 | -0.013 | 0.026 |
| 534.5 | A | -0.5331 -0.2308 0.0420 | 0.053 | 0.010 | 0.000 | -0.002 | -0.004 | 0.023 | 0.021 |
| 536.5 | A | 0.3020 -0.1138 0.3078 | 0.017 | 0.002 | 0.017 | -0.006 | 0.017 | -0.006 | 0.012 |
| 539.1 | A | -0.1532 0.8096 0.1850 | 0.004 | 0.120 | 0.006 | 0.027 | -0.005 | -0.023 | 0.043 |
| 542.8 | A | 0.8585 0.2624 0.2112 | 0.133 | 0.012 | 0.008 | 0.010 | 0.033 | 0.041 | 0.051 |
| 543.4 | A | 0.0322 0.5151 -0.2200 | 0.000 | 0.048 | 0.009 | -0.020 | -0.001 | 0.003 | 0.019 |
| 544.1 | A | 0.2664 -0.5974 -0.1454 | 0.013 | 0.064 | 0.004 | 0.016 | -0.007 | -0.029 | 0.027 |
| 547.2 | A | 0.7306 -0.1878 -0.1599 | 0.095 | 0.006 | 0.005 | 0.005 | -0.021 | -0.024 | 0.035 |
| 549.8 | A | 0.0031 -0.3324 0.2877 | 0.000 | 0.019 | 0.015 | -0.017 | 0.000 | 0.000 | 0.011 |
| 550.2 | A | -0.8449 0.5235 0.2800 | 0.125 | 0.048 | 0.014 | 0.026 | -0.041 | -0.078 | 0.062 |
| 551.8 | A | -0.0568 0.6317 -0.3038 | 0.001 | 0.070 | 0.016 | -0.033 | 0.003 | -0.006 | 0.029 |
| 556.6 | A | -0.1787 0.0376 0.2160 | 0.005 | 0.000 | 0.008 | 0.001 | -0.007 | -0.001 | 0.005 |
| 557.7 | A | 0.4944 -0.1749 0.3754 | 0.042 | 0.005 | 0.024 | -0.011 | 0.032 | -0.015 | 0.024 |
| 560.9 | A | -0.6394 -0.6129 -0.2312 | 0.069 | 0.063 | 0.009 | 0.024 | 0.025 | 0.066 | 0.047 |
| 567.6 | A | -0.0822 -0.5297 -0.8225 | 0.001 | 0.046 | 0.111 | 0.072 | 0.011 | 0.007 | 0.053 |
| 568.3 | A | 0.5469 0.4012 -0.4889 | 0.049 | 0.026 | 0.039 | -0.032 | -0.044 | 0.036 | 0.038 |
| 572.4 | A | -0.0994 0.2407 0.1079 | 0.002 | 0.009 | 0.002 | 0.004 | -0.002 | -0.004 | 0.004 |
| 574.5 | A | -0.1533 0.3430 0.0488 | 0.004 | 0.019 | 0.000 | 0.003 | -0.001 | -0.008 | 0.008 |
| 578.3 | A | -0.2864 0.1785 -0.4912 | 0.013 | 0.005 | 0.038 | -0.014 | 0.022 | -0.008 | 0.019 |
| 578.9 | A | 0.4029 -0.1658 -0.0268 | 0.026 | 0.004 | 0.000 | 0.001 | -0.002 | -0.011 | 0.010 |
| 583.0 | A | -0.1246 -0.0722 0.1370 | 0.002 | 0.001 | 0.003 | -0.002 | -0.003 | 0.001 | 0.002 |
| 586.0 | A | -0.1922 0.1222 0.8977 | 0.006 | 0.002 | 0.124 | 0.017 | -0.027 | -0.004 | 0.044 |
| 591.2 | A | 0.0362 -0.1654 1.8026 | 0.000 | 0.004 | 0.493 | -0.045 | 0.010 | -0.001 | 0.166 |
| 603.6 | A | 0.1238 -0.1343 0.2751 | 0.002 | 0.003 | 0.011 | -0.005 | 0.005 | -0.002 | 0.005 |
| 606.2 | A | 0.2874 0.1047 0.2439 | 0.012 | 0.002 | 0.009 | 0.004 | 0.010 | 0.004 | 0.007 |
| 638.3 | A | -0.0780 0.0021 0.0500 | 0.001 | 0.000 | 0.000 | 0.000 | -0.001 | 0.000 | 0.000 |
| 643.4 | A | -0.0953 -0.0443 0.0547 | 0.001 | 0.000 | 0.000 | 0.000 | -0.001 | 0.001 | 0.001 |
| 644.7 | A | 0.0391 0.0213 0.0464 | 0.000 | 0.000 | 0.000 | 0.000 | 0.000 | 0.000 | 0.000 |
| 645.5 | A | 0.1192 0.0246 0.0885 | 0.002 | 0.000 | 0.001 | 0.000 | 0.001 | 0.000 | 0.001 |
| 646.2 | A | 0.0048 0.0285 0.0255 | 0.000 | 0.000 | 0.000 | 0.000 | 0.000 | 0.000 | 0.000 |
| 647.4 | A | -0.0464 -0.0212 -0.0203 | 0.000 | 0.000 | 0.000 | 0.000 | 0.000 | 0.000 | 0.000 |
| 647.9 | A | 0.0617 0.0308 0.1057 | 0.000 | 0.000 | 0.001 | 0.000 | 0.001 | 0.000 | 0.001 |
| 650.5 | A | -0.0588 0.1697 0.2016 | 0.000 | 0.004 | 0.005 | 0.004 | -0.001 | -0.001 | 0.003 |
| 651.1 | A | 0.0470 0.0661 0.0258 | 0.000 | 0.001 | 0.000 | 0.000 | 0.000 | 0.000 | 0.000 |
| 653.1 | A | 0.0435 -0.0665 0.1051 | 0.000 | 0.001 | 0.001 | -0.001 | 0.001 | 0.000 | 0.001 |
| 655.8 | A | 0.0357 -0.1109 0.0986 | 0.000 | 0.002 | 0.001 | -0.001 | 0.000 | 0.000 | 0.001 |
| 657.4 | A | -0.0389 -0.0470 0.0021 | 0.000 | 0.000 | 0.000 | 0.000 | 0.000 | 0.000 | 0.000 |
| 658.5 | A | -0.0685 -0.1373 0.0366 | 0.001 | 0.002 | 0.000 | -0.001 | 0.000 | 0.001 | 0.001 |
| 660.0 | A | 0.0597 0.0627 0.0875 | 0.000 | 0.000 | 0.001 | 0.001 | 0.001 | 0.000 | 0.001 |
| 660.7 | A | 0.0589 0.0387 -0.1629 | 0.000 | 0.000 | 0.003 | -0.001 | -0.001 | 0.000 | 0.001 |
| 661.7 | A | -0.0070 -0.0541 -0.1089 | 0.000 | 0.000 | 0.001 | 0.001 | 0.000 | 0.000 | 0.001 |
| 663.6 | A | 0.0740 0.0123 0.0858 | 0.001 | 0.000 | 0.001 | 0.000 | 0.001 | 0.000 | 0.001 |
| 665.0 | A | 0.0058 0.0186 0.0595 | 0.000 | 0.000 | 0.000 | 0.000 | 0.000 | 0.000 | 0.000 |
| 665.3 | A | 0.0076 0.0127 0.1111 | 0.000 | 0.000 | 0.001 | 0.000 | 0.000 | 0.000 | 0.001 |
| 667.2 | A | 0.0126 0.0943 -0.0780 | 0.000 | 0.001 | 0.001 | -0.001 | 0.000 | 0.000 | 0.001 |
| 668.5 | A | 0.0832 -0.0113 -0.0963 | 0.001 | 0.000 | 0.001 | 0.000 | -0.001 | 0.000 | 0.001 |
| 670.4 | A | -0.0254 0.0284 -0.1915 | 0.000 | 0.000 | 0.004 | -0.001 | 0.001 | 0.000 | 0.002 |
| 670.6 | A | -0.0341 0.0229 -0.0611 | 0.000 | 0.000 | 0.000 | 0.000 | 0.000 | 0.000 | 0.000 |
| 675.0 | A | -0.0469 0.0391 0.0257 | 0.000 | 0.000 | 0.000 | 0.000 | 0.000 | 0.000 | 0.000 |
| 679.5 | A | 0.0469 0.0389 -0.0744 | 0.000 | 0.000 | 0.001 | 0.000 | 0.000 | 0.000 | 0.000 |
| 690.9 | A | -0.0366 0.0091 0.0943 | 0.000 | 0.000 | 0.001 | 0.000 | 0.000 | 0.000 | 0.000 |
| 702.1 | A | 0.1079 0.0445 -0.0364 | 0.001 | 0.000 | 0.000 | 0.000 | 0.000 | 0.001 | 0.001 |
| 708.5 | A | 0.0095 -0.0356 0.4793 | 0.000 | 0.000 | 0.024 | -0.002 | 0.000 | 0.000 | 0.008 |
| 711.6 | A | -0.0197 0.0098 0.1136 | 0.000 | 0.000 | 0.001 | 0.000 | 0.000 | 0.000 | 0.000 |

With ε∞, the static permittivity is:

```
 8.348   0.138   0.142
 0.138   8.768  -0.057
 0.142  -0.057   6.627
```

Its principal values are 6.61, 8.32 and 8.81, with a mean of 7.91, of which the lattice gives 56%. It is the value at fixed cell shape, harmonic and at 0 K.

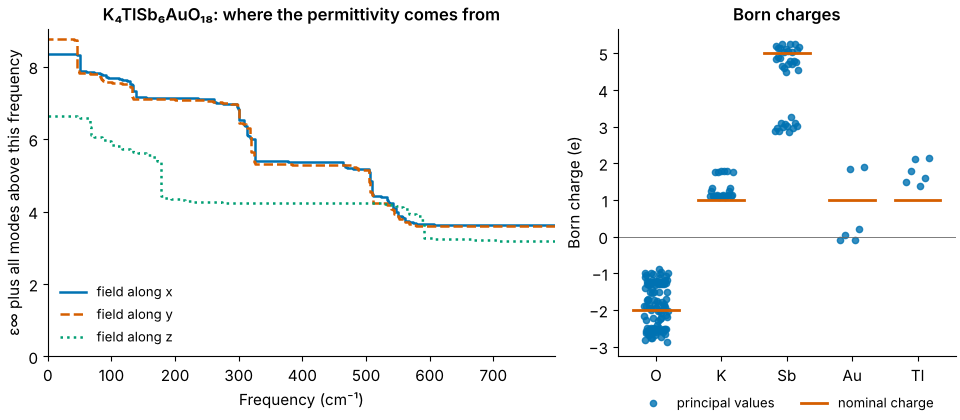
Left: the diagonal entries of the permittivity of ordering F1-3 (P1), as ε∞ plus what each real polar mode adds, summed from the highest mode down, so that they reach the static values at zero frequency. Right: the three principal values of the Born charge of each site, by element.

#### Longitudinal modes

A long longitudinal wave of polarisation carries its own field, which stiffens it. For a wave along the unit vector q, the dynamical matrix gains 4π(e²/4πε₀) (q·p)(q·p)′/(V q·ε∞·q) between any two polar modes. The table has the polar modes' frequencies in cm⁻¹, in order, without that field and for waves along each axis. A row needn't be one mode throughout, since the field mixes them.

| No field | q along x | q along y | q along z |
| --- | --- | --- | --- |
| 35.4 | 35.4 | 35.4 | 35.4 |
| 40.8 | 40.8 | 40.9 | 40.8 |
| 45.4 | 45.4 | 47.6 | 45.5 |
| 48.8 | 48.9 | 49.1 | 48.9 |
| 51.1 | 52.5 | 51.1 | 51.2 |
| 56.9 | 56.9 | 57.0 | 56.9 |
| 60.3 | 60.3 | 60.3 | 60.3 |
| 65.8 | 65.8 | 65.8 | 65.8 |
| 66.5 | 66.6 | 66.6 | 67.1 |
| 68.2 | 68.2 | 68.3 | 69.8 |
| 71.4 | 71.4 | 71.5 | 71.6 |
| 72.6 | 72.7 | 72.6 | 72.9 |
| 81.4 | 81.6 | 81.7 | 81.4 |
| 84.3 | 84.3 | 84.5 | 84.3 |
| 85.0 | 85.1 | 85.2 | 85.5 |
| 87.1 | 87.2 | 87.4 | 87.2 |
| 91.2 | 91.4 | 91.3 | 91.2 |
| 94.0 | 94.1 | 94.1 | 94.1 |
| 95.2 | 95.2 | 95.2 | 95.2 |
| 99.0 | 99.0 | 99.0 | 100.0 |
| 101.6 | 101.6 | 101.7 | 101.6 |
| 108.8 | 108.8 | 108.8 | 108.9 |
| 111.0 | 111.0 | 111.0 | 111.0 |
| 111.6 | 111.7 | 111.7 | 111.6 |
| 111.9 | 111.9 | 111.9 | 111.9 |
| 113.6 | 113.6 | 113.6 | 113.6 |
| 114.2 | 114.3 | 114.3 | 114.4 |
| 117.2 | 117.4 | 117.4 | 117.7 |
| 120.8 | 120.8 | 120.8 | 120.8 |
| 125.0 | 125.0 | 125.0 | 125.0 |
| 127.5 | 127.6 | 127.6 | 127.5 |
| 128.8 | 128.9 | 128.8 | 128.8 |
| 128.9 | 129.2 | 129.2 | 129.1 |
| 132.1 | 132.2 | 133.0 | 132.1 |
| 133.2 | 134.1 | 134.0 | 133.3 |
| 134.1 | 134.6 | 135.6 | 134.7 |
| 139.2 | 141.0 | 139.2 | 139.4 |
| 142.0 | 142.2 | 142.0 | 142.0 |
| 150.7 | 150.9 | 150.8 | 150.7 |
| 155.0 | 155.1 | 155.0 | 155.4 |
| 158.1 | 158.1 | 158.1 | 158.3 |
| 160.6 | 160.6 | 160.6 | 160.6 |
| 161.6 | 161.6 | 161.6 | 161.6 |
| 162.7 | 162.7 | 162.7 | 162.9 |
| 163.3 | 163.3 | 163.3 | 163.3 |
| 164.3 | 164.3 | 164.3 | 164.3 |
| 167.2 | 167.2 | 167.2 | 167.2 |
| 168.9 | 168.9 | 169.0 | 169.0 |
| 169.6 | 169.6 | 169.6 | 169.6 |
| 171.2 | 171.2 | 171.2 | 171.8 |
| 177.4 | 177.4 | 177.4 | 182.8 |
| 183.1 | 183.1 | 183.2 | 190.5 |
| 191.0 | 191.0 | 191.0 | 193.6 |
| 194.0 | 194.0 | 194.0 | 195.6 |
| 196.6 | 196.6 | 196.6 | 197.2 |
| 197.3 | 197.3 | 197.3 | 198.4 |
| 198.6 | 198.6 | 198.6 | 199.9 |
| 200.0 | 200.0 | 200.0 | 201.5 |
| 201.5 | 201.5 | 201.6 | 201.6 |
| 203.7 | 203.7 | 203.7 | 203.7 |
| 205.9 | 205.9 | 205.9 | 206.0 |
| 209.9 | 209.9 | 209.9 | 209.9 |
| 210.7 | 210.7 | 210.7 | 211.2 |
| 211.3 | 211.3 | 211.3 | 211.6 |
| 215.6 | 215.6 | 215.6 | 216.1 |
| 217.2 | 217.2 | 217.2 | 218.8 |
| 222.1 | 222.1 | 222.1 | 222.1 |
| 225.3 | 225.3 | 225.3 | 225.3 |
| 227.0 | 227.0 | 227.0 | 227.4 |
| 234.0 | 234.0 | 234.0 | 234.1 |
| 236.4 | 236.5 | 236.4 | 236.4 |
| 242.2 | 242.3 | 242.3 | 242.2 |
| 243.8 | 243.9 | 243.9 | 243.8 |
| 247.4 | 247.4 | 247.6 | 247.4 |
| 249.6 | 249.6 | 249.8 | 249.6 |
| 252.2 | 252.2 | 252.3 | 252.3 |
| 258.9 | 258.9 | 259.2 | 258.9 |
| 260.7 | 261.4 | 260.7 | 260.7 |
| 263.7 | 264.2 | 263.7 | 263.8 |
| 266.6 | 266.6 | 266.6 | 266.6 |
| 271.7 | 271.8 | 271.7 | 272.1 |
| 274.3 | 274.3 | 274.4 | 274.7 |
| 275.2 | 275.5 | 275.2 | 275.4 |
| 281.6 | 281.6 | 281.6 | 281.6 |
| 287.6 | 287.7 | 287.8 | 287.7 |
| 297.1 | 297.4 | 297.2 | 297.1 |
| 298.6 | 298.8 | 298.6 | 298.7 |
| 300.3 | 300.5 | 300.4 | 300.5 |
| 300.5 | 303.2 | 304.4 | 300.6 |
| 304.5 | 304.5 | 304.6 | 304.5 |
| 306.3 | 306.3 | 306.4 | 306.4 |
| 307.4 | 307.4 | 307.4 | 307.4 |
| 308.9 | 309.4 | 309.0 | 308.9 |
| 309.6 | 310.2 | 309.6 | 309.6 |
| 311.0 | 311.0 | 311.3 | 311.0 |
| 313.6 | 314.7 | 313.9 | 313.6 |
| 314.9 | 316.1 | 314.9 | 314.9 |
| 317.2 | 318.1 | 317.7 | 317.5 |
| 318.8 | 319.5 | 321.8 | 318.8 |
| 323.3 | 323.3 | 324.7 | 323.3 |
| 324.8 | 351.9 | 351.8 | 324.9 |
| 368.7 | 368.8 | 368.7 | 368.8 |
| 372.3 | 372.3 | 372.5 | 372.3 |
| 377.2 | 378.0 | 377.8 | 377.2 |
| 384.0 | 384.1 | 384.9 | 384.0 |
| 463.4 | 464.4 | 463.4 | 463.4 |
| 466.5 | 468.2 | 466.5 | 466.5 |
| 470.2 | 470.8 | 470.2 | 470.2 |
| 472.7 | 473.1 | 472.8 | 472.7 |
| 479.6 | 479.8 | 480.2 | 479.6 |
| 483.8 | 483.8 | 484.2 | 483.8 |
| 487.9 | 487.9 | 488.6 | 487.9 |
| 489.4 | 489.4 | 489.4 | 489.4 |
| 504.3 | 504.6 | 505.2 | 504.3 |
| 506.1 | 507.2 | 508.1 | 506.1 |
| 508.9 | 510.9 | 510.1 | 508.9 |
| 511.3 | 519.4 | 519.5 | 511.3 |
| 519.6 | 522.4 | 523.5 | 519.6 |
| 523.6 | 524.3 | 525.4 | 523.7 |
| 526.0 | 526.4 | 526.5 | 526.0 |
| 527.0 | 527.1 | 527.6 | 527.0 |
| 530.3 | 530.4 | 530.3 | 530.4 |
| 532.3 | 532.5 | 533.4 | 532.4 |
| 533.6 | 534.1 | 533.8 | 533.7 |
| 534.5 | 536.1 | 535.0 | 534.5 |
| 536.5 | 537.9 | 536.6 | 536.9 |
| 539.1 | 539.3 | 541.3 | 539.3 |
| 542.8 | 543.4 | 542.9 | 542.9 |
| 543.4 | 543.9 | 543.7 | 543.6 |
| 544.1 | 545.3 | 546.9 | 544.2 |
| 547.2 | 548.8 | 548.1 | 547.3 |
| 549.8 | 549.8 | 549.9 | 550.0 |
| 550.2 | 551.8 | 551.1 | 550.6 |
| 551.8 | 556.0 | 556.6 | 552.3 |
| 556.6 | 556.9 | 557.4 | 556.7 |
| 557.7 | 559.6 | 558.9 | 558.3 |
| 560.9 | 566.9 | 565.7 | 561.1 |
| 567.6 | 567.7 | 568.1 | 568.1 |
| 568.3 | 572.4 | 572.1 | 571.1 |
| 572.4 | 574.4 | 574.0 | 572.5 |
| 574.5 | 577.2 | 578.1 | 574.5 |
| 578.3 | 578.5 | 578.8 | 578.9 |
| 578.9 | 582.9 | 583.0 | 579.0 |
| 583.0 | 585.8 | 585.9 | 583.1 |
| 586.0 | 591.2 | 591.0 | 587.1 |
| 591.2 | 603.2 | 603.3 | 603.3 |
| 603.6 | 605.2 | 606.1 | 606.0 |
| 606.2 | 637.9 | 638.3 | 638.2 |
| 638.3 | 642.4 | 642.8 | 643.2 |
| 643.4 | 644.5 | 644.4 | 644.4 |
| 644.7 | 644.9 | 645.0 | 645.0 |
| 645.5 | 646.2 | 645.7 | 646.2 |
| 646.2 | 647.2 | 646.5 | 646.9 |
| 647.4 | 647.7 | 647.5 | 647.4 |
| 647.9 | 650.2 | 648.0 | 648.9 |
| 650.5 | 651.0 | 651.0 | 651.1 |
| 651.1 | 653.0 | 652.7 | 652.7 |
| 653.1 | 655.5 | 654.3 | 655.1 |
| 655.8 | 656.8 | 656.8 | 657.4 |
| 657.4 | 657.7 | 657.6 | 657.6 |
| 658.5 | 659.4 | 659.8 | 658.6 |
| 660.0 | 660.4 | 660.6 | 660.2 |
| 660.7 | 661.7 | 661.5 | 661.4 |
| 661.7 | 662.5 | 663.6 | 663.1 |
| 663.6 | 665.0 | 664.6 | 664.4 |
| 665.0 | 665.3 | 665.2 | 665.1 |
| 665.3 | 665.9 | 665.4 | 666.6 |
| 667.2 | 667.2 | 668.5 | 667.7 |
| 668.5 | 669.8 | 669.5 | 669.1 |
| 670.4 | 670.5 | 670.5 | 670.6 |
| 670.6 | 671.4 | 671.2 | 674.9 |
| 675.0 | 675.4 | 675.3 | 676.8 |
| 679.5 | 679.7 | 679.6 | 680.3 |
| 690.9 | 690.9 | 690.9 | 691.2 |
| 702.1 | 702.6 | 702.2 | 702.1 |
| 708.5 | 708.6 | 708.6 | 711.3 |
| 711.6 | 711.6 | 711.6 | 717.5 |

The Lyddane–Sachs–Teller relation checks the bookkeeping: the product of the squared frequencies with the field, over that without it, has to equal ε(0)/ε∞ along q. Along x the product is 2.304, and 8.348/3.623 = 2.304. Along y the product is 2.445, and 8.768/3.587 = 2.445. Along z the product is 2.075, and 6.627/3.193 = 2.075.

Over all directions the highest polar vibration reaches 718 cm⁻¹, against 712 without the field.

#### Error bars

The mean of ε∞ is 3.47 ± 0.03. Worked out again, it changes by 0.027 with ε∞ raised by the program's estimate of its error.

The mean static permittivity is 7.91 ± 0.27. Worked out again, it changes by 0.006 with every frequency raised by 0.05%, as the tests moved the first frozen mode, with its noise added in quadrature; by 0.259 with the Born charges raised by the program's estimate of their error; by 0.027 with ε∞ raised by the program's estimate of its error. In quadrature those give 0.261.

The error bars are numerical, and rounded up. They leave out the functional's own error, which is usually the larger, and all effects of temperature.

Weighted over these orderings, which stand for 90% of the polymorph, the mean of ε∞ is 3.46 ± 0.03, with a spread among them of 0.00, and that of the static permittivity is 7.9 ± 0.3, with a spread among them of 0.0.

```
Our DFT code, r²SCAN, ε∞ and the Born charges: 60 atoms (P1 at rest), 3×3×2 k-points, 500 eV, 5.6 min on one NVIDIA GB200 GPU
Our DFT code, r²SCAN, ε∞ and the Born charges: 60 atoms (P1 at rest), 3×3×2 k-points, 500 eV, 6.4 min on one NVIDIA GB200 GPU
```

### Limits

The static value is harmonic, at 0 K and fixed cell shape, and leaves out any conduction by ions or electrons.

## Piezoelectricity, polarisation and second harmonics: polymorph F1 of K4TlSb6AuO18

Polymorph F1 of K4TlSb6AuO18 has several orderings, and each that is calculated stands for those nearest to it. At 300 K, ordering F1-14 (P1) stands for 64% and ordering F1-3 (P1) stands for 26% of the polymorph. Orderings that stand for the other 10% weren't taken further.

### Ordering F1-14 (P1)

#### Strained cells

The point group 1 has no inversion centre, so a strain can polarise the crystal. The relaxed cell was strained in each of the six ways, in both senses, with the atoms held at their fractional places. Each cell gave its polarisation as a Berry phase, its stress and its forces, in r²SCAN+rVV10 in our DFT code, on a mesh of 4×4×2 k-points. Shears are engineering strains, and a positive stress is a tension. The phases are along the cell's three vectors, in cycles, and only their changes mean anything. For each cell our DFT code printed the axis, the mesh, and the electronic, ionic and total phases, and returned the stress in GPa, as xx, yy, zz, yz, xz and xy, and the forces in eV/Å:

```
strain xx +1%
b1 4×4×2 0.68219537 255.97304133 256.65523670
b2 4×4×2 -0.75305777 284.17991408 283.42685631
b3 4×4×2 0.56586629 275.43003584 275.99590213
stress 2.3840 0.7397 0.6939 -0.0037 -0.0050 -0.0068
O1 -0.06860 0.01256 -0.03305
O2 0.08842 0.01860 -0.05356
O3 -0.01460 0.05002 -0.07881
O4 0.06026 -0.02490 -0.05043
O5 -0.06813 -0.02680 -0.04311
O6 -0.01529 -0.05262 -0.08970
O7 -0.07733 -0.03078 0.05724
O8 0.06850 -0.02577 0.04183
O9 0.00054 -0.05582 0.10415
O10 0.08294 0.02158 0.04219
O11 -0.07358 0.02168 0.04867
O12 0.01056 0.05952 0.09055
O13 -0.07877 0.01189 -0.04446
O14 0.08430 0.02291 -0.05384
O15 -0.00060 0.06218 -0.10633
O16 0.06104 -0.02738 -0.04409
O17 -0.07272 -0.03100 -0.04133
O18 0.00588 -0.05785 -0.09517
O19 -0.05967 -0.02556 0.04028
O20 0.07550 -0.03349 0.04843
O21 0.00169 -0.05169 0.09268
O22 0.07492 0.02036 0.03881
O23 -0.08407 0.02616 0.04651
O24 0.02210 0.06445 0.09919
O25 -0.09493 0.02102 -0.03501
O26 0.07325 0.01576 -0.04554
O27 -0.00940 0.05664 -0.09551
O28 0.06322 -0.02097 -0.05017
O29 -0.05492 -0.03008 -0.04099
O30 -0.00044 -0.06410 -0.12058
O31 -0.06448 -0.03103 0.04432
O32 0.05665 -0.02517 0.03502
O33 0.01192 -0.05472 0.09011
O34 0.07675 0.01136 0.03106
O35 -0.09664 0.02342 0.05956
O36 0.00592 0.03940 0.03888
K1 -0.01485 0.02955 -0.02361
K2 0.01631 0.03083 0.02675
K3 0.01446 0.02537 0.02459
K4 0.00030 -0.01433 0.01897
K5 -0.01239 0.02628 -0.02278
K6 0.01728 0.02985 0.02814
K7 -0.00164 0.00696 0.00733
K8 -0.01779 0.03142 -0.02697
Sb1 0.22717 0.02635 0.00559
Sb2 -0.21345 0.02453 -0.03923
Sb3 -0.22033 -0.01684 -0.01370
Sb4 0.21010 -0.00060 -0.02073
Sb5 0.21979 -0.01742 0.00185
Sb6 -0.24734 0.00892 -0.01221
Sb7 -0.22300 -0.03305 -0.02262
Sb8 0.24465 -0.01876 0.01424
Sb9 0.19811 0.02097 0.04914
Sb10 -0.22539 0.00175 0.02103
Sb11 -0.18551 -0.00253 0.01491
Sb12 0.23240 -0.03280 0.03330
Au1 0.00247 -0.00536 -0.00101
Au2 -0.00783 -0.00306 0.02353
Tl1 0.00022 0.00850 0.01320
Tl2 -0.00393 -0.01630 -0.02754

strain xx -1%
b1 4×4×2 0.68453851 255.97304133 256.65757984
b2 4×4×2 -0.75552499 284.17991408 283.42438909
b3 4×4×2 0.56485441 275.43003584 275.99489025
stress -2.5475 -0.7902 -0.7632 0.0035 0.0053 0.0077
O1 0.06901 -0.01717 0.03732
O2 -0.09483 -0.02354 0.05677
O3 0.01504 -0.05720 0.09179
O4 -0.06506 0.02794 0.05275
O5 0.07295 0.02968 0.04561
O6 0.01790 0.05831 0.10261
O7 0.08312 0.03381 -0.06018
O8 -0.07314 0.03040 -0.04427
O9 -0.00257 0.06016 -0.11956
O10 -0.08800 -0.02483 -0.04541
O11 0.07808 -0.02414 -0.05189
O12 -0.01323 -0.06510 -0.10377
O13 0.08468 -0.01442 0.04697
O14 -0.09035 -0.02772 0.05726
O15 0.00180 -0.07039 0.12019
O16 -0.06512 0.03338 0.04736
O17 0.07794 0.03455 0.04246
O18 -0.00505 0.06463 0.11010
O19 0.06420 0.02931 -0.04307
O20 -0.08042 0.03735 -0.05184
O21 -0.00237 0.05838 -0.10638
O22 -0.07560 -0.02222 -0.04457
O23 0.08997 -0.03170 -0.05042
O24 -0.02439 -0.07139 -0.11275
O25 0.10115 -0.02404 0.03626
O26 -0.07905 -0.01875 0.05069
O27 0.01248 -0.06507 0.10908
O28 -0.07073 0.02412 0.05180
O29 0.05805 0.03269 0.04303
O30 -0.00008 0.06985 0.13477
O31 0.06892 0.03540 -0.04651
O32 -0.06163 0.02673 -0.03657
O33 -0.01450 0.06272 -0.10243
O34 -0.08171 -0.01387 -0.03172
O35 0.10454 -0.02909 -0.06170
O36 -0.00500 -0.04216 -0.05229
K1 0.01639 -0.03145 0.02461
K2 -0.01759 -0.03241 -0.02761
K3 -0.01623 -0.02701 -0.02511
K4 -0.00120 0.01491 -0.02040
K5 0.01295 -0.02792 0.02387
K6 -0.01845 -0.03239 -0.02842
K7 0.00168 -0.00567 -0.00987
K8 0.01977 -0.03317 0.02768
Sb1 -0.24795 -0.02990 -0.00976
Sb2 0.23788 -0.02579 0.04116
Sb3 0.24292 0.01851 0.01778
Sb4 -0.23130 0.00072 0.02000
Sb5 -0.24135 0.02006 -0.00410
Sb6 0.26914 -0.00827 0.01239
Sb7 0.24406 0.03405 0.03002
Sb8 -0.26786 0.02413 -0.01608
Sb9 -0.22144 -0.02274 -0.05514
Sb10 0.24852 -0.00267 -0.01817
Sb11 0.20684 0.00374 -0.01521
Sb12 -0.25314 0.03686 -0.03492
Au1 -0.00625 0.00535 0.00247
Au2 0.01165 0.00372 -0.02303
Tl1 -0.00090 -0.00819 -0.01232
Tl2 0.00487 0.01893 0.02863

strain yy +1%
b1 4×4×2 0.68436238 255.97304133 256.65740372
b2 4×4×2 -0.75540241 284.17991408 283.42451167
b3 4×4×2 0.56521955 275.43003584 275.99525539
stress 0.7345 2.3953 0.6556 0.0019 -0.0016 -0.0061
O1 -0.01299 -0.08511 -0.06286
O2 0.02413 -0.08227 -0.09095
O3 -0.00161 0.06753 -0.02005
O4 0.01681 0.06901 -0.07405
O5 -0.01960 0.06349 -0.08001
O6 0.00137 -0.03322 -0.02601
O7 -0.02066 0.06041 0.07040
O8 0.01900 0.08375 0.08524
O9 -0.00314 -0.03367 0.02163
O10 0.02117 -0.09025 0.07800
O11 -0.01679 -0.09447 0.09851
O12 -0.00285 0.07623 0.03150
O13 -0.01650 -0.09557 -0.09107
O14 0.01240 -0.06864 -0.06859
O15 0.00221 0.06870 -0.04011
O16 0.01536 0.05867 -0.07536
O17 -0.02227 0.08103 -0.08869
O18 0.00244 -0.04665 -0.03313
O19 -0.01158 0.08005 0.08653
O20 0.01836 0.06382 0.07931
O21 -0.00399 -0.04092 0.02711
O22 0.02072 -0.05556 0.05737
O23 -0.02630 -0.06841 0.07839
O24 -0.00567 0.06986 0.03349
O25 -0.01161 -0.08842 -0.07150
O26 0.01972 -0.04957 -0.03508
O27 0.00390 0.07147 -0.03951
O28 0.01770 0.07832 -0.07964
O29 -0.01345 0.07264 -0.08198
O30 0.00609 -0.03637 -0.01693
O31 -0.02600 0.07029 0.08770
O32 0.00521 0.08502 0.08924
O33 -0.00028 -0.03873 0.03234
O34 0.01856 -0.10081 0.08805
O35 -0.03203 -0.06146 0.07178
O36 -0.00358 0.05594 0.03710
K1 0.01676 -0.02244 -0.02329
K2 -0.01579 -0.02933 0.02620
K3 -0.01670 -0.02999 0.02557
K4 -0.00549 0.00603 0.01363
K5 0.01764 -0.03168 -0.02791
K6 -0.01623 -0.03033 0.02637
K7 0.01082 -0.00734 -0.00283
K8 0.01665 -0.02764 -0.02680
Sb1 -0.21900 -0.02167 0.00111
Sb2 0.20812 0.00979 0.00096
Sb3 0.22170 0.00580 -0.00850
Sb4 -0.20663 0.03247 0.01094
Sb5 -0.22349 0.00624 0.01525
Sb6 0.22899 -0.00093 -0.02141
Sb7 0.22550 -0.01395 0.02186
Sb8 -0.22609 0.01816 -0.00137
Sb9 -0.21845 0.03271 -0.00692
Sb10 0.22171 -0.03953 -0.04262
Sb11 0.22365 0.02046 -0.00779
Sb12 -0.22468 -0.01621 -0.01967
Au1 -0.00605 0.00644 -0.00071
Au2 0.00463 -0.02004 -0.02005
Tl1 -0.00291 0.02402 0.00927
Tl2 0.01107 0.02286 -0.01951

strain yy -1%
b1 4×4×2 0.68240964 255.97304133 256.65545097
b2 4×4×2 -0.75318816 284.17991408 283.42672592
b3 4×4×2 0.56542542 275.43003584 275.99546126
stress -0.7958 -2.5508 -0.7223 -0.0016 0.0024 0.0067
O1 0.00927 0.09279 0.07358
O2 -0.02536 0.09223 0.10066
O3 0.00049 -0.06715 0.01947
O4 -0.01803 -0.07979 0.08309
O5 0.02015 -0.07484 0.09002
O6 -0.00130 0.03160 0.02457
O7 0.02252 -0.07075 -0.07892
O8 -0.01907 -0.09540 -0.09640
O9 0.00243 0.03096 -0.02198
O10 -0.02140 0.10314 -0.08900
O11 0.01683 0.10860 -0.11000
O12 0.00268 -0.07676 -0.03070
O13 0.01740 0.10777 0.10138
O14 -0.01349 0.07840 0.07728
O15 -0.00230 -0.07124 0.04037
O16 -0.01589 -0.06432 0.08492
O17 0.02294 -0.09340 0.09849
O18 -0.00283 0.04602 0.03389
O19 0.01218 -0.08962 -0.09679
O20 -0.01893 -0.07407 -0.08983
O21 0.00468 0.04079 -0.02639
O22 -0.01777 0.06461 -0.06902
O23 0.02763 0.07682 -0.08876
O24 0.00605 -0.06931 -0.03295
O25 0.01119 0.10324 0.08001
O26 -0.02186 0.05693 0.04445
O27 -0.00370 -0.07340 0.03951
O28 -0.02183 -0.08923 0.08851
O29 0.01302 -0.08441 0.09242
O30 -0.00709 0.03506 0.01470
O31 0.02707 -0.07990 -0.09756
O32 -0.00527 -0.09830 -0.09931
O33 0.00010 0.03930 -0.03031
O34 -0.01875 0.11484 -0.09784
O35 0.03525 0.06997 -0.07923
O36 0.00479 -0.05475 -0.04120
K1 -0.01737 0.02474 0.02407
K2 0.01678 0.03257 -0.02694
K3 0.01709 0.03290 -0.02631
K4 0.00552 -0.00696 -0.01391
K5 -0.01911 0.03487 0.02928
K6 0.01733 0.03249 -0.02685
K7 -0.01180 0.00901 0.00086
K8 -0.01713 0.03054 0.02738
Sb1 0.23562 0.02157 -0.00540
Sb2 -0.21914 -0.00827 -0.00165
Sb3 -0.23558 -0.00904 0.01172
Sb4 0.22107 -0.03605 -0.01370
Sb5 0.23761 -0.00464 -0.01784
Sb6 -0.24436 0.00177 0.02221
Sb7 -0.24010 0.01066 -0.01795
Sb8 0.23893 -0.02090 0.00032
Sb9 0.23075 -0.03459 0.00565
Sb10 -0.23473 0.04196 0.05063
Sb11 -0.23720 -0.02418 0.00988
Sb12 0.24018 0.01622 0.02256
Au1 0.00547 -0.00512 0.00214
Au2 -0.00350 0.02508 0.01924
Tl1 0.00331 -0.02777 -0.00683
Tl2 -0.01141 -0.02328 0.02030

strain zz +1%
b1 4×4×2 0.68387097 255.97304133 256.65691230
b2 4×4×2 -0.75479634 284.17991408 283.42511774
b3 4×4×2 0.56548711 275.43003584 275.99552295
stress 0.6953 0.6567 2.5061 0.0129 -0.0100 0.0025
O1 -0.04347 -0.04125 0.07045
O2 0.06480 -0.04719 -0.19434
O3 -0.00110 0.06615 -0.15013
O4 0.05769 0.02733 -0.20591
O5 -0.05354 0.02869 -0.19952
O6 -0.00112 -0.06178 -0.19900
O7 -0.05952 0.02573 0.19458
O8 0.04680 0.02674 0.18407
O9 -0.00018 -0.06125 0.19931
O10 0.05025 -0.04195 0.17103
O11 -0.06142 -0.04231 0.20013
O12 -0.00616 0.07900 0.17616
O13 -0.06229 -0.05034 -0.20734
O14 0.05565 -0.02125 -0.18666
O15 0.00073 0.08074 -0.20890
O16 0.04934 0.03590 -0.20501
O17 -0.04581 0.02661 -0.19006
O18 0.00105 -0.06408 -0.19367
O19 -0.04507 0.03711 0.20690
O20 0.05637 0.02464 0.20191
O21 -0.00011 -0.05937 0.20751
O22 0.04273 -0.02307 -0.06164
O23 -0.04569 -0.03495 0.17853
O24 0.00114 0.08180 0.18104
O25 -0.06813 -0.03250 -0.15264
O26 0.03533 -0.00500 0.05063
O27 0.01508 0.07770 -0.17933
O28 0.05482 0.03245 -0.19301
O29 -0.05420 0.02335 -0.20595
O30 -0.00587 -0.04732 -0.19413
O31 -0.04369 0.02318 0.18643
O32 0.04404 0.03918 0.19768
O33 0.00087 -0.06421 0.19668
O34 0.06066 -0.04341 0.18755
O35 -0.07611 -0.04127 0.18664
O36 0.02423 0.03861 -0.04318
K1 -0.00068 0.00119 0.00034
K2 -0.00286 0.00445 -0.00355
K3 -0.00317 -0.00685 0.00543
K4 -0.00564 -0.00722 0.00425
K5 0.00183 -0.00178 -0.00479
K6 0.00505 0.00102 0.00338
K7 0.00444 -0.00195 0.00270
K8 0.00185 0.00139 -0.00182
Sb1 0.01112 0.00220 -0.01675
Sb2 -0.00473 0.00793 0.01071
Sb3 -0.00775 0.01201 0.04762
Sb4 -0.00519 0.00563 -0.02590
Sb5 -0.00307 -0.00222 -0.00433
Sb6 -0.01527 0.00081 0.01116
Sb7 0.00215 -0.00736 0.03526
Sb8 0.01337 0.00540 -0.05451
Sb9 -0.00235 0.00277 -0.01244
Sb10 -0.00474 -0.01412 0.02437
Sb11 0.00909 0.00217 0.02578
Sb12 0.00006 -0.00020 -0.03023
Au1 0.01948 -0.02131 -0.00126
Au2 0.00122 -0.00556 -0.00555
Tl1 -0.00517 0.01605 0.02164
Tl2 0.00286 0.01314 -0.03836

strain zz -1%
b1 4×4×2 0.68284967 255.97304133 256.65589100
b2 4×4×2 -0.75380991 284.17991408 283.42610417
b3 4×4×2 0.56517755 275.43003584 275.99521339
stress -0.7614 -0.7206 -2.6374 -0.0158 0.0116 -0.0018
O1 0.04035 0.04167 -0.09726
O2 -0.06819 0.04981 0.19922
O3 -0.00028 -0.07059 0.15422
O4 -0.06199 -0.03021 0.21211
O5 0.05759 -0.03137 0.20599
O6 0.00004 0.06635 0.20473
O7 0.06357 -0.02977 -0.20006
O8 -0.05041 -0.02732 -0.19011
O9 0.00028 0.06416 -0.20640
O10 -0.05210 0.04456 -0.17570
O11 0.06443 0.04622 -0.20653
O12 0.00762 -0.08297 -0.17991
O13 0.06710 0.05391 0.21313
O14 -0.05910 0.02227 0.19242
O15 -0.00186 -0.08759 0.21396
O16 -0.05184 -0.03764 0.21250
O17 0.04905 -0.02917 0.19511
O18 -0.00246 0.06888 0.20059
O19 0.04815 -0.04030 -0.21387
O20 -0.06053 -0.02614 -0.20896
O21 0.00133 0.06491 -0.21442
O22 -0.04061 0.02459 0.08677
O23 0.04706 0.03681 -0.18455
O24 -0.00024 -0.08597 -0.18488
O25 0.07289 0.03469 0.15461
O26 -0.03539 0.00379 -0.07312
O27 -0.01728 -0.08307 0.18213
O28 -0.06091 -0.03620 0.19768
O29 0.05818 -0.02504 0.21290
O30 0.00501 0.05045 0.19875
O31 0.04623 -0.02580 -0.19220
O32 -0.04858 -0.04274 -0.20339
O33 -0.00009 0.07057 -0.20144
O34 -0.06475 0.04615 -0.19194
O35 0.08229 0.04271 -0.18960
O36 -0.02644 -0.03752 0.06413
K1 0.00110 -0.00115 -0.00581
K2 0.00329 -0.00440 0.00963
K3 0.00292 0.00725 0.00012
K4 0.00523 0.00730 -0.00087
K5 -0.00241 0.00162 -0.00025
K6 -0.00520 -0.00187 0.00277
K7 -0.00525 0.00308 -0.00456
K8 -0.00169 -0.00123 -0.00418
Sb1 -0.01025 -0.00415 0.01628
Sb2 0.00844 -0.00905 -0.01431
Sb3 0.00914 -0.01330 -0.04921
Sb4 0.00564 -0.00819 0.02635
Sb5 0.00257 0.00431 0.00404
Sb6 0.01536 0.00037 -0.01349
Sb7 -0.00173 0.00635 -0.03292
Sb8 -0.01539 -0.00288 0.05924
Sb9 0.00043 -0.00362 0.01256
Sb10 0.00761 0.01449 -0.02439
Sb11 -0.00897 -0.00150 -0.02696
Sb12 0.00042 0.00162 0.03405
Au1 -0.01971 0.02391 0.00244
Au2 -0.00325 0.00541 0.00567
Tl1 0.00591 -0.01548 -0.01756
Tl2 -0.00232 -0.01196 0.03478

strain yz +2%
b1 4×4×2 0.68177353 255.97304133 256.65481486
b2 4×4×2 -0.75250081 284.17991408 283.42741328
b3 4×4×2 0.56560592 275.43003584 275.99564176
stress -0.0442 -0.0759 -0.0359 1.5660 -0.0029 -0.0031
O1 0.02233 -0.14778 -0.08849
O2 -0.06302 -0.23627 -0.11012
O3 0.01115 -0.06766 0.19075
O4 0.08172 -0.20361 0.07979
O5 -0.06866 -0.21585 0.08379
O6 -0.01269 -0.08580 -0.15615
O7 0.08233 0.18195 0.05730
O8 -0.07867 0.22611 0.06364
O9 -0.00447 0.07931 -0.14520
O10 0.05320 0.23206 -0.09390
O11 -0.07306 0.25696 -0.12506
O12 -0.00762 0.09022 0.15889
O13 0.06120 -0.22701 -0.11260
O14 -0.07529 -0.19196 -0.05335
O15 0.01108 -0.12282 0.19030
O16 0.08266 -0.21029 0.09441
O17 -0.07501 -0.23533 0.07846
O18 0.00481 -0.09118 -0.15521
O19 0.08506 0.22065 0.07804
O20 -0.08493 0.20788 0.05265
O21 -0.00423 0.07784 -0.16160
O22 0.03522 0.15328 -0.07202
O23 -0.07111 0.22275 -0.07449
O24 0.01469 0.11106 0.19043
O25 0.06483 -0.20545 -0.07762
O26 -0.03093 -0.12353 -0.02425
O27 -0.00610 -0.12166 0.19368
O28 0.06321 -0.21855 0.09121
O29 -0.07437 -0.22833 0.07316
O30 -0.00478 -0.07050 -0.12115
O31 0.09425 0.22539 0.05127
O32 -0.06775 0.22345 0.08316
O33 -0.01184 0.08868 -0.16759
O34 0.06763 0.22496 -0.12181
O35 -0.06186 0.21065 -0.09270
O36 0.00591 0.09485 0.10818
K1 -0.00312 -0.04094 0.00182
K2 -0.00078 0.05347 0.00566
K3 -0.00305 0.05056 -0.01256
K4 0.00692 0.02768 -0.01292
K5 -0.00217 -0.05097 0.00201
K6 -0.00447 0.05371 0.00288
K7 0.00974 0.00421 -0.00258
K8 -0.00086 -0.05059 0.00352
Sb1 0.08980 0.03268 0.00590
Sb2 0.11737 -0.01751 0.03227
Sb3 -0.07520 -0.01899 0.03354
Sb4 -0.12361 0.00883 0.02627
Sb5 0.09898 0.02558 -0.02181
Sb6 0.07494 -0.04479 0.01328
Sb7 -0.10514 0.03900 -0.04237
Sb8 -0.07965 0.02420 0.02089
Sb9 0.09322 0.01513 0.03877
Sb10 0.08738 -0.11857 -0.04505
Sb11 -0.06572 -0.01298 0.00169
Sb12 -0.08398 -0.05968 -0.02438
Au1 0.00591 -0.00294 -0.03247
Au2 -0.00298 0.00632 0.02425
Tl1 0.00846 0.00980 -0.00016
Tl2 -0.00688 -0.05767 0.01576

strain yz -2%
b1 4×4×2 0.68497872 255.97304133 256.65802005
b2 4×4×2 -0.75621072 284.17991408 283.42370336
b3 4×4×2 0.56512309 275.43003584 275.99515893
stress -0.0297 -0.0827 -0.0932 -1.5670 0.0064 0.0036
O1 -0.02545 0.15436 0.10993
O2 0.06023 0.24794 0.13157
O3 -0.01231 0.06931 -0.18866
O4 -0.08357 0.19333 -0.05969
O5 0.07048 0.20661 -0.06191
O6 0.01281 0.08076 0.16226
O7 -0.08049 -0.19335 -0.07690
O8 0.07730 -0.23273 -0.08385
O9 0.00380 -0.08510 0.13811
O10 -0.05567 -0.22144 0.07342
O11 0.07456 -0.24335 0.10295
O12 0.00894 -0.09095 -0.16450
O13 -0.05876 0.24055 0.13437
O14 0.07390 0.19974 0.07154
O15 -0.01111 0.12099 -0.18184
O16 -0.08195 0.20215 -0.07205
O17 0.07664 0.22671 -0.05925
O18 -0.00584 0.08791 0.16393
O19 -0.08516 -0.23231 -0.10124
O20 0.08327 -0.21661 -0.07486
O21 0.00505 -0.08186 0.15490
O22 -0.03354 -0.14494 0.04935
O23 0.07359 -0.21570 0.05202
O24 -0.01450 -0.10945 -0.19790
O25 -0.06337 0.21428 0.09301
O26 0.02789 0.13073 0.04490
O27 0.00546 0.11869 -0.18509
O28 -0.06743 0.20677 -0.07119
O29 0.07599 0.22020 -0.05120
O30 0.00354 0.06487 0.12473
O31 -0.09419 -0.23358 -0.07141
O32 0.06682 -0.23564 -0.10500
O33 0.01153 -0.09096 0.16159
O34 -0.06925 -0.21378 0.10327
O35 0.06756 -0.20399 0.07570
O36 -0.00438 -0.09402 -0.12063
K1 0.00408 0.04619 0.00132
K2 0.00032 -0.04746 -0.00870
K3 0.00224 -0.04451 0.01007
K4 -0.00802 -0.03225 0.00809
K5 0.00193 0.05686 0.00165
K6 0.00390 -0.04866 -0.00529
K7 -0.01086 -0.00045 -0.00070
K8 0.00180 0.05664 -0.00010
Sb1 -0.06896 -0.03506 -0.00625
Sb2 -0.13136 0.01450 -0.03689
Sb3 0.05786 0.01722 -0.03274
Sb4 0.14267 -0.01298 -0.02879
Sb5 -0.08161 -0.02383 0.01881
Sb6 -0.09482 0.04494 -0.01055
Sb7 0.08623 -0.03783 0.04248
Sb8 0.09623 -0.02159 -0.01424
Sb9 -0.07586 -0.01930 -0.03995
Sb10 -0.10433 0.11979 0.05136
Sb11 0.04562 0.01200 -0.00461
Sb12 0.10443 0.06288 0.03091
Au1 -0.00625 0.00458 0.03380
Au2 0.00291 -0.00490 -0.02198
Tl1 -0.00799 -0.00653 0.00036
Tl2 0.00743 0.05361 -0.00848

strain xz +2%
b1 4×4×2 0.68334839 255.97304133 256.65638973
b2 4×4×2 -0.75434985 284.17991408 283.42556424
b3 4×4×2 0.56562346 275.43003584 275.99565930
stress -0.0909 -0.0418 -0.0896 -0.0046 1.6291 -0.0014
O1 -0.10895 0.02375 -0.09525
O2 -0.15568 -0.06071 0.15866
O3 -0.22713 0.00669 0.00912
O4 -0.14111 0.08208 0.14502
O5 -0.12064 -0.06788 -0.12332
O6 -0.24583 -0.01080 0.00902
O7 0.15001 0.08160 -0.15253
O8 0.11878 -0.07612 0.11955
O9 0.27456 -0.00149 -0.01472
O10 0.12731 0.04962 0.13623
O11 0.14166 -0.08249 -0.14427
O12 0.23640 -0.00931 -0.02445
O13 -0.13143 0.05522 -0.14418
O14 -0.14589 -0.07192 0.16405
O15 -0.27375 0.00126 0.01859
O16 -0.12848 0.08141 0.12572
O17 -0.11182 -0.07817 -0.11940
O18 -0.24841 0.01164 0.01465
O19 0.12227 0.08555 -0.11149
O20 0.13459 -0.08289 0.13474
O21 0.25686 -0.00217 -0.01797
O22 0.11608 0.03110 0.13057
O23 0.13259 -0.07010 -0.13529
O24 0.27222 0.01134 0.00045
O25 -0.12236 0.05660 -0.17641
O26 -0.11259 -0.03708 0.09043
O27 -0.28500 -0.00637 0.03667
O28 -0.12926 0.06960 0.14835
O29 -0.11850 -0.07531 -0.12867
O30 -0.29938 -0.00238 0.00103
O31 0.12900 0.09377 -0.12478
O32 0.10718 -0.06610 0.09791
O33 0.23144 -0.00631 -0.00502
O34 0.09922 0.06905 0.13805
O35 0.17337 -0.06307 -0.18461
O36 0.14787 -0.00314 0.01155
K1 -0.04789 -0.00063 0.00031
K2 0.05213 0.00278 -0.00784
K3 0.04507 0.00078 -0.00410
K4 0.04136 0.00679 -0.01230
K5 -0.04475 0.00101 0.00351
K6 0.05431 -0.00203 0.00753
K7 0.01463 0.00331 0.00089
K8 -0.05326 0.00155 0.00677
Sb1 0.02765 -0.10273 0.03134
Sb2 -0.08699 -0.07736 -0.02480
Sb3 -0.02560 0.12156 -0.01640
Sb4 -0.05777 0.07052 0.01013
Sb5 -0.00261 -0.10730 -0.01349
Sb6 -0.02833 -0.09965 -0.04392
Sb7 -0.05070 0.10146 -0.01656
Sb8 0.03338 0.11043 0.03790
Sb9 0.11587 -0.09692 -0.01864
Sb10 0.02213 -0.10185 -0.00014
Sb11 0.04361 0.12813 0.04830
Sb12 0.07090 0.10077 -0.00691
Au1 -0.00276 0.00304 -0.01252
Au2 -0.00199 0.00481 0.05881
Tl1 0.06798 0.00383 -0.02343
Tl2 -0.05158 -0.00876 0.00755

strain xz -2%
b1 4×4×2 0.68349893 255.97304133 256.65654026
b2 4×4×2 -0.75432232 284.17991408 283.42559176
b3 4×4×2 0.56502575 275.43003584 275.99506159
stress -0.0701 -0.0337 -0.0464 0.0047 -1.6305 0.0023
O1 0.10945 -0.02982 0.11025
O2 0.14997 0.05669 -0.14837
O3 0.22635 -0.01437 0.01317
O4 0.13744 -0.07524 -0.13243
O5 0.12360 0.07420 0.13492
O6 0.24574 0.01915 0.01563
O7 -0.14492 -0.07524 0.14023
O8 -0.12071 0.08324 -0.13069
O9 -0.27450 0.00900 -0.01387
O10 -0.12911 -0.05388 -0.14630
O11 -0.13836 0.07777 0.13331
O12 -0.23611 0.00227 0.00241
O13 0.13760 -0.05896 0.15521
O14 0.14070 0.06395 -0.15270
O15 0.27296 -0.01283 0.00617
O16 0.12663 -0.07334 -0.11369
O17 0.11389 0.08440 0.12845
O18 0.24696 -0.00102 0.01205
O19 -0.12039 -0.07915 0.10009
O20 -0.13857 0.09113 -0.14742
O21 -0.25582 0.01204 -0.00949
O22 -0.11789 -0.03461 -0.14787
O23 -0.13204 0.06402 0.12753
O24 -0.27430 -0.02213 -0.02378
O25 0.12954 -0.06206 0.18437
O26 0.10625 0.03274 -0.07689
O27 0.28455 -0.00451 -0.01460
O28 0.12350 -0.06365 -0.13794
O29 0.11989 0.08216 0.14007
O30 0.29919 0.00944 0.02385
O31 -0.12813 -0.08801 0.11462
O32 -0.10958 0.07082 -0.10821
O33 -0.23097 0.01802 -0.01806
O34 -0.10376 -0.07352 -0.14508
O35 -0.16365 0.05589 0.17195
O36 -0.14670 -0.00160 -0.03705
K1 0.04768 -0.00537 0.00253
K2 -0.05121 -0.00877 0.00525
K3 -0.04477 -0.00580 0.00117
K4 -0.04089 -0.00266 0.00860
K5 0.04332 -0.00650 -0.00006
K6 -0.05390 -0.00486 -0.01080
K7 -0.01378 -0.00563 -0.00430
K8 0.05304 -0.00742 -0.00410
Sb1 -0.04731 0.10082 -0.03256
Sb2 0.10967 0.07613 0.02732
Sb3 0.04559 -0.12267 0.01661
Sb4 0.03921 -0.07267 -0.00627
Sb5 -0.01421 0.11196 0.01145
Sb6 0.05046 0.10095 0.04460
Sb7 0.07034 -0.10037 0.02075
Sb8 -0.05673 -0.10827 -0.03586
Sb9 -0.13808 0.09443 0.01278
Sb10 -0.00152 0.10431 -0.00062
Sb11 -0.02559 -0.12786 -0.04811
Sb12 -0.08919 -0.09673 0.00872
Au1 0.00269 -0.00245 0.01446
Au2 0.00211 -0.00498 -0.05787
Tl1 -0.06716 -0.00364 0.01807
Tl2 0.05150 0.01506 -0.00161

strain xy +2%
b1 4×4×2 0.68677817 255.97304133 256.65981950
b2 4×4×2 -0.75543154 284.17991408 283.42448254
b3 4×4×2 0.56586240 275.43003584 275.99589824
stress -0.0448 -0.0677 -0.0279 -0.0039 -0.0010 1.6643
O1 0.00747 -0.05587 0.00816
O2 0.02286 0.06187 -0.04588
O3 0.14542 -0.00687 0.01708
O4 -0.05393 0.05329 0.07426
O5 -0.04447 -0.04866 -0.05458
O6 -0.12578 -0.00029 -0.00968
O7 -0.05768 -0.06535 0.06215
O8 -0.05239 0.04549 -0.07924
O9 -0.13450 0.00197 -0.00912
O10 0.02149 0.06034 0.04174
O11 0.03666 -0.05779 -0.06970
O12 0.13592 -0.00817 -0.00588
O13 0.01466 -0.04189 0.04953
O14 0.02868 0.06052 -0.05572
O15 0.16321 -0.00134 0.01213
O16 -0.05637 0.05183 0.07354
O17 -0.05662 -0.05043 -0.07616
O18 -0.13426 0.01117 0.00549
O19 -0.04617 -0.03474 0.07243
O20 -0.06294 0.05927 -0.07829
O21 -0.12377 0.00104 -0.00912
O22 0.01923 0.06362 0.00347
O23 0.04445 -0.08031 -0.06778
O24 0.15936 0.00144 0.01105
O25 0.02320 -0.05363 0.05389
O26 0.02159 0.07723 -0.02127
O27 0.15557 -0.00759 0.00574
O28 -0.04335 0.05336 0.06212
O29 -0.04742 -0.03961 -0.06434
O30 -0.14607 0.01156 0.00103
O31 -0.06133 -0.05548 0.08050
O32 -0.03827 0.01587 -0.06453
O33 -0.12733 0.00715 -0.01401
O34 0.01640 0.05332 0.05671
O35 0.06014 -0.09857 -0.05887
O36 0.10826 -0.00333 0.01333
K1 0.05974 0.03281 -0.00023
K2 0.06257 -0.03275 0.00179
K3 0.05481 -0.03420 0.00097
K4 -0.03138 -0.01544 0.00802
K5 0.05619 0.03644 0.00128
K6 0.06232 -0.03592 -0.00031
K7 0.01116 0.02188 0.00346
K8 0.06301 0.03255 0.00349
Sb1 0.04490 -0.46118 0.00266
Sb2 0.07086 0.45251 0.02121
Sb3 -0.04962 0.46641 0.01037
Sb4 0.02397 -0.46344 -0.01918
Sb5 -0.02143 -0.46079 -0.00930
Sb6 -0.01631 0.45635 0.00461
Sb7 -0.07132 0.44372 0.00354
Sb8 -0.06178 -0.44325 0.00048
Sb9 0.06768 -0.45867 -0.01122
Sb10 -0.00143 0.43715 0.00325
Sb11 -0.02621 0.48346 0.03545
Sb12 -0.05881 -0.43126 -0.00148
Au1 0.00272 -0.01313 0.06448
Au2 -0.00700 -0.00573 -0.03062
Tl1 0.02468 -0.00522 -0.00155
Tl2 -0.03126 0.01729 -0.01134

strain xy -2%
b1 4×4×2 0.67991864 255.97304133 256.65295997
b2 4×4×2 -0.75314156 284.17991408 283.42677252
b3 4×4×2 0.56472610 275.43003584 275.99476194
stress -0.0157 -0.0421 -0.0365 0.0028 0.0027 -1.6634
O1 -0.00796 0.05066 -0.00148
O2 -0.03134 -0.06699 0.05472
O3 -0.14528 -0.00157 -0.00814
O4 0.04975 -0.05108 -0.06581
O5 0.04816 0.05100 0.06282
O6 0.12648 0.00794 0.01492
O7 0.06374 0.06834 -0.07108
O8 0.04801 -0.04099 0.07068
O9 0.13352 0.00332 0.00257
O10 -0.02728 -0.06431 -0.05080
O11 -0.03114 0.05439 0.06147
O12 -0.13703 0.00166 0.00052
O13 -0.00835 0.03970 -0.04183
O14 -0.03507 -0.06526 0.06381
O15 -0.16298 -0.00730 -0.00622
O16 0.05220 -0.04554 -0.06396
O17 0.06183 0.05444 0.08386
O18 0.13338 -0.00200 0.00258
O19 0.04988 0.03771 -0.08117
O20 0.05895 -0.05614 0.06888
O21 0.12407 0.00830 0.00287
O22 -0.01972 -0.06646 -0.01315
O23 -0.03617 0.07449 0.05630
O24 -0.15957 -0.00859 -0.01877
O25 -0.01789 0.05103 -0.04803
O26 -0.02755 -0.08064 0.03064
O27 -0.15396 -0.00070 0.00110
O28 0.03616 -0.04965 -0.05466
O29 0.04927 0.04123 0.07239
O30 0.14463 -0.00508 0.00228
O31 0.06709 0.06098 -0.08981
O32 0.03524 -0.01574 0.05781
O33 0.12646 0.00315 0.00899
O34 -0.02048 -0.05596 -0.06231
O35 -0.05004 0.09153 0.04993
O36 -0.10697 -0.00143 -0.02219
K1 -0.06060 -0.03496 0.00170
K2 -0.06150 0.03109 -0.00282
K3 -0.05414 0.03222 -0.00181
K4 0.03043 0.01459 -0.00870
K5 -0.05785 -0.03838 -0.00012
K6 -0.06120 0.03305 -0.00032
K7 -0.01220 -0.02100 -0.00595
K8 -0.06336 -0.03454 -0.00271
Sb1 -0.03062 0.45741 -0.00736
Sb2 -0.07931 -0.45382 -0.01925
Sb3 0.03811 -0.46496 -0.00723
Sb4 -0.01250 0.46274 0.01783
Sb5 0.03313 0.46349 0.00701
Sb6 0.00214 -0.45564 -0.00319
Sb7 0.05592 -0.44310 0.00155
Sb8 0.07456 0.44860 -0.00203
Sb9 -0.05798 0.45827 0.00695
Sb10 -0.01075 -0.43917 0.00341
Sb11 0.01368 -0.47983 -0.03313
Sb12 0.07268 0.43480 0.00264
Au1 -0.00097 0.01403 -0.06281
Au2 0.00623 0.00624 0.03120
Tl1 -0.02512 0.00795 0.00339
Tl2 0.03120 -0.01350 0.01204
```

A change of one cycle is a polarisation of one electron's charge times that vector over the volume. For the strain xy the phases change by 0.00686, -0.00229, 0.00114 over 4%. Multiplying by the unstrained vectors, dividing by 928.20 Å³ and by the strain, and taking 1 e/Å² as 16.022 C/m² gives 0.024, -0.008, 0.006 C/m² along x, y and z. Here and below a 3×6 matrix has the polarisation along x, y and z as rows and the strains xx, yy, zz, yz, xz and xy as columns. With the atoms held, and averaged over the symmetry, the piezoelectric tensor e in C/m² is:

```
-0.006   0.006   0.005  -0.005   0.000   0.024
 0.017  -0.015  -0.007   0.013   0.000  -0.008
 0.011  -0.002   0.003   0.003   0.003   0.006
```

Real atoms don't stay put. The strain's forces on them, Λ, shift them by Φ⁻¹Λ, where Φ is the force constants, and the Born charges turn those shifts into a polarisation. The shifts, in Å for a strain of 1, are the following for one atom of each site, along x, y and z:

| Site | xx | yy | zz | yz | xz | xy |
| --- | --- | --- | --- | --- | --- | --- |
| O1 | -0.88 -0.50 0.03 | -0.87 -0.94 -0.07 | -0.97 -0.77 1.03 | 0.10 -1.74 -0.27 | -1.69 -0.01 0.31 | -0.10 -0.73 0.01 |
| O2 | 1.41 -0.45 -0.12 | 0.20 -0.69 -0.44 | 0.29 -0.02 -0.68 | -0.02 -1.92 -0.25 | -1.45 0.13 -0.04 | -0.13 0.02 -0.08 |
| O3 | 0.26 0.26 -0.30 | -0.20 1.33 0.17 | -0.04 0.60 0.24 | 0.05 -1.06 0.45 | -1.62 0.15 0.15 | 0.56 -0.11 0.15 |
| O4 | 0.49 0.05 0.11 | 0.47 0.73 0.08 | -0.23 -0.80 -2.01 | 0.16 -0.15 -0.01 | -0.53 0.14 -0.09 | -0.02 0.55 0.00 |
| O5 | -1.38 0.11 0.04 | -0.16 0.71 0.13 | 0.29 -0.11 -1.04 | -0.11 -0.07 0.14 | -0.39 -0.15 -0.41 | -0.12 -0.02 0.02 |
| O6 | -0.40 -0.58 0.20 | 0.17 -0.94 0.21 | -0.11 -0.31 -0.50 | -0.06 -0.17 0.08 | -0.54 -0.04 -0.02 | -0.54 0.34 0.07 |
| O7 | -0.65 -0.18 -0.15 | -0.74 0.77 -0.29 | 0.09 -0.37 1.25 | 0.06 0.12 -0.11 | 0.37 -0.07 -0.01 | 0.04 -0.67 0.02 |
| O8 | 1.42 -0.16 0.01 | 0.17 0.79 -0.08 | -0.12 -0.08 1.81 | -0.21 -0.05 0.06 | 0.31 -0.22 0.45 | -0.11 -0.09 -0.05 |
| O9 | 0.26 -0.79 -0.10 | -0.31 -0.97 -0.02 | -0.03 -0.10 1.66 | -0.07 -0.19 -0.16 | 0.57 -0.18 -0.14 | -0.46 -0.41 0.05 |
| O10 | 0.74 -0.20 -0.04 | 0.68 -0.77 0.23 | -0.52 -0.04 1.18 | -0.27 2.02 0.27 | 1.24 0.09 -0.18 | -0.24 0.62 0.16 |
| O11 | -1.26 0.08 0.29 | -0.09 -0.61 0.42 | -0.46 0.51 0.25 | -0.26 2.07 -0.19 | 1.53 -0.14 -0.13 | -0.30 -0.09 -0.15 |
| O12 | -0.34 0.77 0.27 | 0.24 1.70 -0.12 | -0.08 0.52 0.84 | -0.03 1.73 0.13 | 1.30 -0.01 -0.19 | 0.38 0.17 0.04 |
| O13 | -0.88 -0.38 -0.18 | -0.65 -0.51 -0.40 | -0.29 0.23 -0.82 | 0.05 -1.78 -0.12 | -1.50 0.14 -0.33 | -0.14 -0.65 0.08 |
| O14 | 1.20 -0.30 -0.25 | -0.09 -0.60 -0.55 | -0.46 0.03 -1.00 | -0.32 -1.88 0.06 | -1.41 -0.25 0.25 | -0.27 0.02 -0.17 |
| O15 | 0.39 0.55 -0.27 | -0.25 1.32 -0.34 | -0.05 0.23 -1.18 | -0.02 -2.12 0.07 | -1.65 0.23 -0.02 | 0.46 -0.33 0.00 |
| O16 | 0.42 0.03 0.04 | 0.57 0.65 0.12 | -0.35 0.14 -1.36 | 0.10 -0.15 0.15 | -0.54 0.11 0.06 | -0.11 0.62 -0.05 |
| O17 | -1.42 0.07 0.02 | -0.26 0.79 -0.01 | 0.54 -0.06 -2.67 | -0.02 0.09 -0.06 | -0.55 -0.05 0.13 | -0.21 0.06 -0.07 |
| O18 | -0.35 -0.52 -0.13 | 0.16 -0.99 0.22 | 0.12 0.77 -1.79 | -0.04 0.23 -0.08 | -0.71 -0.10 -0.01 | -0.65 0.35 0.02 |
| O19 | -0.54 -0.16 -0.10 | -0.59 0.80 -0.21 | 0.57 -0.03 1.43 | 0.02 0.10 0.14 | 0.43 0.17 0.17 | -0.09 -0.63 -0.06 |
| O20 | 1.34 -0.15 -0.17 | 0.18 0.65 -0.22 | -0.28 -0.39 1.34 | -0.10 0.08 -0.04 | 0.39 -0.09 -0.11 | -0.03 -0.06 -0.03 |
| O21 | 0.21 -0.80 -0.11 | -0.29 -1.07 -0.49 | -0.05 0.21 0.75 | -0.03 0.00 -0.04 | 0.51 -0.17 -0.40 | -0.55 -0.42 0.01 |
| O22 | 1.04 -0.20 -0.09 | 0.81 -0.75 0.02 | 0.96 -0.88 -1.64 | -0.06 1.77 -0.19 | 1.60 -0.01 0.10 | -0.18 0.60 -0.02 |
| O23 | -1.30 -0.03 0.12 | -0.36 -0.78 0.35 | 0.21 -0.25 0.73 | 0.06 2.02 0.14 | 1.37 -0.01 0.10 | -0.17 -0.01 -0.11 |
| O24 | -0.27 0.36 0.20 | 0.20 1.33 0.00 | -0.19 -0.13 0.51 | -0.01 1.41 0.36 | 1.49 0.31 -0.34 | 0.35 0.22 0.02 |
| O25 | -1.10 -0.64 0.39 | -0.34 -0.70 -0.35 | -0.12 -0.49 -0.07 | 0.09 -1.92 0.05 | -0.79 0.42 -0.80 | -0.20 -0.68 0.14 |
| O26 | 1.41 -0.33 0.07 | 0.47 -0.68 0.18 | 0.93 -0.23 1.21 | 0.14 -1.82 0.18 | -1.48 0.12 -0.05 | -0.16 0.04 -0.09 |
| O27 | 0.28 0.12 -0.06 | -0.29 1.35 0.02 | -0.11 0.15 0.24 | -0.15 -1.96 0.16 | -1.30 0.20 0.56 | 0.41 -0.34 -0.03 |
| O28 | 0.64 0.05 -0.05 | 0.59 0.80 0.05 | -0.49 -0.10 -1.53 | 0.09 0.01 -0.04 | -0.43 -0.01 -0.02 | -0.03 0.64 0.03 |
| O29 | -1.24 0.03 -0.07 | -0.03 0.59 0.11 | -0.21 -0.28 -1.23 | -0.10 -0.24 -0.15 | -0.34 -0.14 -0.01 | -0.10 0.12 0.04 |
| O30 | -0.24 -0.79 -0.16 | 0.22 -0.83 -0.02 | -0.34 0.10 -2.47 | 0.01 0.23 -0.40 | -0.55 -0.11 0.28 | -0.54 0.36 -0.02 |
| O31 | -0.51 -0.36 0.24 | -0.73 0.76 0.24 | 0.13 -0.23 2.28 | 0.14 -0.02 0.29 | 0.17 0.13 -0.21 | -0.03 -0.62 0.04 |
| O32 | 1.25 -0.14 0.12 | -0.13 0.76 -0.09 | -0.42 0.25 1.57 | -0.07 0.17 0.08 | 0.06 -0.23 0.03 | -0.11 -0.15 0.03 |
| O33 | 0.41 -0.94 0.04 | -0.20 -0.83 -0.11 | 0.12 0.81 2.34 | -0.04 -0.01 0.14 | 0.40 -0.11 0.16 | -0.57 -0.43 -0.01 |
| O34 | 0.92 -0.11 -0.05 | 0.61 -0.72 0.26 | 0.49 0.00 0.40 | 0.46 1.79 -0.32 | 0.95 0.27 0.42 | -0.16 0.68 0.14 |
| O35 | -1.55 -0.24 -0.19 | -0.18 -0.64 0.20 | -0.21 -0.30 0.41 | -0.16 1.68 -0.36 | 1.31 0.16 -0.10 | -0.20 -0.09 -0.09 |
| O36 | -0.34 1.17 -0.19 | 0.23 1.33 0.01 | 0.38 1.25 -1.53 | -0.04 2.30 -0.32 | 1.41 -0.26 0.41 | 0.43 0.29 0.00 |
| K1 | -0.71 1.11 -1.18 | 0.53 -1.05 -1.18 | 0.07 -0.55 -0.62 | -0.11 -0.48 0.02 | -0.77 0.03 -0.09 | 1.31 0.58 0.01 |
| K2 | 0.62 1.26 1.19 | -0.63 -1.52 1.23 | 0.13 -0.07 0.51 | -0.01 0.45 0.23 | 0.39 -0.02 -0.23 | 1.14 -0.63 -0.03 |
| K3 | 0.76 1.11 1.18 | -0.76 -1.28 1.42 | -0.48 0.06 0.57 | -0.09 0.47 -0.15 | 0.65 0.19 -0.03 | 1.22 -0.63 -0.01 |
| K4 | -0.17 -0.90 1.08 | -0.50 0.63 0.71 | -0.48 -0.38 0.11 | 0.89 1.07 -0.25 | 2.08 0.68 -0.57 | -1.13 -0.19 0.15 |
| K5 | -0.42 1.34 -1.24 | 0.62 -1.34 -1.27 | -0.27 0.14 -0.49 | 0.01 -0.57 -0.03 | -0.63 0.08 0.13 | 1.13 0.80 -0.07 |
| K6 | 0.65 0.99 1.30 | -0.58 -1.18 1.15 | 0.19 -0.19 0.27 | -0.08 0.37 -0.03 | 0.68 -0.10 0.20 | 1.35 -0.71 0.07 |
| K7 | 0.56 0.06 0.17 | 1.40 0.43 0.15 | 1.37 0.03 0.58 | 1.15 -0.64 0.38 | 0.93 -0.59 0.51 | -0.03 0.79 -0.15 |
| K8 | -0.73 1.25 -1.25 | 0.57 -1.36 -1.05 | 0.11 0.32 -0.27 | -0.03 -0.34 0.05 | -0.63 -0.05 0.02 | 1.24 0.62 -0.03 |
| Sb1 | 0.16 0.10 0.19 | -0.30 -0.06 0.22 | -0.07 -0.07 -0.17 | -0.03 0.84 0.01 | 0.40 0.02 0.13 | -0.05 -0.14 0.01 |
| Sb2 | -0.22 -0.21 -0.23 | 0.26 0.05 -0.16 | 0.01 -0.07 0.97 | 0.01 -0.85 -0.15 | -0.58 -0.04 0.09 | 0.05 0.17 0.00 |
| Sb3 | -0.92 -0.01 0.18 | 0.72 0.11 0.24 | -0.15 -0.01 0.29 | -0.03 0.93 0.16 | 0.44 0.00 -0.29 | -0.16 0.79 0.06 |
| Sb4 | 0.82 -0.20 -0.18 | -0.79 0.13 0.03 | -0.05 0.07 0.72 | -0.05 -0.85 0.07 | -0.55 0.03 -0.07 | -0.05 -0.86 0.01 |
| Sb5 | 0.19 -0.06 -0.07 | -0.34 0.07 0.14 | -0.09 -0.01 -0.49 | -0.01 0.90 0.01 | 0.44 0.00 -0.23 | -0.15 -0.25 0.03 |
| Sb6 | -0.24 -0.19 -0.27 | 0.23 0.03 -0.41 | -0.07 0.04 0.05 | -0.09 -0.97 0.02 | -0.64 -0.04 -0.17 | -0.07 0.18 0.00 |
| Sb7 | -0.90 -0.08 0.02 | 0.67 0.06 0.26 | -0.06 -0.01 -0.75 | -0.04 0.95 0.11 | 0.40 0.08 0.00 | -0.20 0.87 -0.08 |
| Sb8 | 0.84 -0.34 -0.08 | -0.79 0.12 -0.37 | -0.06 0.02 -0.23 | 0.02 -0.97 0.03 | -0.53 0.03 -0.25 | -0.10 -0.87 0.03 |
| Sb9 | 0.17 0.07 0.16 | -0.35 0.11 0.11 | -0.04 -0.08 -2.01 | -0.02 0.99 -0.28 | 0.51 -0.03 0.12 | -0.06 -0.23 -0.09 |
| Sb10 | -0.24 -0.34 0.19 | 0.25 0.01 -0.04 | -0.05 0.03 1.60 | -0.03 -0.93 0.17 | -0.53 0.01 -0.04 | -0.07 0.18 0.01 |
| Sb11 | -0.77 -0.05 -0.08 | 0.80 0.10 0.14 | -0.03 -0.04 -0.73 | 0.00 0.91 -0.25 | 0.43 0.06 0.19 | -0.05 0.88 0.05 |
| Sb12 | 0.95 -0.37 0.01 | -0.75 0.04 -0.29 | 0.05 0.03 0.69 | -0.15 -0.99 0.13 | -0.45 -0.03 0.43 | -0.16 -0.94 -0.05 |
| Au1 | 0.22 -0.16 -0.06 | -0.01 -0.61 -0.04 | 0.23 -1.03 -0.33 | 0.58 -0.11 -0.33 | 0.03 0.37 0.15 | -0.05 -0.18 -0.02 |
| Au2 | 0.12 0.49 -0.16 | 0.24 0.23 0.12 | 0.73 0.51 -0.17 | -0.17 0.05 -0.02 | 0.30 -0.24 0.39 | 0.06 0.08 -0.02 |
| Tl1 | -0.29 1.70 1.31 | -0.22 2.11 0.86 | -0.04 1.42 1.60 | -0.24 0.53 0.39 | 1.45 -0.55 -0.27 | -0.14 0.18 0.01 |
| Tl2 | 0.09 -1.31 -1.60 | 0.51 1.02 -1.14 | 0.03 0.01 -1.64 | -0.86 -1.36 -0.06 | -1.77 -0.32 -0.05 | -1.13 0.34 0.05 |

They add this to e, in C/m²:

```
 0.018   0.020   0.002  -0.014   0.050   0.094
 0.138  -0.110   0.011  -0.025  -0.021   0.041
-0.002   0.054  -0.002   0.013  -0.002  -0.016
```

So the whole tensor is:

```
 0.012   0.026   0.007  -0.019   0.050   0.119
 0.155  -0.125   0.004  -0.012  -0.021   0.033
 0.009   0.052   0.002   0.016   0.001  -0.010
```

Its largest entry has a size of 0.16 ± 0.01 C/m². Worked out again, it changes by 0.004 with the Born charges raised by the program's estimate of their error.

The same shifts lower the elastic constants by ΛᵀΦ⁻¹Λ/V, from a mean of 250.4 GPa for C₁₁, C₂₂ and C₃₃ with the atoms held to 152.4. At zero field, in GPa, they are:

```
168.0   83.2   32.6   -0.9   -2.5   -1.0
 83.2  167.8   27.9    0.2    4.0   -0.6
 32.6   27.9  121.3    1.6    1.3   -0.5
 -0.9    0.2    1.6   18.5   -0.5    2.5
 -2.5    4.0    1.3   -0.5   22.2    0.0
 -1.0   -0.6   -0.5    2.5    0.0   41.0
```

The response to a stress is d = e C⁻¹, in pC/N:

```
 0.07   0.08   0.03  -1.35   2.21   2.98
 1.70  -1.57  -0.05  -0.66  -0.50   0.85
-0.12   0.37  -0.05   0.90   0.01  -0.30
```

Over all directions, the largest longitudinal coefficient, the charge on two faces for a force across them, is 1.9 ± 0.1 pC/N, along (-0.82, 0.42, 0.40). Worked out again, it changes by 0.01 with every frequency raised by 0.04%, as the tests moved the first frozen mode, with its noise added in quadrature; by 0.04 with the Born charges raised by the program's estimate of their error. In quadrature those give 0.04. The strained cells' mesh, cutoff and step weren't tested, and aren't in these error bars. In Kelvin's form, which doubles the shear constants, the lowest eigenvalue of the elastic constants is 36.1 GPa.

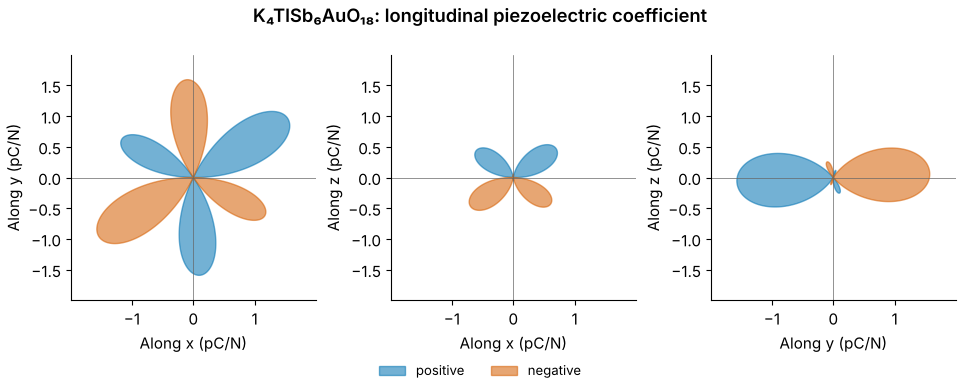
The longitudinal piezoelectric coefficient of ordering F1-14 (P1) in the three Cartesian planes. The distance from the centre is its size along that direction, and the colour its sign. A plane that looks empty has almost none.

#### Polarisation

The point group 1 is polar. A polarisation has a meaning only against a non-polar reference, and the nearest centrosymmetric arrangement that was found in this cell needs an atom to move by 2.24 Å, so none is given.

#### Second harmonics

Third-order perturbation theory in r²SCAN gives the electrons' static second-order susceptibility, half of which is the second-harmonic tensor. In pm/V, with the harmonic's polarisation as rows and the pump's pairs xx, yy, zz, yz, xz and xy as columns, it returned the susceptibility:

```
 2.4701   0.1734   0.8143  -0.0709  -0.5880  -0.0703
-0.0703   3.5085   0.2451   0.4471  -0.0709   0.1734
-0.5880   0.4471   0.1239   0.2451   0.8143  -0.0709
```

Halved and averaged over the symmetry, that is:

```
 1.235   0.087   0.407  -0.035  -0.294  -0.035
-0.035   1.754   0.123   0.224  -0.035   0.087
-0.294   0.224   0.062   0.123   0.407  -0.035
```

The largest static second-harmonic coefficient is d₂₂ = 1.75 ± 0.12 pm/V, and the root mean square for a powder is 1.03. That error bar is the program's own bound. These are the limits at long wavelength. The indices' dispersion, which decides whether the phases can be matched, isn't included.

### Ordering F1-3 (P1)

#### Strained cells

The point group 1 has no inversion centre, so a strain can polarise the crystal. The relaxed cell was strained in each of the six ways, in both senses, with the atoms held at their fractional places. Each cell gave its polarisation as a Berry phase, its stress and its forces, in r²SCAN+rVV10 in our DFT code, on a mesh of 4×4×2 k-points. Shears are engineering strains, and a positive stress is a tension. The phases are along the cell's three vectors, in cycles, and only their changes mean anything. For each cell our DFT code printed the axis, the mesh, and the electronic, ionic and total phases, and returned the stress in GPa, as xx, yy, zz, yz, xz and xy, and the forces in eV/Å:

```
strain xx +1%
b1 4×4×2 -0.38710927 257.35466095 256.96755168
b2 4×4×2 0.00602995 283.32939339 283.33542335
b3 4×4×2 -0.30949752 256.29785959 255.98836207
stress 2.3874 0.7441 0.6938 -0.0040 -0.0071 0.0044
O1 0.06820 0.01332 0.03423
O2 -0.08684 0.01489 0.05585
O3 0.00765 0.05138 0.08067
O4 -0.06297 -0.02695 0.04828
O5 0.06907 -0.02362 0.04615
O6 0.01311 -0.05287 0.09492
O7 0.07438 -0.03212 -0.05608
O8 -0.06562 -0.02651 -0.04112
O9 0.00041 -0.05336 -0.10598
O10 -0.08525 0.02116 -0.04647
O11 0.06803 0.02267 -0.04381
O12 -0.01041 0.06007 -0.09468
O13 0.08566 0.01467 0.04374
O14 -0.09173 0.02545 0.05362
O15 0.01069 0.06982 0.09512
O16 -0.06206 -0.02576 0.04668
O17 0.07223 -0.03183 0.04125
O18 -0.00533 -0.05774 0.09559
O19 0.06030 -0.02486 -0.04195
O20 -0.07250 -0.03149 -0.05073
O21 -0.00171 -0.05202 -0.08954
O22 -0.07320 0.01692 -0.03980
O23 0.09335 0.02725 -0.05647
O24 -0.02117 0.05525 -0.09050
O25 0.08681 0.02116 0.03705
O26 -0.07435 0.01556 0.04541
O27 0.00235 0.05578 0.10818
O28 -0.06374 -0.02234 0.04952
O29 0.05390 -0.03173 0.03867
O30 -0.00149 -0.06520 0.11706
O31 0.06448 -0.02838 -0.04534
O32 -0.06238 -0.02848 -0.03447
O33 -0.00434 -0.05594 -0.09178
O34 -0.07533 0.01301 -0.02788
O35 0.09585 0.01883 -0.05970
O36 -0.00386 0.03710 -0.04243
K1 -0.00567 0.01058 -0.01201
K2 0.01497 0.02914 0.02436
K3 -0.01544 0.03054 -0.02589
K4 -0.01517 0.02528 -0.02451
K5 0.01272 0.02644 0.02231
K6 -0.01793 0.03051 -0.02863
K7 0.00329 0.00673 -0.01179
K8 0.01789 0.03206 0.02722
Sb1 -0.22666 0.01501 -0.00850
Sb2 0.21932 0.02150 0.03296
Sb3 0.22409 -0.02625 0.00945
Sb4 -0.21501 -0.00516 0.02121
Sb5 -0.21507 -0.01474 -0.00955
Sb6 0.23235 0.00701 0.00665
Sb7 0.21589 -0.03222 0.02122
Sb8 -0.23873 -0.01511 -0.01362
Sb9 -0.19916 0.03356 -0.04142
Sb10 0.24023 0.00298 -0.01363
Sb11 0.18774 0.01130 -0.00617
Sb12 -0.23368 -0.03161 -0.03230
Au1 -0.00088 -0.00529 0.00015
Au2 0.00762 -0.00179 -0.02301
Tl1 0.00229 -0.01538 0.03185
Tl2 0.00281 -0.01817 -0.01953

strain xx -1%
b1 4×4×2 -0.38536401 257.35466095 256.96929694
b2 4×4×2 0.00106298 283.32939339 283.33045638
b3 4×4×2 -0.30879806 256.29785959 255.98906154
stress -2.5500 -0.7926 -0.7613 0.0014 0.0085 -0.0038
O1 -0.07186 -0.01606 -0.03714
O2 0.09312 -0.02045 -0.05894
O3 -0.00818 -0.05801 -0.09321
O4 0.06687 0.03041 -0.05011
O5 -0.07568 0.02708 -0.04869
O6 -0.01721 0.05796 -0.10898
O7 -0.07990 0.03530 0.05870
O8 0.06986 0.02925 0.04266
O9 0.00120 0.05871 0.12006
O10 0.09076 -0.02561 0.04878
O11 -0.07300 -0.02676 0.04756
O12 0.01344 -0.06693 0.10776
O13 -0.09064 -0.01673 -0.04621
O14 0.09788 -0.03169 -0.05657
O15 -0.01282 -0.07742 -0.10833
O16 0.06581 0.03058 -0.04986
O17 -0.07822 0.03646 -0.04199
O18 0.00325 0.06568 -0.10894
O19 -0.06583 0.02846 0.04461
O20 0.07851 0.03466 0.05291
O21 0.00472 0.05929 0.10256
O22 0.07691 -0.02013 0.04628
O23 -0.09915 -0.03302 0.05978
O24 0.02326 -0.06390 0.10330
O25 -0.09206 -0.02530 -0.03873
O26 0.07804 -0.01844 -0.05163
O27 -0.00572 -0.06213 -0.12283
O28 0.06919 0.02459 -0.05168
O29 -0.05791 0.03551 -0.04045
O30 0.00112 0.07145 -0.13153
O31 -0.06947 0.03350 0.04679
O32 0.06770 0.03148 0.03665
O33 0.00586 0.06303 0.10511
O34 0.08053 -0.01738 0.02890
O35 -0.10200 -0.02415 0.06216
O36 0.00377 -0.04216 0.05372
K1 0.00583 -0.01070 0.01269
K2 -0.01631 -0.03090 -0.02504
K3 0.01653 -0.03170 0.02686
K4 0.01720 -0.02729 0.02552
K5 -0.01355 -0.02799 -0.02315
K6 0.01905 -0.03297 0.02964
K7 -0.00351 -0.00575 0.01297
K8 -0.01967 -0.03342 -0.02797
Sb1 0.24882 -0.01603 0.01075
Sb2 -0.24233 -0.01919 -0.03937
Sb3 -0.24399 0.03082 -0.01156
Sb4 0.23558 0.00430 -0.01706
Sb5 0.23800 0.01699 0.00833
Sb6 -0.25665 -0.00654 -0.01129
Sb7 -0.23520 0.03364 -0.02425
Sb8 0.25833 0.02051 0.01893
Sb9 0.22163 -0.03540 0.04550
Sb10 -0.26075 -0.00436 0.00929
Sb11 -0.20809 -0.00911 0.00910
Sb12 0.25721 0.03639 0.03974
Au1 0.00446 0.00467 -0.00312
Au2 -0.01087 0.00104 0.02469
Tl1 -0.00291 0.01508 -0.03427
Tl2 -0.00093 0.02077 0.02067

strain yy +1%
b1 4×4×2 -0.38578215 257.35466095 256.96887881
b2 4×4×2 0.00127849 283.32939339 283.33067188
b3 4×4×2 -0.30861646 256.29785959 255.98924313
stress 0.7386 2.3842 0.6626 0.0024 -0.0023 0.0070
O1 0.01076 -0.08396 0.06380
O2 -0.02423 -0.07804 0.08861
O3 0.00265 0.07353 0.02343
O4 -0.01928 0.06687 0.07470
O5 0.01929 0.06585 0.07868
O6 -0.00259 -0.03518 0.02518
O7 0.02010 0.06038 -0.07256
O8 -0.01671 0.08184 -0.08608
O9 0.00382 -0.03094 -0.02232
O10 -0.02079 -0.09549 -0.08564
O11 0.01081 -0.08620 -0.08641
O12 0.00444 0.07597 -0.02734
O13 0.02034 -0.10754 0.08907
O14 -0.01735 -0.06960 0.06817
O15 -0.00443 0.07002 0.04059
O16 -0.01621 0.05838 0.07492
O17 0.01919 0.08759 0.09170
O18 -0.00361 -0.04399 0.02949
O19 0.01120 0.07718 -0.08473
O20 -0.01883 0.06152 -0.07963
O21 0.00251 -0.04301 -0.03153
O22 -0.02140 -0.05722 -0.05708
O23 0.02859 -0.07349 -0.08984
O24 0.00604 0.07096 -0.03407
O25 0.01111 -0.07759 0.07189
O26 -0.01858 -0.04703 0.03734
O27 -0.00375 0.07099 0.04227
O28 -0.01623 0.08269 0.08113
O29 0.01495 0.06768 0.08093
O30 -0.00698 -0.03700 0.01700
O31 0.02400 0.07880 -0.09022
O32 -0.00804 0.08215 -0.08864
O33 0.00129 -0.03996 -0.03116
O34 -0.01224 -0.09651 -0.07689
O35 0.03425 -0.06191 -0.07206
O36 0.00412 0.06259 -0.03474
K1 0.00564 0.00688 -0.00398
K2 -0.01694 -0.02272 0.02353
K3 0.01612 -0.02939 -0.02624
K4 0.01720 -0.03063 -0.02432
K5 -0.01789 -0.03133 0.02826
K6 0.01621 -0.02957 -0.02641
K7 -0.01196 -0.01318 0.00062
K8 -0.01611 -0.02713 0.02786
Sb1 0.22735 0.00287 -0.00001
Sb2 -0.21018 0.00985 -0.00091
Sb3 -0.22809 0.02073 0.00814
Sb4 0.20539 0.03318 -0.01202
Sb5 0.21738 0.00215 -0.01083
Sb6 -0.22481 0.00438 0.01323
Sb7 -0.22045 -0.02361 -0.01450
Sb8 0.22526 0.00747 0.00897
Sb9 0.21985 0.01849 -0.00119
Sb10 -0.21925 -0.04357 0.04200
Sb11 -0.22426 0.00840 0.00521
Sb12 0.22675 -0.01003 0.02124
Au1 0.00676 0.00673 -0.00117
Au2 -0.00557 -0.01163 0.02266
Tl1 -0.01066 0.01911 0.01578
Tl2 0.00407 0.00220 -0.02381

strain yy -1%
b1 4×4×2 -0.38677933 257.35466095 256.96788162
b2 4×4×2 0.00592393 283.32939339 283.33531732
b3 4×4×2 -0.30962638 256.29785959 255.98823321
stress -0.7986 -2.5353 -0.7282 -0.0056 0.0039 -0.0068
O1 -0.01007 0.09358 -0.07311
O2 0.02564 0.08670 -0.09795
O3 -0.00218 -0.07284 -0.02282
O4 0.01957 -0.07733 -0.08325
O5 -0.02157 -0.07663 -0.08848
O6 0.00107 0.03312 -0.02454
O7 -0.02182 -0.07030 0.08109
O8 0.01644 -0.09481 0.09636
O9 -0.00326 0.02947 0.02131
O10 0.02105 0.10701 0.09572
O11 -0.01186 0.09813 0.09836
O12 -0.00405 -0.07743 0.02656
O13 -0.01996 0.12186 -0.09952
O14 0.01817 0.07879 -0.07638
O15 0.00472 -0.07103 -0.04039
O16 0.01654 -0.06504 -0.08430
O17 -0.02047 -0.09923 -0.10134
O18 0.00286 0.04452 -0.02862
O19 -0.01281 -0.08679 0.09460
O20 0.02059 -0.07245 0.08887
O21 -0.00106 0.04319 0.03055
O22 0.02162 0.06507 0.06936
O23 -0.02927 0.08182 0.09930
O24 -0.00669 -0.07220 0.03294
O25 -0.01091 0.08912 -0.08065
O26 0.01819 0.05489 -0.04789
O27 0.00203 -0.07123 -0.04285
O28 0.01820 -0.09488 -0.09076
O29 -0.01553 -0.07806 -0.09095
O30 0.00696 0.03604 -0.01524
O31 -0.02517 -0.08861 0.09945
O32 0.00857 -0.09371 0.09929
O33 -0.00139 0.03970 0.02997
O34 0.01285 0.10837 0.08665
O35 -0.03589 0.07086 0.07994
O36 -0.00428 -0.06487 0.03608
K1 -0.00647 -0.00767 0.00385
K2 0.01778 0.02518 -0.02397
K3 -0.01724 0.03306 0.02723
K4 -0.01746 0.03314 0.02548
K5 0.01914 0.03452 -0.02944
K6 -0.01736 0.03184 0.02748
K7 0.01287 0.01553 -0.00015
K8 0.01673 0.03047 -0.02851
Sb1 -0.24251 -0.00176 0.00173
Sb2 0.22286 -0.00566 -0.00341
Sb3 0.24470 -0.02134 -0.01004
Sb4 -0.22018 -0.03823 0.01843
Sb5 -0.22985 -0.00125 0.00933
Sb6 0.23667 -0.00428 -0.01824
Sb7 0.23632 0.02045 0.01457
Sb8 -0.24204 -0.00839 -0.00537
Sb9 -0.23292 -0.01886 0.00181
Sb10 0.23565 0.04492 -0.05065
Sb11 0.23886 -0.00932 -0.00386
Sb12 -0.23916 0.01025 -0.01868
Au1 -0.00625 -0.00591 -0.00170
Au2 0.00516 0.01169 -0.01995
Tl1 0.01104 -0.02234 -0.01711
Tl2 -0.00310 -0.00082 0.02385

strain zz +1%
b1 4×4×2 -0.38632908 257.35466095 256.96833187
b2 4×4×2 0.00369292 283.32939339 283.33308631
b3 4×4×2 -0.30936010 256.29785959 255.98849949
stress 0.6951 0.6639 2.5032 -0.0138 -0.0133 0.0007
O1 0.04368 -0.04296 -0.06957
O2 -0.06684 -0.04870 0.20082
O3 0.00171 0.07140 0.14840
O4 -0.05920 0.02476 0.20255
O5 0.05361 0.02938 0.19859
O6 0.00010 -0.05983 0.20247
O7 0.05530 0.02774 -0.19698
O8 -0.04550 0.02389 -0.18838
O9 0.00325 -0.05962 -0.20323
O10 -0.06500 -0.04238 -0.19010
O11 0.04818 -0.03605 -0.18582
O12 0.00543 0.07163 -0.18796
O13 0.07207 -0.04824 0.19461
O14 -0.05517 -0.02812 0.17250
O15 -0.00697 0.08914 0.18984
O16 -0.05122 0.03473 0.20861
O17 0.04472 0.02877 0.19018
O18 -0.00047 -0.06253 0.19391
O19 0.04653 0.03726 -0.20354
O20 -0.05682 0.02425 -0.19840
O21 -0.00028 -0.06152 -0.19828
O22 -0.04316 -0.02191 0.06093
O23 0.06282 -0.03652 -0.19713
O24 -0.00070 0.07200 -0.16892
O25 0.05655 -0.02820 0.17128
O26 -0.03373 -0.00947 -0.05270
O27 -0.00847 0.07633 0.19293
O28 -0.05521 0.03443 0.19307
O29 0.05485 0.02091 0.20648
O30 0.00453 -0.04892 0.19377
O31 0.04406 0.02561 -0.18604
O32 -0.04376 0.03695 -0.20233
O33 -0.00221 -0.06439 -0.20152
O34 -0.04983 -0.03752 -0.17230
O35 0.07666 -0.03910 -0.18445
O36 -0.02493 0.04353 0.03771
K1 0.00248 0.01054 -0.00199
K2 -0.00087 0.00115 -0.00022
K3 0.00279 0.00392 0.00212
K4 0.00317 -0.00670 -0.00697
K5 -0.00106 -0.00249 0.00348
K6 -0.00431 0.00072 -0.00317
K7 0.00210 -0.00591 -0.00287
K8 -0.00123 0.00341 0.00110
Sb1 -0.01146 0.00104 0.01413
Sb2 0.00532 0.00784 -0.00953
Sb3 0.00981 0.01271 -0.04174
Sb4 0.00162 0.00804 0.03023
Sb5 0.00104 -0.00416 0.00132
Sb6 0.01505 -0.00153 -0.00218
Sb7 0.00162 -0.00553 -0.03812
Sb8 -0.01185 0.00265 0.05078
Sb9 0.00169 0.00532 0.01627
Sb10 0.00466 -0.01408 -0.02083
Sb11 -0.00844 0.00469 -0.02184
Sb12 0.00581 0.00484 0.03709
Au1 -0.01992 -0.02007 0.00456
Au2 -0.00113 0.01168 0.00506
Tl1 -0.00989 0.00263 0.03397
Tl2 0.00844 -0.01747 -0.02159

strain zz -1%
b1 4×4×2 -0.38616414 257.35466095 256.96849681
b2 4×4×2 0.00344497 283.32939339 283.33283836
b3 4×4×2 -0.30889210 256.29785959 255.98896750
stress -0.7596 -0.7263 -2.6323 0.0133 0.0164 -0.0007
O1 -0.04403 0.04571 0.09784
O2 0.07053 0.05064 -0.20610
O3 -0.00096 -0.07552 -0.15163
O4 0.06242 -0.02737 -0.20803
O5 -0.05932 -0.03130 -0.20474
O6 -0.00055 0.06373 -0.20916
O7 -0.05909 -0.03162 0.20249
O8 0.04889 -0.02616 0.19388
O9 -0.00351 0.06384 0.20924
O10 0.06869 0.04367 0.19483
O11 -0.05102 0.03815 0.19276
O12 -0.00648 -0.07612 0.19243
O13 -0.07610 0.05219 -0.19909
O14 0.05792 0.02849 -0.17665
O15 0.00882 -0.09489 -0.19309
O16 0.05345 -0.03753 -0.21613
O17 -0.04888 -0.03015 -0.19476
O18 0.00069 0.06846 -0.19938
O19 -0.05052 -0.04087 0.21011
O20 0.06226 -0.02637 0.20395
O21 0.00100 0.06741 0.20408
O22 0.04446 0.02149 -0.08550
O23 -0.06521 0.03834 0.20285
O24 -0.00045 -0.07725 0.17171
O25 -0.06038 0.02914 -0.17554
O26 0.03125 0.00821 0.07411
O27 0.00829 -0.08000 -0.19749
O28 0.05940 -0.03907 -0.19827
O29 -0.05964 -0.02170 -0.21327
O30 -0.00469 0.05248 -0.19890
O31 -0.04719 -0.02712 0.19080
O32 0.04822 -0.03937 0.20892
O33 0.00141 0.06988 0.20741
O34 0.05331 0.03816 0.17652
O35 -0.08118 0.04029 0.18759
O36 0.02842 -0.04612 -0.06118
K1 -0.00345 -0.01087 0.00012
K2 0.00078 -0.00102 0.00602
K3 -0.00325 -0.00353 -0.00794
K4 -0.00280 0.00671 0.00196
K5 0.00136 0.00247 0.00184
K6 0.00431 -0.00133 -0.00236
K7 -0.00182 0.00716 0.00270
K8 0.00122 -0.00298 0.00485
Sb1 0.01263 -0.00105 -0.01558
Sb2 -0.00736 -0.00611 0.00809
Sb3 -0.00900 -0.01177 0.04443
Sb4 -0.00261 -0.01177 -0.02695
Sb5 0.00049 0.00617 -0.00462
Sb6 -0.01858 0.00273 -0.00067
Sb7 -0.00030 0.00482 0.04048
Sb8 0.00991 -0.00028 -0.05164
Sb9 -0.00030 -0.00574 -0.01829
Sb10 -0.00378 0.01428 0.01896
Sb11 0.00918 -0.00219 0.02545
Sb12 -0.00333 -0.00293 -0.03569
Au1 0.02013 0.02218 -0.00759
Au2 0.00379 -0.01217 -0.00222
Tl1 0.00986 -0.00383 -0.03120
Tl2 -0.00726 0.01931 0.01725

strain yz +2%
b1 4×4×2 -0.38636518 257.35466095 256.96829577
b2 4×4×2 0.00297773 283.32939339 283.33237112
b3 4×4×2 -0.30880304 256.29785959 255.98905655
stress -0.0422 -0.0705 -0.0910 1.5763 0.0099 -0.0067
O1 0.02651 0.15544 -0.11199
O2 -0.05697 0.23818 -0.12711
O3 0.00873 0.07746 0.19720
O4 0.08677 0.19258 0.05176
O5 -0.07279 0.20919 0.06550
O6 -0.01089 0.07676 -0.15630
O7 0.08632 -0.19998 0.07909
O8 -0.07804 -0.23630 0.08051
O9 -0.00593 -0.08418 -0.13773
O10 0.05217 -0.22462 -0.08393
O11 -0.06927 -0.22786 -0.09867
O12 -0.00807 -0.08537 0.17381
O13 0.05449 0.25421 -0.13465
O14 -0.07597 0.19951 -0.07786
O15 0.01131 0.13187 0.18655
O16 0.08487 0.20649 0.07326
O17 -0.07437 0.23227 0.06256
O18 0.00399 0.08594 -0.15580
O19 0.07921 -0.22902 0.09839
O20 -0.07767 -0.21226 0.07627
O21 -0.00259 -0.08839 -0.16076
O22 0.03861 -0.15084 -0.04443
O23 -0.07296 -0.22442 -0.06070
O24 0.01424 -0.11378 0.20075
O25 0.06696 0.20288 -0.09109
O26 -0.03215 0.13666 -0.03372
O27 -0.00881 0.11185 0.18126
O28 0.06366 0.20909 0.07472
O29 -0.07961 0.21501 0.04207
O30 -0.00457 0.06645 -0.13372
O31 0.09419 -0.23395 0.07800
O32 -0.07339 -0.23618 0.09792
O33 -0.00823 -0.08936 -0.15950
O34 0.06337 -0.20606 -0.10689
O35 -0.07141 -0.20827 -0.07237
O36 0.00299 -0.09154 0.13615
K1 0.00864 -0.00633 0.01051
K2 -0.00387 0.04475 -0.00044
K3 -0.00097 -0.04828 0.00883
K4 -0.00179 -0.04385 -0.00897
K5 -0.00307 0.05727 -0.00286
K6 -0.00356 -0.05004 0.00399
K7 0.01343 -0.00415 -0.00917
K8 -0.00155 0.05791 0.00302
Sb1 0.08638 -0.02990 0.01202
Sb2 0.13012 0.02215 0.02615
Sb3 -0.08043 0.01441 0.03912
Sb4 -0.13872 -0.02677 0.03554
Sb5 0.09452 -0.01737 -0.02755
Sb6 0.09234 0.02960 0.00955
Sb7 -0.09237 -0.03077 -0.04966
Sb8 -0.10623 -0.00167 0.02036
Sb9 0.06251 -0.02937 0.04135
Sb10 0.10405 0.11859 -0.05422
Sb11 -0.03331 0.01029 0.01242
Sb12 -0.09807 0.06614 -0.02336
Au1 0.00664 0.00422 -0.03476
Au2 0.00173 -0.00301 -0.00860
Tl1 -0.00394 0.04763 0.00035
Tl2 0.01287 -0.04093 -0.01211

strain yz -2%
b1 4×4×2 -0.38624019 257.35466095 256.96842076
b2 4×4×2 0.00441419 283.32939339 283.33380758
b3 4×4×2 -0.30947881 256.29785959 255.98838078
stress -0.0313 -0.0864 -0.0371 -1.5789 -0.0052 0.0069
O1 -0.02650 -0.14711 0.09214
O2 0.05978 -0.22794 0.10617
O3 -0.00831 -0.07611 -0.19943
O4 -0.08598 -0.20244 -0.07132
O5 0.06935 -0.21779 -0.08705
O6 0.00927 -0.08238 0.14956
O7 -0.08779 0.18863 -0.05920
O8 0.07898 0.22834 -0.06057
O9 0.00643 0.07956 0.14340
O10 -0.04938 0.23481 0.10469
O11 0.06820 0.23915 0.12042
O12 0.00698 0.08348 -0.17013
O13 -0.05608 -0.23883 0.11387
O14 0.07709 -0.19248 0.06105
O15 -0.01148 -0.13294 -0.19583
O16 -0.08580 -0.21567 -0.09589
O17 0.07185 -0.24033 -0.08171
O18 -0.00419 -0.08827 0.14909
O19 -0.07996 0.21712 -0.07562
O20 0.08068 0.20271 -0.05556
O21 0.00397 0.08550 0.16764
O22 -0.03704 0.15765 0.06751
O23 0.07056 0.23244 0.08332
O24 -0.01463 0.11341 -0.19338
O25 -0.06778 -0.19522 0.07356
O26 0.03330 -0.13003 0.01206
O27 0.00810 -0.11252 -0.18985
O28 -0.06134 -0.22227 -0.09543
O29 0.07725 -0.22167 -0.06381
O30 0.00480 -0.07175 0.12968
O31 -0.09510 0.22644 -0.05891
O32 0.07450 0.22560 -0.07524
O33 0.00813 0.08579 0.16612
O34 -0.06217 0.21523 0.12465
O35 0.06725 0.21441 0.08937
O36 -0.00352 0.08959 -0.12541
K1 -0.00971 0.01038 -0.00979
K2 0.00321 -0.03938 -0.00225
K3 0.00123 0.05467 -0.00556
K4 0.00272 0.04950 0.01197
K5 0.00302 -0.05120 -0.00055
K6 0.00403 0.05526 -0.00073
K7 -0.01239 0.00757 0.01136
K8 0.00072 -0.05154 -0.00653
Sb1 -0.10642 0.02744 -0.01343
Sb2 -0.11404 -0.02154 -0.02720
Sb3 0.10110 -0.01512 -0.03848
Sb4 0.11992 0.02093 -0.02928
Sb5 -0.10992 0.01940 0.02661
Sb6 -0.07702 -0.03052 -0.01656
Sb7 0.11232 0.03297 0.05408
Sb8 0.08563 0.00387 -0.02278
Sb9 -0.08035 0.02671 -0.04165
Sb10 -0.08330 -0.11665 0.04715
Sb11 0.05428 -0.00877 -0.00686
Sb12 0.08040 -0.06277 0.02156
Au1 -0.00639 -0.00303 0.03187
Au2 -0.00115 0.00237 0.00733
Tl1 0.00405 -0.05321 -0.00819
Tl2 -0.01134 0.03853 0.01799

strain xz +2%
b1 4×4×2 -0.38599981 257.35466095 256.96866114
b2 4×4×2 0.00368331 283.32939339 283.33307670
b3 4×4×2 -0.30946231 256.29785959 255.98839729
stress -0.0952 -0.0433 -0.0966 0.0063 1.6337 0.0017
O1 0.10808 0.02501 0.09856
O2 0.15510 -0.05947 -0.16412
O3 0.23198 0.00063 -0.01200
O4 0.13976 0.08523 -0.14110
O5 0.12441 -0.07011 0.13080
O6 0.25483 -0.00854 -0.01105
O7 -0.14931 0.08648 0.14396
O8 -0.11693 -0.07772 -0.11659
O9 -0.27896 -0.00321 0.01994
O10 -0.13419 0.04670 -0.14240
O11 -0.12691 -0.07955 0.13726
O12 -0.24537 -0.01031 0.01774
O13 0.13695 0.05154 0.15976
O14 0.15343 -0.07140 -0.16072
O15 0.27229 0.00792 -0.02305
O16 0.13288 0.08495 -0.13419
O17 0.11061 -0.07326 0.11716
O18 0.24079 0.01140 -0.01163
O19 -0.12321 0.07969 0.11651
O20 -0.13503 -0.07875 -0.13477
O21 -0.24351 0.00090 0.01100
O22 -0.11752 0.03570 -0.13520
O23 -0.14972 -0.06846 0.15003
O24 -0.26270 0.00975 0.00308
O25 0.11538 0.06019 0.16444
O26 0.11276 -0.03614 -0.08711
O27 0.28210 -0.01023 -0.03263
O28 0.12704 0.06540 -0.14532
O29 0.11701 -0.07813 0.12546
O30 0.29879 -0.00275 -0.00229
O31 -0.13196 0.09446 0.12318
O32 -0.10759 -0.07277 -0.09941
O33 -0.24325 -0.00332 0.00867
O34 -0.09122 0.06428 -0.13793
O35 -0.17291 -0.06808 0.18432
O36 -0.14704 -0.00500 -0.01085
K1 -0.03404 0.00329 0.00877
K2 0.04749 -0.00049 -0.00249
K3 -0.05087 0.00233 0.00596
K4 -0.04540 0.00061 0.00584
K5 0.04479 0.00011 -0.00203
K6 -0.05639 -0.00124 -0.00518
K7 -0.01916 0.00840 0.01061
K8 0.05353 0.00189 -0.00621
Sb1 -0.01957 -0.09360 -0.01835
Sb2 0.08177 -0.07208 0.02588
Sb3 0.02870 0.11229 0.01272
Sb4 0.05613 0.07214 -0.01136
Sb5 -0.00979 -0.09520 0.00555
Sb6 0.01703 -0.10436 0.03426
Sb7 0.04090 0.09068 0.02088
Sb8 -0.04082 0.10259 -0.02755
Sb9 -0.11228 -0.11964 0.00917
Sb10 -0.00670 -0.10401 0.00511
Sb11 -0.04248 0.15024 -0.04521
Sb12 -0.06804 0.10505 0.01026
Au1 0.00300 0.00325 0.01085
Au2 -0.00083 -0.00021 -0.06140
Tl1 0.05950 -0.00711 -0.01148
Tl2 -0.06332 0.01203 0.01594

strain xz -2%
b1 4×4×2 -0.38645871 257.35466095 256.96820224
b2 4×4×2 0.00323395 283.32939339 283.33262735
b3 4×4×2 -0.30877856 256.29785959 255.98908103
stress -0.0640 -0.0308 -0.0374 -0.0088 -1.6336 -0.0013
O1 -0.11152 -0.02923 -0.11222
O2 -0.14914 0.05443 0.15352
O3 -0.23158 -0.00771 -0.00982
O4 -0.13693 -0.07797 0.12939
O5 -0.12919 0.07711 -0.14259
O6 -0.25588 0.01679 -0.01543
O7 0.14484 -0.08005 -0.13191
O8 0.11804 0.08291 0.12679
O9 0.27855 0.01190 0.00816
O10 0.13823 -0.05215 0.15255
O11 0.12492 0.07264 -0.12697
O12 0.24559 0.00249 0.00557
O13 -0.14275 -0.05440 -0.17083
O14 -0.14851 0.06219 0.15047
O15 -0.27242 -0.01881 0.00067
O16 -0.13135 -0.07775 0.12215
O17 -0.11373 0.08060 -0.12587
O18 -0.24073 -0.00007 -0.01337
O19 0.11997 -0.07363 -0.10521
O20 0.14028 0.08614 0.14638
O21 0.24450 0.00936 0.01479
O22 0.12251 -0.04077 0.15342
O23 0.14692 0.06238 -0.14104
O24 0.26431 -0.02108 0.01819
O25 -0.12110 -0.06705 -0.17266
O26 -0.10812 0.03182 0.07250
O27 -0.28306 0.00137 0.00844
O28 -0.12315 -0.06032 0.13423
O29 -0.11925 0.08616 -0.13635
O30 -0.29962 0.01021 -0.02268
O31 0.13044 -0.08769 -0.11345
O32 0.11012 0.07930 0.11001
O33 0.24271 0.01442 0.01614
O34 0.09473 -0.07058 0.14467
O35 0.16478 0.06111 -0.17127
O36 0.14658 -0.00212 0.03466
K1 0.03377 -0.00547 -0.00559
K2 -0.04686 -0.00538 0.00000
K3 0.04973 -0.00792 -0.00304
K4 0.04530 -0.00605 -0.00231
K5 -0.04362 -0.00550 -0.00141
K6 0.05594 -0.00551 0.00899
K7 0.01819 -0.01117 -0.00795
K8 -0.05325 -0.00751 0.00363
Sb1 0.04107 0.09434 0.01814
Sb2 -0.10331 0.07436 -0.03399
Sb3 -0.04717 -0.11042 -0.01067
Sb4 -0.03856 -0.07521 0.01124
Sb5 0.02778 0.09914 -0.00666
Sb6 -0.04015 0.10591 -0.03894
Sb7 -0.05821 -0.08946 -0.02011
Sb8 0.05948 -0.10004 0.02858
Sb9 0.13376 0.11720 -0.00622
Sb10 -0.01183 0.10499 -0.00690
Sb11 0.02574 -0.14907 0.04644
Sb12 0.08955 -0.10054 -0.00605
Au1 -0.00294 -0.00303 -0.01426
Au2 0.00121 -0.00104 0.06233
Tl1 -0.05905 0.01083 0.00432
Tl2 0.06347 -0.00541 -0.01053

strain xy +2%
b1 4×4×2 -0.38282053 257.35466095 256.97184042
b2 4×4×2 0.00510077 283.32939339 283.33449417
b3 4×4×2 -0.30826974 256.29785959 255.98958985
stress -0.0216 -0.0401 -0.0302 -0.0076 0.0029 1.6642
O1 0.00717 0.05054 0.00369
O2 0.02816 -0.06737 -0.05366
O3 0.14942 -0.00591 0.00094
O4 -0.05642 -0.05408 0.07385
O5 -0.04765 0.05107 -0.05991
O6 -0.13682 0.00541 -0.01282
O7 -0.06628 0.06828 0.07328
O8 -0.04652 -0.03605 -0.07223
O9 -0.13040 0.00310 -0.00387
O10 0.02599 -0.06064 0.05527
O11 0.02580 0.05943 -0.05190
O12 0.13291 0.00287 0.00296
O13 0.00722 0.04201 0.04018
O14 0.05154 -0.07602 -0.06625
O15 0.17342 -0.00116 0.00225
O16 -0.05020 -0.04577 0.06115
O17 -0.05841 0.05287 -0.08192
O18 -0.13027 -0.00175 -0.00257
O19 -0.04789 0.03713 0.07592
O20 -0.05558 -0.05504 -0.06496
O21 -0.11947 0.00477 -0.00444
O22 0.02250 -0.06732 0.01351
O23 0.03945 0.07414 -0.06618
O24 0.16228 -0.00899 0.01994
O25 0.01852 0.05075 0.05096
O26 0.02212 -0.07329 -0.03136
O27 0.13899 -0.00372 -0.00691
O28 -0.03497 -0.04782 0.05285
O29 -0.05639 0.04393 -0.08089
O30 -0.14155 -0.00482 -0.00303
O31 -0.06413 0.05687 0.08889
O32 -0.04219 -0.02414 -0.06615
O33 -0.13296 0.00514 -0.00445
O34 0.01301 -0.06667 0.05476
O35 0.04822 0.08695 -0.04978
O36 0.11148 -0.00179 0.01803
K1 0.02315 0.00913 0.00128
K2 0.05965 -0.03514 -0.00100
K3 0.06163 0.03281 0.00232
K4 0.05364 0.03312 0.00332
K5 0.05806 -0.03848 -0.00022
K6 0.06216 0.03269 0.00163
K7 0.01237 -0.01846 0.00506
K8 0.06437 -0.03369 0.00292
Sb1 0.05181 0.45968 0.01422
Sb2 0.06566 -0.45638 0.02055
Sb3 -0.01280 -0.45878 -0.00651
Sb4 0.01151 0.46003 -0.01569
Sb5 -0.04135 0.47081 -0.01118
Sb6 -0.01302 -0.44921 0.00073
Sb7 -0.07235 -0.45850 0.00707
Sb8 -0.07235 0.44885 -0.00010
Sb9 0.05121 0.44424 -0.01748
Sb10 0.01821 -0.43497 -0.00186
Sb11 -0.01189 -0.46308 0.04433
Sb12 -0.06913 0.43940 0.00384
Au1 0.00188 0.01414 0.06315
Au2 -0.00337 0.00326 -0.02673
Tl1 -0.03251 -0.00654 -0.00852
Tl2 -0.02660 0.01214 0.01380

strain xy -2%
b1 4×4×2 -0.38966039 257.35466095 256.96500056
b2 4×4×2 0.00201410 283.32939339 283.33140749
b3 4×4×2 -0.30997764 256.29785959 255.98788195
stress -0.0381 -0.0676 -0.0330 0.0059 -0.0001 -1.6642
O1 -0.00968 -0.05357 -0.00912
O2 -0.02018 0.06152 0.04532
O3 -0.14998 -0.00206 -0.00990
O4 0.06012 0.05703 -0.08195
O5 0.04214 -0.04813 0.05199
O6 0.13458 0.00144 0.00693
O7 0.06053 -0.06514 -0.06444
O8 0.05028 0.03834 0.08002
O9 0.13110 0.00332 0.00896
O10 -0.01966 0.05573 -0.04688
O11 -0.03169 -0.06399 0.06083
O12 -0.13154 -0.01037 0.00262
O13 -0.01323 -0.04401 -0.04733
O14 -0.04424 0.06961 0.05852
O15 -0.17392 -0.00632 -0.00863
O16 0.05408 0.05077 -0.07054
O17 0.05275 -0.04802 0.07478
O18 0.12994 0.01208 -0.00387
O19 0.04307 -0.03397 -0.06733
O20 0.06070 0.05750 0.07300
O21 0.12124 0.00512 0.01055
O22 -0.01889 0.06321 -0.00329
O23 -0.04763 -0.07997 0.07671
O24 -0.16223 0.00023 -0.01295
O25 -0.02319 -0.05412 -0.05792
O26 -0.01899 0.07002 0.02150
O27 -0.14133 -0.00258 0.00032
O28 0.03980 0.05038 -0.06057
O29 0.05338 -0.04086 0.07304
O30 0.14190 0.01196 -0.00101
O31 0.05821 -0.05120 -0.08039
O32 0.04563 0.02586 0.07386
O33 0.13325 0.00435 0.01058
O34 -0.00827 0.06221 -0.04860
O35 -0.05669 -0.09366 0.05877
O36 -0.11186 -0.00533 -0.01224
K1 -0.02307 -0.00797 -0.00167
K2 -0.05847 0.03313 -0.00021
K3 -0.06287 -0.03414 -0.00113
K4 -0.05405 -0.03545 -0.00223
K5 -0.05659 0.03660 -0.00079
K6 -0.06332 -0.03546 -0.00031
K7 -0.01158 0.01879 -0.00367
K8 -0.06393 0.03211 -0.00390
Sb1 -0.06512 -0.46109 -0.01189
Sb2 -0.05572 0.45857 -0.02694
Sb3 0.02705 0.46245 0.00439
Sb4 -0.02274 -0.46136 0.02038
Sb5 0.03130 -0.46774 0.00960
Sb6 0.02354 0.44979 -0.00650
Sb7 0.08907 0.46018 -0.00831
Sb8 0.05706 -0.44449 0.00497
Sb9 -0.06255 -0.44514 0.02095
Sb10 -0.00279 0.43345 -0.00603
Sb11 0.02628 0.46738 -0.04325
Sb12 0.05686 -0.43520 0.00021
Au1 -0.00353 -0.01344 -0.06620
Au2 0.00465 -0.00435 0.02823
Tl1 0.03271 0.00729 0.00688
Tl2 0.02835 -0.01127 -0.01388
```

A change of one cycle is a polarisation of one electron's charge times that vector over the volume. For the strain xy the phases change by 0.00684, 0.00309, 0.00171 over 4%. Multiplying by the unstrained vectors, dividing by 927.31 Å³ and by the strain, and taking 1 e/Å² as 16.022 C/m² gives 0.036, 0.011, 0.009 C/m² along x, y and z. Here and below a 3×6 matrix has the polarisation along x, y and z as rows and the strains xx, yy, zz, yz, xz and xy as columns. With the atoms held, and averaged over the symmetry, the piezoelectric tensor e in C/m² is:

```
 0.004  -0.008  -0.001  -0.003   0.002   0.036
 0.035  -0.032   0.002  -0.005   0.002   0.011
-0.007   0.011  -0.005   0.004  -0.004   0.009
```

Real atoms don't stay put. The strain's forces on them, Λ, shift them by Φ⁻¹Λ, where Φ is the force constants, and the Born charges turn those shifts into a polarisation. The shifts, in Å for a strain of 1, are the following for one atom of each site, along x, y and z:

| Site | xx | yy | zz | yz | xz | xy |
| --- | --- | --- | --- | --- | --- | --- |
| O1 | 0.86 -0.46 -0.03 | 0.83 -0.91 0.15 | 0.97 -0.81 -1.02 | 0.05 1.72 -0.32 | 1.69 -0.07 -0.25 | -0.13 0.74 0.02 |
| O2 | -1.33 -0.33 0.21 | -0.13 -0.68 0.40 | -0.35 0.03 0.65 | -0.07 1.93 -0.30 | 1.48 0.04 -0.12 | -0.13 0.01 -0.09 |
| O3 | -0.30 0.31 0.29 | 0.25 1.25 -0.14 | 0.05 0.65 -0.35 | 0.04 1.04 0.44 | 1.66 0.08 -0.12 | 0.54 0.15 0.16 |
| O4 | -0.55 -0.03 -0.11 | -0.56 0.83 -0.03 | 0.22 -0.77 2.09 | 0.18 0.22 0.02 | 0.48 0.12 0.05 | 0.02 -0.61 0.03 |
| O5 | 1.41 0.04 -0.14 | 0.11 0.84 -0.15 | -0.24 -0.12 0.94 | -0.10 0.17 0.13 | 0.34 -0.17 0.42 | -0.11 -0.04 0.00 |
| O6 | 0.42 -0.72 -0.22 | -0.19 -0.84 -0.20 | 0.14 -0.22 0.63 | -0.05 0.20 0.03 | 0.50 -0.02 0.03 | -0.55 -0.40 0.08 |
| O7 | 0.54 -0.13 0.10 | 0.71 0.71 0.19 | -0.19 -0.38 -1.37 | 0.04 -0.18 -0.15 | -0.44 -0.09 -0.17 | -0.04 0.70 -0.03 |
| O8 | -1.33 -0.11 -0.04 | -0.07 0.78 0.10 | 0.18 -0.03 -1.82 | -0.18 0.00 -0.05 | -0.30 -0.17 -0.35 | -0.15 0.16 -0.02 |
| O9 | -0.25 -0.65 0.03 | 0.41 -0.80 -0.08 | 0.04 0.02 -1.78 | -0.15 0.14 -0.14 | -0.59 -0.19 0.14 | -0.49 0.45 0.07 |
| O10 | -0.72 -0.24 -0.12 | -0.60 -0.64 -0.27 | 0.32 -0.08 -1.19 | -0.17 -1.91 0.21 | -1.32 0.06 0.19 | -0.27 -0.64 0.14 |
| O11 | 1.23 0.03 -0.25 | 0.03 -0.43 -0.33 | 0.25 0.58 -0.23 | -0.23 -1.92 -0.19 | -1.54 -0.15 0.10 | -0.30 0.04 -0.14 |
| O12 | 0.34 0.77 -0.28 | -0.26 1.60 -0.01 | 0.09 0.34 -0.88 | 0.00 -1.54 0.17 | -1.35 -0.06 0.15 | 0.41 -0.18 0.07 |
| O13 | 0.99 -0.33 0.00 | 0.78 -0.65 0.15 | 0.41 0.23 0.64 | -0.07 1.75 -0.01 | 1.38 0.16 0.46 | -0.23 0.75 0.11 |
| O14 | -1.42 -0.26 0.10 | 0.04 -0.56 0.42 | 0.32 0.00 0.92 | -0.44 1.70 -0.10 | 1.51 -0.14 -0.13 | -0.27 0.00 -0.17 |
| O15 | -0.29 0.84 0.07 | 0.29 1.56 -0.01 | 0.00 0.60 0.86 | -0.05 2.10 0.08 | 1.59 0.47 -0.33 | 0.49 0.47 -0.11 |
| O16 | -0.41 -0.05 -0.09 | -0.53 0.74 -0.13 | 0.35 0.13 1.32 | 0.14 0.26 0.12 | 0.52 0.09 -0.05 | -0.11 -0.67 -0.05 |
| O17 | 1.46 0.03 0.00 | 0.26 0.92 0.10 | -0.48 -0.02 2.66 | -0.01 0.01 -0.03 | 0.49 -0.07 -0.10 | -0.20 -0.11 -0.05 |
| O18 | 0.37 -0.58 0.06 | -0.18 -0.85 -0.18 | -0.10 0.82 1.75 | -0.01 -0.11 0.00 | 0.64 -0.13 0.04 | -0.66 -0.42 0.01 |
| O19 | 0.58 -0.11 0.08 | 0.63 0.73 0.11 | -0.44 0.03 -1.36 | 0.06 -0.06 0.16 | -0.29 0.15 -0.04 | -0.06 0.67 -0.05 |
| O20 | -1.28 -0.09 0.03 | -0.04 0.63 0.03 | 0.26 -0.39 -1.41 | -0.15 -0.11 0.03 | -0.27 -0.15 0.06 | 0.00 0.08 -0.07 |
| O21 | -0.27 -0.74 0.09 | 0.27 -1.12 0.35 | 0.04 0.08 -0.71 | -0.07 -0.02 -0.01 | -0.42 -0.23 0.27 | -0.56 0.42 -0.02 |
| O22 | -0.97 -0.26 0.08 | -0.86 -0.69 0.07 | -0.92 -0.83 1.64 | -0.04 -1.68 -0.16 | -1.67 -0.03 -0.08 | -0.17 -0.68 0.00 |
| O23 | 1.34 -0.08 -0.21 | 0.29 -0.65 -0.43 | 0.03 -0.31 -0.68 | 0.03 -1.95 0.07 | -1.39 -0.04 -0.07 | -0.17 -0.05 -0.11 |
| O24 | 0.31 0.23 -0.24 | -0.20 1.49 0.10 | 0.22 -0.19 -0.54 | 0.01 -1.39 0.40 | -1.53 0.33 0.41 | 0.35 -0.29 0.01 |
| O25 | 0.95 -0.34 -0.09 | 0.49 -0.65 0.38 | -0.03 -0.28 0.31 | 0.05 1.92 0.10 | 1.09 0.36 0.54 | -0.13 0.73 0.10 |
| O26 | -1.36 -0.29 -0.02 | -0.28 -0.74 -0.10 | -0.83 -0.22 -1.16 | 0.11 1.84 0.26 | 1.54 0.09 0.12 | -0.17 0.05 -0.06 |
| O27 | -0.38 0.16 0.29 | 0.31 1.27 0.18 | 0.07 0.01 0.06 | -0.18 1.87 0.19 | 1.42 0.00 -0.32 | 0.36 0.37 -0.01 |
| O28 | -0.61 0.02 0.04 | -0.59 0.90 0.01 | 0.52 -0.09 1.53 | 0.12 0.08 -0.01 | 0.37 -0.01 0.04 | -0.04 -0.67 -0.01 |
| O29 | 1.25 -0.08 0.13 | 0.06 0.70 -0.11 | 0.20 -0.28 1.34 | -0.10 0.29 -0.21 | 0.29 -0.15 -0.01 | -0.09 -0.16 0.02 |
| O30 | 0.24 -0.85 0.22 | -0.23 -0.81 0.08 | 0.35 0.03 2.46 | 0.04 -0.14 -0.41 | 0.51 -0.12 -0.28 | -0.52 -0.41 -0.02 |
| O31 | 0.52 -0.13 -0.13 | 0.74 0.85 -0.19 | -0.20 -0.13 -2.23 | 0.12 0.00 0.33 | -0.20 0.05 0.22 | -0.05 0.68 0.08 |
| O32 | -1.36 -0.05 0.05 | -0.02 0.73 0.16 | 0.39 0.22 -1.54 | -0.08 -0.17 0.11 | -0.12 -0.29 -0.08 | -0.16 0.18 0.04 |
| O33 | -0.33 -0.88 0.11 | 0.26 -0.92 0.27 | -0.11 0.90 -2.23 | -0.04 0.02 0.10 | -0.39 -0.11 -0.07 | -0.59 0.45 0.03 |
| O34 | -0.88 -0.16 0.14 | -0.73 -0.66 -0.16 | -0.29 0.02 -0.35 | 0.45 -1.66 -0.43 | -1.02 0.27 -0.40 | -0.20 -0.76 0.14 |
| O35 | 1.53 -0.33 0.17 | 0.15 -0.57 -0.17 | 0.22 -0.30 -0.40 | -0.13 -1.57 -0.32 | -1.37 0.14 0.11 | -0.21 0.04 -0.13 |
| O36 | 0.37 0.93 0.20 | -0.28 1.59 0.14 | -0.35 1.22 1.53 | -0.03 -2.07 -0.22 | -1.48 -0.22 -0.38 | 0.45 -0.30 0.02 |
| K1 | 0.07 1.84 -1.16 | 0.52 1.22 -0.36 | -0.01 1.29 -0.81 | 0.13 -1.13 0.78 | -0.83 -0.12 0.19 | 0.22 0.02 0.11 |
| K2 | 0.74 1.06 1.15 | -0.54 -1.17 1.22 | -0.14 -0.60 0.63 | -0.07 0.51 0.00 | 0.78 0.03 0.00 | 1.27 -0.60 -0.01 |
| K3 | -0.56 1.30 -1.21 | 0.66 -1.37 -1.23 | -0.10 -0.04 -0.53 | 0.02 -0.46 0.20 | -0.37 0.00 0.19 | 1.16 0.70 -0.02 |
| K4 | -0.72 1.11 -1.22 | 0.84 -1.39 -1.38 | 0.48 0.03 -0.64 | -0.13 -0.44 -0.14 | -0.69 0.07 0.03 | 1.17 0.65 0.00 |
| K5 | 0.51 1.30 1.28 | -0.56 -1.18 1.34 | 0.38 0.13 0.51 | 0.00 0.61 -0.05 | 0.58 0.08 -0.04 | 1.16 -0.81 -0.02 |
| K6 | -0.73 1.09 -1.24 | 0.57 -1.14 -1.18 | -0.18 -0.12 -0.22 | -0.10 -0.39 -0.06 | -0.64 -0.08 -0.12 | 1.35 0.70 0.06 |
| K7 | -0.62 -0.32 -0.44 | -1.92 -0.82 -0.80 | -0.93 -0.53 -0.86 | 1.08 -0.11 -0.14 | -1.18 -0.09 -0.14 | -0.08 -0.76 -0.14 |
| K8 | 0.67 1.29 1.25 | -0.61 -1.19 1.07 | -0.12 0.49 0.27 | -0.07 0.40 0.09 | 0.60 -0.12 -0.01 | 1.26 -0.67 -0.05 |
| Sb1 | -0.13 0.03 -0.19 | 0.30 0.07 -0.22 | 0.11 -0.06 0.25 | 0.02 -0.77 -0.08 | -0.44 0.00 -0.12 | -0.05 0.08 0.00 |
| Sb2 | 0.21 -0.13 0.23 | -0.18 0.05 0.15 | 0.00 -0.02 -1.03 | -0.01 0.84 -0.23 | 0.59 -0.07 -0.11 | 0.01 -0.13 0.00 |
| Sb3 | 0.91 -0.09 -0.23 | -0.77 0.22 -0.23 | 0.14 0.01 -0.24 | -0.03 -0.83 0.14 | -0.48 -0.03 0.28 | -0.15 -0.83 0.09 |
| Sb4 | -0.84 -0.11 0.10 | 0.86 0.13 -0.13 | 0.05 0.11 -0.85 | -0.10 0.82 0.13 | 0.57 -0.01 0.13 | -0.09 0.92 0.03 |
| Sb5 | -0.18 -0.13 -0.03 | 0.31 0.16 -0.11 | 0.09 -0.03 0.41 | 0.03 -0.81 0.04 | -0.50 -0.01 0.23 | -0.15 0.19 -0.01 |
| Sb6 | 0.25 -0.12 0.16 | -0.21 0.03 0.20 | 0.08 0.04 -0.13 | -0.14 0.92 0.05 | 0.67 -0.04 0.12 | -0.07 -0.14 -0.04 |
| Sb7 | 0.95 -0.16 -0.07 | -0.67 0.14 -0.22 | 0.11 -0.02 0.70 | -0.02 -0.86 0.12 | -0.47 0.05 0.04 | -0.21 -0.93 -0.07 |
| Sb8 | -0.81 -0.20 0.08 | 0.80 0.07 0.29 | 0.00 0.05 0.15 | -0.01 0.96 0.08 | 0.54 0.00 0.05 | -0.10 0.94 -0.02 |
| Sb9 | -0.17 0.00 -0.09 | 0.33 0.20 0.00 | 0.04 -0.08 2.06 | -0.02 -0.88 -0.23 | -0.55 -0.03 -0.13 | -0.03 0.19 -0.08 |
| Sb10 | 0.23 -0.20 0.07 | -0.21 -0.01 0.21 | -0.01 0.10 -1.35 | -0.06 0.94 0.17 | 0.59 -0.04 0.09 | -0.09 -0.12 0.05 |
| Sb11 | 0.81 -0.12 0.15 | -0.83 0.19 -0.11 | 0.07 -0.05 0.77 | 0.04 -0.79 -0.25 | -0.48 0.07 -0.16 | -0.03 -0.93 0.05 |
| Sb12 | -0.95 -0.30 0.03 | 0.80 0.07 0.35 | -0.01 0.06 -0.58 | -0.15 0.95 0.07 | 0.53 -0.05 -0.29 | -0.17 0.97 -0.02 |
| Au1 | -0.17 -0.19 0.05 | -0.13 -0.61 0.13 | -0.24 -1.00 0.34 | 0.54 0.13 -0.33 | -0.04 0.32 -0.11 | -0.05 0.15 -0.01 |
| Au2 | -0.07 0.44 0.23 | -0.24 0.09 0.00 | -0.63 0.64 0.21 | -0.13 -0.01 -0.06 | -0.44 -0.29 -0.38 | 0.09 -0.05 0.01 |
| Tl1 | -0.33 -1.35 1.60 | -0.27 0.67 1.10 | -0.64 -0.37 1.43 | -0.63 1.02 -0.10 | 2.24 -0.18 -0.06 | -1.18 -0.26 -0.03 |
| Tl2 | 0.29 -1.13 -1.02 | 0.00 0.64 -0.80 | 0.33 -0.48 -0.57 | 0.73 -1.41 -0.07 | -2.40 0.76 0.31 | -1.08 0.02 0.11 |

They add this to e, in C/m²:

```
-0.028  -0.029  -0.017   0.015  -0.045   0.100
 0.126  -0.146  -0.022  -0.019   0.014  -0.037
 0.005  -0.035   0.011   0.004   0.010  -0.012
```

So the whole tensor is:

```
-0.023  -0.037  -0.019   0.012  -0.043   0.135
 0.161  -0.178  -0.021  -0.024   0.015  -0.026
-0.003  -0.024   0.006   0.007   0.006  -0.003
```

Its largest entry has a size of 0.18 ± 0.01 C/m². Worked out again, it changes by 0.004 with the Born charges raised by the program's estimate of their error.

The same shifts lower the elastic constants by ΛᵀΦ⁻¹Λ/V, from a mean of 249.9 GPa for C₁₁, C₂₂ and C₃₃ with the atoms held to 152.1. At zero field, in GPa, they are:

```
167.9   83.5   32.1    0.0   -2.4    0.6
 83.5  166.8   28.9    0.2    3.9    0.1
 32.1   28.9  121.7   -1.9    1.4    0.6
  0.0    0.2   -1.9   18.9    0.6    2.1
 -2.4    3.9    1.4    0.6   21.9    0.0
  0.6    0.1    0.6    2.1    0.0   40.8
```

The response to a stress is d = e C⁻¹, in pC/N:

```
-0.11  -0.11  -0.09   0.32  -1.95   3.30
 2.06  -2.09  -0.25  -1.22   1.35  -0.60
 0.07  -0.20   0.08   0.41   0.31  -0.09
```

Over all directions, the largest longitudinal coefficient, the charge on two faces for a force across them, is 2.4 ± 0.1 pC/N, along (-0.82, 0.49, -0.30). Worked out again, it changes by 0.01 with every frequency raised by 0.05%, as the tests moved the first frozen mode, with its noise added in quadrature; by 0.06 with the Born charges raised by the program's estimate of their error. In quadrature those give 0.06. The strained cells' mesh, cutoff and step weren't tested, and aren't in these error bars. In Kelvin's form, which doubles the shear constants, the lowest eigenvalue of the elastic constants is 37.1 GPa.

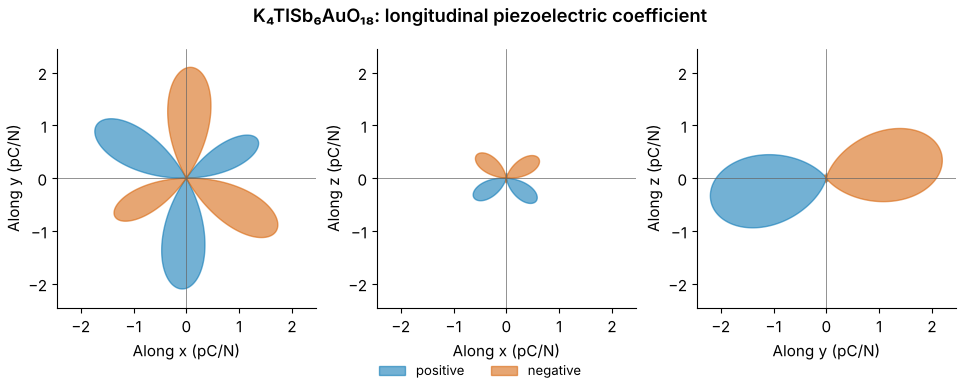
The longitudinal piezoelectric coefficient of ordering F1-3 (P1) in the three Cartesian planes. The distance from the centre is its size along that direction, and the colour its sign. A plane that looks empty has almost none.

#### Polarisation

The point group 1 is polar. A polarisation has a meaning only against a non-polar reference, and the nearest centrosymmetric arrangement that was found in this cell needs an atom to move by 1.58 Å, so none is given.

#### Second harmonics

Third-order perturbation theory in r²SCAN gives the electrons' static second-order susceptibility, half of which is the second-harmonic tensor. In pm/V, with the harmonic's polarisation as rows and the pump's pairs xx, yy, zz, yz, xz and xy as columns, it returned the susceptibility:

```
-1.3608  -0.2851  -0.4525  -0.0671   0.1536  -0.6582
-0.6582   1.1374  -0.1911   0.0374  -0.0671  -0.2851
 0.1536   0.0374   0.5373  -0.1911  -0.4525  -0.0671
```

Halved and averaged over the symmetry, that is:

```
-0.680  -0.143  -0.226  -0.034   0.077  -0.329
-0.329   0.569  -0.096   0.019  -0.034  -0.143
 0.077   0.019   0.269  -0.096  -0.226  -0.034
```

The largest static second-harmonic coefficient is d₁₁ = -0.68 ± 0.07 pm/V, and the root mean square for a powder is 0.500. That error bar is the program's own bound. These are the limits at long wavelength. The indices' dispersion, which decides whether the phases can be matched, isn't included.

These values belong to single orderings and aren't averaged. A disordered crystal that holds each ordering and its inverse equally has no net piezoelectricity, polarisation or second harmonic.

The error bars are numerical, and rounded up. They leave out the functional's own error, which is usually the larger, and all effects of temperature.

```
Our DFT code, r²SCAN+rVV10, the stress and forces of a strained cell: 60 atoms (P1 at rest), 4×4×2 k-points, 500 eV, 27 s (median of 12 runs) on one NVIDIA GB200 GPU
Our DFT code, r²SCAN+rVV10, the stress and forces of a strained cell: 60 atoms (P1 at rest), 4×4×2 k-points, 500 eV, 25 s (median of 12 runs) on one NVIDIA GB200 GPU
```

### Limits

All values are at 0 K, for a single domain.
